# Simulated properties of K16CaPb11Br32O4, polymorph F1 (part 4 of 7)

The nominal charges in K16CaPb11Br32O4 are K +1, Ca +2, Pb +2, Br -1 and O -2. A structure search gave the polymorphs and their orderings their names. Our DFT code, like VASP, is a plane-wave DFT code. These logs supplement a report on the compound, whose other calculations supply the inputs that aren't derived here.

F1-1, one ordering of polymorph F1, as relaxed in r²SCAN+rVV10 with no U, in fractional coordinates:
P1; a 11.716, b 12.006, c 17.185, α 99.7, β 100.9, γ 115.5
K 0.653 0.109 0.617
K 0.877 0.738 0.737
K 0.007 0.112 0.132
K 0.856 0.420 0.368
K 0.696 0.971 0.323
K 0.177 0.820 0.020
K 0.109 0.232 0.950
K 0.030 0.508 0.637
K 0.641 0.102 0.110
K 0.331 0.565 0.341
K 0.880 0.737 0.232
K 0.997 0.098 0.625
K 0.860 0.419 0.865
K 0.708 0.997 0.828
K 0.180 0.821 0.522
K 0.031 0.514 0.131
Ca 0.699 0.748 0.967
Pb 0.465 0.336 0.175
Pb 0.548 0.399 0.973
Pb 0.699 0.757 0.471
Pb 0.455 0.609 0.088
Pb 0.325 0.957 0.321
Pb 0.350 0.550 0.855
Pb 0.454 0.324 0.669
Pb 0.549 0.403 0.474
Pb 0.450 0.604 0.584
Pb 0.328 0.953 0.819
Pb 0.106 0.245 0.446
Br 0.730 0.873 0.649
Br 0.111 0.691 0.322
Br 0.937 0.217 0.288
Br 0.370 0.114 0.022
Br 0.362 0.795 0.197
Br 0.183 0.533 0.975
Br 0.860 0.217 0.499
Br 0.130 0.943 0.689
Br 0.510 0.854 0.937
Br 0.607 0.630 0.284
Br 0.745 0.413 0.176
Br 0.300 0.280 0.837
Br 0.562 0.159 0.291
Br 0.560 0.166 0.793
Br 0.228 0.392 0.153
Br 0.870 0.631 0.521
Br 0.737 0.873 0.137
Br 0.110 0.694 0.824
Br 0.931 0.226 0.772
Br 0.932 0.928 0.933
Br 0.980 0.959 0.418
Br 0.169 0.527 0.478
Br 0.851 0.224 0.007
Br 0.128 0.939 0.184
Br 0.505 0.869 0.443
Br 0.596 0.621 0.788
Br 0.739 0.418 0.672
Br 0.294 0.268 0.343
Br 0.364 0.797 0.696
Br 0.380 0.109 0.524
Br 0.220 0.382 0.652
Br 0.856 0.624 0.017
O 0.515 0.579 0.965
O 0.452 0.417 0.569
O 0.531 0.585 0.474
O 0.472 0.430 0.076
K has 6 to 8 Br/O at 2.84–3.79 Å (uncounted ones from 3.81); Ca has 6 Br/O at 2.22–3.01 Å; Pb has 3 to 6 Br/O at 2.17–3.39 Å (uncounted ones from 3.35).
By those neighbours, the K polyhedra share corners, edges and faces with one another and form a three-dimensional network; no two Ca share an anion; the Pb polyhedra share corners and edges with one another and form isolated groups and chains. All the bonds between cations and anions together form a three-dimensional network.

A calculation below may use another cell or other axes, or relax the structure again.

## The vibrations under pressure: polymorph F1 of K16CaPb11Br32O4

### Ordering F1-1 (P1)

It stands for 77% of the polymorph at 300 K. Its modes are its own, so what follows isn't averaged with other orderings.

The modes are from r²SCAN+rVV10, in our DFT code.

Pressure shortens bonds and usually raises their frequencies, and a mode that falls instead may point to a coming distortion. The elastic constants and the atoms' shifts under strain, from strained cells, gave the cell and the atoms for a small pressure of each sign. Each of those cells then had its force constants calculated as the relaxed one had, by displacements of 0.015 Å in r²SCAN+rVV10, in our DFT code.

### The squeezed cell

Its vectors, as rows in Å, are:

```
11.6541  -0.0096  -0.0038
-5.1468  10.7842   0.0164
-3.2423  -4.7258  16.1272
```

It returned this stress in GPa, positive in tension:

```
-0.2027   0.0006  -0.0006
 0.0006  -0.2017  -0.0008
-0.0006  -0.0008  -0.2031
```

So its pressure is +0.2039 GPa from the relaxed cell's -0.0014, at a volume -1.20% from it. The largest force left on an atom is 9.8 meV/Å. Its displaced cells returned these forces in eV/Å, with the shifts in Å:

```
at rest
O1 0.00060 -0.00136 -0.00060
O2 0.00274 0.00863 -0.00384
O3 -0.00035 -0.00251 0.00283
O4 0.00078 0.00303 -0.00184
K1 -0.00101 -0.00043 -0.00115
K2 0.00109 -0.00084 -0.00069
K3 0.00025 -0.00044 0.00067
K4 0.00008 0.00056 0.00167
K5 -0.00025 -0.00077 -0.00083
K6 -0.00036 -0.00014 -0.00125
K7 0.00055 0.00096 0.00030
K8 -0.00035 0.00083 -0.00032
K9 0.00031 -0.00095 -0.00038
K10 0.00089 -0.00035 0.00108
K11 0.00032 0.00032 0.00018
K12 0.00227 -0.00234 -0.00064
K13 -0.00190 0.00141 0.00180
K14 -0.00030 -0.00168 0.00026
K15 -0.00002 -0.00088 0.00056
K16 0.00061 0.00078 0.00076
Ca1 -0.00131 0.00040 0.00094
Br1 -0.00083 -0.00096 -0.00017
Br2 -0.00055 0.00119 -0.00091
Br3 -0.00007 0.00012 -0.00226
Br4 0.00078 0.00195 0.00051
Br5 -0.00073 0.00073 0.00078
Br6 0.00088 -0.00137 -0.00054
Br7 -0.00085 0.00072 0.00071
Br8 0.00044 0.00062 0.00022
Br9 -0.00041 0.00088 -0.00061
Br10 0.00018 -0.00015 -0.00163
Br11 -0.00117 -0.00006 -0.00041
Br12 0.00052 -0.00141 -0.00020
Br13 -0.00040 0.00020 0.00012
Br14 -0.00062 0.00036 0.00047
Br15 0.00092 -0.00001 -0.00072
Br16 -0.00078 -0.00099 -0.00104
Br17 0.00080 -0.00132 -0.00037
Br18 0.00059 0.00160 0.00002
Br19 0.00002 -0.00073 0.00095
Br20 -0.00022 0.00059 0.00086
Br21 0.00008 0.00071 -0.00015
Br22 -0.00083 -0.00190 0.00068
Br23 0.00041 0.00168 -0.00128
Br24 0.00043 0.00126 0.00125
Br25 0.00058 -0.00014 0.00040
Br26 0.00008 -0.00177 -0.00054
Br27 -0.00092 -0.00028 0.00061
Br28 -0.00071 -0.00013 0.00097
Br29 0.00048 -0.00018 -0.00008
Br30 0.00056 0.00154 0.00129
Br31 0.00112 0.00124 -0.00127
Br32 0.00015 -0.00135 -0.00085
Pb1 0.00026 0.00005 -0.00192
Pb2 -0.00303 0.00069 0.00180
Pb3 -0.00152 -0.00099 0.00067
Pb4 -0.00102 -0.00381 0.00240
Pb5 0.00066 -0.00184 -0.00275
Pb6 0.00004 0.00134 0.00340
Pb7 0.00158 0.00349 -0.00079
Pb8 -0.00587 -0.00056 0.00267
Pb9 0.00267 -0.00548 -0.00156
Pb10 -0.00092 -0.00063 -0.00233
Pb11 0.00260 0.00089 0.00212

O1 moved by 0.01500 -0.00001 0.00000
O1 -0.10360 -0.01685 -0.01263
O2 0.00214 0.00841 -0.00421
O3 0.00000 -0.00222 0.00248
O4 -0.01111 0.00666 0.00533
K1 -0.00120 -0.00045 -0.00095
K2 0.00031 -0.00087 -0.00003
K3 0.00020 -0.00122 -0.00010
K4 0.00003 0.00062 0.00120
K5 0.00000 -0.00046 -0.00106
K6 -0.00214 0.00051 -0.00102
K7 0.00068 -0.00093 0.00021
K8 -0.00115 0.00101 -0.00104
K9 0.00004 -0.00023 -0.00043
K10 0.00064 -0.00046 0.00137
K11 0.00058 0.00028 -0.00136
K12 0.00214 -0.00283 -0.00055
K13 -0.00412 0.00144 0.00271
K14 0.00030 -0.00186 0.00059
K15 -0.00002 -0.00083 0.00046
K16 -0.00130 0.00097 0.00051
Ca1 0.02531 0.02396 0.00322
Br1 -0.00069 -0.00075 -0.00090
Br2 -0.00020 0.00130 -0.00061
Br3 0.00049 0.00012 -0.00114
Br4 -0.00084 -0.00157 0.00204
Br5 0.00178 -0.00116 -0.00115
Br6 0.00694 -0.00095 -0.00233
Br7 -0.00064 0.00078 0.00096
Br8 0.00053 0.00073 0.00032
Br9 -0.00135 -0.00508 -0.00033
Br10 -0.00158 0.00120 -0.00492
Br11 -0.00150 -0.00059 0.00165
Br12 -0.00469 0.00263 -0.00152
Br13 -0.00048 -0.00028 0.00040
Br14 -0.00038 -0.00085 -0.00135
Br15 0.00120 0.00289 -0.00091
Br16 -0.00077 -0.00093 -0.00106
Br17 -0.00212 -0.00105 0.00298
Br18 0.00256 -0.00009 -0.00039
Br19 0.00043 -0.00002 0.00085
Br20 0.00290 0.00422 -0.00064
Br21 0.00002 0.00094 0.00008
Br22 -0.00105 -0.00214 0.00070
Br23 0.00117 0.00163 -0.00127
Br24 0.00124 0.00128 0.00244
Br25 0.00082 -0.00029 0.00038
Br26 -0.00239 -0.00054 -0.00830
Br27 -0.00097 -0.00040 0.00032
Br28 -0.00113 -0.00018 0.00123
Br29 0.00066 -0.00117 -0.00016
Br30 0.00061 0.00139 0.00080
Br31 -0.00102 0.00406 0.00525
Br32 0.00809 -0.00225 0.00072
Pb1 0.00239 -0.00070 -0.00495
Pb2 0.02406 -0.00426 -0.00006
Pb3 -0.00195 -0.00086 0.00185
Pb4 0.02188 -0.00683 -0.00907
Pb5 -0.00064 -0.00101 -0.00238
Pb6 0.03625 -0.00470 0.02403
Pb7 0.00344 0.00394 0.00088
Pb8 -0.00583 -0.00076 0.00279
Pb9 0.00353 -0.00495 -0.00061
Pb10 -0.00106 0.00179 -0.00140
Pb11 0.00258 0.00081 0.00006

O1 moved by -0.01500 0.00001 0.00000
O1 0.10532 0.01327 0.01230
O2 0.00335 0.00884 -0.00348
O3 -0.00070 -0.00281 0.00318
O4 0.01264 -0.00043 -0.00914
K1 -0.00082 -0.00042 -0.00135
K2 0.00187 -0.00082 -0.00135
K3 0.00029 0.00033 0.00143
K4 0.00013 0.00050 0.00213
K5 -0.00050 -0.00108 -0.00060
K6 0.00141 -0.00081 -0.00149
K7 0.00041 0.00286 0.00039
K8 0.00045 0.00065 0.00041
K9 0.00058 -0.00166 -0.00034
K10 0.00115 -0.00024 0.00080
K11 0.00006 0.00037 0.00171
K12 0.00240 -0.00184 -0.00073
K13 0.00031 0.00139 0.00090
K14 -0.00089 -0.00150 -0.00007
K15 -0.00002 -0.00093 0.00067
K16 0.00251 0.00060 0.00099
Ca1 -0.02728 -0.02161 -0.00131
Br1 -0.00098 -0.00117 0.00056
Br2 -0.00089 0.00108 -0.00121
Br3 -0.00063 0.00011 -0.00338
Br4 0.00239 0.00545 -0.00101
Br5 -0.00319 0.00260 0.00269
Br6 -0.00536 -0.00182 0.00126
Br7 -0.00105 0.00067 0.00045
Br8 0.00035 0.00051 0.00012
Br9 0.00055 0.00690 -0.00091
Br10 0.00194 -0.00149 0.00167
Br11 -0.00085 0.00046 -0.00247
Br12 0.00575 -0.00543 0.00115
Br13 -0.00033 0.00069 -0.00018
Br14 -0.00086 0.00157 0.00230
Br15 0.00065 -0.00288 -0.00054
Br16 -0.00079 -0.00104 -0.00102
Br17 0.00370 -0.00161 -0.00373
Br18 -0.00137 0.00328 0.00042
Br19 -0.00040 -0.00145 0.00105
Br20 -0.00333 -0.00305 0.00235
Br21 0.00013 0.00048 -0.00039
Br22 -0.00060 -0.00166 0.00066
Br23 -0.00036 0.00171 -0.00129
Br24 -0.00036 0.00125 0.00007
Br25 0.00035 0.00001 0.00042
Br26 0.00252 -0.00300 0.00723
Br27 -0.00088 -0.00017 0.00089
Br28 -0.00029 -0.00007 0.00071
Br29 0.00030 0.00081 0.00001
Br30 0.00052 0.00169 0.00177
Br31 0.00326 -0.00159 -0.00781
Br32 -0.00764 -0.00043 -0.00238
Pb1 -0.00185 0.00077 0.00113
Pb2 -0.02947 0.00458 0.00372
Pb3 -0.00110 -0.00112 -0.00051
Pb4 -0.02446 -0.00091 0.01491
Pb5 0.00194 -0.00268 -0.00311
Pb6 -0.03746 0.00767 -0.01919
Pb7 -0.00029 0.00304 -0.00246
Pb8 -0.00590 -0.00036 0.00256
Pb9 0.00181 -0.00601 -0.00251
Pb10 -0.00077 -0.00305 -0.00326
Pb11 0.00262 0.00097 0.00419

O1 moved by -0.00646 0.01354 0.00002
O1 0.03049 -0.11124 0.01838
O2 0.00347 0.00814 -0.00403
O3 -0.00007 -0.00265 0.00251
O4 0.01079 0.01332 -0.02517
K1 -0.00079 -0.00043 -0.00137
K2 0.00084 -0.00097 -0.00038
K3 -0.00032 -0.00114 0.00047
K4 0.00036 0.00043 0.00233
K5 0.00013 -0.00086 -0.00121
K6 0.00034 -0.00064 -0.00186
K7 -0.00095 0.00058 0.00036
K8 0.00011 0.00076 0.00021
K9 0.00151 -0.00282 -0.00098
K10 0.00091 -0.00032 0.00121
K11 -0.00015 0.00123 0.00056
K12 0.00207 -0.00217 -0.00116
K13 -0.00035 0.00200 0.00114
K14 -0.00051 -0.00303 0.00094
K15 0.00000 -0.00095 0.00071
K16 0.00161 0.00093 0.00068
Ca1 0.00883 0.03144 0.00159
Br1 -0.00080 -0.00082 -0.00043
Br2 -0.00070 0.00108 -0.00117
Br3 -0.00043 0.00055 -0.00257
Br4 0.00243 0.00723 -0.00051
Br5 -0.00113 0.00104 0.00100
Br6 -0.00141 -0.00243 0.00106
Br7 -0.00096 0.00070 0.00051
Br8 -0.00031 0.00151 -0.00036
Br9 -0.00715 0.01261 -0.00439
Br10 0.00114 -0.00163 -0.00079
Br11 -0.00205 0.00027 -0.00312
Br12 0.00606 0.00120 0.00821
Br13 -0.00081 0.00135 -0.00058
Br14 -0.00140 0.00233 0.00305
Br15 0.00149 -0.00212 -0.00066
Br16 -0.00078 -0.00099 -0.00117
Br17 0.00076 -0.00096 0.00295
Br18 -0.00026 0.00256 0.00013
Br19 0.00014 -0.00101 0.00111
Br20 0.00265 0.00359 0.00026
Br21 0.00015 0.00053 -0.00016
Br22 -0.00098 -0.00186 0.00045
Br23 -0.00050 0.00275 -0.00112
Br24 0.00061 0.00131 0.00093
Br25 0.00041 -0.00003 0.00028
Br26 0.00215 -0.00326 -0.00314
Br27 -0.00085 -0.00064 0.00053
Br28 -0.00005 0.00009 0.00028
Br29 -0.00007 0.00076 -0.00012
Br30 0.00070 0.00142 0.00113
Br31 0.00243 -0.00101 -0.00565
Br32 -0.00159 -0.00503 -0.00101
Pb1 -0.00129 -0.00297 0.00420
Pb2 -0.02485 0.02488 0.00408
Pb3 -0.00145 -0.00109 0.00091
Pb4 -0.01289 0.01366 0.00740
Pb5 0.00072 -0.00242 -0.00264
Pb6 -0.01790 0.01989 -0.00664
Pb7 0.00065 0.00562 -0.00188
Pb8 -0.00610 -0.00033 0.00327
Pb9 0.00230 -0.00576 -0.00052
Pb10 0.00134 -0.00517 -0.00147
Pb11 0.00225 0.00097 0.00344

O1 moved by 0.00646 -0.01354 -0.00002
O1 -0.03215 0.11166 -0.01951
O2 0.00201 0.00912 -0.00366
O3 -0.00064 -0.00238 0.00314
O4 -0.00937 -0.00745 0.02183
K1 -0.00123 -0.00044 -0.00092
K2 0.00134 -0.00071 -0.00101
K3 0.00081 0.00025 0.00087
K4 -0.00021 0.00068 0.00100
K5 -0.00064 -0.00066 -0.00045
K6 -0.00106 0.00038 -0.00064
K7 0.00205 0.00133 0.00023
K8 -0.00082 0.00090 -0.00085
K9 -0.00090 0.00094 0.00020
K10 0.00087 -0.00039 0.00096
K11 0.00079 -0.00060 -0.00020
K12 0.00247 -0.00250 -0.00011
K13 -0.00348 0.00081 0.00246
K14 -0.00010 -0.00032 -0.00041
K15 -0.00004 -0.00082 0.00042
K16 -0.00042 0.00062 0.00083
Ca1 -0.01050 -0.03002 0.00029
Br1 -0.00087 -0.00109 0.00009
Br2 -0.00038 0.00130 -0.00065
Br3 0.00030 -0.00032 -0.00193
Br4 -0.00091 -0.00340 0.00155
Br5 -0.00026 0.00038 0.00051
Br6 0.00320 -0.00032 -0.00214
Br7 -0.00074 0.00075 0.00091
Br8 0.00117 -0.00027 0.00078
Br9 0.00620 -0.01054 0.00309
Br10 -0.00080 0.00137 -0.00250
Br11 -0.00029 -0.00040 0.00234
Br12 -0.00511 -0.00407 -0.00874
Br13 0.00000 -0.00097 0.00082
Br14 0.00016 -0.00163 -0.00215
Br15 0.00034 0.00215 -0.00078
Br16 -0.00079 -0.00098 -0.00091
Br17 0.00085 -0.00170 -0.00366
Br18 0.00145 0.00061 -0.00010
Br19 -0.00011 -0.00045 0.00079
Br20 -0.00311 -0.00243 0.00147
Br21 0.00001 0.00089 -0.00015
Br22 -0.00067 -0.00194 0.00091
Br23 0.00134 0.00060 -0.00143
Br24 0.00026 0.00120 0.00158
Br25 0.00076 -0.00024 0.00052
Br26 -0.00201 -0.00030 0.00210
Br27 -0.00099 0.00008 0.00068
Br28 -0.00139 -0.00034 0.00166
Br29 0.00105 -0.00114 -0.00005
Br30 0.00043 0.00166 0.00143
Br31 -0.00020 0.00352 0.00316
Br32 0.00192 0.00238 -0.00069
Pb1 0.00185 0.00306 -0.00809
Pb2 0.02127 -0.02700 -0.00028
Pb3 -0.00160 -0.00088 0.00044
Pb4 0.01086 -0.02138 -0.00256
Pb5 0.00057 -0.00125 -0.00283
Pb6 0.01767 -0.01740 0.01288
Pb7 0.00252 0.00133 0.00032
Pb8 -0.00563 -0.00079 0.00207
Pb9 0.00304 -0.00520 -0.00261
Pb10 -0.00313 0.00395 -0.00313
Pb11 0.00296 0.00081 0.00078

O1 moved by -0.00284 -0.00414 0.01413
O1 0.01459 0.05217 -0.11334
O2 0.00133 0.00823 -0.00097
O3 -0.00210 -0.00361 0.00527
O4 0.00606 -0.02175 0.01073
K1 -0.00104 -0.00059 -0.00176
K2 0.00195 -0.00024 -0.00127
K3 0.00036 -0.00014 0.00145
K4 -0.00025 0.00066 0.00081
K5 -0.00056 -0.00140 -0.00202
K6 -0.00015 -0.00032 0.00037
K7 0.00059 0.00161 0.00237
K8 -0.00109 0.00097 -0.00167
K9 0.00012 -0.00093 0.00074
K10 0.00137 0.00001 -0.00051
K11 -0.00054 0.00007 -0.00021
K12 0.00195 -0.00276 -0.00147
K13 -0.00187 0.00102 0.00281
K14 -0.00029 -0.00061 0.00040
K15 -0.00001 -0.00081 -0.00043
K16 0.00132 0.00076 0.00145
Ca1 -0.01180 -0.01600 0.01187
Br1 -0.00132 -0.00146 0.00200
Br2 -0.00083 0.00079 -0.00027
Br3 0.00054 0.00008 -0.00048
Br4 0.00139 0.00058 -0.00189
Br5 -0.00647 0.00469 0.00555
Br6 -0.00052 -0.00061 -0.00801
Br7 -0.00090 0.00086 0.00167
Br8 0.00042 0.00078 0.00101
Br9 0.00180 -0.00333 -0.00256
Br10 0.00192 -0.00089 0.00440
Br11 0.00022 -0.00004 -0.00077
Br12 -0.00068 0.00564 -0.00082
Br13 0.00013 -0.00011 0.00109
Br14 -0.00068 -0.00041 -0.00053
Br15 -0.00152 -0.00471 -0.00023
Br16 -0.00034 -0.00126 -0.00014
Br17 0.00258 0.00272 -0.00102
Br18 0.00259 0.00037 -0.00075
Br19 0.00049 -0.00034 0.00068
Br20 -0.00166 -0.00123 0.00031
Br21 0.00012 0.00128 0.00061
Br22 -0.00017 -0.00168 0.00192
Br23 0.00028 0.00119 -0.00241
Br24 0.00003 0.00141 0.00103
Br25 0.00080 -0.00035 0.00152
Br26 -0.00494 -0.00658 0.01176
Br27 -0.00152 0.00007 0.00141
Br28 -0.00130 -0.00035 0.00272
Br29 0.00082 -0.00114 0.00026
Br30 -0.00008 0.00256 0.00401
Br31 -0.00038 0.00353 0.00464
Br32 0.00020 0.00002 -0.00279
Pb1 -0.00238 0.00611 -0.00581
Pb2 -0.00639 -0.00346 0.02088
Pb3 -0.00091 -0.00046 -0.00371
Pb4 -0.01123 -0.00732 0.03299
Pb5 0.00260 -0.00287 -0.00677
Pb6 0.01367 -0.00763 0.03769
Pb7 0.00367 0.00093 -0.00429
Pb8 -0.00529 -0.00050 -0.00013
Pb9 0.00333 -0.00453 -0.00612
Pb10 -0.00103 0.00097 -0.00164
Pb11 0.00305 0.00031 -0.00163

O1 moved by 0.00284 0.00414 -0.01413
O1 -0.00987 -0.05442 0.11032
O2 0.00415 0.00901 -0.00670
O3 0.00139 -0.00142 0.00039
O4 -0.00445 0.02723 -0.01413
K1 -0.00097 -0.00028 -0.00055
K2 0.00022 -0.00145 -0.00013
K3 0.00014 -0.00075 -0.00010
K4 0.00041 0.00045 0.00252
K5 0.00005 -0.00014 0.00035
K6 -0.00056 0.00004 -0.00287
K7 0.00049 0.00032 -0.00176
K8 0.00039 0.00069 0.00104
K9 0.00050 -0.00097 -0.00149
K10 0.00042 -0.00072 0.00267
K11 0.00117 0.00057 0.00059
K12 0.00259 -0.00191 0.00018
K13 -0.00192 0.00182 0.00077
K14 -0.00030 -0.00276 0.00011
K15 -0.00003 -0.00096 0.00155
K16 -0.00008 0.00080 0.00008
Ca1 0.00930 0.01700 -0.00976
Br1 -0.00035 -0.00044 -0.00233
Br2 -0.00027 0.00159 -0.00155
Br3 -0.00067 0.00016 -0.00403
Br4 0.00019 0.00335 0.00287
Br5 0.00498 -0.00319 -0.00395
Br6 0.00224 -0.00216 0.00690
Br7 -0.00080 0.00058 -0.00025
Br8 0.00047 0.00046 -0.00056
Br9 -0.00260 0.00510 0.00137
Br10 -0.00154 0.00059 -0.00764
Br11 -0.00255 -0.00008 -0.00008
Br12 0.00172 -0.00850 0.00051
Br13 -0.00094 0.00051 -0.00086
Br14 -0.00057 0.00113 0.00149
Br15 0.00333 0.00464 -0.00121
Br16 -0.00121 -0.00071 -0.00193
Br17 -0.00095 -0.00530 0.00028
Br18 -0.00142 0.00284 0.00079
Br19 -0.00046 -0.00114 0.00123
Br20 0.00118 0.00236 0.00142
Br21 0.00003 0.00014 -0.00091
Br22 -0.00149 -0.00212 -0.00055
Br23 0.00052 0.00217 -0.00015
Br24 0.00083 0.00111 0.00146
Br25 0.00036 0.00008 -0.00072
Br26 0.00527 0.00320 -0.01314
Br27 -0.00032 -0.00064 -0.00019
Br28 -0.00013 0.00010 -0.00077
Br29 0.00014 0.00078 -0.00041
Br30 0.00120 0.00052 -0.00142
Br31 0.00262 -0.00104 -0.00712
Br32 0.00004 -0.00272 0.00106
Pb1 0.00287 -0.00599 0.00198
Pb2 0.00030 0.00473 -0.01722
Pb3 -0.00213 -0.00152 0.00503
Pb4 0.00723 -0.00064 -0.02513
Pb5 -0.00126 -0.00083 0.00125
Pb6 -0.01535 0.01047 -0.03261
Pb7 -0.00050 0.00609 0.00270
Pb8 -0.00644 -0.00061 0.00546
Pb9 0.00204 -0.00643 0.00302
Pb10 -0.00081 -0.00225 -0.00304
Pb11 0.00216 0.00147 0.00585

O2 moved by 0.01500 -0.00001 0.00000
O1 0.00000 -0.00084 -0.00208
O2 -0.10908 0.04316 0.06192
O3 -0.01244 0.00786 0.00649
O4 0.00102 0.00366 -0.00283
K1 -0.00178 0.00102 -0.00136
K2 0.00145 -0.00219 -0.00142
K3 0.00057 -0.00043 0.00099
K4 -0.00257 0.00029 0.00212
K5 -0.00065 -0.00070 -0.00107
K6 -0.00038 -0.00014 -0.00095
K7 0.00059 0.00097 0.00057
K8 -0.00290 0.00104 -0.00043
K9 -0.00004 -0.00098 0.00006
K10 0.00165 -0.00043 0.00037
K11 0.00031 0.00019 0.00022
K12 0.00235 -0.00309 -0.00104
K13 -0.00210 0.00177 0.00102
K14 -0.00029 -0.00143 0.00085
K15 -0.00076 -0.00031 0.00023
K16 0.00060 0.00085 0.00090
Ca1 -0.00113 0.00046 0.00158
Br1 -0.00543 -0.00478 -0.00040
Br2 -0.00056 0.00052 -0.00076
Br3 0.00063 -0.00022 -0.00021
Br4 0.00095 0.00169 -0.00054
Br5 -0.00056 0.00021 0.00039
Br6 0.00117 -0.00127 -0.00104
Br7 0.00082 0.00072 0.00093
Br8 0.00066 0.00069 0.00077
Br9 -0.00043 0.00071 -0.00101
Br10 0.00003 0.00048 -0.00170
Br11 -0.00100 0.00005 -0.00075
Br12 -0.00030 -0.00130 -0.00017
Br13 0.00049 -0.00196 -0.00209
Br14 -0.00099 0.00015 0.00017
Br15 0.00075 0.00018 -0.00099
Br16 0.00137 0.00237 0.00068
Br17 0.00083 -0.00126 -0.00062
Br18 0.00124 0.00217 0.00008
Br19 0.00098 -0.00111 0.00057
Br20 -0.00035 0.00057 0.00063
Br21 -0.00012 0.00250 0.00015
Br22 0.00194 -0.00123 0.00217
Br23 0.00043 0.00158 -0.00150
Br24 0.00030 0.00112 0.00095
Br25 0.00031 -0.00069 0.00122
Br26 -0.00075 -0.00139 -0.00193
Br27 0.00577 -0.00360 0.00742
Br28 -0.00809 -0.00234 -0.00051
Br29 0.00339 -0.00187 -0.00309
Br30 -0.00038 -0.00363 0.00144
Br31 0.01236 0.00596 -0.00959
Br32 -0.00008 -0.00132 -0.00102
Pb1 0.00042 -0.00064 0.00017
Pb2 -0.00292 0.00047 0.00253
Pb3 -0.00027 -0.00449 -0.00163
Pb4 -0.00127 -0.00403 0.00340
Pb5 0.00106 0.00030 -0.00226
Pb6 0.00063 0.00129 0.00638
Pb7 0.01612 -0.00390 0.00296
Pb8 0.06729 0.00617 -0.05078
Pb9 0.03151 -0.03638 -0.00968
Pb10 -0.00224 0.00023 -0.00071
Pb11 -0.00012 -0.00345 -0.00619

O2 moved by -0.01500 0.00001 0.00000
O1 0.00122 -0.00188 0.00087
O2 0.11245 -0.02810 -0.06615
O3 0.01163 -0.01293 -0.00075
O4 0.00056 0.00241 -0.00088
K1 -0.00022 -0.00188 -0.00094
K2 0.00074 0.00050 0.00002
K3 -0.00007 -0.00045 0.00036
K4 0.00271 0.00082 0.00122
K5 0.00015 -0.00083 -0.00060
K6 -0.00034 -0.00014 -0.00154
K7 0.00051 0.00095 0.00003
K8 0.00220 0.00061 -0.00021
K9 0.00066 -0.00091 -0.00081
K10 0.00013 -0.00029 0.00179
K11 0.00032 0.00045 0.00015
K12 0.00219 -0.00157 -0.00024
K13 -0.00169 0.00107 0.00257
K14 -0.00029 -0.00193 -0.00033
K15 0.00071 -0.00146 0.00088
K16 0.00061 0.00071 0.00062
Ca1 -0.00149 0.00033 0.00031
Br1 0.00377 0.00289 0.00008
Br2 -0.00053 0.00186 -0.00107
Br3 -0.00078 0.00046 -0.00433
Br4 0.00061 0.00220 0.00154
Br5 -0.00090 0.00126 0.00118
Br6 0.00058 -0.00148 -0.00004
Br7 -0.00253 0.00072 0.00049
Br8 0.00024 0.00055 -0.00032
Br9 -0.00038 0.00106 -0.00022
Br10 0.00034 -0.00076 -0.00157
Br11 -0.00135 -0.00018 -0.00008
Br12 0.00136 -0.00153 -0.00026
Br13 -0.00130 0.00234 0.00231
Br14 -0.00030 0.00064 0.00071
Br15 0.00109 -0.00020 -0.00046
Br16 -0.00293 -0.00434 -0.00274
Br17 0.00077 -0.00139 -0.00013
Br18 -0.00006 0.00104 -0.00004
Br19 -0.00096 -0.00037 0.00134
Br20 -0.00010 0.00060 0.00109
Br21 0.00027 -0.00110 -0.00045
Br22 -0.00359 -0.00252 -0.00076
Br23 0.00038 0.00177 -0.00107
Br24 0.00057 0.00140 0.00155
Br25 0.00084 0.00043 -0.00041
Br26 0.00093 -0.00217 0.00080
Br27 -0.00746 0.00298 -0.00603
Br28 0.00658 0.00205 0.00244
Br29 -0.00238 0.00149 0.00289
Br30 0.00144 0.00670 0.00118
Br31 -0.01045 -0.00362 0.00730
Br32 0.00037 -0.00138 -0.00069
Pb1 0.00011 0.00072 -0.00397
Pb2 -0.00316 0.00092 0.00110
Pb3 -0.00277 0.00250 0.00296
Pb4 -0.00077 -0.00359 0.00141
Pb5 0.00026 -0.00397 -0.00325
Pb6 -0.00058 0.00139 0.00041
Pb7 -0.01305 0.01121 -0.00495
Pb8 -0.07620 -0.00656 0.05248
Pb9 -0.02640 0.02677 0.00671
Pb10 0.00037 -0.00151 -0.00393
Pb11 0.00536 0.00527 0.01046

O2 moved by -0.00646 0.01354 0.00002
O1 0.00067 -0.00217 -0.00054
O2 0.08453 -0.16430 0.02512
O3 0.01625 0.01186 -0.01537
O4 0.00123 0.00299 -0.00280
K1 0.00117 -0.00249 -0.00127
K2 -0.00002 0.00047 -0.00121
K3 0.00016 -0.00050 0.00064
K4 0.00162 0.00090 0.00202
K5 -0.00015 -0.00120 -0.00040
K6 -0.00033 -0.00003 -0.00132
K7 0.00033 0.00078 0.00042
K8 0.00142 0.00164 -0.00111
K9 0.00035 -0.00100 -0.00038
K10 0.00103 -0.00035 0.00321
K11 0.00017 0.00026 0.00040
K12 0.00117 -0.00333 -0.00088
K13 -0.00132 0.00150 0.00274
K14 0.00017 -0.00251 -0.00091
K15 0.00056 -0.00318 0.00068
K16 0.00062 0.00078 0.00100
Ca1 -0.00133 0.00046 0.00067
Br1 0.00457 0.00437 0.00133
Br2 -0.00061 0.00212 -0.00119
Br3 0.00014 -0.00026 -0.00236
Br4 0.00059 0.00236 0.00127
Br5 -0.00133 0.00131 0.00123
Br6 0.00075 -0.00150 -0.00063
Br7 -0.00110 0.00076 0.00086
Br8 0.00046 0.00148 -0.00022
Br9 -0.00034 0.00063 -0.00047
Br10 0.00060 -0.00058 -0.00347
Br11 -0.00121 -0.00015 -0.00061
Br12 0.00257 -0.00125 -0.00309
Br13 -0.00079 0.00069 0.00058
Br14 -0.00278 0.00622 -0.00278
Br15 0.00099 -0.00021 -0.00094
Br16 -0.00165 -0.00371 -0.00179
Br17 0.00080 -0.00136 -0.00045
Br18 0.00012 0.00114 0.00002
Br19 -0.00059 0.00025 0.00145
Br20 -0.00023 0.00059 0.00102
Br21 0.00133 0.00085 -0.00042
Br22 -0.00750 -0.00573 -0.00375
Br23 0.00024 0.00182 -0.00154
Br24 0.00066 0.00129 0.00135
Br25 -0.00093 0.00228 -0.00072
Br26 0.00075 -0.00505 0.00145
Br27 -0.00845 -0.00166 -0.00264
Br28 0.00180 -0.00026 0.00201
Br29 -0.00625 0.00412 0.00730
Br30 -0.00428 0.01626 0.00639
Br31 0.00135 -0.00413 0.00118
Br32 0.00017 -0.00160 -0.00095
Pb1 0.00024 0.00040 -0.00194
Pb2 -0.00309 0.00124 0.00361
Pb3 -0.00732 -0.00515 0.00355
Pb4 -0.00092 -0.00363 0.00306
Pb5 0.00175 -0.00359 -0.00511
Pb6 -0.00029 0.00324 0.00303
Pb7 -0.00871 0.04971 -0.03946
Pb8 -0.03065 0.01389 0.01710
Pb9 -0.03910 0.08165 0.00898
Pb10 0.00022 -0.00480 -0.00555
Pb11 -0.00029 0.00539 0.00257

O2 moved by 0.00646 -0.01354 -0.00002
O1 0.00053 -0.00056 -0.00065
O2 -0.07519 0.17584 -0.03661
O3 -0.01673 -0.01662 0.02072
O4 0.00033 0.00306 -0.00087
K1 -0.00319 0.00160 -0.00104
K2 0.00220 -0.00215 -0.00017
K3 0.00033 -0.00039 0.00068
K4 -0.00142 0.00023 0.00131
K5 -0.00036 -0.00034 -0.00126
K6 -0.00039 -0.00025 -0.00119
K7 0.00076 0.00114 0.00017
K8 -0.00211 0.00003 0.00047
K9 0.00027 -0.00089 -0.00039
K10 0.00074 -0.00033 -0.00103
K11 0.00046 0.00039 -0.00003
K12 0.00337 -0.00136 -0.00040
K13 -0.00249 0.00133 0.00085
K14 -0.00076 -0.00086 0.00141
K15 -0.00057 0.00142 0.00045
K16 0.00060 0.00078 0.00052
Ca1 -0.00129 0.00034 0.00119
Br1 -0.00618 -0.00624 -0.00166
Br2 -0.00048 0.00027 -0.00064
Br3 -0.00026 0.00048 -0.00214
Br4 0.00096 0.00154 -0.00024
Br5 -0.00012 0.00016 0.00034
Br6 0.00100 -0.00125 -0.00045
Br7 -0.00058 0.00070 0.00054
Br8 0.00041 -0.00025 0.00066
Br9 -0.00047 0.00113 -0.00075
Br10 -0.00022 0.00028 0.00019
Br11 -0.00114 0.00002 -0.00020
Br12 -0.00154 -0.00158 0.00270
Br13 -0.00003 -0.00024 -0.00031
Br14 0.00151 -0.00544 0.00368
Br15 0.00085 0.00018 -0.00050
Br16 0.00007 0.00168 -0.00031
Br17 0.00080 -0.00129 -0.00028
Br18 0.00105 0.00204 0.00002
Br19 0.00062 -0.00171 0.00045
Br20 -0.00021 0.00059 0.00070
Br21 -0.00118 0.00058 0.00011
Br22 0.00576 0.00188 0.00506
Br23 0.00057 0.00153 -0.00102
Br24 0.00020 0.00125 0.00114
Br25 0.00211 -0.00253 0.00150
Br26 -0.00058 0.00152 -0.00251
Br27 0.00667 0.00116 0.00387
Br28 -0.00316 0.00003 0.00001
Br29 0.00720 -0.00447 -0.00741
Br30 0.00551 -0.01363 -0.00396
Br31 0.00089 0.00658 -0.00375
Br32 0.00012 -0.00110 -0.00075
Pb1 0.00029 -0.00029 -0.00193
Pb2 -0.00298 0.00015 -0.00003
Pb3 0.00422 0.00319 -0.00220
Pb4 -0.00111 -0.00398 0.00172
Pb5 -0.00044 -0.00016 -0.00034
Pb6 0.00038 -0.00056 0.00377
Pb7 0.01184 -0.04464 0.04084
Pb8 0.01863 -0.01476 -0.01170
Pb9 0.04060 -0.08514 -0.01086
Pb10 -0.00204 0.00352 0.00085
Pb11 0.00539 -0.00362 0.00166

O2 moved by -0.00284 -0.00414 0.01413
O1 0.00043 -0.00164 0.00255
O2 0.07134 0.11252 -0.17336
O3 0.00033 -0.03272 0.00853
O4 -0.00048 0.00155 0.00200
K1 -0.00212 0.00022 0.00065
K2 0.00085 -0.00173 0.00034
K3 -0.00022 -0.00054 -0.00080
K4 0.00258 0.00093 0.00065
K5 -0.00009 -0.00080 -0.00118
K6 -0.00032 -0.00029 -0.00218
K7 0.00079 0.00111 -0.00061
K8 0.00036 -0.00023 0.00147
K9 0.00061 -0.00092 -0.00168
K10 -0.00039 0.00062 0.00007
K11 0.00042 0.00040 -0.00057
K12 0.00319 -0.00091 0.00108
K13 -0.00253 0.00104 0.00083
K14 -0.00099 -0.00133 0.00046
K15 0.00065 0.00012 0.00151
K16 0.00055 0.00076 -0.00014
Ca1 -0.00149 0.00011 -0.00183
Br1 -0.00017 -0.00144 -0.00210
Br2 -0.00052 0.00141 -0.00068
Br3 0.00018 0.00020 -0.00211
Br4 0.00058 0.00213 0.00217
Br5 -0.00059 0.00107 0.00132
Br6 0.00063 -0.00143 0.00084
Br7 -0.00011 0.00098 -0.00105
Br8 -0.00028 -0.00040 -0.00095
Br9 -0.00064 0.00134 0.00022
Br10 0.00015 -0.00057 0.00032
Br11 -0.00140 -0.00031 0.00066
Br12 -0.00113 -0.00169 0.00388
Br13 -0.00130 0.00285 0.00309
Br14 0.00302 -0.00695 0.00557
Br15 0.00100 -0.00054 0.00049
Br16 -0.00447 -0.00498 -0.00436
Br17 0.00070 -0.00112 0.00079
Br18 0.00037 0.00128 0.00019
Br19 -0.00001 -0.00146 0.00087
Br20 0.00012 0.00088 0.00155
Br21 -0.00097 0.00003 -0.00011
Br22 -0.00164 -0.00287 -0.00124
Br23 0.00063 0.00159 -0.00008
Br24 0.00028 0.00190 0.00211
Br25 0.00210 -0.00104 0.00001
Br26 -0.00114 0.00123 0.00352
Br27 0.00587 0.00170 -0.00149
Br28 0.00353 0.00255 0.00711
Br29 0.00182 -0.00142 -0.00206
Br30 0.00312 0.00074 -0.00790
Br31 -0.01179 0.00013 0.00160
Br32 0.00059 -0.00115 0.00004
Pb1 0.00059 0.00141 -0.00667
Pb2 -0.00295 0.00048 -0.00267
Pb3 0.00077 0.00624 0.00191
Pb4 -0.00049 -0.00355 -0.00083
Pb5 -0.00016 -0.00412 -0.00181
Pb6 0.00151 0.00008 -0.00007
Pb7 0.00150 -0.05451 0.07400
Pb8 -0.06491 -0.01335 0.06629
Pb9 -0.00543 -0.00729 0.01508
Pb10 0.00080 0.00272 -0.00188
Pb11 -0.00322 -0.00101 0.00665

O2 moved by 0.00284 0.00414 -0.01413
O1 0.00077 -0.00108 -0.00375
O2 -0.07170 -0.09127 0.16543
O3 -0.00096 0.02829 -0.00303
O4 0.00204 0.00451 -0.00568
K1 0.00009 -0.00106 -0.00294
K2 0.00135 0.00004 -0.00172
K3 0.00072 -0.00035 0.00214
K4 -0.00246 0.00018 0.00268
K5 -0.00042 -0.00074 -0.00049
K6 -0.00040 0.00000 -0.00032
K7 0.00030 0.00081 0.00121
K8 -0.00108 0.00188 -0.00209
K9 0.00001 -0.00097 0.00092
K10 0.00219 -0.00133 0.00208
K11 0.00021 0.00024 0.00093
K12 0.00137 -0.00375 -0.00236
K13 -0.00129 0.00178 0.00276
K14 0.00039 -0.00203 0.00007
K15 -0.00071 -0.00187 -0.00039
K16 0.00066 0.00080 0.00166
Ca1 -0.00112 0.00068 0.00369
Br1 -0.00158 -0.00054 0.00175
Br2 -0.00057 0.00097 -0.00114
Br3 -0.00031 0.00003 -0.00238
Br4 0.00098 0.00176 -0.00117
Br5 -0.00085 0.00039 0.00024
Br6 0.00112 -0.00131 -0.00193
Br7 -0.00158 0.00046 0.00246
Br8 0.00116 0.00162 0.00140
Br9 -0.00018 0.00044 -0.00145
Br10 0.00021 0.00029 -0.00357
Br11 -0.00094 0.00019 -0.00147
Br12 0.00216 -0.00113 -0.00426
Br13 0.00049 -0.00245 -0.00285
Br14 -0.00425 0.00760 -0.00458
Br15 0.00083 0.00053 -0.00193
Br16 0.00293 0.00304 0.00230
Br17 0.00090 -0.00152 -0.00153
Br18 0.00081 0.00192 -0.00016
Br19 0.00004 -0.00002 0.00103
Br20 -0.00056 0.00030 0.00017
Br21 0.00112 0.00142 -0.00020
Br22 0.00007 -0.00088 0.00267
Br23 0.00018 0.00176 -0.00248
Br24 0.00059 0.00062 0.00038
Br25 -0.00095 0.00076 0.00081
Br26 0.00129 -0.00470 -0.00450
Br27 -0.00765 -0.00222 0.00268
Br28 -0.00497 -0.00283 -0.00531
Br29 -0.00076 0.00100 0.00180
Br30 -0.00199 0.00234 0.01037
Br31 0.01372 0.00232 -0.00411
Br32 -0.00030 -0.00154 -0.00175
Pb1 -0.00007 -0.00132 0.00284
Pb2 -0.00312 0.00090 0.00625
Pb3 -0.00378 -0.00819 -0.00063
Pb4 -0.00155 -0.00407 0.00562
Pb5 0.00147 0.00046 -0.00368
Pb6 -0.00141 0.00258 0.00687
Pb7 0.00247 0.05659 -0.07091
Pb8 0.05813 0.01293 -0.06496
Pb9 0.01095 -0.00408 -0.01826
Pb10 -0.00265 -0.00391 -0.00274
Pb11 0.00840 0.00273 -0.00247

O3 moved by 0.01500 -0.00001 0.00000
O1 0.00095 -0.00088 -0.00224
O2 -0.00925 0.02119 -0.00191
O3 -0.10362 -0.03514 0.03375
O4 0.00108 0.00315 -0.00319
K1 -0.00105 0.00005 -0.00162
K2 0.00151 -0.00080 -0.00183
K3 0.00027 -0.00055 0.00095
K4 -0.00150 0.00070 0.00218
K5 0.00043 -0.00176 0.00012
K6 -0.00037 -0.00014 -0.00097
K7 0.00049 0.00097 0.00040
K8 -0.00208 0.00105 -0.00083
K9 0.00021 -0.00092 0.00003
K10 0.00351 -0.00013 -0.00028
K11 -0.00020 0.00028 0.00083
K12 0.00193 -0.00352 -0.00211
K13 -0.00182 0.00143 0.00168
K14 0.00005 -0.00130 0.00039
K15 -0.00142 -0.00047 0.00008
K16 0.00044 0.00081 0.00079
Ca1 -0.00138 0.00071 0.00256
Br1 -0.00470 -0.00353 0.00327
Br2 0.00009 0.00039 -0.00105
Br3 0.00002 0.00050 -0.00198
Br4 0.00098 0.00156 -0.00074
Br5 -0.00068 0.00033 0.00054
Br6 0.00090 -0.00135 -0.00119
Br7 -0.00029 0.00136 0.00100
Br8 0.00136 0.00056 0.00138
Br9 -0.00033 0.00076 -0.00103
Br10 0.00005 0.00014 -0.00664
Br11 -0.00107 -0.00013 -0.00080
Br12 0.00038 -0.00123 -0.00066
Br13 -0.00015 -0.00046 -0.00103
Br14 -0.00097 0.00010 0.00030
Br15 0.00041 0.00032 -0.00042
Br16 0.00700 -0.00052 0.00016
Br17 0.00086 -0.00123 -0.00102
Br18 0.00098 0.00190 0.00008
Br19 0.00024 -0.00064 0.00104
Br20 -0.00036 0.00039 0.00068
Br21 0.00331 0.00539 -0.00108
Br22 0.00330 0.00015 0.00148
Br23 0.00045 0.00166 -0.00147
Br24 0.00044 0.00137 0.00103
Br25 -0.00331 -0.00390 0.00079
Br26 -0.00117 -0.00052 -0.00456
Br27 -0.00164 -0.00071 0.00254
Br28 -0.00450 0.00178 0.00004
Br29 0.00441 -0.00321 -0.00354
Br30 -0.00098 -0.00051 0.00359
Br31 0.00216 0.00559 -0.00136
Br32 -0.00002 -0.00128 -0.00122
Pb1 0.00063 0.00087 -0.00005
Pb2 -0.00316 0.00047 0.00293
Pb3 0.04299 0.05177 -0.00209
Pb4 -0.00081 -0.00383 0.00433
Pb5 0.00058 -0.00077 -0.00205
Pb6 -0.00081 0.00074 0.00533
Pb7 0.00470 0.00046 -0.00163
Pb8 0.03396 -0.02719 -0.00174
Pb9 0.02643 -0.00777 -0.02106
Pb10 -0.00277 0.00026 -0.00064
Pb11 0.00291 -0.00479 -0.00024

O3 moved by -0.01500 0.00001 0.00000
O1 0.00025 -0.00185 0.00105
O2 0.01482 -0.00384 -0.00583
O3 0.10308 0.02953 -0.02949
O4 0.00048 0.00291 -0.00049
K1 -0.00097 -0.00091 -0.00068
K2 0.00067 -0.00089 0.00044
K3 0.00022 -0.00034 0.00039
K4 0.00166 0.00042 0.00116
K5 -0.00094 0.00023 -0.00179
K6 -0.00034 -0.00015 -0.00153
K7 0.00060 0.00096 0.00020
K8 0.00138 0.00062 0.00019
K9 0.00042 -0.00097 -0.00079
K10 -0.00191 -0.00053 0.00225
K11 0.00084 0.00036 -0.00047
K12 0.00261 -0.00114 0.00084
K13 -0.00199 0.00140 0.00191
K14 -0.00064 -0.00207 0.00013
K15 0.00138 -0.00131 0.00104
K16 0.00077 0.00075 0.00073
Ca1 -0.00124 0.00008 -0.00071
Br1 0.00306 0.00162 -0.00363
Br2 -0.00118 0.00199 -0.00078
Br3 -0.00016 -0.00028 -0.00253
Br4 0.00057 0.00234 0.00176
Br5 -0.00077 0.00114 0.00103
Br6 0.00085 -0.00140 0.00011
Br7 -0.00140 0.00008 0.00041
Br8 -0.00048 0.00068 -0.00093
Br9 -0.00049 0.00101 -0.00020
Br10 0.00030 -0.00042 0.00339
Br11 -0.00128 0.00000 -0.00002
Br12 0.00065 -0.00160 0.00027
Br13 -0.00066 0.00087 0.00127
Br14 -0.00028 0.00062 0.00064
Br15 0.00143 -0.00034 -0.00103
Br16 -0.00836 -0.00142 -0.00219
Br17 0.00073 -0.00142 0.00029
Br18 0.00020 0.00129 -0.00004
Br19 -0.00021 -0.00083 0.00086
Br20 -0.00008 0.00079 0.00104
Br21 -0.00321 -0.00406 0.00079
Br22 -0.00503 -0.00398 -0.00010
Br23 0.00037 0.00169 -0.00109
Br24 0.00043 0.00115 0.00147
Br25 0.00444 0.00367 -0.00001
Br26 0.00134 -0.00303 0.00352
Br27 -0.00020 0.00014 -0.00133
Br28 0.00307 -0.00200 0.00189
Br29 -0.00342 0.00283 0.00336
Br30 0.00209 0.00358 -0.00102
Br31 0.00008 -0.00312 -0.00118
Br32 0.00031 -0.00142 -0.00049
Pb1 -0.00010 -0.00078 -0.00380
Pb2 -0.00291 0.00092 0.00066
Pb3 -0.04553 -0.05162 0.00332
Pb4 -0.00122 -0.00378 0.00045
Pb5 0.00074 -0.00293 -0.00344
Pb6 0.00091 0.00194 0.00146
Pb7 -0.00154 0.00652 0.00008
Pb8 -0.04524 0.02463 0.00705
Pb9 -0.02221 -0.00345 0.01966
Pb10 0.00094 -0.00152 -0.00403
Pb11 0.00228 0.00663 0.00450

O3 moved by -0.00646 0.01354 0.00002
O1 0.00072 -0.00157 -0.00089
O2 0.01722 0.02183 -0.02633
O3 0.01232 -0.15966 0.00400
O4 0.00105 0.00230 -0.00215
K1 0.00043 -0.00251 -0.00146
K2 0.00048 0.00041 -0.00063
K3 -0.00001 -0.00060 0.00007
K4 0.00156 0.00138 0.00123
K5 0.00017 -0.00268 0.00063
K6 -0.00037 -0.00017 -0.00122
K7 0.00047 0.00092 0.00024
K8 0.00047 0.00108 -0.00043
K9 0.00050 -0.00096 -0.00071
K10 -0.00026 0.00336 0.00165
K11 -0.00014 0.00034 0.00080
K12 0.00135 -0.00411 -0.00178
K13 -0.00159 0.00125 0.00238
K14 0.00026 -0.00190 -0.00049
K15 0.00019 -0.00132 0.00008
K16 0.00066 0.00084 0.00093
Ca1 -0.00126 0.00044 0.00098
Br1 -0.00187 0.00020 0.00570
Br2 -0.00069 0.00169 -0.00107
Br3 0.00050 0.00029 -0.00215
Br4 0.00087 0.00184 0.00043
Br5 -0.00126 0.00149 0.00083
Br6 0.00067 -0.00142 -0.00070
Br7 -0.00106 0.00201 0.00059
Br8 0.00095 0.00065 0.00027
Br9 -0.00048 0.00084 -0.00064
Br10 0.00083 -0.00260 -0.00611
Br11 -0.00116 -0.00051 -0.00042
Br12 0.00090 -0.00141 -0.00070
Br13 -0.00128 0.00224 0.00266
Br14 -0.00104 0.00164 -0.00028
Br15 0.00100 -0.00068 -0.00092
Br16 -0.00089 -0.00773 -0.00035
Br17 0.00078 -0.00114 -0.00059
Br18 0.00044 0.00143 -0.00011
Br19 -0.00030 0.00020 0.00129
Br20 -0.00017 0.00052 0.00103
Br21 0.00504 0.00757 -0.00165
Br22 -0.00161 -0.00210 0.00069
Br23 0.00031 0.00170 -0.00125
Br24 -0.00002 0.00204 0.00079
Br25 -0.00440 0.00780 -0.00184
Br26 0.00082 -0.00294 0.00019
Br27 -0.00196 -0.00016 -0.00301
Br28 0.00546 0.00419 0.00548
Br29 0.00002 0.00015 0.00021
Br30 0.00226 0.00716 0.00019
Br31 0.00192 -0.00110 -0.00145
Br32 0.00023 -0.00142 -0.00092
Pb1 0.00019 0.00254 -0.00260
Pb2 -0.00323 0.00090 0.00226
Pb3 0.02057 0.06750 0.00183
Pb4 -0.00081 -0.00377 0.00361
Pb5 0.00241 -0.00650 -0.00208
Pb6 0.00009 0.00159 0.00358
Pb7 0.00009 0.00029 0.00600
Pb8 -0.04555 0.04711 0.00583
Pb9 -0.01044 0.01308 0.00820
Pb10 -0.00100 -0.00121 -0.00276
Pb11 -0.00134 -0.00265 0.00301

O3 moved by 0.00646 -0.01354 -0.00002
O1 0.00049 -0.00115 -0.00032
O2 -0.01194 -0.00483 0.01900
O3 -0.01823 0.15825 0.00176
O4 0.00052 0.00377 -0.00154
K1 -0.00246 0.00167 -0.00086
K2 0.00171 -0.00210 -0.00075
K3 0.00051 -0.00029 0.00128
K4 -0.00143 -0.00028 0.00210
K5 -0.00069 0.00117 -0.00230
K6 -0.00035 -0.00011 -0.00128
K7 0.00062 0.00100 0.00036
K8 -0.00120 0.00057 -0.00021
K9 0.00012 -0.00093 -0.00004
K10 0.00198 -0.00405 0.00043
K11 0.00078 0.00031 -0.00043
K12 0.00320 -0.00055 0.00050
K13 -0.00222 0.00157 0.00120
K14 -0.00085 -0.00145 0.00102
K15 -0.00024 -0.00043 0.00104
K16 0.00055 0.00072 0.00059
Ca1 -0.00136 0.00036 0.00090
Br1 0.00023 -0.00212 -0.00599
Br2 -0.00040 0.00067 -0.00076
Br3 -0.00064 -0.00006 -0.00235
Br4 0.00068 0.00205 0.00057
Br5 -0.00018 -0.00004 0.00072
Br6 0.00109 -0.00133 -0.00038
Br7 -0.00062 -0.00057 0.00082
Br8 -0.00006 0.00058 0.00018
Br9 -0.00033 0.00093 -0.00060
Br10 -0.00047 0.00230 0.00287
Br11 -0.00119 0.00038 -0.00040
Br12 0.00014 -0.00141 0.00031
Br13 0.00048 -0.00185 -0.00245
Br14 -0.00020 -0.00094 0.00123
Br15 0.00084 0.00067 -0.00053
Br16 -0.00064 0.00578 -0.00170
Br17 0.00081 -0.00150 -0.00015
Br18 0.00074 0.00178 0.00015
Br19 0.00033 -0.00167 0.00061
Br20 -0.00027 0.00065 0.00068
Br21 -0.00493 -0.00618 0.00136
Br22 0.00001 -0.00168 0.00071
Br23 0.00051 0.00165 -0.00131
Br24 0.00088 0.00048 0.00168
Br25 0.00550 -0.00790 0.00259
Br26 -0.00068 -0.00058 -0.00130
Br27 0.00013 -0.00040 0.00427
Br28 -0.00699 -0.00450 -0.00363
Br29 0.00102 -0.00057 -0.00043
Br30 -0.00118 -0.00414 0.00242
Br31 0.00031 0.00363 -0.00108
Br32 0.00006 -0.00127 -0.00079
Pb1 0.00035 -0.00247 -0.00122
Pb2 -0.00283 0.00048 0.00134
Pb3 -0.02152 -0.06729 -0.00064
Pb4 -0.00124 -0.00385 0.00119
Pb5 -0.00106 0.00285 -0.00336
Pb6 -0.00001 0.00108 0.00323
Pb7 0.00309 0.00668 -0.00763
Pb8 0.03723 -0.05374 -0.00059
Pb9 0.01580 -0.02418 -0.01139
Pb10 -0.00086 -0.00002 -0.00187
Pb11 0.00658 0.00441 0.00120

O3 moved by -0.00284 -0.00414 0.01413
O1 0.00013 -0.00194 0.00225
O2 0.00552 -0.01699 0.00398
O3 0.05960 0.07211 -0.08510
O4 -0.00013 0.00298 0.00057
K1 -0.00126 -0.00029 -0.00002
K2 0.00044 -0.00119 -0.00074
K3 0.00007 -0.00045 0.00024
K4 0.00069 0.00020 0.00199
K5 -0.00059 0.00079 -0.00157
K6 -0.00032 -0.00010 -0.00195
K7 0.00059 0.00090 -0.00034
K8 0.00077 0.00078 0.00029
K9 0.00034 -0.00098 -0.00082
K10 -0.00106 -0.00154 0.00330
K11 0.00122 0.00060 -0.00051
K12 0.00268 -0.00103 0.00125
K13 -0.00206 0.00141 0.00131
K14 -0.00065 -0.00198 -0.00027
K15 0.00065 -0.00123 0.00172
K16 0.00045 0.00076 0.00018
Ca1 -0.00127 0.00026 -0.00133
Br1 0.00271 0.00417 -0.00394
Br2 -0.00026 0.00140 -0.00112
Br3 -0.00032 -0.00011 -0.00306
Br4 0.00034 0.00269 0.00259
Br5 -0.00046 0.00040 0.00120
Br6 0.00106 -0.00145 0.00081
Br7 -0.00090 -0.00014 0.00001
Br8 -0.00038 0.00075 -0.00058
Br9 -0.00033 0.00091 0.00017
Br10 -0.00290 -0.00335 0.00632
Br11 -0.00160 0.00027 0.00013
Br12 0.00065 -0.00148 0.00092
Br13 -0.00036 -0.00036 -0.00029
Br14 -0.00011 0.00019 0.00119
Br15 0.00093 0.00033 0.00030
Br16 -0.00392 0.00177 -0.00327
Br17 0.00070 -0.00170 0.00071
Br18 0.00029 0.00119 0.00032
Br19 -0.00008 -0.00061 0.00131
Br20 -0.00010 0.00078 0.00142
Br21 -0.00306 -0.00407 0.00053
Br22 -0.00454 -0.00370 -0.00372
Br23 0.00050 0.00176 -0.00068
Br24 0.00055 0.00119 0.00203
Br25 0.00434 -0.00264 0.00002
Br26 0.00074 -0.00253 0.00322
Br27 0.00016 -0.00006 -0.00041
Br28 -0.00076 0.00231 -0.00008
Br29 -0.00435 0.00349 0.00447
Br30 0.00157 0.00065 -0.00105
Br31 -0.00086 -0.00319 -0.00103
Br32 0.00036 -0.00138 -0.00018
Pb1 0.00106 -0.00228 -0.00497
Pb2 -0.00268 0.00074 -0.00054
Pb3 -0.02111 -0.03379 0.01437
Pb4 -0.00113 -0.00348 -0.00170
Pb5 0.00014 -0.00097 -0.00318
Pb6 0.00085 0.00193 0.00029
Pb7 -0.00161 0.00884 -0.00415
Pb8 -0.00867 -0.01194 0.01845
Pb9 -0.02538 -0.01347 0.04775
Pb10 0.00110 -0.00140 -0.00513
Pb11 0.00206 0.00527 0.00613

O3 moved by 0.00284 0.00414 -0.01413
O1 0.00108 -0.00079 -0.00345
O2 -0.00008 0.03368 -0.01147
O3 -0.05712 -0.07699 0.08707
O4 0.00170 0.00307 -0.00425
K1 -0.00075 -0.00058 -0.00227
K2 0.00173 -0.00049 -0.00064
K3 0.00042 -0.00043 0.00109
K4 -0.00052 0.00092 0.00133
K5 0.00008 -0.00232 -0.00012
K6 -0.00039 -0.00018 -0.00055
K7 0.00051 0.00103 0.00094
K8 -0.00145 0.00088 -0.00092
K9 0.00028 -0.00091 0.00006
K10 0.00267 0.00088 -0.00133
K11 -0.00060 0.00003 0.00087
K12 0.00186 -0.00364 -0.00252
K13 -0.00174 0.00141 0.00228
K14 0.00005 -0.00139 0.00079
K15 -0.00068 -0.00054 -0.00059
K16 0.00077 0.00080 0.00133
Ca1 -0.00135 0.00053 0.00319
Br1 -0.00437 -0.00604 0.00362
Br2 -0.00083 0.00100 -0.00070
Br3 0.00018 0.00034 -0.00145
Br4 0.00121 0.00121 -0.00157
Br5 -0.00100 0.00107 0.00038
Br6 0.00069 -0.00131 -0.00189
Br7 -0.00081 0.00158 0.00140
Br8 0.00125 0.00049 0.00100
Br9 -0.00049 0.00086 -0.00139
Br10 0.00334 0.00316 -0.00977
Br11 -0.00074 -0.00041 -0.00094
Br12 0.00039 -0.00134 -0.00131
Br13 -0.00046 0.00077 0.00055
Br14 -0.00113 0.00053 -0.00025
Br15 0.00091 -0.00035 -0.00174
Br16 0.00230 -0.00375 0.00119
Br17 0.00089 -0.00093 -0.00144
Br18 0.00088 0.00200 -0.00029
Br19 0.00011 -0.00085 0.00060
Br20 -0.00034 0.00039 0.00030
Br21 0.00316 0.00543 -0.00082
Br22 0.00283 -0.00013 0.00502
Br23 0.00032 0.00159 -0.00188
Br24 0.00033 0.00133 0.00048
Br25 -0.00315 0.00237 0.00079
Br26 -0.00057 -0.00101 -0.00430
Br27 -0.00199 -0.00050 0.00160
Br28 -0.00064 -0.00254 0.00207
Br29 0.00529 -0.00383 -0.00460
Br30 -0.00042 0.00244 0.00359
Br31 0.00308 0.00561 -0.00150
Br32 -0.00006 -0.00131 -0.00152
Pb1 -0.00053 0.00240 0.00113
Pb2 -0.00340 0.00064 0.00413
Pb3 0.01843 0.03248 -0.01262
Pb4 -0.00089 -0.00414 0.00651
Pb5 0.00117 -0.00274 -0.00234
Pb6 -0.00076 0.00075 0.00650
Pb7 0.00472 -0.00183 0.00258
Pb8 -0.00326 0.01095 -0.01318
Pb9 0.02765 0.00196 -0.04737
Pb10 -0.00291 0.00013 0.00045
Pb11 0.00312 -0.00345 -0.00186

O4 moved by 0.01500 -0.00001 0.00000
O1 -0.01130 0.00411 0.00426
O2 0.00298 0.00924 -0.00496
O3 -0.00005 -0.00207 0.00204
O4 -0.10965 0.04877 0.06734
K1 -0.00127 -0.00041 -0.00052
K2 0.00112 -0.00094 -0.00057
K3 0.00015 -0.00123 0.00026
K4 -0.00001 0.00085 0.00093
K5 -0.00013 -0.00045 -0.00004
K6 -0.00128 0.00034 -0.00176
K7 -0.00102 -0.00097 -0.00305
K8 -0.00033 0.00084 -0.00010
K9 -0.00025 0.00071 -0.00060
K10 0.00085 -0.00020 0.00252
K11 0.00051 -0.00119 -0.00080
K12 0.00249 -0.00224 -0.00006
K13 -0.00419 0.00108 0.00208
K14 -0.00067 -0.00136 0.00001
K15 -0.00005 -0.00089 0.00095
K16 -0.00212 0.00092 0.00041
Ca1 0.00053 -0.00186 -0.00078
Br1 -0.00066 -0.00098 -0.00081
Br2 0.00026 0.00180 -0.00096
Br3 0.00029 -0.00002 -0.00284
Br4 -0.00095 -0.00238 0.00091
Br5 0.00305 -0.00137 -0.00287
Br6 0.00332 -0.00110 0.00216
Br7 -0.00078 0.00065 0.00036
Br8 0.00037 0.00043 -0.00004
Br9 -0.00045 0.00068 0.00050
Br10 -0.00116 0.00008 -0.00400
Br11 0.00558 -0.00433 0.00684
Br12 -0.00699 -0.00192 -0.00329
Br13 -0.00105 0.00020 -0.00041
Br14 0.00035 -0.00211 -0.00216
Br15 0.01219 0.00471 -0.00858
Br16 -0.00106 -0.00086 -0.00126
Br17 -0.00374 -0.00513 -0.00062
Br18 0.00053 0.00088 0.00025
Br19 -0.00010 -0.00071 0.00117
Br20 -0.00041 0.00104 0.00123
Br21 0.00001 0.00063 -0.00041
Br22 -0.00079 -0.00195 0.00031
Br23 0.00187 0.00142 -0.00065
Br24 0.00068 0.00140 0.00175
Br25 0.00050 -0.00009 -0.00012
Br26 -0.00058 -0.00142 -0.00067
Br27 -0.00083 -0.00009 0.00020
Br28 -0.00117 -0.00012 0.00057
Br29 0.00065 -0.00070 -0.00046
Br30 0.00076 0.00121 0.00000
Br31 0.00105 0.00146 -0.00185
Br32 0.00260 0.00177 0.00092
Pb1 0.01485 -0.00412 -0.00132
Pb2 0.06292 0.00305 -0.05395
Pb3 -0.00156 -0.00120 0.00200
Pb4 0.03218 -0.04201 -0.00531
Pb5 -0.00088 -0.00087 -0.00056
Pb6 0.00260 -0.00010 0.00105
Pb7 0.00163 0.00272 0.00148
Pb8 -0.00582 -0.00059 0.00360
Pb9 0.00236 -0.00571 -0.00067
Pb10 -0.00047 0.00174 -0.00214
Pb11 0.00255 0.00096 0.00308

O4 moved by -0.01500 0.00001 0.00000
O1 0.01245 -0.00687 -0.00538
O2 0.00252 0.00802 -0.00274
O3 -0.00065 -0.00295 0.00361
O4 0.11020 -0.04519 -0.06779
K1 -0.00074 -0.00045 -0.00177
K2 0.00106 -0.00075 -0.00081
K3 0.00033 0.00036 0.00107
K4 0.00017 0.00027 0.00240
K5 -0.00037 -0.00109 -0.00163
K6 0.00056 -0.00063 -0.00074
K7 0.00212 0.00291 0.00365
K8 -0.00038 0.00082 -0.00053
K9 0.00088 -0.00260 -0.00016
K10 0.00093 -0.00051 -0.00036
K11 0.00013 0.00183 0.00116
K12 0.00205 -0.00243 -0.00121
K13 0.00037 0.00175 0.00152
K14 0.00007 -0.00200 0.00052
K15 0.00001 -0.00087 0.00017
K16 0.00334 0.00062 0.00110
Ca1 -0.00314 0.00264 0.00266
Br1 -0.00100 -0.00094 0.00046
Br2 -0.00134 0.00059 -0.00086
Br3 -0.00042 0.00024 -0.00166
Br4 0.00245 0.00629 0.00015
Br5 -0.00446 0.00282 0.00441
Br6 -0.00155 -0.00162 -0.00320
Br7 -0.00091 0.00079 0.00105
Br8 0.00051 0.00081 0.00048
Br9 -0.00037 0.00110 -0.00173
Br10 0.00154 -0.00041 0.00070
Br11 -0.00776 0.00413 -0.00748
Br12 0.00794 -0.00093 0.00285
Br13 0.00019 0.00026 0.00061
Br14 -0.00159 0.00282 0.00309
Br15 -0.01069 -0.00487 0.00733
Br16 -0.00050 -0.00111 -0.00082
Br17 0.00536 0.00252 -0.00010
Br18 0.00065 0.00231 -0.00022
Br19 0.00013 -0.00076 0.00073
Br20 -0.00003 0.00013 0.00049
Br21 0.00014 0.00079 0.00010
Br22 -0.00086 -0.00185 0.00106
Br23 -0.00106 0.00193 -0.00191
Br24 0.00020 0.00113 0.00075
Br25 0.00066 -0.00018 0.00092
Br26 0.00074 -0.00211 -0.00042
Br27 -0.00100 -0.00047 0.00101
Br28 -0.00022 -0.00012 0.00135
Br29 0.00031 0.00034 0.00031
Br30 0.00037 0.00187 0.00256
Br31 0.00119 0.00102 -0.00069
Br32 -0.00230 -0.00447 -0.00263
Pb1 -0.01437 0.00464 -0.00301
Pb2 -0.06708 -0.00133 0.05422
Pb3 -0.00149 -0.00078 -0.00064
Pb4 -0.03479 0.03631 0.01028
Pb5 0.00217 -0.00285 -0.00492
Pb6 -0.00251 0.00276 0.00575
Pb7 0.00152 0.00425 -0.00303
Pb8 -0.00592 -0.00053 0.00177
Pb9 0.00297 -0.00525 -0.00243
Pb10 -0.00135 -0.00299 -0.00253
Pb11 0.00264 0.00082 0.00116

O4 moved by -0.00646 0.01354 0.00002
O1 0.00898 0.00828 -0.02215
O2 0.00321 0.00859 -0.00458
O3 -0.00038 -0.00339 0.00295
O4 0.09299 -0.17092 0.02682
K1 -0.00092 -0.00051 -0.00115
K2 0.00095 -0.00094 -0.00060
K3 -0.00075 -0.00130 0.00061
K4 0.00065 0.00065 0.00283
K5 -0.00002 -0.00166 -0.00215
K6 0.00045 -0.00242 -0.00106
K7 -0.00087 0.00270 0.00014
K8 -0.00028 0.00081 0.00002
K9 0.00239 -0.00328 -0.00061
K10 0.00081 0.00035 0.00069
K11 -0.00087 0.00156 -0.00034
K12 0.00215 -0.00239 -0.00062
K13 -0.00021 0.00177 0.00204
K14 -0.00023 -0.00199 0.00043
K15 0.00002 -0.00078 0.00049
K16 0.00262 0.00172 0.00004
Ca1 -0.00561 -0.00146 0.00302
Br1 -0.00095 -0.00103 -0.00001
Br2 -0.00124 0.00057 -0.00090
Br3 -0.00040 0.00068 -0.00192
Br4 -0.00268 0.01617 0.00602
Br5 -0.00851 0.00550 0.00882
Br6 -0.00554 -0.00370 -0.00623
Br7 -0.00055 0.00095 0.00038
Br8 0.00067 0.00064 0.00034
Br9 -0.00127 0.00277 -0.00180
Br10 0.00129 -0.00424 0.00177
Br11 -0.00967 -0.00034 -0.00462
Br12 0.00368 -0.00243 0.00138
Br13 -0.00226 0.00580 -0.00240
Br14 -0.00100 0.00106 0.00117
Br15 0.00096 -0.00617 0.00176
Br16 -0.00065 -0.00126 -0.00115
Br17 0.00596 0.00401 0.00075
Br18 0.00034 0.00284 -0.00022
Br19 0.00001 -0.00116 0.00048
Br20 0.00080 0.00117 0.00070
Br21 0.00008 0.00101 0.00005
Br22 -0.00099 -0.00203 0.00057
Br23 -0.00036 0.00178 -0.00093
Br24 0.00033 0.00208 0.00078
Br25 0.00062 -0.00011 0.00072
Br26 0.00132 -0.00163 -0.00186
Br27 -0.00094 -0.00037 0.00039
Br28 0.00155 0.00109 -0.00156
Br29 -0.00020 0.00052 0.00050
Br30 0.00038 0.00194 0.00213
Br31 0.00137 0.00068 -0.00237
Br32 -0.00117 -0.00415 -0.00211
Pb1 -0.00766 0.04953 -0.04297
Pb2 -0.02914 0.01350 0.01966
Pb3 -0.00142 -0.00074 -0.00012
Pb4 -0.05016 0.08698 0.01094
Pb5 0.00210 -0.00619 -0.00622
Pb6 0.00062 0.00239 0.01078
Pb7 0.00145 0.00377 -0.00097
Pb8 -0.00609 0.00003 0.00423
Pb9 0.00279 -0.00526 -0.00108
Pb10 0.00012 -0.00253 -0.00461
Pb11 0.00130 0.00050 0.00293

O4 moved by 0.00646 -0.01354 -0.00002
O1 -0.00767 -0.01081 0.02059
O2 0.00228 0.00865 -0.00308
O3 -0.00033 -0.00164 0.00272
O4 -0.08650 0.17117 -0.03396
K1 -0.00109 -0.00035 -0.00116
K2 0.00123 -0.00075 -0.00079
K3 0.00124 0.00039 0.00074
K4 -0.00050 0.00046 0.00050
K5 -0.00049 0.00011 0.00046
K6 -0.00115 0.00214 -0.00144
K7 0.00192 -0.00080 0.00044
K8 -0.00042 0.00085 -0.00065
K9 -0.00177 0.00136 -0.00015
K10 0.00097 -0.00105 0.00148
K11 0.00151 -0.00090 0.00072
K12 0.00239 -0.00228 -0.00066
K13 -0.00356 0.00107 0.00155
K14 -0.00037 -0.00138 0.00010
K15 -0.00006 -0.00098 0.00063
K16 -0.00140 -0.00015 0.00148
Ca1 0.00294 0.00228 -0.00113
Br1 -0.00072 -0.00088 -0.00032
Br2 0.00014 0.00181 -0.00092
Br3 0.00026 -0.00044 -0.00259
Br4 0.00428 -0.01267 -0.00517
Br5 0.00702 -0.00401 -0.00719
Br6 0.00722 0.00092 0.00508
Br7 -0.00115 0.00050 0.00103
Br8 0.00021 0.00061 0.00010
Br9 0.00046 -0.00099 0.00055
Br10 -0.00091 0.00394 -0.00500
Br11 0.00742 0.00027 0.00384
Br12 -0.00256 -0.00042 -0.00169
Br13 0.00143 -0.00534 0.00260
Br14 -0.00026 -0.00029 -0.00018
Br15 0.00088 0.00611 -0.00325
Br16 -0.00091 -0.00071 -0.00092
Br17 -0.00431 -0.00662 -0.00149
Br18 0.00084 0.00036 0.00025
Br19 0.00003 -0.00031 0.00143
Br20 -0.00124 0.00001 0.00101
Br21 0.00008 0.00041 -0.00036
Br22 -0.00067 -0.00177 0.00080
Br23 0.00116 0.00158 -0.00164
Br24 0.00053 0.00044 0.00172
Br25 0.00054 -0.00017 0.00009
Br26 -0.00115 -0.00191 0.00076
Br27 -0.00091 -0.00020 0.00083
Br28 -0.00298 -0.00134 0.00351
Br29 0.00118 -0.00088 -0.00066
Br30 0.00074 0.00115 0.00047
Br31 0.00088 0.00179 -0.00015
Br32 0.00142 0.00140 0.00038
Pb1 0.00796 -0.05139 0.04211
Pb2 0.02284 -0.01180 -0.01611
Pb3 -0.00163 -0.00124 0.00144
Pb4 0.04345 -0.08705 -0.00516
Pb5 -0.00077 0.00247 0.00068
Pb6 -0.00056 0.00035 -0.00393
Pb7 0.00170 0.00324 -0.00064
Pb8 -0.00564 -0.00115 0.00109
Pb9 0.00256 -0.00569 -0.00204
Pb10 -0.00197 0.00122 -0.00001
Pb11 0.00391 0.00128 0.00129

O4 moved by -0.00284 -0.00414 0.01413
O1 0.00865 -0.02705 0.01179
O2 0.00161 0.00699 -0.00002
O3 -0.00172 -0.00332 0.00493
O4 0.06946 0.10506 -0.18916
K1 -0.00057 -0.00046 -0.00258
K2 0.00110 -0.00059 -0.00144
K3 0.00112 0.00093 0.00197
K4 -0.00068 0.00025 0.00052
K5 -0.00078 -0.00064 -0.00063
K6 0.00025 0.00085 -0.00028
K7 -0.00134 -0.00021 0.00209
K8 -0.00054 0.00083 -0.00141
K9 -0.00064 -0.00025 0.00154
K10 0.00161 -0.00087 -0.00013
K11 -0.00023 -0.00068 0.00142
K12 0.00179 -0.00258 -0.00221
K13 0.00054 0.00169 0.00089
K14 0.00023 -0.00189 0.00017
K15 -0.00004 -0.00103 -0.00044
K16 0.00140 -0.00050 0.00267
Ca1 0.00009 0.00581 0.00232
Br1 -0.00148 -0.00082 0.00222
Br2 -0.00064 0.00106 -0.00071
Br3 0.00029 -0.00037 -0.00160
Br4 0.00291 0.00212 -0.00797
Br5 0.00075 -0.00059 -0.00143
Br6 0.00063 -0.00193 -0.00301
Br7 -0.00133 0.00058 0.00194
Br8 0.00053 0.00110 0.00114
Br9 0.00041 -0.00087 -0.00133
Br10 -0.00088 0.00507 0.00551
Br11 0.00623 0.00133 -0.00203
Br12 0.00487 -0.00116 0.00565
Br13 0.00299 -0.00691 0.00432
Br14 -0.00202 0.00372 0.00446
Br15 -0.01114 -0.00036 0.00137
Br16 -0.00015 -0.00111 -0.00012
Br17 0.00131 -0.00193 -0.00205
Br18 0.00100 0.00166 0.00019
Br19 0.00038 -0.00048 0.00159
Br20 -0.00069 -0.00034 0.00058
Br21 0.00031 0.00085 0.00028
Br22 -0.00057 -0.00158 0.00167
Br23 -0.00042 0.00191 -0.00321
Br24 -0.00010 0.00026 0.00002
Br25 0.00036 -0.00016 0.00107
Br26 -0.00024 -0.00256 0.00167
Br27 -0.00118 -0.00061 0.00186
Br28 -0.00318 -0.00152 0.00490
Br29 0.00059 0.00013 0.00052
Br30 0.00030 0.00186 0.00317
Br31 0.00106 0.00121 0.00158
Br32 -0.00426 -0.00587 -0.00472
Pb1 -0.00383 -0.06286 0.07601
Pb2 -0.06495 -0.00833 0.07700
Pb3 -0.00090 -0.00047 -0.00383
Pb4 -0.00692 -0.00779 0.02013
Pb5 0.00231 0.00134 -0.00245
Pb6 -0.00590 0.00475 -0.00164
Pb7 0.00203 0.00504 -0.00603
Pb8 -0.00547 -0.00064 -0.00141
Pb9 0.00359 -0.00500 -0.00451
Pb10 -0.00227 -0.00299 -0.00180
Pb11 0.00436 0.00091 -0.00100

O4 moved by 0.00284 0.00414 -0.01413
O1 -0.00749 0.02494 -0.01332
O2 0.00388 0.01026 -0.00766
O3 0.00101 -0.00171 0.00073
O4 -0.07366 -0.09427 0.18636
K1 -0.00145 -0.00040 0.00028
K2 0.00108 -0.00109 0.00005
K3 -0.00062 -0.00180 -0.00063
K4 0.00083 0.00086 0.00281
K5 0.00027 -0.00089 -0.00101
K6 -0.00098 -0.00112 -0.00223
K7 0.00241 0.00210 -0.00153
K8 -0.00017 0.00083 0.00077
K9 0.00125 -0.00162 -0.00229
K10 0.00017 0.00015 0.00231
K11 0.00089 0.00132 -0.00104
K12 0.00276 -0.00209 0.00093
K13 -0.00439 0.00113 0.00270
K14 -0.00083 -0.00146 0.00035
K15 0.00000 -0.00074 0.00157
K16 -0.00020 0.00205 -0.00115
Ca1 -0.00269 -0.00503 -0.00050
Br1 -0.00020 -0.00109 -0.00255
Br2 -0.00045 0.00133 -0.00112
Br3 -0.00042 0.00059 -0.00292
Br4 -0.00137 0.00178 0.00891
Br5 -0.00210 0.00199 0.00287
Br6 0.00120 -0.00079 0.00203
Br7 -0.00036 0.00087 -0.00052
Br8 0.00035 0.00013 -0.00070
Br9 -0.00124 0.00264 0.00012
Br10 0.00124 -0.00525 -0.00862
Br11 -0.00851 -0.00141 0.00118
Br12 -0.00383 -0.00166 -0.00611
Br13 -0.00378 0.00725 -0.00405
Br14 0.00077 -0.00302 -0.00353
Br15 0.01272 0.00035 -0.00284
Br16 -0.00140 -0.00086 -0.00196
Br17 0.00021 -0.00079 0.00131
Br18 0.00017 0.00152 -0.00015
Br19 -0.00035 -0.00099 0.00033
Br20 0.00025 0.00152 0.00114
Br21 -0.00015 0.00057 -0.00059
Br22 -0.00108 -0.00221 -0.00030
Br23 0.00124 0.00144 0.00066
Br24 0.00097 0.00225 0.00248
Br25 0.00080 -0.00011 -0.00027
Br26 0.00039 -0.00098 -0.00276
Br27 -0.00066 0.00005 -0.00064
Br28 0.00174 0.00126 -0.00295
Br29 0.00038 -0.00050 -0.00068
Br30 0.00083 0.00121 -0.00062
Br31 0.00118 0.00127 -0.00411
Br32 0.00456 0.00320 0.00303
Pb1 0.00483 0.05765 -0.07496
Pb2 0.06413 0.00998 -0.07876
Pb3 -0.00213 -0.00150 0.00514
Pb4 0.00505 -0.00022 -0.01537
Pb5 -0.00101 -0.00497 -0.00299
Pb6 0.00604 -0.00207 0.00839
Pb7 0.00112 0.00194 0.00447
Pb8 -0.00626 -0.00048 0.00673
Pb9 0.00176 -0.00596 0.00139
Pb10 0.00044 0.00177 -0.00286
Pb11 0.00086 0.00087 0.00524

K1 moved by 0.01500 -0.00001 0.00000
O1 0.00041 -0.00121 -0.00063
O2 0.00196 0.01067 -0.00457
O3 -0.00039 -0.00093 0.00301
O4 0.00052 0.00300 -0.00144
K1 -0.02814 0.00517 -0.00524
K2 0.00156 -0.00137 -0.00053
K3 0.00032 -0.00049 0.00068
K4 -0.00011 0.00098 0.00136
K5 -0.00034 -0.00107 -0.00149
K6 -0.00033 -0.00010 -0.00127
K7 0.00090 0.00086 0.00085
K8 -0.00035 0.00210 0.00009
K9 0.00022 -0.00097 -0.00049
K10 0.00091 -0.00034 0.00104
K11 0.00040 0.00033 0.00014
K12 0.00700 -0.00271 -0.00053
K13 -0.00286 0.00163 0.00181
K14 -0.00161 -0.00220 0.00092
K15 0.00093 0.00035 0.00124
K16 0.00059 0.00085 0.00080
Ca1 -0.00146 0.00029 0.00079
Br1 0.00151 -0.00229 0.00124
Br2 -0.00054 0.00101 -0.00100
Br3 -0.00033 0.00001 -0.00193
Br4 0.00067 0.00204 0.00078
Br5 -0.00037 0.00051 0.00043
Br6 0.00073 -0.00160 -0.00071
Br7 0.00059 0.00166 -0.00034
Br8 -0.00047 0.00068 0.00002
Br9 -0.00026 0.00077 -0.00049
Br10 0.00021 0.00006 -0.00111
Br11 -0.00113 -0.00007 -0.00035
Br12 0.00005 -0.00145 -0.00015
Br13 -0.00005 0.00036 0.00016
Br14 0.00073 -0.00011 -0.00086
Br15 0.00087 -0.00002 -0.00076
Br16 -0.00085 -0.00083 -0.00111
Br17 0.00079 -0.00130 -0.00027
Br18 0.00035 0.00101 0.00004
Br19 0.00372 -0.00008 0.00341
Br20 -0.00022 0.00081 0.00072
Br21 -0.00062 0.00088 -0.00007
Br22 -0.00087 -0.00227 0.00068
Br23 0.00072 0.00172 -0.00139
Br24 0.00023 0.00132 0.00108
Br25 0.00177 -0.00034 0.00042
Br26 -0.00001 -0.00116 -0.00029
Br27 0.00040 -0.00188 0.00020
Br28 -0.00153 -0.00012 0.00106
Br29 0.00028 -0.00108 0.00043
Br30 0.00850 0.00123 0.00556
Br31 -0.00015 0.00115 -0.00157
Br32 0.00018 -0.00133 -0.00084
Pb1 0.00030 -0.00010 -0.00215
Pb2 -0.00253 0.00045 0.00135
Pb3 -0.00134 -0.00240 -0.00142
Pb4 -0.00091 -0.00379 0.00232
Pb5 0.00007 -0.00143 -0.00108
Pb6 0.00047 0.00177 0.00349
Pb7 0.00586 -0.00093 -0.00227
Pb8 -0.00552 -0.00268 0.00342
Pb9 0.00239 -0.00689 -0.00182
Pb10 0.00053 0.00069 -0.00285
Pb11 0.00564 0.00119 0.00146

K1 moved by -0.01500 0.00001 0.00000
O1 0.00079 -0.00151 -0.00057
O2 0.00352 0.00657 -0.00310
O3 -0.00031 -0.00410 0.00265
O4 0.00105 0.00306 -0.00225
K1 0.02633 -0.00618 0.00302
K2 0.00063 -0.00032 -0.00086
K3 0.00017 -0.00040 0.00066
K4 0.00027 0.00014 0.00197
K5 -0.00018 -0.00047 -0.00018
K6 -0.00039 -0.00019 -0.00123
K7 0.00019 0.00107 -0.00026
K8 -0.00036 -0.00044 -0.00073
K9 0.00040 -0.00092 -0.00027
K10 0.00087 -0.00037 0.00112
K11 0.00023 0.00032 0.00023
K12 -0.00239 -0.00196 -0.00075
K13 -0.00094 0.00119 0.00177
K14 0.00101 -0.00115 -0.00041
K15 -0.00098 -0.00212 -0.00013
K16 0.00063 0.00071 0.00072
Ca1 -0.00116 0.00050 0.00108
Br1 -0.00310 0.00024 -0.00155
Br2 -0.00055 0.00137 -0.00083
Br3 0.00020 0.00022 -0.00258
Br4 0.00088 0.00185 0.00024
Br5 -0.00109 0.00096 0.00114
Br6 0.00102 -0.00115 -0.00037
Br7 -0.00215 -0.00011 0.00163
Br8 0.00135 0.00057 0.00042
Br9 -0.00055 0.00100 -0.00074
Br10 0.00015 -0.00036 -0.00215
Br11 -0.00121 -0.00006 -0.00047
Br12 0.00099 -0.00137 -0.00024
Br13 -0.00076 0.00004 0.00008
Br14 -0.00204 0.00081 0.00191
Br15 0.00097 0.00000 -0.00068
Br16 -0.00071 -0.00114 -0.00097
Br17 0.00080 -0.00135 -0.00047
Br18 0.00083 0.00219 0.00000
Br19 -0.00355 -0.00134 -0.00131
Br20 -0.00023 0.00036 0.00100
Br21 0.00077 0.00054 -0.00024
Br22 -0.00079 -0.00153 0.00069
Br23 0.00010 0.00163 -0.00117
Br24 0.00063 0.00120 0.00142
Br25 -0.00061 0.00009 0.00042
Br26 0.00017 -0.00239 -0.00080
Br27 -0.00224 0.00131 0.00102
Br28 0.00010 -0.00013 0.00089
Br29 0.00069 0.00072 -0.00059
Br30 -0.00789 0.00193 -0.00329
Br31 0.00240 0.00132 -0.00096
Br32 0.00011 -0.00137 -0.00087
Pb1 0.00023 0.00019 -0.00169
Pb2 -0.00354 0.00094 0.00224
Pb3 -0.00171 0.00042 0.00275
Pb4 -0.00112 -0.00383 0.00247
Pb5 0.00125 -0.00227 -0.00443
Pb6 -0.00039 0.00090 0.00332
Pb7 -0.00274 0.00797 0.00070
Pb8 -0.00621 0.00156 0.00192
Pb9 0.00296 -0.00406 -0.00130
Pb10 -0.00236 -0.00195 -0.00180
Pb11 -0.00043 0.00059 0.00278

K1 moved by -0.00646 0.01354 0.00002
O1 0.00067 -0.00143 -0.00074
O2 0.00439 0.00633 -0.00306
O3 0.00010 -0.00508 0.00243
O4 0.00091 0.00297 -0.00206
K1 0.01584 -0.02263 -0.00339
K2 0.00050 0.00046 -0.00085
K3 0.00025 -0.00047 0.00057
K4 0.00019 0.00074 0.00157
K5 -0.00051 -0.00123 -0.00064
K6 -0.00036 -0.00011 -0.00117
K7 0.00045 0.00093 0.00019
K8 0.00080 0.00180 -0.00034
K9 0.00032 -0.00097 -0.00042
K10 0.00093 0.00011 0.00132
K11 0.00027 0.00028 0.00021
K12 0.00006 -0.00342 -0.00063
K13 -0.00147 0.00134 0.00306
K14 -0.00008 -0.00116 -0.00215
K15 0.00053 -0.00126 0.00073
K16 0.00063 0.00079 0.00081
Ca1 -0.00132 0.00059 0.00107
Br1 -0.00363 0.00197 -0.00231
Br2 -0.00071 0.00126 -0.00099
Br3 0.00002 0.00006 -0.00205
Br4 0.00079 0.00197 0.00053
Br5 -0.00101 0.00096 0.00074
Br6 0.00085 -0.00133 -0.00059
Br7 -0.00098 0.00218 0.00036
Br8 0.00079 0.00068 0.00035
Br9 -0.00044 0.00073 -0.00055
Br10 0.00028 -0.00051 -0.00254
Br11 -0.00116 -0.00012 -0.00044
Br12 0.00068 -0.00138 -0.00039
Br13 -0.00040 0.00034 0.00033
Br14 -0.00106 0.00172 0.00091
Br15 0.00092 -0.00008 -0.00075
Br16 -0.00024 -0.00194 -0.00072
Br17 0.00082 -0.00131 -0.00040
Br18 0.00031 0.00133 -0.00011
Br19 -0.00101 0.00055 0.00051
Br20 -0.00016 0.00044 0.00102
Br21 0.00040 0.00107 -0.00010
Br22 -0.00115 -0.00226 0.00047
Br23 0.00032 0.00178 -0.00121
Br24 0.00033 0.00132 0.00108
Br25 0.00027 0.00270 0.00339
Br26 0.00047 -0.00252 -0.00084
Br27 -0.00189 0.00834 0.00291
Br28 -0.00048 -0.00019 0.00145
Br29 -0.00063 -0.00071 0.00075
Br30 -0.00423 0.00271 -0.00085
Br31 0.00192 0.00079 -0.00124
Br32 0.00019 -0.00140 -0.00096
Pb1 0.00024 0.00035 -0.00187
Pb2 -0.00321 0.00073 0.00207
Pb3 -0.00344 0.00134 0.00339
Pb4 -0.00105 -0.00377 0.00270
Pb5 0.00171 -0.00305 -0.00304
Pb6 -0.00015 0.00144 0.00361
Pb7 -0.00417 0.00541 -0.00012
Pb8 -0.00762 0.00197 0.00128
Pb9 0.00249 -0.00183 -0.00074
Pb10 -0.00073 -0.00159 -0.00328
Pb11 0.00269 0.00128 0.00171

K1 moved by 0.00646 -0.01354 -0.00002
O1 0.00053 -0.00130 -0.00046
O2 0.00110 0.01094 -0.00462
O3 -0.00080 0.00005 0.00323
O4 0.00065 0.00309 -0.00162
K1 -0.01781 0.02158 0.00104
K2 0.00169 -0.00215 -0.00053
K3 0.00024 -0.00041 0.00077
K4 -0.00003 0.00037 0.00176
K5 0.00000 -0.00030 -0.00103
K6 -0.00036 -0.00017 -0.00133
K7 0.00064 0.00099 0.00040
K8 -0.00149 -0.00015 -0.00029
K9 0.00030 -0.00092 -0.00034
K10 0.00086 -0.00082 0.00085
K11 0.00037 0.00037 0.00016
K12 0.00449 -0.00124 -0.00065
K13 -0.00233 0.00148 0.00053
K14 -0.00052 -0.00219 0.00269
K15 -0.00057 -0.00050 0.00039
K16 0.00058 0.00077 0.00070
Ca1 -0.00130 0.00021 0.00081
Br1 0.00224 -0.00424 0.00205
Br2 -0.00039 0.00112 -0.00084
Br3 -0.00015 0.00017 -0.00247
Br4 0.00076 0.00192 0.00049
Br5 -0.00044 0.00051 0.00083
Br6 0.00090 -0.00142 -0.00049
Br7 -0.00072 -0.00074 0.00106
Br8 0.00009 0.00055 0.00009
Br9 -0.00037 0.00104 -0.00068
Br10 0.00009 0.00021 -0.00072
Br11 -0.00119 -0.00001 -0.00038
Br12 0.00035 -0.00144 0.00000
Br13 -0.00041 0.00007 -0.00009
Br14 -0.00018 -0.00101 0.00003
Br15 0.00092 0.00006 -0.00070
Br16 -0.00132 -0.00003 -0.00136
Br17 0.00078 -0.00133 -0.00034
Br18 0.00086 0.00187 0.00015
Br19 0.00103 -0.00202 0.00138
Br20 -0.00028 0.00073 0.00070
Br21 -0.00025 0.00035 -0.00021
Br22 -0.00050 -0.00154 0.00089
Br23 0.00050 0.00157 -0.00135
Br24 0.00054 0.00121 0.00142
Br25 0.00089 -0.00303 -0.00271
Br26 -0.00031 -0.00101 -0.00025
Br27 -0.00008 -0.00831 -0.00151
Br28 -0.00094 -0.00005 0.00050
Br29 0.00160 0.00034 -0.00092
Br30 0.00521 0.00037 0.00335
Br31 0.00034 0.00169 -0.00129
Br32 0.00010 -0.00129 -0.00075
Pb1 0.00029 -0.00026 -0.00197
Pb2 -0.00285 0.00065 0.00152
Pb3 0.00040 -0.00332 -0.00208
Pb4 -0.00099 -0.00385 0.00209
Pb5 -0.00040 -0.00063 -0.00246
Pb6 0.00023 0.00123 0.00319
Pb7 0.00726 0.00157 -0.00145
Pb8 -0.00413 -0.00309 0.00405
Pb9 0.00284 -0.00915 -0.00238
Pb10 -0.00109 0.00035 -0.00138
Pb11 0.00251 0.00049 0.00253

K1 moved by -0.00284 -0.00414 0.01413
O1 0.00083 -0.00153 -0.00116
O2 0.00229 0.00846 -0.00215
O3 -0.00092 -0.00276 0.00378
O4 0.00142 0.00334 -0.00313
K1 -0.00137 0.00040 -0.02239
K2 0.00106 -0.00102 -0.00089
K3 0.00032 -0.00055 0.00118
K4 0.00017 0.00003 0.00206
K5 -0.00075 -0.00054 0.00036
K6 -0.00039 -0.00014 -0.00073
K7 0.00080 0.00090 0.00095
K8 -0.00052 0.00016 -0.00155
K9 0.00022 -0.00104 0.00024
K10 0.00082 0.00002 0.00148
K11 0.00039 0.00040 0.00053
K12 0.00174 -0.00181 -0.00242
K13 -0.00196 0.00267 0.00304
K14 0.00061 -0.00407 0.00303
K15 0.00011 -0.00067 -0.00030
K16 0.00063 0.00092 0.00127
Ca1 -0.00124 0.00022 0.00131
Br1 -0.00027 -0.00190 0.00200
Br2 -0.00079 0.00097 -0.00119
Br3 0.00010 0.00028 -0.00285
Br4 0.00091 0.00181 -0.00025
Br5 -0.00058 0.00053 0.00002
Br6 0.00059 -0.00154 -0.00102
Br7 -0.00178 -0.00087 0.00319
Br8 0.00089 0.00047 0.00096
Br9 -0.00049 0.00120 -0.00096
Br10 0.00029 -0.00035 -0.00194
Br11 -0.00121 -0.00002 -0.00084
Br12 0.00040 -0.00179 -0.00038
Br13 -0.00060 0.00051 -0.00058
Br14 -0.00119 0.00084 0.00379
Br15 0.00093 0.00003 -0.00115
Br16 -0.00045 -0.00110 -0.00050
Br17 0.00081 -0.00142 -0.00086
Br18 0.00100 0.00237 0.00008
Br19 0.00162 -0.00052 0.00458
Br20 -0.00033 0.00082 0.00054
Br21 0.00025 0.00040 -0.00027
Br22 -0.00044 -0.00150 0.00117
Br23 0.00031 0.00174 -0.00214
Br24 0.00001 0.00136 0.00042
Br25 0.00100 0.00221 0.00530
Br26 0.00000 -0.00153 -0.00017
Br27 -0.00080 -0.00035 0.00181
Br28 -0.00007 0.00019 0.00045
Br29 0.00105 0.00098 0.00023
Br30 0.00291 0.00148 0.00427
Br31 0.00141 0.00132 -0.00037
Br32 0.00012 -0.00149 -0.00121
Pb1 0.00032 -0.00031 -0.00063
Pb2 -0.00379 0.00114 0.00322
Pb3 -0.00311 0.00050 -0.00079
Pb4 -0.00117 -0.00364 0.00340
Pb5 0.00187 -0.00189 -0.00069
Pb6 0.00046 0.00150 0.00338
Pb7 0.00046 0.00463 -0.00399
Pb8 -0.00505 -0.00157 0.00185
Pb9 0.00293 -0.00600 -0.00331
Pb10 -0.00294 -0.00294 -0.00195
Pb11 0.00017 0.00003 0.00287

K1 moved by 0.00284 0.00414 -0.01413
O1 0.00037 -0.00119 -0.00004
O2 0.00319 0.00880 -0.00553
O3 0.00022 -0.00227 0.00188
O4 0.00015 0.00272 -0.00055
K1 -0.00076 -0.00120 0.02004
K2 0.00112 -0.00067 -0.00050
K3 0.00017 -0.00034 0.00016
K4 -0.00001 0.00108 0.00127
K5 0.00025 -0.00100 -0.00204
K6 -0.00033 -0.00014 -0.00177
K7 0.00029 0.00103 -0.00036
K8 -0.00019 0.00149 0.00092
K9 0.00040 -0.00085 -0.00100
K10 0.00097 -0.00073 0.00069
K11 0.00024 0.00024 -0.00016
K12 0.00279 -0.00286 0.00114
K13 -0.00184 0.00017 0.00056
K14 -0.00119 0.00067 -0.00247
K15 -0.00014 -0.00109 0.00143
K16 0.00058 0.00064 0.00025
Ca1 -0.00138 0.00057 0.00056
Br1 -0.00139 -0.00002 -0.00235
Br2 -0.00030 0.00142 -0.00063
Br3 -0.00023 -0.00005 -0.00166
Br4 0.00064 0.00209 0.00126
Br5 -0.00087 0.00093 0.00154
Br6 0.00116 -0.00121 -0.00006
Br7 0.00029 0.00246 -0.00192
Br8 -0.00001 0.00076 -0.00052
Br9 -0.00032 0.00057 -0.00027
Br10 0.00007 0.00006 -0.00132
Br11 -0.00114 -0.00011 0.00002
Br12 0.00064 -0.00104 -0.00002
Br13 -0.00021 -0.00011 0.00082
Br14 -0.00024 -0.00013 -0.00257
Br15 0.00091 -0.00004 -0.00030
Br16 -0.00111 -0.00087 -0.00158
Br17 0.00079 -0.00123 0.00013
Br18 0.00018 0.00083 -0.00004
Br19 -0.00148 -0.00091 -0.00256
Br20 -0.00011 0.00035 0.00118
Br21 -0.00010 0.00102 -0.00004
Br22 -0.00121 -0.00230 0.00019
Br23 0.00050 0.00161 -0.00042
Br24 0.00086 0.00116 0.00208
Br25 0.00016 -0.00265 -0.00470
Br26 0.00016 -0.00201 -0.00091
Br27 -0.00103 -0.00026 -0.00060
Br28 -0.00136 -0.00044 0.00150
Br29 -0.00008 -0.00133 -0.00038
Br30 -0.00182 0.00160 -0.00169
Br31 0.00082 0.00116 -0.00216
Br32 0.00017 -0.00120 -0.00050
Pb1 0.00021 0.00041 -0.00321
Pb2 -0.00229 0.00024 0.00038
Pb3 0.00007 -0.00248 0.00213
Pb4 -0.00087 -0.00398 0.00139
Pb5 -0.00057 -0.00181 -0.00481
Pb6 -0.00038 0.00117 0.00342
Pb7 0.00271 0.00235 0.00239
Pb8 -0.00670 0.00044 0.00350
Pb9 0.00242 -0.00495 0.00019
Pb10 0.00109 0.00167 -0.00271
Pb11 0.00505 0.00175 0.00137

K2 moved by 0.01500 -0.00001 0.00000
O1 -0.00018 -0.00201 -0.00003
O2 0.00310 0.00757 -0.00434
O3 0.00006 -0.00300 0.00209
O4 0.00081 0.00289 -0.00187
K1 -0.00054 -0.00087 -0.00122
K2 -0.04014 0.00572 -0.01023
K3 0.00031 -0.00052 0.00047
K4 0.00021 0.00044 0.00152
K5 -0.00027 -0.00084 -0.00081
K6 -0.00064 -0.00007 -0.00018
K7 0.00037 0.00068 0.00029
K8 0.00173 -0.00120 -0.00206
K9 0.00040 -0.00094 -0.00031
K10 0.00098 -0.00034 0.00120
K11 0.00028 0.00034 0.00013
K12 0.00134 -0.00236 -0.00073
K13 -0.00229 0.00068 0.00210
K14 0.00137 -0.00285 -0.00051
K15 0.00050 -0.00080 -0.00017
K16 0.00058 0.00075 0.00078
Ca1 -0.00039 0.00060 -0.00120
Br1 0.00742 -0.00839 0.00358
Br2 -0.00063 0.00118 -0.00084
Br3 -0.00010 0.00012 -0.00224
Br4 0.00091 0.00161 -0.00001
Br5 -0.00076 0.00075 0.00067
Br6 -0.00001 -0.00117 -0.00047
Br7 -0.00089 0.00094 0.00079
Br8 0.00425 0.00492 -0.00151
Br9 -0.00156 0.00130 -0.00072
Br10 0.00025 -0.00040 -0.00228
Br11 -0.00119 -0.00010 -0.00040
Br12 0.00048 -0.00189 -0.00037
Br13 -0.00038 0.00023 0.00008
Br14 -0.00146 -0.00074 0.00074
Br15 0.00094 0.00002 -0.00076
Br16 0.00097 -0.00125 -0.00024
Br17 0.00064 -0.00134 -0.00023
Br18 0.01430 -0.00419 0.00718
Br19 -0.00003 -0.00001 0.00112
Br20 0.00106 0.00050 0.00066
Br21 0.00025 0.00067 -0.00003
Br22 -0.00170 -0.00200 0.00040
Br23 0.00027 0.00182 -0.00124
Br24 0.00051 0.00123 0.00120
Br25 0.00050 -0.00005 0.00015
Br26 0.00480 0.00020 -0.00197
Br27 0.00049 -0.00058 0.00065
Br28 -0.00067 -0.00017 0.00099
Br29 -0.00096 -0.00006 0.00049
Br30 0.00059 0.00114 0.00105
Br31 0.00076 0.00100 -0.00133
Br32 0.00051 -0.00157 -0.00073
Pb1 0.00014 0.00038 -0.00164
Pb2 -0.00302 0.00130 0.00176
Pb3 -0.00326 -0.00050 0.00306
Pb4 -0.00066 -0.00375 0.00244
Pb5 0.00074 -0.00186 -0.00264
Pb6 0.00336 0.00185 0.00257
Pb7 0.00083 0.00584 -0.00012
Pb8 -0.00701 -0.00001 0.00327
Pb9 0.00528 -0.00426 0.00068
Pb10 0.00374 0.00229 -0.00085
Pb11 0.00271 0.00110 0.00216

K2 moved by -0.01500 0.00001 0.00000
O1 0.00138 -0.00071 -0.00117
O2 0.00239 0.00969 -0.00333
O3 -0.00078 -0.00203 0.00358
O4 0.00075 0.00317 -0.00182
K1 -0.00147 0.00001 -0.00108
K2 0.04209 -0.00747 0.00858
K3 0.00019 -0.00037 0.00087
K4 -0.00005 0.00067 0.00181
K5 -0.00023 -0.00069 -0.00086
K6 -0.00008 -0.00022 -0.00232
K7 0.00072 0.00124 0.00030
K8 -0.00241 0.00283 0.00141
K9 0.00022 -0.00095 -0.00045
K10 0.00080 -0.00037 0.00097
K11 0.00035 0.00030 0.00024
K12 0.00321 -0.00232 -0.00054
K13 -0.00152 0.00215 0.00149
K14 -0.00198 -0.00049 0.00104
K15 -0.00055 -0.00097 0.00129
K16 0.00063 0.00081 0.00074
Ca1 -0.00223 0.00019 0.00308
Br1 -0.00934 0.00680 -0.00416
Br2 -0.00046 0.00120 -0.00099
Br3 -0.00003 0.00011 -0.00227
Br4 0.00065 0.00228 0.00102
Br5 -0.00069 0.00071 0.00089
Br6 0.00176 -0.00158 -0.00061
Br7 -0.00080 0.00051 0.00062
Br8 -0.00322 -0.00348 0.00189
Br9 0.00075 0.00047 -0.00051
Br10 0.00011 0.00011 -0.00098
Br11 -0.00116 -0.00003 -0.00042
Br12 0.00055 -0.00093 -0.00003
Br13 -0.00043 0.00017 0.00015
Br14 0.00021 0.00145 0.00020
Br15 0.00090 -0.00004 -0.00068
Br16 -0.00251 -0.00072 -0.00185
Br17 0.00095 -0.00130 -0.00051
Br18 -0.01243 0.00710 -0.00671
Br19 0.00006 -0.00146 0.00079
Br20 -0.00151 0.00067 0.00107
Br21 -0.00009 0.00075 -0.00028
Br22 0.00005 -0.00180 0.00097
Br23 0.00054 0.00153 -0.00132
Br24 0.00035 0.00129 0.00130
Br25 0.00067 -0.00023 0.00065
Br26 -0.00501 -0.00395 0.00101
Br27 -0.00235 0.00004 0.00058
Br28 -0.00076 -0.00008 0.00096
Br29 0.00192 -0.00031 -0.00065
Br30 0.00053 0.00194 0.00153
Br31 0.00148 0.00149 -0.00120
Br32 -0.00022 -0.00113 -0.00098
Pb1 0.00039 -0.00029 -0.00219
Pb2 -0.00305 0.00009 0.00184
Pb3 0.00023 -0.00148 -0.00173
Pb4 -0.00137 -0.00387 0.00235
Pb5 0.00058 -0.00183 -0.00286
Pb6 -0.00328 0.00083 0.00423
Pb7 0.00233 0.00113 -0.00146
Pb8 -0.00471 -0.00111 0.00208
Pb9 0.00004 -0.00671 -0.00384
Pb10 -0.00554 -0.00351 -0.00380
Pb11 0.00250 0.00068 0.00208

K2 moved by -0.00646 0.01354 0.00002
O1 0.00091 -0.00123 -0.00031
O2 0.00138 0.00981 -0.00450
O3 -0.00050 -0.00103 0.00320
O4 0.00069 0.00296 -0.00165
K1 -0.00168 0.00083 -0.00107
K2 0.02473 -0.02999 0.00987
K3 0.00017 -0.00031 0.00105
K4 -0.00001 0.00057 0.00180
K5 -0.00027 -0.00063 -0.00086
K6 -0.00012 -0.00051 -0.00193
K7 0.00055 0.00169 0.00073
K8 -0.00292 0.00176 0.00120
K9 0.00027 -0.00097 -0.00036
K10 0.00082 -0.00044 0.00103
K11 0.00039 0.00029 0.00012
K12 0.00252 -0.00058 -0.00137
K13 -0.00241 0.00326 0.00065
K14 -0.00222 -0.00086 0.00112
K15 0.00002 -0.00101 0.00034
K16 0.00059 0.00087 0.00068
Ca1 -0.00188 -0.00092 0.00085
Br1 -0.01120 0.00895 -0.00526
Br2 -0.00051 0.00120 -0.00089
Br3 -0.00010 0.00012 -0.00238
Br4 0.00064 0.00196 0.00049
Br5 -0.00068 0.00070 0.00085
Br6 0.00123 -0.00160 -0.00029
Br7 -0.00056 0.00035 0.00054
Br8 0.00158 0.00449 -0.00183
Br9 -0.00016 0.00119 -0.00062
Br10 0.00017 0.00012 -0.00081
Br11 -0.00120 -0.00009 -0.00041
Br12 0.00036 -0.00187 -0.00017
Br13 -0.00040 0.00014 0.00006
Br14 -0.00038 0.00017 0.00049
Br15 0.00092 -0.00010 -0.00073
Br16 -0.00171 0.00021 -0.00152
Br17 0.00091 -0.00119 -0.00044
Br18 -0.00887 0.00677 -0.00493
Br19 0.00065 -0.00216 0.00090
Br20 -0.00059 0.00225 0.00146
Br21 -0.00004 0.00048 -0.00007
Br22 -0.00037 -0.00180 0.00081
Br23 0.00060 0.00138 -0.00137
Br24 0.00034 0.00134 0.00120
Br25 0.00082 -0.00033 0.00071
Br26 0.00022 -0.00088 -0.00044
Br27 -0.00359 0.00585 0.00209
Br28 -0.00099 -0.00019 0.00071
Br29 0.00080 0.00027 -0.00031
Br30 0.00044 0.00112 0.00087
Br31 0.00074 0.00138 -0.00140
Br32 -0.00023 -0.00123 -0.00044
Pb1 0.00032 -0.00007 -0.00197
Pb2 -0.00272 0.00087 0.00177
Pb3 -0.00060 -0.00219 -0.00250
Pb4 -0.00122 -0.00380 0.00204
Pb5 0.00056 -0.00166 -0.00270
Pb6 -0.00069 0.00194 0.00298
Pb7 0.00483 0.00417 -0.00045
Pb8 -0.00460 -0.00135 0.00406
Pb9 0.00212 -0.00822 -0.00233
Pb10 -0.00050 -0.00330 -0.00068
Pb11 0.00264 0.00102 0.00232

K2 moved by 0.00646 -0.01354 -0.00002
O1 0.00029 -0.00150 -0.00089
O2 0.00411 0.00744 -0.00318
O3 -0.00021 -0.00399 0.00246
O4 0.00088 0.00310 -0.00203
K1 -0.00033 -0.00170 -0.00123
K2 -0.02253 0.02838 -0.01091
K3 0.00033 -0.00058 0.00028
K4 0.00017 0.00055 0.00153
K5 -0.00024 -0.00090 -0.00081
K6 -0.00060 0.00023 -0.00057
K7 0.00055 0.00023 -0.00013
K8 0.00225 -0.00011 -0.00186
K9 0.00035 -0.00092 -0.00040
K10 0.00096 -0.00027 0.00114
K11 0.00025 0.00035 0.00025
K12 0.00203 -0.00407 0.00008
K13 -0.00139 -0.00045 0.00296
K14 0.00160 -0.00249 -0.00058
K15 -0.00006 -0.00075 0.00078
K16 0.00062 0.00069 0.00084
Ca1 -0.00074 0.00172 0.00101
Br1 0.00900 -0.01046 0.00454
Br2 -0.00058 0.00118 -0.00093
Br3 -0.00004 0.00011 -0.00213
Br4 0.00092 0.00194 0.00053
Br5 -0.00078 0.00076 0.00072
Br6 0.00052 -0.00115 -0.00078
Br7 -0.00113 0.00110 0.00088
Br8 -0.00063 -0.00322 0.00224
Br9 -0.00065 0.00058 -0.00061
Br10 0.00020 -0.00041 -0.00244
Br11 -0.00114 -0.00004 -0.00041
Br12 0.00068 -0.00096 -0.00022
Br13 -0.00041 0.00026 0.00018
Br14 -0.00086 0.00055 0.00046
Br15 0.00091 0.00008 -0.00071
Br16 0.00015 -0.00218 -0.00056
Br17 0.00069 -0.00146 -0.00029
Br18 0.01042 -0.00364 0.00519
Br19 -0.00062 0.00068 0.00100
Br20 0.00013 -0.00106 0.00032
Br21 0.00020 0.00094 -0.00024
Br22 -0.00129 -0.00200 0.00056
Br23 0.00021 0.00197 -0.00119
Br24 0.00053 0.00119 0.00130
Br25 0.00034 0.00005 0.00009
Br26 -0.00002 -0.00264 -0.00066
Br27 0.00178 -0.00688 -0.00105
Br28 -0.00044 -0.00006 0.00124
Br29 0.00016 -0.00063 0.00015
Br30 0.00068 0.00196 0.00170
Br31 0.00150 0.00109 -0.00113
Br32 0.00053 -0.00146 -0.00128
Pb1 0.00021 0.00016 -0.00186
Pb2 -0.00335 0.00052 0.00183
Pb3 -0.00244 0.00021 0.00382
Pb4 -0.00081 -0.00382 0.00275
Pb5 0.00075 -0.00203 -0.00280
Pb6 0.00078 0.00074 0.00382
Pb7 -0.00170 0.00281 -0.00113
Pb8 -0.00714 0.00024 0.00128
Pb9 0.00323 -0.00274 -0.00078
Pb10 -0.00135 0.00204 -0.00399
Pb11 0.00257 0.00076 0.00191

K2 moved by -0.00284 -0.00414 0.01413
O1 0.00139 -0.00057 -0.00113
O2 0.00237 0.00774 -0.00285
O3 -0.00151 -0.00326 0.00256
O4 0.00092 0.00325 -0.00257
K1 -0.00079 -0.00077 -0.00134
K2 -0.00173 0.01247 -0.01731
K3 0.00013 -0.00021 0.00164
K4 -0.00020 0.00093 0.00238
K5 -0.00024 -0.00087 -0.00042
K6 0.00048 -0.00025 -0.00017
K7 0.00067 0.00180 0.00028
K8 -0.00162 0.00196 -0.00100
K9 0.00022 -0.00092 -0.00006
K10 0.00098 -0.00033 0.00148
K11 0.00025 0.00021 0.00080
K12 0.00237 -0.00362 -0.00065
K13 -0.00141 -0.00004 0.00168
K14 -0.00115 -0.00098 -0.00072
K15 -0.00073 -0.00128 0.00083
K16 0.00071 0.00074 0.00121
Ca1 -0.00397 -0.00113 0.00267
Br1 0.00436 -0.00623 0.00328
Br2 -0.00041 0.00134 -0.00134
Br3 -0.00008 0.00007 -0.00271
Br4 0.00050 0.00174 0.00029
Br5 -0.00065 0.00066 0.00031
Br6 0.00079 -0.00132 -0.00087
Br7 -0.00077 0.00072 0.00067
Br8 -0.00186 -0.00405 0.00359
Br9 0.00031 0.00056 -0.00044
Br10 0.00010 -0.00039 -0.00287
Br11 -0.00113 0.00000 -0.00084
Br12 0.00048 -0.00096 0.00028
Br13 -0.00042 0.00015 -0.00018
Br14 -0.00067 0.00023 0.00090
Br15 0.00084 -0.00006 -0.00109
Br16 -0.00148 -0.00116 -0.00200
Br17 0.00111 -0.00126 -0.00099
Br18 0.00559 -0.00124 0.00355
Br19 -0.00004 -0.00050 0.00173
Br20 -0.00035 0.00114 0.00335
Br21 0.00017 0.00110 -0.00047
Br22 -0.00066 -0.00201 0.00058
Br23 0.00074 0.00137 -0.00146
Br24 0.00008 0.00137 0.00040
Br25 -0.00027 0.00031 -0.00004
Br26 -0.00293 -0.00305 0.00163
Br27 -0.00120 0.00026 0.00198
Br28 -0.00101 -0.00029 0.00042
Br29 0.00047 -0.00036 0.00070
Br30 0.00049 0.00177 0.00166
Br31 0.00121 0.00136 -0.00062
Br32 0.00038 -0.00057 -0.00176
Pb1 0.00030 0.00016 -0.00090
Pb2 -0.00358 0.00008 0.00191
Pb3 0.00072 -0.00217 0.00379
Pb4 -0.00110 -0.00397 0.00335
Pb5 0.00096 -0.00203 -0.00171
Pb6 -0.00077 0.00044 0.00361
Pb7 0.00181 0.00286 -0.00270
Pb8 -0.00463 0.00116 0.00334
Pb9 0.00429 -0.00423 -0.00260
Pb10 -0.00145 0.00140 -0.00524
Pb11 0.00262 0.00076 0.00225

K2 moved by 0.00284 0.00414 -0.01413
O1 -0.00018 -0.00215 -0.00006
O2 0.00312 0.00952 -0.00485
O3 0.00081 -0.00176 0.00310
O4 0.00065 0.00281 -0.00112
K1 -0.00122 -0.00009 -0.00096
K2 0.00404 -0.01446 0.01584
K3 0.00036 -0.00068 -0.00030
K4 0.00036 0.00018 0.00095
K5 -0.00027 -0.00066 -0.00125
K6 -0.00118 -0.00003 -0.00232
K7 0.00043 0.00013 0.00032
K8 0.00091 -0.00030 0.00038
K9 0.00040 -0.00097 -0.00070
K10 0.00080 -0.00037 0.00069
K11 0.00039 0.00044 -0.00043
K12 0.00217 -0.00104 -0.00062
K13 -0.00239 0.00286 0.00191
K14 0.00055 -0.00238 0.00124
K15 0.00069 -0.00048 0.00030
K16 0.00050 0.00082 0.00031
Ca1 0.00132 0.00191 -0.00078
Br1 -0.00617 0.00442 -0.00365
Br2 -0.00068 0.00104 -0.00048
Br3 -0.00006 0.00016 -0.00180
Br4 0.00105 0.00216 0.00073
Br5 -0.00081 0.00080 0.00126
Br6 0.00096 -0.00143 -0.00021
Br7 -0.00093 0.00072 0.00075
Br8 0.00287 0.00544 -0.00316
Br9 -0.00112 0.00121 -0.00079
Br10 0.00026 0.00010 -0.00039
Br11 -0.00121 -0.00013 0.00002
Br12 0.00056 -0.00186 -0.00067
Br13 -0.00039 0.00025 0.00042
Br14 -0.00058 0.00049 0.00005
Br15 0.00100 0.00004 -0.00035
Br16 -0.00003 -0.00081 -0.00020
Br17 0.00049 -0.00138 0.00025
Br18 -0.00433 0.00443 -0.00353
Br19 0.00007 -0.00097 0.00018
Br20 -0.00016 0.00012 -0.00140
Br21 -0.00001 0.00032 0.00016
Br22 -0.00100 -0.00179 0.00078
Br23 0.00007 0.00198 -0.00109
Br24 0.00078 0.00116 0.00210
Br25 0.00144 -0.00058 0.00084
Br26 0.00296 -0.00054 -0.00269
Br27 -0.00065 -0.00080 -0.00075
Br28 -0.00042 0.00004 0.00153
Br29 0.00049 0.00000 -0.00086
Br30 0.00063 0.00131 0.00091
Br31 0.00103 0.00112 -0.00192
Br32 -0.00008 -0.00212 0.00004
Pb1 0.00023 -0.00007 -0.00294
Pb2 -0.00250 0.00130 0.00168
Pb3 -0.00380 0.00021 -0.00248
Pb4 -0.00094 -0.00365 0.00144
Pb5 0.00036 -0.00166 -0.00379
Pb6 0.00085 0.00224 0.00318
Pb7 0.00136 0.00412 0.00113
Pb8 -0.00711 -0.00229 0.00200
Pb9 0.00106 -0.00673 -0.00050
Pb10 -0.00040 -0.00267 0.00057
Pb11 0.00258 0.00102 0.00199

K3 moved by 0.01500 -0.00001 0.00000
O1 0.00056 -0.00201 -0.00068
O2 0.00307 0.00868 -0.00426
O3 -0.00033 -0.00279 0.00257
O4 0.00070 0.00188 -0.00127
K1 -0.00093 -0.00039 -0.00104
K2 0.00115 -0.00090 -0.00082
K3 -0.03139 -0.00107 0.00362
K4 0.00053 0.00025 0.00143
K5 0.00044 -0.00027 -0.00138
K6 0.00048 -0.00091 -0.00202
K7 -0.00047 0.00226 -0.00130
K8 -0.00028 0.00076 -0.00034
K9 0.00451 -0.00091 -0.00020
K10 0.00068 -0.00034 0.00130
K11 -0.00059 0.00017 0.00006
K12 0.00226 -0.00222 -0.00068
K13 -0.00181 0.00094 0.00210
K14 -0.00054 -0.00136 0.00092
K15 -0.00006 -0.00093 0.00064
K16 0.00041 -0.00056 0.00034
Ca1 -0.00251 0.00147 0.00302
Br1 -0.00080 -0.00099 -0.00026
Br2 -0.00046 0.00174 -0.00103
Br3 0.00682 -0.00152 -0.00873
Br4 -0.00075 0.00159 0.00090
Br5 -0.00135 0.00085 0.00096
Br6 0.00081 -0.00138 -0.00051
Br7 -0.00086 0.00066 0.00097
Br8 0.00039 0.00059 0.00018
Br9 -0.00089 0.00053 -0.00121
Br10 0.00005 -0.00071 -0.00167
Br11 -0.00241 -0.00003 -0.00025
Br12 0.00054 -0.00169 -0.00011
Br13 -0.00122 -0.00010 0.00023
Br14 -0.00087 0.00034 0.00028
Br15 0.00291 0.00657 -0.00007
Br16 -0.00098 -0.00102 -0.00106
Br17 0.00566 0.00375 -0.00103
Br18 0.00046 0.00163 0.00012
Br19 0.00020 -0.00073 0.00079
Br20 0.00160 0.00060 0.00011
Br21 0.00028 0.00037 -0.00013
Br22 -0.00067 -0.00161 0.00091
Br23 0.00385 0.00018 0.00042
Br24 0.00981 -0.00899 0.00413
Br25 0.00008 0.00010 0.00010
Br26 0.00024 -0.00173 -0.00064
Br27 -0.00097 -0.00023 0.00048
Br28 -0.00042 -0.00028 -0.00042
Br29 0.00036 -0.00012 -0.00006
Br30 0.00069 0.00148 0.00092
Br31 0.00121 0.00134 -0.00095
Br32 0.00047 -0.00110 -0.00073
Pb1 0.00313 0.00227 -0.00173
Pb2 -0.00277 0.00120 0.00159
Pb3 -0.00123 -0.00089 0.00071
Pb4 0.00003 -0.00178 0.00237
Pb5 0.00286 -0.00254 -0.00068
Pb6 -0.00007 0.00181 0.00358
Pb7 0.00143 0.00348 -0.00057
Pb8 -0.00539 -0.00017 0.00354
Pb9 0.00231 -0.00550 -0.00136
Pb10 -0.00037 -0.00070 -0.00252
Pb11 0.00038 0.00098 0.00042

K3 moved by -0.01500 0.00001 0.00000
O1 0.00065 -0.00072 -0.00052
O2 0.00242 0.00857 -0.00343
O3 -0.00038 -0.00223 0.00309
O4 0.00088 0.00417 -0.00241
K1 -0.00108 -0.00048 -0.00126
K2 0.00103 -0.00079 -0.00057
K3 0.03199 0.00064 -0.00267
K4 -0.00037 0.00086 0.00191
K5 -0.00094 -0.00127 -0.00028
K6 -0.00119 0.00061 -0.00048
K7 0.00154 -0.00035 0.00191
K8 -0.00042 0.00090 -0.00029
K9 -0.00395 -0.00098 -0.00057
K10 0.00110 -0.00037 0.00087
K11 0.00123 0.00048 0.00031
K12 0.00228 -0.00245 -0.00060
K13 -0.00200 0.00188 0.00149
K14 -0.00005 -0.00200 -0.00040
K15 0.00002 -0.00083 0.00049
K16 0.00081 0.00212 0.00117
Ca1 -0.00009 -0.00067 -0.00115
Br1 -0.00087 -0.00092 -0.00008
Br2 -0.00064 0.00065 -0.00080
Br3 -0.00707 0.00180 0.00451
Br4 0.00229 0.00229 0.00012
Br5 -0.00009 0.00062 0.00060
Br6 0.00094 -0.00136 -0.00058
Br7 -0.00084 0.00078 0.00045
Br8 0.00049 0.00064 0.00027
Br9 0.00008 0.00125 -0.00002
Br10 0.00031 0.00041 -0.00159
Br11 0.00006 -0.00011 -0.00057
Br12 0.00049 -0.00113 -0.00028
Br13 0.00041 0.00051 0.00000
Br14 -0.00038 0.00038 0.00066
Br15 -0.00110 -0.00651 -0.00136
Br16 -0.00058 -0.00095 -0.00102
Br17 -0.00419 -0.00665 0.00031
Br18 0.00072 0.00157 -0.00008
Br19 -0.00017 -0.00074 0.00112
Br20 -0.00205 0.00057 0.00160
Br21 -0.00013 0.00105 -0.00018
Br22 -0.00099 -0.00219 0.00045
Br23 -0.00315 0.00330 -0.00311
Br24 -0.00863 0.01107 -0.00143
Br25 0.00109 -0.00037 0.00071
Br26 -0.00008 -0.00181 -0.00044
Br27 -0.00087 -0.00034 0.00074
Br28 -0.00100 0.00003 0.00236
Br29 0.00060 -0.00024 -0.00010
Br30 0.00043 0.00159 0.00166
Br31 0.00103 0.00113 -0.00158
Br32 -0.00018 -0.00160 -0.00098
Pb1 -0.00260 -0.00214 -0.00211
Pb2 -0.00330 0.00020 0.00201
Pb3 -0.00182 -0.00109 0.00063
Pb4 -0.00208 -0.00583 0.00244
Pb5 -0.00155 -0.00116 -0.00483
Pb6 0.00016 0.00086 0.00322
Pb7 0.00172 0.00350 -0.00101
Pb8 -0.00634 -0.00095 0.00180
Pb9 0.00303 -0.00546 -0.00177
Pb10 -0.00146 -0.00056 -0.00215
Pb11 0.00482 0.00080 0.00382

K3 moved by -0.00646 0.01354 0.00002
O1 -0.00008 -0.00211 -0.00072
O2 0.00262 0.00855 -0.00376
O3 -0.00046 -0.00259 0.00285
O4 0.00010 0.00233 -0.00127
K1 -0.00108 -0.00050 -0.00132
K2 0.00099 -0.00072 -0.00040
K3 0.01275 -0.04115 0.00084
K4 -0.00021 0.00075 0.00193
K5 -0.00028 -0.00114 -0.00122
K6 -0.00145 0.00047 -0.00036
K7 0.00224 0.00104 -0.00196
K8 -0.00040 0.00092 -0.00029
K9 -0.00158 -0.00228 -0.00024
K10 0.00103 0.00022 0.00190
K11 0.00062 0.00213 -0.00042
K12 0.00234 -0.00247 -0.00071
K13 -0.00211 0.00210 0.00149
K14 0.00002 -0.00236 -0.00034
K15 -0.00001 -0.00079 0.00046
K16 -0.00034 0.00344 0.00102
Ca1 0.00045 0.00257 0.00347
Br1 -0.00087 -0.00092 -0.00016
Br2 -0.00041 0.00028 -0.00091
Br3 -0.00448 0.00139 0.00190
Br4 0.00128 0.00258 0.00062
Br5 -0.00014 0.00010 0.00060
Br6 0.00040 -0.00201 -0.00044
Br7 -0.00072 0.00085 0.00051
Br8 0.00050 0.00066 0.00023
Br9 -0.00067 0.00127 -0.00079
Br10 -0.00010 -0.00061 -0.00185
Br11 -0.00093 -0.00051 -0.00059
Br12 0.00034 -0.00149 -0.00016
Br13 0.00012 0.00097 -0.00009
Br14 -0.00032 0.00045 0.00077
Br15 0.00426 0.01308 0.00079
Br16 -0.00068 -0.00109 -0.00103
Br17 0.00321 0.00288 -0.00067
Br18 0.00078 0.00153 -0.00011
Br19 -0.00009 -0.00078 0.00139
Br20 -0.00109 0.00209 0.00145
Br21 -0.00013 0.00108 0.00032
Br22 -0.00086 -0.00202 0.00052
Br23 -0.00253 0.00497 -0.00329
Br24 -0.01103 0.01345 -0.00200
Br25 0.00125 -0.00065 0.00083
Br26 -0.00018 -0.00199 -0.00081
Br27 -0.00088 -0.00036 0.00065
Br28 -0.00103 0.00039 0.00113
Br29 0.00051 -0.00016 -0.00009
Br30 0.00042 0.00174 0.00171
Br31 0.00105 0.00114 -0.00150
Br32 0.00033 -0.00240 -0.00126
Pb1 0.00237 -0.00118 -0.00185
Pb2 -0.00290 0.00111 0.00159
Pb3 -0.00173 -0.00073 0.00073
Pb4 0.00036 -0.00094 0.00231
Pb5 -0.00221 -0.00106 -0.00587
Pb6 0.00056 0.00153 0.00335
Pb7 0.00168 0.00353 -0.00096
Pb8 -0.00591 -0.00058 0.00254
Pb9 0.00285 -0.00536 -0.00153
Pb10 -0.00123 -0.00098 -0.00226
Pb11 0.00368 0.00034 0.00329

K3 moved by 0.00646 -0.01354 -0.00002
O1 0.00128 -0.00062 -0.00049
O2 0.00287 0.00870 -0.00392
O3 -0.00025 -0.00243 0.00281
O4 0.00147 0.00372 -0.00242
K1 -0.00093 -0.00036 -0.00098
K2 0.00119 -0.00097 -0.00099
K3 -0.01295 0.04041 0.00024
K4 0.00037 0.00036 0.00140
K5 -0.00023 -0.00039 -0.00045
K6 0.00074 -0.00076 -0.00215
K7 -0.00114 0.00086 0.00255
K8 -0.00030 0.00074 -0.00034
K9 0.00221 0.00037 -0.00052
K10 0.00076 -0.00092 0.00027
K11 0.00001 -0.00150 0.00080
K12 0.00221 -0.00220 -0.00057
K13 -0.00169 0.00073 0.00210
K14 -0.00061 -0.00100 0.00086
K15 -0.00003 -0.00097 0.00067
K16 0.00154 -0.00184 0.00049
Ca1 -0.00309 -0.00178 -0.00162
Br1 -0.00080 -0.00100 -0.00018
Br2 -0.00069 0.00209 -0.00092
Br3 0.00433 -0.00119 -0.00633
Br4 0.00027 0.00131 0.00040
Br5 -0.00131 0.00136 0.00097
Br6 0.00134 -0.00074 -0.00064
Br7 -0.00098 0.00059 0.00090
Br8 0.00038 0.00058 0.00021
Br9 -0.00014 0.00050 -0.00044
Br10 0.00047 0.00032 -0.00141
Br11 -0.00141 0.00039 -0.00023
Br12 0.00069 -0.00134 -0.00024
Br13 -0.00094 -0.00057 0.00032
Br14 -0.00092 0.00027 0.00017
Br15 -0.00216 -0.01261 -0.00216
Br16 -0.00088 -0.00088 -0.00104
Br17 -0.00172 -0.00562 -0.00006
Br18 0.00040 0.00167 0.00015
Br19 0.00012 -0.00069 0.00052
Br20 0.00066 -0.00092 0.00024
Br21 0.00029 0.00034 -0.00063
Br22 -0.00079 -0.00177 0.00084
Br23 0.00316 -0.00145 0.00053
Br24 0.01263 -0.01156 0.00484
Br25 -0.00008 0.00037 -0.00003
Br26 0.00034 -0.00155 -0.00028
Br27 -0.00096 -0.00021 0.00057
Br28 -0.00040 -0.00064 0.00082
Br29 0.00045 -0.00021 -0.00007
Br30 0.00070 0.00134 0.00087
Br31 0.00119 0.00134 -0.00103
Br32 -0.00004 -0.00028 -0.00044
Pb1 -0.00184 0.00127 -0.00199
Pb2 -0.00317 0.00027 0.00201
Pb3 -0.00132 -0.00125 0.00060
Pb4 -0.00240 -0.00666 0.00250
Pb5 0.00353 -0.00264 0.00037
Pb6 -0.00047 0.00115 0.00344
Pb7 0.00147 0.00346 -0.00062
Pb8 -0.00583 -0.00055 0.00280
Pb9 0.00249 -0.00560 -0.00159
Pb10 -0.00060 -0.00027 -0.00241
Pb11 0.00152 0.00145 0.00094

K3 moved by -0.00284 -0.00414 0.01413
O1 0.00010 -0.00148 -0.00008
O2 0.00298 0.00876 -0.00510
O3 -0.00007 -0.00291 0.00239
O4 0.00064 0.00336 -0.00105
K1 -0.00100 -0.00052 -0.00065
K2 0.00091 -0.00055 0.00028
K3 0.00973 0.01402 -0.02254
K4 -0.00048 0.00103 0.00181
K5 -0.00095 -0.00149 -0.00064
K6 -0.00090 0.00033 -0.00198
K7 -0.00132 -0.00273 0.00378
K8 -0.00042 0.00091 0.00019
K9 -0.00003 -0.00034 -0.00197
K10 0.00113 0.00017 0.00080
K11 0.00039 -0.00086 -0.00001
K12 0.00218 -0.00251 0.00001
K13 -0.00180 0.00105 0.00224
K14 0.00038 -0.00163 0.00149
K15 0.00003 -0.00087 0.00093
K16 0.00079 0.00014 -0.00026
Ca1 0.00092 0.00347 -0.00011
Br1 -0.00085 -0.00110 -0.00089
Br2 -0.00061 0.00132 -0.00074
Br3 -0.00981 0.00238 0.00874
Br4 0.00162 0.00215 0.00092
Br5 -0.00103 0.00113 0.00127
Br6 0.00139 -0.00092 -0.00026
Br7 -0.00034 0.00089 0.00000
Br8 0.00039 0.00072 -0.00030
Br9 -0.00074 0.00046 -0.00053
Br10 0.00032 0.00025 -0.00121
Br11 -0.00098 -0.00004 0.00023
Br12 0.00086 -0.00112 -0.00052
Br13 -0.00014 0.00009 0.00039
Br14 -0.00086 0.00052 0.00004
Br15 -0.00007 -0.00352 -0.00079
Br16 -0.00087 -0.00121 -0.00135
Br17 -0.00219 -0.00473 0.00126
Br18 0.00083 0.00150 -0.00027
Br19 -0.00003 -0.00039 0.00007
Br20 -0.00144 0.00018 0.00367
Br21 0.00013 0.00135 -0.00071
Br22 -0.00102 -0.00245 0.00002
Br23 0.00181 -0.00018 0.00192
Br24 0.00496 -0.00336 0.00271
Br25 0.00050 0.00000 0.00022
Br26 -0.00016 -0.00230 -0.00125
Br27 -0.00104 -0.00029 0.00005
Br28 -0.00192 -0.00075 -0.00030
Br29 0.00064 -0.00038 -0.00061
Br30 0.00052 0.00150 0.00070
Br31 0.00112 0.00106 -0.00236
Br32 0.00005 -0.00153 -0.00031
Pb1 -0.00073 0.00013 -0.00374
Pb2 -0.00270 0.00029 0.00138
Pb3 -0.00165 -0.00105 0.00100
Pb4 -0.00156 -0.00525 0.00143
Pb5 0.00155 -0.00263 -0.00230
Pb6 -0.00007 0.00137 0.00389
Pb7 0.00170 0.00324 0.00063
Pb8 -0.00530 0.00014 0.00432
Pb9 0.00269 -0.00504 -0.00051
Pb10 -0.00106 -0.00055 -0.00157
Pb11 0.00286 0.00082 0.00615

K3 moved by 0.00284 0.00414 -0.01413
O1 0.00110 -0.00124 -0.00113
O2 0.00251 0.00850 -0.00258
O3 -0.00064 -0.00212 0.00327
O4 0.00093 0.00270 -0.00264
K1 -0.00101 -0.00034 -0.00165
K2 0.00127 -0.00113 -0.00167
K3 -0.00869 -0.01500 0.02372
K4 0.00063 0.00008 0.00152
K5 0.00044 -0.00004 -0.00103
K6 0.00018 -0.00062 -0.00051
K7 0.00245 0.00471 -0.00323
K8 -0.00028 0.00075 -0.00082
K9 0.00066 -0.00155 0.00121
K10 0.00066 -0.00087 0.00136
K11 0.00024 0.00150 0.00038
K12 0.00236 -0.00216 -0.00129
K13 -0.00201 0.00178 0.00135
K14 -0.00098 -0.00173 -0.00097
K15 -0.00007 -0.00089 0.00020
K16 0.00042 0.00142 0.00178
Ca1 -0.00354 -0.00268 0.00200
Br1 -0.00081 -0.00081 0.00055
Br2 -0.00048 0.00106 -0.00108
Br3 0.00920 -0.00200 -0.01267
Br4 -0.00007 0.00174 0.00009
Br5 -0.00042 0.00034 0.00030
Br6 0.00036 -0.00183 -0.00083
Br7 -0.00136 0.00056 0.00142
Br8 0.00049 0.00051 0.00074
Br9 -0.00007 0.00131 -0.00070
Br10 0.00004 -0.00054 -0.00204
Br11 -0.00136 -0.00009 -0.00105
Br12 0.00017 -0.00171 0.00013
Br13 -0.00067 0.00031 -0.00016
Br14 -0.00039 0.00020 0.00090
Br15 0.00189 0.00346 -0.00063
Br16 -0.00069 -0.00076 -0.00073
Br17 0.00375 0.00205 -0.00203
Br18 0.00034 0.00170 0.00030
Br19 0.00006 -0.00108 0.00184
Br20 0.00106 0.00091 -0.00222
Br21 0.00002 0.00008 0.00040
Br22 -0.00064 -0.00135 0.00134
Br23 -0.00112 0.00364 -0.00458
Br24 -0.00404 0.00586 -0.00024
Br25 0.00067 -0.00028 0.00059
Br26 0.00032 -0.00123 0.00016
Br27 -0.00080 -0.00027 0.00116
Br28 0.00049 0.00049 0.00226
Br29 0.00033 0.00002 0.00045
Br30 0.00060 0.00158 0.00188
Br31 0.00113 0.00142 -0.00018
Br32 0.00024 -0.00116 -0.00140
Pb1 0.00124 -0.00004 -0.00009
Pb2 -0.00337 0.00110 0.00222
Pb3 -0.00140 -0.00093 0.00033
Pb4 -0.00048 -0.00237 0.00337
Pb5 -0.00025 -0.00106 -0.00322
Pb6 0.00015 0.00130 0.00291
Pb7 0.00146 0.00374 -0.00221
Pb8 -0.00644 -0.00126 0.00103
Pb9 0.00265 -0.00592 -0.00261
Pb10 -0.00077 -0.00070 -0.00309
Pb11 0.00233 0.00097 -0.00189

K4 moved by 0.01500 -0.00001 0.00000
O1 0.00055 -0.00107 -0.00088
O2 0.00012 0.00905 -0.00159
O3 -0.00193 -0.00162 0.00342
O4 0.00069 0.00362 -0.00249
K1 -0.00120 -0.00040 -0.00109
K2 0.00122 -0.00088 -0.00098
K3 0.00070 -0.00055 0.00014
K4 -0.02633 0.00708 0.00318
K5 -0.00101 -0.00139 -0.00097
K6 -0.00031 -0.00007 -0.00123
K7 0.00063 0.00097 0.00029
K8 -0.00121 0.00096 0.00023
K9 -0.00041 -0.00088 -0.00046
K10 0.00234 0.00019 0.00079
K11 -0.00014 -0.00041 0.00028
K12 0.00233 -0.00262 -0.00045
K13 -0.00195 0.00146 0.00176
K14 -0.00028 -0.00168 0.00027
K15 -0.00058 -0.00028 0.00115
K16 0.00057 0.00110 -0.00004
Ca1 -0.00129 0.00030 0.00084
Br1 -0.00119 -0.00114 0.00009
Br2 -0.00004 -0.00008 -0.00107
Br3 0.00854 -0.00689 -0.00842
Br4 0.00082 0.00178 0.00004
Br5 -0.00099 0.00029 0.00075
Br6 0.00082 -0.00141 -0.00062
Br7 0.00017 0.00097 0.00038
Br8 0.00057 0.00076 0.00035
Br9 -0.00035 0.00085 -0.00064
Br10 -0.00071 0.00062 -0.00201
Br11 -0.00027 -0.00063 0.00152
Br12 0.00039 -0.00136 -0.00034
Br13 0.00182 0.00275 0.00226
Br14 -0.00058 0.00028 0.00045
Br15 0.00013 0.00001 -0.00059
Br16 0.00142 -0.00372 -0.00542
Br17 0.00086 -0.00089 -0.00012
Br18 0.00066 0.00158 0.00000
Br19 0.00006 -0.00072 0.00086
Br20 -0.00027 0.00061 0.00093
Br21 0.00016 0.00206 -0.00011
Br22 0.00328 -0.00033 0.00366
Br23 0.00055 0.00159 -0.00113
Br24 0.00019 0.00116 0.00120
Br25 0.00007 -0.00014 0.00043
Br26 -0.00001 -0.00169 -0.00072
Br27 -0.00099 -0.00052 0.00091
Br28 -0.00242 -0.00049 0.00062
Br29 0.00059 -0.00038 -0.00047
Br30 0.00033 0.00126 0.00139
Br31 0.00067 0.00131 -0.00197
Br32 0.00017 -0.00124 -0.00089
Pb1 0.00198 -0.00039 0.00026
Pb2 -0.00298 0.00051 0.00223
Pb3 -0.00002 -0.00228 0.00001
Pb4 -0.00083 -0.00413 0.00280
Pb5 0.00279 0.00110 -0.00296
Pb6 0.00014 0.00130 0.00379
Pb7 0.00204 0.00376 -0.00108
Pb8 -0.00057 -0.00034 0.00061
Pb9 0.00564 -0.00590 -0.00115
Pb10 -0.00121 -0.00045 -0.00210
Pb11 0.00607 -0.00231 0.00411

K4 moved by -0.01500 0.00001 0.00000
O1 0.00065 -0.00165 -0.00032
O2 0.00540 0.00820 -0.00612
O3 0.00123 -0.00343 0.00224
O4 0.00087 0.00243 -0.00119
K1 -0.00082 -0.00046 -0.00121
K2 0.00096 -0.00080 -0.00041
K3 -0.00020 -0.00034 0.00120
K4 0.02589 -0.00561 0.00010
K5 0.00050 -0.00014 -0.00070
K6 -0.00041 -0.00021 -0.00127
K7 0.00047 0.00095 0.00031
K8 0.00050 0.00070 -0.00087
K9 0.00102 -0.00101 -0.00030
K10 -0.00055 -0.00089 0.00137
K11 0.00078 0.00105 0.00009
K12 0.00221 -0.00206 -0.00082
K13 -0.00185 0.00137 0.00183
K14 -0.00031 -0.00168 0.00026
K15 0.00053 -0.00149 -0.00003
K16 0.00064 0.00046 0.00155
Ca1 -0.00133 0.00049 0.00104
Br1 -0.00048 -0.00077 -0.00043
Br2 -0.00102 0.00249 -0.00077
Br3 -0.00836 0.00678 0.00368
Br4 0.00074 0.00212 0.00098
Br5 -0.00046 0.00117 0.00081
Br6 0.00094 -0.00134 -0.00046
Br7 -0.00185 0.00048 0.00103
Br8 0.00032 0.00048 0.00010
Br9 -0.00046 0.00092 -0.00059
Br10 0.00108 -0.00093 -0.00124
Br11 -0.00206 0.00049 -0.00234
Br12 0.00065 -0.00147 -0.00006
Br13 -0.00271 -0.00252 -0.00210
Br14 -0.00067 0.00044 0.00049
Br15 0.00170 -0.00002 -0.00085
Br16 -0.00301 0.00182 0.00346
Br17 0.00073 -0.00176 -0.00062
Br18 0.00052 0.00161 0.00004
Br19 -0.00002 -0.00074 0.00105
Br20 -0.00017 0.00057 0.00080
Br21 0.00000 -0.00063 -0.00019
Br22 -0.00462 -0.00339 -0.00207
Br23 0.00026 0.00176 -0.00143
Br24 0.00068 0.00136 0.00129
Br25 0.00110 -0.00013 0.00038
Br26 0.00017 -0.00184 -0.00036
Br27 -0.00085 -0.00004 0.00031
Br28 0.00099 0.00024 0.00133
Br29 0.00038 0.00002 0.00031
Br30 0.00079 0.00182 0.00119
Br31 0.00158 0.00117 -0.00056
Br32 0.00012 -0.00145 -0.00082
Pb1 -0.00145 0.00049 -0.00412
Pb2 -0.00309 0.00087 0.00137
Pb3 -0.00302 0.00031 0.00134
Pb4 -0.00121 -0.00349 0.00199
Pb5 -0.00148 -0.00478 -0.00254
Pb6 -0.00006 0.00138 0.00301
Pb7 0.00111 0.00322 -0.00049
Pb8 -0.01123 -0.00077 0.00477
Pb9 -0.00030 -0.00505 -0.00197
Pb10 -0.00062 -0.00081 -0.00257
Pb11 -0.00084 0.00405 0.00015

K4 moved by -0.00646 0.01354 0.00002
O1 0.00068 -0.00158 -0.00040
O2 0.00365 0.00867 -0.00444
O3 0.00046 -0.00200 0.00251
O4 0.00108 0.00300 -0.00174
K1 -0.00055 -0.00008 -0.00149
K2 0.00093 -0.00087 -0.00025
K3 -0.00022 -0.00033 0.00131
K4 0.01681 -0.02062 -0.00793
K5 -0.00018 0.00142 -0.00038
K6 -0.00034 -0.00011 -0.00123
K7 0.00048 0.00095 0.00028
K8 0.00015 -0.00013 -0.00082
K9 0.00069 -0.00105 0.00067
K10 0.00066 -0.00096 0.00122
K11 -0.00006 0.00214 -0.00091
K12 0.00191 -0.00171 -0.00102
K13 -0.00184 0.00135 0.00173
K14 -0.00029 -0.00162 0.00029
K15 0.00085 0.00013 0.00159
K16 0.00098 0.00049 0.00042
Ca1 -0.00141 0.00054 0.00107
Br1 -0.00054 -0.00111 -0.00049
Br2 -0.00181 0.00033 -0.00090
Br3 -0.00936 0.00792 0.00464
Br4 0.00074 0.00218 0.00070
Br5 -0.00096 0.00024 0.00083
Br6 0.00088 -0.00135 -0.00043
Br7 -0.00039 0.00116 0.00094
Br8 0.00037 0.00040 -0.00006
Br9 -0.00046 0.00091 -0.00067
Br10 0.00135 -0.00069 -0.00108
Br11 -0.00152 0.00176 -0.00358
Br12 0.00066 -0.00145 -0.00005
Br13 0.00029 0.00245 0.00164
Br14 -0.00069 0.00032 0.00053
Br15 0.00132 0.00019 -0.00074
Br16 -0.00316 0.00312 0.00520
Br17 0.00089 -0.00191 -0.00066
Br18 0.00053 0.00165 0.00001
Br19 -0.00002 -0.00083 0.00123
Br20 -0.00017 0.00054 0.00077
Br21 0.00051 -0.00091 -0.00035
Br22 -0.00191 -0.00144 0.00038
Br23 0.00028 0.00190 -0.00137
Br24 0.00046 0.00090 0.00131
Br25 0.00087 -0.00075 0.00038
Br26 0.00013 -0.00174 -0.00046
Br27 -0.00094 0.00011 0.00058
Br28 0.00069 0.00034 0.00112
Br29 0.00039 -0.00009 -0.00003
Br30 0.00060 0.00146 0.00125
Br31 0.00155 0.00154 -0.00053
Br32 0.00022 -0.00145 -0.00072
Pb1 -0.00110 -0.00122 -0.00242
Pb2 -0.00332 0.00084 0.00134
Pb3 -0.00400 0.00051 0.00124
Pb4 -0.00113 -0.00351 0.00191
Pb5 0.00218 0.00165 -0.00296
Pb6 -0.00006 0.00134 0.00300
Pb7 0.00118 0.00349 -0.00081
Pb8 -0.00791 -0.00220 0.00266
Pb9 0.00165 -0.00560 -0.00142
Pb10 -0.00067 -0.00068 -0.00224
Pb11 -0.00206 0.00207 -0.00017

K4 moved by 0.00646 -0.01354 -0.00002
O1 0.00052 -0.00114 -0.00080
O2 0.00184 0.00858 -0.00324
O3 -0.00116 -0.00301 0.00314
O4 0.00048 0.00307 -0.00194
K1 -0.00147 -0.00079 -0.00081
K2 0.00125 -0.00082 -0.00114
K3 0.00072 -0.00055 0.00002
K4 -0.01709 0.02213 0.01135
K5 -0.00033 -0.00298 -0.00130
K6 -0.00038 -0.00018 -0.00127
K7 0.00062 0.00098 0.00032
K8 -0.00085 0.00179 0.00017
K9 -0.00007 -0.00083 -0.00144
K10 0.00112 0.00025 0.00095
K11 0.00070 -0.00148 0.00126
K12 0.00263 -0.00296 -0.00025
K13 -0.00197 0.00148 0.00186
K14 -0.00031 -0.00174 0.00023
K15 -0.00088 -0.00190 -0.00045
K16 0.00022 0.00107 0.00110
Ca1 -0.00121 0.00025 0.00080
Br1 -0.00113 -0.00080 0.00015
Br2 0.00074 0.00211 -0.00093
Br3 0.00976 -0.00806 -0.00948
Br4 0.00082 0.00172 0.00032
Br5 -0.00049 0.00122 0.00074
Br6 0.00087 -0.00140 -0.00066
Br7 -0.00129 0.00018 0.00054
Br8 0.00052 0.00084 0.00050
Br9 -0.00035 0.00086 -0.00056
Br10 -0.00097 0.00039 -0.00217
Br11 -0.00082 -0.00190 0.00271
Br12 0.00037 -0.00137 -0.00035
Br13 -0.00116 -0.00211 -0.00144
Br14 -0.00055 0.00040 0.00041
Br15 0.00051 -0.00021 -0.00070
Br16 0.00147 -0.00498 -0.00700
Br17 0.00071 -0.00074 -0.00007
Br18 0.00065 0.00154 0.00003
Br19 0.00005 -0.00064 0.00067
Br20 -0.00027 0.00063 0.00095
Br21 -0.00036 0.00233 0.00004
Br22 0.00024 -0.00237 0.00097
Br23 0.00053 0.00145 -0.00119
Br24 0.00041 0.00162 0.00119
Br25 0.00029 0.00048 0.00042
Br26 0.00003 -0.00180 -0.00062
Br27 -0.00090 -0.00068 0.00064
Br28 -0.00213 -0.00060 0.00083
Br29 0.00057 -0.00027 -0.00012
Br30 0.00052 0.00161 0.00133
Br31 0.00069 0.00094 -0.00201
Br32 0.00007 -0.00124 -0.00099
Pb1 0.00164 0.00131 -0.00142
Pb2 -0.00275 0.00054 0.00226
Pb3 0.00095 -0.00250 0.00011
Pb4 -0.00091 -0.00410 0.00288
Pb5 -0.00086 -0.00533 -0.00254
Pb6 0.00014 0.00133 0.00381
Pb7 0.00197 0.00349 -0.00077
Pb8 -0.00381 0.00107 0.00268
Pb9 0.00368 -0.00536 -0.00170
Pb10 -0.00116 -0.00058 -0.00243
Pb11 0.00732 -0.00029 0.00442

K4 moved by -0.00284 -0.00414 0.01413
O1 0.00016 -0.00090 -0.00138
O2 0.00374 0.00905 -0.00515
O3 0.00039 -0.00319 0.00310
O4 0.00003 0.00374 -0.00269
K1 -0.00137 -0.00079 -0.00080
K2 0.00096 -0.00075 -0.00003
K3 0.00002 -0.00027 0.00079
K4 0.00480 -0.00443 -0.02629
K5 -0.00016 -0.00083 -0.00190
K6 -0.00042 -0.00013 -0.00099
K7 0.00055 0.00095 0.00068
K8 0.00039 0.00088 0.00237
K9 0.00032 0.00027 0.00060
K10 0.00036 -0.00025 0.00018
K11 0.00083 -0.00118 0.00022
K12 0.00261 -0.00249 -0.00025
K13 -0.00196 0.00134 0.00238
K14 -0.00031 -0.00164 0.00071
K15 0.00049 -0.00006 0.00015
K16 -0.00038 0.00006 0.00185
Ca1 -0.00116 0.00023 0.00159
Br1 -0.00079 -0.00106 -0.00025
Br2 -0.00030 0.00196 0.00047
Br3 -0.00372 0.00327 0.00230
Br4 0.00067 0.00157 -0.00022
Br5 -0.00064 0.00095 0.00093
Br6 0.00098 -0.00128 -0.00096
Br7 -0.00234 0.00083 0.00203
Br8 0.00009 0.00054 -0.00037
Br9 -0.00055 0.00087 -0.00101
Br10 -0.00039 0.00037 -0.00040
Br11 -0.00129 -0.00310 0.00938
Br12 0.00019 -0.00150 -0.00087
Br13 -0.00035 0.00014 0.00098
Br14 -0.00061 0.00040 0.00008
Br15 0.00062 0.00022 -0.00078
Br16 -0.00301 0.00275 0.00671
Br17 0.00078 -0.00138 -0.00054
Br18 0.00055 0.00155 -0.00047
Br19 -0.00001 -0.00065 0.00035
Br20 -0.00020 0.00057 0.00052
Br21 -0.00030 0.00096 0.00058
Br22 0.00014 -0.00116 0.00240
Br23 0.00073 0.00152 -0.00199
Br24 0.00058 0.00147 0.00141
Br25 0.00170 -0.00037 0.00111
Br26 0.00024 -0.00176 -0.00119
Br27 -0.00044 -0.00002 0.00006
Br28 -0.00041 0.00003 0.00252
Br29 0.00062 -0.00041 -0.00060
Br30 0.00065 0.00187 0.00164
Br31 0.00088 0.00132 -0.00149
Br32 0.00006 -0.00105 -0.00138
Pb1 0.00397 0.00060 -0.00169
Pb2 -0.00223 0.00033 0.00370
Pb3 -0.00343 0.00016 -0.00104
Pb4 -0.00074 -0.00437 0.00265
Pb5 -0.00008 -0.00310 -0.00364
Pb6 0.00009 0.00123 0.00453
Pb7 0.00136 0.00282 -0.00007
Pb8 -0.00949 -0.00118 0.00265
Pb9 0.00281 -0.00528 -0.00078
Pb10 -0.00080 -0.00051 -0.00122
Pb11 0.00451 0.00028 -0.00118

K4 moved by 0.00284 0.00414 -0.01413
O1 0.00104 -0.00182 0.00018
O2 0.00175 0.00820 -0.00254
O3 -0.00109 -0.00185 0.00256
O4 0.00154 0.00232 -0.00099
K1 -0.00064 -0.00008 -0.00150
K2 0.00122 -0.00094 -0.00136
K3 0.00047 -0.00062 0.00055
K4 -0.00446 0.00522 0.02994
K5 -0.00034 -0.00070 0.00023
K6 -0.00030 -0.00015 -0.00151
K7 0.00055 0.00097 -0.00008
K8 -0.00108 0.00078 -0.00297
K9 0.00030 -0.00217 -0.00136
K10 0.00143 -0.00045 0.00199
K11 -0.00020 0.00183 0.00015
K12 0.00193 -0.00218 -0.00103
K13 -0.00185 0.00148 0.00121
K14 -0.00029 -0.00172 -0.00019
K15 -0.00053 -0.00171 0.00097
K16 0.00161 0.00151 -0.00034
Ca1 -0.00147 0.00056 0.00028
Br1 -0.00088 -0.00085 -0.00009
Br2 -0.00077 0.00046 -0.00231
Br3 0.00364 -0.00311 -0.00680
Br4 0.00088 0.00233 0.00124
Br5 -0.00082 0.00051 0.00064
Br6 0.00077 -0.00147 -0.00012
Br7 0.00066 0.00052 -0.00054
Br8 0.00080 0.00070 0.00082
Br9 -0.00027 0.00090 -0.00022
Br10 0.00075 -0.00066 -0.00286
Br11 -0.00121 0.00314 -0.01085
Br12 0.00085 -0.00132 0.00047
Br13 -0.00044 0.00029 -0.00073
Br14 -0.00063 0.00032 0.00086
Br15 0.00122 -0.00024 -0.00066
Br16 0.00128 -0.00449 -0.00854
Br17 0.00082 -0.00127 -0.00020
Br18 0.00063 0.00164 0.00051
Br19 0.00004 -0.00082 0.00155
Br20 -0.00025 0.00061 0.00120
Br21 0.00045 0.00046 -0.00089
Br22 -0.00177 -0.00263 -0.00104
Br23 0.00008 0.00183 -0.00057
Br24 0.00028 0.00105 0.00109
Br25 -0.00053 0.00010 -0.00031
Br26 -0.00008 -0.00178 0.00011
Br27 -0.00139 -0.00055 0.00115
Br28 -0.00102 -0.00027 -0.00057
Br29 0.00035 0.00004 0.00044
Br30 0.00047 0.00121 0.00094
Br31 0.00136 0.00116 -0.00104
Br32 0.00023 -0.00164 -0.00033
Pb1 -0.00346 -0.00051 -0.00214
Pb2 -0.00384 0.00106 -0.00010
Pb3 0.00039 -0.00215 0.00238
Pb4 -0.00129 -0.00324 0.00214
Pb5 0.00140 -0.00057 -0.00187
Pb6 0.00000 0.00144 0.00227
Pb7 0.00179 0.00416 -0.00151
Pb8 -0.00227 0.00007 0.00269
Pb9 0.00252 -0.00568 -0.00234
Pb10 -0.00104 -0.00075 -0.00345
Pb11 0.00070 0.00152 0.00540

K5 moved by 0.01500 -0.00001 0.00000
O1 0.00085 -0.00082 -0.00071
O2 0.00234 0.00856 -0.00377
O3 0.00033 -0.00171 0.00285
O4 0.00090 0.00336 -0.00228
K1 -0.00109 -0.00075 -0.00180
K2 0.00107 -0.00087 -0.00069
K3 0.00094 -0.00014 0.00016
K4 -0.00068 0.00028 0.00153
K5 -0.02415 -0.00238 0.00131
K6 -0.00008 -0.00024 -0.00066
K7 0.00060 0.00102 0.00033
K8 -0.00038 0.00085 -0.00025
K9 -0.00084 -0.00130 0.00028
K10 0.00090 0.00079 0.00111
K11 0.00219 -0.00109 -0.00077
K12 0.00200 -0.00230 -0.00002
K13 -0.00189 0.00143 0.00181
K14 -0.00030 -0.00166 0.00020
K15 0.00070 -0.00101 0.00059
K16 0.00089 0.00132 0.00091
Ca1 -0.00101 0.00004 -0.00016
Br1 -0.00052 -0.00109 -0.00026
Br2 -0.00155 0.00032 -0.00078
Br3 0.00232 0.00316 -0.00336
Br4 0.00074 0.00215 0.00035
Br5 0.00007 0.00110 0.00144
Br6 0.00124 -0.00148 -0.00073
Br7 0.00051 0.00068 0.00038
Br8 0.00032 0.00071 0.00002
Br9 -0.00011 0.00082 -0.00043
Br10 0.00108 0.00043 -0.00155
Br11 -0.00100 0.00026 -0.00052
Br12 0.00048 -0.00137 -0.00026
Br13 0.00409 -0.00400 0.00104
Br14 -0.00064 0.00033 0.00051
Br15 0.00076 -0.00017 -0.00077
Br16 -0.00051 -0.00092 -0.00100
Br17 0.00245 -0.00094 -0.00171
Br18 0.00060 0.00161 -0.00006
Br19 0.00009 -0.00075 0.00090
Br20 -0.00040 0.00053 0.00095
Br21 0.00297 -0.00042 -0.00008
Br22 -0.00071 -0.00295 0.00034
Br23 0.00046 0.00152 -0.00120
Br24 -0.00102 0.00150 0.00047
Br25 0.00523 0.00187 -0.00231
Br26 0.00011 -0.00168 -0.00041
Br27 -0.00088 -0.00023 0.00061
Br28 -0.00162 -0.00019 0.00120
Br29 0.00044 -0.00024 -0.00005
Br30 -0.00014 0.00173 0.00184
Br31 0.00107 0.00107 -0.00167
Br32 -0.00016 -0.00123 -0.00084
Pb1 0.00090 -0.00151 -0.00140
Pb2 -0.00305 0.00044 0.00196
Pb3 -0.00515 -0.00219 0.00154
Pb4 -0.00261 -0.00408 0.00267
Pb5 0.00787 -0.00112 -0.00312
Pb6 -0.00009 0.00124 0.00357
Pb7 0.00183 0.00330 -0.00091
Pb8 -0.00512 -0.00101 0.00237
Pb9 0.00278 -0.00493 -0.00158
Pb10 -0.00087 -0.00060 -0.00219
Pb11 0.00443 0.00498 0.00506

K5 moved by -0.01500 0.00001 0.00000
O1 0.00035 -0.00191 -0.00049
O2 0.00314 0.00870 -0.00392
O3 -0.00104 -0.00332 0.00281
O4 0.00066 0.00271 -0.00140
K1 -0.00093 -0.00011 -0.00050
K2 0.00111 -0.00082 -0.00070
K3 -0.00044 -0.00075 0.00118
K4 0.00084 0.00083 0.00180
K5 0.02387 0.00071 -0.00300
K6 -0.00064 -0.00004 -0.00185
K7 0.00049 0.00090 0.00027
K8 -0.00032 0.00080 -0.00039
K9 0.00147 -0.00059 -0.00103
K10 0.00088 -0.00149 0.00105
K11 -0.00154 0.00171 0.00113
K12 0.00254 -0.00237 -0.00126
K13 -0.00192 0.00140 0.00178
K14 -0.00029 -0.00170 0.00033
K15 -0.00074 -0.00075 0.00053
K16 0.00032 0.00024 0.00060
Ca1 -0.00161 0.00075 0.00204
Br1 -0.00115 -0.00083 -0.00008
Br2 0.00046 0.00207 -0.00104
Br3 -0.00241 -0.00281 -0.00117
Br4 0.00082 0.00175 0.00066
Br5 -0.00164 0.00031 0.00004
Br6 0.00051 -0.00127 -0.00036
Br7 -0.00220 0.00075 0.00101
Br8 0.00057 0.00053 0.00042
Br9 -0.00071 0.00095 -0.00080
Br10 -0.00071 -0.00073 -0.00171
Br11 -0.00134 -0.00039 -0.00030
Br12 0.00056 -0.00145 -0.00014
Br13 -0.00515 0.00467 -0.00086
Br14 -0.00060 0.00039 0.00043
Br15 0.00107 0.00016 -0.00068
Br16 -0.00105 -0.00105 -0.00108
Br17 -0.00083 -0.00171 0.00090
Br18 0.00057 0.00159 0.00010
Br19 -0.00005 -0.00072 0.00101
Br20 -0.00004 0.00065 0.00077
Br21 -0.00256 0.00178 -0.00011
Br22 -0.00094 -0.00085 0.00102
Br23 0.00035 0.00184 -0.00136
Br24 0.00190 0.00102 0.00204
Br25 -0.00421 -0.00228 0.00327
Br26 0.00005 -0.00186 -0.00067
Br27 -0.00096 -0.00033 0.00061
Br28 0.00019 -0.00006 0.00074
Br29 0.00052 -0.00012 -0.00011
Br30 0.00126 0.00135 0.00073
Br31 0.00118 0.00141 -0.00086
Br32 0.00045 -0.00146 -0.00087
Pb1 -0.00037 0.00161 -0.00243
Pb2 -0.00303 0.00094 0.00164
Pb3 0.00210 0.00023 -0.00022
Pb4 0.00059 -0.00354 0.00213
Pb5 -0.00665 -0.00258 -0.00239
Pb6 0.00017 0.00144 0.00323
Pb7 0.00132 0.00369 -0.00066
Pb8 -0.00661 -0.00011 0.00298
Pb9 0.00256 -0.00602 -0.00154
Pb10 -0.00096 -0.00066 -0.00247
Pb11 0.00077 -0.00316 -0.00080

K5 moved by -0.00646 0.01354 0.00002
O1 0.00077 -0.00157 -0.00109
O2 0.00297 0.00826 -0.00401
O3 -0.00154 -0.00521 0.00344
O4 0.00102 0.00214 -0.00169
K1 -0.00125 -0.00089 -0.00088
K2 0.00103 -0.00073 -0.00078
K3 0.00040 -0.00074 0.00024
K4 -0.00016 0.00262 0.00211
K5 0.00878 -0.02223 0.00163
K6 -0.00039 -0.00022 -0.00137
K7 0.00058 0.00099 0.00030
K8 -0.00044 0.00127 -0.00005
K9 0.00047 -0.00033 -0.00259
K10 0.00179 0.00036 0.00103
K11 -0.00163 0.00095 0.00099
K12 0.00253 -0.00294 -0.00075
K13 -0.00190 0.00146 0.00184
K14 -0.00026 -0.00177 0.00015
K15 -0.00022 -0.00076 0.00054
K16 0.00062 0.00091 0.00061
Ca1 -0.00148 0.00054 0.00146
Br1 -0.00131 -0.00091 0.00087
Br2 -0.00014 0.00176 -0.00091
Br3 0.00109 0.00469 -0.00401
Br4 0.00102 0.00161 0.00033
Br5 -0.00113 0.00183 0.00106
Br6 0.00053 -0.00143 -0.00076
Br7 -0.00188 0.00310 0.00305
Br8 0.00049 0.00063 0.00031
Br9 -0.00056 0.00098 -0.00068
Br10 -0.00007 -0.00114 -0.00200
Br11 -0.00073 -0.00077 -0.00029
Br12 0.00051 -0.00144 -0.00026
Br13 -0.00532 0.00727 -0.00117
Br14 -0.00059 0.00043 0.00044
Br15 0.00075 -0.00039 -0.00075
Br16 0.00013 -0.00194 -0.00082
Br17 -0.00006 -0.00068 0.00034
Br18 0.00059 0.00157 -0.00002
Br19 0.00001 -0.00059 0.00081
Br20 -0.00014 0.00066 0.00087
Br21 -0.00168 0.00300 -0.00006
Br22 -0.00132 -0.00196 0.00043
Br23 0.00030 0.00160 -0.00109
Br24 0.00083 0.00145 0.00151
Br25 0.00095 0.00157 -0.00053
Br26 0.00008 -0.00186 -0.00066
Br27 -0.00084 -0.00037 0.00049
Br28 -0.00112 -0.00050 0.00083
Br29 0.00043 -0.00020 -0.00007
Br30 0.00075 0.00169 0.00120
Br31 0.00086 0.00104 -0.00174
Br32 0.00027 -0.00142 -0.00086
Pb1 -0.00069 0.00303 -0.00173
Pb2 -0.00324 0.00091 0.00186
Pb3 -0.00058 0.00375 -0.00419
Pb4 -0.00060 -0.00303 0.00428
Pb5 -0.00230 -0.00544 -0.00263
Pb6 0.00017 0.00138 0.00379
Pb7 0.00168 0.00343 -0.00069
Pb8 -0.00669 0.00100 0.00327
Pb9 0.00338 -0.00487 -0.00197
Pb10 -0.00096 -0.00068 -0.00242
Pb11 0.00543 -0.00089 0.00339

K5 moved by 0.00646 -0.01354 -0.00002
O1 0.00043 -0.00116 -0.00011
O2 0.00252 0.00900 -0.00367
O3 0.00085 0.00019 0.00222
O4 0.00055 0.00392 -0.00199
K1 -0.00077 0.00003 -0.00142
K2 0.00115 -0.00096 -0.00061
K3 0.00009 -0.00015 0.00110
K4 0.00032 -0.00148 0.00122
K5 -0.00909 0.02032 -0.00331
K6 -0.00033 -0.00006 -0.00112
K7 0.00051 0.00094 0.00030
K8 -0.00026 0.00039 -0.00059
K9 0.00015 -0.00156 0.00181
K10 -0.00002 -0.00107 0.00114
K11 0.00228 -0.00030 -0.00063
K12 0.00201 -0.00173 -0.00053
K13 -0.00190 0.00137 0.00175
K14 -0.00034 -0.00159 0.00037
K15 0.00018 -0.00101 0.00058
K16 0.00059 0.00065 0.00090
Ca1 -0.00114 0.00026 0.00042
Br1 -0.00036 -0.00101 -0.00122
Br2 -0.00095 0.00062 -0.00092
Br3 -0.00112 -0.00433 -0.00053
Br4 0.00053 0.00228 0.00069
Br5 -0.00032 -0.00036 0.00051
Br6 0.00122 -0.00132 -0.00032
Br7 0.00019 -0.00160 -0.00154
Br8 0.00039 0.00060 0.00013
Br9 -0.00025 0.00079 -0.00055
Br10 0.00048 0.00070 -0.00129
Br11 -0.00161 0.00064 -0.00052
Br12 0.00053 -0.00139 -0.00014
Br13 0.00406 -0.00647 0.00130
Br14 -0.00066 0.00029 0.00050
Br15 0.00109 0.00037 -0.00069
Br16 -0.00169 -0.00002 -0.00126
Br17 0.00165 -0.00197 -0.00109
Br18 0.00059 0.00163 0.00005
Br19 0.00003 -0.00088 0.00109
Br20 -0.00030 0.00051 0.00085
Br21 0.00192 -0.00159 -0.00020
Br22 -0.00033 -0.00184 0.00093
Br23 0.00051 0.00175 -0.00147
Br24 0.00003 0.00107 0.00099
Br25 0.00022 -0.00184 0.00132
Br26 0.00008 -0.00168 -0.00042
Br27 -0.00100 -0.00019 0.00073
Br28 -0.00030 0.00025 0.00112
Br29 0.00053 -0.00016 -0.00009
Br30 0.00037 0.00139 0.00138
Br31 0.00138 0.00144 -0.00079
Br32 0.00002 -0.00128 -0.00085
Pb1 0.00122 -0.00295 -0.00212
Pb2 -0.00283 0.00048 0.00173
Pb3 -0.00248 -0.00579 0.00561
Pb4 -0.00144 -0.00458 0.00050
Pb5 0.00361 0.00171 -0.00287
Pb6 -0.00008 0.00130 0.00301
Pb7 0.00148 0.00355 -0.00089
Pb8 -0.00505 -0.00212 0.00207
Pb9 0.00196 -0.00609 -0.00115
Pb10 -0.00087 -0.00058 -0.00225
Pb11 -0.00023 0.00266 0.00084

K5 moved by -0.00284 -0.00414 0.01413
O1 0.00025 -0.00198 -0.00179
O2 0.00258 0.00911 -0.00410
O3 0.00070 0.00003 0.00267
O4 0.00142 0.00220 -0.00170
K1 -0.00153 -0.00028 0.00003
K2 0.00114 -0.00088 -0.00026
K3 -0.00054 -0.00110 0.00087
K4 0.00027 0.00044 0.00061
K5 0.00677 0.00986 -0.02351
K6 -0.00027 -0.00019 -0.00101
K7 0.00053 0.00092 0.00057
K8 -0.00025 0.00116 0.00028
K9 0.00120 -0.00307 0.00175
K10 0.00063 -0.00104 0.00017
K11 -0.00064 0.00115 -0.00057
K12 0.00287 -0.00238 0.00022
K13 -0.00192 0.00144 0.00224
K14 -0.00038 -0.00176 0.00081
K15 -0.00021 -0.00093 0.00066
K16 0.00066 0.00079 0.00068
Ca1 -0.00175 0.00089 0.00344
Br1 -0.00072 -0.00074 -0.00104
Br2 -0.00047 0.00109 -0.00023
Br3 -0.00133 -0.00342 0.00102
Br4 0.00061 0.00200 0.00032
Br5 -0.00100 0.00079 0.00270
Br6 0.00063 -0.00140 -0.00106
Br7 -0.00217 0.00210 0.00515
Br8 0.00014 0.00069 -0.00029
Br9 -0.00083 0.00095 -0.00149
Br10 -0.00009 -0.00021 0.00011
Br11 -0.00136 0.00012 -0.00022
Br12 0.00044 -0.00160 -0.00061
Br13 0.00016 -0.00142 0.00162
Br14 -0.00054 0.00043 0.00012
Br15 0.00099 -0.00011 -0.00050
Br16 -0.00174 -0.00020 -0.00126
Br17 -0.00122 -0.00227 0.00287
Br18 0.00055 0.00165 -0.00034
Br19 -0.00001 -0.00078 0.00032
Br20 0.00004 0.00075 0.00035
Br21 0.00061 0.00010 0.00134
Br22 -0.00084 -0.00188 0.00100
Br23 0.00052 0.00198 -0.00169
Br24 0.00113 0.00120 0.00221
Br25 -0.00419 -0.00364 0.00561
Br26 0.00023 -0.00185 -0.00137
Br27 -0.00070 -0.00035 0.00031
Br28 -0.00090 -0.00012 0.00195
Br29 0.00068 -0.00025 -0.00062
Br30 0.00084 0.00138 0.00129
Br31 0.00086 0.00120 -0.00153
Br32 0.00047 -0.00162 -0.00112
Pb1 0.00044 -0.00006 -0.00261
Pb2 -0.00308 0.00108 0.00240
Pb3 -0.00009 -0.00710 0.00244
Pb4 -0.00062 -0.00112 0.00348
Pb5 -0.00044 -0.00090 -0.00639
Pb6 0.00014 0.00158 0.00466
Pb7 0.00143 0.00346 -0.00005
Pb8 -0.00573 -0.00146 0.00210
Pb9 0.00222 -0.00627 -0.00061
Pb10 -0.00074 -0.00078 -0.00131
Pb11 0.00417 0.00257 -0.00106

K5 moved by 0.00284 0.00414 -0.01413
O1 0.00095 -0.00074 0.00059
O2 0.00291 0.00815 -0.00358
O3 -0.00139 -0.00503 0.00300
O4 0.00014 0.00387 -0.00199
K1 -0.00049 -0.00058 -0.00232
K2 0.00105 -0.00080 -0.00113
K3 0.00104 0.00022 0.00047
K4 -0.00011 0.00067 0.00272
K5 -0.00726 -0.01132 0.02177
K6 -0.00045 -0.00009 -0.00149
K7 0.00057 0.00100 0.00002
K8 -0.00045 0.00049 -0.00092
K9 -0.00059 0.00121 -0.00254
K10 0.00116 0.00033 0.00199
K11 0.00127 -0.00051 0.00095
K12 0.00168 -0.00229 -0.00149
K13 -0.00189 0.00138 0.00136
K14 -0.00022 -0.00160 -0.00029
K15 0.00017 -0.00083 0.00046
K16 0.00055 0.00077 0.00084
Ca1 -0.00086 -0.00010 -0.00158
Br1 -0.00095 -0.00117 0.00070
Br2 -0.00062 0.00128 -0.00160
Br3 0.00126 0.00376 -0.00553
Br4 0.00095 0.00189 0.00070
Br5 -0.00047 0.00067 -0.00114
Br6 0.00113 -0.00134 -0.00002
Br7 0.00048 -0.00052 -0.00356
Br8 0.00074 0.00054 0.00074
Br9 0.00002 0.00082 0.00027
Br10 0.00045 -0.00009 -0.00337
Br11 -0.00098 -0.00025 -0.00061
Br12 0.00059 -0.00123 0.00022
Br13 -0.00097 0.00180 -0.00137
Br14 -0.00070 0.00029 0.00083
Br15 0.00085 0.00009 -0.00095
Br16 0.00017 -0.00176 -0.00082
Br17 0.00301 -0.00040 -0.00395
Br18 0.00062 0.00155 0.00038
Br19 0.00005 -0.00069 0.00158
Br20 -0.00048 0.00042 0.00137
Br21 -0.00044 0.00132 -0.00164
Br22 -0.00082 -0.00192 0.00036
Br23 0.00029 0.00136 -0.00087
Br24 -0.00027 0.00132 0.00029
Br25 0.00506 0.00314 -0.00457
Br26 -0.00007 -0.00169 0.00028
Br27 -0.00114 -0.00021 0.00091
Br28 -0.00053 -0.00013 0.00000
Br29 0.00029 -0.00012 0.00047
Br30 0.00029 0.00170 0.00129
Br31 0.00138 0.00127 -0.00100
Br32 -0.00018 -0.00108 -0.00059
Pb1 0.00008 0.00015 -0.00121
Pb2 -0.00299 0.00031 0.00120
Pb3 -0.00294 0.00504 -0.00109
Pb4 -0.00142 -0.00652 0.00131
Pb5 0.00177 -0.00277 0.00088
Pb6 -0.00005 0.00109 0.00214
Pb7 0.00172 0.00353 -0.00153
Pb8 -0.00601 0.00033 0.00323
Pb9 0.00312 -0.00469 -0.00251
Pb10 -0.00109 -0.00048 -0.00336
Pb11 0.00103 -0.00081 0.00528

K6 moved by 0.01500 -0.00001 0.00000
O1 -0.00117 -0.00143 -0.00076
O2 0.00272 0.00865 -0.00379
O3 -0.00037 -0.00254 0.00286
O4 -0.00014 0.00349 -0.00124
K1 -0.00097 -0.00042 -0.00117
K2 0.00081 -0.00072 0.00017
K3 0.00108 -0.00126 0.00003
K4 0.00012 0.00060 0.00162
K5 0.00002 -0.00067 -0.00066
K6 -0.01410 -0.00227 0.00774
K7 0.00043 -0.00015 0.00019
K8 -0.00035 0.00075 -0.00047
K9 0.00146 0.00028 0.00025
K10 0.00087 -0.00055 0.00125
K11 0.00086 0.00064 -0.00048
K12 0.00223 -0.00234 -0.00064
K13 -0.00261 0.00206 0.00246
K14 0.00047 -0.00167 0.00042
K15 -0.00003 -0.00087 0.00043
K16 -0.00048 0.00126 0.00048
Ca1 0.00290 0.00061 0.00150
Br1 -0.00085 -0.00093 -0.00034
Br2 -0.00023 0.00111 -0.00078
Br3 -0.00015 0.00012 -0.00215
Br4 0.00200 0.00443 0.00036
Br5 0.00144 -0.00004 0.00081
Br6 0.00180 -0.00362 -0.00103
Br7 -0.00090 0.00072 0.00073
Br8 0.00088 0.00050 0.00061
Br9 -0.00271 0.00097 0.00041
Br10 -0.00001 -0.00021 -0.00189
Br11 -0.00147 -0.00052 -0.00025
Br12 -0.00006 -0.00114 -0.00060
Br13 -0.00018 0.00018 -0.00026
Br14 -0.00091 -0.00006 0.00049
Br15 0.00094 0.00045 -0.00079
Br16 -0.00072 -0.00098 -0.00100
Br17 -0.00020 -0.00138 -0.00018
Br18 0.00146 0.00127 -0.00171
Br19 0.00006 -0.00050 0.00097
Br20 -0.00149 0.00105 0.00015
Br21 0.00000 0.00074 -0.00001
Br22 -0.00085 -0.00187 0.00074
Br23 0.00015 0.00176 -0.00124
Br24 0.00659 -0.00075 -0.00486
Br25 0.00090 -0.00035 0.00039
Br26 -0.00073 -0.00202 -0.00078
Br27 -0.00087 -0.00029 0.00058
Br28 -0.00067 0.00004 0.00120
Br29 0.00033 -0.00012 0.00029
Br30 0.00055 0.00151 0.00126
Br31 0.00105 0.00132 -0.00108
Br32 0.00211 0.00033 -0.00122
Pb1 0.00029 0.00035 -0.00130
Pb2 -0.00064 0.00193 0.00192
Pb3 -0.00159 -0.00090 0.00085
Pb4 0.00138 -0.00508 0.00268
Pb5 -0.00240 -0.00079 -0.00329
Pb6 0.00191 0.00025 0.00221
Pb7 0.00160 0.00363 -0.00076
Pb8 -0.00600 -0.00059 0.00259
Pb9 0.00281 -0.00552 -0.00159
Pb10 -0.00108 0.00071 -0.00422
Pb11 0.00271 0.00082 0.00190

K6 moved by -0.01500 0.00001 0.00000
O1 0.00237 -0.00128 -0.00044
O2 0.00276 0.00861 -0.00389
O3 -0.00034 -0.00249 0.00280
O4 0.00170 0.00259 -0.00244
K1 -0.00104 -0.00044 -0.00113
K2 0.00138 -0.00097 -0.00156
K3 -0.00059 0.00038 0.00132
K4 0.00003 0.00051 0.00171
K5 -0.00053 -0.00087 -0.00101
K6 0.01371 0.00220 -0.01055
K7 0.00067 0.00208 0.00040
K8 -0.00036 0.00091 -0.00016
K9 -0.00083 -0.00216 -0.00100
K10 0.00092 -0.00015 0.00092
K11 -0.00023 0.00001 0.00085
K12 0.00231 -0.00233 -0.00064
K13 -0.00119 0.00077 0.00113
K14 -0.00107 -0.00168 0.00010
K15 -0.00001 -0.00090 0.00069
K16 0.00170 0.00031 0.00104
Ca1 -0.00553 0.00016 0.00037
Br1 -0.00082 -0.00098 0.00001
Br2 -0.00086 0.00128 -0.00105
Br3 0.00001 0.00011 -0.00237
Br4 -0.00047 -0.00053 0.00066
Br5 -0.00285 0.00147 0.00082
Br6 -0.00001 0.00078 -0.00008
Br7 -0.00079 0.00072 0.00068
Br8 0.00000 0.00073 -0.00017
Br9 0.00189 0.00080 -0.00162
Br10 0.00038 -0.00008 -0.00137
Br11 -0.00087 0.00040 -0.00056
Br12 0.00109 -0.00168 0.00020
Br13 -0.00063 0.00022 0.00049
Br14 -0.00033 0.00078 0.00045
Br15 0.00089 -0.00047 -0.00065
Br16 -0.00084 -0.00099 -0.00108
Br17 0.00179 -0.00126 -0.00057
Br18 -0.00030 0.00193 0.00178
Br19 -0.00003 -0.00097 0.00094
Br20 0.00098 0.00014 0.00155
Br21 0.00015 0.00068 -0.00030
Br22 -0.00081 -0.00193 0.00063
Br23 0.00066 0.00158 -0.00132
Br24 -0.00580 0.00332 0.00759
Br25 0.00026 0.00008 0.00042
Br26 0.00090 -0.00151 -0.00030
Br27 -0.00097 -0.00027 0.00064
Br28 -0.00076 -0.00029 0.00075
Br29 0.00064 -0.00024 -0.00044
Br30 0.00057 0.00156 0.00132
Br31 0.00119 0.00116 -0.00145
Br32 -0.00203 -0.00319 -0.00049
Pb1 0.00024 -0.00027 -0.00255
Pb2 -0.00543 -0.00056 0.00168
Pb3 -0.00146 -0.00108 0.00049
Pb4 -0.00340 -0.00256 0.00211
Pb5 0.00372 -0.00289 -0.00222
Pb6 -0.00183 0.00241 0.00458
Pb7 0.00155 0.00335 -0.00082
Pb8 -0.00573 -0.00053 0.00275
Pb9 0.00253 -0.00544 -0.00153
Pb10 -0.00078 -0.00197 -0.00044
Pb11 0.00250 0.00096 0.00234

K6 moved by -0.00646 0.01354 0.00002
O1 0.00195 -0.00156 -0.00065
O2 0.00275 0.00873 -0.00397
O3 -0.00034 -0.00253 0.00285
O4 0.00161 0.00077 -0.00167
K1 -0.00098 -0.00039 -0.00112
K2 0.00128 -0.00124 -0.00126
K3 -0.00080 0.00019 0.00135
K4 0.00012 0.00060 0.00173
K5 -0.00046 -0.00093 -0.00102
K6 0.00344 -0.02381 -0.00865
K7 0.00001 0.00270 0.00022
K8 -0.00038 0.00085 -0.00012
K9 0.00105 -0.00130 -0.00016
K10 0.00083 -0.00017 0.00091
K11 0.00019 0.00006 0.00004
K12 0.00223 -0.00225 -0.00060
K13 -0.00110 0.00246 0.00287
K14 -0.00075 -0.00147 0.00006
K15 0.00000 -0.00089 0.00052
K16 0.00143 0.00295 -0.00058
Ca1 -0.00255 -0.00162 0.00128
Br1 -0.00081 -0.00099 -0.00005
Br2 -0.00077 0.00140 -0.00072
Br3 -0.00005 0.00012 -0.00238
Br4 0.00279 0.01104 0.00007
Br5 -0.00216 0.00241 0.00088
Br6 0.00094 0.00366 0.00020
Br7 -0.00081 0.00073 0.00063
Br8 0.00048 0.00064 0.00037
Br9 0.00015 0.00157 -0.00084
Br10 0.00041 -0.00073 -0.00151
Br11 -0.00156 -0.00044 -0.00050
Br12 0.00077 -0.00210 -0.00019
Br13 -0.00054 0.00043 -0.00005
Br14 -0.00070 0.00016 0.00050
Br15 0.00145 -0.00084 -0.00051
Br16 -0.00082 -0.00096 -0.00106
Br17 0.00128 -0.00075 -0.00040
Br18 0.00017 0.00290 0.00212
Br19 0.00003 -0.00120 0.00069
Br20 0.00139 0.00136 0.00140
Br21 0.00012 0.00070 -0.00023
Br22 -0.00082 -0.00192 0.00066
Br23 0.00044 0.00093 -0.00128
Br24 -0.00392 0.00299 0.00548
Br25 0.00038 0.00001 0.00048
Br26 0.00081 -0.00126 -0.00060
Br27 -0.00102 -0.00030 0.00046
Br28 -0.00066 -0.00016 0.00078
Br29 0.00022 0.00018 0.00028
Br30 0.00055 0.00155 0.00133
Br31 0.00121 0.00111 -0.00158
Br32 -0.00041 -0.00005 -0.00100
Pb1 -0.00038 0.00271 -0.00046
Pb2 -0.00307 0.00294 0.00168
Pb3 -0.00151 -0.00105 0.00057
Pb4 -0.00429 -0.00255 0.00122
Pb5 0.00295 -0.00329 -0.00243
Pb6 -0.00272 0.00113 0.00525
Pb7 0.00159 0.00351 -0.00072
Pb8 -0.00582 -0.00053 0.00287
Pb9 0.00265 -0.00558 -0.00151
Pb10 0.00005 -0.00152 -0.00436
Pb11 0.00248 0.00093 0.00238

K6 moved by 0.00646 -0.01354 -0.00002
O1 -0.00076 -0.00116 -0.00055
O2 0.00273 0.00853 -0.00371
O3 -0.00036 -0.00250 0.00281
O4 -0.00005 0.00530 -0.00200
K1 -0.00103 -0.00047 -0.00119
K2 0.00090 -0.00045 -0.00013
K3 0.00129 -0.00108 0.00000
K4 0.00004 0.00051 0.00161
K5 -0.00005 -0.00060 -0.00065
K6 -0.00449 0.02345 0.00607
K7 0.00109 -0.00077 0.00037
K8 -0.00032 0.00081 -0.00051
K9 -0.00043 -0.00060 -0.00060
K10 0.00095 -0.00054 0.00125
K11 0.00045 0.00059 0.00033
K12 0.00231 -0.00242 -0.00068
K13 -0.00272 0.00037 0.00072
K14 0.00015 -0.00189 0.00047
K15 -0.00004 -0.00087 0.00060
K16 -0.00023 -0.00140 0.00211
Ca1 -0.00007 0.00240 0.00059
Br1 -0.00086 -0.00092 -0.00028
Br2 -0.00032 0.00098 -0.00111
Br3 -0.00008 0.00012 -0.00213
Br4 -0.00107 -0.00665 0.00095
Br5 0.00075 -0.00097 0.00075
Br6 0.00103 -0.00680 -0.00139
Br7 -0.00088 0.00071 0.00078
Br8 0.00040 0.00059 0.00007
Br9 -0.00095 0.00019 -0.00039
Br10 -0.00005 0.00043 -0.00176
Br11 -0.00078 0.00031 -0.00032
Br12 0.00026 -0.00073 -0.00021
Br13 -0.00027 -0.00003 0.00028
Br14 -0.00055 0.00056 0.00044
Br15 0.00038 0.00083 -0.00094
Br16 -0.00074 -0.00101 -0.00102
Br17 0.00032 -0.00189 -0.00033
Br18 0.00100 0.00032 -0.00205
Br19 0.00000 -0.00027 0.00121
Br20 -0.00188 -0.00014 0.00030
Br21 0.00003 0.00072 -0.00008
Br22 -0.00083 -0.00188 0.00070
Br23 0.00038 0.00243 -0.00127
Br24 0.00476 -0.00050 -0.00289
Br25 0.00078 -0.00028 0.00032
Br26 -0.00066 -0.00227 -0.00048
Br27 -0.00083 -0.00027 0.00076
Br28 -0.00077 -0.00009 0.00117
Br29 0.00075 -0.00054 -0.00044
Br30 0.00057 0.00153 0.00124
Br31 0.00104 0.00137 -0.00095
Br32 0.00069 -0.00264 -0.00072
Pb1 0.00091 -0.00261 -0.00338
Pb2 -0.00298 -0.00156 0.00191
Pb3 -0.00154 -0.00093 0.00076
Pb4 0.00228 -0.00508 0.00358
Pb5 -0.00165 -0.00039 -0.00308
Pb6 0.00282 0.00155 0.00154
Pb7 0.00157 0.00347 -0.00086
Pb8 -0.00592 -0.00059 0.00247
Pb9 0.00269 -0.00538 -0.00161
Pb10 -0.00188 0.00025 -0.00031
Pb11 0.00273 0.00085 0.00186

K6 moved by -0.00284 -0.00414 0.01413
O1 0.00097 -0.00181 0.00097
O2 0.00303 0.00866 -0.00467
O3 -0.00009 -0.00235 0.00221
O4 0.00034 0.00355 -0.00121
K1 -0.00105 -0.00037 -0.00062
K2 0.00213 -0.00099 0.00041
K3 -0.00043 0.00021 -0.00004
K4 0.00007 0.00056 0.00193
K5 0.00028 -0.00061 -0.00044
K6 0.01163 0.00426 -0.03135
K7 0.00067 0.00064 -0.00003
K8 -0.00053 0.00121 0.00074
K9 0.00042 -0.00070 -0.00127
K10 0.00108 -0.00076 0.00142
K11 -0.00057 -0.00027 0.00044
K12 0.00237 -0.00247 -0.00026
K13 -0.00141 0.00232 0.00139
K14 -0.00039 -0.00188 0.00039
K15 -0.00014 -0.00098 0.00136
K16 0.00047 -0.00175 0.00066
Ca1 -0.00205 0.00184 -0.00033
Br1 -0.00091 -0.00094 -0.00081
Br2 -0.00026 0.00184 -0.00156
Br3 -0.00015 0.00009 -0.00251
Br4 -0.00040 -0.00160 0.00206
Br5 -0.00026 -0.00013 0.00203
Br6 0.00082 -0.00140 0.00067
Br7 -0.00076 0.00064 0.00028
Br8 0.00004 0.00113 -0.00075
Br9 0.00093 0.00051 -0.00043
Br10 0.00009 0.00022 -0.00167
Br11 -0.00090 0.00017 -0.00009
Br12 0.00096 -0.00145 0.00017
Br13 -0.00077 -0.00078 -0.00005
Br14 0.00007 0.00160 0.00019
Br15 0.00065 0.00009 -0.00033
Br16 -0.00106 -0.00089 -0.00156
Br17 0.00108 -0.00132 0.00030
Br18 -0.00029 0.00380 0.01062
Br19 0.00010 -0.00084 0.00085
Br20 -0.00124 0.00032 0.00199
Br21 0.00023 0.00063 -0.00059
Br22 -0.00090 -0.00196 0.00023
Br23 0.00036 0.00200 -0.00069
Br24 -0.00798 0.00396 0.01178
Br25 -0.00022 0.00040 -0.00059
Br26 0.00007 -0.00210 -0.00069
Br27 -0.00138 -0.00056 0.00004
Br28 -0.00074 -0.00054 0.00031
Br29 0.00126 -0.00026 -0.00107
Br30 0.00081 0.00116 0.00005
Br31 0.00123 0.00115 -0.00170
Br32 -0.00025 -0.00236 0.00063
Pb1 0.00055 -0.00014 -0.00354
Pb2 -0.00384 -0.00008 0.00095
Pb3 -0.00107 -0.00142 0.00147
Pb4 -0.00012 -0.00467 0.00044
Pb5 0.00158 -0.00146 0.00222
Pb6 -0.00129 0.00269 0.00287
Pb7 0.00179 0.00353 0.00021
Pb8 -0.00574 -0.00031 0.00371
Pb9 0.00235 -0.00529 -0.00060
Pb10 -0.00351 -0.00487 0.00045
Pb11 0.00230 0.00110 0.00300

K6 moved by 0.00284 0.00414 -0.01413
O1 0.00022 -0.00091 -0.00218
O2 0.00246 0.00860 -0.00301
O3 -0.00062 -0.00268 0.00345
O4 0.00122 0.00251 -0.00247
K1 -0.00097 -0.00049 -0.00168
K2 0.00005 -0.00069 -0.00180
K3 0.00092 -0.00110 0.00137
K4 0.00009 0.00055 0.00140
K5 -0.00079 -0.00092 -0.00122
K6 -0.01210 -0.00457 0.02885
K7 0.00043 0.00128 0.00062
K8 -0.00017 0.00044 -0.00138
K9 0.00019 -0.00119 0.00051
K10 0.00071 0.00005 0.00075
K11 0.00120 0.00091 -0.00007
K12 0.00217 -0.00220 -0.00102
K13 -0.00239 0.00051 0.00221
K14 -0.00020 -0.00148 0.00013
K15 0.00010 -0.00079 -0.00024
K16 0.00074 0.00329 0.00085
Ca1 -0.00056 -0.00105 0.00220
Br1 -0.00076 -0.00097 0.00047
Br2 -0.00083 0.00054 -0.00027
Br3 0.00002 0.00014 -0.00199
Br4 0.00195 0.00553 -0.00101
Br5 -0.00111 0.00155 -0.00031
Br6 0.00092 -0.00132 -0.00175
Br7 -0.00094 0.00081 0.00113
Br8 0.00085 0.00010 0.00120
Br9 -0.00175 0.00126 -0.00081
Br10 0.00027 -0.00051 -0.00158
Br11 -0.00144 -0.00030 -0.00072
Br12 0.00008 -0.00138 -0.00057
Br13 -0.00004 0.00118 0.00029
Br14 -0.00133 -0.00089 0.00075
Br15 0.00119 -0.00011 -0.00111
Br16 -0.00049 -0.00108 -0.00051
Br17 0.00052 -0.00132 -0.00103
Br18 0.00157 -0.00075 -0.01129
Br19 -0.00007 -0.00063 0.00105
Br20 0.00079 0.00086 -0.00029
Br21 -0.00008 0.00079 0.00029
Br22 -0.00076 -0.00183 0.00114
Br23 0.00045 0.00135 -0.00187
Br24 0.00844 -0.00128 -0.00872
Br25 0.00139 -0.00067 0.00139
Br26 0.00010 -0.00144 -0.00039
Br27 -0.00046 0.00000 0.00118
Br28 -0.00069 0.00029 0.00164
Br29 -0.00029 -0.00010 0.00092
Br30 0.00031 0.00191 0.00252
Br31 0.00102 0.00133 -0.00084
Br32 0.00052 -0.00034 -0.00234
Pb1 -0.00002 0.00023 -0.00031
Pb2 -0.00222 0.00146 0.00265
Pb3 -0.00198 -0.00056 -0.00014
Pb4 -0.00191 -0.00295 0.00434
Pb5 -0.00027 -0.00222 -0.00769
Pb6 0.00137 -0.00003 0.00394
Pb7 0.00136 0.00345 -0.00179
Pb8 -0.00599 -0.00081 0.00163
Pb9 0.00300 -0.00567 -0.00253
Pb10 0.00171 0.00365 -0.00515
Pb11 0.00291 0.00068 0.00123

K7 moved by 0.01500 -0.00001 0.00000
O1 0.00074 -0.00296 -0.00099
O2 0.00278 0.00841 -0.00364
O3 -0.00041 -0.00262 0.00283
O4 -0.00079 0.00072 -0.00483
K1 -0.00065 -0.00037 -0.00079
K2 0.00091 -0.00093 -0.00063
K3 -0.00074 0.00095 -0.00113
K4 0.00016 0.00052 0.00167
K5 -0.00020 -0.00070 -0.00082
K6 -0.00048 -0.00080 -0.00134
K7 -0.02525 -0.00515 0.01014
K8 -0.00043 0.00056 -0.00023
K9 0.00151 -0.00049 -0.00067
K10 0.00085 -0.00038 0.00104
K11 0.00037 0.00038 0.00020
K12 0.00165 -0.00222 -0.00065
K13 -0.00048 -0.00010 0.00248
K14 0.00154 0.00030 0.00220
K15 0.00002 -0.00090 0.00045
K16 0.00099 -0.00034 -0.00044
Ca1 -0.00070 0.00145 0.00103
Br1 -0.00071 -0.00127 -0.00062
Br2 -0.00056 0.00128 -0.00081
Br3 -0.00001 0.00006 -0.00187
Br4 -0.00074 0.00237 -0.00053
Br5 -0.00059 0.00077 0.00071
Br6 0.00347 -0.00417 -0.00109
Br7 -0.00076 0.00079 0.00056
Br8 0.00036 0.00084 0.00055
Br9 -0.00087 0.00014 -0.00093
Br10 0.00026 -0.00051 -0.00202
Br11 -0.00212 -0.00005 -0.00047
Br12 0.01100 0.00197 -0.00990
Br13 -0.00053 0.00035 -0.00004
Br14 -0.00159 0.00027 0.00036
Br15 0.00227 -0.00003 -0.00069
Br16 -0.00074 -0.00094 -0.00102
Br17 0.00066 -0.00173 -0.00036
Br18 0.00076 0.00193 0.00002
Br19 0.00259 -0.00133 0.00310
Br20 0.00071 0.00164 0.00090
Br21 0.00011 0.00067 -0.00016
Br22 -0.00082 -0.00188 0.00074
Br23 0.00772 0.00227 -0.00261
Br24 0.00064 0.00129 0.00120
Br25 0.00056 -0.00015 0.00034
Br26 -0.00004 -0.00202 -0.00048
Br27 -0.00132 -0.00026 0.00046
Br28 -0.00057 -0.00010 0.00092
Br29 0.00007 -0.00007 0.00026
Br30 0.00047 0.00160 0.00139
Br31 0.00131 0.00114 -0.00089
Br32 -0.00062 -0.00167 -0.00090
Pb1 0.00054 0.00020 0.00149
Pb2 0.00130 0.00295 0.00265
Pb3 -0.00162 -0.00088 0.00109
Pb4 -0.00286 -0.00106 0.00369
Pb5 0.00060 -0.00198 -0.00268
Pb6 -0.00169 0.00462 0.00364
Pb7 0.00222 0.00390 -0.00153
Pb8 -0.00582 -0.00055 0.00272
Pb9 0.00279 -0.00528 -0.00160
Pb10 0.00044 -0.00132 -0.00332
Pb11 0.00233 0.00084 0.00186

K7 moved by -0.01500 0.00001 0.00000
O1 0.00047 0.00022 -0.00021
O2 0.00270 0.00885 -0.00404
O3 -0.00030 -0.00240 0.00283
O4 0.00235 0.00531 0.00112
K1 -0.00136 -0.00049 -0.00151
K2 0.00127 -0.00076 -0.00076
K3 0.00126 -0.00184 0.00246
K4 0.00000 0.00059 0.00166
K5 -0.00031 -0.00083 -0.00085
K6 -0.00024 0.00052 -0.00116
K7 0.02649 0.00684 -0.00915
K8 -0.00027 0.00110 -0.00041
K9 -0.00089 -0.00140 -0.00009
K10 0.00093 -0.00033 0.00112
K11 0.00026 0.00027 0.00017
K12 0.00289 -0.00245 -0.00062
K13 -0.00334 0.00295 0.00110
K14 -0.00214 -0.00368 -0.00170
K15 -0.00006 -0.00086 0.00067
K16 0.00023 0.00191 0.00197
Ca1 -0.00191 -0.00065 0.00084
Br1 -0.00096 -0.00065 0.00028
Br2 -0.00053 0.00110 -0.00102
Br3 -0.00013 0.00017 -0.00264
Br4 0.00232 0.00152 0.00154
Br5 -0.00086 0.00069 0.00086
Br6 -0.00169 0.00142 0.00000
Br7 -0.00094 0.00065 0.00085
Br8 0.00052 0.00040 -0.00011
Br9 0.00006 0.00163 -0.00030
Br10 0.00011 0.00021 -0.00125
Br11 -0.00022 -0.00008 -0.00035
Br12 -0.00955 -0.00455 0.00907
Br13 -0.00028 0.00005 0.00027
Br14 0.00035 0.00044 0.00059
Br15 -0.00043 0.00001 -0.00078
Br16 -0.00082 -0.00103 -0.00106
Br17 0.00094 -0.00092 -0.00037
Br18 0.00042 0.00127 0.00002
Br19 -0.00259 -0.00011 -0.00129
Br20 -0.00114 -0.00043 0.00083
Br21 0.00005 0.00075 -0.00015
Br22 -0.00083 -0.00192 0.00063
Br23 -0.00752 0.00100 0.00024
Br24 0.00022 0.00123 0.00130
Br25 0.00061 -0.00013 0.00047
Br26 0.00020 -0.00152 -0.00061
Br27 -0.00052 -0.00031 0.00076
Br28 -0.00085 -0.00015 0.00103
Br29 0.00089 -0.00029 -0.00041
Br30 0.00065 0.00148 0.00119
Br31 0.00094 0.00134 -0.00164
Br32 0.00091 -0.00104 -0.00081
Pb1 -0.00003 -0.00011 -0.00530
Pb2 -0.00732 -0.00153 0.00094
Pb3 -0.00143 -0.00110 0.00025
Pb4 0.00079 -0.00655 0.00111
Pb5 0.00071 -0.00171 -0.00282
Pb6 0.00176 -0.00194 0.00316
Pb7 0.00093 0.00308 -0.00004
Pb8 -0.00592 -0.00058 0.00262
Pb9 0.00255 -0.00568 -0.00152
Pb10 -0.00227 0.00006 -0.00136
Pb11 0.00288 0.00094 0.00237

K7 moved by -0.00646 0.01354 0.00002
O1 -0.00117 -0.00186 -0.00050
O2 0.00274 0.00855 -0.00384
O3 -0.00032 -0.00250 0.00276
O4 -0.00029 0.00494 -0.00174
K1 -0.00125 -0.00053 -0.00141
K2 0.00092 -0.00020 0.00021
K3 0.00185 -0.00038 -0.00169
K4 0.00005 0.00056 0.00165
K5 -0.00022 -0.00074 -0.00085
K6 -0.00131 0.00139 -0.00135
K7 0.00648 -0.02839 -0.00090
K8 -0.00037 0.00106 -0.00043
K9 -0.00022 -0.00100 -0.00044
K10 0.00088 -0.00031 0.00125
K11 0.00038 0.00043 0.00014
K12 0.00262 -0.00264 -0.00070
K13 -0.00372 0.00231 0.00113
K14 0.00077 -0.00259 0.00068
K15 -0.00006 -0.00087 0.00067
K16 -0.00040 0.00116 0.00187
Ca1 0.00075 0.00288 0.00048
Br1 -0.00095 -0.00070 -0.00039
Br2 -0.00048 0.00108 -0.00099
Br3 -0.00011 0.00018 -0.00212
Br4 0.00253 0.00244 0.00157
Br5 -0.00053 0.00038 0.00036
Br6 -0.00435 0.01024 0.00085
Br7 -0.00090 0.00067 0.00086
Br8 0.00073 0.00069 -0.00011
Br9 -0.00066 0.00052 -0.00059
Br10 0.00001 0.00013 -0.00188
Br11 -0.00103 0.00005 -0.00037
Br12 -0.00018 -0.00129 0.00030
Br13 -0.00039 0.00017 0.00019
Br14 -0.00031 0.00072 0.00049
Br15 0.00000 0.00130 0.00061
Br16 -0.00080 -0.00104 -0.00110
Br17 0.00026 -0.00193 -0.00010
Br18 0.00097 0.00076 0.00011
Br19 -0.00178 0.00120 -0.00137
Br20 -0.00016 0.00971 0.00193
Br21 0.00005 0.00075 -0.00012
Br22 -0.00083 -0.00194 0.00066
Br23 -0.00254 0.00298 -0.00080
Br24 0.00074 0.00087 0.00189
Br25 0.00064 -0.00016 0.00041
Br26 -0.00084 -0.00248 -0.00077
Br27 -0.00077 -0.00042 0.00070
Br28 -0.00079 -0.00005 0.00095
Br29 0.00074 -0.00038 -0.00038
Br30 0.00062 0.00154 0.00124
Br31 0.00090 0.00130 -0.00106
Br32 0.00061 -0.00201 -0.00072
Pb1 0.00072 -0.00176 -0.00336
Pb2 -0.00279 -0.00067 0.00161
Pb3 -0.00153 -0.00096 0.00083
Pb4 0.00228 -0.00293 0.00443
Pb5 0.00017 -0.00157 -0.00293
Pb6 0.00368 0.00314 0.00110
Pb7 0.00151 0.00353 -0.00065
Pb8 -0.00587 -0.00054 0.00264
Pb9 0.00266 -0.00535 -0.00145
Pb10 -0.00203 -0.00031 -0.00144
Pb11 0.00268 0.00089 0.00196

K7 moved by 0.00646 -0.01354 -0.00002
O1 0.00237 -0.00086 -0.00070
O2 0.00275 0.00871 -0.00385
O3 -0.00038 -0.00252 0.00290
O4 0.00187 0.00114 -0.00193
K1 -0.00076 -0.00033 -0.00089
K2 0.00126 -0.00149 -0.00160
K3 -0.00136 -0.00049 0.00303
K4 0.00010 0.00055 0.00168
K5 -0.00029 -0.00079 -0.00082
K6 0.00059 -0.00168 -0.00115
K7 -0.00496 0.03011 0.00144
K8 -0.00033 0.00060 -0.00021
K9 0.00085 -0.00089 -0.00032
K10 0.00090 -0.00039 0.00091
K11 0.00025 0.00022 0.00023
K12 0.00193 -0.00202 -0.00057
K13 -0.00011 0.00053 0.00245
K14 -0.00136 -0.00076 -0.00015
K15 0.00002 -0.00089 0.00045
K16 0.00160 0.00040 -0.00034
Ca1 -0.00337 -0.00209 0.00138
Br1 -0.00072 -0.00121 0.00005
Br2 -0.00061 0.00131 -0.00083
Br3 -0.00002 0.00006 -0.00239
Br4 -0.00097 0.00143 -0.00056
Br5 -0.00092 0.00109 0.00121
Br6 0.00590 -0.01220 -0.00182
Br7 -0.00080 0.00077 0.00055
Br8 0.00015 0.00054 0.00056
Br9 -0.00016 0.00125 -0.00064
Br10 0.00035 -0.00042 -0.00138
Br11 -0.00132 -0.00018 -0.00045
Br12 0.00114 -0.00155 -0.00063
Br13 -0.00042 0.00023 0.00004
Br14 -0.00093 0.00000 0.00045
Br15 0.00185 -0.00132 -0.00206
Br16 -0.00076 -0.00093 -0.00098
Br17 0.00134 -0.00072 -0.00064
Br18 0.00020 0.00244 -0.00007
Br19 0.00178 -0.00266 0.00320
Br20 -0.00041 -0.00911 -0.00027
Br21 0.00011 0.00067 -0.00019
Br22 -0.00082 -0.00186 0.00070
Br23 0.00333 0.00035 -0.00176
Br24 0.00013 0.00166 0.00061
Br25 0.00053 -0.00011 0.00039
Br26 0.00100 -0.00106 -0.00031
Br27 -0.00107 -0.00014 0.00052
Br28 -0.00064 -0.00020 0.00099
Br29 0.00023 0.00001 0.00023
Br30 0.00051 0.00153 0.00133
Br31 0.00134 0.00118 -0.00147
Br32 -0.00031 -0.00068 -0.00099
Pb1 -0.00021 0.00187 -0.00048
Pb2 -0.00330 0.00205 0.00197
Pb3 -0.00152 -0.00102 0.00050
Pb4 -0.00429 -0.00470 0.00037
Pb5 0.00114 -0.00212 -0.00257
Pb6 -0.00356 -0.00047 0.00568
Pb7 0.00164 0.00345 -0.00092
Pb8 -0.00587 -0.00058 0.00270
Pb9 0.00268 -0.00561 -0.00167
Pb10 0.00021 -0.00094 -0.00323
Pb11 0.00253 0.00089 0.00228

K7 moved by -0.00284 -0.00414 0.01413
O1 0.00101 -0.00068 0.00155
O2 0.00299 0.00898 -0.00470
O3 -0.00025 -0.00250 0.00223
O4 -0.00154 0.00152 -0.00022
K1 -0.00052 -0.00028 -0.00038
K2 0.00119 -0.00057 -0.00088
K3 -0.00145 -0.00402 0.00429
K4 0.00005 0.00054 0.00204
K5 -0.00025 -0.00078 -0.00055
K6 -0.00013 -0.00053 -0.00157
K7 0.01607 0.01481 -0.02761
K8 -0.00034 0.00047 0.00006
K9 0.00003 -0.00129 -0.00024
K10 0.00088 -0.00015 0.00198
K11 0.00028 0.00035 0.00027
K12 0.00192 -0.00223 0.00079
K13 -0.00097 0.00107 0.00082
K14 0.00056 -0.00078 -0.00079
K15 -0.00009 -0.00084 0.00094
K16 -0.00023 0.00185 0.00102
Ca1 -0.00191 -0.00049 0.00039
Br1 -0.00082 -0.00149 -0.00093
Br2 -0.00047 0.00110 -0.00126
Br3 -0.00006 0.00032 -0.00324
Br4 -0.00004 0.00195 0.00160
Br5 -0.00071 0.00053 0.00072
Br6 0.00094 -0.00267 0.00038
Br7 -0.00061 0.00088 0.00008
Br8 0.00107 0.00022 0.00011
Br9 -0.00012 0.00153 0.00011
Br10 0.00001 -0.00058 -0.00228
Br11 -0.00151 -0.00038 -0.00034
Br12 -0.00991 -0.00483 0.01003
Br13 -0.00045 0.00032 -0.00017
Br14 -0.00067 0.00015 0.00079
Br15 -0.00084 0.00025 0.00520
Br16 -0.00089 -0.00100 -0.00133
Br17 0.00090 -0.00098 -0.00024
Br18 0.00046 0.00166 0.00034
Br19 0.00187 -0.00229 0.00651
Br20 -0.00058 -0.00155 0.00173
Br21 0.00012 0.00071 -0.00048
Br22 -0.00091 -0.00192 0.00028
Br23 -0.00266 0.00086 0.00113
Br24 0.00002 0.00172 0.00074
Br25 0.00038 -0.00011 -0.00001
Br26 0.00035 -0.00145 -0.00031
Br27 -0.00115 -0.00002 0.00035
Br28 -0.00079 0.00002 0.00016
Br29 0.00053 -0.00021 -0.00010
Br30 0.00060 0.00140 0.00068
Br31 0.00141 0.00153 -0.00185
Br32 0.00051 -0.00103 -0.00050
Pb1 0.00348 0.00023 -0.00102
Pb2 -0.00428 0.00033 -0.00213
Pb3 -0.00155 -0.00097 0.00183
Pb4 0.00000 -0.00193 0.00043
Pb5 0.00090 -0.00190 -0.00183
Pb6 -0.00054 -0.00289 0.00228
Pb7 0.00121 0.00306 0.00026
Pb8 -0.00577 -0.00044 0.00363
Pb9 0.00260 -0.00545 -0.00093
Pb10 -0.00164 0.00007 -0.00328
Pb11 0.00233 0.00078 0.00347

K7 moved by 0.00284 0.00414 -0.01413
O1 0.00019 -0.00205 -0.00275
O2 0.00250 0.00828 -0.00299
O3 -0.00046 -0.00253 0.00343
O4 0.00311 0.00455 -0.00345
K1 -0.00149 -0.00058 -0.00192
K2 0.00099 -0.00112 -0.00050
K3 0.00192 0.00307 -0.00290
K4 0.00011 0.00057 0.00129
K5 -0.00026 -0.00075 -0.00112
K6 -0.00059 0.00025 -0.00093
K7 -0.01522 -0.01325 0.02841
K8 -0.00036 0.00119 -0.00070
K9 0.00059 -0.00060 -0.00052
K10 0.00091 -0.00056 0.00019
K11 0.00035 0.00029 0.00010
K12 0.00262 -0.00244 -0.00208
K13 -0.00283 0.00175 0.00278
K14 -0.00115 -0.00258 0.00132
K15 0.00005 -0.00093 0.00018
K16 0.00143 -0.00029 0.00050
Ca1 -0.00070 0.00129 0.00147
Br1 -0.00085 -0.00042 0.00060
Br2 -0.00063 0.00128 -0.00057
Br3 -0.00007 -0.00008 -0.00127
Br4 0.00160 0.00194 -0.00058
Br5 -0.00075 0.00094 0.00085
Br6 0.00083 -0.00014 -0.00146
Br7 -0.00109 0.00056 0.00133
Br8 -0.00019 0.00102 0.00033
Br9 -0.00069 0.00024 -0.00134
Br10 0.00036 0.00028 -0.00098
Br11 -0.00084 0.00025 -0.00047
Br12 0.01151 0.00223 -0.01076
Br13 -0.00036 0.00008 0.00041
Br14 -0.00057 0.00057 0.00015
Br15 0.00265 -0.00015 -0.00624
Br16 -0.00067 -0.00097 -0.00075
Br17 0.00069 -0.00166 -0.00050
Br18 0.00072 0.00153 -0.00030
Br19 -0.00203 0.00092 -0.00495
Br20 0.00014 0.00274 -0.00002
Br21 0.00004 0.00071 0.00017
Br22 -0.00075 -0.00188 0.00109
Br23 0.00335 0.00248 -0.00367
Br24 0.00084 0.00080 0.00175
Br25 0.00078 -0.00016 0.00082
Br26 -0.00019 -0.00209 -0.00078
Br27 -0.00069 -0.00055 0.00087
Br28 -0.00064 -0.00027 0.00178
Br29 0.00044 -0.00015 -0.00006
Br30 0.00053 0.00167 0.00190
Br31 0.00083 0.00094 -0.00068
Br32 -0.00022 -0.00167 -0.00121
Pb1 -0.00292 -0.00014 -0.00282
Pb2 -0.00180 0.00105 0.00574
Pb3 -0.00149 -0.00101 -0.00050
Pb4 -0.00203 -0.00570 0.00435
Pb5 0.00042 -0.00179 -0.00366
Pb6 0.00064 0.00560 0.00454
Pb7 0.00194 0.00392 -0.00183
Pb8 -0.00597 -0.00068 0.00172
Pb9 0.00275 -0.00551 -0.00219
Pb10 -0.00020 -0.00133 -0.00137
Pb11 0.00288 0.00100 0.00077

K8 moved by 0.01500 -0.00001 0.00000
O1 -0.00021 -0.00123 -0.00151
O2 0.00020 0.00937 -0.00337
O3 -0.00208 -0.00242 0.00369
O4 0.00081 0.00312 -0.00201
K1 -0.00100 0.00083 -0.00096
K2 0.00316 -0.00270 -0.00216
K3 0.00032 -0.00047 0.00060
K4 -0.00077 0.00070 0.00232
K5 -0.00028 -0.00088 -0.00077
K6 -0.00035 -0.00017 -0.00145
K7 0.00047 0.00090 0.00027
K8 -0.03310 0.00853 0.00247
K9 0.00026 -0.00093 -0.00038
K10 0.00128 -0.00018 0.00085
K11 0.00028 0.00026 0.00023
K12 0.00213 -0.00335 -0.00072
K13 -0.00189 0.00193 0.00070
K14 -0.00004 -0.00151 0.00037
K15 -0.00090 -0.00046 0.00034
K16 0.00058 0.00080 0.00070
Ca1 -0.00100 0.00061 0.00090
Br1 -0.00137 -0.00111 -0.00012
Br2 -0.00039 0.00092 -0.00080
Br3 0.00024 0.00020 -0.00172
Br4 0.00083 0.00196 0.00031
Br5 -0.00069 0.00067 0.00073
Br6 0.00132 -0.00136 -0.00067
Br7 0.00047 0.00105 0.00081
Br8 0.00090 0.00113 0.00052
Br9 -0.00033 0.00066 -0.00079
Br10 0.00008 -0.00019 -0.00192
Br11 -0.00116 -0.00009 -0.00048
Br12 0.00020 -0.00103 -0.00049
Br13 -0.00039 0.00012 0.00003
Br14 -0.00077 -0.00013 0.00044
Br15 0.00088 0.00002 -0.00069
Br16 0.00062 -0.00247 0.00021
Br17 0.00077 -0.00129 -0.00038
Br18 0.00187 0.00160 -0.00146
Br19 0.00079 -0.00094 0.00105
Br20 -0.00036 0.00060 0.00102
Br21 0.00016 0.00161 -0.00010
Br22 0.00031 -0.00053 -0.00145
Br23 0.00040 0.00162 -0.00122
Br24 0.00039 0.00125 0.00123
Br25 -0.00002 -0.00006 0.00029
Br26 -0.00084 -0.00182 -0.00053
Br27 0.00422 0.00134 -0.00107
Br28 -0.00164 -0.00036 0.00065
Br29 0.00125 -0.00121 -0.00115
Br30 0.00028 0.00132 0.00116
Br31 0.01309 -0.00570 0.00032
Br32 -0.00004 -0.00139 -0.00077
Pb1 0.00031 0.00010 -0.00171
Pb2 -0.00269 0.00057 0.00196
Pb3 0.00062 -0.00168 0.00113
Pb4 -0.00123 -0.00386 0.00275
Pb5 0.00077 -0.00168 -0.00253
Pb6 0.00109 0.00134 0.00630
Pb7 0.00783 0.00356 -0.00051
Pb8 -0.00310 -0.00048 0.00382
Pb9 0.00681 -0.00505 -0.00267
Pb10 -0.00264 -0.00054 -0.00129
Pb11 0.00333 -0.00142 -0.00029

K8 moved by -0.01500 0.00001 0.00000
O1 0.00140 -0.00149 0.00030
O2 0.00529 0.00789 -0.00431
O3 0.00137 -0.00262 0.00198
O4 0.00076 0.00294 -0.00168
K1 -0.00101 -0.00170 -0.00135
K2 -0.00099 0.00104 0.00079
K3 0.00017 -0.00042 0.00074
K4 0.00093 0.00041 0.00102
K5 -0.00023 -0.00065 -0.00090
K6 -0.00036 -0.00011 -0.00105
K7 0.00063 0.00102 0.00032
K8 0.03217 -0.00640 -0.00311
K9 0.00036 -0.00096 -0.00038
K10 0.00051 -0.00053 0.00131
K11 0.00035 0.00038 0.00014
K12 0.00241 -0.00132 -0.00056
K13 -0.00192 0.00090 0.00290
K14 -0.00055 -0.00185 0.00015
K15 0.00085 -0.00131 0.00079
K16 0.00063 0.00076 0.00082
Ca1 -0.00162 0.00018 0.00098
Br1 -0.00030 -0.00081 -0.00021
Br2 -0.00071 0.00146 -0.00102
Br3 -0.00037 0.00003 -0.00279
Br4 0.00073 0.00193 0.00071
Br5 -0.00077 0.00079 0.00084
Br6 0.00044 -0.00139 -0.00041
Br7 -0.00216 0.00043 0.00063
Br8 -0.00002 0.00011 -0.00008
Br9 -0.00048 0.00110 -0.00044
Br10 0.00029 -0.00010 -0.00134
Br11 -0.00118 -0.00004 -0.00034
Br12 0.00083 -0.00179 0.00010
Br13 -0.00042 0.00029 0.00021
Br14 -0.00047 0.00085 0.00050
Br15 0.00096 -0.00004 -0.00075
Br16 -0.00229 0.00061 -0.00239
Br17 0.00083 -0.00136 -0.00036
Br18 -0.00068 0.00159 0.00148
Br19 -0.00076 -0.00053 0.00086
Br20 -0.00008 0.00058 0.00070
Br21 -0.00001 -0.00019 -0.00021
Br22 -0.00188 -0.00324 0.00270
Br23 0.00041 0.00173 -0.00134
Br24 0.00048 0.00127 0.00127
Br25 0.00119 -0.00021 0.00051
Br26 0.00101 -0.00171 -0.00056
Br27 -0.00659 -0.00213 0.00239
Br28 0.00022 0.00011 0.00130
Br29 -0.00024 0.00088 0.00100
Br30 0.00084 0.00176 0.00141
Br31 -0.01011 0.00773 -0.00277
Br32 0.00033 -0.00131 -0.00094
Pb1 0.00022 0.00000 -0.00212
Pb2 -0.00338 0.00081 0.00164
Pb3 -0.00365 -0.00030 0.00021
Pb4 -0.00081 -0.00376 0.00205
Pb5 0.00054 -0.00200 -0.00297
Pb6 -0.00101 0.00133 0.00053
Pb7 -0.00470 0.00341 -0.00106
Pb8 -0.00865 -0.00064 0.00150
Pb9 -0.00144 -0.00590 -0.00047
Pb10 0.00080 -0.00074 -0.00337
Pb11 0.00187 0.00319 0.00451

K8 moved by -0.00646 0.01354 0.00002
O1 0.00111 -0.00141 -0.00005
O2 0.00403 0.00921 -0.00475
O3 0.00058 -0.00221 0.00256
O4 0.00078 0.00298 -0.00178
K1 0.00013 0.00055 -0.00120
K2 -0.00163 0.00003 0.00069
K3 0.00015 -0.00038 0.00078
K4 0.00056 -0.00041 0.00119
K5 -0.00022 -0.00027 -0.00040
K6 -0.00043 -0.00015 -0.00082
K7 0.00034 0.00110 -0.00005
K8 0.02021 -0.01699 -0.00441
K9 0.00041 -0.00090 -0.00023
K10 0.00079 -0.00043 0.00106
K11 0.00031 0.00043 0.00013
K12 0.00117 -0.00007 -0.00059
K13 -0.00142 0.00091 0.00149
K14 0.00014 -0.00119 0.00037
K15 0.00081 0.00098 -0.00079
K16 0.00063 0.00070 0.00074
Ca1 -0.00134 0.00015 0.00096
Br1 -0.00050 -0.00135 -0.00029
Br2 -0.00072 0.00115 -0.00076
Br3 -0.00013 0.00035 -0.00298
Br4 0.00085 0.00171 0.00018
Br5 -0.00077 0.00070 0.00075
Br6 0.00058 -0.00113 -0.00042
Br7 -0.00010 0.00475 0.00322
Br8 0.00063 -0.00085 -0.00026
Br9 -0.00078 0.00132 -0.00077
Br10 0.00028 -0.00017 -0.00132
Br11 -0.00120 -0.00001 -0.00035
Br12 0.00082 -0.00166 0.00012
Br13 -0.00065 0.00021 -0.00005
Br14 -0.00105 -0.00046 0.00059
Br15 0.00097 0.00004 -0.00071
Br16 -0.00215 0.00179 -0.00300
Br17 0.00080 -0.00136 -0.00048
Br18 -0.00057 0.00292 0.00348
Br19 -0.00044 -0.00248 0.00241
Br20 -0.00002 0.00046 0.00072
Br21 0.00033 -0.00009 -0.00022
Br22 -0.00111 -0.00077 0.00065
Br23 0.00030 0.00160 -0.00117
Br24 0.00048 0.00123 0.00120
Br25 0.00108 -0.00066 0.00050
Br26 0.00045 -0.00141 -0.00039
Br27 -0.00083 0.00049 0.00091
Br28 0.00035 0.00026 0.00084
Br29 -0.00028 -0.00027 -0.00064
Br30 0.00059 0.00126 0.00110
Br31 -0.00944 0.00729 -0.00232
Br32 0.00027 -0.00125 -0.00089
Pb1 0.00018 0.00000 -0.00182
Pb2 -0.00327 0.00083 0.00163
Pb3 -0.00405 0.00033 0.00013
Pb4 -0.00093 -0.00381 0.00217
Pb5 0.00076 -0.00151 -0.00280
Pb6 -0.00052 0.00038 0.00118
Pb7 -0.00145 0.00417 -0.00077
Pb8 -0.00752 -0.00161 0.00247
Pb9 0.00180 -0.00705 -0.00102
Pb10 -0.00005 0.00129 -0.00060
Pb11 -0.00009 0.00074 0.00487

K8 moved by 0.00646 -0.01354 -0.00002
O1 0.00009 -0.00131 -0.00116
O2 0.00145 0.00805 -0.00294
O3 -0.00129 -0.00281 0.00311
O4 0.00078 0.00308 -0.00191
K1 -0.00216 -0.00141 -0.00111
K2 0.00379 -0.00172 -0.00206
K3 0.00034 -0.00051 0.00056
K4 -0.00040 0.00152 0.00214
K5 -0.00029 -0.00127 -0.00127
K6 -0.00028 -0.00013 -0.00169
K7 0.00075 0.00082 0.00065
K8 -0.02136 0.01891 0.00401
K9 0.00021 -0.00099 -0.00053
K10 0.00099 -0.00027 0.00111
K11 0.00032 0.00021 0.00024
K12 0.00339 -0.00463 -0.00069
K13 -0.00238 0.00192 0.00209
K14 -0.00074 -0.00217 0.00015
K15 -0.00083 -0.00273 0.00190
K16 0.00058 0.00086 0.00078
Ca1 -0.00128 0.00064 0.00091
Br1 -0.00116 -0.00056 -0.00005
Br2 -0.00037 0.00123 -0.00106
Br3 -0.00001 -0.00012 -0.00153
Br4 0.00071 0.00218 0.00084
Br5 -0.00068 0.00076 0.00082
Br6 0.00117 -0.00162 -0.00066
Br7 -0.00160 -0.00349 -0.00199
Br8 0.00025 0.00207 0.00069
Br9 -0.00003 0.00045 -0.00046
Br10 0.00008 -0.00012 -0.00194
Br11 -0.00114 -0.00012 -0.00047
Br12 0.00021 -0.00117 -0.00052
Br13 -0.00016 0.00019 0.00028
Br14 -0.00019 0.00118 0.00035
Br15 0.00086 -0.00006 -0.00073
Br16 0.00039 -0.00360 0.00074
Br17 0.00079 -0.00128 -0.00026
Br18 0.00175 0.00029 -0.00335
Br19 0.00049 0.00102 -0.00052
Br20 -0.00043 0.00071 0.00100
Br21 -0.00017 0.00150 -0.00009
Br22 -0.00055 -0.00304 0.00074
Br23 0.00051 0.00175 -0.00139
Br24 0.00039 0.00129 0.00130
Br25 0.00009 0.00039 0.00030
Br26 -0.00029 -0.00213 -0.00069
Br27 -0.00097 -0.00105 0.00029
Br28 -0.00178 -0.00051 0.00111
Br29 0.00126 -0.00007 0.00049
Br30 0.00053 0.00181 0.00147
Br31 0.01229 -0.00504 -0.00016
Br32 0.00002 -0.00144 -0.00082
Pb1 0.00034 0.00010 -0.00202
Pb2 -0.00280 0.00056 0.00196
Pb3 0.00101 -0.00231 0.00120
Pb4 -0.00110 -0.00381 0.00262
Pb5 0.00056 -0.00218 -0.00269
Pb6 0.00060 0.00230 0.00562
Pb7 0.00462 0.00281 -0.00080
Pb8 -0.00422 0.00049 0.00288
Pb9 0.00353 -0.00391 -0.00211
Pb10 -0.00177 -0.00256 -0.00404
Pb11 0.00531 0.00105 -0.00066

K8 moved by -0.00284 -0.00414 0.01413
O1 0.00001 -0.00116 -0.00191
O2 0.00307 0.00734 -0.00221
O3 -0.00056 -0.00298 0.00305
O4 0.00097 0.00346 -0.00273
K1 -0.00097 -0.00098 -0.00231
K2 -0.00038 0.00031 -0.00142
K3 0.00023 -0.00044 0.00116
K4 0.00072 0.00053 0.00427
K5 -0.00019 -0.00057 -0.00028
K6 -0.00048 0.00001 -0.00025
K7 0.00072 0.00086 0.00079
K8 0.00646 0.00063 -0.02349
K9 0.00031 -0.00090 0.00011
K10 0.00046 -0.00055 0.00172
K11 0.00039 0.00029 0.00066
K12 0.00241 -0.00253 -0.00177
K13 -0.00297 0.00064 0.00314
K14 -0.00046 -0.00203 0.00014
K15 -0.00024 -0.00294 0.00049
K16 0.00054 0.00076 0.00133
Ca1 -0.00129 0.00038 0.00125
Br1 -0.00077 -0.00047 0.00074
Br2 -0.00049 0.00165 -0.00144
Br3 0.00003 -0.00013 -0.00283
Br4 0.00080 0.00173 -0.00001
Br5 -0.00059 0.00064 0.00027
Br6 0.00035 -0.00128 -0.00120
Br7 -0.00049 0.00220 0.00355
Br8 0.00063 0.00041 0.00128
Br9 -0.00068 0.00072 -0.00080
Br10 0.00014 -0.00029 -0.00228
Br11 -0.00131 -0.00004 -0.00092
Br12 0.00023 -0.00119 -0.00020
Br13 -0.00058 0.00018 -0.00024
Br14 -0.00084 -0.00010 0.00076
Br15 0.00094 0.00009 -0.00118
Br16 -0.00033 -0.00263 0.00150
Br17 0.00079 -0.00149 -0.00085
Br18 -0.00192 0.00299 0.00872
Br19 -0.00011 0.00143 0.00058
Br20 0.00000 0.00059 0.00058
Br21 0.00020 0.00007 -0.00036
Br22 -0.00109 -0.00406 0.00480
Br23 0.00049 0.00177 -0.00176
Br24 0.00034 0.00131 0.00071
Br25 0.00007 0.00013 0.00031
Br26 0.00005 -0.00189 -0.00001
Br27 -0.00353 -0.00131 0.00237
Br28 -0.00020 -0.00007 0.00056
Br29 -0.00009 -0.00014 0.00153
Br30 0.00059 0.00183 0.00200
Br31 0.00238 0.00087 -0.00078
Br32 0.00031 -0.00132 -0.00125
Pb1 0.00036 -0.00007 -0.00080
Pb2 -0.00306 0.00047 0.00248
Pb3 0.00012 -0.00155 0.00081
Pb4 -0.00088 -0.00389 0.00363
Pb5 0.00067 -0.00207 -0.00220
Pb6 0.00255 0.00091 0.00480
Pb7 -0.00015 0.00363 -0.00215
Pb8 -0.00530 0.00042 0.00162
Pb9 0.00061 -0.00517 -0.00357
Pb10 0.00059 0.00184 -0.00342
Pb11 0.00040 0.00314 0.00295

K8 moved by 0.00284 0.00414 -0.01413
O1 0.00118 -0.00157 0.00070
O2 0.00243 0.00992 -0.00547
O3 -0.00014 -0.00205 0.00261
O4 0.00059 0.00260 -0.00096
K1 -0.00104 0.00012 0.00000
K2 0.00256 -0.00200 0.00002
K3 0.00027 -0.00045 0.00018
K4 -0.00057 0.00058 -0.00098
K5 -0.00032 -0.00096 -0.00139
K6 -0.00024 -0.00029 -0.00225
K7 0.00037 0.00106 -0.00019
K8 -0.00702 0.00066 0.02282
K9 0.00031 -0.00099 -0.00087
K10 0.00132 -0.00015 0.00045
K11 0.00025 0.00036 -0.00029
K12 0.00213 -0.00214 0.00048
K13 -0.00085 0.00217 0.00047
K14 -0.00014 -0.00133 0.00038
K15 0.00020 0.00120 0.00063
K16 0.00067 0.00080 0.00019
Ca1 -0.00133 0.00041 0.00062
Br1 -0.00090 -0.00144 -0.00108
Br2 -0.00061 0.00073 -0.00038
Br3 -0.00016 0.00036 -0.00169
Br4 0.00075 0.00216 0.00103
Br5 -0.00086 0.00082 0.00130
Br6 0.00140 -0.00147 0.00012
Br7 -0.00120 -0.00083 -0.00219
Br8 0.00025 0.00083 -0.00083
Br9 -0.00014 0.00105 -0.00043
Br10 0.00022 0.00000 -0.00098
Br11 -0.00103 -0.00009 0.00010
Br12 0.00080 -0.00163 -0.00019
Br13 -0.00023 0.00023 0.00047
Br14 -0.00040 0.00082 0.00019
Br15 0.00089 -0.00011 -0.00027
Br16 -0.00134 0.00075 -0.00364
Br17 0.00080 -0.00116 0.00011
Br18 0.00299 0.00042 -0.00823
Br19 0.00013 -0.00289 0.00133
Br20 -0.00044 0.00058 0.00115
Br21 -0.00004 0.00136 0.00005
Br22 -0.00035 0.00036 -0.00370
Br23 0.00032 0.00158 -0.00080
Br24 0.00053 0.00121 0.00179
Br25 0.00109 -0.00041 0.00049
Br26 0.00011 -0.00165 -0.00107
Br27 0.00160 0.00072 -0.00116
Br28 -0.00123 -0.00018 0.00139
Br29 0.00106 -0.00022 -0.00168
Br30 0.00053 0.00125 0.00058
Br31 -0.00021 0.00165 -0.00177
Br32 -0.00001 -0.00137 -0.00046
Pb1 0.00017 0.00016 -0.00304
Pb2 -0.00301 0.00091 0.00111
Pb3 -0.00316 -0.00042 0.00052
Pb4 -0.00115 -0.00372 0.00117
Pb5 0.00064 -0.00162 -0.00330
Pb6 -0.00244 0.00177 0.00200
Pb7 0.00330 0.00336 0.00058
Pb8 -0.00644 -0.00154 0.00373
Pb9 0.00473 -0.00580 0.00046
Pb10 -0.00242 -0.00309 -0.00126
Pb11 0.00482 -0.00139 0.00129

K9 moved by 0.01500 -0.00001 0.00000
O1 0.00033 -0.00016 -0.00050
O2 0.00240 0.00851 -0.00363
O3 -0.00046 -0.00235 0.00289
O4 0.00022 0.00506 -0.00236
K1 -0.00110 -0.00047 -0.00128
K2 0.00118 -0.00085 -0.00077
K3 0.00451 -0.00052 0.00113
K4 -0.00064 0.00064 0.00155
K5 -0.00141 -0.00114 -0.00023
K6 0.00078 0.00122 -0.00050
K7 0.00175 0.00095 0.00024
K8 -0.00040 0.00092 -0.00030
K9 -0.02416 0.00334 0.00179
K10 0.00099 -0.00005 0.00104
K11 0.00081 -0.00020 0.00041
K12 0.00232 -0.00243 -0.00060
K13 -0.00204 0.00191 0.00141
K14 -0.00030 -0.00198 -0.00063
K15 0.00002 -0.00085 0.00053
K16 0.00065 0.00190 0.00135
Ca1 -0.00092 -0.00088 -0.00077
Br1 -0.00088 -0.00093 0.00002
Br2 -0.00076 0.00069 -0.00088
Br3 -0.00033 0.00035 -0.00427
Br4 0.00763 0.00172 0.00380
Br5 -0.00090 -0.00023 0.00135
Br6 0.00086 -0.00166 -0.00051
Br7 -0.00051 0.00077 0.00056
Br8 0.00028 0.00068 0.00008
Br9 0.00080 0.00088 -0.00067
Br10 0.00019 0.00069 -0.00137
Br11 0.00002 -0.00124 -0.00089
Br12 0.00024 -0.00092 -0.00044
Br13 0.00082 -0.00024 -0.00139
Br14 -0.00021 0.00051 0.00056
Br15 -0.00026 -0.00007 -0.00097
Br16 -0.00073 -0.00100 -0.00099
Br17 0.00385 -0.00270 0.00041
Br18 0.00059 0.00140 -0.00011
Br19 -0.00014 -0.00083 0.00127
Br20 -0.00104 0.00071 0.00121
Br21 0.00001 0.00105 -0.00026
Br22 -0.00085 -0.00219 0.00046
Br23 0.00500 0.00450 -0.00410
Br24 -0.00048 0.00128 0.00112
Br25 0.00077 -0.00026 0.00061
Br26 0.00010 -0.00168 -0.00039
Br27 -0.00088 -0.00030 0.00068
Br28 -0.00139 -0.00021 0.00111
Br29 0.00088 -0.00042 -0.00043
Br30 0.00042 0.00163 0.00156
Br31 0.00106 0.00115 -0.00160
Br32 0.00012 -0.00109 -0.00082
Pb1 0.00384 -0.00446 -0.00361
Pb2 -0.00313 -0.00154 0.00255
Pb3 -0.00169 -0.00106 0.00045
Pb4 -0.00141 -0.00543 0.00219
Pb5 0.00218 -0.00065 -0.00341
Pb6 0.00033 0.00078 0.00332
Pb7 0.00168 0.00337 -0.00088
Pb8 -0.00535 -0.00072 0.00232
Pb9 0.00282 -0.00536 -0.00161
Pb10 -0.00174 -0.00020 -0.00069
Pb11 0.00368 0.00069 0.00391

K9 moved by -0.01500 0.00001 0.00000
O1 0.00088 -0.00257 -0.00070
O2 0.00309 0.00875 -0.00405
O3 -0.00025 -0.00267 0.00277
O4 0.00134 0.00099 -0.00131
K1 -0.00091 -0.00039 -0.00102
K2 0.00100 -0.00084 -0.00061
K3 -0.00395 -0.00036 0.00021
K4 0.00079 0.00048 0.00177
K5 0.00090 -0.00039 -0.00145
K6 -0.00151 -0.00151 -0.00201
K7 -0.00066 0.00098 0.00036
K8 -0.00030 0.00074 -0.00034
K9 0.02495 -0.00538 -0.00228
K10 0.00079 -0.00066 0.00113
K11 -0.00017 0.00084 -0.00004
K12 0.00223 -0.00224 -0.00068
K13 -0.00177 0.00092 0.00218
K14 -0.00030 -0.00138 0.00115
K15 -0.00006 -0.00091 0.00059
K16 0.00055 -0.00033 0.00017
Ca1 -0.00170 0.00166 0.00264
Br1 -0.00079 -0.00098 -0.00036
Br2 -0.00033 0.00169 -0.00095
Br3 0.00024 -0.00011 -0.00021
Br4 -0.00654 0.00227 -0.00304
Br5 -0.00056 0.00169 0.00022
Br6 0.00089 -0.00108 -0.00057
Br7 -0.00119 0.00067 0.00085
Br8 0.00061 0.00056 0.00037
Br9 -0.00162 0.00090 -0.00054
Br10 0.00018 -0.00099 -0.00190
Br11 -0.00236 0.00109 0.00006
Br12 0.00080 -0.00190 0.00004
Br13 -0.00168 0.00063 0.00173
Br14 -0.00103 0.00021 0.00038
Br15 0.00209 0.00005 -0.00048
Br16 -0.00083 -0.00097 -0.00109
Br17 -0.00214 -0.00010 -0.00113
Br18 0.00058 0.00180 0.00015
Br19 0.00017 -0.00063 0.00063
Br20 0.00060 0.00047 0.00052
Br21 0.00014 0.00037 -0.00005
Br22 -0.00080 -0.00161 0.00091
Br23 -0.00402 -0.00096 0.00137
Br24 0.00135 0.00125 0.00138
Br25 0.00040 -0.00002 0.00019
Br26 0.00006 -0.00186 -0.00069
Br27 -0.00096 -0.00027 0.00054
Br28 -0.00004 -0.00004 0.00084
Br29 0.00008 0.00006 0.00028
Br30 0.00070 0.00144 0.00102
Br31 0.00118 0.00132 -0.00093
Br32 0.00018 -0.00160 -0.00089
Pb1 -0.00334 0.00460 -0.00021
Pb2 -0.00293 0.00293 0.00105
Pb3 -0.00136 -0.00092 0.00088
Pb4 -0.00062 -0.00218 0.00260
Pb5 -0.00086 -0.00304 -0.00208
Pb6 -0.00025 0.00191 0.00348
Pb7 0.00147 0.00362 -0.00069
Pb8 -0.00639 -0.00040 0.00302
Pb9 0.00252 -0.00560 -0.00151
Pb10 -0.00009 -0.00106 -0.00398
Pb11 0.00153 0.00109 0.00033

K9 moved by -0.00646 0.01354 0.00002
O1 0.00137 -0.00346 -0.00095
O2 0.00286 0.00862 -0.00394
O3 -0.00029 -0.00258 0.00277
O4 0.00252 0.00055 -0.00113
K1 -0.00099 -0.00045 -0.00120
K2 0.00106 -0.00086 -0.00064
K3 -0.00155 -0.00171 0.00067
K4 0.00045 0.00044 0.00287
K5 -0.00008 -0.00014 -0.00306
K6 0.00025 -0.00055 -0.00107
K7 0.00044 0.00111 0.00011
K8 -0.00031 0.00084 -0.00027
K9 0.01479 -0.02343 -0.00314
K10 0.00085 -0.00026 0.00113
K11 -0.00029 0.00167 -0.00004
K12 0.00229 -0.00234 -0.00070
K13 -0.00178 0.00163 0.00166
K14 -0.00048 -0.00222 0.00034
K15 -0.00002 -0.00085 0.00064
K16 0.00161 0.00172 0.00069
Ca1 -0.00297 0.00198 0.00306
Br1 -0.00080 -0.00095 -0.00026
Br2 -0.00089 0.00082 -0.00106
Br3 -0.00008 0.00087 -0.00174
Br4 -0.00350 0.00328 -0.00123
Br5 -0.00189 0.00009 0.00168
Br6 0.00045 -0.00166 -0.00069
Br7 -0.00092 0.00081 0.00078
Br8 0.00035 0.00065 0.00007
Br9 -0.00113 0.00256 0.00123
Br10 0.00057 -0.00125 -0.00192
Br11 -0.00173 0.00901 0.00228
Br12 0.00107 -0.00200 0.00025
Br13 -0.00086 0.00155 0.00066
Br14 -0.00058 0.00047 0.00073
Br15 0.00164 -0.00060 -0.00065
Br16 -0.00072 -0.00104 -0.00115
Br17 -0.00252 0.00127 -0.00169
Br18 0.00045 0.00170 -0.00005
Br19 0.00001 -0.00078 0.00107
Br20 0.00034 0.00098 0.00066
Br21 0.00016 0.00065 0.00000
Br22 -0.00090 -0.00181 0.00072
Br23 0.00120 0.00405 -0.00222
Br24 0.00079 0.00135 0.00138
Br25 0.00055 -0.00022 0.00053
Br26 0.00024 -0.00199 -0.00092
Br27 -0.00090 -0.00032 0.00059
Br28 -0.00044 0.00001 0.00079
Br29 0.00017 0.00007 -0.00008
Br30 0.00059 0.00157 0.00134
Br31 0.00116 0.00117 -0.00132
Br32 0.00051 -0.00215 -0.00075
Pb1 -0.00547 0.00241 -0.00098
Pb2 -0.00474 0.00319 0.00028
Pb3 -0.00162 -0.00084 0.00085
Pb4 -0.00129 0.00024 0.00313
Pb5 0.00083 -0.00274 -0.00368
Pb6 -0.00019 0.00312 0.00393
Pb7 0.00150 0.00367 -0.00080
Pb8 -0.00605 -0.00055 0.00286
Pb9 0.00260 -0.00547 -0.00140
Pb10 0.00003 -0.00182 -0.00278
Pb11 0.00226 0.00092 0.00179

K9 moved by 0.00646 -0.01354 -0.00002
O1 -0.00016 0.00073 -0.00024
O2 0.00262 0.00864 -0.00374
O3 -0.00042 -0.00244 0.00289
O4 -0.00095 0.00552 -0.00255
K1 -0.00102 -0.00041 -0.00110
K2 0.00113 -0.00083 -0.00074
K3 0.00204 0.00084 0.00067
K4 -0.00029 0.00067 0.00047
K5 -0.00043 -0.00139 0.00141
K6 -0.00096 0.00028 -0.00143
K7 0.00065 0.00081 0.00048
K8 -0.00039 0.00082 -0.00037
K9 -0.01421 0.02133 0.00228
K10 0.00093 -0.00045 0.00104
K11 0.00093 -0.00103 0.00041
K12 0.00225 -0.00233 -0.00057
K13 -0.00203 0.00119 0.00193
K14 -0.00012 -0.00114 0.00019
K15 -0.00003 -0.00091 0.00048
K16 -0.00039 -0.00016 0.00083
Ca1 0.00036 -0.00119 -0.00121
Br1 -0.00087 -0.00097 -0.00008
Br2 -0.00020 0.00156 -0.00077
Br3 -0.00005 -0.00064 -0.00276
Br4 0.00490 0.00063 0.00217
Br5 0.00044 0.00137 -0.00012
Br6 0.00131 -0.00109 -0.00039
Br7 -0.00077 0.00063 0.00064
Br8 0.00053 0.00059 0.00038
Br9 0.00033 -0.00086 -0.00257
Br10 -0.00020 0.00096 -0.00135
Br11 -0.00071 -0.00854 -0.00288
Br12 -0.00003 -0.00083 -0.00064
Br13 0.00005 -0.00116 -0.00042
Br14 -0.00067 0.00025 0.00021
Br15 0.00021 0.00058 -0.00079
Br16 -0.00084 -0.00093 -0.00092
Br17 0.00441 -0.00423 0.00100
Br18 0.00073 0.00149 0.00009
Br19 0.00003 -0.00069 0.00084
Br20 -0.00079 0.00019 0.00106
Br21 -0.00001 0.00077 -0.00031
Br22 -0.00076 -0.00199 0.00065
Br23 -0.00038 -0.00071 -0.00034
Br24 0.00007 0.00117 0.00112
Br25 0.00062 -0.00006 0.00028
Br26 -0.00008 -0.00154 -0.00017
Br27 -0.00094 -0.00024 0.00063
Br28 -0.00099 -0.00026 0.00115
Br29 0.00080 -0.00044 -0.00007
Br30 0.00054 0.00151 0.00123
Br31 0.00108 0.00131 -0.00121
Br32 -0.00022 -0.00055 -0.00096
Pb1 0.00593 -0.00231 -0.00285
Pb2 -0.00135 -0.00180 0.00330
Pb3 -0.00143 -0.00114 0.00049
Pb4 -0.00074 -0.00788 0.00165
Pb5 0.00049 -0.00093 -0.00181
Pb6 0.00027 -0.00043 0.00287
Pb7 0.00165 0.00331 -0.00077
Pb8 -0.00569 -0.00058 0.00248
Pb9 0.00274 -0.00550 -0.00172
Pb10 -0.00187 0.00057 -0.00188
Pb11 0.00294 0.00086 0.00244

K9 moved by -0.00284 -0.00414 0.01413
O1 0.00041 -0.00175 0.00040
O2 0.00323 0.00887 -0.00504
O3 0.00005 -0.00270 0.00242
O4 0.00023 0.00280 -0.00012
K1 -0.00108 -0.00050 -0.00052
K2 0.00114 -0.00078 -0.00034
K3 -0.00039 0.00020 -0.00097
K4 0.00012 0.00164 0.00262
K5 0.00068 -0.00286 0.00135
K6 -0.00032 0.00006 -0.00217
K7 -0.00008 0.00072 0.00040
K8 -0.00035 0.00095 0.00019
K9 0.00562 0.00260 -0.01902
K10 0.00109 -0.00040 0.00105
K11 0.00025 0.00017 -0.00004
K12 0.00232 -0.00247 -0.00012
K13 -0.00186 0.00083 0.00226
K14 -0.00088 -0.00154 0.00173
K15 -0.00005 -0.00089 0.00108
K16 0.00046 -0.00013 -0.00044
Ca1 -0.00246 0.00158 -0.00007
Br1 -0.00079 -0.00106 -0.00077
Br2 -0.00016 0.00202 -0.00080
Br3 -0.00114 0.00008 -0.00312
Br4 0.00274 0.00171 0.00323
Br5 -0.00007 0.00205 0.00099
Br6 0.00119 -0.00119 -0.00009
Br7 -0.00092 0.00077 0.00001
Br8 -0.00004 0.00075 -0.00063
Br9 -0.00077 0.00171 0.00279
Br10 0.00016 0.00012 -0.00136
Br11 -0.00129 0.00025 0.00085
Br12 0.00078 -0.00175 -0.00035
Br13 -0.00121 0.00060 0.00415
Br14 -0.00086 0.00070 -0.00027
Br15 0.00141 0.00011 -0.00003
Br16 -0.00085 -0.00109 -0.00139
Br17 0.00134 -0.00225 0.00147
Br18 0.00035 0.00135 -0.00022
Br19 0.00018 -0.00056 0.00031
Br20 0.00016 0.00017 0.00084
Br21 -0.00002 0.00099 -0.00036
Br22 -0.00106 -0.00218 0.00015
Br23 -0.00383 -0.00197 0.00328
Br24 0.00093 0.00109 0.00201
Br25 0.00043 0.00020 -0.00005
Br26 0.00030 -0.00208 -0.00111
Br27 -0.00099 -0.00025 0.00013
Br28 -0.00088 -0.00035 0.00073
Br29 0.00063 -0.00039 -0.00086
Br30 0.00069 0.00136 0.00046
Br31 0.00115 0.00108 -0.00226
Br32 0.00013 -0.00116 -0.00039
Pb1 -0.00108 0.00146 -0.00477
Pb2 -0.00205 -0.00036 0.00093
Pb3 -0.00136 -0.00120 0.00115
Pb4 -0.00072 -0.00438 0.00067
Pb5 -0.00155 -0.00414 -0.00222
Pb6 -0.00031 0.00332 0.00438
Pb7 0.00166 0.00321 0.00065
Pb8 -0.00650 -0.00005 0.00385
Pb9 0.00253 -0.00524 -0.00058
Pb10 0.00033 -0.00057 -0.00018
Pb11 0.00322 0.00075 0.00418

K9 moved by 0.00284 0.00414 -0.01413
O1 0.00079 -0.00098 -0.00160
O2 0.00226 0.00838 -0.00264
O3 -0.00076 -0.00232 0.00324
O4 0.00134 0.00327 -0.00357
K1 -0.00093 -0.00036 -0.00178
K2 0.00104 -0.00090 -0.00105
K3 0.00087 -0.00109 0.00231
K4 0.00003 -0.00051 0.00072
K5 -0.00118 0.00130 -0.00299
K6 -0.00039 -0.00034 -0.00033
K7 0.00118 0.00120 0.00020
K8 -0.00035 0.00071 -0.00083
K9 -0.00512 -0.00453 0.01826
K10 0.00070 -0.00031 0.00111
K11 0.00038 0.00048 0.00040
K12 0.00222 -0.00220 -0.00115
K13 -0.00195 0.00200 0.00133
K14 0.00029 -0.00182 -0.00122
K15 0.00001 -0.00087 0.00004
K16 0.00074 0.00169 0.00195
Ca1 -0.00016 -0.00079 0.00195
Br1 -0.00088 -0.00085 0.00044
Br2 -0.00093 0.00037 -0.00102
Br3 0.00102 0.00015 -0.00135
Br4 -0.00122 0.00219 -0.00221
Br5 -0.00138 -0.00058 0.00058
Br6 0.00056 -0.00156 -0.00099
Br7 -0.00078 0.00067 0.00140
Br8 0.00092 0.00049 0.00107
Br9 -0.00003 -0.00008 -0.00419
Br10 0.00021 -0.00041 -0.00189
Br11 -0.00105 -0.00042 -0.00169
Br12 0.00026 -0.00108 -0.00005
Br13 0.00020 -0.00020 -0.00359
Br14 -0.00038 0.00001 0.00122
Br15 0.00042 -0.00013 -0.00141
Br16 -0.00071 -0.00089 -0.00068
Br17 0.00026 -0.00039 -0.00222
Br18 0.00083 0.00185 0.00026
Br19 -0.00015 -0.00091 0.00159
Br20 -0.00060 0.00100 0.00088
Br21 0.00017 0.00043 0.00005
Br22 -0.00060 -0.00162 0.00121
Br23 0.00494 0.00557 -0.00603
Br24 -0.00005 0.00143 0.00050
Br25 0.00074 -0.00047 0.00085
Br26 -0.00014 -0.00145 0.00003
Br27 -0.00085 -0.00032 0.00109
Br28 -0.00055 0.00010 0.00122
Br29 0.00034 0.00002 0.00070
Br30 0.00043 0.00171 0.00212
Br31 0.00110 0.00140 -0.00027
Br32 0.00016 -0.00153 -0.00132
Pb1 0.00164 -0.00137 0.00090
Pb2 -0.00403 0.00174 0.00268
Pb3 -0.00168 -0.00078 0.00018
Pb4 -0.00131 -0.00323 0.00412
Pb5 0.00284 0.00044 -0.00327
Pb6 0.00039 -0.00065 0.00242
Pb7 0.00149 0.00378 -0.00222
Pb8 -0.00524 -0.00107 0.00150
Pb9 0.00281 -0.00571 -0.00254
Pb10 -0.00218 -0.00069 -0.00449
Pb11 0.00199 0.00103 0.00006

K10 moved by 0.01500 -0.00001 0.00000
O1 0.00035 -0.00146 -0.00017
O2 0.00351 0.00916 -0.00490
O3 0.00245 -0.00248 0.00151
O4 0.00075 0.00292 -0.00112
K1 -0.00099 -0.00038 -0.00121
K2 0.00118 -0.00088 -0.00059
K3 0.00004 -0.00039 0.00089
K4 0.00151 0.00099 0.00152
K5 -0.00024 0.00024 -0.00082
K6 -0.00038 -0.00022 -0.00108
K7 0.00051 0.00093 0.00027
K8 0.00003 0.00090 -0.00067
K9 0.00041 -0.00094 -0.00015
K10 -0.02636 -0.00299 0.00463
K11 0.00164 0.00043 0.00040
K12 0.00235 -0.00211 -0.00067
K13 -0.00191 0.00141 0.00186
K14 -0.00036 -0.00166 0.00036
K15 0.00056 -0.00144 -0.00048
K16 0.00122 0.00075 0.00307
Ca1 -0.00117 0.00045 0.00098
Br1 -0.00038 -0.00096 -0.00109
Br2 0.00267 0.00167 -0.00052
Br3 -0.00014 -0.00118 -0.00209
Br4 0.00061 0.00228 0.00104
Br5 0.00016 0.00106 0.00050
Br6 0.00126 -0.00136 -0.00041
Br7 -0.00083 0.00046 0.00086
Br8 0.00038 0.00060 0.00031
Br9 -0.00039 0.00086 -0.00060
Br10 0.00687 0.00199 -0.00331
Br11 -0.00222 -0.00014 -0.00055
Br12 0.00055 -0.00143 -0.00014
Br13 -0.00016 0.00099 -0.00002
Br14 -0.00064 0.00042 0.00047
Br15 0.00156 -0.00047 -0.00199
Br16 -0.00190 -0.00079 -0.00114
Br17 0.00070 -0.00168 -0.00034
Br18 0.00057 0.00161 0.00005
Br19 0.00000 -0.00081 0.00095
Br20 -0.00023 0.00060 0.00079
Br21 -0.00049 -0.00022 -0.00017
Br22 0.00594 -0.00004 -0.00451
Br23 0.00047 0.00160 -0.00144
Br24 0.00034 0.00169 0.00107
Br25 0.00184 -0.00001 0.00076
Br26 0.00010 -0.00176 -0.00052
Br27 -0.00097 -0.00022 0.00046
Br28 0.00102 -0.00124 0.00043
Br29 0.00058 -0.00011 0.00017
Br30 0.00065 0.00192 0.00138
Br31 0.00146 0.00117 -0.00090
Br32 -0.00006 -0.00133 -0.00102
Pb1 0.00174 -0.00174 -0.00437
Pb2 -0.00264 0.00071 0.00160
Pb3 0.00296 0.00335 0.00615
Pb4 -0.00144 -0.00328 0.00070
Pb5 -0.00051 -0.00509 -0.00284
Pb6 -0.00011 0.00136 0.00315
Pb7 0.00142 0.00315 -0.00056
Pb8 -0.00412 -0.00357 0.00456
Pb9 -0.00149 -0.00598 0.00002
Pb10 -0.00081 -0.00074 -0.00252
Pb11 0.00059 0.00346 0.00203

K10 moved by -0.01500 0.00001 0.00000
O1 0.00086 -0.00126 -0.00103
O2 0.00198 0.00810 -0.00278
O3 -0.00297 -0.00259 0.00436
O4 0.00083 0.00314 -0.00257
K1 -0.00103 -0.00048 -0.00109
K2 0.00100 -0.00081 -0.00080
K3 0.00046 -0.00049 0.00045
K4 -0.00137 0.00012 0.00182
K5 -0.00027 -0.00177 -0.00085
K6 -0.00033 -0.00006 -0.00141
K7 0.00059 0.00099 0.00033
K8 -0.00073 0.00076 0.00004
K9 0.00021 -0.00095 -0.00061
K10 0.02793 0.00217 -0.00283
K11 -0.00101 0.00022 -0.00004
K12 0.00219 -0.00256 -0.00061
K13 -0.00190 0.00142 0.00173
K14 -0.00023 -0.00170 0.00016
K15 -0.00060 -0.00032 0.00161
K16 -0.00001 0.00081 -0.00157
Ca1 -0.00145 0.00034 0.00089
Br1 -0.00129 -0.00095 0.00074
Br2 -0.00406 0.00084 -0.00133
Br3 0.00001 0.00142 -0.00242
Br4 0.00095 0.00161 -0.00002
Br5 -0.00162 0.00041 0.00106
Br6 0.00049 -0.00139 -0.00068
Br7 -0.00086 0.00099 0.00055
Br8 0.00050 0.00064 0.00013
Br9 -0.00042 0.00091 -0.00062
Br10 -0.00604 -0.00212 -0.00010
Br11 -0.00012 0.00002 -0.00027
Br12 0.00049 -0.00139 -0.00025
Br13 -0.00066 -0.00059 0.00026
Br14 -0.00060 0.00030 0.00048
Br15 0.00027 0.00047 0.00061
Br16 0.00034 -0.00118 -0.00094
Br17 0.00090 -0.00096 -0.00040
Br18 0.00061 0.00159 -0.00001
Br19 0.00003 -0.00066 0.00096
Br20 -0.00022 0.00057 0.00093
Br21 0.00064 0.00164 -0.00014
Br22 -0.00778 -0.00387 0.00614
Br23 0.00034 0.00175 -0.00112
Br24 0.00053 0.00083 0.00143
Br25 -0.00068 -0.00032 0.00000
Br26 0.00006 -0.00178 -0.00057
Br27 -0.00087 -0.00035 0.00076
Br28 -0.00245 0.00096 0.00153
Br29 0.00039 -0.00025 -0.00033
Br30 0.00047 0.00115 0.00120
Br31 0.00078 0.00131 -0.00164
Br32 0.00035 -0.00136 -0.00069
Pb1 -0.00122 0.00182 0.00051
Pb2 -0.00343 0.00068 0.00200
Pb3 -0.00596 -0.00529 -0.00473
Pb4 -0.00061 -0.00434 0.00408
Pb5 0.00184 0.00142 -0.00266
Pb6 0.00019 0.00131 0.00366
Pb7 0.00173 0.00383 -0.00102
Pb8 -0.00762 0.00243 0.00080
Pb9 0.00683 -0.00497 -0.00317
Pb10 -0.00102 -0.00052 -0.00214
Pb11 0.00464 -0.00167 0.00220

K10 moved by -0.00646 0.01354 0.00002
O1 0.00061 -0.00133 -0.00046
O2 0.00235 0.00835 -0.00248
O3 -0.00130 0.00124 0.00348
O4 0.00094 0.00384 -0.00239
K1 -0.00100 0.00002 -0.00062
K2 0.00107 -0.00091 -0.00074
K3 0.00035 0.00012 0.00124
K4 -0.00005 0.00000 0.00181
K5 0.00077 0.00001 -0.00094
K6 -0.00053 -0.00001 -0.00171
K7 0.00054 0.00100 0.00052
K8 -0.00036 0.00079 -0.00033
K9 0.00054 -0.00072 -0.00040
K10 0.01021 -0.02100 -0.00666
K11 -0.00040 0.00050 -0.00003
K12 0.00235 -0.00224 -0.00067
K13 -0.00191 0.00139 0.00172
K14 -0.00030 -0.00166 0.00029
K15 -0.00074 -0.00084 0.00149
K16 0.00029 -0.00005 -0.00065
Ca1 -0.00138 0.00040 0.00081
Br1 -0.00101 -0.00057 -0.00015
Br2 -0.00300 0.00199 -0.00116
Br3 -0.00089 -0.00036 -0.00233
Br4 0.00088 0.00167 0.00027
Br5 -0.00053 -0.00057 0.00159
Br6 0.00067 -0.00114 -0.00049
Br7 -0.00176 0.00032 0.00089
Br8 0.00047 0.00061 0.00017
Br9 -0.00044 0.00090 -0.00054
Br10 -0.00089 0.00035 -0.00127
Br11 -0.00047 0.00034 -0.00021
Br12 0.00053 -0.00140 -0.00015
Br13 -0.00065 -0.00105 0.00012
Br14 -0.00057 0.00028 0.00047
Br15 0.00074 0.00179 0.00400
Br16 -0.00065 -0.00027 -0.00119
Br17 0.00078 -0.00137 -0.00033
Br18 0.00058 0.00162 0.00007
Br19 -0.00002 -0.00075 0.00094
Br20 -0.00020 0.00052 0.00087
Br21 0.00030 0.00014 -0.00033
Br22 -0.00132 -0.00116 0.00061
Br23 0.00025 0.00174 -0.00134
Br24 0.00123 0.00043 0.00174
Br25 -0.00009 0.00834 0.00530
Br26 0.00008 -0.00178 -0.00040
Br27 -0.00080 -0.00038 0.00088
Br28 -0.00245 0.00428 0.00257
Br29 0.00044 -0.00006 -0.00011
Br30 0.00095 0.00075 0.00096
Br31 0.00100 0.00130 -0.00098
Br32 0.00031 -0.00132 -0.00069
Pb1 -0.00209 0.00015 -0.00024
Pb2 -0.00329 0.00065 0.00187
Pb3 0.00006 -0.00469 0.00100
Pb4 -0.00041 -0.00513 0.00208
Pb5 -0.00137 0.00343 -0.00276
Pb6 0.00010 0.00128 0.00318
Pb7 0.00141 0.00420 -0.00116
Pb8 -0.00885 0.00042 -0.00059
Pb9 0.00415 -0.00674 -0.00383
Pb10 -0.00093 -0.00055 -0.00230
Pb11 0.00569 0.00284 -0.00031

K10 moved by 0.00646 -0.01354 -0.00002
O1 0.00059 -0.00140 -0.00074
O2 0.00314 0.00889 -0.00521
O3 0.00067 -0.00630 0.00226
O4 0.00063 0.00222 -0.00129
K1 -0.00101 -0.00088 -0.00168
K2 0.00111 -0.00078 -0.00065
K3 0.00014 -0.00100 0.00009
K4 0.00021 0.00112 0.00152
K5 -0.00128 -0.00154 -0.00073
K6 -0.00019 -0.00028 -0.00079
K7 0.00056 0.00092 0.00008
K8 -0.00034 0.00087 -0.00031
K9 0.00008 -0.00117 -0.00036
K10 -0.00849 0.02023 0.00858
K11 0.00103 0.00014 0.00040
K12 0.00219 -0.00244 -0.00060
K13 -0.00190 0.00144 0.00187
K14 -0.00030 -0.00170 0.00023
K15 0.00070 -0.00093 -0.00036
K16 0.00093 0.00160 0.00217
Ca1 -0.00124 0.00039 0.00106
Br1 -0.00066 -0.00134 -0.00019
Br2 0.00171 0.00048 -0.00067
Br3 0.00076 0.00058 -0.00218
Br4 0.00067 0.00222 0.00074
Br5 -0.00093 0.00206 -0.00003
Br6 0.00108 -0.00160 -0.00059
Br7 0.00007 0.00112 0.00052
Br8 0.00042 0.00062 0.00027
Br9 -0.00037 0.00087 -0.00069
Br10 0.00123 -0.00065 -0.00198
Br11 -0.00188 -0.00047 -0.00061
Br12 0.00051 -0.00143 -0.00025
Br13 -0.00017 0.00144 0.00011
Br14 -0.00067 0.00043 0.00047
Br15 0.00109 -0.00179 -0.00549
Br16 -0.00091 -0.00170 -0.00089
Br17 0.00082 -0.00128 -0.00041
Br18 0.00059 0.00157 -0.00003
Br19 0.00005 -0.00072 0.00097
Br20 -0.00024 0.00065 0.00085
Br21 -0.00015 0.00128 0.00002
Br22 -0.00029 -0.00262 0.00071
Br23 0.00056 0.00161 -0.00122
Br24 -0.00036 0.00209 0.00076
Br25 0.00130 -0.00823 -0.00422
Br26 0.00009 -0.00176 -0.00069
Br27 -0.00104 -0.00018 0.00034
Br28 0.00118 -0.00498 -0.00064
Br29 0.00053 -0.00030 -0.00004
Br30 0.00017 0.00233 0.00161
Br31 0.00125 0.00117 -0.00156
Br32 -0.00002 -0.00137 -0.00102
Pb1 0.00262 -0.00004 -0.00361
Pb2 -0.00278 0.00074 0.00173
Pb3 -0.00313 0.00268 0.00031
Pb4 -0.00162 -0.00250 0.00272
Pb5 0.00266 -0.00708 -0.00274
Pb6 -0.00001 0.00139 0.00362
Pb7 0.00174 0.00278 -0.00041
Pb8 -0.00286 -0.00154 0.00598
Pb9 0.00118 -0.00420 0.00069
Pb10 -0.00090 -0.00071 -0.00237
Pb11 -0.00052 -0.00107 0.00457

K10 moved by -0.00284 -0.00414 0.01413
O1 0.00095 -0.00108 -0.00224
O2 0.00195 0.01045 -0.00450
O3 -0.00203 -0.00364 0.00530
O4 0.00210 0.00306 -0.00278
K1 -0.00105 -0.00036 -0.00084
K2 0.00118 -0.00082 -0.00030
K3 0.00048 0.00032 0.00046
K4 -0.00062 0.00060 0.00071
K5 -0.00054 -0.00137 -0.00172
K6 -0.00015 -0.00026 -0.00083
K7 0.00053 0.00111 0.00118
K8 -0.00069 0.00068 0.00035
K9 0.00016 -0.00099 -0.00048
K10 0.01028 0.00081 -0.03505
K11 0.00006 0.00001 -0.00004
K12 0.00234 -0.00235 -0.00039
K13 -0.00182 0.00138 0.00227
K14 -0.00027 -0.00159 0.00074
K15 -0.00059 -0.00021 0.00067
K16 0.00251 0.00054 0.00211
Ca1 -0.00137 0.00026 0.00159
Br1 -0.00123 -0.00151 -0.00025
Br2 -0.00073 0.00101 0.00051
Br3 0.00025 0.00021 -0.00100
Br4 0.00102 0.00162 -0.00029
Br5 -0.00161 0.00262 0.00133
Br6 0.00101 -0.00113 -0.00142
Br7 -0.00068 0.00103 0.00077
Br8 0.00032 0.00063 -0.00018
Br9 -0.00048 0.00095 -0.00101
Br10 -0.00305 -0.00101 0.00118
Br11 -0.00050 0.00000 -0.00033
Br12 0.00043 -0.00145 -0.00078
Br13 -0.00035 0.00036 0.00087
Br14 -0.00065 0.00038 0.00007
Br15 0.00120 0.00356 0.01126
Br16 -0.00090 -0.00112 -0.00098
Br17 0.00104 -0.00095 -0.00040
Br18 0.00059 0.00172 -0.00040
Br19 -0.00002 -0.00078 0.00043
Br20 -0.00025 0.00046 0.00052
Br21 -0.00007 0.00161 0.00048
Br22 -0.00863 -0.00456 0.00849
Br23 0.00008 0.00143 -0.00178
Br24 0.00041 0.00136 0.00187
Br25 0.00082 0.00180 0.00295
Br26 0.00024 -0.00164 -0.00156
Br27 -0.00103 -0.00024 0.00026
Br28 -0.00077 -0.00111 0.00216
Br29 0.00094 -0.00060 -0.00106
Br30 0.00054 0.00185 0.00161
Br31 0.00110 0.00162 -0.00199
Br32 0.00000 -0.00123 -0.00106
Pb1 -0.00297 0.00164 -0.00149
Pb2 -0.00336 0.00074 0.00293
Pb3 0.00206 0.00200 -0.00145
Pb4 -0.00304 -0.00503 0.00512
Pb5 0.00154 -0.00283 -0.00566
Pb6 -0.00020 0.00112 0.00502
Pb7 0.00181 0.00261 0.00045
Pb8 -0.00371 -0.00300 0.00249
Pb9 0.00413 -0.00703 0.00588
Pb10 -0.00117 -0.00049 -0.00111
Pb11 0.00244 -0.00318 0.00133

K10 moved by 0.00284 0.00414 -0.01413
O1 0.00025 -0.00164 0.00105
O2 0.00352 0.00682 -0.00318
O3 0.00150 -0.00143 0.00058
O4 -0.00054 0.00301 -0.00090
K1 -0.00096 -0.00050 -0.00146
K2 0.00100 -0.00087 -0.00109
K3 0.00001 -0.00120 0.00088
K4 0.00077 0.00051 0.00262
K5 0.00003 -0.00017 0.00006
K6 -0.00057 -0.00002 -0.00167
K7 0.00057 0.00081 -0.00058
K8 -0.00001 0.00097 -0.00099
K9 0.00046 -0.00090 -0.00028
K10 -0.00844 -0.00100 0.03721
K11 0.00058 0.00063 0.00041
K12 0.00221 -0.00232 -0.00089
K13 -0.00199 0.00145 0.00132
K14 -0.00033 -0.00177 -0.00022
K15 0.00054 -0.00155 0.00046
K16 -0.00132 0.00102 -0.00060
Ca1 -0.00125 0.00054 0.00029
Br1 -0.00044 -0.00041 -0.00009
Br2 -0.00034 0.00137 -0.00233
Br3 -0.00039 0.00002 -0.00351
Br4 0.00054 0.00227 0.00130
Br5 0.00017 -0.00114 0.00021
Br6 0.00074 -0.00162 0.00034
Br7 -0.00102 0.00042 0.00064
Br8 0.00057 0.00061 0.00062
Br9 -0.00034 0.00082 -0.00022
Br10 0.00354 0.00074 -0.00445
Br11 -0.00185 -0.00013 -0.00049
Br12 0.00060 -0.00137 0.00039
Br13 -0.00045 0.00004 -0.00064
Br14 -0.00060 0.00033 0.00088
Br15 0.00068 -0.00384 -0.01333
Br16 -0.00066 -0.00085 -0.00110
Br17 0.00055 -0.00169 -0.00034
Br18 0.00059 0.00147 0.00044
Br19 0.00005 -0.00069 0.00147
Br20 -0.00020 0.00071 0.00120
Br21 0.00022 -0.00019 -0.00079
Br22 0.00654 0.00057 -0.00673
Br23 0.00073 0.00192 -0.00078
Br24 0.00046 0.00116 0.00062
Br25 0.00035 -0.00207 -0.00216
Br26 -0.00008 -0.00189 0.00047
Br27 -0.00081 -0.00033 0.00096
Br28 -0.00066 0.00087 -0.00022
Br29 0.00003 0.00023 0.00090
Br30 0.00058 0.00123 0.00097
Br31 0.00114 0.00086 -0.00054
Br32 0.00029 -0.00146 -0.00065
Pb1 0.00352 -0.00156 -0.00234
Pb2 -0.00271 0.00064 0.00067
Pb3 -0.00513 -0.00398 0.00276
Pb4 0.00103 -0.00258 -0.00035
Pb5 -0.00024 -0.00087 0.00018
Pb6 0.00028 0.00155 0.00177
Pb7 0.00134 0.00437 -0.00203
Pb8 -0.00801 0.00188 0.00284
Pb9 0.00125 -0.00395 -0.00888
Pb10 -0.00066 -0.00076 -0.00356
Pb11 0.00277 0.00493 0.00289

K11 moved by 0.01500 -0.00001 0.00000
O1 0.00086 -0.00176 -0.00157
O2 0.00274 0.00847 -0.00378
O3 -0.00087 -0.00327 0.00347
O4 0.00097 0.00181 -0.00275
K1 -0.00092 -0.00045 -0.00106
K2 0.00106 -0.00078 -0.00076
K3 -0.00066 -0.00054 0.00054
K4 -0.00038 -0.00008 0.00193
K5 0.00161 -0.00203 -0.00184
K6 0.00019 -0.00002 -0.00205
K7 0.00060 0.00106 0.00030
K8 -0.00038 0.00081 -0.00026
K9 0.00080 -0.00139 -0.00048
K10 0.00222 -0.00052 0.00103
K11 -0.04257 0.00302 -0.00615
K12 0.00228 -0.00242 -0.00072
K13 -0.00175 0.00131 0.00165
K14 -0.00032 -0.00173 0.00025
K15 -0.00022 -0.00078 0.00155
K16 0.00284 -0.00133 -0.00118
Ca1 -0.00261 0.00080 0.00279
Br1 -0.00115 -0.00099 0.00043
Br2 0.01252 -0.00446 0.00609
Br3 -0.00005 0.00062 -0.00206
Br4 0.00080 0.00149 0.00018
Br5 -0.00224 0.00081 0.00128
Br6 -0.00007 -0.00144 -0.00086
Br7 -0.00087 0.00082 0.00074
Br8 0.00047 0.00061 0.00011
Br9 -0.00068 0.00097 -0.00100
Br10 0.00913 0.00346 -0.00393
Br11 0.00041 -0.00037 -0.00042
Br12 0.00061 -0.00151 -0.00020
Br13 -0.00127 -0.00078 0.00042
Br14 -0.00059 0.00039 0.00043
Br15 0.00036 -0.00027 -0.00069
Br16 -0.00038 -0.00112 -0.00101
Br17 0.00684 -0.00696 0.00296
Br18 0.00049 0.00160 0.00008
Br19 -0.00002 -0.00070 0.00096
Br20 0.00009 0.00056 0.00092
Br21 0.00119 0.00084 -0.00052
Br22 -0.00131 -0.00129 0.00041
Br23 0.00041 0.00203 -0.00120
Br24 0.00491 0.00652 -0.00084
Br25 -0.00063 0.00023 0.00009
Br26 0.00020 -0.00186 -0.00071
Br27 -0.00093 -0.00031 0.00061
Br28 -0.00068 -0.00051 0.00066
Br29 0.00045 -0.00017 -0.00022
Br30 0.00073 0.00127 0.00083
Br31 0.00114 0.00125 -0.00135
Br32 0.00200 -0.00146 -0.00066
Pb1 -0.00042 0.00284 -0.00106
Pb2 -0.00433 0.00099 0.00262
Pb3 -0.00048 -0.00100 -0.00223
Pb4 0.00199 -0.00272 0.00494
Pb5 0.00519 0.00118 -0.00082
Pb6 0.00024 0.00145 0.00387
Pb7 0.00144 0.00371 -0.00061
Pb8 -0.00586 0.00013 0.00264
Pb9 0.00318 -0.00532 -0.00159
Pb10 -0.00081 -0.00068 -0.00216
Pb11 0.00253 -0.00004 0.00199

K11 moved by -0.01500 0.00001 0.00000
O1 0.00034 -0.00097 0.00037
O2 0.00275 0.00879 -0.00390
O3 0.00017 -0.00175 0.00219
O4 0.00059 0.00426 -0.00092
K1 -0.00109 -0.00041 -0.00124
K2 0.00113 -0.00090 -0.00063
K3 0.00116 -0.00035 0.00080
K4 0.00053 0.00120 0.00140
K5 -0.00213 0.00052 0.00018
K6 -0.00090 -0.00026 -0.00046
K7 0.00049 0.00086 0.00029
K8 -0.00032 0.00085 -0.00038
K9 -0.00018 -0.00050 -0.00028
K10 -0.00043 -0.00019 0.00114
K11 0.04309 -0.00232 0.00619
K12 0.00226 -0.00225 -0.00056
K13 -0.00206 0.00152 0.00195
K14 -0.00028 -0.00163 0.00028
K15 0.00018 -0.00099 -0.00043
K16 -0.00161 0.00286 0.00268
Ca1 0.00000 0.00000 -0.00092
Br1 -0.00051 -0.00092 -0.00077
Br2 -0.01297 0.00658 -0.00749
Br3 -0.00009 -0.00039 -0.00245
Br4 0.00075 0.00241 0.00084
Br5 0.00079 0.00065 0.00029
Br6 0.00182 -0.00131 -0.00021
Br7 -0.00082 0.00062 0.00068
Br8 0.00042 0.00062 0.00033
Br9 -0.00013 0.00080 -0.00023
Br10 -0.00927 -0.00404 0.00085
Br11 -0.00277 0.00027 -0.00039
Br12 0.00042 -0.00131 -0.00019
Br13 0.00045 0.00118 -0.00018
Br14 -0.00065 0.00032 0.00051
Br15 0.00147 0.00026 -0.00075
Br16 -0.00118 -0.00085 -0.00107
Br17 -0.00543 0.00456 -0.00388
Br18 0.00069 0.00159 -0.00004
Br19 0.00005 -0.00077 0.00094
Br20 -0.00054 0.00061 0.00080
Br21 -0.00103 0.00058 0.00020
Br22 -0.00035 -0.00251 0.00096
Br23 0.00040 0.00133 -0.00136
Br24 -0.00389 -0.00376 0.00327
Br25 0.00180 -0.00050 0.00071
Br26 -0.00004 -0.00168 -0.00038
Br27 -0.00091 -0.00026 0.00061
Br28 -0.00075 0.00026 0.00129
Br29 0.00052 -0.00019 0.00006
Br30 0.00039 0.00180 0.00174
Br31 0.00111 0.00123 -0.00118
Br32 -0.00170 -0.00124 -0.00106
Pb1 0.00096 -0.00276 -0.00278
Pb2 -0.00173 0.00039 0.00098
Pb3 -0.00257 -0.00098 0.00358
Pb4 -0.00405 -0.00491 -0.00018
Pb5 -0.00385 -0.00483 -0.00466
Pb6 -0.00016 0.00122 0.00293
Pb7 0.00172 0.00328 -0.00097
Pb8 -0.00588 -0.00126 0.00271
Pb9 0.00216 -0.00564 -0.00153
Pb10 -0.00102 -0.00058 -0.00250
Pb11 0.00268 0.00180 0.00224

K11 moved by -0.00646 0.01354 0.00002
O1 0.00045 -0.00030 -0.00017
O2 0.00263 0.00857 -0.00385
O3 -0.00017 -0.00219 0.00282
O4 -0.00067 0.00413 -0.00251
K1 -0.00104 -0.00047 -0.00113
K2 0.00113 -0.00089 -0.00078
K3 0.00050 0.00135 0.00007
K4 -0.00038 0.00232 0.00042
K5 -0.00233 -0.00019 0.00015
K6 -0.00031 -0.00032 -0.00145
K7 0.00057 0.00105 0.00037
K8 -0.00039 0.00092 -0.00036
K9 -0.00037 0.00037 -0.00025
K10 0.00042 -0.00005 0.00090
K11 0.02109 -0.02651 0.00934
K12 0.00214 -0.00231 -0.00030
K13 -0.00201 0.00142 0.00196
K14 -0.00031 -0.00157 0.00026
K15 0.00017 -0.00125 -0.00007
K16 -0.00208 0.00166 0.00244
Ca1 -0.00060 -0.00053 -0.00156
Br1 -0.00082 -0.00091 -0.00015
Br2 -0.00976 0.00631 -0.00586
Br3 0.00036 -0.00088 -0.00237
Br4 0.00061 0.00154 0.00015
Br5 -0.00042 0.00126 0.00057
Br6 0.00136 -0.00127 -0.00044
Br7 -0.00060 0.00047 0.00058
Br8 0.00039 0.00069 0.00020
Br9 -0.00003 0.00076 -0.00014
Br10 0.00011 0.00091 -0.00148
Br11 -0.00389 0.00447 0.00049
Br12 0.00022 -0.00133 -0.00047
Br13 -0.00020 -0.00008 0.00018
Br14 -0.00063 0.00030 0.00039
Br15 0.00061 0.00015 -0.00089
Br16 -0.00115 -0.00097 -0.00060
Br17 -0.00677 0.00691 -0.00515
Br18 0.00062 0.00161 0.00005
Br19 0.00005 -0.00074 0.00086
Br20 -0.00043 0.00050 0.00118
Br21 -0.00051 0.00170 0.00120
Br22 -0.00040 -0.00261 0.00075
Br23 0.00075 0.00112 -0.00156
Br24 0.00233 0.00590 -0.00103
Br25 0.00076 0.00017 0.00039
Br26 0.00006 -0.00169 -0.00039
Br27 -0.00096 -0.00033 0.00059
Br28 -0.00114 -0.00041 0.00097
Br29 0.00054 -0.00022 -0.00003
Br30 0.00039 0.00152 0.00121
Br31 0.00110 0.00114 -0.00138
Br32 -0.00088 -0.00026 -0.00096
Pb1 0.00374 0.00064 -0.00171
Pb2 -0.00193 0.00023 0.00321
Pb3 -0.00173 -0.00184 0.00056
Pb4 -0.00166 -0.00669 0.00167
Pb5 0.00134 -0.00450 -0.00116
Pb6 -0.00002 0.00104 0.00331
Pb7 0.00166 0.00349 -0.00067
Pb8 -0.00544 -0.00043 0.00274
Pb9 0.00252 -0.00541 -0.00160
Pb10 -0.00102 -0.00043 -0.00231
Pb11 0.00247 0.00293 0.00279

K11 moved by 0.00646 -0.01354 -0.00002
O1 0.00075 -0.00243 -0.00103
O2 0.00286 0.00868 -0.00383
O3 -0.00054 -0.00284 0.00284
O4 0.00223 0.00192 -0.00117
K1 -0.00098 -0.00040 -0.00118
K2 0.00106 -0.00080 -0.00061
K3 0.00000 -0.00222 0.00126
K4 0.00054 -0.00122 0.00292
K5 0.00180 -0.00134 -0.00181
K6 -0.00041 0.00004 -0.00105
K7 0.00052 0.00088 0.00022
K8 -0.00031 0.00074 -0.00027
K9 0.00099 -0.00227 -0.00051
K10 0.00137 -0.00065 0.00127
K11 -0.02057 0.02721 -0.00876
K12 0.00241 -0.00237 -0.00098
K13 -0.00179 0.00140 0.00163
K14 -0.00028 -0.00180 0.00026
K15 -0.00021 -0.00051 0.00120
K16 0.00333 -0.00010 -0.00094
Ca1 -0.00202 0.00132 0.00343
Br1 -0.00085 -0.00100 -0.00019
Br2 0.00903 -0.00399 0.00426
Br3 -0.00049 0.00111 -0.00215
Br4 0.00094 0.00235 0.00086
Br5 -0.00103 0.00020 0.00100
Br6 0.00039 -0.00148 -0.00064
Br7 -0.00110 0.00098 0.00083
Br8 0.00049 0.00055 0.00024
Br9 -0.00078 0.00101 -0.00109
Br10 0.00031 -0.00118 -0.00180
Br11 0.00158 -0.00502 -0.00143
Br12 0.00081 -0.00149 0.00008
Br13 -0.00061 0.00048 0.00006
Br14 -0.00061 0.00042 0.00055
Br15 0.00123 -0.00017 -0.00055
Br16 -0.00040 -0.00100 -0.00148
Br17 0.00795 -0.00922 0.00408
Br18 0.00055 0.00159 -0.00001
Br19 -0.00002 -0.00073 0.00105
Br20 -0.00002 0.00068 0.00054
Br21 0.00065 -0.00023 -0.00142
Br22 -0.00125 -0.00119 0.00062
Br23 0.00006 0.00223 -0.00100
Br24 -0.00138 -0.00333 0.00350
Br25 0.00041 -0.00045 0.00041
Br26 0.00010 -0.00185 -0.00070
Br27 -0.00088 -0.00024 0.00063
Br28 -0.00029 0.00016 0.00097
Br29 0.00043 -0.00014 -0.00012
Br30 0.00073 0.00156 0.00137
Br31 0.00114 0.00133 -0.00115
Br32 0.00117 -0.00244 -0.00075
Pb1 -0.00323 -0.00054 -0.00213
Pb2 -0.00414 0.00116 0.00038
Pb3 -0.00131 -0.00014 0.00076
Pb4 -0.00036 -0.00093 0.00313
Pb5 -0.00004 0.00081 -0.00435
Pb6 0.00011 0.00164 0.00349
Pb7 0.00150 0.00349 -0.00091
Pb8 -0.00630 -0.00069 0.00260
Pb9 0.00282 -0.00555 -0.00153
Pb10 -0.00082 -0.00083 -0.00236
Pb11 0.00275 -0.00116 0.00147

K11 moved by -0.00284 -0.00414 0.01413
O1 -0.00088 -0.00185 -0.00120
O2 0.00282 0.00894 -0.00453
O3 0.00037 -0.00143 0.00234
O4 0.00024 0.00209 -0.00060
K1 -0.00107 -0.00041 -0.00085
K2 0.00104 -0.00094 -0.00007
K3 0.00034 -0.00165 0.00047
K4 0.00046 -0.00087 0.00169
K5 -0.00112 -0.00011 -0.00163
K6 -0.00117 -0.00057 -0.00093
K7 0.00053 0.00087 0.00035
K8 -0.00029 0.00077 0.00015
K9 0.00057 -0.00134 -0.00060
K10 0.00082 -0.00052 0.00094
K11 0.00194 0.01423 -0.01935
K12 0.00215 -0.00221 0.00008
K13 -0.00227 0.00180 0.00257
K14 -0.00025 -0.00173 0.00065
K15 0.00059 -0.00090 0.00152
K16 -0.00085 0.00204 0.00007
Ca1 0.00069 -0.00065 0.00377
Br1 -0.00060 -0.00101 -0.00096
Br2 0.00468 -0.00177 0.00283
Br3 0.00011 0.00015 -0.00129
Br4 0.00076 0.00214 0.00092
Br5 -0.00070 0.00053 0.00161
Br6 0.00117 -0.00139 -0.00070
Br7 -0.00058 0.00052 0.00052
Br8 0.00019 0.00069 -0.00044
Br9 -0.00085 0.00108 -0.00103
Br10 -0.00548 -0.00265 0.00102
Br11 -0.00138 0.00006 0.00092
Br12 0.00018 -0.00155 -0.00084
Br13 -0.00047 0.00011 0.00051
Br14 -0.00065 0.00030 0.00016
Br15 0.00105 0.00003 -0.00020
Br16 -0.00048 -0.00053 -0.00187
Br17 0.00450 -0.00577 0.00334
Br18 0.00074 0.00178 -0.00039
Br19 0.00009 -0.00084 0.00051
Br20 -0.00017 0.00113 0.00033
Br21 -0.00033 0.00049 0.00337
Br22 -0.00083 -0.00254 0.00036
Br23 0.00039 0.00163 -0.00126
Br24 -0.00254 -0.00419 0.00483
Br25 0.00126 -0.00064 0.00064
Br26 -0.00002 -0.00184 -0.00144
Br27 -0.00090 -0.00022 0.00018
Br28 -0.00101 0.00002 0.00163
Br29 0.00058 -0.00025 -0.00056
Br30 0.00033 0.00136 0.00109
Br31 0.00110 0.00116 -0.00191
Br32 -0.00068 -0.00202 -0.00056
Pb1 0.00026 -0.00071 -0.00406
Pb2 -0.00129 0.00232 0.00249
Pb3 -0.00368 -0.00173 0.00262
Pb4 0.00046 -0.00257 0.00122
Pb5 0.00015 0.00011 -0.00583
Pb6 0.00026 0.00135 0.00445
Pb7 0.00159 0.00347 0.00026
Pb8 -0.00617 -0.00121 0.00282
Pb9 0.00254 -0.00557 -0.00061
Pb10 -0.00075 -0.00079 -0.00152
Pb11 0.00249 0.00377 0.00202

K11 moved by 0.00284 0.00414 -0.01413
O1 0.00209 -0.00087 0.00000
O2 0.00267 0.00831 -0.00315
O3 -0.00107 -0.00359 0.00333
O4 0.00132 0.00397 -0.00310
K1 -0.00095 -0.00046 -0.00146
K2 0.00115 -0.00075 -0.00132
K3 0.00015 0.00077 0.00087
K4 -0.00030 0.00197 0.00163
K5 0.00061 -0.00142 -0.00005
K6 0.00046 0.00029 -0.00157
K7 0.00056 0.00106 0.00025
K8 -0.00041 0.00089 -0.00078
K9 0.00005 -0.00055 -0.00016
K10 0.00096 -0.00019 0.00123
K11 -0.00120 -0.01391 0.01976
K12 0.00239 -0.00246 -0.00136
K13 -0.00154 0.00102 0.00102
K14 -0.00035 -0.00163 -0.00012
K15 -0.00063 -0.00086 -0.00039
K16 0.00206 -0.00049 0.00146
Ca1 -0.00334 0.00146 -0.00193
Br1 -0.00107 -0.00090 0.00062
Br2 -0.00567 0.00414 -0.00466
Br3 -0.00025 0.00008 -0.00322
Br4 0.00079 0.00175 0.00009
Br5 -0.00076 0.00094 -0.00005
Br6 0.00058 -0.00136 -0.00039
Br7 -0.00111 0.00093 0.00090
Br8 0.00069 0.00055 0.00088
Br9 0.00004 0.00068 -0.00020
Br10 0.00565 0.00227 -0.00427
Br11 -0.00098 -0.00017 -0.00173
Br12 0.00086 -0.00128 0.00045
Br13 -0.00034 0.00029 -0.00027
Br14 -0.00060 0.00042 0.00078
Br15 0.00078 -0.00004 -0.00125
Br16 -0.00108 -0.00144 -0.00021
Br17 -0.00303 0.00323 -0.00413
Br18 0.00043 0.00142 0.00043
Br19 -0.00006 -0.00063 0.00140
Br20 -0.00027 0.00004 0.00140
Br21 0.00044 0.00106 -0.00346
Br22 -0.00083 -0.00127 0.00101
Br23 0.00043 0.00172 -0.00130
Br24 0.00355 0.00688 -0.00234
Br25 -0.00009 0.00037 0.00016
Br26 0.00018 -0.00170 0.00036
Br27 -0.00093 -0.00034 0.00104
Br28 -0.00042 -0.00027 0.00032
Br29 0.00039 -0.00011 0.00040
Br30 0.00079 0.00172 0.00149
Br31 0.00115 0.00132 -0.00062
Br32 0.00103 -0.00068 -0.00135
Pb1 0.00029 0.00080 0.00022
Pb2 -0.00480 -0.00095 0.00111
Pb3 0.00061 -0.00025 -0.00128
Pb4 -0.00249 -0.00505 0.00359
Pb5 0.00115 -0.00381 0.00033
Pb6 -0.00018 0.00132 0.00235
Pb7 0.00156 0.00352 -0.00184
Pb8 -0.00558 0.00008 0.00252
Pb9 0.00280 -0.00539 -0.00252
Pb10 -0.00108 -0.00047 -0.00314
Pb11 0.00272 -0.00199 0.00221

K12 moved by 0.01500 -0.00001 0.00000
O1 0.00047 -0.00165 -0.00105
O2 0.00283 0.00744 -0.00320
O3 -0.00069 -0.00370 0.00285
O4 0.00100 0.00300 -0.00232
K1 0.00365 -0.00064 -0.00083
K2 0.00016 -0.00102 -0.00082
K3 0.00024 -0.00038 0.00060
K4 0.00014 0.00019 0.00193
K5 -0.00052 -0.00061 -0.00021
K6 -0.00040 -0.00020 -0.00117
K7 -0.00008 0.00105 -0.00017
K8 -0.00049 -0.00047 -0.00058
K9 0.00036 -0.00090 -0.00031
K10 0.00097 -0.00023 0.00121
K11 0.00033 0.00018 0.00002
K12 -0.03216 0.00163 0.00086
K13 -0.00130 0.00097 0.00139
K14 0.00047 -0.00107 -0.00037
K15 0.00095 -0.00164 -0.00018
K16 0.00064 0.00073 0.00071
Ca1 -0.00103 0.00055 0.00092
Br1 0.00417 0.00338 -0.00216
Br2 -0.00071 0.00122 -0.00083
Br3 0.00047 0.00004 -0.00203
Br4 0.00087 0.00188 0.00015
Br5 -0.00083 0.00078 0.00076
Br6 0.00119 -0.00111 -0.00046
Br7 0.00388 -0.00169 0.00307
Br8 0.01073 -0.00997 0.00437
Br9 -0.00086 0.00097 -0.00087
Br10 0.00027 -0.00034 -0.00237
Br11 -0.00120 -0.00004 -0.00050
Br12 0.00040 -0.00207 -0.00111
Br13 -0.00060 0.00019 -0.00005
Br14 -0.00150 -0.00002 0.00059
Br15 0.00098 0.00001 -0.00072
Br16 -0.00018 -0.00081 -0.00070
Br17 0.00081 -0.00132 -0.00042
Br18 0.00069 0.00220 -0.00008
Br19 0.00749 -0.00348 -0.00747
Br20 -0.00012 0.00038 0.00099
Br21 0.00131 0.00012 -0.00004
Br22 -0.00078 -0.00219 0.00059
Br23 0.00023 0.00158 -0.00097
Br24 0.00034 0.00124 0.00119
Br25 0.00007 -0.00034 -0.00015
Br26 -0.00007 -0.00221 -0.00053
Br27 -0.00205 -0.00024 0.00067
Br28 -0.00071 -0.00020 0.00089
Br29 -0.00020 -0.00002 0.00018
Br30 -0.00068 0.00118 0.00161
Br31 0.00288 0.00716 -0.00037
Br32 -0.00005 -0.00145 -0.00084
Pb1 0.00020 0.00015 -0.00154
Pb2 -0.00250 0.00098 0.00262
Pb3 -0.00270 0.00080 0.00305
Pb4 -0.00134 -0.00378 0.00276
Pb5 0.00127 -0.00196 -0.00280
Pb6 -0.00037 0.00178 0.00388
Pb7 0.00427 0.00577 -0.00084
Pb8 -0.00584 0.00010 0.00260
Pb9 0.00367 -0.00366 -0.00150
Pb10 0.00142 -0.00131 -0.00050
Pb11 0.00012 0.00306 0.00059

K12 moved by -0.01500 0.00001 0.00000
O1 0.00073 -0.00108 -0.00015
O2 0.00267 0.00980 -0.00447
O3 -0.00001 -0.00133 0.00281
O4 0.00056 0.00306 -0.00136
K1 -0.00573 -0.00021 -0.00147
K2 0.00203 -0.00066 -0.00056
K3 0.00026 -0.00051 0.00074
K4 0.00002 0.00092 0.00140
K5 0.00002 -0.00092 -0.00145
K6 -0.00032 -0.00008 -0.00133
K7 0.00117 0.00088 0.00076
K8 -0.00021 0.00213 -0.00005
K9 0.00026 -0.00099 -0.00045
K10 0.00081 -0.00048 0.00096
K11 0.00031 0.00047 0.00035
K12 0.03683 -0.00590 -0.00266
K13 -0.00250 0.00186 0.00221
K14 -0.00107 -0.00229 0.00090
K15 -0.00099 -0.00014 0.00130
K16 0.00057 0.00083 0.00081
Ca1 -0.00159 0.00024 0.00095
Br1 -0.00597 -0.00554 0.00187
Br2 -0.00038 0.00117 -0.00099
Br3 -0.00061 0.00019 -0.00248
Br4 0.00069 0.00201 0.00086
Br5 -0.00062 0.00069 0.00081
Br6 0.00056 -0.00164 -0.00062
Br7 -0.00566 0.00326 -0.00179
Br8 -0.00950 0.01075 -0.00368
Br9 0.00005 0.00080 -0.00036
Br10 0.00009 0.00005 -0.00089
Br11 -0.00114 -0.00009 -0.00031
Br12 0.00064 -0.00076 0.00071
Br13 -0.00022 0.00021 0.00028
Br14 0.00026 0.00074 0.00034
Br15 0.00085 -0.00003 -0.00072
Br16 -0.00138 -0.00116 -0.00137
Br17 0.00078 -0.00132 -0.00032
Br18 0.00048 0.00099 0.00012
Br19 -0.00764 0.00212 0.00974
Br20 -0.00032 0.00079 0.00073
Br21 -0.00115 0.00129 -0.00029
Br22 -0.00088 -0.00160 0.00078
Br23 0.00058 0.00177 -0.00159
Br24 0.00053 0.00128 0.00131
Br25 0.00109 0.00007 0.00096
Br26 0.00024 -0.00133 -0.00056
Br27 0.00021 -0.00033 0.00054
Br28 -0.00071 -0.00005 0.00105
Br29 0.00117 -0.00034 -0.00033
Br30 0.00179 0.00189 0.00097
Br31 -0.00066 -0.00462 -0.00215
Br32 0.00034 -0.00125 -0.00087
Pb1 0.00033 -0.00006 -0.00230
Pb2 -0.00357 0.00041 0.00098
Pb3 -0.00033 -0.00277 -0.00172
Pb4 -0.00070 -0.00384 0.00203
Pb5 0.00005 -0.00173 -0.00271
Pb6 0.00045 0.00089 0.00291
Pb7 -0.00111 0.00125 -0.00073
Pb8 -0.00589 -0.00122 0.00273
Pb9 0.00166 -0.00730 -0.00161
Pb10 -0.00326 0.00005 -0.00417
Pb11 0.00507 -0.00129 0.00366

K12 moved by -0.00646 0.01354 0.00002
O1 0.00021 -0.00129 -0.00092
O2 0.00203 0.00782 -0.00328
O3 -0.00128 -0.00430 0.00318
O4 0.00077 0.00303 -0.00186
K1 -0.00337 -0.00160 -0.00122
K2 0.00147 0.00096 -0.00136
K3 0.00035 -0.00056 0.00053
K4 -0.00020 0.00122 0.00150
K5 -0.00010 -0.00142 -0.00130
K6 -0.00035 -0.00003 -0.00139
K7 0.00092 0.00067 0.00054
K8 -0.00121 0.00324 -0.00004
K9 0.00020 -0.00101 -0.00057
K10 0.00106 -0.00021 0.00111
K11 0.00023 0.00038 0.00036
K12 0.02021 -0.04288 0.00269
K13 -0.00235 0.00177 0.00212
K14 -0.00044 -0.00229 -0.00001
K15 -0.00113 -0.00034 0.00151
K16 0.00057 0.00086 0.00080
Ca1 -0.00137 0.00066 0.00091
Br1 0.00138 0.00263 -0.00154
Br2 -0.00042 0.00113 -0.00102
Br3 -0.00003 0.00001 -0.00135
Br4 0.00068 0.00215 0.00089
Br5 -0.00070 0.00076 0.00077
Br6 0.00088 -0.00153 -0.00077
Br7 -0.00611 0.00496 -0.00269
Br8 -0.01171 0.01244 -0.00445
Br9 0.00016 0.00026 -0.00035
Br10 0.00012 -0.00041 -0.00253
Br11 -0.00109 -0.00015 -0.00039
Br12 0.00026 -0.00088 -0.00030
Br13 -0.00011 0.00028 0.00035
Br14 0.00001 0.00120 0.00030
Br15 0.00082 -0.00007 -0.00074
Br16 -0.00072 -0.00200 -0.00154
Br17 0.00077 -0.00127 -0.00028
Br18 0.00068 0.00072 0.00011
Br19 -0.00582 0.00211 0.00765
Br20 -0.00042 0.00057 0.00113
Br21 -0.00068 0.00243 -0.00023
Br22 -0.00118 -0.00254 0.00063
Br23 0.00053 0.00181 -0.00142
Br24 0.00045 0.00131 0.00123
Br25 0.00015 0.00045 0.00026
Br26 -0.00022 -0.00213 -0.00068
Br27 -0.00071 -0.00077 0.00052
Br28 -0.00175 -0.00049 0.00141
Br29 0.00104 -0.00070 -0.00027
Br30 0.00097 0.00209 0.00143
Br31 0.00411 0.01363 0.00048
Br32 0.00018 -0.00143 -0.00087
Pb1 0.00030 0.00026 -0.00207
Pb2 -0.00306 0.00057 0.00176
Pb3 0.00069 0.00139 0.00339
Pb4 -0.00087 -0.00380 0.00266
Pb5 0.00045 -0.00221 -0.00257
Pb6 0.00070 0.00193 0.00503
Pb7 0.00344 0.00221 -0.00083
Pb8 -0.00572 0.00029 0.00270
Pb9 0.00393 -0.00319 -0.00177
Pb10 -0.00387 0.00016 -0.00520
Pb11 0.00626 0.00113 -0.00211

K12 moved by 0.00646 -0.01354 -0.00002
O1 0.00099 -0.00144 -0.00028
O2 0.00346 0.00943 -0.00440
O3 0.00058 -0.00073 0.00248
O4 0.00079 0.00303 -0.00182
K1 0.00135 0.00072 -0.00108
K2 0.00070 -0.00267 -0.00001
K3 0.00014 -0.00033 0.00081
K4 0.00036 -0.00011 0.00183
K5 -0.00040 -0.00012 -0.00036
K6 -0.00037 -0.00025 -0.00111
K7 0.00017 0.00126 0.00005
K8 0.00050 -0.00156 -0.00060
K9 0.00042 -0.00088 -0.00019
K10 0.00072 -0.00050 0.00105
K11 0.00040 0.00027 0.00001
K12 -0.01625 0.03823 -0.00438
K13 -0.00145 0.00105 0.00148
K14 -0.00015 -0.00106 0.00053
K15 0.00110 -0.00143 -0.00039
K16 0.00064 0.00070 0.00072
Ca1 -0.00125 0.00013 0.00096
Br1 -0.00314 -0.00461 0.00122
Br2 -0.00067 0.00125 -0.00080
Br3 -0.00011 0.00022 -0.00316
Br4 0.00087 0.00174 0.00013
Br5 -0.00076 0.00071 0.00080
Br6 0.00088 -0.00122 -0.00031
Br7 0.00420 -0.00331 0.00385
Br8 0.01334 -0.01177 0.00530
Br9 -0.00097 0.00151 -0.00088
Br10 0.00024 0.00011 -0.00073
Br11 -0.00125 0.00002 -0.00042
Br12 0.00078 -0.00195 -0.00009
Br13 -0.00070 0.00012 -0.00011
Br14 -0.00125 -0.00048 0.00064
Br15 0.00101 0.00005 -0.00070
Br16 -0.00083 0.00004 -0.00053
Br17 0.00082 -0.00137 -0.00045
Br18 0.00050 0.00247 -0.00007
Br19 0.00574 -0.00359 -0.00556
Br20 -0.00002 0.00060 0.00059
Br21 0.00084 -0.00101 -0.00010
Br22 -0.00048 -0.00126 0.00074
Br23 0.00028 0.00154 -0.00113
Br24 0.00042 0.00121 0.00127
Br25 0.00101 -0.00072 0.00055
Br26 0.00038 -0.00140 -0.00041
Br27 -0.00113 0.00021 0.00070
Br28 0.00032 0.00023 0.00054
Br29 -0.00007 0.00034 0.00011
Br30 0.00015 0.00098 0.00115
Br31 -0.00164 -0.01069 -0.00292
Br32 0.00012 -0.00126 -0.00084
Pb1 0.00023 -0.00017 -0.00177
Pb2 -0.00301 0.00081 0.00183
Pb3 -0.00376 -0.00337 -0.00207
Pb4 -0.00116 -0.00382 0.00213
Pb5 0.00086 -0.00148 -0.00294
Pb6 -0.00061 0.00075 0.00178
Pb7 -0.00029 0.00477 -0.00075
Pb8 -0.00603 -0.00141 0.00264
Pb9 0.00141 -0.00776 -0.00134
Pb10 0.00204 -0.00142 0.00053
Pb11 -0.00104 0.00063 0.00633

K12 moved by -0.00284 -0.00414 0.01413
O1 0.00085 -0.00181 -0.00131
O2 0.00257 0.00882 -0.00271
O3 -0.00135 -0.00344 0.00378
O4 0.00126 0.00332 -0.00306
K1 -0.00168 0.00005 -0.00298
K2 0.00119 -0.00215 -0.00072
K3 0.00018 -0.00052 0.00135
K4 0.00032 0.00015 0.00196
K5 0.00037 -0.00045 0.00013
K6 -0.00035 -0.00011 -0.00084
K7 0.00062 0.00095 0.00179
K8 -0.00012 0.00053 -0.00145
K9 0.00037 -0.00099 0.00016
K10 0.00079 -0.00049 0.00126
K11 0.00027 0.00067 0.00098
K12 0.00973 0.01327 -0.02365
K13 -0.00250 0.00189 0.00222
K14 -0.00105 -0.00237 0.00073
K15 -0.00042 -0.00052 -0.00024
K16 0.00058 0.00082 0.00124
Ca1 -0.00145 0.00023 0.00135
Br1 -0.00398 -0.00413 0.00236
Br2 -0.00035 0.00109 -0.00117
Br3 -0.00051 0.00052 -0.00364
Br4 0.00078 0.00188 -0.00012
Br5 -0.00056 0.00054 0.00031
Br6 0.00055 -0.00167 -0.00106
Br7 0.00258 -0.00239 0.00497
Br8 0.00589 -0.00463 0.00221
Br9 -0.00053 0.00095 -0.00091
Br10 0.00006 -0.00045 -0.00204
Br11 -0.00126 -0.00003 -0.00087
Br12 -0.00051 -0.00265 -0.00118
Br13 -0.00060 0.00031 -0.00024
Br14 -0.00030 0.00025 0.00063
Br15 0.00096 0.00007 -0.00117
Br16 -0.00073 -0.00105 -0.00048
Br17 0.00078 -0.00150 -0.00099
Br18 0.00054 0.00170 0.00004
Br19 -0.00970 0.00271 0.01341
Br20 -0.00005 0.00103 0.00029
Br21 -0.00037 0.00106 0.00056
Br22 -0.00057 -0.00056 0.00141
Br23 0.00058 0.00178 -0.00196
Br24 0.00047 0.00130 0.00075
Br25 0.00038 -0.00038 0.00062
Br26 0.00013 -0.00150 -0.00014
Br27 -0.00055 -0.00032 0.00128
Br28 0.00074 0.00041 0.00027
Br29 0.00020 0.00020 0.00039
Br30 0.00112 0.00177 0.00188
Br31 0.00037 -0.00144 -0.00119
Br32 0.00002 -0.00156 -0.00122
Pb1 0.00026 -0.00027 -0.00064
Pb2 -0.00266 0.00117 0.00359
Pb3 0.00050 0.00172 -0.00112
Pb4 -0.00105 -0.00359 0.00347
Pb5 0.00029 -0.00166 -0.00220
Pb6 0.00020 0.00266 0.00306
Pb7 0.00067 0.00364 -0.00272
Pb8 -0.00598 -0.00084 0.00182
Pb9 0.00229 -0.00704 -0.00319
Pb10 0.00001 -0.00133 -0.00155
Pb11 -0.00023 -0.00566 0.00648

K12 moved by 0.00284 0.00414 -0.01413
O1 0.00036 -0.00092 0.00012
O2 0.00293 0.00843 -0.00498
O3 0.00065 -0.00159 0.00187
O4 0.00031 0.00274 -0.00062
K1 -0.00032 -0.00092 0.00067
K2 0.00100 0.00045 -0.00067
K3 0.00032 -0.00037 -0.00001
K4 -0.00016 0.00096 0.00137
K5 -0.00088 -0.00109 -0.00180
K6 -0.00037 -0.00017 -0.00166
K7 0.00047 0.00098 -0.00118
K8 -0.00058 0.00113 0.00082
K9 0.00025 -0.00090 -0.00092
K10 0.00100 -0.00022 0.00091
K11 0.00037 -0.00003 -0.00062
K12 -0.00460 -0.01817 0.02225
K13 -0.00131 0.00094 0.00137
K14 0.00044 -0.00099 -0.00021
K15 0.00038 -0.00125 0.00137
K16 0.00063 0.00074 0.00028
Ca1 -0.00117 0.00056 0.00052
Br1 0.00225 0.00213 -0.00272
Br2 -0.00074 0.00129 -0.00065
Br3 0.00039 -0.00029 -0.00086
Br4 0.00078 0.00201 0.00114
Br5 -0.00089 0.00092 0.00126
Br6 0.00121 -0.00108 -0.00002
Br7 -0.00444 0.00399 -0.00369
Br8 -0.00492 0.00582 -0.00179
Br9 -0.00028 0.00081 -0.00031
Br10 0.00030 0.00016 -0.00123
Br11 -0.00108 -0.00010 0.00005
Br12 0.00154 -0.00018 0.00079
Br13 -0.00021 0.00010 0.00047
Br14 -0.00094 0.00047 0.00031
Br15 0.00088 -0.00009 -0.00028
Br16 -0.00083 -0.00092 -0.00160
Br17 0.00082 -0.00115 0.00026
Br18 0.00063 0.00149 0.00000
Br19 0.00924 -0.00395 -0.01099
Br20 -0.00039 0.00015 0.00142
Br21 0.00058 0.00033 -0.00105
Br22 -0.00108 -0.00326 -0.00006
Br23 0.00023 0.00156 -0.00060
Br24 0.00040 0.00123 0.00175
Br25 0.00079 0.00011 0.00018
Br26 0.00003 -0.00204 -0.00094
Br27 -0.00128 -0.00025 -0.00006
Br28 -0.00218 -0.00067 0.00168
Br29 0.00078 -0.00056 -0.00054
Br30 0.00000 0.00131 0.00069
Br31 0.00185 0.00387 -0.00132
Br32 0.00027 -0.00114 -0.00049
Pb1 0.00027 0.00036 -0.00320
Pb2 -0.00341 0.00022 0.00001
Pb3 -0.00355 -0.00370 0.00247
Pb4 -0.00099 -0.00402 0.00131
Pb5 0.00102 -0.00203 -0.00330
Pb6 -0.00012 0.00002 0.00373
Pb7 0.00247 0.00334 0.00115
Pb8 -0.00575 -0.00028 0.00353
Pb9 0.00305 -0.00392 0.00008
Pb10 -0.00185 0.00007 -0.00314
Pb11 0.00548 0.00754 -0.00232

K13 moved by 0.01500 -0.00001 0.00000
O1 -0.00161 -0.00070 -0.00083
O2 0.00254 0.00918 -0.00438
O3 -0.00027 -0.00212 0.00279
O4 -0.00148 0.00379 0.00052
K1 -0.00197 -0.00041 -0.00140
K2 0.00071 -0.00159 -0.00047
K3 0.00034 -0.00063 0.00074
K4 0.00003 0.00060 0.00161
K5 -0.00024 -0.00076 -0.00085
K6 -0.00107 0.00041 -0.00071
K7 0.00198 -0.00037 0.00119
K8 -0.00034 0.00137 -0.00128
K9 0.00017 -0.00087 -0.00034
K10 0.00088 -0.00037 0.00117
K11 0.00047 0.00028 -0.00019
K12 0.00287 -0.00255 -0.00121
K13 -0.02941 0.00911 0.00860
K14 -0.00115 -0.00242 0.00026
K15 0.00002 -0.00082 0.00058
K16 -0.00029 0.00091 0.00124
Ca1 0.00020 -0.00070 0.00057
Br1 -0.00081 -0.00042 0.00016
Br2 -0.00047 0.00117 -0.00090
Br3 -0.00007 0.00011 -0.00225
Br4 0.00060 0.00164 0.00062
Br5 -0.00060 0.00055 0.00042
Br6 0.00276 -0.00114 0.00186
Br7 -0.00087 0.00062 0.00097
Br8 0.00016 0.00052 0.00015
Br9 -0.00071 0.00078 -0.00056
Br10 0.00005 0.00000 -0.00177
Br11 -0.00122 -0.00031 -0.00017
Br12 -0.00077 -0.00134 -0.00080
Br13 -0.00035 0.00011 0.00012
Br14 0.00202 0.00292 0.00266
Br15 0.00055 0.00019 -0.00104
Br16 -0.00075 -0.00087 -0.00108
Br17 0.00041 -0.00147 -0.00023
Br18 0.00102 0.00054 -0.00025
Br19 0.01201 -0.00969 -0.00723
Br20 -0.00014 0.00129 0.00074
Br21 0.00001 0.00074 -0.00009
Br22 -0.00090 -0.00196 0.00067
Br23 0.00167 0.00190 -0.00165
Br24 0.00060 0.00140 0.00143
Br25 0.00066 -0.00015 0.00041
Br26 -0.00155 -0.00141 -0.00087
Br27 0.00009 -0.00079 0.00186
Br28 -0.00089 -0.00014 0.00091
Br29 0.00031 -0.00061 -0.00015
Br30 0.00064 0.00138 0.00087
Br31 0.00035 0.00131 -0.00109
Br32 0.00238 -0.00398 -0.00477
Pb1 0.00064 0.00028 -0.00225
Pb2 0.00215 0.00091 -0.00029
Pb3 -0.00151 -0.00118 0.00046
Pb4 0.00175 -0.00456 0.00317
Pb5 0.00034 -0.00166 -0.00259
Pb6 0.00380 0.00210 0.00261
Pb7 0.00321 0.00303 0.00116
Pb8 -0.00571 -0.00078 0.00304
Pb9 0.00280 -0.00581 -0.00135
Pb10 0.00111 0.00248 -0.00255
Pb11 0.00286 0.00094 0.00199

K13 moved by -0.01500 0.00001 0.00000
O1 0.00282 -0.00204 -0.00038
O2 0.00295 0.00808 -0.00330
O3 -0.00044 -0.00290 0.00287
O4 0.00307 0.00227 -0.00424
K1 -0.00005 -0.00045 -0.00090
K2 0.00147 -0.00010 -0.00092
K3 0.00015 -0.00026 0.00060
K4 0.00013 0.00051 0.00172
K5 -0.00027 -0.00077 -0.00082
K6 0.00035 -0.00070 -0.00179
K7 -0.00088 0.00227 -0.00059
K8 -0.00037 0.00029 0.00065
K9 0.00045 -0.00102 -0.00042
K10 0.00090 -0.00034 0.00100
K11 0.00016 0.00037 0.00055
K12 0.00167 -0.00213 -0.00007
K13 0.02508 -0.00586 -0.00486
K14 0.00055 -0.00094 0.00026
K15 -0.00006 -0.00095 0.00054
K16 0.00149 0.00065 0.00026
Ca1 -0.00281 0.00150 0.00132
Br1 -0.00086 -0.00150 -0.00050
Br2 -0.00062 0.00121 -0.00092
Br3 -0.00006 0.00013 -0.00226
Br4 0.00096 0.00226 0.00039
Br5 -0.00085 0.00091 0.00114
Br6 -0.00076 -0.00155 -0.00278
Br7 -0.00083 0.00083 0.00044
Br8 0.00072 0.00072 0.00029
Br9 -0.00011 0.00099 -0.00067
Br10 0.00032 -0.00029 -0.00149
Br11 -0.00112 0.00018 -0.00065
Br12 0.00181 -0.00148 0.00041
Br13 -0.00046 0.00029 0.00011
Br14 -0.00337 -0.00239 -0.00180
Br15 0.00128 -0.00021 -0.00041
Br16 -0.00081 -0.00109 -0.00100
Br17 0.00118 -0.00118 -0.00051
Br18 0.00018 0.00269 0.00028
Br19 -0.01160 0.00782 0.00877
Br20 -0.00030 -0.00012 0.00098
Br21 0.00014 0.00068 -0.00022
Br22 -0.00076 -0.00184 0.00069
Br23 -0.00085 0.00144 -0.00091
Br24 0.00027 0.00113 0.00107
Br25 0.00050 -0.00013 0.00039
Br26 0.00172 -0.00214 -0.00021
Br27 -0.00193 0.00022 -0.00065
Br28 -0.00054 -0.00011 0.00104
Br29 0.00066 0.00024 -0.00001
Br30 0.00048 0.00170 0.00171
Br31 0.00189 0.00117 -0.00144
Br32 -0.00213 0.00136 0.00319
Pb1 -0.00010 -0.00019 -0.00157
Pb2 -0.00826 0.00048 0.00392
Pb3 -0.00153 -0.00080 0.00087
Pb4 -0.00378 -0.00305 0.00162
Pb5 0.00097 -0.00203 -0.00291
Pb6 -0.00369 0.00059 0.00419
Pb7 -0.00005 0.00395 -0.00276
Pb8 -0.00602 -0.00035 0.00230
Pb9 0.00255 -0.00515 -0.00177
Pb10 -0.00294 -0.00374 -0.00212
Pb11 0.00235 0.00084 0.00225

K13 moved by -0.00646 0.01354 0.00002
O1 0.00158 -0.00104 -0.00071
O2 0.00314 0.00863 -0.00384
O3 -0.00038 -0.00283 0.00281
O4 0.00146 0.00290 -0.00260
K1 -0.00040 -0.00041 0.00021
K2 0.00059 0.00103 -0.00187
K3 -0.00022 0.00012 0.00035
K4 0.00014 0.00049 0.00162
K5 -0.00024 -0.00072 -0.00078
K6 0.00054 0.00094 -0.00010
K7 -0.00143 0.00176 -0.00062
K8 0.00010 0.00031 -0.00062
K9 0.00082 -0.00055 -0.00074
K10 0.00089 -0.00038 0.00101
K11 0.00015 0.00031 0.00069
K12 0.00161 -0.00208 0.00003
K13 0.01632 -0.02091 -0.01235
K14 -0.00028 0.00124 0.00079
K15 0.00001 -0.00085 0.00058
K16 0.00109 -0.00031 0.00031
Ca1 -0.00328 0.00181 0.00130
Br1 -0.00066 -0.00164 -0.00056
Br2 -0.00061 0.00126 -0.00093
Br3 0.00000 0.00006 -0.00206
Br4 0.00073 0.00191 0.00041
Br5 -0.00082 0.00080 0.00078
Br6 0.00036 -0.00077 -0.00094
Br7 -0.00083 0.00093 0.00048
Br8 0.00046 0.00026 0.00034
Br9 -0.00044 0.00043 -0.00071
Br10 0.00024 -0.00015 -0.00167
Br11 -0.00132 0.00033 -0.00042
Br12 0.00122 -0.00098 0.00029
Br13 -0.00050 0.00017 0.00016
Br14 -0.00003 0.00225 0.00189
Br15 0.00133 0.00017 -0.00048
Br16 -0.00071 -0.00112 -0.00088
Br17 0.00111 -0.00162 -0.00056
Br18 -0.00076 0.00086 0.00005
Br19 -0.01260 0.00904 0.00947
Br20 0.00028 -0.00070 0.00075
Br21 0.00013 0.00065 -0.00025
Br22 -0.00081 -0.00183 0.00073
Br23 0.00007 0.00148 -0.00008
Br24 0.00035 0.00104 0.00090
Br25 0.00053 -0.00015 0.00029
Br26 0.00160 -0.00200 -0.00001
Br27 -0.00125 0.00149 -0.00125
Br28 -0.00051 -0.00010 0.00104
Br29 0.00021 -0.00058 0.00000
Br30 0.00048 0.00177 0.00144
Br31 0.00162 0.00144 -0.00127
Br32 -0.00214 0.00232 0.00417
Pb1 0.00004 0.00000 -0.00176
Pb2 -0.00496 -0.00091 0.00173
Pb3 -0.00165 -0.00073 0.00095
Pb4 -0.00190 -0.00368 0.00254
Pb5 0.00091 -0.00190 -0.00257
Pb6 -0.00116 0.00035 0.00375
Pb7 0.00034 0.00235 -0.00113
Pb8 -0.00628 -0.00037 0.00223
Pb9 0.00258 -0.00520 -0.00185
Pb10 0.00080 0.00280 -0.00259
Pb11 0.00233 0.00082 0.00210

K13 moved by 0.00646 -0.01354 -0.00002
O1 -0.00038 -0.00168 -0.00050
O2 0.00234 0.00863 -0.00385
O3 -0.00033 -0.00219 0.00286
O4 0.00010 0.00315 -0.00108
K1 -0.00162 -0.00045 -0.00251
K2 0.00159 -0.00270 0.00046
K3 0.00071 -0.00101 0.00100
K4 0.00002 0.00062 0.00171
K5 -0.00026 -0.00082 -0.00089
K6 -0.00125 -0.00122 -0.00238
K7 0.00255 0.00016 0.00122
K8 -0.00081 0.00135 -0.00001
K9 -0.00020 -0.00135 -0.00002
K10 0.00089 -0.00033 0.00116
K11 0.00048 0.00034 -0.00032
K12 0.00293 -0.00260 -0.00131
K13 -0.02063 0.02412 0.01625
K14 -0.00032 -0.00464 -0.00027
K15 -0.00005 -0.00092 0.00055
K16 0.00012 0.00188 0.00120
Ca1 0.00065 -0.00102 0.00059
Br1 -0.00101 -0.00027 0.00023
Br2 -0.00049 0.00113 -0.00089
Br3 -0.00014 0.00017 -0.00245
Br4 0.00082 0.00199 0.00060
Br5 -0.00064 0.00066 0.00078
Br6 0.00139 -0.00198 -0.00016
Br7 -0.00087 0.00051 0.00094
Br8 0.00042 0.00097 0.00010
Br9 -0.00037 0.00134 -0.00052
Br10 0.00013 -0.00014 -0.00158
Br11 -0.00102 -0.00045 -0.00040
Br12 -0.00019 -0.00185 -0.00069
Br13 -0.00031 0.00023 0.00007
Br14 -0.00127 -0.00157 -0.00098
Br15 0.00050 -0.00019 -0.00097
Br16 -0.00085 -0.00085 -0.00120
Br17 0.00049 -0.00102 -0.00018
Br18 0.00196 0.00240 -0.00002
Br19 0.01324 -0.01088 -0.00804
Br20 -0.00072 0.00187 0.00097
Br21 0.00002 0.00077 -0.00006
Br22 -0.00085 -0.00197 0.00063
Br23 0.00076 0.00178 -0.00243
Br24 0.00052 0.00148 0.00160
Br25 0.00064 -0.00012 0.00051
Br26 -0.00142 -0.00153 -0.00107
Br27 -0.00060 -0.00206 0.00242
Br28 -0.00092 -0.00015 0.00090
Br29 0.00076 0.00022 -0.00015
Br30 0.00064 0.00131 0.00114
Br31 0.00062 0.00104 -0.00126
Br32 0.00231 -0.00493 -0.00566
Pb1 0.00049 0.00010 -0.00207
Pb2 -0.00109 0.00229 0.00186
Pb3 -0.00139 -0.00125 0.00038
Pb4 -0.00014 -0.00393 0.00224
Pb5 0.00040 -0.00179 -0.00293
Pb6 0.00124 0.00232 0.00307
Pb7 0.00282 0.00463 -0.00045
Pb8 -0.00546 -0.00075 0.00311
Pb9 0.00276 -0.00576 -0.00128
Pb10 -0.00263 -0.00405 -0.00208
Pb11 0.00288 0.00096 0.00213

K13 moved by -0.00284 -0.00414 0.01413
O1 0.00187 -0.00196 0.00061
O2 0.00196 0.00909 -0.00459
O3 -0.00048 -0.00198 0.00251
O4 0.00157 0.00320 -0.00312
K1 -0.00087 0.00088 0.00015
K2 0.00166 -0.00224 -0.00078
K3 0.00065 -0.00074 0.00120
K4 0.00005 0.00048 0.00225
K5 -0.00025 -0.00073 -0.00039
K6 0.00023 0.00077 -0.00164
K7 0.00135 0.00076 -0.00068
K8 -0.00153 0.00001 0.00096
K9 -0.00016 -0.00141 0.00002
K10 0.00096 -0.00040 0.00155
K11 0.00018 0.00045 0.00093
K12 0.00189 -0.00220 -0.00027
K13 0.00755 -0.00606 -0.02350
K14 -0.00006 -0.00175 -0.00110
K15 -0.00008 -0.00087 0.00083
K16 0.00144 0.00101 0.00371
Ca1 -0.00276 0.00129 -0.00036
Br1 -0.00081 -0.00116 -0.00054
Br2 -0.00057 0.00109 -0.00146
Br3 -0.00029 0.00023 -0.00308
Br4 0.00087 0.00233 0.00088
Br5 -0.00062 0.00049 0.00027
Br6 0.00088 -0.00135 0.00132
Br7 -0.00039 0.00069 0.00007
Br8 0.00062 0.00078 0.00034
Br9 0.00012 0.00093 0.00000
Br10 0.00023 -0.00029 -0.00248
Br11 -0.00067 0.00020 -0.00098
Br12 0.00129 -0.00116 0.00118
Br13 -0.00037 0.00025 -0.00029
Br14 -0.00054 0.00040 0.00132
Br15 0.00058 -0.00001 -0.00106
Br16 -0.00088 -0.00059 -0.00157
Br17 0.00102 -0.00142 -0.00061
Br18 0.00081 0.00206 0.00143
Br19 -0.00699 0.00437 0.00677
Br20 -0.00058 0.00047 0.00167
Br21 0.00012 0.00064 -0.00050
Br22 -0.00085 -0.00192 0.00037
Br23 -0.00015 0.00278 -0.00082
Br24 0.00006 0.00114 0.00060
Br25 0.00033 -0.00006 -0.00006
Br26 -0.00065 -0.00169 0.00051
Br27 -0.00164 -0.00236 0.00617
Br28 -0.00099 -0.00025 0.00021
Br29 0.00058 -0.00003 0.00008
Br30 0.00045 0.00115 0.00057
Br31 0.00087 0.00152 -0.00110
Br32 -0.00212 0.00216 0.00584
Pb1 0.00008 -0.00055 -0.00121
Pb2 -0.00697 -0.00005 0.00147
Pb3 -0.00145 -0.00132 0.00168
Pb4 -0.00087 -0.00353 0.00294
Pb5 0.00080 -0.00169 -0.00147
Pb6 -0.00013 0.00161 0.00078
Pb7 0.00481 0.00423 -0.00072
Pb8 -0.00493 -0.00089 0.00454
Pb9 0.00306 -0.00588 -0.00146
Pb10 -0.00177 -0.00184 -0.00296
Pb11 0.00251 0.00090 0.00310

K13 moved by 0.00284 0.00414 -0.01413
O1 -0.00066 -0.00077 -0.00181
O2 0.00353 0.00816 -0.00309
O3 -0.00023 -0.00305 0.00315
O4 0.00000 0.00285 -0.00057
K1 -0.00115 -0.00176 -0.00246
K2 0.00052 0.00056 -0.00061
K3 -0.00015 -0.00015 0.00014
K4 0.00011 0.00063 0.00108
K5 -0.00026 -0.00080 -0.00128
K6 -0.00094 -0.00106 -0.00087
K7 -0.00025 0.00116 0.00126
K8 0.00084 0.00166 -0.00162
K9 0.00078 -0.00049 -0.00077
K10 0.00083 -0.00031 0.00062
K11 0.00046 0.00020 -0.00056
K12 0.00265 -0.00247 -0.00101
K13 -0.01129 0.00870 0.02726
K14 -0.00054 -0.00160 0.00162
K15 0.00004 -0.00089 0.00030
K16 -0.00022 0.00056 -0.00215
Ca1 0.00014 -0.00050 0.00223
Br1 -0.00086 -0.00076 0.00020
Br2 -0.00052 0.00129 -0.00037
Br3 0.00015 0.00000 -0.00143
Br4 0.00069 0.00156 0.00014
Br5 -0.00084 0.00097 0.00130
Br6 0.00090 -0.00139 -0.00240
Br7 -0.00131 0.00076 0.00134
Br8 0.00026 0.00046 0.00010
Br9 -0.00093 0.00084 -0.00123
Br10 0.00014 -0.00001 -0.00078
Br11 -0.00166 -0.00033 0.00016
Br12 -0.00024 -0.00166 -0.00157
Br13 -0.00044 0.00015 0.00052
Br14 -0.00068 0.00035 -0.00036
Br15 0.00125 -0.00001 -0.00038
Br16 -0.00068 -0.00138 -0.00050
Br17 0.00057 -0.00122 -0.00012
Br18 0.00039 0.00118 -0.00141
Br19 0.00716 -0.00599 -0.00490
Br20 0.00014 0.00070 0.00005
Br21 0.00003 0.00078 0.00019
Br22 -0.00080 -0.00189 0.00099
Br23 0.00098 0.00048 -0.00165
Br24 0.00081 0.00138 0.00190
Br25 0.00083 -0.00021 0.00086
Br26 0.00081 -0.00185 -0.00160
Br27 -0.00031 0.00192 -0.00540
Br28 -0.00044 -0.00001 0.00173
Br29 0.00039 -0.00034 -0.00024
Br30 0.00067 0.00193 0.00201
Br31 0.00137 0.00096 -0.00144
Br32 0.00224 -0.00466 -0.00732
Pb1 0.00044 0.00065 -0.00263
Pb2 0.00087 0.00144 0.00213
Pb3 -0.00159 -0.00066 -0.00034
Pb4 -0.00117 -0.00408 0.00185
Pb5 0.00051 -0.00200 -0.00403
Pb6 0.00021 0.00106 0.00603
Pb7 -0.00168 0.00275 -0.00085
Pb8 -0.00680 -0.00023 0.00080
Pb9 0.00229 -0.00507 -0.00166
Pb10 -0.00005 0.00059 -0.00171
Pb11 0.00270 0.00088 0.00114

K14 moved by 0.01500 -0.00001 0.00000
O1 0.00120 -0.00131 -0.00046
O2 0.00274 0.00915 -0.00442
O3 -0.00001 -0.00173 0.00276
O4 0.00041 0.00293 -0.00139
K1 -0.00232 -0.00082 -0.00056
K2 0.00277 -0.00217 -0.00165
K3 0.00000 -0.00021 0.00141
K4 0.00009 0.00057 0.00166
K5 -0.00026 -0.00072 -0.00090
K6 0.00041 -0.00027 -0.00124
K7 0.00239 0.00303 0.00219
K8 -0.00010 0.00143 -0.00025
K9 0.00031 -0.00114 -0.00106
K10 0.00083 -0.00038 0.00109
K11 0.00030 0.00029 0.00022
K12 0.00304 -0.00212 -0.00121
K13 -0.00275 0.00102 0.00177
K14 -0.02859 0.00081 0.00275
K15 0.00020 -0.00095 0.00112
K16 0.00065 0.00074 0.00078
Ca1 -0.00452 -0.00168 0.00169
Br1 0.00149 -0.00122 -0.00317
Br2 -0.00054 0.00121 -0.00097
Br3 -0.00006 0.00009 -0.00232
Br4 0.00015 0.00210 0.00108
Br5 -0.00078 0.00071 0.00084
Br6 0.00073 -0.00173 -0.00061
Br7 -0.00089 0.00058 0.00085
Br8 -0.00113 0.00085 -0.00070
Br9 0.00345 0.00304 -0.00356
Br10 0.00019 0.00007 -0.00110
Br11 -0.00110 0.00001 -0.00039
Br12 0.00020 -0.00177 -0.00008
Br13 -0.00042 0.00016 0.00018
Br14 0.00634 -0.00577 0.00205
Br15 0.00088 -0.00015 -0.00083
Br16 -0.00108 -0.00090 -0.00110
Br17 0.00121 -0.00132 -0.00032
Br18 -0.00043 0.00057 0.00010
Br19 0.00311 0.00190 0.00029
Br20 0.00489 -0.00042 0.00265
Br21 -0.00004 0.00060 -0.00017
Br22 -0.00055 -0.00210 0.00059
Br23 0.00181 0.00148 -0.00165
Br24 0.00025 0.00136 0.00097
Br25 0.00084 -0.00020 0.00051
Br26 0.00095 -0.00090 -0.00029
Br27 -0.00066 0.00001 0.00051
Br28 -0.00075 -0.00011 0.00093
Br29 0.00051 -0.00031 -0.00006
Br30 0.00056 0.00171 0.00105
Br31 0.00088 0.00113 -0.00141
Br32 0.00024 -0.00078 -0.00096
Pb1 0.00040 -0.00012 -0.00223
Pb2 -0.00254 0.00022 0.00112
Pb3 -0.00108 -0.00154 -0.00096
Pb4 -0.00089 -0.00349 0.00203
Pb5 0.00075 -0.00182 -0.00256
Pb6 -0.00034 0.00327 0.00400
Pb7 0.00220 0.00193 0.00010
Pb8 -0.00585 -0.00091 0.00280
Pb9 0.00132 -0.00597 -0.00133
Pb10 0.00626 0.00100 -0.00232
Pb11 0.00272 0.00109 0.00220

K14 moved by -0.01500 0.00001 0.00000
O1 0.00001 -0.00142 -0.00074
O2 0.00275 0.00811 -0.00326
O3 -0.00070 -0.00330 0.00290
O4 0.00115 0.00313 -0.00230
K1 0.00031 -0.00005 -0.00173
K2 -0.00058 0.00046 0.00025
K3 0.00049 -0.00067 -0.00007
K4 0.00006 0.00054 0.00167
K5 -0.00025 -0.00081 -0.00076
K6 -0.00113 -0.00001 -0.00126
K7 -0.00129 -0.00108 -0.00157
K8 -0.00061 0.00022 -0.00038
K9 0.00031 -0.00075 0.00030
K10 0.00096 -0.00033 0.00107
K11 0.00034 0.00035 0.00014
K12 0.00150 -0.00254 -0.00007
K13 -0.00105 0.00179 0.00182
K14 0.02824 -0.00429 -0.00220
K15 -0.00024 -0.00082 0.00000
K16 0.00056 0.00082 0.00074
Ca1 0.00189 0.00249 0.00017
Br1 -0.00313 -0.00071 0.00272
Br2 -0.00055 0.00117 -0.00085
Br3 -0.00008 0.00014 -0.00219
Br4 0.00141 0.00180 -0.00007
Br5 -0.00067 0.00076 0.00073
Br6 0.00102 -0.00101 -0.00048
Br7 -0.00081 0.00086 0.00056
Br8 0.00202 0.00038 0.00115
Br9 -0.00436 -0.00141 0.00245
Br10 0.00017 -0.00036 -0.00216
Br11 -0.00124 -0.00014 -0.00043
Br12 0.00083 -0.00106 -0.00031
Br13 -0.00039 0.00025 0.00006
Br14 -0.00794 0.00685 -0.00120
Br15 0.00095 0.00013 -0.00062
Br16 -0.00047 -0.00107 -0.00097
Br17 0.00039 -0.00132 -0.00041
Br18 0.00161 0.00264 -0.00006
Br19 -0.00303 -0.00325 0.00157
Br20 -0.00506 0.00146 -0.00075
Br21 0.00020 0.00082 -0.00013
Br22 -0.00110 -0.00170 0.00078
Br23 -0.00100 0.00185 -0.00095
Br24 0.00062 0.00116 0.00153
Br25 0.00033 -0.00007 0.00030
Br26 -0.00078 -0.00265 -0.00080
Br27 -0.00118 -0.00058 0.00071
Br28 -0.00068 -0.00014 0.00102
Br29 0.00039 -0.00009 -0.00014
Br30 0.00056 0.00137 0.00152
Br31 0.00136 0.00135 -0.00112
Br32 0.00005 -0.00192 -0.00075
Pb1 0.00013 0.00022 -0.00161
Pb2 -0.00353 0.00117 0.00248
Pb3 -0.00196 -0.00043 0.00230
Pb4 -0.00114 -0.00413 0.00276
Pb5 0.00056 -0.00186 -0.00295
Pb6 0.00042 -0.00059 0.00281
Pb7 0.00095 0.00505 -0.00167
Pb8 -0.00588 -0.00021 0.00254
Pb9 0.00402 -0.00499 -0.00179
Pb10 -0.00820 -0.00228 -0.00235
Pb11 0.00248 0.00069 0.00203

K14 moved by -0.00646 0.01354 0.00002
O1 0.00019 -0.00282 -0.00009
O2 0.00297 0.00769 -0.00342
O3 -0.00016 -0.00291 0.00263
O4 0.00123 0.00290 -0.00224
K1 -0.00092 0.00001 -0.00369
K2 -0.00068 0.00003 0.00026
K3 0.00064 -0.00108 0.00030
K4 0.00007 0.00061 0.00172
K5 -0.00023 -0.00086 -0.00090
K6 -0.00068 0.00013 -0.00138
K7 0.00155 0.00001 0.00068
K8 -0.00031 0.00113 -0.00049
K9 0.00004 -0.00153 -0.00020
K10 0.00093 -0.00031 0.00118
K11 0.00028 0.00043 0.00014
K12 0.00248 -0.00278 -0.00104
K13 -0.00220 0.00422 0.00237
K14 0.01436 -0.02621 0.00356
K15 -0.00004 -0.00099 0.00049
K16 0.00060 0.00126 0.00106
Ca1 -0.00093 0.00507 -0.00265
Br1 -0.00249 -0.00022 0.00199
Br2 -0.00055 0.00113 -0.00095
Br3 -0.00013 0.00018 -0.00233
Br4 0.00107 0.00216 0.00046
Br5 -0.00075 0.00070 0.00082
Br6 0.00019 -0.00179 -0.00050
Br7 -0.00102 0.00065 0.00094
Br8 0.00087 0.00083 0.00040
Br9 -0.00009 0.00293 -0.00215
Br10 0.00019 -0.00032 -0.00203
Br11 -0.00099 -0.00014 -0.00055
Br12 0.00060 -0.00206 -0.00038
Br13 -0.00036 0.00028 0.00009
Br14 -0.00820 0.00919 -0.00158
Br15 0.00067 -0.00008 -0.00086
Br16 -0.00063 -0.00110 -0.00102
Br17 0.00059 -0.00141 0.00010
Br18 0.00105 0.00213 -0.00007
Br19 0.00112 0.00366 0.00013
Br20 -0.00338 0.00275 -0.00047
Br21 0.00012 0.00081 -0.00009
Br22 -0.00112 -0.00202 0.00053
Br23 -0.00031 0.00481 0.00170
Br24 0.00054 0.00121 0.00148
Br25 0.00043 0.00002 0.00038
Br26 -0.00049 -0.00456 -0.00148
Br27 -0.00051 -0.00097 0.00078
Br28 -0.00074 -0.00014 0.00100
Br29 0.00001 0.00088 0.00025
Br30 0.00080 0.00129 0.00126
Br31 0.00099 0.00086 -0.00133
Br32 0.00051 -0.00213 -0.00072
Pb1 0.00024 -0.00002 -0.00183
Pb2 -0.00399 0.00172 0.00251
Pb3 -0.00178 -0.00069 0.00169
Pb4 -0.00073 -0.00328 0.00227
Pb5 0.00058 -0.00190 -0.00293
Pb6 0.00177 0.00323 0.00309
Pb7 0.00057 0.00587 -0.00103
Pb8 -0.00604 -0.00021 0.00261
Pb9 0.00295 -0.00451 -0.00024
Pb10 -0.00350 -0.00471 -0.00230
Pb11 0.00277 0.00098 0.00209

K14 moved by 0.00646 -0.01354 -0.00002
O1 0.00103 0.00009 -0.00112
O2 0.00252 0.00956 -0.00426
O3 -0.00055 -0.00212 0.00303
O4 0.00034 0.00316 -0.00145
K1 -0.00109 -0.00088 0.00137
K2 0.00288 -0.00172 -0.00165
K3 -0.00015 0.00020 0.00104
K4 0.00008 0.00051 0.00161
K5 -0.00027 -0.00067 -0.00077
K6 -0.00004 -0.00041 -0.00112
K7 -0.00046 0.00190 -0.00010
K8 -0.00039 0.00053 -0.00015
K9 0.00059 -0.00036 -0.00056
K10 0.00085 -0.00039 0.00099
K11 0.00036 0.00022 0.00023
K12 0.00206 -0.00189 -0.00023
K13 -0.00160 -0.00135 0.00123
K14 -0.01470 0.02238 -0.00310
K15 0.00000 -0.00078 0.00064
K16 0.00061 0.00030 0.00046
Ca1 -0.00169 -0.00432 0.00458
Br1 0.00083 -0.00167 -0.00237
Br2 -0.00054 0.00125 -0.00087
Br3 0.00000 0.00005 -0.00218
Br4 0.00049 0.00173 0.00056
Br5 -0.00070 0.00077 0.00075
Br6 0.00156 -0.00096 -0.00058
Br7 -0.00068 0.00080 0.00047
Br8 0.00001 0.00041 0.00005
Br9 -0.00075 -0.00117 0.00093
Br10 0.00018 0.00003 -0.00123
Br11 -0.00136 0.00001 -0.00026
Br12 0.00043 -0.00077 -0.00001
Br13 -0.00045 0.00012 0.00014
Br14 0.00641 -0.00805 0.00239
Br15 0.00117 0.00007 -0.00059
Br16 -0.00093 -0.00087 -0.00106
Br17 0.00101 -0.00124 -0.00084
Br18 0.00012 0.00107 0.00011
Br19 -0.00099 -0.00500 0.00172
Br20 0.00314 -0.00166 0.00232
Br21 0.00003 0.00061 -0.00022
Br22 -0.00054 -0.00178 0.00084
Br23 0.00113 -0.00142 -0.00416
Br24 0.00033 0.00131 0.00102
Br25 0.00073 -0.00029 0.00042
Br26 0.00067 0.00102 0.00041
Br27 -0.00133 0.00040 0.00044
Br28 -0.00068 -0.00011 0.00095
Br29 0.00095 -0.00124 -0.00040
Br30 0.00032 0.00179 0.00132
Br31 0.00125 0.00161 -0.00120
Br32 -0.00022 -0.00056 -0.00099
Pb1 0.00029 0.00011 -0.00200
Pb2 -0.00208 -0.00034 0.00109
Pb3 -0.00126 -0.00128 -0.00035
Pb4 -0.00130 -0.00433 0.00253
Pb5 0.00074 -0.00179 -0.00257
Pb6 -0.00171 -0.00056 0.00372
Pb7 0.00258 0.00110 -0.00056
Pb8 -0.00570 -0.00091 0.00273
Pb9 0.00239 -0.00644 -0.00289
Pb10 0.00168 0.00342 -0.00237
Pb11 0.00244 0.00080 0.00215

K14 moved by -0.00284 -0.00414 0.01413
O1 0.00085 -0.00008 -0.00034
O2 0.00323 0.00781 -0.00376
O3 -0.00041 -0.00337 0.00219
O4 0.00053 0.00316 -0.00199
K1 0.00001 -0.00266 0.00165
K2 0.00037 -0.00015 -0.00165
K3 0.00083 -0.00065 0.00181
K4 0.00008 0.00057 0.00211
K5 -0.00032 -0.00089 -0.00029
K6 -0.00036 -0.00032 -0.00110
K7 0.00148 0.00190 -0.00073
K8 -0.00034 0.00071 -0.00033
K9 -0.00045 -0.00103 0.00101
K10 0.00099 -0.00028 0.00157
K11 0.00032 0.00029 0.00057
K12 0.00137 -0.00284 -0.00015
K13 -0.00154 0.00124 0.00043
K14 0.00661 0.00961 -0.02882
K15 0.00009 -0.00094 0.00080
K16 0.00069 0.00138 0.00140
Ca1 -0.00008 -0.00450 0.00229
Br1 -0.00446 -0.00068 0.00596
Br2 -0.00057 0.00118 -0.00130
Br3 -0.00023 0.00017 -0.00306
Br4 0.00095 0.00176 0.00052
Br5 -0.00059 0.00067 0.00028
Br6 0.00080 -0.00132 -0.00020
Br7 -0.00054 0.00100 0.00024
Br8 0.00117 0.00050 0.00117
Br9 -0.00368 -0.00251 0.00460
Br10 0.00022 -0.00053 -0.00311
Br11 -0.00082 -0.00019 -0.00082
Br12 0.00048 -0.00068 0.00039
Br13 -0.00031 0.00028 -0.00026
Br14 0.00060 -0.00166 0.00198
Br15 0.00051 -0.00018 -0.00113
Br16 -0.00050 -0.00115 -0.00120
Br17 0.00083 -0.00083 -0.00110
Br18 0.00061 0.00156 0.00070
Br19 -0.00195 -0.00412 0.00366
Br20 0.00093 -0.00041 0.00331
Br21 0.00022 0.00085 -0.00046
Br22 -0.00115 -0.00205 0.00027
Br23 -0.00011 0.00391 0.00477
Br24 0.00009 0.00139 0.00063
Br25 0.00013 0.00009 -0.00042
Br26 -0.00028 -0.00136 0.00100
Br27 -0.00124 -0.00004 0.00075
Br28 -0.00076 -0.00018 0.00050
Br29 -0.00021 -0.00031 0.00152
Br30 0.00032 0.00160 0.00111
Br31 0.00124 0.00131 -0.00087
Br32 0.00009 -0.00106 -0.00086
Pb1 0.00018 0.00023 -0.00117
Pb2 -0.00319 0.00041 0.00116
Pb3 -0.00219 -0.00038 0.00408
Pb4 -0.00103 -0.00442 0.00303
Pb5 0.00091 -0.00198 -0.00159
Pb6 -0.00001 -0.00121 0.00134
Pb7 0.00191 0.00339 -0.00151
Pb8 -0.00597 0.00003 0.00323
Pb9 0.00320 -0.00319 -0.00080
Pb10 -0.00203 0.00030 -0.00590
Pb11 0.00247 0.00087 0.00288

K14 moved by 0.00284 0.00414 -0.01413
O1 0.00035 -0.00264 -0.00086
O2 0.00225 0.00945 -0.00393
O3 -0.00030 -0.00165 0.00347
O4 0.00104 0.00290 -0.00169
K1 -0.00204 0.00183 -0.00398
K2 0.00182 -0.00154 0.00027
K3 -0.00033 -0.00024 -0.00046
K4 0.00008 0.00055 0.00122
K5 -0.00019 -0.00064 -0.00138
K6 -0.00036 0.00004 -0.00140
K7 -0.00039 0.00002 0.00132
K8 -0.00036 0.00095 -0.00030
K9 0.00106 -0.00086 -0.00175
K10 0.00079 -0.00043 0.00059
K11 0.00031 0.00035 -0.00020
K12 0.00318 -0.00183 -0.00113
K13 -0.00227 0.00158 0.00316
K14 -0.00741 -0.01288 0.02938
K15 -0.00013 -0.00083 0.00032
K16 0.00052 0.00018 0.00012
Ca1 -0.00252 0.00524 -0.00042
Br1 0.00306 -0.00134 -0.00677
Br2 -0.00052 0.00120 -0.00052
Br3 0.00009 0.00006 -0.00145
Br4 0.00061 0.00214 0.00049
Br5 -0.00086 0.00080 0.00129
Br6 0.00095 -0.00144 -0.00088
Br7 -0.00116 0.00044 0.00117
Br8 -0.00029 0.00073 -0.00073
Br9 0.00263 0.00402 -0.00564
Br10 0.00015 0.00024 -0.00016
Br11 -0.00152 0.00006 0.00000
Br12 0.00055 -0.00214 -0.00079
Br13 -0.00050 0.00012 0.00049
Br14 -0.00183 0.00236 -0.00102
Br15 0.00133 0.00016 -0.00032
Br16 -0.00106 -0.00082 -0.00088
Br17 0.00076 -0.00181 0.00036
Br18 0.00056 0.00163 -0.00066
Br19 0.00208 0.00282 -0.00179
Br20 -0.00132 0.00156 -0.00156
Br21 -0.00007 0.00057 0.00015
Br22 -0.00050 -0.00175 0.00109
Br23 0.00092 -0.00038 -0.00704
Br24 0.00078 0.00113 0.00187
Br25 0.00104 -0.00036 0.00122
Br26 0.00044 -0.00218 -0.00209
Br27 -0.00060 -0.00052 0.00046
Br28 -0.00067 -0.00007 0.00145
Br29 0.00116 -0.00006 -0.00169
Br30 0.00080 0.00147 0.00147
Br31 0.00100 0.00117 -0.00166
Br32 0.00020 -0.00164 -0.00085
Pb1 0.00035 -0.00013 -0.00267
Pb2 -0.00288 0.00097 0.00244
Pb3 -0.00084 -0.00160 -0.00275
Pb4 -0.00100 -0.00320 0.00176
Pb5 0.00040 -0.00171 -0.00392
Pb6 0.00010 0.00388 0.00545
Pb7 0.00124 0.00359 -0.00005
Pb8 -0.00576 -0.00115 0.00211
Pb9 0.00214 -0.00779 -0.00232
Pb10 0.00022 -0.00154 0.00122
Pb11 0.00274 0.00091 0.00136

K15 moved by 0.01500 -0.00001 0.00000
O1 0.00060 -0.00134 -0.00058
O2 0.00200 0.00891 -0.00319
O3 -0.00175 -0.00293 0.00312
O4 0.00076 0.00307 -0.00186
K1 -0.00005 0.00064 -0.00051
K2 0.00162 -0.00055 -0.00125
K3 0.00021 -0.00045 0.00071
K4 -0.00047 0.00125 0.00230
K5 0.00047 -0.00064 -0.00086
K6 -0.00037 -0.00012 -0.00138
K7 0.00059 0.00093 0.00022
K8 -0.00122 0.00132 -0.00058
K9 0.00035 -0.00092 -0.00040
K10 0.00147 -0.00088 0.00044
K11 0.00012 0.00043 0.00082
K12 0.00324 -0.00310 -0.00109
K13 -0.00186 0.00146 0.00175
K14 -0.00008 -0.00159 0.00045
K15 -0.01486 -0.00534 0.00621
K16 0.00060 0.00070 0.00064
Ca1 -0.00132 0.00045 0.00104
Br1 -0.00159 -0.00096 -0.00007
Br2 0.00035 0.00096 -0.00222
Br3 -0.00014 0.00042 -0.00230
Br4 0.00078 0.00191 0.00042
Br5 -0.00082 0.00079 0.00114
Br6 0.00087 -0.00137 -0.00051
Br7 -0.00109 0.00079 0.00074
Br8 0.00545 -0.00094 -0.00352
Br9 -0.00015 0.00074 -0.00066
Br10 -0.00014 -0.00022 -0.00189
Br11 -0.00112 -0.00007 -0.00046
Br12 0.00056 -0.00112 -0.00008
Br13 -0.00063 -0.00020 0.00017
Br14 -0.00042 0.00036 0.00013
Br15 0.00086 0.00003 -0.00066
Br16 0.00250 0.00300 -0.00159
Br17 0.00077 -0.00132 -0.00045
Br18 0.00086 0.00152 0.00016
Br19 -0.00014 -0.00073 0.00098
Br20 -0.00030 0.00056 0.00095
Br21 -0.00023 0.00295 -0.00040
Br22 0.00007 -0.00293 0.00022
Br23 0.00039 0.00169 -0.00129
Br24 0.00085 0.00115 0.00161
Br25 -0.00237 -0.00025 0.00128
Br26 -0.00001 -0.00182 -0.00075
Br27 -0.00121 -0.00075 0.00075
Br28 -0.00092 -0.00024 0.00069
Br29 0.00304 -0.00124 0.00056
Br30 0.00172 0.00499 0.00105
Br31 0.00114 0.00160 -0.00123
Br32 0.00018 -0.00134 -0.00084
Pb1 0.00026 0.00020 -0.00183
Pb2 -0.00316 0.00068 0.00175
Pb3 0.00328 -0.00200 0.00141
Pb4 -0.00087 -0.00387 0.00239
Pb5 0.00015 -0.00052 -0.00471
Pb6 0.00004 0.00103 0.00358
Pb7 0.00140 0.00386 -0.00007
Pb8 -0.00408 0.00058 0.00257
Pb9 0.00487 -0.00682 -0.00172
Pb10 -0.00400 0.00042 -0.00260
Pb11 0.00297 -0.00281 0.00128

K15 moved by -0.01500 0.00001 0.00000
O1 0.00060 -0.00138 -0.00062
O2 0.00348 0.00836 -0.00450
O3 0.00105 -0.00207 0.00253
O4 0.00081 0.00300 -0.00182
K1 -0.00196 -0.00148 -0.00178
K2 0.00057 -0.00114 -0.00013
K3 0.00028 -0.00043 0.00063
K4 0.00063 -0.00013 0.00103
K5 -0.00098 -0.00089 -0.00082
K6 -0.00035 -0.00016 -0.00112
K7 0.00051 0.00099 0.00037
K8 0.00052 0.00034 -0.00005
K9 0.00027 -0.00097 -0.00036
K10 0.00031 0.00016 0.00172
K11 0.00052 0.00021 -0.00046
K12 0.00130 -0.00156 -0.00018
K13 -0.00194 0.00136 0.00184
K14 -0.00052 -0.00177 0.00008
K15 0.01522 0.00385 -0.00534
K16 0.00061 0.00086 0.00089
Ca1 -0.00130 0.00034 0.00083
Br1 -0.00008 -0.00096 -0.00027
Br2 -0.00145 0.00143 0.00042
Br3 0.00001 -0.00019 -0.00221
Br4 0.00077 0.00198 0.00059
Br5 -0.00063 0.00068 0.00043
Br6 0.00088 -0.00138 -0.00057
Br7 -0.00061 0.00065 0.00068
Br8 -0.00464 0.00221 0.00415
Br9 -0.00066 0.00103 -0.00057
Br10 0.00050 -0.00007 -0.00136
Br11 -0.00123 -0.00006 -0.00036
Br12 0.00048 -0.00170 -0.00031
Br13 -0.00018 0.00060 0.00006
Br14 -0.00082 0.00036 0.00082
Br15 0.00098 -0.00005 -0.00078
Br16 -0.00435 -0.00522 -0.00048
Br17 0.00083 -0.00133 -0.00029
Br18 0.00031 0.00168 -0.00012
Br19 0.00017 -0.00074 0.00092
Br20 -0.00014 0.00062 0.00078
Br21 0.00033 -0.00151 0.00007
Br22 -0.00170 -0.00095 0.00112
Br23 0.00042 0.00166 -0.00127
Br24 0.00002 0.00137 0.00089
Br25 0.00355 -0.00003 -0.00046
Br26 0.00018 -0.00171 -0.00034
Br27 -0.00062 0.00019 0.00047
Br28 -0.00052 -0.00001 0.00126
Br29 -0.00203 0.00084 -0.00063
Br30 -0.00063 -0.00190 0.00153
Br31 0.00110 0.00088 -0.00131
Br32 0.00011 -0.00136 -0.00087
Pb1 0.00027 -0.00011 -0.00201
Pb2 -0.00291 0.00071 0.00185
Pb3 -0.00633 0.00000 -0.00008
Pb4 -0.00117 -0.00374 0.00240
Pb5 0.00113 -0.00317 -0.00079
Pb6 0.00004 0.00165 0.00322
Pb7 0.00176 0.00311 -0.00152
Pb8 -0.00765 -0.00172 0.00277
Pb9 0.00047 -0.00416 -0.00140
Pb10 0.00217 -0.00167 -0.00207
Pb11 0.00224 0.00461 0.00296

K15 moved by -0.00646 0.01354 0.00002
O1 0.00065 -0.00141 -0.00054
O2 0.00357 0.00646 -0.00366
O3 0.00062 -0.00259 0.00238
O4 0.00079 0.00311 -0.00195
K1 -0.00030 -0.00074 -0.00096
K2 0.00094 -0.00106 -0.00085
K3 0.00022 -0.00037 0.00067
K4 0.00086 0.00154 0.00267
K5 -0.00069 -0.00075 -0.00088
K6 -0.00034 -0.00015 -0.00128
K7 0.00051 0.00098 0.00037
K8 0.00040 0.00265 -0.00150
K9 0.00032 -0.00091 -0.00037
K10 0.00014 -0.00032 0.00184
K11 0.00051 -0.00005 -0.00018
K12 0.00117 -0.00178 -0.00016
K13 -0.00186 0.00145 0.00186
K14 -0.00045 -0.00185 0.00008
K15 0.00211 -0.02644 -0.00466
K16 0.00057 0.00081 0.00095
Ca1 -0.00132 0.00035 0.00089
Br1 -0.00044 -0.00055 -0.00013
Br2 -0.00093 0.00248 0.00083
Br3 0.00007 -0.00045 -0.00233
Br4 0.00076 0.00197 0.00061
Br5 -0.00097 0.00108 0.00109
Br6 0.00087 -0.00138 -0.00055
Br7 -0.00075 0.00008 0.00068
Br8 -0.00297 0.00222 0.00278
Br9 -0.00055 0.00095 -0.00052
Br10 0.00029 -0.00001 -0.00172
Br11 -0.00129 -0.00010 -0.00055
Br12 0.00058 -0.00157 -0.00032
Br13 -0.00054 0.00001 0.00015
Br14 -0.00073 0.00059 0.00028
Br15 0.00098 -0.00005 -0.00081
Br16 -0.00079 0.00067 -0.00113
Br17 0.00083 -0.00134 -0.00030
Br18 0.00039 0.00179 0.00018
Br19 0.00005 -0.00076 0.00089
Br20 -0.00018 0.00060 0.00083
Br21 0.00106 -0.00130 0.00012
Br22 -0.00124 0.00115 0.00178
Br23 0.00040 0.00167 -0.00133
Br24 0.00048 0.00131 0.00140
Br25 0.00073 0.00071 0.00013
Br26 0.00024 -0.00224 -0.00052
Br27 -0.00133 -0.00070 0.00053
Br28 -0.00056 -0.00047 0.00101
Br29 -0.00140 0.00171 -0.00057
Br30 0.00374 0.01229 0.00095
Br31 0.00168 0.00053 -0.00103
Br32 0.00011 -0.00134 -0.00087
Pb1 0.00033 0.00006 -0.00190
Pb2 -0.00300 0.00073 0.00200
Pb3 -0.00191 -0.00227 0.00105
Pb4 -0.00102 -0.00390 0.00242
Pb5 0.00178 -0.00267 -0.00488
Pb6 -0.00011 0.00164 0.00320
Pb7 0.00072 0.00623 0.00068
Pb8 -0.00588 0.00128 0.00267
Pb9 -0.00057 -0.00421 -0.00222
Pb10 0.00137 -0.00208 -0.00226
Pb11 0.00125 0.00671 0.00298

K15 moved by 0.00646 -0.01354 -0.00002
O1 0.00056 -0.00131 -0.00066
O2 0.00190 0.01080 -0.00401
O3 -0.00134 -0.00244 0.00329
O4 0.00078 0.00295 -0.00174
K1 -0.00171 -0.00013 -0.00134
K2 0.00124 -0.00062 -0.00054
K3 0.00028 -0.00052 0.00066
K4 -0.00072 -0.00042 0.00066
K5 0.00017 -0.00078 -0.00079
K6 -0.00038 -0.00013 -0.00122
K7 0.00058 0.00095 0.00022
K8 -0.00112 -0.00100 0.00088
K9 0.00030 -0.00098 -0.00039
K10 0.00165 -0.00038 0.00032
K11 0.00013 0.00069 0.00055
K12 0.00336 -0.00289 -0.00110
K13 -0.00194 0.00137 0.00174
K14 -0.00015 -0.00151 0.00044
K15 -0.00252 0.02455 0.00573
K16 0.00064 0.00075 0.00057
Ca1 -0.00130 0.00044 0.00098
Br1 -0.00124 -0.00137 -0.00021
Br2 -0.00016 -0.00008 -0.00263
Br3 -0.00020 0.00069 -0.00217
Br4 0.00079 0.00192 0.00041
Br5 -0.00048 0.00038 0.00048
Br6 0.00088 -0.00137 -0.00054
Br7 -0.00095 0.00137 0.00073
Br8 0.00383 -0.00101 -0.00226
Br9 -0.00026 0.00082 -0.00070
Br10 0.00008 -0.00028 -0.00154
Br11 -0.00106 -0.00003 -0.00027
Br12 0.00046 -0.00125 -0.00007
Br13 -0.00027 0.00039 0.00009
Br14 -0.00052 0.00013 0.00066
Br15 0.00085 0.00003 -0.00063
Br16 -0.00077 -0.00263 -0.00095
Br17 0.00076 -0.00130 -0.00044
Br18 0.00078 0.00141 -0.00015
Br19 -0.00002 -0.00071 0.00101
Br20 -0.00026 0.00058 0.00089
Br21 -0.00095 0.00276 -0.00046
Br22 -0.00022 -0.00537 -0.00053
Br23 0.00041 0.00168 -0.00123
Br24 0.00039 0.00122 0.00110
Br25 0.00044 -0.00098 0.00067
Br26 -0.00008 -0.00130 -0.00057
Br27 -0.00051 0.00013 0.00069
Br28 -0.00088 0.00022 0.00093
Br29 0.00241 -0.00209 0.00048
Br30 -0.00242 -0.00868 0.00164
Br31 0.00056 0.00195 -0.00151
Br32 0.00018 -0.00136 -0.00084
Pb1 0.00020 0.00003 -0.00194
Pb2 -0.00307 0.00066 0.00160
Pb3 -0.00113 0.00028 0.00029
Pb4 -0.00101 -0.00372 0.00237
Pb5 -0.00046 -0.00104 -0.00062
Pb6 0.00019 0.00103 0.00360
Pb7 0.00244 0.00076 -0.00225
Pb8 -0.00584 -0.00241 0.00267
Pb9 0.00594 -0.00676 -0.00089
Pb10 -0.00321 0.00082 -0.00242
Pb11 0.00396 -0.00493 0.00125

K15 moved by -0.00284 -0.00414 0.01413
O1 0.00049 -0.00125 -0.00160
O2 0.00242 0.00918 -0.00322
O3 -0.00066 -0.00307 0.00373
O4 0.00116 0.00310 -0.00270
K1 -0.00089 -0.00019 -0.00201
K2 0.00027 -0.00143 -0.00050
K3 0.00034 -0.00054 0.00101
K4 0.00057 0.00137 0.00125
K5 -0.00032 -0.00082 -0.00071
K6 -0.00049 -0.00024 -0.00046
K7 0.00044 0.00103 0.00068
K8 -0.00052 -0.00140 -0.00042
K9 0.00027 -0.00089 0.00016
K10 -0.00005 0.00030 0.00111
K11 0.00126 0.00018 0.00117
K12 0.00160 -0.00160 -0.00139
K13 -0.00191 0.00141 0.00207
K14 0.00021 -0.00148 0.00066
K15 0.00961 0.00561 -0.02444
K16 0.00047 0.00112 0.00182
Ca1 -0.00095 0.00015 0.00154
Br1 -0.00069 -0.00088 0.00062
Br2 -0.00123 0.00319 0.00756
Br3 0.00003 0.00013 -0.00218
Br4 0.00101 0.00159 -0.00068
Br5 0.00003 0.00072 -0.00016
Br6 0.00090 -0.00129 -0.00109
Br7 -0.00103 0.00096 0.00126
Br8 -0.00560 0.00251 0.00727
Br9 -0.00104 0.00140 -0.00141
Br10 0.00012 -0.00036 -0.00155
Br11 -0.00165 -0.00035 -0.00091
Br12 0.00031 -0.00188 -0.00062
Br13 0.00031 0.00132 -0.00017
Br14 -0.00098 -0.00069 0.00031
Br15 0.00110 -0.00006 -0.00106
Br16 -0.00168 -0.00297 0.00045
Br17 0.00069 -0.00131 -0.00090
Br18 0.00087 0.00232 -0.00059
Br19 0.00004 -0.00081 0.00095
Br20 -0.00013 0.00067 0.00044
Br21 -0.00081 0.00154 0.00080
Br22 -0.00092 -0.00146 0.00163
Br23 0.00037 0.00154 -0.00175
Br24 0.00007 0.00173 0.00036
Br25 0.00256 -0.00036 0.00091
Br26 0.00002 -0.00140 -0.00047
Br27 -0.00065 -0.00005 0.00098
Br28 -0.00039 0.00015 0.00129
Br29 0.00174 -0.00144 0.00199
Br30 -0.00099 -0.00277 0.00255
Br31 0.00092 0.00136 -0.00074
Br32 -0.00005 -0.00137 -0.00133
Pb1 0.00051 0.00005 -0.00101
Pb2 -0.00291 0.00089 0.00295
Pb3 -0.00297 0.00067 -0.00084
Pb4 -0.00139 -0.00366 0.00346
Pb5 -0.00175 -0.00610 0.00000
Pb6 0.00028 0.00091 0.00405
Pb7 0.00195 0.00341 -0.00250
Pb8 -0.00649 -0.00129 0.00196
Pb9 0.00357 -0.00637 -0.00332
Pb10 -0.00006 -0.00028 0.00240
Pb11 0.00272 -0.00044 0.00138

K15 moved by 0.00284 0.00414 -0.01413
O1 0.00071 -0.00148 0.00040
O2 0.00307 0.00808 -0.00446
O3 -0.00005 -0.00195 0.00193
O4 0.00041 0.00296 -0.00098
K1 -0.00114 -0.00067 -0.00030
K2 0.00190 -0.00026 -0.00088
K3 0.00015 -0.00035 0.00033
K4 -0.00042 -0.00025 0.00209
K5 -0.00018 -0.00072 -0.00096
K6 -0.00023 -0.00004 -0.00204
K7 0.00065 0.00089 -0.00009
K8 -0.00019 0.00304 -0.00022
K9 0.00036 -0.00100 -0.00091
K10 0.00183 -0.00101 0.00106
K11 -0.00063 0.00046 -0.00081
K12 0.00295 -0.00307 0.00011
K13 -0.00190 0.00142 0.00152
K14 -0.00081 -0.00188 -0.00013
K15 -0.00951 -0.00737 0.02557
K16 0.00074 0.00044 -0.00030
Ca1 -0.00167 0.00064 0.00033
Br1 -0.00098 -0.00103 -0.00096
Br2 0.00022 -0.00094 -0.00998
Br3 -0.00017 0.00010 -0.00233
Br4 0.00055 0.00230 0.00169
Br5 -0.00149 0.00075 0.00173
Br6 0.00085 -0.00145 0.00000
Br7 -0.00067 0.00048 0.00016
Br8 0.00618 -0.00116 -0.00641
Br9 0.00023 0.00037 0.00018
Br10 0.00025 0.00007 -0.00172
Br11 -0.00069 0.00022 0.00010
Br12 0.00073 -0.00094 0.00023
Br13 -0.00113 -0.00093 0.00041
Br14 -0.00027 0.00140 0.00063
Br15 0.00074 0.00004 -0.00039
Br16 0.00010 0.00099 -0.00254
Br17 0.00091 -0.00134 0.00016
Br18 0.00030 0.00088 0.00062
Br19 -0.00001 -0.00066 0.00096
Br20 -0.00032 0.00051 0.00128
Br21 0.00095 -0.00011 -0.00113
Br22 -0.00074 -0.00231 -0.00026
Br23 0.00044 0.00181 -0.00081
Br24 0.00081 0.00079 0.00215
Br25 -0.00140 0.00009 -0.00012
Br26 0.00014 -0.00213 -0.00061
Br27 -0.00118 -0.00051 0.00024
Br28 -0.00104 -0.00041 0.00065
Br29 -0.00067 0.00101 -0.00196
Br30 0.00211 0.00588 0.00007
Br31 0.00132 0.00112 -0.00179
Br32 0.00035 -0.00133 -0.00038
Pb1 0.00002 0.00004 -0.00283
Pb2 -0.00316 0.00049 0.00065
Pb3 -0.00007 -0.00265 0.00217
Pb4 -0.00064 -0.00396 0.00134
Pb5 0.00309 0.00246 -0.00553
Pb6 -0.00019 0.00176 0.00274
Pb7 0.00121 0.00357 0.00091
Pb8 -0.00525 0.00017 0.00339
Pb9 0.00177 -0.00459 0.00019
Pb10 -0.00177 -0.00097 -0.00703
Pb11 0.00249 0.00223 0.00286

K16 moved by 0.01500 -0.00001 0.00000
O1 -0.00130 -0.00115 -0.00017
O2 0.00274 0.00864 -0.00390
O3 -0.00052 -0.00253 0.00262
O4 -0.00195 0.00396 -0.00127
K1 -0.00103 -0.00041 -0.00112
K2 0.00106 -0.00087 -0.00060
K3 0.00005 -0.00158 0.00049
K4 0.00004 0.00096 0.00072
K5 0.00003 -0.00061 -0.00068
K6 -0.00145 0.00025 -0.00149
K7 0.00093 0.00003 -0.00079
K8 -0.00038 0.00085 -0.00038
K9 0.00036 0.00018 -0.00019
K10 0.00150 -0.00041 0.00323
K11 0.00254 -0.00160 -0.00147
K12 0.00231 -0.00235 -0.00066
K13 -0.00279 0.00153 0.00254
K14 -0.00025 -0.00166 0.00037
K15 -0.00002 -0.00092 0.00040
K16 -0.02940 0.00705 0.00126
Ca1 0.00049 -0.00025 0.00143
Br1 -0.00084 -0.00093 -0.00021
Br2 0.00087 0.00114 -0.00238
Br3 0.00034 0.00010 -0.00216
Br4 0.00047 0.00174 0.00042
Br5 0.00030 -0.00006 -0.00014
Br6 0.00121 -0.00096 -0.00205
Br7 -0.00081 0.00068 0.00072
Br8 0.00044 0.00060 0.00025
Br9 -0.00067 0.00074 -0.00065
Br10 -0.00070 -0.00007 -0.00177
Br11 0.00248 0.00143 -0.00200
Br12 -0.00019 -0.00130 -0.00063
Br13 -0.00058 -0.00040 0.00006
Br14 -0.00068 0.00024 0.00037
Br15 0.01042 -0.00566 0.00118
Br16 -0.00092 -0.00097 -0.00095
Br17 0.00015 -0.00146 -0.00027
Br18 0.00080 0.00134 0.00016
Br19 0.00016 -0.00062 0.00110
Br20 -0.00017 0.00108 0.00074
Br21 0.00000 0.00084 0.00001
Br22 -0.00063 -0.00194 0.00068
Br23 0.00168 0.00234 -0.00072
Br24 0.00092 0.00188 0.00158
Br25 0.00067 -0.00020 0.00022
Br26 -0.00053 -0.00194 -0.00067
Br27 -0.00094 -0.00029 0.00054
Br28 -0.00085 0.00009 0.00068
Br29 0.00051 -0.00024 -0.00010
Br30 0.00060 0.00152 0.00108
Br31 0.00109 0.00133 -0.00111
Br32 0.00241 -0.00368 0.00091
Pb1 0.00687 -0.00008 -0.00145
Pb2 0.00006 0.00094 0.00276
Pb3 -0.00130 -0.00093 0.00073
Pb4 0.00338 -0.00324 0.00146
Pb5 -0.00103 -0.00161 -0.00173
Pb6 0.00193 0.00163 0.00248
Pb7 0.00164 0.00350 -0.00068
Pb8 -0.00565 -0.00051 0.00282
Pb9 0.00259 -0.00550 -0.00145
Pb10 -0.00086 -0.00039 -0.00227
Pb11 0.00240 0.00073 0.00210

K16 moved by -0.01500 0.00001 0.00000
O1 0.00250 -0.00158 -0.00102
O2 0.00275 0.00862 -0.00378
O3 -0.00019 -0.00250 0.00304
O4 0.00351 0.00212 -0.00241
K1 -0.00099 -0.00045 -0.00118
K2 0.00112 -0.00082 -0.00079
K3 0.00044 0.00069 0.00084
K4 0.00012 0.00015 0.00261
K5 -0.00054 -0.00092 -0.00099
K6 0.00073 -0.00054 -0.00100
K7 0.00017 0.00188 0.00137
K8 -0.00033 0.00081 -0.00025
K9 0.00026 -0.00207 -0.00057
K10 0.00027 -0.00029 -0.00105
K11 -0.00192 0.00227 0.00186
K12 0.00223 -0.00232 -0.00062
K13 -0.00101 0.00130 0.00106
K14 -0.00034 -0.00169 0.00016
K15 -0.00002 -0.00084 0.00072
K16 0.03039 -0.00515 0.00022
Ca1 -0.00311 0.00104 0.00044
Br1 -0.00083 -0.00098 -0.00013
Br2 -0.00194 0.00125 0.00055
Br3 -0.00047 0.00013 -0.00235
Br4 0.00109 0.00215 0.00060
Br5 -0.00171 0.00157 0.00172
Br6 0.00063 -0.00175 0.00086
Br7 -0.00089 0.00076 0.00069
Br8 0.00044 0.00063 0.00019
Br9 -0.00014 0.00103 -0.00057
Br10 0.00107 -0.00022 -0.00149
Br11 -0.00525 -0.00177 0.00129
Br12 0.00122 -0.00152 0.00024
Br13 -0.00022 0.00080 0.00017
Br14 -0.00057 0.00048 0.00057
Br15 -0.00793 0.00526 -0.00253
Br16 -0.00064 -0.00100 -0.00112
Br17 0.00145 -0.00118 -0.00047
Br18 0.00038 0.00185 -0.00012
Br19 -0.00013 -0.00085 0.00081
Br20 -0.00027 0.00009 0.00098
Br21 0.00015 0.00058 -0.00032
Br22 -0.00102 -0.00187 0.00069
Br23 -0.00086 0.00105 -0.00180
Br24 -0.00006 0.00065 0.00092
Br25 0.00050 -0.00008 0.00059
Br26 0.00069 -0.00160 -0.00042
Br27 -0.00089 -0.00028 0.00068
Br28 -0.00058 -0.00034 0.00127
Br29 0.00046 -0.00012 -0.00006
Br30 0.00052 0.00155 0.00149
Br31 0.00115 0.00115 -0.00143
Br32 -0.00227 0.00112 -0.00275
Pb1 -0.00635 0.00016 -0.00238
Pb2 -0.00614 0.00045 0.00082
Pb3 -0.00175 -0.00105 0.00061
Pb4 -0.00537 -0.00437 0.00331
Pb5 0.00233 -0.00210 -0.00377
Pb6 -0.00185 0.00104 0.00432
Pb7 0.00151 0.00349 -0.00090
Pb8 -0.00609 -0.00062 0.00253
Pb9 0.00275 -0.00546 -0.00167
Pb10 -0.00097 -0.00087 -0.00239
Pb11 0.00281 0.00105 0.00213

K16 moved by -0.00646 0.01354 0.00002
O1 0.00158 -0.00122 -0.00069
O2 0.00281 0.00866 -0.00381
O3 -0.00026 -0.00243 0.00293
O4 0.00209 0.00364 -0.00299
K1 -0.00093 -0.00039 -0.00100
K2 0.00107 -0.00075 -0.00076
K3 -0.00087 0.00210 0.00049
K4 0.00038 0.00023 0.00139
K5 0.00011 -0.00047 -0.00069
K6 0.00055 0.00208 -0.00278
K7 -0.00063 0.00125 0.00154
K8 -0.00032 0.00075 -0.00032
K9 0.00129 -0.00001 -0.00072
K10 0.00060 -0.00117 -0.00032
K11 -0.00255 0.00113 0.00173
K12 0.00221 -0.00228 -0.00059
K13 -0.00140 0.00032 0.00142
K14 -0.00036 -0.00123 0.00092
K15 -0.00009 -0.00087 0.00094
K16 0.01881 -0.01955 -0.00239
Ca1 -0.00300 0.00165 0.00042
Br1 -0.00083 -0.00100 -0.00026
Br2 -0.00156 0.00238 0.00188
Br3 0.00009 -0.00089 -0.00083
Br4 0.00079 0.00166 0.00029
Br5 -0.00140 0.00101 0.00035
Br6 0.00065 -0.00055 -0.00056
Br7 -0.00098 0.00064 0.00083
Br8 0.00042 0.00061 0.00013
Br9 -0.00038 0.00047 -0.00068
Br10 0.00050 0.00029 -0.00138
Br11 -0.00072 0.00091 -0.00025
Br12 0.00093 -0.00136 0.00006
Br13 -0.00074 -0.00054 0.00026
Br14 -0.00090 0.00040 0.00023
Br15 -0.00730 0.00540 -0.00208
Br16 -0.00072 -0.00089 -0.00110
Br17 0.00125 -0.00172 -0.00039
Br18 0.00036 0.00153 0.00018
Br19 0.00008 -0.00055 0.00058
Br20 0.00008 -0.00033 0.00088
Br21 0.00027 0.00034 -0.00034
Br22 -0.00098 -0.00162 0.00074
Br23 0.00046 0.00788 0.00291
Br24 0.00064 -0.00047 0.00061
Br25 0.00015 0.00008 0.00009
Br26 0.00031 -0.00181 -0.00033
Br27 -0.00094 -0.00024 0.00065
Br28 -0.00044 -0.00049 0.00120
Br29 0.00045 -0.00023 -0.00016
Br30 0.00065 0.00134 0.00096
Br31 0.00116 0.00131 -0.00112
Br32 -0.00229 0.00214 -0.00324
Pb1 -0.00271 0.00069 -0.00196
Pb2 -0.00478 -0.00047 0.00184
Pb3 -0.00142 -0.00118 0.00063
Pb4 -0.00203 -0.00573 0.00299
Pb5 0.00143 -0.00015 -0.00089
Pb6 -0.00035 0.00151 0.00341
Pb7 0.00149 0.00349 -0.00069
Pb8 -0.00604 -0.00057 0.00254
Pb9 0.00269 -0.00553 -0.00161
Pb10 -0.00065 -0.00034 -0.00221
Pb11 0.00218 0.00110 0.00112

K16 moved by 0.00646 -0.01354 -0.00002
O1 -0.00038 -0.00151 -0.00050
O2 0.00268 0.00860 -0.00387
O3 -0.00045 -0.00259 0.00273
O4 -0.00053 0.00243 -0.00070
K1 -0.00108 -0.00047 -0.00130
K2 0.00111 -0.00094 -0.00063
K3 0.00137 -0.00301 0.00084
K4 -0.00022 0.00089 0.00193
K5 -0.00062 -0.00107 -0.00098
K6 -0.00125 -0.00234 0.00027
K7 0.00173 0.00067 -0.00096
K8 -0.00038 0.00090 -0.00031
K9 -0.00068 -0.00188 -0.00004
K10 0.00118 0.00047 0.00249
K11 0.00315 -0.00049 -0.00134
K12 0.00234 -0.00240 -0.00069
K13 -0.00241 0.00250 0.00218
K14 -0.00024 -0.00213 -0.00040
K15 0.00005 -0.00090 0.00018
K16 -0.01791 0.02142 0.00423
Ca1 0.00038 -0.00086 0.00144
Br1 -0.00084 -0.00091 -0.00007
Br2 0.00047 0.00001 -0.00364
Br3 -0.00022 0.00113 -0.00370
Br4 0.00076 0.00222 0.00072
Br5 -0.00004 0.00048 0.00123
Br6 0.00109 -0.00221 -0.00050
Br7 -0.00071 0.00080 0.00058
Br8 0.00046 0.00063 0.00031
Br9 -0.00044 0.00130 -0.00055
Br10 -0.00013 -0.00058 -0.00188
Br11 -0.00159 -0.00103 -0.00058
Br12 0.00011 -0.00146 -0.00045
Br13 -0.00007 0.00094 -0.00003
Br14 -0.00034 0.00032 0.00071
Br15 0.00967 -0.00563 0.00070
Br16 -0.00084 -0.00108 -0.00098
Br17 0.00034 -0.00092 -0.00035
Br18 0.00081 0.00167 -0.00014
Br19 -0.00005 -0.00092 0.00133
Br20 -0.00052 0.00150 0.00085
Br21 -0.00012 0.00108 0.00003
Br22 -0.00068 -0.00218 0.00062
Br23 0.00031 -0.00479 -0.00572
Br24 0.00022 0.00297 0.00187
Br25 0.00101 -0.00035 0.00072
Br26 -0.00014 -0.00172 -0.00075
Br27 -0.00090 -0.00033 0.00057
Br28 -0.00099 0.00023 0.00074
Br29 0.00052 -0.00013 0.00000
Br30 0.00047 0.00174 0.00162
Br31 0.00108 0.00117 -0.00142
Br32 0.00236 -0.00469 0.00134
Pb1 0.00325 -0.00060 -0.00187
Pb2 -0.00129 0.00186 0.00177
Pb3 -0.00162 -0.00080 0.00071
Pb4 0.00000 -0.00189 0.00179
Pb5 -0.00010 -0.00355 -0.00459
Pb6 0.00043 0.00116 0.00340
Pb7 0.00166 0.00349 -0.00089
Pb8 -0.00569 -0.00055 0.00281
Pb9 0.00266 -0.00543 -0.00151
Pb10 -0.00118 -0.00092 -0.00246
Pb11 0.00303 0.00068 0.00312

K16 moved by -0.00284 -0.00414 0.01413
O1 0.00068 -0.00167 -0.00013
O2 0.00285 0.00893 -0.00461
O3 -0.00030 -0.00233 0.00235
O4 0.00093 0.00164 -0.00010
K1 -0.00099 -0.00037 -0.00067
K2 0.00112 -0.00094 -0.00027
K3 0.00026 -0.00076 -0.00029
K4 -0.00076 -0.00020 0.00279
K5 -0.00031 -0.00099 -0.00100
K6 -0.00055 -0.00246 -0.00130
K7 -0.00035 0.00178 0.00048
K8 -0.00041 0.00079 0.00025
K9 0.00055 -0.00140 -0.00137
K10 0.00298 -0.00052 0.00250
K11 -0.00135 0.00160 -0.00056
K12 0.00223 -0.00233 -0.00017
K13 -0.00131 0.00146 0.00461
K14 -0.00028 -0.00150 0.00076
K15 -0.00012 -0.00073 0.00157
K16 0.00516 0.00175 -0.02356
Ca1 -0.00043 -0.00017 0.00103
Br1 -0.00083 -0.00109 -0.00068
Br2 -0.00257 0.00184 0.00741
Br3 -0.00045 0.00134 -0.00313
Br4 0.00078 0.00218 0.00119
Br5 -0.00137 0.00052 0.00230
Br6 0.00166 -0.00214 0.00247
Br7 -0.00071 0.00081 0.00028
Br8 0.00035 0.00067 -0.00026
Br9 -0.00052 0.00105 -0.00065
Br10 0.00043 -0.00028 -0.00124
Br11 -0.00353 -0.00126 0.00148
Br12 0.00072 -0.00163 -0.00050
Br13 -0.00073 -0.00021 0.00036
Br14 -0.00079 0.00031 0.00013
Br15 0.00204 -0.00057 0.00008
Br16 -0.00061 -0.00093 -0.00145
Br17 0.00076 -0.00095 0.00037
Br18 0.00066 0.00208 -0.00048
Br19 0.00010 -0.00098 0.00022
Br20 -0.00012 0.00069 0.00080
Br21 0.00028 0.00065 -0.00041
Br22 -0.00125 -0.00170 -0.00003
Br23 0.00047 0.00394 0.00241
Br24 0.00062 0.00105 0.00230
Br25 0.00020 -0.00029 0.00014
Br26 0.00056 -0.00168 -0.00125
Br27 -0.00104 -0.00027 0.00009
Br28 -0.00091 -0.00013 0.00087
Br29 0.00058 -0.00023 -0.00055
Br30 0.00061 0.00129 0.00072
Br31 0.00115 0.00113 -0.00221
Br32 0.00132 -0.00347 0.00185
Pb1 -0.00158 0.00025 -0.00312
Pb2 -0.00212 0.00183 0.00072
Pb3 -0.00151 -0.00113 0.00110
Pb4 -0.00282 -0.00320 0.00005
Pb5 0.00204 0.00074 -0.00357
Pb6 -0.00217 0.00090 0.00529
Pb7 0.00160 0.00348 0.00037
Pb8 -0.00593 -0.00059 0.00328
Pb9 0.00289 -0.00551 -0.00055
Pb10 -0.00089 -0.00088 -0.00189
Pb11 0.00302 0.00077 0.00337

K16 moved by 0.00284 0.00414 -0.01413
O1 0.00052 -0.00106 -0.00108
O2 0.00263 0.00832 -0.00307
O3 -0.00041 -0.00269 0.00331
O4 0.00063 0.00443 -0.00359
K1 -0.00103 -0.00049 -0.00163
K2 0.00106 -0.00075 -0.00111
K3 0.00023 -0.00012 0.00163
K4 0.00090 0.00130 0.00055
K5 -0.00020 -0.00055 -0.00067
K6 -0.00017 0.00220 -0.00120
K7 0.00145 0.00013 0.00012
K8 -0.00029 0.00086 -0.00088
K9 0.00007 -0.00049 0.00060
K10 -0.00117 -0.00019 -0.00033
K11 0.00198 -0.00095 0.00091
K12 0.00231 -0.00234 -0.00111
K13 -0.00250 0.00136 -0.00105
K14 -0.00032 -0.00186 -0.00024
K15 0.00008 -0.00103 -0.00045
K16 -0.00376 -0.00049 0.02495
Ca1 -0.00218 0.00096 0.00084
Br1 -0.00084 -0.00082 0.00034
Br2 0.00139 0.00073 -0.00877
Br3 0.00032 -0.00109 -0.00139
Br4 0.00077 0.00171 -0.00018
Br5 -0.00008 0.00095 -0.00073
Br6 0.00029 -0.00052 -0.00377
Br7 -0.00098 0.00064 0.00114
Br8 0.00054 0.00056 0.00070
Br9 -0.00030 0.00071 -0.00058
Br10 -0.00006 -0.00001 -0.00202
Br11 0.00108 0.00109 -0.00230
Br12 0.00031 -0.00119 0.00010
Br13 -0.00008 0.00061 -0.00012
Br14 -0.00046 0.00040 0.00081
Br15 -0.00025 0.00059 -0.00154
Br16 -0.00095 -0.00104 -0.00063
Br17 0.00083 -0.00170 -0.00111
Br18 0.00051 0.00111 0.00053
Br19 -0.00007 -0.00049 0.00168
Br20 -0.00032 0.00048 0.00092
Br21 -0.00013 0.00078 0.00010
Br22 -0.00041 -0.00210 0.00139
Br23 0.00034 -0.00065 -0.00499
Br24 0.00025 0.00148 0.00020
Br25 0.00097 0.00001 0.00066
Br26 -0.00039 -0.00186 0.00016
Br27 -0.00080 -0.00030 0.00113
Br28 -0.00052 -0.00013 0.00108
Br29 0.00039 -0.00013 0.00039
Br30 0.00051 0.00179 0.00186
Br31 0.00110 0.00135 -0.00033
Br32 -0.00114 0.00085 -0.00362
Pb1 0.00209 -0.00016 -0.00071
Pb2 -0.00395 -0.00045 0.00288
Pb3 -0.00153 -0.00085 0.00023
Pb4 0.00079 -0.00443 0.00476
Pb5 -0.00072 -0.00442 -0.00195
Pb6 0.00226 0.00177 0.00150
Pb7 0.00155 0.00351 -0.00195
Pb8 -0.00581 -0.00053 0.00206
Pb9 0.00245 -0.00545 -0.00257
Pb10 -0.00094 -0.00037 -0.00277
Pb11 0.00220 0.00101 0.00088

Ca1 moved by 0.01500 -0.00001 0.00000
O1 0.02653 0.02108 0.00028
O2 0.00293 0.00870 -0.00399
O3 -0.00043 -0.00249 0.00286
O4 0.00262 -0.00083 -0.00113
K1 -0.00116 -0.00052 -0.00113
K2 0.00201 -0.00103 -0.00338
K3 -0.00097 0.00093 0.00320
K4 0.00010 0.00046 0.00181
K5 0.00005 -0.00081 -0.00127
K6 0.00387 0.00050 -0.00100
K7 0.00116 0.00354 0.00053
K8 -0.00005 0.00094 -0.00020
K9 0.00070 -0.00260 -0.00200
K10 0.00103 -0.00036 0.00105
K11 -0.00100 0.00049 0.00211
K12 0.00256 -0.00226 -0.00071
K13 -0.00040 -0.00006 0.00012
K14 -0.00349 -0.00280 0.00059
K15 -0.00003 -0.00090 0.00093
K16 0.00241 -0.00024 0.00175
Ca1 -0.09056 -0.03258 0.00080
Br1 -0.00073 -0.00098 0.00042
Br2 -0.00069 0.00121 -0.00134
Br3 -0.00001 0.00042 -0.00226
Br4 -0.00063 0.00169 0.00081
Br5 -0.00194 0.00110 0.00150
Br6 -0.00178 -0.00211 -0.00027
Br7 -0.00092 0.00072 0.00072
Br8 -0.00113 0.00066 -0.00132
Br9 0.01085 -0.00381 -0.00038
Br10 0.00048 -0.00035 -0.00083
Br11 -0.00021 0.00107 -0.00073
Br12 0.00176 -0.00399 0.00035
Br13 -0.00060 0.00002 0.00031
Br14 -0.00007 0.00107 0.00025
Br15 0.00035 -0.00106 -0.00073
Br16 -0.00088 -0.00106 -0.00105
Br17 0.00619 -0.00267 -0.00838
Br18 -0.00175 0.00122 0.00039
Br19 -0.00009 -0.00109 0.00139
Br20 0.01317 0.01226 -0.00217
Br21 0.00018 0.00061 -0.00021
Br22 -0.00073 -0.00184 0.00062
Br23 0.00150 0.00239 -0.00143
Br24 -0.00078 0.00108 -0.00090
Br25 0.00026 0.00004 0.00026
Br26 0.00399 -0.00078 -0.00003
Br27 -0.00058 -0.00013 0.00092
Br28 -0.00064 -0.00025 0.00079
Br29 0.00029 -0.00003 -0.00112
Br30 0.00064 0.00158 0.00121
Br31 0.00163 0.00088 -0.00235
Br32 0.01890 -0.00965 0.00492
Pb1 -0.00035 0.00096 -0.00294
Pb2 -0.01388 0.00380 0.00034
Pb3 -0.00123 -0.00110 0.00011
Pb4 0.00592 0.00417 -0.00708
Pb5 0.00228 -0.00215 -0.00185
Pb6 0.01006 0.01144 0.01683
Pb7 0.00112 0.00297 -0.00077
Pb8 -0.00590 -0.00051 0.00269
Pb9 0.00231 -0.00551 -0.00170
Pb10 0.00327 -0.00235 0.00138
Pb11 0.00248 0.00092 0.00244

Ca1 moved by -0.01500 0.00001 0.00000
O1 -0.02606 -0.02539 -0.00153
O2 0.00256 0.00855 -0.00371
O3 -0.00027 -0.00254 0.00280
O4 -0.00105 0.00689 -0.00255
K1 -0.00086 -0.00035 -0.00117
K2 0.00017 -0.00066 0.00198
K3 0.00144 -0.00183 -0.00186
K4 0.00006 0.00065 0.00153
K5 -0.00055 -0.00072 -0.00041
K6 -0.00456 -0.00077 -0.00149
K7 -0.00006 -0.00161 0.00006
K8 -0.00066 0.00072 -0.00043
K9 -0.00008 0.00071 0.00126
K10 0.00075 -0.00034 0.00112
K11 0.00162 0.00016 -0.00174
K12 0.00199 -0.00241 -0.00057
K13 -0.00340 0.00287 0.00346
K14 0.00291 -0.00058 -0.00007
K15 -0.00001 -0.00086 0.00019
K16 -0.00119 0.00179 -0.00023
Ca1 0.08833 0.03470 0.00101
Br1 -0.00094 -0.00093 -0.00075
Br2 -0.00040 0.00118 -0.00048
Br3 -0.00012 -0.00018 -0.00224
Br4 0.00218 0.00220 0.00020
Br5 0.00049 0.00037 0.00006
Br6 0.00353 -0.00063 -0.00082
Br7 -0.00078 0.00073 0.00070
Br8 0.00201 0.00058 0.00176
Br9 -0.01275 0.00610 -0.00106
Br10 -0.00012 0.00005 -0.00243
Br11 -0.00213 -0.00119 -0.00009
Br12 -0.00073 0.00116 -0.00075
Br13 -0.00022 0.00038 -0.00008
Br14 -0.00118 -0.00036 0.00070
Br15 0.00148 0.00105 -0.00072
Br16 -0.00068 -0.00091 -0.00103
Br17 -0.00453 0.00002 0.00767
Br18 0.00291 0.00198 -0.00034
Br19 0.00012 -0.00038 0.00052
Br20 -0.01313 -0.01042 0.00371
Br21 -0.00003 0.00081 -0.00010
Br22 -0.00093 -0.00196 0.00074
Br23 -0.00069 0.00097 -0.00114
Br24 0.00164 0.00144 0.00338
Br25 0.00090 -0.00032 0.00054
Br26 -0.00383 -0.00276 -0.00093
Br27 -0.00125 -0.00044 0.00030
Br28 -0.00079 0.00000 0.00115
Br29 0.00068 -0.00034 0.00097
Br30 0.00049 0.00149 0.00136
Br31 0.00060 0.00160 -0.00017
Br32 -0.01761 0.00618 -0.00623
Pb1 0.00088 -0.00087 -0.00088
Pb2 0.00778 -0.00236 0.00325
Pb3 -0.00182 -0.00089 0.00123
Pb4 -0.00797 -0.01186 0.01196
Pb5 -0.00096 -0.00154 -0.00364
Pb6 -0.01005 -0.00891 -0.01019
Pb7 0.00202 0.00404 -0.00079
Pb8 -0.00584 -0.00061 0.00266
Pb9 0.00304 -0.00546 -0.00140
Pb10 -0.00511 0.00110 -0.00604
Pb11 0.00272 0.00086 0.00180

Ca1 moved by -0.00646 0.01354 0.00002
O1 0.00939 0.02883 -0.00076
O2 0.00273 0.00869 -0.00402
O3 -0.00003 -0.00235 0.00278
O4 -0.00203 0.00184 0.00178
K1 -0.00104 -0.00025 -0.00130
K2 0.00087 -0.00200 -0.00132
K3 0.00175 0.00160 0.00350
K4 -0.00002 0.00070 0.00146
K5 -0.00070 -0.00076 -0.00024
K6 -0.00197 -0.00233 -0.00049
K7 0.00124 0.00279 0.00040
K8 -0.00029 0.00063 -0.00038
K9 -0.00101 0.00081 0.00154
K10 0.00088 -0.00032 0.00098
K11 0.00124 -0.00049 -0.00179
K12 0.00229 -0.00204 -0.00064
K13 -0.00353 0.00298 0.00345
K14 -0.00080 0.00262 -0.00384
K15 0.00003 -0.00089 0.00017
K16 -0.00075 0.00220 -0.00004
Ca1 0.00695 -0.08051 0.00112
Br1 -0.00088 -0.00071 0.00051
Br2 -0.00045 0.00132 -0.00054
Br3 -0.00013 -0.00011 -0.00284
Br4 0.00079 0.00012 -0.00012
Br5 -0.00072 0.00132 0.00108
Br6 0.00083 -0.00128 -0.00047
Br7 -0.00088 0.00065 0.00066
Br8 0.00134 0.00020 0.00161
Br9 -0.00857 0.00959 -0.00068
Br10 0.00029 0.00020 -0.00091
Br11 -0.00134 -0.00126 0.00023
Br12 -0.00153 -0.00148 -0.00207
Br13 -0.00010 0.00002 0.00009
Br14 -0.00047 -0.00109 0.00031
Br15 0.00035 -0.00079 -0.00081
Br16 -0.00070 -0.00087 -0.00086
Br17 -0.00157 0.00451 0.00668
Br18 0.00111 0.00280 0.00027
Br19 -0.00008 -0.00158 0.00110
Br20 0.00397 0.00879 -0.00063
Br21 -0.00001 0.00071 -0.00019
Br22 -0.00107 -0.00195 0.00060
Br23 0.00084 -0.00151 -0.00173
Br24 0.00029 0.00217 0.00158
Br25 0.00071 -0.00014 0.00052
Br26 -0.00095 0.00180 0.00237
Br27 -0.00078 -0.00026 0.00037
Br28 -0.00086 -0.00012 0.00111
Br29 0.00062 -0.00004 0.00097
Br30 0.00053 0.00143 0.00137
Br31 0.00117 0.00100 -0.00196
Br32 -0.01673 0.01117 -0.00695
Pb1 0.00064 0.00189 -0.00281
Pb2 0.00096 0.01717 0.00152
Pb3 -0.00159 -0.00126 0.00006
Pb4 0.00501 -0.00648 -0.00469
Pb5 0.00042 -0.00194 -0.00314
Pb6 0.00688 -0.00609 0.00751
Pb7 0.00133 0.00402 -0.00035
Pb8 -0.00597 -0.00056 0.00270
Pb9 0.00289 -0.00601 -0.00080
Pb10 -0.00372 0.00188 -0.00564
Pb11 0.00291 0.00105 0.00261

Ca1 moved by 0.00646 -0.01354 -0.00002
O1 -0.00914 -0.03225 -0.00045
O2 0.00276 0.00856 -0.00367
O3 -0.00067 -0.00268 0.00287
O4 0.00363 0.00421 -0.00550
K1 -0.00098 -0.00061 -0.00100
K2 0.00130 0.00031 -0.00006
K3 -0.00123 -0.00249 -0.00214
K4 0.00017 0.00042 0.00187
K5 0.00020 -0.00077 -0.00144
K6 0.00125 0.00205 -0.00201
K7 -0.00014 -0.00087 0.00020
K8 -0.00041 0.00103 -0.00025
K9 0.00162 -0.00269 -0.00227
K10 0.00091 -0.00039 0.00119
K11 -0.00061 0.00115 0.00216
K12 0.00226 -0.00263 -0.00064
K13 -0.00026 -0.00016 0.00014
K14 0.00021 -0.00593 0.00430
K15 -0.00008 -0.00087 0.00095
K16 0.00196 -0.00063 0.00156
Ca1 -0.00925 0.08252 0.00036
Br1 -0.00079 -0.00120 -0.00085
Br2 -0.00065 0.00106 -0.00128
Br3 0.00000 0.00034 -0.00167
Br4 0.00077 0.00378 0.00113
Br5 -0.00073 0.00015 0.00048
Br6 0.00090 -0.00146 -0.00061
Br7 -0.00082 0.00079 0.00075
Br8 -0.00046 0.00104 -0.00117
Br9 0.00694 -0.00747 -0.00071
Br10 0.00008 -0.00050 -0.00235
Br11 -0.00101 0.00113 -0.00106
Br12 0.00258 -0.00135 0.00168
Br13 -0.00071 0.00038 0.00014
Br14 -0.00077 0.00180 0.00064
Br15 0.00148 0.00077 -0.00064
Br16 -0.00086 -0.00110 -0.00122
Br17 0.00318 -0.00722 -0.00739
Br18 0.00006 0.00039 -0.00023
Br19 0.00011 0.00011 0.00081
Br20 -0.00427 -0.00757 0.00233
Br21 0.00017 0.00071 -0.00011
Br22 -0.00059 -0.00185 0.00077
Br23 -0.00003 0.00482 -0.00083
Br24 0.00058 0.00035 0.00092
Br25 0.00045 -0.00013 0.00028
Br26 0.00108 -0.00531 -0.00338
Br27 -0.00105 -0.00031 0.00085
Br28 -0.00057 -0.00013 0.00083
Br29 0.00035 -0.00032 -0.00112
Br30 0.00060 0.00165 0.00120
Br31 0.00107 0.00148 -0.00057
Br32 0.01827 -0.01461 0.00573
Pb1 -0.00012 -0.00181 -0.00102
Pb2 -0.00710 -0.01601 0.00209
Pb3 -0.00146 -0.00072 0.00128
Pb4 -0.00704 -0.00107 0.00946
Pb5 0.00089 -0.00175 -0.00235
Pb6 -0.00671 0.00879 -0.00068
Pb7 0.00181 0.00300 -0.00122
Pb8 -0.00577 -0.00056 0.00264
Pb9 0.00246 -0.00495 -0.00230
Pb10 0.00187 -0.00314 0.00098
Pb11 0.00230 0.00073 0.00163

Ca1 moved by -0.00284 -0.00414 0.01413
O1 -0.00862 -0.01659 0.01081
O2 0.00329 0.00860 -0.00638
O3 0.00112 -0.00179 0.00111
O4 -0.00057 0.00604 -0.00168
K1 -0.00109 -0.00039 -0.00074
K2 -0.00114 -0.00147 0.00136
K3 0.00215 0.00209 -0.00062
K4 0.00001 0.00064 0.00234
K5 -0.00125 -0.00071 0.00143
K6 -0.00069 0.00094 -0.00254
K7 0.00023 -0.00085 -0.00046
K8 -0.00051 0.00086 -0.00002
K9 -0.00102 0.00052 -0.00135
K10 0.00089 -0.00047 0.00175
K11 0.00221 -0.00126 0.00287
K12 0.00217 -0.00248 -0.00022
K13 -0.00224 0.00160 0.00052
K14 0.00159 -0.00605 0.00189
K15 0.00006 -0.00087 0.00119
K16 0.00091 0.00037 0.00077
Ca1 0.02500 0.03651 -0.07033
Br1 -0.00053 -0.00044 -0.00208
Br2 -0.00078 0.00138 -0.00148
Br3 -0.00068 -0.00071 -0.00422
Br4 0.00124 0.00313 0.00173
Br5 0.00030 0.00053 0.00000
Br6 0.00128 -0.00150 0.00207
Br7 -0.00064 0.00062 -0.00005
Br8 0.00072 0.00084 0.00017
Br9 -0.00049 -0.00110 0.00303
Br10 0.00045 0.00059 -0.00342
Br11 -0.00126 0.00031 -0.00051
Br12 0.00151 -0.00109 0.00155
Br13 -0.00008 0.00007 -0.00038
Br14 -0.00083 0.00053 0.00106
Br15 0.00138 0.00078 -0.00068
Br16 -0.00079 -0.00080 -0.00160
Br17 -0.00508 0.00314 0.02619
Br18 0.00132 0.00115 0.00023
Br19 0.00011 -0.00015 0.00103
Br20 -0.00964 -0.00966 0.00698
Br21 -0.00001 0.00051 -0.00122
Br22 -0.00173 -0.00246 -0.00044
Br23 -0.00026 0.00225 0.00007
Br24 -0.00081 0.00094 0.00070
Br25 0.00034 0.00021 -0.00046
Br26 -0.00371 -0.00295 0.01618
Br27 -0.00020 -0.00089 -0.00021
Br28 -0.00102 -0.00029 0.00008
Br29 -0.00019 0.00007 -0.00001
Br30 0.00111 0.00048 -0.00112
Br31 0.00017 0.00097 -0.00157
Br32 0.00472 -0.00606 0.00477
Pb1 0.00016 -0.00160 -0.00153
Pb2 -0.00166 -0.00625 -0.00240
Pb3 -0.00207 -0.00170 0.00332
Pb4 -0.01089 -0.01367 0.00542
Pb5 0.00065 -0.00172 -0.00031
Pb6 0.00525 0.00751 -0.00516
Pb7 0.00116 0.00776 0.00356
Pb8 -0.00639 -0.00049 0.00476
Pb9 0.00324 -0.00594 0.00303
Pb10 -0.00094 -0.00108 -0.00320
Pb11 0.00305 0.00154 0.00440

Ca1 moved by 0.00284 0.00414 -0.01413
O1 0.00967 0.01368 -0.01220
O2 0.00220 0.00865 -0.00131
O3 -0.00182 -0.00324 0.00455
O4 0.00211 0.00003 -0.00197
K1 -0.00093 -0.00048 -0.00156
K2 0.00335 -0.00021 -0.00277
K3 -0.00165 -0.00297 0.00194
K4 0.00015 0.00047 0.00099
K5 0.00074 -0.00082 -0.00310
K6 -0.00004 -0.00123 0.00004
K7 0.00087 0.00278 0.00105
K8 -0.00020 0.00080 -0.00061
K9 0.00164 -0.00240 0.00058
K10 0.00089 -0.00024 0.00041
K11 -0.00156 0.00189 -0.00247
K12 0.00238 -0.00219 -0.00106
K13 -0.00157 0.00122 0.00308
K14 -0.00220 0.00274 -0.00137
K15 -0.00010 -0.00090 -0.00006
K16 0.00030 0.00120 0.00074
Ca1 -0.02729 -0.03590 0.07198
Br1 -0.00115 -0.00148 0.00176
Br2 -0.00031 0.00100 -0.00034
Br3 0.00055 0.00095 -0.00030
Br4 0.00031 0.00077 -0.00071
Br5 -0.00176 0.00094 0.00157
Br6 0.00048 -0.00125 -0.00315
Br7 -0.00106 0.00082 0.00147
Br8 0.00016 0.00039 0.00026
Br9 -0.00024 0.00282 -0.00425
Br10 -0.00008 -0.00088 0.00016
Br11 -0.00109 -0.00044 -0.00031
Br12 -0.00048 -0.00175 -0.00196
Br13 -0.00073 0.00033 0.00061
Br14 -0.00041 0.00019 -0.00012
Br15 0.00045 -0.00079 -0.00076
Br16 -0.00078 -0.00117 -0.00047
Br17 0.00615 -0.00538 -0.02520
Br18 -0.00015 0.00204 -0.00020
Br19 -0.00008 -0.00133 0.00087
Br20 0.00948 0.01113 -0.00523
Br21 0.00017 0.00091 0.00091
Br22 0.00008 -0.00134 0.00180
Br23 0.00108 0.00110 -0.00262
Br24 0.00167 0.00158 0.00180
Br25 0.00082 -0.00049 0.00126
Br26 0.00388 -0.00089 -0.01865
Br27 -0.00164 0.00033 0.00143
Br28 -0.00041 0.00004 0.00187
Br29 0.00116 -0.00044 -0.00015
Br30 0.00001 0.00260 0.00370
Br31 0.00208 0.00151 -0.00096
Br32 -0.00440 0.00337 -0.00654
Pb1 0.00037 0.00169 -0.00231
Pb2 -0.00439 0.00770 0.00595
Pb3 -0.00098 -0.00028 -0.00200
Pb4 0.00875 0.00595 -0.00064
Pb5 0.00066 -0.00197 -0.00519
Pb6 -0.00515 -0.00482 0.01210
Pb7 0.00199 -0.00078 -0.00516
Pb8 -0.00535 -0.00063 0.00058
Pb9 0.00210 -0.00502 -0.00616
Pb10 -0.00088 -0.00019 -0.00144
Pb11 0.00216 0.00024 -0.00017

Br1 moved by 0.01500 -0.00001 0.00000
O1 0.00074 -0.00126 -0.00106
O2 -0.00182 0.01237 -0.00292
O3 -0.00423 -0.00551 0.00493
O4 0.00095 0.00299 -0.00250
K1 0.00126 -0.00251 -0.00074
K2 0.00960 -0.00821 0.00460
K3 0.00028 -0.00046 0.00065
K4 -0.00028 0.00071 0.00169
K5 0.00006 -0.00114 -0.00076
K6 -0.00037 -0.00012 -0.00132
K7 0.00067 0.00090 0.00032
K8 -0.00089 0.00094 -0.00032
K9 0.00026 -0.00093 -0.00034
K10 0.00135 -0.00032 0.00077
K11 0.00000 0.00018 0.00033
K12 0.00741 0.00271 -0.00150
K13 -0.00188 0.00162 0.00188
K14 0.00200 -0.00240 -0.00342
K15 -0.00078 -0.00080 0.00059
K16 0.00060 0.00078 0.00077
Ca1 -0.00120 0.00040 0.00129
Br1 -0.03189 -0.00050 0.00192
Br2 -0.00036 0.00112 -0.00082
Br3 -0.00001 0.00021 -0.00208
Br4 0.00087 0.00180 0.00018
Br5 -0.00082 0.00079 0.00102
Br6 0.00077 -0.00142 -0.00074
Br7 -0.00104 0.00089 0.00073
Br8 0.00347 0.00064 0.00158
Br9 -0.00012 0.00092 -0.00073
Br10 0.00014 -0.00150 -0.00591
Br11 -0.00100 -0.00016 -0.00049
Br12 0.00052 -0.00125 -0.00032
Br13 -0.00045 0.00008 0.00022
Br14 -0.00014 0.00039 0.00017
Br15 0.00075 -0.00007 -0.00078
Br16 0.00011 -0.00174 -0.00196
Br17 0.00081 -0.00121 -0.00048
Br18 0.00132 0.00158 0.00012
Br19 -0.00099 -0.00079 0.00087
Br20 -0.00055 0.00061 0.00103
Br21 0.00040 0.00160 -0.00011
Br22 0.00155 -0.00127 0.00246
Br23 0.00036 0.00155 -0.00157
Br24 0.00061 0.00123 0.00147
Br25 0.00044 -0.00062 0.00363
Br26 0.00001 -0.00121 -0.00097
Br27 -0.00122 -0.00094 0.00039
Br28 -0.00081 -0.00019 0.00105
Br29 0.00302 0.00031 -0.00094
Br30 0.00074 0.00185 0.00161
Br31 0.00167 0.00265 -0.00143
Br32 0.00015 -0.00135 -0.00089
Pb1 0.00016 0.00100 -0.00135
Pb2 -0.00332 0.00067 0.00222
Pb3 0.00435 0.00092 -0.00382
Pb4 -0.00077 -0.00408 0.00328
Pb5 0.00026 -0.00159 -0.00334
Pb6 -0.00006 0.00112 0.00394
Pb7 0.00173 0.00265 -0.00001
Pb8 -0.00469 0.00074 0.00186
Pb9 0.01071 -0.00468 -0.00299
Pb10 -0.00307 -0.00012 -0.00250
Pb11 0.00266 -0.00057 0.00157

Br1 moved by -0.01500 0.00001 0.00000
O1 0.00046 -0.00147 -0.00014
O2 0.00736 0.00485 -0.00477
O3 0.00354 0.00054 0.00076
O4 0.00061 0.00307 -0.00118
K1 -0.00335 0.00179 -0.00159
K2 -0.00717 0.00620 -0.00574
K3 0.00021 -0.00043 0.00069
K4 0.00044 0.00040 0.00165
K5 -0.00057 -0.00039 -0.00091
K6 -0.00034 -0.00016 -0.00118
K7 0.00042 0.00103 0.00027
K8 0.00018 0.00072 -0.00031
K9 0.00036 -0.00096 -0.00042
K10 0.00043 -0.00038 0.00140
K11 0.00064 0.00046 0.00004
K12 -0.00273 -0.00713 0.00019
K13 -0.00192 0.00121 0.00171
K14 -0.00262 -0.00094 0.00406
K15 0.00074 -0.00096 0.00054
K16 0.00061 0.00078 0.00075
Ca1 -0.00142 0.00039 0.00058
Br1 0.03004 -0.00128 -0.00244
Br2 -0.00073 0.00126 -0.00100
Br3 -0.00012 0.00002 -0.00243
Br4 0.00069 0.00209 0.00084
Br5 -0.00063 0.00068 0.00055
Br6 0.00099 -0.00133 -0.00034
Br7 -0.00066 0.00055 0.00068
Br8 -0.00253 0.00060 -0.00112
Br9 -0.00069 0.00084 -0.00049
Br10 0.00023 0.00122 0.00269
Br11 -0.00135 0.00003 -0.00032
Br12 0.00052 -0.00157 -0.00007
Br13 -0.00036 0.00032 0.00001
Br14 -0.00110 0.00034 0.00077
Br15 0.00109 0.00005 -0.00066
Br16 -0.00166 -0.00024 -0.00015
Br17 0.00079 -0.00143 -0.00025
Br18 -0.00015 0.00161 -0.00008
Br19 0.00102 -0.00071 0.00102
Br20 0.00011 0.00056 0.00069
Br21 -0.00026 -0.00020 -0.00020
Br22 -0.00321 -0.00253 -0.00110
Br23 0.00045 0.00180 -0.00098
Br24 0.00026 0.00129 0.00103
Br25 0.00072 0.00036 -0.00287
Br26 0.00016 -0.00232 -0.00011
Br27 -0.00062 0.00038 0.00083
Br28 -0.00061 -0.00006 0.00089
Br29 -0.00212 -0.00070 0.00080
Br30 0.00038 0.00123 0.00096
Br31 0.00057 -0.00017 -0.00110
Br32 0.00014 -0.00135 -0.00081
Pb1 0.00037 -0.00091 -0.00250
Pb2 -0.00275 0.00071 0.00137
Pb3 -0.00743 -0.00291 0.00509
Pb4 -0.00127 -0.00354 0.00150
Pb5 0.00105 -0.00210 -0.00216
Pb6 0.00014 0.00156 0.00286
Pb7 0.00142 0.00433 -0.00157
Pb8 -0.00705 -0.00189 0.00349
Pb9 -0.00550 -0.00642 -0.00018
Pb10 0.00123 -0.00114 -0.00219
Pb11 0.00254 0.00236 0.00267

Br1 moved by -0.00646 0.01354 0.00002
O1 0.00073 -0.00118 -0.00078
O2 0.00126 0.01067 -0.00430
O3 -0.00099 -0.00115 0.00633
O4 0.00069 0.00297 -0.00145
K1 -0.00327 0.00323 -0.00174
K2 -0.00910 0.00850 -0.00731
K3 0.00020 -0.00041 0.00054
K4 0.00006 0.00025 0.00145
K5 -0.00051 -0.00061 -0.00068
K6 -0.00033 -0.00017 -0.00121
K7 0.00021 0.00111 -0.00025
K8 -0.00026 0.00032 -0.00001
K9 0.00036 -0.00093 -0.00049
K10 0.00069 0.00001 0.00080
K11 0.00043 0.00041 0.00007
K12 0.00415 0.00112 -0.00084
K13 -0.00142 0.00087 0.00153
K14 -0.00153 -0.00076 0.00235
K15 0.00031 -0.00051 0.00074
K16 0.00063 0.00074 0.00062
Ca1 -0.00138 0.00063 0.00135
Br1 0.01273 -0.03423 -0.00652
Br2 -0.00071 0.00092 -0.00083
Br3 0.00004 0.00025 -0.00218
Br4 0.00074 0.00202 0.00069
Br5 -0.00075 0.00074 0.00065
Br6 0.00126 -0.00110 -0.00035
Br7 -0.00023 0.00166 0.00000
Br8 -0.00010 0.00022 0.00003
Br9 -0.00046 0.00068 -0.00055
Br10 0.00020 0.00044 0.00006
Br11 -0.00125 -0.00002 -0.00027
Br12 0.00074 -0.00119 -0.00014
Br13 -0.00045 0.00038 0.00013
Br14 -0.00138 0.00036 0.00071
Br15 0.00100 0.00002 -0.00056
Br16 -0.00130 -0.00090 0.00001
Br17 0.00083 -0.00135 -0.00033
Br18 -0.00017 0.00164 -0.00021
Br19 0.00067 0.00505 0.00528
Br20 -0.00004 0.00026 0.00077
Br21 -0.00021 0.00037 -0.00030
Br22 0.00146 -0.00126 0.00232
Br23 0.00036 0.00168 -0.00083
Br24 0.00027 0.00131 0.00110
Br25 0.00013 -0.00025 -0.00268
Br26 0.00106 -0.00032 -0.00162
Br27 -0.00131 0.00064 0.00057
Br28 -0.00038 0.00024 0.00113
Br29 -0.00038 -0.00093 -0.00013
Br30 0.00009 0.00198 0.00122
Br31 0.00177 0.00245 -0.00152
Br32 0.00006 -0.00127 -0.00084
Pb1 0.00033 -0.00030 -0.00240
Pb2 -0.00284 0.00045 0.00149
Pb3 -0.00450 0.00254 0.00498
Pb4 -0.00133 -0.00367 0.00202
Pb5 0.00130 -0.00218 -0.00225
Pb6 -0.00096 0.00086 0.00369
Pb7 0.00187 0.00204 -0.00025
Pb8 -0.00516 -0.00253 0.00211
Pb9 0.00446 -0.00242 -0.00081
Pb10 -0.00019 -0.00030 -0.00242
Pb11 0.00181 -0.00010 0.00233

Br1 moved by 0.00646 -0.01354 -0.00002
O1 0.00047 -0.00154 -0.00041
O2 0.00422 0.00660 -0.00338
O3 0.00030 -0.00386 -0.00074
O4 0.00087 0.00310 -0.00222
K1 0.00099 -0.00374 -0.00063
K2 0.01180 -0.01058 0.00632
K3 0.00029 -0.00048 0.00080
K4 0.00009 0.00086 0.00188
K5 0.00000 -0.00092 -0.00098
K6 -0.00039 -0.00011 -0.00129
K7 0.00088 0.00082 0.00084
K8 -0.00045 0.00133 -0.00063
K9 0.00026 -0.00096 -0.00027
K10 0.00109 -0.00072 0.00137
K11 0.00021 0.00023 0.00029
K12 0.00047 -0.00572 -0.00045
K13 -0.00238 0.00195 0.00206
K14 0.00093 -0.00262 -0.00179
K15 -0.00035 -0.00126 0.00038
K16 0.00058 0.00082 0.00090
Ca1 -0.00124 0.00016 0.00052
Br1 -0.01460 0.03226 0.00584
Br2 -0.00038 0.00146 -0.00100
Br3 -0.00017 -0.00002 -0.00233
Br4 0.00082 0.00187 0.00033
Br5 -0.00070 0.00073 0.00092
Br6 0.00049 -0.00165 -0.00073
Br7 -0.00146 -0.00021 0.00141
Br8 0.00097 0.00101 0.00041
Br9 -0.00035 0.00109 -0.00068
Br10 0.00017 -0.00071 -0.00326
Br11 -0.00110 -0.00010 -0.00055
Br12 0.00030 -0.00164 -0.00025
Br13 -0.00036 0.00003 0.00010
Br14 0.00013 0.00035 0.00024
Br15 0.00084 -0.00004 -0.00089
Br16 -0.00024 -0.00107 -0.00212
Br17 0.00077 -0.00129 -0.00041
Br18 0.00135 0.00156 0.00025
Br19 -0.00062 -0.00640 -0.00327
Br20 -0.00041 0.00091 0.00095
Br21 0.00036 0.00104 -0.00001
Br22 -0.00313 -0.00254 -0.00097
Br23 0.00045 0.00167 -0.00173
Br24 0.00059 0.00122 0.00140
Br25 0.00103 -0.00004 0.00346
Br26 -0.00091 -0.00324 0.00056
Br27 -0.00054 -0.00120 0.00065
Br28 -0.00105 -0.00049 0.00081
Br29 0.00134 0.00057 -0.00003
Br30 0.00103 0.00110 0.00135
Br31 0.00048 0.00002 -0.00101
Br32 0.00023 -0.00142 -0.00087
Pb1 0.00020 0.00038 -0.00144
Pb2 -0.00322 0.00093 0.00210
Pb3 0.00141 -0.00450 -0.00366
Pb4 -0.00071 -0.00394 0.00276
Pb5 0.00001 -0.00151 -0.00324
Pb6 0.00104 0.00181 0.00310
Pb7 0.00129 0.00494 -0.00133
Pb8 -0.00657 0.00140 0.00324
Pb9 0.00080 -0.00862 -0.00235
Pb10 -0.00163 -0.00096 -0.00224
Pb11 0.00339 0.00189 0.00192

Br1 moved by -0.00284 -0.00414 0.01413
O1 -0.00017 -0.00205 0.00145
O2 0.00442 0.00828 -0.00553
O3 0.00432 0.00567 0.00024
O4 0.00016 0.00293 0.00047
K1 0.00021 -0.00245 0.00084
K2 0.00532 -0.00488 0.00296
K3 0.00016 -0.00048 -0.00003
K4 0.00044 0.00038 0.00162
K5 -0.00036 0.00035 -0.00149
K6 -0.00053 -0.00010 -0.00190
K7 0.00019 0.00051 -0.00052
K8 -0.00017 0.00084 0.00048
K9 0.00049 -0.00096 -0.00093
K10 -0.00005 -0.00086 0.00090
K11 0.00094 0.00063 -0.00042
K12 -0.00177 -0.00725 0.00118
K13 -0.00175 0.00125 0.00147
K14 -0.00357 -0.00073 0.00717
K15 0.00022 -0.00094 0.00133
K16 0.00057 0.00067 0.00024
Ca1 -0.00077 0.00130 -0.00083
Br1 0.00681 0.00378 -0.04762
Br2 -0.00052 0.00134 -0.00081
Br3 -0.00012 0.00000 -0.00217
Br4 0.00059 0.00249 0.00182
Br5 -0.00059 0.00069 0.00133
Br6 0.00129 -0.00128 0.00052
Br7 -0.00083 0.00032 0.00036
Br8 0.00058 0.00094 -0.00055
Br9 -0.00078 0.00053 -0.00007
Br10 0.00042 0.00319 0.00900
Br11 -0.00155 0.00012 0.00010
Br12 0.00080 -0.00145 0.00011
Br13 -0.00046 0.00012 0.00022
Br14 -0.00120 0.00084 0.00044
Br15 0.00129 0.00016 -0.00013
Br16 -0.00272 0.00048 -0.00269
Br17 0.00064 -0.00156 0.00047
Br18 0.00105 0.00141 0.00032
Br19 0.00033 0.00281 0.00161
Br20 -0.00001 0.00022 0.00251
Br21 -0.00101 -0.00133 -0.00048
Br22 -0.00231 -0.00260 -0.00074
Br23 0.00031 0.00207 -0.00026
Br24 0.00079 0.00111 0.00211
Br25 0.00396 -0.00168 0.00311
Br26 -0.00135 -0.00513 0.00057
Br27 -0.00097 -0.00053 -0.00019
Br28 -0.00060 0.00011 0.00096
Br29 -0.00106 -0.00068 -0.00017
Br30 0.00082 0.00119 0.00013
Br31 0.00097 0.00082 -0.00190
Br32 0.00019 -0.00157 -0.00034
Pb1 0.00058 -0.00207 -0.00434
Pb2 -0.00246 0.00095 0.00012
Pb3 -0.00989 -0.00544 0.02038
Pb4 -0.00135 -0.00323 -0.00084
Pb5 -0.00023 -0.00127 -0.00367
Pb6 0.00079 0.00203 0.00230
Pb7 0.00171 0.00407 0.00113
Pb8 -0.00561 -0.00318 0.00431
Pb9 0.00137 -0.00236 0.00452
Pb10 -0.00027 -0.00108 -0.00311
Pb11 0.00232 0.00251 0.00297

Br1 moved by 0.00284 0.00414 -0.01413
O1 0.00137 -0.00068 -0.00266
O2 0.00101 0.00903 -0.00214
O3 -0.00509 -0.01076 0.00551
O4 0.00141 0.00312 -0.00417
K1 -0.00225 0.00161 -0.00313
K2 -0.00298 0.00309 -0.00431
K3 0.00033 -0.00041 0.00137
K4 -0.00028 0.00073 0.00170
K5 -0.00014 -0.00190 -0.00018
K6 -0.00019 -0.00018 -0.00060
K7 0.00091 0.00141 0.00112
K8 -0.00054 0.00082 -0.00111
K9 0.00013 -0.00093 0.00017
K10 0.00184 0.00016 0.00126
K11 -0.00032 0.00001 0.00079
K12 0.00642 0.00270 -0.00242
K13 -0.00206 0.00158 0.00213
K14 0.00271 -0.00252 -0.00615
K15 -0.00026 -0.00083 -0.00021
K16 0.00065 0.00089 0.00127
Ca1 -0.00185 -0.00051 0.00270
Br1 -0.00881 -0.00550 0.04821
Br2 -0.00057 0.00104 -0.00101
Br3 -0.00001 0.00023 -0.00233
Br4 0.00097 0.00140 -0.00082
Br5 -0.00087 0.00078 0.00024
Br6 0.00045 -0.00147 -0.00162
Br7 -0.00087 0.00112 0.00107
Br8 0.00028 0.00030 0.00098
Br9 -0.00004 0.00124 -0.00116
Br10 -0.00006 -0.00353 -0.01244
Br11 -0.00079 -0.00025 -0.00092
Br12 0.00023 -0.00138 -0.00051
Br13 -0.00035 0.00028 0.00002
Br14 -0.00004 -0.00012 0.00049
Br15 0.00054 -0.00018 -0.00132
Br16 0.00117 -0.00247 0.00064
Br17 0.00095 -0.00108 -0.00121
Br18 0.00012 0.00178 -0.00029
Br19 -0.00030 -0.00430 0.00025
Br20 -0.00043 0.00095 -0.00078
Br21 0.00117 0.00277 0.00019
Br22 0.00069 -0.00119 0.00213
Br23 0.00050 0.00129 -0.00229
Br24 0.00008 0.00141 0.00039
Br25 -0.00286 0.00142 -0.00236
Br26 0.00150 0.00153 -0.00163
Br27 -0.00087 -0.00004 0.00141
Br28 -0.00083 -0.00037 0.00100
Br29 0.00202 0.00032 0.00000
Br30 0.00030 0.00189 0.00246
Br31 0.00127 0.00167 -0.00064
Br32 0.00011 -0.00112 -0.00137
Pb1 -0.00005 0.00220 0.00053
Pb2 -0.00362 0.00044 0.00349
Pb3 0.00733 0.00329 -0.02046
Pb4 -0.00067 -0.00439 0.00567
Pb5 0.00155 -0.00242 -0.00183
Pb6 -0.00069 0.00065 0.00452
Pb7 0.00144 0.00290 -0.00268
Pb8 -0.00612 0.00206 0.00100
Pb9 0.00400 -0.00866 -0.00765
Pb10 -0.00156 -0.00018 -0.00152
Pb11 0.00290 -0.00074 0.00125

Br2 moved by 0.01500 -0.00001 0.00000
O1 0.00094 -0.00138 -0.00083
O2 0.00273 0.00854 -0.00384
O3 0.00028 -0.00237 0.00331
O4 0.00158 0.00265 -0.00189
K1 -0.00100 -0.00061 -0.00146
K2 0.00101 -0.00085 -0.00057
K3 0.00033 -0.00025 0.00068
K4 0.00056 -0.00064 0.00168
K5 -0.00125 -0.00080 -0.00097
K6 -0.00005 -0.00025 -0.00092
K7 0.00053 0.00102 0.00040
K8 -0.00019 0.00071 -0.00026
K9 0.00010 -0.00143 -0.00016
K10 0.00441 -0.00143 0.00128
K11 0.01275 -0.00389 0.00675
K12 0.00211 -0.00227 -0.00045
K13 -0.00183 0.00138 0.00178
K14 -0.00029 -0.00168 0.00024
K15 0.00089 -0.00088 -0.00005
K16 0.00200 0.00033 -0.00119
Ca1 -0.00146 0.00044 0.00067
Br1 -0.00065 -0.00105 -0.00013
Br2 -0.03264 0.00169 -0.00681
Br3 -0.00007 0.00009 -0.00213
Br4 0.00084 0.00213 0.00057
Br5 0.00314 0.00429 -0.00234
Br6 0.00101 -0.00139 -0.00069
Br7 -0.00058 0.00077 0.00066
Br8 0.00038 0.00061 0.00000
Br9 -0.00033 0.00091 -0.00063
Br10 0.00115 0.00005 -0.00178
Br11 0.00106 0.00231 0.00138
Br12 0.00062 -0.00144 -0.00011
Br13 0.00206 0.00323 -0.00060
Br14 -0.00065 0.00033 0.00052
Br15 0.00156 -0.00041 -0.00106
Br16 0.00045 -0.00087 -0.00164
Br17 0.00142 -0.00172 -0.00002
Br18 0.00056 0.00163 -0.00004
Br19 0.00004 -0.00074 0.00094
Br20 -0.00023 0.00054 0.00086
Br21 0.00158 -0.00147 -0.00127
Br22 -0.00107 -0.00432 0.00246
Br23 0.00027 0.00160 -0.00128
Br24 -0.00104 0.00017 0.00077
Br25 0.00397 0.00085 0.00224
Br26 0.00014 -0.00171 -0.00047
Br27 -0.00083 -0.00015 0.00060
Br28 -0.00093 -0.00005 0.00127
Br29 0.00037 -0.00014 -0.00010
Br30 0.00018 0.00149 0.00193
Br31 0.00113 0.00112 -0.00125
Br32 0.00004 -0.00139 -0.00054
Pb1 -0.00133 -0.00053 -0.00173
Pb2 -0.00352 0.00077 0.00144
Pb3 -0.00383 -0.00059 0.00077
Pb4 -0.00230 -0.00333 0.00285
Pb5 0.00402 -0.00026 -0.00184
Pb6 -0.00008 0.00133 0.00348
Pb7 0.00158 0.00337 -0.00094
Pb8 -0.00628 -0.00091 0.00230
Pb9 0.00266 -0.00524 -0.00186
Pb10 -0.00077 -0.00067 -0.00222
Pb11 0.00274 0.00273 0.00224

Br2 moved by -0.01500 0.00001 0.00000
O1 0.00026 -0.00135 -0.00037
O2 0.00276 0.00871 -0.00384
O3 -0.00099 -0.00266 0.00236
O4 -0.00002 0.00341 -0.00179
K1 -0.00101 -0.00026 -0.00084
K2 0.00117 -0.00084 -0.00082
K3 0.00016 -0.00064 0.00066
K4 -0.00042 0.00172 0.00167
K5 0.00075 -0.00074 -0.00070
K6 -0.00067 -0.00004 -0.00158
K7 0.00056 0.00090 0.00020
K8 -0.00051 0.00095 -0.00038
K9 0.00052 -0.00046 -0.00060
K10 -0.00232 0.00058 0.00093
K11 -0.01275 0.00480 -0.00681
K12 0.00243 -0.00240 -0.00083
K13 -0.00198 0.00144 0.00181
K14 -0.00031 -0.00168 0.00028
K15 -0.00091 -0.00089 0.00114
K16 -0.00081 0.00123 0.00272
Ca1 -0.00117 0.00035 0.00120
Br1 -0.00102 -0.00086 -0.00021
Br2 0.03181 0.00040 0.00543
Br3 -0.00007 0.00015 -0.00239
Br4 0.00071 0.00176 0.00045
Br5 -0.00452 -0.00274 0.00383
Br6 0.00073 -0.00136 -0.00039
Br7 -0.00112 0.00068 0.00075
Br8 0.00050 0.00063 0.00044
Br9 -0.00048 0.00086 -0.00060
Br10 -0.00078 -0.00035 -0.00148
Br11 -0.00342 -0.00247 -0.00223
Br12 0.00041 -0.00139 -0.00028
Br13 -0.00289 -0.00286 0.00084
Br14 -0.00060 0.00038 0.00042
Br15 0.00028 0.00039 -0.00039
Br16 -0.00201 -0.00111 -0.00042
Br17 0.00017 -0.00092 -0.00072
Br18 0.00061 0.00156 0.00008
Br19 -0.00001 -0.00073 0.00096
Br20 -0.00021 0.00064 0.00086
Br21 -0.00144 0.00292 0.00097
Br22 -0.00061 0.00053 -0.00110
Br23 0.00054 0.00175 -0.00127
Br24 0.00191 0.00233 0.00174
Br25 -0.00274 -0.00109 -0.00139
Br26 0.00002 -0.00183 -0.00061
Br27 -0.00101 -0.00042 0.00062
Br28 -0.00050 -0.00021 0.00067
Br29 0.00059 -0.00022 -0.00005
Br30 0.00095 0.00159 0.00064
Br31 0.00112 0.00136 -0.00129
Br32 0.00026 -0.00131 -0.00117
Pb1 0.00186 0.00063 -0.00211
Pb2 -0.00255 0.00061 0.00216
Pb3 0.00079 -0.00139 0.00056
Pb4 0.00027 -0.00428 0.00195
Pb5 -0.00267 -0.00330 -0.00367
Pb6 0.00017 0.00135 0.00332
Pb7 0.00158 0.00361 -0.00063
Pb8 -0.00545 -0.00021 0.00304
Pb9 0.00269 -0.00571 -0.00126
Pb10 -0.00106 -0.00059 -0.00244
Pb11 0.00246 -0.00096 0.00199

Br2 moved by -0.00646 0.01354 0.00002
O1 0.00056 -0.00142 -0.00088
O2 0.00215 0.00930 -0.00356
O3 -0.00134 -0.00241 0.00272
O4 0.00098 0.00284 -0.00195
K1 -0.00117 -0.00036 -0.00127
K2 0.00111 -0.00084 -0.00060
K3 0.00070 -0.00120 0.00069
K4 -0.00131 -0.00042 0.00173
K5 -0.00062 -0.00056 -0.00097
K6 -0.00057 0.00008 -0.00074
K7 0.00064 0.00086 0.00017
K8 -0.00066 0.00072 0.00000
K9 -0.00005 -0.00132 0.00005
K10 -0.00008 0.00097 0.00120
K11 -0.01033 0.00500 -0.00587
K12 0.00236 -0.00241 -0.00082
K13 -0.00195 0.00148 0.00172
K14 -0.00028 -0.00173 0.00025
K15 -0.00061 0.00028 0.00312
K16 -0.00005 0.00214 0.00244
Ca1 -0.00124 0.00051 0.00127
Br1 -0.00098 -0.00121 -0.00014
Br2 0.01384 -0.02829 0.00593
Br3 -0.00002 0.00112 -0.00237
Br4 0.00089 0.00223 0.00039
Br5 0.00032 -0.00117 -0.00035
Br6 0.00065 -0.00154 -0.00050
Br7 -0.00079 0.00113 0.00081
Br8 0.00042 0.00056 0.00031
Br9 -0.00042 0.00088 -0.00073
Br10 -0.00020 -0.00044 -0.00147
Br11 0.00104 0.00132 0.00055
Br12 0.00049 -0.00138 -0.00022
Br13 0.00502 0.00680 -0.00178
Br14 -0.00060 0.00034 0.00052
Br15 -0.00003 0.00037 -0.00022
Br16 -0.00033 -0.00113 -0.00119
Br17 0.00046 -0.00117 -0.00065
Br18 0.00063 0.00155 -0.00007
Br19 0.00003 -0.00074 0.00098
Br20 -0.00031 0.00066 0.00069
Br21 -0.00157 0.00286 0.00094
Br22 -0.00423 0.00390 -0.00531
Br23 0.00043 0.00208 -0.00101
Br24 -0.00036 0.00375 -0.00105
Br25 0.00066 -0.00147 0.00053
Br26 0.00000 -0.00165 -0.00068
Br27 -0.00086 -0.00021 0.00066
Br28 -0.00128 0.00069 0.00123
Br29 0.00059 -0.00034 -0.00025
Br30 0.00025 0.00182 0.00225
Br31 0.00084 0.00165 -0.00167
Br32 0.00031 -0.00168 -0.00099
Pb1 0.00029 -0.00128 -0.00113
Pb2 -0.00317 0.00079 0.00162
Pb3 -0.00128 -0.00026 0.00047
Pb4 -0.00085 -0.00300 0.00258
Pb5 -0.00164 0.00647 -0.00030
Pb6 0.00020 0.00141 0.00358
Pb7 0.00198 0.00286 -0.00113
Pb8 -0.00538 -0.00156 0.00202
Pb9 0.00431 -0.00548 -0.00102
Pb10 -0.00106 -0.00057 -0.00218
Pb11 0.00351 -0.00218 0.00164

Br2 moved by 0.00646 -0.01354 -0.00002
O1 0.00065 -0.00131 -0.00032
O2 0.00334 0.00795 -0.00412
O3 0.00065 -0.00261 0.00294
O4 0.00058 0.00323 -0.00174
K1 -0.00084 -0.00050 -0.00103
K2 0.00107 -0.00085 -0.00078
K3 -0.00021 0.00031 0.00065
K4 0.00144 0.00146 0.00161
K5 0.00011 -0.00097 -0.00070
K6 -0.00015 -0.00036 -0.00176
K7 0.00046 0.00106 0.00043
K8 -0.00004 0.00094 -0.00063
K9 0.00067 -0.00057 -0.00081
K10 0.00207 -0.00176 0.00099
K11 0.01059 -0.00430 0.00599
K12 0.00218 -0.00226 -0.00045
K13 -0.00185 0.00134 0.00187
K14 -0.00031 -0.00163 0.00027
K15 0.00058 -0.00207 -0.00198
K16 0.00126 -0.00058 -0.00098
Ca1 -0.00139 0.00028 0.00060
Br1 -0.00069 -0.00070 -0.00020
Br2 -0.01501 0.03027 -0.00763
Br3 -0.00011 -0.00090 -0.00213
Br4 0.00066 0.00166 0.00063
Br5 -0.00179 0.00260 0.00192
Br6 0.00110 -0.00121 -0.00058
Br7 -0.00090 0.00031 0.00060
Br8 0.00046 0.00068 0.00013
Br9 -0.00039 0.00089 -0.00050
Br10 0.00057 0.00015 -0.00179
Br11 -0.00337 -0.00142 -0.00137
Br12 0.00055 -0.00145 -0.00017
Br13 -0.00578 -0.00634 0.00199
Br14 -0.00065 0.00038 0.00042
Br15 0.00187 -0.00039 -0.00123
Br16 -0.00122 -0.00083 -0.00090
Br17 0.00114 -0.00147 -0.00009
Br18 0.00055 0.00164 0.00011
Br19 0.00000 -0.00073 0.00092
Br20 -0.00013 0.00051 0.00103
Br21 0.00169 -0.00143 -0.00124
Br22 0.00262 -0.00780 0.00683
Br23 0.00038 0.00127 -0.00155
Br24 0.00122 -0.00117 0.00350
Br25 0.00049 0.00118 0.00027
Br26 0.00016 -0.00189 -0.00041
Br27 -0.00098 -0.00035 0.00055
Br28 -0.00014 -0.00094 0.00072
Br29 0.00037 -0.00002 0.00010
Br30 0.00087 0.00126 0.00032
Br31 0.00140 0.00082 -0.00086
Br32 -0.00002 -0.00101 -0.00071
Pb1 0.00023 0.00137 -0.00271
Pb2 -0.00291 0.00059 0.00197
Pb3 -0.00178 -0.00173 0.00087
Pb4 -0.00118 -0.00462 0.00221
Pb5 0.00320 -0.00963 -0.00517
Pb6 -0.00011 0.00127 0.00322
Pb7 0.00117 0.00413 -0.00044
Pb8 -0.00637 0.00043 0.00331
Pb9 0.00103 -0.00548 -0.00211
Pb10 -0.00077 -0.00069 -0.00248
Pb11 0.00169 0.00397 0.00259

Br2 moved by -0.00284 -0.00414 0.01413
O1 0.00079 -0.00148 0.00022
O2 0.00308 0.00823 -0.00373
O3 -0.00038 -0.00281 0.00241
O4 0.00042 0.00320 -0.00160
K1 -0.00104 -0.00051 -0.00135
K2 0.00118 -0.00079 -0.00116
K3 -0.00003 -0.00032 0.00079
K4 0.00019 0.00115 0.00300
K5 0.00030 -0.00076 -0.00002
K6 -0.00027 0.00009 -0.00205
K7 0.00062 0.00094 -0.00003
K8 -0.00020 0.00111 -0.00088
K9 0.00052 -0.00081 -0.00051
K10 0.00051 -0.00053 0.00247
K11 0.00577 -0.00194 0.00420
K12 0.00237 -0.00241 -0.00091
K13 -0.00190 0.00139 0.00128
K14 -0.00037 -0.00174 -0.00015
K15 -0.00141 0.00002 0.00914
K16 -0.00098 0.00263 0.00909
Ca1 -0.00169 0.00054 0.00032
Br1 -0.00076 -0.00071 -0.00003
Br2 -0.00042 0.01436 -0.03583
Br3 -0.00027 0.00005 -0.00313
Br4 0.00068 0.00191 0.00093
Br5 -0.00511 -0.00277 0.00256
Br6 0.00038 -0.00145 0.00002
Br7 -0.00096 0.00061 0.00065
Br8 0.00043 0.00062 0.00114
Br9 -0.00025 0.00082 -0.00020
Br10 0.00015 -0.00026 -0.00255
Br11 -0.00033 0.00055 -0.00052
Br12 0.00066 -0.00131 0.00028
Br13 -0.00207 -0.00194 0.00031
Br14 -0.00057 0.00043 0.00076
Br15 0.00050 0.00020 -0.00080
Br16 -0.00210 -0.00136 -0.00051
Br17 0.00084 -0.00146 -0.00028
Br18 0.00054 0.00146 0.00042
Br19 0.00000 -0.00070 0.00134
Br20 -0.00020 0.00055 0.00122
Br21 -0.00080 0.00123 -0.00037
Br22 0.00324 -0.00832 0.00562
Br23 0.00045 0.00214 -0.00081
Br24 0.00067 -0.00158 0.00189
Br25 0.00145 0.00081 -0.00004
Br26 -0.00002 -0.00182 0.00009
Br27 -0.00095 -0.00037 0.00084
Br28 -0.00035 -0.00034 0.00010
Br29 0.00045 -0.00009 0.00076
Br30 0.00095 0.00194 0.00062
Br31 0.00129 0.00096 -0.00058
Br32 0.00072 -0.00140 -0.00029
Pb1 0.00009 0.00046 -0.00170
Pb2 -0.00335 0.00053 0.00107
Pb3 -0.00067 -0.00101 0.00134
Pb4 -0.00019 -0.00427 0.00188
Pb5 0.00004 -0.00441 0.00161
Pb6 0.00023 0.00141 0.00224
Pb7 0.00152 0.00364 -0.00152
Pb8 -0.00563 0.00003 0.00344
Pb9 0.00124 -0.00553 -0.00227
Pb10 -0.00099 -0.00066 -0.00360
Pb11 0.00200 0.00186 0.00338

Br2 moved by 0.00284 0.00414 -0.01413
O1 0.00041 -0.00125 -0.00142
O2 0.00241 0.00903 -0.00395
O3 -0.00033 -0.00221 0.00324
O4 0.00115 0.00285 -0.00208
K1 -0.00098 -0.00035 -0.00095
K2 0.00100 -0.00090 -0.00022
K3 0.00052 -0.00057 0.00054
K4 -0.00005 -0.00007 0.00034
K5 -0.00081 -0.00078 -0.00165
K6 -0.00045 -0.00037 -0.00045
K7 0.00047 0.00099 0.00063
K8 -0.00050 0.00055 0.00024
K9 0.00010 -0.00108 -0.00025
K10 0.00126 -0.00018 -0.00030
K11 -0.00523 0.00259 -0.00381
K12 0.00217 -0.00226 -0.00037
K13 -0.00191 0.00144 0.00232
K14 -0.00023 -0.00162 0.00068
K15 0.00129 -0.00167 -0.00744
K16 0.00228 -0.00127 -0.00805
Ca1 -0.00093 0.00025 0.00155
Br1 -0.00090 -0.00120 -0.00031
Br2 -0.00074 -0.01190 0.03377
Br3 0.00014 0.00018 -0.00139
Br4 0.00087 0.00198 0.00009
Br5 0.00377 0.00431 -0.00104
Br6 0.00138 -0.00130 -0.00110
Br7 -0.00074 0.00083 0.00076
Br8 0.00045 0.00061 -0.00069
Br9 -0.00056 0.00095 -0.00103
Br10 0.00022 -0.00003 -0.00071
Br11 -0.00200 -0.00067 -0.00029
Br12 0.00038 -0.00151 -0.00068
Br13 0.00123 0.00231 -0.00006
Br14 -0.00067 0.00029 0.00018
Br15 0.00133 -0.00022 -0.00064
Br16 0.00052 -0.00061 -0.00156
Br17 0.00076 -0.00119 -0.00046
Br18 0.00064 0.00174 -0.00038
Br19 0.00003 -0.00077 0.00056
Br20 -0.00024 0.00062 0.00050
Br21 0.00096 0.00018 0.00005
Br22 -0.00480 0.00436 -0.00414
Br23 0.00036 0.00121 -0.00175
Br24 0.00020 0.00416 0.00060
Br25 -0.00030 -0.00108 0.00083
Br26 0.00018 -0.00172 -0.00118
Br27 -0.00089 -0.00019 0.00037
Br28 -0.00108 0.00009 0.00184
Br29 0.00052 -0.00027 -0.00091
Br30 0.00018 0.00115 0.00195
Br31 0.00095 0.00151 -0.00195
Br32 -0.00043 -0.00129 -0.00142
Pb1 0.00043 -0.00036 -0.00214
Pb2 -0.00272 0.00086 0.00252
Pb3 -0.00237 -0.00098 0.00000
Pb4 -0.00185 -0.00335 0.00291
Pb5 0.00131 0.00081 -0.00709
Pb6 -0.00014 0.00126 0.00455
Pb7 0.00163 0.00334 -0.00006
Pb8 -0.00611 -0.00115 0.00192
Pb9 0.00409 -0.00543 -0.00085
Pb10 -0.00084 -0.00060 -0.00107
Pb11 0.00321 -0.00006 0.00087

Br3 moved by 0.01500 -0.00001 0.00000
O1 0.00116 -0.00150 0.00011
O2 0.00344 0.00919 -0.00327
O3 -0.00027 -0.00183 0.00278
O4 0.00114 0.00284 -0.00145
K1 -0.00127 -0.00047 -0.00104
K2 0.00106 -0.00089 -0.00073
K3 0.00724 -0.00202 -0.00863
K4 0.00837 -0.00583 -0.00236
K5 0.00209 0.00153 -0.00104
K6 -0.00044 -0.00016 -0.00136
K7 0.00061 0.00094 0.00030
K8 -0.00004 0.00091 -0.00013
K9 0.00001 -0.00110 -0.00164
K10 0.00082 -0.00130 0.00113
K11 0.00034 0.00080 0.00052
K12 0.00281 -0.00203 -0.00092
K13 -0.00191 0.00149 0.00158
K14 -0.00029 -0.00175 0.00008
K15 -0.00010 -0.00077 0.00068
K16 0.00101 0.00115 0.00054
Ca1 -0.00125 0.00035 0.00028
Br1 -0.00078 -0.00081 -0.00017
Br2 -0.00055 0.00123 -0.00112
Br3 -0.03966 0.00662 -0.00122
Br4 0.00103 0.00193 0.00082
Br5 -0.00041 0.00091 0.00077
Br6 0.00071 -0.00140 -0.00027
Br7 -0.00124 0.00178 -0.00314
Br8 0.00050 0.00053 0.00039
Br9 -0.00035 0.00115 -0.00024
Br10 0.00032 -0.00012 -0.00196
Br11 0.00048 -0.00091 0.00038
Br12 0.00069 -0.00145 0.00019
Br13 0.00408 0.00150 -0.00043
Br14 -0.00054 0.00028 0.00066
Br15 0.00166 0.00045 -0.00117
Br16 -0.00021 -0.00097 -0.00148
Br17 0.00012 -0.00037 0.00035
Br18 0.00058 0.00161 0.00013
Br19 -0.00009 -0.00079 0.00103
Br20 -0.00027 0.00051 0.00081
Br21 -0.00030 -0.00135 -0.00047
Br22 -0.00182 -0.00085 0.00118
Br23 0.00005 0.00153 -0.00067
Br24 0.00079 0.00104 0.00138
Br25 0.00065 0.00020 0.00006
Br26 0.00010 -0.00164 -0.00019
Br27 -0.00052 -0.00029 0.00088
Br28 0.00742 0.00085 0.00413
Br29 0.00039 -0.00004 0.00017
Br30 0.00101 0.00124 0.00118
Br31 0.00088 0.00222 0.00216
Br32 0.00012 -0.00141 -0.00066
Pb1 -0.00159 0.00016 -0.00198
Pb2 -0.00342 0.00089 0.00103
Pb3 -0.00146 -0.00131 0.00100
Pb4 -0.00138 -0.00424 0.00213
Pb5 -0.00096 -0.00259 -0.00225
Pb6 -0.00019 0.00116 0.00209
Pb7 0.00065 0.00391 -0.00164
Pb8 -0.00729 -0.00152 0.00167
Pb9 0.00263 -0.00661 -0.00181
Pb10 -0.00094 -0.00064 -0.00280
Pb11 0.01455 -0.00194 0.01363

Br3 moved by -0.01500 0.00001 0.00000
O1 0.00004 -0.00122 -0.00131
O2 0.00203 0.00807 -0.00440
O3 -0.00045 -0.00319 0.00288
O4 0.00042 0.00323 -0.00223
K1 -0.00074 -0.00040 -0.00126
K2 0.00112 -0.00080 -0.00066
K3 -0.00665 0.00109 0.00966
K4 -0.00853 0.00729 0.00592
K5 -0.00264 -0.00318 -0.00061
K6 -0.00028 -0.00012 -0.00114
K7 0.00049 0.00098 0.00029
K8 -0.00066 0.00075 -0.00050
K9 0.00058 -0.00080 0.00085
K10 0.00097 0.00060 0.00104
K11 0.00030 -0.00016 -0.00015
K12 0.00173 -0.00264 -0.00036
K13 -0.00190 0.00134 0.00201
K14 -0.00031 -0.00161 0.00045
K15 0.00006 -0.00099 0.00044
K16 0.00020 0.00042 0.00098
Ca1 -0.00137 0.00044 0.00158
Br1 -0.00089 -0.00110 -0.00017
Br2 -0.00055 0.00114 -0.00071
Br3 0.03957 -0.00651 -0.00375
Br4 0.00052 0.00197 0.00019
Br5 -0.00104 0.00055 0.00079
Br6 0.00104 -0.00135 -0.00081
Br7 -0.00045 -0.00034 0.00456
Br8 0.00038 0.00070 0.00005
Br9 -0.00046 0.00062 -0.00099
Br10 0.00004 -0.00017 -0.00130
Br11 -0.00284 0.00080 -0.00121
Br12 0.00034 -0.00138 -0.00058
Br13 -0.00500 -0.00113 0.00067
Br14 -0.00070 0.00044 0.00028
Br15 0.00017 -0.00046 -0.00028
Br16 -0.00135 -0.00100 -0.00059
Br17 0.00148 -0.00225 -0.00106
Br18 0.00059 0.00158 -0.00009
Br19 0.00012 -0.00068 0.00087
Br20 -0.00018 0.00066 0.00091
Br21 0.00045 0.00278 0.00016
Br22 0.00015 -0.00296 0.00016
Br23 0.00076 0.00182 -0.00189
Br24 0.00007 0.00149 0.00111
Br25 0.00051 -0.00047 0.00074
Br26 0.00006 -0.00190 -0.00090
Br27 -0.00132 -0.00028 0.00034
Br28 -0.00861 -0.00108 -0.00208
Br29 0.00058 -0.00033 -0.00033
Br30 0.00011 0.00184 0.00140
Br31 0.00136 0.00026 -0.00470
Br32 0.00017 -0.00128 -0.00105
Pb1 0.00214 -0.00008 -0.00185
Pb2 -0.00265 0.00050 0.00257
Pb3 -0.00159 -0.00068 0.00034
Pb4 -0.00066 -0.00339 0.00266
Pb5 0.00228 -0.00107 -0.00325
Pb6 0.00027 0.00152 0.00471
Pb7 0.00250 0.00308 0.00006
Pb8 -0.00444 0.00038 0.00364
Pb9 0.00273 -0.00435 -0.00131
Pb10 -0.00089 -0.00061 -0.00187
Pb11 -0.00923 0.00364 -0.00894

Br3 moved by -0.00646 0.01354 0.00002
O1 0.00037 -0.00086 -0.00082
O2 0.00214 0.00787 -0.00421
O3 -0.00004 -0.00246 0.00281
O4 0.00051 0.00362 -0.00235
K1 -0.00099 -0.00051 -0.00109
K2 0.00111 -0.00082 -0.00072
K3 -0.00424 0.00083 0.00655
K4 -0.01000 0.00861 0.00691
K5 0.00136 0.00394 -0.00192
K6 -0.00032 -0.00013 -0.00123
K7 0.00047 0.00100 0.00048
K8 -0.00041 0.00107 -0.00054
K9 0.00064 -0.00002 0.00042
K10 -0.00025 -0.00097 0.00062
K11 0.00077 -0.00067 -0.00006
K12 0.00197 -0.00261 -0.00018
K13 -0.00191 0.00132 0.00198
K14 -0.00032 -0.00160 0.00040
K15 0.00029 -0.00137 0.00045
K16 0.00042 -0.00040 0.00172
Ca1 -0.00107 0.00031 0.00044
Br1 -0.00077 -0.00084 -0.00021
Br2 -0.00057 0.00217 -0.00060
Br3 0.02320 -0.02338 -0.00561
Br4 0.00066 0.00188 0.00026
Br5 -0.00061 0.00082 0.00082
Br6 0.00118 -0.00125 -0.00069
Br7 0.00006 -0.00012 0.00066
Br8 0.00035 0.00074 0.00007
Br9 -0.00031 0.00064 -0.00066
Br10 0.00012 0.00029 -0.00136
Br11 -0.00311 0.00074 -0.00136
Br12 0.00036 -0.00135 -0.00048
Br13 -0.00175 -0.00074 0.00037
Br14 -0.00068 0.00042 0.00032
Br15 0.00173 0.00030 -0.00120
Br16 -0.00137 -0.00065 -0.00056
Br17 0.00122 0.00139 0.00266
Br18 0.00059 0.00158 -0.00003
Br19 0.00010 -0.00066 0.00076
Br20 -0.00026 0.00052 0.00092
Br21 -0.00081 0.00298 -0.00203
Br22 0.00100 -0.00138 0.00401
Br23 0.00059 0.00165 -0.00198
Br24 0.00009 0.00138 0.00114
Br25 0.00083 0.00004 0.00040
Br26 0.00008 -0.00186 -0.00056
Br27 -0.00110 -0.00035 0.00046
Br28 -0.00355 -0.00129 0.00030
Br29 0.00050 -0.00016 0.00001
Br30 0.00025 0.00162 0.00133
Br31 0.00123 0.00041 -0.00368
Br32 -0.00003 -0.00112 -0.00097
Pb1 0.00130 0.00018 -0.00197
Pb2 -0.00263 0.00034 0.00254
Pb3 -0.00176 -0.00170 0.00074
Pb4 -0.00145 -0.00497 0.00250
Pb5 0.00113 -0.00196 -0.00284
Pb6 0.00012 0.00139 0.00417
Pb7 0.00219 0.00333 -0.00029
Pb8 -0.00505 -0.00009 0.00284
Pb9 0.00183 -0.00459 -0.00168
Pb10 -0.00082 -0.00061 -0.00214
Pb11 -0.00458 0.00807 -0.00602

Br3 moved by 0.00646 -0.01354 -0.00002
O1 0.00083 -0.00186 -0.00039
O2 0.00335 0.00938 -0.00347
O3 -0.00067 -0.00257 0.00285
O4 0.00105 0.00245 -0.00134
K1 -0.00103 -0.00035 -0.00121
K2 0.00107 -0.00087 -0.00067
K3 0.00475 -0.00166 -0.00529
K4 0.00962 -0.00714 -0.00326
K5 -0.00199 -0.00561 0.00029
K6 -0.00040 -0.00015 -0.00127
K7 0.00063 0.00092 0.00011
K8 -0.00030 0.00059 -0.00010
K9 -0.00002 -0.00186 -0.00117
K10 0.00203 0.00027 0.00155
K11 -0.00013 0.00131 0.00043
K12 0.00257 -0.00207 -0.00109
K13 -0.00190 0.00151 0.00162
K14 -0.00027 -0.00176 0.00012
K15 -0.00033 -0.00040 0.00067
K16 0.00079 0.00195 -0.00020
Ca1 -0.00155 0.00047 0.00142
Br1 -0.00090 -0.00107 -0.00013
Br2 -0.00052 0.00023 -0.00122
Br3 -0.02274 0.02329 0.00066
Br4 0.00090 0.00201 0.00075
Br5 -0.00084 0.00065 0.00075
Br6 0.00057 -0.00150 -0.00039
Br7 -0.00174 0.00158 0.00072
Br8 0.00054 0.00050 0.00037
Br9 -0.00050 0.00113 -0.00057
Br10 0.00024 -0.00058 -0.00190
Br11 0.00073 -0.00086 0.00053
Br12 0.00067 -0.00148 0.00009
Br13 0.00095 0.00114 -0.00013
Br14 -0.00057 0.00030 0.00062
Br15 0.00010 -0.00032 -0.00025
Br16 -0.00019 -0.00132 -0.00151
Br17 0.00036 -0.00407 -0.00346
Br18 0.00059 0.00162 0.00007
Br19 -0.00007 -0.00081 0.00115
Br20 -0.00018 0.00065 0.00080
Br21 0.00099 -0.00160 0.00178
Br22 -0.00264 -0.00241 -0.00261
Br23 0.00022 0.00170 -0.00058
Br24 0.00078 0.00114 0.00136
Br25 0.00033 -0.00032 0.00041
Br26 0.00008 -0.00168 -0.00053
Br27 -0.00074 -0.00022 0.00076
Br28 0.00211 0.00105 0.00165
Br29 0.00046 -0.00020 -0.00016
Br30 0.00087 0.00146 0.00124
Br31 0.00101 0.00206 0.00113
Br32 0.00032 -0.00157 -0.00074
Pb1 -0.00075 -0.00008 -0.00187
Pb2 -0.00344 0.00105 0.00106
Pb3 -0.00128 -0.00028 0.00060
Pb4 -0.00059 -0.00265 0.00229
Pb5 0.00018 -0.00174 -0.00266
Pb6 -0.00003 0.00128 0.00264
Pb7 0.00096 0.00365 -0.00128
Pb8 -0.00668 -0.00102 0.00250
Pb9 0.00351 -0.00636 -0.00145
Pb10 -0.00101 -0.00065 -0.00252
Pb11 0.00983 -0.00622 0.01042

Br3 moved by -0.00284 -0.00414 0.01413
O1 0.00155 -0.00130 0.00127
O2 0.00466 0.00950 -0.00314
O3 -0.00022 -0.00252 0.00217
O4 0.00020 0.00299 -0.00124
K1 -0.00062 -0.00003 -0.00163
K2 0.00111 -0.00096 -0.00116
K3 -0.00662 0.00092 0.01135
K4 -0.00536 0.00494 0.00620
K5 -0.00259 -0.00537 0.00196
K6 -0.00024 -0.00021 -0.00148
K7 0.00091 0.00126 -0.00058
K8 0.00007 0.00021 -0.00093
K9 -0.00162 -0.00156 -0.00163
K10 0.00143 0.00014 0.00249
K11 0.00036 0.00044 0.00114
K12 0.00241 -0.00130 -0.00173
K13 -0.00189 0.00163 0.00104
K14 -0.00035 -0.00178 -0.00057
K15 -0.00013 -0.00087 0.00060
K16 0.00062 0.00255 0.00014
Ca1 -0.00141 -0.00018 -0.00085
Br1 -0.00071 -0.00089 0.00000
Br2 -0.00041 0.00082 -0.00180
Br3 0.00625 0.00275 -0.05603
Br4 0.00093 0.00198 0.00104
Br5 -0.00056 0.00057 0.00019
Br6 0.00061 -0.00166 0.00029
Br7 -0.00410 -0.00121 0.00699
Br8 0.00075 0.00041 0.00085
Br9 -0.00008 0.00128 0.00022
Br10 0.00021 -0.00056 -0.00280
Br11 0.00070 -0.00106 -0.00015
Br12 0.00080 -0.00141 0.00070
Br13 -0.00013 0.00051 -0.00095
Br14 -0.00050 0.00021 0.00108
Br15 -0.00086 -0.00111 -0.00037
Br16 -0.00099 -0.00095 -0.00111
Br17 0.00088 0.00232 0.00162
Br18 0.00054 0.00161 0.00050
Br19 -0.00015 -0.00098 0.00197
Br20 -0.00037 0.00091 0.00183
Br21 0.00024 -0.00269 -0.00117
Br22 -0.00042 0.00084 0.00237
Br23 0.00045 0.00098 0.00065
Br24 -0.00040 0.00167 0.00030
Br25 0.00017 -0.00013 -0.00015
Br26 0.00008 -0.00148 0.00054
Br27 -0.00076 -0.00010 0.00099
Br28 -0.00010 0.00049 -0.00197
Br29 0.00026 0.00014 0.00065
Br30 0.00117 0.00126 0.00102
Br31 0.00124 0.00288 0.00431
Br32 0.00017 -0.00131 -0.00050
Pb1 0.00009 -0.00041 -0.00108
Pb2 -0.00349 0.00077 0.00034
Pb3 -0.00109 -0.00052 0.00141
Pb4 -0.00101 -0.00402 0.00154
Pb5 0.00078 -0.00187 -0.00081
Pb6 -0.00029 0.00103 0.00046
Pb7 0.00007 0.00413 -0.00245
Pb8 -0.00668 -0.00065 0.00399
Pb9 0.00175 -0.00695 -0.00192
Pb10 -0.00102 -0.00065 -0.00367
Pb11 0.01376 -0.00548 0.02767

Br3 moved by 0.00284 0.00414 -0.01413
O1 -0.00035 -0.00142 -0.00247
O2 0.00085 0.00777 -0.00454
O3 -0.00049 -0.00251 0.00349
O4 0.00137 0.00306 -0.00244
K1 -0.00139 -0.00083 -0.00067
K2 0.00107 -0.00072 -0.00022
K3 0.00757 -0.00194 -0.01058
K4 0.00545 -0.00374 -0.00289
K5 0.00201 0.00369 -0.00363
K6 -0.00048 -0.00007 -0.00102
K7 0.00018 0.00066 0.00118
K8 -0.00077 0.00144 0.00030
K9 0.00223 -0.00033 0.00082
K10 0.00036 -0.00084 -0.00033
K11 0.00027 0.00020 -0.00078
K12 0.00214 -0.00337 0.00045
K13 -0.00191 0.00120 0.00255
K14 -0.00024 -0.00157 0.00109
K15 0.00009 -0.00089 0.00053
K16 0.00059 -0.00101 0.00138
Ca1 -0.00121 0.00097 0.00272
Br1 -0.00096 -0.00103 -0.00034
Br2 -0.00068 0.00157 -0.00002
Br3 -0.00748 -0.00206 0.05061
Br4 0.00062 0.00192 -0.00002
Br5 -0.00089 0.00090 0.00139
Br6 0.00114 -0.00109 -0.00137
Br7 0.00230 0.00259 -0.00538
Br8 0.00013 0.00082 -0.00042
Br9 -0.00073 0.00048 -0.00145
Br10 0.00016 0.00027 -0.00045
Br11 -0.00306 0.00093 -0.00066
Br12 0.00024 -0.00142 -0.00109
Br13 -0.00064 -0.00009 0.00118
Br14 -0.00075 0.00051 -0.00014
Br15 0.00272 0.00111 -0.00108
Br16 -0.00057 -0.00103 -0.00098
Br17 0.00071 -0.00498 -0.00234
Br18 0.00064 0.00159 -0.00047
Br19 0.00018 -0.00048 -0.00007
Br20 -0.00007 0.00026 -0.00012
Br21 -0.00008 0.00409 0.00085
Br22 -0.00123 -0.00461 -0.00100
Br23 0.00036 0.00238 -0.00323
Br24 0.00127 0.00085 0.00221
Br25 0.00100 -0.00014 0.00094
Br26 0.00008 -0.00206 -0.00163
Br27 -0.00107 -0.00047 0.00022
Br28 -0.00138 -0.00075 0.00388
Br29 0.00070 -0.00050 -0.00081
Br30 -0.00005 0.00182 0.00155
Br31 0.00100 -0.00039 -0.00681
Br32 0.00012 -0.00139 -0.00120
Pb1 0.00043 0.00051 -0.00277
Pb2 -0.00258 0.00062 0.00325
Pb3 -0.00196 -0.00146 -0.00007
Pb4 -0.00102 -0.00360 0.00324
Pb5 0.00053 -0.00184 -0.00470
Pb6 0.00037 0.00165 0.00633
Pb7 0.00308 0.00285 0.00087
Pb8 -0.00507 -0.00047 0.00138
Pb9 0.00360 -0.00402 -0.00119
Pb10 -0.00082 -0.00061 -0.00099
Pb11 -0.00766 0.00703 -0.02206

Br4 moved by 0.01500 -0.00001 0.00000
O1 -0.00101 -0.00029 0.00003
O2 0.00292 0.00850 -0.00405
O3 -0.00014 -0.00231 0.00247
O4 -0.00090 -0.00167 -0.00128
K1 -0.00111 -0.00046 -0.00104
K2 0.00122 -0.00093 -0.00098
K3 -0.00126 -0.00061 0.00120
K4 0.00012 0.00053 0.00155
K5 -0.00029 -0.00051 -0.00095
K6 0.00088 0.00258 -0.00145
K7 -0.00100 0.00217 -0.00053
K8 -0.00030 0.00093 -0.00025
K9 0.00762 -0.00227 0.00290
K10 0.00072 -0.00032 0.00132
K11 0.00034 0.00015 0.00012
K12 0.00236 -0.00240 -0.00064
K13 -0.00208 0.00128 0.00182
K14 -0.00093 -0.00166 0.00033
K15 -0.00001 -0.00090 0.00080
K16 0.00030 0.00065 0.00066
Ca1 -0.00272 -0.00026 0.00095
Br1 -0.00074 -0.00096 -0.00036
Br2 -0.00048 0.00135 -0.00095
Br3 0.00019 0.00011 -0.00204
Br4 -0.01470 0.00303 0.00081
Br5 -0.00084 0.00054 0.00084
Br6 0.00089 -0.00152 -0.00027
Br7 -0.00077 0.00071 0.00067
Br8 -0.00071 0.00095 -0.00089
Br9 0.00110 -0.00059 -0.00164
Br10 0.00027 -0.00184 -0.00261
Br11 -0.00220 0.00109 0.00131
Br12 0.00031 -0.00299 0.00051
Br13 -0.00089 0.00029 0.00055
Br14 -0.00059 0.00056 0.00038
Br15 0.00103 -0.00052 -0.00115
Br16 -0.00093 -0.00097 -0.00114
Br17 0.00112 -0.00173 -0.00027
Br18 0.00015 0.00114 0.00029
Br19 0.00020 -0.00081 0.00111
Br20 0.00179 0.00175 0.00153
Br21 0.00006 0.00063 -0.00028
Br22 -0.00079 -0.00197 0.00059
Br23 0.00142 0.00197 -0.00141
Br24 0.00057 0.00225 0.00013
Br25 0.00055 -0.00010 0.00025
Br26 0.00027 -0.00171 -0.00057
Br27 -0.00093 -0.00025 0.00053
Br28 -0.00058 -0.00001 0.00065
Br29 0.00144 -0.00079 -0.00126
Br30 0.00059 0.00156 0.00112
Br31 0.00115 0.00115 -0.00130
Br32 0.00073 -0.00076 -0.00065
Pb1 0.00527 0.00072 -0.00426
Pb2 0.00112 0.00002 0.00047
Pb3 -0.00155 -0.00111 0.00133
Pb4 -0.00118 -0.00229 0.00145
Pb5 0.00136 -0.00185 -0.00210
Pb6 0.00022 0.00279 0.00401
Pb7 0.00172 0.00337 -0.00067
Pb8 -0.00576 -0.00063 0.00304
Pb9 0.00232 -0.00531 -0.00118
Pb10 0.00079 -0.00042 -0.00176
Pb11 0.00230 0.00097 0.00221

Br4 moved by -0.01500 0.00001 0.00000
O1 0.00221 -0.00244 -0.00123
O2 0.00257 0.00875 -0.00363
O3 -0.00056 -0.00272 0.00319
O4 0.00250 0.00769 -0.00240
K1 -0.00090 -0.00040 -0.00126
K2 0.00096 -0.00075 -0.00040
K3 0.00177 -0.00028 0.00012
K4 0.00004 0.00058 0.00178
K5 -0.00021 -0.00102 -0.00072
K6 -0.00158 -0.00285 -0.00105
K7 0.00207 -0.00024 0.00112
K8 -0.00040 0.00073 -0.00038
K9 -0.00654 0.00029 -0.00340
K10 0.00106 -0.00039 0.00085
K11 0.00030 0.00050 0.00025
K12 0.00218 -0.00227 -0.00064
K13 -0.00172 0.00155 0.00178
K14 0.00034 -0.00170 0.00020
K15 -0.00003 -0.00087 0.00032
K16 0.00091 0.00090 0.00085
Ca1 0.00010 0.00106 0.00092
Br1 -0.00092 -0.00096 0.00001
Br2 -0.00061 0.00103 -0.00087
Br3 -0.00032 0.00013 -0.00246
Br4 0.01575 0.00100 0.00003
Br5 -0.00061 0.00093 0.00073
Br6 0.00087 -0.00122 -0.00080
Br7 -0.00093 0.00074 0.00074
Br8 0.00159 0.00028 0.00132
Br9 -0.00189 0.00232 0.00039
Br10 0.00009 0.00152 -0.00066
Br11 -0.00014 -0.00120 -0.00211
Br12 0.00073 0.00017 -0.00090
Br13 0.00008 0.00011 -0.00032
Br14 -0.00065 0.00016 0.00056
Br15 0.00081 0.00052 -0.00028
Br16 -0.00063 -0.00100 -0.00094
Br17 0.00048 -0.00092 -0.00046
Br18 0.00102 0.00205 -0.00025
Br19 -0.00017 -0.00066 0.00079
Br20 -0.00227 -0.00060 0.00017
Br21 0.00009 0.00079 -0.00003
Br22 -0.00087 -0.00183 0.00077
Br23 -0.00060 0.00139 -0.00115
Br24 0.00030 0.00026 0.00238
Br25 0.00062 -0.00017 0.00055
Br26 -0.00011 -0.00183 -0.00052
Br27 -0.00091 -0.00031 0.00069
Br28 -0.00084 -0.00023 0.00129
Br29 -0.00048 0.00044 0.00111
Br30 0.00053 0.00152 0.00145
Br31 0.00109 0.00133 -0.00123
Br32 -0.00044 -0.00194 -0.00106
Pb1 -0.00474 -0.00063 0.00038
Pb2 -0.00719 0.00140 0.00312
Pb3 -0.00150 -0.00087 0.00002
Pb4 -0.00087 -0.00531 0.00334
Pb5 -0.00005 -0.00184 -0.00340
Pb6 -0.00013 -0.00010 0.00279
Pb7 0.00143 0.00361 -0.00090
Pb8 -0.00597 -0.00050 0.00231
Pb9 0.00303 -0.00565 -0.00194
Pb10 -0.00262 -0.00083 -0.00292
Pb11 0.00290 0.00081 0.00202

Br4 moved by -0.00646 0.01354 0.00002
O1 -0.00187 0.00198 -0.00172
O2 0.00244 0.00898 -0.00353
O3 -0.00079 -0.00287 0.00355
O4 -0.00242 0.01777 0.00103
K1 -0.00088 -0.00035 -0.00130
K2 0.00073 -0.00094 -0.00087
K3 0.00058 0.00011 0.00071
K4 -0.00009 0.00073 0.00137
K5 -0.00006 -0.00113 -0.00077
K6 0.00127 0.00836 -0.00122
K7 0.00157 0.00114 0.00093
K8 -0.00036 0.00056 -0.00062
K9 -0.00290 0.00081 -0.00161
K10 0.00127 -0.00050 0.00069
K11 -0.00011 -0.00021 0.00014
K12 0.00217 -0.00214 -0.00066
K13 -0.00210 0.00130 0.00205
K14 0.00011 -0.00141 0.00016
K15 -0.00006 -0.00087 0.00011
K16 0.00056 0.00047 0.00088
Ca1 -0.00094 -0.00126 0.00144
Br1 -0.00100 -0.00095 0.00041
Br2 -0.00041 0.00149 -0.00079
Br3 -0.00020 0.00004 -0.00234
Br4 0.00825 -0.03315 -0.00996
Br5 -0.00126 0.00150 0.00048
Br6 -0.00025 -0.00100 -0.00110
Br7 -0.00104 0.00071 0.00082
Br8 0.00201 0.00004 0.00178
Br9 -0.00273 0.00314 0.00043
Br10 -0.00009 0.00317 0.00057
Br11 0.00081 0.00014 -0.00026
Br12 -0.00030 0.00057 -0.00212
Br13 -0.00004 -0.00058 -0.00046
Br14 -0.00117 -0.00111 0.00039
Br15 -0.00038 0.00029 -0.00080
Br16 -0.00054 -0.00099 -0.00074
Br17 0.00087 -0.00052 -0.00054
Br18 0.00060 0.00220 0.00048
Br19 -0.00021 -0.00075 0.00081
Br20 0.00009 0.00046 0.00073
Br21 0.00019 0.00081 0.00001
Br22 -0.00088 -0.00171 0.00088
Br23 -0.00009 0.00111 -0.00142
Br24 0.00093 0.00164 0.00040
Br25 0.00035 -0.00001 0.00047
Br26 0.00006 -0.00139 -0.00060
Br27 -0.00077 -0.00023 0.00078
Br28 -0.00119 -0.00057 0.00167
Br29 -0.00137 0.00102 0.00226
Br30 0.00057 0.00143 0.00140
Br31 0.00110 0.00139 -0.00145
Br32 0.00161 0.00006 -0.00055
Pb1 -0.00258 0.00474 0.00568
Pb2 -0.00286 -0.00059 0.00277
Pb3 -0.00126 -0.00088 -0.00095
Pb4 0.00214 -0.00741 0.00254
Pb5 0.00075 -0.00205 -0.00207
Pb6 0.00125 -0.00114 0.00422
Pb7 0.00119 0.00358 -0.00066
Pb8 -0.00598 -0.00039 0.00197
Pb9 0.00330 -0.00596 -0.00225
Pb10 -0.00062 0.00047 -0.00551
Pb11 0.00303 0.00082 0.00185

Br4 moved by 0.00646 -0.01354 -0.00002
O1 0.00306 -0.00470 0.00052
O2 0.00305 0.00827 -0.00415
O3 0.00009 -0.00215 0.00211
O4 0.00391 -0.01137 -0.00458
K1 -0.00114 -0.00051 -0.00100
K2 0.00145 -0.00075 -0.00052
K3 -0.00009 -0.00100 0.00063
K4 0.00025 0.00039 0.00197
K5 -0.00045 -0.00041 -0.00090
K6 -0.00216 -0.00913 -0.00129
K7 -0.00052 0.00080 -0.00035
K8 -0.00034 0.00110 -0.00001
K9 0.00368 -0.00271 0.00094
K10 0.00052 -0.00021 0.00147
K11 0.00074 0.00085 0.00023
K12 0.00237 -0.00254 -0.00062
K13 -0.00170 0.00153 0.00154
K14 -0.00071 -0.00195 0.00036
K15 0.00002 -0.00090 0.00101
K16 0.00066 0.00110 0.00063
Ca1 -0.00169 0.00205 0.00043
Br1 -0.00067 -0.00097 -0.00075
Br2 -0.00068 0.00089 -0.00104
Br3 0.00006 0.00019 -0.00217
Br4 -0.00663 0.03680 0.01049
Br5 -0.00020 -0.00004 0.00110
Br6 0.00200 -0.00175 0.00002
Br7 -0.00066 0.00073 0.00059
Br8 -0.00113 0.00119 -0.00135
Br9 0.00196 -0.00139 -0.00168
Br10 0.00046 -0.00347 -0.00383
Br11 -0.00316 -0.00029 -0.00057
Br12 0.00133 -0.00338 0.00169
Br13 -0.00076 0.00098 0.00069
Br14 -0.00007 0.00183 0.00055
Br15 0.00222 -0.00032 -0.00064
Br16 -0.00102 -0.00098 -0.00133
Br17 0.00073 -0.00213 -0.00020
Br18 0.00058 0.00100 -0.00044
Br19 0.00024 -0.00072 0.00109
Br20 -0.00051 0.00073 0.00099
Br21 -0.00004 0.00061 -0.00032
Br22 -0.00078 -0.00209 0.00049
Br23 0.00089 0.00224 -0.00114
Br24 -0.00006 0.00089 0.00210
Br25 0.00081 -0.00027 0.00033
Br26 0.00011 -0.00215 -0.00049
Br27 -0.00107 -0.00034 0.00044
Br28 -0.00024 0.00032 0.00028
Br29 0.00233 -0.00138 -0.00241
Br30 0.00056 0.00165 0.00118
Br31 0.00114 0.00108 -0.00108
Br32 -0.00131 -0.00275 -0.00116
Pb1 0.00304 -0.00442 -0.00908
Pb2 -0.00313 0.00215 0.00077
Pb3 -0.00179 -0.00110 0.00228
Pb4 -0.00416 -0.00020 0.00224
Pb5 0.00057 -0.00164 -0.00343
Pb6 -0.00117 0.00383 0.00259
Pb7 0.00196 0.00341 -0.00092
Pb8 -0.00575 -0.00073 0.00337
Pb9 0.00204 -0.00500 -0.00087
Pb10 -0.00121 -0.00175 0.00083
Pb11 0.00218 0.00096 0.00239

Br4 moved by -0.00284 -0.00414 0.01413
O1 0.00331 -0.00312 -0.00266
O2 0.00181 0.00887 -0.00230
O3 -0.00146 -0.00310 0.00438
O4 0.00267 0.00603 -0.00952
K1 -0.00076 -0.00030 -0.00180
K2 0.00067 -0.00104 -0.00094
K3 0.00100 -0.00027 0.00106
K4 -0.00033 0.00050 0.00097
K5 -0.00045 -0.00100 -0.00111
K6 -0.00143 -0.00425 0.00013
K7 -0.00027 0.00118 0.00144
K8 -0.00055 0.00045 -0.00093
K9 0.00230 -0.00131 0.00230
K10 0.00133 -0.00033 0.00043
K11 0.00013 0.00002 0.00042
K12 0.00194 -0.00214 -0.00126
K13 -0.00168 0.00144 0.00208
K14 0.00032 -0.00156 0.00045
K15 -0.00009 -0.00082 -0.00056
K16 0.00064 0.00065 0.00134
Ca1 -0.00069 0.00059 0.00190
Br1 -0.00112 -0.00092 0.00098
Br2 -0.00055 0.00095 -0.00054
Br3 0.00019 0.00003 -0.00174
Br4 0.00374 0.00166 -0.02326
Br5 -0.00080 0.00049 0.00081
Br6 0.00096 -0.00128 -0.00156
Br7 -0.00100 0.00070 0.00129
Br8 0.00274 -0.00007 0.00251
Br9 -0.00135 0.00134 -0.00118
Br10 -0.00030 0.00537 0.00168
Br11 0.00115 0.00093 -0.00101
Br12 0.00098 -0.00439 0.00071
Br13 -0.00034 -0.00047 0.00134
Br14 -0.00133 -0.00113 0.00054
Br15 -0.00106 0.00064 -0.00173
Br16 -0.00034 -0.00101 -0.00039
Br17 0.00090 -0.00132 -0.00120
Br18 0.00130 0.00285 -0.00031
Br19 0.00003 -0.00073 0.00101
Br20 0.00005 0.00067 0.00027
Br21 0.00018 0.00091 0.00038
Br22 -0.00074 -0.00155 0.00136
Br23 0.00023 0.00157 -0.00221
Br24 -0.00023 0.00007 0.00213
Br25 0.00065 -0.00030 0.00108
Br26 -0.00001 -0.00169 -0.00040
Br27 -0.00092 -0.00038 0.00110
Br28 -0.00136 -0.00052 0.00223
Br29 -0.00351 0.00244 0.00505
Br30 0.00037 0.00167 0.00233
Br31 0.00112 0.00124 -0.00034
Br32 -0.00102 -0.00217 -0.00182
Pb1 -0.00125 -0.00161 0.01371
Pb2 -0.00615 0.00385 0.00711
Pb3 -0.00128 -0.00047 -0.00206
Pb4 -0.00145 -0.00515 0.00555
Pb5 0.00090 -0.00087 -0.00433
Pb6 -0.00050 0.00176 0.00390
Pb7 0.00169 0.00408 -0.00233
Pb8 -0.00556 -0.00062 0.00072
Pb9 0.00400 -0.00616 -0.00344
Pb10 -0.00056 -0.00150 -0.00439
Pb11 0.00319 0.00058 0.00063

Br4 moved by 0.00284 0.00414 -0.01413
O1 -0.00211 0.00040 0.00147
O2 0.00369 0.00837 -0.00538
O3 0.00076 -0.00192 0.00127
O4 -0.00108 -0.00011 0.00577
K1 -0.00126 -0.00057 -0.00050
K2 0.00151 -0.00065 -0.00045
K3 -0.00051 -0.00062 0.00029
K4 0.00048 0.00061 0.00236
K5 -0.00006 -0.00054 -0.00055
K6 0.00070 0.00391 -0.00268
K7 0.00134 0.00076 -0.00086
K8 -0.00015 0.00122 0.00030
K9 -0.00161 -0.00058 -0.00305
K10 0.00046 -0.00038 0.00174
K11 0.00050 0.00062 -0.00005
K12 0.00261 -0.00253 -0.00002
K13 -0.00213 0.00138 0.00150
K14 -0.00092 -0.00179 0.00006
K15 0.00005 -0.00095 0.00169
K16 0.00057 0.00091 0.00018
Ca1 -0.00194 0.00019 -0.00003
Br1 -0.00055 -0.00099 -0.00132
Br2 -0.00054 0.00143 -0.00129
Br3 -0.00032 0.00020 -0.00278
Br4 -0.00220 0.00184 0.02409
Br5 -0.00065 0.00097 0.00074
Br6 0.00079 -0.00146 0.00049
Br7 -0.00070 0.00075 0.00012
Br8 -0.00189 0.00132 -0.00209
Br9 0.00053 0.00043 -0.00003
Br10 0.00067 -0.00562 -0.00492
Br11 -0.00348 -0.00108 0.00017
Br12 0.00003 0.00164 -0.00114
Br13 -0.00046 0.00087 -0.00109
Br14 0.00010 0.00187 0.00040
Br15 0.00289 -0.00066 0.00028
Br16 -0.00122 -0.00097 -0.00169
Br17 0.00069 -0.00132 0.00047
Br18 -0.00014 0.00032 0.00037
Br19 0.00000 -0.00074 0.00090
Br20 -0.00047 0.00052 0.00146
Br21 -0.00002 0.00051 -0.00069
Br22 -0.00092 -0.00225 0.00000
Br23 0.00058 0.00178 -0.00035
Br24 0.00108 0.00243 0.00037
Br25 0.00051 0.00003 -0.00028
Br26 0.00017 -0.00185 -0.00067
Br27 -0.00092 -0.00018 0.00012
Br28 -0.00007 0.00027 -0.00029
Br29 0.00457 -0.00286 -0.00530
Br30 0.00075 0.00141 0.00024
Br31 0.00112 0.00124 -0.00219
Br32 0.00132 -0.00051 0.00011
Pb1 0.00164 0.00214 -0.01690
Pb2 0.00012 -0.00237 -0.00358
Pb3 -0.00176 -0.00151 0.00339
Pb4 -0.00059 -0.00245 -0.00076
Pb5 0.00042 -0.00282 -0.00115
Pb6 0.00059 0.00090 0.00287
Pb7 0.00146 0.00290 0.00076
Pb8 -0.00618 -0.00050 0.00462
Pb9 0.00132 -0.00478 0.00033
Pb10 -0.00121 0.00021 -0.00047
Pb11 0.00202 0.00120 0.00362

Br5 moved by 0.01500 -0.00001 0.00000
O1 0.00311 -0.00064 -0.00602
O2 0.00291 0.00804 -0.00385
O3 -0.00031 -0.00309 0.00295
O4 0.00457 -0.00385 -0.00157
K1 -0.00065 -0.00057 -0.00097
K2 0.00106 -0.00080 -0.00060
K3 -0.00038 -0.00010 0.00032
K4 -0.00018 0.00017 0.00159
K5 0.00066 -0.00078 -0.00091
K6 0.00177 -0.00071 -0.00058
K7 0.00069 0.00124 0.00043
K8 -0.00031 0.00080 -0.00018
K9 0.00014 -0.00232 -0.00012
K10 0.00179 0.00028 0.00051
K11 -0.00120 -0.00006 -0.00020
K12 0.00217 -0.00235 -0.00049
K13 -0.00178 0.00137 0.00193
K14 -0.00035 -0.00173 0.00038
K15 -0.00012 -0.00120 0.00126
K16 0.00159 0.00048 0.00018
Ca1 -0.00253 -0.00018 0.00162
Br1 -0.00093 -0.00103 -0.00006
Br2 0.00325 0.00417 -0.00394
Br3 0.00025 0.00040 -0.00194
Br4 0.00066 0.00129 0.00021
Br5 -0.04145 0.01766 0.02392
Br6 -0.00024 -0.00145 -0.00099
Br7 -0.00070 0.00091 0.00084
Br8 0.00038 0.00069 -0.00016
Br9 -0.00042 0.00111 -0.00108
Br10 0.00147 -0.00130 -0.00061
Br11 -0.00047 0.00008 -0.00009
Br12 0.00055 -0.00165 -0.00060
Br13 -0.00276 0.00043 0.00158
Br14 -0.00057 0.00043 0.00014
Br15 0.00053 -0.00088 -0.00057
Br16 -0.00060 -0.00107 -0.00111
Br17 0.00263 -0.00095 -0.00098
Br18 0.00042 0.00173 0.00000
Br19 -0.00006 -0.00077 0.00075
Br20 0.00005 0.00063 0.00092
Br21 0.00080 0.00069 -0.00011
Br22 -0.00106 -0.00176 0.00051
Br23 0.00046 0.00183 -0.00119
Br24 0.00810 -0.00284 0.00203
Br25 -0.00069 0.00007 0.00170
Br26 0.00047 -0.00199 -0.00139
Br27 -0.00112 -0.00041 0.00042
Br28 -0.00030 -0.00121 0.00074
Br29 0.00051 -0.00019 -0.00039
Br30 0.00141 0.00007 -0.00326
Br31 0.00141 0.00111 -0.00161
Br32 0.00091 -0.00119 -0.00049
Pb1 0.00001 0.00214 -0.00329
Pb2 -0.00452 0.00126 0.00290
Pb3 -0.00148 -0.00084 -0.00048
Pb4 0.00147 -0.00308 0.00114
Pb5 0.01935 -0.00973 -0.01704
Pb6 0.00069 0.00127 0.00531
Pb7 0.00094 0.00481 0.00051
Pb8 -0.00560 0.00048 0.00283
Pb9 0.00267 -0.00507 -0.00123
Pb10 -0.00075 -0.00074 -0.00173
Pb11 0.00171 0.00091 0.00220

Br5 moved by -0.01500 0.00001 0.00000
O1 -0.00186 -0.00207 0.00472
O2 0.00258 0.00922 -0.00384
O3 -0.00040 -0.00194 0.00271
O4 -0.00294 0.00979 -0.00210
K1 -0.00137 -0.00029 -0.00133
K2 0.00113 -0.00088 -0.00078
K3 0.00087 -0.00080 0.00102
K4 0.00034 0.00095 0.00174
K5 -0.00105 -0.00070 -0.00066
K6 -0.00252 0.00047 -0.00201
K7 0.00041 0.00068 0.00016
K8 -0.00039 0.00086 -0.00046
K9 0.00049 0.00043 -0.00064
K10 0.00001 -0.00101 0.00167
K11 0.00183 0.00071 0.00057
K12 0.00238 -0.00232 -0.00079
K13 -0.00203 0.00145 0.00166
K14 -0.00025 -0.00163 0.00014
K15 0.00008 -0.00057 -0.00013
K16 -0.00043 0.00101 0.00131
Ca1 -0.00010 0.00097 0.00026
Br1 -0.00074 -0.00088 -0.00028
Br2 -0.00441 -0.00184 0.00219
Br3 -0.00038 -0.00016 -0.00257
Br4 0.00089 0.00259 0.00080
Br5 0.04042 -0.01654 -0.02301
Br6 0.00196 -0.00128 -0.00006
Br7 -0.00100 0.00053 0.00057
Br8 0.00050 0.00054 0.00060
Br9 -0.00039 0.00067 -0.00015
Br10 -0.00107 0.00097 -0.00262
Br11 -0.00187 -0.00021 -0.00072
Br12 0.00048 -0.00118 0.00020
Br13 0.00195 -0.00009 -0.00138
Br14 -0.00067 0.00029 0.00080
Br15 0.00129 0.00088 -0.00086
Br16 -0.00096 -0.00090 -0.00097
Br17 -0.00100 -0.00169 0.00023
Br18 0.00076 0.00147 0.00004
Br19 0.00009 -0.00069 0.00116
Br20 -0.00049 0.00055 0.00080
Br21 -0.00065 0.00073 -0.00019
Br22 -0.00059 -0.00204 0.00085
Br23 0.00035 0.00152 -0.00137
Br24 -0.00743 0.00549 0.00047
Br25 0.00184 -0.00034 -0.00093
Br26 -0.00030 -0.00155 0.00030
Br27 -0.00071 -0.00016 0.00080
Br28 -0.00113 0.00096 0.00120
Br29 0.00045 -0.00017 0.00024
Br30 -0.00029 0.00301 0.00584
Br31 0.00083 0.00137 -0.00093
Br32 -0.00061 -0.00150 -0.00122
Pb1 0.00052 -0.00202 -0.00057
Pb2 -0.00157 0.00013 0.00071
Pb3 -0.00155 -0.00114 0.00181
Pb4 -0.00336 -0.00461 0.00352
Pb5 -0.01849 0.00651 0.01235
Pb6 -0.00058 0.00140 0.00151
Pb7 0.00222 0.00217 -0.00208
Pb8 -0.00614 -0.00161 0.00251
Pb9 0.00267 -0.00589 -0.00188
Pb10 -0.00108 -0.00051 -0.00293
Pb11 0.00349 0.00087 0.00203

Br5 moved by -0.00646 0.01354 0.00002
O1 -0.00214 -0.00215 0.00495
O2 0.00220 0.00923 -0.00350
O3 -0.00073 -0.00167 0.00256
O4 -0.00271 0.00978 -0.00244
K1 -0.00137 -0.00024 -0.00142
K2 0.00112 -0.00088 -0.00080
K3 0.00062 -0.00117 0.00105
K4 -0.00021 0.00004 0.00163
K5 -0.00026 0.00051 -0.00028
K6 -0.00199 0.00149 -0.00214
K7 0.00053 0.00050 -0.00005
K8 -0.00042 0.00079 -0.00049
K9 -0.00048 -0.00139 0.00028
K10 0.00080 -0.00182 0.00285
K11 0.00104 0.00105 0.00033
K12 0.00236 -0.00228 -0.00086
K13 -0.00212 0.00142 0.00147
K14 -0.00030 -0.00170 0.00013
K15 0.00007 -0.00037 0.00037
K16 -0.00057 0.00079 0.00061
Ca1 -0.00046 0.00138 0.00073
Br1 -0.00074 -0.00090 -0.00024
Br2 0.00098 -0.00046 -0.00246
Br3 -0.00004 0.00016 -0.00247
Br4 0.00065 0.00290 0.00057
Br5 0.03260 -0.03000 -0.02702
Br6 0.00076 -0.00093 0.00143
Br7 -0.00079 0.00063 0.00084
Br8 0.00047 0.00054 0.00053
Br9 -0.00027 0.00053 -0.00050
Br10 -0.00123 0.00074 -0.00268
Br11 -0.00156 0.00026 -0.00078
Br12 0.00045 -0.00115 0.00026
Br13 0.00035 0.00776 0.00333
Br14 -0.00064 0.00030 0.00083
Br15 -0.00011 0.00270 -0.00025
Br16 -0.00078 -0.00079 -0.00102
Br17 0.00017 -0.00219 -0.00058
Br18 0.00074 0.00136 0.00007
Br19 0.00012 -0.00064 0.00131
Br20 -0.00044 0.00060 0.00079
Br21 -0.00034 0.00056 -0.00013
Br22 -0.00071 -0.00175 0.00071
Br23 0.00056 0.00199 -0.00121
Br24 -0.00671 0.00378 0.00013
Br25 0.00142 -0.00100 -0.00094
Br26 -0.00042 -0.00162 0.00035
Br27 -0.00069 -0.00014 0.00089
Br28 -0.00128 0.00105 0.00107
Br29 0.00045 -0.00019 0.00014
Br30 -0.00032 0.00306 0.00605
Br31 0.00080 0.00144 -0.00083
Br32 -0.00008 -0.00166 -0.00103
Pb1 0.00174 -0.00307 0.00013
Pb2 -0.00178 -0.00019 0.00080
Pb3 -0.00161 -0.00097 0.00174
Pb4 -0.00275 -0.00396 0.00347
Pb5 -0.01583 0.01177 0.01328
Pb6 -0.00007 0.00183 0.00126
Pb7 0.00224 0.00219 -0.00225
Pb8 -0.00546 -0.00195 0.00211
Pb9 0.00287 -0.00598 -0.00183
Pb10 -0.00099 -0.00052 -0.00266
Pb11 0.00325 0.00061 0.00184

Br5 moved by 0.00646 -0.01354 -0.00002
O1 0.00340 -0.00056 -0.00626
O2 0.00329 0.00802 -0.00418
O3 0.00003 -0.00335 0.00311
O4 0.00431 -0.00381 -0.00123
K1 -0.00065 -0.00062 -0.00088
K2 0.00106 -0.00081 -0.00059
K3 -0.00013 0.00029 0.00029
K4 0.00036 0.00107 0.00170
K5 -0.00024 -0.00205 -0.00139
K6 0.00122 -0.00175 -0.00045
K7 0.00057 0.00142 0.00064
K8 -0.00028 0.00087 -0.00014
K9 0.00111 -0.00048 -0.00105
K10 0.00099 0.00109 -0.00068
K11 -0.00041 -0.00041 0.00003
K12 0.00219 -0.00239 -0.00042
K13 -0.00169 0.00140 0.00212
K14 -0.00030 -0.00166 0.00040
K15 -0.00011 -0.00139 0.00076
K16 0.00177 0.00074 0.00089
Ca1 -0.00217 -0.00060 0.00114
Br1 -0.00093 -0.00102 -0.00010
Br2 -0.00205 0.00287 0.00061
Br3 -0.00010 0.00007 -0.00204
Br4 0.00090 0.00097 0.00044
Br5 -0.03353 0.03116 0.02795
Br6 0.00098 -0.00181 -0.00253
Br7 -0.00091 0.00081 0.00057
Br8 0.00042 0.00069 -0.00009
Br9 -0.00055 0.00124 -0.00072
Br10 0.00163 -0.00104 -0.00056
Br11 -0.00078 -0.00039 -0.00004
Br12 0.00059 -0.00168 -0.00065
Br13 -0.00114 -0.00720 -0.00300
Br14 -0.00061 0.00041 0.00011
Br15 0.00196 -0.00279 -0.00122
Br16 -0.00078 -0.00118 -0.00106
Br17 0.00141 -0.00045 -0.00014
Br18 0.00044 0.00183 -0.00003
Br19 -0.00009 -0.00083 0.00060
Br20 0.00000 0.00058 0.00093
Br21 0.00049 0.00086 -0.00018
Br22 -0.00095 -0.00205 0.00065
Br23 0.00025 0.00136 -0.00135
Br24 0.00741 -0.00122 0.00237
Br25 -0.00027 0.00074 0.00172
Br26 0.00059 -0.00192 -0.00144
Br27 -0.00115 -0.00043 0.00033
Br28 -0.00015 -0.00131 0.00087
Br29 0.00052 -0.00017 -0.00030
Br30 0.00144 0.00002 -0.00347
Br31 0.00144 0.00104 -0.00171
Br32 0.00038 -0.00104 -0.00067
Pb1 -0.00123 0.00319 -0.00398
Pb2 -0.00431 0.00159 0.00281
Pb3 -0.00143 -0.00101 -0.00041
Pb4 0.00090 -0.00370 0.00118
Pb5 0.01648 -0.01516 -0.01788
Pb6 0.00018 0.00084 0.00556
Pb7 0.00091 0.00479 0.00067
Pb8 -0.00628 0.00083 0.00323
Pb9 0.00248 -0.00498 -0.00129
Pb10 -0.00084 -0.00074 -0.00200
Pb11 0.00196 0.00117 0.00240

Br5 moved by -0.00284 -0.00414 0.01413
O1 -0.00115 -0.00195 0.00360
O2 0.00249 0.00892 -0.00340
O3 -0.00048 -0.00264 0.00322
O4 -0.00275 0.00982 -0.00261
K1 -0.00135 -0.00065 -0.00201
K2 0.00099 -0.00082 -0.00118
K3 0.00050 -0.00044 0.00115
K4 0.00022 0.00088 0.00185
K5 0.00016 -0.00053 0.00128
K6 -0.00061 -0.00036 -0.00011
K7 0.00044 0.00054 0.00013
K8 -0.00040 0.00079 -0.00085
K9 0.00114 0.00082 -0.00001
K10 0.00037 0.00059 0.00147
K11 0.00105 0.00022 0.00118
K12 0.00225 -0.00238 -0.00111
K13 -0.00222 0.00126 0.00122
K14 -0.00023 -0.00160 -0.00022
K15 0.00032 -0.00046 -0.00034
K16 -0.00024 -0.00003 0.00205
Ca1 -0.00050 0.00092 0.00032
Br1 -0.00061 -0.00099 0.00040
Br2 -0.00520 -0.00187 0.00103
Br3 -0.00019 0.00005 -0.00289
Br4 0.00090 0.00156 0.00054
Br5 0.02481 -0.01374 -0.03887
Br6 -0.00023 0.00020 0.00252
Br7 -0.00080 0.00086 0.00084
Br8 0.00067 0.00046 0.00101
Br9 -0.00067 0.00063 0.00015
Br10 0.00070 -0.00072 -0.00299
Br11 -0.00160 -0.00016 -0.00118
Br12 0.00041 -0.00113 0.00047
Br13 0.00099 0.00192 -0.00187
Br14 -0.00075 0.00014 0.00107
Br15 0.00115 0.00041 -0.00156
Br16 -0.00059 -0.00116 -0.00072
Br17 -0.00024 -0.00175 -0.00054
Br18 0.00060 0.00136 0.00077
Br19 0.00017 -0.00052 0.00165
Br20 -0.00018 0.00050 0.00104
Br21 -0.00034 0.00084 -0.00018
Br22 -0.00070 -0.00206 0.00098
Br23 0.00040 0.00169 -0.00129
Br24 0.00063 0.00126 -0.00269
Br25 0.00195 -0.00074 0.00529
Br26 -0.00056 -0.00149 0.00079
Br27 -0.00066 -0.00009 0.00111
Br28 -0.00126 0.00100 0.00086
Br29 0.00020 -0.00012 0.00076
Br30 -0.00048 0.00331 0.00652
Br31 0.00078 0.00140 -0.00049
Br32 0.00024 -0.00136 -0.00103
Pb1 0.00045 -0.00121 0.00125
Pb2 -0.00200 0.00032 0.00073
Pb3 -0.00281 -0.00022 0.00084
Pb4 -0.00114 -0.00585 0.00352
Pb5 -0.01635 0.00688 0.02106
Pb6 0.00069 0.00149 0.00068
Pb7 0.00235 0.00209 -0.00296
Pb8 -0.00603 -0.00133 0.00229
Pb9 0.00290 -0.00535 -0.00268
Pb10 -0.00087 -0.00012 -0.00387
Pb11 0.00328 0.00070 0.00201

Br5 moved by 0.00284 0.00414 -0.01413
O1 0.00236 -0.00076 -0.00482
O2 0.00300 0.00834 -0.00429
O3 -0.00023 -0.00239 0.00243
O4 0.00436 -0.00386 -0.00107
K1 -0.00067 -0.00022 -0.00029
K2 0.00120 -0.00086 -0.00020
K3 -0.00001 -0.00045 0.00019
K4 -0.00006 0.00024 0.00148
K5 -0.00063 -0.00098 -0.00293
K6 -0.00020 0.00013 -0.00254
K7 0.00066 0.00139 0.00045
K8 -0.00031 0.00086 0.00022
K9 -0.00052 -0.00272 -0.00076
K10 0.00141 -0.00134 0.00074
K11 -0.00042 0.00043 -0.00082
K12 0.00229 -0.00230 -0.00017
K13 -0.00159 0.00157 0.00237
K14 -0.00037 -0.00176 0.00074
K15 -0.00036 -0.00130 0.00146
K16 0.00144 0.00158 -0.00056
Ca1 -0.00212 -0.00013 0.00155
Br1 -0.00106 -0.00092 -0.00074
Br2 0.00401 0.00419 -0.00281
Br3 0.00005 0.00018 -0.00163
Br4 0.00065 0.00233 0.00048
Br5 -0.02543 0.01473 0.03970
Br6 0.00199 -0.00300 -0.00367
Br7 -0.00090 0.00059 0.00057
Br8 0.00021 0.00078 -0.00057
Br9 -0.00014 0.00114 -0.00139
Br10 -0.00035 0.00044 -0.00027
Br11 -0.00074 0.00004 0.00037
Br12 0.00063 -0.00169 -0.00087
Br13 -0.00179 -0.00157 0.00208
Br14 -0.00050 0.00058 -0.00013
Br15 0.00067 -0.00041 0.00013
Br16 -0.00097 -0.00081 -0.00136
Br17 0.00184 -0.00089 -0.00019
Br18 0.00057 0.00184 -0.00074
Br19 -0.00014 -0.00095 0.00025
Br20 -0.00026 0.00067 0.00069
Br21 0.00049 0.00058 -0.00013
Br22 -0.00096 -0.00174 0.00038
Br23 0.00041 0.00166 -0.00126
Br24 0.00029 0.00123 0.00518
Br25 -0.00076 0.00045 -0.00435
Br26 0.00072 -0.00205 -0.00188
Br27 -0.00118 -0.00048 0.00011
Br28 -0.00017 -0.00124 0.00108
Br29 0.00077 -0.00024 -0.00092
Br30 0.00160 -0.00023 -0.00394
Br31 0.00147 0.00108 -0.00204
Br32 0.00006 -0.00133 -0.00067
Pb1 0.00009 0.00131 -0.00512
Pb2 -0.00408 0.00106 0.00287
Pb3 -0.00023 -0.00175 0.00051
Pb4 -0.00081 -0.00178 0.00122
Pb5 0.01681 -0.00987 -0.02573
Pb6 -0.00061 0.00119 0.00613
Pb7 0.00081 0.00489 0.00139
Pb8 -0.00571 0.00020 0.00306
Pb9 0.00244 -0.00561 -0.00043
Pb10 -0.00097 -0.00114 -0.00079
Pb11 0.00193 0.00108 0.00223

Br6 moved by 0.01500 -0.00001 0.00000
O1 0.00681 -0.00098 -0.00072
O2 0.00304 0.00863 -0.00405
O3 -0.00033 -0.00273 0.00297
O4 0.00320 -0.00288 -0.00339
K1 -0.00115 -0.00053 -0.00151
K2 0.00021 -0.00087 -0.00097
K3 0.00018 -0.00100 0.00104
K4 0.00002 0.00053 0.00176
K5 0.00012 -0.00098 -0.00109
K6 0.00052 0.00028 -0.00100
K7 0.00311 -0.00351 -0.00044
K8 0.00009 0.00071 -0.00082
K9 0.00029 -0.00143 -0.00019
K10 0.00128 -0.00039 0.00129
K11 -0.00063 0.00041 0.00033
K12 0.00259 -0.00218 -0.00088
K13 -0.00027 0.00165 0.00214
K14 -0.00044 -0.00251 -0.00009
K15 -0.00002 -0.00089 0.00058
K16 0.00085 0.00065 0.00157
Ca1 -0.00396 -0.00092 0.00045
Br1 -0.00095 -0.00058 0.00037
Br2 -0.00040 0.00101 -0.00147
Br3 -0.00023 0.00037 -0.00250
Br4 0.00078 0.00071 0.00023
Br5 -0.00182 0.00008 -0.00082
Br6 -0.04277 -0.00297 -0.00616
Br7 -0.00105 0.00068 0.00079
Br8 0.00050 0.00016 0.00040
Br9 -0.00068 0.00257 -0.00036
Br10 0.00096 -0.00113 0.00162
Br11 -0.00032 0.00000 -0.00047
Br12 0.00131 -0.00293 -0.00047
Br13 -0.00043 -0.00015 0.00007
Br14 -0.00025 0.00020 0.00076
Br15 -0.00105 -0.00031 -0.00037
Br16 -0.00060 -0.00107 -0.00085
Br17 0.00293 0.00198 -0.00032
Br18 0.00047 -0.00344 0.00421
Br19 -0.00041 0.00048 0.00284
Br20 0.00029 0.00092 0.00100
Br21 0.00019 0.00069 -0.00009
Br22 -0.00103 -0.00179 0.00056
Br23 0.00159 0.00481 -0.00189
Br24 0.00062 0.00115 0.00072
Br25 0.00029 0.00002 0.00022
Br26 0.00469 -0.00033 -0.00170
Br27 -0.00009 -0.00037 0.00108
Br28 -0.00061 -0.00017 0.00081
Br29 0.00002 0.00014 0.00007
Br30 0.00074 0.00130 0.00093
Br31 0.00128 0.00012 -0.00380
Br32 0.00422 -0.00172 -0.00072
Pb1 0.00030 0.00231 -0.00303
Pb2 -0.00724 0.00240 0.00239
Pb3 -0.00118 -0.00123 -0.00065
Pb4 0.01439 0.00125 0.01476
Pb5 0.00048 -0.00141 -0.00201
Pb6 0.00992 0.00512 -0.00519
Pb7 0.00017 0.00433 -0.00013
Pb8 -0.00617 -0.00022 0.00262
Pb9 0.00268 -0.00589 -0.00092
Pb10 0.00032 0.00093 -0.00234
Pb11 0.00266 0.00093 0.00282

Br6 moved by -0.01500 0.00001 0.00000
O1 -0.00549 -0.00173 -0.00049
O2 0.00245 0.00863 -0.00364
O3 -0.00038 -0.00229 0.00269
O4 -0.00165 0.00893 -0.00030
K1 -0.00087 -0.00033 -0.00079
K2 0.00197 -0.00082 -0.00042
K3 0.00031 0.00011 0.00030
K4 0.00014 0.00058 0.00157
K5 -0.00062 -0.00056 -0.00058
K6 -0.00130 -0.00048 -0.00148
K7 -0.00205 0.00540 0.00102
K8 -0.00079 0.00095 0.00018
K9 0.00033 -0.00046 -0.00057
K10 0.00050 -0.00031 0.00088
K11 0.00126 0.00023 0.00004
K12 0.00195 -0.00249 -0.00040
K13 -0.00379 0.00112 0.00129
K14 -0.00016 -0.00085 0.00062
K15 -0.00002 -0.00088 0.00054
K16 0.00027 0.00087 0.00006
Ca1 0.00135 0.00169 0.00143
Br1 -0.00072 -0.00133 -0.00070
Br2 -0.00069 0.00138 -0.00035
Br3 0.00010 -0.00014 -0.00202
Br4 0.00077 0.00319 0.00078
Br5 0.00038 0.00137 0.00235
Br6 0.04345 -0.00014 0.00508
Br7 -0.00065 0.00077 0.00063
Br8 0.00039 0.00107 0.00005
Br9 -0.00014 -0.00080 -0.00086
Br10 -0.00059 0.00082 -0.00484
Br11 -0.00203 -0.00013 -0.00035
Br12 -0.00028 0.00010 0.00006
Br13 -0.00038 0.00055 0.00016
Br14 -0.00099 0.00051 0.00018
Br15 0.00285 0.00034 -0.00114
Br16 -0.00096 -0.00090 -0.00122
Br17 -0.00132 -0.00460 -0.00042
Br18 0.00075 0.00663 -0.00417
Br19 0.00046 -0.00194 -0.00091
Br20 -0.00073 0.00027 0.00072
Br21 -0.00004 0.00073 -0.00022
Br22 -0.00063 -0.00201 0.00080
Br23 -0.00078 -0.00149 -0.00067
Br24 0.00026 0.00138 0.00178
Br25 0.00088 -0.00029 0.00058
Br26 -0.00452 -0.00320 0.00061
Br27 -0.00174 -0.00019 0.00013
Br28 -0.00082 -0.00008 0.00113
Br29 0.00095 -0.00050 -0.00022
Br30 0.00038 0.00178 0.00164
Br31 0.00096 0.00235 0.00125
Br32 -0.00398 -0.00097 -0.00098
Pb1 0.00026 -0.00221 -0.00080
Pb2 0.00119 -0.00099 0.00121
Pb3 -0.00186 -0.00076 0.00197
Pb4 -0.01562 -0.00874 -0.00925
Pb5 0.00082 -0.00228 -0.00348
Pb6 -0.00927 -0.00221 0.01139
Pb7 0.00298 0.00266 -0.00145
Pb8 -0.00557 -0.00090 0.00273
Pb9 0.00266 -0.00507 -0.00220
Pb10 -0.00214 -0.00218 -0.00233
Pb11 0.00255 0.00085 0.00142

Br6 moved by -0.00646 0.01354 0.00002
O1 -0.00166 -0.00238 0.00000
O2 0.00271 0.00855 -0.00381
O3 -0.00034 -0.00245 0.00270
O4 -0.00003 0.00339 -0.00231
K1 -0.00115 -0.00044 -0.00121
K2 0.00166 -0.00097 -0.00053
K3 0.00027 -0.00084 0.00076
K4 0.00007 0.00058 0.00171
K5 -0.00051 -0.00078 -0.00081
K6 -0.00285 0.00416 -0.00048
K7 -0.00299 0.01250 0.00177
K8 -0.00053 0.00113 0.00006
K9 0.00005 -0.00115 -0.00046
K10 0.00074 -0.00010 0.00130
K11 0.00067 0.00037 0.00012
K12 0.00237 -0.00245 -0.00078
K13 -0.00247 0.00199 0.00188
K14 -0.00056 -0.00189 0.00024
K15 -0.00002 -0.00089 0.00063
K16 0.00084 0.00183 0.00002
Ca1 -0.00083 0.00073 0.00083
Br1 -0.00083 -0.00086 -0.00024
Br2 -0.00062 0.00110 -0.00080
Br3 -0.00002 0.00012 -0.00240
Br4 0.00064 0.00279 0.00077
Br5 -0.00033 0.00142 0.00312
Br6 0.01822 -0.03107 0.00672
Br7 -0.00078 0.00070 0.00070
Br8 0.00027 0.00111 -0.00005
Br9 0.00074 0.00110 -0.00134
Br10 -0.00006 0.00003 -0.00253
Br11 -0.00157 -0.00017 -0.00046
Br12 -0.00063 -0.00167 0.00060
Br13 -0.00038 0.00055 0.00009
Br14 -0.00046 0.00079 0.00039
Br15 0.00013 0.00263 -0.00523
Br16 -0.00090 -0.00097 -0.00117
Br17 -0.00008 -0.00255 -0.00039
Br18 -0.00149 0.00781 -0.00673
Br19 0.00077 -0.00026 0.00236
Br20 -0.00035 0.00125 0.00092
Br21 0.00002 0.00074 -0.00017
Br22 -0.00074 -0.00197 0.00065
Br23 0.00121 0.00207 -0.00139
Br24 0.00015 0.00139 0.00162
Br25 0.00074 -0.00024 0.00059
Br26 -0.00067 -0.00198 -0.00034
Br27 -0.00120 -0.00042 0.00042
Br28 -0.00082 0.00006 0.00074
Br29 0.00075 -0.00016 -0.00025
Br30 0.00051 0.00167 0.00146
Br31 0.00109 0.00127 -0.00104
Br32 -0.00163 -0.00140 -0.00089
Pb1 0.00129 -0.00092 -0.00165
Pb2 -0.00113 0.00038 0.00181
Pb3 -0.00161 -0.00091 0.00105
Pb4 -0.00505 -0.00198 0.00081
Pb5 0.00109 -0.00227 -0.00343
Pb6 -0.00151 0.00417 0.00382
Pb7 0.00201 0.00343 -0.00109
Pb8 -0.00568 -0.00062 0.00284
Pb9 0.00255 -0.00535 -0.00156
Pb10 -0.00169 -0.00255 -0.00215
Pb11 0.00257 0.00086 0.00220

Br6 moved by 0.00646 -0.01354 -0.00002
O1 0.00285 -0.00033 -0.00121
O2 0.00278 0.00871 -0.00387
O3 -0.00037 -0.00257 0.00296
O4 0.00159 0.00271 -0.00134
K1 -0.00086 -0.00042 -0.00109
K2 0.00053 -0.00072 -0.00086
K3 0.00023 -0.00005 0.00058
K4 0.00008 0.00053 0.00162
K5 0.00000 -0.00075 -0.00086
K6 0.00190 -0.00407 -0.00192
K7 0.00427 -0.01136 -0.00130
K8 -0.00018 0.00053 -0.00070
K9 0.00056 -0.00075 -0.00030
K10 0.00104 -0.00061 0.00086
K11 -0.00003 0.00028 0.00025
K12 0.00217 -0.00223 -0.00050
K13 -0.00133 0.00084 0.00173
K14 -0.00003 -0.00147 0.00028
K15 -0.00002 -0.00088 0.00050
K16 0.00038 -0.00025 0.00148
Ca1 -0.00178 0.00007 0.00104
Br1 -0.00084 -0.00105 -0.00009
Br2 -0.00047 0.00128 -0.00103
Br3 -0.00011 0.00011 -0.00211
Br4 0.00092 0.00111 0.00025
Br5 -0.00112 0.00005 -0.00152
Br6 -0.01630 0.02861 -0.00775
Br7 -0.00091 0.00075 0.00071
Br8 0.00061 0.00013 0.00048
Br9 -0.00154 0.00067 0.00011
Br10 0.00042 -0.00032 -0.00074
Br11 -0.00078 0.00004 -0.00036
Br12 0.00168 -0.00115 -0.00101
Br13 -0.00043 -0.00014 0.00014
Br14 -0.00078 -0.00007 0.00055
Br15 0.00170 -0.00269 0.00387
Br16 -0.00067 -0.00100 -0.00091
Br17 0.00167 -0.00011 -0.00035
Br18 0.00261 -0.00448 0.00660
Br19 -0.00074 -0.00121 -0.00046
Br20 -0.00010 -0.00009 0.00080
Br21 0.00013 0.00068 -0.00014
Br22 -0.00091 -0.00183 0.00072
Br23 -0.00040 0.00128 -0.00117
Br24 0.00072 0.00113 0.00089
Br25 0.00043 -0.00003 0.00022
Br26 0.00079 -0.00158 -0.00074
Br27 -0.00065 -0.00014 0.00080
Br28 -0.00060 -0.00031 0.00121
Br29 0.00022 -0.00020 0.00009
Br30 0.00061 0.00141 0.00111
Br31 0.00115 0.00121 -0.00147
Br32 0.00190 -0.00130 -0.00082
Pb1 -0.00076 0.00100 -0.00219
Pb2 -0.00494 0.00100 0.00179
Pb3 -0.00144 -0.00106 0.00029
Pb4 0.00298 -0.00564 0.00394
Pb5 0.00022 -0.00142 -0.00208
Pb6 0.00155 -0.00153 0.00304
Pb7 0.00114 0.00355 -0.00049
Pb8 -0.00605 -0.00050 0.00250
Pb9 0.00279 -0.00561 -0.00156
Pb10 -0.00016 0.00128 -0.00251
Pb11 0.00264 0.00092 0.00203

Br6 moved by -0.00284 -0.00414 0.01413
O1 -0.00239 -0.00031 -0.00826
O2 0.00219 0.00834 -0.00259
O3 -0.00097 -0.00292 0.00391
O4 0.00276 0.00014 -0.00458
K1 -0.00108 -0.00052 -0.00157
K2 0.00127 -0.00051 -0.00089
K3 0.00030 -0.00002 0.00085
K4 0.00002 0.00064 0.00121
K5 -0.00047 -0.00100 -0.00141
K6 -0.00037 -0.00091 -0.00025
K7 0.00032 -0.00010 0.00121
K8 -0.00056 0.00084 -0.00094
K9 0.00042 -0.00087 0.00000
K10 0.00094 -0.00030 0.00013
K11 0.00021 0.00024 -0.00007
K12 0.00222 -0.00255 -0.00108
K13 -0.00013 0.00178 0.00411
K14 -0.00023 -0.00134 0.00071
K15 0.00001 -0.00087 0.00000
K16 -0.00103 -0.00024 0.00350
Ca1 -0.00034 0.00090 0.00383
Br1 -0.00099 -0.00100 0.00074
Br2 -0.00071 0.00125 -0.00025
Br3 0.00022 -0.00001 -0.00126
Br4 0.00107 0.00162 -0.00060
Br5 -0.00092 0.00261 0.00416
Br6 0.00381 0.01319 -0.03988
Br7 -0.00090 0.00077 0.00125
Br8 0.00043 0.00043 0.00056
Br9 -0.00065 -0.00061 -0.00179
Br10 0.00061 -0.00042 0.00049
Br11 -0.00110 -0.00011 -0.00051
Br12 -0.00059 0.00034 -0.00107
Br13 -0.00034 0.00046 0.00045
Br14 -0.00087 0.00010 0.00029
Br15 0.00365 -0.00526 0.00499
Br16 -0.00058 -0.00110 -0.00059
Br17 0.00214 0.00088 -0.00081
Br18 0.00341 -0.00441 0.00464
Br19 0.00080 0.00089 0.00234
Br20 -0.00035 0.00023 0.00008
Br21 0.00007 0.00095 0.00024
Br22 -0.00061 -0.00186 0.00126
Br23 -0.00038 0.00014 -0.00188
Br24 0.00044 0.00134 0.00138
Br25 0.00081 -0.00026 0.00106
Br26 -0.00624 -0.00380 0.00094
Br27 -0.00116 -0.00011 0.00105
Br28 -0.00078 -0.00030 0.00198
Br29 0.00057 -0.00061 0.00013
Br30 0.00031 0.00196 0.00250
Br31 0.00089 0.00241 0.00176
Br32 -0.00117 -0.00114 -0.00159
Pb1 -0.00132 0.00093 -0.00188
Pb2 -0.00254 -0.00022 0.00503
Pb3 -0.00143 -0.00075 -0.00107
Pb4 0.00167 -0.00109 0.01261
Pb5 0.00150 -0.00249 -0.00447
Pb6 -0.00390 -0.00343 0.01600
Pb7 0.00249 0.00260 -0.00244
Pb8 -0.00577 -0.00060 0.00136
Pb9 0.00306 -0.00506 -0.00343
Pb10 -0.00056 0.00040 -0.00174
Pb11 0.00286 0.00071 0.00014

Br6 moved by 0.00284 0.00414 -0.01413
O1 0.00357 -0.00244 0.00712
O2 0.00330 0.00892 -0.00510
O3 0.00027 -0.00210 0.00174
O4 -0.00122 0.00595 0.00091
K1 -0.00094 -0.00034 -0.00074
K2 0.00091 -0.00118 -0.00050
K3 0.00020 -0.00086 0.00049
K4 0.00014 0.00047 0.00212
K5 -0.00004 -0.00053 -0.00026
K6 -0.00035 0.00062 -0.00225
K7 0.00078 0.00205 -0.00062
K8 -0.00014 0.00081 0.00030
K9 0.00020 -0.00102 -0.00075
K10 0.00084 -0.00041 0.00203
K11 0.00043 0.00040 0.00044
K12 0.00233 -0.00212 -0.00020
K13 -0.00372 0.00104 -0.00053
K14 -0.00037 -0.00203 -0.00020
K15 -0.00005 -0.00090 0.00113
K16 0.00203 0.00171 -0.00175
Ca1 -0.00228 -0.00011 -0.00199
Br1 -0.00068 -0.00091 -0.00109
Br2 -0.00038 0.00113 -0.00157
Br3 -0.00036 0.00024 -0.00325
Br4 0.00049 0.00227 0.00161
Br5 -0.00052 -0.00110 -0.00254
Br6 -0.00272 -0.01617 0.03905
Br7 -0.00080 0.00068 0.00016
Br8 0.00045 0.00081 -0.00011
Br9 -0.00017 0.00240 0.00058
Br10 -0.00025 0.00013 -0.00377
Br11 -0.00125 -0.00001 -0.00031
Br12 0.00163 -0.00320 0.00069
Br13 -0.00047 -0.00006 -0.00022
Br14 -0.00037 0.00062 0.00066
Br15 -0.00175 0.00509 -0.00629
Br16 -0.00098 -0.00087 -0.00149
Br17 -0.00055 -0.00353 0.00007
Br18 -0.00233 0.00776 -0.00472
Br19 -0.00078 -0.00238 -0.00045
Br20 -0.00009 0.00095 0.00165
Br21 0.00008 0.00047 -0.00055
Br22 -0.00105 -0.00194 0.00010
Br23 0.00120 0.00321 -0.00069
Br24 0.00043 0.00118 0.00111
Br25 0.00036 -0.00001 -0.00026
Br26 0.00651 0.00030 -0.00206
Br27 -0.00068 -0.00046 0.00017
Br28 -0.00065 0.00005 -0.00004
Br29 0.00039 0.00025 -0.00029
Br30 0.00081 0.00111 0.00007
Br31 0.00135 0.00006 -0.00431
Br32 0.00148 -0.00156 -0.00012
Pb1 0.00184 -0.00086 -0.00194
Pb2 -0.00352 0.00160 -0.00145
Pb3 -0.00161 -0.00123 0.00242
Pb4 -0.00348 -0.00650 -0.00776
Pb5 -0.00018 -0.00119 -0.00102
Pb6 0.00468 0.00634 -0.00982
Pb7 0.00065 0.00440 0.00087
Pb8 -0.00597 -0.00052 0.00399
Pb9 0.00228 -0.00590 0.00032
Pb10 -0.00128 -0.00165 -0.00294
Pb11 0.00235 0.00107 0.00410

Br7 moved by 0.01500 -0.00001 0.00000
O1 0.00081 -0.00138 -0.00062
O2 0.00442 0.00915 -0.00255
O3 0.00020 -0.00248 0.00290
O4 0.00085 0.00340 -0.00224
K1 0.00029 0.00002 -0.00176
K2 0.00104 -0.00055 -0.00053
K3 0.00024 -0.00031 0.00125
K4 0.00108 0.00155 0.00056
K5 0.00110 -0.00127 -0.00212
K6 -0.00041 -0.00013 -0.00116
K7 0.00064 0.00095 0.00057
K8 0.00096 0.00228 0.00074
K9 0.00065 -0.00086 -0.00036
K10 0.00091 -0.00137 0.00097
K11 0.00029 0.00059 0.00054
K12 0.00708 -0.00585 0.00312
K13 -0.00193 0.00142 0.00229
K14 -0.00034 -0.00189 0.00052
K15 -0.00026 -0.00088 0.00032
K16 0.00064 0.00065 0.00087
Ca1 -0.00138 0.00033 0.00113
Br1 -0.00103 -0.00036 -0.00001
Br2 -0.00027 0.00138 -0.00092
Br3 -0.00048 0.00093 -0.00550
Br4 0.00086 0.00177 0.00031
Br5 -0.00058 0.00087 0.00091
Br6 0.00067 -0.00140 -0.00064
Br7 -0.03571 -0.00304 0.00240
Br8 0.00059 0.00039 0.00040
Br9 -0.00043 0.00099 -0.00066
Br10 0.00012 -0.00002 -0.00144
Br11 -0.00095 -0.00003 -0.00027
Br12 0.00052 -0.00152 -0.00017
Br13 0.00152 0.00007 0.00243
Br14 -0.00020 0.00047 0.00014
Br15 0.00109 0.00023 -0.00100
Br16 -0.00025 -0.00146 -0.00084
Br17 0.00071 -0.00144 -0.00048
Br18 0.00049 0.00145 -0.00022
Br19 -0.00051 -0.00048 0.00006
Br20 -0.00019 0.00061 0.00070
Br21 0.00154 -0.00233 -0.00126
Br22 -0.00087 0.00064 0.00129
Br23 0.00037 0.00175 -0.00158
Br24 0.00093 0.00095 0.00140
Br25 0.00151 0.00214 0.00128
Br26 0.00048 -0.00171 -0.00052
Br27 0.00169 -0.00085 -0.00058
Br28 0.00857 0.00326 -0.00414
Br29 0.00049 -0.00005 -0.00002
Br30 0.00170 0.00130 0.00161
Br31 0.00416 0.00246 0.00176
Br32 0.00020 -0.00136 -0.00098
Pb1 -0.00065 -0.00019 -0.00126
Pb2 -0.00330 0.00078 0.00207
Pb3 -0.00060 -0.00121 0.00012
Pb4 -0.00090 -0.00402 0.00247
Pb5 -0.00162 -0.00187 -0.00358
Pb6 0.00007 0.00121 0.00287
Pb7 -0.00111 0.00407 -0.00163
Pb8 -0.01007 -0.00067 0.00058
Pb9 0.00196 -0.00697 -0.00210
Pb10 -0.00106 -0.00071 -0.00232
Pb11 0.01363 0.00057 0.00487

Br7 moved by -0.01500 0.00001 0.00000
O1 0.00039 -0.00134 -0.00058
O2 0.00107 0.00812 -0.00509
O3 -0.00091 -0.00252 0.00277
O4 0.00072 0.00268 -0.00145
K1 -0.00245 -0.00100 -0.00042
K2 0.00114 -0.00114 -0.00086
K3 0.00026 -0.00058 0.00009
K4 -0.00094 -0.00042 0.00276
K5 -0.00161 -0.00026 0.00045
K6 -0.00030 -0.00015 -0.00134
K7 0.00046 0.00098 0.00003
K8 -0.00167 -0.00062 -0.00138
K9 -0.00003 -0.00103 -0.00040
K10 0.00088 0.00065 0.00120
K11 0.00034 0.00005 -0.00017
K12 -0.00245 0.00103 -0.00424
K13 -0.00188 0.00141 0.00131
K14 -0.00026 -0.00147 0.00000
K15 0.00022 -0.00088 0.00080
K16 0.00057 0.00091 0.00065
Ca1 -0.00124 0.00046 0.00074
Br1 -0.00064 -0.00154 -0.00033
Br2 -0.00082 0.00100 -0.00090
Br3 0.00031 -0.00070 0.00098
Br4 0.00070 0.00212 0.00070
Br5 -0.00087 0.00060 0.00066
Br6 0.00107 -0.00135 -0.00044
Br7 0.03280 0.00447 -0.00089
Br8 0.00029 0.00084 0.00004
Br9 -0.00038 0.00078 -0.00057
Br10 0.00025 -0.00027 -0.00181
Br11 -0.00139 -0.00010 -0.00054
Br12 0.00051 -0.00131 -0.00023
Br13 -0.00234 0.00034 -0.00223
Br14 -0.00105 0.00024 0.00080
Br15 0.00074 -0.00025 -0.00045
Br16 -0.00130 -0.00050 -0.00124
Br17 0.00089 -0.00120 -0.00026
Br18 0.00068 0.00174 0.00025
Br19 0.00054 -0.00099 0.00183
Br20 -0.00025 0.00056 0.00102
Br21 -0.00137 0.00371 0.00094
Br22 -0.00081 -0.00442 0.00008
Br23 0.00044 0.00160 -0.00098
Br24 -0.00007 0.00156 0.00109
Br25 -0.00034 -0.00243 -0.00048
Br26 -0.00032 -0.00182 -0.00056
Br27 -0.00354 0.00030 0.00183
Br28 -0.00985 -0.00346 0.00598
Br29 0.00047 -0.00031 -0.00014
Br30 -0.00058 0.00177 0.00097
Br31 -0.00188 0.00004 -0.00424
Br32 0.00010 -0.00133 -0.00073
Pb1 0.00117 0.00026 -0.00256
Pb2 -0.00277 0.00061 0.00153
Pb3 -0.00245 -0.00080 0.00121
Pb4 -0.00113 -0.00360 0.00233
Pb5 0.00292 -0.00180 -0.00192
Pb6 0.00002 0.00146 0.00393
Pb7 0.00427 0.00292 0.00003
Pb8 -0.00167 -0.00049 0.00473
Pb9 0.00340 -0.00401 -0.00104
Pb10 -0.00077 -0.00055 -0.00234
Pb11 -0.00728 0.00143 -0.00090

Br7 moved by -0.00646 0.01354 0.00002
O1 0.00056 -0.00136 -0.00045
O2 0.00202 0.00843 -0.00413
O3 -0.00002 -0.00096 0.00256
O4 0.00069 0.00307 -0.00176
K1 -0.00080 0.00120 -0.00175
K2 0.00130 -0.00126 -0.00081
K3 0.00020 -0.00040 0.00060
K4 -0.00015 0.00078 0.00247
K5 -0.00087 0.00177 0.00160
K6 -0.00033 -0.00014 -0.00137
K7 0.00057 0.00095 0.00034
K8 -0.00063 0.00455 0.00208
K9 0.00021 -0.00087 -0.00030
K10 0.00065 -0.00043 0.00123
K11 0.00042 -0.00001 -0.00021
K12 -0.00190 0.00212 -0.00469
K13 -0.00199 0.00157 0.00158
K14 -0.00041 -0.00173 0.00035
K15 0.00014 -0.00150 0.00073
K16 0.00055 0.00074 0.00076
Ca1 -0.00129 0.00035 0.00073
Br1 -0.00060 -0.00021 -0.00029
Br2 -0.00062 0.00154 -0.00088
Br3 0.00105 -0.00064 -0.00258
Br4 0.00073 0.00201 0.00057
Br5 -0.00062 0.00067 0.00089
Br6 0.00092 -0.00141 -0.00048
Br7 0.01036 -0.01845 -0.00123
Br8 -0.00009 0.00110 -0.00017
Br9 -0.00040 0.00090 -0.00058
Br10 0.00017 0.00017 -0.00137
Br11 -0.00139 0.00001 -0.00073
Br12 0.00046 -0.00149 -0.00019
Br13 -0.00145 -0.00039 -0.00111
Br14 -0.00059 0.00030 0.00049
Br15 0.00088 -0.00001 -0.00067
Br16 -0.00228 0.00039 -0.00127
Br17 0.00076 -0.00135 -0.00013
Br18 0.00058 0.00193 0.00049
Br19 0.00033 -0.00108 0.00058
Br20 -0.00025 0.00062 0.00088
Br21 -0.00364 0.00227 0.00150
Br22 0.00286 -0.00056 0.00042
Br23 0.00045 0.00167 -0.00130
Br24 0.00031 0.00127 0.00137
Br25 0.00160 0.00118 0.00076
Br26 -0.00006 -0.00172 -0.00039
Br27 -0.00251 -0.00030 0.00146
Br28 -0.00347 -0.00105 0.00224
Br29 0.00054 0.00004 0.00005
Br30 0.00033 0.00127 0.00100
Br31 0.00116 0.00042 -0.00159
Br32 0.00011 -0.00132 -0.00079
Pb1 0.00073 -0.00014 -0.00205
Pb2 -0.00291 0.00067 0.00180
Pb3 -0.00109 -0.00401 0.00077
Pb4 -0.00102 -0.00390 0.00217
Pb5 0.00114 -0.00125 -0.00300
Pb6 0.00001 0.00148 0.00325
Pb7 0.00244 0.00387 -0.00042
Pb8 -0.00342 -0.00087 0.00334
Pb9 0.00171 -0.00568 -0.00178
Pb10 -0.00071 -0.00093 -0.00217
Pb11 -0.00147 0.00605 0.00158

Br7 moved by 0.00646 -0.01354 -0.00002
O1 0.00064 -0.00137 -0.00075
O2 0.00346 0.00881 -0.00355
O3 -0.00070 -0.00408 0.00311
O4 0.00087 0.00299 -0.00192
K1 -0.00122 -0.00205 -0.00055
K2 0.00088 -0.00043 -0.00058
K3 0.00030 -0.00049 0.00074
K4 0.00028 0.00044 0.00078
K5 0.00035 -0.00334 -0.00338
K6 -0.00038 -0.00014 -0.00113
K7 0.00053 0.00097 0.00025
K8 -0.00006 -0.00271 -0.00253
K9 0.00041 -0.00102 -0.00046
K10 0.00114 -0.00027 0.00094
K11 0.00022 0.00065 0.00058
K12 0.00666 -0.00699 0.00369
K13 -0.00182 0.00126 0.00201
K14 -0.00019 -0.00164 0.00017
K15 -0.00019 -0.00027 0.00039
K16 0.00066 0.00082 0.00076
Ca1 -0.00133 0.00044 0.00114
Br1 -0.00107 -0.00171 -0.00004
Br2 -0.00047 0.00084 -0.00095
Br3 -0.00120 0.00085 -0.00190
Br4 0.00082 0.00189 0.00045
Br5 -0.00083 0.00080 0.00068
Br6 0.00083 -0.00134 -0.00061
Br7 -0.01234 0.01981 0.00243
Br8 0.00097 0.00013 0.00061
Br9 -0.00042 0.00087 -0.00065
Br10 0.00020 -0.00047 -0.00190
Br11 -0.00096 -0.00014 -0.00009
Br12 0.00058 -0.00134 -0.00021
Br13 0.00064 0.00078 0.00134
Br14 -0.00066 0.00042 0.00045
Br15 0.00095 -0.00001 -0.00077
Br16 0.00071 -0.00234 -0.00081
Br17 0.00084 -0.00130 -0.00060
Br18 0.00059 0.00127 -0.00045
Br19 -0.00030 -0.00039 0.00131
Br20 -0.00020 0.00055 0.00084
Br21 0.00389 -0.00089 -0.00185
Br22 -0.00448 -0.00321 0.00094
Br23 0.00036 0.00168 -0.00125
Br24 0.00056 0.00126 0.00113
Br25 -0.00045 -0.00145 0.00004
Br26 0.00022 -0.00182 -0.00069
Br27 0.00065 -0.00027 -0.00023
Br28 0.00199 0.00078 -0.00027
Br29 0.00043 -0.00040 -0.00020
Br30 0.00079 0.00181 0.00158
Br31 0.00105 0.00205 -0.00097
Br32 0.00018 -0.00137 -0.00092
Pb1 -0.00019 0.00023 -0.00179
Pb2 -0.00316 0.00072 0.00180
Pb3 -0.00194 0.00204 0.00057
Pb4 -0.00101 -0.00372 0.00262
Pb5 0.00017 -0.00245 -0.00250
Pb6 0.00008 0.00120 0.00356
Pb7 0.00072 0.00311 -0.00116
Pb8 -0.00829 -0.00024 0.00201
Pb9 0.00363 -0.00527 -0.00134
Pb10 -0.00112 -0.00033 -0.00250
Pb11 0.00674 -0.00422 0.00261

Br7 moved by -0.00284 -0.00414 0.01413
O1 0.00078 -0.00145 0.00034
O2 0.00263 0.00879 -0.00580
O3 -0.00036 -0.00298 0.00226
O4 0.00047 0.00241 -0.00071
K1 -0.00254 -0.00198 0.00145
K2 0.00112 -0.00096 -0.00078
K3 0.00051 -0.00059 -0.00018
K4 -0.00050 0.00031 0.00296
K5 -0.00080 0.00079 0.00368
K6 -0.00033 -0.00021 -0.00168
K7 0.00037 0.00107 -0.00043
K8 -0.00060 0.00204 0.00236
K9 0.00010 -0.00099 -0.00113
K10 0.00111 0.00025 0.00124
K11 0.00032 0.00022 -0.00003
K12 0.00443 -0.00502 0.00364
K13 -0.00162 0.00124 0.00108
K14 -0.00012 -0.00129 -0.00020
K15 0.00003 -0.00071 0.00114
K16 0.00062 0.00097 0.00033
Ca1 -0.00128 0.00039 0.00017
Br1 -0.00082 -0.00210 -0.00075
Br2 -0.00065 0.00111 -0.00096
Br3 -0.00385 -0.00166 0.00373
Br4 0.00074 0.00209 0.00116
Br5 -0.00068 0.00091 0.00093
Br6 0.00100 -0.00133 0.00004
Br7 0.00808 0.00672 -0.02880
Br8 0.00102 0.00026 0.00049
Br9 -0.00028 0.00089 -0.00025
Br10 0.00024 -0.00020 -0.00202
Br11 -0.00105 -0.00026 0.00002
Br12 0.00081 -0.00126 0.00025
Br13 0.00114 0.00046 0.00127
Br14 -0.00103 0.00022 0.00089
Br15 0.00077 -0.00031 -0.00033
Br16 -0.00072 -0.00111 -0.00164
Br17 0.00075 -0.00096 0.00025
Br18 0.00062 0.00176 0.00046
Br19 0.00005 -0.00135 0.00336
Br20 -0.00026 0.00052 0.00129
Br21 -0.00043 0.00249 -0.00065
Br22 -0.00221 -0.00390 -0.00044
Br23 0.00033 0.00150 -0.00051
Br24 0.00026 0.00147 0.00132
Br25 0.00009 -0.00083 -0.00069
Br26 -0.00007 -0.00169 -0.00030
Br27 -0.00273 0.00038 0.00112
Br28 -0.00511 -0.00181 0.00313
Br29 0.00054 -0.00024 -0.00015
Br30 -0.00002 0.00150 0.00031
Br31 0.00407 0.00227 -0.00058
Br32 0.00015 -0.00130 -0.00051
Pb1 0.00031 0.00083 -0.00320
Pb2 -0.00300 0.00067 0.00066
Pb3 -0.00206 -0.00028 0.00218
Pb4 -0.00104 -0.00378 0.00157
Pb5 0.00090 -0.00288 -0.00186
Pb6 -0.00021 0.00110 0.00226
Pb7 0.00195 0.00332 0.00050
Pb8 -0.00480 -0.00011 0.00493
Pb9 0.00309 -0.00496 -0.00002
Pb10 -0.00106 -0.00049 -0.00299
Pb11 0.00084 0.00001 0.00480

Br7 moved by 0.00284 0.00414 -0.01413
O1 0.00042 -0.00127 -0.00154
O2 0.00286 0.00847 -0.00189
O3 -0.00034 -0.00204 0.00340
O4 0.00110 0.00365 -0.00296
K1 0.00033 0.00097 -0.00361
K2 0.00106 -0.00073 -0.00061
K3 -0.00002 -0.00030 0.00152
K4 0.00063 0.00091 0.00029
K5 0.00028 -0.00247 -0.00553
K6 -0.00039 -0.00007 -0.00082
K7 0.00072 0.00086 0.00102
K8 -0.00010 -0.00031 -0.00294
K9 0.00053 -0.00090 0.00037
K10 0.00068 -0.00096 0.00092
K11 0.00031 0.00043 0.00039
K12 0.00028 0.00020 -0.00478
K13 -0.00218 0.00158 0.00251
K14 -0.00048 -0.00207 0.00072
K15 -0.00007 -0.00105 -0.00001
K16 0.00059 0.00059 0.00118
Ca1 -0.00133 0.00040 0.00170
Br1 -0.00084 0.00018 0.00040
Br2 -0.00044 0.00127 -0.00086
Br3 0.00384 0.00195 -0.00845
Br4 0.00082 0.00180 -0.00014
Br5 -0.00077 0.00055 0.00064
Br6 0.00075 -0.00142 -0.00112
Br7 -0.01005 -0.00514 0.03035
Br8 -0.00014 0.00097 -0.00005
Br9 -0.00054 0.00088 -0.00098
Br10 0.00013 -0.00009 -0.00124
Br11 -0.00129 0.00013 -0.00084
Br12 0.00023 -0.00156 -0.00065
Br13 -0.00197 -0.00006 -0.00105
Br14 -0.00022 0.00050 0.00006
Br15 0.00107 0.00029 -0.00111
Br16 -0.00084 -0.00086 -0.00044
Br17 0.00084 -0.00169 -0.00099
Br18 0.00056 0.00144 -0.00042
Br19 -0.00002 -0.00013 -0.00141
Br20 -0.00019 0.00065 0.00043
Br21 0.00057 -0.00106 0.00036
Br22 0.00055 0.00011 0.00181
Br23 0.00048 0.00185 -0.00205
Br24 0.00061 0.00105 0.00119
Br25 0.00108 0.00056 0.00149
Br26 0.00022 -0.00185 -0.00078
Br27 0.00087 -0.00094 0.00010
Br28 0.00366 0.00155 -0.00118
Br29 0.00042 -0.00013 -0.00001
Br30 0.00114 0.00158 0.00226
Br31 -0.00183 0.00021 -0.00196
Br32 0.00014 -0.00139 -0.00120
Pb1 0.00021 -0.00073 -0.00065
Pb2 -0.00307 0.00071 0.00294
Pb3 -0.00099 -0.00171 -0.00084
Pb4 -0.00099 -0.00383 0.00322
Pb5 0.00041 -0.00081 -0.00365
Pb6 0.00029 0.00157 0.00454
Pb7 0.00122 0.00366 -0.00208
Pb8 -0.00694 -0.00101 0.00042
Pb9 0.00226 -0.00599 -0.00309
Pb10 -0.00077 -0.00076 -0.00168
Pb11 0.00464 0.00181 -0.00062

Br8 moved by 0.01500 -0.00001 0.00000
O1 0.00068 -0.00215 -0.00084
O2 0.00296 0.00875 -0.00453
O3 0.00057 -0.00151 0.00244
O4 0.00071 0.00325 -0.00170
K1 -0.00191 -0.00048 -0.00087
K2 0.00476 0.00206 -0.00153
K3 0.00020 -0.00040 0.00062
K4 0.00020 0.00053 0.00131
K5 -0.00038 -0.00077 -0.00118
K6 0.00008 0.00012 -0.00152
K7 0.00047 0.00124 0.00103
K8 0.00011 0.00125 0.00010
K9 0.00015 -0.00112 -0.00098
K10 0.00083 -0.00035 0.00094
K11 0.00034 0.00028 -0.00009
K12 0.01221 -0.01118 0.00437
K13 -0.00218 0.00130 0.00190
K14 -0.00187 -0.00196 0.00064
K15 0.00506 -0.00226 -0.00518
K16 0.00061 0.00076 0.00065
Ca1 -0.00288 0.00065 0.00099
Br1 0.00213 -0.00013 0.00083
Br2 -0.00061 0.00114 -0.00095
Br3 -0.00001 0.00004 -0.00194
Br4 -0.00037 0.00314 0.00309
Br5 -0.00078 0.00073 0.00101
Br6 0.00093 -0.00154 -0.00059
Br7 -0.00070 0.00021 0.00120
Br8 -0.04998 0.01597 -0.02482
Br9 0.00332 -0.00234 0.00110
Br10 0.00022 0.00032 -0.00074
Br11 -0.00104 0.00005 -0.00025
Br12 -0.00024 -0.00277 -0.00114
Br13 -0.00035 0.00018 0.00036
Br14 0.00101 0.00268 0.00021
Br15 0.00082 -0.00002 -0.00065
Br16 -0.00057 0.00111 0.00123
Br17 0.00103 -0.00141 0.00008
Br18 -0.00123 -0.00014 -0.00053
Br19 0.00088 -0.00119 0.00025
Br20 0.00035 0.00090 0.00014
Br21 0.00003 0.00027 0.00063
Br22 -0.00069 -0.00233 0.00059
Br23 0.00075 0.00178 -0.00118
Br24 0.00040 0.00122 0.00146
Br25 0.00117 -0.00030 0.00065
Br26 0.00072 -0.00171 -0.00093
Br27 -0.00077 0.00023 0.00043
Br28 -0.00078 -0.00012 0.00130
Br29 0.00842 -0.00438 -0.00003
Br30 0.00072 0.00202 0.00083
Br31 0.00083 0.00055 -0.00170
Br32 0.00020 -0.00136 -0.00081
Pb1 0.00042 -0.00087 -0.00295
Pb2 -0.00248 0.00033 0.00214
Pb3 -0.00293 -0.00172 -0.00149
Pb4 -0.00095 -0.00350 0.00198
Pb5 0.00061 -0.00181 -0.00301
Pb6 -0.00038 0.00353 0.00432
Pb7 0.00223 0.00235 -0.00005
Pb8 -0.00655 -0.00126 0.00267
Pb9 0.00118 -0.00558 -0.00082
Pb10 0.01931 -0.00412 0.01975
Pb11 0.00298 0.00186 0.00175

Br8 moved by -0.01500 0.00001 0.00000
O1 0.00052 -0.00059 -0.00036
O2 0.00254 0.00849 -0.00315
O3 -0.00127 -0.00352 0.00321
O4 0.00085 0.00281 -0.00199
K1 -0.00009 -0.00039 -0.00143
K2 -0.00272 -0.00396 0.00021
K3 0.00030 -0.00048 0.00072
K4 -0.00004 0.00058 0.00202
K5 -0.00013 -0.00076 -0.00049
K6 -0.00080 -0.00040 -0.00098
K7 0.00063 0.00067 -0.00044
K8 -0.00081 0.00040 -0.00074
K9 0.00047 -0.00077 0.00022
K10 0.00095 -0.00035 0.00123
K11 0.00029 0.00037 0.00046
K12 -0.00802 0.00695 -0.00588
K13 -0.00162 0.00153 0.00169
K14 0.00128 -0.00140 -0.00012
K15 -0.00503 0.00045 0.00609
K16 0.00061 0.00080 0.00087
Ca1 0.00026 0.00015 0.00088
Br1 -0.00387 -0.00180 -0.00119
Br2 -0.00049 0.00124 -0.00087
Br3 -0.00013 0.00019 -0.00257
Br4 0.00192 0.00076 -0.00206
Br5 -0.00067 0.00073 0.00055
Br6 0.00082 -0.00121 -0.00049
Br7 -0.00100 0.00124 0.00021
Br8 0.05047 -0.01454 0.02459
Br9 -0.00413 0.00411 -0.00233
Br10 0.00014 -0.00061 -0.00253
Br11 -0.00130 -0.00018 -0.00057
Br12 0.00128 -0.00009 0.00072
Br13 -0.00046 0.00022 -0.00013
Br14 -0.00223 -0.00197 0.00075
Br15 0.00102 0.00001 -0.00080
Br16 -0.00096 -0.00308 -0.00329
Br17 0.00057 -0.00123 -0.00082
Br18 0.00239 0.00335 0.00055
Br19 -0.00085 -0.00028 0.00166
Br20 -0.00079 0.00027 0.00158
Br21 0.00013 0.00115 -0.00093
Br22 -0.00097 -0.00147 0.00077
Br23 0.00006 0.00157 -0.00137
Br24 0.00047 0.00130 0.00104
Br25 -0.00001 0.00003 0.00015
Br26 -0.00056 -0.00183 -0.00015
Br27 -0.00108 -0.00080 0.00079
Br28 -0.00065 -0.00013 0.00064
Br29 -0.00724 0.00389 -0.00009
Br30 0.00039 0.00105 0.00174
Br31 0.00141 0.00193 -0.00083
Br32 0.00009 -0.00133 -0.00090
Pb1 0.00011 0.00096 -0.00089
Pb2 -0.00359 0.00105 0.00147
Pb3 -0.00012 -0.00025 0.00285
Pb4 -0.00109 -0.00412 0.00282
Pb5 0.00070 -0.00188 -0.00249
Pb6 0.00047 -0.00084 0.00248
Pb7 0.00093 0.00466 -0.00153
Pb8 -0.00520 0.00015 0.00267
Pb9 0.00416 -0.00535 -0.00229
Pb10 -0.02054 0.00262 -0.02339
Pb11 0.00222 -0.00008 0.00249

Br8 moved by -0.00646 0.01354 0.00002
O1 0.00066 -0.00008 -0.00005
O2 0.00272 0.00947 -0.00424
O3 -0.00080 -0.00294 0.00311
O4 0.00064 0.00287 -0.00149
K1 -0.00056 -0.00032 -0.00138
K2 0.00323 0.00351 -0.00242
K3 0.00025 -0.00043 0.00079
K4 0.00015 0.00041 0.00172
K5 -0.00012 -0.00071 -0.00058
K6 -0.00065 -0.00028 -0.00067
K7 0.00078 0.00101 -0.00032
K8 -0.00009 -0.00060 -0.00097
K9 0.00044 -0.00081 0.00003
K10 0.00090 -0.00037 0.00115
K11 0.00030 0.00041 0.00039
K12 -0.01179 0.00948 -0.00769
K13 -0.00187 0.00106 0.00177
K14 0.00059 -0.00125 0.00012
K15 -0.00361 0.00065 0.00470
K16 0.00059 0.00078 0.00085
Ca1 -0.00060 -0.00012 0.00102
Br1 -0.00211 -0.00170 -0.00040
Br2 -0.00053 0.00115 -0.00091
Br3 -0.00017 0.00023 -0.00258
Br4 0.00157 0.00101 -0.00133
Br5 -0.00064 0.00069 0.00053
Br6 0.00044 -0.00101 -0.00069
Br7 -0.00112 0.00134 0.00022
Br8 0.03598 -0.03175 0.01805
Br9 -0.00279 0.00328 -0.00162
Br10 0.00019 -0.00046 -0.00202
Br11 -0.00124 -0.00014 -0.00042
Br12 0.00068 0.00390 0.00423
Br13 -0.00042 0.00026 -0.00005
Br14 -0.00116 -0.00196 0.00182
Br15 0.00095 0.00001 -0.00078
Br16 0.00076 0.00003 0.00146
Br17 0.00067 -0.00125 -0.00070
Br18 0.00025 0.00483 -0.00229
Br19 -0.00073 -0.00042 0.00157
Br20 -0.00029 0.00037 0.00097
Br21 -0.00004 0.00101 -0.00098
Br22 -0.00099 -0.00147 0.00080
Br23 0.00024 0.00155 -0.00130
Br24 0.00042 0.00131 0.00099
Br25 0.00047 -0.00019 0.00031
Br26 0.00008 -0.00131 -0.00027
Br27 -0.00037 0.00003 0.00089
Br28 -0.00047 0.00000 0.00082
Br29 -0.00643 0.00230 -0.00043
Br30 0.00122 0.00194 0.00088
Br31 0.00134 0.00207 -0.00097
Br32 0.00031 -0.00112 -0.00093
Pb1 0.00015 0.00077 -0.00137
Pb2 -0.00409 0.00071 0.00057
Pb3 -0.00128 0.00006 0.00153
Pb4 -0.00077 -0.00412 0.00244
Pb5 0.00057 -0.00173 -0.00220
Pb6 0.00100 -0.00176 0.00278
Pb7 -0.00014 0.00160 -0.00077
Pb8 -0.00622 -0.00087 0.00275
Pb9 0.00357 -0.00610 -0.00219
Pb10 -0.01246 0.00540 -0.01702
Pb11 0.00243 -0.00025 0.00275

Br8 moved by 0.00646 -0.01354 -0.00002
O1 0.00054 -0.00263 -0.00115
O2 0.00277 0.00779 -0.00345
O3 0.00010 -0.00209 0.00255
O4 0.00092 0.00319 -0.00219
K1 -0.00145 -0.00054 -0.00093
K2 -0.00113 -0.00523 0.00106
K3 0.00025 -0.00046 0.00055
K4 0.00001 0.00070 0.00161
K5 -0.00039 -0.00082 -0.00108
K6 -0.00007 0.00000 -0.00183
K7 0.00031 0.00092 0.00091
K8 -0.00061 0.00225 0.00033
K9 0.00018 -0.00107 -0.00079
K10 0.00088 -0.00034 0.00102
K11 0.00033 0.00023 -0.00002
K12 0.01560 -0.01361 0.00601
K13 -0.00193 0.00176 0.00182
K14 -0.00118 -0.00211 0.00040
K15 0.00359 -0.00238 -0.00366
K16 0.00062 0.00078 0.00067
Ca1 -0.00202 0.00090 0.00085
Br1 0.00044 -0.00022 0.00007
Br2 -0.00056 0.00123 -0.00091
Br3 0.00004 0.00000 -0.00193
Br4 -0.00002 0.00288 0.00234
Br5 -0.00082 0.00078 0.00103
Br6 0.00131 -0.00174 -0.00039
Br7 -0.00058 0.00012 0.00118
Br8 -0.03471 0.03237 -0.01772
Br9 0.00196 -0.00149 0.00038
Br10 0.00018 0.00017 -0.00124
Br11 -0.00110 0.00001 -0.00040
Br12 0.00037 -0.00664 -0.00452
Br13 -0.00039 0.00014 0.00029
Br14 -0.00009 0.00266 -0.00089
Br15 0.00088 -0.00003 -0.00067
Br16 -0.00233 -0.00200 -0.00356
Br17 0.00093 -0.00139 -0.00004
Br18 0.00094 -0.00170 0.00240
Br19 0.00075 -0.00105 0.00034
Br20 -0.00014 0.00080 0.00075
Br21 0.00020 0.00041 0.00066
Br22 -0.00067 -0.00232 0.00056
Br23 0.00057 0.00180 -0.00126
Br24 0.00044 0.00121 0.00151
Br25 0.00069 -0.00009 0.00049
Br26 0.00008 -0.00222 -0.00081
Br27 -0.00146 -0.00059 0.00033
Br28 -0.00096 -0.00025 0.00113
Br29 0.00756 -0.00270 0.00031
Br30 -0.00009 0.00113 0.00169
Br31 0.00091 0.00041 -0.00156
Br32 -0.00002 -0.00157 -0.00078
Pb1 0.00037 -0.00068 -0.00247
Pb2 -0.00199 0.00067 0.00302
Pb3 -0.00177 -0.00203 -0.00019
Pb4 -0.00126 -0.00350 0.00234
Pb5 0.00075 -0.00196 -0.00330
Pb6 -0.00091 0.00442 0.00402
Pb7 0.00326 0.00537 -0.00081
Pb8 -0.00553 -0.00025 0.00259
Pb9 0.00177 -0.00486 -0.00093
Pb10 0.01089 -0.00660 0.01275
Pb11 0.00278 0.00202 0.00149

Br8 moved by -0.00284 -0.00414 0.01413
O1 0.00065 -0.00206 -0.00005
O2 0.00320 0.00812 -0.00463
O3 0.00057 -0.00214 0.00246
O4 0.00061 0.00302 -0.00112
K1 -0.00104 -0.00040 -0.00046
K2 -0.00245 -0.00613 0.00233
K3 0.00022 -0.00047 0.00011
K4 0.00014 0.00038 0.00112
K5 -0.00045 -0.00078 -0.00135
K6 -0.00004 0.00015 -0.00214
K7 0.00081 0.00065 0.00015
K8 -0.00029 0.00076 0.00075
K9 0.00019 -0.00115 -0.00126
K10 0.00099 -0.00036 0.00072
K11 0.00021 0.00024 -0.00049
K12 0.00696 -0.00622 0.00162
K13 -0.00188 0.00165 0.00191
K14 -0.00094 -0.00196 0.00089
K15 -0.00400 -0.00007 0.00726
K16 0.00064 0.00071 0.00027
Ca1 -0.00248 0.00124 0.00078
Br1 -0.00013 -0.00059 -0.00080
Br2 -0.00074 0.00121 -0.00003
Br3 0.00010 0.00002 -0.00162
Br4 -0.00014 0.00298 0.00266
Br5 -0.00109 0.00090 0.00155
Br6 0.00116 -0.00163 -0.00017
Br7 -0.00065 0.00037 0.00091
Br8 -0.01808 0.01340 -0.04395
Br9 0.00378 -0.00260 0.00138
Br10 0.00025 0.00031 -0.00061
Br11 -0.00097 0.00005 0.00003
Br12 0.00049 0.00111 0.00065
Br13 -0.00047 0.00001 0.00057
Br14 0.00025 0.00363 -0.00177
Br15 0.00080 -0.00006 -0.00034
Br16 0.00098 0.00212 0.00141
Br17 0.00098 -0.00139 0.00050
Br18 0.00071 -0.00187 0.00090
Br19 0.00042 -0.00086 0.00004
Br20 -0.00049 0.00049 0.00110
Br21 0.00057 -0.00003 0.00114
Br22 -0.00109 -0.00192 0.00054
Br23 0.00053 0.00190 -0.00106
Br24 0.00062 0.00111 0.00201
Br25 0.00078 -0.00027 0.00065
Br26 0.00020 -0.00225 -0.00148
Br27 -0.00141 -0.00051 -0.00017
Br28 -0.00071 -0.00023 0.00157
Br29 0.00085 -0.00047 -0.00473
Br30 -0.00054 0.00002 0.00169
Br31 0.00104 0.00055 -0.00215
Br32 0.00027 -0.00148 -0.00057
Pb1 0.00035 -0.00060 -0.00360
Pb2 -0.00302 0.00051 0.00135
Pb3 -0.00330 -0.00140 -0.00031
Pb4 -0.00087 -0.00350 0.00118
Pb5 0.00101 -0.00165 -0.00439
Pb6 -0.00037 0.00262 0.00466
Pb7 0.00263 0.00545 0.00127
Pb8 -0.00677 -0.00048 0.00279
Pb9 0.00221 -0.00513 -0.00045
Pb10 0.01571 -0.00728 0.02713
Pb11 0.00251 0.00222 0.00166

Br8 moved by 0.00284 0.00414 -0.01413
O1 0.00056 -0.00067 -0.00115
O2 0.00229 0.00914 -0.00305
O3 -0.00129 -0.00289 0.00320
O4 0.00096 0.00304 -0.00257
K1 -0.00098 -0.00046 -0.00185
K2 0.00449 0.00427 -0.00371
K3 0.00027 -0.00042 0.00123
K4 0.00002 0.00074 0.00221
K5 -0.00006 -0.00076 -0.00032
K6 -0.00068 -0.00044 -0.00035
K7 0.00028 0.00127 0.00045
K8 -0.00041 0.00089 -0.00139
K9 0.00043 -0.00074 0.00050
K10 0.00079 -0.00034 0.00144
K11 0.00042 0.00040 0.00087
K12 -0.00250 0.00160 -0.00288
K13 -0.00192 0.00118 0.00169
K14 0.00034 -0.00140 -0.00037
K15 0.00427 -0.00181 -0.00656
K16 0.00058 0.00085 0.00125
Ca1 -0.00014 -0.00044 0.00110
Br1 -0.00152 -0.00132 0.00048
Br2 -0.00035 0.00117 -0.00180
Br3 -0.00024 0.00021 -0.00290
Br4 0.00169 0.00091 -0.00166
Br5 -0.00036 0.00057 0.00002
Br6 0.00060 -0.00112 -0.00092
Br7 -0.00105 0.00107 0.00051
Br8 0.01788 -0.01169 0.04402
Br9 -0.00458 0.00435 -0.00260
Br10 0.00012 -0.00061 -0.00265
Br11 -0.00138 -0.00018 -0.00085
Br12 0.00054 -0.00392 -0.00105
Br13 -0.00034 0.00039 -0.00034
Br14 -0.00150 -0.00289 0.00269
Br15 0.00103 0.00005 -0.00111
Br16 -0.00255 -0.00412 -0.00349
Br17 0.00061 -0.00126 -0.00123
Br18 0.00048 0.00500 -0.00083
Br19 -0.00038 -0.00061 0.00187
Br20 0.00005 0.00069 0.00061
Br21 -0.00043 0.00146 -0.00146
Br22 -0.00056 -0.00188 0.00083
Br23 0.00028 0.00145 -0.00150
Br24 0.00025 0.00141 0.00049
Br25 0.00039 0.00000 0.00015
Br26 -0.00004 -0.00129 0.00040
Br27 -0.00043 -0.00005 0.00139
Br28 -0.00071 -0.00002 0.00037
Br29 0.00008 0.00012 0.00453
Br30 0.00168 0.00308 0.00088
Br31 0.00120 0.00193 -0.00038
Br32 0.00002 -0.00122 -0.00114
Pb1 0.00018 0.00069 -0.00023
Pb2 -0.00304 0.00088 0.00225
Pb3 0.00026 -0.00057 0.00164
Pb4 -0.00117 -0.00412 0.00362
Pb5 0.00030 -0.00204 -0.00111
Pb6 0.00045 0.00007 0.00215
Pb7 0.00052 0.00152 -0.00287
Pb8 -0.00496 -0.00065 0.00255
Pb9 0.00313 -0.00584 -0.00268
Pb10 -0.01657 0.00583 -0.03096
Pb11 0.00270 -0.00046 0.00257

Br9 moved by 0.01500 -0.00001 0.00000
O1 -0.00038 -0.00922 -0.00076
O2 0.00272 0.00869 -0.00407
O3 -0.00027 -0.00256 0.00292
O4 0.00074 0.00206 -0.00126
K1 -0.00086 -0.00040 -0.00120
K2 -0.00006 -0.00112 -0.00025
K3 -0.00024 -0.00097 0.00006
K4 0.00013 0.00052 0.00152
K5 0.00005 -0.00080 -0.00123
K6 -0.00266 -0.00063 -0.00044
K7 0.00008 0.00046 0.00036
K8 -0.00028 0.00045 -0.00070
K9 0.00152 -0.00118 -0.00060
K10 0.00090 -0.00039 0.00100
K11 0.00005 0.00061 -0.00026
K12 0.00182 -0.00193 -0.00074
K13 -0.00220 0.00124 0.00224
K14 0.00366 0.00062 -0.00171
K15 0.00023 -0.00092 -0.00007
K16 0.00034 0.00069 0.00056
Ca1 0.01101 -0.00285 0.00241
Br1 -0.00055 -0.00088 -0.00048
Br2 -0.00047 0.00121 -0.00073
Br3 -0.00001 0.00025 -0.00186
Br4 0.00226 0.00007 -0.00074
Br5 -0.00074 0.00088 0.00054
Br6 0.00061 -0.00025 -0.00052
Br7 -0.00087 0.00072 0.00084
Br8 0.00415 -0.00024 0.00513
Br9 -0.03344 0.01089 -0.00663
Br10 0.00013 -0.00050 -0.00150
Br11 -0.00139 -0.00033 -0.00030
Br12 0.00005 -0.00115 -0.00072
Br13 -0.00040 0.00022 0.00007
Br14 -0.00209 -0.00094 0.00045
Br15 0.00104 -0.00002 -0.00067
Br16 -0.00050 -0.00079 -0.00069
Br17 0.00187 -0.00282 0.00489
Br18 0.00342 0.00282 0.00163
Br19 0.00017 -0.00031 0.00070
Br20 0.00249 0.00164 0.00052
Br21 0.00015 0.00066 0.00021
Br22 -0.00102 -0.00181 0.00077
Br23 0.00050 0.00322 -0.00092
Br24 0.00088 0.00128 0.00145
Br25 0.00062 -0.00020 0.00049
Br26 0.00146 -0.00497 -0.00431
Br27 -0.00051 -0.00033 0.00058
Br28 -0.00065 -0.00011 0.00110
Br29 -0.00060 0.00003 0.00133
Br30 0.00061 0.00125 0.00109
Br31 0.00097 0.00120 -0.00111
Br32 0.00218 -0.00290 -0.00024
Pb1 0.00012 0.00107 -0.00131
Pb2 -0.00303 0.00330 0.00206
Pb3 -0.00184 -0.00092 0.00045
Pb4 0.00104 -0.00313 0.00176
Pb5 0.00034 -0.00176 -0.00295
Pb6 0.00503 0.00211 0.00483
Pb7 0.00142 0.00490 -0.00001
Pb8 -0.00614 -0.00059 0.00263
Pb9 0.00321 -0.00584 -0.00110
Pb10 0.00066 -0.00019 -0.00624
Pb11 0.00256 0.00090 0.00173

Br9 moved by -0.01500 0.00001 0.00000
O1 0.00152 0.00649 -0.00045
O2 0.00277 0.00857 -0.00361
O3 -0.00043 -0.00247 0.00274
O4 0.00082 0.00402 -0.00242
K1 -0.00115 -0.00046 -0.00110
K2 0.00225 -0.00056 -0.00113
K3 0.00073 0.00008 0.00127
K4 0.00002 0.00059 0.00181
K5 -0.00055 -0.00074 -0.00043
K6 0.00194 0.00035 -0.00207
K7 0.00101 0.00145 0.00023
K8 -0.00043 0.00121 0.00007
K9 -0.00090 -0.00072 -0.00017
K10 0.00088 -0.00032 0.00116
K11 0.00059 0.00004 0.00062
K12 0.00273 -0.00275 -0.00054
K13 -0.00161 0.00159 0.00135
K14 -0.00416 -0.00384 0.00211
K15 -0.00028 -0.00085 0.00119
K16 0.00087 0.00087 0.00096
Ca1 -0.01259 0.00309 -0.00033
Br1 -0.00112 -0.00103 0.00014
Br2 -0.00062 0.00117 -0.00110
Br3 -0.00012 -0.00001 -0.00265
Br4 -0.00073 0.00385 0.00177
Br5 -0.00071 0.00058 0.00102
Br6 0.00115 -0.00251 -0.00057
Br7 -0.00082 0.00072 0.00057
Br8 -0.00331 0.00149 -0.00475
Br9 0.03172 -0.00874 0.00545
Br10 0.00023 0.00020 -0.00176
Br11 -0.00095 0.00020 -0.00052
Br12 0.00095 -0.00162 0.00032
Br13 -0.00040 0.00018 0.00016
Br14 0.00087 0.00167 0.00050
Br15 0.00079 0.00001 -0.00078
Br16 -0.00106 -0.00118 -0.00139
Br17 -0.00029 0.00016 -0.00558
Br18 -0.00231 0.00034 -0.00164
Br19 -0.00014 -0.00115 0.00121
Br20 -0.00290 -0.00046 0.00119
Br21 0.00000 0.00076 -0.00052
Br22 -0.00064 -0.00199 0.00060
Br23 0.00030 0.00013 -0.00164
Br24 -0.00001 0.00124 0.00105
Br25 0.00054 -0.00007 0.00031
Br26 -0.00128 0.00140 0.00318
Br27 -0.00134 -0.00024 0.00063
Br28 -0.00078 -0.00015 0.00085
Br29 0.00159 -0.00040 -0.00145
Br30 0.00051 0.00183 0.00148
Br31 0.00127 0.00128 -0.00140
Br32 -0.00187 0.00018 -0.00146
Pb1 0.00040 -0.00098 -0.00253
Pb2 -0.00303 -0.00191 0.00154
Pb3 -0.00121 -0.00106 0.00089
Pb4 -0.00307 -0.00451 0.00305
Pb5 0.00097 -0.00193 -0.00255
Pb6 -0.00490 0.00052 0.00197
Pb7 0.00174 0.00208 -0.00157
Pb8 -0.00559 -0.00053 0.00272
Pb9 0.00214 -0.00511 -0.00202
Pb10 -0.00265 -0.00095 0.00151
Pb11 0.00265 0.00088 0.00250

Br9 moved by -0.00646 0.01354 0.00002
O1 -0.00432 0.01089 -0.00300
O2 0.00260 0.00828 -0.00344
O3 -0.00050 -0.00259 0.00276
O4 0.00061 0.00525 -0.00327
K1 -0.00117 -0.00064 -0.00091
K2 0.00197 -0.00023 -0.00098
K3 0.00013 0.00001 0.00053
K4 0.00003 0.00058 0.00172
K5 -0.00044 -0.00069 -0.00059
K6 0.00070 0.00080 -0.00173
K7 0.00008 0.00049 0.00055
K8 -0.00058 0.00133 -0.00025
K9 -0.00023 0.00090 0.00115
K10 0.00086 -0.00034 0.00118
K11 0.00051 0.00011 0.00056
K12 0.00255 -0.00310 -0.00068
K13 -0.00187 0.00099 0.00148
K14 0.00004 0.00038 -0.00077
K15 -0.00027 -0.00086 0.00130
K16 0.00059 0.00034 0.00084
Ca1 -0.01041 0.00788 -0.00047
Br1 -0.00092 -0.00117 -0.00042
Br2 -0.00056 0.00119 -0.00105
Br3 0.00015 -0.00007 -0.00204
Br4 -0.00120 0.00441 0.00172
Br5 -0.00052 0.00041 0.00060
Br6 0.00251 -0.00092 -0.00141
Br7 -0.00074 0.00078 0.00069
Br8 -0.00411 0.00199 -0.00557
Br9 0.02205 -0.03486 0.00052
Br10 0.00009 0.00017 -0.00210
Br11 -0.00134 0.00044 -0.00054
Br12 -0.00221 0.00423 -0.00061
Br13 -0.00062 0.00013 0.00032
Br14 -0.00021 0.00215 0.00025
Br15 0.00111 0.00042 -0.00081
Br16 -0.00103 -0.00125 -0.00137
Br17 -0.00046 -0.00165 -0.00423
Br18 -0.00017 -0.00002 -0.00033
Br19 0.00052 -0.00024 0.00102
Br20 -0.00111 -0.00059 0.00115
Br21 0.00001 0.00090 -0.00046
Br22 -0.00062 -0.00212 0.00065
Br23 0.00198 0.00392 -0.00053
Br24 0.00021 0.00115 0.00115
Br25 0.00053 -0.00007 0.00025
Br26 -0.00202 -0.00012 0.00273
Br27 -0.00141 -0.00020 0.00067
Br28 -0.00086 -0.00018 0.00091
Br29 0.00091 -0.00091 -0.00202
Br30 0.00048 0.00193 0.00152
Br31 0.00069 0.00199 0.00119
Br32 -0.00174 -0.00037 -0.00146
Pb1 0.00068 -0.00161 -0.00202
Pb2 -0.00067 -0.00309 0.00312
Pb3 -0.00125 -0.00091 0.00124
Pb4 -0.00235 -0.00568 0.00561
Pb5 0.00077 -0.00174 -0.00243
Pb6 -0.00001 0.00391 0.00501
Pb7 0.00275 0.00204 -0.00176
Pb8 -0.00553 -0.00048 0.00260
Pb9 0.00229 -0.00446 -0.00200
Pb10 0.00053 -0.00003 0.00274
Pb11 0.00255 0.00079 0.00152

Br9 moved by 0.00646 -0.01354 -0.00002
O1 0.00565 -0.01386 0.00184
O2 0.00289 0.00898 -0.00425
O3 -0.00021 -0.00243 0.00289
O4 0.00094 0.00082 -0.00039
K1 -0.00084 -0.00022 -0.00139
K2 0.00022 -0.00145 -0.00041
K3 0.00037 -0.00089 0.00082
K4 0.00013 0.00053 0.00162
K5 -0.00007 -0.00085 -0.00107
K6 -0.00144 -0.00108 -0.00077
K7 0.00103 0.00144 0.00004
K8 -0.00012 0.00032 -0.00039
K9 0.00083 -0.00271 -0.00176
K10 0.00092 -0.00037 0.00099
K11 0.00012 0.00053 -0.00019
K12 0.00200 -0.00157 -0.00059
K13 -0.00194 0.00183 0.00210
K14 -0.00061 -0.00371 0.00125
K15 0.00022 -0.00090 -0.00017
K16 0.00062 0.00122 0.00068
Ca1 0.00867 -0.00748 0.00250
Br1 -0.00075 -0.00074 0.00009
Br2 -0.00053 0.00119 -0.00078
Br3 -0.00028 0.00030 -0.00248
Br4 0.00271 -0.00050 -0.00067
Br5 -0.00093 0.00106 0.00096
Br6 -0.00077 -0.00183 0.00034
Br7 -0.00096 0.00066 0.00072
Br8 0.00492 -0.00074 0.00591
Br9 -0.02366 0.03761 -0.00162
Br10 0.00028 -0.00046 -0.00117
Br11 -0.00100 -0.00057 -0.00028
Br12 0.00327 -0.00709 0.00022
Br13 -0.00019 0.00027 -0.00009
Br14 -0.00102 -0.00142 0.00068
Br15 0.00073 -0.00044 -0.00064
Br16 -0.00053 -0.00072 -0.00071
Br17 0.00204 -0.00095 0.00348
Br18 0.00137 0.00320 0.00038
Br19 -0.00049 -0.00124 0.00089
Br20 0.00064 0.00176 0.00058
Br21 0.00014 0.00052 0.00015
Br22 -0.00103 -0.00168 0.00071
Br23 -0.00115 -0.00056 -0.00202
Br24 0.00066 0.00137 0.00135
Br25 0.00064 -0.00021 0.00055
Br26 0.00221 -0.00343 -0.00384
Br27 -0.00043 -0.00036 0.00055
Br28 -0.00056 -0.00008 0.00103
Br29 0.00009 0.00052 0.00189
Br30 0.00065 0.00115 0.00105
Br31 0.00155 0.00049 -0.00374
Br32 0.00204 -0.00232 -0.00024
Pb1 -0.00015 0.00169 -0.00182
Pb2 -0.00541 0.00448 0.00045
Pb3 -0.00179 -0.00107 0.00011
Pb4 0.00033 -0.00200 -0.00081
Pb5 0.00054 -0.00195 -0.00306
Pb6 0.00004 -0.00181 0.00147
Pb7 0.00039 0.00493 0.00019
Pb8 -0.00620 -0.00065 0.00274
Pb9 0.00306 -0.00650 -0.00112
Pb10 -0.00252 -0.00108 -0.00745
Pb11 0.00266 0.00099 0.00273

Br9 moved by -0.00284 -0.00414 0.01413
O1 0.00271 -0.00638 -0.00285
O2 0.00243 0.00868 -0.00314
O3 -0.00073 -0.00268 0.00346
O4 0.00191 0.00194 -0.00232
K1 -0.00089 -0.00025 -0.00149
K2 0.00110 -0.00099 -0.00061
K3 -0.00012 -0.00087 0.00075
K4 0.00005 0.00049 0.00128
K5 -0.00012 -0.00077 -0.00162
K6 0.00101 -0.00004 -0.00091
K7 0.00055 0.00115 0.00083
K8 -0.00047 0.00055 -0.00050
K9 0.00002 0.00060 0.00337
K10 0.00090 -0.00026 0.00071
K11 -0.00002 0.00062 -0.00018
K12 0.00209 -0.00207 -0.00089
K13 -0.00177 0.00152 0.00235
K14 -0.00437 -0.00586 0.00478
K15 -0.00007 -0.00080 -0.00024
K16 0.00066 0.00086 0.00073
Ca1 -0.00188 -0.00083 0.00470
Br1 -0.00101 -0.00090 0.00054
Br2 -0.00058 0.00105 -0.00056
Br3 0.00020 0.00025 -0.00151
Br4 -0.00006 0.00245 -0.00003
Br5 -0.00122 0.00069 0.00157
Br6 0.00069 -0.00253 -0.00162
Br7 -0.00092 0.00072 0.00103
Br8 0.00224 0.00020 0.00263
Br9 -0.00271 0.00704 -0.02839
Br10 0.00017 -0.00024 -0.00077
Br11 -0.00118 0.00015 -0.00028
Br12 -0.00041 -0.00033 -0.00089
Br13 -0.00063 0.00022 0.00056
Br14 -0.00070 -0.00027 0.00026
Br15 0.00079 -0.00023 -0.00064
Br16 -0.00059 -0.00090 -0.00068
Br17 0.00488 -0.00317 0.00519
Br18 0.00102 0.00231 -0.00048
Br19 -0.00019 -0.00116 0.00080
Br20 -0.00050 0.00080 0.00008
Br21 0.00013 0.00075 0.00032
Br22 -0.00077 -0.00158 0.00116
Br23 0.00055 0.00179 -0.00206
Br24 0.00067 0.00129 0.00154
Br25 0.00072 -0.00032 0.00089
Br26 -0.00135 0.00055 0.00060
Br27 -0.00107 -0.00025 0.00082
Br28 -0.00067 -0.00008 0.00140
Br29 0.00210 -0.00099 0.00476
Br30 0.00040 0.00165 0.00203
Br31 0.00115 0.00127 -0.00106
Br32 0.00040 -0.00157 -0.00105
Pb1 0.00042 0.00017 -0.00249
Pb2 -0.00354 0.00168 0.00335
Pb3 -0.00153 -0.00082 -0.00051
Pb4 -0.00148 -0.00011 0.00189
Pb5 0.00097 -0.00192 -0.00405
Pb6 -0.00003 0.00253 0.00899
Pb7 0.00156 0.00335 -0.00169
Pb8 -0.00577 -0.00066 0.00190
Pb9 0.00324 -0.00597 -0.00266
Pb10 -0.00093 -0.00222 -0.00025
Pb11 0.00256 0.00066 0.00115

Br9 moved by 0.00284 0.00414 -0.01413
O1 -0.00149 0.00369 0.00160
O2 0.00306 0.00857 -0.00453
O3 0.00002 -0.00235 0.00220
O4 -0.00033 0.00411 -0.00138
K1 -0.00113 -0.00062 -0.00081
K2 0.00108 -0.00070 -0.00078
K3 0.00062 -0.00002 0.00059
K4 0.00011 0.00062 0.00205
K5 -0.00038 -0.00076 -0.00005
K6 -0.00172 -0.00024 -0.00158
K7 0.00055 0.00077 -0.00023
K8 -0.00023 0.00111 -0.00013
K9 0.00059 -0.00235 -0.00398
K10 0.00088 -0.00044 0.00146
K11 0.00065 0.00003 0.00055
K12 0.00245 -0.00260 -0.00039
K13 -0.00204 0.00131 0.00124
K14 0.00401 0.00277 -0.00444
K15 0.00003 -0.00096 0.00136
K16 0.00055 0.00070 0.00079
Ca1 -0.00078 0.00164 -0.00283
Br1 -0.00066 -0.00102 -0.00088
Br2 -0.00051 0.00133 -0.00127
Br3 -0.00033 -0.00001 -0.00299
Br4 0.00161 0.00145 0.00105
Br5 -0.00023 0.00077 0.00000
Br6 0.00105 -0.00024 0.00053
Br7 -0.00078 0.00072 0.00038
Br8 -0.00137 0.00104 -0.00219
Br9 0.00175 -0.00574 0.02728
Br10 0.00020 -0.00006 -0.00249
Br11 -0.00116 -0.00028 -0.00054
Br12 0.00143 -0.00246 0.00049
Br13 -0.00018 0.00018 -0.00032
Br14 -0.00054 0.00099 0.00068
Br15 0.00105 0.00021 -0.00081
Br16 -0.00097 -0.00107 -0.00139
Br17 -0.00317 0.00049 -0.00581
Br18 0.00016 0.00089 0.00052
Br19 0.00023 -0.00031 0.00111
Br20 0.00005 0.00036 0.00164
Br21 0.00003 0.00068 -0.00063
Br22 -0.00088 -0.00223 0.00021
Br23 0.00025 0.00155 -0.00050
Br24 0.00020 0.00124 0.00096
Br25 0.00045 0.00004 -0.00008
Br26 0.00153 -0.00411 -0.00170
Br27 -0.00077 -0.00032 0.00040
Br28 -0.00076 -0.00017 0.00054
Br29 -0.00117 0.00065 -0.00509
Br30 0.00072 0.00143 0.00055
Br31 0.00109 0.00121 -0.00145
Br32 -0.00012 -0.00112 -0.00067
Pb1 0.00011 -0.00008 -0.00134
Pb2 -0.00252 -0.00031 0.00027
Pb3 -0.00152 -0.00116 0.00184
Pb4 -0.00058 -0.00748 0.00293
Pb5 0.00034 -0.00177 -0.00146
Pb6 0.00011 0.00009 -0.00217
Pb7 0.00160 0.00363 0.00011
Pb8 -0.00596 -0.00046 0.00344
Pb9 0.00209 -0.00498 -0.00047
Pb10 -0.00100 0.00102 -0.00445
Pb11 0.00265 0.00112 0.00307

Br10 moved by 0.01500 -0.00001 0.00000
O1 -0.00116 -0.00113 0.00095
O2 0.00259 0.00901 -0.00379
O3 -0.00047 -0.00184 -0.00031
O4 -0.00057 0.00361 -0.00306
K1 -0.00098 -0.00031 -0.00100
K2 0.00116 -0.00083 -0.00076
K3 0.00012 -0.00082 0.00068
K4 -0.00082 0.00142 0.00113
K5 0.00065 -0.00064 -0.00091
K6 -0.00055 0.00002 -0.00134
K7 0.00062 0.00081 0.00008
K8 -0.00046 0.00089 -0.00036
K9 0.00032 -0.00052 -0.00028
K10 0.00712 0.00147 -0.00048
K11 0.00977 0.00476 -0.00271
K12 0.00237 -0.00236 -0.00075
K13 -0.00204 0.00141 0.00182
K14 -0.00029 -0.00167 0.00030
K15 -0.00034 -0.00092 0.00042
K16 -0.00028 0.00071 0.00083
Ca1 -0.00101 0.00066 0.00135
Br1 -0.00087 -0.00096 0.00005
Br2 0.00042 0.00122 -0.00074
Br3 0.00007 0.00011 -0.00220
Br4 0.00087 0.00169 -0.00006
Br5 0.00053 -0.00023 0.00130
Br6 0.00165 -0.00127 0.00010
Br7 -0.00091 0.00067 0.00074
Br8 0.00048 0.00065 0.00031
Br9 -0.00045 0.00076 -0.00068
Br10 -0.02848 -0.00742 0.00483
Br11 0.00119 -0.00275 -0.00300
Br12 0.00037 -0.00132 -0.00030
Br13 -0.00051 -0.00010 0.00018
Br14 -0.00061 0.00037 0.00043
Br15 0.00224 0.00210 0.00147
Br16 -0.00131 -0.00071 -0.00018
Br17 0.00051 -0.00082 -0.00100
Br18 0.00062 0.00151 0.00007
Br19 0.00002 -0.00070 0.00099
Br20 -0.00023 0.00063 0.00083
Br21 0.00020 0.00199 0.00085
Br22 -0.00050 -0.00150 0.00056
Br23 0.00085 0.00171 -0.00140
Br24 0.00104 0.00159 0.00131
Br25 0.00089 -0.00071 -0.00096
Br26 -0.00005 -0.00184 -0.00052
Br27 -0.00097 -0.00035 0.00063
Br28 -0.00067 0.00023 0.00080
Br29 0.00062 -0.00026 -0.00022
Br30 0.00072 0.00152 0.00122
Br31 0.00112 0.00135 -0.00118
Br32 0.00017 -0.00130 -0.00120
Pb1 0.00336 0.00020 -0.00113
Pb2 -0.00246 0.00013 0.00260
Pb3 0.00156 -0.00093 0.00026
Pb4 0.00263 -0.00501 0.00250
Pb5 -0.00030 -0.00154 -0.00264
Pb6 0.00004 0.00141 0.00290
Pb7 0.00161 0.00342 -0.00071
Pb8 -0.00486 -0.00084 0.00249
Pb9 0.00221 -0.00575 -0.00100
Pb10 -0.00104 -0.00053 -0.00218
Pb11 0.00248 -0.00014 0.00206

Br10 moved by -0.01500 0.00001 0.00000
O1 0.00236 -0.00160 -0.00215
O2 0.00290 0.00825 -0.00389
O3 -0.00022 -0.00318 0.00597
O4 0.00213 0.00245 -0.00059
K1 -0.00104 -0.00055 -0.00131
K2 0.00102 -0.00086 -0.00063
K3 0.00038 -0.00007 0.00066
K4 0.00097 -0.00029 0.00220
K5 -0.00115 -0.00089 -0.00076
K6 -0.00016 -0.00030 -0.00116
K7 0.00047 0.00111 0.00051
K8 -0.00025 0.00077 -0.00027
K9 0.00031 -0.00137 -0.00048
K10 -0.00579 -0.00234 0.00280
K11 -0.00863 -0.00381 0.00290
K12 0.00218 -0.00231 -0.00052
K13 -0.00177 0.00142 0.00178
K14 -0.00031 -0.00169 0.00022
K15 0.00030 -0.00085 0.00070
K16 0.00149 0.00085 0.00070
Ca1 -0.00161 0.00013 0.00052
Br1 -0.00078 -0.00095 -0.00042
Br2 -0.00151 0.00116 -0.00108
Br3 -0.00021 0.00012 -0.00231
Br4 0.00068 0.00222 0.00110
Br5 -0.00201 0.00172 0.00025
Br6 0.00011 -0.00148 -0.00118
Br7 -0.00079 0.00077 0.00068
Br8 0.00040 0.00059 0.00013
Br9 -0.00036 0.00101 -0.00055
Br10 0.02877 0.00700 -0.00788
Br11 -0.00347 0.00256 0.00211
Br12 0.00066 -0.00151 -0.00010
Br13 -0.00030 0.00051 0.00005
Br14 -0.00064 0.00035 0.00051
Br15 -0.00044 -0.00216 -0.00296
Br16 -0.00026 -0.00126 -0.00189
Br17 0.00108 -0.00183 0.00026
Br18 0.00055 0.00169 -0.00003
Br19 0.00001 -0.00077 0.00092
Br20 -0.00022 0.00054 0.00089
Br21 -0.00005 -0.00056 -0.00115
Br22 -0.00115 -0.00230 0.00081
Br23 -0.00004 0.00164 -0.00116
Br24 -0.00017 0.00094 0.00119
Br25 0.00026 0.00045 0.00179
Br26 0.00021 -0.00170 -0.00056
Br27 -0.00087 -0.00021 0.00059
Br28 -0.00076 -0.00048 0.00115
Br29 0.00034 -0.00010 0.00006
Br30 0.00040 0.00156 0.00136
Br31 0.00112 0.00113 -0.00135
Br32 0.00012 -0.00140 -0.00051
Pb1 -0.00281 -0.00006 -0.00270
Pb2 -0.00360 0.00126 0.00100
Pb3 -0.00460 -0.00108 0.00096
Pb4 -0.00467 -0.00260 0.00227
Pb5 0.00161 -0.00215 -0.00287
Pb6 0.00004 0.00126 0.00390
Pb7 0.00154 0.00356 -0.00087
Pb8 -0.00687 -0.00029 0.00285
Pb9 0.00312 -0.00522 -0.00212
Pb10 -0.00079 -0.00073 -0.00249
Pb11 0.00273 0.00192 0.00217

Br10 moved by -0.00646 0.01354 0.00002
O1 0.00256 -0.00238 -0.00199
O2 0.00337 0.00831 -0.00420
O3 -0.00005 -0.00511 0.00043
O4 0.00158 -0.00117 0.00252
K1 -0.00083 -0.00075 -0.00146
K2 0.00083 -0.00069 -0.00090
K3 -0.00020 -0.00099 0.00074
K4 0.00116 -0.00002 0.00247
K5 -0.00014 -0.00141 -0.00094
K6 -0.00033 -0.00082 -0.00105
K7 0.00019 0.00115 -0.00005
K8 -0.00035 0.00076 -0.00046
K9 0.00106 -0.00187 -0.00023
K10 -0.00003 0.00021 0.00173
K11 -0.00029 0.00112 0.00050
K12 0.00206 -0.00267 -0.00101
K13 -0.00172 0.00147 0.00169
K14 -0.00011 -0.00177 -0.00011
K15 0.00005 -0.00076 0.00044
K16 0.00105 0.00128 0.00075
Ca1 -0.00162 0.00055 0.00150
Br1 -0.00204 -0.00097 0.00268
Br2 -0.00078 0.00097 -0.00112
Br3 -0.00010 0.00057 -0.00254
Br4 -0.00076 0.00463 0.00643
Br5 -0.00231 0.00156 -0.00009
Br6 -0.00033 -0.00166 -0.00132
Br7 -0.00071 0.00112 0.00078
Br8 0.00084 0.00049 0.00067
Br9 -0.00070 0.00110 -0.00069
Br10 0.00600 -0.01600 -0.01100
Br11 -0.00460 0.00129 0.00165
Br12 0.00076 -0.00171 0.00017
Br13 -0.00084 0.00150 -0.00080
Br14 -0.00082 0.00025 0.00072
Br15 0.00239 -0.00073 -0.00058
Br16 0.00033 -0.00211 -0.00176
Br17 0.00126 -0.00010 -0.00237
Br18 0.00065 0.00182 0.00012
Br19 0.00004 -0.00061 0.00119
Br20 0.00006 0.00076 0.00095
Br21 0.00087 0.00184 0.00069
Br22 -0.00101 -0.00179 0.00072
Br23 0.00016 0.00184 -0.00094
Br24 0.00026 0.00165 0.00085
Br25 -0.00057 0.00041 0.00171
Br26 0.00008 -0.00180 -0.00053
Br27 -0.00096 -0.00026 0.00062
Br28 -0.00022 0.00019 0.00034
Br29 -0.00005 0.00009 0.00061
Br30 0.00050 0.00182 0.00148
Br31 0.00122 0.00127 -0.00117
Br32 0.00014 -0.00172 -0.00083
Pb1 0.00043 0.00709 -0.00457
Pb2 -0.00278 0.00250 0.00004
Pb3 -0.00146 0.00441 0.00297
Pb4 -0.00390 0.00055 0.00347
Pb5 0.00140 -0.00309 -0.00256
Pb6 0.00003 0.00146 0.00367
Pb7 0.00162 0.00345 -0.00107
Pb8 -0.00674 -0.00067 0.00435
Pb9 0.00284 -0.00467 -0.00170
Pb10 -0.00050 -0.00106 -0.00401
Pb11 0.00205 -0.00010 0.00241

Br10 moved by 0.00646 -0.01354 -0.00002
O1 -0.00137 -0.00034 0.00080
O2 0.00211 0.00896 -0.00348
O3 -0.00065 0.00013 0.00520
O4 -0.00002 0.00730 -0.00620
K1 -0.00119 -0.00011 -0.00084
K2 0.00136 -0.00100 -0.00049
K3 0.00070 0.00010 0.00060
K4 -0.00101 0.00113 0.00086
K5 -0.00041 0.00004 -0.00071
K6 -0.00038 0.00054 -0.00145
K7 0.00091 0.00077 0.00065
K8 -0.00036 0.00090 -0.00018
K9 -0.00045 -0.00002 -0.00053
K10 0.00182 -0.00092 0.00043
K11 0.00088 -0.00050 -0.00012
K12 0.00249 -0.00200 -0.00026
K13 -0.00209 0.00136 0.00190
K14 -0.00049 -0.00159 0.00064
K15 -0.00009 -0.00101 0.00069
K16 0.00016 0.00028 0.00077
Ca1 -0.00100 0.00025 0.00037
Br1 0.00039 -0.00094 -0.00308
Br2 -0.00031 0.00141 -0.00070
Br3 -0.00003 -0.00034 -0.00197
Br4 0.00234 -0.00078 -0.00552
Br5 0.00082 -0.00008 0.00165
Br6 0.00209 -0.00108 0.00024
Br7 -0.00099 0.00033 0.00064
Br8 0.00003 0.00075 -0.00024
Br9 -0.00011 0.00067 -0.00054
Br10 -0.00563 0.01602 0.00816
Br11 0.00234 -0.00144 -0.00252
Br12 0.00027 -0.00111 -0.00056
Br13 0.00002 -0.00111 0.00104
Br14 -0.00042 0.00047 0.00022
Br15 -0.00055 0.00074 -0.00085
Br16 -0.00189 0.00015 -0.00031
Br17 0.00035 -0.00252 0.00161
Br18 0.00053 0.00137 -0.00009
Br19 -0.00001 -0.00086 0.00071
Br20 -0.00050 0.00041 0.00076
Br21 -0.00071 -0.00043 -0.00100
Br22 -0.00064 -0.00200 0.00065
Br23 0.00066 0.00151 -0.00162
Br24 0.00060 0.00087 0.00166
Br25 0.00173 -0.00069 -0.00087
Br26 0.00008 -0.00174 -0.00056
Br27 -0.00087 -0.00030 0.00060
Br28 -0.00121 -0.00044 0.00161
Br29 0.00103 -0.00046 -0.00078
Br30 0.00062 0.00126 0.00110
Br31 0.00102 0.00121 -0.00136
Br32 0.00015 -0.00098 -0.00088
Pb1 0.00009 -0.00745 0.00050
Pb2 -0.00329 -0.00114 0.00356
Pb3 -0.00160 -0.00645 -0.00161
Pb4 0.00186 -0.00818 0.00126
Pb5 -0.00008 -0.00058 -0.00295
Pb6 0.00006 0.00121 0.00313
Pb7 0.00154 0.00353 -0.00050
Pb8 -0.00498 -0.00047 0.00097
Pb9 0.00248 -0.00631 -0.00141
Pb10 -0.00134 -0.00019 -0.00062
Pb11 0.00315 0.00189 0.00182

Br10 moved by -0.00284 -0.00414 0.01413
O1 -0.00251 -0.00173 0.00453
O2 0.00255 0.00666 -0.00238
O3 -0.00518 -0.00892 0.00970
O4 -0.00123 0.00655 0.00451
K1 -0.00058 -0.00109 -0.00152
K2 0.00053 -0.00033 -0.00181
K3 0.00039 -0.00040 0.00098
K4 -0.00032 0.00085 0.00287
K5 -0.00051 -0.00091 0.00089
K6 -0.00055 0.00002 -0.00137
K7 0.00027 0.00052 -0.00038
K8 -0.00060 0.00103 -0.00091
K9 0.00033 -0.00098 -0.00020
K10 -0.00249 -0.00151 0.00383
K11 -0.00461 -0.00216 0.00291
K12 0.00161 -0.00350 -0.00141
K13 -0.00204 0.00129 0.00091
K14 0.00014 -0.00183 -0.00107
K15 -0.00019 -0.00112 0.00062
K16 0.00062 0.00085 0.00116
Ca1 -0.00056 0.00137 -0.00069
Br1 -0.00452 -0.00117 0.00878
Br2 -0.00093 0.00135 -0.00182
Br3 -0.00041 0.00011 -0.00338
Br4 0.00030 0.00307 0.00256
Br5 0.00030 0.00014 -0.00047
Br6 0.00401 -0.00081 0.00236
Br7 -0.00070 0.00098 0.00042
Br8 0.00115 0.00064 0.00125
Br9 -0.00018 0.00043 0.00019
Br10 0.01365 -0.00017 -0.04512
Br11 -0.00341 0.00155 -0.00007
Br12 0.00081 -0.00110 0.00096
Br13 -0.00052 0.00067 -0.00097
Br14 -0.00084 0.00041 0.00119
Br15 0.00241 0.00088 -0.00074
Br16 0.00134 -0.00256 -0.00050
Br17 0.00037 -0.00343 0.00105
Br18 0.00074 0.00125 0.00072
Br19 0.00014 -0.00005 0.00199
Br20 -0.00030 0.00044 0.00160
Br21 0.00078 0.00151 -0.00122
Br22 -0.00138 -0.00214 0.00031
Br23 0.00037 0.00186 -0.00077
Br24 -0.00015 0.00110 0.00026
Br25 -0.00206 0.00135 -0.00044
Br26 -0.00051 -0.00231 0.00111
Br27 -0.00097 -0.00048 0.00117
Br28 -0.00106 -0.00075 -0.00008
Br29 -0.00041 0.00019 0.00117
Br30 0.00039 0.00136 0.00121
Br31 0.00087 0.00098 -0.00045
Br32 -0.00017 -0.00159 -0.00063
Pb1 0.00040 -0.00324 -0.00019
Pb2 -0.00082 0.00015 -0.00113
Pb3 0.00164 0.00550 0.01393
Pb4 0.00012 -0.00552 0.00039
Pb5 0.00086 -0.00204 0.00021
Pb6 0.00002 0.00186 -0.00015
Pb7 0.00173 0.00435 -0.00252
Pb8 -0.00615 0.00354 0.00239
Pb9 0.00599 -0.00311 -0.00392
Pb10 -0.00086 -0.00066 -0.00470
Pb11 0.00288 0.00079 0.00288

Br10 moved by 0.00284 0.00414 -0.01413
O1 0.00378 -0.00101 -0.00577
O2 0.00295 0.01058 -0.00531
O3 0.00438 0.00381 -0.00390
O4 0.00282 -0.00061 -0.00831
K1 -0.00143 0.00022 -0.00077
K2 0.00164 -0.00135 0.00042
K3 0.00010 -0.00049 0.00035
K4 0.00049 0.00026 0.00047
K5 0.00000 -0.00060 -0.00254
K6 -0.00017 -0.00031 -0.00113
K7 0.00083 0.00141 0.00097
K8 -0.00011 0.00063 0.00028
K9 0.00030 -0.00091 -0.00057
K10 0.00411 0.00077 -0.00164
K11 0.00545 0.00291 -0.00256
K12 0.00293 -0.00118 0.00013
K13 -0.00176 0.00154 0.00268
K14 -0.00074 -0.00153 0.00158
K15 0.00015 -0.00065 0.00051
K16 0.00059 0.00072 0.00035
Ca1 -0.00206 -0.00059 0.00255
Br1 0.00280 -0.00075 -0.00900
Br2 -0.00017 0.00103 0.00000
Br3 0.00027 0.00012 -0.00113
Br4 0.00124 0.00084 -0.00148
Br5 -0.00174 0.00132 0.00205
Br6 -0.00232 -0.00195 -0.00348
Br7 -0.00100 0.00047 0.00099
Br8 -0.00026 0.00059 -0.00080
Br9 -0.00064 0.00134 -0.00142
Br10 -0.01312 -0.00042 0.04097
Br11 0.00107 -0.00169 -0.00072
Br12 0.00023 -0.00173 -0.00136
Br13 -0.00029 -0.00026 0.00120
Br14 -0.00040 0.00030 -0.00025
Br15 -0.00056 -0.00089 -0.00068
Br16 -0.00288 0.00058 -0.00158
Br17 0.00123 0.00083 -0.00180
Br18 0.00043 0.00195 -0.00068
Br19 -0.00011 -0.00141 -0.00009
Br20 -0.00014 0.00074 0.00013
Br21 -0.00063 -0.00011 0.00089
Br22 -0.00028 -0.00166 0.00104
Br23 0.00044 0.00149 -0.00178
Br24 0.00102 0.00142 0.00223
Br25 0.00320 -0.00161 0.00122
Br26 0.00068 -0.00123 -0.00219
Br27 -0.00087 -0.00008 0.00004
Br28 -0.00037 0.00050 0.00202
Br29 0.00137 -0.00055 -0.00132
Br30 0.00073 0.00171 0.00136
Br31 0.00138 0.00150 -0.00209
Br32 0.00046 -0.00111 -0.00108
Pb1 0.00014 0.00328 -0.00378
Pb2 -0.00528 0.00125 0.00472
Pb3 -0.00466 -0.00714 -0.01148
Pb4 -0.00229 -0.00198 0.00414
Pb5 0.00045 -0.00165 -0.00570
Pb6 0.00006 0.00081 0.00697
Pb7 0.00142 0.00264 0.00095
Pb8 -0.00559 -0.00466 0.00299
Pb9 -0.00062 -0.00783 0.00081
Pb10 -0.00097 -0.00060 0.00001
Pb11 0.00232 0.00100 0.00137

Br11 moved by 0.01500 -0.00001 0.00000
O1 0.00029 -0.00250 0.00047
O2 0.00292 0.00868 -0.00404
O3 -0.00024 -0.00244 0.00241
O4 0.00739 -0.00322 0.00542
K1 -0.00096 -0.00039 -0.00117
K2 0.00108 -0.00088 -0.00067
K3 -0.00098 -0.00076 0.00053
K4 0.00098 0.00060 0.00182
K5 -0.00008 -0.00020 -0.00083
K6 -0.00066 -0.00072 -0.00119
K7 -0.00040 0.00067 -0.00033
K8 -0.00034 0.00080 -0.00047
K9 0.00150 -0.00095 -0.00027
K10 -0.00016 -0.00008 0.00166
K11 0.00191 -0.00195 -0.00038
K12 0.00224 -0.00226 -0.00072
K13 -0.00195 0.00122 0.00225
K14 -0.00023 -0.00144 0.00072
K15 0.00003 -0.00098 0.00004
K16 0.00470 0.00322 -0.00029
Ca1 -0.00035 0.00067 0.00112
Br1 -0.00066 -0.00095 -0.00054
Br2 0.00170 0.00472 0.00147
Br3 0.00160 -0.00124 -0.00031
Br4 -0.00024 0.00364 0.00324
Br5 -0.00003 0.00064 0.00044
Br6 0.00174 -0.00140 -0.00030
Br7 -0.00063 0.00059 0.00084
Br8 0.00057 0.00060 0.00046
Br9 -0.00062 0.00059 -0.00075
Br10 0.00249 -0.00285 -0.00432
Br11 -0.04935 -0.00674 -0.00084
Br12 0.00076 -0.00154 0.00014
Br13 -0.00051 0.00173 -0.00071
Br14 -0.00092 0.00035 0.00052
Br15 0.00916 -0.00351 0.00038
Br16 -0.00128 -0.00083 -0.00083
Br17 0.00040 -0.00196 -0.00049
Br18 0.00070 0.00167 0.00008
Br19 0.00019 -0.00067 0.00081
Br20 0.00008 0.00067 0.00080
Br21 -0.00008 0.00057 -0.00001
Br22 -0.00037 -0.00197 0.00097
Br23 0.00338 0.00035 -0.00423
Br24 0.00055 0.00191 0.00097
Br25 0.00100 -0.00021 0.00038
Br26 -0.00005 -0.00184 -0.00051
Br27 -0.00099 -0.00029 0.00056
Br28 0.00057 0.00059 -0.00061
Br29 0.00025 -0.00002 0.00027
Br30 0.00057 0.00168 0.00132
Br31 0.00116 0.00128 -0.00093
Br32 -0.00092 -0.00028 -0.00237
Pb1 0.01828 0.01144 -0.00583
Pb2 0.00039 0.00141 0.00024
Pb3 -0.00145 -0.00085 0.00206
Pb4 -0.00223 0.00047 0.00201
Pb5 -0.00035 -0.00393 -0.00216
Pb6 -0.00032 0.00178 0.00286
Pb7 0.00162 0.00348 -0.00093
Pb8 -0.00550 -0.00058 0.00337
Pb9 0.00222 -0.00554 -0.00154
Pb10 -0.00055 -0.00084 -0.00322
Pb11 0.00098 0.00078 0.00116

Br11 moved by -0.01500 0.00001 0.00000
O1 0.00094 -0.00024 -0.00168
O2 0.00257 0.00858 -0.00364
O3 -0.00046 -0.00258 0.00325
O4 -0.00594 0.00937 -0.00922
K1 -0.00105 -0.00047 -0.00113
K2 0.00111 -0.00080 -0.00072
K3 0.00149 -0.00011 0.00081
K4 -0.00082 0.00051 0.00152
K5 -0.00043 -0.00134 -0.00083
K6 -0.00006 0.00044 -0.00130
K7 0.00150 0.00125 0.00094
K8 -0.00036 0.00085 -0.00017
K9 -0.00088 -0.00094 -0.00049
K10 0.00194 -0.00063 0.00049
K11 -0.00126 0.00260 0.00075
K12 0.00230 -0.00241 -0.00056
K13 -0.00185 0.00161 0.00134
K14 -0.00037 -0.00192 -0.00019
K15 -0.00007 -0.00078 0.00109
K16 -0.00303 -0.00144 0.00169
Ca1 -0.00227 0.00012 0.00075
Br1 -0.00101 -0.00096 0.00020
Br2 -0.00279 -0.00230 -0.00326
Br3 -0.00172 0.00145 -0.00418
Br4 0.00182 0.00024 -0.00226
Br5 -0.00143 0.00083 0.00113
Br6 0.00002 -0.00134 -0.00079
Br7 -0.00107 0.00085 0.00058
Br8 0.00031 0.00064 -0.00002
Br9 -0.00019 0.00118 -0.00047
Br10 -0.00217 0.00261 0.00110
Br11 0.04852 0.00691 0.00027
Br12 0.00029 -0.00128 -0.00052
Br13 -0.00027 -0.00129 0.00093
Br14 -0.00033 0.00037 0.00043
Br15 -0.00743 0.00355 -0.00184
Br16 -0.00027 -0.00114 -0.00125
Br17 0.00120 -0.00068 -0.00025
Br18 0.00047 0.00152 -0.00004
Br19 -0.00016 -0.00080 0.00110
Br20 -0.00053 0.00050 0.00092
Br21 0.00023 0.00084 -0.00031
Br22 -0.00129 -0.00183 0.00039
Br23 -0.00255 0.00298 0.00162
Br24 0.00031 0.00060 0.00153
Br25 0.00017 -0.00007 0.00042
Br26 0.00021 -0.00169 -0.00058
Br27 -0.00085 -0.00028 0.00066
Br28 -0.00201 -0.00085 0.00258
Br29 0.00072 -0.00034 -0.00043
Br30 0.00055 0.00140 0.00125
Br31 0.00108 0.00119 -0.00159
Br32 0.00120 -0.00244 0.00069
Pb1 -0.01947 -0.01203 0.00205
Pb2 -0.00653 0.00000 0.00327
Pb3 -0.00160 -0.00112 -0.00073
Pb4 0.00016 -0.00812 0.00278
Pb5 0.00165 0.00022 -0.00334
Pb6 0.00040 0.00090 0.00394
Pb7 0.00153 0.00350 -0.00065
Pb8 -0.00625 -0.00054 0.00196
Pb9 0.00312 -0.00542 -0.00159
Pb10 -0.00129 -0.00042 -0.00144
Pb11 0.00424 0.00100 0.00306

Br11 moved by -0.00646 0.01354 0.00002
O1 0.00027 -0.00078 -0.00111
O2 0.00277 0.00857 -0.00399
O3 -0.00046 -0.00302 0.00319
O4 -0.00594 0.00358 -0.00509
K1 -0.00103 -0.00050 -0.00111
K2 0.00107 -0.00087 -0.00066
K3 0.00081 -0.00074 0.00063
K4 -0.00081 0.00214 -0.00099
K5 -0.00004 -0.00158 -0.00077
K6 -0.00064 -0.00047 -0.00130
K7 0.00097 0.00121 0.00031
K8 -0.00038 0.00089 -0.00022
K9 -0.00121 0.00704 0.00200
K10 0.00127 -0.00010 0.00099
K11 -0.00066 0.00612 0.00190
K12 0.00231 -0.00244 -0.00059
K13 -0.00211 0.00178 0.00189
K14 -0.00026 -0.00183 -0.00006
K15 -0.00004 -0.00088 0.00051
K16 0.00036 0.00143 0.00084
Ca1 -0.00071 -0.00043 0.00122
Br1 -0.00099 -0.00096 0.00015
Br2 0.00065 0.00207 -0.00021
Br3 -0.00154 0.00112 -0.00406
Br4 0.00226 0.00193 0.00071
Br5 -0.00089 0.00116 0.00098
Br6 0.00056 -0.00144 -0.00071
Br7 -0.00091 0.00087 0.00050
Br8 0.00049 0.00059 0.00024
Br9 -0.00055 0.00139 -0.00029
Br10 -0.00326 0.00126 0.00070
Br11 0.01373 -0.02646 0.00030
Br12 -0.00008 -0.00149 -0.00076
Br13 0.00213 0.00363 -0.00175
Br14 -0.00049 0.00023 0.00043
Br15 0.00031 -0.00009 -0.00069
Br16 -0.00055 -0.00125 -0.00107
Br17 0.00040 -0.00041 -0.00042
Br18 0.00065 0.00170 -0.00003
Br19 -0.00008 -0.00080 0.00104
Br20 -0.00030 0.00099 0.00087
Br21 0.00002 0.00133 0.00016
Br22 -0.00105 -0.00203 0.00054
Br23 -0.00158 0.00188 0.00077
Br24 0.00083 0.00151 0.00147
Br25 0.00045 0.00009 0.00049
Br26 0.00004 -0.00171 -0.00072
Br27 -0.00091 -0.00031 0.00054
Br28 -0.00099 -0.00029 0.00108
Br29 0.00048 -0.00018 -0.00005
Br30 0.00057 0.00153 0.00120
Br31 0.00110 0.00116 -0.00161
Br32 0.00089 0.00055 -0.00313
Pb1 -0.00360 0.00289 -0.00191
Pb2 -0.00291 0.00187 0.00368
Pb3 -0.00139 -0.00096 -0.00073
Pb4 0.00053 -0.00573 0.00258
Pb5 -0.00054 -0.00365 -0.00313
Pb6 0.00037 0.00084 0.00381
Pb7 0.00158 0.00349 -0.00055
Pb8 -0.00614 -0.00010 0.00283
Pb9 0.00292 -0.00532 -0.00156
Pb10 -0.00103 -0.00064 -0.00259
Pb11 0.00327 0.00060 0.00330

Br11 moved by 0.00646 -0.01354 -0.00002
O1 0.00094 -0.00196 -0.00009
O2 0.00272 0.00869 -0.00370
O3 -0.00025 -0.00201 0.00248
O4 0.00743 0.00243 0.00137
K1 -0.00098 -0.00036 -0.00119
K2 0.00111 -0.00082 -0.00073
K3 -0.00033 -0.00015 0.00071
K4 0.00096 -0.00101 0.00435
K5 -0.00047 0.00005 -0.00090
K6 -0.00007 0.00019 -0.00120
K7 0.00012 0.00071 0.00028
K8 -0.00033 0.00077 -0.00042
K9 0.00191 -0.00951 -0.00298
K10 0.00051 -0.00061 0.00118
K11 0.00128 -0.00505 -0.00140
K12 0.00223 -0.00223 -0.00069
K13 -0.00170 0.00105 0.00171
K14 -0.00033 -0.00153 0.00058
K15 0.00000 -0.00089 0.00062
K16 0.00081 0.00011 0.00068
Ca1 -0.00191 0.00123 0.00066
Br1 -0.00067 -0.00096 -0.00049
Br2 -0.00174 0.00030 -0.00162
Br3 0.00143 -0.00090 -0.00043
Br4 -0.00071 0.00198 0.00032
Br5 -0.00056 0.00030 0.00059
Br6 0.00119 -0.00131 -0.00037
Br7 -0.00078 0.00058 0.00091
Br8 0.00040 0.00064 0.00020
Br9 -0.00026 0.00037 -0.00095
Br10 0.00355 -0.00153 -0.00391
Br11 -0.01607 0.02652 -0.00104
Br12 0.00112 -0.00133 0.00037
Br13 -0.00297 -0.00327 0.00201
Br14 -0.00075 0.00049 0.00051
Br15 0.00157 0.00004 -0.00075
Br16 -0.00101 -0.00072 -0.00101
Br17 0.00120 -0.00224 -0.00032
Br18 0.00053 0.00150 0.00006
Br19 0.00011 -0.00067 0.00087
Br20 -0.00014 0.00018 0.00085
Br21 0.00013 0.00010 -0.00046
Br22 -0.00060 -0.00177 0.00083
Br23 0.00241 0.00147 -0.00335
Br24 0.00004 0.00102 0.00103
Br25 0.00072 -0.00037 0.00032
Br26 0.00012 -0.00183 -0.00037
Br27 -0.00093 -0.00026 0.00068
Br28 -0.00043 0.00004 0.00085
Br29 0.00048 -0.00018 -0.00010
Br30 0.00055 0.00155 0.00138
Br31 0.00114 0.00132 -0.00092
Br32 -0.00057 -0.00322 0.00139
Pb1 0.00416 -0.00277 -0.00195
Pb2 -0.00317 -0.00047 -0.00011
Pb3 -0.00166 -0.00102 0.00206
Pb4 -0.00256 -0.00187 0.00221
Pb5 0.00186 -0.00003 -0.00236
Pb6 -0.00029 0.00184 0.00299
Pb7 0.00157 0.00350 -0.00103
Pb8 -0.00560 -0.00102 0.00252
Pb9 0.00243 -0.00564 -0.00156
Pb10 -0.00080 -0.00062 -0.00208
Pb11 0.00193 0.00117 0.00093

Br11 moved by -0.00284 -0.00414 0.01413
O1 0.00273 -0.00309 -0.00130
O2 0.00237 0.00826 -0.00284
O3 -0.00072 -0.00257 0.00326
O4 0.00743 0.00367 -0.00377
K1 -0.00096 -0.00042 -0.00157
K2 0.00111 -0.00082 -0.00114
K3 0.00062 -0.00037 0.00136
K4 0.00197 -0.00246 0.01254
K5 -0.00048 -0.00063 -0.00066
K6 -0.00003 0.00012 -0.00092
K7 0.00067 0.00099 0.00055
K8 -0.00042 0.00085 -0.00081
K9 -0.00004 -0.00099 0.00073
K10 0.00098 -0.00037 0.00103
K11 0.00009 0.00033 0.00147
K12 0.00218 -0.00235 -0.00111
K13 -0.00160 0.00147 0.00113
K14 -0.00031 -0.00185 -0.00023
K15 -0.00008 -0.00102 0.00019
K16 -0.00206 -0.00072 0.00246
Ca1 -0.00210 0.00109 0.00078
Br1 -0.00092 -0.00085 0.00037
Br2 0.00006 0.00159 -0.00114
Br3 0.00060 -0.00039 -0.00211
Br4 0.00227 0.00234 -0.00042
Br5 -0.00060 0.00039 0.00005
Br6 0.00064 -0.00142 -0.00070
Br7 -0.00077 0.00044 0.00110
Br8 0.00054 0.00069 0.00063
Br9 -0.00019 0.00074 -0.00054
Br10 -0.00194 0.00134 -0.00132
Br11 0.00934 0.01078 -0.02387
Br12 0.00218 -0.00109 0.00147
Br13 -0.00240 -0.00371 0.00134
Br14 -0.00059 0.00054 0.00093
Br15 -0.00202 0.00151 -0.00164
Br16 -0.00107 -0.00075 -0.00047
Br17 0.00088 -0.00148 -0.00093
Br18 0.00054 0.00155 0.00025
Br19 0.00007 -0.00075 0.00142
Br20 -0.00031 0.00042 0.00099
Br21 0.00012 0.00066 -0.00014
Br22 -0.00034 -0.00181 0.00107
Br23 -0.00220 0.00291 0.00038
Br24 0.00006 0.00116 0.00052
Br25 0.00050 -0.00012 0.00057
Br26 0.00007 -0.00176 0.00007
Br27 -0.00093 -0.00036 0.00102
Br28 -0.00095 -0.00024 0.00135
Br29 0.00040 -0.00007 0.00029
Br30 0.00047 0.00164 0.00179
Br31 0.00111 0.00122 -0.00058
Br32 -0.00023 -0.00442 0.00165
Pb1 -0.00602 -0.00615 0.00454
Pb2 -0.00817 0.00156 0.00034
Pb3 -0.00119 -0.00114 -0.00016
Pb4 -0.00227 -0.00317 0.00456
Pb5 0.00161 -0.00072 -0.00214
Pb6 -0.00040 0.00186 0.00251
Pb7 0.00167 0.00379 -0.00204
Pb8 -0.00525 -0.00049 0.00173
Pb9 0.00274 -0.00548 -0.00242
Pb10 -0.00104 -0.00089 -0.00282
Pb11 0.00255 0.00101 0.00138

Br11 moved by 0.00284 0.00414 -0.01413
O1 -0.00156 0.00040 0.00012
O2 0.00312 0.00899 -0.00485
O3 0.00002 -0.00246 0.00239
O4 -0.00587 0.00237 0.00016
K1 -0.00106 -0.00044 -0.00072
K2 0.00107 -0.00087 -0.00025
K3 -0.00012 -0.00052 -0.00003
K4 -0.00164 0.00340 -0.00854
K5 -0.00003 -0.00091 -0.00101
K6 -0.00069 -0.00041 -0.00159
K7 0.00043 0.00093 0.00004
K8 -0.00029 0.00081 0.00018
K9 0.00066 -0.00087 -0.00148
K10 0.00080 -0.00033 0.00114
K11 0.00054 0.00029 -0.00111
K12 0.00236 -0.00232 -0.00016
K13 -0.00221 0.00136 0.00246
K14 -0.00028 -0.00151 0.00076
K15 0.00003 -0.00075 0.00094
K16 0.00338 0.00232 -0.00094
Ca1 -0.00051 -0.00031 0.00108
Br1 -0.00075 -0.00106 -0.00072
Br2 -0.00116 0.00077 -0.00070
Br3 -0.00074 0.00063 -0.00242
Br4 -0.00071 0.00156 0.00145
Br5 -0.00085 0.00108 0.00152
Br6 0.00111 -0.00133 -0.00038
Br7 -0.00092 0.00100 0.00031
Br8 0.00034 0.00054 -0.00018
Br9 -0.00062 0.00104 -0.00068
Br10 0.00229 -0.00162 -0.00194
Br11 -0.01190 -0.01079 0.02257
Br12 -0.00119 -0.00175 -0.00190
Br13 0.00156 0.00403 -0.00108
Br14 -0.00065 0.00018 0.00000
Br15 0.00388 -0.00154 0.00020
Br16 -0.00050 -0.00122 -0.00161
Br17 0.00071 -0.00116 0.00020
Br18 0.00063 0.00164 -0.00021
Br19 -0.00004 -0.00072 0.00048
Br20 -0.00013 0.00075 0.00074
Br21 0.00003 0.00076 -0.00017
Br22 -0.00131 -0.00199 0.00029
Br23 0.00306 0.00041 -0.00296
Br24 0.00080 0.00136 0.00198
Br25 0.00067 -0.00016 0.00023
Br26 0.00009 -0.00177 -0.00116
Br27 -0.00091 -0.00020 0.00019
Br28 -0.00048 -0.00001 0.00059
Br29 0.00057 -0.00029 -0.00045
Br30 0.00065 0.00144 0.00079
Br31 0.00114 0.00126 -0.00195
Br32 0.00054 0.00181 -0.00342
Pb1 0.00643 0.00624 -0.00845
Pb2 0.00216 -0.00016 0.00318
Pb3 -0.00186 -0.00084 0.00151
Pb4 0.00024 -0.00443 0.00021
Pb5 -0.00029 -0.00296 -0.00335
Pb6 0.00049 0.00080 0.00429
Pb7 0.00148 0.00319 0.00048
Pb8 -0.00648 -0.00063 0.00361
Pb9 0.00260 -0.00548 -0.00070
Pb10 -0.00079 -0.00037 -0.00185
Pb11 0.00265 0.00077 0.00287

Br12 moved by 0.01500 -0.00001 0.00000
O1 -0.00464 0.00229 -0.00189
O2 0.00191 0.01052 -0.00521
O3 -0.00049 -0.00216 0.00304
O4 -0.00673 0.00292 0.00124
K1 -0.00148 -0.00047 -0.00138
K2 0.00105 -0.00104 -0.00080
K3 0.00027 -0.00063 0.00098
K4 -0.00005 0.00065 0.00131
K5 -0.00030 -0.00080 -0.00093
K6 -0.00094 -0.00013 -0.00090
K7 0.01062 0.00504 -0.00757
K8 -0.00067 0.00102 -0.00063
K9 0.00003 -0.00047 -0.00002
K10 0.00092 -0.00033 0.00100
K11 0.00041 0.00004 -0.00024
K12 0.00214 -0.00268 -0.00186
K13 -0.00319 0.00158 0.00240
K14 -0.00061 -0.00173 0.00014
K15 0.00002 -0.00080 0.00037
K16 -0.00010 0.00090 0.00087
Ca1 -0.00006 -0.00128 0.00175
Br1 -0.00084 -0.00072 0.00020
Br2 -0.00044 0.00121 -0.00074
Br3 0.00011 0.00002 -0.00195
Br4 0.00056 0.00094 0.00068
Br5 -0.00069 0.00067 0.00065
Br6 0.00167 -0.00226 -0.00182
Br7 -0.00084 0.00066 0.00100
Br8 -0.00032 0.00044 0.00000
Br9 -0.00087 -0.00238 -0.00264
Br10 0.00004 0.00006 -0.00129
Br11 -0.00093 -0.00062 0.00127
Br12 -0.04190 -0.00602 -0.01022
Br13 -0.00035 0.00000 0.00025
Br14 0.00313 -0.00108 -0.00058
Br15 0.00011 -0.00020 -0.00099
Br16 -0.00071 -0.00097 -0.00090
Br17 0.00064 -0.00104 -0.00046
Br18 0.00107 0.00107 -0.00004
Br19 0.00526 -0.00032 0.00266
Br20 -0.00013 0.00140 0.00058
Br21 0.00003 0.00085 0.00001
Br22 -0.00079 -0.00203 0.00096
Br23 0.00135 0.00136 -0.00168
Br24 0.00052 0.00143 0.00148
Br25 0.00071 -0.00019 0.00054
Br26 -0.00136 -0.00124 -0.00043
Br27 -0.00004 0.00004 0.00076
Br28 -0.00095 -0.00016 0.00114
Br29 0.00063 -0.00064 -0.00016
Br30 0.00069 0.00107 0.00067
Br31 0.00072 -0.00055 0.00180
Br32 0.00320 0.00247 -0.00043
Pb1 0.00125 0.00120 -0.00313
Pb2 0.02083 0.00249 0.01521
Pb3 -0.00154 -0.00108 0.00010
Pb4 0.00129 -0.00523 0.00319
Pb5 0.00047 -0.00169 -0.00283
Pb6 0.00666 0.00038 0.00639
Pb7 0.00412 0.00265 -0.00077
Pb8 -0.00610 -0.00076 0.00274
Pb9 0.00344 -0.00576 -0.00220
Pb10 -0.00080 0.00130 -0.00194
Pb11 0.00293 0.00077 0.00123

Br12 moved by -0.01500 0.00001 0.00000
O1 0.00580 -0.00510 0.00061
O2 0.00357 0.00675 -0.00248
O3 -0.00022 -0.00287 0.00262
O4 0.00820 0.00313 -0.00492
K1 -0.00053 -0.00039 -0.00091
K2 0.00112 -0.00065 -0.00058
K3 0.00022 -0.00026 0.00035
K4 0.00021 0.00046 0.00201
K5 -0.00021 -0.00073 -0.00074
K6 0.00022 -0.00015 -0.00160
K7 -0.00993 -0.00334 0.00858
K8 -0.00004 0.00064 -0.00001
K9 0.00059 -0.00142 -0.00074
K10 0.00086 -0.00038 0.00116
K11 0.00022 0.00060 0.00061
K12 0.00239 -0.00199 0.00058
K13 -0.00061 0.00125 0.00120
K14 0.00002 -0.00162 0.00038
K15 -0.00006 -0.00097 0.00075
K16 0.00131 0.00066 0.00065
Ca1 -0.00254 0.00208 0.00013
Br1 -0.00083 -0.00120 -0.00054
Br2 -0.00065 0.00118 -0.00108
Br3 -0.00024 0.00021 -0.00256
Br4 0.00099 0.00295 0.00033
Br5 -0.00076 0.00079 0.00091
Br6 0.00008 -0.00047 0.00074
Br7 -0.00085 0.00079 0.00041
Br8 0.00120 0.00083 0.00047
Br9 0.00004 0.00413 0.00140
Br10 0.00033 -0.00035 -0.00197
Br11 -0.00141 0.00048 -0.00207
Br12 0.04282 0.00316 0.00880
Br13 -0.00046 0.00040 -0.00002
Br14 -0.00423 0.00175 0.00149
Br15 0.00172 0.00018 -0.00045
Br16 -0.00085 -0.00100 -0.00117
Br17 0.00095 -0.00161 -0.00029
Br18 0.00011 0.00212 0.00008
Br19 -0.00539 -0.00116 -0.00080
Br20 -0.00031 -0.00023 0.00114
Br21 0.00013 0.00057 -0.00032
Br22 -0.00087 -0.00177 0.00041
Br23 -0.00054 0.00198 -0.00088
Br24 0.00035 0.00110 0.00102
Br25 0.00046 -0.00008 0.00026
Br26 0.00153 -0.00229 -0.00066
Br27 -0.00180 -0.00060 0.00046
Br28 -0.00048 -0.00009 0.00081
Br29 0.00033 0.00027 0.00001
Br30 0.00043 0.00200 0.00190
Br31 0.00155 0.00302 -0.00431
Br32 -0.00289 -0.00514 -0.00128
Pb1 -0.00072 -0.00110 -0.00071
Pb2 -0.02630 -0.00088 -0.01084
Pb3 -0.00151 -0.00090 0.00123
Pb4 -0.00334 -0.00240 0.00162
Pb5 0.00084 -0.00200 -0.00267
Pb6 -0.00660 0.00241 0.00044
Pb7 -0.00091 0.00436 -0.00088
Pb8 -0.00564 -0.00036 0.00260
Pb9 0.00190 -0.00520 -0.00092
Pb10 -0.00102 -0.00256 -0.00273
Pb11 0.00228 0.00101 0.00300

Br12 moved by -0.00646 0.01354 0.00002
O1 0.00652 0.00140 0.00875
O2 0.00321 0.00801 -0.00342
O3 -0.00013 -0.00259 0.00272
O4 0.00357 0.00186 -0.00340
K1 -0.00084 -0.00040 -0.00141
K2 0.00068 -0.00143 -0.00049
K3 -0.00002 -0.00056 0.00071
K4 0.00019 0.00050 0.00174
K5 -0.00020 -0.00076 -0.00097
K6 0.00014 -0.00071 -0.00156
K7 -0.00092 0.00070 0.00142
K8 0.00012 0.00067 0.00007
K9 0.00087 -0.00153 -0.00088
K10 0.00086 -0.00036 0.00108
K11 0.00018 0.00048 0.00023
K12 0.00173 -0.00194 -0.00135
K13 -0.00128 0.00181 0.00192
K14 -0.00049 -0.00246 0.00071
K15 0.00022 -0.00096 0.00024
K16 0.00101 0.00083 0.00055
Ca1 -0.00419 -0.00004 0.00008
Br1 -0.00069 -0.00077 -0.00025
Br2 -0.00061 0.00121 -0.00089
Br3 -0.00017 0.00021 -0.00237
Br4 -0.00055 0.00366 -0.00232
Br5 -0.00096 0.00092 0.00112
Br6 -0.00085 -0.00191 0.00117
Br7 -0.00094 0.00063 0.00067
Br8 -0.00045 0.00535 0.00380
Br9 0.00002 0.00810 0.00305
Br10 0.00033 -0.00050 -0.00153
Br11 -0.00139 0.00004 -0.00088
Br12 0.01482 -0.04123 -0.00479
Br13 -0.00046 0.00034 0.00002
Br14 -0.00413 0.00141 0.00130
Br15 0.00128 -0.00048 -0.00072
Br16 -0.00061 -0.00078 -0.00079
Br17 0.00100 -0.00125 0.00018
Br18 -0.00063 0.00333 -0.00008
Br19 -0.00120 -0.00154 0.00054
Br20 0.00050 0.00117 0.00087
Br21 0.00012 0.00052 -0.00007
Br22 -0.00093 -0.00175 0.00048
Br23 0.00053 0.00207 -0.00132
Br24 0.00044 0.00129 0.00109
Br25 0.00058 -0.00013 0.00044
Br26 0.00246 -0.00134 -0.00163
Br27 -0.00114 -0.00062 0.00052
Br28 -0.00050 -0.00007 0.00093
Br29 -0.00058 0.00110 0.00058
Br30 0.00059 0.00143 0.00132
Br31 0.00052 0.00289 -0.00649
Br32 -0.00130 -0.00333 -0.00111
Pb1 -0.00018 0.00053 -0.00071
Pb2 -0.00604 0.00577 0.00434
Pb3 -0.00171 -0.00100 0.00060
Pb4 -0.00126 -0.00158 -0.00037
Pb5 0.00084 -0.00203 -0.00289
Pb6 -0.01064 0.02192 -0.00068
Pb7 0.00112 0.00591 -0.00208
Pb8 -0.00599 -0.00053 0.00267
Pb9 0.00229 -0.00577 -0.00078
Pb10 0.00277 -0.00685 -0.00243
Pb11 0.00245 0.00116 0.00278

Br12 moved by 0.00646 -0.01354 -0.00002
O1 -0.00526 -0.00415 -0.00988
O2 0.00228 0.00921 -0.00424
O3 -0.00057 -0.00244 0.00293
O4 -0.00195 0.00420 -0.00035
K1 -0.00118 -0.00047 -0.00089
K2 0.00151 -0.00026 -0.00089
K3 0.00051 -0.00033 0.00063
K4 -0.00003 0.00061 0.00160
K5 -0.00031 -0.00077 -0.00070
K6 -0.00085 0.00044 -0.00095
K7 0.00208 0.00124 -0.00087
K8 -0.00082 0.00100 -0.00070
K9 -0.00025 -0.00037 0.00011
K10 0.00092 -0.00035 0.00109
K11 0.00045 0.00017 0.00014
K12 0.00281 -0.00274 0.00006
K13 -0.00252 0.00102 0.00166
K14 -0.00012 -0.00091 -0.00019
K15 -0.00026 -0.00081 0.00089
K16 0.00021 0.00073 0.00097
Ca1 0.00153 0.00087 0.00177
Br1 -0.00098 -0.00115 -0.00010
Br2 -0.00048 0.00117 -0.00094
Br3 0.00004 0.00003 -0.00214
Br4 0.00211 0.00021 0.00341
Br5 -0.00050 0.00054 0.00045
Br6 0.00258 -0.00085 -0.00223
Br7 -0.00075 0.00082 0.00074
Br8 0.00131 -0.00420 -0.00348
Br9 -0.00081 -0.00621 -0.00420
Br10 0.00004 0.00020 -0.00173
Br11 -0.00095 -0.00016 0.00005
Br12 -0.01330 0.03653 0.00442
Br13 -0.00035 0.00006 0.00021
Br14 0.00298 -0.00068 -0.00038
Br15 0.00056 0.00046 -0.00073
Br16 -0.00096 -0.00119 -0.00129
Br17 0.00059 -0.00140 -0.00091
Br18 0.00177 -0.00014 0.00011
Br19 0.00124 0.00007 0.00137
Br20 -0.00094 0.00000 0.00086
Br21 0.00003 0.00090 -0.00024
Br22 -0.00073 -0.00205 0.00088
Br23 0.00029 0.00129 -0.00124
Br24 0.00043 0.00123 0.00141
Br25 0.00058 -0.00014 0.00036
Br26 -0.00226 -0.00219 0.00054
Br27 -0.00072 0.00004 0.00070
Br28 -0.00093 -0.00018 0.00102
Br29 0.00157 -0.00147 -0.00077
Br30 0.00052 0.00166 0.00127
Br31 0.00171 -0.00039 0.00387
Br32 0.00156 0.00059 -0.00060
Pb1 0.00071 -0.00048 -0.00310
Pb2 -0.00011 -0.00438 -0.00075
Pb3 -0.00134 -0.00098 0.00075
Pb4 -0.00080 -0.00599 0.00517
Pb5 0.00048 -0.00166 -0.00261
Pb6 0.01012 -0.01737 0.00758
Pb7 0.00205 0.00110 0.00047
Pb8 -0.00574 -0.00059 0.00267
Pb9 0.00304 -0.00517 -0.00232
Pb10 -0.00461 0.00561 -0.00218
Pb11 0.00276 0.00063 0.00145

Br12 moved by -0.00284 -0.00414 0.01413
O1 -0.00077 0.00483 -0.00159
O2 0.00290 0.00524 -0.00036
O3 -0.00081 -0.00333 0.00360
O4 -0.00052 0.00365 0.00302
K1 -0.00087 -0.00061 -0.00122
K2 0.00107 -0.00066 -0.00029
K3 0.00040 -0.00027 0.00027
K4 -0.00004 0.00064 0.00109
K5 -0.00031 -0.00085 -0.00121
K6 -0.00070 -0.00014 -0.00102
K7 -0.01153 -0.00421 0.01020
K8 -0.00067 0.00102 -0.00034
K9 0.00000 -0.00057 -0.00043
K10 0.00094 -0.00029 0.00056
K11 0.00032 0.00007 -0.00042
K12 0.00162 -0.00286 -0.00135
K13 -0.00225 0.00148 0.00289
K14 -0.00003 -0.00157 0.00073
K15 0.00000 -0.00096 0.00030
K16 0.00030 0.00080 0.00043
Ca1 -0.00031 -0.00064 0.00229
Br1 -0.00100 -0.00110 0.00002
Br2 -0.00048 0.00119 -0.00047
Br3 0.00027 -0.00001 -0.00139
Br4 0.00193 0.00005 0.00192
Br5 -0.00104 0.00098 0.00140
Br6 0.00090 -0.00020 -0.00137
Br7 -0.00079 0.00080 0.00109
Br8 0.00008 0.00335 0.00108
Br9 -0.00088 -0.00094 -0.00207
Br10 0.00009 0.00023 -0.00053
Br11 -0.00087 -0.00036 0.00081
Br12 0.00088 0.00291 -0.04110
Br13 -0.00040 -0.00006 0.00062
Br14 -0.00168 0.00070 -0.00007
Br15 0.00056 0.00013 -0.00022
Br16 -0.00067 -0.00110 -0.00076
Br17 0.00073 -0.00096 -0.00022
Br18 0.00097 0.00153 -0.00052
Br19 0.00096 -0.00045 0.00028
Br20 -0.00047 0.00036 0.00032
Br21 0.00009 0.00096 0.00019
Br22 -0.00066 -0.00212 0.00130
Br23 0.00007 0.00135 -0.00143
Br24 0.00071 0.00130 0.00196
Br25 0.00070 -0.00023 0.00077
Br26 -0.00014 -0.00255 -0.00132
Br27 -0.00259 -0.00102 0.00048
Br28 -0.00086 -0.00018 0.00175
Br29 0.00079 -0.00053 -0.00059
Br30 0.00016 0.00258 0.00311
Br31 0.00305 -0.00380 0.00578
Br32 0.00250 0.00167 -0.00035
Pb1 0.00062 0.00140 -0.00449
Pb2 0.00750 0.00074 0.01348
Pb3 -0.00138 -0.00064 -0.00028
Pb4 0.00059 -0.00631 0.00114
Pb5 0.00072 -0.00188 -0.00423
Pb6 0.00000 0.00091 0.01025
Pb7 0.00140 0.00466 -0.00238
Pb8 -0.00516 -0.00035 0.00118
Pb9 0.00282 -0.00383 -0.00191
Pb10 -0.00136 -0.00052 -0.00056
Pb11 0.00261 0.00049 0.00020

Br12 moved by 0.00284 0.00414 -0.01413
O1 0.00197 -0.00760 0.00031
O2 0.00257 0.01210 -0.00739
O3 0.00011 -0.00168 0.00205
O4 0.00215 0.00243 -0.00667
K1 -0.00115 -0.00025 -0.00108
K2 0.00111 -0.00103 -0.00110
K3 0.00009 -0.00062 0.00107
K4 0.00020 0.00047 0.00225
K5 -0.00020 -0.00069 -0.00045
K6 -0.00002 -0.00014 -0.00147
K7 0.01204 0.00590 -0.00927
K8 -0.00003 0.00063 -0.00030
K9 0.00062 -0.00132 -0.00032
K10 0.00084 -0.00042 0.00161
K11 0.00031 0.00057 0.00080
K12 0.00292 -0.00181 0.00006
K13 -0.00156 0.00135 0.00069
K14 -0.00056 -0.00179 -0.00021
K15 -0.00004 -0.00080 0.00082
K16 0.00091 0.00076 0.00109
Ca1 -0.00229 0.00144 -0.00042
Br1 -0.00067 -0.00081 -0.00036
Br2 -0.00061 0.00119 -0.00135
Br3 -0.00041 0.00024 -0.00313
Br4 -0.00035 0.00380 -0.00086
Br5 -0.00041 0.00048 0.00016
Br6 0.00085 -0.00255 0.00028
Br7 -0.00091 0.00065 0.00033
Br8 0.00080 -0.00215 -0.00063
Br9 0.00006 0.00268 0.00082
Br10 0.00027 -0.00052 -0.00273
Br11 -0.00148 0.00023 -0.00164
Br12 0.00023 -0.00580 0.04041
Br13 -0.00041 0.00046 -0.00038
Br14 0.00043 0.00001 0.00102
Br15 0.00128 -0.00014 -0.00124
Br16 -0.00089 -0.00086 -0.00132
Br17 0.00086 -0.00168 -0.00052
Br18 0.00022 0.00166 0.00057
Br19 -0.00090 -0.00102 0.00165
Br20 0.00003 0.00081 0.00140
Br21 0.00006 0.00045 -0.00050
Br22 -0.00099 -0.00167 0.00005
Br23 0.00074 0.00200 -0.00113
Br24 0.00015 0.00122 0.00053
Br25 0.00046 -0.00005 0.00003
Br26 0.00029 -0.00097 0.00025
Br27 0.00080 0.00048 0.00075
Br28 -0.00057 -0.00007 0.00018
Br29 0.00018 0.00016 0.00045
Br30 0.00096 0.00047 -0.00057
Br31 -0.00090 0.00645 -0.00854
Br32 -0.00221 -0.00436 -0.00136
Pb1 -0.00009 -0.00130 0.00066
Pb2 -0.01321 0.00080 -0.00957
Pb3 -0.00167 -0.00135 0.00162
Pb4 -0.00264 -0.00132 0.00369
Pb5 0.00058 -0.00181 -0.00125
Pb6 0.00012 0.00174 -0.00347
Pb7 0.00187 0.00234 0.00075
Pb8 -0.00659 -0.00078 0.00418
Pb9 0.00253 -0.00716 -0.00122
Pb10 -0.00048 -0.00073 -0.00412
Pb11 0.00260 0.00129 0.00406

Br13 moved by 0.01500 -0.00001 0.00000
O1 0.00053 -0.00185 -0.00019
O2 0.00365 0.00863 -0.00462
O3 -0.00010 -0.00337 0.00268
O4 0.00016 0.00068 0.00094
K1 -0.00065 -0.00026 -0.00124
K2 0.00112 -0.00083 -0.00070
K3 -0.00057 -0.00025 0.00085
K4 0.00238 0.00251 0.00276
K5 0.00449 -0.00389 -0.00015
K6 -0.00014 -0.00018 -0.00161
K7 0.00042 0.00092 0.00021
K8 -0.00034 0.00056 -0.00057
K9 0.00158 -0.00085 -0.00090
K10 0.00114 -0.00050 0.00115
K11 -0.00054 0.00014 -0.00011
K12 0.00208 -0.00210 -0.00082
K13 -0.00185 0.00133 0.00182
K14 -0.00032 -0.00164 0.00037
K15 -0.00024 -0.00114 0.00121
K16 0.00043 0.00032 0.00024
Ca1 -0.00150 0.00064 0.00132
Br1 -0.00088 -0.00103 -0.00026
Br2 0.00192 0.00833 -0.00007
Br3 0.00452 0.00079 -0.00087
Br4 0.00029 0.00211 0.00053
Br5 -0.00308 0.00045 0.00170
Br6 0.00085 -0.00136 -0.00048
Br7 0.00108 0.00048 0.00269
Br8 0.00050 0.00062 0.00017
Br9 -0.00041 0.00065 -0.00092
Br10 0.00008 -0.00068 -0.00193
Br11 -0.00130 0.00270 -0.00172
Br12 0.00057 -0.00145 -0.00019
Br13 -0.03414 -0.01083 0.00029
Br14 -0.00069 0.00043 0.00042
Br15 0.00165 -0.00013 -0.00057
Br16 -0.00124 -0.00076 -0.00090
Br17 0.00126 -0.00192 -0.00090
Br18 0.00056 0.00161 0.00007
Br19 0.00001 -0.00076 0.00104
Br20 -0.00010 0.00055 0.00089
Br21 0.00078 0.00030 -0.00008
Br22 -0.00055 -0.00142 0.00075
Br23 0.00078 0.00199 -0.00156
Br24 0.00187 0.00119 0.00280
Br25 -0.00107 -0.00022 0.00002
Br26 0.00012 -0.00192 -0.00068
Br27 -0.00114 -0.00029 0.00052
Br28 0.00310 -0.00091 -0.00048
Br29 0.00050 -0.00016 -0.00017
Br30 0.00066 0.00085 0.00018
Br31 0.00153 0.00139 -0.00098
Br32 0.00031 -0.00119 -0.00085
Pb1 0.00443 -0.00091 -0.00176
Pb2 -0.00228 0.00058 0.00156
Pb3 -0.00093 -0.00067 0.00063
Pb4 -0.00103 -0.00291 0.00248
Pb5 0.01311 0.00598 -0.00757
Pb6 -0.00010 0.00154 0.00327
Pb7 0.00127 0.00378 -0.00013
Pb8 -0.00561 -0.00021 0.00279
Pb9 0.00225 -0.00529 -0.00133
Pb10 -0.00085 -0.00069 -0.00220
Pb11 -0.00035 0.00049 0.00119

Br13 moved by -0.01500 0.00001 0.00000
O1 0.00067 -0.00088 -0.00101
O2 0.00186 0.00863 -0.00307
O3 -0.00060 -0.00167 0.00298
O4 0.00140 0.00538 -0.00462
K1 -0.00137 -0.00060 -0.00106
K2 0.00107 -0.00086 -0.00069
K3 0.00106 -0.00064 0.00049
K4 -0.00214 -0.00124 0.00064
K5 -0.00475 0.00210 -0.00145
K6 -0.00058 -0.00010 -0.00090
K7 0.00067 0.00100 0.00038
K8 -0.00036 0.00109 -0.00006
K9 -0.00091 -0.00103 0.00005
K10 0.00064 -0.00021 0.00102
K11 0.00118 0.00051 0.00048
K12 0.00246 -0.00257 -0.00046
K13 -0.00196 0.00149 0.00177
K14 -0.00028 -0.00172 0.00015
K15 0.00020 -0.00063 -0.00009
K16 0.00078 0.00123 0.00128
Ca1 -0.00112 0.00015 0.00055
Br1 -0.00079 -0.00089 -0.00008
Br2 -0.00303 -0.00599 -0.00176
Br3 -0.00455 -0.00054 -0.00362
Br4 0.00126 0.00178 0.00050
Br5 0.00164 0.00107 -0.00012
Br6 0.00089 -0.00139 -0.00060
Br7 -0.00278 0.00096 -0.00125
Br8 0.00038 0.00061 0.00027
Br9 -0.00041 0.00112 -0.00031
Br10 0.00029 0.00038 -0.00133
Br11 -0.00106 -0.00283 0.00090
Br12 0.00047 -0.00137 -0.00020
Br13 0.03338 0.01176 -0.00023
Br14 -0.00056 0.00028 0.00053
Br15 0.00020 0.00012 -0.00088
Br16 -0.00033 -0.00121 -0.00117
Br17 0.00034 -0.00073 0.00016
Br18 0.00061 0.00159 -0.00003
Br19 0.00002 -0.00071 0.00086
Br20 -0.00034 0.00062 0.00083
Br21 -0.00063 0.00112 -0.00023
Br22 -0.00111 -0.00238 0.00062
Br23 0.00003 0.00136 -0.00100
Br24 -0.00102 0.00131 -0.00029
Br25 0.00225 -0.00006 0.00079
Br26 0.00004 -0.00162 -0.00041
Br27 -0.00070 -0.00028 0.00070
Br28 -0.00464 0.00070 0.00247
Br29 0.00047 -0.00020 0.00001
Br30 0.00047 0.00223 0.00240
Br31 0.00072 0.00109 -0.00155
Br32 -0.00002 -0.00150 -0.00086
Pb1 -0.00394 0.00113 -0.00217
Pb2 -0.00379 0.00081 0.00204
Pb3 -0.00212 -0.00130 0.00070
Pb4 -0.00100 -0.00470 0.00231
Pb5 -0.01214 -0.01026 0.00220
Pb6 0.00019 0.00114 0.00353
Pb7 0.00188 0.00320 -0.00145
Pb8 -0.00616 -0.00089 0.00258
Pb9 0.00309 -0.00567 -0.00180
Pb10 -0.00098 -0.00056 -0.00247
Pb11 0.00555 0.00130 0.00301

Br13 moved by -0.00646 0.01354 0.00002
O1 0.00019 -0.00020 -0.00089
O2 0.00040 0.00816 -0.00148
O3 -0.00106 -0.00039 0.00275
O4 0.00103 0.00966 -0.00824
K1 -0.00102 -0.00030 -0.00072
K2 0.00111 -0.00089 -0.00075
K3 0.00032 0.00011 0.00062
K4 0.00153 0.00320 0.00264
K5 -0.00591 0.00533 -0.00192
K6 -0.00048 0.00010 -0.00198
K7 0.00074 0.00101 0.00049
K8 -0.00043 0.00092 -0.00025
K9 -0.00062 0.00019 0.00047
K10 0.00150 -0.00120 0.00108
K11 -0.00020 -0.00030 -0.00016
K12 0.00234 -0.00236 -0.00044
K13 -0.00201 0.00138 0.00180
K14 -0.00033 -0.00164 0.00030
K15 -0.00029 -0.00114 0.00118
K16 0.00014 -0.00002 0.00018
Ca1 -0.00139 0.00003 0.00053
Br1 -0.00092 -0.00080 -0.00019
Br2 0.00115 0.00600 -0.00044
Br3 -0.00085 -0.00054 -0.00244
Br4 0.00107 0.00112 -0.00035
Br5 0.00051 0.00837 0.00429
Br6 0.00057 -0.00118 -0.00033
Br7 -0.00180 0.00019 -0.00010
Br8 0.00040 0.00067 0.00007
Br9 -0.00039 0.00092 -0.00048
Br10 -0.00005 0.00125 -0.00076
Br11 0.00026 0.00287 -0.00209
Br12 0.00032 -0.00134 -0.00047
Br13 0.00390 -0.03422 0.00236
Br14 -0.00053 0.00025 0.00032
Br15 -0.00176 0.00115 -0.00087
Br16 -0.00085 -0.00046 -0.00098
Br17 0.00067 -0.00102 0.00019
Br18 0.00056 0.00157 0.00006
Br19 0.00000 -0.00074 0.00086
Br20 -0.00023 0.00052 0.00099
Br21 0.00007 0.00052 -0.00055
Br22 -0.00090 -0.00176 0.00051
Br23 0.00042 0.00151 -0.00131
Br24 0.00152 0.00004 0.00354
Br25 -0.00012 0.00105 -0.00047
Br26 0.00007 -0.00181 -0.00057
Br27 -0.00082 -0.00043 0.00084
Br28 -0.00335 -0.00015 0.00191
Br29 0.00055 -0.00022 -0.00026
Br30 0.00074 0.00055 -0.00009
Br31 0.00087 0.00118 -0.00129
Br32 0.00039 -0.00090 -0.00076
Pb1 -0.00149 -0.00191 0.00152
Pb2 -0.00393 0.00034 0.00358
Pb3 -0.00085 -0.00258 0.00064
Pb4 0.00124 -0.00700 0.00121
Pb5 0.00362 0.00546 -0.00561
Pb6 0.00036 0.00114 0.00354
Pb7 0.00129 0.00456 -0.00093
Pb8 -0.00356 -0.00087 0.00143
Pb9 0.00328 -0.00632 -0.00161
Pb10 -0.00101 -0.00040 -0.00196
Pb11 0.00400 0.00176 0.00185

Br13 moved by 0.00646 -0.01354 -0.00002
O1 0.00101 -0.00251 -0.00033
O2 0.00506 0.00909 -0.00618
O3 0.00035 -0.00464 0.00291
O4 0.00055 -0.00349 0.00445
K1 -0.00100 -0.00056 -0.00157
K2 0.00108 -0.00079 -0.00064
K3 0.00017 -0.00099 0.00072
K4 -0.00130 -0.00202 0.00073
K5 0.00587 -0.00726 0.00036
K6 -0.00024 -0.00038 -0.00053
K7 0.00036 0.00091 0.00011
K8 -0.00027 0.00074 -0.00038
K9 0.00124 -0.00206 -0.00124
K10 0.00029 0.00049 0.00108
K11 0.00083 0.00094 0.00052
K12 0.00220 -0.00231 -0.00084
K13 -0.00180 0.00145 0.00180
K14 -0.00027 -0.00172 0.00023
K15 0.00025 -0.00063 -0.00005
K16 0.00107 0.00158 0.00133
Ca1 -0.00123 0.00076 0.00134
Br1 -0.00075 -0.00111 -0.00014
Br2 -0.00223 -0.00358 -0.00137
Br3 0.00069 0.00078 -0.00208
Br4 0.00049 0.00275 0.00135
Br5 -0.00201 -0.00707 -0.00281
Br6 0.00118 -0.00156 -0.00076
Br7 0.00009 0.00126 0.00151
Br8 0.00048 0.00057 0.00037
Br9 -0.00043 0.00085 -0.00075
Br10 0.00041 -0.00154 -0.00249
Br11 -0.00257 -0.00295 0.00124
Br12 0.00072 -0.00149 0.00007
Br13 -0.00475 0.03505 -0.00206
Br14 -0.00072 0.00047 0.00061
Br15 0.00356 -0.00115 -0.00058
Br16 -0.00071 -0.00151 -0.00110
Br17 0.00093 -0.00161 -0.00093
Br18 0.00061 0.00162 -0.00002
Br19 0.00004 -0.00073 0.00104
Br20 -0.00021 0.00065 0.00073
Br21 0.00009 0.00090 0.00024
Br22 -0.00076 -0.00204 0.00086
Br23 0.00039 0.00183 -0.00125
Br24 -0.00064 0.00248 -0.00104
Br25 0.00127 -0.00133 0.00127
Br26 0.00009 -0.00172 -0.00052
Br27 -0.00102 -0.00014 0.00038
Br28 0.00188 -0.00011 0.00005
Br29 0.00041 -0.00015 0.00010
Br30 0.00039 0.00252 0.00266
Br31 0.00137 0.00130 -0.00124
Br32 -0.00009 -0.00179 -0.00094
Pb1 0.00186 0.00209 -0.00541
Pb2 -0.00216 0.00105 0.00005
Pb3 -0.00220 0.00060 0.00068
Pb4 -0.00326 -0.00065 0.00358
Pb5 -0.00257 -0.00938 0.00016
Pb6 -0.00028 0.00153 0.00327
Pb7 0.00185 0.00243 -0.00065
Pb8 -0.00817 -0.00023 0.00394
Pb9 0.00207 -0.00464 -0.00151
Pb10 -0.00083 -0.00085 -0.00271
Pb11 0.00122 0.00002 0.00239

Br13 moved by -0.00284 -0.00414 0.01413
O1 0.00102 -0.00216 0.00021
O2 0.00109 0.00824 -0.00191
O3 -0.00130 -0.00073 0.00289
O4 0.00043 -0.00106 0.00245
K1 -0.00108 -0.00029 -0.00188
K2 0.00105 -0.00091 -0.00100
K3 0.00060 -0.00084 0.00087
K4 0.00097 0.00173 0.00305
K5 0.00096 -0.00259 0.00072
K6 -0.00075 -0.00054 -0.00126
K7 0.00039 0.00097 -0.00005
K8 -0.00041 0.00068 -0.00069
K9 -0.00117 -0.00145 0.00289
K10 0.00050 -0.00010 0.00177
K11 0.00103 0.00077 0.00089
K12 0.00215 -0.00224 -0.00098
K13 -0.00189 0.00150 0.00140
K14 -0.00023 -0.00170 -0.00015
K15 0.00018 -0.00067 -0.00010
K16 0.00075 0.00129 0.00137
Ca1 -0.00104 0.00049 0.00050
Br1 -0.00069 -0.00092 0.00001
Br2 -0.00254 -0.00487 -0.00195
Br3 -0.00182 0.00011 -0.00381
Br4 0.00125 0.00174 0.00193
Br5 0.00105 0.00246 -0.00112
Br6 0.00094 -0.00148 -0.00031
Br7 0.00103 0.00074 0.00186
Br8 0.00066 0.00053 0.00076
Br9 -0.00046 0.00114 -0.00007
Br10 0.00035 -0.00133 -0.00314
Br11 -0.00233 -0.00413 0.00088
Br12 0.00069 -0.00146 0.00040
Br13 0.00943 0.01692 -0.01622
Br14 -0.00068 0.00022 0.00095
Br15 0.00285 -0.00060 -0.00075
Br16 -0.00047 -0.00096 -0.00100
Br17 0.00041 -0.00108 -0.00043
Br18 0.00066 0.00164 0.00029
Br19 0.00006 -0.00076 0.00140
Br20 -0.00024 0.00068 0.00098
Br21 -0.00014 0.00081 -0.00027
Br22 -0.00075 -0.00213 0.00076
Br23 -0.00002 0.00141 -0.00081
Br24 -0.00064 0.00283 -0.00197
Br25 0.00133 -0.00097 0.00070
Br26 -0.00011 -0.00161 0.00013
Br27 -0.00082 -0.00026 0.00106
Br28 -0.00194 0.00038 0.00062
Br29 0.00018 0.00001 0.00060
Br30 0.00034 0.00199 0.00214
Br31 0.00099 0.00125 -0.00082
Br32 -0.00007 -0.00172 -0.00076
Pb1 -0.00021 0.00248 -0.00351
Pb2 -0.00255 0.00131 0.00001
Pb3 -0.00255 -0.00111 0.00139
Pb4 -0.00200 -0.00237 0.00270
Pb5 -0.00699 -0.00901 0.00631
Pb6 -0.00003 0.00128 0.00232
Pb7 0.00183 0.00361 -0.00245
Pb8 -0.00427 -0.00127 0.00292
Pb9 0.00316 -0.00576 -0.00238
Pb10 -0.00084 -0.00075 -0.00375
Pb11 0.00268 0.00063 0.00339

Br13 moved by 0.00284 0.00414 -0.01413
O1 0.00018 -0.00056 -0.00141
O2 0.00439 0.00901 -0.00577
O3 0.00059 -0.00428 0.00277
O4 0.00114 0.00715 -0.00616
K1 -0.00093 -0.00058 -0.00042
K2 0.00113 -0.00078 -0.00038
K3 -0.00010 -0.00005 0.00046
K4 -0.00083 -0.00063 0.00026
K5 -0.00147 0.00106 -0.00241
K6 0.00003 0.00026 -0.00125
K7 0.00071 0.00095 0.00065
K8 -0.00029 0.00098 0.00006
K9 0.00200 -0.00042 -0.00396
K10 0.00129 -0.00060 0.00039
K11 -0.00040 -0.00012 -0.00052
K12 0.00239 -0.00243 -0.00030
K13 -0.00192 0.00133 0.00220
K14 -0.00037 -0.00166 0.00067
K15 -0.00023 -0.00110 0.00122
K16 0.00045 0.00026 0.00015
Ca1 -0.00158 0.00030 0.00137
Br1 -0.00098 -0.00099 -0.00035
Br2 0.00145 0.00725 0.00013
Br3 0.00167 0.00011 -0.00069
Br4 0.00029 0.00216 -0.00094
Br5 -0.00249 -0.00096 0.00270
Br6 0.00081 -0.00127 -0.00077
Br7 -0.00270 0.00071 -0.00043
Br8 0.00022 0.00070 -0.00032
Br9 -0.00036 0.00062 -0.00116
Br10 0.00002 0.00105 -0.00011
Br11 0.00001 0.00410 -0.00173
Br12 0.00035 -0.00136 -0.00079
Br13 -0.01012 -0.01644 0.01687
Br14 -0.00056 0.00050 -0.00001
Br15 -0.00104 0.00059 -0.00070
Br16 -0.00108 -0.00101 -0.00109
Br17 0.00119 -0.00156 -0.00030
Br18 0.00051 0.00156 -0.00025
Br19 -0.00003 -0.00070 0.00050
Br20 -0.00020 0.00049 0.00074
Br21 0.00029 0.00061 -0.00004
Br22 -0.00091 -0.00167 0.00060
Br23 0.00084 0.00194 -0.00176
Br24 0.00150 -0.00029 0.00445
Br25 -0.00016 0.00069 0.00010
Br26 0.00027 -0.00193 -0.00122
Br27 -0.00102 -0.00031 0.00015
Br28 0.00051 -0.00063 0.00132
Br29 0.00079 -0.00038 -0.00076
Br30 0.00078 0.00108 0.00043
Br31 0.00125 0.00123 -0.00172
Br32 0.00036 -0.00097 -0.00095
Pb1 0.00069 -0.00234 -0.00035
Pb2 -0.00352 0.00007 0.00359
Pb3 -0.00050 -0.00088 -0.00005
Pb4 -0.00002 -0.00526 0.00209
Pb5 0.00804 0.00501 -0.01183
Pb6 0.00012 0.00139 0.00448
Pb7 0.00132 0.00337 0.00088
Pb8 -0.00749 0.00017 0.00247
Pb9 0.00218 -0.00519 -0.00074
Pb10 -0.00100 -0.00050 -0.00091
Pb11 0.00253 0.00115 0.00085

Br14 moved by 0.01500 -0.00001 0.00000
O1 0.00085 -0.00211 -0.00083
O2 0.00240 0.00607 -0.00080
O3 -0.00070 -0.00315 0.00312
O4 0.00176 0.00308 -0.00312
K1 0.00041 -0.00025 -0.00137
K2 0.00026 -0.00098 -0.00095
K3 0.00000 -0.00023 0.00043
K4 0.00012 0.00050 0.00167
K5 -0.00027 -0.00074 -0.00075
K6 -0.00065 -0.00036 -0.00063
K7 -0.00042 0.00084 0.00001
K8 -0.00050 0.00028 -0.00074
K9 0.00072 -0.00070 -0.00048
K10 0.00087 -0.00031 0.00107
K11 0.00035 0.00033 0.00017
K12 0.00139 -0.00206 -0.00039
K13 0.00084 0.00346 0.00303
K14 0.00702 -0.00654 0.00166
K15 0.00018 -0.00090 0.00022
K16 0.00055 0.00045 0.00048
Ca1 -0.00076 0.00083 0.00095
Br1 -0.00035 -0.00156 -0.00087
Br2 -0.00057 0.00121 -0.00086
Br3 0.00001 0.00009 -0.00211
Br4 0.00081 0.00136 -0.00042
Br5 -0.00068 0.00074 0.00066
Br6 0.00125 -0.00102 -0.00063
Br7 -0.00042 0.00097 0.00044
Br8 0.00205 0.00079 0.00152
Br9 -0.00188 0.00063 -0.00107
Br10 0.00020 -0.00036 -0.00192
Br11 -0.00147 -0.00006 -0.00043
Br12 0.00413 -0.00356 -0.00120
Br13 -0.00047 0.00028 0.00007
Br14 -0.03767 -0.00746 -0.00088
Br15 0.00133 0.00013 -0.00066
Br16 -0.00058 -0.00083 -0.00097
Br17 0.00071 -0.00144 -0.00046
Br18 0.00350 0.00841 0.00069
Br19 0.00466 0.00047 0.00064
Br20 0.00041 0.00017 0.00106
Br21 0.00012 0.00068 -0.00012
Br22 -0.00081 -0.00185 0.00074
Br23 0.00149 0.00125 0.00109
Br24 0.00051 0.00126 0.00120
Br25 0.00058 -0.00031 0.00011
Br26 -0.00018 -0.00212 -0.00073
Br27 -0.00120 0.00197 -0.00059
Br28 -0.00066 -0.00008 0.00095
Br29 -0.00187 -0.00070 0.00103
Br30 0.00007 0.00174 0.00130
Br31 0.00201 0.00111 -0.00108
Br32 -0.00036 -0.00135 -0.00070
Pb1 0.00018 0.00022 -0.00112
Pb2 -0.00236 0.00081 0.00209
Pb3 -0.00176 -0.00058 0.00122
Pb4 -0.00145 -0.00351 0.00278
Pb5 0.00071 -0.00191 -0.00259
Pb6 0.00012 0.00196 0.00358
Pb7 0.00593 0.00204 -0.00028
Pb8 -0.00500 -0.00060 0.00250
Pb9 0.00270 -0.00457 -0.00148
Pb10 0.00969 0.00732 -0.00715
Pb11 0.00219 0.00073 0.00194

Br14 moved by -0.01500 0.00001 0.00000
O1 0.00037 -0.00062 -0.00037
O2 0.00309 0.01118 -0.00689
O3 -0.00001 -0.00188 0.00255
O4 -0.00018 0.00298 -0.00057
K1 -0.00236 -0.00060 -0.00102
K2 0.00192 -0.00071 -0.00044
K3 0.00049 -0.00066 0.00090
K4 0.00003 0.00061 0.00166
K5 -0.00023 -0.00080 -0.00092
K6 -0.00007 0.00008 -0.00187
K7 0.00152 0.00108 0.00058
K8 -0.00020 0.00137 0.00011
K9 -0.00010 -0.00119 -0.00028
K10 0.00091 -0.00040 0.00110
K11 0.00029 0.00032 0.00020
K12 0.00315 -0.00261 -0.00088
K13 -0.00454 -0.00047 0.00064
K14 -0.00727 0.00284 -0.00104
K15 -0.00022 -0.00087 0.00090
K16 0.00066 0.00111 0.00104
Ca1 -0.00186 -0.00003 0.00092
Br1 -0.00132 -0.00035 0.00053
Br2 -0.00052 0.00118 -0.00096
Br3 -0.00014 0.00014 -0.00240
Br4 0.00075 0.00254 0.00143
Br5 -0.00077 0.00073 0.00091
Br6 0.00051 -0.00173 -0.00045
Br7 -0.00127 0.00048 0.00098
Br8 -0.00119 0.00042 -0.00108
Br9 0.00108 0.00114 -0.00015
Br10 0.00017 0.00007 -0.00134
Br11 -0.00088 -0.00007 -0.00039
Br12 -0.00323 0.00080 0.00084
Br13 -0.00034 0.00013 0.00017
Br14 0.03628 0.00865 0.00166
Br15 0.00051 -0.00014 -0.00079
Br16 -0.00098 -0.00114 -0.00111
Br17 0.00089 -0.00121 -0.00028
Br18 -0.00234 -0.00524 -0.00065
Br19 -0.00453 -0.00192 0.00125
Br20 -0.00085 0.00100 0.00066
Br21 0.00004 0.00074 -0.00019
Br22 -0.00084 -0.00195 0.00062
Br23 -0.00068 0.00210 -0.00363
Br24 0.00036 0.00126 0.00130
Br25 0.00058 0.00004 0.00069
Br26 0.00035 -0.00143 -0.00036
Br27 -0.00064 -0.00253 0.00181
Br28 -0.00077 -0.00017 0.00100
Br29 0.00285 0.00038 -0.00119
Br30 0.00105 0.00133 0.00129
Br31 0.00025 0.00136 -0.00145
Br32 0.00065 -0.00135 -0.00100
Pb1 0.00035 -0.00013 -0.00271
Pb2 -0.00375 0.00059 0.00155
Pb3 -0.00129 -0.00140 0.00012
Pb4 -0.00059 -0.00411 0.00201
Pb5 0.00061 -0.00178 -0.00291
Pb6 -0.00005 0.00070 0.00322
Pb7 -0.00281 0.00507 -0.00139
Pb8 -0.00673 -0.00052 0.00284
Pb9 0.00265 -0.00639 -0.00164
Pb10 -0.01174 -0.00909 0.00258
Pb11 0.00301 0.00105 0.00230

Br14 moved by -0.00646 0.01354 0.00002
O1 -0.00059 0.00042 -0.00103
O2 0.00268 0.01551 -0.01053
O3 -0.00043 -0.00106 0.00284
O4 -0.00188 0.00261 0.00139
K1 -0.00202 0.00067 -0.00036
K2 0.00046 -0.00144 -0.00110
K3 0.00033 -0.00046 0.00095
K4 -0.00002 0.00051 0.00167
K5 -0.00027 -0.00072 -0.00079
K6 -0.00061 -0.00043 -0.00051
K7 0.00089 0.00134 0.00030
K8 -0.00073 0.00003 -0.00097
K9 0.00027 -0.00087 0.00008
K10 0.00095 -0.00042 0.00111
K11 0.00034 0.00027 0.00013
K12 0.00231 -0.00178 -0.00072
K13 -0.00063 0.00365 0.00270
K14 -0.00877 0.00604 -0.00158
K15 -0.00011 -0.00065 -0.00023
K16 0.00052 0.00091 0.00081
Ca1 -0.00090 -0.00093 0.00089
Br1 -0.00102 -0.00068 0.00060
Br2 -0.00056 0.00115 -0.00088
Br3 -0.00017 0.00015 -0.00247
Br4 0.00095 0.00082 -0.00090
Br5 -0.00068 0.00071 0.00063
Br6 0.00058 -0.00116 -0.00067
Br7 -0.00093 0.00060 0.00071
Br8 0.00185 -0.00077 0.00282
Br9 -0.00096 0.00222 -0.00090
Br10 0.00019 -0.00016 -0.00148
Br11 -0.00105 -0.00020 -0.00027
Br12 -0.00238 -0.00004 0.00045
Br13 -0.00031 0.00009 0.00000
Br14 0.00799 -0.03623 0.00467
Br15 0.00062 -0.00009 -0.00076
Br16 -0.00051 -0.00053 -0.00091
Br17 0.00075 -0.00111 -0.00054
Br18 0.00290 0.00758 0.00051
Br19 -0.00054 -0.00161 0.00101
Br20 -0.00038 0.00095 0.00045
Br21 0.00008 0.00061 -0.00010
Br22 -0.00109 -0.00158 0.00085
Br23 -0.00010 0.00113 -0.00230
Br24 0.00038 0.00132 0.00105
Br25 0.00062 -0.00020 0.00052
Br26 -0.00019 -0.00081 0.00012
Br27 0.00031 0.00228 -0.00092
Br28 -0.00092 -0.00021 0.00070
Br29 0.00131 0.00665 0.00309
Br30 0.00099 0.00061 0.00035
Br31 -0.00164 0.00238 -0.00142
Br32 0.00035 -0.00092 -0.00077
Pb1 0.00004 0.00124 -0.00213
Pb2 -0.00079 0.00070 -0.00002
Pb3 -0.00170 -0.00149 0.00008
Pb4 -0.00033 -0.00477 0.00230
Pb5 0.00058 -0.00160 -0.00234
Pb6 0.00145 -0.00093 0.00327
Pb7 -0.00062 0.00228 0.00237
Pb8 -0.00689 -0.00111 0.00427
Pb9 0.00473 -0.00864 -0.00282
Pb10 0.00219 0.00721 -0.00584
Pb11 0.00311 0.00093 0.00259

Br14 moved by 0.00646 -0.01354 -0.00002
O1 0.00180 -0.00315 -0.00017
O2 0.00282 0.00186 0.00274
O3 -0.00027 -0.00395 0.00281
O4 0.00342 0.00345 -0.00505
K1 0.00001 -0.00151 -0.00196
K2 0.00172 -0.00025 -0.00029
K3 0.00016 -0.00043 0.00039
K4 0.00017 0.00061 0.00167
K5 -0.00024 -0.00081 -0.00087
K6 -0.00011 0.00015 -0.00199
K7 0.00021 0.00059 0.00030
K8 0.00003 0.00163 0.00033
K9 0.00035 -0.00102 -0.00083
K10 0.00083 -0.00028 0.00106
K11 0.00030 0.00037 0.00024
K12 0.00224 -0.00289 -0.00056
K13 -0.00312 -0.00077 0.00092
K14 0.00875 -0.00982 0.00225
K15 0.00007 -0.00112 0.00134
K16 0.00069 0.00065 0.00071
Ca1 -0.00171 0.00172 0.00097
Br1 -0.00065 -0.00123 -0.00093
Br2 -0.00053 0.00123 -0.00095
Br3 0.00004 0.00008 -0.00205
Br4 0.00061 0.00307 0.00191
Br5 -0.00077 0.00076 0.00093
Br6 0.00117 -0.00158 -0.00041
Br7 -0.00077 0.00084 0.00070
Br8 -0.00095 0.00201 -0.00238
Br9 0.00013 -0.00045 -0.00033
Br10 0.00018 -0.00013 -0.00178
Br11 -0.00129 0.00007 -0.00055
Br12 0.00335 -0.00279 -0.00083
Br13 -0.00050 0.00031 0.00024
Br14 -0.00927 0.03749 -0.00369
Br15 0.00121 0.00007 -0.00069
Br16 -0.00105 -0.00144 -0.00116
Br17 0.00085 -0.00153 -0.00020
Br18 -0.00171 -0.00435 -0.00046
Br19 0.00053 0.00013 0.00089
Br20 -0.00006 0.00023 0.00127
Br21 0.00007 0.00081 -0.00021
Br22 -0.00057 -0.00223 0.00051
Br23 0.00090 0.00222 -0.00027
Br24 0.00048 0.00120 0.00144
Br25 0.00054 -0.00007 0.00028
Br26 0.00035 -0.00273 -0.00120
Br27 -0.00211 -0.00281 0.00211
Br28 -0.00051 -0.00005 0.00125
Br29 -0.00039 -0.00717 -0.00332
Br30 0.00015 0.00244 0.00222
Br31 0.00384 0.00011 -0.00111
Br32 -0.00006 -0.00177 -0.00095
Pb1 0.00049 -0.00114 -0.00170
Pb2 -0.00529 0.00071 0.00364
Pb3 -0.00135 -0.00050 0.00126
Pb4 -0.00170 -0.00285 0.00249
Pb5 0.00074 -0.00209 -0.00316
Pb6 -0.00136 0.00360 0.00352
Pb7 0.00361 0.00481 -0.00404
Pb8 -0.00486 -0.00001 0.00109
Pb9 0.00062 -0.00235 -0.00031
Pb10 -0.00434 -0.00878 0.00124
Pb11 0.00211 0.00086 0.00166

Br14 moved by -0.00284 -0.00414 0.01413
O1 -0.00084 0.00023 -0.00120
O2 0.00262 0.00387 0.00119
O3 -0.00038 -0.00362 0.00317
O4 -0.00120 0.00266 0.00095
K1 -0.00235 -0.00098 0.00139
K2 0.00181 -0.00048 0.00002
K3 0.00012 -0.00028 0.00026
K4 0.00008 0.00064 0.00129
K5 -0.00021 -0.00080 -0.00123
K6 -0.00017 0.00006 -0.00194
K7 0.00065 0.00085 0.00068
K8 -0.00022 0.00136 0.00032
K9 0.00028 -0.00073 -0.00112
K10 0.00087 -0.00035 0.00067
K11 0.00026 0.00023 -0.00014
K12 0.00266 -0.00272 -0.00055
K13 -0.00105 0.00260 0.00312
K14 0.00162 -0.00394 0.00181
K15 -0.00038 -0.00130 0.00058
K16 0.00056 0.00056 0.00039
Ca1 -0.00183 0.00039 0.00141
Br1 -0.00122 -0.00074 -0.00022
Br2 -0.00049 0.00127 -0.00062
Br3 0.00012 0.00004 -0.00161
Br4 0.00063 0.00235 0.00125
Br5 -0.00106 0.00097 0.00148
Br6 0.00112 -0.00151 -0.00059
Br7 -0.00127 0.00056 0.00111
Br8 -0.00076 0.00229 -0.00290
Br9 0.00021 0.00032 -0.00066
Br10 0.00014 0.00017 -0.00080
Br11 -0.00107 -0.00004 0.00002
Br12 -0.00076 -0.00072 -0.00069
Br13 -0.00047 0.00003 0.00059
Br14 0.00749 0.01807 -0.01619
Br15 0.00080 -0.00003 -0.00035
Br16 -0.00102 -0.00138 -0.00100
Br17 0.00088 -0.00129 -0.00005
Br18 -0.00194 -0.00470 -0.00085
Br19 -0.00194 -0.00099 0.00007
Br20 -0.00035 0.00051 0.00070
Br21 0.00012 0.00085 0.00002
Br22 -0.00066 -0.00197 0.00082
Br23 0.00210 0.00161 0.00028
Br24 0.00067 0.00118 0.00186
Br25 0.00054 0.00003 0.00095
Br26 0.00054 -0.00251 -0.00191
Br27 -0.00182 -0.00373 0.00179
Br28 -0.00059 -0.00017 0.00166
Br29 0.00243 0.00141 -0.00221
Br30 0.00094 0.00140 0.00294
Br31 0.00333 0.00045 -0.00148
Br32 0.00045 -0.00116 -0.00088
Pb1 0.00033 0.00031 -0.00368
Pb2 -0.00138 0.00022 0.00202
Pb3 -0.00104 -0.00075 0.00007
Pb4 -0.00051 -0.00434 0.00164
Pb5 0.00074 -0.00202 -0.00435
Pb6 -0.00046 0.00169 0.00527
Pb7 0.00149 0.00550 -0.00238
Pb8 -0.00518 0.00011 0.00095
Pb9 0.00160 -0.00382 -0.00103
Pb10 -0.00797 -0.00857 0.00668
Pb11 0.00238 0.00088 0.00122

Br14 moved by 0.00284 0.00414 -0.01413
O1 0.00203 -0.00294 -0.00001
O2 0.00287 0.01342 -0.00891
O3 -0.00033 -0.00140 0.00249
O4 0.00275 0.00340 -0.00462
K1 0.00053 0.00014 -0.00397
K2 0.00037 -0.00121 -0.00142
K3 0.00038 -0.00061 0.00108
K4 0.00008 0.00047 0.00205
K5 -0.00030 -0.00073 -0.00044
K6 -0.00055 -0.00034 -0.00056
K7 0.00045 0.00107 -0.00008
K8 -0.00049 0.00029 -0.00096
K9 0.00034 -0.00116 0.00036
K10 0.00091 -0.00036 0.00149
K11 0.00037 0.00041 0.00051
K12 0.00188 -0.00195 -0.00073
K13 -0.00277 0.00021 0.00044
K14 -0.00222 0.00059 -0.00132
K15 0.00034 -0.00046 0.00054
K16 0.00065 0.00101 0.00113
Ca1 -0.00080 0.00040 0.00046
Br1 -0.00045 -0.00117 -0.00011
Br2 -0.00060 0.00111 -0.00121
Br3 -0.00025 0.00019 -0.00290
Br4 0.00092 0.00153 -0.00024
Br5 -0.00039 0.00050 0.00009
Br6 0.00063 -0.00124 -0.00049
Br7 -0.00042 0.00089 0.00030
Br8 0.00164 -0.00104 0.00333
Br9 -0.00103 0.00144 -0.00057
Br10 0.00023 -0.00046 -0.00246
Br11 -0.00127 -0.00009 -0.00084
Br12 0.00180 -0.00210 0.00029
Br13 -0.00034 0.00037 -0.00035
Br14 -0.00859 -0.01731 0.01754
Br15 0.00103 0.00002 -0.00110
Br16 -0.00054 -0.00059 -0.00108
Br17 0.00071 -0.00135 -0.00069
Br18 0.00312 0.00790 0.00089
Br19 0.00197 -0.00048 0.00185
Br20 -0.00009 0.00067 0.00102
Br21 0.00003 0.00057 -0.00033
Br22 -0.00100 -0.00182 0.00054
Br23 -0.00126 0.00174 -0.00282
Br24 0.00020 0.00134 0.00064
Br25 0.00063 -0.00031 -0.00015
Br26 -0.00039 -0.00102 0.00084
Br27 0.00001 0.00325 -0.00060
Br28 -0.00084 -0.00008 0.00028
Br29 -0.00145 -0.00174 0.00207
Br30 0.00017 0.00168 -0.00039
Br31 -0.00111 0.00204 -0.00105
Br32 -0.00015 -0.00154 -0.00084
Pb1 0.00020 -0.00022 -0.00015
Pb2 -0.00473 0.00121 0.00164
Pb3 -0.00201 -0.00123 0.00127
Pb4 -0.00152 -0.00328 0.00315
Pb5 0.00057 -0.00166 -0.00114
Pb6 0.00055 0.00099 0.00153
Pb7 0.00159 0.00154 0.00077
Pb8 -0.00656 -0.00124 0.00440
Pb9 0.00375 -0.00715 -0.00210
Pb10 0.00590 0.00698 -0.01138
Pb11 0.00283 0.00090 0.00302

Br15 moved by 0.01500 -0.00001 0.00000
O1 0.00086 -0.00059 -0.00288
O2 0.00257 0.00862 -0.00379
O3 -0.00086 -0.00267 0.00269
O4 0.01236 0.00861 -0.01069
K1 -0.00106 -0.00045 -0.00116
K2 0.00111 -0.00083 -0.00077
K3 0.00226 0.00402 0.00135
K4 -0.00071 0.00064 0.00121
K5 -0.00041 -0.00102 -0.00087
K6 -0.00034 0.00046 -0.00135
K7 0.00189 0.00058 -0.00140
K8 -0.00039 0.00087 -0.00029
K9 -0.00087 -0.00070 -0.00001
K10 0.00154 -0.00025 0.00149
K11 -0.00024 -0.00029 0.00003
K12 0.00234 -0.00241 -0.00060
K13 -0.00227 0.00170 0.00145
K14 -0.00033 -0.00197 -0.00027
K15 -0.00008 -0.00084 0.00075
K16 0.00944 -0.00406 0.00229
Ca1 -0.00187 -0.00050 0.00105
Br1 -0.00100 -0.00095 0.00020
Br2 0.00010 0.00045 -0.00144
Br3 0.00067 0.00137 -0.00363
Br4 0.00088 0.00055 -0.00199
Br5 -0.00110 -0.00061 0.00057
Br6 -0.00107 -0.00320 0.00143
Br7 -0.00067 0.00077 0.00060
Br8 0.00034 0.00061 0.00008
Br9 -0.00028 0.00115 -0.00065
Br10 0.00154 0.00214 0.00090
Br11 0.00719 0.00323 -0.00092
Br12 -0.00030 -0.00140 -0.00074
Br13 0.00032 -0.00243 0.00158
Br14 -0.00021 0.00023 0.00039
Br15 -0.05170 -0.00194 -0.00355
Br16 -0.00071 -0.00105 -0.00096
Br17 0.00166 0.00002 -0.00022
Br18 0.00056 0.00133 0.00011
Br19 -0.00009 -0.00075 0.00121
Br20 -0.00041 0.00093 0.00113
Br21 0.00017 0.00105 -0.00010
Br22 -0.00081 -0.00184 0.00038
Br23 0.00420 0.00319 0.00185
Br24 0.00013 0.00138 0.00109
Br25 0.00037 -0.00031 0.00029
Br26 -0.00006 -0.00170 -0.00068
Br27 -0.00087 -0.00029 0.00062
Br28 -0.00144 -0.00064 0.00152
Br29 0.00070 -0.00035 -0.00039
Br30 0.00055 0.00150 0.00121
Br31 0.00109 0.00125 -0.00147
Br32 0.00114 -0.00118 -0.00055
Pb1 0.01207 -0.00661 0.00298
Pb2 -0.00418 0.00045 0.00527
Pb3 -0.00101 -0.00089 -0.00042
Pb4 0.00331 -0.00278 0.00248
Pb5 0.00136 -0.00037 -0.00233
Pb6 0.00170 0.00102 0.00376
Pb7 0.00154 0.00345 -0.00058
Pb8 -0.00545 -0.00043 0.00249
Pb9 0.00289 -0.00543 -0.00134
Pb10 -0.00122 -0.00032 -0.00154
Pb11 0.00317 0.00047 0.00313

Br15 moved by -0.01500 0.00001 0.00000
O1 0.00031 -0.00213 0.00170
O2 0.00292 0.00863 -0.00390
O3 0.00015 -0.00236 0.00297
O4 -0.01053 -0.00244 0.00679
K1 -0.00096 -0.00041 -0.00114
K2 0.00107 -0.00086 -0.00062
K3 -0.00175 -0.00499 -0.00002
K4 0.00086 0.00048 0.00211
K5 -0.00010 -0.00050 -0.00080
K6 -0.00038 -0.00074 -0.00114
K7 -0.00081 0.00134 0.00199
K8 -0.00031 0.00079 -0.00035
K9 0.00148 -0.00117 -0.00074
K10 0.00025 -0.00046 0.00063
K11 0.00088 0.00092 0.00033
K12 0.00221 -0.00226 -0.00068
K13 -0.00154 0.00112 0.00214
K14 -0.00027 -0.00139 0.00079
K15 0.00004 -0.00093 0.00037
K16 -0.00891 0.00600 -0.00088
Ca1 -0.00074 0.00129 0.00082
Br1 -0.00067 -0.00097 -0.00053
Br2 -0.00118 0.00194 -0.00038
Br3 -0.00081 -0.00115 -0.00086
Br4 0.00066 0.00332 0.00297
Br5 -0.00035 0.00205 0.00099
Br6 0.00284 0.00041 -0.00247
Br7 -0.00102 0.00067 0.00082
Br8 0.00054 0.00063 0.00036
Br9 -0.00053 0.00061 -0.00058
Br10 -0.00115 -0.00239 -0.00412
Br11 -0.00941 -0.00330 0.00009
Br12 0.00132 -0.00143 0.00034
Br13 -0.00112 0.00279 -0.00132
Br14 -0.00103 0.00049 0.00054
Br15 0.05251 0.00173 0.00231
Br16 -0.00085 -0.00092 -0.00111
Br17 -0.00006 -0.00267 -0.00052
Br18 0.00061 0.00185 -0.00007
Br19 0.00013 -0.00072 0.00070
Br20 -0.00003 0.00026 0.00060
Br21 -0.00002 0.00038 -0.00021
Br22 -0.00083 -0.00196 0.00099
Br23 -0.00343 0.00013 -0.00448
Br24 0.00073 0.00115 0.00140
Br25 0.00080 0.00003 0.00052
Br26 0.00022 -0.00184 -0.00040
Br27 -0.00097 -0.00028 0.00060
Br28 0.00000 0.00040 0.00038
Br29 0.00027 -0.00002 0.00023
Br30 0.00057 0.00158 0.00136
Br31 0.00116 0.00123 -0.00106
Br32 -0.00086 -0.00150 -0.00117
Pb1 -0.01036 0.00629 -0.00658
Pb2 -0.00186 0.00093 -0.00165
Pb3 -0.00203 -0.00109 0.00175
Pb4 -0.00521 -0.00463 0.00222
Pb5 -0.00004 -0.00331 -0.00316
Pb6 -0.00160 0.00166 0.00303
Pb7 0.00161 0.00353 -0.00099
Pb8 -0.00627 -0.00068 0.00286
Pb9 0.00245 -0.00553 -0.00178
Pb10 -0.00061 -0.00093 -0.00311
Pb11 0.00202 0.00131 0.00111

Br15 moved by -0.00646 0.01354 0.00002
O1 0.00309 -0.00259 -0.00384
O2 0.00299 0.00852 -0.00437
O3 0.00017 -0.00297 0.00312
O4 0.00010 -0.00343 0.00128
K1 -0.00100 -0.00049 -0.00114
K2 0.00111 -0.00092 -0.00073
K3 0.00515 0.01301 0.00276
K4 0.00043 0.00073 0.00214
K5 -0.00034 -0.00110 -0.00108
K6 0.00004 -0.00104 -0.00121
K7 -0.00005 0.00243 0.00160
K8 -0.00031 0.00087 -0.00021
K9 0.00076 -0.00166 -0.00061
K10 0.00019 0.00118 0.00487
K11 0.00032 0.00063 0.00025
K12 0.00226 -0.00236 -0.00059
K13 -0.00156 0.00156 0.00206
K14 -0.00041 -0.00169 0.00026
K15 0.00004 -0.00093 0.00043
K16 -0.00855 0.00622 -0.00058
Ca1 -0.00202 -0.00046 0.00109
Br1 -0.00081 -0.00096 -0.00017
Br2 -0.00118 0.00172 -0.00049
Br3 0.00003 0.00009 -0.00249
Br4 0.00026 0.00262 0.00213
Br5 -0.00136 0.00370 0.00181
Br6 0.00143 0.00194 -0.00569
Br7 -0.00071 0.00080 0.00054
Br8 0.00047 0.00064 0.00023
Br9 -0.00047 0.00119 -0.00069
Br10 0.00152 -0.00095 -0.00143
Br11 -0.00789 -0.00304 0.00016
Br12 0.00069 -0.00197 -0.00003
Br13 -0.00083 0.00242 -0.00078
Br14 -0.00067 0.00040 0.00050
Br15 0.02180 -0.03304 0.00084
Br16 -0.00084 -0.00117 -0.00109
Br17 0.00217 0.00062 -0.00009
Br18 0.00042 0.00216 -0.00025
Br19 0.00008 -0.00093 0.00093
Br20 0.00007 0.00105 0.00124
Br21 0.00006 0.00087 -0.00014
Br22 -0.00095 -0.00217 0.00080
Br23 0.00003 0.00068 -0.00159
Br24 -0.00010 0.00191 0.00080
Br25 0.00063 0.00016 0.00058
Br26 0.00059 -0.00151 -0.00090
Br27 -0.00094 -0.00030 0.00045
Br28 -0.00140 0.00139 -0.00283
Br29 0.00033 -0.00002 0.00009
Br30 0.00049 0.00170 0.00127
Br31 0.00118 0.00107 -0.00158
Br32 -0.00028 -0.00132 -0.00095
Pb1 -0.00483 0.00792 -0.00581
Pb2 -0.00337 0.00249 0.00027
Pb3 -0.00176 -0.00099 0.00051
Pb4 -0.00626 -0.00040 0.00559
Pb5 0.00141 -0.00384 -0.00348
Pb6 -0.00093 0.00131 0.00493
Pb7 0.00154 0.00349 -0.00054
Pb8 -0.00570 0.00019 0.00363
Pb9 0.00253 -0.00525 -0.00155
Pb10 -0.00071 -0.00111 -0.00291
Pb11 0.00187 0.00091 0.00272

Br15 moved by 0.00646 -0.01354 -0.00002
O1 -0.00188 -0.00015 0.00261
O2 0.00250 0.00874 -0.00331
O3 -0.00088 -0.00205 0.00254
O4 0.00134 0.00949 -0.00492
K1 -0.00102 -0.00037 -0.00116
K2 0.00107 -0.00076 -0.00066
K3 -0.00495 -0.01442 -0.00151
K4 -0.00027 0.00039 0.00119
K5 -0.00017 -0.00043 -0.00059
K6 -0.00076 0.00076 -0.00129
K7 0.00115 -0.00050 -0.00102
K8 -0.00039 0.00079 -0.00042
K9 -0.00015 -0.00023 -0.00014
K10 0.00160 -0.00190 -0.00263
K11 0.00032 0.00001 0.00012
K12 0.00228 -0.00231 -0.00069
K13 -0.00224 0.00127 0.00153
K14 -0.00019 -0.00167 0.00026
K15 -0.00008 -0.00084 0.00069
K16 0.00920 -0.00444 0.00202
Ca1 -0.00060 0.00124 0.00079
Br1 -0.00085 -0.00096 -0.00017
Br2 0.00009 0.00066 -0.00133
Br3 -0.00015 0.00016 -0.00203
Br4 0.00130 0.00127 -0.00111
Br5 -0.00010 -0.00217 -0.00022
Br6 0.00032 -0.00465 0.00451
Br7 -0.00099 0.00064 0.00087
Br8 0.00041 0.00060 0.00021
Br9 -0.00034 0.00058 -0.00054
Br10 -0.00118 0.00065 -0.00184
Br11 0.00562 0.00294 -0.00098
Br12 0.00034 -0.00085 -0.00036
Br13 0.00002 -0.00202 0.00102
Br14 -0.00057 0.00032 0.00044
Br15 -0.01969 0.03319 -0.00222
Br16 -0.00072 -0.00080 -0.00099
Br17 -0.00057 -0.00326 -0.00065
Br18 0.00076 0.00104 0.00029
Br19 -0.00005 -0.00054 0.00097
Br20 -0.00052 0.00013 0.00048
Br21 0.00009 0.00055 -0.00017
Br22 -0.00070 -0.00164 0.00057
Br23 0.00082 0.00268 -0.00095
Br24 0.00096 0.00061 0.00170
Br25 0.00054 -0.00043 0.00022
Br26 -0.00043 -0.00203 -0.00018
Br27 -0.00089 -0.00027 0.00077
Br28 -0.00003 -0.00166 0.00484
Br29 0.00064 -0.00034 -0.00025
Br30 0.00063 0.00138 0.00131
Br31 0.00106 0.00140 -0.00095
Br32 0.00057 -0.00137 -0.00077
Pb1 0.00586 -0.00795 0.00206
Pb2 -0.00269 -0.00110 0.00332
Pb3 -0.00129 -0.00098 0.00083
Pb4 0.00430 -0.00708 -0.00081
Pb5 -0.00009 0.00015 -0.00203
Pb6 0.00102 0.00137 0.00188
Pb7 0.00161 0.00349 -0.00103
Pb8 -0.00604 -0.00132 0.00171
Pb9 0.00281 -0.00571 -0.00157
Pb10 -0.00112 -0.00015 -0.00175
Pb11 0.00334 0.00087 0.00152

Br15 moved by -0.00284 -0.00414 0.01413
O1 -0.00042 -0.00127 0.00157
O2 0.00247 0.00831 -0.00264
O3 -0.00006 -0.00238 0.00385
O4 -0.01012 0.00227 0.00034
K1 -0.00103 -0.00045 -0.00160
K2 0.00104 -0.00085 -0.00105
K3 -0.00132 -0.00424 0.00036
K4 0.00035 0.00052 0.00165
K5 -0.00022 -0.00063 -0.00055
K6 -0.00055 0.00013 -0.00080
K7 0.00034 0.00198 0.00638
K8 -0.00032 0.00083 -0.00080
K9 0.00032 -0.00084 0.00021
K10 -0.00034 0.00363 0.01343
K11 0.00052 0.00026 0.00070
K12 0.00226 -0.00232 -0.00111
K13 -0.00219 0.00139 0.00146
K14 -0.00035 -0.00177 -0.00005
K15 0.00004 -0.00095 0.00020
K16 0.00215 0.00013 0.00164
Ca1 -0.00091 0.00085 0.00087
Br1 -0.00084 -0.00082 0.00034
Br2 -0.00087 0.00165 -0.00090
Br3 -0.00076 -0.00098 -0.00167
Br4 0.00049 0.00191 -0.00035
Br5 -0.00028 0.00083 -0.00011
Br6 0.00167 -0.00632 0.00469
Br7 -0.00121 0.00061 0.00111
Br8 0.00054 0.00059 0.00065
Br9 -0.00038 0.00064 -0.00050
Br10 0.00142 0.00050 -0.00178
Br11 -0.00074 0.00032 -0.00097
Br12 0.00047 -0.00136 0.00035
Br13 -0.00037 0.00028 -0.00010
Br14 -0.00068 0.00038 0.00087
Br15 0.00844 0.01085 -0.03632
Br16 -0.00058 -0.00085 -0.00078
Br17 -0.00020 -0.00280 -0.00103
Br18 0.00076 0.00110 0.00052
Br19 0.00024 -0.00073 0.00164
Br20 -0.00013 0.00089 0.00081
Br21 0.00006 0.00051 -0.00010
Br22 -0.00095 -0.00191 0.00127
Br23 0.00184 0.00225 -0.00122
Br24 0.00040 0.00117 0.00079
Br25 0.00065 0.00029 0.00065
Br26 -0.00032 -0.00189 0.00020
Br27 -0.00085 -0.00032 0.00107
Br28 0.00102 -0.00330 0.00615
Br29 0.00033 -0.00008 0.00039
Br30 0.00058 0.00147 0.00187
Br31 0.00106 0.00130 -0.00041
Br32 -0.00013 -0.00144 -0.00120
Pb1 0.00021 -0.00146 0.00232
Pb2 -0.00192 0.00000 0.00052
Pb3 -0.00188 -0.00129 0.00012
Pb4 -0.00039 -0.00486 0.00382
Pb5 0.00024 -0.00172 -0.00212
Pb6 0.00078 0.00190 0.00156
Pb7 0.00167 0.00377 -0.00215
Pb8 -0.00661 -0.00104 0.00118
Pb9 0.00285 -0.00555 -0.00286
Pb10 -0.00083 -0.00054 -0.00291
Pb11 0.00354 0.00142 0.00058

Br15 moved by 0.00284 0.00414 -0.01413
O1 0.00163 -0.00147 -0.00278
O2 0.00301 0.00895 -0.00504
O3 -0.00064 -0.00264 0.00181
O4 0.01185 0.00379 -0.00402
K1 -0.00098 -0.00041 -0.00070
K2 0.00114 -0.00084 -0.00034
K3 0.00183 0.00339 0.00095
K4 -0.00019 0.00059 0.00169
K5 -0.00029 -0.00090 -0.00112
K6 -0.00016 -0.00041 -0.00171
K7 0.00075 -0.00017 -0.00619
K8 -0.00038 0.00083 0.00017
K9 0.00031 -0.00105 -0.00097
K10 0.00208 -0.00407 -0.01065
K11 0.00011 0.00039 -0.00033
K12 0.00229 -0.00235 -0.00016
K13 -0.00161 0.00144 0.00213
K14 -0.00024 -0.00159 0.00057
K15 -0.00008 -0.00081 0.00093
K16 -0.00088 0.00140 -0.00010
Ca1 -0.00171 -0.00006 0.00100
Br1 -0.00083 -0.00110 -0.00068
Br2 -0.00022 0.00073 -0.00092
Br3 0.00061 0.00120 -0.00283
Br4 0.00107 0.00199 0.00138
Br5 -0.00118 0.00063 0.00167
Br6 0.00003 0.00372 -0.00592
Br7 -0.00049 0.00083 0.00030
Br8 0.00035 0.00065 -0.00021
Br9 -0.00044 0.00113 -0.00072
Br10 -0.00106 -0.00080 -0.00149
Br11 -0.00164 -0.00047 0.00016
Br12 0.00057 -0.00146 -0.00074
Br13 -0.00045 0.00014 0.00032
Br14 -0.00057 0.00033 0.00007
Br15 -0.00679 -0.01126 0.03476
Br16 -0.00098 -0.00112 -0.00130
Br17 0.00181 0.00017 0.00030
Br18 0.00041 0.00210 -0.00048
Br19 -0.00022 -0.00074 0.00026
Br20 -0.00032 0.00029 0.00092
Br21 0.00009 0.00091 -0.00021
Br22 -0.00071 -0.00190 0.00010
Br23 -0.00102 0.00110 -0.00133
Br24 0.00046 0.00135 0.00170
Br25 0.00052 -0.00056 0.00015
Br26 0.00049 -0.00164 -0.00129
Br27 -0.00099 -0.00025 0.00015
Br28 -0.00240 0.00295 -0.00407
Br29 0.00064 -0.00028 -0.00054
Br30 0.00054 0.00160 0.00071
Br31 0.00119 0.00118 -0.00212
Br32 0.00042 -0.00126 -0.00050
Pb1 0.00029 0.00159 -0.00619
Pb2 -0.00415 0.00140 0.00307
Pb3 -0.00117 -0.00069 0.00123
Pb4 -0.00157 -0.00260 0.00094
Pb5 0.00107 -0.00197 -0.00337
Pb6 -0.00071 0.00077 0.00524
Pb7 0.00148 0.00322 0.00057
Pb8 -0.00513 -0.00009 0.00416
Pb9 0.00250 -0.00541 -0.00026
Pb10 -0.00101 -0.00072 -0.00176
Pb11 0.00168 0.00036 0.00365

Br16 moved by 0.01500 -0.00001 0.00000
O1 0.00061 -0.00135 -0.00013
O2 0.00490 0.00871 -0.00731
O3 0.00724 0.00101 0.00210
O4 0.00050 0.00304 -0.00124
K1 -0.00107 0.00013 -0.00065
K2 0.00282 -0.00104 -0.00115
K3 0.00004 -0.00043 0.00054
K4 0.00231 -0.00100 -0.00068
K5 0.00001 0.00036 -0.00145
K6 -0.00030 -0.00016 -0.00154
K7 0.00058 0.00096 0.00019
K8 0.00117 0.00005 0.00036
K9 0.00036 -0.00086 -0.00042
K10 -0.00023 -0.00074 0.00062
K11 0.00072 0.00010 0.00051
K12 0.00287 -0.00198 -0.00036
K13 -0.00187 0.00151 0.00173
K14 -0.00060 -0.00166 0.00050
K15 0.00355 0.00087 0.00078
K16 0.00046 0.00078 0.00091
Ca1 -0.00141 0.00043 0.00092
Br1 0.00005 -0.00112 -0.00209
Br2 0.00068 0.00227 -0.00174
Br3 0.00050 -0.00027 -0.00248
Br4 0.00063 0.00214 0.00100
Br5 -0.00054 0.00082 0.00105
Br6 0.00106 -0.00142 -0.00031
Br7 -0.00032 -0.00068 0.00047
Br8 0.00062 0.00242 0.00265
Br9 -0.00012 0.00074 -0.00040
Br10 -0.00033 0.00083 0.00079
Br11 -0.00167 -0.00005 -0.00081
Br12 0.00059 -0.00119 0.00000
Br13 -0.00086 -0.00009 0.00026
Br14 -0.00043 0.00075 0.00037
Br15 0.00099 -0.00004 -0.00050
Br16 -0.03877 0.00328 -0.00647
Br17 0.00078 -0.00142 -0.00024
Br18 0.00050 0.00170 0.00070
Br19 -0.00006 -0.00107 0.00090
Br20 -0.00029 0.00058 0.00087
Br21 -0.00105 0.00047 -0.00038
Br22 0.00380 -0.00301 0.00053
Br23 0.00047 0.00165 -0.00126
Br24 0.00082 0.00136 0.00189
Br25 0.00806 -0.00278 0.00174
Br26 0.00016 -0.00170 -0.00078
Br27 -0.00192 0.00030 -0.00010
Br28 0.00218 0.00057 0.00267
Br29 0.00128 -0.00005 0.00025
Br30 0.00133 0.00273 0.00061
Br31 0.00204 0.00125 -0.00131
Br32 0.00012 -0.00128 -0.00082
Pb1 0.00090 -0.00049 -0.00285
Pb2 -0.00287 0.00060 0.00149
Pb3 0.00739 -0.01061 0.00430
Pb4 -0.00105 -0.00369 0.00151
Pb5 -0.00071 -0.00221 -0.00435
Pb6 -0.00034 0.00137 0.00304
Pb7 0.00158 0.00260 0.00055
Pb8 -0.00455 0.00127 0.00468
Pb9 -0.00213 -0.00633 0.00087
Pb10 -0.00185 -0.00089 -0.00353
Pb11 0.00067 0.00191 0.00304

Br16 moved by -0.01500 0.00001 0.00000
O1 0.00059 -0.00137 -0.00107
O2 0.00061 0.00855 -0.00038
O3 -0.00812 -0.00606 0.00354
O4 0.00107 0.00302 -0.00245
K1 -0.00094 -0.00101 -0.00166
K2 -0.00066 -0.00064 -0.00019
K3 0.00045 -0.00046 0.00080
K4 -0.00212 0.00203 0.00389
K5 -0.00052 -0.00191 -0.00021
K6 -0.00042 -0.00012 -0.00095
K7 0.00051 0.00096 0.00041
K8 -0.00175 0.00148 -0.00088
K9 0.00026 -0.00103 -0.00034
K10 0.00201 0.00004 0.00156
K11 -0.00008 0.00055 -0.00015
K12 0.00167 -0.00268 -0.00092
K13 -0.00194 0.00132 0.00187
K14 0.00001 -0.00170 0.00002
K15 -0.00329 -0.00238 0.00035
K16 0.00075 0.00078 0.00061
Ca1 -0.00121 0.00036 0.00095
Br1 -0.00173 -0.00079 0.00177
Br2 -0.00178 0.00011 -0.00009
Br3 -0.00064 0.00050 -0.00203
Br4 0.00093 0.00175 0.00001
Br5 -0.00091 0.00064 0.00051
Br6 0.00069 -0.00133 -0.00078
Br7 -0.00138 0.00213 0.00095
Br8 0.00023 -0.00119 -0.00223
Br9 -0.00069 0.00103 -0.00083
Br10 0.00071 -0.00113 -0.00406
Br11 -0.00067 -0.00008 -0.00001
Br12 0.00045 -0.00164 -0.00039
Br13 0.00005 0.00050 -0.00003
Br14 -0.00082 -0.00003 0.00057
Br15 0.00085 0.00002 -0.00094
Br16 0.03787 -0.00572 0.00482
Br17 0.00081 -0.00123 -0.00050
Br18 0.00067 0.00149 -0.00066
Br19 0.00009 -0.00040 0.00101
Br20 -0.00015 0.00059 0.00085
Br21 0.00121 0.00093 0.00007
Br22 -0.00539 -0.00082 0.00082
Br23 0.00034 0.00170 -0.00130
Br24 0.00005 0.00116 0.00060
Br25 -0.00697 0.00253 -0.00095
Br26 0.00001 -0.00184 -0.00031
Br27 0.00011 -0.00084 0.00130
Br28 -0.00361 -0.00082 -0.00073
Br29 -0.00031 -0.00031 -0.00040
Br30 -0.00022 0.00035 0.00198
Br31 0.00021 0.00122 -0.00122
Br32 0.00017 -0.00141 -0.00089
Pb1 -0.00037 0.00058 -0.00098
Pb2 -0.00321 0.00078 0.00211
Pb3 -0.01118 0.00925 -0.00327
Pb4 -0.00098 -0.00393 0.00329
Pb5 0.00203 -0.00149 -0.00113
Pb6 0.00042 0.00131 0.00376
Pb7 0.00156 0.00438 -0.00214
Pb8 -0.00738 -0.00261 0.00060
Pb9 0.00746 -0.00462 -0.00404
Pb10 0.00003 -0.00037 -0.00113
Pb11 0.00454 -0.00010 0.00120

Br16 moved by -0.00646 0.01354 0.00002
O1 0.00065 -0.00135 -0.00105
O2 0.00485 0.00734 -0.00596
O3 -0.00324 -0.01064 0.00395
O4 0.00102 0.00280 -0.00227
K1 -0.00084 -0.00156 -0.00171
K2 0.00010 0.00032 -0.00037
K3 0.00030 -0.00057 0.00047
K4 -0.00331 0.00401 0.00632
K5 -0.00032 -0.00220 -0.00008
K6 -0.00038 -0.00011 -0.00102
K7 0.00057 0.00093 0.00033
K8 -0.00226 0.00309 -0.00179
K9 0.00027 -0.00105 -0.00048
K10 0.00155 0.00062 0.00143
K11 0.00002 0.00038 0.00043
K12 0.00216 -0.00343 -0.00107
K13 -0.00182 0.00128 0.00220
K14 -0.00009 -0.00177 -0.00001
K15 0.00223 0.00184 0.00032
K16 0.00068 0.00088 0.00078
Ca1 -0.00133 0.00046 0.00113
Br1 -0.00190 -0.00113 0.00188
Br2 -0.00097 0.00062 -0.00092
Br3 -0.00030 0.00063 -0.00202
Br4 0.00086 0.00186 0.00028
Br5 -0.00089 0.00085 0.00053
Br6 0.00072 -0.00138 -0.00078
Br7 -0.00150 0.00248 0.00094
Br8 0.00226 0.00176 0.00312
Br9 -0.00035 0.00076 -0.00065
Br10 0.00066 -0.00159 -0.00444
Br11 -0.00081 -0.00027 -0.00004
Br12 0.00051 -0.00130 -0.00033
Br13 0.00000 0.00095 0.00030
Br14 -0.00057 0.00071 0.00032
Br15 0.00083 -0.00020 -0.00076
Br16 0.02006 -0.03024 -0.00068
Br17 0.00081 -0.00120 -0.00051
Br18 0.00052 0.00117 -0.00058
Br19 -0.00007 -0.00024 0.00093
Br20 -0.00020 0.00055 0.00087
Br21 0.00052 0.00315 -0.00030
Br22 -0.00384 -0.00129 0.00084
Br23 0.00037 0.00171 -0.00128
Br24 -0.00007 0.00149 0.00055
Br25 -0.00829 0.00328 -0.00123
Br26 0.00018 -0.00198 -0.00068
Br27 0.00119 0.00242 -0.00140
Br28 0.00119 0.00041 0.00284
Br29 0.00019 -0.00051 -0.00029
Br30 0.00031 0.00254 0.00184
Br31 0.00086 0.00130 -0.00138
Br32 0.00019 -0.00141 -0.00095
Pb1 -0.00005 0.00104 -0.00159
Pb2 -0.00326 0.00071 0.00202
Pb3 -0.00841 0.01419 -0.00387
Pb4 -0.00092 -0.00378 0.00330
Pb5 0.00193 -0.00332 -0.00105
Pb6 0.00025 0.00129 0.00398
Pb7 0.00059 0.00264 -0.00088
Pb8 -0.00990 0.00429 0.00388
Pb9 0.00478 -0.00291 -0.00268
Pb10 -0.00137 -0.00001 -0.00248
Pb11 0.00309 -0.00132 0.00178

Br16 moved by 0.00646 -0.01354 -0.00002
O1 0.00056 -0.00137 -0.00015
O2 0.00066 0.00990 -0.00174
O3 0.00257 0.00553 0.00174
O4 0.00055 0.00326 -0.00142
K1 -0.00117 0.00070 -0.00060
K2 0.00207 -0.00201 -0.00099
K3 0.00020 -0.00032 0.00087
K4 0.00360 -0.00301 -0.00326
K5 -0.00019 0.00065 -0.00158
K6 -0.00034 -0.00018 -0.00147
K7 0.00052 0.00099 0.00026
K8 0.00176 -0.00160 0.00134
K9 0.00035 -0.00084 -0.00028
K10 0.00023 -0.00131 0.00074
K11 0.00061 0.00027 -0.00007
K12 0.00237 -0.00124 -0.00022
K13 -0.00199 0.00155 0.00140
K14 -0.00051 -0.00159 0.00053
K15 -0.00224 -0.00361 0.00080
K16 0.00053 0.00068 0.00074
Ca1 -0.00129 0.00033 0.00075
Br1 0.00022 -0.00079 -0.00219
Br2 -0.00013 0.00175 -0.00090
Br3 0.00017 -0.00039 -0.00249
Br4 0.00070 0.00203 0.00073
Br5 -0.00057 0.00061 0.00103
Br6 0.00103 -0.00137 -0.00031
Br7 -0.00018 -0.00104 0.00047
Br8 -0.00136 -0.00052 -0.00265
Br9 -0.00046 0.00101 -0.00058
Br10 -0.00028 0.00127 0.00115
Br11 -0.00153 0.00014 -0.00078
Br12 0.00053 -0.00153 -0.00007
Br13 -0.00081 -0.00055 -0.00007
Br14 -0.00068 0.00000 0.00062
Br15 0.00101 0.00019 -0.00068
Br16 -0.02101 0.02804 -0.00105
Br17 0.00079 -0.00144 -0.00023
Br18 0.00065 0.00203 0.00062
Br19 0.00010 -0.00123 0.00097
Br20 -0.00024 0.00062 0.00085
Br21 -0.00036 -0.00170 -0.00001
Br22 0.00219 -0.00250 0.00053
Br23 0.00044 0.00164 -0.00128
Br24 0.00093 0.00104 0.00194
Br25 0.00932 -0.00350 0.00201
Br26 -0.00002 -0.00156 -0.00041
Br27 -0.00305 -0.00300 0.00265
Br28 -0.00260 -0.00066 -0.00089
Br29 0.00077 0.00015 0.00013
Br30 0.00080 0.00055 0.00074
Br31 0.00139 0.00118 -0.00115
Br32 0.00010 -0.00129 -0.00076
Pb1 0.00058 -0.00094 -0.00225
Pb2 -0.00281 0.00067 0.00158
Pb3 0.00453 -0.01559 0.00487
Pb4 -0.00112 -0.00384 0.00150
Pb5 -0.00059 -0.00037 -0.00442
Pb6 -0.00017 0.00139 0.00282
Pb7 0.00256 0.00434 -0.00070
Pb8 -0.00193 -0.00544 0.00145
Pb9 0.00055 -0.00803 -0.00044
Pb10 -0.00045 -0.00125 -0.00217
Pb11 0.00211 0.00310 0.00245

Br16 moved by -0.00284 -0.00414 0.01413
O1 0.00057 -0.00151 0.00024
O2 0.00303 0.00899 -0.00511
O3 -0.00081 0.00007 0.00107
O4 0.00060 0.00288 -0.00109
K1 -0.00110 0.00003 -0.00053
K2 0.00157 -0.00127 -0.00136
K3 0.00028 -0.00041 0.00046
K4 -0.00367 0.00422 0.00888
K5 -0.00029 -0.00045 -0.00101
K6 -0.00033 -0.00015 -0.00175
K7 0.00055 0.00092 0.00002
K8 0.00107 -0.00107 0.00241
K9 0.00035 -0.00104 -0.00071
K10 0.00095 -0.00072 0.00111
K11 0.00031 0.00085 -0.00068
K12 0.00243 -0.00249 -0.00009
K13 -0.00198 0.00157 0.00120
K14 -0.00033 -0.00167 0.00010
K15 -0.00232 -0.00257 0.00187
K16 0.00071 0.00073 0.00031
Ca1 -0.00128 0.00055 0.00037
Br1 -0.00166 -0.00014 -0.00180
Br2 -0.00138 0.00059 -0.00036
Br3 -0.00060 0.00038 -0.00232
Br4 0.00070 0.00217 0.00113
Br5 -0.00080 0.00066 0.00108
Br6 0.00104 -0.00142 -0.00008
Br7 -0.00063 0.00049 0.00010
Br8 0.00196 0.00334 0.00250
Br9 -0.00018 0.00078 -0.00031
Br10 0.00100 -0.00039 -0.00096
Br11 -0.00093 0.00006 0.00024
Br12 0.00063 -0.00120 0.00018
Br13 -0.00026 0.00019 0.00012
Br14 -0.00064 0.00028 0.00065
Br15 0.00099 0.00004 -0.00051
Br16 -0.00021 0.00433 -0.02000
Br17 0.00080 -0.00134 0.00002
Br18 0.00093 0.00167 0.00065
Br19 0.00017 -0.00088 0.00109
Br20 -0.00036 0.00063 0.00130
Br21 0.00025 -0.00071 -0.00031
Br22 -0.00142 -0.00194 0.00007
Br23 0.00036 0.00171 -0.00095
Br24 0.00062 0.00106 0.00169
Br25 0.00307 -0.00114 0.00072
Br26 -0.00030 -0.00185 -0.00042
Br27 -0.00313 -0.00472 0.00277
Br28 -0.00182 -0.00047 0.00011
Br29 0.00075 -0.00016 -0.00031
Br30 0.00065 0.00097 0.00049
Br31 0.00118 0.00129 -0.00165
Br32 0.00016 -0.00139 -0.00052
Pb1 -0.00020 -0.00036 -0.00288
Pb2 -0.00306 0.00070 0.00088
Pb3 -0.00041 -0.00623 0.00628
Pb4 -0.00100 -0.00380 0.00128
Pb5 0.00046 -0.00083 -0.00307
Pb6 -0.00006 0.00146 0.00278
Pb7 0.00312 0.00352 0.00027
Pb8 -0.00454 -0.00029 0.00536
Pb9 0.00338 -0.00561 -0.00056
Pb10 -0.00182 -0.00057 -0.00329
Pb11 0.00285 0.00164 0.00285

Br16 moved by 0.00284 0.00414 -0.01413
O1 0.00063 -0.00122 -0.00143
O2 0.00247 0.00826 -0.00261
O3 0.00014 -0.00508 0.00458
O4 0.00097 0.00318 -0.00259
K1 -0.00091 -0.00089 -0.00177
K2 0.00057 -0.00041 0.00010
K3 0.00022 -0.00047 0.00088
K4 0.00400 -0.00333 -0.00578
K5 -0.00022 -0.00108 -0.00066
K6 -0.00038 -0.00013 -0.00076
K7 0.00055 0.00101 0.00057
K8 -0.00168 0.00265 -0.00298
K9 0.00027 -0.00085 -0.00005
K10 0.00083 0.00002 0.00105
K11 0.00033 -0.00022 0.00106
K12 0.00212 -0.00218 -0.00119
K13 -0.00183 0.00125 0.00239
K14 -0.00027 -0.00169 0.00043
K15 0.00229 0.00082 -0.00071
K16 0.00050 0.00083 0.00121
Ca1 -0.00134 0.00024 0.00150
Br1 -0.00003 -0.00177 0.00146
Br2 0.00030 0.00179 -0.00146
Br3 0.00047 -0.00015 -0.00219
Br4 0.00085 0.00172 -0.00011
Br5 -0.00065 0.00081 0.00049
Br6 0.00071 -0.00133 -0.00100
Br7 -0.00107 0.00096 0.00131
Br8 -0.00107 -0.00207 -0.00205
Br9 -0.00063 0.00099 -0.00092
Br10 -0.00066 0.00011 -0.00230
Br11 -0.00142 -0.00019 -0.00106
Br12 0.00041 -0.00162 -0.00057
Br13 -0.00055 0.00022 0.00011
Br14 -0.00061 0.00043 0.00029
Br15 0.00084 -0.00006 -0.00093
Br16 -0.00161 -0.00600 0.01781
Br17 0.00080 -0.00130 -0.00075
Br18 0.00025 0.00153 -0.00061
Br19 -0.00014 -0.00059 0.00082
Br20 -0.00008 0.00054 0.00042
Br21 -0.00011 0.00215 0.00000
Br22 -0.00024 -0.00186 0.00129
Br23 0.00045 0.00164 -0.00161
Br24 0.00025 0.00146 0.00082
Br25 -0.00187 0.00085 0.00009
Br26 0.00046 -0.00169 -0.00067
Br27 0.00125 0.00404 -0.00149
Br28 0.00041 0.00022 0.00185
Br29 0.00022 -0.00021 0.00014
Br30 0.00048 0.00211 0.00207
Br31 0.00107 0.00119 -0.00089
Br32 0.00013 -0.00131 -0.00119
Pb1 0.00073 0.00046 -0.00096
Pb2 -0.00301 0.00068 0.00271
Pb3 -0.00268 0.00423 -0.00490
Pb4 -0.00104 -0.00381 0.00351
Pb5 0.00084 -0.00286 -0.00244
Pb6 0.00015 0.00122 0.00402
Pb7 0.00005 0.00346 -0.00183
Pb8 -0.00719 -0.00080 0.00002
Pb9 0.00196 -0.00535 -0.00254
Pb10 -0.00001 -0.00068 -0.00137
Pb11 0.00235 0.00014 0.00138

Br17 moved by 0.01500 -0.00001 0.00000
O1 -0.00230 -0.00279 0.00027
O2 0.00278 0.00864 -0.00393
O3 -0.00029 -0.00250 0.00275
O4 -0.00374 0.00653 -0.00114
K1 -0.00101 -0.00041 -0.00114
K2 0.00094 -0.00080 -0.00038
K3 0.00523 0.00476 -0.00001
K4 0.00014 0.00069 0.00169
K5 0.00138 -0.00093 -0.00275
K6 -0.00135 -0.00008 -0.00113
K7 0.00041 0.00030 0.00019
K8 -0.00038 0.00082 -0.00033
K9 0.00325 -0.00328 0.00008
K10 0.00079 -0.00042 0.00130
K11 0.00654 -0.00504 0.00398
K12 0.00229 -0.00236 -0.00066
K13 -0.00228 0.00158 0.00201
K14 0.00011 -0.00172 0.00037
K15 -0.00005 -0.00086 0.00045
K16 -0.00004 0.00098 0.00065
Ca1 0.00403 0.00032 -0.00400
Br1 -0.00083 -0.00092 -0.00032
Br2 0.00008 0.00111 -0.00077
Br3 -0.00074 0.00025 -0.00227
Br4 0.00110 0.00218 0.00075
Br5 0.00107 0.00091 0.00010
Br6 0.00300 -0.00133 0.00132
Br7 -0.00094 0.00064 0.00062
Br8 0.00067 0.00058 0.00045
Br9 0.00068 0.00001 0.00359
Br10 -0.00010 0.00022 -0.00204
Br11 -0.00157 -0.00070 -0.00058
Br12 0.00036 -0.00126 -0.00025
Br13 0.00006 0.00028 -0.00018
Br14 -0.00071 0.00026 0.00051
Br15 0.00178 0.00192 -0.00104
Br16 -0.00080 -0.00098 -0.00104
Br17 -0.03138 -0.00302 0.00020
Br18 0.00087 0.00151 0.00005
Br19 0.00006 -0.00063 0.00099
Br20 0.00051 0.00135 -0.00049
Br21 -0.00012 0.00089 0.00017
Br22 -0.00086 -0.00188 0.00070
Br23 0.00011 0.00180 -0.00127
Br24 0.00409 0.00133 0.00302
Br25 0.00093 -0.00020 0.00039
Br26 -0.00033 -0.00215 -0.00151
Br27 -0.00090 -0.00033 0.00056
Br28 -0.00066 0.00001 0.00102
Br29 0.00050 -0.00020 0.00018
Br30 0.00058 0.00153 0.00127
Br31 0.00106 0.00125 -0.00121
Br32 0.00224 -0.00352 -0.00258
Pb1 0.00051 -0.00081 -0.00115
Pb2 -0.00137 0.00166 0.00111
Pb3 -0.00151 -0.00097 0.00099
Pb4 0.00704 -0.00180 0.00152
Pb5 -0.00143 -0.00137 -0.00350
Pb6 0.00091 0.00107 0.00266
Pb7 0.00161 0.00369 -0.00070
Pb8 -0.00601 -0.00060 0.00275
Pb9 0.00273 -0.00556 -0.00143
Pb10 -0.00147 -0.00031 -0.00285
Pb11 0.00275 0.00063 0.00204

Br17 moved by -0.01500 0.00001 0.00000
O1 0.00353 0.00010 -0.00145
O2 0.00271 0.00861 -0.00375
O3 -0.00042 -0.00253 0.00291
O4 0.00535 -0.00050 -0.00255
K1 -0.00100 -0.00045 -0.00116
K2 0.00124 -0.00089 -0.00100
K3 -0.00462 -0.00540 0.00134
K4 0.00001 0.00043 0.00164
K5 -0.00191 -0.00060 0.00117
K6 0.00063 -0.00020 -0.00136
K7 0.00069 0.00163 0.00041
K8 -0.00032 0.00084 -0.00030
K9 -0.00274 0.00155 -0.00086
K10 0.00099 -0.00028 0.00086
K11 -0.00573 0.00544 -0.00342
K12 0.00226 -0.00231 -0.00062
K13 -0.00152 0.00125 0.00158
K14 -0.00071 -0.00164 0.00015
K15 0.00001 -0.00090 0.00068
K16 0.00126 0.00059 0.00087
Ca1 -0.00670 0.00047 0.00581
Br1 -0.00084 -0.00099 -0.00002
Br2 -0.00117 0.00127 -0.00106
Br3 0.00061 -0.00004 -0.00226
Br4 0.00046 0.00172 0.00027
Br5 -0.00256 0.00054 0.00147
Br6 -0.00125 -0.00142 -0.00241
Br7 -0.00076 0.00081 0.00080
Br8 0.00021 0.00065 -0.00001
Br9 -0.00148 0.00177 -0.00487
Br10 0.00047 -0.00051 -0.00122
Br11 -0.00077 0.00057 -0.00023
Br12 0.00067 -0.00156 -0.00014
Br13 -0.00087 0.00013 0.00042
Br14 -0.00053 0.00046 0.00043
Br15 0.00005 -0.00194 -0.00040
Br16 -0.00076 -0.00099 -0.00104
Br17 0.03289 0.00043 -0.00103
Br18 0.00031 0.00169 -0.00001
Br19 -0.00002 -0.00084 0.00092
Br20 -0.00096 -0.00018 0.00220
Br21 0.00027 0.00053 -0.00048
Br22 -0.00080 -0.00192 0.00067
Br23 0.00070 0.00154 -0.00129
Br24 -0.00315 0.00119 -0.00049
Br25 0.00024 -0.00008 0.00042
Br26 0.00049 -0.00138 0.00044
Br27 -0.00094 -0.00024 0.00066
Br28 -0.00077 -0.00026 0.00093
Br29 0.00047 -0.00017 -0.00034
Br30 0.00054 0.00155 0.00131
Br31 0.00118 0.00123 -0.00132
Br32 -0.00193 0.00080 0.00084
Pb1 0.00002 0.00090 -0.00269
Pb2 -0.00470 -0.00029 0.00249
Pb3 -0.00154 -0.00101 0.00034
Pb4 -0.00923 -0.00600 0.00323
Pb5 0.00274 -0.00232 -0.00202
Pb6 -0.00083 0.00160 0.00413
Pb7 0.00155 0.00330 -0.00088
Pb8 -0.00573 -0.00053 0.00259
Pb9 0.00261 -0.00540 -0.00170
Pb10 -0.00037 -0.00094 -0.00181
Pb11 0.00246 0.00115 0.00220

Br17 moved by -0.00646 0.01354 0.00002
O1 0.00211 -0.00024 0.00305
O2 0.00279 0.00861 -0.00359
O3 -0.00030 -0.00230 0.00258
O4 -0.00072 0.00520 -0.00231
K1 -0.00098 -0.00042 -0.00124
K2 0.00114 -0.00074 -0.00074
K3 0.00288 0.00390 0.00056
K4 0.00045 0.00010 0.00156
K5 -0.00062 0.00011 -0.00057
K6 0.00002 0.00038 -0.00115
K7 0.00024 0.00047 0.00037
K8 -0.00031 0.00080 -0.00047
K9 -0.00230 0.00244 -0.00110
K10 0.00061 -0.00052 0.00122
K11 -0.00731 0.00799 -0.00495
K12 0.00226 -0.00228 -0.00078
K13 -0.00187 0.00098 0.00148
K14 -0.00047 -0.00175 0.00066
K15 0.00000 -0.00091 0.00062
K16 0.00076 0.00024 0.00101
Ca1 -0.00485 0.00574 0.00841
Br1 -0.00074 -0.00096 -0.00030
Br2 -0.00117 0.00120 -0.00118
Br3 0.00109 0.00322 0.00238
Br4 0.00027 0.00248 0.00051
Br5 -0.00118 -0.00006 0.00053
Br6 0.00293 -0.00120 0.00142
Br7 -0.00092 0.00068 0.00105
Br8 0.00026 0.00067 0.00005
Br9 -0.00221 0.00026 -0.00475
Br10 0.00075 0.00111 -0.00297
Br11 -0.00158 0.00085 -0.00042
Br12 0.00084 -0.00128 0.00028
Br13 -0.00115 0.00021 0.00038
Br14 -0.00069 0.00056 0.00050
Br15 0.00176 0.00168 -0.00102
Br16 -0.00086 -0.00091 -0.00105
Br17 0.01299 -0.03398 -0.00629
Br18 0.00047 0.00119 0.00014
Br19 0.00008 -0.00055 0.00106
Br20 -0.00001 -0.00003 0.00046
Br21 0.00021 0.00014 -0.00030
Br22 -0.00063 -0.00161 0.00104
Br23 0.00063 0.00310 -0.00201
Br24 -0.00024 0.00076 0.00091
Br25 0.00051 -0.00028 0.00044
Br26 0.00003 -0.00178 0.00045
Br27 -0.00094 -0.00026 0.00075
Br28 -0.00035 0.00001 0.00095
Br29 0.00041 -0.00016 -0.00024
Br30 0.00058 0.00157 0.00136
Br31 0.00113 0.00140 -0.00069
Br32 -0.00217 0.00001 0.00080
Pb1 0.00063 -0.00163 -0.00134
Pb2 -0.00271 -0.00116 0.00079
Pb3 -0.00164 -0.00077 0.00139
Pb4 -0.00009 -0.00122 0.00276
Pb5 0.00123 -0.00144 -0.00255
Pb6 -0.00058 0.00278 0.00193
Pb7 0.00157 0.00338 -0.00118
Pb8 -0.00582 -0.00085 0.00250
Pb9 0.00237 -0.00549 -0.00177
Pb10 -0.00021 -0.00096 -0.00182
Pb11 0.00160 0.00146 0.00043

Br17 moved by 0.00646 -0.01354 -0.00002
O1 -0.00092 -0.00247 -0.00428
O2 0.00270 0.00864 -0.00409
O3 -0.00041 -0.00273 0.00308
O4 0.00226 0.00089 -0.00137
K1 -0.00103 -0.00045 -0.00106
K2 0.00105 -0.00095 -0.00065
K3 -0.00227 -0.00469 0.00078
K4 -0.00029 0.00101 0.00177
K5 0.00011 -0.00165 -0.00109
K6 -0.00074 -0.00066 -0.00135
K7 0.00085 0.00145 0.00023
K8 -0.00039 0.00085 -0.00016
K9 0.00263 -0.00401 0.00028
K10 0.00117 -0.00018 0.00095
K11 0.00836 -0.00769 0.00567
K12 0.00228 -0.00239 -0.00050
K13 -0.00194 0.00185 0.00211
K14 -0.00012 -0.00161 -0.00013
K15 -0.00004 -0.00086 0.00050
K16 0.00045 0.00132 0.00051
Ca1 0.00220 -0.00489 -0.00664
Br1 -0.00093 -0.00096 -0.00003
Br2 0.00009 0.00118 -0.00064
Br3 -0.00120 -0.00293 -0.00681
Br4 0.00127 0.00141 0.00050
Br5 -0.00028 0.00152 0.00104
Br6 -0.00118 -0.00155 -0.00251
Br7 -0.00078 0.00076 0.00036
Br8 0.00062 0.00057 0.00039
Br9 0.00140 0.00149 0.00351
Br10 -0.00040 -0.00142 -0.00027
Br11 -0.00077 -0.00098 -0.00040
Br12 0.00019 -0.00154 -0.00067
Br13 0.00033 0.00019 -0.00014
Br14 -0.00056 0.00016 0.00044
Br15 0.00007 -0.00169 -0.00042
Br16 -0.00070 -0.00106 -0.00103
Br17 -0.01153 0.03126 0.00536
Br18 0.00071 0.00200 -0.00010
Br19 -0.00005 -0.00092 0.00084
Br20 -0.00044 0.00119 0.00127
Br21 -0.00006 0.00128 -0.00001
Br22 -0.00102 -0.00218 0.00033
Br23 0.00019 0.00026 -0.00055
Br24 0.00109 0.00176 0.00158
Br25 0.00065 0.00001 0.00036
Br26 0.00013 -0.00176 -0.00152
Br27 -0.00090 -0.00031 0.00047
Br28 -0.00108 -0.00026 0.00099
Br29 0.00055 -0.00020 0.00009
Br30 0.00054 0.00151 0.00121
Br31 0.00111 0.00108 -0.00184
Br32 0.00250 -0.00272 -0.00255
Pb1 -0.00009 0.00172 -0.00250
Pb2 -0.00335 0.00254 0.00281
Pb3 -0.00140 -0.00121 -0.00005
Pb4 -0.00202 -0.00651 0.00201
Pb5 0.00009 -0.00225 -0.00294
Pb6 0.00066 -0.00011 0.00487
Pb7 0.00158 0.00360 -0.00040
Pb8 -0.00591 -0.00027 0.00284
Pb9 0.00297 -0.00546 -0.00135
Pb10 -0.00162 -0.00029 -0.00284
Pb11 0.00360 0.00033 0.00380

Br17 moved by -0.00284 -0.00414 0.01413
O1 0.00423 0.00371 -0.00055
O2 0.00249 0.00842 -0.00283
O3 -0.00101 -0.00311 0.00373
O4 0.00243 0.00231 -0.00334
K1 -0.00092 -0.00043 -0.00160
K2 0.00126 -0.00090 -0.00138
K3 -0.00273 -0.00399 0.00227
K4 0.00018 0.00046 0.00151
K5 -0.00200 -0.00081 0.00310
K6 0.00003 -0.00027 -0.00060
K7 0.00069 0.00160 0.00052
K8 -0.00036 0.00072 -0.00078
K9 0.00082 -0.00222 0.00137
K10 0.00104 -0.00023 0.00097
K11 0.00403 -0.00374 0.00406
K12 0.00223 -0.00228 -0.00120
K13 -0.00166 0.00136 0.00157
K14 -0.00033 -0.00114 -0.00047
K15 -0.00009 -0.00084 0.00004
K16 0.00086 0.00091 0.00148
Ca1 -0.00926 0.00228 0.02465
Br1 -0.00097 -0.00098 0.00073
Br2 -0.00022 0.00108 -0.00076
Br3 0.00047 0.00265 -0.00053
Br4 0.00092 0.00157 -0.00043
Br5 -0.00174 0.00041 0.00064
Br6 -0.00038 -0.00144 -0.00216
Br7 -0.00090 0.00096 0.00129
Br8 0.00085 0.00047 0.00111
Br9 0.00469 -0.00032 0.00524
Br10 -0.00050 -0.00305 -0.00046
Br11 -0.00103 -0.00025 -0.00097
Br12 0.00039 -0.00097 -0.00003
Br13 -0.00083 0.00052 0.00007
Br14 -0.00065 0.00011 0.00069
Br15 0.00053 -0.00078 -0.00106
Br16 -0.00063 -0.00110 -0.00065
Br17 0.00773 0.00372 -0.04853
Br18 0.00066 0.00180 0.00021
Br19 -0.00002 -0.00087 0.00126
Br20 -0.00199 -0.00069 0.00228
Br21 0.00042 0.00102 0.00097
Br22 -0.00063 -0.00153 0.00124
Br23 0.00050 0.00087 -0.00149
Br24 0.00020 0.00160 0.00025
Br25 0.00029 -0.00030 0.00082
Br26 0.00043 -0.00090 0.00227
Br27 -0.00097 -0.00021 0.00103
Br28 -0.00049 -0.00010 0.00108
Br29 0.00050 -0.00018 0.00063
Br30 0.00050 0.00179 0.00200
Br31 0.00117 0.00141 -0.00046
Br32 -0.00168 0.00035 -0.00104
Pb1 0.00024 0.00083 -0.00036
Pb2 -0.00339 -0.00076 0.00314
Pb3 -0.00122 -0.00049 -0.00113
Pb4 -0.00318 -0.00321 0.00722
Pb5 0.00132 -0.00221 -0.00294
Pb6 -0.00128 -0.00028 0.00251
Pb7 0.00165 0.00314 -0.00216
Pb8 -0.00572 -0.00036 0.00183
Pb9 0.00284 -0.00542 -0.00298
Pb10 -0.00190 0.00019 -0.00357
Pb11 0.00214 0.00008 0.00074

Br17 moved by 0.00284 0.00414 -0.01413
O1 -0.00305 -0.00646 -0.00062
O2 0.00300 0.00883 -0.00485
O3 0.00030 -0.00192 0.00193
O4 -0.00091 0.00378 -0.00033
K1 -0.00110 -0.00043 -0.00070
K2 0.00092 -0.00078 -0.00001
K3 0.00327 0.00315 -0.00089
K4 -0.00003 0.00065 0.00182
K5 0.00130 -0.00069 -0.00443
K6 -0.00075 -0.00001 -0.00190
K7 0.00040 0.00031 0.00007
K8 -0.00034 0.00094 0.00014
K9 -0.00021 0.00033 -0.00211
K10 0.00075 -0.00048 0.00121
K11 -0.00326 0.00427 -0.00365
K12 0.00232 -0.00239 -0.00008
K13 -0.00215 0.00147 0.00202
K14 -0.00026 -0.00223 0.00099
K15 0.00005 -0.00092 0.00108
K16 0.00035 0.00065 0.00003
Ca1 0.00714 -0.00193 -0.02444
Br1 -0.00070 -0.00094 -0.00107
Br2 -0.00087 0.00130 -0.00107
Br3 -0.00060 -0.00240 -0.00400
Br4 0.00064 0.00232 0.00145
Br5 0.00029 0.00105 0.00092
Br6 0.00214 -0.00131 0.00110
Br7 -0.00079 0.00049 0.00013
Br8 0.00003 0.00077 -0.00067
Br9 -0.00560 0.00211 -0.00657
Br10 0.00086 0.00269 -0.00277
Br11 -0.00131 0.00012 0.00015
Br12 0.00065 -0.00186 -0.00036
Br13 0.00002 -0.00012 0.00016
Br14 -0.00059 0.00060 0.00025
Br15 0.00131 0.00077 -0.00039
Br16 -0.00093 -0.00087 -0.00142
Br17 -0.00654 -0.00587 0.04908
Br18 0.00052 0.00140 -0.00017
Br19 0.00006 -0.00060 0.00065
Br20 0.00157 0.00188 -0.00057
Br21 -0.00026 0.00041 -0.00126
Br22 -0.00103 -0.00227 0.00012
Br23 0.00031 0.00248 -0.00107
Br24 0.00065 0.00092 0.00224
Br25 0.00087 0.00003 -0.00002
Br26 -0.00028 -0.00264 -0.00338
Br27 -0.00087 -0.00036 0.00019
Br28 -0.00094 -0.00015 0.00087
Br29 0.00047 -0.00018 -0.00079
Br30 0.00062 0.00129 0.00057
Br31 0.00107 0.00107 -0.00207
Br32 0.00198 -0.00305 -0.00065
Pb1 0.00030 -0.00074 -0.00345
Pb2 -0.00267 0.00214 0.00044
Pb3 -0.00182 -0.00148 0.00246
Pb4 0.00118 -0.00442 -0.00244
Pb5 0.00000 -0.00148 -0.00254
Pb6 0.00137 0.00296 0.00427
Pb7 0.00150 0.00385 0.00059
Pb8 -0.00601 -0.00076 0.00351
Pb9 0.00251 -0.00554 -0.00013
Pb10 0.00007 -0.00145 -0.00109
Pb11 0.00307 0.00169 0.00351

Br18 moved by 0.01500 -0.00001 0.00000
O1 0.00258 -0.00138 0.00195
O2 0.00339 0.00842 -0.00401
O3 0.00004 -0.00249 0.00260
O4 0.00072 0.00272 -0.00150
K1 -0.00125 -0.00085 -0.00089
K2 0.01411 -0.00503 0.00578
K3 0.00012 -0.00030 0.00095
K4 0.00015 0.00053 0.00163
K5 -0.00024 -0.00076 -0.00087
K6 0.00053 -0.00018 -0.00209
K7 0.00072 0.00147 0.00034
K8 0.00091 0.00015 -0.00287
K9 0.00032 -0.00109 -0.00067
K10 0.00087 -0.00037 0.00108
K11 0.00021 0.00031 0.00032
K12 0.00237 -0.00219 -0.00062
K13 -0.00150 0.00009 0.00172
K14 -0.00132 -0.00165 0.00009
K15 0.00025 -0.00097 0.00089
K16 0.00082 0.00063 0.00084
Ca1 -0.00364 -0.00014 0.00109
Br1 -0.00010 -0.00144 0.00033
Br2 -0.00057 0.00122 -0.00096
Br3 -0.00007 0.00011 -0.00231
Br4 0.00034 0.00175 0.00112
Br5 -0.00090 0.00082 0.00079
Br6 0.00072 -0.00373 0.00179
Br7 -0.00094 0.00067 0.00070
Br8 -0.00137 -0.00065 -0.00038
Br9 0.00249 0.00142 0.00059
Br10 0.00022 -0.00007 -0.00143
Br11 -0.00106 0.00006 -0.00040
Br12 0.00100 -0.00253 -0.00003
Br13 -0.00043 0.00016 0.00018
Br14 0.00229 0.00428 -0.00046
Br15 0.00089 -0.00021 -0.00060
Br16 -0.00086 -0.00110 -0.00073
Br17 0.00108 -0.00132 -0.00023
Br18 -0.02793 0.00024 -0.00550
Br19 -0.00005 -0.00060 0.00101
Br20 0.00164 -0.00005 -0.00011
Br21 0.00008 0.00063 -0.00017
Br22 -0.00075 -0.00200 0.00058
Br23 0.00067 0.00173 -0.00127
Br24 0.00038 0.00125 0.00095
Br25 0.00068 -0.00012 0.00037
Br26 0.00163 -0.00121 -0.00087
Br27 0.00118 0.00186 0.00232
Br28 -0.00057 -0.00010 0.00105
Br29 0.00374 0.00258 -0.00271
Br30 0.00063 0.00172 0.00130
Br31 0.00141 0.00105 -0.00147
Br32 0.00122 -0.00084 -0.00145
Pb1 0.00017 0.00005 -0.00221
Pb2 -0.00385 0.00058 0.00110
Pb3 -0.00167 -0.00096 0.00028
Pb4 -0.00073 -0.00368 0.00158
Pb5 0.00084 -0.00189 -0.00262
Pb6 -0.00229 0.00291 0.00179
Pb7 0.00025 0.00270 -0.00022
Pb8 -0.00639 -0.00048 0.00226
Pb9 0.00159 -0.00510 -0.00110
Pb10 0.00267 0.00228 -0.00092
Pb11 0.00255 0.00105 0.00232

Br18 moved by -0.01500 0.00001 0.00000
O1 -0.00135 -0.00135 -0.00310
O2 0.00210 0.00883 -0.00368
O3 -0.00074 -0.00254 0.00306
O4 0.00084 0.00333 -0.00218
K1 -0.00077 -0.00002 -0.00142
K2 -0.01262 0.00362 -0.00760
K3 0.00037 -0.00059 0.00039
K4 0.00001 0.00059 0.00170
K5 -0.00027 -0.00077 -0.00080
K6 -0.00123 -0.00011 -0.00043
K7 0.00038 0.00045 0.00025
K8 -0.00163 0.00150 0.00224
K9 0.00030 -0.00080 -0.00009
K10 0.00091 -0.00034 0.00109
K11 0.00042 0.00033 0.00005
K12 0.00217 -0.00249 -0.00066
K13 -0.00233 0.00270 0.00188
K14 0.00073 -0.00171 0.00043
K15 -0.00029 -0.00080 0.00023
K16 0.00039 0.00093 0.00068
Ca1 0.00102 0.00093 0.00078
Br1 -0.00157 -0.00046 -0.00067
Br2 -0.00052 0.00116 -0.00086
Br3 -0.00006 0.00012 -0.00220
Br4 0.00121 0.00214 -0.00011
Br5 -0.00056 0.00065 0.00077
Br6 0.00100 0.00097 -0.00287
Br7 -0.00075 0.00078 0.00071
Br8 0.00225 0.00185 0.00083
Br9 -0.00323 0.00039 -0.00178
Br10 0.00015 -0.00023 -0.00183
Br11 -0.00129 -0.00019 -0.00042
Br12 0.00004 -0.00033 -0.00037
Br13 -0.00038 0.00024 0.00005
Br14 -0.00355 -0.00360 0.00141
Br15 0.00094 0.00019 -0.00085
Br16 -0.00069 -0.00087 -0.00135
Br17 0.00052 -0.00132 -0.00050
Br18 0.02962 0.00253 0.00601
Br19 0.00008 -0.00087 0.00089
Br20 -0.00210 0.00124 0.00184
Br21 0.00008 0.00079 -0.00013
Br22 -0.00090 -0.00180 0.00078
Br23 0.00014 0.00162 -0.00129
Br24 0.00050 0.00127 0.00154
Br25 0.00048 -0.00016 0.00043
Br26 -0.00146 -0.00233 -0.00022
Br27 -0.00303 -0.00245 -0.00113
Br28 -0.00086 -0.00015 0.00090
Br29 -0.00271 -0.00287 0.00249
Br30 0.00049 0.00136 0.00128
Br31 0.00082 0.00143 -0.00107
Br32 -0.00093 -0.00186 -0.00025
Pb1 0.00036 0.00005 -0.00163
Pb2 -0.00222 0.00082 0.00250
Pb3 -0.00138 -0.00102 0.00106
Pb4 -0.00129 -0.00393 0.00320
Pb5 0.00047 -0.00180 -0.00288
Pb6 0.00244 -0.00026 0.00499
Pb7 0.00290 0.00430 -0.00136
Pb8 -0.00535 -0.00064 0.00308
Pb9 0.00376 -0.00586 -0.00202
Pb10 -0.00445 -0.00334 -0.00375
Pb11 0.00266 0.00073 0.00191

Br18 moved by -0.00646 0.01354 0.00002
O1 -0.00175 -0.00111 -0.00307
O2 0.00297 0.00851 -0.00403
O3 -0.00024 -0.00257 0.00258
O4 0.00017 0.00409 -0.00177
K1 -0.00144 -0.00078 -0.00079
K2 -0.00994 0.00382 -0.00661
K3 0.00033 -0.00056 0.00044
K4 0.00003 0.00062 0.00165
K5 -0.00025 -0.00080 -0.00078
K6 -0.00103 0.00101 0.00157
K7 0.00077 0.00005 0.00019
K8 -0.00089 0.00244 0.00236
K9 0.00013 -0.00086 -0.00052
K10 0.00091 -0.00032 0.00121
K11 0.00037 0.00034 0.00030
K12 0.00277 -0.00301 -0.00061
K13 -0.00307 0.00070 0.00170
K14 -0.00079 -0.00161 0.00014
K15 -0.00021 -0.00069 0.00114
K16 0.00029 0.00067 0.00109
Ca1 -0.00065 0.00166 0.00068
Br1 -0.00116 -0.00071 -0.00055
Br2 -0.00051 0.00115 -0.00103
Br3 -0.00005 0.00010 -0.00222
Br4 0.00055 0.00243 0.00149
Br5 -0.00054 0.00052 0.00052
Br6 -0.00357 0.00356 -0.00702
Br7 -0.00094 0.00101 0.00092
Br8 -0.00035 0.00370 -0.00241
Br9 -0.00053 -0.00041 -0.00054
Br10 0.00009 0.00000 -0.00201
Br11 -0.00115 0.00001 -0.00041
Br12 -0.00016 0.00056 0.00002
Br13 -0.00038 0.00020 0.00012
Br14 0.00430 0.00760 -0.00131
Br15 0.00069 0.00052 -0.00117
Br16 -0.00065 -0.00132 -0.00120
Br17 0.00060 -0.00176 -0.00038
Br18 0.01192 -0.02864 0.00666
Br19 0.00026 0.00063 0.00116
Br20 -0.00163 0.00070 0.00160
Br21 0.00001 0.00088 -0.00030
Br22 -0.00104 -0.00205 0.00069
Br23 0.00057 0.00206 -0.00114
Br24 0.00040 0.00119 0.00135
Br25 0.00059 -0.00011 0.00026
Br26 -0.00105 -0.00238 -0.00009
Br27 0.00085 0.00079 0.00142
Br28 -0.00079 -0.00011 0.00093
Br29 0.00153 -0.00213 -0.00152
Br30 0.00067 0.00181 0.00114
Br31 0.00055 0.00153 -0.00097
Br32 0.00044 -0.00146 -0.00100
Pb1 0.00066 -0.00074 -0.00213
Pb2 -0.00210 -0.00085 0.00113
Pb3 -0.00151 -0.00092 0.00119
Pb4 0.00036 -0.00384 0.00384
Pb5 0.00049 -0.00176 -0.00250
Pb6 0.00486 0.00050 0.00504
Pb7 0.00174 0.00202 -0.00008
Pb8 -0.00604 -0.00041 0.00260
Pb9 0.00266 -0.00481 -0.00134
Pb10 -0.00194 0.00860 0.00052
Pb11 0.00281 0.00073 0.00187

Br18 moved by 0.00646 -0.01354 -0.00002
O1 0.00299 -0.00162 0.00192
O2 0.00252 0.00875 -0.00365
O3 -0.00046 -0.00246 0.00308
O4 0.00140 0.00196 -0.00191
K1 -0.00058 -0.00008 -0.00151
K2 0.01173 -0.00546 0.00498
K3 0.00016 -0.00032 0.00089
K4 0.00012 0.00049 0.00168
K5 -0.00026 -0.00073 -0.00089
K6 0.00033 -0.00131 -0.00407
K7 0.00032 0.00188 0.00040
K8 0.00020 -0.00079 -0.00309
K9 0.00049 -0.00103 -0.00024
K10 0.00087 -0.00039 0.00095
K11 0.00027 0.00030 0.00007
K12 0.00177 -0.00166 -0.00066
K13 -0.00077 0.00204 0.00190
K14 0.00020 -0.00175 0.00039
K15 0.00017 -0.00107 -0.00001
K16 0.00093 0.00089 0.00043
Ca1 -0.00198 -0.00088 0.00119
Br1 -0.00051 -0.00120 0.00022
Br2 -0.00059 0.00123 -0.00080
Br3 -0.00009 0.00013 -0.00229
Br4 0.00100 0.00146 -0.00047
Br5 -0.00092 0.00095 0.00105
Br6 0.00539 -0.00642 0.00612
Br7 -0.00076 0.00043 0.00050
Br8 0.00123 -0.00240 0.00280
Br9 -0.00030 0.00218 -0.00069
Br10 0.00028 -0.00030 -0.00124
Br11 -0.00119 -0.00014 -0.00041
Br12 0.00120 -0.00341 -0.00041
Br13 -0.00043 0.00020 0.00011
Br14 -0.00552 -0.00683 0.00224
Br15 0.00114 -0.00055 -0.00027
Br16 -0.00091 -0.00065 -0.00088
Br17 0.00100 -0.00088 -0.00036
Br18 -0.01074 0.03144 -0.00645
Br19 -0.00023 -0.00211 0.00075
Br20 0.00118 0.00048 0.00012
Br21 0.00015 0.00054 -0.00001
Br22 -0.00062 -0.00175 0.00068
Br23 0.00024 0.00129 -0.00142
Br24 0.00047 0.00133 0.00114
Br25 0.00058 -0.00017 0.00054
Br26 0.00123 -0.00115 -0.00100
Br27 -0.00268 -0.00134 -0.00020
Br28 -0.00063 -0.00015 0.00102
Br29 -0.00058 0.00173 0.00136
Br30 0.00045 0.00127 0.00144
Br31 0.00170 0.00095 -0.00156
Br32 -0.00014 -0.00123 -0.00072
Pb1 -0.00013 0.00084 -0.00170
Pb2 -0.00398 0.00224 0.00246
Pb3 -0.00154 -0.00106 0.00014
Pb4 -0.00240 -0.00378 0.00094
Pb5 0.00083 -0.00192 -0.00300
Pb6 -0.00477 0.00214 0.00173
Pb7 0.00140 0.00496 -0.00149
Pb8 -0.00571 -0.00072 0.00274
Pb9 0.00269 -0.00615 -0.00178
Pb10 0.00040 -0.00932 -0.00517
Pb11 0.00240 0.00105 0.00237

Br18 moved by -0.00284 -0.00414 0.01413
O1 0.00031 -0.00150 -0.00152
O2 0.00252 0.00875 -0.00353
O3 -0.00046 -0.00261 0.00327
O4 0.00121 0.00266 -0.00180
K1 -0.00078 -0.00032 -0.00132
K2 0.00662 -0.00304 0.00317
K3 0.00036 -0.00054 0.00036
K4 0.00005 0.00053 0.00119
K5 -0.00034 -0.00083 -0.00124
K6 -0.00212 0.00096 0.00953
K7 0.00042 0.00117 0.00066
K8 -0.00193 0.00334 0.00849
K9 0.00024 -0.00105 -0.00054
K10 0.00092 -0.00029 0.00065
K11 0.00040 0.00038 -0.00028
K12 0.00199 -0.00213 -0.00064
K13 -0.00195 0.00193 0.00320
K14 0.00026 -0.00177 0.00104
K15 0.00008 -0.00068 -0.00023
K16 0.00077 0.00109 0.00022
Ca1 -0.00042 0.00060 0.00137
Br1 -0.00087 -0.00107 0.00006
Br2 -0.00060 0.00107 -0.00050
Br3 0.00003 0.00011 -0.00174
Br4 0.00124 0.00247 -0.00011
Br5 -0.00075 0.00081 0.00163
Br6 0.00630 -0.00731 0.00477
Br7 -0.00101 0.00103 0.00115
Br8 0.00075 -0.00257 0.00118
Br9 0.00025 0.00148 -0.00110
Br10 0.00025 -0.00009 -0.00083
Br11 -0.00116 -0.00015 -0.00018
Br12 0.00051 -0.00179 -0.00091
Br13 -0.00036 0.00028 0.00039
Br14 -0.00244 -0.00233 0.00081
Br15 0.00108 -0.00035 -0.00018
Br16 -0.00016 -0.00117 -0.00042
Br17 0.00080 -0.00104 -0.00017
Br18 0.00089 0.01552 -0.03741
Br19 -0.00002 -0.00090 0.00028
Br20 -0.00124 0.00103 0.00075
Br21 0.00006 0.00075 0.00019
Br22 -0.00113 -0.00176 0.00107
Br23 0.00018 0.00156 -0.00137
Br24 0.00036 0.00130 0.00235
Br25 0.00087 -0.00033 0.00087
Br26 0.00028 -0.00179 -0.00134
Br27 -0.00012 0.00019 0.00056
Br28 -0.00072 -0.00008 0.00151
Br29 -0.00319 -0.00314 0.00135
Br30 0.00048 0.00151 0.00173
Br31 0.00088 0.00129 -0.00158
Br32 -0.00108 -0.00184 -0.00047
Pb1 0.00015 0.00015 -0.00263
Pb2 -0.00274 0.00121 0.00280
Pb3 -0.00197 -0.00072 -0.00018
Pb4 -0.00270 -0.00388 0.00155
Pb5 0.00052 -0.00189 -0.00419
Pb6 -0.00132 0.00135 0.00608
Pb7 0.00123 0.00401 -0.00074
Pb8 -0.00610 -0.00075 0.00204
Pb9 0.00335 -0.00592 -0.00195
Pb10 -0.00183 -0.00364 0.00149
Pb11 0.00288 0.00073 0.00136

Br18 moved by 0.00284 0.00414 -0.01413
O1 0.00089 -0.00122 0.00030
O2 0.00297 0.00850 -0.00414
O3 -0.00025 -0.00242 0.00240
O4 0.00036 0.00340 -0.00189
K1 -0.00123 -0.00054 -0.00099
K2 -0.00452 0.00136 -0.00453
K3 0.00014 -0.00035 0.00098
K4 0.00010 0.00058 0.00214
K5 -0.00017 -0.00070 -0.00043
K6 0.00130 -0.00112 -0.01135
K7 0.00067 0.00075 -0.00006
K8 0.00132 -0.00190 -0.00958
K9 0.00038 -0.00084 -0.00022
K10 0.00086 -0.00042 0.00151
K11 0.00024 0.00027 0.00065
K12 0.00255 -0.00254 -0.00064
K13 -0.00188 0.00085 0.00040
K14 -0.00086 -0.00160 -0.00051
K15 -0.00012 -0.00109 0.00135
K16 0.00045 0.00047 0.00130
Ca1 -0.00219 0.00019 0.00050
Br1 -0.00079 -0.00085 -0.00039
Br2 -0.00049 0.00131 -0.00132
Br3 -0.00016 0.00012 -0.00277
Br4 0.00031 0.00143 0.00112
Br5 -0.00070 0.00065 -0.00005
Br6 -0.00443 0.00440 -0.00573
Br7 -0.00068 0.00041 0.00026
Br8 0.00012 0.00388 -0.00075
Br9 -0.00107 0.00029 -0.00013
Br10 0.00012 -0.00020 -0.00243
Br11 -0.00118 0.00002 -0.00064
Br12 0.00052 -0.00103 0.00051
Br13 -0.00045 0.00013 -0.00016
Br14 0.00117 0.00300 0.00014
Br15 0.00076 0.00033 -0.00127
Br16 -0.00141 -0.00080 -0.00165
Br17 0.00080 -0.00160 -0.00057
Br18 0.00020 -0.01223 0.03705
Br19 0.00005 -0.00057 0.00162
Br20 0.00079 0.00014 0.00097
Br21 0.00010 0.00067 -0.00049
Br22 -0.00052 -0.00204 0.00029
Br23 0.00063 0.00179 -0.00119
Br24 0.00050 0.00123 0.00016
Br25 0.00029 0.00006 -0.00006
Br26 -0.00012 -0.00175 0.00026
Br27 -0.00171 -0.00075 0.00067
Br28 -0.00071 -0.00017 0.00044
Br29 0.00425 0.00284 -0.00154
Br30 0.00064 0.00157 0.00085
Br31 0.00136 0.00119 -0.00094
Br32 0.00135 -0.00086 -0.00124
Pb1 0.00038 -0.00006 -0.00120
Pb2 -0.00333 0.00018 0.00081
Pb3 -0.00107 -0.00126 0.00151
Pb4 0.00065 -0.00375 0.00325
Pb5 0.00079 -0.00179 -0.00132
Pb6 0.00142 0.00131 0.00075
Pb7 0.00191 0.00298 -0.00085
Pb8 -0.00564 -0.00037 0.00330
Pb9 0.00199 -0.00503 -0.00118
Pb10 0.00005 0.00249 -0.00613
Pb11 0.00233 0.00105 0.00287

Br19 moved by 0.01500 -0.00001 0.00000
O1 0.00101 -0.00102 0.00009
O2 0.00371 0.00842 -0.00373
O3 -0.00013 -0.00276 0.00270
O4 0.00066 0.00297 -0.00149
K1 0.00256 0.00015 0.00130
K2 0.00104 -0.00016 -0.00056
K3 0.00044 -0.00047 0.00065
K4 0.00012 0.00054 0.00164
K5 -0.00018 -0.00075 -0.00085
K6 -0.00032 -0.00010 -0.00114
K7 0.00315 0.00021 0.00271
K8 0.00043 0.00069 -0.00034
K9 0.00015 -0.00103 -0.00027
K10 0.00088 -0.00040 0.00103
K11 0.00028 0.00034 0.00026
K12 0.00993 -0.00517 -0.01017
K13 0.00972 -0.00706 -0.00571
K14 0.00275 0.00089 -0.00046
K15 -0.00018 -0.00092 0.00054
K16 0.00075 0.00092 0.00092
Ca1 -0.00141 0.00023 0.00097
Br1 -0.00184 -0.00071 0.00005
Br2 -0.00052 0.00121 -0.00092
Br3 -0.00017 0.00016 -0.00244
Br4 0.00096 0.00178 0.00051
Br5 -0.00080 0.00081 0.00096
Br6 0.00043 -0.00075 0.00039
Br7 -0.00138 0.00082 0.00067
Br8 0.00131 0.00021 0.00070
Br9 -0.00025 0.00152 -0.00062
Br10 0.00019 -0.00012 -0.00149
Br11 -0.00100 -0.00008 -0.00032
Br12 0.00592 -0.00022 0.00225
Br13 -0.00041 0.00017 0.00015
Br14 0.00393 0.00194 -0.00021
Br15 0.00081 0.00001 -0.00050
Br16 -0.00086 -0.00112 -0.00093
Br17 0.00084 -0.00123 -0.00037
Br18 0.00052 0.00183 0.00004
Br19 -0.03789 0.00744 0.01356
Br20 -0.00059 0.00019 0.00098
Br21 0.00016 0.00065 -0.00048
Br22 -0.00089 -0.00176 0.00062
Br23 0.00032 0.00216 -0.00269
Br24 0.00046 0.00124 0.00129
Br25 0.00050 0.00003 0.00067
Br26 0.00054 -0.00163 -0.00072
Br27 0.00130 -0.00159 0.00175
Br28 -0.00049 -0.00008 0.00108
Br29 0.00070 0.00010 0.00005
Br30 0.00098 0.00145 0.00148
Br31 0.00339 0.00243 -0.00240
Br32 0.00090 -0.00136 -0.00128
Pb1 0.00013 0.00021 -0.00225
Pb2 -0.00438 0.00031 0.00056
Pb3 -0.00134 -0.00083 0.00053
Pb4 -0.00097 -0.00406 0.00194
Pb5 0.00063 -0.00186 -0.00304
Pb6 -0.00106 -0.00138 0.00216
Pb7 -0.00112 0.00385 -0.00092
Pb8 -0.00633 -0.00031 0.00212
Pb9 0.00206 -0.00581 -0.00127
Pb10 -0.00257 -0.00189 -0.00256
Pb11 0.00254 0.00071 0.00277

Br19 moved by -0.01500 0.00001 0.00000
O1 0.00018 -0.00170 -0.00128
O2 0.00177 0.00884 -0.00396
O3 -0.00057 -0.00226 0.00296
O4 0.00089 0.00310 -0.00218
K1 -0.00471 -0.00106 -0.00380
K2 0.00114 -0.00153 -0.00083
K3 0.00006 -0.00042 0.00069
K4 0.00004 0.00058 0.00169
K5 -0.00032 -0.00079 -0.00082
K6 -0.00040 -0.00018 -0.00136
K7 -0.00203 0.00169 -0.00202
K8 -0.00113 0.00098 -0.00031
K9 0.00047 -0.00086 -0.00049
K10 0.00090 -0.00030 0.00114
K11 0.00035 0.00030 0.00011
K12 -0.00520 0.00039 0.00852
K13 -0.01390 0.01030 0.00967
K14 -0.00339 -0.00438 0.00103
K15 0.00014 -0.00084 0.00058
K16 0.00046 0.00064 0.00060
Ca1 -0.00121 0.00055 0.00090
Br1 0.00017 -0.00117 -0.00035
Br2 -0.00057 0.00117 -0.00091
Br3 0.00004 0.00007 -0.00207
Br4 0.00059 0.00211 0.00051
Br5 -0.00065 0.00065 0.00061
Br6 0.00131 -0.00201 -0.00148
Br7 -0.00033 0.00062 0.00075
Br8 -0.00042 0.00103 -0.00026
Br9 -0.00056 0.00025 -0.00061
Br10 0.00018 -0.00017 -0.00177
Br11 -0.00134 -0.00005 -0.00049
Br12 -0.00473 -0.00258 -0.00257
Br13 -0.00040 0.00023 0.00008
Br14 -0.00526 -0.00126 0.00116
Br15 0.00103 -0.00002 -0.00095
Br16 -0.00070 -0.00085 -0.00115
Br17 0.00076 -0.00142 -0.00036
Br18 0.00066 0.00135 0.00000
Br19 0.03818 -0.00908 -0.01163
Br20 0.00015 0.00098 0.00074
Br21 -0.00001 0.00077 0.00017
Br22 -0.00077 -0.00204 0.00074
Br23 0.00050 0.00119 0.00013
Br24 0.00041 0.00128 0.00121
Br25 0.00067 -0.00031 0.00013
Br26 -0.00038 -0.00190 -0.00037
Br27 -0.00315 0.00105 -0.00055
Br28 -0.00094 -0.00017 0.00086
Br29 0.00027 -0.00046 -0.00021
Br30 0.00014 0.00163 0.00109
Br31 -0.00113 0.00007 -0.00016
Br32 -0.00061 -0.00133 -0.00043
Pb1 0.00040 -0.00012 -0.00160
Pb2 -0.00168 0.00106 0.00301
Pb3 -0.00170 -0.00115 0.00079
Pb4 -0.00105 -0.00356 0.00284
Pb5 0.00068 -0.00183 -0.00246
Pb6 0.00115 0.00404 0.00463
Pb7 0.00427 0.00313 -0.00065
Pb8 -0.00540 -0.00081 0.00322
Pb9 0.00328 -0.00516 -0.00185
Pb10 0.00074 0.00066 -0.00211
Pb11 0.00268 0.00107 0.00147

Br19 moved by -0.00646 0.01354 0.00002
O1 0.00106 -0.00148 -0.00038
O2 0.00199 0.00953 -0.00441
O3 -0.00036 -0.00143 0.00330
O4 0.00086 0.00265 -0.00186
K1 -0.00200 0.00086 -0.00149
K2 0.00176 -0.00225 -0.00072
K3 0.00017 -0.00048 0.00099
K4 0.00007 0.00047 0.00173
K5 -0.00029 -0.00064 -0.00084
K6 -0.00017 -0.00052 -0.00146
K7 -0.00110 0.00295 -0.00183
K8 -0.00088 -0.00095 0.00118
K9 0.00029 -0.00100 -0.00031
K10 0.00083 -0.00038 0.00104
K11 0.00036 0.00032 0.00006
K12 -0.00346 0.00052 0.00647
K13 -0.01520 0.01152 0.01054
K14 0.00065 0.00255 -0.00065
K15 0.00005 -0.00089 0.00049
K16 0.00064 0.00096 0.00054
Ca1 -0.00158 -0.00053 0.00113
Br1 -0.00044 0.00460 0.00477
Br2 -0.00056 0.00117 -0.00088
Br3 -0.00007 0.00015 -0.00241
Br4 0.00063 0.00197 0.00048
Br5 -0.00073 0.00077 0.00093
Br6 0.00216 -0.00065 0.00114
Br7 -0.00040 0.00044 0.00012
Br8 -0.00034 0.00092 -0.00015
Br9 -0.00009 0.00129 -0.00074
Br10 0.00021 -0.00002 -0.00099
Br11 -0.00119 -0.00010 -0.00046
Br12 -0.00139 -0.00254 -0.00106
Br13 -0.00042 0.00020 0.00007
Br14 -0.00151 -0.00068 0.00063
Br15 0.00095 -0.00022 -0.00087
Br16 -0.00105 -0.00058 -0.00119
Br17 0.00087 -0.00113 -0.00041
Br18 0.00074 0.00293 0.00029
Br19 0.02416 -0.02526 -0.01460
Br20 -0.00019 0.00170 0.00013
Br21 -0.00004 0.00049 0.00009
Br22 -0.00043 -0.00181 0.00081
Br23 0.00089 0.00108 -0.00160
Br24 0.00039 0.00133 0.00124
Br25 0.00080 -0.00035 0.00052
Br26 0.00016 -0.00130 -0.00046
Br27 -0.00407 0.00107 -0.00094
Br28 -0.00079 -0.00011 0.00083
Br29 0.00075 -0.00007 -0.00016
Br30 0.00046 0.00141 0.00106
Br31 0.00199 0.00137 -0.00183
Br32 -0.00055 -0.00100 -0.00035
Pb1 0.00033 -0.00001 -0.00190
Pb2 -0.00247 0.00118 0.00230
Pb3 -0.00102 -0.00145 -0.00134
Pb4 -0.00171 -0.00348 0.00198
Pb5 0.00067 -0.00175 -0.00277
Pb6 -0.00204 0.00129 0.00280
Pb7 0.00306 0.00388 -0.00071
Pb8 -0.00523 -0.00124 0.00341
Pb9 0.00208 -0.00746 -0.00194
Pb10 -0.00068 -0.00098 -0.00177
Pb11 0.00243 0.00111 0.00238

Br19 moved by 0.00646 -0.01354 -0.00002
O1 0.00014 -0.00124 -0.00082
O2 0.00350 0.00772 -0.00328
O3 -0.00035 -0.00360 0.00235
O4 0.00071 0.00342 -0.00183
K1 -0.00001 -0.00172 -0.00081
K2 0.00042 0.00056 -0.00067
K3 0.00032 -0.00041 0.00034
K4 0.00009 0.00064 0.00160
K5 -0.00021 -0.00090 -0.00083
K6 -0.00055 0.00024 -0.00104
K7 0.00222 -0.00102 0.00250
K8 0.00017 0.00261 -0.00181
K9 0.00033 -0.00089 -0.00045
K10 0.00096 -0.00033 0.00113
K11 0.00027 0.00032 0.00030
K12 0.00812 -0.00517 -0.00793
K13 0.01079 -0.00833 -0.00647
K14 -0.00136 -0.00606 0.00122
K15 -0.00009 -0.00088 0.00063
K16 0.00057 0.00061 0.00098
Ca1 -0.00103 0.00133 0.00074
Br1 -0.00125 -0.00662 -0.00521
Br2 -0.00053 0.00121 -0.00095
Br3 -0.00006 0.00008 -0.00210
Br4 0.00092 0.00193 0.00053
Br5 -0.00072 0.00069 0.00064
Br6 -0.00041 -0.00210 -0.00221
Br7 -0.00130 0.00100 0.00130
Br8 0.00123 0.00032 0.00059
Br9 -0.00072 0.00048 -0.00049
Br10 0.00015 -0.00028 -0.00227
Br11 -0.00115 -0.00003 -0.00036
Br12 0.00243 -0.00028 0.00067
Br13 -0.00039 0.00020 0.00017
Br14 0.00029 0.00140 0.00031
Br15 0.00089 0.00020 -0.00057
Br16 -0.00051 -0.00139 -0.00089
Br17 0.00072 -0.00151 -0.00033
Br18 0.00044 0.00028 -0.00025
Br19 -0.02350 0.02359 0.01617
Br20 -0.00025 -0.00053 0.00160
Br21 0.00019 0.00093 -0.00040
Br22 -0.00123 -0.00199 0.00055
Br23 -0.00007 0.00228 -0.00098
Br24 0.00048 0.00119 0.00126
Br25 0.00036 0.00007 0.00029
Br26 0.00000 -0.00224 -0.00063
Br27 0.00218 -0.00161 0.00213
Br28 -0.00064 -0.00015 0.00112
Br29 0.00022 -0.00029 0.00000
Br30 0.00066 0.00166 0.00151
Br31 0.00025 0.00110 -0.00070
Br32 0.00083 -0.00170 -0.00136
Pb1 0.00020 0.00010 -0.00194
Pb2 -0.00359 0.00021 0.00130
Pb3 -0.00202 -0.00054 0.00269
Pb4 -0.00032 -0.00414 0.00281
Pb5 0.00064 -0.00193 -0.00273
Pb6 0.00213 0.00140 0.00400
Pb7 0.00010 0.00311 -0.00087
Pb8 -0.00650 0.00013 0.00194
Pb9 0.00327 -0.00349 -0.00118
Pb10 -0.00117 -0.00030 -0.00290
Pb11 0.00279 0.00068 0.00185

Br19 moved by -0.00284 -0.00414 0.01413
O1 0.00023 -0.00132 -0.00116
O2 0.00230 0.00877 -0.00375
O3 -0.00034 -0.00237 0.00322
O4 0.00101 0.00277 -0.00140
K1 0.00030 -0.00043 0.00227
K2 0.00106 -0.00062 0.00008
K3 0.00006 -0.00004 -0.00023
K4 -0.00002 0.00084 0.00111
K5 -0.00032 -0.00098 -0.00152
K6 -0.00042 -0.00030 -0.00139
K7 0.00240 -0.00086 0.00611
K8 -0.00035 0.00299 -0.00067
K9 0.00067 -0.00063 -0.00094
K10 0.00091 -0.00035 0.00059
K11 0.00032 0.00022 -0.00027
K12 -0.00626 0.00060 0.01137
K13 -0.00933 0.00678 0.00762
K14 -0.00225 -0.00506 0.00308
K15 0.00004 -0.00092 0.00057
K16 0.00068 0.00035 -0.00002
Ca1 -0.00078 0.00108 0.00113
Br1 -0.00070 0.00169 0.00022
Br2 -0.00056 0.00122 -0.00052
Br3 0.00004 -0.00008 -0.00116
Br4 0.00092 0.00192 0.00058
Br5 -0.00090 0.00097 0.00143
Br6 0.00240 0.00052 0.00108
Br7 -0.00165 0.00000 0.00287
Br8 -0.00026 0.00098 -0.00077
Br9 -0.00079 0.00051 -0.00079
Br10 0.00021 0.00007 -0.00074
Br11 -0.00136 -0.00002 0.00003
Br12 0.00101 -0.00110 -0.00097
Br13 -0.00031 0.00015 0.00057
Br14 -0.00210 0.00009 -0.00034
Br15 0.00119 0.00015 0.00002
Br16 -0.00073 -0.00111 -0.00092
Br17 0.00079 -0.00128 -0.00001
Br18 0.00062 0.00136 -0.00066
Br19 0.01663 -0.00610 -0.03535
Br20 -0.00011 -0.00053 0.00102
Br21 -0.00011 0.00091 0.00048
Br22 -0.00083 -0.00213 0.00089
Br23 -0.00110 0.00062 0.00202
Br24 0.00069 0.00119 0.00184
Br25 0.00081 -0.00002 0.00092
Br26 0.00029 -0.00201 -0.00146
Br27 0.00074 -0.00116 0.00048
Br28 -0.00101 -0.00025 0.00164
Br29 0.00050 -0.00046 -0.00075
Br30 0.00083 0.00154 0.00152
Br31 -0.00131 -0.00013 -0.00096
Br32 -0.00024 -0.00130 -0.00054
Pb1 0.00006 0.00031 -0.00292
Pb2 -0.00264 0.00062 0.00189
Pb3 -0.00148 -0.00127 -0.00037
Pb4 -0.00191 -0.00387 0.00171
Pb5 0.00056 -0.00196 -0.00389
Pb6 -0.00033 0.00119 0.00587
Pb7 0.00189 0.00271 0.00052
Pb8 -0.00600 -0.00059 0.00204
Pb9 0.00275 -0.00527 -0.00165
Pb10 -0.00020 -0.00003 -0.00116
Pb11 0.00381 0.00140 0.00052

Br19 moved by 0.00284 0.00414 -0.01413
O1 0.00097 -0.00141 -0.00005
O2 0.00319 0.00849 -0.00393
O3 -0.00037 -0.00265 0.00245
O4 0.00057 0.00329 -0.00229
K1 -0.00243 -0.00046 -0.00469
K2 0.00113 -0.00107 -0.00147
K3 0.00044 -0.00084 0.00157
K4 0.00018 0.00027 0.00222
K5 -0.00019 -0.00055 -0.00015
K6 -0.00030 0.00002 -0.00110
K7 -0.00110 0.00269 -0.00517
K8 -0.00035 -0.00134 0.00003
K9 -0.00005 -0.00125 0.00018
K10 0.00087 -0.00036 0.00158
K11 0.00031 0.00042 0.00064
K12 0.01127 -0.00549 -0.01314
K13 0.00537 -0.00380 -0.00400
K14 0.00155 0.00152 -0.00252
K15 -0.00008 -0.00085 0.00055
K16 0.00053 0.00120 0.00154
Ca1 -0.00184 -0.00029 0.00074
Br1 -0.00097 -0.00359 -0.00052
Br2 -0.00053 0.00117 -0.00130
Br3 -0.00017 0.00031 -0.00335
Br4 0.00064 0.00197 0.00044
Br5 -0.00056 0.00049 0.00014
Br6 -0.00064 -0.00325 -0.00215
Br7 -0.00004 0.00146 -0.00149
Br8 0.00115 0.00025 0.00122
Br9 -0.00002 0.00126 -0.00044
Br10 0.00016 -0.00037 -0.00251
Br11 -0.00099 -0.00010 -0.00085
Br12 0.00000 -0.00173 0.00056
Br13 -0.00050 0.00025 -0.00034
Br14 0.00088 0.00063 0.00127
Br15 0.00065 -0.00016 -0.00146
Br16 -0.00084 -0.00086 -0.00116
Br17 0.00080 -0.00137 -0.00073
Br18 0.00056 0.00184 0.00070
Br19 -0.01692 0.00496 0.03742
Br20 -0.00033 0.00170 0.00070
Br21 0.00027 0.00050 -0.00080
Br22 -0.00082 -0.00167 0.00047
Br23 0.00188 0.00271 -0.00451
Br24 0.00018 0.00134 0.00066
Br25 0.00036 -0.00025 -0.00012
Br26 -0.00013 -0.00153 0.00037
Br27 -0.00258 0.00059 0.00075
Br28 -0.00041 0.00000 0.00031
Br29 0.00046 0.00010 0.00060
Br30 0.00029 0.00154 0.00105
Br31 0.00359 0.00263 -0.00158
Br32 0.00053 -0.00140 -0.00117
Pb1 0.00047 -0.00022 -0.00092
Pb2 -0.00343 0.00076 0.00172
Pb3 -0.00156 -0.00070 0.00170
Pb4 -0.00013 -0.00374 0.00309
Pb5 0.00075 -0.00173 -0.00161
Pb6 0.00043 0.00150 0.00094
Pb7 0.00125 0.00427 -0.00210
Pb8 -0.00573 -0.00054 0.00330
Pb9 0.00259 -0.00570 -0.00147
Pb10 -0.00163 -0.00124 -0.00350
Pb11 0.00139 0.00037 0.00372

Br20 moved by 0.01500 -0.00001 0.00000
O1 0.00371 0.00330 -0.00012
O2 0.00262 0.00856 -0.00353
O3 -0.00050 -0.00253 0.00292
O4 0.00060 0.00408 -0.00207
K1 -0.00100 -0.00036 -0.00125
K2 0.00238 -0.00063 -0.00048
K3 0.00208 -0.00054 -0.00030
K4 0.00002 0.00059 0.00169
K5 -0.00043 -0.00077 -0.00060
K6 -0.00156 0.00107 -0.00221
K7 0.00147 0.00152 0.00027
K8 -0.00049 0.00099 -0.00006
K9 -0.00051 -0.00071 -0.00008
K10 0.00089 -0.00033 0.00106
K11 0.00063 0.00024 0.00028
K12 0.00237 -0.00251 -0.00049
K13 -0.00183 0.00200 0.00160
K14 0.00454 -0.00285 0.00200
K15 -0.00010 -0.00088 0.00065
K16 0.00066 0.00113 0.00098
Ca1 0.01161 0.01086 -0.00328
Br1 -0.00116 -0.00091 0.00000
Br2 -0.00055 0.00109 -0.00092
Br3 -0.00011 0.00005 -0.00244
Br4 0.00283 0.00326 0.00158
Br5 -0.00046 0.00062 0.00085
Br6 0.00138 -0.00127 -0.00055
Br7 -0.00082 0.00071 0.00067
Br8 0.00101 0.00081 0.00010
Br9 0.00228 0.00119 -0.00027
Br10 0.00018 0.00016 -0.00162
Br11 -0.00087 0.00000 -0.00042
Br12 0.00061 -0.00057 -0.00019
Br13 -0.00029 0.00025 0.00014
Br14 0.00001 0.00048 0.00050
Br15 0.00072 0.00022 -0.00059
Br16 -0.00085 -0.00100 -0.00121
Br17 0.00153 -0.00073 -0.00193
Br18 0.00247 0.00093 -0.00088
Br19 -0.00035 -0.00088 0.00095
Br20 -0.02857 -0.01326 0.00358
Br21 0.00002 0.00075 -0.00021
Br22 -0.00071 -0.00191 0.00072
Br23 0.00175 -0.00111 -0.00229
Br24 0.00061 0.00091 0.00235
Br25 0.00070 -0.00020 0.00048
Br26 0.00088 0.00089 0.00189
Br27 -0.00118 -0.00049 0.00056
Br28 -0.00079 -0.00011 0.00106
Br29 0.00111 -0.00026 -0.00024
Br30 0.00046 0.00172 0.00162
Br31 0.00121 0.00136 -0.00108
Br32 -0.00127 -0.00215 -0.00059
Pb1 0.00036 -0.00104 -0.00270
Pb2 -0.00262 -0.00090 0.00205
Pb3 -0.00144 -0.00100 0.00066
Pb4 -0.00176 -0.00490 0.00307
Pb5 0.00019 -0.00173 -0.00324
Pb6 -0.00145 0.00014 0.00243
Pb7 0.00190 0.00286 -0.00149
Pb8 -0.00568 -0.00056 0.00257
Pb9 0.00262 -0.00531 -0.00206
Pb10 -0.00377 -0.00119 -0.00203
Pb11 0.00271 0.00085 0.00214

Br20 moved by -0.01500 0.00001 0.00000
O1 -0.00253 -0.00605 -0.00109
O2 0.00287 0.00870 -0.00415
O3 -0.00021 -0.00250 0.00274
O4 0.00097 0.00199 -0.00161
K1 -0.00101 -0.00050 -0.00106
K2 -0.00019 -0.00106 -0.00092
K3 -0.00158 -0.00035 0.00166
K4 0.00013 0.00052 0.00164
K5 -0.00007 -0.00077 -0.00107
K6 0.00091 -0.00137 -0.00027
K7 -0.00038 0.00038 0.00032
K8 -0.00021 0.00067 -0.00057
K9 0.00113 -0.00118 -0.00069
K10 0.00090 -0.00037 0.00111
K11 0.00000 0.00040 0.00009
K12 0.00218 -0.00216 -0.00079
K13 -0.00198 0.00083 0.00199
K14 -0.00541 -0.00037 -0.00167
K15 0.00006 -0.00089 0.00048
K16 0.00056 0.00043 0.00054
Ca1 -0.01469 -0.01083 0.00536
Br1 -0.00050 -0.00100 -0.00033
Br2 -0.00054 0.00129 -0.00090
Br3 -0.00002 0.00018 -0.00207
Br4 -0.00124 0.00066 -0.00054
Br5 -0.00099 0.00084 0.00072
Br6 0.00037 -0.00148 -0.00053
Br7 -0.00088 0.00073 0.00074
Br8 -0.00013 0.00043 0.00034
Br9 -0.00311 0.00057 -0.00096
Br10 0.00019 -0.00045 -0.00163
Br11 -0.00147 -0.00012 -0.00040
Br12 0.00042 -0.00226 -0.00020
Br13 -0.00052 0.00015 0.00010
Br14 -0.00125 0.00024 0.00044
Br15 0.00111 -0.00025 -0.00085
Br16 -0.00071 -0.00097 -0.00087
Br17 0.00006 -0.00191 0.00120
Br18 -0.00127 0.00225 0.00090
Br19 0.00039 -0.00060 0.00096
Br20 0.02877 0.01510 -0.00191
Br21 0.00013 0.00067 -0.00010
Br22 -0.00094 -0.00189 0.00064
Br23 -0.00094 0.00449 -0.00026
Br24 0.00025 0.00161 0.00015
Br25 0.00047 -0.00007 0.00032
Br26 -0.00071 -0.00444 -0.00298
Br27 -0.00066 -0.00007 0.00066
Br28 -0.00064 -0.00014 0.00089
Br29 -0.00014 -0.00011 0.00007
Br30 0.00066 0.00136 0.00096
Br31 0.00103 0.00112 -0.00146
Br32 0.00156 -0.00051 -0.00113
Pb1 0.00017 0.00112 -0.00115
Pb2 -0.00345 0.00229 0.00155
Pb3 -0.00161 -0.00098 0.00067
Pb4 -0.00027 -0.00271 0.00171
Pb5 0.00113 -0.00196 -0.00226
Pb6 0.00153 0.00255 0.00438
Pb7 0.00125 0.00412 -0.00008
Pb8 -0.00606 -0.00056 0.00277
Pb9 0.00272 -0.00565 -0.00106
Pb10 0.00192 -0.00008 -0.00262
Pb11 0.00250 0.00093 0.00210

Br20 moved by -0.00646 0.01354 0.00002
O1 0.00255 0.00121 -0.00053
O2 0.00279 0.00865 -0.00370
O3 -0.00047 -0.00265 0.00290
O4 0.00127 0.00336 -0.00232
K1 -0.00081 -0.00051 -0.00086
K2 0.00047 0.00068 0.00014
K3 -0.00053 0.00112 0.00122
K4 0.00012 0.00051 0.00163
K5 -0.00023 -0.00072 -0.00077
K6 0.00061 0.00026 -0.00072
K7 0.00115 0.01085 0.00136
K8 -0.00028 0.00064 -0.00045
K9 0.00077 -0.00060 -0.00076
K10 0.00091 -0.00043 0.00095
K11 0.00016 0.00025 0.00063
K12 0.00204 -0.00236 -0.00035
K13 -0.00130 0.00018 0.00161
K14 -0.00338 0.00069 -0.00117
K15 -0.00001 -0.00089 0.00059
K16 0.00103 -0.00007 0.00065
Ca1 0.00315 0.00875 -0.00124
Br1 -0.00067 -0.00129 -0.00068
Br2 -0.00059 0.00129 -0.00093
Br3 -0.00011 0.00005 -0.00190
Br4 0.00096 0.00176 0.00044
Br5 -0.00081 0.00081 0.00069
Br6 0.00095 -0.00061 -0.00058
Br7 -0.00084 0.00077 0.00067
Br8 0.00048 0.00046 0.00021
Br9 -0.00061 0.00003 -0.00057
Br10 0.00022 -0.00009 -0.00171
Br11 -0.00123 0.00035 -0.00041
Br12 0.00121 -0.00084 0.00000
Br13 -0.00049 0.00010 0.00017
Br14 -0.00127 0.00048 0.00036
Br15 0.00130 0.00050 -0.00025
Br16 -0.00076 -0.00102 -0.00093
Br17 0.00118 -0.00185 -0.00087
Br18 -0.00079 0.00171 0.00066
Br19 -0.00018 0.00027 0.00009
Br20 -0.00057 -0.03543 0.00133
Br21 0.00012 0.00067 -0.00021
Br22 -0.00078 -0.00185 0.00074
Br23 -0.00289 0.00517 0.00038
Br24 0.00022 0.00115 0.00052
Br25 0.00046 -0.00006 0.00029
Br26 0.00210 -0.00018 0.00135
Br27 -0.00098 0.00002 0.00076
Br28 -0.00063 -0.00018 0.00104
Br29 0.00027 -0.00039 -0.00012
Br30 0.00051 0.00161 0.00138
Br31 0.00129 0.00142 -0.00111
Br32 0.00004 0.00476 -0.00321
Pb1 -0.00026 -0.00001 -0.00195
Pb2 -0.00409 -0.00074 0.00154
Pb3 -0.00159 -0.00083 0.00094
Pb4 -0.00179 -0.00428 0.00299
Pb5 0.00100 -0.00189 -0.00242
Pb6 -0.00103 0.00087 0.00353
Pb7 0.00163 0.00282 -0.00108
Pb8 -0.00591 -0.00053 0.00252
Pb9 0.00266 -0.00518 -0.00197
Pb10 -0.00019 0.00036 -0.00239
Pb11 0.00246 0.00090 0.00190

Br20 moved by 0.00646 -0.01354 -0.00002
O1 -0.00133 -0.00391 -0.00067
O2 0.00270 0.00860 -0.00398
O3 -0.00023 -0.00237 0.00276
O4 0.00029 0.00270 -0.00136
K1 -0.00121 -0.00035 -0.00144
K2 0.00173 -0.00237 -0.00157
K3 0.00102 -0.00199 0.00017
K4 0.00004 0.00060 0.00170
K5 -0.00028 -0.00082 -0.00089
K6 -0.00128 -0.00058 -0.00176
K7 0.00007 -0.00838 -0.00071
K8 -0.00042 0.00102 -0.00018
K9 -0.00015 -0.00129 0.00000
K10 0.00088 -0.00028 0.00121
K11 0.00048 0.00039 -0.00026
K12 0.00250 -0.00231 -0.00093
K13 -0.00251 0.00265 0.00198
K14 0.00260 -0.00398 0.00156
K15 -0.00003 -0.00088 0.00053
K16 0.00018 0.00163 0.00087
Ca1 -0.00598 -0.00804 0.00315
Br1 -0.00100 -0.00062 0.00034
Br2 -0.00050 0.00110 -0.00089
Br3 -0.00002 0.00018 -0.00261
Br4 0.00059 0.00213 0.00057
Br5 -0.00065 0.00066 0.00088
Br6 0.00080 -0.00213 -0.00050
Br7 -0.00086 0.00067 0.00074
Br8 0.00041 0.00078 0.00023
Br9 -0.00019 0.00174 -0.00065
Br10 0.00014 -0.00020 -0.00155
Br11 -0.00112 -0.00048 -0.00040
Br12 -0.00018 -0.00198 -0.00040
Br13 -0.00032 0.00030 0.00006
Br14 0.00003 0.00023 0.00058
Br15 0.00053 -0.00052 -0.00119
Br16 -0.00080 -0.00095 -0.00114
Br17 0.00043 -0.00079 0.00012
Br18 0.00199 0.00148 -0.00063
Br19 0.00021 -0.00174 0.00181
Br20 0.00038 0.03614 0.00032
Br21 0.00003 0.00075 -0.00009
Br22 -0.00087 -0.00195 0.00063
Br23 0.00364 -0.00176 -0.00291
Br24 0.00065 0.00137 0.00198
Br25 0.00071 -0.00021 0.00051
Br26 -0.00195 -0.00334 -0.00243
Br27 -0.00086 -0.00058 0.00046
Br28 -0.00080 -0.00007 0.00091
Br29 0.00070 0.00003 -0.00004
Br30 0.00061 0.00147 0.00120
Br31 0.00096 0.00106 -0.00143
Br32 0.00024 -0.00759 0.00157
Pb1 0.00080 0.00011 -0.00189
Pb2 -0.00197 0.00213 0.00206
Pb3 -0.00145 -0.00115 0.00040
Pb4 -0.00025 -0.00335 0.00180
Pb5 0.00032 -0.00180 -0.00308
Pb6 0.00110 0.00180 0.00327
Pb7 0.00153 0.00416 -0.00050
Pb8 -0.00582 -0.00059 0.00282
Pb9 0.00268 -0.00578 -0.00115
Pb10 -0.00165 -0.00162 -0.00228
Pb11 0.00275 0.00088 0.00234

Br20 moved by -0.00284 -0.00414 0.01413
O1 -0.00241 -0.00496 -0.00199
O2 0.00255 0.00870 -0.00331
O3 -0.00044 -0.00236 0.00333
O4 0.00104 0.00260 -0.00183
K1 -0.00120 -0.00033 -0.00153
K2 0.00071 -0.00092 0.00134
K3 -0.00084 -0.00055 0.00385
K4 0.00014 0.00050 0.00132
K5 -0.00012 -0.00073 -0.00140
K6 -0.00090 -0.00041 -0.00001
K7 0.00012 -0.00101 0.00122
K8 -0.00018 0.00076 -0.00063
K9 0.00075 -0.00118 -0.00033
K10 0.00082 -0.00036 0.00077
K11 0.00032 0.00073 -0.00040
K12 0.00243 -0.00193 -0.00121
K13 -0.00222 0.00143 0.00265
K14 0.00059 -0.00268 0.00263
K15 0.00008 -0.00087 0.00013
K16 0.00035 0.00089 0.00062
Ca1 -0.00988 -0.00872 0.00768
Br1 -0.00062 -0.00089 0.00159
Br2 -0.00053 0.00102 -0.00059
Br3 -0.00008 0.00020 -0.00132
Br4 0.00070 0.00175 -0.00023
Br5 -0.00073 0.00070 0.00096
Br6 0.00082 -0.00152 -0.00125
Br7 -0.00101 0.00066 0.00112
Br8 -0.00043 0.00040 0.00031
Br9 -0.00152 0.00119 -0.00153
Br10 0.00014 -0.00018 -0.00086
Br11 -0.00131 -0.00023 -0.00030
Br12 0.00001 -0.00198 -0.00089
Br13 -0.00039 0.00036 0.00026
Br14 -0.00044 -0.00005 0.00027
Br15 0.00111 0.00027 -0.00076
Br16 -0.00075 -0.00095 -0.00057
Br17 -0.00083 -0.00238 0.00116
Br18 -0.00051 0.00210 -0.00009
Br19 0.00030 -0.00171 0.00119
Br20 0.01192 0.01810 -0.01821
Br21 0.00002 0.00065 0.00024
Br22 -0.00066 -0.00176 0.00105
Br23 -0.00010 0.00285 -0.00212
Br24 0.00175 0.00072 0.00318
Br25 0.00108 -0.00047 0.00100
Br26 0.00168 0.00029 -0.00064
Br27 -0.00072 0.00006 0.00086
Br28 -0.00058 0.00002 0.00149
Br29 0.00048 -0.00009 -0.00004
Br30 0.00045 0.00173 0.00197
Br31 0.00119 0.00123 -0.00115
Br32 0.00078 -0.00541 -0.00051
Pb1 0.00010 0.00014 -0.00191
Pb2 -0.00236 0.00185 0.00286
Pb3 -0.00148 -0.00100 -0.00099
Pb4 -0.00037 -0.00288 0.00254
Pb5 -0.00028 -0.00165 -0.00439
Pb6 0.00036 0.00149 0.00556
Pb7 0.00147 0.00325 -0.00144
Pb8 -0.00597 -0.00085 0.00185
Pb9 0.00242 -0.00603 -0.00231
Pb10 0.00058 -0.00047 -0.00137
Pb11 0.00261 0.00084 0.00112

Br20 moved by 0.00284 0.00414 -0.01413
O1 0.00361 0.00222 0.00080
O2 0.00293 0.00855 -0.00436
O3 -0.00027 -0.00267 0.00233
O4 0.00053 0.00346 -0.00186
K1 -0.00081 -0.00054 -0.00078
K2 0.00154 -0.00085 -0.00296
K3 0.00126 -0.00025 -0.00224
K4 0.00001 0.00062 0.00201
K5 -0.00039 -0.00081 -0.00027
K6 0.00020 0.00012 -0.00248
K7 0.00097 0.00292 -0.00061
K8 -0.00052 0.00090 0.00000
K9 -0.00013 -0.00071 -0.00042
K10 0.00096 -0.00035 0.00140
K11 0.00032 -0.00008 0.00077
K12 0.00211 -0.00274 -0.00006
K13 -0.00158 0.00139 0.00094
K14 -0.00125 -0.00065 -0.00214
K15 -0.00012 -0.00089 0.00100
K16 0.00087 0.00067 0.00090
Ca1 0.00691 0.00914 -0.00585
Br1 -0.00105 -0.00102 -0.00195
Br2 -0.00056 0.00136 -0.00124
Br3 -0.00005 0.00004 -0.00318
Br4 0.00085 0.00213 0.00125
Br5 -0.00072 0.00076 0.00060
Br6 0.00093 -0.00123 0.00017
Br7 -0.00068 0.00078 0.00030
Br8 0.00132 0.00084 0.00013
Br9 0.00072 0.00058 0.00031
Br10 0.00022 -0.00011 -0.00241
Br11 -0.00103 0.00010 -0.00053
Br12 0.00102 -0.00085 0.00050
Br13 -0.00042 0.00004 -0.00003
Br14 -0.00081 0.00077 0.00067
Br15 0.00072 -0.00029 -0.00068
Br16 -0.00080 -0.00102 -0.00151
Br17 0.00240 -0.00028 -0.00189
Br18 0.00169 0.00109 0.00013
Br19 -0.00028 0.00025 0.00072
Br20 -0.01197 -0.01650 0.01991
Br21 0.00014 0.00077 -0.00055
Br22 -0.00099 -0.00204 0.00031
Br23 0.00092 0.00049 -0.00045
Br24 -0.00087 0.00180 -0.00066
Br25 0.00009 0.00019 -0.00020
Br26 -0.00151 -0.00382 -0.00043
Br27 -0.00112 -0.00063 0.00036
Br28 -0.00085 -0.00027 0.00045
Br29 0.00049 -0.00028 -0.00011
Br30 0.00067 0.00134 0.00060
Br31 0.00105 0.00125 -0.00138
Br32 -0.00048 0.00267 -0.00120
Pb1 0.00043 -0.00005 -0.00192
Pb2 -0.00371 -0.00046 0.00073
Pb3 -0.00157 -0.00098 0.00233
Pb4 -0.00167 -0.00473 0.00226
Pb5 0.00159 -0.00204 -0.00111
Pb6 -0.00027 0.00118 0.00124
Pb7 0.00169 0.00373 -0.00015
Pb8 -0.00576 -0.00027 0.00349
Pb9 0.00293 -0.00492 -0.00082
Pb10 -0.00242 -0.00079 -0.00330
Pb11 0.00260 0.00094 0.00311

Br21 moved by 0.01500 -0.00001 0.00000
O1 0.00055 -0.00131 -0.00055
O2 0.00254 0.00993 -0.00461
O3 0.00288 0.00452 0.00227
O4 0.00072 0.00300 -0.00162
K1 -0.00170 -0.00040 -0.00110
K2 0.00126 -0.00090 -0.00058
K3 0.00045 -0.00058 0.00073
K4 0.00015 0.00107 0.00144
K5 0.00238 -0.00142 0.00002
K6 -0.00044 -0.00012 -0.00109
K7 0.00058 0.00094 0.00034
K8 -0.00027 0.00115 -0.00008
K9 0.00024 -0.00088 -0.00047
K10 0.00033 -0.00037 0.00081
K11 0.00143 0.00021 -0.00003
K12 0.00350 -0.00259 -0.00096
K13 -0.00196 0.00145 0.00184
K14 -0.00042 -0.00169 0.00039
K15 -0.00028 0.00009 -0.00013
K16 0.00053 0.00096 0.00102
Ca1 -0.00120 0.00035 0.00085
Br1 -0.00051 -0.00112 -0.00130
Br2 0.00098 0.00009 -0.00187
Br3 -0.00043 -0.00106 -0.00250
Br4 0.00076 0.00207 0.00065
Br5 0.00000 0.00062 0.00045
Br6 0.00099 -0.00138 -0.00053
Br7 0.00059 -0.00272 -0.00054
Br8 0.00039 0.00046 0.00070
Br9 -0.00033 0.00085 -0.00056
Br10 0.00031 0.00078 -0.00059
Br11 -0.00133 -0.00020 -0.00043
Br12 0.00047 -0.00139 -0.00019
Br13 0.00030 0.00053 0.00013
Br14 -0.00058 0.00038 0.00053
Br15 0.00101 0.00002 -0.00071
Br16 -0.00190 -0.00104 -0.00109
Br17 0.00060 -0.00127 -0.00003
Br18 0.00059 0.00152 -0.00002
Br19 0.00010 -0.00082 0.00074
Br20 -0.00028 0.00061 0.00079
Br21 -0.01734 0.00094 0.00101
Br22 -0.00072 -0.00118 0.00102
Br23 0.00042 0.00164 -0.00131
Br24 0.00091 0.00149 0.00076
Br25 0.00184 -0.00062 0.00061
Br26 0.00006 -0.00156 -0.00054
Br27 -0.00062 -0.00009 0.00061
Br28 -0.00094 0.00073 0.00180
Br29 0.00068 -0.00031 -0.00001
Br30 0.00411 0.00349 0.00376
Br31 0.00090 0.00132 -0.00134
Br32 0.00005 -0.00137 -0.00098
Pb1 0.00040 -0.00038 -0.00234
Pb2 -0.00288 0.00067 0.00174
Pb3 0.00010 -0.00154 -0.00033
Pb4 -0.00121 -0.00379 0.00207
Pb5 -0.00285 -0.00254 -0.00172
Pb6 0.00004 0.00134 0.00343
Pb7 0.00212 0.00208 -0.00156
Pb8 -0.00519 -0.00286 0.00257
Pb9 0.00134 -0.00601 -0.00035
Pb10 -0.00111 -0.00053 -0.00253
Pb11 0.00690 -0.00124 0.00152

Br21 moved by -0.01500 0.00001 0.00000
O1 0.00066 -0.00141 -0.00065
O2 0.00293 0.00732 -0.00307
O3 -0.00364 -0.00963 0.00340
O4 0.00085 0.00306 -0.00206
K1 -0.00032 -0.00046 -0.00121
K2 0.00092 -0.00079 -0.00081
K3 0.00004 -0.00031 0.00061
K4 0.00000 0.00004 0.00189
K5 -0.00315 -0.00006 -0.00182
K6 -0.00028 -0.00016 -0.00140
K7 0.00052 0.00098 0.00025
K8 -0.00044 0.00051 -0.00055
K9 0.00038 -0.00101 -0.00029
K10 0.00145 -0.00033 0.00136
K11 -0.00080 0.00044 0.00041
K12 0.00104 -0.00208 -0.00029
K13 -0.00184 0.00138 0.00175
K14 -0.00018 -0.00167 0.00013
K15 0.00028 -0.00188 0.00128
K16 0.00068 0.00060 0.00050
Ca1 -0.00141 0.00045 0.00102
Br1 -0.00116 -0.00079 0.00097
Br2 -0.00205 0.00226 0.00003
Br3 0.00031 0.00129 -0.00200
Br4 0.00079 0.00182 0.00037
Br5 -0.00145 0.00085 0.00111
Br6 0.00076 -0.00136 -0.00055
Br7 -0.00232 0.00423 0.00198
Br8 0.00049 0.00078 -0.00026
Br9 -0.00049 0.00092 -0.00067
Br10 0.00005 -0.00109 -0.00268
Br11 -0.00102 0.00007 -0.00039
Br12 0.00057 -0.00143 -0.00021
Br13 -0.00111 -0.00012 0.00010
Br14 -0.00066 0.00033 0.00041
Br15 0.00082 -0.00004 -0.00073
Br16 0.00036 -0.00093 -0.00099
Br17 0.00100 -0.00137 -0.00070
Br18 0.00059 0.00167 0.00006
Br19 -0.00007 -0.00065 0.00116
Br20 -0.00017 0.00056 0.00093
Br21 0.01774 0.00068 -0.00134
Br22 -0.00091 -0.00269 0.00032
Br23 0.00039 0.00171 -0.00125
Br24 -0.00005 0.00103 0.00173
Br25 -0.00067 0.00035 0.00019
Br26 0.00010 -0.00198 -0.00055
Br27 -0.00122 -0.00047 0.00062
Br28 -0.00051 -0.00097 0.00016
Br29 0.00029 -0.00005 -0.00015
Br30 -0.00290 -0.00037 -0.00112
Br31 0.00134 0.00116 -0.00121
Br32 0.00024 -0.00133 -0.00073
Pb1 0.00013 0.00047 -0.00150
Pb2 -0.00319 0.00071 0.00185
Pb3 -0.00322 -0.00055 0.00172
Pb4 -0.00083 -0.00382 0.00273
Pb5 0.00414 -0.00115 -0.00376
Pb6 0.00005 0.00134 0.00338
Pb7 0.00105 0.00490 -0.00002
Pb8 -0.00655 0.00174 0.00277
Pb9 0.00404 -0.00494 -0.00278
Pb10 -0.00072 -0.00072 -0.00214
Pb11 -0.00169 0.00297 0.00269

Br21 moved by -0.00646 0.01354 0.00002
O1 0.00084 -0.00146 -0.00005
O2 0.00446 0.00898 -0.00358
O3 0.00253 0.00338 0.00199
O4 0.00074 0.00332 -0.00174
K1 -0.00055 -0.00001 -0.00131
K2 0.00099 -0.00107 -0.00045
K3 -0.00015 -0.00016 0.00125
K4 0.00126 -0.00070 0.00195
K5 -0.00250 0.00135 -0.00151
K6 -0.00030 -0.00015 -0.00138
K7 0.00050 0.00100 0.00028
K8 0.00042 0.00029 -0.00100
K9 0.00064 -0.00089 0.00001
K10 0.00029 -0.00132 0.00161
K11 -0.00003 0.00137 0.00029
K12 0.00121 -0.00075 0.00020
K13 -0.00185 0.00136 0.00170
K14 -0.00035 -0.00162 0.00033
K15 0.00214 -0.00241 0.00176
K16 0.00076 0.00039 0.00052
Ca1 -0.00145 0.00038 0.00075
Br1 -0.00016 -0.00083 -0.00147
Br2 -0.00316 0.00285 -0.00006
Br3 -0.00178 0.00205 -0.00538
Br4 0.00071 0.00196 0.00065
Br5 -0.00105 0.00062 0.00100
Br6 0.00080 -0.00135 -0.00031
Br7 -0.00423 0.00252 0.00250
Br8 0.00006 0.00079 -0.00075
Br9 -0.00048 0.00107 -0.00056
Br10 0.00128 0.00114 -0.00058
Br11 -0.00123 0.00055 -0.00031
Br12 0.00067 -0.00155 0.00003
Br13 -0.00107 -0.00031 0.00002
Br14 -0.00067 0.00023 0.00054
Br15 0.00118 0.00028 -0.00077
Br16 -0.00051 0.00135 -0.00174
Br17 0.00105 -0.00184 -0.00032
Br18 0.00051 0.00176 0.00010
Br19 -0.00007 -0.00094 0.00116
Br20 -0.00016 0.00056 0.00084
Br21 0.00775 -0.03948 -0.00708
Br22 -0.00379 0.00883 0.00335
Br23 0.00038 0.00177 -0.00140
Br24 0.00021 0.00071 0.00160
Br25 0.00162 -0.00084 0.00055
Br26 0.00020 -0.00175 -0.00027
Br27 -0.00087 -0.00009 0.00067
Br28 0.00320 0.00022 -0.00079
Br29 0.00028 0.00018 0.00022
Br30 0.00001 0.00026 0.00034
Br31 0.00166 0.00143 0.00121
Br32 0.00020 -0.00131 -0.00057
Pb1 0.00003 -0.00099 -0.00198
Pb2 -0.00319 0.00070 0.00153
Pb3 -0.00506 -0.00458 0.00167
Pb4 -0.00109 -0.00386 0.00161
Pb5 0.00252 0.00014 -0.00351
Pb6 -0.00017 0.00122 0.00233
Pb7 0.00032 0.00467 -0.00087
Pb8 -0.00709 -0.00238 0.00212
Pb9 -0.00060 -0.00709 -0.00173
Pb10 -0.00022 -0.00084 -0.00207
Pb11 0.00241 0.02089 0.00687

Br21 moved by 0.00646 -0.01354 -0.00002
O1 0.00037 -0.00126 -0.00114
O2 0.00105 0.00828 -0.00409
O3 -0.00320 -0.00834 0.00366
O4 0.00082 0.00275 -0.00194
K1 -0.00146 -0.00085 -0.00099
K2 0.00120 -0.00063 -0.00094
K3 0.00064 -0.00072 0.00008
K4 -0.00110 0.00182 0.00139
K5 0.00187 -0.00287 -0.00022
K6 -0.00042 -0.00013 -0.00112
K7 0.00059 0.00093 0.00032
K8 -0.00112 0.00138 0.00036
K9 -0.00002 -0.00100 -0.00077
K10 0.00148 0.00061 0.00056
K11 0.00069 -0.00078 -0.00001
K12 0.00332 -0.00391 -0.00144
K13 -0.00196 0.00147 0.00189
K14 -0.00025 -0.00174 0.00019
K15 -0.00212 0.00059 -0.00061
K16 0.00045 0.00117 0.00100
Ca1 -0.00117 0.00041 0.00112
Br1 -0.00150 -0.00108 0.00112
Br2 0.00211 -0.00048 -0.00179
Br3 0.00162 -0.00177 0.00082
Br4 0.00084 0.00193 0.00037
Br5 -0.00040 0.00084 0.00057
Br6 0.00095 -0.00140 -0.00077
Br7 0.00246 -0.00104 -0.00105
Br8 0.00082 0.00045 0.00118
Br9 -0.00033 0.00070 -0.00066
Br10 -0.00092 -0.00143 -0.00268
Br11 -0.00112 -0.00068 -0.00051
Br12 0.00037 -0.00127 -0.00043
Br13 0.00027 0.00071 0.00021
Br14 -0.00058 0.00049 0.00041
Br15 0.00066 -0.00030 -0.00068
Br16 -0.00107 -0.00336 -0.00032
Br17 0.00055 -0.00081 -0.00040
Br18 0.00066 0.00143 -0.00006
Br19 0.00011 -0.00053 0.00075
Br20 -0.00028 0.00062 0.00089
Br21 -0.00752 0.03923 0.00653
Br22 0.00209 -0.01251 -0.00196
Br23 0.00043 0.00158 -0.00116
Br24 0.00065 0.00181 0.00090
Br25 -0.00046 0.00058 0.00025
Br26 -0.00004 -0.00179 -0.00081
Br27 -0.00097 -0.00048 0.00055
Br28 -0.00460 -0.00048 0.00271
Br29 0.00069 -0.00054 -0.00037
Br30 0.00109 0.00281 0.00222
Br31 0.00058 0.00104 -0.00371
Br32 0.00009 -0.00138 -0.00114
Pb1 0.00050 0.00107 -0.00186
Pb2 -0.00288 0.00068 0.00207
Pb3 0.00201 0.00256 -0.00033
Pb4 -0.00094 -0.00377 0.00318
Pb5 -0.00120 -0.00384 -0.00199
Pb6 0.00025 0.00145 0.00446
Pb7 0.00283 0.00233 -0.00071
Pb8 -0.00464 0.00125 0.00323
Pb9 0.00591 -0.00389 -0.00139
Pb10 -0.00161 -0.00042 -0.00260
Pb11 0.00288 -0.01749 -0.00231

Br21 moved by -0.00284 -0.00414 0.01413
O1 0.00077 -0.00125 0.00005
O2 0.00256 0.00796 -0.00361
O3 -0.00317 -0.00860 0.00319
O4 0.00057 0.00305 -0.00153
K1 -0.00084 -0.00047 -0.00118
K2 0.00118 -0.00061 -0.00105
K3 0.00033 0.00002 0.00007
K4 -0.00027 0.00059 0.00234
K5 -0.00047 -0.00112 0.00058
K6 -0.00022 -0.00016 -0.00168
K7 0.00055 0.00099 -0.00003
K8 -0.00057 0.00085 -0.00039
K9 0.00014 -0.00086 -0.00066
K10 0.00124 -0.00024 0.00158
K11 -0.00025 0.00117 0.00380
K12 0.00229 -0.00274 0.00013
K13 -0.00184 0.00135 0.00146
K14 -0.00026 -0.00163 -0.00009
K15 -0.00080 -0.00054 0.00142
K16 0.00074 0.00072 0.00049
Ca1 -0.00136 0.00035 -0.00007
Br1 -0.00111 -0.00108 0.00022
Br2 -0.00128 0.00166 -0.00111
Br3 0.00027 -0.00220 -0.00292
Br4 0.00068 0.00202 0.00097
Br5 -0.00082 0.00084 0.00082
Br6 0.00092 -0.00137 -0.00021
Br7 -0.00132 0.00255 0.00021
Br8 0.00131 0.00010 0.00167
Br9 -0.00006 0.00069 -0.00015
Br10 0.00075 0.00050 -0.00276
Br11 -0.00097 0.00018 -0.00027
Br12 0.00064 -0.00121 0.00015
Br13 -0.00036 -0.00013 -0.00007
Br14 -0.00059 0.00046 0.00064
Br15 0.00086 -0.00006 -0.00063
Br16 -0.00072 -0.00195 -0.00108
Br17 0.00109 -0.00119 0.00068
Br18 0.00059 0.00141 0.00030
Br19 -0.00029 -0.00054 0.00157
Br20 -0.00027 0.00050 0.00125
Br21 0.00453 0.00630 -0.01214
Br22 -0.00067 -0.00324 0.00008
Br23 0.00040 0.00162 -0.00093
Br24 -0.00080 0.00105 0.00161
Br25 -0.00061 0.00068 -0.00040
Br26 -0.00001 -0.00178 -0.00015
Br27 -0.00100 -0.00031 0.00071
Br28 -0.00092 -0.00093 -0.00014
Br29 0.00050 -0.00022 0.00012
Br30 0.00150 0.00188 0.00092
Br31 0.00120 0.00137 -0.00219
Br32 0.00017 -0.00123 -0.00041
Pb1 0.00019 0.00008 -0.00217
Pb2 -0.00319 0.00051 0.00108
Pb3 -0.00183 -0.00022 0.00286
Pb4 -0.00115 -0.00429 0.00190
Pb5 0.00286 -0.00180 -0.00138
Pb6 0.00004 0.00129 0.00282
Pb7 0.00155 0.00320 -0.00117
Pb8 -0.00588 0.00099 0.00360
Pb9 0.00397 -0.00489 -0.00229
Pb10 -0.00169 -0.00041 -0.00356
Pb11 0.00119 0.00033 0.00713

Br21 moved by 0.00284 0.00414 -0.01413
O1 0.00044 -0.00147 -0.00125
O2 0.00292 0.00929 -0.00407
O3 0.00244 0.00351 0.00248
O4 0.00099 0.00301 -0.00215
K1 -0.00117 -0.00039 -0.00111
K2 0.00100 -0.00107 -0.00033
K3 0.00017 -0.00092 0.00127
K4 0.00042 0.00052 0.00098
K5 -0.00006 -0.00042 -0.00226
K6 -0.00050 -0.00012 -0.00082
K7 0.00055 0.00093 0.00062
K8 -0.00014 0.00080 -0.00024
K9 0.00048 -0.00103 -0.00010
K10 0.00055 -0.00046 0.00058
K11 0.00092 -0.00065 -0.00364
K12 0.00219 -0.00191 -0.00123
K13 -0.00197 0.00148 0.00213
K14 -0.00033 -0.00173 0.00062
K15 0.00076 -0.00123 -0.00028
K16 0.00047 0.00084 0.00102
Ca1 -0.00126 0.00044 0.00195
Br1 -0.00056 -0.00084 -0.00057
Br2 0.00019 0.00072 -0.00071
Br3 -0.00041 0.00247 -0.00159
Br4 0.00087 0.00188 0.00005
Br5 -0.00063 0.00062 0.00075
Br6 0.00083 -0.00138 -0.00088
Br7 -0.00037 -0.00110 0.00118
Br8 -0.00042 0.00113 -0.00121
Br9 -0.00075 0.00108 -0.00108
Br10 -0.00038 -0.00079 -0.00050
Br11 -0.00138 -0.00031 -0.00054
Br12 0.00039 -0.00161 -0.00055
Br13 -0.00045 0.00053 0.00031
Br14 -0.00065 0.00026 0.00030
Br15 0.00097 0.00005 -0.00081
Br16 -0.00084 -0.00004 -0.00099
Br17 0.00050 -0.00146 -0.00143
Br18 0.00058 0.00178 -0.00026
Br19 0.00032 -0.00093 0.00034
Br20 -0.00017 0.00067 0.00047
Br21 -0.00426 -0.00459 0.01192
Br22 -0.00096 -0.00064 0.00126
Br23 0.00041 0.00173 -0.00163
Br24 0.00168 0.00148 0.00088
Br25 0.00177 -0.00095 0.00120
Br26 0.00017 -0.00176 -0.00094
Br27 -0.00084 -0.00026 0.00050
Br28 -0.00052 0.00069 0.00210
Br29 0.00047 -0.00015 -0.00028
Br30 -0.00039 0.00120 0.00165
Br31 0.00105 0.00111 -0.00035
Br32 0.00012 -0.00146 -0.00130
Pb1 0.00034 0.00001 -0.00167
Pb2 -0.00288 0.00087 0.00252
Pb3 -0.00128 -0.00180 -0.00153
Pb4 -0.00088 -0.00332 0.00289
Pb5 -0.00155 -0.00189 -0.00413
Pb6 0.00004 0.00139 0.00398
Pb7 0.00160 0.00378 -0.00040
Pb8 -0.00585 -0.00210 0.00174
Pb9 0.00140 -0.00606 -0.00083
Pb10 -0.00015 -0.00084 -0.00111
Pb11 0.00401 0.00139 -0.00290

Br22 moved by 0.01500 -0.00001 0.00000
O1 0.00037 -0.00165 -0.00003
O2 0.00551 0.00259 -0.00596
O3 0.00383 -0.00141 0.00007
O4 0.00082 0.00287 -0.00161
K1 -0.00105 -0.00081 -0.00086
K2 0.00021 -0.00075 -0.00067
K3 0.00041 -0.00041 0.00051
K4 0.00387 0.00121 0.00356
K5 -0.00014 -0.00126 -0.00097
K6 -0.00038 -0.00014 -0.00133
K7 0.00055 0.00096 0.00021
K8 0.00070 0.00102 -0.00037
K9 0.00028 -0.00103 -0.00065
K10 0.00785 0.00243 -0.00493
K11 -0.00016 0.00056 0.00015
K12 0.00232 -0.00271 -0.00046
K13 -0.00197 0.00140 0.00175
K14 -0.00002 -0.00187 -0.00009
K15 0.00085 -0.00100 0.00061
K16 0.00080 0.00071 0.00033
Ca1 -0.00121 0.00018 -0.00007
Br1 0.00156 0.00274 -0.00021
Br2 -0.00076 -0.00273 0.00217
Br3 -0.00104 0.00167 -0.00156
Br4 0.00082 0.00191 0.00060
Br5 -0.00096 0.00075 0.00088
Br6 0.00067 -0.00137 -0.00034
Br7 -0.00088 0.00475 0.00043
Br8 0.00059 0.00051 -0.00006
Br9 -0.00060 0.00102 -0.00056
Br10 0.00051 -0.00020 -0.00217
Br11 -0.00071 -0.00009 0.00019
Br12 0.00055 -0.00150 -0.00004
Br13 -0.00013 0.00025 0.00027
Br14 -0.00061 0.00007 0.00057
Br15 0.00093 -0.00014 -0.00089
Br16 0.00378 -0.00212 -0.00108
Br17 0.00077 -0.00112 -0.00010
Br18 0.00066 0.00140 -0.00034
Br19 -0.00004 -0.00032 0.00106
Br20 -0.00011 0.00069 0.00109
Br21 0.00018 -0.00248 -0.00092
Br22 -0.03885 0.00245 -0.00816
Br23 0.00034 0.00170 -0.00108
Br24 0.00053 0.00094 0.00135
Br25 0.00064 0.00057 0.00016
Br26 0.00030 -0.00265 0.00217
Br27 -0.00007 -0.00021 0.00061
Br28 -0.00068 -0.00099 0.00089
Br29 -0.00051 -0.00051 -0.00091
Br30 0.00074 0.00062 0.00085
Br31 -0.00013 0.00033 -0.00034
Br32 0.00031 -0.00143 -0.00060
Pb1 -0.00044 0.00032 -0.00194
Pb2 -0.00320 0.00096 0.00132
Pb3 -0.00438 -0.00206 0.00170
Pb4 -0.00090 -0.00391 0.00223
Pb5 0.00114 -0.00054 -0.00240
Pb6 0.00096 0.00153 0.00299
Pb7 0.00117 0.00581 -0.00213
Pb8 -0.00948 0.00037 0.00424
Pb9 0.01499 -0.00167 0.01151
Pb10 -0.00092 -0.00034 -0.00222
Pb11 0.00986 -0.00590 0.00158

Br22 moved by -0.01500 0.00001 0.00000
O1 0.00083 -0.00108 -0.00116
O2 -0.00001 0.01462 -0.00174
O3 -0.00450 -0.00359 0.00558
O4 0.00075 0.00319 -0.00207
K1 -0.00097 -0.00005 -0.00144
K2 0.00197 -0.00094 -0.00073
K3 0.00009 -0.00048 0.00082
K4 -0.00404 -0.00017 -0.00046
K5 -0.00037 -0.00027 -0.00070
K6 -0.00034 -0.00014 -0.00117
K7 0.00054 0.00096 0.00038
K8 -0.00149 0.00059 -0.00015
K9 0.00033 -0.00086 -0.00011
K10 -0.00587 -0.00300 0.00682
K11 0.00080 0.00008 0.00021
K12 0.00222 -0.00197 -0.00081
K13 -0.00183 0.00143 0.00184
K14 -0.00057 -0.00149 0.00060
K15 -0.00092 -0.00071 0.00054
K16 0.00041 0.00085 0.00119
Ca1 -0.00141 0.00061 0.00193
Br1 -0.00321 -0.00462 -0.00014
Br2 -0.00030 0.00509 -0.00398
Br3 0.00093 -0.00141 -0.00292
Br4 0.00074 0.00198 0.00042
Br5 -0.00049 0.00071 0.00068
Br6 0.00108 -0.00138 -0.00073
Br7 -0.00082 -0.00335 0.00099
Br8 0.00030 0.00073 0.00050
Br9 -0.00022 0.00075 -0.00067
Br10 -0.00014 -0.00009 -0.00110
Br11 -0.00163 -0.00004 -0.00101
Br12 0.00048 -0.00132 -0.00035
Br13 -0.00069 0.00014 -0.00004
Br14 -0.00064 0.00064 0.00037
Br15 0.00091 0.00012 -0.00056
Br16 -0.00541 0.00018 -0.00100
Br17 0.00083 -0.00152 -0.00063
Br18 0.00051 0.00179 0.00038
Br19 0.00007 -0.00115 0.00085
Br20 -0.00033 0.00049 0.00064
Br21 -0.00001 0.00397 0.00062
Br22 0.03670 -0.00633 0.00930
Br23 0.00047 0.00165 -0.00147
Br24 0.00034 0.00158 0.00115
Br25 0.00051 -0.00084 0.00064
Br26 -0.00014 -0.00090 -0.00322
Br27 -0.00177 -0.00036 0.00060
Br28 -0.00076 0.00071 0.00105
Br29 0.00148 0.00013 0.00074
Br30 0.00037 0.00246 0.00172
Br31 0.00234 0.00217 -0.00224
Br32 -0.00001 -0.00126 -0.00111
Pb1 0.00098 -0.00023 -0.00190
Pb2 -0.00286 0.00043 0.00228
Pb3 0.00135 0.00004 -0.00033
Pb4 -0.00113 -0.00371 0.00256
Pb5 0.00018 -0.00314 -0.00310
Pb6 -0.00087 0.00115 0.00381
Pb7 0.00200 0.00119 0.00055
Pb8 -0.00226 -0.00147 0.00113
Pb9 -0.00891 -0.00917 -0.01401
Pb10 -0.00092 -0.00091 -0.00244
Pb11 -0.00468 0.00750 0.00261

Br22 moved by -0.00646 0.01354 0.00002
O1 0.00048 -0.00130 -0.00070
O2 0.00213 0.00772 -0.00478
O3 -0.00031 -0.00232 0.00289
O4 0.00072 0.00295 -0.00169
K1 -0.00133 -0.00079 -0.00111
K2 0.00138 -0.00082 -0.00082
K3 0.00044 -0.00046 0.00026
K4 -0.00024 0.00138 0.00211
K5 -0.00125 -0.00107 -0.00109
K6 -0.00032 -0.00015 -0.00127
K7 0.00056 0.00093 0.00031
K8 0.00039 0.00246 -0.00163
K9 0.00006 -0.00094 -0.00059
K10 -0.00036 0.00003 0.00198
K11 0.00108 -0.00022 -0.00042
K12 0.00199 -0.00294 0.00029
K13 -0.00193 0.00146 0.00180
K14 -0.00060 -0.00180 0.00017
K15 -0.00141 0.00222 0.00165
K16 0.00049 0.00108 0.00121
Ca1 -0.00130 0.00046 0.00083
Br1 -0.00130 -0.00164 -0.00044
Br2 -0.00264 0.00773 -0.00741
Br3 0.00131 0.00043 0.00053
Br4 0.00070 0.00213 0.00084
Br5 -0.00049 0.00093 0.00067
Br6 0.00106 -0.00140 -0.00058
Br7 0.00143 0.00140 0.00008
Br8 -0.00001 0.00091 0.00032
Br9 -0.00024 0.00064 -0.00037
Br10 0.00040 0.00015 -0.00148
Br11 -0.00143 -0.00022 -0.00064
Br12 0.00038 -0.00128 -0.00048
Br13 -0.00009 0.00053 0.00002
Br14 -0.00058 0.00083 0.00047
Br15 0.00096 -0.00019 -0.00071
Br16 -0.00376 -0.00036 -0.00122
Br17 0.00083 -0.00112 -0.00004
Br18 0.00047 0.00148 0.00023
Br19 0.00017 -0.00076 0.00076
Br20 -0.00028 0.00058 0.00090
Br21 0.00072 0.01297 0.00227
Br22 0.01928 -0.04357 0.00767
Br23 0.00045 0.00160 -0.00120
Br24 0.00004 0.00176 0.00107
Br25 0.00167 0.00095 0.00007
Br26 0.00005 -0.00178 -0.00080
Br27 -0.00130 -0.00048 0.00045
Br28 -0.00290 -0.00118 0.00165
Br29 0.00063 0.00103 0.00297
Br30 0.00013 0.00218 0.00127
Br31 0.00016 0.00341 -0.00597
Br32 0.00001 -0.00133 -0.00090
Pb1 0.00071 0.00006 -0.00239
Pb2 -0.00279 0.00060 0.00186
Pb3 -0.00216 -0.00256 0.00109
Pb4 -0.00124 -0.00379 0.00235
Pb5 0.00053 -0.00432 -0.00266
Pb6 -0.00008 0.00177 0.00397
Pb7 0.00258 0.00302 -0.00030
Pb8 -0.00426 0.00001 0.00331
Pb9 -0.00456 -0.00315 -0.00472
Pb10 -0.00005 -0.00129 -0.00334
Pb11 -0.00519 0.01541 0.00142

Br22 moved by 0.00646 -0.01354 -0.00002
O1 0.00072 -0.00143 -0.00051
O2 0.00335 0.00960 -0.00286
O3 -0.00045 -0.00273 0.00280
O4 0.00084 0.00312 -0.00199
K1 -0.00069 -0.00007 -0.00119
K2 0.00080 -0.00086 -0.00057
K3 0.00005 -0.00043 0.00108
K4 0.00039 -0.00027 0.00122
K5 0.00075 -0.00047 -0.00057
K6 -0.00039 -0.00013 -0.00122
K7 0.00053 0.00099 0.00029
K8 -0.00110 -0.00079 0.00099
K9 0.00056 -0.00095 -0.00017
K10 0.00211 -0.00074 0.00021
K11 -0.00044 0.00087 0.00081
K12 0.00257 -0.00173 -0.00159
K13 -0.00188 0.00136 0.00179
K14 0.00000 -0.00156 0.00036
K15 0.00114 -0.00357 -0.00043
K16 0.00072 0.00048 0.00031
Ca1 -0.00132 0.00033 0.00105
Br1 -0.00039 -0.00030 0.00011
Br2 0.00152 -0.00525 0.00543
Br3 -0.00145 -0.00018 -0.00506
Br4 0.00085 0.00177 0.00017
Br5 -0.00095 0.00053 0.00089
Br6 0.00069 -0.00135 -0.00051
Br7 -0.00316 0.00006 0.00134
Br8 0.00089 0.00033 0.00013
Br9 -0.00057 0.00113 -0.00086
Br10 -0.00004 -0.00045 -0.00178
Br11 -0.00091 0.00009 -0.00018
Br12 0.00065 -0.00155 0.00008
Br13 -0.00072 -0.00012 0.00021
Br14 -0.00066 -0.00011 0.00047
Br15 0.00087 0.00018 -0.00073
Br16 0.00217 -0.00162 -0.00086
Br17 0.00077 -0.00153 -0.00070
Br18 0.00071 0.00171 -0.00019
Br19 -0.00014 -0.00071 0.00114
Br20 -0.00016 0.00059 0.00081
Br21 -0.00059 -0.01179 -0.00262
Br22 -0.02111 0.04080 -0.00613
Br23 0.00036 0.00175 -0.00136
Br24 0.00083 0.00076 0.00142
Br25 -0.00050 -0.00122 0.00073
Br26 0.00011 -0.00175 -0.00031
Br27 -0.00054 -0.00009 0.00077
Br28 0.00150 0.00095 0.00028
Br29 0.00034 -0.00139 -0.00311
Br30 0.00100 0.00092 0.00132
Br31 0.00208 -0.00096 0.00353
Br32 0.00028 -0.00136 -0.00082
Pb1 -0.00018 0.00003 -0.00144
Pb2 -0.00328 0.00078 0.00174
Pb3 -0.00083 0.00063 0.00023
Pb4 -0.00080 -0.00383 0.00244
Pb5 0.00077 0.00062 -0.00283
Pb6 0.00016 0.00090 0.00284
Pb7 0.00059 0.00394 -0.00128
Pb8 -0.00746 -0.00115 0.00201
Pb9 0.00999 -0.00778 0.00160
Pb10 -0.00179 0.00003 -0.00132
Pb11 0.01086 -0.01502 0.00259

Br22 moved by -0.00284 -0.00414 0.01413
O1 0.00073 -0.00152 0.00042
O2 0.00341 0.00692 -0.00570
O3 -0.00097 -0.00257 -0.00041
O4 0.00044 0.00282 -0.00113
K1 -0.00090 -0.00042 -0.00083
K2 0.00101 -0.00088 -0.00082
K3 0.00035 -0.00051 0.00021
K4 0.00160 0.00105 0.00343
K5 -0.00031 -0.00093 -0.00058
K6 -0.00031 -0.00013 -0.00166
K7 0.00059 0.00098 -0.00007
K8 -0.00300 -0.00078 0.00382
K9 0.00018 -0.00098 -0.00082
K10 -0.00574 -0.00370 0.00839
K11 -0.00002 0.00036 -0.00002
K12 0.00226 -0.00213 -0.00029
K13 -0.00188 0.00145 0.00151
K14 -0.00039 -0.00178 -0.00009
K15 -0.00033 -0.00074 0.00138
K16 0.00057 0.00077 0.00007
Ca1 -0.00140 0.00033 0.00013
Br1 0.00021 0.00058 -0.00044
Br2 0.00180 -0.00501 0.00360
Br3 0.00031 0.00318 -0.00048
Br4 0.00070 0.00206 0.00109
Br5 -0.00088 0.00062 0.00104
Br6 0.00077 -0.00146 -0.00006
Br7 -0.00097 -0.00079 -0.00003
Br8 0.00045 0.00065 0.00014
Br9 -0.00031 0.00092 -0.00022
Br10 -0.00010 -0.00024 -0.00189
Br11 -0.00097 -0.00003 -0.00009
Br12 0.00081 -0.00151 0.00049
Br13 -0.00052 -0.00007 0.00015
Br14 -0.00058 0.00051 0.00065
Br15 0.00061 0.00007 -0.00015
Br16 -0.00148 -0.00071 -0.00158
Br17 0.00081 -0.00107 0.00012
Br18 0.00051 0.00166 0.00043
Br19 -0.00007 -0.00075 0.00121
Br20 -0.00020 0.00063 0.00117
Br21 0.00018 0.00091 -0.00031
Br22 -0.00324 0.01284 -0.03488
Br23 0.00043 0.00169 -0.00088
Br24 0.00043 0.00105 0.00156
Br25 -0.00009 -0.00065 -0.00002
Br26 0.00015 -0.00202 0.00044
Br27 -0.00094 -0.00029 0.00044
Br28 -0.00126 0.00059 0.00043
Br29 0.00052 0.00126 0.00217
Br30 0.00069 0.00123 0.00049
Br31 0.00370 -0.00393 0.00367
Br32 0.00029 -0.00133 -0.00052
Pb1 0.00041 0.00010 -0.00253
Pb2 -0.00318 0.00069 0.00085
Pb3 -0.00114 -0.00130 0.00213
Pb4 -0.00074 -0.00377 0.00152
Pb5 0.00140 -0.00073 -0.00238
Pb6 0.00011 0.00129 0.00195
Pb7 0.00048 0.00406 -0.00036
Pb8 -0.00585 -0.00041 0.00430
Pb9 0.00867 -0.00352 0.00857
Pb10 -0.00040 -0.00094 -0.00317
Pb11 0.00260 -0.00367 0.00445

Br22 moved by 0.00284 0.00414 -0.01413
O1 0.00047 -0.00120 -0.00162
O2 0.00206 0.01036 -0.00198
O3 0.00026 -0.00245 0.00607
O4 0.00113 0.00324 -0.00255
K1 -0.00112 -0.00044 -0.00147
K2 0.00117 -0.00081 -0.00057
K3 0.00014 -0.00038 0.00113
K4 -0.00146 0.00006 -0.00009
K5 -0.00021 -0.00061 -0.00109
K6 -0.00041 -0.00015 -0.00084
K7 0.00050 0.00095 0.00067
K8 0.00207 0.00233 -0.00420
K9 0.00044 -0.00091 0.00006
K10 0.00796 0.00319 -0.00661
K11 0.00065 0.00029 0.00038
K12 0.00229 -0.00254 -0.00098
K13 -0.00192 0.00138 0.00209
K14 -0.00021 -0.00157 0.00061
K15 0.00031 -0.00106 -0.00027
K16 0.00064 0.00079 0.00145
Ca1 -0.00122 0.00046 0.00174
Br1 -0.00189 -0.00250 0.00010
Br2 -0.00297 0.00755 -0.00553
Br3 -0.00045 -0.00300 -0.00405
Br4 0.00085 0.00183 -0.00007
Br5 -0.00057 0.00085 0.00053
Br6 0.00098 -0.00129 -0.00102
Br7 -0.00073 0.00222 0.00143
Br8 0.00044 0.00059 0.00030
Br9 -0.00050 0.00085 -0.00101
Br10 0.00047 -0.00005 -0.00136
Br11 -0.00138 -0.00010 -0.00072
Br12 0.00023 -0.00132 -0.00088
Br13 -0.00028 0.00047 0.00009
Br14 -0.00066 0.00021 0.00029
Br15 0.00122 -0.00009 -0.00130
Br16 -0.00007 -0.00126 -0.00050
Br17 0.00078 -0.00157 -0.00086
Br18 0.00067 0.00154 -0.00039
Br19 0.00010 -0.00072 0.00069
Br20 -0.00024 0.00054 0.00054
Br21 -0.00003 0.00056 0.00001
Br22 0.00130 -0.01685 0.03634
Br23 0.00038 0.00166 -0.00168
Br24 0.00044 0.00147 0.00094
Br25 0.00125 0.00037 0.00083
Br26 0.00001 -0.00151 -0.00153
Br27 -0.00090 -0.00027 0.00077
Br28 -0.00017 -0.00085 0.00152
Br29 0.00046 -0.00159 -0.00229
Br30 0.00043 0.00185 0.00208
Br31 -0.00139 0.00625 -0.00604
Br32 0.00000 -0.00137 -0.00119
Pb1 0.00012 0.00000 -0.00131
Pb2 -0.00289 0.00069 0.00274
Pb3 -0.00192 -0.00068 -0.00080
Pb4 -0.00130 -0.00385 0.00327
Pb5 -0.00009 -0.00297 -0.00312
Pb6 -0.00003 0.00138 0.00485
Pb7 0.00266 0.00291 -0.00120
Pb8 -0.00588 -0.00071 0.00104
Pb9 -0.00320 -0.00741 -0.01170
Pb10 -0.00143 -0.00031 -0.00149
Pb11 0.00258 0.00555 -0.00024

Br23 moved by 0.01500 -0.00001 0.00000
O1 0.00136 -0.00201 -0.00076
O2 0.00277 0.00846 -0.00365
O3 -0.00031 -0.00261 0.00290
O4 0.00224 0.00289 -0.00247
K1 -0.00070 -0.00038 -0.00118
K2 0.00096 -0.00069 -0.00032
K3 0.00380 -0.00199 0.00256
K4 0.00022 0.00048 0.00202
K5 -0.00020 -0.00086 -0.00073
K6 -0.00061 -0.00023 -0.00138
K7 0.00847 0.00138 -0.00134
K8 -0.00036 0.00071 -0.00026
K9 0.00474 0.00200 -0.00315
K10 0.00096 -0.00049 0.00071
K11 0.00032 0.00071 0.00028
K12 0.00210 -0.00228 -0.00048
K13 -0.00065 0.00163 0.00151
K14 0.00110 -0.00181 -0.00003
K15 -0.00004 -0.00090 0.00052
K16 0.00187 0.00145 0.00127
Ca1 -0.00021 0.00140 0.00073
Br1 -0.00088 -0.00103 -0.00030
Br2 -0.00068 0.00115 -0.00090
Br3 -0.00042 0.00016 -0.00227
Br4 0.00179 0.00189 0.00051
Br5 -0.00067 0.00093 0.00085
Br6 0.00205 0.00009 -0.00071
Br7 -0.00088 0.00076 0.00063
Br8 0.00078 0.00060 0.00042
Br9 -0.00030 0.00266 0.00009
Br10 0.00062 -0.00021 -0.00160
Br11 0.00178 -0.00085 -0.00282
Br12 0.00146 -0.00082 -0.00019
Br13 -0.00003 0.00039 -0.00021
Br14 0.00046 0.00032 0.00244
Br15 0.00475 0.00138 0.00199
Br16 -0.00072 -0.00099 -0.00108
Br17 0.00050 -0.00122 -0.00029
Br18 0.00086 0.00191 -0.00007
Br19 -0.00008 -0.00025 -0.00050
Br20 0.00113 -0.00241 -0.00029
Br21 0.00009 0.00069 -0.00017
Br22 -0.00090 -0.00189 0.00070
Br23 -0.02658 -0.00150 0.00182
Br24 0.00084 0.00090 0.00158
Br25 0.00059 -0.00012 0.00042
Br26 0.00004 -0.00190 -0.00065
Br27 -0.00099 -0.00036 0.00066
Br28 -0.00061 -0.00019 0.00117
Br29 0.00043 -0.00002 0.00010
Br30 0.00057 0.00149 0.00138
Br31 0.00127 0.00124 -0.00127
Br32 0.00037 -0.00208 -0.00072
Pb1 -0.00299 0.00031 -0.00189
Pb2 -0.00586 0.00186 0.00172
Pb3 -0.00159 -0.00095 0.00077
Pb4 -0.00238 -0.00440 0.00268
Pb5 0.00035 -0.00201 -0.00305
Pb6 -0.00058 0.00023 0.00336
Pb7 0.00129 0.00399 -0.00110
Pb8 -0.00602 -0.00053 0.00257
Pb9 0.00275 -0.00543 -0.00157
Pb10 -0.00211 -0.00156 -0.00306
Pb11 0.00266 0.00091 0.00210

Br23 moved by -0.01500 0.00001 0.00000
O1 -0.00017 -0.00070 -0.00044
O2 0.00272 0.00880 -0.00404
O3 -0.00039 -0.00242 0.00276
O4 -0.00068 0.00317 -0.00121
K1 -0.00132 -0.00048 -0.00112
K2 0.00122 -0.00099 -0.00107
K3 -0.00320 0.00098 -0.00109
K4 -0.00007 0.00063 0.00131
K5 -0.00031 -0.00068 -0.00094
K6 -0.00010 -0.00005 -0.00112
K7 -0.00677 0.00062 0.00175
K8 -0.00034 0.00095 -0.00037
K9 -0.00428 -0.00407 0.00256
K10 0.00082 -0.00022 0.00145
K11 0.00031 -0.00006 0.00009
K12 0.00245 -0.00239 -0.00080
K13 -0.00316 0.00120 0.00208
K14 -0.00171 -0.00154 0.00058
K15 -0.00001 -0.00087 0.00061
K16 -0.00067 0.00008 0.00023
Ca1 -0.00241 -0.00062 0.00113
Br1 -0.00079 -0.00088 -0.00003
Br2 -0.00041 0.00123 -0.00093
Br3 0.00029 0.00008 -0.00225
Br4 -0.00024 0.00201 0.00051
Br5 -0.00079 0.00053 0.00072
Br6 -0.00031 -0.00283 -0.00037
Br7 -0.00082 0.00069 0.00078
Br8 0.00010 0.00063 0.00002
Br9 -0.00050 -0.00090 -0.00132
Br10 -0.00026 -0.00008 -0.00166
Br11 -0.00415 0.00074 0.00205
Br12 -0.00043 -0.00200 -0.00021
Br13 -0.00078 0.00001 0.00045
Br14 -0.00171 0.00040 -0.00153
Br15 -0.00287 -0.00137 -0.00338
Br16 -0.00084 -0.00098 -0.00100
Br17 0.00109 -0.00142 -0.00044
Br18 0.00032 0.00129 0.00011
Br19 0.00011 -0.00122 0.00241
Br20 -0.00156 0.00354 0.00200
Br21 0.00006 0.00073 -0.00014
Br22 -0.00076 -0.00191 0.00067
Br23 0.02684 0.00507 -0.00455
Br24 0.00003 0.00163 0.00092
Br25 0.00057 -0.00015 0.00038
Br26 0.00013 -0.00164 -0.00043
Br27 -0.00085 -0.00021 0.00056
Br28 -0.00082 -0.00006 0.00077
Br29 0.00054 -0.00034 -0.00026
Br30 0.00055 0.00158 0.00119
Br31 0.00097 0.00124 -0.00126
Br32 -0.00007 -0.00061 -0.00099
Pb1 0.00352 -0.00022 -0.00195
Pb2 -0.00020 -0.00049 0.00187
Pb3 -0.00146 -0.00103 0.00056
Pb4 0.00035 -0.00323 0.00211
Pb5 0.00096 -0.00168 -0.00245
Pb6 0.00067 0.00244 0.00345
Pb7 0.00186 0.00299 -0.00047
Pb8 -0.00571 -0.00059 0.00277
Pb9 0.00259 -0.00554 -0.00155
Pb10 0.00027 0.00031 -0.00160
Pb11 0.00255 0.00087 0.00214

Br23 moved by -0.00646 0.01354 0.00002
O1 0.00023 -0.00002 -0.00070
O2 0.00265 0.00881 -0.00399
O3 -0.00038 -0.00245 0.00288
O4 -0.00008 0.00308 -0.00140
K1 -0.00110 -0.00033 -0.00104
K2 0.00128 -0.00114 -0.00119
K3 -0.00256 0.00265 -0.00137
K4 -0.00006 0.00078 0.00141
K5 -0.00042 -0.00087 -0.00065
K6 -0.00017 -0.00082 -0.00107
K7 -0.00214 0.00240 0.00076
K8 -0.00040 0.00078 -0.00029
K9 0.00082 0.00131 -0.00121
K10 0.00080 -0.00026 0.00101
K11 0.00063 -0.00025 0.00004
K12 0.00226 -0.00227 -0.00060
K13 -0.00225 0.00132 0.00302
K14 -0.00108 0.00140 0.00325
K15 0.00000 -0.00088 0.00046
K16 0.00067 0.00723 0.00492
Ca1 -0.00114 -0.00289 0.00087
Br1 -0.00093 -0.00097 0.00023
Br2 -0.00055 0.00158 -0.00037
Br3 -0.00005 0.00001 -0.00298
Br4 0.00061 0.00154 0.00033
Br5 -0.00061 0.00103 0.00091
Br6 0.00321 -0.00025 -0.00086
Br7 -0.00077 0.00073 0.00060
Br8 0.00039 0.00054 0.00035
Br9 0.00094 0.00301 0.00032
Br10 0.00002 0.00006 -0.00141
Br11 -0.00365 -0.00009 0.00151
Br12 -0.00017 -0.00141 -0.00050
Br13 -0.00028 0.00010 0.00005
Br14 -0.00147 -0.00035 -0.00074
Br15 0.00065 -0.00095 -0.00116
Br16 -0.00083 -0.00096 -0.00099
Br17 0.00104 0.00011 -0.00071
Br18 0.00052 0.00188 0.00008
Br19 0.00049 -0.00134 0.00056
Br20 -0.00329 0.00409 0.00261
Br21 0.00004 0.00080 -0.00019
Br22 -0.00077 -0.00197 0.00068
Br23 0.00880 -0.01881 -0.00856
Br24 -0.00015 0.00186 0.00084
Br25 0.00060 -0.00010 0.00042
Br26 0.00032 -0.00125 -0.00035
Br27 -0.00105 -0.00016 0.00031
Br28 -0.00088 -0.00019 0.00091
Br29 0.00064 -0.00027 0.00002
Br30 0.00052 0.00157 0.00125
Br31 0.00108 0.00126 -0.00137
Br32 -0.00132 0.00019 -0.00106
Pb1 0.00157 0.00057 -0.00172
Pb2 -0.00034 0.00026 0.00200
Pb3 -0.00147 -0.00108 0.00037
Pb4 -0.00149 -0.00455 0.00175
Pb5 0.00086 -0.00223 -0.00251
Pb6 -0.00052 0.00011 0.00388
Pb7 0.00189 0.00313 -0.00058
Pb8 -0.00573 -0.00057 0.00280
Pb9 0.00268 -0.00563 -0.00169
Pb10 -0.00090 0.00028 -0.00269
Pb11 0.00279 0.00085 0.00257

Br23 moved by 0.00646 -0.01354 -0.00002
O1 0.00096 -0.00270 -0.00050
O2 0.00284 0.00845 -0.00369
O3 -0.00032 -0.00257 0.00278
O4 0.00164 0.00298 -0.00228
K1 -0.00091 -0.00053 -0.00127
K2 0.00090 -0.00055 -0.00019
K3 0.00326 -0.00370 0.00293
K4 0.00022 0.00034 0.00193
K5 -0.00008 -0.00067 -0.00102
K6 -0.00055 0.00053 -0.00143
K7 0.00327 -0.00045 -0.00018
K8 -0.00030 0.00088 -0.00034
K9 -0.00021 -0.00319 0.00046
K10 0.00099 -0.00044 0.00116
K11 0.00001 0.00089 0.00032
K12 0.00228 -0.00240 -0.00068
K13 -0.00158 0.00160 0.00052
K14 0.00047 -0.00479 -0.00285
K15 -0.00004 -0.00089 0.00067
K16 0.00059 -0.00540 -0.00315
Ca1 -0.00147 0.00369 0.00101
Br1 -0.00074 -0.00094 -0.00056
Br2 -0.00054 0.00080 -0.00145
Br3 -0.00009 0.00022 -0.00154
Br4 0.00095 0.00236 0.00068
Br5 -0.00084 0.00043 0.00066
Br6 -0.00145 -0.00249 -0.00023
Br7 -0.00093 0.00071 0.00082
Br8 0.00049 0.00070 0.00009
Br9 -0.00177 -0.00126 -0.00156
Br10 0.00034 -0.00035 -0.00185
Br11 0.00129 -0.00004 -0.00230
Br12 0.00120 -0.00142 0.00010
Br13 -0.00053 0.00031 0.00018
Br14 0.00023 0.00107 0.00168
Br15 0.00116 0.00092 -0.00030
Br16 -0.00073 -0.00101 -0.00109
Br17 0.00055 -0.00276 -0.00002
Br18 0.00065 0.00132 -0.00004
Br19 -0.00046 -0.00014 0.00136
Br20 0.00292 -0.00298 -0.00093
Br21 0.00012 0.00062 -0.00012
Br22 -0.00088 -0.00183 0.00069
Br23 -0.00825 0.02202 0.00575
Br24 0.00103 0.00066 0.00166
Br25 0.00056 -0.00017 0.00039
Br26 -0.00016 -0.00229 -0.00074
Br27 -0.00079 -0.00041 0.00090
Br28 -0.00055 -0.00006 0.00104
Br29 0.00033 -0.00009 -0.00018
Br30 0.00060 0.00151 0.00133
Br31 0.00116 0.00121 -0.00117
Br32 0.00159 -0.00287 -0.00065
Pb1 -0.00103 -0.00048 -0.00212
Pb2 -0.00570 0.00114 0.00159
Pb3 -0.00157 -0.00090 0.00097
Pb4 -0.00054 -0.00306 0.00303
Pb5 0.00044 -0.00146 -0.00299
Pb6 0.00060 0.00257 0.00292
Pb7 0.00126 0.00386 -0.00099
Pb8 -0.00601 -0.00055 0.00255
Pb9 0.00266 -0.00533 -0.00143
Pb10 -0.00094 -0.00155 -0.00198
Pb11 0.00242 0.00093 0.00167

Br23 moved by -0.00284 -0.00414 0.01413
O1 0.00048 -0.00140 -0.00160
O2 0.00256 0.00826 -0.00281
O3 -0.00054 -0.00256 0.00334
O4 0.00117 0.00372 -0.00340
K1 -0.00118 -0.00046 -0.00205
K2 0.00112 -0.00088 -0.00086
K3 0.00175 -0.00220 0.00403
K4 0.00021 0.00048 0.00094
K5 -0.00014 -0.00047 -0.00125
K6 -0.00029 0.00011 -0.00066
K7 -0.00235 0.00027 0.00273
K8 -0.00027 0.00102 -0.00077
K9 -0.00402 -0.00495 0.00437
K10 0.00075 -0.00047 0.00066
K11 0.00029 0.00012 0.00016
K12 0.00262 -0.00238 -0.00133
K13 -0.00255 0.00249 0.00212
K14 -0.00084 0.00021 0.00598
K15 -0.00003 -0.00094 0.00012
K16 0.00071 0.00341 0.00456
Ca1 -0.00185 0.00054 0.00218
Br1 -0.00107 -0.00059 0.00081
Br2 -0.00050 0.00136 -0.00053
Br3 0.00062 -0.00033 -0.00010
Br4 0.00039 0.00189 -0.00045
Br5 -0.00070 0.00069 0.00076
Br6 -0.00079 -0.00257 -0.00121
Br7 -0.00114 0.00055 0.00143
Br8 0.00044 0.00067 0.00037
Br9 -0.00051 0.00061 -0.00156
Br10 -0.00002 0.00011 -0.00114
Br11 -0.00415 0.00104 0.00116
Br12 0.00005 -0.00182 -0.00040
Br13 -0.00083 0.00001 0.00062
Br14 0.00150 0.00059 0.00219
Br15 0.00275 0.00092 -0.00049
Br16 -0.00077 -0.00098 -0.00071
Br17 0.00083 -0.00255 -0.00072
Br18 0.00053 0.00156 -0.00001
Br19 -0.00141 -0.00166 0.00423
Br20 -0.00067 0.00173 0.00003
Br21 0.00006 0.00055 0.00016
Br22 -0.00064 -0.00171 0.00116
Br23 0.00940 0.00313 -0.02836
Br24 0.00089 0.00092 0.00141
Br25 0.00075 -0.00022 0.00079
Br26 0.00011 -0.00170 -0.00057
Br27 -0.00062 -0.00047 0.00118
Br28 -0.00049 -0.00006 0.00147
Br29 0.00064 0.00005 0.00010
Br30 0.00057 0.00165 0.00194
Br31 0.00106 0.00117 -0.00066
Br32 0.00048 -0.00151 -0.00156
Pb1 0.00110 -0.00002 -0.00110
Pb2 -0.00342 0.00057 0.00373
Pb3 -0.00140 -0.00095 -0.00047
Pb4 -0.00051 -0.00391 0.00399
Pb5 0.00060 -0.00168 -0.00345
Pb6 0.00078 0.00194 0.00363
Pb7 0.00113 0.00408 -0.00198
Pb8 -0.00586 -0.00068 0.00167
Pb9 0.00261 -0.00568 -0.00231
Pb10 -0.00155 -0.00160 -0.00167
Pb11 0.00219 0.00096 0.00018

Br23 moved by 0.00284 0.00414 -0.01413
O1 0.00073 -0.00133 0.00040
O2 0.00293 0.00900 -0.00487
O3 -0.00017 -0.00247 0.00232
O4 0.00039 0.00234 -0.00029
K1 -0.00083 -0.00041 -0.00025
K2 0.00106 -0.00081 -0.00053
K3 -0.00112 0.00120 -0.00258
K4 -0.00005 0.00063 0.00239
K5 -0.00037 -0.00106 -0.00042
K6 -0.00042 -0.00039 -0.00184
K7 0.00357 0.00167 -0.00215
K8 -0.00043 0.00063 0.00014
K9 0.00435 0.00281 -0.00495
K10 0.00104 -0.00024 0.00151
K11 0.00034 0.00053 0.00021
K12 0.00192 -0.00229 0.00005
K13 -0.00126 0.00042 0.00139
K14 0.00024 -0.00376 -0.00573
K15 -0.00001 -0.00083 0.00101
K16 0.00051 -0.00177 -0.00302
Ca1 -0.00077 0.00024 -0.00031
Br1 -0.00060 -0.00132 -0.00115
Br2 -0.00059 0.00101 -0.00130
Br3 -0.00074 0.00055 -0.00439
Br4 0.00117 0.00200 0.00147
Br5 -0.00076 0.00078 0.00081
Br6 0.00254 -0.00017 0.00014
Br7 -0.00055 0.00090 -0.00002
Br8 0.00044 0.00057 0.00008
Br9 -0.00030 0.00118 0.00034
Br10 0.00039 -0.00040 -0.00213
Br11 0.00176 -0.00115 -0.00195
Br12 0.00099 -0.00100 0.00001
Br13 0.00002 0.00039 -0.00038
Br14 -0.00277 0.00013 -0.00127
Br15 -0.00092 -0.00094 -0.00097
Br16 -0.00079 -0.00099 -0.00137
Br17 0.00077 -0.00010 -0.00002
Br18 0.00065 0.00164 0.00006
Br19 0.00147 0.00021 -0.00239
Br20 0.00021 -0.00054 0.00170
Br21 0.00010 0.00086 -0.00047
Br22 -0.00102 -0.00209 0.00020
Br23 -0.00852 0.00053 0.02592
Br24 -0.00002 0.00160 0.00109
Br25 0.00042 -0.00005 0.00001
Br26 0.00005 -0.00184 -0.00051
Br27 -0.00122 -0.00010 0.00004
Br28 -0.00094 -0.00019 0.00047
Br29 0.00032 -0.00041 -0.00025
Br30 0.00055 0.00142 0.00063
Br31 0.00119 0.00131 -0.00187
Br32 -0.00019 -0.00119 -0.00015
Pb1 -0.00056 0.00011 -0.00274
Pb2 -0.00267 0.00081 -0.00013
Pb3 -0.00165 -0.00103 0.00181
Pb4 -0.00152 -0.00370 0.00081
Pb5 0.00071 -0.00200 -0.00205
Pb6 -0.00069 0.00072 0.00316
Pb7 0.00202 0.00291 0.00040
Pb8 -0.00588 -0.00044 0.00367
Pb9 0.00273 -0.00528 -0.00081
Pb10 -0.00028 0.00035 -0.00300
Pb11 0.00302 0.00082 0.00405

Br24 moved by 0.01500 -0.00001 0.00000
O1 0.00140 -0.00079 -0.00071
O2 0.00261 0.00882 -0.00398
O3 -0.00035 -0.00301 0.00280
O4 0.00103 0.00302 -0.00236
K1 -0.00121 -0.00065 -0.00170
K2 0.00117 -0.00091 -0.00107
K3 0.00931 -0.00895 0.00466
K4 -0.00017 0.00047 0.00175
K5 -0.00171 -0.00102 -0.00047
K6 0.00587 -0.00201 -0.00940
K7 0.00076 0.00140 0.00003
K8 -0.00040 0.00086 -0.00042
K9 -0.00060 -0.00099 -0.00005
K10 0.00080 0.00048 0.00128
K11 0.00464 0.00436 -0.00091
K12 0.00218 -0.00237 -0.00063
K13 -0.00174 0.00139 0.00142
K14 -0.00049 -0.00165 -0.00013
K15 0.00039 -0.00064 0.00033
K16 0.00110 0.00124 0.00119
Ca1 -0.00252 -0.00034 -0.00083
Br1 -0.00066 -0.00105 0.00022
Br2 -0.00202 -0.00039 -0.00143
Br3 0.00029 -0.00009 -0.00313
Br4 0.00091 0.00255 0.00002
Br5 0.00715 -0.00345 0.00133
Br6 0.00105 -0.00160 -0.00057
Br7 -0.00035 0.00082 0.00065
Br8 0.00041 0.00059 0.00041
Br9 0.00004 0.00085 -0.00029
Br10 0.00079 -0.00005 -0.00209
Br11 -0.00105 0.00043 -0.00063
Br12 0.00061 -0.00137 0.00013
Br13 0.00105 0.00209 -0.00016
Br14 -0.00055 0.00034 0.00073
Br15 0.00062 -0.00074 -0.00103
Br16 -0.00040 -0.00135 -0.00088
Br17 0.00437 -0.00035 0.00040
Br18 0.00053 0.00153 -0.00009
Br19 0.00004 -0.00078 0.00121
Br20 -0.00003 0.00043 0.00223
Br21 0.00055 0.00070 -0.00138
Br22 -0.00073 -0.00229 0.00058
Br23 0.00081 0.00121 -0.00085
Br24 -0.04801 0.01464 -0.01725
Br25 0.00466 -0.00296 0.00290
Br26 0.00017 -0.00139 0.00007
Br27 -0.00080 -0.00016 0.00074
Br28 -0.00183 -0.00091 -0.00025
Br29 0.00044 -0.00019 0.00015
Br30 -0.00052 0.00273 0.00418
Br31 0.00096 0.00121 -0.00129
Br32 0.00043 0.00078 0.00120
Pb1 0.00084 -0.00104 -0.00137
Pb2 -0.00393 0.00005 0.00171
Pb3 -0.00337 -0.00020 0.00077
Pb4 -0.00249 -0.00392 0.00295
Pb5 0.01711 -0.00440 0.01571
Pb6 -0.00009 0.00124 0.00309
Pb7 0.00198 0.00253 -0.00171
Pb8 -0.00523 -0.00070 0.00320
Pb9 0.00281 -0.00509 -0.00191
Pb10 -0.00100 -0.00060 -0.00256
Pb11 0.00240 0.00161 0.00346

Br24 moved by -0.01500 0.00001 0.00000
O1 -0.00019 -0.00194 -0.00051
O2 0.00287 0.00844 -0.00371
O3 -0.00036 -0.00202 0.00286
O4 0.00055 0.00302 -0.00132
K1 -0.00081 -0.00022 -0.00060
K2 0.00101 -0.00077 -0.00032
K3 -0.00913 0.00848 -0.00350
K4 0.00032 0.00064 0.00158
K5 0.00121 -0.00051 -0.00121
K6 -0.00652 0.00168 0.00663
K7 0.00034 0.00052 0.00056
K8 -0.00031 0.00080 -0.00022
K9 0.00123 -0.00091 -0.00070
K10 0.00099 -0.00118 0.00088
K11 -0.00416 -0.00395 0.00135
K12 0.00236 -0.00230 -0.00065
K13 -0.00207 0.00143 0.00217
K14 -0.00011 -0.00171 0.00066
K15 -0.00044 -0.00113 0.00080
K16 0.00012 0.00030 0.00032
Ca1 -0.00010 0.00114 0.00272
Br1 -0.00101 -0.00086 -0.00056
Br2 0.00093 0.00278 -0.00041
Br3 -0.00043 0.00032 -0.00138
Br4 0.00064 0.00133 0.00099
Br5 -0.00838 0.00479 0.00027
Br6 0.00069 -0.00114 -0.00052
Br7 -0.00135 0.00062 0.00076
Br8 0.00047 0.00064 0.00004
Br9 -0.00086 0.00092 -0.00095
Br10 -0.00042 -0.00025 -0.00116
Br11 -0.00129 -0.00056 -0.00019
Br12 0.00043 -0.00146 -0.00052
Br13 -0.00184 -0.00169 0.00042
Br14 -0.00070 0.00038 0.00021
Br15 0.00122 0.00072 -0.00042
Br16 -0.00116 -0.00062 -0.00120
Br17 -0.00286 -0.00232 -0.00116
Br18 0.00065 0.00167 0.00013
Br19 -0.00001 -0.00069 0.00069
Br20 -0.00040 0.00074 -0.00052
Br21 -0.00040 0.00072 0.00107
Br22 -0.00092 -0.00150 0.00078
Br23 0.00000 0.00214 -0.00171
Br24 0.04864 -0.01192 0.01924
Br25 -0.00350 0.00268 -0.00210
Br26 -0.00001 -0.00215 -0.00116
Br27 -0.00104 -0.00041 0.00048
Br28 0.00041 0.00063 0.00216
Br29 0.00053 -0.00017 -0.00030
Br30 0.00164 0.00035 -0.00159
Br31 0.00128 0.00127 -0.00124
Br32 -0.00011 -0.00347 -0.00290
Pb1 -0.00030 0.00116 -0.00247
Pb2 -0.00215 0.00134 0.00189
Pb3 0.00033 -0.00178 0.00057
Pb4 0.00045 -0.00367 0.00186
Pb5 -0.01534 0.00054 -0.02033
Pb6 0.00018 0.00143 0.00371
Pb7 0.00117 0.00445 0.00014
Pb8 -0.00651 -0.00042 0.00215
Pb9 0.00253 -0.00587 -0.00121
Pb10 -0.00083 -0.00066 -0.00211
Pb11 0.00280 0.00016 0.00077

Br24 moved by -0.00646 0.01354 0.00002
O1 0.00027 -0.00155 -0.00040
O2 0.00267 0.00850 -0.00320
O3 -0.00026 -0.00147 0.00304
O4 0.00081 0.00391 -0.00229
K1 -0.00087 -0.00026 -0.00078
K2 0.00103 -0.00075 -0.00042
K3 -0.01313 0.01180 -0.00509
K4 0.00009 0.00020 0.00169
K5 0.00060 -0.00037 -0.00092
K6 -0.00485 0.00154 0.00455
K7 0.00048 0.00039 0.00074
K8 -0.00034 0.00078 -0.00024
K9 0.00072 -0.00083 -0.00065
K10 0.00132 -0.00135 0.00098
K11 0.00301 0.00534 -0.00167
K12 0.00230 -0.00228 -0.00060
K13 -0.00185 0.00126 0.00182
K14 -0.00013 -0.00170 0.00057
K15 -0.00030 -0.00099 0.00110
K16 0.00095 -0.00088 0.00005
Ca1 -0.00095 0.00155 0.00160
Br1 -0.00094 -0.00088 -0.00047
Br2 -0.00088 0.00384 -0.00302
Br3 -0.00042 0.00023 -0.00152
Br4 0.00162 0.00249 0.00000
Br5 -0.00774 0.00319 0.00004
Br6 0.00069 -0.00119 -0.00045
Br7 -0.00134 0.00055 0.00084
Br8 0.00042 0.00067 0.00000
Br9 -0.00058 0.00080 -0.00076
Br10 0.00022 0.00034 -0.00137
Br11 -0.00063 0.00025 -0.00014
Br12 0.00063 -0.00133 -0.00024
Br13 -0.00109 -0.00186 0.00135
Br14 -0.00065 0.00043 0.00030
Br15 0.00116 0.00101 -0.00045
Br16 -0.00085 -0.00055 -0.00120
Br17 -0.00070 -0.00222 -0.00051
Br18 0.00060 0.00155 0.00008
Br19 -0.00001 -0.00066 0.00078
Br20 -0.00061 0.00039 -0.00039
Br21 0.00008 0.00026 0.00007
Br22 -0.00115 -0.00137 0.00057
Br23 -0.00010 0.00233 -0.00173
Br24 0.03342 -0.03077 0.01450
Br25 -0.00202 0.00166 -0.00125
Br26 0.00005 -0.00209 -0.00081
Br27 -0.00097 -0.00038 0.00066
Br28 -0.00046 0.00373 0.00650
Br29 0.00058 -0.00023 -0.00034
Br30 0.00132 0.00062 -0.00072
Br31 0.00120 0.00131 -0.00116
Br32 0.00177 -0.00035 0.00141
Pb1 -0.00143 -0.00185 -0.00203
Pb2 -0.00339 0.00020 0.00192
Pb3 -0.00055 -0.00183 0.00086
Pb4 -0.00014 -0.00442 0.00186
Pb5 -0.00855 0.00372 -0.01486
Pb6 0.00009 0.00142 0.00343
Pb7 0.00130 0.00430 -0.00035
Pb8 -0.00704 -0.00088 0.00131
Pb9 0.00284 -0.00592 -0.00149
Pb10 -0.00097 -0.00052 -0.00179
Pb11 0.00366 0.00114 0.00066

Br24 moved by 0.00646 -0.01354 -0.00002
O1 0.00093 -0.00118 -0.00081
O2 0.00282 0.00875 -0.00447
O3 -0.00045 -0.00355 0.00262
O4 0.00076 0.00215 -0.00140
K1 -0.00115 -0.00060 -0.00152
K2 0.00115 -0.00094 -0.00096
K3 0.01290 -0.01208 0.00609
K4 0.00007 0.00092 0.00164
K5 -0.00110 -0.00117 -0.00075
K6 0.00416 -0.00178 -0.00716
K7 0.00061 0.00153 -0.00014
K8 -0.00036 0.00088 -0.00039
K9 -0.00009 -0.00105 -0.00011
K10 0.00046 0.00064 0.00118
K11 -0.00248 -0.00474 0.00207
K12 0.00225 -0.00239 -0.00068
K13 -0.00195 0.00157 0.00177
K14 -0.00047 -0.00166 -0.00005
K15 0.00026 -0.00077 0.00003
K16 0.00026 0.00244 0.00146
Ca1 -0.00167 -0.00075 0.00027
Br1 -0.00073 -0.00103 0.00013
Br2 -0.00020 -0.00151 0.00126
Br3 0.00029 0.00000 -0.00299
Br4 -0.00006 0.00140 0.00101
Br5 0.00646 -0.00177 0.00157
Br6 0.00106 -0.00156 -0.00063
Br7 -0.00036 0.00089 0.00057
Br8 0.00046 0.00057 0.00044
Br9 -0.00023 0.00097 -0.00047
Br10 0.00015 -0.00063 -0.00188
Br11 -0.00171 -0.00038 -0.00068
Br12 0.00041 -0.00149 -0.00015
Br13 0.00027 0.00225 -0.00112
Br14 -0.00059 0.00029 0.00064
Br15 0.00068 -0.00102 -0.00099
Br16 -0.00071 -0.00141 -0.00088
Br17 0.00229 -0.00043 -0.00023
Br18 0.00057 0.00164 -0.00004
Br19 0.00005 -0.00081 0.00112
Br20 0.00017 0.00078 0.00210
Br21 0.00008 0.00115 -0.00039
Br22 -0.00050 -0.00244 0.00079
Br23 0.00090 0.00103 -0.00084
Br24 -0.03209 0.03262 -0.01207
Br25 0.00316 -0.00191 0.00203
Br26 0.00011 -0.00145 -0.00028
Br27 -0.00087 -0.00019 0.00056
Br28 -0.00095 -0.00392 -0.00444
Br29 0.00038 -0.00014 0.00019
Br30 -0.00020 0.00246 0.00329
Br31 0.00105 0.00117 -0.00137
Br32 -0.00149 -0.00234 -0.00313
Pb1 0.00194 0.00193 -0.00181
Pb2 -0.00269 0.00118 0.00168
Pb3 -0.00249 -0.00016 0.00047
Pb4 -0.00190 -0.00320 0.00293
Pb5 0.01006 -0.00735 0.00968
Pb6 -0.00001 0.00125 0.00337
Pb7 0.00185 0.00269 -0.00123
Pb8 -0.00471 -0.00024 0.00403
Pb9 0.00250 -0.00504 -0.00163
Pb10 -0.00086 -0.00074 -0.00288
Pb11 0.00155 0.00066 0.00357

Br24 moved by -0.00284 -0.00414 0.01413
O1 0.00156 -0.00129 -0.00056
O2 0.00253 0.00858 -0.00319
O3 -0.00059 -0.00324 0.00335
O4 0.00117 0.00250 -0.00275
K1 -0.00115 -0.00067 -0.00202
K2 0.00104 -0.00092 -0.00154
K3 0.00386 -0.00360 0.00240
K4 0.00011 0.00074 0.00179
K5 -0.00079 -0.00089 -0.00014
K6 -0.00663 0.00142 0.00878
K7 0.00045 0.00164 -0.00008
K8 -0.00036 0.00078 -0.00087
K9 0.00036 -0.00089 0.00035
K10 0.00062 0.00012 0.00177
K11 -0.00396 -0.00595 0.00335
K12 0.00223 -0.00239 -0.00118
K13 -0.00180 0.00118 0.00120
K14 -0.00055 -0.00157 -0.00034
K15 0.00027 -0.00061 -0.00026
K16 0.00066 0.00062 0.00180
Ca1 -0.00305 -0.00033 0.00016
Br1 -0.00065 -0.00101 0.00068
Br2 -0.00042 -0.00174 -0.00029
Br3 0.00005 0.00010 -0.00315
Br4 -0.00058 0.00020 0.00107
Br5 -0.00033 0.00049 -0.00320
Br6 0.00037 -0.00122 -0.00048
Br7 -0.00071 0.00093 0.00083
Br8 0.00066 0.00044 0.00098
Br9 -0.00031 0.00091 -0.00035
Br10 0.00003 -0.00072 -0.00265
Br11 -0.00164 -0.00021 -0.00117
Br12 0.00067 -0.00152 0.00045
Br13 0.00080 0.00333 -0.00219
Br14 -0.00068 0.00012 0.00097
Br15 0.00079 -0.00063 -0.00135
Br16 -0.00027 -0.00143 -0.00061
Br17 0.00176 -0.00092 -0.00110
Br18 0.00033 0.00161 0.00107
Br19 0.00006 -0.00074 0.00152
Br20 0.00087 0.00043 0.00283
Br21 -0.00054 0.00100 0.00049
Br22 -0.00066 -0.00208 0.00103
Br23 0.00074 0.00134 -0.00114
Br24 -0.01185 0.01269 -0.04619
Br25 0.00557 -0.00363 0.00346
Br26 0.00010 -0.00131 0.00047
Br27 -0.00072 -0.00015 0.00111
Br28 -0.00073 0.00281 0.00254
Br29 0.00009 -0.00002 0.00076
Br30 -0.00044 0.00263 0.00391
Br31 0.00096 0.00127 -0.00068
Br32 0.00177 0.00145 0.00107
Pb1 0.00136 0.00174 0.00025
Pb2 -0.00414 0.00097 0.00178
Pb3 -0.00323 0.00036 0.00055
Pb4 -0.00133 -0.00353 0.00334
Pb5 0.01455 -0.00739 0.02396
Pb6 0.00023 0.00130 0.00246
Pb7 0.00191 0.00278 -0.00259
Pb8 -0.00590 -0.00064 0.00223
Pb9 0.00295 -0.00516 -0.00279
Pb10 -0.00050 -0.00033 -0.00399
Pb11 0.00303 0.00024 0.00212

Br24 moved by 0.00284 0.00414 -0.01413
O1 -0.00036 -0.00143 -0.00063
O2 0.00296 0.00867 -0.00450
O3 -0.00011 -0.00179 0.00231
O4 0.00039 0.00357 -0.00093
K1 -0.00087 -0.00019 -0.00028
K2 0.00114 -0.00077 0.00015
K3 -0.00342 0.00274 -0.00104
K4 0.00005 0.00038 0.00154
K5 0.00027 -0.00064 -0.00152
K6 0.00632 -0.00187 -0.01185
K7 0.00064 0.00028 0.00067
K8 -0.00034 0.00088 0.00024
K9 0.00026 -0.00100 -0.00111
K10 0.00116 -0.00082 0.00040
K11 0.00444 0.00640 -0.00298
K12 0.00231 -0.00228 -0.00010
K13 -0.00200 0.00164 0.00239
K14 -0.00004 -0.00179 0.00086
K15 -0.00031 -0.00116 0.00138
K16 0.00056 0.00092 -0.00029
Ca1 0.00043 0.00113 0.00170
Br1 -0.00102 -0.00091 -0.00102
Br2 -0.00066 0.00407 -0.00151
Br3 -0.00018 0.00013 -0.00137
Br4 0.00215 0.00372 -0.00006
Br5 -0.00116 0.00099 0.00473
Br6 0.00138 -0.00154 -0.00060
Br7 -0.00098 0.00051 0.00058
Br8 0.00022 0.00080 -0.00054
Br9 -0.00050 0.00086 -0.00087
Br10 0.00034 0.00043 -0.00061
Br11 -0.00071 0.00009 0.00036
Br12 0.00036 -0.00131 -0.00085
Br13 -0.00160 -0.00290 0.00241
Br14 -0.00056 0.00060 -0.00003
Br15 0.00104 0.00061 -0.00009
Br16 -0.00128 -0.00054 -0.00147
Br17 -0.00014 -0.00172 0.00038
Br18 0.00085 0.00159 -0.00104
Br19 -0.00002 -0.00073 0.00038
Br20 -0.00133 0.00075 -0.00115
Br21 0.00068 0.00042 -0.00079
Br22 -0.00099 -0.00172 0.00033
Br23 0.00007 0.00201 -0.00141
Br24 0.01157 -0.00966 0.04839
Br25 -0.00438 0.00333 -0.00264
Br26 0.00006 -0.00223 -0.00155
Br27 -0.00112 -0.00042 0.00011
Br28 -0.00069 -0.00302 -0.00060
Br29 0.00088 -0.00034 -0.00092
Br30 0.00156 0.00045 -0.00135
Br31 0.00128 0.00120 -0.00185
Br32 -0.00148 -0.00416 -0.00277
Pb1 -0.00083 -0.00165 -0.00410
Pb2 -0.00192 0.00040 0.00181
Pb3 0.00017 -0.00234 0.00079
Pb4 -0.00070 -0.00409 0.00144
Pb5 -0.01233 0.00353 -0.02858
Pb6 -0.00014 0.00137 0.00434
Pb7 0.00125 0.00420 0.00102
Pb8 -0.00583 -0.00047 0.00313
Pb9 0.00239 -0.00580 -0.00033
Pb10 -0.00133 -0.00092 -0.00067
Pb11 0.00217 0.00154 0.00213

Br25 moved by 0.01500 -0.00001 0.00000
O1 0.00083 -0.00145 -0.00034
O2 0.00247 0.00682 -0.00280
O3 -0.00428 -0.00987 0.00387
O4 0.00070 0.00304 -0.00209
K1 0.00018 -0.00021 -0.00041
K2 0.00101 -0.00062 -0.00156
K3 -0.00026 0.00005 0.00062
K4 -0.00044 0.00064 0.00277
K5 0.00455 0.00198 -0.00411
K6 -0.00004 -0.00021 -0.00206
K7 0.00052 0.00101 0.00010
K8 -0.00096 0.00109 -0.00091
K9 0.00050 -0.00089 -0.00049
K10 0.00215 -0.00052 0.00154
K11 -0.00090 -0.00007 0.00054
K12 0.00177 -0.00306 -0.00117
K13 -0.00182 0.00139 0.00154
K14 -0.00004 -0.00172 -0.00018
K15 -0.00300 -0.00214 0.00170
K16 0.00069 0.00035 0.00024
Ca1 -0.00163 0.00039 0.00061
Br1 -0.00098 -0.00152 0.00328
Br2 0.00278 0.00287 0.00116
Br3 0.00000 0.00042 -0.00259
Br4 0.00074 0.00168 0.00049
Br5 -0.00198 0.00106 0.00208
Br6 0.00058 -0.00135 -0.00036
Br7 0.00007 0.00230 0.00083
Br8 0.00103 0.00078 0.00060
Br9 -0.00036 0.00084 -0.00048
Br10 0.00050 -0.00126 -0.00470
Br11 -0.00076 -0.00002 -0.00040
Br12 0.00064 -0.00135 -0.00003
Br13 -0.00205 -0.00137 0.00012
Br14 -0.00062 0.00041 0.00043
Br15 0.00070 -0.00006 -0.00071
Br16 0.00679 -0.00721 0.00131
Br17 0.00114 -0.00124 -0.00058
Br18 0.00069 0.00165 0.00036
Br19 -0.00007 -0.00053 0.00123
Br20 -0.00011 0.00050 0.00138
Br21 0.00133 0.00247 -0.00065
Br22 -0.00075 -0.00066 0.00035
Br23 0.00042 0.00170 -0.00109
Br24 0.00450 0.00033 0.00705
Br25 -0.03252 0.00715 -0.00359
Br26 -0.00001 -0.00220 -0.00036
Br27 -0.00143 -0.00088 0.00087
Br28 -0.00073 -0.00096 0.00002
Br29 0.00050 0.00006 -0.00031
Br30 0.00423 -0.00251 -0.00163
Br31 0.00133 0.00113 -0.00110
Br32 0.00044 -0.00110 -0.00046
Pb1 0.00004 0.00144 -0.00123
Pb2 -0.00339 0.00071 0.00162
Pb3 0.01196 0.00083 0.00186
Pb4 -0.00036 -0.00426 0.00285
Pb5 0.00147 -0.00063 -0.00806
Pb6 0.00009 0.00134 0.00301
Pb7 0.00134 0.00533 0.00027
Pb8 -0.00495 0.00380 0.00316
Pb9 0.00544 -0.00490 -0.00302
Pb10 -0.00137 -0.00057 -0.00273
Pb11 0.00170 -0.00024 0.00234

Br25 moved by -0.01500 0.00001 0.00000
O1 0.00037 -0.00128 -0.00086
O2 0.00300 0.01046 -0.00487
O3 0.00348 0.00482 0.00178
O4 0.00086 0.00302 -0.00160
K1 -0.00220 -0.00065 -0.00189
K2 0.00118 -0.00107 0.00016
K3 0.00076 -0.00094 0.00072
K4 0.00059 0.00049 0.00057
K5 -0.00489 -0.00334 0.00224
K6 -0.00068 -0.00007 -0.00044
K7 0.00057 0.00091 0.00050
K8 0.00025 0.00057 0.00027
K9 0.00012 -0.00100 -0.00027
K10 -0.00036 -0.00017 0.00064
K11 0.00154 0.00071 -0.00017
K12 0.00278 -0.00162 -0.00011
K13 -0.00198 0.00143 0.00205
K14 -0.00055 -0.00164 0.00071
K15 0.00292 0.00037 -0.00058
K16 0.00052 0.00121 0.00128
Ca1 -0.00099 0.00041 0.00126
Br1 -0.00071 -0.00039 -0.00358
Br2 -0.00393 -0.00052 -0.00304
Br3 -0.00014 -0.00019 -0.00191
Br4 0.00081 0.00222 0.00053
Br5 0.00055 0.00039 -0.00048
Br6 0.00117 -0.00140 -0.00073
Br7 -0.00178 -0.00085 0.00059
Br8 -0.00015 0.00046 -0.00015
Br9 -0.00045 0.00092 -0.00075
Br10 -0.00014 0.00097 0.00142
Br11 -0.00159 -0.00011 -0.00042
Br12 0.00039 -0.00147 -0.00037
Br13 0.00127 0.00177 0.00013
Br14 -0.00062 0.00031 0.00050
Br15 0.00113 0.00005 -0.00073
Br16 -0.00824 0.00514 -0.00335
Br17 0.00045 -0.00141 -0.00015
Br18 0.00049 0.00155 -0.00032
Br19 0.00010 -0.00094 0.00067
Br20 -0.00034 0.00067 0.00034
Br21 -0.00119 -0.00104 0.00034
Br22 -0.00089 -0.00314 0.00101
Br23 0.00040 0.00165 -0.00146
Br24 -0.00367 0.00220 -0.00461
Br25 0.03291 -0.00725 0.00452
Br26 0.00017 -0.00134 -0.00072
Br27 -0.00040 0.00030 0.00034
Br28 -0.00070 0.00071 0.00193
Br29 0.00047 -0.00042 0.00016
Br30 -0.00318 0.00566 0.00425
Br31 0.00091 0.00135 -0.00143
Br32 -0.00015 -0.00159 -0.00125
Pb1 0.00049 -0.00135 -0.00261
Pb2 -0.00268 0.00068 0.00197
Pb3 -0.01402 -0.00322 -0.00037
Pb4 -0.00167 -0.00336 0.00194
Pb5 -0.00037 -0.00292 0.00245
Pb6 -0.00001 0.00133 0.00379
Pb7 0.00181 0.00165 -0.00185
Pb8 -0.00677 -0.00491 0.00218
Pb9 -0.00008 -0.00611 -0.00010
Pb10 -0.00047 -0.00069 -0.00194
Pb11 0.00353 0.00201 0.00189

Br25 moved by -0.00646 0.01354 0.00002
O1 0.00036 -0.00129 -0.00093
O2 0.00235 0.01158 -0.00461
O3 -0.00205 0.00680 0.00113
O4 0.00086 0.00308 -0.00174
K1 -0.00171 0.00228 0.00171
K2 0.00121 -0.00109 0.00007
K3 0.00068 -0.00107 0.00074
K4 0.00029 -0.00010 0.00078
K5 -0.00041 0.00069 -0.00158
K6 -0.00070 -0.00006 -0.00041
K7 0.00055 0.00091 0.00040
K8 -0.00003 0.00023 0.00006
K9 0.00012 -0.00110 -0.00007
K10 0.00047 0.00787 0.00508
K11 0.00117 0.00096 -0.00025
K12 0.00231 -0.00153 -0.00054
K13 -0.00195 0.00140 0.00197
K14 -0.00047 -0.00154 0.00069
K15 0.00114 0.00046 0.00007
K16 0.00051 0.00115 0.00088
Ca1 -0.00101 0.00047 0.00146
Br1 -0.00122 -0.00102 -0.00330
Br2 -0.00109 -0.00045 -0.00099
Br3 0.00021 0.00031 -0.00195
Br4 0.00082 0.00221 0.00040
Br5 0.00002 -0.00020 -0.00051
Br6 0.00114 -0.00142 -0.00072
Br7 0.00082 0.00234 0.00108
Br8 0.00004 0.00043 -0.00014
Br9 -0.00049 0.00094 -0.00085
Br10 -0.00047 0.00063 0.00108
Br11 -0.00141 0.00012 -0.00035
Br12 0.00041 -0.00146 -0.00037
Br13 0.00024 0.00203 -0.00036
Br14 -0.00078 0.00020 0.00058
Br15 0.00085 0.00024 -0.00029
Br16 -0.00638 0.00390 -0.00280
Br17 0.00059 -0.00153 -0.00049
Br18 0.00056 0.00162 -0.00030
Br19 0.00021 -0.00096 0.00093
Br20 -0.00033 0.00067 0.00032
Br21 -0.00091 -0.00096 0.00048
Br22 -0.00022 -0.00104 0.00087
Br23 0.00041 0.00170 -0.00142
Br24 -0.00389 0.00224 -0.00497
Br25 0.02094 -0.02973 -0.00315
Br26 0.00010 -0.00132 -0.00092
Br27 -0.00070 0.00040 0.00037
Br28 -0.00051 0.00115 0.00168
Br29 0.00074 -0.00046 -0.00042
Br30 -0.00364 0.00536 0.00430
Br31 0.00117 0.00165 -0.00136
Br32 -0.00010 -0.00163 -0.00122
Pb1 0.00073 -0.00161 -0.00231
Pb2 -0.00272 0.00068 0.00197
Pb3 -0.00740 -0.00048 0.00002
Pb4 -0.00151 -0.00314 0.00199
Pb5 0.00132 0.00015 0.00215
Pb6 -0.00004 0.00124 0.00384
Pb7 0.00194 0.00140 -0.00141
Pb8 -0.00577 -0.00561 0.00188
Pb9 0.00132 -0.00869 0.00123
Pb10 -0.00074 -0.00044 -0.00160
Pb11 0.00206 0.00045 0.00211

Br25 moved by 0.00646 -0.01354 -0.00002
O1 0.00084 -0.00144 -0.00027
O2 0.00313 0.00568 -0.00306
O3 0.00143 -0.01196 0.00455
O4 0.00071 0.00299 -0.00195
K1 -0.00030 -0.00307 -0.00386
K2 0.00098 -0.00060 -0.00146
K3 -0.00018 0.00018 0.00060
K4 -0.00014 0.00121 0.00255
K5 -0.00008 -0.00222 -0.00010
K6 -0.00003 -0.00022 -0.00208
K7 0.00055 0.00101 0.00020
K8 -0.00068 0.00143 -0.00070
K9 0.00050 -0.00079 -0.00069
K10 0.00126 -0.00898 -0.00320
K11 -0.00053 -0.00031 0.00062
K12 0.00224 -0.00314 -0.00074
K13 -0.00186 0.00143 0.00162
K14 -0.00013 -0.00182 -0.00017
K15 -0.00122 -0.00222 0.00106
K16 0.00070 0.00041 0.00063
Ca1 -0.00161 0.00032 0.00041
Br1 -0.00046 -0.00087 0.00298
Br2 0.00003 0.00282 -0.00081
Br3 -0.00034 -0.00008 -0.00256
Br4 0.00073 0.00169 0.00061
Br5 -0.00145 0.00165 0.00211
Br6 0.00061 -0.00132 -0.00036
Br7 -0.00251 -0.00090 0.00034
Br8 0.00085 0.00081 0.00058
Br9 -0.00033 0.00083 -0.00038
Br10 0.00085 -0.00093 -0.00435
Br11 -0.00093 -0.00024 -0.00047
Br12 0.00062 -0.00137 -0.00002
Br13 -0.00104 -0.00162 0.00058
Br14 -0.00046 0.00051 0.00036
Br15 0.00098 -0.00025 -0.00116
Br16 0.00487 -0.00591 0.00074
Br17 0.00100 -0.00111 -0.00024
Br18 0.00061 0.00158 0.00034
Br19 -0.00018 -0.00051 0.00097
Br20 -0.00011 0.00051 0.00140
Br21 0.00106 0.00239 -0.00079
Br22 -0.00144 -0.00275 0.00049
Br23 0.00040 0.00165 -0.00114
Br24 0.00470 0.00029 0.00739
Br25 -0.02018 0.02996 0.00406
Br26 0.00006 -0.00221 -0.00016
Br27 -0.00114 -0.00097 0.00085
Br28 -0.00093 -0.00139 0.00027
Br29 0.00023 0.00010 0.00025
Br30 0.00466 -0.00222 -0.00166
Br31 0.00107 0.00082 -0.00117
Br32 0.00039 -0.00107 -0.00049
Pb1 -0.00020 0.00170 -0.00153
Pb2 -0.00335 0.00070 0.00163
Pb3 0.00498 -0.00172 0.00141
Pb4 -0.00052 -0.00448 0.00280
Pb5 -0.00021 -0.00366 -0.00777
Pb6 0.00013 0.00143 0.00296
Pb7 0.00121 0.00558 -0.00017
Pb8 -0.00596 0.00450 0.00346
Pb9 0.00404 -0.00231 -0.00435
Pb10 -0.00109 -0.00081 -0.00306
Pb11 0.00317 0.00132 0.00212

Br25 moved by -0.00284 -0.00414 0.01413
O1 0.00058 -0.00150 0.00050
O2 0.00372 0.00751 -0.00442
O3 0.00182 -0.00514 0.00207
O4 0.00030 0.00310 -0.00119
K1 -0.00117 0.00194 0.00379
K2 0.00085 -0.00062 -0.00107
K3 -0.00001 -0.00010 0.00051
K4 0.00020 0.00072 0.00229
K5 -0.00421 -0.00418 0.00421
K6 -0.00037 -0.00006 -0.00221
K7 0.00049 0.00094 -0.00010
K8 -0.00036 0.00099 -0.00034
K9 0.00050 -0.00069 -0.00078
K10 0.00097 0.00225 0.00382
K11 0.00015 0.00010 0.00034
K12 0.00190 -0.00275 -0.00050
K13 -0.00191 0.00132 0.00133
K14 -0.00023 -0.00169 -0.00052
K15 0.00139 -0.00078 0.00106
K16 0.00043 0.00039 0.00047
Ca1 -0.00143 0.00044 0.00001
Br1 0.00243 -0.00252 0.00257
Br2 0.00026 0.00210 -0.00136
Br3 -0.00049 -0.00020 -0.00289
Br4 0.00064 0.00196 0.00120
Br5 0.00068 0.00011 0.00553
Br6 0.00072 -0.00126 0.00011
Br7 -0.00083 0.00049 -0.00014
Br8 0.00061 0.00064 0.00051
Br9 -0.00031 0.00076 -0.00012
Br10 -0.00100 0.00070 -0.00235
Br11 -0.00125 -0.00006 -0.00024
Br12 0.00064 -0.00131 0.00023
Br13 -0.00044 -0.00094 0.00017
Br14 -0.00085 0.00039 0.00095
Br15 0.00090 0.00007 -0.00059
Br16 -0.00023 -0.00157 -0.00100
Br17 0.00073 -0.00125 0.00017
Br18 0.00054 0.00141 0.00042
Br19 0.00024 -0.00049 0.00151
Br20 -0.00015 0.00051 0.00145
Br21 0.00017 0.00091 -0.00087
Br22 -0.00126 -0.00302 0.00012
Br23 0.00042 0.00168 -0.00089
Br24 0.00279 0.00067 0.00461
Br25 0.00090 0.00090 -0.02529
Br26 -0.00012 -0.00192 0.00016
Br27 -0.00100 -0.00006 0.00073
Br28 -0.00072 -0.00046 0.00012
Br29 -0.00010 -0.00023 0.00092
Br30 -0.00093 0.00274 0.00095
Br31 0.00095 0.00105 -0.00124
Br32 0.00034 -0.00118 -0.00044
Pb1 0.00016 0.00026 -0.00254
Pb2 -0.00300 0.00063 0.00086
Pb3 -0.00441 -0.00089 0.00473
Pb4 -0.00023 -0.00449 0.00125
Pb5 -0.00038 -0.00298 -0.00129
Pb6 0.00019 0.00150 0.00232
Pb7 0.00185 0.00354 -0.00156
Pb8 -0.00630 0.00046 0.00412
Pb9 0.00210 -0.00166 -0.00188
Pb10 -0.00050 -0.00070 -0.00368
Pb11 0.00260 0.00151 0.00343

Br25 moved by 0.00284 0.00414 -0.01413
O1 0.00062 -0.00123 -0.00170
O2 0.00178 0.00973 -0.00328
O3 -0.00249 0.00015 0.00356
O4 0.00127 0.00295 -0.00249
K1 -0.00085 -0.00263 -0.00590
K2 0.00133 -0.00106 -0.00031
K3 0.00050 -0.00079 0.00083
K4 -0.00004 0.00039 0.00103
K5 0.00399 0.00288 -0.00611
K6 -0.00034 -0.00022 -0.00028
K7 0.00060 0.00098 0.00069
K8 -0.00034 0.00067 -0.00029
K9 0.00012 -0.00120 0.00002
K10 0.00080 -0.00298 -0.00163
K11 0.00048 0.00054 0.00003
K12 0.00264 -0.00192 -0.00077
K13 -0.00190 0.00151 0.00226
K14 -0.00037 -0.00167 0.00104
K15 -0.00143 -0.00098 0.00007
K16 0.00078 0.00117 0.00104
Ca1 -0.00119 0.00035 0.00186
Br1 -0.00402 0.00057 -0.00283
Br2 -0.00135 0.00028 -0.00045
Br3 0.00036 0.00043 -0.00161
Br4 0.00092 0.00193 -0.00019
Br5 -0.00216 0.00137 -0.00411
Br6 0.00103 -0.00149 -0.00120
Br7 -0.00088 0.00094 0.00155
Br8 0.00027 0.00060 -0.00007
Br9 -0.00050 0.00101 -0.00111
Br10 0.00138 -0.00101 -0.00090
Br11 -0.00109 -0.00007 -0.00057
Br12 0.00039 -0.00151 -0.00063
Br13 -0.00038 0.00135 0.00006
Br14 -0.00040 0.00033 0.00000
Br15 0.00094 -0.00009 -0.00085
Br16 -0.00138 -0.00036 -0.00110
Br17 0.00086 -0.00139 -0.00090
Br18 0.00064 0.00178 -0.00038
Br19 -0.00021 -0.00098 0.00039
Br20 -0.00029 0.00067 0.00027
Br21 -0.00002 0.00050 0.00057
Br22 -0.00040 -0.00079 0.00124
Br23 0.00039 0.00167 -0.00166
Br24 -0.00194 0.00185 -0.00213
Br25 0.00014 -0.00165 0.02624
Br26 0.00028 -0.00162 -0.00124
Br27 -0.00084 -0.00050 0.00049
Br28 -0.00070 0.00021 0.00183
Br29 0.00106 -0.00014 -0.00106
Br30 0.00206 0.00034 0.00162
Br31 0.00129 0.00143 -0.00129
Br32 -0.00004 -0.00151 -0.00127
Pb1 0.00038 -0.00017 -0.00130
Pb2 -0.00307 0.00076 0.00273
Pb3 0.00131 -0.00112 -0.00337
Pb4 -0.00181 -0.00312 0.00353
Pb5 0.00157 -0.00063 -0.00428
Pb6 -0.00011 0.00118 0.00448
Pb7 0.00130 0.00344 -0.00001
Pb8 -0.00545 -0.00160 0.00122
Pb9 0.00322 -0.00927 -0.00120
Pb10 -0.00133 -0.00056 -0.00099
Pb11 0.00261 0.00028 0.00081

Br26 moved by 0.01500 -0.00001 0.00000
O1 -0.00181 -0.00021 -0.00619
O2 0.00189 0.00897 -0.00519
O3 -0.00161 -0.00228 0.00335
O4 0.00013 0.00408 -0.00200
K1 -0.00110 -0.00004 -0.00114
K2 0.00619 0.00175 -0.00217
K3 0.00041 -0.00065 0.00038
K4 -0.00001 0.00057 0.00183
K5 -0.00023 -0.00075 -0.00066
K6 -0.00117 0.00028 -0.00131
K7 0.00043 -0.00010 0.00024
K8 -0.00128 0.00080 -0.00054
K9 0.00033 -0.00076 -0.00009
K10 0.00091 -0.00035 0.00126
K11 0.00044 0.00035 0.00011
K12 0.00212 -0.00274 -0.00074
K13 -0.00354 0.00231 0.00096
K14 0.00057 -0.00190 -0.00001
K15 -0.00012 -0.00075 0.00052
K16 0.00000 0.00074 0.00113
Ca1 0.00260 0.00113 -0.00213
Br1 -0.00092 0.00009 -0.00138
Br2 -0.00049 0.00113 -0.00102
Br3 -0.00004 0.00013 -0.00225
Br4 0.00096 0.00201 0.00047
Br5 -0.00034 0.00036 0.00008
Br6 0.00543 0.00001 -0.00591
Br7 -0.00045 0.00076 0.00064
Br8 0.00108 0.00093 0.00056
Br9 0.00096 -0.00079 -0.00235
Br10 0.00005 -0.00021 -0.00230
Br11 -0.00130 -0.00017 -0.00048
Br12 -0.00091 0.00050 -0.00015
Br13 -0.00036 0.00021 -0.00007
Br14 -0.00089 -0.00007 0.00078
Br15 0.00078 0.00049 -0.00103
Br16 -0.00071 -0.00084 -0.00138
Br17 0.00039 -0.00157 -0.00016
Br18 0.00213 0.00108 0.00039
Br19 0.00048 -0.00043 0.00136
Br20 0.00057 0.00321 0.00348
Br21 0.00006 0.00084 -0.00022
Br22 -0.00060 -0.00183 0.00083
Br23 0.00036 0.00192 -0.00118
Br24 0.00053 0.00127 0.00129
Br25 0.00050 -0.00016 0.00017
Br26 -0.03269 -0.01174 0.00830
Br27 0.00224 -0.00311 -0.00266
Br28 -0.00100 -0.00018 0.00064
Br29 0.00115 -0.00085 0.00053
Br30 0.00084 0.00096 0.00013
Br31 0.00196 0.00312 0.00120
Br32 0.00051 -0.00205 0.00070
Pb1 0.00052 -0.00027 -0.00141
Pb2 -0.00077 0.00045 0.00151
Pb3 -0.00145 -0.00080 0.00168
Pb4 -0.00022 -0.00419 0.00468
Pb5 0.00029 -0.00162 -0.00204
Pb6 0.01022 0.00266 0.00495
Pb7 0.00412 0.00530 0.00097
Pb8 -0.00553 -0.00100 0.00391
Pb9 0.00605 -0.00653 0.00032
Pb10 -0.00148 -0.00014 -0.00293
Pb11 0.00279 0.00069 0.00175

Br26 moved by -0.01500 0.00001 0.00000
O1 0.00310 -0.00249 0.00497
O2 0.00358 0.00829 -0.00247
O3 0.00089 -0.00275 0.00232
O4 0.00144 0.00197 -0.00169
K1 -0.00092 -0.00081 -0.00116
K2 -0.00362 -0.00320 0.00066
K3 0.00009 -0.00023 0.00095
K4 0.00017 0.00054 0.00150
K5 -0.00028 -0.00078 -0.00101
K6 0.00046 -0.00057 -0.00120
K7 0.00067 0.00204 0.00035
K8 0.00057 0.00086 -0.00009
K9 0.00029 -0.00113 -0.00067
K10 0.00087 -0.00036 0.00091
K11 0.00019 0.00029 0.00025
K12 0.00243 -0.00193 -0.00054
K13 -0.00027 0.00053 0.00264
K14 -0.00117 -0.00144 0.00054
K15 0.00007 -0.00102 0.00061
K16 0.00122 0.00082 0.00038
Ca1 -0.00521 -0.00036 0.00393
Br1 -0.00076 -0.00201 0.00106
Br2 -0.00060 0.00126 -0.00080
Br3 -0.00009 0.00010 -0.00226
Br4 0.00059 0.00189 0.00054
Br5 -0.00111 0.00111 0.00150
Br6 -0.00377 -0.00278 0.00494
Br7 -0.00125 0.00069 0.00077
Br8 -0.00019 0.00032 -0.00013
Br9 -0.00179 0.00259 0.00115
Br10 0.00032 -0.00009 -0.00095
Br11 -0.00104 0.00004 -0.00034
Br12 0.00197 -0.00335 -0.00025
Br13 -0.00045 0.00019 0.00030
Br14 -0.00036 0.00079 0.00015
Br15 0.00106 -0.00051 -0.00041
Br16 -0.00086 -0.00113 -0.00070
Br17 0.00121 -0.00107 -0.00059
Br18 -0.00095 0.00213 -0.00035
Br19 -0.00045 -0.00105 0.00054
Br20 -0.00102 -0.00203 -0.00175
Br21 0.00009 0.00059 -0.00009
Br22 -0.00104 -0.00197 0.00055
Br23 0.00045 0.00142 -0.00137
Br24 0.00034 0.00126 0.00121
Br25 0.00067 -0.00012 0.00064
Br26 0.03326 0.00833 -0.00944
Br27 -0.00401 0.00248 0.00380
Br28 -0.00043 -0.00008 0.00131
Br29 -0.00020 0.00051 -0.00070
Br30 0.00027 0.00214 0.00248
Br31 0.00025 -0.00067 -0.00377
Br32 -0.00023 -0.00064 -0.00240
Pb1 0.00000 0.00036 -0.00243
Pb2 -0.00530 0.00092 0.00210
Pb3 -0.00159 -0.00118 -0.00035
Pb4 -0.00185 -0.00343 0.00010
Pb5 0.00102 -0.00207 -0.00347
Pb6 -0.01095 -0.00032 0.00211
Pb7 -0.00094 0.00170 -0.00256
Pb8 -0.00619 -0.00012 0.00143
Pb9 -0.00071 -0.00442 -0.00351
Pb10 -0.00037 -0.00112 -0.00173
Pb11 0.00241 0.00109 0.00248

Br26 moved by -0.00646 0.01354 0.00002
O1 0.00276 -0.00278 -0.00295
O2 0.00345 0.00538 -0.00126
O3 0.00131 -0.00325 0.00193
O4 0.00137 0.00287 -0.00238
K1 -0.00042 -0.00109 -0.00096
K2 0.00083 -0.00015 -0.00039
K3 0.00022 -0.00056 0.00023
K4 0.00019 0.00061 0.00164
K5 -0.00019 -0.00082 -0.00098
K6 -0.00024 0.00007 -0.00148
K7 0.00038 0.00060 0.00034
K8 0.00000 0.00118 -0.00025
K9 0.00038 -0.00121 -0.00085
K10 0.00089 -0.00035 0.00113
K11 0.00019 0.00035 0.00015
K12 0.00194 -0.00272 -0.00058
K13 -0.00088 0.00095 0.00228
K14 0.00011 -0.00398 0.00023
K15 -0.00003 -0.00143 0.00078
K16 0.00071 0.00068 0.00062
Ca1 -0.00209 0.00405 0.00261
Br1 -0.00029 0.00030 -0.00224
Br2 -0.00052 0.00136 -0.00086
Br3 0.00004 0.00008 -0.00196
Br4 0.00075 0.00232 0.00073
Br5 -0.00109 0.00095 0.00133
Br6 0.00020 -0.00155 0.00021
Br7 -0.00097 0.00078 0.00084
Br8 0.00022 0.00096 -0.00024
Br9 -0.00390 0.00190 0.00190
Br10 0.00017 -0.00018 -0.00188
Br11 -0.00118 0.00001 -0.00038
Br12 0.00160 -0.00160 -0.00069
Br13 -0.00056 0.00009 0.00029
Br14 -0.00082 0.00135 -0.00020
Br15 0.00104 0.00007 -0.00061
Br16 -0.00075 -0.00123 -0.00101
Br17 0.00063 -0.00139 0.00024
Br18 0.00043 0.00145 -0.00017
Br19 -0.00006 -0.00034 0.00073
Br20 0.00185 0.00218 0.00299
Br21 0.00027 0.00077 -0.00007
Br22 -0.00170 -0.00232 0.00011
Br23 0.00031 0.00203 -0.00114
Br24 0.00074 0.00111 0.00169
Br25 0.00024 0.00013 0.00035
Br26 0.00520 -0.01750 -0.00905
Br27 -0.00387 0.00075 0.00270
Br28 -0.00056 -0.00022 0.00123
Br29 -0.00083 0.00062 -0.00075
Br30 -0.00110 0.00391 0.00637
Br31 0.00231 0.00073 -0.00118
Br32 0.00009 -0.00164 -0.00173
Pb1 0.00026 -0.00009 -0.00212
Pb2 -0.00389 0.00003 0.00346
Pb3 -0.00172 -0.00095 0.00148
Pb4 -0.00140 -0.00336 0.00239
Pb5 0.00096 -0.00219 -0.00420
Pb6 -0.00165 0.00461 0.00379
Pb7 0.00214 0.00953 -0.00257
Pb8 -0.00575 0.00091 0.00163
Pb9 0.00034 -0.00226 -0.00094
Pb10 -0.00018 -0.00185 -0.00201
Pb11 0.00212 0.00131 0.00169

Br26 moved by 0.00646 -0.01354 -0.00002
O1 -0.00154 0.00010 0.00170
O2 0.00203 0.01192 -0.00643
O3 -0.00202 -0.00177 0.00374
O4 0.00019 0.00321 -0.00130
K1 -0.00161 0.00022 -0.00134
K2 0.00132 -0.00156 -0.00100
K3 0.00028 -0.00033 0.00111
K4 -0.00003 0.00050 0.00169
K5 -0.00032 -0.00071 -0.00069
K6 -0.00048 -0.00035 -0.00102
K7 0.00072 0.00132 0.00025
K8 -0.00070 0.00048 -0.00039
K9 0.00024 -0.00068 0.00009
K10 0.00089 -0.00035 0.00104
K11 0.00045 0.00029 0.00022
K12 0.00260 -0.00196 -0.00070
K13 -0.00294 0.00187 0.00131
K14 -0.00072 0.00065 0.00029
K15 -0.00001 -0.00033 0.00035
K16 0.00050 0.00088 0.00090
Ca1 -0.00052 -0.00328 -0.00076
Br1 -0.00136 -0.00219 0.00188
Br2 -0.00057 0.00101 -0.00097
Br3 -0.00017 0.00016 -0.00255
Br4 0.00080 0.00157 0.00029
Br5 -0.00036 0.00051 0.00023
Br6 0.00157 -0.00119 -0.00132
Br7 -0.00072 0.00066 0.00057
Br8 0.00066 0.00027 0.00068
Br9 0.00304 -0.00012 -0.00308
Br10 0.00019 -0.00011 -0.00138
Br11 -0.00116 -0.00013 -0.00044
Br12 -0.00058 -0.00124 0.00030
Br13 -0.00025 0.00032 -0.00006
Br14 -0.00043 -0.00064 0.00115
Br15 0.00079 -0.00009 -0.00084
Br16 -0.00081 -0.00074 -0.00107
Br17 0.00097 -0.00126 -0.00100
Br18 0.00075 0.00174 0.00021
Br19 0.00009 -0.00113 0.00118
Br20 -0.00228 -0.00102 -0.00126
Br21 -0.00013 0.00065 -0.00024
Br22 0.00005 -0.00148 0.00126
Br23 0.00051 0.00132 -0.00142
Br24 0.00012 0.00142 0.00080
Br25 0.00093 -0.00041 0.00045
Br26 -0.00509 0.01425 0.00836
Br27 0.00210 -0.00134 -0.00153
Br28 -0.00087 -0.00003 0.00071
Br29 0.00177 -0.00096 0.00058
Br30 0.00225 -0.00088 -0.00389
Br31 -0.00007 0.00177 -0.00133
Br32 0.00020 -0.00105 0.00003
Pb1 0.00028 0.00018 -0.00171
Pb2 -0.00216 0.00133 0.00013
Pb3 -0.00133 -0.00102 -0.00014
Pb4 -0.00064 -0.00426 0.00242
Pb5 0.00035 -0.00150 -0.00127
Pb6 0.00176 -0.00194 0.00302
Pb7 0.00100 -0.00287 0.00081
Pb8 -0.00599 -0.00204 0.00372
Pb9 0.00500 -0.00871 -0.00223
Pb10 -0.00165 0.00061 -0.00266
Pb11 0.00309 0.00047 0.00255

Br26 moved by -0.00284 -0.00414 0.01413
O1 -0.00667 -0.00759 0.01118
O2 0.00153 0.01092 -0.00006
O3 -0.00423 -0.00340 0.00561
O4 0.00070 0.00131 0.00014
K1 -0.00091 -0.00055 -0.00086
K2 -0.00174 -0.00238 0.00137
K3 0.00011 -0.00066 0.00008
K4 -0.00009 0.00054 0.00094
K5 -0.00016 -0.00082 -0.00167
K6 -0.00036 -0.00051 -0.00141
K7 0.00070 0.00121 0.00049
K8 -0.00015 0.00089 0.00031
K9 0.00042 -0.00125 -0.00096
K10 0.00091 -0.00019 0.00005
K11 0.00016 0.00039 -0.00068
K12 0.00243 -0.00222 -0.00026
K13 -0.00200 0.00167 0.00303
K14 -0.00047 -0.00176 0.00169
K15 -0.00018 -0.00083 0.00052
K16 0.00065 0.00099 0.00000
Ca1 -0.00189 0.00240 0.02055
Br1 -0.00138 -0.00299 0.00147
Br2 -0.00051 0.00105 -0.00028
Br3 0.00023 0.00027 -0.00115
Br4 0.00070 0.00174 0.00056
Br5 -0.00154 0.00134 0.00218
Br6 -0.00148 -0.00208 0.00215
Br7 -0.00092 0.00086 0.00098
Br8 -0.00006 0.00052 -0.00073
Br9 -0.00332 0.00287 0.00014
Br10 0.00025 -0.00009 0.00032
Br11 -0.00109 -0.00022 0.00017
Br12 0.00075 -0.00305 -0.00114
Br13 -0.00050 0.00014 0.00075
Br14 -0.00065 0.00080 -0.00066
Br15 0.00079 -0.00063 -0.00007
Br16 -0.00103 -0.00120 -0.00093
Br17 0.00006 -0.00064 0.00219
Br18 -0.00017 0.00214 -0.00080
Br19 -0.00027 -0.00095 -0.00005
Br20 0.00118 0.00231 0.00060
Br21 0.00003 0.00093 0.00032
Br22 0.00188 -0.00085 0.00257
Br23 0.00035 0.00164 -0.00136
Br24 0.00089 0.00131 0.00222
Br25 0.00089 -0.00053 0.00113
Br26 0.01765 0.00118 -0.05020
Br27 -0.00362 0.00148 0.00153
Br28 -0.00052 0.00000 0.00202
Br29 0.00147 -0.00072 -0.00119
Br30 -0.00018 0.00285 0.00386
Br31 0.00291 0.00193 -0.00163
Br32 0.00162 -0.00216 0.00051
Pb1 0.00014 0.00087 -0.00375
Pb2 -0.00366 0.00431 0.00089
Pb3 -0.00059 0.00034 -0.00130
Pb4 0.00057 -0.00288 -0.00181
Pb5 0.00082 -0.00205 -0.00516
Pb6 -0.00319 0.00058 0.00755
Pb7 0.00174 0.00031 -0.00027
Pb8 -0.00428 -0.00100 0.00044
Pb9 0.00390 -0.00677 -0.00323
Pb10 -0.00091 -0.00101 0.00021
Pb11 0.00231 -0.00008 0.00084

Br26 moved by 0.00284 0.00414 -0.01413
O1 0.00772 0.00475 -0.01214
O2 0.00399 0.00625 -0.00771
O3 0.00360 -0.00162 0.00001
O4 0.00088 0.00474 -0.00383
K1 -0.00110 -0.00032 -0.00145
K2 0.00406 0.00076 -0.00278
K3 0.00038 -0.00023 0.00126
K4 0.00025 0.00058 0.00240
K5 -0.00034 -0.00071 0.00000
K6 -0.00035 0.00023 -0.00109
K7 0.00039 0.00072 0.00011
K8 -0.00055 0.00077 -0.00095
K9 0.00020 -0.00064 0.00021
K10 0.00087 -0.00052 0.00212
K11 0.00047 0.00025 0.00105
K12 0.00211 -0.00245 -0.00102
K13 -0.00180 0.00115 0.00056
K14 -0.00013 -0.00158 -0.00117
K15 0.00014 -0.00095 0.00060
K16 0.00056 0.00057 0.00152
Ca1 -0.00072 -0.00125 -0.01724
Br1 -0.00028 0.00113 -0.00183
Br2 -0.00059 0.00134 -0.00155
Br3 -0.00036 -0.00004 -0.00336
Br4 0.00085 0.00215 0.00045
Br5 0.00008 0.00013 -0.00061
Br6 0.00324 -0.00066 -0.00325
Br7 -0.00078 0.00058 0.00044
Br8 0.00095 0.00071 0.00117
Br9 0.00250 -0.00109 -0.00137
Br10 0.00012 -0.00020 -0.00359
Br11 -0.00125 0.00009 -0.00100
Br12 0.00028 0.00023 0.00074
Br13 -0.00031 0.00026 -0.00051
Br14 -0.00059 -0.00008 0.00160
Br15 0.00104 0.00061 -0.00138
Br16 -0.00052 -0.00077 -0.00114
Br17 0.00153 -0.00201 -0.00291
Br18 0.00134 0.00105 0.00085
Br19 0.00030 -0.00052 0.00196
Br20 -0.00164 -0.00117 0.00108
Br21 0.00013 0.00049 -0.00063
Br22 -0.00360 -0.00297 -0.00124
Br23 0.00046 0.00171 -0.00120
Br24 -0.00002 0.00122 0.00027
Br25 0.00028 0.00026 -0.00033
Br26 -0.01707 -0.00491 0.04769
Br27 0.00182 -0.00208 -0.00031
Br28 -0.00091 -0.00026 -0.00008
Br29 -0.00050 0.00036 0.00105
Br30 0.00129 0.00025 -0.00125
Br31 -0.00066 0.00055 -0.00087
Br32 -0.00132 -0.00054 -0.00222
Pb1 0.00039 -0.00077 -0.00007
Pb2 -0.00242 -0.00293 0.00274
Pb3 -0.00247 -0.00234 0.00263
Pb4 -0.00258 -0.00473 0.00660
Pb5 0.00050 -0.00164 -0.00034
Pb6 0.00289 0.00197 -0.00064
Pb7 0.00143 0.00667 -0.00141
Pb8 -0.00748 -0.00011 0.00490
Pb9 0.00135 -0.00410 -0.00005
Pb10 -0.00093 -0.00025 -0.00487
Pb11 0.00290 0.00189 0.00339

Br27 moved by 0.01500 -0.00001 0.00000
O1 0.00056 -0.00131 -0.00123
O2 0.00930 0.00343 0.00307
O3 -0.00106 -0.00402 0.00338
O4 0.00087 0.00305 -0.00209
K1 0.00031 -0.00083 -0.00088
K2 0.00252 -0.00314 -0.00138
K3 0.00020 -0.00042 0.00054
K4 0.00001 0.00050 0.00214
K5 -0.00021 -0.00066 -0.00056
K6 -0.00031 -0.00022 -0.00175
K7 0.00015 0.00094 -0.00003
K8 0.00533 0.00360 -0.00124
K9 0.00035 -0.00090 -0.00043
K10 0.00084 -0.00024 0.00098
K11 0.00030 0.00028 0.00019
K12 0.00115 -0.00264 -0.00057
K13 -0.00089 0.00153 0.00134
K14 -0.00003 -0.00110 0.00014
K15 -0.00032 -0.00148 0.00061
K16 0.00058 0.00075 0.00062
Ca1 -0.00098 0.00070 0.00185
Br1 -0.00114 -0.00153 -0.00045
Br2 -0.00046 0.00130 -0.00090
Br3 0.00033 0.00011 -0.00202
Br4 0.00077 0.00211 0.00055
Br5 -0.00093 0.00089 0.00106
Br6 0.00170 -0.00129 -0.00060
Br7 0.00177 0.00022 -0.00084
Br8 0.00060 0.00129 -0.00007
Br9 0.00001 0.00054 -0.00079
Br10 0.00013 -0.00022 -0.00171
Br11 -0.00124 -0.00009 -0.00044
Br12 0.00140 -0.00122 -0.00175
Br13 -0.00062 0.00021 0.00018
Br14 -0.00089 0.00158 -0.00021
Br15 0.00097 -0.00001 -0.00064
Br16 -0.00180 0.00087 -0.00301
Br17 0.00081 -0.00133 -0.00042
Br18 0.00270 0.00457 0.00216
Br19 0.00224 -0.00316 0.00247
Br20 -0.00048 0.00039 0.00096
Br21 0.00037 0.00091 -0.00013
Br22 0.00003 -0.00191 0.00082
Br23 0.00034 0.00150 -0.00103
Br24 0.00055 0.00126 0.00148
Br25 0.00007 -0.00014 0.00022
Br26 0.00318 -0.00356 -0.00330
Br27 -0.04844 -0.00806 -0.00118
Br28 -0.00014 0.00004 0.00109
Br29 0.00101 -0.00021 -0.00035
Br30 -0.00077 0.00335 0.00424
Br31 0.00872 -0.00213 -0.00054
Br32 -0.00028 -0.00133 -0.00070
Pb1 0.00033 0.00004 -0.00197
Pb2 -0.00245 0.00069 0.00251
Pb3 -0.00008 -0.00055 0.00099
Pb4 -0.00136 -0.00378 0.00256
Pb5 0.00097 -0.00217 -0.00363
Pb6 -0.00180 0.00173 0.00490
Pb7 0.01789 0.01495 -0.00379
Pb8 -0.00252 0.00016 0.00198
Pb9 0.00148 -0.00144 -0.00169
Pb10 -0.00181 -0.00251 -0.00185
Pb11 0.00019 0.00011 0.00110

Br27 moved by -0.01500 0.00001 0.00000
O1 0.00065 -0.00142 0.00003
O2 -0.00393 0.01389 -0.01087
O3 0.00038 -0.00102 0.00227
O4 0.00070 0.00301 -0.00159
K1 -0.00233 -0.00006 -0.00143
K2 -0.00032 0.00145 -0.00001
K3 0.00029 -0.00047 0.00080
K4 0.00015 0.00061 0.00119
K5 -0.00029 -0.00088 -0.00111
K6 -0.00040 -0.00006 -0.00075
K7 0.00095 0.00098 0.00063
K8 -0.00548 -0.00171 0.00049
K9 0.00027 -0.00099 -0.00033
K10 0.00094 -0.00046 0.00118
K11 0.00033 0.00037 0.00018
K12 0.00341 -0.00202 -0.00071
K13 -0.00291 0.00129 0.00227
K14 -0.00056 -0.00226 0.00038
K15 0.00028 -0.00029 0.00052
K16 0.00063 0.00081 0.00090
Ca1 -0.00165 0.00009 0.00002
Br1 -0.00053 -0.00039 0.00012
Br2 -0.00064 0.00108 -0.00093
Br3 -0.00047 0.00012 -0.00250
Br4 0.00079 0.00179 0.00047
Br5 -0.00052 0.00058 0.00051
Br6 0.00005 -0.00146 -0.00048
Br7 -0.00346 0.00122 0.00223
Br8 0.00028 -0.00006 0.00051
Br9 -0.00082 0.00123 -0.00044
Br10 0.00024 -0.00007 -0.00154
Br11 -0.00111 -0.00004 -0.00037
Br12 -0.00037 -0.00161 0.00138
Br13 -0.00019 0.00020 0.00006
Br14 -0.00033 -0.00083 0.00114
Br15 0.00087 -0.00001 -0.00081
Br16 0.00022 -0.00286 0.00095
Br17 0.00078 -0.00131 -0.00032
Br18 -0.00152 -0.00134 -0.00210
Br19 -0.00220 0.00165 -0.00054
Br20 0.00004 0.00078 0.00076
Br21 -0.00022 0.00051 -0.00018
Br22 -0.00168 -0.00189 0.00054
Br23 0.00048 0.00185 -0.00153
Br24 0.00031 0.00126 0.00102
Br25 0.00110 -0.00013 0.00059
Br26 -0.00307 0.00007 0.00228
Br27 0.04778 0.00789 0.00262
Br28 -0.00127 -0.00028 0.00087
Br29 -0.00005 -0.00014 0.00019
Br30 0.00192 -0.00029 -0.00170
Br31 -0.00657 0.00466 -0.00200
Br32 0.00058 -0.00136 -0.00102
Pb1 0.00020 0.00005 -0.00187
Pb2 -0.00363 0.00069 0.00108
Pb3 -0.00297 -0.00141 0.00034
Pb4 -0.00067 -0.00384 0.00223
Pb5 0.00034 -0.00152 -0.00187
Pb6 0.00188 0.00093 0.00188
Pb7 -0.01624 -0.00869 0.00223
Pb8 -0.00929 -0.00126 0.00326
Pb9 0.00383 -0.00954 -0.00144
Pb10 -0.00003 0.00124 -0.00282
Pb11 0.00501 0.00167 0.00317

Br27 moved by -0.00646 0.01354 0.00002
O1 0.00051 -0.00180 -0.00013
O2 -0.00309 0.00802 -0.00641
O3 -0.00043 -0.00194 0.00270
O4 0.00092 0.00302 -0.00202
K1 -0.00295 0.00708 0.00055
K2 0.00020 0.00661 0.00197
K3 0.00032 -0.00051 0.00071
K4 -0.00011 0.00087 0.00175
K5 -0.00023 -0.00088 -0.00103
K6 -0.00039 -0.00013 -0.00131
K7 0.00074 0.00084 0.00066
K8 -0.00114 0.00120 -0.00015
K9 0.00028 -0.00101 -0.00034
K10 0.00097 -0.00047 0.00116
K11 0.00030 0.00029 0.00022
K12 0.00279 -0.00268 -0.00084
K13 -0.00279 0.00293 0.00034
K14 -0.00014 -0.00249 0.00043
K15 -0.00032 -0.00124 0.00050
K16 0.00061 0.00084 0.00084
Ca1 -0.00131 0.00036 0.00001
Br1 -0.00130 -0.00008 -0.00021
Br2 -0.00046 0.00127 -0.00094
Br3 -0.00024 0.00005 -0.00220
Br4 0.00081 0.00194 0.00042
Br5 -0.00075 0.00076 0.00085
Br6 0.00044 -0.00159 -0.00041
Br7 -0.00249 0.00067 0.00181
Br8 0.00084 0.00086 0.00037
Br9 -0.00062 0.00110 -0.00049
Br10 0.00014 -0.00012 -0.00180
Br11 -0.00115 -0.00008 -0.00048
Br12 0.00043 -0.00169 -0.00024
Br13 -0.00031 0.00005 0.00007
Br14 0.00152 0.00333 -0.00113
Br15 0.00089 -0.00002 -0.00080
Br16 0.00018 0.00118 -0.00342
Br17 0.00075 -0.00131 -0.00028
Br18 0.00163 0.00231 0.00053
Br19 -0.00211 0.00106 -0.00053
Br20 -0.00030 0.00088 0.00117
Br21 0.00012 0.00090 -0.00007
Br22 -0.00113 -0.00206 0.00057
Br23 0.00037 0.00184 -0.00155
Br24 0.00049 0.00122 0.00129
Br25 0.00027 0.00029 0.00071
Br26 -0.00383 -0.00114 0.00184
Br27 0.01252 -0.02730 0.00040
Br28 -0.00179 -0.00061 0.00060
Br29 0.00037 0.00014 0.00008
Br30 0.00224 0.00204 0.00186
Br31 0.00105 0.00096 -0.00112
Br32 0.00030 -0.00155 -0.00086
Pb1 0.00023 0.00006 -0.00172
Pb2 -0.00338 0.00111 0.00206
Pb3 -0.00076 -0.00207 0.00104
Pb4 -0.00088 -0.00374 0.00235
Pb5 0.00059 -0.00182 -0.00313
Pb6 0.00124 0.00229 0.00292
Pb7 -0.00161 0.00684 -0.00102
Pb8 -0.00548 0.00090 0.00416
Pb9 0.00435 -0.00707 -0.00145
Pb10 -0.00199 -0.00229 -0.00262
Pb11 0.00403 0.00156 0.00180

Br27 moved by 0.00646 -0.01354 -0.00002
O1 0.00069 -0.00093 -0.00107
O2 0.00853 0.00918 -0.00130
O3 -0.00028 -0.00310 0.00296
O4 0.00065 0.00305 -0.00167
K1 0.00106 -0.00853 -0.00303
K2 0.00197 -0.00783 -0.00317
K3 0.00018 -0.00038 0.00063
K4 0.00027 0.00025 0.00158
K5 -0.00028 -0.00065 -0.00064
K6 -0.00033 -0.00015 -0.00119
K7 0.00035 0.00108 -0.00006
K8 0.00039 0.00045 -0.00048
K9 0.00034 -0.00088 -0.00042
K10 0.00081 -0.00023 0.00101
K11 0.00033 0.00036 0.00015
K12 0.00174 -0.00200 -0.00044
K13 -0.00101 -0.00009 0.00329
K14 -0.00045 -0.00087 0.00009
K15 0.00028 -0.00052 0.00063
K16 0.00060 0.00072 0.00067
Ca1 -0.00131 0.00043 0.00186
Br1 -0.00037 -0.00184 -0.00013
Br2 -0.00063 0.00111 -0.00088
Br3 0.00011 0.00018 -0.00231
Br4 0.00075 0.00195 0.00060
Br5 -0.00070 0.00071 0.00071
Br6 0.00131 -0.00116 -0.00067
Br7 0.00081 0.00077 -0.00041
Br8 0.00004 0.00038 0.00007
Br9 -0.00019 0.00067 -0.00074
Br10 0.00022 -0.00017 -0.00146
Br11 -0.00120 -0.00005 -0.00034
Br12 0.00061 -0.00113 -0.00016
Br13 -0.00050 0.00035 0.00016
Br14 -0.00279 -0.00265 0.00210
Br15 0.00094 0.00001 -0.00065
Br16 -0.00172 -0.00313 0.00131
Br17 0.00084 -0.00133 -0.00046
Br18 -0.00046 0.00087 -0.00049
Br19 0.00218 -0.00256 0.00246
Br20 -0.00015 0.00029 0.00055
Br21 0.00003 0.00052 -0.00024
Br22 -0.00053 -0.00174 0.00079
Br23 0.00044 0.00151 -0.00100
Br24 0.00037 0.00130 0.00121
Br25 0.00089 -0.00057 0.00009
Br26 0.00391 -0.00239 -0.00287
Br27 -0.01448 0.02688 0.00076
Br28 0.00037 0.00036 0.00135
Br29 0.00060 -0.00050 -0.00024
Br30 -0.00113 0.00105 0.00073
Br31 0.00124 0.00150 -0.00141
Br32 -0.00001 -0.00115 -0.00085
Pb1 0.00030 0.00003 -0.00212
Pb2 -0.00269 0.00028 0.00154
Pb3 -0.00229 0.00009 0.00031
Pb4 -0.00116 -0.00387 0.00244
Pb5 0.00072 -0.00187 -0.00237
Pb6 -0.00115 0.00040 0.00389
Pb7 0.00482 0.00019 -0.00057
Pb8 -0.00627 -0.00201 0.00117
Pb9 0.00100 -0.00387 -0.00166
Pb10 0.00016 0.00104 -0.00204
Pb11 0.00118 0.00022 0.00243

Br27 moved by -0.00284 -0.00414 0.01413
O1 0.00037 -0.00145 0.00014
O2 0.00874 0.01010 -0.00619
O3 0.00171 -0.00511 0.00121
O4 0.00033 0.00262 -0.00066
K1 -0.00121 -0.00056 -0.00004
K2 0.00094 -0.00067 0.00059
K3 0.00012 -0.00045 0.00012
K4 0.00044 0.00059 0.00103
K5 -0.00027 -0.00089 -0.00120
K6 -0.00040 -0.00029 -0.00170
K7 0.00048 0.00103 0.00001
K8 -0.00344 -0.00058 0.00122
K9 0.00038 -0.00093 -0.00084
K10 0.00074 -0.00014 0.00077
K11 0.00033 0.00033 -0.00026
K12 0.00254 -0.00220 0.00006
K13 -0.00070 -0.00052 0.00825
K14 -0.00052 -0.00149 0.00041
K15 0.00029 -0.00061 0.00095
K16 0.00054 0.00078 0.00025
Ca1 -0.00113 0.00020 0.00013
Br1 -0.00080 -0.00118 -0.00094
Br2 -0.00061 0.00118 -0.00066
Br3 0.00011 0.00011 -0.00192
Br4 0.00070 0.00204 0.00103
Br5 -0.00084 0.00088 0.00120
Br6 0.00120 -0.00132 -0.00003
Br7 -0.00231 0.00123 0.00124
Br8 0.00010 0.00054 -0.00049
Br9 -0.00050 0.00098 -0.00038
Br10 0.00023 -0.00011 -0.00098
Br11 -0.00120 -0.00015 0.00000
Br12 0.00041 -0.00142 0.00020
Br13 -0.00044 0.00044 0.00060
Br14 -0.00233 -0.00311 0.00154
Br15 0.00092 -0.00016 -0.00032
Br16 -0.00139 -0.00463 0.00158
Br17 0.00076 -0.00120 0.00006
Br18 0.00122 0.00204 -0.00008
Br19 0.00104 -0.00159 0.00069
Br20 -0.00016 0.00069 0.00101
Br21 -0.00004 0.00065 -0.00007
Br22 -0.00100 -0.00201 0.00046
Br23 0.00049 0.00140 -0.00078
Br24 0.00050 0.00139 0.00172
Br25 0.00109 -0.00040 0.00050
Br26 -0.00280 -0.00061 0.00016
Br27 0.00855 0.00958 -0.01857
Br28 0.00183 0.00095 0.00282
Br29 0.00065 -0.00051 -0.00081
Br30 0.00222 0.00203 0.00011
Br31 -0.00167 0.00272 -0.00233
Br32 -0.00009 -0.00120 -0.00027
Pb1 0.00036 0.00039 -0.00328
Pb2 -0.00242 0.00082 0.00063
Pb3 -0.00234 0.00034 0.00048
Pb4 -0.00097 -0.00377 0.00133
Pb5 0.00061 -0.00225 -0.00326
Pb6 0.00045 0.00151 0.00292
Pb7 -0.00347 -0.00266 0.00572
Pb8 -0.01172 0.00017 0.00297
Pb9 0.00119 -0.00490 0.00073
Pb10 -0.00016 0.00039 -0.00171
Pb11 0.00238 0.00096 0.00290

Br27 moved by 0.00284 0.00414 -0.01413
O1 0.00083 -0.00127 -0.00135
O2 -0.00325 0.00713 -0.00142
O3 -0.00244 0.00013 0.00448
O4 0.00123 0.00345 -0.00303
K1 -0.00081 -0.00027 -0.00226
K2 0.00124 -0.00103 -0.00199
K3 0.00037 -0.00044 0.00123
K4 -0.00029 0.00053 0.00230
K5 -0.00024 -0.00064 -0.00047
K6 -0.00032 0.00001 -0.00080
K7 0.00062 0.00089 0.00058
K8 0.00283 0.00227 -0.00184
K9 0.00025 -0.00096 0.00008
K10 0.00104 -0.00057 0.00139
K11 0.00031 0.00032 0.00063
K12 0.00201 -0.00247 -0.00134
K13 -0.00297 0.00321 -0.00420
K14 -0.00008 -0.00187 0.00011
K15 -0.00034 -0.00116 0.00017
K16 0.00067 0.00078 0.00127
Ca1 -0.00149 0.00059 0.00175
Br1 -0.00087 -0.00073 0.00061
Br2 -0.00048 0.00120 -0.00116
Br3 -0.00025 0.00013 -0.00259
Br4 0.00086 0.00185 -0.00002
Br5 -0.00062 0.00058 0.00037
Br6 0.00056 -0.00143 -0.00106
Br7 0.00063 0.00020 0.00017
Br8 0.00078 0.00070 0.00093
Br9 -0.00032 0.00079 -0.00085
Br10 0.00014 -0.00018 -0.00228
Br11 -0.00114 0.00002 -0.00082
Br12 0.00063 -0.00141 -0.00060
Br13 -0.00037 -0.00004 -0.00037
Br14 0.00106 0.00375 -0.00058
Br15 0.00091 0.00015 -0.00113
Br16 -0.00014 0.00275 -0.00371
Br17 0.00084 -0.00145 -0.00080
Br18 -0.00005 0.00114 0.00010
Br19 -0.00101 0.00013 0.00121
Br20 -0.00028 0.00048 0.00071
Br21 0.00019 0.00077 -0.00024
Br22 -0.00065 -0.00179 0.00091
Br23 0.00032 0.00195 -0.00178
Br24 0.00037 0.00113 0.00078
Br25 0.00007 0.00013 0.00031
Br26 0.00293 -0.00290 -0.00125
Br27 -0.01049 -0.01010 0.01956
Br28 -0.00331 -0.00123 -0.00091
Br29 0.00032 0.00015 0.00066
Br30 -0.00109 0.00105 0.00248
Br31 0.00394 -0.00025 -0.00019
Br32 0.00038 -0.00150 -0.00144
Pb1 0.00017 -0.00030 -0.00055
Pb2 -0.00364 0.00057 0.00297
Pb3 -0.00070 -0.00233 0.00085
Pb4 -0.00107 -0.00385 0.00347
Pb5 0.00070 -0.00144 -0.00225
Pb6 -0.00036 0.00117 0.00389
Pb7 0.00651 0.00963 -0.00736
Pb8 0.00003 -0.00127 0.00221
Pb9 0.00415 -0.00604 -0.00387
Pb10 -0.00166 -0.00163 -0.00295
Pb11 0.00284 0.00082 0.00131

Br28 moved by 0.01500 -0.00001 0.00000
O1 0.00018 -0.00082 -0.00115
O2 -0.00462 0.00786 -0.00107
O3 -0.00416 0.00255 0.00346
O4 0.00030 0.00533 -0.00388
K1 -0.00182 -0.00056 -0.00067
K2 0.00113 -0.00113 -0.00108
K3 0.00053 -0.00065 -0.00062
K4 -0.00162 0.00130 0.00187
K5 -0.00116 -0.00165 -0.00147
K6 -0.00031 -0.00006 -0.00125
K7 0.00069 0.00095 0.00024
K8 -0.00128 0.00156 0.00026
K9 -0.00036 -0.00096 -0.00069
K10 0.00262 -0.00150 0.00103
K11 0.00035 -0.00013 -0.00025
K12 0.00227 -0.00348 0.00057
K13 -0.00208 0.00156 0.00151
K14 -0.00033 -0.00173 0.00019
K15 -0.00022 -0.00080 0.00089
K16 0.00046 0.00102 0.00060
Ca1 -0.00124 0.00027 0.00058
Br1 -0.00093 -0.00064 0.00002
Br2 -0.00076 0.00046 -0.00079
Br3 0.00781 0.00079 0.00020
Br4 0.00091 0.00149 -0.00029
Br5 -0.00031 0.00030 0.00017
Br6 0.00098 -0.00145 -0.00061
Br7 0.00832 0.00209 -0.00169
Br8 0.00038 0.00086 0.00028
Br9 -0.00034 0.00075 -0.00060
Br10 0.00023 0.00042 -0.00182
Br11 0.00012 0.00024 -0.00031
Br12 0.00029 -0.00129 -0.00036
Br13 0.00352 -0.00087 -0.00073
Br14 -0.00057 0.00015 0.00055
Br15 0.00020 -0.00113 0.00064
Br16 0.00212 0.00251 -0.00062
Br17 0.00086 -0.00090 0.00001
Br18 0.00074 0.00158 0.00004
Br19 0.00024 -0.00072 0.00069
Br20 -0.00030 0.00064 0.00101
Br21 -0.00014 0.00491 0.00082
Br22 -0.00079 -0.00431 -0.00059
Br23 0.00052 0.00155 -0.00106
Br24 -0.00070 0.00102 0.00094
Br25 0.00056 0.00009 0.00045
Br26 -0.00020 -0.00173 -0.00038
Br27 -0.00035 -0.00122 0.00319
Br28 -0.04435 -0.00881 -0.00403
Br29 0.00048 -0.00033 -0.00022
Br30 0.00031 0.00030 0.00226
Br31 -0.00025 0.00000 -0.00476
Br32 0.00011 -0.00130 -0.00079
Pb1 0.00131 -0.00172 -0.00013
Pb2 -0.00330 0.00046 0.00235
Pb3 -0.00191 -0.00439 0.00119
Pb4 -0.00051 -0.00435 0.00238
Pb5 0.00082 0.00101 -0.00176
Pb6 0.00052 0.00145 0.00441
Pb7 0.00370 0.00447 -0.00217
Pb8 0.01595 0.00134 0.01262
Pb9 0.00634 -0.00606 -0.00213
Pb10 -0.00106 -0.00043 -0.00217
Pb11 0.01015 0.00386 -0.00528

Br28 moved by -0.01500 0.00001 0.00000
O1 0.00102 -0.00191 -0.00005
O2 0.01005 0.00938 -0.00668
O3 0.00340 -0.00762 0.00213
O4 0.00125 0.00076 0.00019
K1 -0.00019 -0.00029 -0.00164
K2 0.00105 -0.00056 -0.00031
K3 -0.00006 -0.00024 0.00194
K4 0.00178 -0.00019 0.00147
K5 0.00065 0.00013 -0.00020
K6 -0.00040 -0.00022 -0.00126
K7 0.00041 0.00097 0.00035
K8 0.00058 0.00009 -0.00090
K9 0.00098 -0.00093 -0.00006
K10 -0.00085 0.00086 0.00114
K11 0.00028 0.00077 0.00062
K12 0.00227 -0.00118 -0.00186
K13 -0.00172 0.00127 0.00208
K14 -0.00027 -0.00163 0.00033
K15 0.00018 -0.00097 0.00023
K16 0.00074 0.00054 0.00092
Ca1 -0.00138 0.00052 0.00128
Br1 -0.00073 -0.00128 -0.00036
Br2 -0.00033 0.00193 -0.00104
Br3 -0.00822 -0.00058 -0.00478
Br4 0.00065 0.00240 0.00130
Br5 -0.00115 0.00116 0.00140
Br6 0.00077 -0.00131 -0.00047
Br7 -0.01010 -0.00066 0.00311
Br8 0.00051 0.00038 0.00017
Br9 -0.00047 0.00102 -0.00063
Br10 0.00013 -0.00072 -0.00144
Br11 -0.00247 -0.00036 -0.00051
Br12 0.00075 -0.00154 -0.00003
Br13 -0.00422 0.00123 0.00093
Br14 -0.00068 0.00057 0.00039
Br15 0.00164 0.00108 -0.00205
Br16 -0.00367 -0.00446 -0.00146
Br17 0.00074 -0.00175 -0.00075
Br18 0.00044 0.00162 0.00000
Br19 -0.00020 -0.00076 0.00122
Br20 -0.00015 0.00053 0.00072
Br21 0.00029 -0.00353 -0.00115
Br22 -0.00087 0.00053 0.00197
Br23 0.00030 0.00181 -0.00150
Br24 0.00155 0.00155 0.00160
Br25 0.00059 -0.00036 0.00035
Br26 0.00036 -0.00181 -0.00070
Br27 -0.00148 0.00064 -0.00195
Br28 0.04332 0.00860 0.00466
Br29 0.00049 -0.00003 0.00007
Br30 0.00079 0.00278 0.00030
Br31 0.00250 0.00250 0.00228
Br32 0.00018 -0.00139 -0.00092
Pb1 -0.00070 0.00183 -0.00376
Pb2 -0.00277 0.00092 0.00125
Pb3 -0.00111 0.00243 0.00015
Pb4 -0.00150 -0.00326 0.00240
Pb5 0.00055 -0.00474 -0.00373
Pb6 -0.00044 0.00122 0.00237
Pb7 -0.00055 0.00252 0.00061
Pb8 -0.02705 -0.00217 -0.00649
Pb9 -0.00102 -0.00489 -0.00097
Pb10 -0.00078 -0.00082 -0.00250
Pb11 -0.00571 -0.00238 0.01023

Br28 moved by -0.00646 0.01354 0.00002
O1 0.00073 -0.00140 -0.00054
O2 0.00393 0.00786 -0.00320
O3 0.00300 0.00047 0.00674
O4 0.00099 0.00325 -0.00194
K1 -0.00065 -0.00044 -0.00108
K2 0.00103 -0.00080 -0.00071
K3 -0.00002 0.00009 0.00073
K4 0.00048 0.00055 0.00175
K5 0.00007 -0.00079 -0.00069
K6 -0.00023 -0.00014 -0.00160
K7 0.00051 0.00105 0.00049
K8 -0.00016 0.00080 -0.00047
K9 0.00052 -0.00084 -0.00045
K10 -0.00092 0.00454 0.00118
K11 -0.00004 0.00007 0.00031
K12 0.00221 -0.00223 -0.00077
K13 -0.00184 0.00137 0.00181
K14 -0.00027 -0.00167 0.00024
K15 -0.00003 -0.00131 0.00055
K16 0.00086 0.00041 0.00079
Ca1 -0.00145 0.00040 0.00089
Br1 -0.00085 -0.00076 0.00006
Br2 -0.00039 0.00234 -0.00091
Br3 -0.00265 -0.00094 -0.00278
Br4 0.00082 0.00175 0.00038
Br5 -0.00186 0.00162 0.00211
Br6 0.00079 -0.00118 -0.00064
Br7 -0.00176 0.00067 0.00090
Br8 0.00047 0.00064 0.00013
Br9 -0.00042 0.00090 -0.00058
Br10 0.00048 0.00008 -0.00195
Br11 -0.00108 -0.00005 -0.00039
Br12 0.00058 -0.00143 -0.00017
Br13 -0.00277 0.00029 0.00070
Br14 -0.00061 0.00039 0.00038
Br15 0.00076 0.00178 -0.00403
Br16 -0.00141 -0.00166 -0.00118
Br17 0.00089 -0.00131 -0.00043
Br18 0.00055 0.00164 0.00006
Br19 -0.00004 -0.00070 0.00097
Br20 -0.00017 0.00051 0.00093
Br21 0.00093 -0.00039 -0.00098
Br22 -0.00162 -0.00230 0.00136
Br23 0.00030 0.00164 -0.00135
Br24 0.00022 0.00483 0.00502
Br25 -0.00015 0.00067 0.00018
Br26 0.00016 -0.00190 -0.00053
Br27 -0.00102 -0.00030 0.00045
Br28 0.01034 -0.01554 -0.00062
Br29 0.00041 -0.00005 0.00003
Br30 -0.00032 0.00287 -0.00158
Br31 0.00131 0.00122 -0.00082
Br32 0.00031 -0.00117 -0.00066
Pb1 -0.00067 0.00090 -0.00182
Pb2 -0.00323 0.00068 0.00186
Pb3 -0.00218 -0.00196 0.00068
Pb4 -0.00110 -0.00453 0.00258
Pb5 0.00311 -0.00557 -0.00409
Pb6 -0.00006 0.00131 0.00327
Pb7 0.00102 0.00445 -0.00029
Pb8 -0.00977 0.00166 0.00119
Pb9 0.00267 -0.00539 -0.00300
Pb10 -0.00086 -0.00071 -0.00235
Pb11 0.00015 0.00378 0.00391

Br28 moved by 0.00646 -0.01354 -0.00002
O1 0.00047 -0.00132 -0.00068
O2 0.00159 0.00940 -0.00452
O3 -0.00368 -0.00547 -0.00104
O4 0.00058 0.00280 -0.00174
K1 -0.00137 -0.00043 -0.00122
K2 0.00115 -0.00089 -0.00067
K3 0.00052 -0.00098 0.00061
K4 -0.00032 0.00057 0.00158
K5 -0.00059 -0.00074 -0.00099
K6 -0.00049 -0.00015 -0.00089
K7 0.00058 0.00087 0.00011
K8 -0.00054 0.00086 -0.00016
K9 0.00009 -0.00106 -0.00031
K10 0.00255 -0.00479 0.00098
K11 0.00068 0.00058 0.00006
K12 0.00234 -0.00244 -0.00050
K13 -0.00197 0.00145 0.00179
K14 -0.00032 -0.00169 0.00029
K15 0.00000 -0.00045 0.00057
K16 0.00035 0.00115 0.00073
Ca1 -0.00116 0.00039 0.00099
Br1 -0.00082 -0.00115 -0.00040
Br2 -0.00072 0.00002 -0.00091
Br3 0.00251 0.00115 -0.00172
Br4 0.00074 0.00214 0.00064
Br5 0.00044 -0.00017 -0.00059
Br6 0.00096 -0.00157 -0.00045
Br7 0.00012 0.00079 0.00051
Br8 0.00041 0.00060 0.00030
Br9 -0.00040 0.00087 -0.00065
Br10 -0.00011 -0.00037 -0.00131
Br11 -0.00126 -0.00008 -0.00043
Br12 0.00045 -0.00140 -0.00023
Br13 0.00202 0.00012 -0.00048
Br14 -0.00064 0.00033 0.00056
Br15 0.00107 -0.00177 0.00253
Br16 -0.00017 -0.00033 -0.00090
Br17 0.00070 -0.00133 -0.00031
Br18 0.00063 0.00156 -0.00003
Br19 0.00007 -0.00077 0.00093
Br20 -0.00027 0.00066 0.00079
Br21 -0.00079 0.00181 0.00069
Br22 -0.00005 -0.00151 0.00003
Br23 0.00051 0.00171 -0.00121
Br24 0.00064 -0.00238 -0.00262
Br25 0.00134 -0.00096 0.00064
Br26 0.00001 -0.00164 -0.00056
Br27 -0.00082 -0.00026 0.00075
Br28 -0.01168 0.01498 0.00283
Br29 0.00056 -0.00032 -0.00018
Br30 0.00146 0.00018 0.00423
Br31 0.00093 0.00125 -0.00173
Br32 -0.00003 -0.00153 -0.00105
Pb1 0.00120 -0.00081 -0.00201
Pb2 -0.00284 0.00070 0.00174
Pb3 -0.00088 0.00000 0.00065
Pb4 -0.00095 -0.00308 0.00223
Pb5 -0.00180 0.00188 -0.00138
Pb6 0.00015 0.00137 0.00354
Pb7 0.00214 0.00251 -0.00128
Pb8 -0.00210 -0.00280 0.00405
Pb9 0.00266 -0.00555 -0.00012
Pb10 -0.00097 -0.00055 -0.00231
Pb11 0.00512 -0.00200 0.00025

Br28 moved by -0.00284 -0.00414 0.01413
O1 0.00094 -0.00213 0.00116
O2 0.00339 0.00950 0.00113
O3 -0.00103 -0.00076 0.00143
O4 0.00050 -0.00056 0.00182
K1 -0.00077 0.00015 -0.00168
K2 0.00111 -0.00103 -0.00119
K3 -0.00107 -0.00100 -0.00062
K4 0.00017 0.00030 0.00304
K5 0.00015 -0.00052 0.00033
K6 -0.00020 -0.00027 -0.00179
K7 0.00046 0.00089 -0.00057
K8 -0.00042 0.00032 -0.00102
K9 0.00059 -0.00110 -0.00052
K10 0.00035 0.00003 0.00257
K11 0.00012 0.00040 0.00084
K12 0.00222 -0.00158 -0.00158
K13 -0.00192 0.00143 0.00113
K14 -0.00034 -0.00166 -0.00019
K15 -0.00022 -0.00086 0.00070
K16 0.00030 0.00092 0.00067
Ca1 -0.00146 0.00050 0.00016
Br1 -0.00072 -0.00092 -0.00025
Br2 -0.00024 0.00148 -0.00164
Br3 0.00110 0.00091 -0.00503
Br4 0.00042 0.00273 0.00216
Br5 -0.00073 0.00060 0.00042
Br6 0.00072 -0.00173 0.00039
Br7 -0.00833 -0.00067 0.00235
Br8 0.00076 0.00052 0.00088
Br9 -0.00031 0.00092 -0.00018
Br10 -0.00009 -0.00113 -0.00276
Br11 -0.00309 -0.00075 -0.00054
Br12 0.00073 -0.00142 0.00067
Br13 -0.00230 0.00081 -0.00033
Br14 -0.00067 0.00012 0.00106
Br15 0.00171 -0.00389 0.00391
Br16 0.00007 0.00080 -0.00088
Br17 0.00079 -0.00146 -0.00036
Br18 0.00062 0.00157 0.00054
Br19 0.00006 -0.00085 0.00169
Br20 -0.00013 0.00069 0.00136
Br21 0.00066 -0.00177 -0.00160
Br22 -0.00066 -0.00031 0.00053
Br23 0.00059 0.00175 -0.00079
Br24 -0.00027 0.00538 0.00304
Br25 -0.00008 -0.00016 -0.00049
Br26 -0.00016 -0.00162 0.00042
Br27 -0.00097 -0.00032 0.00160
Br28 0.00615 0.00365 -0.04465
Br29 0.00020 0.00006 0.00059
Br30 0.00180 -0.00035 0.00269
Br31 0.00154 0.00205 0.00098
Br32 0.00034 -0.00130 -0.00043
Pb1 0.00182 0.00288 -0.00503
Pb2 -0.00249 0.00089 -0.00019
Pb3 -0.00069 -0.00121 0.00230
Pb4 -0.00072 -0.00195 0.00164
Pb5 0.00184 -0.00444 0.00004
Pb6 0.00004 0.00143 0.00127
Pb7 0.00145 0.00467 -0.00257
Pb8 0.00566 0.00224 0.01797
Pb9 0.00298 -0.00719 -0.00194
Pb10 -0.00080 -0.00061 -0.00377
Pb11 -0.01142 -0.00507 0.01911

Br28 moved by 0.00284 0.00414 -0.01413
O1 0.00026 -0.00059 -0.00238
O2 0.00217 0.00779 -0.00874
O3 0.00033 -0.00436 0.00420
O4 0.00106 0.00671 -0.00558
K1 -0.00124 -0.00101 -0.00062
K2 0.00108 -0.00065 -0.00019
K3 0.00157 0.00012 0.00195
K4 -0.00001 0.00081 0.00028
K5 -0.00066 -0.00101 -0.00200
K6 -0.00052 -0.00001 -0.00071
K7 0.00064 0.00103 0.00117
K8 -0.00028 0.00134 0.00038
K9 0.00003 -0.00079 -0.00024
K10 0.00143 -0.00073 -0.00042
K11 0.00051 0.00024 -0.00048
K12 0.00233 -0.00309 0.00030
K13 -0.00188 0.00140 0.00247
K14 -0.00026 -0.00170 0.00072
K15 0.00018 -0.00090 0.00042
K16 0.00092 0.00064 0.00084
Ca1 -0.00116 0.00028 0.00172
Br1 -0.00095 -0.00100 -0.00009
Br2 -0.00084 0.00091 -0.00017
Br3 -0.00119 -0.00068 0.00052
Br4 0.00114 0.00115 -0.00117
Br5 -0.00074 0.00087 0.00116
Br6 0.00103 -0.00102 -0.00149
Br7 0.00655 0.00210 -0.00091
Br8 0.00012 0.00072 -0.00045
Br9 -0.00051 0.00085 -0.00105
Br10 0.00045 0.00085 -0.00048
Br11 0.00080 0.00064 -0.00027
Br12 0.00031 -0.00140 -0.00107
Br13 0.00150 -0.00042 0.00058
Br14 -0.00057 0.00060 -0.00013
Br15 0.00008 0.00399 -0.00548
Br16 -0.00165 -0.00279 -0.00119
Br17 0.00081 -0.00118 -0.00038
Br18 0.00055 0.00162 -0.00050
Br19 -0.00003 -0.00062 0.00021
Br20 -0.00031 0.00048 0.00036
Br21 -0.00050 0.00318 0.00129
Br22 -0.00098 -0.00347 0.00083
Br23 0.00022 0.00160 -0.00178
Br24 0.00114 -0.00292 -0.00054
Br25 0.00125 -0.00012 0.00130
Br26 0.00033 -0.00192 -0.00152
Br27 -0.00088 -0.00024 -0.00041
Br28 -0.00706 -0.00390 0.04587
Br29 0.00078 -0.00043 -0.00076
Br30 -0.00065 0.00338 -0.00007
Br31 0.00072 0.00043 -0.00352
Br32 -0.00005 -0.00139 -0.00129
Pb1 -0.00125 -0.00283 0.00120
Pb2 -0.00359 0.00049 0.00381
Pb3 -0.00234 -0.00073 -0.00098
Pb4 -0.00131 -0.00570 0.00315
Pb5 -0.00051 0.00072 -0.00559
Pb6 0.00005 0.00124 0.00555
Pb7 0.00170 0.00231 0.00103
Pb8 -0.01703 -0.00310 -0.01233
Pb9 0.00233 -0.00375 -0.00114
Pb10 -0.00103 -0.00065 -0.00088
Pb11 0.01565 0.00658 -0.01432

Br29 moved by 0.01500 -0.00001 0.00000
O1 0.00078 -0.00190 -0.00036
O2 0.00565 0.00249 -0.00366
O3 0.00360 -0.00117 -0.00115
O4 0.00095 0.00235 -0.00190
K1 -0.00121 -0.00177 -0.00098
K2 -0.00035 -0.00117 -0.00109
K3 0.00013 -0.00047 0.00081
K4 0.00019 0.00051 0.00181
K5 -0.00029 -0.00084 -0.00066
K6 -0.00051 -0.00051 -0.00057
K7 0.00014 0.00105 0.00029
K8 0.00037 0.00031 -0.00094
K9 0.00071 -0.00110 -0.00019
K10 0.00099 -0.00036 0.00159
K11 0.00028 0.00036 0.00029
K12 0.00158 -0.00205 -0.00100
K13 -0.00208 0.00103 0.00175
K14 -0.00020 -0.00215 -0.00057
K15 0.00250 -0.00176 0.00204
K16 0.00063 0.00076 0.00085
Ca1 -0.00150 0.00045 0.00019
Br1 0.00178 -0.00067 -0.00122
Br2 -0.00066 0.00126 -0.00095
Br3 -0.00017 0.00009 -0.00252
Br4 0.00173 0.00036 -0.00406
Br5 -0.00070 0.00071 0.00048
Br6 0.00041 -0.00131 -0.00052
Br7 -0.00084 0.00079 0.00079
Br8 0.00817 -0.00334 0.00104
Br9 -0.00151 0.00082 0.00087
Br10 0.00032 -0.00067 -0.00271
Br11 -0.00141 -0.00017 -0.00058
Br12 0.00066 -0.00253 -0.00017
Br13 -0.00039 0.00029 -0.00018
Br14 -0.00298 0.00014 0.00199
Br15 0.00113 -0.00008 -0.00087
Br16 0.00002 -0.00093 -0.00058
Br17 0.00081 -0.00139 -0.00037
Br18 0.00379 0.00429 -0.00245
Br19 0.00023 -0.00034 0.00113
Br20 0.00041 0.00065 0.00100
Br21 0.00028 0.00058 -0.00014
Br22 -0.00183 -0.00220 0.00043
Br23 0.00035 0.00182 -0.00108
Br24 0.00039 0.00135 0.00085
Br25 0.00060 0.00015 -0.00013
Br26 0.00077 -0.00291 0.00032
Br27 -0.00039 -0.00016 0.00093
Br28 -0.00072 -0.00022 0.00064
Br29 -0.04251 0.02003 0.02799
Br30 0.00048 0.00100 0.00108
Br31 0.00090 0.00068 -0.00109
Br32 0.00027 -0.00144 -0.00089
Pb1 -0.00009 0.00151 -0.00053
Pb2 -0.00286 0.00179 0.00182
Pb3 -0.00304 -0.00197 0.00178
Pb4 -0.00106 -0.00340 0.00269
Pb5 0.00088 -0.00195 -0.00208
Pb6 0.00103 0.00278 0.00236
Pb7 0.00131 0.00536 -0.00217
Pb8 -0.00707 0.00015 0.00350
Pb9 0.00484 -0.00550 -0.00296
Pb10 0.02150 -0.01098 -0.02251
Pb11 0.00281 0.00153 0.00250

Br29 moved by -0.01500 0.00001 0.00000
O1 0.00042 -0.00083 -0.00084
O2 -0.00012 0.01465 -0.00401
O3 -0.00424 -0.00383 0.00674
O4 0.00061 0.00372 -0.00179
K1 -0.00080 0.00090 -0.00132
K2 0.00253 -0.00051 -0.00030
K3 0.00037 -0.00042 0.00053
K4 -0.00003 0.00061 0.00152
K5 -0.00021 -0.00069 -0.00101
K6 -0.00021 0.00023 -0.00193
K7 0.00096 0.00087 0.00031
K8 -0.00112 0.00129 0.00028
K9 -0.00009 -0.00079 -0.00057
K10 0.00080 -0.00035 0.00058
K11 0.00035 0.00028 0.00008
K12 0.00296 -0.00263 -0.00028
K13 -0.00172 0.00180 0.00185
K14 -0.00032 -0.00117 0.00115
K15 -0.00257 0.00004 -0.00102
K16 0.00058 0.00080 0.00066
Ca1 -0.00111 0.00034 0.00167
Br1 -0.00337 -0.00123 0.00086
Br2 -0.00043 0.00112 -0.00087
Br3 0.00003 0.00014 -0.00199
Br4 -0.00018 0.00354 0.00507
Br5 -0.00076 0.00075 0.00108
Br6 0.00134 -0.00144 -0.00056
Br7 -0.00086 0.00066 0.00062
Br8 -0.00749 0.00470 -0.00058
Br9 0.00068 0.00095 -0.00212
Br10 0.00004 0.00038 -0.00056
Br11 -0.00094 0.00005 -0.00024
Br12 0.00037 -0.00029 -0.00022
Br13 -0.00042 0.00011 0.00041
Br14 0.00173 0.00053 -0.00107
Br15 0.00070 0.00006 -0.00058
Br16 -0.00157 -0.00104 -0.00150
Br17 0.00078 -0.00125 -0.00037
Br18 -0.00267 -0.00114 0.00255
Br19 -0.00020 -0.00112 0.00077
Br20 -0.00085 0.00052 0.00072
Br21 -0.00012 0.00084 -0.00017
Br22 0.00015 -0.00157 0.00096
Br23 0.00046 0.00153 -0.00148
Br24 0.00048 0.00117 0.00165
Br25 0.00056 -0.00042 0.00093
Br26 -0.00058 -0.00066 -0.00139
Br27 -0.00145 -0.00041 0.00029
Br28 -0.00071 -0.00004 0.00131
Br29 0.04395 -0.02083 -0.02892
Br30 0.00064 0.00206 0.00150
Br31 0.00133 0.00181 -0.00144
Br32 0.00002 -0.00125 -0.00082
Pb1 0.00062 -0.00141 -0.00330
Pb2 -0.00321 -0.00041 0.00178
Pb3 -0.00002 -0.00002 -0.00043
Pb4 -0.00098 -0.00422 0.00211
Pb5 0.00044 -0.00174 -0.00342
Pb6 -0.00092 -0.00012 0.00445
Pb7 0.00184 0.00165 0.00058
Pb8 -0.00468 -0.00126 0.00185
Pb9 0.00061 -0.00554 -0.00029
Pb10 -0.02382 0.01025 0.01881
Pb11 0.00241 0.00024 0.00173

Br29 moved by -0.00646 0.01354 0.00002
O1 -0.00037 -0.00060 -0.00164
O2 0.00000 0.01478 -0.00433
O3 -0.00473 -0.00401 0.00717
O4 0.00024 0.00381 -0.00147
K1 -0.00173 -0.00076 -0.00055
K2 0.00182 -0.00020 -0.00052
K3 0.00035 -0.00038 0.00045
K4 -0.00015 0.00058 0.00135
K5 -0.00029 -0.00078 -0.00100
K6 -0.00024 0.00041 -0.00150
K7 0.00083 0.00078 0.00025
K8 -0.00162 0.00048 -0.00037
K9 -0.00008 -0.00073 -0.00066
K10 0.00091 -0.00020 0.00053
K11 0.00034 0.00027 0.00006
K12 0.00271 -0.00291 -0.00022
K13 -0.00221 0.00100 0.00172
K14 -0.00041 -0.00046 0.00079
K15 -0.00208 0.00096 -0.00108
K16 0.00054 0.00072 0.00064
Ca1 -0.00109 0.00058 0.00158
Br1 -0.00150 -0.00161 -0.00026
Br2 -0.00046 0.00102 -0.00084
Br3 0.00011 0.00021 -0.00179
Br4 -0.00019 0.00357 0.00518
Br5 -0.00075 0.00073 0.00096
Br6 0.00136 -0.00125 -0.00086
Br7 -0.00074 0.00097 0.00072
Br8 -0.00673 0.00309 -0.00095
Br9 0.00026 0.00030 -0.00219
Br10 0.00005 0.00033 -0.00076
Br11 -0.00092 0.00006 -0.00018
Br12 0.00004 0.00016 -0.00030
Br13 -0.00039 0.00014 0.00043
Br14 -0.00008 0.00719 0.00322
Br15 0.00068 0.00011 -0.00057
Br16 -0.00100 -0.00128 -0.00127
Br17 0.00078 -0.00128 -0.00037
Br18 0.00166 -0.00032 -0.00150
Br19 0.00017 -0.00067 0.00073
Br20 -0.00056 0.00032 0.00081
Br21 -0.00012 0.00107 -0.00013
Br22 -0.00069 -0.00069 0.00240
Br23 0.00058 0.00159 -0.00112
Br24 0.00044 0.00117 0.00156
Br25 0.00078 -0.00044 0.00058
Br26 -0.00080 -0.00080 -0.00140
Br27 -0.00117 -0.00003 0.00024
Br28 -0.00084 -0.00002 0.00135
Br29 0.03785 -0.03130 -0.03168
Br30 0.00044 0.00237 0.00125
Br31 0.00035 0.00307 -0.00111
Br32 0.00013 -0.00115 -0.00085
Pb1 0.00063 -0.00135 -0.00337
Pb2 -0.00241 -0.00086 0.00131
Pb3 -0.00053 0.00057 0.00025
Pb4 -0.00088 -0.00433 0.00238
Pb5 0.00057 -0.00175 -0.00309
Pb6 0.00041 -0.00122 0.00626
Pb7 0.00288 0.00062 0.00118
Pb8 -0.00485 -0.00153 0.00195
Pb9 0.00098 -0.00500 -0.00018
Pb10 -0.02095 0.01528 0.01945
Pb11 0.00267 -0.00035 0.00133

Br29 moved by 0.00646 -0.01354 -0.00002
O1 0.00158 -0.00212 0.00046
O2 0.00552 0.00239 -0.00335
O3 0.00411 -0.00098 -0.00160
O4 0.00132 0.00226 -0.00222
K1 -0.00028 -0.00008 -0.00176
K2 0.00035 -0.00149 -0.00086
K3 0.00014 -0.00050 0.00089
K4 0.00031 0.00053 0.00198
K5 -0.00021 -0.00075 -0.00067
K6 -0.00048 -0.00069 -0.00100
K7 0.00027 0.00115 0.00034
K8 0.00091 0.00115 -0.00027
K9 0.00070 -0.00116 -0.00010
K10 0.00087 -0.00051 0.00164
K11 0.00029 0.00038 0.00031
K12 0.00183 -0.00176 -0.00105
K13 -0.00160 0.00183 0.00187
K14 -0.00017 -0.00291 -0.00026
K15 0.00198 -0.00272 0.00210
K16 0.00067 0.00084 0.00088
Ca1 -0.00153 0.00021 0.00028
Br1 -0.00019 -0.00030 -0.00007
Br2 -0.00063 0.00137 -0.00098
Br3 -0.00024 0.00002 -0.00273
Br4 0.00174 0.00033 -0.00416
Br5 -0.00070 0.00074 0.00060
Br6 0.00038 -0.00150 -0.00022
Br7 -0.00096 0.00047 0.00069
Br8 0.00746 -0.00182 0.00140
Br9 -0.00108 0.00149 0.00094
Br10 0.00032 -0.00062 -0.00251
Br11 -0.00142 -0.00018 -0.00064
Br12 0.00099 -0.00299 -0.00009
Br13 -0.00042 0.00026 -0.00020
Br14 -0.00115 -0.00634 -0.00219
Br15 0.00116 -0.00013 -0.00088
Br16 -0.00055 -0.00069 -0.00081
Br17 0.00082 -0.00137 -0.00037
Br18 -0.00047 0.00353 0.00152
Br19 -0.00015 -0.00080 0.00118
Br20 0.00012 0.00086 0.00091
Br21 0.00028 0.00035 -0.00018
Br22 -0.00097 -0.00311 -0.00106
Br23 0.00024 0.00176 -0.00144
Br24 0.00043 0.00135 0.00094
Br25 0.00037 0.00017 0.00023
Br26 0.00100 -0.00276 0.00033
Br27 -0.00066 -0.00054 0.00098
Br28 -0.00059 -0.00024 0.00060
Br29 -0.03627 0.03065 0.03077
Br30 0.00068 0.00069 0.00132
Br31 0.00190 -0.00065 -0.00144
Br32 0.00016 -0.00154 -0.00086
Pb1 -0.00010 0.00144 -0.00047
Pb2 -0.00366 0.00225 0.00228
Pb3 -0.00252 -0.00258 0.00108
Pb4 -0.00115 -0.00329 0.00241
Pb5 0.00074 -0.00193 -0.00241
Pb6 -0.00032 0.00390 0.00051
Pb7 0.00025 0.00638 -0.00276
Pb8 -0.00690 0.00042 0.00340
Pb9 0.00451 -0.00602 -0.00307
Pb10 0.01840 -0.01626 -0.02308
Pb11 0.00255 0.00214 0.00291

Br29 moved by -0.00284 -0.00414 0.01413
O1 0.00076 -0.00150 -0.00006
O2 -0.00013 0.01498 -0.00438
O3 -0.00350 -0.00369 0.00627
O4 0.00053 0.00345 -0.00128
K1 -0.00024 0.00120 -0.00067
K2 0.00187 -0.00092 0.00028
K3 0.00027 -0.00046 0.00017
K4 -0.00026 0.00044 0.00108
K5 -0.00020 -0.00071 -0.00137
K6 0.00000 0.00036 -0.00216
K7 0.00091 0.00082 0.00031
K8 -0.00123 0.00000 0.00097
K9 -0.00003 -0.00113 -0.00125
K10 0.00109 -0.00032 0.00018
K11 0.00019 0.00031 -0.00032
K12 0.00260 -0.00233 -0.00016
K13 -0.00182 0.00171 0.00200
K14 -0.00023 -0.00153 0.00210
K15 0.00029 -0.00141 0.00247
K16 0.00060 0.00072 0.00027
Ca1 -0.00230 0.00094 0.00103
Br1 -0.00227 -0.00129 -0.00018
Br2 -0.00056 0.00103 -0.00015
Br3 0.00015 0.00029 -0.00148
Br4 -0.00035 0.00386 0.00606
Br5 -0.00103 0.00082 0.00163
Br6 0.00101 -0.00155 -0.00025
Br7 -0.00083 0.00078 0.00067
Br8 0.00015 0.00077 -0.00442
Br9 0.00107 -0.00034 0.00424
Br10 0.00005 0.00054 -0.00014
Br11 -0.00084 0.00012 0.00007
Br12 0.00053 -0.00086 -0.00051
Br13 -0.00050 -0.00004 0.00071
Br14 0.00103 0.00218 -0.00167
Br15 0.00063 0.00001 -0.00031
Br16 -0.00066 -0.00098 -0.00130
Br17 0.00104 -0.00137 0.00038
Br18 -0.00327 -0.00138 0.00147
Br19 0.00002 -0.00090 0.00031
Br20 -0.00047 0.00054 0.00080
Br21 0.00014 0.00098 0.00014
Br22 -0.00132 0.00060 0.00311
Br23 0.00054 0.00184 -0.00113
Br24 0.00066 0.00108 0.00211
Br25 0.00030 -0.00059 0.00132
Br26 0.00071 -0.00212 -0.00168
Br27 -0.00126 -0.00036 -0.00015
Br28 -0.00081 -0.00009 0.00163
Br29 0.03033 -0.01734 -0.04647
Br30 0.00065 0.00110 0.00126
Br31 0.00124 0.00154 -0.00219
Br32 0.00022 -0.00133 -0.00061
Pb1 0.00068 -0.00152 -0.00420
Pb2 -0.00322 -0.00023 0.00145
Pb3 -0.00044 0.00003 -0.00032
Pb4 -0.00077 -0.00370 0.00123
Pb5 0.00062 -0.00137 -0.00448
Pb6 -0.00102 0.00286 0.00395
Pb7 0.00173 0.00224 0.00243
Pb8 -0.00495 -0.00110 0.00180
Pb9 0.00257 -0.00675 -0.00098
Pb10 -0.02330 0.01168 0.02892
Pb11 0.00263 -0.00061 0.00152

Br29 moved by 0.00284 0.00414 -0.01413
O1 0.00044 -0.00123 -0.00115
O2 0.00566 0.00218 -0.00330
O3 0.00281 -0.00132 -0.00063
O4 0.00104 0.00262 -0.00241
K1 -0.00178 -0.00207 -0.00164
K2 0.00031 -0.00077 -0.00167
K3 0.00022 -0.00043 0.00117
K4 0.00041 0.00068 0.00225
K5 -0.00030 -0.00082 -0.00030
K6 -0.00071 -0.00064 -0.00034
K7 0.00019 0.00110 0.00028
K8 0.00051 0.00164 -0.00162
K9 0.00065 -0.00077 0.00049
K10 0.00070 -0.00038 0.00199
K11 0.00045 0.00034 0.00070
K12 0.00194 -0.00234 -0.00112
K13 -0.00199 0.00112 0.00160
K14 -0.00034 -0.00181 -0.00156
K15 -0.00045 -0.00029 -0.00153
K16 0.00061 0.00084 0.00125
Ca1 -0.00032 -0.00015 0.00085
Br1 0.00062 -0.00062 -0.00015
Br2 -0.00053 0.00135 -0.00168
Br3 -0.00028 -0.00006 -0.00303
Br4 0.00190 0.00003 -0.00504
Br5 -0.00043 0.00064 -0.00006
Br6 0.00074 -0.00120 -0.00084
Br7 -0.00087 0.00067 0.00075
Br8 0.00078 0.00043 0.00484
Br9 -0.00185 0.00210 -0.00531
Br10 0.00032 -0.00083 -0.00312
Br11 -0.00151 -0.00025 -0.00089
Br12 0.00050 -0.00196 0.00012
Br13 -0.00031 0.00044 -0.00048
Br14 -0.00226 -0.00150 0.00258
Br15 0.00121 -0.00003 -0.00114
Br16 -0.00090 -0.00099 -0.00077
Br17 0.00055 -0.00127 -0.00111
Br18 0.00436 0.00454 -0.00140
Br19 0.00001 -0.00057 0.00160
Br20 0.00002 0.00064 0.00091
Br21 0.00001 0.00044 -0.00045
Br22 -0.00033 -0.00446 -0.00179
Br23 0.00027 0.00151 -0.00143
Br24 0.00021 0.00144 0.00039
Br25 0.00088 0.00032 -0.00053
Br26 -0.00056 -0.00140 0.00060
Br27 -0.00057 -0.00021 0.00138
Br28 -0.00062 -0.00017 0.00032
Br29 -0.02833 0.01633 0.04540
Br30 0.00047 0.00198 0.00132
Br31 0.00099 0.00096 -0.00032
Br32 0.00007 -0.00136 -0.00110
Pb1 -0.00015 0.00161 0.00037
Pb2 -0.00286 0.00161 0.00216
Pb3 -0.00262 -0.00202 0.00165
Pb4 -0.00127 -0.00391 0.00357
Pb5 0.00069 -0.00232 -0.00101
Pb6 0.00111 -0.00022 0.00289
Pb7 0.00143 0.00475 -0.00404
Pb8 -0.00679 -0.00003 0.00355
Pb9 0.00285 -0.00423 -0.00217
Pb10 0.02041 -0.01208 -0.03255
Pb11 0.00258 0.00241 0.00271

Br30 moved by 0.01500 -0.00001 0.00000
O1 0.00065 -0.00119 -0.00122
O2 0.00185 0.00275 -0.00302
O3 -0.00188 -0.00135 0.00392
O4 0.00098 0.00293 -0.00212
K1 0.00743 -0.00180 0.00277
K2 0.00112 -0.00096 -0.00080
K3 0.00037 -0.00054 0.00062
K4 -0.00015 0.00049 0.00169
K5 -0.00096 -0.00089 -0.00072
K6 -0.00037 -0.00015 -0.00099
K7 0.00046 0.00098 0.00032
K8 -0.00063 0.00073 -0.00037
K9 0.00017 -0.00098 -0.00028
K10 0.00099 0.00012 0.00122
K11 0.00049 0.00022 -0.00006
K12 0.00104 -0.00247 -0.00034
K13 -0.00182 0.00137 0.00168
K14 -0.00029 -0.00141 0.00009
K15 0.00117 0.00307 0.00032
K16 0.00065 0.00090 0.00085
Ca1 -0.00124 0.00039 0.00154
Br1 -0.00066 -0.00140 0.00001
Br2 -0.00093 0.00066 -0.00074
Br3 0.00038 -0.00001 -0.00156
Br4 0.00081 0.00197 0.00031
Br5 0.00012 0.00017 -0.00031
Br6 0.00105 -0.00135 -0.00077
Br7 0.00029 0.00101 0.00041
Br8 0.00061 0.00142 -0.00068
Br9 -0.00036 0.00081 -0.00079
Br10 0.00035 -0.00013 -0.00178
Br11 -0.00117 -0.00005 -0.00049
Br12 0.00065 -0.00131 -0.00057
Br13 -0.00031 0.00044 -0.00003
Br14 -0.00111 0.00059 0.00085
Br15 0.00091 -0.00009 -0.00072
Br16 -0.00001 -0.00089 -0.00077
Br17 0.00082 -0.00130 -0.00043
Br18 0.00066 0.00176 -0.00001
Br19 0.00044 -0.00064 0.00136
Br20 -0.00033 0.00048 0.00069
Br21 0.00354 0.00176 0.00184
Br22 -0.00064 -0.00229 0.00074
Br23 0.00041 0.00164 -0.00128
Br24 -0.00064 0.00159 0.00007
Br25 0.00432 -0.00301 -0.00129
Br26 0.00037 -0.00350 -0.00177
Br27 -0.00226 0.00094 0.00246
Br28 -0.00095 -0.00123 0.00190
Br29 0.00041 -0.00035 -0.00005
Br30 -0.01944 0.00583 0.00367
Br31 0.00129 0.00103 -0.00131
Br32 0.00001 -0.00137 -0.00098
Pb1 0.00041 -0.00005 -0.00171
Pb2 -0.00288 0.00060 0.00226
Pb3 -0.00340 -0.00096 0.00045
Pb4 -0.00137 -0.00362 0.00289
Pb5 0.00211 -0.00163 -0.00180
Pb6 -0.00048 0.00133 0.00410
Pb7 0.00686 0.00206 -0.00727
Pb8 -0.00207 -0.00153 0.00140
Pb9 0.00258 -0.00374 -0.00243
Pb10 -0.00037 -0.00068 -0.00185
Pb11 -0.00005 0.00283 0.00087

Br30 moved by -0.01500 0.00001 0.00000
O1 0.00056 -0.00154 0.00002
O2 0.00367 0.01449 -0.00465
O3 0.00118 -0.00369 0.00174
O4 0.00059 0.00314 -0.00157
K1 -0.00895 0.00086 -0.00477
K2 0.00106 -0.00073 -0.00059
K3 0.00012 -0.00035 0.00072
K4 0.00031 0.00062 0.00164
K5 0.00045 -0.00064 -0.00094
K6 -0.00035 -0.00013 -0.00151
K7 0.00063 0.00094 0.00027
K8 -0.00007 0.00093 -0.00026
K9 0.00045 -0.00091 -0.00048
K10 0.00080 -0.00083 0.00095
K11 0.00014 0.00043 0.00043
K12 0.00351 -0.00220 -0.00095
K13 -0.00198 0.00146 0.00191
K14 -0.00030 -0.00195 0.00044
K15 -0.00118 -0.00485 0.00081
K16 0.00057 0.00066 0.00067
Ca1 -0.00138 0.00040 0.00034
Br1 -0.00101 -0.00052 -0.00035
Br2 -0.00016 0.00172 -0.00109
Br3 -0.00052 0.00025 -0.00296
Br4 0.00075 0.00193 0.00070
Br5 -0.00158 0.00130 0.00189
Br6 0.00070 -0.00140 -0.00032
Br7 -0.00199 0.00044 0.00101
Br8 0.00028 -0.00019 0.00113
Br9 -0.00046 0.00095 -0.00044
Br10 0.00002 -0.00016 -0.00148
Br11 -0.00118 -0.00008 -0.00032
Br12 0.00039 -0.00152 0.00017
Br13 -0.00050 -0.00004 0.00026
Br14 -0.00013 0.00013 0.00009
Br15 0.00092 0.00007 -0.00072
Br16 -0.00155 -0.00108 -0.00131
Br17 0.00078 -0.00135 -0.00031
Br18 0.00052 0.00144 0.00005
Br19 -0.00041 -0.00083 0.00056
Br20 -0.00012 0.00069 0.00103
Br21 -0.00347 -0.00038 -0.00220
Br22 -0.00101 -0.00150 0.00062
Br23 0.00040 0.00172 -0.00128
Br24 0.00151 0.00093 0.00243
Br25 -0.00309 0.00266 0.00206
Br26 -0.00021 -0.00005 0.00068
Br27 0.00043 -0.00150 -0.00123
Br28 -0.00047 0.00098 0.00004
Br29 0.00056 -0.00001 -0.00011
Br30 0.01994 -0.00257 -0.00131
Br31 0.00097 0.00146 -0.00121
Br32 0.00028 -0.00132 -0.00073
Pb1 0.00011 0.00015 -0.00212
Pb2 -0.00318 0.00079 0.00134
Pb3 0.00035 -0.00100 0.00088
Pb4 -0.00066 -0.00400 0.00190
Pb5 -0.00079 -0.00205 -0.00371
Pb6 0.00055 0.00135 0.00271
Pb7 -0.00368 0.00494 0.00568
Pb8 -0.00966 0.00043 0.00394
Pb9 0.00276 -0.00721 -0.00070
Pb10 -0.00147 -0.00058 -0.00281
Pb11 0.00527 -0.00107 0.00338

Br30 moved by -0.00646 0.01354 0.00002
O1 0.00044 -0.00162 0.00057
O2 -0.00157 0.02407 -0.00211
O3 -0.00154 0.00176 0.00253
O4 0.00040 0.00333 -0.00140
K1 -0.00477 0.00116 -0.00255
K2 0.00071 -0.00139 -0.00068
K3 0.00014 -0.00022 0.00069
K4 -0.00007 0.00039 0.00187
K5 0.00022 -0.00048 -0.00093
K6 -0.00038 -0.00014 -0.00173
K7 0.00064 0.00098 0.00018
K8 -0.00043 0.00050 -0.00016
K9 0.00046 -0.00086 -0.00055
K10 0.00120 -0.00118 0.00121
K11 0.00000 0.00023 0.00003
K12 0.00248 -0.00188 -0.00050
K13 -0.00208 0.00160 0.00149
K14 -0.00014 -0.00198 0.00037
K15 0.00249 0.00912 0.00065
K16 0.00057 0.00052 0.00042
Ca1 -0.00130 0.00031 -0.00036
Br1 -0.00063 -0.00020 -0.00036
Br2 -0.00042 0.00168 -0.00055
Br3 -0.00053 0.00012 -0.00289
Br4 0.00078 0.00184 0.00069
Br5 -0.00243 0.00186 0.00295
Br6 0.00058 -0.00136 -0.00007
Br7 -0.00155 0.00023 0.00065
Br8 0.00081 0.00089 -0.00059
Br9 -0.00069 0.00118 -0.00040
Br10 0.00009 0.00012 -0.00166
Br11 -0.00105 -0.00002 -0.00023
Br12 0.00004 -0.00177 0.00080
Br13 -0.00107 -0.00118 0.00012
Br14 -0.00022 -0.00057 -0.00003
Br15 0.00088 0.00017 -0.00075
Br16 -0.00004 0.00048 -0.00104
Br17 0.00078 -0.00131 -0.00010
Br18 0.00072 0.00188 0.00014
Br19 -0.00025 -0.00094 0.00072
Br20 -0.00001 0.00078 0.00120
Br21 0.00033 -0.00019 -0.00047
Br22 -0.00174 -0.00150 0.00026
Br23 0.00036 0.00170 -0.00117
Br24 0.00197 0.00071 0.00290
Br25 -0.00464 0.00309 0.00210
Br26 -0.00057 0.00112 0.00175
Br27 0.00131 0.00046 0.00098
Br28 -0.00173 0.00117 -0.00122
Br29 0.00004 0.00051 -0.00043
Br30 0.01286 -0.04034 -0.01547
Br31 -0.00058 0.00147 -0.00176
Br32 0.00036 -0.00129 -0.00052
Pb1 -0.00005 0.00012 -0.00193
Pb2 -0.00328 0.00086 0.00087
Pb3 -0.00086 -0.00375 0.00158
Pb4 -0.00040 -0.00434 0.00149
Pb5 0.00079 -0.00078 -0.00596
Pb6 0.00110 0.00119 0.00204
Pb7 -0.00254 0.01203 0.01347
Pb8 -0.00542 -0.00174 0.00361
Pb9 0.00531 -0.00907 -0.00156
Pb10 -0.00081 -0.00075 -0.00160
Pb11 0.00492 0.00121 0.00343

Br30 moved by 0.00646 -0.01354 -0.00002
O1 0.00076 -0.00110 -0.00177
O2 0.00694 -0.00644 -0.00544
O3 0.00082 -0.00677 0.00313
O4 0.00117 0.00273 -0.00228
K1 0.00290 -0.00202 0.00033
K2 0.00147 -0.00030 -0.00071
K3 0.00035 -0.00067 0.00064
K4 0.00023 0.00073 0.00147
K5 -0.00073 -0.00105 -0.00074
K6 -0.00034 -0.00014 -0.00077
K7 0.00046 0.00094 0.00042
K8 -0.00027 0.00116 -0.00047
K9 0.00016 -0.00103 -0.00021
K10 0.00059 0.00048 0.00097
K11 0.00063 0.00041 0.00034
K12 0.00205 -0.00280 -0.00078
K13 -0.00172 0.00123 0.00210
K14 -0.00045 -0.00139 0.00015
K15 -0.00274 -0.01141 0.00046
K16 0.00064 0.00104 0.00110
Ca1 -0.00132 0.00048 0.00223
Br1 -0.00104 -0.00171 0.00002
Br2 -0.00067 0.00071 -0.00128
Br3 0.00040 0.00011 -0.00162
Br4 0.00077 0.00206 0.00032
Br5 0.00097 -0.00039 -0.00138
Br6 0.00117 -0.00139 -0.00101
Br7 -0.00015 0.00122 0.00077
Br8 0.00007 0.00035 0.00103
Br9 -0.00012 0.00059 -0.00082
Br10 0.00027 -0.00041 -0.00161
Br11 -0.00129 -0.00011 -0.00059
Br12 0.00099 -0.00105 -0.00119
Br13 0.00026 0.00159 0.00012
Br14 -0.00102 0.00129 0.00097
Br15 0.00096 -0.00019 -0.00070
Br16 -0.00152 -0.00245 -0.00103
Br17 0.00081 -0.00133 -0.00064
Br18 0.00045 0.00132 -0.00010
Br19 0.00028 -0.00053 0.00118
Br20 -0.00043 0.00039 0.00052
Br21 -0.00015 0.00162 0.00018
Br22 0.00008 -0.00231 0.00110
Br23 0.00045 0.00165 -0.00139
Br24 -0.00111 0.00181 -0.00041
Br25 0.00593 -0.00342 -0.00135
Br26 0.00074 -0.00466 -0.00284
Br27 -0.00314 -0.00104 0.00023
Br28 0.00030 -0.00140 0.00312
Br29 0.00092 -0.00087 0.00028
Br30 -0.01160 0.04311 0.01735
Br31 0.00284 0.00100 -0.00077
Br32 -0.00007 -0.00140 -0.00119
Pb1 0.00058 -0.00003 -0.00190
Pb2 -0.00279 0.00053 0.00273
Pb3 -0.00221 0.00177 -0.00024
Pb4 -0.00163 -0.00328 0.00330
Pb5 0.00053 -0.00293 0.00044
Pb6 -0.00101 0.00149 0.00476
Pb7 0.00554 -0.00473 -0.01438
Pb8 -0.00624 0.00079 0.00168
Pb9 0.00004 -0.00188 -0.00157
Pb10 -0.00102 -0.00052 -0.00306
Pb11 0.00027 0.00060 0.00080

Br30 moved by -0.00284 -0.00414 0.01413
O1 0.00018 -0.00171 0.00175
O2 0.00448 0.01124 -0.01214
O3 0.00267 -0.00431 0.00066
O4 -0.00037 0.00326 -0.00015
K1 0.00174 -0.00069 0.00184
K2 0.00097 -0.00118 -0.00049
K3 -0.00011 -0.00021 0.00010
K4 0.00029 0.00063 0.00196
K5 0.00034 -0.00066 -0.00070
K6 -0.00038 -0.00010 -0.00241
K7 0.00064 0.00095 -0.00026
K8 -0.00036 0.00071 0.00027
K9 0.00056 -0.00078 -0.00109
K10 0.00085 -0.00055 0.00125
K11 -0.00007 0.00010 -0.00006
K12 0.00290 -0.00214 -0.00004
K13 -0.00227 0.00134 0.00112
K14 -0.00057 -0.00181 0.00002
K15 -0.00143 -0.00580 0.00164
K16 0.00041 0.00039 0.00010
Ca1 -0.00141 0.00048 -0.00127
Br1 -0.00065 -0.00097 -0.00125
Br2 0.00014 0.00250 -0.00123
Br3 -0.00017 0.00015 -0.00256
Br4 0.00061 0.00201 0.00154
Br5 -0.00472 0.00346 0.00565
Br6 0.00057 -0.00137 0.00054
Br7 -0.00070 0.00062 -0.00014
Br8 -0.00016 -0.00036 0.00089
Br9 -0.00052 0.00098 0.00013
Br10 0.00009 -0.00006 -0.00160
Br11 -0.00118 -0.00016 0.00005
Br12 0.00004 -0.00160 0.00126
Br13 -0.00127 -0.00138 0.00024
Br14 -0.00058 -0.00041 0.00189
Br15 0.00086 -0.00010 -0.00017
Br16 -0.00190 -0.00119 -0.00196
Br17 0.00078 -0.00127 0.00030
Br18 0.00053 0.00131 0.00039
Br19 0.00014 -0.00085 0.00112
Br20 0.00006 0.00080 0.00163
Br21 0.00119 0.00076 -0.00056
Br22 -0.00102 -0.00212 -0.00014
Br23 0.00051 0.00168 -0.00064
Br24 0.00301 0.00053 0.00404
Br25 -0.00176 0.00157 0.00006
Br26 -0.00091 0.00274 0.00290
Br27 0.00164 0.00101 -0.00017
Br28 0.00058 -0.00272 0.00213
Br29 0.00045 -0.00047 -0.00010
Br30 0.00552 -0.00328 -0.02955
Br31 -0.00162 0.00186 -0.00274
Br32 0.00050 -0.00120 -0.00017
Pb1 0.00036 0.00067 -0.00338
Pb2 -0.00286 0.00064 -0.00058
Pb3 -0.00035 -0.00120 0.00196
Pb4 0.00028 -0.00464 0.00024
Pb5 0.00067 -0.00262 -0.00427
Pb6 0.00140 0.00133 0.00122
Pb7 -0.00160 0.00685 0.02134
Pb8 -0.00936 0.00241 0.00747
Pb9 0.00206 -0.00723 0.00135
Pb10 -0.00059 0.00050 -0.00364
Pb11 0.00085 0.00168 0.00446

Br30 moved by 0.00284 0.00414 -0.01413
O1 0.00102 -0.00101 -0.00297
O2 0.00104 0.00586 0.00441
O3 -0.00339 -0.00070 0.00502
O4 0.00194 0.00279 -0.00353
K1 -0.00368 -0.00016 -0.00413
K2 0.00121 -0.00051 -0.00089
K3 0.00061 -0.00068 0.00124
K4 -0.00014 0.00048 0.00137
K5 -0.00086 -0.00087 -0.00098
K6 -0.00034 -0.00018 -0.00007
K7 0.00045 0.00098 0.00086
K8 -0.00035 0.00095 -0.00090
K9 0.00005 -0.00112 0.00033
K10 0.00093 -0.00016 0.00090
K11 0.00071 0.00055 0.00042
K12 0.00163 -0.00253 -0.00124
K13 -0.00154 0.00149 0.00248
K14 -0.00003 -0.00155 0.00051
K15 0.00137 0.00398 -0.00057
K16 0.00080 0.00118 0.00142
Ca1 -0.00121 0.00031 0.00314
Br1 -0.00102 -0.00094 0.00091
Br2 -0.00125 -0.00014 -0.00057
Br3 0.00005 0.00008 -0.00193
Br4 0.00095 0.00188 -0.00053
Br5 0.00336 -0.00205 -0.00418
Br6 0.00118 -0.00138 -0.00163
Br7 -0.00100 0.00082 0.00156
Br8 0.00103 0.00158 -0.00045
Br9 -0.00030 0.00079 -0.00136
Br10 0.00027 -0.00023 -0.00164
Br11 -0.00116 0.00003 -0.00087
Br12 0.00100 -0.00123 -0.00166
Br13 0.00048 0.00180 -0.00001
Br14 -0.00066 0.00112 -0.00094
Br15 0.00098 0.00008 -0.00128
Br16 0.00035 -0.00077 -0.00011
Br17 0.00082 -0.00138 -0.00103
Br18 0.00064 0.00189 -0.00035
Br19 -0.00011 -0.00062 0.00078
Br20 -0.00050 0.00037 0.00009
Br21 -0.00101 0.00066 0.00028
Br22 -0.00064 -0.00168 0.00151
Br23 0.00031 0.00167 -0.00192
Br24 -0.00219 0.00201 -0.00158
Br25 0.00292 -0.00185 0.00077
Br26 0.00107 -0.00625 -0.00397
Br27 -0.00347 -0.00159 0.00136
Br28 -0.00205 0.00254 -0.00022
Br29 0.00052 0.00011 -0.00007
Br30 -0.00430 0.00581 0.03184
Br31 0.00385 0.00062 0.00019
Br32 -0.00021 -0.00149 -0.00155
Pb1 0.00017 -0.00059 -0.00046
Pb2 -0.00321 0.00075 0.00419
Pb3 -0.00270 -0.00078 -0.00063
Pb4 -0.00233 -0.00296 0.00457
Pb5 0.00070 -0.00111 -0.00147
Pb6 -0.00130 0.00134 0.00560
Pb7 0.00450 0.00078 -0.02211
Pb8 -0.00234 -0.00346 -0.00220
Pb9 0.00327 -0.00372 -0.00447
Pb10 -0.00124 -0.00176 -0.00100
Pb11 0.00434 0.00013 -0.00025

Br31 moved by 0.01500 -0.00001 0.00000
O1 -0.00156 -0.00092 -0.00251
O2 0.01429 0.01440 -0.01353
O3 0.00067 -0.00111 0.00137
O4 0.00071 0.00327 -0.00185
K1 -0.00229 -0.00016 -0.00101
K2 0.00073 -0.00144 -0.00085
K3 0.00034 -0.00048 0.00067
K4 -0.00038 0.00081 0.00140
K5 -0.00031 -0.00108 -0.00121
K6 -0.00043 -0.00008 -0.00114
K7 0.00073 0.00080 0.00060
K8 0.01087 -0.00546 0.00144
K9 0.00025 -0.00093 -0.00036
K10 0.00123 -0.00033 0.00113
K11 0.00033 0.00031 0.00016
K12 0.00405 0.00165 0.00011
K13 -0.00268 0.00159 0.00142
K14 -0.00054 -0.00194 0.00027
K15 0.00000 -0.00025 0.00054
K16 0.00057 0.00081 0.00079
Ca1 -0.00079 0.00071 0.00011
Br1 -0.00028 0.00002 0.00007
Br2 -0.00054 0.00088 -0.00082
Br3 -0.00029 0.00013 -0.00215
Br4 0.00080 0.00194 0.00051
Br5 -0.00044 0.00052 0.00041
Br6 0.00104 -0.00133 -0.00075
Br7 0.00215 0.00220 0.00484
Br8 0.00015 0.00072 0.00011
Br9 -0.00056 0.00033 -0.00077
Br10 0.00018 -0.00003 -0.00187
Br11 -0.00113 -0.00007 -0.00042
Br12 0.00009 -0.00227 0.00155
Br13 0.00000 0.00011 0.00004
Br14 0.00026 -0.00228 0.00225
Br15 0.00088 0.00004 -0.00078
Br16 0.00013 -0.00084 -0.00076
Br17 0.00074 -0.00134 -0.00033
Br18 0.00088 0.00110 -0.00032
Br19 0.00227 0.00129 -0.00058
Br20 -0.00013 0.00081 0.00102
Br21 -0.00015 0.00121 0.00002
Br22 -0.00205 -0.00357 0.00267
Br23 0.00056 0.00170 -0.00131
Br24 0.00027 0.00127 0.00105
Br25 0.00079 0.00001 0.00031
Br26 0.00095 -0.00002 0.00205
Br27 0.00679 0.00330 0.00020
Br28 -0.00210 -0.00058 0.00100
Br29 0.00027 -0.00115 -0.00028
Br30 0.00072 -0.00029 -0.00215
Br31 -0.05755 0.00177 -0.00486
Br32 0.00010 -0.00141 -0.00076
Pb1 0.00026 0.00000 -0.00170
Pb2 -0.00255 0.00014 0.00142
Pb3 -0.00232 -0.00230 0.00075
Pb4 -0.00120 -0.00392 0.00300
Pb5 0.00038 -0.00150 -0.00166
Pb6 0.00315 0.00150 0.00647
Pb7 0.01642 -0.00351 0.00457
Pb8 -0.00676 -0.00100 0.00563
Pb9 0.00626 -0.00476 -0.00165
Pb10 -0.00036 0.00077 -0.00207
Pb11 0.00613 0.00024 -0.00147

Br31 moved by -0.01500 0.00001 0.00000
O1 0.00273 -0.00180 0.00129
O2 -0.00853 0.00297 0.00561
O3 -0.00140 -0.00390 0.00430
O4 0.00085 0.00279 -0.00183
K1 0.00026 -0.00069 -0.00128
K2 0.00146 -0.00026 -0.00054
K3 0.00016 -0.00041 0.00066
K4 0.00053 0.00030 0.00194
K5 -0.00020 -0.00045 -0.00045
K6 -0.00029 -0.00020 -0.00137
K7 0.00036 0.00112 -0.00001
K8 -0.01233 0.00757 -0.00216
K9 0.00037 -0.00096 -0.00040
K10 0.00056 -0.00037 0.00103
K11 0.00030 0.00033 0.00021
K12 0.00051 -0.00638 -0.00139
K13 -0.00113 0.00123 0.00216
K14 -0.00006 -0.00142 0.00025
K15 -0.00004 -0.00151 0.00059
K16 0.00064 0.00075 0.00073
Ca1 -0.00182 0.00009 0.00176
Br1 -0.00139 -0.00194 -0.00041
Br2 -0.00055 0.00150 -0.00100
Br3 0.00019 0.00010 -0.00232
Br4 0.00075 0.00196 0.00051
Br5 -0.00101 0.00095 0.00115
Br6 0.00073 -0.00142 -0.00035
Br7 -0.00389 -0.00079 -0.00351
Br8 0.00073 0.00053 0.00033
Br9 -0.00026 0.00143 -0.00046
Br10 0.00018 -0.00026 -0.00139
Br11 -0.00121 -0.00006 -0.00040
Br12 0.00092 -0.00055 -0.00198
Br13 -0.00081 0.00029 0.00019
Br14 -0.00150 0.00295 -0.00128
Br15 0.00095 -0.00006 -0.00066
Br16 -0.00170 -0.00112 -0.00133
Br17 0.00086 -0.00131 -0.00041
Br18 0.00030 0.00210 0.00037
Br19 -0.00226 -0.00280 0.00251
Br20 -0.00031 0.00036 0.00070
Br21 0.00030 0.00023 -0.00033
Br22 0.00042 -0.00026 -0.00127
Br23 0.00026 0.00165 -0.00124
Br24 0.00059 0.00126 0.00145
Br25 0.00038 -0.00029 0.00049
Br26 -0.00076 -0.00347 -0.00309
Br27 -0.00851 -0.00380 0.00101
Br28 0.00064 0.00032 0.00095
Br29 0.00070 0.00078 0.00012
Br30 0.00040 0.00334 0.00466
Br31 0.05884 0.00053 0.00259
Br32 0.00019 -0.00129 -0.00095
Pb1 0.00027 0.00010 -0.00213
Pb2 -0.00350 0.00125 0.00218
Pb3 -0.00072 0.00032 0.00059
Pb4 -0.00084 -0.00370 0.00180
Pb5 0.00093 -0.00218 -0.00382
Pb6 -0.00307 0.00118 0.00033
Pb7 -0.01199 0.01005 -0.00594
Pb8 -0.00495 -0.00013 -0.00026
Pb9 -0.00082 -0.00605 -0.00153
Pb10 -0.00147 -0.00202 -0.00259
Pb11 -0.00094 0.00152 0.00564

Br31 moved by -0.00646 0.01354 0.00002
O1 0.00408 -0.00260 0.00262
O2 0.00208 0.00288 -0.00084
O3 0.00314 -0.00360 -0.00012
O4 0.00101 0.00247 -0.00195
K1 -0.00054 -0.00103 -0.00129
K2 0.00103 -0.00055 -0.00054
K3 0.00031 -0.00048 0.00049
K4 0.00034 0.00078 0.00197
K5 -0.00038 -0.00091 -0.00082
K6 -0.00026 -0.00026 -0.00140
K7 0.00038 0.00105 0.00043
K8 -0.01172 0.00703 -0.00175
K9 0.00026 -0.00105 -0.00059
K10 0.00068 -0.00033 0.00142
K11 0.00032 0.00024 0.00010
K12 0.00671 0.01038 0.00182
K13 -0.00151 0.00156 0.00230
K14 -0.00030 -0.00199 0.00018
K15 0.00029 -0.00172 0.00059
K16 0.00070 0.00088 0.00069
Ca1 -0.00186 -0.00013 0.00085
Br1 0.00020 0.00045 0.00011
Br2 -0.00065 0.00169 -0.00113
Br3 0.00093 -0.00029 -0.00065
Br4 0.00069 0.00207 0.00053
Br5 -0.00097 0.00097 0.00112
Br6 -0.00020 -0.00185 0.00034
Br7 -0.00104 -0.00021 0.00005
Br8 -0.00006 0.00111 -0.00036
Br9 -0.00038 0.00185 -0.00031
Br10 0.00028 -0.00012 -0.00174
Br11 -0.00115 -0.00013 -0.00043
Br12 -0.00090 -0.00018 -0.00587
Br13 -0.00044 0.00025 0.00019
Br14 -0.00111 0.00256 -0.00075
Br15 0.00094 -0.00019 -0.00068
Br16 -0.00117 -0.00098 -0.00110
Br17 0.00084 -0.00115 -0.00017
Br18 0.00029 0.00202 0.00024
Br19 0.00012 -0.00097 0.00070
Br20 -0.00015 0.00072 0.00087
Br21 0.00024 0.00074 -0.00003
Br22 -0.00113 0.00063 -0.00473
Br23 0.00034 0.00169 -0.00132
Br24 0.00048 0.00131 0.00138
Br25 0.00040 0.00017 0.00035
Br26 0.00142 -0.00222 -0.00056
Br27 -0.00724 -0.00352 0.00108
Br28 -0.00126 -0.00049 0.00135
Br29 0.00006 0.00187 0.00066
Br30 0.00030 0.00246 0.00334
Br31 0.02686 -0.03027 0.00590
Br32 0.00015 -0.00155 -0.00088
Pb1 0.00021 0.00026 -0.00208
Pb2 -0.00306 0.00229 0.00288
Pb3 -0.00210 -0.00210 0.00078
Pb4 -0.00082 -0.00344 0.00147
Pb5 0.00094 -0.00242 -0.00352
Pb6 -0.00305 0.00342 0.00108
Pb7 -0.00579 0.01083 -0.00461
Pb8 -0.00611 0.00135 0.00148
Pb9 -0.00240 -0.00257 0.00162
Pb10 -0.00030 -0.00243 -0.00269
Pb11 0.00104 0.00378 0.00193

Br31 moved by 0.00646 -0.01354 -0.00002
O1 -0.00288 -0.00012 -0.00383
O2 0.00329 0.01438 -0.00680
O3 -0.00382 -0.00143 0.00575
O4 0.00055 0.00360 -0.00173
K1 -0.00149 0.00017 -0.00101
K2 0.00116 -0.00114 -0.00085
K3 0.00019 -0.00040 0.00084
K4 -0.00018 0.00034 0.00136
K5 -0.00013 -0.00063 -0.00085
K6 -0.00046 -0.00002 -0.00110
K7 0.00072 0.00088 0.00016
K8 0.01038 -0.00514 0.00105
K9 0.00036 -0.00084 -0.00017
K10 0.00110 -0.00038 0.00075
K11 0.00032 0.00041 0.00027
K12 -0.00243 -0.01555 -0.00320
K13 -0.00230 0.00127 0.00129
K14 -0.00030 -0.00137 0.00034
K15 -0.00033 -0.00005 0.00054
K16 0.00051 0.00068 0.00083
Ca1 -0.00076 0.00093 0.00102
Br1 -0.00187 -0.00235 -0.00045
Br2 -0.00044 0.00069 -0.00070
Br3 -0.00105 0.00052 -0.00385
Br4 0.00087 0.00183 0.00049
Br5 -0.00049 0.00050 0.00045
Br6 0.00196 -0.00090 -0.00143
Br7 -0.00063 0.00166 0.00139
Br8 0.00094 0.00013 0.00080
Br9 -0.00044 -0.00010 -0.00092
Br10 0.00009 -0.00017 -0.00153
Br11 -0.00120 0.00000 -0.00039
Br12 0.00195 -0.00267 0.00557
Br13 -0.00037 0.00016 0.00004
Br14 -0.00013 -0.00185 0.00170
Br15 0.00089 0.00018 -0.00076
Br16 -0.00040 -0.00099 -0.00099
Br17 0.00076 -0.00150 -0.00056
Br18 0.00089 0.00118 -0.00019
Br19 -0.00006 -0.00049 0.00120
Br20 -0.00030 0.00045 0.00085
Br21 -0.00009 0.00070 -0.00028
Br22 -0.00054 -0.00438 0.00599
Br23 0.00047 0.00166 -0.00124
Br24 0.00039 0.00121 0.00112
Br25 0.00077 -0.00044 0.00045
Br26 -0.00127 -0.00133 -0.00053
Br27 0.00547 0.00299 0.00013
Br28 -0.00018 0.00023 0.00060
Br29 0.00090 -0.00218 -0.00080
Br30 0.00083 0.00062 -0.00077
Br31 -0.02431 0.03288 -0.00835
Br32 0.00014 -0.00114 -0.00083
Pb1 0.00031 -0.00017 -0.00176
Pb2 -0.00300 -0.00091 0.00072
Pb3 -0.00095 0.00011 0.00056
Pb4 -0.00122 -0.00417 0.00332
Pb5 0.00037 -0.00127 -0.00197
Pb6 0.00314 -0.00073 0.00576
Pb7 0.00949 -0.00396 0.00309
Pb8 -0.00562 -0.00246 0.00386
Pb9 0.00778 -0.00829 -0.00474
Pb10 -0.00153 0.00117 -0.00199
Pb11 0.00418 -0.00200 0.00227

Br31 moved by -0.00284 -0.00414 0.01413
O1 0.00643 -0.00281 0.00569
O2 -0.00861 0.00733 -0.00078
O3 -0.00184 -0.00287 0.00436
O4 0.00019 0.00170 0.00052
K1 -0.00103 -0.00045 -0.00034
K2 0.00116 -0.00091 -0.00010
K3 0.00049 -0.00052 -0.00034
K4 -0.00052 0.00086 0.00143
K5 -0.00058 -0.00130 -0.00126
K6 -0.00019 -0.00037 -0.00171
K7 0.00090 0.00137 -0.00024
K8 0.00078 0.00061 0.00020
K9 0.00003 -0.00113 -0.00144
K10 0.00120 0.00010 0.00044
K11 0.00023 0.00019 -0.00049
K12 0.00115 -0.00541 -0.00079
K13 -0.00161 0.00138 0.00199
K14 -0.00036 -0.00164 0.00062
K15 -0.00009 -0.00057 0.00117
K16 0.00074 0.00097 -0.00007
Ca1 -0.00234 -0.00076 0.00037
Br1 -0.00148 -0.00203 -0.00109
Br2 -0.00050 0.00073 -0.00031
Br3 0.00291 -0.00073 0.00311
Br4 0.00076 0.00170 0.00136
Br5 -0.00107 0.00104 0.00161
Br6 -0.00124 -0.00216 0.00155
Br7 0.00107 0.00155 0.00114
Br8 0.00027 0.00056 -0.00050
Br9 -0.00023 0.00343 0.00034
Br10 0.00024 -0.00005 -0.00064
Br11 -0.00088 -0.00026 0.00029
Br12 0.00402 -0.00564 0.00766
Br13 -0.00026 0.00032 0.00066
Br14 -0.00059 0.00045 0.00006
Br15 0.00073 -0.00039 -0.00002
Br16 -0.00100 -0.00118 -0.00154
Br17 0.00086 -0.00075 0.00055
Br18 0.00040 0.00185 -0.00024
Br19 -0.00181 -0.00243 0.00130
Br20 -0.00009 0.00073 0.00102
Br21 0.00004 0.00307 -0.00043
Br22 0.00052 -0.00660 0.00533
Br23 0.00037 0.00155 -0.00069
Br24 0.00046 0.00134 0.00189
Br25 0.00073 -0.00030 0.00050
Br26 0.00174 -0.00099 -0.00094
Br27 -0.00077 0.00004 -0.00020
Br28 -0.00340 -0.00097 0.00211
Br29 0.00085 -0.00025 -0.00107
Br30 0.00054 0.00131 0.00014
Br31 0.00831 0.01642 -0.03448
Br32 0.00077 -0.00102 -0.00042
Pb1 0.00026 0.00087 -0.00420
Pb2 -0.00484 0.00159 -0.00039
Pb3 -0.00119 -0.00028 0.00063
Pb4 -0.00022 -0.00365 -0.00081
Pb5 0.00094 -0.00216 -0.00353
Pb6 -0.00398 0.00268 0.00390
Pb7 0.00085 0.00264 0.00326
Pb8 -0.00466 -0.00099 0.00243
Pb9 0.00324 -0.00654 0.00015
Pb10 -0.00100 -0.00055 -0.00124
Pb11 0.00220 0.00027 0.00253

Br31 moved by 0.00284 0.00414 -0.01413
O1 -0.00513 0.00005 -0.00682
O2 0.01427 0.00993 -0.00691
O3 0.00112 -0.00217 0.00131
O4 0.00137 0.00435 -0.00420
K1 -0.00099 -0.00042 -0.00196
K2 0.00102 -0.00077 -0.00128
K3 -0.00001 -0.00036 0.00168
K4 0.00068 0.00025 0.00189
K5 0.00007 -0.00023 -0.00041
K6 -0.00052 0.00009 -0.00079
K7 0.00020 0.00056 0.00084
K8 -0.00143 0.00102 -0.00082
K9 0.00060 -0.00076 0.00069
K10 0.00058 -0.00081 0.00172
K11 0.00040 0.00045 0.00085
K12 0.00341 0.00077 -0.00051
K13 -0.00219 0.00144 0.00162
K14 -0.00024 -0.00172 -0.00009
K15 0.00004 -0.00120 -0.00005
K16 0.00047 0.00059 0.00159
Ca1 -0.00029 0.00154 0.00152
Br1 -0.00018 0.00013 0.00076
Br2 -0.00059 0.00166 -0.00151
Br3 -0.00310 0.00098 -0.00771
Br4 0.00079 0.00219 -0.00035
Br5 -0.00039 0.00043 -0.00003
Br6 0.00296 -0.00060 -0.00262
Br7 -0.00278 -0.00011 0.00030
Br8 0.00060 0.00068 0.00094
Br9 -0.00058 -0.00161 -0.00156
Br10 0.00013 -0.00024 -0.00261
Br11 -0.00146 0.00013 -0.00110
Br12 -0.00288 0.00265 -0.00783
Br13 -0.00055 0.00008 -0.00041
Br14 -0.00066 0.00029 0.00086
Br15 0.00111 0.00038 -0.00142
Br16 -0.00056 -0.00080 -0.00053
Br17 0.00074 -0.00189 -0.00129
Br18 0.00078 0.00135 0.00026
Br19 0.00181 0.00093 0.00060
Br20 -0.00035 0.00045 0.00069
Br21 0.00011 -0.00169 0.00014
Br22 -0.00224 0.00295 -0.00410
Br23 0.00044 0.00180 -0.00188
Br24 0.00042 0.00118 0.00062
Br25 0.00044 0.00003 0.00031
Br26 -0.00157 -0.00255 -0.00018
Br27 -0.00112 -0.00064 0.00142
Br28 0.00202 0.00074 -0.00017
Br29 0.00012 -0.00013 0.00090
Br30 0.00058 0.00178 0.00248
Br31 -0.00639 -0.01415 0.03198
Br32 -0.00047 -0.00167 -0.00129
Pb1 0.00026 -0.00078 0.00035
Pb2 -0.00124 -0.00020 0.00399
Pb3 -0.00185 -0.00169 0.00069
Pb4 -0.00181 -0.00396 0.00557
Pb5 0.00037 -0.00153 -0.00199
Pb6 0.00399 0.00015 0.00325
Pb7 0.00234 0.00435 -0.00486
Pb8 -0.00706 -0.00013 0.00288
Pb9 0.00219 -0.00424 -0.00332
Pb10 -0.00084 -0.00071 -0.00339
Pb11 0.00304 0.00144 0.00131

Br32 moved by 0.01500 -0.00001 0.00000
O1 0.00841 0.00043 0.00157
O2 0.00252 0.00854 -0.00344
O3 -0.00052 -0.00250 0.00302
O4 0.00324 0.00277 -0.00611
K1 -0.00097 -0.00037 -0.00115
K2 0.00146 -0.00109 -0.00045
K3 0.00057 -0.00008 0.00074
K4 0.00011 0.00065 0.00161
K5 -0.00056 -0.00078 -0.00055
K6 0.00182 0.00032 -0.00113
K7 -0.00021 0.00111 0.00057
K8 -0.00054 0.00088 -0.00017
K9 0.00028 -0.00056 -0.00029
K10 0.00068 -0.00027 0.00091
K11 0.00217 0.00008 -0.00040
K12 0.00207 -0.00240 -0.00083
K13 0.00038 -0.00002 -0.00054
K14 -0.00021 -0.00123 0.00035
K15 0.00002 -0.00090 0.00035
K16 0.00303 -0.00075 0.00218
Ca1 0.01644 -0.00989 0.00610
Br1 -0.00083 -0.00104 -0.00015
Br2 -0.00065 0.00132 -0.00028
Br3 -0.00009 -0.00009 -0.00229
Br4 0.00136 0.00385 -0.00005
Br5 0.00003 0.00084 0.00107
Br6 0.00500 -0.00137 -0.00112
Br7 -0.00080 0.00071 0.00072
Br8 0.00049 0.00083 0.00043
Br9 0.00161 -0.00024 -0.00026
Br10 0.00021 -0.00014 -0.00196
Br11 -0.00222 0.00025 -0.00095
Br12 0.00356 -0.00155 0.00287
Br13 -0.00024 0.00055 0.00003
Br14 -0.00113 0.00034 0.00068
Br15 0.00192 -0.00001 -0.00081
Br16 -0.00080 -0.00095 -0.00102
Br17 0.00287 -0.00290 -0.00235
Br18 0.00166 0.00244 -0.00081
Br19 0.00077 -0.00114 0.00058
Br20 -0.00163 -0.00023 0.00103
Br21 -0.00002 0.00073 -0.00015
Br22 -0.00067 -0.00197 0.00085
Br23 0.00062 0.00017 -0.00132
Br24 0.00069 0.00319 0.00359
Br25 0.00087 -0.00027 0.00062
Br26 0.00046 -0.00166 0.00113
Br27 -0.00135 -0.00032 0.00026
Br28 -0.00075 0.00004 0.00123
Br29 0.00061 -0.00014 0.00004
Br30 0.00042 0.00171 0.00169
Br31 0.00108 0.00122 -0.00063
Br32 -0.04180 0.00734 -0.00920
Pb1 0.00027 -0.00120 -0.00042
Pb2 -0.00190 0.00399 0.00384
Pb3 -0.00163 -0.00090 0.00079
Pb4 -0.00530 -0.00378 0.00397
Pb5 -0.00017 -0.00209 -0.00389
Pb6 -0.00329 0.00191 0.00225
Pb7 0.00231 0.00331 -0.00162
Pb8 -0.00571 -0.00069 0.00250
Pb9 0.00273 -0.00532 -0.00215
Pb10 -0.00145 -0.00158 -0.00286
Pb11 0.00271 0.00087 0.00183

Br32 moved by -0.01500 0.00001 0.00000
O1 -0.00733 -0.00318 -0.00282
O2 0.00297 0.00871 -0.00424
O3 -0.00019 -0.00253 0.00264
O4 -0.00166 0.00329 0.00241
K1 -0.00104 -0.00050 -0.00115
K2 0.00072 -0.00060 -0.00094
K3 -0.00008 -0.00080 0.00060
K4 0.00005 0.00046 0.00172
K5 0.00005 -0.00076 -0.00112
K6 -0.00231 -0.00043 -0.00137
K7 0.00131 0.00082 0.00002
K8 -0.00017 0.00078 -0.00046
K9 0.00034 -0.00134 -0.00048
K10 0.00110 -0.00044 0.00125
K11 -0.00154 0.00057 0.00081
K12 0.00247 -0.00227 -0.00045
K13 -0.00413 0.00276 0.00401
K14 -0.00039 -0.00213 0.00017
K15 -0.00006 -0.00087 0.00077
K16 -0.00166 0.00217 -0.00052
Ca1 -0.02006 0.01150 -0.00466
Br1 -0.00084 -0.00087 -0.00019
Br2 -0.00044 0.00106 -0.00154
Br3 -0.00004 0.00033 -0.00222
Br4 0.00019 0.00005 0.00108
Br5 -0.00148 0.00063 0.00051
Br6 -0.00320 -0.00138 0.00003
Br7 -0.00090 0.00073 0.00069
Br8 0.00039 0.00041 0.00001
Br9 -0.00244 0.00202 -0.00097
Br10 0.00016 -0.00015 -0.00130
Br11 -0.00010 -0.00035 0.00011
Br12 -0.00253 -0.00127 -0.00327
Br13 -0.00057 -0.00014 0.00021
Br14 -0.00011 0.00038 0.00025
Br15 -0.00008 -0.00002 -0.00063
Br16 -0.00076 -0.00102 -0.00106
Br17 -0.00129 0.00028 0.00163
Br18 -0.00048 0.00076 0.00084
Br19 -0.00074 -0.00033 0.00133
Br20 0.00120 0.00135 0.00071
Br21 0.00017 0.00069 -0.00016
Br22 -0.00099 -0.00183 0.00052
Br23 0.00019 0.00318 -0.00124
Br24 0.00016 -0.00067 -0.00110
Br25 0.00029 0.00000 0.00018
Br26 -0.00028 -0.00188 -0.00221
Br27 -0.00049 -0.00025 0.00096
Br28 -0.00068 -0.00030 0.00072
Br29 0.00036 -0.00022 -0.00020
Br30 0.00070 0.00137 0.00089
Br31 0.00117 0.00126 -0.00191
Br32 0.04301 -0.01056 0.00801
Pb1 0.00024 0.00129 -0.00343
Pb2 -0.00440 -0.00285 -0.00031
Pb3 -0.00141 -0.00108 0.00055
Pb4 0.00326 -0.00383 0.00079
Pb5 0.00149 -0.00161 -0.00161
Pb6 0.00337 0.00076 0.00459
Pb7 0.00083 0.00367 0.00004
Pb8 -0.00603 -0.00043 0.00285
Pb9 0.00262 -0.00564 -0.00097
Pb10 -0.00038 0.00031 -0.00179
Pb11 0.00249 0.00091 0.00241

Br32 moved by -0.00646 0.01354 0.00002
O1 -0.00361 -0.00626 -0.00159
O2 0.00287 0.00843 -0.00389
O3 -0.00022 -0.00257 0.00271
O4 0.00255 0.00171 -0.00421
K1 -0.00100 -0.00051 -0.00130
K2 0.00073 -0.00072 -0.00009
K3 0.00033 -0.00155 0.00023
K4 0.00016 0.00046 0.00197
K5 -0.00002 -0.00078 -0.00120
K6 0.00035 0.00175 -0.00135
K7 0.00059 0.00009 0.00019
K8 -0.00031 0.00089 -0.00034
K9 0.00056 -0.00180 -0.00040
K10 0.00099 -0.00036 0.00128
K11 -0.00058 0.00148 0.00009
K12 0.00227 -0.00243 -0.00081
K13 -0.00522 0.00445 0.00618
K14 0.00018 -0.00241 0.00045
K15 -0.00003 -0.00086 0.00064
K16 -0.00246 0.00372 -0.00153
Ca1 -0.01688 0.01483 -0.00478
Br1 -0.00084 -0.00084 -0.00037
Br2 -0.00054 0.00079 -0.00134
Br3 -0.00011 0.00040 -0.00215
Br4 0.00106 0.00280 0.00055
Br5 -0.00092 0.00045 0.00061
Br6 -0.00123 -0.00159 -0.00022
Br7 -0.00088 0.00075 0.00075
Br8 0.00040 0.00075 0.00007
Br9 -0.00268 0.00169 -0.00117
Br10 0.00022 -0.00050 -0.00181
Br11 0.00025 0.00214 -0.00226
Br12 0.00265 -0.00168 0.00197
Br13 -0.00034 0.00056 -0.00002
Br14 -0.00040 0.00079 0.00069
Br15 0.00064 0.00008 -0.00071
Br16 -0.00071 -0.00103 -0.00108
Br17 -0.00207 -0.00019 0.00187
Br18 0.00059 0.00134 0.00004
Br19 -0.00032 -0.00022 0.00126
Br20 -0.00035 0.00681 -0.00155
Br21 0.00010 0.00073 -0.00004
Br22 -0.00097 -0.00189 0.00061
Br23 -0.00034 0.00353 -0.00119
Br24 0.00225 0.00234 0.00388
Br25 0.00068 -0.00025 0.00046
Br26 -0.00071 -0.00242 -0.00235
Br27 -0.00072 -0.00046 0.00085
Br28 -0.00066 0.00000 0.00097
Br29 0.00034 -0.00005 -0.00009
Br30 0.00060 0.00151 0.00126
Br31 0.00109 0.00102 -0.00130
Br32 0.02692 -0.03891 0.00336
Pb1 -0.00057 -0.00043 -0.00167
Pb2 -0.00423 0.00770 0.00364
Pb3 -0.00162 -0.00093 0.00084
Pb4 0.00043 -0.00165 0.00191
Pb5 0.00004 -0.00132 -0.00324
Pb6 0.00174 0.00298 0.00397
Pb7 0.00138 0.00417 -0.00078
Pb8 -0.00605 -0.00051 0.00269
Pb9 0.00274 -0.00542 -0.00107
Pb10 -0.00073 -0.00142 -0.00209
Pb11 0.00262 0.00084 0.00206

Br32 moved by 0.00646 -0.01354 -0.00002
O1 0.00482 0.00350 0.00040
O2 0.00262 0.00883 -0.00379
O3 -0.00049 -0.00246 0.00295
O4 -0.00097 0.00434 0.00052
K1 -0.00101 -0.00035 -0.00100
K2 0.00145 -0.00097 -0.00130
K3 0.00016 0.00066 0.00110
K4 0.00000 0.00066 0.00136
K5 -0.00049 -0.00075 -0.00047
K6 -0.00105 -0.00203 -0.00115
K7 0.00050 0.00182 0.00040
K8 -0.00040 0.00077 -0.00029
K9 0.00007 -0.00009 -0.00036
K10 0.00079 -0.00035 0.00089
K11 0.00121 -0.00083 0.00029
K12 0.00228 -0.00224 -0.00046
K13 0.00154 -0.00170 -0.00281
K14 -0.00077 -0.00095 0.00008
K15 -0.00001 -0.00091 0.00049
K16 0.00389 -0.00231 0.00323
Ca1 0.01309 -0.01334 0.00619
Br1 -0.00083 -0.00107 0.00003
Br2 -0.00056 0.00160 -0.00048
Br3 -0.00002 -0.00017 -0.00236
Br4 0.00049 0.00110 0.00046
Br5 -0.00054 0.00102 0.00096
Br6 0.00298 -0.00116 -0.00086
Br7 -0.00081 0.00070 0.00066
Br8 0.00048 0.00049 0.00037
Br9 0.00184 0.00009 -0.00006
Br10 0.00015 0.00020 -0.00145
Br11 -0.00261 -0.00229 0.00147
Br12 -0.00160 -0.00115 -0.00235
Br13 -0.00047 -0.00016 0.00026
Br14 -0.00084 -0.00007 0.00026
Br15 0.00121 -0.00010 -0.00073
Br16 -0.00085 -0.00094 -0.00100
Br17 0.00363 -0.00244 -0.00257
Br18 0.00058 0.00185 0.00001
Br19 0.00035 -0.00125 0.00064
Br20 -0.00010 -0.00551 0.00321
Br21 0.00005 0.00069 -0.00027
Br22 -0.00068 -0.00191 0.00076
Br23 0.00117 -0.00020 -0.00136
Br24 -0.00137 0.00018 -0.00137
Br25 0.00049 -0.00002 0.00034
Br26 0.00088 -0.00113 0.00125
Br27 -0.00112 -0.00010 0.00037
Br28 -0.00077 -0.00025 0.00097
Br29 0.00062 -0.00032 -0.00007
Br30 0.00052 0.00157 0.00131
Br31 0.00115 0.00146 -0.00123
Br32 -0.02568 0.03568 -0.00459
Pb1 0.00109 0.00052 -0.00216
Pb2 -0.00195 -0.00632 -0.00006
Pb3 -0.00143 -0.00105 0.00050
Pb4 -0.00247 -0.00595 0.00288
Pb5 0.00128 -0.00237 -0.00226
Pb6 -0.00165 -0.00029 0.00283
Pb7 0.00177 0.00282 -0.00079
Pb8 -0.00569 -0.00061 0.00265
Pb9 0.00260 -0.00554 -0.00205
Pb10 -0.00110 0.00016 -0.00257
Pb11 0.00259 0.00094 0.00217

Br32 moved by -0.00284 -0.00414 0.01413
O1 0.00084 0.00008 -0.00247
O2 0.00262 0.00854 -0.00314
O3 -0.00069 -0.00273 0.00334
O4 0.00114 0.00302 -0.00345
K1 -0.00100 -0.00053 -0.00149
K2 0.00120 -0.00031 -0.00169
K3 0.00023 -0.00060 0.00124
K4 0.00001 0.00069 0.00110
K5 -0.00021 -0.00076 -0.00108
K6 -0.00157 -0.00115 0.00008
K7 0.00074 0.00130 0.00062
K8 -0.00022 0.00080 -0.00073
K9 0.00028 -0.00068 0.00010
K10 0.00077 -0.00028 0.00087
K11 0.00016 0.00004 0.00093
K12 0.00235 -0.00229 -0.00089
K13 -0.00526 0.00416 0.00785
K14 -0.00057 -0.00150 0.00018
K15 -0.00001 -0.00089 0.00013
K16 0.00260 -0.00128 0.00370
Ca1 0.00264 -0.00460 0.00642
Br1 -0.00087 -0.00097 0.00040
Br2 -0.00022 0.00127 -0.00036
Br3 0.00014 0.00006 -0.00190
Br4 0.00070 0.00149 -0.00013
Br5 -0.00057 0.00076 0.00063
Br6 0.00032 -0.00129 -0.00116
Br7 -0.00097 0.00073 0.00101
Br8 0.00048 0.00046 0.00048
Br9 0.00022 0.00064 -0.00074
Br10 -0.00016 -0.00017 -0.00135
Br11 -0.00273 -0.00394 0.00171
Br12 -0.00070 -0.00136 -0.00127
Br13 -0.00048 0.00007 0.00031
Br14 -0.00039 0.00039 0.00039
Br15 0.00098 0.00001 -0.00097
Br16 -0.00076 -0.00107 -0.00071
Br17 -0.00061 -0.00017 -0.00065
Br18 -0.00032 0.00100 0.00043
Br19 -0.00052 -0.00043 0.00131
Br20 0.00052 -0.00340 0.00124
Br21 -0.00002 0.00094 0.00030
Br22 -0.00059 -0.00181 0.00106
Br23 0.00069 0.00144 -0.00201
Br24 0.00174 0.00361 0.00297
Br25 0.00083 -0.00026 0.00074
Br26 0.00166 -0.00183 0.00106
Br27 -0.00069 -0.00016 0.00128
Br28 -0.00066 0.00001 0.00140
Br29 0.00046 -0.00024 0.00012
Br30 0.00048 0.00179 0.00192
Br31 0.00124 0.00133 -0.00100
Br32 -0.00251 0.00760 -0.02223
Pb1 0.00166 0.00013 -0.00119
Pb2 -0.00248 0.00057 0.00507
Pb3 -0.00144 -0.00076 -0.00017
Pb4 -0.00004 -0.00378 0.00357
Pb5 -0.00001 -0.00185 -0.00371
Pb6 -0.00021 0.00049 0.00393
Pb7 0.00117 0.00297 -0.00178
Pb8 -0.00590 -0.00058 0.00185
Pb9 0.00265 -0.00548 -0.00263
Pb10 -0.00079 0.00008 -0.00226
Pb11 0.00266 0.00067 0.00143

Br32 moved by 0.00284 0.00414 -0.01413
O1 0.00040 -0.00280 0.00128
O2 0.00286 0.00872 -0.00454
O3 -0.00002 -0.00229 0.00232
O4 0.00044 0.00304 -0.00027
K1 -0.00101 -0.00033 -0.00082
K2 0.00098 -0.00139 0.00031
K3 0.00026 -0.00029 0.00010
K4 0.00014 0.00043 0.00223
K5 -0.00030 -0.00077 -0.00059
K6 0.00087 0.00088 -0.00256
K7 0.00035 0.00062 -0.00003
K8 -0.00048 0.00086 0.00010
K9 0.00034 -0.00121 -0.00086
K10 0.00101 -0.00042 0.00129
K11 0.00042 0.00062 -0.00036
K12 0.00219 -0.00238 -0.00039
K13 0.00162 -0.00152 -0.00447
K14 -0.00002 -0.00186 0.00034
K15 -0.00003 -0.00087 0.00099
K16 -0.00129 0.00277 -0.00213
Ca1 -0.00531 0.00540 -0.00449
Br1 -0.00080 -0.00095 -0.00073
Br2 -0.00087 0.00111 -0.00146
Br3 -0.00028 0.00017 -0.00261
Br4 0.00086 0.00241 0.00114
Br5 -0.00088 0.00070 0.00094
Br6 0.00142 -0.00146 0.00008
Br7 -0.00073 0.00072 0.00040
Br8 0.00041 0.00078 -0.00004
Br9 -0.00102 0.00112 -0.00049
Br10 0.00053 -0.00013 -0.00191
Br11 0.00036 0.00371 -0.00247
Br12 0.00175 -0.00146 0.00090
Br13 -0.00033 0.00033 -0.00007
Br14 -0.00086 0.00032 0.00055
Br15 0.00086 -0.00003 -0.00047
Br16 -0.00080 -0.00090 -0.00136
Br17 0.00220 -0.00247 -0.00010
Br18 0.00150 0.00221 -0.00040
Br19 0.00056 -0.00104 0.00060
Br20 -0.00098 0.00462 0.00048
Br21 0.00017 0.00048 -0.00060
Br22 -0.00106 -0.00199 0.00031
Br23 0.00012 0.00192 -0.00055
Br24 -0.00086 -0.00107 -0.00047
Br25 0.00033 -0.00001 0.00006
Br26 -0.00152 -0.00170 -0.00216
Br27 -0.00115 -0.00041 -0.00006
Br28 -0.00077 -0.00027 0.00054
Br29 0.00051 -0.00012 -0.00028
Br30 0.00064 0.00129 0.00066
Br31 0.00101 0.00114 -0.00152
Br32 0.00258 -0.01010 0.02033
Pb1 -0.00112 -0.00004 -0.00263
Pb2 -0.00358 0.00086 -0.00143
Pb3 -0.00161 -0.00122 0.00151
Pb4 -0.00200 -0.00384 0.00123
Pb5 0.00132 -0.00184 -0.00179
Pb6 0.00029 0.00220 0.00285
Pb7 0.00198 0.00402 0.00020
Pb8 -0.00584 -0.00054 0.00349
Pb9 0.00269 -0.00547 -0.00050
Pb10 -0.00104 -0.00135 -0.00241
Pb11 0.00255 0.00111 0.00281

Pb1 moved by 0.01500 -0.00001 0.00000
O1 0.00271 -0.00205 -0.00319
O2 0.00290 0.00867 -0.00345
O3 0.00001 -0.00244 0.00377
O4 0.01540 0.00116 -0.00376
K1 -0.00097 -0.00044 -0.00108
K2 0.00097 -0.00084 -0.00068
K3 0.00310 0.00323 0.00128
K4 0.00180 -0.00015 0.00577
K5 0.00038 -0.00153 -0.00074
K6 -0.00033 -0.00083 -0.00115
K7 0.00085 0.00161 0.00392
K8 -0.00031 0.00076 -0.00023
K9 0.00391 -0.00558 -0.00247
K10 0.00237 -0.00224 -0.00260
K11 -0.00037 0.00387 0.00107
K12 0.00221 -0.00233 -0.00066
K13 -0.00154 0.00134 0.00166
K14 -0.00017 -0.00164 0.00021
K15 -0.00002 -0.00081 0.00085
K16 0.00721 0.00064 0.00009
Ca1 -0.00194 0.00051 0.00073
Br1 -0.00094 -0.00094 0.00015
Br2 -0.00215 0.00045 -0.00163
Br3 -0.00193 0.00037 -0.00275
Br4 0.00579 0.00120 -0.00027
Br5 -0.00099 0.00226 0.00138
Br6 0.00088 -0.00024 -0.00188
Br7 -0.00176 0.00080 0.00060
Br8 0.00059 0.00057 0.00032
Br9 -0.00054 0.00128 -0.00037
Br10 0.00327 0.00147 -0.00039
Br11 0.01862 0.00495 -0.00189
Br12 0.00150 -0.00144 0.00036
Br13 0.00381 0.00031 0.00055
Br14 -0.00070 0.00007 0.00044
Br15 0.01154 -0.00042 0.00122
Br16 -0.00014 -0.00103 -0.00142
Br17 0.00105 -0.00080 -0.00020
Br18 0.00049 0.00199 0.00000
Br19 -0.00012 -0.00073 0.00071
Br20 -0.00013 0.00005 0.00055
Br21 0.00021 0.00051 -0.00027
Br22 -0.00154 -0.00175 0.00073
Br23 -0.00284 0.00157 -0.00107
Br24 0.00100 -0.00033 0.00206
Br25 0.00036 0.00027 0.00036
Br26 0.00034 -0.00165 -0.00059
Br27 -0.00086 -0.00029 0.00072
Br28 0.00026 -0.00069 0.00265
Br29 0.00013 0.00005 0.00035
Br30 0.00071 0.00126 0.00133
Br31 0.00112 0.00118 -0.00129
Br32 0.00017 -0.00226 0.00037
Pb1 -0.05874 0.00320 -0.00085
Pb2 -0.00847 0.00550 -0.00354
Pb3 -0.00161 -0.00119 -0.00020
Pb4 -0.00577 -0.01209 0.00781
Pb5 -0.00136 -0.00319 -0.00366
Pb6 -0.00061 0.00100 0.00417
Pb7 0.00152 0.00373 -0.00094
Pb8 -0.00823 -0.00081 0.00138
Pb9 0.00319 -0.00561 -0.00205
Pb10 -0.00040 -0.00089 -0.00367
Pb11 0.00514 0.00142 0.00143

Pb1 moved by -0.01500 0.00001 0.00000
O1 -0.00152 -0.00061 0.00196
O2 0.00259 0.00858 -0.00424
O3 -0.00072 -0.00260 0.00189
O4 -0.01383 0.00459 0.00052
K1 -0.00104 -0.00042 -0.00121
K2 0.00122 -0.00085 -0.00070
K3 -0.00263 -0.00417 0.00005
K4 -0.00163 0.00126 -0.00240
K5 -0.00089 -0.00001 -0.00093
K6 -0.00038 0.00057 -0.00135
K7 0.00027 0.00031 -0.00337
K8 -0.00040 0.00090 -0.00040
K9 -0.00327 0.00363 0.00167
K10 -0.00059 0.00156 0.00481
K11 0.00100 -0.00320 -0.00070
K12 0.00233 -0.00234 -0.00062
K13 -0.00227 0.00149 0.00193
K14 -0.00043 -0.00172 0.00031
K15 -0.00002 -0.00096 0.00029
K16 -0.00601 0.00094 0.00141
Ca1 -0.00070 0.00026 0.00113
Br1 -0.00073 -0.00098 -0.00049
Br2 0.00105 0.00191 -0.00020
Br3 0.00179 -0.00012 -0.00178
Br4 -0.00422 0.00267 0.00122
Br5 -0.00048 -0.00080 0.00021
Br6 0.00084 -0.00253 0.00080
Br7 0.00007 0.00065 0.00081
Br8 0.00028 0.00067 0.00011
Br9 -0.00026 0.00050 -0.00086
Br10 -0.00291 -0.00183 -0.00289
Br11 -0.01911 -0.00445 0.00098
Br12 -0.00047 -0.00138 -0.00077
Br13 -0.00457 0.00002 -0.00026
Br14 -0.00053 0.00065 0.00050
Br15 -0.01089 0.00074 -0.00286
Br16 -0.00141 -0.00094 -0.00067
Br17 0.00056 -0.00183 -0.00053
Br18 0.00068 0.00120 0.00004
Br19 0.00015 -0.00074 0.00120
Br20 -0.00032 0.00113 0.00118
Br21 -0.00006 0.00091 -0.00004
Br22 -0.00012 -0.00205 0.00062
Br23 0.00366 0.00179 -0.00146
Br24 -0.00014 0.00285 0.00044
Br25 0.00080 -0.00055 0.00044
Br26 -0.00018 -0.00188 -0.00050
Br27 -0.00098 -0.00028 0.00049
Br28 -0.00175 0.00043 -0.00068
Br29 0.00085 -0.00043 -0.00053
Br30 0.00041 0.00182 0.00124
Br31 0.00113 0.00130 -0.00125
Br32 0.00014 -0.00043 -0.00206
Pb1 0.05858 -0.00350 -0.00317
Pb2 0.00225 -0.00414 0.00721
Pb3 -0.00143 -0.00078 0.00152
Pb4 0.00393 0.00440 -0.00308
Pb5 0.00268 -0.00049 -0.00185
Pb6 0.00072 0.00167 0.00265
Pb7 0.00163 0.00325 -0.00062
Pb8 -0.00350 -0.00030 0.00398
Pb9 0.00215 -0.00534 -0.00106
Pb10 -0.00145 -0.00036 -0.00094
Pb11 0.00007 0.00036 0.00284

Pb1 moved by -0.00646 0.01354 0.00002
O1 -0.00099 -0.00434 0.00517
O2 0.00207 0.00867 -0.00282
O3 0.00024 0.00032 0.00117
O4 -0.00934 0.05344 -0.04659
K1 -0.00115 -0.00018 -0.00147
K2 0.00145 -0.00082 -0.00051
K3 0.00101 -0.00230 0.00080
K4 -0.00105 -0.00058 -0.00007
K5 -0.00192 0.00187 -0.00058
K6 -0.00009 0.00295 -0.00061
K7 0.00057 -0.00107 -0.00158
K8 -0.00033 0.00083 -0.00046
K9 -0.00529 0.00144 0.00114
K10 -0.00136 -0.00021 0.00369
K11 0.00314 0.00059 0.00011
K12 0.00240 -0.00208 -0.00083
K13 -0.00185 0.00150 0.00134
K14 -0.00051 -0.00184 0.00039
K15 0.00012 -0.00083 0.00050
K16 -0.00236 0.00143 0.00139
Ca1 -0.00022 0.00258 0.00027
Br1 0.00007 -0.00089 -0.00217
Br2 -0.00038 -0.00005 -0.00077
Br3 0.00084 0.00019 -0.00241
Br4 -0.00072 0.00702 0.00040
Br5 0.00126 -0.00214 -0.00094
Br6 0.00291 -0.00185 0.00131
Br7 -0.00067 0.00041 0.00137
Br8 -0.00046 0.00097 -0.00051
Br9 0.00058 -0.00049 -0.00077
Br10 -0.00103 0.00675 -0.00296
Br11 0.00129 0.00577 -0.00128
Br12 0.00113 -0.00040 0.00134
Br13 -0.00309 -0.00232 0.00137
Br14 -0.00043 0.00175 0.00113
Br15 -0.01001 0.00546 -0.00276
Br16 -0.00154 -0.00020 -0.00114
Br17 -0.00008 -0.00359 -0.00043
Br18 0.00063 0.00064 -0.00010
Br19 0.00022 -0.00072 0.00134
Br20 -0.00124 0.00029 0.00074
Br21 -0.00037 -0.00042 -0.00050
Br22 -0.00027 -0.00183 0.00079
Br23 0.00205 0.00236 -0.00119
Br24 -0.00079 -0.00041 0.00163
Br25 0.00194 -0.00136 0.00057
Br26 -0.00031 -0.00209 0.00012
Br27 -0.00095 -0.00027 0.00089
Br28 -0.00275 0.00019 0.00270
Br29 0.00196 -0.00105 -0.00173
Br30 0.00041 0.00169 0.00186
Br31 0.00108 0.00146 -0.00043
Br32 -0.00098 -0.00196 -0.00182
Pb1 0.02862 -0.09114 0.05342
Pb2 0.00810 -0.00404 -0.00999
Pb3 -0.00317 -0.00142 0.00755
Pb4 -0.01000 0.01879 -0.00555
Pb5 0.00270 0.00489 -0.00356
Pb6 -0.00079 0.00283 0.00031
Pb7 0.00183 0.00346 -0.00193
Pb8 -0.00451 -0.00313 0.00079
Pb9 0.00167 -0.00606 -0.00124
Pb10 -0.00272 -0.00002 0.00287
Pb11 0.00344 0.00161 0.00125

Pb1 moved by 0.00646 -0.01354 -0.00002
O1 0.00216 0.00169 -0.00639
O2 0.00342 0.00859 -0.00487
O3 -0.00094 -0.00534 0.00449
O4 0.01108 -0.04520 0.03979
K1 -0.00086 -0.00068 -0.00082
K2 0.00074 -0.00087 -0.00087
K3 -0.00051 0.00143 0.00054
K4 0.00121 0.00172 0.00339
K5 0.00144 -0.00342 -0.00109
K6 -0.00063 -0.00324 -0.00191
K7 0.00053 0.00299 0.00217
K8 -0.00038 0.00083 -0.00017
K9 0.00598 -0.00333 -0.00194
K10 0.00314 -0.00050 -0.00152
K11 -0.00250 0.00004 0.00026
K12 0.00215 -0.00259 -0.00044
K13 -0.00196 0.00133 0.00225
K14 -0.00009 -0.00152 0.00014
K15 -0.00016 -0.00093 0.00063
K16 0.00355 0.00012 0.00013
Ca1 -0.00240 -0.00180 0.00160
Br1 -0.00174 -0.00102 0.00182
Br2 -0.00070 0.00247 -0.00104
Br3 -0.00098 0.00003 -0.00210
Br4 0.00238 -0.00337 0.00020
Br5 -0.00271 0.00363 0.00252
Br6 -0.00115 -0.00089 -0.00239
Br7 -0.00105 0.00104 0.00003
Br8 0.00133 0.00027 0.00095
Br9 -0.00139 0.00226 -0.00045
Br10 0.00137 -0.00647 0.00000
Br11 -0.00363 -0.00594 0.00045
Br12 -0.00010 -0.00243 -0.00175
Br13 0.00237 0.00267 -0.00109
Br14 -0.00081 -0.00103 -0.00019
Br15 0.01126 -0.00535 0.00122
Br16 -0.00002 -0.00176 -0.00093
Br17 0.00167 0.00094 -0.00030
Br18 0.00055 0.00256 0.00014
Br19 -0.00019 -0.00075 0.00056
Br20 0.00080 0.00088 0.00098
Br21 0.00052 0.00183 0.00019
Br22 -0.00138 -0.00197 0.00057
Br23 -0.00123 0.00098 -0.00138
Br24 0.00168 0.00295 0.00087
Br25 -0.00078 0.00110 0.00023
Br26 0.00048 -0.00145 -0.00121
Br27 -0.00089 -0.00030 0.00032
Br28 0.00131 -0.00046 -0.00073
Br29 -0.00098 0.00068 0.00156
Br30 0.00072 0.00139 0.00071
Br31 0.00116 0.00102 -0.00211
Br32 0.00128 -0.00072 0.00011
Pb1 -0.02783 0.08848 -0.05375
Pb2 -0.01418 0.00540 0.01366
Pb3 0.00012 -0.00056 -0.00620
Pb4 0.00793 -0.02619 0.01011
Pb5 -0.00144 -0.00866 -0.00192
Pb6 0.00088 -0.00016 0.00650
Pb7 0.00132 0.00353 0.00036
Pb8 -0.00725 0.00202 0.00454
Pb9 0.00367 -0.00490 -0.00187
Pb10 0.00089 -0.00123 -0.00751
Pb11 0.00180 0.00018 0.00298

Pb1 moved by -0.00284 -0.00414 0.01413
O1 -0.00245 0.00486 -0.00456
O2 0.00487 0.00953 -0.00839
O3 0.00111 -0.00330 0.00037
O4 -0.00024 -0.05294 0.07217
K1 -0.00119 -0.00055 0.00016
K2 0.00128 -0.00078 0.00035
K3 -0.00072 -0.00089 -0.00132
K4 0.00194 0.00161 0.00165
K5 0.00055 -0.00090 -0.00142
K6 0.00014 0.00095 -0.00245
K7 0.00364 0.00138 0.00125
K8 -0.00018 0.00105 0.00092
K9 -0.00074 0.00003 -0.00328
K10 -0.00120 0.00088 0.00162
K11 0.00048 -0.00030 -0.00188
K12 0.00261 -0.00241 0.00078
K13 -0.00236 0.00142 0.00263
K14 -0.00057 -0.00170 0.00092
K15 0.00002 -0.00087 0.00144
K16 -0.00018 0.00078 -0.00029
Ca1 -0.00242 -0.00171 0.00099
Br1 -0.00054 -0.00122 -0.00206
Br2 0.00010 0.00273 -0.00019
Br3 0.00019 -0.00008 -0.00123
Br4 -0.00245 0.00700 0.01716
Br5 -0.00253 0.00266 0.00450
Br6 -0.00079 -0.00181 -0.00092
Br7 0.00001 0.00095 -0.00058
Br8 -0.00031 0.00064 -0.00145
Br9 -0.00009 0.00135 -0.00106
Br10 0.00029 -0.00499 -0.00028
Br11 -0.01162 -0.00509 0.00558
Br12 -0.00112 -0.00101 -0.00345
Br13 -0.00073 0.00464 -0.00082
Br14 0.00009 0.00017 -0.00130
Br15 0.00510 -0.00344 0.00383
Br16 -0.00164 -0.00129 -0.00204
Br17 0.00171 0.00015 0.00157
Br18 0.00033 0.00141 -0.00081
Br19 -0.00031 -0.00086 -0.00019
Br20 -0.00067 0.00047 0.00074
Br21 -0.00023 0.00088 -0.00041
Br22 -0.00079 -0.00248 -0.00013
Br23 0.00098 0.00172 -0.00049
Br24 0.00115 0.00242 0.00320
Br25 0.00089 0.00001 -0.00016
Br26 0.00060 -0.00169 -0.00247
Br27 -0.00098 -0.00010 -0.00084
Br28 0.00131 0.00088 -0.00261
Br29 0.00146 -0.00089 -0.00201
Br30 0.00075 0.00166 -0.00030
Br31 0.00134 0.00112 -0.00378
Br32 0.00190 0.00006 0.00032
Pb1 0.01162 0.08039 -0.11835
Pb2 -0.01455 -0.00800 0.02342
Pb3 -0.00162 -0.00057 0.00445
Pb4 0.01373 -0.02376 -0.00415
Pb5 -0.00157 -0.00841 -0.00403
Pb6 0.00171 -0.00026 0.00760
Pb7 0.00121 0.00212 0.00365
Pb8 -0.00627 0.00044 0.00948
Pb9 0.00115 -0.00488 0.00162
Pb10 -0.00160 0.00035 0.00228
Pb11 -0.00163 0.00045 0.00507

Pb1 moved by 0.00284 0.00414 -0.01413
O1 0.00367 -0.00756 0.00331
O2 0.00065 0.00772 0.00067
O3 -0.00181 -0.00176 0.00528
O4 0.00131 0.06455 -0.08112
K1 -0.00082 -0.00031 -0.00246
K2 0.00090 -0.00090 -0.00173
K3 0.00123 0.00002 0.00264
K4 -0.00178 -0.00047 0.00166
K5 -0.00104 -0.00064 -0.00025
K6 -0.00086 -0.00122 -0.00005
K7 -0.00257 0.00053 -0.00065
K8 -0.00052 0.00061 -0.00155
K9 0.00133 -0.00189 0.00253
K10 0.00297 -0.00157 0.00053
K11 0.00015 0.00092 0.00224
K12 0.00193 -0.00227 -0.00206
K13 -0.00145 0.00141 0.00097
K14 -0.00003 -0.00166 -0.00039
K15 -0.00006 -0.00090 -0.00031
K16 0.00139 0.00076 0.00182
Ca1 -0.00020 0.00251 0.00088
Br1 -0.00114 -0.00069 0.00172
Br2 -0.00118 -0.00033 -0.00161
Br3 -0.00032 0.00030 -0.00326
Br4 0.00417 -0.00358 -0.01691
Br5 0.00108 -0.00119 -0.00293
Br6 0.00256 -0.00094 -0.00016
Br7 -0.00168 0.00050 0.00198
Br8 0.00118 0.00060 0.00188
Br9 -0.00073 0.00041 -0.00018
Br10 0.00006 0.00471 -0.00293
Br11 0.00943 0.00502 -0.00635
Br12 0.00217 -0.00182 0.00306
Br13 -0.00010 -0.00423 0.00109
Br14 -0.00134 0.00056 0.00224
Br15 -0.00322 0.00343 -0.00525
Br16 0.00007 -0.00069 -0.00004
Br17 -0.00012 -0.00280 -0.00230
Br18 0.00085 0.00178 0.00085
Br19 0.00034 -0.00061 0.00209
Br20 0.00023 0.00070 0.00098
Br21 0.00038 0.00056 0.00011
Br22 -0.00086 -0.00133 0.00150
Br23 -0.00016 0.00163 -0.00209
Br24 -0.00028 0.00011 -0.00068
Br25 0.00027 -0.00028 0.00096
Br26 -0.00043 -0.00185 0.00138
Br27 -0.00086 -0.00047 0.00204
Br28 -0.00272 -0.00113 0.00452
Br29 -0.00048 0.00051 0.00183
Br30 0.00037 0.00142 0.00287
Br31 0.00091 0.00135 0.00124
Br32 -0.00162 -0.00276 -0.00204
Pb1 -0.01097 -0.08583 0.12070
Pb2 0.00861 0.00958 -0.02014
Pb3 -0.00142 -0.00138 -0.00315
Pb4 -0.01587 0.01626 0.00898
Pb5 0.00287 0.00466 -0.00149
Pb6 -0.00163 0.00295 -0.00079
Pb7 0.00194 0.00485 -0.00521
Pb8 -0.00545 -0.00153 -0.00406
Pb9 0.00418 -0.00606 -0.00472
Pb10 -0.00025 -0.00160 -0.00689
Pb11 0.00677 0.00131 -0.00081

Pb2 moved by 0.01500 -0.00001 0.00000
O1 0.02695 -0.01347 -0.00251
O2 0.00287 0.00863 -0.00373
O3 -0.00047 -0.00279 0.00310
O4 0.06462 0.00520 -0.05470
K1 -0.00050 -0.00039 -0.00184
K2 0.00110 -0.00049 -0.00117
K3 0.00051 -0.00017 0.00116
K4 0.00013 0.00026 0.00245
K5 -0.00026 -0.00099 -0.00095
K6 0.00205 0.00096 -0.00131
K7 0.00485 0.00330 0.00052
K8 0.00000 0.00073 -0.00031
K9 0.00020 -0.00288 0.00009
K10 0.00128 -0.00045 0.00079
K11 -0.00099 0.00093 0.00197
K12 0.00281 -0.00210 -0.00006
K13 0.00334 0.00177 -0.00125
K14 0.00020 -0.00251 -0.00005
K15 -0.00015 -0.00090 0.00066
K16 0.00373 0.00032 0.00223
Ca1 -0.01220 -0.00037 -0.00001
Br1 -0.00112 -0.00088 0.00041
Br2 -0.00103 0.00081 -0.00146
Br3 -0.00046 0.00038 -0.00274
Br4 0.00492 0.00403 -0.00134
Br5 -0.00220 0.00143 0.00180
Br6 -0.00335 -0.00128 -0.00084
Br7 -0.00111 0.00074 0.00070
Br8 0.00100 -0.00028 0.00008
Br9 -0.00041 0.00352 -0.00039
Br10 0.00076 0.00041 0.00102
Br11 0.00231 0.00176 -0.00471
Br12 0.02368 0.00640 0.01736
Br13 0.00035 -0.00042 0.00061
Br14 0.00008 0.00320 0.00324
Br15 -0.00026 -0.00095 -0.00005
Br16 -0.00061 -0.00115 -0.00108
Br17 0.00247 -0.00017 -0.00008
Br18 -0.00023 0.00225 0.00037
Br19 -0.00135 -0.00076 0.00110
Br20 0.00020 -0.00040 0.00138
Br21 0.00023 0.00061 -0.00032
Br22 -0.00100 -0.00171 0.00054
Br23 -0.00244 0.00331 -0.00178
Br24 -0.00046 0.00044 -0.00035
Br25 0.00023 0.00004 0.00042
Br26 0.00235 -0.00164 -0.00071
Br27 -0.00033 -0.00038 0.00135
Br28 -0.00098 -0.00047 0.00140
Br29 0.00066 0.00060 -0.00001
Br30 0.00071 0.00134 0.00145
Br31 0.00160 0.00144 -0.00303
Br32 0.00146 -0.00198 -0.00020
Pb1 -0.00510 0.00986 -0.01244
Pb2 -0.14147 0.01077 0.05803
Pb3 -0.00125 -0.00101 -0.00052
Pb4 0.01758 -0.01992 -0.01346
Pb5 0.00212 -0.00183 -0.00253
Pb6 0.00790 -0.00829 0.01149
Pb7 -0.00126 0.00390 -0.00098
Pb8 -0.00618 -0.00035 0.00222
Pb9 0.00269 -0.00585 -0.00166
Pb10 -0.00373 -0.00312 -0.00220
Pb11 0.00298 0.00102 0.00281

Pb2 moved by -0.01500 0.00001 0.00000
O1 -0.02656 0.01208 0.00131
O2 0.00263 0.00863 -0.00396
O3 -0.00023 -0.00223 0.00255
O4 -0.06538 0.00063 0.05478
K1 -0.00151 -0.00048 -0.00047
K2 0.00108 -0.00120 -0.00023
K3 -0.00001 -0.00072 0.00019
K4 0.00002 0.00085 0.00089
K5 -0.00024 -0.00054 -0.00072
K6 -0.00274 -0.00121 -0.00119
K7 -0.00377 -0.00139 0.00004
K8 -0.00069 0.00092 -0.00033
K9 0.00040 0.00098 -0.00085
K10 0.00050 -0.00026 0.00138
K11 0.00161 -0.00028 -0.00158
K12 0.00174 -0.00256 -0.00120
K13 -0.00707 0.00107 0.00478
K14 -0.00079 -0.00086 0.00056
K15 0.00011 -0.00086 0.00047
K16 -0.00248 0.00123 -0.00069
Ca1 0.00948 0.00107 0.00185
Br1 -0.00055 -0.00103 -0.00075
Br2 -0.00007 0.00156 -0.00037
Br3 0.00032 -0.00015 -0.00178
Br4 -0.00339 -0.00025 0.00240
Br5 0.00075 0.00003 -0.00023
Br6 0.00508 -0.00148 -0.00024
Br7 -0.00059 0.00071 0.00071
Br8 -0.00011 0.00151 0.00036
Br9 -0.00041 -0.00172 -0.00084
Br10 -0.00039 -0.00069 -0.00427
Br11 -0.00462 -0.00185 0.00381
Br12 -0.02346 -0.00948 -0.01874
Br13 -0.00116 0.00082 -0.00037
Br14 -0.00131 -0.00244 -0.00225
Br15 0.00206 0.00092 -0.00140
Br16 -0.00095 -0.00082 -0.00099
Br17 -0.00086 -0.00247 -0.00066
Br18 0.00140 0.00094 -0.00032
Br19 0.00135 -0.00071 0.00081
Br20 -0.00064 0.00156 0.00035
Br21 -0.00008 0.00081 0.00001
Br22 -0.00066 -0.00209 0.00082
Br23 0.00322 0.00007 -0.00079
Br24 0.00132 0.00206 0.00284
Br25 0.00094 -0.00031 0.00038
Br26 -0.00218 -0.00189 -0.00037
Br27 -0.00151 -0.00018 -0.00012
Br28 -0.00045 0.00022 0.00054
Br29 0.00032 -0.00096 -0.00016
Br30 0.00041 0.00173 0.00112
Br31 0.00065 0.00105 0.00048
Br32 -0.00104 -0.00063 -0.00147
Pb1 0.00561 -0.00976 0.00855
Pb2 0.13949 -0.01049 -0.05740
Pb3 -0.00179 -0.00097 0.00185
Pb4 -0.01974 0.01250 0.01849
Pb5 -0.00079 -0.00186 -0.00296
Pb6 -0.00781 0.01101 -0.00475
Pb7 0.00438 0.00309 -0.00058
Pb8 -0.00556 -0.00077 0.00312
Pb9 0.00265 -0.00511 -0.00146
Pb10 0.00186 0.00187 -0.00243
Pb11 0.00223 0.00076 0.00144

Pb2 moved by -0.00646 0.01354 0.00002
O1 -0.01630 0.03011 0.00249
O2 0.00249 0.00908 -0.00400
O3 -0.00050 -0.00228 0.00275
O4 -0.02524 0.01554 0.01743
K1 -0.00144 -0.00052 -0.00049
K2 0.00163 -0.00056 -0.00084
K3 0.00059 0.00007 0.00035
K4 -0.00011 0.00075 0.00097
K5 -0.00048 -0.00056 -0.00043
K6 -0.00027 0.00216 -0.00092
K7 0.00072 -0.00044 0.00013
K8 -0.00061 0.00095 -0.00053
K9 -0.00165 0.00141 -0.00153
K10 0.00074 -0.00035 0.00125
K11 0.00115 -0.00028 0.00093
K12 0.00230 -0.00243 -0.00037
K13 -0.00397 -0.00024 0.00198
K14 -0.00093 -0.00050 0.00028
K15 0.00002 -0.00085 0.00072
K16 -0.00052 -0.00008 0.00095
Ca1 0.00620 0.01875 0.00046
Br1 -0.00073 -0.00124 -0.00025
Br2 -0.00027 0.00149 -0.00078
Br3 0.00028 -0.00027 -0.00202
Br4 -0.00163 -0.00067 0.00367
Br5 0.00042 -0.00022 -0.00010
Br6 0.00422 -0.00100 -0.00085
Br7 -0.00066 0.00073 0.00071
Br8 -0.00012 0.00086 0.00000
Br9 0.00194 -0.00289 -0.00006
Br10 -0.00057 0.00120 -0.00294
Br11 -0.00202 0.00061 0.00280
Br12 -0.00804 0.00098 -0.00593
Br13 -0.00083 0.00006 0.00037
Br14 -0.00082 -0.00082 -0.00115
Br15 0.00120 0.00209 -0.00122
Br16 -0.00094 -0.00093 -0.00103
Br17 0.00096 -0.00325 -0.00213
Br18 0.00083 -0.00027 -0.00013
Br19 0.00025 -0.00040 0.00085
Br20 -0.00184 -0.00112 0.00084
Br21 -0.00001 0.00076 -0.00026
Br22 -0.00051 -0.00196 0.00079
Br23 0.00267 0.00104 -0.00095
Br24 0.00023 0.00085 0.00187
Br25 0.00075 -0.00022 0.00033
Br26 -0.00112 -0.00257 0.00274
Br27 -0.00117 0.00017 0.00053
Br28 -0.00081 -0.00009 0.00090
Br29 0.00140 -0.00159 -0.00110
Br30 0.00041 0.00175 0.00119
Br31 0.00042 0.00253 0.00065
Br32 0.00277 0.00747 0.00187
Pb1 0.00689 -0.00673 -0.00573
Pb2 0.06851 -0.06805 -0.02836
Pb3 -0.00159 -0.00090 0.00118
Pb4 -0.02220 -0.00017 0.02656
Pb5 0.00015 -0.00138 -0.00243
Pb6 -0.01385 0.00344 -0.01464
Pb7 0.00295 0.00103 -0.00022
Pb8 -0.00559 -0.00077 0.00268
Pb9 0.00242 -0.00516 -0.00250
Pb10 -0.00066 0.00498 0.00114
Pb11 0.00250 0.00086 0.00155

Pb2 moved by 0.00646 -0.01354 -0.00002
O1 0.01474 -0.02897 -0.00383
O2 0.00299 0.00818 -0.00368
O3 -0.00021 -0.00275 0.00291
O4 0.02691 -0.00969 -0.02112
K1 -0.00057 -0.00034 -0.00182
K2 0.00055 -0.00113 -0.00055
K3 -0.00009 -0.00096 0.00099
K4 0.00027 0.00036 0.00236
K5 -0.00003 -0.00097 -0.00124
K6 -0.00046 -0.00248 -0.00158
K7 0.00040 0.00238 0.00046
K8 -0.00009 0.00071 -0.00010
K9 0.00229 -0.00331 0.00080
K10 0.00105 -0.00035 0.00092
K11 -0.00051 0.00091 -0.00058
K12 0.00224 -0.00224 -0.00090
K13 0.00015 0.00308 0.00163
K14 0.00034 -0.00286 0.00024
K15 -0.00006 -0.00092 0.00040
K16 0.00172 0.00165 0.00056
Ca1 -0.00872 -0.01770 0.00140
Br1 -0.00094 -0.00068 -0.00008
Br2 -0.00082 0.00089 -0.00104
Br3 -0.00041 0.00050 -0.00249
Br4 0.00321 0.00451 -0.00269
Br5 -0.00187 0.00168 0.00166
Br6 -0.00246 -0.00175 -0.00024
Br7 -0.00104 0.00072 0.00070
Br8 0.00101 0.00036 0.00045
Br9 -0.00276 0.00470 -0.00117
Br10 0.00093 -0.00148 -0.00031
Br11 -0.00031 -0.00077 -0.00362
Br12 0.00919 -0.00380 0.00562
Br13 0.00003 0.00033 -0.00013
Br14 -0.00042 0.00153 0.00209
Br15 0.00061 -0.00211 -0.00021
Br16 -0.00062 -0.00104 -0.00104
Br17 0.00064 0.00060 0.00137
Br18 0.00035 0.00348 0.00017
Br19 -0.00023 -0.00107 0.00105
Br20 0.00139 0.00229 0.00088
Br21 0.00016 0.00066 -0.00005
Br22 -0.00114 -0.00184 0.00057
Br23 -0.00189 0.00230 -0.00162
Br24 0.00064 0.00168 0.00063
Br25 0.00042 -0.00006 0.00048
Br26 0.00126 -0.00096 -0.00380
Br27 -0.00066 -0.00074 0.00069
Br28 -0.00062 -0.00017 0.00105
Br29 -0.00044 0.00124 0.00096
Br30 0.00071 0.00133 0.00139
Br31 0.00182 -0.00004 -0.00317
Br32 -0.00234 -0.01008 -0.00354
Pb1 -0.00639 0.00702 0.00182
Pb2 -0.07178 0.06535 0.03189
Pb3 -0.00145 -0.00108 0.00014
Pb4 0.01990 -0.00750 -0.02143
Pb5 0.00116 -0.00231 -0.00307
Pb6 0.01375 -0.00074 0.02127
Pb7 0.00019 0.00594 -0.00134
Pb8 -0.00614 -0.00035 0.00266
Pb9 0.00293 -0.00581 -0.00063
Pb10 -0.00118 -0.00627 -0.00585
Pb11 0.00271 0.00092 0.00268

Pb2 moved by -0.00284 -0.00414 0.01413
O1 -0.00512 -0.00487 0.01816
O2 0.00346 0.01071 -0.00750
O3 0.00081 -0.00150 0.00094
O4 -0.06581 -0.00744 0.07857
K1 -0.00145 -0.00033 0.00023
K2 0.00088 -0.00110 -0.00041
K3 -0.00014 -0.00101 0.00006
K4 0.00053 0.00031 0.00353
K5 -0.00003 -0.00062 -0.00025
K6 -0.00105 -0.00128 -0.00218
K7 -0.00009 0.00084 -0.00345
K8 -0.00023 0.00072 0.00043
K9 0.00166 -0.00229 -0.00128
K10 0.00062 -0.00034 0.00222
K11 0.00126 0.00217 0.00076
K12 0.00286 -0.00205 0.00115
K13 -0.00493 0.00080 0.00170
K14 -0.00090 -0.00134 -0.00028
K15 -0.00004 -0.00070 0.00168
K16 0.00086 0.00167 -0.00054
Ca1 -0.00149 -0.00595 -0.00332
Br1 -0.00037 -0.00102 -0.00197
Br2 -0.00082 0.00087 -0.00167
Br3 -0.00078 0.00058 -0.00365
Br4 -0.00109 0.00247 0.00538
Br5 0.00044 0.00024 -0.00030
Br6 0.00177 -0.00125 0.00309
Br7 -0.00057 0.00084 -0.00034
Br8 0.00075 -0.00030 -0.00039
Br9 -0.00089 0.00273 0.00117
Br10 0.00099 -0.00222 -0.00529
Br11 -0.00345 0.00044 -0.00131
Br12 0.00767 0.00372 0.01210
Br13 -0.00074 0.00219 -0.00145
Br14 -0.00053 -0.00198 -0.00023
Br15 0.00447 -0.00040 -0.00141
Br16 -0.00108 -0.00085 -0.00198
Br17 -0.00044 -0.00246 0.00091
Br18 0.00012 0.00096 0.00052
Br19 -0.00078 -0.00087 0.00077
Br20 0.00038 0.00127 0.00176
Br21 0.00000 0.00042 -0.00089
Br22 -0.00132 -0.00209 -0.00039
Br23 0.00055 0.00152 0.00075
Br24 0.00070 0.00174 0.00158
Br25 0.00048 -0.00007 -0.00052
Br26 -0.00055 0.00003 -0.00200
Br27 -0.00036 0.00020 -0.00046
Br28 -0.00008 0.00029 -0.00095
Br29 0.00017 -0.00050 -0.00029
Br30 0.00099 0.00078 -0.00125
Br31 0.00084 0.00174 -0.00328
Br32 0.00096 -0.00092 0.00261
Pb1 -0.00522 -0.01591 0.01923
Pb2 0.07816 0.01256 -0.12939
Pb3 -0.00199 -0.00145 0.00432
Pb4 -0.01749 0.02101 -0.00026
Pb5 -0.00038 -0.00213 -0.00088
Pb6 0.00837 -0.00782 0.00317
Pb7 0.00085 0.00147 0.00605
Pb8 -0.00642 -0.00075 0.00568
Pb9 0.00226 -0.00624 0.00111
Pb10 0.00062 0.00362 -0.00492
Pb11 0.00215 0.00113 0.00505

Pb2 moved by 0.00284 0.00414 -0.01413
O1 0.00614 0.00218 -0.01935
O2 0.00204 0.00654 -0.00018
O3 -0.00151 -0.00353 0.00471
O4 0.06198 0.01320 -0.07676
K1 -0.00056 -0.00053 -0.00253
K2 0.00130 -0.00059 -0.00097
K3 0.00063 0.00011 0.00127
K4 -0.00037 0.00081 -0.00019
K5 -0.00047 -0.00091 -0.00142
K6 0.00031 0.00097 -0.00032
K7 0.00118 0.00108 0.00403
K8 -0.00047 0.00094 -0.00106
K9 -0.00102 0.00039 0.00050
K10 0.00116 -0.00036 -0.00005
K11 -0.00061 -0.00150 -0.00040
K12 0.00168 -0.00262 -0.00241
K13 0.00112 0.00203 0.00192
K14 0.00031 -0.00202 0.00082
K15 -0.00001 -0.00106 -0.00055
K16 0.00034 -0.00010 0.00203
Ca1 -0.00113 0.00664 0.00525
Br1 -0.00130 -0.00089 0.00163
Br2 -0.00027 0.00150 -0.00016
Br3 0.00064 -0.00034 -0.00086
Br4 0.00260 0.00138 -0.00432
Br5 -0.00188 0.00122 0.00186
Br6 -0.00001 -0.00150 -0.00416
Br7 -0.00113 0.00060 0.00175
Br8 0.00013 0.00153 0.00082
Br9 0.00006 -0.00093 -0.00241
Br10 -0.00061 0.00191 0.00202
Br11 0.00110 -0.00058 0.00058
Br12 -0.00704 -0.00671 -0.01282
Br13 -0.00007 -0.00177 0.00167
Br14 -0.00070 0.00269 0.00112
Br15 -0.00263 0.00036 -0.00003
Br16 -0.00048 -0.00112 -0.00010
Br17 0.00202 -0.00018 -0.00162
Br18 0.00106 0.00225 -0.00049
Br19 0.00081 -0.00061 0.00113
Br20 -0.00082 -0.00008 -0.00005
Br21 0.00015 0.00100 0.00058
Br22 -0.00033 -0.00171 0.00175
Br23 0.00027 0.00182 -0.00330
Br24 0.00017 0.00079 0.00094
Br25 0.00069 -0.00021 0.00132
Br26 0.00073 -0.00360 0.00091
Br27 -0.00149 -0.00077 0.00168
Br28 -0.00134 -0.00054 0.00289
Br29 0.00080 0.00014 0.00012
Br30 0.00013 0.00230 0.00383
Br31 0.00142 0.00073 0.00072
Br32 -0.00059 -0.00170 -0.00429
Pb1 0.00555 0.01578 -0.02269
Pb2 -0.07797 -0.01072 0.12730
Pb3 -0.00106 -0.00052 -0.00297
Pb4 0.01532 -0.02837 0.00494
Pb5 0.00167 -0.00156 -0.00463
Pb6 -0.00829 0.01052 0.00376
Pb7 0.00229 0.00552 -0.00766
Pb8 -0.00532 -0.00037 -0.00033
Pb9 0.00307 -0.00472 -0.00422
Pb10 -0.00245 -0.00490 0.00027
Pb11 0.00305 0.00065 -0.00081

Pb3 moved by 0.01500 -0.00001 0.00000
O1 0.00018 -0.00148 -0.00007
O2 0.00399 0.00281 -0.00285
O3 0.04353 0.04065 0.00383
O4 0.00075 0.00313 -0.00118
K1 -0.00082 -0.00247 -0.00339
K2 -0.00067 -0.00066 0.00141
K3 0.00054 -0.00053 0.00056
K4 0.00158 -0.00148 -0.00066
K5 -0.00387 -0.00147 -0.00024
K6 -0.00043 -0.00016 -0.00078
K7 0.00045 0.00091 0.00023
K8 0.00179 -0.00097 0.00134
K9 0.00014 -0.00113 -0.00030
K10 0.00533 0.00351 0.00689
K11 0.00136 0.00059 -0.00182
K12 0.00107 -0.00044 0.00183
K13 -0.00189 0.00127 0.00183
K14 0.00015 -0.00176 -0.00040
K15 0.00480 0.00099 0.00054
K16 0.00083 0.00100 0.00088
Ca1 -0.00102 0.00046 0.00044
Br1 0.00507 -0.00141 -0.00821
Br2 -0.00286 0.00036 -0.00071
Br3 0.00000 -0.00012 -0.00185
Br4 0.00075 0.00223 0.00083
Br5 -0.00069 0.00065 -0.00059
Br6 0.00121 -0.00131 -0.00036
Br7 0.00008 0.00164 0.00059
Br8 -0.00097 0.00021 -0.00208
Br9 -0.00072 0.00104 -0.00064
Br10 0.00329 0.00139 0.00280
Br11 -0.00109 0.00012 0.00002
Br12 0.00050 -0.00162 -0.00011
Br13 0.00019 0.00123 -0.00055
Br14 -0.00086 0.00005 0.00085
Br15 0.00142 -0.00002 -0.00100
Br16 0.00889 -0.00401 0.00136
Br17 0.00082 -0.00144 -0.00008
Br18 0.00044 0.00155 -0.00051
Br19 0.00020 -0.00009 0.00122
Br20 -0.00014 0.00055 0.00091
Br21 0.00177 -0.00241 -0.00104
Br22 -0.00370 -0.00401 -0.00010
Br23 0.00034 0.00170 -0.00115
Br24 -0.00142 0.00145 -0.00087
Br25 0.01299 -0.00059 -0.00031
Br26 0.00015 -0.00196 0.00041
Br27 0.00053 0.00126 0.00048
Br28 -0.00112 -0.00104 0.00150
Br29 -0.00103 0.00020 0.00088
Br30 -0.00132 0.00138 0.00211
Br31 0.00032 0.00022 -0.00138
Br32 0.00004 -0.00151 -0.00083
Pb1 0.00017 -0.00180 -0.00259
Pb2 -0.00277 0.00074 0.00138
Pb3 -0.08413 -0.05403 0.00585
Pb4 -0.00171 -0.00334 0.00111
Pb5 0.00611 -0.00397 0.00292
Pb6 0.00037 0.00146 0.00294
Pb7 0.00090 0.00450 -0.00307
Pb8 -0.01821 0.00580 0.00263
Pb9 0.01440 0.00563 -0.01240
Pb10 0.00100 -0.00089 -0.00175
Pb11 0.00296 0.00741 0.00327

Pb3 moved by -0.01500 0.00001 0.00000
O1 0.00103 -0.00124 -0.00113
O2 0.00148 0.01439 -0.00477
O3 -0.04497 -0.04809 0.00197
O4 0.00082 0.00293 -0.00253
K1 -0.00119 0.00161 0.00111
K2 0.00282 -0.00103 -0.00279
K3 -0.00004 -0.00036 0.00077
K4 -0.00142 0.00257 0.00397
K5 0.00338 -0.00011 -0.00141
K6 -0.00029 -0.00012 -0.00172
K7 0.00064 0.00101 0.00036
K8 -0.00248 0.00261 -0.00196
K9 0.00047 -0.00076 -0.00046
K10 -0.00358 -0.00427 -0.00479
K11 -0.00074 0.00005 0.00216
K12 0.00344 -0.00423 -0.00310
K13 -0.00191 0.00155 0.00176
K14 -0.00074 -0.00161 0.00091
K15 -0.00481 -0.00274 0.00059
K16 0.00038 0.00056 0.00063
Ca1 -0.00160 0.00033 0.00143
Br1 -0.00670 -0.00050 0.00796
Br2 0.00176 0.00201 -0.00110
Br3 -0.00013 0.00035 -0.00265
Br4 0.00080 0.00166 0.00017
Br5 -0.00077 0.00081 0.00218
Br6 0.00053 -0.00144 -0.00073
Br7 -0.00178 -0.00019 0.00082
Br8 0.00184 0.00102 0.00249
Br9 -0.00009 0.00074 -0.00059
Br10 -0.00288 -0.00168 -0.00600
Br11 -0.00124 -0.00025 -0.00083
Br12 0.00053 -0.00120 -0.00029
Br13 -0.00100 -0.00084 0.00078
Br14 -0.00038 0.00066 0.00009
Br15 0.00041 0.00001 -0.00044
Br16 -0.00969 0.00149 -0.00318
Br17 0.00078 -0.00120 -0.00065
Br18 0.00073 0.00165 0.00054
Br19 -0.00017 -0.00137 0.00069
Br20 -0.00031 0.00062 0.00081
Br21 -0.00156 0.00383 0.00071
Br22 0.00203 0.00020 0.00146
Br23 0.00047 0.00165 -0.00140
Br24 0.00228 0.00106 0.00337
Br25 -0.01299 0.00074 0.00094
Br26 0.00001 -0.00159 -0.00150
Br27 -0.00236 -0.00182 0.00073
Br28 -0.00032 0.00077 0.00045
Br29 0.00198 -0.00056 -0.00104
Br30 0.00243 0.00168 0.00046
Br31 0.00192 0.00225 -0.00116
Br32 0.00026 -0.00119 -0.00088
Pb1 0.00036 0.00194 -0.00123
Pb2 -0.00331 0.00065 0.00223
Pb3 0.08218 0.05466 -0.00489
Pb4 -0.00030 -0.00429 0.00371
Pb5 -0.00480 0.00029 -0.00842
Pb6 -0.00028 0.00121 0.00386
Pb7 0.00225 0.00250 0.00150
Pb8 0.00639 -0.00677 0.00270
Pb9 -0.00899 -0.01670 0.00929
Pb10 -0.00282 -0.00036 -0.00289
Pb11 0.00226 -0.00555 0.00097

Pb3 moved by -0.00646 0.01354 0.00002
O1 0.00091 -0.00136 -0.00033
O2 -0.00093 0.00542 0.00035
O3 0.02617 0.06682 0.00644
O4 0.00061 0.00315 -0.00164
K1 -0.00237 0.00218 0.00151
K2 0.00228 -0.00191 -0.00294
K3 0.00021 -0.00010 0.00076
K4 -0.00173 0.00238 0.00381
K5 0.00023 0.00381 -0.00592
K6 -0.00025 -0.00015 -0.00185
K7 0.00068 0.00106 0.00039
K8 -0.00189 0.00263 -0.00139
K9 0.00032 -0.00075 -0.00059
K10 0.00289 -0.00385 0.00168
K11 -0.00015 -0.00065 0.00008
K12 0.00441 -0.00001 0.00215
K13 -0.00208 0.00165 0.00148
K14 -0.00099 -0.00159 0.00105
K15 -0.00300 -0.00339 0.00148
K16 0.00056 0.00052 0.00053
Ca1 -0.00154 0.00004 0.00036
Br1 -0.00164 0.00359 0.00074
Br2 0.00082 0.00245 -0.00067
Br3 -0.00038 -0.00063 -0.00228
Br4 0.00068 0.00188 0.00085
Br5 -0.00061 0.00085 0.00217
Br6 0.00051 -0.00143 -0.00045
Br7 -0.00145 -0.00280 0.00049
Br8 0.00038 0.00151 0.00088
Br9 -0.00021 0.00093 -0.00040
Br10 -0.00109 0.00466 0.00413
Br11 -0.00108 -0.00006 -0.00069
Br12 0.00044 -0.00137 0.00007
Br13 -0.00038 -0.00170 -0.00007
Br14 -0.00015 0.00017 0.00052
Br15 0.00079 0.00003 -0.00086
Br16 -0.01320 0.01045 -0.00552
Br17 0.00081 -0.00103 0.00006
Br18 0.00068 0.00170 0.00053
Br19 0.00007 -0.00140 0.00048
Br20 -0.00027 0.00076 0.00087
Br21 -0.00111 -0.00171 -0.00021
Br22 -0.00055 -0.00304 -0.00007
Br23 0.00047 0.00159 -0.00131
Br24 0.00195 0.00068 0.00346
Br25 -0.00349 0.00176 0.00155
Br26 0.00023 -0.00157 0.00039
Br27 -0.00116 -0.00184 0.00175
Br28 -0.00361 -0.00218 -0.00081
Br29 0.00025 0.00081 0.00065
Br30 0.00139 -0.00115 -0.00007
Br31 0.00028 0.00000 -0.00127
Br32 0.00028 -0.00118 -0.00060
Pb1 0.00011 0.00037 -0.00142
Pb2 -0.00317 0.00075 0.00157
Pb3 -0.01391 -0.11365 0.00330
Pb4 -0.00055 -0.00427 0.00281
Pb5 -0.00388 0.00200 -0.00820
Pb6 0.00020 0.00144 0.00285
Pb7 0.00179 0.00646 -0.00198
Pb8 -0.00189 0.02229 0.00299
Pb9 0.01385 -0.00708 -0.01284
Pb10 -0.00131 -0.00075 -0.00315
Pb11 0.00473 0.00580 0.00233

Pb3 moved by 0.00646 -0.01354 -0.00002
O1 0.00030 -0.00137 -0.00089
O2 0.00646 0.01178 -0.00804
O3 -0.02913 -0.07427 -0.00064
O4 0.00096 0.00291 -0.00206
K1 0.00034 -0.00303 -0.00377
K2 -0.00010 0.00023 0.00155
K3 0.00028 -0.00079 0.00057
K4 0.00189 -0.00126 -0.00048
K5 -0.00072 -0.00528 0.00415
K6 -0.00046 -0.00013 -0.00065
K7 0.00041 0.00086 0.00021
K8 0.00119 -0.00097 0.00076
K9 0.00030 -0.00114 -0.00017
K10 -0.00106 0.00315 0.00050
K11 0.00077 0.00128 0.00029
K12 0.00016 -0.00467 -0.00340
K13 -0.00173 0.00117 0.00211
K14 0.00039 -0.00177 -0.00053
K15 0.00295 0.00162 -0.00035
K16 0.00065 0.00104 0.00098
Ca1 -0.00108 0.00074 0.00151
Br1 -0.00001 -0.00551 -0.00116
Br2 -0.00190 -0.00007 -0.00114
Br3 0.00024 0.00086 -0.00223
Br4 0.00088 0.00201 0.00016
Br5 -0.00084 0.00062 -0.00059
Br6 0.00123 -0.00132 -0.00064
Br7 -0.00027 0.00421 0.00092
Br8 0.00050 -0.00028 -0.00045
Br9 -0.00061 0.00084 -0.00083
Br10 0.00142 -0.00493 -0.00744
Br11 -0.00126 -0.00008 -0.00013
Br12 0.00059 -0.00145 -0.00047
Br13 -0.00043 0.00209 0.00031
Br14 -0.00109 0.00055 0.00042
Br15 0.00104 -0.00006 -0.00058
Br16 0.01269 -0.01315 0.00382
Br17 0.00078 -0.00160 -0.00079
Br18 0.00050 0.00149 -0.00049
Br19 -0.00005 -0.00007 0.00142
Br20 -0.00018 0.00042 0.00085
Br21 0.00123 0.00315 -0.00008
Br22 -0.00112 -0.00076 0.00143
Br23 0.00035 0.00176 -0.00125
Br24 -0.00107 0.00184 -0.00095
Br25 0.00403 -0.00179 -0.00084
Br26 -0.00006 -0.00197 -0.00148
Br27 -0.00068 0.00128 -0.00054
Br28 0.00220 0.00192 0.00277
Br29 0.00071 -0.00117 -0.00081
Br30 -0.00026 0.00423 0.00264
Br31 0.00196 0.00247 -0.00127
Br32 0.00002 -0.00151 -0.00111
Pb1 0.00040 -0.00022 -0.00241
Pb2 -0.00291 0.00064 0.00204
Pb3 0.01273 0.11476 -0.00226
Pb4 -0.00146 -0.00337 0.00202
Pb5 0.00516 -0.00567 0.00267
Pb6 -0.00011 0.00123 0.00396
Pb7 0.00135 0.00052 0.00042
Pb8 -0.00997 -0.02367 0.00236
Pb9 -0.00848 -0.00382 0.00968
Pb10 -0.00053 -0.00051 -0.00151
Pb11 0.00051 -0.00402 0.00190

Pb3 moved by -0.00284 -0.00414 0.01413
O1 0.00175 -0.00054 -0.00477
O2 0.00129 0.01341 -0.00399
O3 -0.02582 -0.03875 0.01425
O4 0.00208 0.00274 -0.00642
K1 -0.00262 0.00135 -0.00254
K2 0.00355 -0.00281 0.00226
K3 0.00020 -0.00044 0.00104
K4 -0.00048 0.00094 0.00001
K5 0.00157 -0.00661 0.00105
K6 -0.00020 -0.00015 -0.00038
K7 0.00093 0.00131 0.00164
K8 -0.00014 0.00050 -0.00040
K9 0.00016 -0.00086 0.00013
K10 0.00399 0.00228 -0.00119
K11 -0.00260 -0.00088 0.00183
K12 0.00425 0.00026 -0.00249
K13 -0.00205 0.00159 0.00291
K14 -0.00177 -0.00136 0.00344
K15 0.00005 0.00001 -0.00086
K16 0.00060 0.00077 0.00123
Ca1 -0.00186 -0.00041 0.00356
Br1 -0.00694 0.00037 0.02326
Br2 -0.00012 0.00091 -0.00041
Br3 0.00032 0.00064 -0.00151
Br4 0.00143 0.00049 -0.00271
Br5 -0.00184 0.00133 0.00093
Br6 -0.00036 -0.00157 -0.00268
Br7 -0.00147 0.00136 0.00217
Br8 -0.00114 0.00040 -0.00065
Br9 -0.00057 0.00131 -0.00174
Br10 -0.00073 -0.00003 0.00790
Br11 0.00009 -0.00095 -0.00127
Br12 0.00001 -0.00169 -0.00146
Br13 -0.00064 0.00041 0.00109
Br14 -0.00017 0.00014 -0.00027
Br15 -0.00022 -0.00067 -0.00154
Br16 0.00381 -0.00661 0.00512
Br17 0.00109 -0.00047 -0.00206
Br18 0.00024 0.00195 -0.00078
Br19 -0.00019 -0.00291 -0.00069
Br20 -0.00024 0.00083 -0.00074
Br21 -0.00106 0.00303 0.00231
Br22 0.00097 0.00002 0.00309
Br23 0.00051 0.00143 -0.00251
Br24 0.00065 0.00162 0.00121
Br25 -0.00136 -0.00070 0.00441
Br26 0.00097 -0.00046 -0.00252
Br27 -0.00100 0.00023 0.00034
Br28 0.00079 0.00103 0.00315
Br29 0.00208 -0.00053 -0.00136
Br30 0.00070 0.00326 0.00294
Br31 0.00171 0.00209 -0.00119
Br32 0.00025 -0.00112 -0.00169
Pb1 -0.00046 0.00732 0.00376
Pb2 -0.00420 0.00067 0.00542
Pb3 0.03481 0.05735 -0.06437
Pb4 0.00038 -0.00496 0.01040
Pb5 0.00101 -0.00286 -0.00419
Pb6 -0.00022 0.00078 0.00656
Pb7 0.00134 0.00116 0.00004
Pb8 -0.00295 -0.01194 -0.00186
Pb9 -0.01162 -0.01969 0.00336
Pb10 -0.00106 -0.00049 0.00088
Pb11 0.00252 -0.00488 -0.00046

Pb3 moved by 0.00284 0.00414 -0.01413
O1 -0.00056 -0.00219 0.00359
O2 0.00416 0.00381 -0.00362
O3 0.02464 0.03286 -0.00899
O4 -0.00052 0.00332 0.00274
K1 0.00060 -0.00221 0.00022
K2 -0.00135 0.00111 -0.00363
K3 0.00030 -0.00045 0.00030
K4 0.00064 0.00017 0.00335
K5 -0.00212 0.00518 -0.00274
K6 -0.00052 -0.00013 -0.00212
K7 0.00016 0.00062 -0.00105
K8 -0.00058 0.00116 -0.00025
K9 0.00046 -0.00103 -0.00089
K10 -0.00220 -0.00299 0.00342
K11 0.00327 0.00153 -0.00148
K12 0.00029 -0.00495 0.00118
K13 -0.00176 0.00124 0.00068
K14 0.00117 -0.00201 -0.00291
K15 -0.00009 -0.00179 0.00199
K16 0.00061 0.00079 0.00029
Ca1 -0.00076 0.00120 -0.00170
Br1 0.00474 -0.00210 -0.02197
Br2 -0.00098 0.00147 -0.00143
Br3 -0.00046 -0.00041 -0.00301
Br4 0.00012 0.00341 0.00374
Br5 0.00041 0.00013 0.00063
Br6 0.00212 -0.00118 0.00160
Br7 -0.00021 0.00009 -0.00076
Br8 0.00201 0.00084 0.00110
Br9 -0.00024 0.00045 0.00052
Br10 0.00113 -0.00055 -0.01232
Br11 -0.00244 0.00083 0.00046
Br12 0.00103 -0.00114 0.00108
Br13 -0.00017 -0.00001 -0.00086
Br14 -0.00107 0.00057 0.00122
Br15 0.00207 0.00066 0.00010
Br16 -0.00528 0.00459 -0.00723
Br17 0.00050 -0.00218 0.00133
Br18 0.00094 0.00124 0.00082
Br19 0.00022 0.00142 0.00259
Br20 -0.00021 0.00034 0.00246
Br21 0.00123 -0.00162 -0.00264
Br22 -0.00261 -0.00384 -0.00172
Br23 0.00030 0.00192 -0.00005
Br24 0.00020 0.00090 0.00126
Br25 0.00258 0.00043 -0.00364
Br26 -0.00081 -0.00307 0.00145
Br27 -0.00084 -0.00080 0.00089
Br28 -0.00223 -0.00130 -0.00123
Br29 -0.00112 0.00018 0.00121
Br30 0.00041 -0.00019 -0.00036
Br31 0.00053 0.00038 -0.00133
Br32 0.00004 -0.00158 -0.00002
Pb1 0.00099 -0.00728 -0.00763
Pb2 -0.00187 0.00072 -0.00184
Pb3 -0.03689 -0.05830 0.06579
Pb4 -0.00242 -0.00265 -0.00565
Pb5 0.00033 -0.00083 -0.00125
Pb6 0.00031 0.00190 0.00023
Pb7 0.00181 0.00583 -0.00163
Pb8 -0.00880 0.01095 0.00716
Pb9 0.01688 0.00858 -0.00657
Pb10 -0.00077 -0.00077 -0.00556
Pb11 0.00269 0.00671 0.00471

Pb4 moved by 0.01500 -0.00001 0.00000
O1 0.02407 -0.00344 -0.00694
O2 0.00249 0.00861 -0.00333
O3 -0.00016 -0.00219 0.00285
O4 0.03468 -0.03401 -0.01216
K1 -0.00090 -0.00041 -0.00129
K2 0.00144 -0.00090 -0.00073
K3 0.00129 0.00157 0.00091
K4 0.00026 0.00053 0.00199
K5 -0.00184 -0.00107 -0.00082
K6 0.00202 -0.00262 -0.00056
K7 -0.00126 0.00371 0.00181
K8 -0.00056 0.00083 -0.00022
K9 -0.00008 -0.00145 -0.00029
K10 0.00049 0.00012 -0.00101
K11 0.00333 0.00105 0.00258
K12 0.00195 -0.00233 -0.00073
K13 0.00085 0.00176 0.00260
K14 -0.00017 -0.00131 0.00038
K15 0.00013 -0.00082 0.00022
K16 0.00495 0.00173 0.00002
Ca1 0.00563 0.01043 -0.00517
Br1 -0.00059 -0.00118 -0.00053
Br2 -0.00182 0.00077 -0.00042
Br3 -0.00043 -0.00053 -0.00251
Br4 0.00063 0.00534 0.00101
Br5 0.00166 -0.00012 0.00085
Br6 0.01551 0.00128 0.00571
Br7 -0.00073 0.00077 0.00072
Br8 0.00051 0.00092 0.00049
Br9 0.00164 0.00038 -0.00083
Br10 0.00385 -0.00163 0.00006
Br11 -0.00236 0.00108 -0.00165
Br12 0.00283 -0.00056 0.00223
Br13 -0.00042 0.00267 -0.00021
Br14 -0.00105 0.00092 0.00109
Br15 0.00514 -0.00382 -0.00036
Br16 -0.00081 -0.00089 -0.00099
Br17 0.00908 0.00384 0.00044
Br18 0.00087 0.00325 -0.00120
Br19 0.00005 -0.00148 -0.00020
Br20 -0.00096 -0.00062 0.00104
Br21 -0.00011 0.00054 -0.00038
Br22 -0.00072 -0.00209 0.00094
Br23 -0.00096 0.00050 -0.00137
Br24 -0.00102 0.00153 0.00070
Br25 0.00123 -0.00037 0.00130
Br26 0.00089 -0.00180 0.00127
Br27 -0.00126 -0.00029 0.00059
Br28 -0.00022 0.00002 0.00143
Br29 0.00044 -0.00005 0.00021
Br30 0.00021 0.00205 0.00274
Br31 0.00094 0.00138 -0.00041
Br32 -0.00413 -0.00178 -0.00080
Pb1 -0.00459 -0.01219 0.00920
Pb2 0.01566 -0.01382 -0.01619
Pb3 -0.00221 -0.00083 0.00202
Pb4 -0.10384 0.04527 0.02322
Pb5 0.00428 -0.00508 -0.00745
Pb6 -0.01633 0.00128 0.00149
Pb7 0.00229 0.00316 -0.00212
Pb8 -0.00585 -0.00116 0.00235
Pb9 0.00260 -0.00533 -0.00226
Pb10 -0.00132 -0.00219 -0.00313
Pb11 0.00280 0.00108 0.00179

Pb4 moved by -0.01500 0.00001 0.00000
O1 -0.02228 0.00078 0.00453
O2 0.00299 0.00864 -0.00435
O3 -0.00057 -0.00286 0.00283
O4 -0.03229 0.03778 0.00812
K1 -0.00111 -0.00045 -0.00102
K2 0.00073 -0.00078 -0.00066
K3 -0.00082 -0.00249 0.00043
K4 -0.00011 0.00059 0.00134
K5 0.00136 -0.00047 -0.00086
K6 -0.00276 0.00238 -0.00196
K7 0.00239 -0.00181 -0.00123
K8 -0.00014 0.00083 -0.00042
K9 0.00071 -0.00045 -0.00047
K10 0.00131 -0.00084 0.00320
K11 -0.00271 -0.00039 -0.00219
K12 0.00259 -0.00235 -0.00055
K13 -0.00468 0.00106 0.00097
K14 -0.00042 -0.00206 0.00014
K15 -0.00017 -0.00095 0.00091
K16 -0.00380 -0.00020 0.00152
Ca1 -0.00827 -0.00958 0.00700
Br1 -0.00109 -0.00073 0.00022
Br2 0.00075 0.00162 -0.00142
Br3 0.00030 0.00077 -0.00200
Br4 0.00093 -0.00150 -0.00002
Br5 -0.00316 0.00163 0.00075
Br6 -0.01449 -0.00411 -0.00736
Br7 -0.00097 0.00067 0.00070
Br8 0.00037 0.00031 -0.00005
Br9 -0.00247 0.00139 -0.00041
Br10 -0.00345 0.00129 -0.00310
Br11 0.00004 -0.00120 0.00084
Br12 -0.00181 -0.00227 -0.00263
Br13 -0.00039 -0.00230 0.00044
Br14 -0.00019 -0.00020 -0.00015
Br15 -0.00337 0.00383 -0.00109
Br16 -0.00074 -0.00108 -0.00108
Br17 -0.00719 -0.00606 -0.00110
Br18 0.00031 -0.00008 0.00126
Br19 -0.00002 0.00003 0.00212
Br20 0.00053 0.00180 0.00067
Br21 0.00027 0.00089 0.00008
Br22 -0.00094 -0.00171 0.00042
Br23 0.00178 0.00287 -0.00119
Br24 0.00192 0.00098 0.00180
Br25 -0.00008 0.00011 -0.00051
Br26 -0.00073 -0.00173 -0.00238
Br27 -0.00058 -0.00028 0.00063
Br28 -0.00121 -0.00028 0.00051
Br29 0.00052 -0.00031 -0.00037
Br30 0.00091 0.00102 -0.00019
Br31 0.00130 0.00110 -0.00211
Br32 0.00444 -0.00091 -0.00089
Pb1 0.00512 0.01238 -0.01311
Pb2 -0.02166 0.01499 0.01961
Pb3 -0.00080 -0.00116 -0.00076
Pb4 0.10075 -0.05088 -0.01642
Pb5 -0.00303 0.00144 0.00203
Pb6 0.01656 0.00140 0.00538
Pb7 0.00086 0.00384 0.00055
Pb8 -0.00588 0.00006 0.00299
Pb9 0.00275 -0.00563 -0.00087
Pb10 -0.00050 0.00094 -0.00152
Pb11 0.00240 0.00069 0.00244

Pb4 moved by -0.00646 0.01354 0.00002
O1 -0.01199 0.01576 0.00284
O2 0.00266 0.00872 -0.00384
O3 -0.00046 -0.00263 0.00314
O4 -0.04652 0.08473 0.01183
K1 -0.00103 -0.00039 -0.00091
K2 0.00099 -0.00078 -0.00081
K3 0.00162 0.00241 0.00065
K4 -0.00029 0.00073 0.00098
K5 0.00020 0.00002 0.00190
K6 -0.00253 0.00165 -0.00241
K7 0.00380 0.00185 0.00254
K8 -0.00031 0.00081 -0.00045
K9 -0.00098 0.00264 -0.00028
K10 0.00155 -0.00165 0.00060
K11 0.00000 -0.00239 -0.00016
K12 0.00244 -0.00231 -0.00038
K13 -0.00377 0.00107 0.00152
K14 -0.00006 -0.00118 -0.00012
K15 -0.00014 -0.00103 0.00081
K16 -0.00077 -0.00131 0.00127
Ca1 0.00288 -0.00324 -0.00415
Br1 -0.00118 -0.00084 0.00050
Br2 0.00044 0.00240 -0.00119
Br3 -0.00030 -0.00095 -0.00282
Br4 0.00220 -0.00249 -0.00159
Br5 -0.00114 0.00135 -0.00094
Br6 -0.00111 0.00144 0.00130
Br7 -0.00109 0.00052 0.00063
Br8 0.00069 0.00031 0.00041
Br9 -0.00069 -0.00045 0.00270
Br10 -0.00246 0.00433 -0.00306
Br11 0.00321 -0.00064 0.00148
Br12 -0.00175 -0.00020 -0.00341
Br13 0.00040 -0.00365 0.00098
Br14 -0.00017 -0.00071 -0.00049
Br15 -0.00011 0.00530 -0.00067
Br16 -0.00066 -0.00095 -0.00101
Br17 -0.00077 0.00018 0.00133
Br18 0.00057 0.00092 0.00051
Br19 -0.00023 -0.00020 0.00140
Br20 -0.00088 0.00018 0.00120
Br21 0.00017 0.00074 -0.00053
Br22 -0.00097 -0.00184 0.00058
Br23 0.00046 0.00118 -0.00173
Br24 0.00096 0.00047 0.00154
Br25 -0.00011 0.00045 -0.00059
Br26 -0.00060 -0.00146 -0.00046
Br27 -0.00074 -0.00020 0.00068
Br28 -0.00141 -0.00115 0.00218
Br29 0.00087 -0.00058 -0.00013
Br30 0.00089 0.00087 -0.00026
Br31 0.00110 0.00149 -0.00142
Br32 0.00202 0.00099 -0.00020
Pb1 -0.00501 0.02408 -0.02170
Pb2 -0.02554 0.00359 0.02901
Pb3 -0.00078 -0.00130 -0.00102
Pb4 0.08378 -0.13632 -0.02168
Pb5 -0.00305 0.00224 0.00332
Pb6 0.00648 -0.00316 -0.00030
Pb7 0.00112 0.00339 0.00036
Pb8 -0.00611 -0.00024 0.00213
Pb9 0.00294 -0.00565 -0.00168
Pb10 -0.00219 0.00183 -0.00219
Pb11 0.00344 0.00125 0.00226

Pb4 moved by 0.00646 -0.01354 -0.00002
O1 0.01333 -0.01855 -0.00422
O2 0.00283 0.00854 -0.00386
O3 -0.00024 -0.00240 0.00252
O4 0.05298 -0.08649 -0.01660
K1 -0.00098 -0.00047 -0.00139
K2 0.00119 -0.00091 -0.00057
K3 -0.00113 -0.00330 0.00069
K4 0.00045 0.00039 0.00236
K5 -0.00069 -0.00155 -0.00356
K6 0.00180 -0.00195 -0.00012
K7 -0.00274 0.00008 -0.00197
K8 -0.00040 0.00085 -0.00018
K9 0.00161 -0.00451 -0.00048
K10 0.00024 0.00094 0.00157
K11 0.00062 0.00304 0.00052
K12 0.00210 -0.00236 -0.00090
K13 -0.00002 0.00177 0.00208
K14 -0.00053 -0.00218 0.00064
K15 0.00010 -0.00074 0.00032
K16 0.00199 0.00287 0.00022
Ca1 -0.00557 0.00390 0.00604
Br1 -0.00049 -0.00107 -0.00084
Br2 -0.00152 -0.00001 -0.00064
Br3 0.00016 0.00119 -0.00169
Br4 -0.00065 0.00636 0.00262
Br5 -0.00044 0.00019 0.00260
Br6 0.00275 -0.00420 -0.00244
Br7 -0.00061 0.00092 0.00078
Br8 0.00020 0.00093 0.00004
Br9 -0.00016 0.00221 -0.00388
Br10 0.00285 -0.00464 -0.00014
Br11 -0.00557 0.00051 -0.00230
Br12 0.00280 -0.00266 0.00304
Br13 -0.00122 0.00407 -0.00077
Br14 -0.00108 0.00143 0.00144
Br15 0.00188 -0.00549 -0.00074
Br16 -0.00090 -0.00102 -0.00107
Br17 0.00244 -0.00265 -0.00202
Br18 0.00060 0.00230 -0.00048
Br19 0.00026 -0.00128 0.00049
Br20 0.00045 0.00101 0.00052
Br21 -0.00002 0.00068 0.00022
Br22 -0.00069 -0.00196 0.00078
Br23 0.00034 0.00216 -0.00082
Br24 -0.00008 0.00205 0.00096
Br25 0.00126 -0.00072 0.00138
Br26 0.00078 -0.00206 -0.00067
Br27 -0.00110 -0.00037 0.00053
Br28 -0.00001 0.00090 -0.00025
Br29 0.00010 0.00022 -0.00002
Br30 0.00024 0.00220 0.00281
Br31 0.00114 0.00098 -0.00113
Br32 -0.00173 -0.00370 -0.00150
Pb1 0.00565 -0.02440 0.01812
Pb2 0.01981 -0.00218 -0.02586
Pb3 -0.00225 -0.00069 0.00234
Pb4 -0.09103 0.13710 0.02754
Pb5 0.00432 -0.00591 -0.00877
Pb6 -0.00634 0.00578 0.00730
Pb7 0.00202 0.00361 -0.00193
Pb8 -0.00563 -0.00087 0.00322
Pb9 0.00241 -0.00531 -0.00142
Pb10 0.00034 -0.00310 -0.00249
Pb11 0.00177 0.00053 0.00199

Pb4 moved by -0.00284 -0.00414 0.01413
O1 -0.01316 -0.00601 0.02522
O2 0.00378 0.00976 -0.00672
O3 0.00145 -0.00043 -0.00039
O4 -0.00219 -0.00655 0.01476
K1 -0.00110 -0.00017 -0.00011
K2 0.00105 -0.00119 0.00022
K3 -0.00055 -0.00210 -0.00041
K4 0.00051 0.00019 0.00200
K5 0.00038 0.00119 0.00007
K6 -0.00019 -0.00099 -0.00334
K7 0.00136 0.00252 -0.00180
K8 0.00003 0.00076 0.00097
K9 0.00064 -0.00120 -0.00200
K10 -0.00078 -0.00121 0.00402
K11 0.00185 0.00132 -0.00108
K12 0.00267 -0.00190 0.00059
K13 -0.00148 0.00191 0.00247
K14 -0.00075 -0.00225 0.00082
K15 -0.00003 -0.00084 0.00166
K16 -0.00125 0.00132 -0.00164
Ca1 -0.01374 -0.01334 0.00225
Br1 0.00003 -0.00091 -0.00335
Br2 -0.00001 0.00136 -0.00130
Br3 -0.00013 0.00064 -0.00290
Br4 -0.00049 0.00192 0.00388
Br5 -0.00258 0.00154 0.00247
Br6 0.00782 0.00061 0.01027
Br7 -0.00075 0.00057 -0.00015
Br8 -0.00005 0.00048 -0.00126
Br9 -0.00158 0.00451 -0.00131
Br10 -0.00004 0.00013 -0.00308
Br11 -0.00248 -0.00024 0.00153
Br12 0.00119 -0.00459 -0.00186
Br13 -0.00057 -0.00062 -0.00007
Br14 -0.00027 0.00058 -0.00010
Br15 -0.00006 0.00293 0.00165
Br16 -0.00165 -0.00048 -0.00219
Br17 -0.00213 -0.00334 0.00354
Br18 -0.00026 0.00243 -0.00041
Br19 -0.00035 -0.00129 0.00022
Br20 0.00086 0.00202 0.00124
Br21 -0.00021 -0.00021 -0.00080
Br22 -0.00098 -0.00198 -0.00031
Br23 0.00110 0.00166 0.00038
Br24 0.00126 0.00110 0.00230
Br25 0.00102 -0.00046 -0.00070
Br26 0.00219 -0.00083 -0.00464
Br27 -0.00071 -0.00028 -0.00044
Br28 -0.00067 0.00032 -0.00024
Br29 0.00065 0.00002 -0.00124
Br30 0.00104 0.00086 -0.00100
Br31 0.00175 0.00043 -0.00476
Br32 0.00244 -0.00171 0.00047
Pb1 0.00862 -0.00915 -0.00672
Pb2 -0.01709 0.02222 -0.00116
Pb3 -0.00276 -0.00114 0.00849
Pb4 0.02286 0.00564 -0.07821
Pb5 -0.00189 -0.00001 0.00039
Pb6 0.00880 -0.00123 0.02975
Pb7 0.00043 0.00384 0.00298
Pb8 -0.00606 -0.00170 0.00528
Pb9 0.00131 -0.00642 0.00213
Pb10 -0.00010 -0.00144 -0.00092
Pb11 0.00199 0.00144 0.00461

Pb4 moved by 0.00284 0.00414 -0.01413
O1 0.01662 0.00359 -0.02977
O2 0.00171 0.00751 -0.00097
O3 -0.00215 -0.00457 0.00603
O4 0.00357 0.01303 -0.01847
K1 -0.00091 -0.00069 -0.00219
K2 0.00113 -0.00050 -0.00160
K3 0.00104 0.00119 0.00175
K4 -0.00035 0.00092 0.00132
K5 -0.00089 -0.00270 -0.00175
K6 -0.00052 0.00070 0.00084
K7 -0.00025 -0.00057 0.00241
K8 -0.00074 0.00090 -0.00160
K9 -0.00002 -0.00070 0.00124
K10 0.00254 0.00049 -0.00182
K11 -0.00121 -0.00066 0.00142
K12 0.00187 -0.00277 -0.00187
K13 -0.00231 0.00092 0.00114
K14 0.00016 -0.00110 -0.00029
K15 -0.00001 -0.00092 -0.00054
K16 0.00246 0.00024 0.00314
Ca1 0.01128 0.01426 -0.00040
Br1 -0.00169 -0.00101 0.00299
Br2 -0.00108 0.00102 -0.00052
Br3 0.00000 -0.00040 -0.00160
Br4 0.00205 0.00195 -0.00287
Br5 0.00100 0.00001 -0.00081
Br6 -0.00637 -0.00344 -0.01152
Br7 -0.00095 0.00088 0.00156
Br8 0.00093 0.00076 0.00170
Br9 0.00079 -0.00276 0.00007
Br10 0.00047 -0.00047 0.00005
Br11 0.00015 0.00011 -0.00233
Br12 -0.00018 0.00178 0.00146
Br13 -0.00024 0.00101 0.00031
Br14 -0.00098 0.00014 0.00103
Br15 0.00181 -0.00302 -0.00301
Br16 0.00008 -0.00148 0.00011
Br17 0.00372 0.00070 -0.00428
Br18 0.00144 0.00078 0.00044
Br19 0.00038 -0.00018 0.00167
Br20 -0.00131 -0.00086 0.00048
Br21 0.00035 0.00162 0.00049
Br22 -0.00067 -0.00182 0.00168
Br23 -0.00028 0.00169 -0.00293
Br24 -0.00039 0.00142 0.00020
Br25 0.00016 0.00018 0.00151
Br26 -0.00203 -0.00270 0.00354
Br27 -0.00113 -0.00028 0.00166
Br28 -0.00076 -0.00057 0.00220
Br29 0.00032 -0.00038 0.00108
Br30 0.00008 0.00222 0.00358
Br31 0.00049 0.00206 0.00225
Br32 -0.00217 -0.00098 -0.00218
Pb1 -0.00802 0.00924 0.00268
Pb2 0.01110 -0.02103 0.00491
Pb3 -0.00030 -0.00084 -0.00709
Pb4 -0.02672 -0.01381 0.08664
Pb5 0.00320 -0.00368 -0.00592
Pb6 -0.00883 0.00391 -0.02339
Pb7 0.00273 0.00314 -0.00455
Pb8 -0.00567 0.00056 0.00007
Pb9 0.00403 -0.00455 -0.00524
Pb10 -0.00175 0.00018 -0.00374
Pb11 0.00322 0.00035 -0.00038

Pb5 moved by 0.01500 -0.00001 0.00000
O1 -0.00069 -0.00189 0.00103
O2 0.00314 0.01005 -0.00422
O3 -0.00043 -0.00062 0.00281
O4 -0.00074 0.00388 -0.00013
K1 -0.00160 0.00046 0.00029
K2 0.00117 -0.00091 -0.00038
K3 0.00245 -0.00257 0.00144
K4 0.00222 0.00327 0.00210
K5 0.00705 -0.00057 -0.00050
K6 -0.00342 0.00095 -0.00056
K7 0.00049 0.00040 0.00038
K8 -0.00024 0.00100 -0.00023
K9 0.00183 -0.00003 -0.00214
K10 -0.00028 -0.00315 0.00098
K11 0.00483 0.00323 0.00140
K12 0.00288 -0.00227 -0.00088
K13 -0.00222 0.00155 0.00192
K14 -0.00020 -0.00172 0.00054
K15 -0.00051 0.00013 -0.00180
K16 -0.00108 0.00083 0.00190
Ca1 0.00031 0.00091 0.00140
Br1 -0.00123 -0.00043 -0.00104
Br2 0.00277 0.00004 -0.00124
Br3 -0.00169 -0.00013 -0.00252
Br4 0.00148 0.00238 0.00103
Br5 0.01843 -0.00835 -0.01603
Br6 0.00070 -0.00097 0.00043
Br7 -0.00312 0.00017 0.00034
Br8 0.00040 0.00049 0.00055
Br9 -0.00072 0.00086 -0.00035
Br10 -0.00077 0.00022 -0.00149
Br11 -0.00218 -0.00187 -0.00014
Br12 0.00033 -0.00130 -0.00013
Br13 0.01241 0.00996 -0.00262
Br14 -0.00057 0.00029 0.00055
Br15 0.00162 0.00116 -0.00068
Br16 -0.00215 -0.00024 -0.00130
Br17 -0.00129 -0.00168 -0.00019
Br18 0.00077 0.00150 -0.00011
Br19 -0.00001 -0.00073 0.00085
Br20 -0.00069 0.00074 -0.00018
Br21 -0.00340 0.00110 0.00158
Br22 -0.00035 -0.00181 0.00159
Br23 0.00010 0.00176 -0.00137
Br24 0.01641 -0.00125 0.01756
Br25 0.00161 0.00109 0.00001
Br26 -0.00028 -0.00160 -0.00039
Br27 -0.00060 -0.00020 0.00064
Br28 -0.00060 0.00265 0.00306
Br29 0.00070 -0.00017 -0.00007
Br30 0.00200 0.00240 0.00186
Br31 0.00084 0.00142 -0.00097
Br32 -0.00069 -0.00243 -0.00204
Pb1 -0.00175 0.00138 -0.00429
Pb2 -0.00158 0.00083 0.00104
Pb3 0.00393 -0.00340 0.00142
Pb4 0.00263 -0.00614 -0.00026
Pb5 -0.05927 -0.00343 0.00014
Pb6 0.00041 0.00138 0.00251
Pb7 0.00227 0.00204 -0.00177
Pb8 -0.00918 -0.00203 0.00214
Pb9 0.00215 -0.00756 -0.00128
Pb10 -0.00117 -0.00049 -0.00253
Pb11 0.00632 -0.00054 0.00034

Pb5 moved by -0.01500 0.00001 0.00000
O1 0.00189 -0.00083 -0.00224
O2 0.00234 0.00723 -0.00348
O3 -0.00027 -0.00439 0.00284
O4 0.00231 0.00215 -0.00354
K1 -0.00043 -0.00132 -0.00258
K2 0.00101 -0.00078 -0.00101
K3 -0.00196 0.00168 -0.00011
K4 -0.00205 -0.00214 0.00123
K5 -0.00747 -0.00096 -0.00118
K6 0.00270 -0.00123 -0.00194
K7 0.00061 0.00153 0.00022
K8 -0.00047 0.00066 -0.00040
K9 -0.00120 -0.00186 0.00137
K10 0.00206 0.00244 0.00119
K11 -0.00421 -0.00262 -0.00106
K12 0.00166 -0.00240 -0.00039
K13 -0.00159 0.00128 0.00167
K14 -0.00040 -0.00164 -0.00002
K15 0.00048 -0.00189 0.00292
K16 0.00228 0.00073 -0.00037
Ca1 -0.00293 -0.00012 0.00046
Br1 -0.00044 -0.00149 0.00070
Br2 -0.00392 0.00223 -0.00060
Br3 0.00156 0.00035 -0.00199
Br4 0.00007 0.00151 -0.00001
Br5 -0.01941 0.00937 0.01678
Br6 0.00104 -0.00178 -0.00151
Br7 0.00142 0.00127 0.00106
Br8 0.00048 0.00074 -0.00011
Br9 -0.00010 0.00091 -0.00088
Br10 0.00113 -0.00051 -0.00176
Br11 -0.00017 0.00174 -0.00068
Br12 0.00070 -0.00153 -0.00027
Br13 -0.01284 -0.00896 0.00271
Br14 -0.00067 0.00042 0.00039
Br15 0.00021 -0.00117 -0.00076
Br16 0.00058 -0.00173 -0.00078
Br17 0.00288 -0.00096 -0.00054
Br18 0.00040 0.00170 0.00015
Br19 0.00004 -0.00074 0.00106
Br20 0.00025 0.00043 0.00190
Br21 0.00359 0.00031 -0.00193
Br22 -0.00130 -0.00200 -0.00023
Br23 0.00071 0.00159 -0.00119
Br24 -0.01604 0.00394 -0.01596
Br25 -0.00023 -0.00149 0.00094
Br26 0.00044 -0.00193 -0.00069
Br27 -0.00123 -0.00036 0.00057
Br28 -0.00086 -0.00291 -0.00112
Br29 0.00026 -0.00019 -0.00009
Br30 -0.00090 0.00072 0.00082
Br31 0.00139 0.00106 -0.00157
Br32 0.00098 -0.00026 0.00034
Pb1 0.00228 -0.00128 0.00044
Pb2 -0.00449 0.00056 0.00255
Pb3 -0.00697 0.00141 -0.00008
Pb4 -0.00468 -0.00146 0.00505
Pb5 0.05998 -0.00032 -0.00392
Pb6 -0.00032 0.00129 0.00429
Pb7 0.00090 0.00489 0.00017
Pb8 -0.00255 0.00088 0.00322
Pb9 0.00319 -0.00342 -0.00183
Pb10 -0.00067 -0.00076 -0.00213
Pb11 -0.00111 0.00236 0.00391

Pb5 moved by -0.00646 0.01354 0.00002
O1 0.00191 -0.00136 -0.00221
O2 0.00450 0.00724 -0.00574
O3 0.00065 -0.00754 0.00264
O4 0.00234 -0.00126 -0.00051
K1 -0.00038 -0.00184 -0.00202
K2 0.00104 -0.00064 -0.00095
K3 -0.00132 0.00095 -0.00041
K4 0.00181 0.00414 0.00219
K5 -0.00272 -0.00410 -0.00092
K6 0.00190 -0.00160 -0.00127
K7 0.00045 0.00142 0.00025
K8 -0.00026 0.00116 -0.00042
K9 0.00073 -0.00172 -0.00171
K10 -0.00153 0.00469 0.00072
K11 0.00109 -0.00228 0.00167
K12 0.00191 -0.00278 -0.00049
K13 -0.00160 0.00138 0.00194
K14 -0.00032 -0.00171 0.00001
K15 0.00138 -0.00155 -0.00234
K16 0.00155 0.00256 0.00330
Ca1 -0.00228 -0.00005 0.00074
Br1 -0.00044 -0.00141 0.00073
Br2 -0.00071 0.01010 -0.00045
Br3 -0.00005 -0.00021 -0.00241
Br4 0.00047 0.00155 0.00115
Br5 -0.01587 0.01434 0.01689
Br6 0.00134 -0.00178 -0.00158
Br7 0.00011 0.00155 0.00004
Br8 0.00049 0.00080 0.00031
Br9 -0.00020 0.00103 -0.00075
Br10 0.00086 -0.00142 -0.00214
Br11 -0.00262 -0.00198 -0.00062
Br12 0.00073 -0.00158 -0.00027
Br13 0.00160 0.00716 -0.00081
Br14 -0.00070 0.00060 0.00031
Br15 0.00194 -0.00188 -0.00074
Br16 -0.00053 -0.00294 -0.00050
Br17 0.00212 -0.00056 -0.00052
Br18 0.00047 0.00170 0.00003
Br19 0.00001 -0.00066 0.00091
Br20 0.00008 0.00053 0.00151
Br21 0.00095 0.00224 -0.00049
Br22 0.00014 -0.00385 0.00103
Br23 0.00039 0.00118 -0.00125
Br24 -0.00887 0.00683 -0.01049
Br25 0.00132 0.00163 0.00047
Br26 0.00044 -0.00209 -0.00084
Br27 -0.00135 -0.00043 0.00011
Br28 0.00183 -0.00382 -0.00264
Br29 0.00030 -0.00014 0.00036
Br30 0.00012 0.00236 0.00076
Br31 0.00154 0.00073 -0.00177
Br32 0.00029 -0.00046 -0.00027
Pb1 -0.00007 0.00567 -0.00560
Pb2 -0.00365 0.00111 0.00199
Pb3 -0.00577 0.00296 -0.00016
Pb4 -0.00554 -0.00011 0.00550
Pb5 0.02454 -0.04195 -0.00639
Pb6 -0.00048 0.00132 0.00445
Pb7 0.00101 0.00452 0.00085
Pb8 -0.00568 0.00496 0.00794
Pb9 0.00145 -0.00267 -0.00177
Pb10 -0.00070 -0.00107 -0.00278
Pb11 -0.00221 0.00101 0.00545

Pb5 moved by 0.00646 -0.01354 -0.00002
O1 -0.00071 -0.00137 0.00099
O2 0.00099 0.01004 -0.00198
O3 -0.00136 0.00250 0.00300
O4 -0.00076 0.00729 -0.00316
K1 -0.00165 0.00098 -0.00027
K2 0.00114 -0.00105 -0.00042
K3 0.00182 -0.00186 0.00173
K4 -0.00166 -0.00304 0.00113
K5 0.00222 0.00259 -0.00076
K6 -0.00263 0.00133 -0.00122
K7 0.00065 0.00050 0.00034
K8 -0.00045 0.00050 -0.00021
K9 -0.00011 -0.00017 0.00096
K10 0.00333 -0.00542 0.00144
K11 -0.00045 0.00295 -0.00131
K12 0.00264 -0.00189 -0.00078
K13 -0.00221 0.00145 0.00166
K14 -0.00027 -0.00165 0.00052
K15 -0.00143 -0.00019 0.00347
K16 -0.00035 -0.00101 -0.00180
Ca1 -0.00034 0.00084 0.00114
Br1 -0.00124 -0.00050 -0.00108
Br2 -0.00059 -0.00827 -0.00140
Br3 -0.00007 0.00045 -0.00208
Br4 0.00108 0.00235 -0.00014
Br5 0.01509 -0.01323 -0.01624
Br6 0.00041 -0.00097 0.00049
Br7 -0.00179 -0.00010 0.00137
Br8 0.00039 0.00044 0.00013
Br9 -0.00062 0.00074 -0.00048
Br10 -0.00051 0.00113 -0.00111
Br11 0.00027 0.00187 -0.00019
Br12 0.00030 -0.00124 -0.00013
Br13 -0.00217 -0.00651 0.00096
Br14 -0.00054 0.00011 0.00063
Br15 -0.00011 0.00186 -0.00069
Br16 -0.00104 0.00096 -0.00158
Br17 -0.00053 -0.00209 -0.00021
Br18 0.00071 0.00149 0.00000
Br19 0.00002 -0.00081 0.00099
Br20 -0.00053 0.00065 0.00020
Br21 -0.00081 -0.00081 0.00019
Br22 -0.00179 0.00005 0.00032
Br23 0.00043 0.00217 -0.00130
Br24 0.00951 -0.00435 0.01259
Br25 0.00006 -0.00207 0.00050
Br26 -0.00028 -0.00144 -0.00025
Br27 -0.00049 -0.00013 0.00110
Br28 -0.00323 0.00354 0.00452
Br29 0.00067 -0.00023 -0.00053
Br30 0.00098 0.00075 0.00190
Br31 0.00069 0.00175 -0.00077
Br32 0.00000 -0.00224 -0.00144
Pb1 0.00063 -0.00558 0.00174
Pb2 -0.00242 0.00028 0.00161
Pb3 0.00275 -0.00494 0.00149
Pb4 0.00350 -0.00748 -0.00070
Pb5 -0.02395 0.03912 0.00210
Pb6 0.00057 0.00135 0.00237
Pb7 0.00216 0.00242 -0.00243
Pb8 -0.00602 -0.00607 -0.00253
Pb9 0.00389 -0.00830 -0.00133
Pb10 -0.00114 -0.00018 -0.00187
Pb11 0.00735 0.00074 -0.00118

Pb5 moved by -0.00284 -0.00414 0.01413
O1 0.00096 -0.00092 -0.00452
O2 0.00254 0.00631 -0.00277
O3 0.00002 -0.00059 0.00289
O4 0.00286 0.00142 -0.00289
K1 0.00058 0.00016 0.00118
K2 0.00118 -0.00078 0.00038
K3 0.00198 -0.00252 0.00092
K4 -0.00134 -0.00172 0.00034
K5 -0.00219 0.00016 -0.00465
K6 -0.00058 0.00005 0.00341
K7 0.00067 0.00084 0.00117
K8 -0.00021 0.00071 0.00029
K9 -0.00093 -0.00227 0.00062
K10 0.00192 -0.00105 -0.00173
K11 0.00045 0.00272 -0.00264
K12 0.00214 -0.00205 -0.00001
K13 -0.00175 0.00164 0.00310
K14 -0.00014 -0.00176 0.00143
K15 -0.00216 -0.00414 0.00371
K16 0.00182 0.00261 -0.00030
Ca1 -0.00068 0.00035 0.00347
Br1 -0.00139 -0.00073 -0.00112
Br2 -0.00075 0.00165 0.00445
Br3 0.00092 0.00042 -0.00003
Br4 0.00126 0.00293 -0.00103
Br5 -0.01544 0.00864 0.02393
Br6 0.00148 -0.00175 -0.00224
Br7 -0.00120 0.00001 0.00158
Br8 0.00020 0.00107 -0.00147
Br9 -0.00056 0.00109 -0.00193
Br10 0.00038 0.00038 0.00155
Br11 0.00015 0.00098 0.00024
Br12 0.00043 -0.00158 -0.00176
Br13 -0.00949 -0.00995 0.00786
Br14 -0.00046 0.00081 -0.00095
Br15 0.00077 -0.00038 -0.00019
Br16 -0.00194 0.00041 -0.00144
Br17 0.00036 -0.00157 -0.00076
Br18 0.00069 0.00193 -0.00126
Br19 -0.00025 -0.00091 -0.00024
Br20 -0.00062 0.00069 -0.00071
Br21 0.00190 -0.00022 0.00086
Br22 -0.00094 -0.00109 0.00079
Br23 0.00023 0.00192 -0.00199
Br24 0.01455 -0.00427 0.02718
Br25 -0.00485 0.00168 0.00192
Br26 0.00077 -0.00293 -0.00313
Br27 -0.00172 -0.00106 -0.00016
Br28 -0.00061 -0.00085 0.00413
Br29 0.00110 -0.00024 -0.00184
Br30 0.00110 -0.00189 -0.00069
Br31 0.00211 0.00101 -0.00187
Br32 -0.00071 -0.00230 -0.00213
Pb1 0.00017 -0.00337 -0.00184
Pb2 -0.00311 0.00095 0.00404
Pb3 0.00339 -0.00456 -0.00064
Pb4 -0.00529 0.00001 0.00580
Pb5 0.01418 0.00773 -0.07046
Pb6 -0.00054 0.00122 0.00698
Pb7 -0.00099 0.00895 0.00526
Pb8 -0.00505 0.00117 -0.00043
Pb9 0.00210 -0.00621 -0.00003
Pb10 -0.00124 -0.00124 0.00105
Pb11 0.00177 0.00230 -0.00064

Pb5 moved by 0.00284 0.00414 -0.01413
O1 0.00025 -0.00180 0.00328
O2 0.00295 0.01089 -0.00489
O3 -0.00072 -0.00442 0.00278
O4 -0.00127 0.00461 -0.00081
K1 -0.00257 -0.00102 -0.00346
K2 0.00100 -0.00091 -0.00176
K3 -0.00148 0.00163 0.00042
K4 0.00149 0.00284 0.00298
K5 0.00165 -0.00169 0.00296
K6 -0.00015 -0.00033 -0.00592
K7 0.00043 0.00108 -0.00057
K8 -0.00049 0.00094 -0.00092
K9 0.00155 0.00039 -0.00137
K10 -0.00014 0.00034 0.00388
K11 0.00020 -0.00207 0.00301
K12 0.00240 -0.00262 -0.00126
K13 -0.00206 0.00119 0.00050
K14 -0.00046 -0.00161 -0.00090
K15 0.00208 0.00230 -0.00256
K16 -0.00061 -0.00104 0.00183
Ca1 -0.00193 0.00044 -0.00157
Br1 -0.00028 -0.00118 0.00078
Br2 -0.00037 0.00068 -0.00624
Br3 -0.00105 -0.00019 -0.00446
Br4 0.00030 0.00095 0.00204
Br5 0.01491 -0.00789 -0.02336
Br6 0.00027 -0.00100 0.00115
Br7 -0.00051 0.00143 -0.00016
Br8 0.00069 0.00017 0.00190
Br9 -0.00026 0.00068 0.00069
Br10 -0.00002 -0.00067 -0.00478
Br11 -0.00249 -0.00109 -0.00107
Br12 0.00060 -0.00125 0.00135
Br13 0.00899 0.01076 -0.00764
Br14 -0.00078 -0.00009 0.00187
Br15 0.00107 0.00037 -0.00125
Br16 0.00037 -0.00237 -0.00064
Br17 0.00123 -0.00107 0.00002
Br18 0.00049 0.00127 0.00129
Br19 0.00027 -0.00056 0.00213
Br20 0.00018 0.00049 0.00242
Br21 -0.00173 0.00163 -0.00116
Br22 -0.00070 -0.00271 0.00058
Br23 0.00058 0.00143 -0.00058
Br24 -0.01464 0.00699 -0.02572
Br25 0.00603 -0.00199 -0.00104
Br26 -0.00060 -0.00062 0.00203
Br27 -0.00013 0.00048 0.00137
Br28 -0.00084 0.00062 -0.00215
Br29 -0.00013 -0.00012 0.00167
Br30 -0.00003 0.00497 0.00345
Br31 0.00015 0.00146 -0.00066
Br32 0.00100 -0.00040 0.00042
Pb1 0.00037 0.00346 -0.00199
Pb2 -0.00296 0.00044 -0.00041
Pb3 -0.00641 0.00256 0.00196
Pb4 0.00322 -0.00759 -0.00097
Pb5 -0.01306 -0.01124 0.06665
Pb6 0.00062 0.00145 -0.00015
Pb7 0.00410 -0.00189 -0.00676
Pb8 -0.00668 -0.00227 0.00571
Pb9 0.00323 -0.00474 -0.00309
Pb10 -0.00060 -0.00002 -0.00569
Pb11 0.00345 -0.00049 0.00483

Pb6 moved by 0.01500 -0.00001 0.00000
O1 0.03816 -0.00366 0.02265
O2 0.00335 0.00854 -0.00220
O3 -0.00121 -0.00287 0.00341
O4 0.00334 0.00490 -0.00710
K1 -0.00058 -0.00044 -0.00062
K2 0.00441 -0.00007 -0.00067
K3 0.00013 0.00007 0.00068
K4 0.00018 0.00050 0.00172
K5 -0.00038 -0.00069 -0.00073
K6 0.00151 -0.00231 -0.00291
K7 -0.00117 0.00414 0.00026
K8 0.00071 0.00070 0.00249
K9 0.00060 -0.00107 -0.00073
K10 0.00074 -0.00037 0.00080
K11 0.00052 0.00035 0.00047
K12 0.00187 -0.00180 -0.00040
K13 0.00183 0.00186 0.00250
K14 -0.00069 0.00006 0.00064
K15 -0.00002 -0.00105 0.00077
K16 0.00249 0.00125 -0.00107
Ca1 0.00879 0.01277 0.01218
Br1 -0.00094 -0.00211 0.00027
Br2 -0.00067 0.00131 -0.00071
Br3 -0.00030 0.00010 -0.00266
Br4 0.00095 0.00337 0.00039
Br5 -0.00010 0.00089 0.00165
Br6 0.01021 0.00142 -0.00208
Br7 -0.00083 0.00070 0.00043
Br8 0.00001 0.00146 -0.00006
Br9 0.00454 0.00320 0.00098
Br10 0.00018 -0.00016 -0.00165
Br11 -0.00153 0.00013 -0.00090
Br12 0.00716 -0.00985 -0.00136
Br13 -0.00055 0.00049 0.00009
Br14 -0.00053 0.00195 0.00042
Br15 0.00256 -0.00030 0.00031
Br16 -0.00116 -0.00093 -0.00121
Br17 0.00167 -0.00159 -0.00168
Br18 -0.00177 0.00578 -0.00067
Br19 -0.00109 -0.00355 -0.00049
Br20 -0.00171 -0.00131 0.00034
Br21 0.00007 0.00047 -0.00023
Br22 0.00009 -0.00159 0.00103
Br23 -0.00021 0.00077 -0.00089
Br24 0.00030 0.00125 0.00141
Br25 0.00063 -0.00021 0.00055
Br26 0.01114 0.00157 -0.00087
Br27 -0.00275 0.00016 0.00081
Br28 -0.00023 -0.00001 0.00110
Br29 0.00145 0.00069 -0.00076
Br30 0.00005 0.00246 0.00289
Br31 0.00422 -0.00073 -0.00549
Br32 -0.00318 -0.00106 -0.00171
Pb1 -0.00040 -0.00120 -0.00064
Pb2 0.00481 -0.01090 0.00887
Pb3 -0.00119 -0.00066 0.00054
Pb4 -0.01743 -0.00455 0.00818
Pb5 0.00102 -0.00225 -0.00341
Pb6 -0.07707 0.00532 -0.02571
Pb7 0.00237 -0.00052 -0.00702
Pb8 -0.00530 -0.00060 0.00195
Pb9 0.00089 -0.00503 -0.00518
Pb10 -0.00223 -0.00601 -0.00208
Pb11 0.00229 0.00082 0.00317

Pb6 moved by -0.01500 0.00001 0.00000
O1 -0.03556 0.00068 -0.02169
O2 0.00215 0.00872 -0.00548
O3 0.00051 -0.00216 0.00225
O4 -0.00178 0.00114 0.00343
K1 -0.00144 -0.00043 -0.00168
K2 -0.00223 -0.00161 -0.00073
K3 0.00036 -0.00096 0.00066
K4 -0.00002 0.00062 0.00161
K5 -0.00012 -0.00084 -0.00093
K6 -0.00223 0.00204 0.00044
K7 0.00229 -0.00223 0.00033
K8 -0.00139 0.00095 -0.00315
K9 0.00002 -0.00083 -0.00003
K10 0.00104 -0.00034 0.00137
K11 0.00012 0.00030 -0.00010
K12 0.00269 -0.00285 -0.00088
K13 -0.00566 0.00095 0.00110
K14 0.00008 -0.00342 -0.00011
K15 -0.00002 -0.00072 0.00036
K16 -0.00129 0.00031 0.00260
Ca1 -0.01133 -0.01187 -0.01012
Br1 -0.00073 0.00020 -0.00059
Br2 -0.00042 0.00108 -0.00112
Br3 0.00016 0.00014 -0.00186
Br4 0.00060 0.00052 0.00063
Br5 -0.00136 0.00057 -0.00009
Br6 -0.00898 -0.00435 0.00148
Br7 -0.00088 0.00075 0.00098
Br8 0.00087 -0.00025 0.00050
Br9 -0.00538 -0.00147 -0.00223
Br10 0.00018 -0.00013 -0.00161
Br11 -0.00081 -0.00026 0.00008
Br12 -0.00609 0.00684 0.00100
Br13 -0.00026 -0.00009 0.00014
Br14 -0.00071 -0.00124 0.00052
Br15 -0.00073 0.00029 -0.00176
Br16 -0.00040 -0.00104 -0.00087
Br17 -0.00007 -0.00105 0.00094
Br18 0.00295 -0.00265 0.00072
Br19 0.00112 0.00212 0.00242
Br20 0.00127 0.00248 0.00138
Br21 0.00008 0.00094 -0.00008
Br22 -0.00174 -0.00220 0.00033
Br23 0.00103 0.00260 -0.00167
Br24 0.00057 0.00127 0.00108
Br25 0.00053 -0.00007 0.00025
Br26 -0.01003 -0.00475 -0.00051
Br27 0.00093 -0.00072 0.00042
Br28 -0.00119 -0.00024 0.00085
Br29 -0.00050 -0.00105 0.00060
Br30 0.00107 0.00062 -0.00031
Br31 -0.00198 0.00317 0.00286
Br32 0.00349 -0.00163 -0.00001
Pb1 0.00093 0.00129 -0.00320
Pb2 -0.01089 0.01221 -0.00522
Pb3 -0.00185 -0.00132 0.00079
Pb4 0.01546 -0.00306 -0.00346
Pb5 0.00029 -0.00144 -0.00208
Pb6 0.07521 -0.00233 0.03008
Pb7 0.00073 0.00747 0.00541
Pb8 -0.00644 -0.00052 0.00338
Pb9 0.00442 -0.00595 0.00206
Pb10 0.00044 0.00483 -0.00258
Pb11 0.00292 0.00097 0.00112

Pb6 moved by -0.00646 0.01354 0.00002
O1 -0.02060 0.01560 -0.01487
O2 0.00245 0.01054 -0.00521
O3 -0.00052 -0.00236 0.00304
O4 -0.00160 0.00260 0.00353
K1 -0.00080 -0.00014 -0.00106
K2 0.00011 -0.00036 -0.00123
K3 0.00073 -0.00027 0.00090
K4 0.00000 0.00057 0.00153
K5 -0.00029 -0.00080 -0.00066
K6 -0.00214 0.00012 0.00039
K7 0.00424 0.00281 -0.00220
K8 -0.00079 -0.00009 -0.00223
K9 -0.00032 0.00064 0.00203
K10 0.00098 -0.00039 0.00100
K11 0.00033 0.00006 0.00002
K12 0.00285 -0.00177 0.00082
K13 -0.00283 0.00056 0.00170
K14 0.00162 0.00030 -0.00120
K15 -0.00030 -0.00064 0.00005
K16 0.00006 0.00088 0.00127
Ca1 0.00353 -0.00804 0.00295
Br1 -0.00099 -0.00102 0.00010
Br2 -0.00050 0.00121 -0.00091
Br3 -0.00014 0.00010 -0.00243
Br4 0.00201 -0.00053 0.00068
Br5 -0.00106 0.00113 0.00068
Br6 0.00006 0.00183 -0.00249
Br7 -0.00097 0.00082 0.00060
Br8 0.00260 -0.00190 0.00133
Br9 -0.00182 0.00334 0.00109
Br10 0.00025 0.00002 -0.00106
Br11 -0.00062 -0.00046 0.00029
Br12 -0.00292 0.02037 0.00527
Br13 -0.00016 -0.00003 0.00008
Br14 -0.00010 -0.00233 0.00036
Br15 -0.00007 -0.00005 -0.00074
Br16 -0.00059 -0.00104 -0.00085
Br17 0.00018 0.00014 -0.00102
Br18 0.00304 -0.00034 0.00059
Br19 -0.00195 -0.00074 0.00058
Br20 -0.00066 0.00043 0.00073
Br21 0.00008 0.00069 -0.00020
Br22 -0.00105 -0.00151 0.00067
Br23 -0.00033 0.00035 -0.00157
Br24 0.00041 0.00131 0.00114
Br25 0.00056 -0.00020 0.00047
Br26 -0.00314 0.00079 0.00029
Br27 0.00024 0.00064 0.00109
Br28 -0.00081 -0.00015 0.00104
Br29 0.00137 -0.00250 0.00140
Br30 0.00077 0.00099 0.00055
Br31 -0.00006 0.00421 0.00236
Br32 0.00210 0.00041 -0.00065
Pb1 0.00025 0.00194 -0.00366
Pb2 -0.01506 0.00363 -0.01227
Pb3 -0.00155 -0.00098 0.00025
Pb4 0.00601 -0.00796 -0.00393
Pb5 0.00054 -0.00166 -0.00256
Pb6 0.03565 -0.04551 0.02023
Pb7 -0.00186 0.00153 0.00416
Pb8 -0.00626 -0.00072 0.00279
Pb9 0.00375 -0.00698 -0.00238
Pb10 -0.00661 0.01004 -0.00522
Pb11 0.00272 0.00090 0.00256

Pb6 moved by 0.00646 -0.01354 -0.00002
O1 0.02223 -0.01823 0.01431
O2 0.00305 0.00671 -0.00247
O3 -0.00018 -0.00267 0.00262
O4 0.00319 0.00340 -0.00724
K1 -0.00121 -0.00072 -0.00125
K2 0.00205 -0.00134 -0.00016
K3 -0.00023 -0.00062 0.00044
K4 0.00016 0.00054 0.00180
K5 -0.00022 -0.00073 -0.00101
K6 0.00141 -0.00041 -0.00287
K7 -0.00317 -0.00089 0.00282
K8 0.00010 0.00172 0.00158
K9 0.00094 -0.00252 -0.00277
K10 0.00080 -0.00032 0.00117
K11 0.00030 0.00058 0.00034
K12 0.00169 -0.00289 -0.00212
K13 -0.00096 0.00227 0.00190
K14 -0.00219 -0.00365 0.00171
K15 0.00026 -0.00112 0.00106
K16 0.00116 0.00068 0.00024
Ca1 -0.00620 0.00869 -0.00113
Br1 -0.00068 -0.00088 -0.00044
Br2 -0.00059 0.00117 -0.00091
Br3 0.00000 0.00013 -0.00209
Br4 -0.00045 0.00441 0.00032
Br5 -0.00040 0.00034 0.00090
Br6 0.00173 -0.00454 0.00138
Br7 -0.00073 0.00063 0.00082
Br8 -0.00171 0.00313 -0.00087
Br9 0.00100 -0.00105 -0.00205
Br10 0.00012 -0.00031 -0.00219
Br11 -0.00172 0.00033 -0.00112
Br12 0.00459 -0.02522 -0.00585
Br13 -0.00065 0.00043 0.00016
Br14 -0.00116 0.00303 0.00059
Br15 0.00191 0.00002 -0.00071
Br16 -0.00097 -0.00093 -0.00122
Br17 0.00141 -0.00276 0.00028
Br18 -0.00185 0.00355 -0.00054
Br19 0.00199 -0.00075 0.00132
Br20 0.00023 0.00076 0.00100
Br21 0.00007 0.00072 -0.00010
Br22 -0.00061 -0.00228 0.00069
Br23 0.00113 0.00298 -0.00100
Br24 0.00046 0.00121 0.00136
Br25 0.00060 -0.00007 0.00034
Br26 0.00329 -0.00432 -0.00137
Br27 -0.00207 -0.00121 0.00013
Br28 -0.00061 -0.00010 0.00091
Br29 -0.00040 0.00212 -0.00153
Br30 0.00035 0.00209 0.00203
Br31 0.00231 -0.00175 -0.00497
Br32 -0.00181 -0.00312 -0.00106
Pb1 0.00027 -0.00184 -0.00016
Pb2 0.00911 -0.00218 0.01606
Pb3 -0.00149 -0.00101 0.00108
Pb4 -0.00803 0.00039 0.00859
Pb5 0.00077 -0.00203 -0.00295
Pb6 -0.03671 0.04958 -0.01409
Pb7 0.00499 0.00551 -0.00577
Pb8 -0.00548 -0.00040 0.00255
Pb9 0.00160 -0.00401 -0.00073
Pb10 0.00474 -0.01121 0.00055
Pb11 0.00249 0.00088 0.00171

Pb6 moved by -0.00284 -0.00414 0.01413
O1 0.01669 -0.00649 0.03685
O2 0.00544 0.00903 -0.00657
O3 0.00179 -0.00139 0.00016
O4 -0.00154 0.00919 -0.00529
K1 -0.00113 -0.00026 -0.00127
K2 -0.00045 -0.00205 -0.00071
K3 0.00031 -0.00063 0.00112
K4 0.00044 0.00033 0.00282
K5 -0.00004 -0.00030 0.00051
K6 -0.00153 0.00189 -0.00156
K7 0.00019 -0.00292 -0.00068
K8 0.00215 0.00013 0.00100
K9 0.00034 -0.00088 0.00010
K10 0.00067 -0.00068 0.00267
K11 0.00069 0.00051 0.00131
K12 0.00269 -0.00077 -0.00084
K13 -0.00357 0.00153 -0.00117
K14 -0.00020 -0.00291 -0.00136
K15 0.00023 -0.00103 0.00130
K16 -0.00070 0.00019 0.00279
Ca1 0.00666 0.00934 -0.00632
Br1 -0.00025 -0.00002 -0.00124
Br2 -0.00044 0.00137 -0.00205
Br3 -0.00120 0.00034 -0.00518
Br4 0.00092 0.00338 0.00146
Br5 0.00096 -0.00083 -0.00223
Br6 -0.01021 -0.00676 0.01137
Br7 -0.00131 0.00031 -0.00052
Br8 0.00079 0.00088 0.00132
Br9 -0.00021 0.00198 0.00497
Br10 -0.00031 -0.00013 -0.00544
Br11 -0.00173 0.00018 -0.00140
Br12 0.00236 -0.00867 0.00502
Br13 -0.00056 0.00026 -0.00094
Br14 -0.00064 0.00062 0.00240
Br15 0.00104 0.00186 -0.00230
Br16 -0.00106 -0.00055 -0.00160
Br17 0.00001 -0.00355 -0.00131
Br18 -0.00091 0.00185 0.00272
Br19 -0.00020 -0.00101 0.00341
Br20 -0.00052 0.00094 0.00295
Br21 0.00010 -0.00031 -0.00101
Br22 -0.00144 -0.00171 -0.00083
Br23 0.00079 0.00286 -0.00095
Br24 0.00020 0.00114 0.00020
Br25 0.00021 0.00019 -0.00073
Br26 -0.00086 -0.00249 0.00386
Br27 0.00074 -0.00054 0.00025
Br28 0.00012 0.00017 -0.00094
Br29 -0.00107 0.00276 0.00075
Br30 0.00131 0.00031 -0.00138
Br31 0.00337 -0.00014 -0.00058
Br32 -0.00047 -0.00191 -0.00031
Pb1 0.00120 -0.00303 0.00169
Pb2 0.00580 -0.01157 0.00066
Pb3 -0.00204 -0.00188 0.00368
Pb4 0.00035 -0.00718 0.02739
Pb5 -0.00026 -0.00109 0.00099
Pb6 -0.01361 0.02042 -0.08207
Pb7 -0.00509 0.00877 0.00199
Pb8 -0.00681 -0.00051 0.00533
Pb9 0.00006 -0.00826 0.00400
Pb10 -0.00036 -0.00224 -0.00692
Pb11 0.00215 0.00194 0.00866

Pb6 moved by 0.00284 0.00414 -0.01413
O1 -0.01352 0.00355 -0.03605
O2 0.00001 0.00822 -0.00110
O3 -0.00252 -0.00364 0.00552
O4 0.00305 -0.00313 0.00165
K1 -0.00088 -0.00060 -0.00102
K2 0.00265 0.00037 -0.00067
K3 0.00019 -0.00026 0.00021
K4 -0.00028 0.00079 0.00051
K5 -0.00046 -0.00124 -0.00218
K6 0.00081 -0.00217 -0.00095
K7 0.00091 0.00483 0.00127
K8 -0.00289 0.00154 -0.00164
K9 0.00028 -0.00102 -0.00089
K10 0.00111 -0.00002 -0.00052
K11 -0.00006 0.00013 -0.00095
K12 0.00185 -0.00392 -0.00042
K13 -0.00024 0.00130 0.00477
K14 -0.00040 -0.00045 0.00191
K15 -0.00028 -0.00073 -0.00018
K16 0.00191 0.00137 -0.00128
Ca1 -0.00938 -0.00859 0.00816
Br1 -0.00143 -0.00190 0.00089
Br2 -0.00065 0.00101 0.00023
Br3 0.00108 -0.00011 0.00070
Br4 0.00063 0.00052 -0.00043
Br5 -0.00241 0.00229 0.00381
Br6 0.01108 0.00372 -0.01169
Br7 -0.00037 0.00114 0.00195
Br8 0.00009 0.00035 -0.00091
Br9 -0.00059 -0.00014 -0.00620
Br10 0.00067 -0.00016 0.00218
Br11 -0.00061 -0.00031 0.00059
Br12 -0.00129 0.00589 -0.00544
Br13 -0.00025 0.00014 0.00118
Br14 -0.00059 0.00011 -0.00148
Br15 0.00080 -0.00188 0.00086
Br16 -0.00050 -0.00143 -0.00048
Br17 0.00158 0.00090 0.00059
Br18 0.00208 0.00135 -0.00270
Br19 0.00022 -0.00047 -0.00152
Br20 0.00008 0.00023 -0.00124
Br21 0.00005 0.00174 0.00071
Br22 -0.00021 -0.00209 0.00221
Br23 0.00003 0.00050 -0.00161
Br24 0.00067 0.00138 0.00231
Br25 0.00096 -0.00046 0.00154
Br26 0.00130 -0.00096 -0.00508
Br27 -0.00260 -0.00003 0.00096
Br28 -0.00156 -0.00042 0.00290
Br29 0.00207 -0.00317 -0.00094
Br30 -0.00020 0.00277 0.00396
Br31 -0.00115 0.00256 -0.00220
Br32 0.00079 -0.00078 -0.00140
Pb1 -0.00067 0.00312 -0.00555
Pb2 -0.01184 0.01298 0.00288
Pb3 -0.00100 -0.00009 -0.00235
Pb4 -0.00227 -0.00047 -0.02227
Pb5 0.00157 -0.00260 -0.00651
Pb6 0.01225 -0.01722 0.08625
Pb7 0.00834 -0.00185 -0.00355
Pb8 -0.00491 -0.00061 0.00000
Pb9 0.00533 -0.00266 -0.00717
Pb10 -0.00149 0.00098 0.00234
Pb11 0.00306 -0.00017 -0.00448

Pb7 moved by 0.01500 -0.00001 0.00000
O1 0.00245 -0.00151 0.00193
O2 0.01736 0.00405 -0.00253
O3 0.00277 -0.00264 0.00004
O4 0.00084 0.00292 -0.00139
K1 0.00331 -0.00474 -0.00275
K2 0.00034 0.00242 0.00035
K3 0.00010 -0.00040 0.00078
K4 0.00054 0.00034 0.00146
K5 0.00000 -0.00054 -0.00087
K6 -0.00034 -0.00012 -0.00101
K7 0.00119 0.00120 0.00011
K8 0.00590 0.00047 -0.00101
K9 0.00041 -0.00098 -0.00028
K10 0.00074 -0.00061 0.00123
K11 0.00018 0.00034 0.00018
K12 0.00496 0.00099 -0.00008
K13 -0.00027 0.00081 0.00541
K14 0.00033 -0.00250 0.00050
K15 -0.00020 -0.00191 0.00062
K16 0.00067 0.00072 0.00078
Ca1 -0.00176 -0.00008 0.00026
Br1 -0.00067 -0.00055 0.00012
Br2 -0.00055 0.00163 -0.00084
Br3 -0.00099 0.00036 -0.00396
Br4 0.00093 0.00160 0.00056
Br5 -0.00136 0.00116 0.00159
Br6 -0.00053 -0.00156 0.00009
Br7 -0.00354 0.00039 0.00047
Br8 0.00109 -0.00096 0.00101
Br9 -0.00057 0.00211 -0.00031
Br10 0.00022 -0.00009 -0.00144
Br11 -0.00113 -0.00004 -0.00029
Br12 0.00300 -0.00074 0.00029
Br13 -0.00071 -0.00026 0.00019
Br14 0.00377 0.00006 0.00126
Br15 0.00088 -0.00007 -0.00065
Br16 -0.00076 -0.00207 0.00029
Br17 0.00083 -0.00131 -0.00028
Br18 -0.00074 0.00115 -0.00074
Br19 -0.00268 -0.00037 0.00085
Br20 0.00010 0.00080 0.00087
Br21 0.00060 -0.00042 -0.00040
Br22 -0.00126 -0.00101 -0.00029
Br23 0.00012 0.00189 -0.00175
Br24 0.00084 0.00115 0.00164
Br25 0.00036 0.00016 0.00074
Br26 0.00261 0.00003 0.00066
Br27 0.01696 0.00463 0.00006
Br28 0.00140 0.00026 0.00138
Br29 0.00021 0.00115 0.00042
Br30 0.00584 -0.00045 -0.00155
Br31 0.01469 -0.00027 0.00022
Br32 0.00089 -0.00121 -0.00110
Pb1 0.00021 0.00030 -0.00223
Pb2 -0.00585 0.00088 0.00053
Pb3 -0.00221 -0.00108 0.00026
Pb4 -0.00031 -0.00396 0.00128
Pb5 0.00133 -0.00214 -0.00537
Pb6 0.00088 -0.00204 -0.00451
Pb7 -0.05975 0.01110 0.00074
Pb8 -0.01264 0.00488 -0.00335
Pb9 -0.00116 -0.01303 0.00300
Pb10 -0.00282 -0.00251 -0.00302
Pb11 0.00296 0.00221 0.00985

Pb7 moved by -0.01500 0.00001 0.00000
O1 -0.00128 -0.00121 -0.00316
O2 -0.01182 0.01298 -0.00477
O3 -0.00347 -0.00231 0.00560
O4 0.00073 0.00315 -0.00230
K1 -0.00530 0.00382 0.00041
K2 0.00184 -0.00409 -0.00174
K3 0.00040 -0.00049 0.00056
K4 -0.00039 0.00077 0.00187
K5 -0.00051 -0.00100 -0.00080
K6 -0.00038 -0.00016 -0.00148
K7 -0.00010 0.00072 0.00049
K8 -0.00662 0.00122 0.00036
K9 0.00021 -0.00091 -0.00048
K10 0.00104 -0.00010 0.00094
K11 0.00046 0.00030 0.00019
K12 -0.00043 -0.00571 -0.00122
K13 -0.00353 0.00201 -0.00178
K14 -0.00092 -0.00087 0.00002
K15 0.00016 0.00017 0.00051
K16 0.00054 0.00084 0.00074
Ca1 -0.00086 0.00087 0.00160
Br1 -0.00099 -0.00135 -0.00045
Br2 -0.00055 0.00074 -0.00098
Br3 0.00086 -0.00013 -0.00054
Br4 0.00063 0.00230 0.00045
Br5 -0.00008 0.00029 -0.00005
Br6 0.00228 -0.00118 -0.00119
Br7 0.00184 0.00106 0.00097
Br8 -0.00022 0.00219 -0.00056
Br9 -0.00025 -0.00035 -0.00093
Br10 0.00015 -0.00021 -0.00183
Br11 -0.00121 -0.00009 -0.00053
Br12 -0.00203 -0.00211 -0.00063
Br13 -0.00009 0.00066 0.00004
Br14 -0.00497 0.00058 -0.00024
Br15 0.00095 0.00005 -0.00080
Br16 -0.00078 0.00010 -0.00235
Br17 0.00077 -0.00133 -0.00046
Br18 0.00191 0.00203 0.00077
Br19 0.00271 -0.00108 0.00104
Br20 -0.00054 0.00038 0.00085
Br21 -0.00046 0.00185 0.00010
Br22 -0.00042 -0.00281 0.00166
Br23 0.00069 0.00146 -0.00081
Br24 0.00002 0.00137 0.00084
Br25 0.00082 -0.00043 0.00007
Br26 -0.00246 -0.00363 -0.00177
Br27 -0.01716 -0.00453 0.00110
Br28 -0.00285 -0.00052 0.00056
Br29 0.00074 -0.00152 -0.00056
Br30 -0.00470 0.00348 0.00398
Br31 -0.01373 0.00313 -0.00290
Br32 -0.00060 -0.00149 -0.00062
Pb1 0.00032 -0.00021 -0.00159
Pb2 -0.00021 0.00050 0.00308
Pb3 -0.00086 -0.00092 0.00107
Pb4 -0.00173 -0.00365 0.00353
Pb5 -0.00003 -0.00153 -0.00006
Pb6 -0.00077 0.00475 0.01141
Pb7 0.06249 -0.00462 -0.00247
Pb8 0.00075 -0.00603 0.00875
Pb9 0.00667 0.00197 -0.00619
Pb10 0.00100 0.00126 -0.00166
Pb11 0.00231 -0.00042 -0.00570

Pb7 moved by -0.00646 0.01354 0.00002
O1 0.00021 0.00105 -0.00340
O2 -0.01035 0.05553 -0.04743
O3 -0.00445 -0.00690 0.00727
O4 0.00007 0.00302 -0.00072
K1 -0.00684 0.00142 -0.00020
K2 0.00354 -0.00056 -0.00083
K3 0.00030 -0.00043 0.00039
K4 0.00012 0.00076 0.00119
K5 -0.00054 -0.00101 -0.00093
K6 -0.00024 -0.00007 -0.00126
K7 0.00064 0.00108 0.00011
K8 -0.00299 0.00170 0.00033
K9 0.00015 -0.00080 -0.00068
K10 0.00065 0.00032 0.00028
K11 0.00057 0.00041 0.00023
K12 0.00315 -0.00408 -0.00042
K13 -0.00302 0.00034 0.00047
K14 -0.00196 0.00038 0.00029
K15 0.00040 0.00246 0.00137
K16 0.00058 0.00081 0.00074
Ca1 -0.00160 0.00087 0.00531
Br1 -0.00166 -0.00293 -0.00041
Br2 -0.00066 0.00031 -0.00102
Br3 0.00070 0.00003 -0.00083
Br4 0.00061 0.00213 0.00103
Br5 0.00074 -0.00019 -0.00089
Br6 0.00223 -0.00099 -0.00145
Br7 0.00083 0.00149 0.00094
Br8 -0.00087 -0.00108 0.00086
Br9 0.00093 -0.00048 -0.00087
Br10 0.00011 -0.00024 -0.00093
Br11 -0.00120 -0.00009 -0.00018
Br12 -0.00134 0.00032 0.00117
Br13 0.00000 0.00159 0.00060
Br14 -0.00382 -0.00148 0.00123
Br15 0.00089 0.00000 -0.00051
Br16 -0.00159 -0.00174 -0.00209
Br17 0.00096 -0.00135 -0.00072
Br18 0.00045 -0.00001 0.00016
Br19 0.00150 -0.00035 0.00047
Br20 -0.00093 -0.00045 0.00023
Br21 -0.00142 0.00177 -0.00042
Br22 0.00144 -0.00175 0.00223
Br23 0.00098 0.00143 -0.00048
Br24 -0.00061 0.00170 0.00033
Br25 0.00234 -0.00156 0.00026
Br26 0.00061 0.00463 -0.00162
Br27 0.00240 0.00614 -0.00044
Br28 -0.00075 0.00109 0.00250
Br29 0.00227 -0.00283 -0.00176
Br30 -0.00292 0.00997 0.00708
Br31 -0.01142 0.00651 -0.00270
Br32 -0.00034 -0.00081 -0.00111
Pb1 0.00050 0.00000 -0.00301
Pb2 -0.00147 -0.00167 -0.00018
Pb3 -0.00034 0.00243 -0.00022
Pb4 -0.00163 -0.00400 0.00309
Pb5 -0.00092 -0.00128 0.00347
Pb6 -0.00393 -0.00094 0.01010
Pb7 0.03513 -0.08763 0.04615
Pb8 0.00656 -0.00385 -0.00797
Pb9 -0.00510 0.01690 -0.00803
Pb10 0.00094 0.00625 -0.00321
Pb11 0.00138 -0.00328 -0.00298

Pb7 moved by 0.00646 -0.01354 -0.00002
O1 0.00100 -0.00376 0.00220
O2 0.01578 -0.03617 0.03665
O3 0.00372 0.00195 -0.00160
O4 0.00149 0.00305 -0.00297
K1 0.00490 -0.00227 -0.00213
K2 -0.00136 -0.00115 -0.00056
K3 0.00020 -0.00045 0.00095
K4 0.00004 0.00035 0.00214
K5 0.00003 -0.00053 -0.00074
K6 -0.00048 -0.00022 -0.00124
K7 0.00046 0.00085 0.00049
K8 0.00227 -0.00005 -0.00096
K9 0.00047 -0.00109 -0.00008
K10 0.00113 -0.00103 0.00188
K11 0.00006 0.00024 0.00014
K12 0.00140 -0.00058 -0.00086
K13 -0.00078 0.00251 0.00310
K14 0.00139 -0.00376 0.00024
K15 -0.00044 -0.00424 -0.00027
K16 0.00063 0.00075 0.00078
Ca1 -0.00102 -0.00008 -0.00342
Br1 -0.00001 0.00102 0.00007
Br2 -0.00044 0.00207 -0.00080
Br3 -0.00084 0.00020 -0.00369
Br4 0.00095 0.00176 -0.00002
Br5 -0.00219 0.00165 0.00245
Br6 -0.00048 -0.00175 0.00036
Br7 -0.00252 -0.00005 0.00047
Br8 0.00178 0.00233 -0.00042
Br9 -0.00175 0.00226 -0.00036
Br10 0.00026 -0.00005 -0.00233
Br11 -0.00114 -0.00004 -0.00064
Br12 0.00237 -0.00316 -0.00154
Br13 -0.00080 -0.00119 -0.00037
Br14 0.00268 0.00213 -0.00023
Br15 0.00094 -0.00002 -0.00094
Br16 0.00003 -0.00022 0.00002
Br17 0.00063 -0.00129 -0.00002
Br18 0.00075 0.00324 -0.00011
Br19 -0.00147 -0.00113 0.00143
Br20 0.00049 0.00162 0.00149
Br21 0.00158 -0.00034 0.00011
Br22 -0.00309 -0.00204 -0.00086
Br23 -0.00018 0.00192 -0.00209
Br24 0.00147 0.00082 0.00216
Br25 -0.00117 0.00129 0.00055
Br26 -0.00047 -0.00774 0.00077
Br27 -0.00423 -0.00675 0.00164
Br28 -0.00068 -0.00135 -0.00057
Br29 -0.00130 0.00248 0.00160
Br30 0.00422 -0.00725 -0.00519
Br31 0.01303 -0.00390 0.00010
Br32 0.00063 -0.00189 -0.00060
Pb1 0.00003 0.00009 -0.00082
Pb2 -0.00462 0.00306 0.00377
Pb3 -0.00271 -0.00442 0.00154
Pb4 -0.00040 -0.00362 0.00171
Pb5 0.00223 -0.00240 -0.00895
Pb6 0.00401 0.00357 -0.00329
Pb7 -0.03158 0.09224 -0.04397
Pb8 -0.01829 0.00269 0.01336
Pb9 0.01041 -0.02764 0.00469
Pb10 -0.00282 -0.00759 -0.00143
Pb11 0.00384 0.00506 0.00722

Pb7 moved by -0.00284 -0.00414 0.01413
O1 0.00170 -0.00247 -0.00386
O2 0.00536 -0.04170 0.06756
O3 -0.00088 0.00565 0.00081
O4 0.00312 0.00392 -0.00694
K1 -0.00201 0.00043 -0.00440
K2 0.00121 -0.00133 -0.00259
K3 0.00049 -0.00054 0.00216
K4 -0.00036 0.00041 0.00250
K5 -0.00036 -0.00072 -0.00006
K6 -0.00038 -0.00009 -0.00029
K7 -0.00040 0.00065 0.00127
K8 -0.00130 0.00081 -0.00157
K9 0.00024 -0.00104 0.00108
K10 0.00124 -0.00077 0.00249
K11 0.00046 0.00050 0.00132
K12 0.00109 -0.00293 -0.00286
K13 -0.00023 0.00247 0.00162
K14 0.00085 -0.00190 -0.00034
K15 0.00059 0.00029 -0.00073
K16 0.00070 0.00095 0.00199
Ca1 -0.00106 0.00087 0.00431
Br1 0.00010 0.00043 0.00214
Br2 -0.00066 0.00089 -0.00179
Br3 -0.00081 0.00020 -0.00393
Br4 0.00089 0.00220 -0.00114
Br5 0.00026 -0.00008 -0.00119
Br6 0.00153 -0.00145 -0.00201
Br7 -0.00128 0.00060 0.00184
Br8 0.00134 0.00200 0.00210
Br9 -0.00003 0.00024 -0.00159
Br10 0.00027 -0.00040 -0.00371
Br11 -0.00131 0.00012 -0.00175
Br12 0.00031 -0.00351 -0.00270
Br13 0.00019 0.00008 -0.00155
Br14 -0.00050 0.00459 -0.00038
Br15 0.00113 0.00036 -0.00203
Br16 0.00073 0.00011 0.00031
Br17 0.00082 -0.00168 -0.00176
Br18 0.00160 0.00324 0.00068
Br19 0.00030 -0.00095 0.00243
Br20 -0.00077 0.00022 0.00009
Br21 -0.00036 0.00033 -0.00065
Br22 -0.00265 -0.00233 0.00066
Br23 0.00002 0.00176 -0.00260
Br24 -0.00026 0.00121 -0.00058
Br25 0.00112 0.00003 -0.00028
Br26 0.00076 -0.00524 0.00007
Br27 -0.01017 -0.00528 0.00662
Br28 -0.00269 -0.00072 -0.00172
Br29 -0.00127 0.00164 0.00368
Br30 -0.00599 0.01081 0.02374
Br31 0.00527 -0.00147 0.00325
Br32 -0.00073 -0.00193 -0.00196
Pb1 0.00006 -0.00131 0.00256
Pb2 -0.00279 0.00186 0.00983
Pb3 -0.00382 -0.00429 0.00080
Pb4 -0.00232 -0.00310 0.00625
Pb5 0.00000 -0.00065 0.00244
Pb6 -0.00489 0.00555 0.00618
Pb7 0.01268 0.07404 -0.11917
Pb8 -0.01787 -0.01073 0.02214
Pb9 0.01578 -0.02516 -0.00848
Pb10 -0.00325 -0.00753 -0.00364
Pb11 0.00917 0.00185 0.00338

Pb7 moved by 0.00284 0.00414 -0.01413
O1 -0.00048 -0.00030 0.00265
O2 -0.00073 0.06408 -0.08034
O3 0.00022 -0.01065 0.00483
O4 -0.00153 0.00214 0.00321
K1 -0.00004 -0.00126 0.00210
K2 0.00097 -0.00038 0.00119
K3 0.00001 -0.00035 -0.00082
K4 0.00052 0.00071 0.00084
K5 -0.00014 -0.00081 -0.00160
K6 -0.00034 -0.00019 -0.00221
K7 0.00148 0.00126 -0.00067
K8 0.00059 0.00083 0.00094
K9 0.00038 -0.00085 -0.00184
K10 0.00055 0.00006 -0.00031
K11 0.00018 0.00015 -0.00094
K12 0.00346 -0.00172 0.00157
K13 -0.00356 0.00038 0.00195
K14 -0.00144 -0.00147 0.00086
K15 -0.00063 -0.00204 0.00186
K16 0.00051 0.00062 -0.00046
Ca1 -0.00155 -0.00006 -0.00245
Br1 -0.00178 -0.00235 -0.00247
Br2 -0.00043 0.00149 -0.00004
Br3 0.00067 0.00003 -0.00059
Br4 0.00066 0.00171 0.00215
Br5 -0.00169 0.00152 0.00273
Br6 0.00022 -0.00131 0.00092
Br7 -0.00041 0.00084 -0.00044
Br8 -0.00045 -0.00076 -0.00163
Br9 -0.00078 0.00153 0.00036
Br10 0.00010 0.00010 0.00044
Br11 -0.00103 -0.00025 0.00092
Br12 0.00069 0.00062 0.00230
Br13 -0.00100 0.00034 0.00179
Br14 -0.00074 -0.00387 0.00137
Br15 0.00071 -0.00038 0.00058
Br16 -0.00230 -0.00208 -0.00240
Br17 0.00077 -0.00096 0.00102
Br18 -0.00042 -0.00002 -0.00063
Br19 -0.00027 -0.00053 -0.00051
Br20 0.00033 0.00095 0.00163
Br21 0.00051 0.00109 0.00034
Br22 0.00100 -0.00147 0.00071
Br23 0.00079 0.00160 0.00004
Br24 0.00111 0.00132 0.00306
Br25 0.00005 -0.00031 0.00109
Br26 -0.00061 0.00168 -0.00111
Br27 0.00850 0.00480 -0.00536
Br28 0.00128 0.00048 0.00367
Br29 0.00224 -0.00200 -0.00383
Br30 0.00740 -0.00838 -0.02210
Br31 -0.00299 0.00396 -0.00575
Br32 0.00102 -0.00078 0.00024
Pb1 0.00047 0.00138 -0.00637
Pb2 -0.00326 -0.00044 -0.00613
Pb3 0.00078 0.00233 0.00054
Pb4 0.00027 -0.00450 -0.00143
Pb5 0.00130 -0.00304 -0.00786
Pb6 0.00493 -0.00278 0.00059
Pb7 -0.00918 -0.07196 0.12370
Pb8 0.00626 0.00983 -0.01709
Pb9 -0.01053 0.01428 0.00538
Pb10 0.00139 0.00621 -0.00104
Pb11 -0.00400 -0.00008 0.00089

Pb8 moved by 0.01500 -0.00001 0.00000
O1 0.00064 -0.00161 -0.00006
O2 0.07286 0.01529 -0.05065
O3 0.03891 -0.02864 0.00011
O4 0.00083 0.00281 -0.00149
K1 -0.00067 -0.00221 -0.00072
K2 -0.00007 0.00001 0.00065
K3 0.00073 -0.00026 0.00143
K4 0.00544 0.00084 -0.00105
K5 0.00049 -0.00133 -0.00070
K6 -0.00049 -0.00015 -0.00115
K7 0.00060 0.00098 0.00042
K8 0.00244 0.00032 0.00071
K9 0.00083 -0.00089 -0.00093
K10 0.00265 -0.00284 0.00298
K11 0.00033 0.00080 0.00001
K12 0.00230 -0.00215 -0.00070
K13 -0.00175 0.00103 0.00271
K14 -0.00028 -0.00187 0.00010
K15 0.00178 -0.00004 0.00051
K16 0.00083 0.00069 0.00071
Ca1 -0.00134 0.00028 0.00034
Br1 0.00035 0.00039 0.00074
Br2 -0.00096 0.00154 -0.00064
Br3 -0.00151 0.00034 -0.00332
Br4 0.00088 0.00187 0.00083
Br5 -0.00045 0.00132 0.00084
Br6 0.00058 -0.00131 -0.00047
Br7 -0.00507 0.00143 0.00120
Br8 -0.00024 -0.00009 -0.00109
Br9 -0.00068 0.00113 -0.00050
Br10 0.00119 -0.00064 -0.00188
Br11 -0.00079 -0.00019 0.00029
Br12 0.00029 -0.00166 0.00044
Br13 -0.00013 0.00290 0.00269
Br14 0.00025 -0.00035 0.00117
Br15 0.00133 0.00038 -0.00132
Br16 0.00067 -0.00475 -0.00044
Br17 0.00066 -0.00134 -0.00025
Br18 0.00007 0.00117 -0.00046
Br19 -0.00045 -0.00025 0.00086
Br20 -0.00003 0.00063 0.00080
Br21 0.00076 -0.00032 -0.00034
Br22 -0.00445 -0.00185 -0.00002
Br23 0.00025 0.00176 -0.00128
Br24 0.00108 0.00028 0.00105
Br25 0.00149 0.00042 0.00029
Br26 0.00041 -0.00148 0.00131
Br27 0.00248 0.00179 -0.00439
Br28 0.02038 0.00568 0.01864
Br29 -0.00071 0.00039 0.00082
Br30 0.00436 0.00378 -0.00099
Br31 0.00020 0.00053 -0.00038
Br32 0.00031 -0.00147 -0.00089
Pb1 -0.00211 0.00044 -0.00270
Pb2 -0.00334 0.00085 0.00120
Pb3 -0.01390 -0.00247 0.00088
Pb4 -0.00100 -0.00407 0.00212
Pb5 -0.00268 -0.00323 -0.00294
Pb6 0.00061 0.00118 0.00246
Pb7 -0.00512 0.01409 -0.01185
Pb8 -0.15787 0.01947 0.06139
Pb9 0.02277 -0.02396 -0.01682
Pb10 0.00040 -0.00051 -0.00234
Pb11 0.01271 0.00513 0.00207

Pb8 moved by -0.01500 0.00001 0.00000
O1 0.00057 -0.00112 -0.00115
O2 -0.07063 0.00131 0.04697
O3 -0.04029 0.02529 0.00572
O4 0.00074 0.00326 -0.00221
K1 -0.00136 0.00133 -0.00158
K2 0.00223 -0.00170 -0.00202
K3 -0.00022 -0.00062 -0.00007
K4 -0.00521 0.00028 0.00432
K5 -0.00100 -0.00021 -0.00097
K6 -0.00023 -0.00014 -0.00135
K7 0.00050 0.00094 0.00018
K8 -0.00311 0.00133 -0.00132
K9 -0.00021 -0.00099 0.00017
K10 -0.00086 0.00214 -0.00083
K11 0.00031 -0.00015 0.00035
K12 0.00225 -0.00252 -0.00057
K13 -0.00206 0.00179 0.00089
K14 -0.00031 -0.00149 0.00043
K15 -0.00179 -0.00170 0.00062
K16 0.00039 0.00087 0.00081
Ca1 -0.00128 0.00051 0.00154
Br1 -0.00202 -0.00230 -0.00107
Br2 -0.00013 0.00084 -0.00118
Br3 0.00134 -0.00011 -0.00118
Br4 0.00067 0.00202 0.00018
Br5 -0.00100 0.00015 0.00073
Br6 0.00117 -0.00144 -0.00061
Br7 0.00332 0.00004 0.00022
Br8 0.00111 0.00131 0.00152
Br9 -0.00013 0.00064 -0.00073
Br10 -0.00082 0.00036 -0.00139
Br11 -0.00155 0.00006 -0.00110
Br12 0.00075 -0.00117 -0.00084
Br13 -0.00068 -0.00246 -0.00241
Br14 -0.00149 0.00107 -0.00022
Br15 0.00051 -0.00039 -0.00014
Br16 -0.00215 0.00276 -0.00161
Br17 0.00094 -0.00130 -0.00049
Br18 0.00110 0.00202 0.00049
Br19 0.00048 -0.00121 0.00105
Br20 -0.00041 0.00055 0.00092
Br21 -0.00061 0.00174 0.00003
Br22 0.00278 -0.00195 0.00138
Br23 0.00056 0.00160 -0.00129
Br24 -0.00020 0.00224 0.00144
Br25 -0.00032 -0.00068 0.00051
Br26 -0.00025 -0.00205 -0.00239
Br27 -0.00429 -0.00233 0.00552
Br28 -0.02264 -0.00630 -0.01759
Br29 0.00168 -0.00075 -0.00098
Br30 -0.00324 -0.00077 0.00360
Br31 0.00201 0.00194 -0.00214
Br32 -0.00001 -0.00123 -0.00083
Pb1 0.00261 -0.00035 -0.00111
Pb2 -0.00273 0.00053 0.00240
Pb3 0.01070 0.00037 0.00043
Pb4 -0.00104 -0.00356 0.00268
Pb5 0.00396 -0.00044 -0.00252
Pb6 -0.00052 0.00150 0.00434
Pb7 0.00826 -0.00711 0.01024
Pb8 0.15114 -0.02142 -0.05947
Pb9 -0.01759 0.01327 0.01395
Pb10 -0.00222 -0.00075 -0.00231
Pb11 -0.00748 -0.00338 0.00208

Pb8 moved by -0.00646 0.01354 0.00002
O1 0.00040 -0.00111 -0.00078
O2 -0.02239 0.02263 0.01079
O3 -0.04266 0.05131 -0.00002
O4 0.00073 0.00371 -0.00192
K1 -0.00306 0.00194 -0.00220
K2 0.00208 -0.00178 0.00032
K3 0.00040 -0.00037 0.00114
K4 -0.00203 -0.00110 0.00181
K5 -0.00098 0.00084 -0.00144
K6 -0.00033 -0.00012 -0.00105
K7 0.00054 0.00097 0.00037
K8 -0.00148 0.00003 -0.00010
K9 -0.00005 -0.00102 0.00030
K10 -0.00258 0.00041 -0.00272
K11 0.00094 0.00055 -0.00011
K12 0.00286 -0.00128 -0.00042
K13 -0.00216 0.00167 0.00108
K14 -0.00062 -0.00140 0.00089
K15 0.00024 0.00109 0.00078
K16 0.00056 0.00083 0.00077
Ca1 -0.00125 0.00047 0.00127
Br1 -0.00016 -0.00294 -0.00325
Br2 -0.00068 -0.00011 -0.00086
Br3 -0.00032 0.00007 -0.00203
Br4 0.00067 0.00212 0.00033
Br5 0.00009 -0.00046 -0.00005
Br6 0.00131 -0.00132 -0.00052
Br7 0.00086 0.00006 0.00081
Br8 0.00010 0.00031 0.00056
Br9 -0.00032 0.00085 -0.00075
Br10 -0.00051 -0.00015 0.00230
Br11 -0.00135 0.00044 -0.00052
Br12 0.00044 -0.00136 -0.00032
Br13 -0.00021 -0.00113 -0.00166
Br14 -0.00103 0.00009 0.00064
Br15 0.00085 0.00064 -0.00067
Br16 0.00041 0.00636 0.00100
Br17 0.00083 -0.00162 -0.00032
Br18 0.00088 0.00197 0.00011
Br19 0.00044 -0.00152 0.00084
Br20 -0.00030 0.00060 0.00061
Br21 -0.00230 -0.00166 0.00017
Br22 0.00157 -0.00093 0.00159
Br23 0.00050 0.00164 -0.00140
Br24 0.00004 0.00130 0.00112
Br25 0.00412 -0.00354 0.00130
Br26 -0.00046 -0.00061 -0.00147
Br27 -0.00173 0.00058 0.00408
Br28 -0.00836 0.00026 -0.00301
Br29 0.00164 -0.00110 -0.00105
Br30 -0.00194 -0.00114 0.00439
Br31 0.00111 0.00326 -0.00162
Br32 -0.00004 -0.00130 -0.00089
Pb1 0.00104 -0.00282 -0.00145
Pb2 -0.00272 0.00050 0.00188
Pb3 0.00951 0.02551 -0.00173
Pb4 -0.00157 -0.00365 0.00133
Pb5 0.00077 0.00365 0.00013
Pb6 -0.00024 0.00123 0.00379
Pb7 0.00935 -0.00190 -0.00516
Pb8 0.08105 -0.09590 -0.02885
Pb9 -0.02438 -0.00383 0.02304
Pb10 -0.00133 -0.00020 -0.00166
Pb11 0.00324 -0.00053 0.00048

Pb8 moved by 0.00646 -0.01354 -0.00002
O1 0.00080 -0.00161 -0.00042
O2 0.02804 -0.00547 -0.01853
O3 0.03822 -0.05047 0.00583
O4 0.00083 0.00236 -0.00177
K1 0.00106 -0.00281 -0.00008
K2 0.00010 0.00008 -0.00171
K3 0.00010 -0.00052 0.00021
K4 0.00218 0.00223 0.00153
K5 0.00048 -0.00237 -0.00024
K6 -0.00039 -0.00016 -0.00145
K7 0.00056 0.00095 0.00022
K8 0.00077 0.00163 -0.00053
K9 0.00068 -0.00087 -0.00106
K10 0.00433 -0.00111 0.00486
K11 -0.00030 0.00010 0.00047
K12 0.00169 -0.00339 -0.00085
K13 -0.00164 0.00115 0.00251
K14 0.00002 -0.00195 -0.00036
K15 -0.00030 -0.00288 0.00034
K16 0.00065 0.00073 0.00075
Ca1 -0.00137 0.00032 0.00059
Br1 -0.00150 0.00102 0.00289
Br2 -0.00040 0.00250 -0.00096
Br3 0.00017 0.00016 -0.00248
Br4 0.00088 0.00178 0.00068
Br5 -0.00155 0.00193 0.00163
Br6 0.00044 -0.00143 -0.00056
Br7 -0.00259 0.00137 0.00061
Br8 0.00079 0.00093 -0.00012
Br9 -0.00049 0.00092 -0.00048
Br10 0.00086 -0.00013 -0.00553
Br11 -0.00099 -0.00057 -0.00030
Br12 0.00060 -0.00147 -0.00007
Br13 -0.00059 0.00152 0.00190
Br14 -0.00020 0.00061 0.00030
Br15 0.00098 -0.00065 -0.00078
Br16 -0.00189 -0.00827 -0.00305
Br17 0.00077 -0.00102 -0.00041
Br18 0.00029 0.00122 -0.00007
Br19 -0.00041 0.00005 0.00106
Br20 -0.00014 0.00058 0.00111
Br21 0.00244 0.00305 -0.00047
Br22 -0.00322 -0.00286 -0.00022
Br23 0.00031 0.00171 -0.00116
Br24 0.00084 0.00121 0.00139
Br25 -0.00296 0.00329 -0.00050
Br26 0.00061 -0.00293 0.00038
Br27 -0.00009 -0.00118 -0.00286
Br28 0.00698 -0.00054 0.00505
Br29 -0.00066 0.00073 0.00089
Br30 0.00310 0.00420 -0.00187
Br31 0.00111 -0.00078 -0.00089
Br32 0.00033 -0.00139 -0.00082
Pb1 -0.00052 0.00290 -0.00237
Pb2 -0.00336 0.00088 0.00172
Pb3 -0.01246 -0.02708 0.00305
Pb4 -0.00046 -0.00398 0.00345
Pb5 0.00052 -0.00735 -0.00569
Pb6 0.00032 0.00145 0.00300
Pb7 -0.00624 0.00909 0.00352
Pb8 -0.08903 0.08847 0.03376
Pb9 0.02935 -0.00718 -0.02578
Pb10 -0.00050 -0.00106 -0.00299
Pb11 0.00207 0.00235 0.00373

Pb8 moved by -0.00284 -0.00414 0.01413
O1 0.00076 -0.00068 -0.00330
O2 -0.06384 -0.00654 0.06286
O3 -0.00485 -0.00811 0.02007
O4 0.00165 0.00495 -0.00523
K1 0.00022 -0.00171 -0.00198
K2 0.00172 0.00089 -0.00015
K3 0.00087 -0.00027 0.00217
K4 -0.00295 0.00004 0.00181
K5 -0.00056 -0.00059 -0.00117
K6 -0.00040 0.00003 -0.00027
K7 0.00058 0.00094 0.00120
K8 0.00019 0.00156 -0.00146
K9 -0.00007 -0.00090 0.00071
K10 0.00316 -0.00237 0.00107
K11 0.00009 0.00016 0.00049
K12 0.00202 -0.00272 -0.00155
K13 -0.00152 0.00116 0.00358
K14 -0.00008 -0.00171 0.00070
K15 -0.00078 -0.00181 -0.00024
K16 0.00069 0.00072 0.00139
Ca1 -0.00130 0.00045 0.00313
Br1 -0.00219 -0.00174 0.00172
Br2 -0.00072 0.00064 -0.00057
Br3 -0.00046 -0.00021 -0.00094
Br4 0.00112 0.00136 -0.00159
Br5 -0.00092 0.00040 0.00051
Br6 0.00078 -0.00126 -0.00185
Br7 -0.00197 0.00046 0.00231
Br8 0.00077 0.00102 0.00069
Br9 -0.00039 0.00072 -0.00142
Br10 -0.00010 0.00169 -0.00260
Br11 -0.00058 0.00030 -0.00127
Br12 0.00069 -0.00132 -0.00185
Br13 -0.00044 -0.00152 -0.00030
Br14 -0.00093 0.00226 -0.00110
Br15 0.00064 0.00059 -0.00180
Br16 0.00037 0.00019 0.00186
Br17 0.00091 -0.00136 -0.00129
Br18 0.00027 0.00136 -0.00064
Br19 -0.00049 -0.00013 0.00043
Br20 -0.00036 0.00037 0.00006
Br21 0.00049 0.00115 0.00053
Br22 0.00107 -0.00083 0.00297
Br23 0.00034 0.00175 -0.00224
Br24 0.00085 0.00038 0.00065
Br25 -0.00035 0.00014 0.00153
Br26 0.00131 -0.00275 -0.00301
Br27 -0.00234 0.00005 0.00187
Br28 0.00357 0.00052 0.01405
Br29 0.00130 -0.00047 -0.00091
Br30 -0.00110 0.00205 0.00581
Br31 0.00419 0.00092 -0.00107
Br32 -0.00001 -0.00138 -0.00170
Pb1 -0.00044 -0.00175 0.00396
Pb2 -0.00346 0.00050 0.00483
Pb3 -0.00098 -0.00833 -0.00306
Pb4 -0.00116 -0.00449 0.00515
Pb5 0.00118 0.00214 -0.00521
Pb6 -0.00073 0.00122 0.00605
Pb7 -0.00448 -0.01223 0.01866
Pb8 0.07758 0.01626 -0.11283
Pb9 -0.01185 0.01869 -0.00165
Pb10 -0.00185 -0.00104 -0.00109
Pb11 0.00527 0.00021 -0.00747

Pb8 moved by 0.00284 0.00414 -0.01413
O1 0.00044 -0.00204 0.00209
O2 0.06417 0.02304 -0.06642
O3 0.00414 0.00298 -0.01430
O4 -0.00008 0.00110 0.00155
K1 -0.00223 0.00083 -0.00034
K2 0.00047 -0.00256 -0.00124
K3 -0.00038 -0.00062 -0.00082
K4 0.00310 0.00108 0.00155
K5 0.00005 -0.00095 -0.00049
K6 -0.00031 -0.00031 -0.00223
K7 0.00051 0.00098 -0.00060
K8 -0.00090 0.00011 0.00081
K9 0.00069 -0.00099 -0.00147
K10 -0.00138 0.00167 0.00113
K11 0.00055 0.00049 -0.00012
K12 0.00252 -0.00196 0.00026
K13 -0.00228 0.00167 0.00002
K14 -0.00052 -0.00165 -0.00018
K15 0.00072 0.00003 0.00136
K16 0.00053 0.00084 0.00014
Ca1 -0.00132 0.00035 -0.00125
Br1 0.00052 -0.00017 -0.00203
Br2 -0.00037 0.00175 -0.00126
Br3 0.00032 0.00044 -0.00357
Br4 0.00044 0.00254 0.00261
Br5 -0.00053 0.00107 0.00105
Br6 0.00097 -0.00149 0.00077
Br7 0.00029 0.00098 -0.00090
Br8 0.00013 0.00022 -0.00023
Br9 -0.00042 0.00104 0.00019
Br10 0.00047 -0.00201 -0.00068
Br11 -0.00177 -0.00043 0.00045
Br12 0.00035 -0.00150 0.00145
Br13 -0.00035 0.00191 0.00050
Br14 -0.00031 -0.00153 0.00203
Br15 0.00120 -0.00061 0.00035
Br16 -0.00187 -0.00210 -0.00392
Br17 0.00068 -0.00128 0.00055
Br18 0.00090 0.00183 0.00068
Br19 0.00051 -0.00133 0.00147
Br20 -0.00009 0.00080 0.00166
Br21 -0.00033 0.00029 -0.00084
Br22 -0.00272 -0.00297 -0.00159
Br23 0.00048 0.00160 -0.00033
Br24 0.00002 0.00214 0.00184
Br25 0.00147 -0.00038 -0.00073
Br26 -0.00114 -0.00079 0.00192
Br27 0.00054 -0.00064 -0.00045
Br28 -0.00534 -0.00094 -0.01234
Br29 -0.00032 0.00010 0.00075
Br30 0.00219 0.00100 -0.00320
Br31 -0.00195 0.00154 -0.00145
Br32 0.00030 -0.00132 -0.00001
Pb1 0.00097 0.00185 -0.00782
Pb2 -0.00261 0.00089 -0.00123
Pb3 -0.00210 0.00621 0.00447
Pb4 -0.00088 -0.00312 -0.00035
Pb5 0.00013 -0.00584 -0.00028
Pb6 0.00081 0.00145 0.00075
Pb7 0.00742 0.01898 -0.01990
Pb8 -0.08353 -0.01624 0.11369
Pb9 0.01709 -0.02939 -0.00159
Pb10 0.00000 -0.00022 -0.00358
Pb11 -0.00006 0.00157 0.01169

Pb9 moved by 0.01500 -0.00001 0.00000
O1 0.00144 -0.00137 0.00027
O2 0.03191 -0.02258 -0.01580
O3 0.02460 -0.00529 -0.02228
O4 0.00048 0.00301 -0.00094
K1 -0.00129 -0.00077 -0.00103
K2 0.00370 -0.00021 0.00174
K3 -0.00011 -0.00042 0.00062
K4 0.00303 0.00085 0.00250
K5 -0.00015 0.00007 -0.00105
K6 -0.00022 -0.00009 -0.00155
K7 0.00067 0.00101 0.00025
K8 0.00374 0.00183 -0.00137
K9 0.00046 -0.00095 -0.00050
K10 -0.00324 -0.00069 0.00169
K11 0.00083 0.00040 0.00017
K12 0.00327 -0.00047 -0.00029
K13 -0.00178 0.00137 0.00222
K14 -0.00164 -0.00202 0.00045
K15 0.00216 -0.00342 0.00120
K16 0.00052 0.00076 0.00097
Ca1 -0.00167 0.00045 0.00146
Br1 0.00741 0.00514 0.00184
Br2 -0.00056 0.00299 -0.00188
Br3 -0.00012 -0.00083 -0.00352
Br4 0.00043 0.00247 0.00200
Br5 -0.00073 0.00095 0.00109
Br6 0.00088 -0.00151 -0.00017
Br7 -0.00157 -0.00067 0.00059
Br8 -0.00104 0.00090 -0.00048
Br9 0.00012 0.00072 0.00005
Br10 -0.00027 -0.00017 0.00176
Br11 -0.00162 -0.00001 -0.00040
Br12 0.00128 -0.00147 0.00009
Br13 -0.00082 0.00067 0.00070
Br14 -0.00060 0.00263 0.00001
Br15 0.00113 -0.00006 -0.00051
Br16 -0.00556 -0.00094 -0.00123
Br17 0.00086 -0.00163 -0.00026
Br18 -0.00049 0.00107 0.00036
Br19 -0.00059 -0.00167 0.00064
Br20 -0.00027 0.00055 0.00057
Br21 -0.00128 -0.00352 -0.00030
Br22 0.01076 -0.00431 0.00841
Br23 0.00049 0.00172 -0.00131
Br24 0.00057 0.00152 0.00165
Br25 0.00333 -0.00033 0.00030
Br26 0.00346 -0.00277 0.00130
Br27 -0.00208 0.00102 -0.00082
Br28 0.00296 0.00163 0.00258
Br29 0.00258 -0.00111 -0.00007
Br30 0.00048 0.00439 0.00146
Br31 0.00463 -0.00269 -0.00116
Br32 0.00020 -0.00125 -0.00083
Pb1 0.00078 -0.00080 -0.00367
Pb2 -0.00301 0.00043 0.00129
Pb3 0.01018 0.01702 -0.00686
Pb4 -0.00109 -0.00355 0.00101
Pb5 0.00014 -0.00344 -0.00391
Pb6 -0.00168 0.00170 0.00037
Pb7 -0.00235 -0.00694 0.00929
Pb8 0.01437 -0.02082 -0.01465
Pb9 -0.10778 0.03416 0.03582
Pb10 0.00271 -0.00356 -0.00672
Pb11 -0.00300 0.01088 0.00691

Pb9 moved by -0.01500 0.00001 0.00000
O1 -0.00027 -0.00137 -0.00145
O2 -0.02599 0.03813 0.00774
O3 -0.02404 0.00053 0.02590
O4 0.00109 0.00305 -0.00274
K1 -0.00072 -0.00010 -0.00127
K2 -0.00154 -0.00147 -0.00311
K3 0.00061 -0.00047 0.00071
K4 -0.00291 0.00026 0.00082
K5 -0.00036 -0.00161 -0.00062
K6 -0.00050 -0.00019 -0.00094
K7 0.00043 0.00091 0.00034
K8 -0.00451 -0.00020 0.00075
K9 0.00016 -0.00094 -0.00026
K10 0.00507 -0.00001 0.00049
K11 -0.00020 0.00024 0.00020
K12 0.00126 -0.00422 -0.00099
K13 -0.00203 0.00146 0.00138
K14 0.00107 -0.00135 0.00007
K15 -0.00223 0.00170 -0.00009
K16 0.00069 0.00080 0.00054
Ca1 -0.00093 0.00032 0.00036
Br1 -0.00882 -0.00664 -0.00208
Br2 -0.00053 -0.00063 0.00008
Br3 -0.00002 0.00107 -0.00098
Br4 0.00113 0.00142 -0.00101
Br5 -0.00073 0.00052 0.00048
Br6 0.00086 -0.00124 -0.00091
Br7 -0.00012 0.00214 0.00083
Br8 0.00194 0.00033 0.00093
Br9 -0.00095 0.00106 -0.00129
Br10 0.00064 -0.00012 -0.00505
Br11 -0.00072 -0.00012 -0.00041
Br12 -0.00026 -0.00136 -0.00049
Br13 0.00001 -0.00027 -0.00046
Br14 -0.00065 -0.00195 0.00094
Br15 0.00070 0.00004 -0.00093
Br16 0.00403 -0.00104 -0.00083
Br17 0.00073 -0.00101 -0.00046
Br18 0.00168 0.00214 -0.00033
Br19 0.00062 0.00022 0.00127
Br20 -0.00017 0.00063 0.00116
Br21 0.00143 0.00498 0.00000
Br22 -0.01313 0.00045 -0.00759
Br23 0.00032 0.00163 -0.00124
Br24 0.00029 0.00100 0.00085
Br25 -0.00218 0.00005 0.00049
Br26 -0.00330 -0.00082 -0.00219
Br27 0.00026 -0.00157 0.00204
Br28 -0.00441 -0.00189 -0.00063
Br29 -0.00165 0.00078 -0.00007
Br30 0.00065 -0.00137 0.00109
Br31 -0.00244 0.00522 -0.00138
Br32 0.00009 -0.00145 -0.00087
Pb1 -0.00025 0.00091 -0.00016
Pb2 -0.00305 0.00097 0.00230
Pb3 -0.01322 -0.01892 0.00813
Pb4 -0.00094 -0.00407 0.00378
Pb5 0.00118 -0.00024 -0.00157
Pb6 0.00184 0.00099 0.00645
Pb7 0.00549 0.01405 -0.01095
Pb8 -0.02600 0.01942 0.01979
Pb9 0.11178 -0.04393 -0.03594
Pb10 -0.00461 0.00236 0.00214
Pb11 0.00829 -0.00920 -0.00270

Pb9 moved by -0.00646 0.01354 0.00002
O1 0.00071 -0.00142 0.00002
O2 -0.03621 0.08760 0.01373
O3 -0.01269 0.01644 0.01066
O4 0.00071 0.00316 -0.00179
K1 -0.00215 0.00277 -0.00107
K2 0.00106 -0.00333 -0.00097
K3 0.00038 -0.00034 0.00114
K4 -0.00157 0.00014 0.00134
K5 0.00020 -0.00029 -0.00115
K6 -0.00046 -0.00028 -0.00098
K7 0.00068 0.00116 0.00045
K8 -0.00174 -0.00099 0.00010
K9 0.00035 -0.00087 -0.00006
K10 0.00224 -0.00171 -0.00114
K11 0.00024 0.00042 0.00018
K12 0.00348 -0.00007 -0.00106
K13 -0.00225 0.00157 0.00121
K14 -0.00015 -0.00079 0.00252
K15 -0.00218 0.00091 -0.00062
K16 0.00063 0.00073 0.00063
Ca1 -0.00116 -0.00017 0.00010
Br1 -0.00351 0.00005 0.00322
Br2 -0.00033 0.00052 -0.00047
Br3 -0.00106 0.00092 -0.00319
Br4 0.00108 0.00131 -0.00090
Br5 -0.00036 0.00032 0.00076
Br6 0.00050 -0.00137 -0.00039
Br7 -0.00187 0.00049 0.00074
Br8 0.00099 -0.00017 0.00065
Br9 -0.00097 0.00182 -0.00120
Br10 0.00015 0.00057 -0.00071
Br11 -0.00104 0.00004 -0.00039
Br12 -0.00007 -0.00182 0.00109
Br13 -0.00005 -0.00076 -0.00059
Br14 0.00018 -0.00338 0.00161
Br15 0.00087 0.00026 -0.00080
Br16 0.00053 0.00118 -0.00058
Br17 0.00070 -0.00124 -0.00039
Br18 0.00141 0.00267 -0.00024
Br19 -0.00002 -0.00245 0.00061
Br20 -0.00005 0.00098 0.00059
Br21 0.00019 0.00072 -0.00016
Br22 -0.00262 0.00303 0.00093
Br23 0.00042 0.00153 -0.00149
Br24 0.00073 0.00088 0.00137
Br25 -0.00009 -0.00300 0.00336
Br26 -0.00232 0.00141 -0.00192
Br27 0.00322 -0.00070 0.00255
Br28 -0.00282 -0.00106 -0.00151
Br29 -0.00047 0.00078 -0.00107
Br30 0.00216 -0.00256 -0.00098
Br31 0.00016 0.00601 -0.00136
Br32 0.00026 -0.00127 -0.00081
Pb1 -0.00008 -0.00022 -0.00080
Pb2 -0.00338 0.00098 0.00128
Pb3 0.00346 -0.00567 -0.00666
Pb4 -0.00085 -0.00403 0.00210
Pb5 -0.00099 0.00077 -0.00276
Pb6 0.00122 -0.00010 0.00174
Pb7 -0.00343 0.02686 -0.01969
Pb8 -0.03117 0.00179 0.02765
Pb9 0.08301 -0.13441 -0.03354
Pb10 -0.00443 0.00321 0.00333
Pb11 0.01066 0.00044 0.00582

Pb9 moved by 0.00646 -0.01354 -0.00002
O1 0.00049 -0.00131 -0.00122
O2 0.04570 -0.07812 -0.02283
O3 0.01216 -0.02149 -0.00504
O4 0.00086 0.00290 -0.00191
K1 0.00015 -0.00362 -0.00123
K2 0.00110 0.00164 -0.00042
K3 0.00011 -0.00054 0.00020
K4 0.00175 0.00099 0.00200
K5 -0.00070 -0.00125 -0.00052
K6 -0.00026 0.00000 -0.00152
K7 0.00042 0.00076 0.00015
K8 0.00105 0.00265 -0.00075
K9 0.00026 -0.00101 -0.00070
K10 -0.00043 0.00098 0.00336
K11 0.00039 0.00022 0.00020
K12 0.00106 -0.00460 -0.00023
K13 -0.00155 0.00125 0.00239
K14 -0.00043 -0.00257 -0.00199
K15 0.00211 -0.00269 0.00172
K16 0.00058 0.00083 0.00090
Ca1 -0.00145 0.00095 0.00176
Br1 0.00190 -0.00181 -0.00349
Br2 -0.00076 0.00188 -0.00136
Br3 0.00093 -0.00070 -0.00131
Br4 0.00047 0.00257 0.00190
Br5 -0.00110 0.00115 0.00081
Br6 0.00125 -0.00138 -0.00069
Br7 0.00018 0.00095 0.00068
Br8 -0.00009 0.00141 -0.00020
Br9 0.00015 -0.00005 -0.00004
Br10 0.00023 -0.00086 -0.00260
Br11 -0.00131 -0.00018 -0.00044
Br12 0.00111 -0.00101 -0.00150
Br13 -0.00076 0.00116 0.00083
Br14 -0.00144 0.00410 -0.00069
Br15 0.00097 -0.00028 -0.00065
Br16 -0.00207 -0.00316 -0.00148
Br17 0.00089 -0.00140 -0.00035
Br18 -0.00022 0.00054 0.00028
Br19 0.00005 0.00099 0.00130
Br20 -0.00039 0.00020 0.00113
Br21 -0.00002 0.00071 -0.00015
Br22 0.00086 -0.00687 0.00040
Br23 0.00039 0.00182 -0.00108
Br24 0.00014 0.00164 0.00113
Br25 0.00120 0.00270 -0.00251
Br26 0.00249 -0.00497 0.00090
Br27 -0.00509 0.00014 -0.00134
Br28 0.00141 0.00080 0.00348
Br29 0.00131 -0.00108 0.00102
Br30 -0.00104 0.00561 0.00357
Br31 0.00204 -0.00368 -0.00114
Br32 0.00003 -0.00143 -0.00090
Pb1 0.00061 0.00033 -0.00302
Pb2 -0.00269 0.00041 0.00232
Pb3 -0.00657 0.00347 0.00804
Pb4 -0.00118 -0.00359 0.00270
Pb5 0.00229 -0.00446 -0.00275
Pb6 -0.00111 0.00277 0.00506
Pb7 0.00668 -0.02028 0.01835
Pb8 0.01984 -0.00286 -0.02275
Pb9 -0.08198 0.13176 0.03180
Pb10 0.00255 -0.00444 -0.00796
Pb11 -0.00551 0.00137 -0.00160

Pb9 moved by -0.00284 -0.00414 0.01413
O1 0.00119 0.00019 -0.00502
O2 -0.00181 -0.00011 0.01144
O3 -0.02187 -0.00611 0.05027
O4 0.00173 0.00390 -0.00468
K1 -0.00081 -0.00056 -0.00279
K2 0.00239 -0.00007 -0.00196
K3 0.00051 -0.00036 0.00167
K4 0.00003 0.00093 0.00246
K5 -0.00044 -0.00162 0.00015
K6 -0.00040 -0.00008 -0.00026
K7 0.00043 0.00098 0.00092
K8 -0.00229 0.00114 -0.00232
K9 0.00020 -0.00082 0.00058
K10 0.00330 -0.00148 0.00873
K11 0.00015 0.00021 0.00113
K12 0.00162 -0.00384 -0.00231
K13 -0.00164 0.00118 0.00192
K14 0.00031 -0.00035 0.00075
K15 -0.00022 -0.00139 -0.00130
K16 0.00073 0.00080 0.00177
Ca1 -0.00138 0.00126 0.00582
Br1 -0.00395 -0.00300 0.00404
Br2 -0.00089 0.00126 -0.00137
Br3 0.00002 -0.00006 -0.00205
Br4 0.00115 0.00142 -0.00153
Br5 -0.00053 0.00066 -0.00041
Br6 0.00159 -0.00104 -0.00238
Br7 -0.00080 0.00077 0.00204
Br8 0.00145 0.00044 0.00148
Br9 0.00003 0.00040 -0.00174
Br10 0.00087 -0.00024 -0.00525
Br11 -0.00105 -0.00011 -0.00127
Br12 -0.00016 -0.00075 -0.00100
Br13 -0.00016 0.00040 -0.00061
Br14 -0.00080 -0.00051 0.00045
Br15 0.00107 0.00004 -0.00199
Br16 0.00267 -0.00173 0.00033
Br17 0.00094 -0.00141 -0.00185
Br18 0.00112 0.00188 -0.00018
Br19 0.00049 -0.00017 0.00105
Br20 -0.00074 -0.00018 0.00000
Br21 0.00161 0.00242 -0.00050
Br22 0.00774 -0.00029 0.01123
Br23 0.00037 0.00156 -0.00200
Br24 -0.00003 0.00121 -0.00024
Br25 -0.00148 0.00305 -0.00043
Br26 0.00158 -0.00091 -0.00137
Br27 -0.00193 -0.00052 0.00278
Br28 -0.00180 -0.00217 0.00019
Br29 -0.00123 0.00078 0.00088
Br30 -0.00071 0.00147 0.00456
Br31 0.00020 0.00431 0.00145
Br32 -0.00047 -0.00115 -0.00198
Pb1 -0.00026 0.00051 0.00142
Pb2 -0.00303 -0.00034 0.00448
Pb3 -0.01693 -0.02191 0.00333
Pb4 -0.00170 -0.00429 0.00637
Pb5 0.00158 -0.00224 -0.00081
Pb6 -0.00319 -0.00085 0.00908
Pb7 0.00874 -0.00491 -0.00572
Pb8 -0.01899 0.02366 0.00304
Pb9 0.04492 0.00444 -0.08902
Pb10 -0.00372 0.00119 0.00058
Pb11 0.00464 0.00307 -0.00199

Pb9 moved by 0.00284 0.00414 -0.01413
O1 0.00002 -0.00290 0.00379
O2 0.00716 0.01779 -0.01908
O3 0.02455 0.00160 -0.04844
O4 -0.00017 0.00217 0.00098
K1 -0.00121 -0.00031 0.00049
K2 -0.00020 -0.00161 0.00055
K3 -0.00002 -0.00053 -0.00032
K4 0.00015 0.00019 0.00088
K5 -0.00007 0.00009 -0.00182
K6 -0.00032 -0.00020 -0.00223
K7 0.00066 0.00094 -0.00032
K8 0.00158 0.00052 0.00167
K9 0.00042 -0.00106 -0.00133
K10 -0.00156 0.00078 -0.00667
K11 0.00048 0.00043 -0.00075
K12 0.00291 -0.00085 0.00103
K13 -0.00217 0.00165 0.00167
K14 -0.00090 -0.00299 -0.00023
K15 0.00019 -0.00040 0.00242
K16 0.00048 0.00076 -0.00024
Ca1 -0.00124 -0.00046 -0.00389
Br1 0.00225 0.00103 -0.00439
Br2 -0.00020 0.00113 -0.00046
Br3 -0.00015 0.00029 -0.00248
Br4 0.00040 0.00247 0.00254
Br5 -0.00092 0.00080 0.00197
Br6 0.00017 -0.00170 0.00128
Br7 -0.00090 0.00066 -0.00061
Br8 -0.00056 0.00079 -0.00103
Br9 -0.00083 0.00136 0.00050
Br10 -0.00051 -0.00004 0.00197
Br11 -0.00130 -0.00002 0.00045
Br12 0.00118 -0.00206 0.00061
Br13 -0.00065 0.00000 0.00084
Br14 -0.00044 0.00122 0.00050
Br15 0.00076 -0.00005 0.00055
Br16 -0.00425 -0.00023 -0.00239
Br17 0.00066 -0.00124 0.00110
Br18 0.00006 0.00131 0.00022
Br19 -0.00046 -0.00129 0.00087
Br20 0.00028 0.00134 0.00171
Br21 -0.00148 -0.00104 0.00019
Br22 -0.00971 -0.00363 -0.01000
Br23 0.00044 0.00179 -0.00057
Br24 0.00090 0.00131 0.00274
Br25 0.00265 -0.00334 0.00121
Br26 -0.00134 -0.00266 0.00044
Br27 0.00010 -0.00005 -0.00154
Br28 0.00036 0.00193 0.00175
Br29 0.00210 -0.00108 -0.00098
Br30 0.00184 0.00159 -0.00198
Br31 0.00200 -0.00185 -0.00392
Br32 0.00075 -0.00154 0.00027
Pb1 0.00080 -0.00042 -0.00524
Pb2 -0.00304 0.00171 -0.00086
Pb3 0.01413 0.02012 -0.00205
Pb4 -0.00033 -0.00334 -0.00155
Pb5 -0.00028 -0.00145 -0.00468
Pb6 0.00322 0.00349 -0.00222
Pb7 -0.00552 0.01191 0.00394
Pb8 0.00734 -0.02500 0.00241
Pb9 -0.04274 -0.01622 0.08980
Pb10 0.00188 -0.00244 -0.00525
Pb11 0.00058 -0.00119 0.00626

Pb10 moved by 0.01500 -0.00001 0.00000
O1 0.00045 0.00105 -0.00005
O2 0.00145 0.00924 -0.00209
O3 -0.00220 -0.00347 0.00430
O4 0.00122 0.00442 -0.00279
K1 0.00044 0.00047 -0.00274
K2 0.00571 0.00183 0.00046
K3 0.00080 -0.00053 0.00060
K4 -0.00022 0.00069 0.00177
K5 -0.00021 -0.00080 -0.00065
K6 -0.00051 0.00087 -0.00375
K7 0.00190 0.00037 -0.00036
K8 -0.00207 0.00096 0.00097
K9 -0.00052 -0.00028 0.00098
K10 0.00100 -0.00032 0.00084
K11 0.00042 0.00026 0.00036
K12 0.00461 -0.00450 0.00018
K13 0.00012 0.00428 0.00213
K14 0.00698 -0.00109 0.00069
K15 -0.00311 0.00019 0.00115
K16 0.00066 0.00110 0.00090
Ca1 0.00288 -0.00072 0.00143
Br1 -0.00299 -0.00118 0.00002
Br2 -0.00040 0.00110 -0.00099
Br3 -0.00009 0.00021 -0.00234
Br4 0.00246 0.00310 0.00158
Br5 -0.00056 0.00073 0.00087
Br6 0.00210 -0.00164 0.00001
Br7 -0.00100 0.00088 0.00057
Br8 0.02003 -0.00273 0.01980
Br9 0.00135 0.00330 0.00054
Br10 0.00006 0.00027 -0.00147
Br11 -0.00080 -0.00001 -0.00045
Br12 0.00063 0.00273 0.00057
Br13 -0.00034 0.00013 0.00020
Br14 0.01023 0.00934 -0.00224
Br15 0.00061 0.00007 -0.00067
Br16 -0.00172 -0.00194 -0.00246
Br17 0.00025 -0.00080 -0.00137
Br18 0.00411 0.00192 -0.00016
Br19 -0.00164 -0.00126 0.00123
Br20 -0.00306 0.00004 0.00171
Br21 -0.00012 0.00139 -0.00081
Br22 -0.00083 -0.00093 0.00152
Br23 -0.00078 0.00113 -0.00236
Br24 0.00035 0.00115 0.00164
Br25 0.00013 -0.00016 0.00075
Br26 -0.00047 -0.00121 -0.00048
Br27 -0.00181 -0.00190 0.00075
Br28 -0.00086 -0.00013 0.00107
Br29 0.02340 -0.01140 -0.02243
Br30 0.00111 0.00191 0.00185
Br31 0.00167 0.00218 -0.00096
Br32 -0.00039 -0.00140 -0.00085
Pb1 0.00079 -0.00172 -0.00306
Pb2 -0.00582 -0.00038 0.00256
Pb3 0.00039 -0.00051 0.00104
Pb4 -0.00142 -0.00542 0.00272
Pb5 0.00041 -0.00172 -0.00310
Pb6 -0.00129 -0.00560 0.00171
Pb7 -0.00033 0.00466 -0.00329
Pb8 -0.00456 -0.00039 0.00200
Pb9 0.00633 -0.00760 -0.00442
Pb10 -0.06762 0.00032 0.00295
Pb11 0.00267 -0.00058 0.00195

Pb10 moved by -0.01500 0.00001 0.00000
O1 0.00074 -0.00376 -0.00116
O2 0.00405 0.00799 -0.00558
O3 0.00151 -0.00155 0.00135
O4 0.00034 0.00167 -0.00091
K1 -0.00246 -0.00132 0.00043
K2 -0.00356 -0.00355 -0.00186
K3 -0.00030 -0.00035 0.00074
K4 0.00037 0.00043 0.00156
K5 -0.00030 -0.00074 -0.00102
K6 -0.00020 -0.00114 0.00125
K7 -0.00081 0.00156 0.00097
K8 0.00137 0.00070 -0.00161
K9 0.00113 -0.00160 -0.00173
K10 0.00079 -0.00038 0.00132
K11 0.00022 0.00039 0.00000
K12 -0.00007 -0.00017 -0.00147
K13 -0.00393 -0.00144 0.00146
K14 -0.00748 -0.00225 -0.00017
K15 0.00307 -0.00195 -0.00003
K16 0.00055 0.00046 0.00062
Ca1 -0.00549 0.00149 0.00045
Br1 0.00131 -0.00073 -0.00035
Br2 -0.00069 0.00128 -0.00083
Br3 -0.00004 0.00002 -0.00217
Br4 -0.00095 0.00083 -0.00047
Br5 -0.00089 0.00074 0.00070
Br6 -0.00035 -0.00111 -0.00110
Br7 -0.00070 0.00057 0.00085
Br8 -0.01982 0.00419 -0.02044
Br9 -0.00197 -0.00165 -0.00165
Br10 0.00031 -0.00055 -0.00178
Br11 -0.00154 -0.00012 -0.00037
Br12 0.00040 -0.00557 -0.00097
Br13 -0.00047 0.00027 0.00004
Br14 -0.01120 -0.00812 0.00305
Br15 0.00122 -0.00009 -0.00078
Br16 0.00016 -0.00003 0.00039
Br17 0.00135 -0.00184 0.00063
Br18 -0.00300 0.00114 0.00018
Br19 0.00167 -0.00022 0.00068
Br20 0.00263 0.00114 -0.00001
Br21 0.00027 0.00003 0.00050
Br22 -0.00083 -0.00287 -0.00015
Br23 0.00159 0.00221 -0.00021
Br24 0.00052 0.00137 0.00086
Br25 0.00103 -0.00011 0.00006
Br26 0.00063 -0.00231 -0.00060
Br27 -0.00003 0.00133 0.00046
Br28 -0.00057 -0.00012 0.00088
Br29 -0.02192 0.01054 0.02131
Br30 0.00001 0.00116 0.00073
Br31 0.00057 0.00029 -0.00156
Br32 0.00068 -0.00129 -0.00086
Pb1 -0.00026 0.00178 -0.00080
Pb2 -0.00024 0.00173 0.00105
Pb3 -0.00344 -0.00147 0.00029
Pb4 -0.00061 -0.00221 0.00208
Pb5 0.00091 -0.00197 -0.00240
Pb6 0.00137 0.00826 0.00509
Pb7 0.00349 0.00232 0.00170
Pb8 -0.00718 -0.00073 0.00334
Pb9 -0.00100 -0.00335 0.00130
Pb10 0.06550 -0.00155 -0.00556
Pb11 0.00254 0.00236 0.00229

Pb10 moved by -0.00646 0.01354 0.00002
O1 0.00284 -0.00592 0.00009
O2 0.00409 0.00455 -0.00237
O3 0.00126 -0.00231 0.00155
O4 0.00273 0.00159 -0.00355
K1 -0.00044 -0.00122 -0.00255
K2 0.00172 -0.00341 0.00085
K3 -0.00005 -0.00079 0.00065
K4 0.00037 0.00053 0.00178
K5 -0.00025 -0.00080 -0.00106
K6 0.00091 -0.00087 -0.00409
K7 -0.00066 0.00123 0.00113
K8 0.00048 0.00274 0.00207
K9 0.00105 -0.00223 -0.00112
K10 0.00075 -0.00033 0.00131
K11 0.00023 0.00053 0.00000
K12 0.00066 -0.00092 -0.00165
K13 0.00003 0.00494 0.00244
K14 -0.00194 -0.00528 0.00026
K15 0.00224 -0.00234 0.00055
K16 0.00079 0.00104 0.00062
Ca1 -0.00464 0.00263 0.00050
Br1 0.00054 -0.00031 -0.00042
Br2 -0.00064 0.00127 -0.00091
Br3 -0.00007 0.00009 -0.00224
Br4 0.00022 0.00267 -0.00032
Br5 -0.00090 0.00079 0.00123
Br6 0.00175 -0.00250 0.00012
Br7 -0.00086 0.00033 0.00078
Br8 -0.01131 0.00664 -0.01421
Br9 -0.00069 0.00044 -0.00230
Br10 0.00033 -0.00071 -0.00183
Br11 -0.00152 -0.00018 -0.00071
Br12 0.00221 -0.00863 -0.00168
Br13 -0.00049 0.00043 0.00001
Br14 0.00231 0.00829 -0.00101
Br15 0.00132 -0.00039 -0.00071
Br16 -0.00061 -0.00007 -0.00027
Br17 0.00132 -0.00174 0.00083
Br18 0.00148 0.01134 0.00064
Br19 -0.00042 -0.00140 0.00093
Br20 0.00050 0.00157 0.00077
Br21 0.00024 0.00025 0.00030
Br22 -0.00057 -0.00285 -0.00008
Br23 0.00007 0.00242 -0.00177
Br24 0.00050 0.00143 0.00140
Br25 0.00083 0.00009 0.00025
Br26 0.00075 -0.00302 -0.00113
Br27 -0.00223 -0.00205 0.00046
Br28 -0.00048 -0.00012 0.00098
Br29 -0.01851 0.01557 0.02159
Br30 0.00028 0.00124 0.00207
Br31 0.00214 -0.00036 -0.00140
Br32 -0.00048 -0.00253 -0.00070
Pb1 -0.00020 0.00128 -0.00040
Pb2 -0.00406 0.00570 0.00646
Pb3 -0.00258 -0.00144 0.00053
Pb4 -0.00225 -0.00134 0.00174
Pb5 0.00089 -0.00228 -0.00326
Pb6 -0.00425 0.01261 0.00403
Pb7 0.00071 0.00910 -0.00485
Pb8 -0.00633 -0.00015 0.00273
Pb9 -0.00159 -0.00200 0.00163
Pb10 0.02823 -0.04495 -0.00893
Pb11 0.00226 0.00213 0.00223

Pb10 moved by 0.00646 -0.01354 -0.00002
O1 -0.00165 0.00319 -0.00132
O2 0.00140 0.01268 -0.00530
O3 -0.00195 -0.00272 0.00410
O4 -0.00116 0.00450 -0.00016
K1 -0.00158 0.00036 0.00025
K2 0.00048 0.00174 -0.00225
K3 0.00055 -0.00010 0.00069
K4 -0.00021 0.00059 0.00156
K5 -0.00026 -0.00074 -0.00060
K6 -0.00163 0.00061 0.00159
K7 0.00175 0.00069 -0.00053
K8 -0.00119 -0.00108 -0.00272
K9 -0.00044 0.00036 0.00037
K10 0.00103 -0.00037 0.00086
K11 0.00040 0.00012 0.00037
K12 0.00389 -0.00377 0.00036
K13 -0.00384 -0.00212 0.00114
K14 0.00133 0.00194 0.00025
K15 -0.00230 0.00058 0.00059
K16 0.00042 0.00052 0.00090
Ca1 0.00206 -0.00185 0.00137
Br1 -0.00222 -0.00161 0.00009
Br2 -0.00045 0.00111 -0.00092
Br3 -0.00006 0.00014 -0.00227
Br4 0.00131 0.00126 0.00142
Br5 -0.00055 0.00067 0.00033
Br6 0.00001 -0.00024 -0.00121
Br7 -0.00084 0.00112 0.00063
Br8 0.01187 -0.00543 0.01414
Br9 0.00006 0.00118 0.00121
Br10 0.00004 0.00043 -0.00144
Br11 -0.00082 0.00006 -0.00011
Br12 -0.00116 0.00574 0.00125
Br13 -0.00032 -0.00003 0.00023
Br14 -0.00327 -0.00724 0.00185
Br15 0.00051 0.00038 -0.00074
Br16 -0.00095 -0.00190 -0.00181
Br17 0.00027 -0.00090 -0.00159
Br18 -0.00055 -0.00868 -0.00063
Br19 0.00046 -0.00007 0.00099
Br20 -0.00095 -0.00041 0.00096
Br21 -0.00009 0.00118 -0.00062
Br22 -0.00109 -0.00095 0.00145
Br23 0.00074 0.00093 -0.00079
Br24 0.00037 0.00109 0.00109
Br25 0.00033 -0.00036 0.00055
Br26 -0.00061 -0.00052 0.00006
Br27 0.00039 0.00149 0.00076
Br28 -0.00095 -0.00013 0.00096
Br29 0.02020 -0.01627 -0.02279
Br30 0.00084 0.00184 0.00050
Br31 0.00010 0.00284 -0.00111
Br32 0.00077 -0.00017 -0.00102
Pb1 0.00073 -0.00123 -0.00344
Pb2 -0.00198 -0.00431 -0.00280
Pb3 -0.00046 -0.00055 0.00081
Pb4 0.00022 -0.00629 0.00308
Pb5 0.00042 -0.00140 -0.00223
Pb6 0.00436 -0.00993 0.00277
Pb7 0.00246 -0.00212 0.00325
Pb8 -0.00541 -0.00097 0.00261
Pb9 0.00692 -0.00893 -0.00474
Pb10 -0.03072 0.04443 0.00575
Pb11 0.00295 -0.00036 0.00200

Pb10 moved by -0.00284 -0.00414 0.01413
O1 0.00085 0.00055 0.00027
O2 0.00428 0.00703 -0.00489
O3 0.00136 -0.00196 0.00035
O4 0.00023 0.00069 -0.00113
K1 -0.00214 -0.00170 -0.00028
K2 0.00081 0.00148 -0.00347
K3 -0.00002 -0.00032 0.00142
K4 0.00031 0.00073 0.00282
K5 -0.00014 -0.00077 0.00022
K6 -0.00250 -0.00323 0.00202
K7 -0.00045 0.00157 -0.00075
K8 0.00093 0.00247 -0.00168
K9 0.00191 -0.00050 0.00197
K10 0.00072 -0.00042 0.00227
K11 0.00047 0.00038 0.00106
K12 0.00375 -0.00425 -0.00009
K13 -0.00335 -0.00095 0.00071
K14 -0.00213 -0.00071 -0.00343
K15 0.00002 -0.00083 0.00503
K16 0.00058 0.00075 0.00125
Ca1 0.00188 -0.00173 0.00021
Br1 -0.00071 -0.00125 -0.00103
Br2 -0.00046 0.00140 -0.00208
Br3 -0.00050 0.00009 -0.00367
Br4 0.00092 -0.00169 -0.00223
Br5 -0.00016 0.00065 -0.00084
Br6 0.00021 -0.00076 -0.00026
Br7 -0.00078 0.00097 0.00012
Br8 0.01741 -0.00590 0.02901
Br9 -0.00448 0.00377 0.00202
Br10 0.00032 -0.00181 -0.00446
Br11 -0.00203 -0.00071 -0.00116
Br12 0.00034 -0.00049 0.00188
Br13 -0.00027 0.00061 -0.00114
Br14 -0.00937 -0.01052 0.00814
Br15 0.00163 -0.00017 -0.00125
Br16 -0.00167 -0.00166 -0.00221
Br17 0.00032 -0.00106 -0.00167
Br18 0.00046 0.00198 0.00503
Br19 0.00047 0.00012 0.00215
Br20 0.00076 0.00054 0.00166
Br21 -0.00010 0.00082 -0.00130
Br22 -0.00080 -0.00293 -0.00047
Br23 0.00020 0.00092 -0.00046
Br24 0.00023 0.00172 -0.00050
Br25 0.00027 0.00039 -0.00092
Br26 -0.00051 -0.00149 0.00208
Br27 0.00023 0.00070 0.00130
Br28 -0.00058 -0.00007 -0.00046
Br29 -0.01976 0.01092 0.03015
Br30 0.00092 0.00248 -0.00008
Br31 0.00087 0.00118 -0.00027
Br32 0.00000 -0.00096 -0.00093
Pb1 -0.00105 0.00506 0.00375
Pb2 -0.00170 0.00322 -0.00138
Pb3 -0.00127 -0.00162 0.00375
Pb4 -0.00127 -0.00425 0.00370
Pb5 0.00048 -0.00233 0.00070
Pb6 0.00201 -0.00280 -0.00170
Pb7 0.00182 0.00016 -0.00054
Pb8 -0.00616 -0.00004 0.00432
Pb9 -0.00139 -0.00194 0.00162
Pb10 0.01529 0.00727 -0.07813
Pb11 0.00248 0.00120 0.00386

Pb10 moved by 0.00284 0.00414 -0.01413
O1 0.00037 -0.00327 -0.00145
O2 0.00123 0.01019 -0.00281
O3 -0.00204 -0.00305 0.00528
O4 0.00134 0.00532 -0.00255
K1 0.00013 0.00084 -0.00201
K2 0.00139 -0.00316 0.00208
K3 0.00050 -0.00057 -0.00008
K4 -0.00015 0.00039 0.00052
K5 -0.00037 -0.00076 -0.00189
K6 0.00174 0.00289 -0.00449
K7 0.00153 0.00036 0.00132
K8 -0.00163 -0.00081 0.00105
K9 -0.00126 -0.00139 -0.00270
K10 0.00106 -0.00029 -0.00009
K11 0.00016 0.00026 -0.00068
K12 0.00080 -0.00043 -0.00119
K13 -0.00046 0.00377 0.00287
K14 0.00150 -0.00264 0.00394
K15 -0.00007 -0.00095 -0.00391
K16 0.00063 0.00081 0.00027
Ca1 -0.00447 0.00250 0.00166
Br1 -0.00096 -0.00067 0.00068
Br2 -0.00063 0.00098 0.00025
Br3 0.00036 0.00015 -0.00085
Br4 0.00059 0.00557 0.00338
Br5 -0.00129 0.00082 0.00239
Br6 0.00154 -0.00199 -0.00081
Br7 -0.00091 0.00048 0.00128
Br8 -0.01756 0.00736 -0.02957
Br9 0.00366 -0.00201 -0.00319
Br10 0.00005 0.00150 0.00117
Br11 -0.00033 0.00057 0.00033
Br12 0.00070 -0.00231 -0.00226
Br13 -0.00054 -0.00020 0.00136
Br14 0.00840 0.01164 -0.00720
Br15 0.00021 0.00015 -0.00020
Br16 0.00010 -0.00031 0.00013
Br17 0.00127 -0.00158 0.00093
Br18 0.00069 0.00116 -0.00496
Br19 -0.00043 -0.00159 -0.00023
Br20 -0.00119 0.00064 0.00007
Br21 0.00025 0.00060 0.00098
Br22 -0.00085 -0.00088 0.00182
Br23 0.00061 0.00242 -0.00209
Br24 0.00064 0.00081 0.00298
Br25 0.00089 -0.00066 0.00171
Br26 0.00067 -0.00204 -0.00314
Br27 -0.00207 -0.00126 -0.00009
Br28 -0.00084 -0.00018 0.00240
Br29 0.02186 -0.01215 -0.03154
Br30 0.00020 0.00058 0.00265
Br31 0.00137 0.00130 -0.00226
Br32 0.00029 -0.00173 -0.00077
Pb1 0.00156 -0.00490 -0.00751
Pb2 -0.00436 -0.00180 0.00492
Pb3 -0.00177 -0.00037 -0.00239
Pb4 -0.00078 -0.00336 0.00109
Pb5 0.00083 -0.00137 -0.00617
Pb6 -0.00194 0.00544 0.00846
Pb7 0.00134 0.00682 -0.00103
Pb8 -0.00558 -0.00107 0.00104
Pb9 0.00670 -0.00898 -0.00471
Pb10 -0.01739 -0.00820 0.07543
Pb11 0.00272 0.00058 0.00039

Pb11 moved by 0.01500 -0.00001 0.00000
O1 0.00059 -0.00177 -0.00024
O2 0.00000 0.00416 -0.01191
O3 -0.00003 -0.00677 0.00108
O4 0.00073 0.00156 -0.00042
K1 0.00202 0.00111 -0.00267
K2 0.00120 -0.00075 -0.00062
K3 -0.00198 -0.00031 0.00055
K4 0.00353 -0.00297 0.00333
K5 0.00158 0.00322 0.00235
K6 -0.00025 -0.00023 -0.00158
K7 0.00027 0.00092 -0.00006
K8 0.00038 -0.00180 -0.00328
K9 0.00139 -0.00081 0.00053
K10 -0.00114 0.00212 0.00123
K11 0.00024 0.00014 0.00000
K12 -0.00018 0.00054 -0.00333
K13 -0.00165 0.00123 0.00170
K14 -0.00018 -0.00144 0.00022
K15 0.00034 -0.00222 0.00036
K16 0.00040 0.00021 0.00099
Ca1 -0.00143 0.00067 0.00147
Br1 -0.00077 -0.00180 -0.00071
Br2 -0.00040 0.00227 -0.00122
Br3 0.01175 -0.00217 0.01056
Br4 0.00048 0.00227 0.00117
Br5 -0.00162 0.00103 0.00141
Br6 0.00093 -0.00139 -0.00026
Br7 0.00901 0.00105 0.00107
Br8 0.00082 0.00060 0.00019
Br9 -0.00045 0.00081 -0.00070
Br10 0.00005 -0.00082 -0.00155
Br11 -0.00280 -0.00009 -0.00080
Br12 0.00085 -0.00143 -0.00013
Br13 -0.00335 0.00033 -0.00035
Br14 -0.00103 0.00072 0.00025
Br15 0.00150 -0.00056 0.00023
Br16 -0.00272 -0.00138 -0.00128
Br17 0.00094 -0.00236 -0.00114
Br18 0.00053 0.00180 0.00036
Br19 -0.00006 -0.00097 0.00215
Br20 -0.00012 0.00048 0.00085
Br21 0.00437 0.00251 -0.00027
Br22 0.00646 -0.00730 0.00058
Br23 0.00046 0.00191 -0.00164
Br24 0.00023 0.00233 0.00198
Br25 -0.00034 -0.00118 -0.00010
Br26 0.00028 -0.00222 -0.00095
Br27 -0.00333 0.00015 -0.00001
Br28 0.00764 0.00106 -0.01187
Br29 0.00068 -0.00002 0.00004
Br30 -0.00211 0.00286 -0.00074
Br31 0.00466 0.00120 -0.00098
Br32 0.00026 -0.00128 -0.00075
Pb1 0.00281 0.00217 -0.00525
Pb2 -0.00266 0.00076 0.00141
Pb3 -0.00115 0.00153 0.00138
Pb4 -0.00081 -0.00279 0.00208
Pb5 0.00437 -0.00538 -0.00394
Pb6 -0.00028 0.00131 0.00282
Pb7 0.00187 0.00227 0.00595
Pb8 0.00429 0.00494 0.00914
Pb9 -0.00302 0.00080 0.00130
Pb10 -0.00086 -0.00098 -0.00255
Pb11 -0.04318 0.00013 0.00258

Pb11 moved by -0.01500 0.00001 0.00000
O1 0.00063 -0.00097 -0.00095
O2 0.00548 0.01305 0.00413
O3 -0.00067 0.00168 0.00456
O4 0.00083 0.00450 -0.00326
K1 -0.00405 -0.00199 0.00038
K2 0.00098 -0.00094 -0.00076
K3 0.00246 -0.00058 0.00079
K4 -0.00338 0.00413 -0.00003
K5 -0.00208 -0.00479 -0.00406
K6 -0.00047 -0.00005 -0.00092
K7 0.00082 0.00101 0.00066
K8 -0.00107 0.00348 0.00267
K9 -0.00076 -0.00108 -0.00128
K10 0.00291 -0.00282 0.00094
K11 0.00039 0.00052 0.00039
K12 0.00477 -0.00520 0.00204
K13 -0.00216 0.00160 0.00190
K14 -0.00042 -0.00192 0.00031
K15 -0.00039 0.00044 0.00075
K16 0.00081 0.00134 0.00053
Ca1 -0.00119 0.00012 0.00041
Br1 -0.00090 -0.00011 0.00038
Br2 -0.00068 0.00012 -0.00061
Br3 -0.01204 0.00250 -0.01558
Br4 0.00108 0.00162 -0.00015
Br5 0.00016 0.00045 0.00016
Br6 0.00081 -0.00137 -0.00081
Br7 -0.01190 0.00018 0.00065
Br8 0.00007 0.00063 0.00025
Br9 -0.00036 0.00097 -0.00053
Br10 0.00031 0.00052 -0.00171
Br11 0.00045 -0.00003 -0.00002
Br12 0.00019 -0.00140 -0.00026
Br13 0.00255 0.00007 0.00060
Br14 -0.00021 0.00001 0.00069
Br15 0.00034 0.00053 -0.00166
Br16 0.00115 -0.00061 -0.00080
Br17 0.00065 -0.00029 0.00040
Br18 0.00064 0.00139 -0.00033
Br19 0.00008 -0.00050 -0.00025
Br20 -0.00032 0.00070 0.00087
Br21 -0.00422 -0.00104 -0.00004
Br22 -0.00808 0.00356 0.00081
Br23 0.00035 0.00144 -0.00092
Br24 0.00064 0.00020 0.00053
Br25 0.00150 0.00093 0.00091
Br26 -0.00011 -0.00133 -0.00014
Br27 0.00149 -0.00071 0.00121
Br28 -0.00821 -0.00102 0.01307
Br29 0.00029 -0.00034 -0.00019
Br30 0.00321 0.00024 0.00328
Br31 -0.00241 0.00131 -0.00147
Br32 0.00004 -0.00141 -0.00096
Pb1 -0.00227 -0.00208 0.00140
Pb2 -0.00342 0.00063 0.00219
Pb3 -0.00185 -0.00347 -0.00006
Pb4 -0.00121 -0.00483 0.00271
Pb5 -0.00306 0.00166 -0.00159
Pb6 0.00035 0.00136 0.00394
Pb7 0.00123 0.00470 -0.00745
Pb8 -0.01591 -0.00598 -0.00378
Pb9 0.00827 -0.01173 -0.00441
Pb10 -0.00098 -0.00028 -0.00211
Pb11 0.04886 0.00128 0.00262

Pb11 moved by -0.00646 0.01354 0.00002
O1 0.00054 -0.00115 -0.00131
O2 0.00001 0.01320 -0.00216
O3 -0.00566 -0.00666 0.00497
O4 0.00086 0.00331 -0.00254
K1 -0.00204 -0.00057 -0.00110
K2 0.00123 -0.00067 -0.00074
K3 0.00127 -0.00102 0.00053
K4 -0.00430 0.00189 -0.00030
K5 0.00263 -0.00250 0.00013
K6 -0.00047 -0.00009 -0.00092
K7 0.00062 0.00096 0.00034
K8 -0.00275 0.00081 0.00240
K9 -0.00033 -0.00106 -0.00095
K10 0.00410 0.00164 -0.00152
K11 -0.00048 0.00205 0.00333
K12 0.00529 -0.00237 -0.00504
K13 -0.00197 0.00145 0.00185
K14 -0.00017 -0.00161 0.00035
K15 -0.00352 0.00391 -0.00007
K16 0.00055 0.00116 0.00056
Ca1 -0.00123 0.00045 0.00139
Br1 -0.00219 -0.00222 0.00088
Br2 0.00106 -0.00156 -0.00018
Br3 -0.00774 0.00704 -0.01272
Br4 0.00098 0.00177 -0.00008
Br5 -0.00033 0.00034 0.00026
Br6 0.00088 -0.00139 -0.00083
Br7 -0.00573 0.00548 0.00114
Br8 0.00115 -0.00009 0.00147
Br9 -0.00038 0.00083 -0.00083
Br10 -0.00069 -0.00129 -0.00236
Br11 -0.00057 -0.00038 -0.00025
Br12 0.00027 -0.00119 -0.00057
Br13 0.00050 0.00083 0.00021
Br14 -0.00059 0.00017 0.00052
Br15 0.00029 0.00007 -0.00075
Br16 0.00098 -0.00259 -0.00056
Br17 0.00050 -0.00043 -0.00072
Br18 0.00076 0.00142 -0.00028
Br19 -0.00012 -0.00050 0.00094
Br20 -0.00030 0.00063 0.00080
Br21 -0.00366 0.01739 0.00420
Br22 -0.01024 0.01349 -0.00117
Br23 0.00040 0.00154 -0.00107
Br24 0.00118 0.00135 0.00062
Br25 -0.00004 -0.00061 0.00073
Br26 -0.00018 -0.00124 -0.00125
Br27 -0.00058 -0.00013 0.00090
Br28 -0.00132 0.00366 0.00261
Br29 0.00098 -0.00122 -0.00175
Br30 0.00344 0.00211 0.00357
Br31 -0.00098 0.00389 -0.00126
Br32 0.00008 -0.00144 -0.00113
Pb1 -0.00035 0.00006 -0.00051
Pb2 -0.00308 0.00069 0.00223
Pb3 0.00418 0.00563 -0.00176
Pb4 -0.00092 -0.00381 0.00322
Pb5 -0.00224 -0.00079 -0.00133
Pb6 0.00011 0.00132 0.00463
Pb7 0.00261 0.00043 -0.00357
Pb8 -0.00640 -0.00254 0.00009
Pb9 0.01422 -0.00435 0.00222
Pb10 -0.00227 0.00014 -0.00202
Pb11 0.02217 -0.05565 0.00654

Pb11 moved by 0.00646 -0.01354 -0.00002
O1 0.00067 -0.00158 0.00012
O2 0.00553 0.00412 -0.00545
O3 0.00494 0.00168 0.00070
O4 0.00070 0.00277 -0.00116
K1 0.00004 -0.00028 -0.00119
K2 0.00095 -0.00102 -0.00064
K3 -0.00079 0.00014 0.00083
K4 0.00441 -0.00079 0.00360
K5 -0.00315 0.00099 -0.00181
K6 -0.00025 -0.00019 -0.00158
K7 0.00047 0.00096 0.00026
K8 0.00203 0.00082 -0.00300
K9 0.00096 -0.00083 0.00020
K10 -0.00228 -0.00234 0.00365
K11 0.00111 -0.00142 -0.00299
K12 -0.00076 -0.00227 0.00378
K13 -0.00184 0.00138 0.00174
K14 -0.00043 -0.00175 0.00018
K15 0.00348 -0.00568 0.00120
K16 0.00066 0.00039 0.00096
Ca1 -0.00139 0.00034 0.00048
Br1 0.00051 0.00030 -0.00122
Br2 -0.00215 0.00392 -0.00162
Br3 0.00751 -0.00685 0.00797
Br4 0.00058 0.00212 0.00108
Br5 -0.00113 0.00113 0.00132
Br6 0.00086 -0.00136 -0.00025
Br7 0.00403 -0.00404 0.00029
Br8 -0.00028 0.00133 -0.00105
Br9 -0.00043 0.00095 -0.00040
Br10 0.00106 0.00101 -0.00088
Br11 -0.00177 0.00026 -0.00057
Br12 0.00077 -0.00164 0.00018
Br13 -0.00132 -0.00044 0.00003
Br14 -0.00066 0.00054 0.00042
Br15 0.00154 -0.00008 -0.00070
Br16 -0.00252 0.00063 -0.00152
Br17 0.00109 -0.00222 -0.00001
Br18 0.00042 0.00178 0.00032
Br19 0.00015 -0.00098 0.00097
Br20 -0.00014 0.00054 0.00091
Br21 0.00381 -0.01766 -0.00485
Br22 0.00810 -0.01585 0.00275
Br23 0.00042 0.00181 -0.00150
Br24 -0.00031 0.00116 0.00189
Br25 0.00120 0.00033 0.00007
Br26 0.00035 -0.00229 0.00016
Br27 -0.00125 -0.00043 0.00033
Br28 -0.00010 -0.00392 -0.00063
Br29 -0.00001 0.00085 0.00157
Br30 -0.00236 0.00095 -0.00103
Br31 0.00322 -0.00138 -0.00122
Br32 0.00021 -0.00125 -0.00058
Pb1 0.00087 0.00001 -0.00331
Pb2 -0.00299 0.00069 0.00137
Pb3 -0.00723 -0.00762 0.00309
Pb4 -0.00111 -0.00382 0.00156
Pb5 0.00358 -0.00285 -0.00420
Pb6 -0.00003 0.00135 0.00215
Pb7 0.00050 0.00660 0.00199
Pb8 -0.00538 0.00138 0.00521
Pb9 -0.00878 -0.00667 -0.00530
Pb10 0.00044 -0.00139 -0.00263
Pb11 -0.01634 0.05766 -0.00203

Pb11 moved by -0.00284 -0.00414 0.01413
O1 -0.00133 -0.00083 -0.00450
O2 -0.00337 0.00539 0.00029
O3 -0.00108 -0.00003 0.00624
O4 0.00167 0.00472 -0.00466
K1 -0.00229 -0.00161 -0.00027
K2 0.00105 -0.00070 -0.00050
K3 -0.00096 0.00015 0.00458
K4 0.00217 -0.00021 -0.00163
K5 0.00105 0.00114 -0.00399
K6 -0.00057 0.00004 -0.00035
K7 0.00037 0.00069 0.00162
K8 -0.00213 0.00350 0.00071
K9 0.00185 -0.00049 0.00204
K10 0.00048 -0.00433 0.00028
K11 0.00046 0.00049 -0.00064
K12 0.00067 -0.00840 0.00422
K13 -0.00209 0.00139 0.00275
K14 -0.00029 -0.00177 0.00103
K15 0.00014 -0.00140 0.00007
K16 0.00067 -0.00021 0.00168
Ca1 -0.00099 0.00094 0.00317
Br1 -0.00096 -0.00033 0.00043
Br2 -0.00096 0.00124 0.00011
Br3 0.00864 -0.00469 0.02192
Br4 0.00090 0.00165 -0.00108
Br5 -0.00048 0.00051 0.00057
Br6 0.00151 -0.00097 -0.00228
Br7 -0.00009 -0.00014 0.00404
Br8 -0.00025 0.00133 -0.00054
Br9 -0.00077 0.00012 -0.00180
Br10 0.00044 0.00070 -0.00060
Br11 -0.00173 0.00085 -0.00102
Br12 -0.00035 -0.00117 -0.00212
Br13 -0.00059 -0.00072 0.00114
Br14 -0.00067 0.00071 -0.00029
Br15 0.00187 0.00123 -0.00204
Br16 0.00017 -0.00031 -0.00018
Br17 0.00076 -0.00306 -0.00194
Br18 0.00075 0.00142 -0.00077
Br19 0.00069 -0.00016 -0.00074
Br20 -0.00021 0.00039 -0.00017
Br21 -0.00071 -0.00070 0.00473
Br22 -0.00082 -0.00555 0.00333
Br23 0.00038 0.00211 -0.00304
Br24 0.00154 -0.00002 0.00119
Br25 0.00128 0.00044 0.00184
Br26 -0.00025 -0.00240 -0.00172
Br27 -0.00123 -0.00127 0.00109
Br28 -0.00993 -0.00309 0.01896
Br29 0.00063 -0.00057 -0.00032
Br30 -0.00065 0.00175 0.00359
Br31 -0.00276 -0.00131 -0.00176
Br32 -0.00015 -0.00153 -0.00160
Pb1 -0.00102 -0.00187 0.00118
Pb2 -0.00249 0.00039 0.00478
Pb3 -0.00228 -0.00306 -0.00098
Pb4 -0.00142 -0.00414 0.00468
Pb5 -0.00133 0.00162 -0.00510
Pb6 0.00109 0.00225 0.01025
Pb7 0.00852 0.00300 0.00008
Pb8 -0.00897 -0.00340 -0.00868
Pb9 0.00550 -0.00180 -0.00511
Pb10 -0.00068 -0.00071 -0.00064
Pb11 0.01155 0.02279 -0.05154

Pb11 moved by 0.00284 0.00414 -0.01413
O1 0.00252 -0.00189 0.00328
O2 0.00887 0.01186 -0.00790
O3 0.00035 -0.00504 -0.00058
O4 -0.00011 0.00135 0.00096
K1 0.00027 0.00074 -0.00204
K2 0.00113 -0.00099 -0.00089
K3 0.00144 -0.00103 -0.00326
K4 -0.00200 0.00133 0.00497
K5 -0.00153 -0.00267 0.00234
K6 -0.00015 -0.00032 -0.00215
K7 0.00072 0.00123 -0.00102
K8 0.00140 -0.00182 -0.00135
K9 -0.00122 -0.00139 -0.00280
K10 0.00130 0.00366 0.00190
K11 0.00017 0.00016 0.00103
K12 0.00383 0.00362 -0.00544
K13 -0.00172 0.00144 0.00085
K14 -0.00030 -0.00159 -0.00051
K15 -0.00019 -0.00037 0.00104
K16 0.00054 0.00177 -0.00016
Ca1 -0.00163 -0.00015 -0.00129
Br1 -0.00071 -0.00158 -0.00076
Br2 -0.00012 0.00114 -0.00194
Br3 -0.00968 0.00517 -0.02796
Br4 0.00065 0.00224 0.00209
Br5 -0.00097 0.00096 0.00099
Br6 0.00024 -0.00178 0.00119
Br7 -0.00182 0.00154 -0.00253
Br8 0.00113 -0.00009 0.00098
Br9 -0.00005 0.00165 0.00056
Br10 -0.00008 -0.00101 -0.00266
Br11 -0.00062 -0.00098 0.00020
Br12 0.00137 -0.00165 0.00171
Br13 -0.00021 0.00113 -0.00090
Br14 -0.00057 0.00001 0.00123
Br15 -0.00005 -0.00125 0.00060
Br16 -0.00174 -0.00167 -0.00189
Br17 0.00083 0.00041 0.00120
Br18 0.00043 0.00177 0.00080
Br19 -0.00065 -0.00130 0.00264
Br20 -0.00023 0.00078 0.00189
Br21 0.00085 0.00212 -0.00504
Br22 -0.00079 0.00163 -0.00195
Br23 0.00044 0.00125 0.00047
Br24 -0.00068 0.00255 0.00131
Br25 -0.00012 -0.00071 -0.00104
Br26 0.00040 -0.00114 0.00063
Br27 -0.00062 0.00070 0.00014
Br28 0.00940 0.00310 -0.01762
Br29 0.00034 0.00021 0.00017
Br30 0.00178 0.00134 -0.00099
Br31 0.00493 0.00382 -0.00044
Br32 0.00044 -0.00117 -0.00011
Pb1 0.00156 0.00196 -0.00500
Pb2 -0.00358 0.00099 -0.00117
Pb3 -0.00073 0.00112 0.00230
Pb4 -0.00062 -0.00347 0.00012
Pb5 0.00264 -0.00533 -0.00038
Pb6 -0.00100 0.00044 -0.00341
Pb7 -0.00527 0.00398 -0.00168
Pb8 -0.00277 0.00229 0.01406
Pb9 -0.00016 -0.00915 0.00192
Pb10 -0.00115 -0.00055 -0.00403
Pb11 -0.00614 -0.02135 0.05735
```

### The stretched cell

Its vectors, as rows in Å, are:

```
11.7639  -0.0007   0.0045
-5.1869  10.8722  -0.0100
-3.2650  -4.8028  16.2340
```

It returned this stress in GPa, positive in tension:

```
 0.1940   0.0005  -0.0005
 0.0005   0.1950  -0.0010
-0.0005  -0.0010   0.1938
```

So its pressure is -0.1928 GPa from the relaxed cell's -0.0014, at a volume +1.20% from it. The largest force left on an atom is 9.9 meV/Å. Its displaced cells returned these forces in eV/Å, with the shifts in Å:

```
at rest
O1 0.00057 -0.00143 -0.00059
O2 0.00200 0.00860 -0.00453
O3 -0.00035 -0.00256 0.00282
O4 0.00066 0.00308 -0.00185
K1 -0.00098 -0.00047 -0.00114
K2 0.00104 -0.00081 -0.00070
K3 0.00023 -0.00051 0.00064
K4 0.00008 0.00063 0.00169
K5 -0.00031 -0.00080 -0.00081
K6 -0.00035 -0.00022 -0.00125
K7 0.00059 0.00094 0.00025
K8 -0.00037 0.00088 -0.00033
K9 0.00035 -0.00101 -0.00041
K10 0.00086 -0.00034 0.00111
K11 0.00032 0.00035 0.00016
K12 0.00220 -0.00243 -0.00065
K13 -0.00188 0.00143 0.00177
K14 -0.00034 -0.00170 0.00023
K15 0.00001 -0.00095 0.00058
K16 0.00060 0.00082 0.00070
Ca1 -0.00125 0.00044 0.00094
Br1 -0.00082 -0.00085 -0.00014
Br2 -0.00062 0.00107 -0.00091
Br3 0.00006 0.00008 -0.00201
Br4 0.00075 0.00193 0.00054
Br5 -0.00071 0.00074 0.00079
Br6 0.00081 -0.00127 -0.00051
Br7 -0.00074 0.00069 0.00071
Br8 0.00043 0.00064 0.00020
Br9 -0.00045 0.00093 -0.00059
Br10 0.00021 -0.00018 -0.00169
Br11 -0.00111 -0.00004 -0.00045
Br12 0.00059 -0.00146 -0.00019
Br13 -0.00038 0.00021 0.00012
Br14 -0.00058 0.00036 0.00051
Br15 0.00082 0.00004 -0.00070
Br16 -0.00071 -0.00096 -0.00102
Br17 0.00076 -0.00125 -0.00032
Br18 0.00056 0.00149 0.00004
Br19 0.00007 -0.00066 0.00093
Br20 -0.00021 0.00055 0.00084
Br21 0.00012 0.00081 -0.00016
Br22 -0.00084 -0.00180 0.00069
Br23 0.00039 0.00166 -0.00124
Br24 0.00041 0.00130 0.00124
Br25 0.00050 -0.00009 0.00040
Br26 0.00009 -0.00178 -0.00062
Br27 -0.00092 -0.00022 0.00040
Br28 -0.00049 -0.00009 0.00075
Br29 0.00049 -0.00016 0.00001
Br30 0.00053 0.00146 0.00121
Br31 0.00086 0.00132 -0.00101
Br32 0.00020 -0.00136 -0.00079
Pb1 0.00017 -0.00006 -0.00184
Pb2 -0.00291 0.00071 0.00185
Pb3 -0.00145 -0.00090 0.00071
Pb4 -0.00099 -0.00391 0.00235
Pb5 0.00067 -0.00181 -0.00270
Pb6 -0.00004 0.00133 0.00321
Pb7 0.00160 0.00377 -0.00094
Pb8 -0.00571 -0.00052 0.00367
Pb9 0.00324 -0.00593 -0.00149
Pb10 -0.00091 -0.00061 -0.00236
Pb11 0.00259 0.00080 0.00187

O1 moved by 0.01500 0.00000 0.00001
O1 -0.10329 -0.01552 -0.01404
O2 0.00149 0.00842 -0.00497
O3 -0.00003 -0.00224 0.00249
O4 -0.01125 0.00659 0.00573
K1 -0.00116 -0.00049 -0.00094
K2 0.00029 -0.00084 -0.00005
K3 0.00019 -0.00125 -0.00011
K4 0.00003 0.00070 0.00125
K5 -0.00006 -0.00048 -0.00103
K6 -0.00209 0.00043 -0.00104
K7 0.00071 -0.00092 0.00016
K8 -0.00116 0.00105 -0.00107
K9 0.00007 -0.00031 -0.00044
K10 0.00062 -0.00046 0.00138
K11 0.00057 0.00031 -0.00133
K12 0.00206 -0.00288 -0.00056
K13 -0.00408 0.00147 0.00263
K14 0.00025 -0.00186 0.00053
K15 0.00001 -0.00090 0.00048
K16 -0.00127 0.00099 0.00046
Ca1 0.02485 0.02255 0.00313
Br1 -0.00068 -0.00065 -0.00086
Br2 -0.00028 0.00118 -0.00063
Br3 0.00060 0.00008 -0.00089
Br4 -0.00082 -0.00149 0.00208
Br5 0.00174 -0.00109 -0.00112
Br6 0.00700 -0.00073 -0.00228
Br7 -0.00055 0.00074 0.00093
Br8 0.00052 0.00076 0.00030
Br9 -0.00150 -0.00493 -0.00033
Br10 -0.00150 0.00116 -0.00491
Br11 -0.00144 -0.00054 0.00143
Br12 -0.00471 0.00276 -0.00154
Br13 -0.00045 -0.00028 0.00041
Br14 -0.00033 -0.00089 -0.00124
Br15 0.00104 0.00285 -0.00090
Br16 -0.00070 -0.00090 -0.00103
Br17 -0.00219 -0.00096 0.00303
Br18 0.00237 -0.00011 -0.00035
Br19 0.00046 0.00000 0.00083
Br20 0.00285 0.00422 -0.00060
Br21 0.00007 0.00102 0.00006
Br22 -0.00103 -0.00201 0.00072
Br23 0.00112 0.00165 -0.00123
Br24 0.00121 0.00131 0.00238
Br25 0.00072 -0.00024 0.00037
Br26 -0.00253 -0.00057 -0.00820
Br27 -0.00096 -0.00031 0.00012
Br28 -0.00085 -0.00013 0.00096
Br29 0.00068 -0.00114 -0.00008
Br30 0.00056 0.00130 0.00072
Br31 -0.00109 0.00377 0.00476
Br32 0.00798 -0.00227 0.00076
Pb1 0.00221 -0.00078 -0.00482
Pb2 0.02417 -0.00442 0.00001
Pb3 -0.00186 -0.00080 0.00187
Pb4 0.02209 -0.00706 -0.00854
Pb5 -0.00060 -0.00095 -0.00231
Pb6 0.03682 -0.00449 0.02517
Pb7 0.00329 0.00428 0.00066
Pb8 -0.00569 -0.00073 0.00379
Pb9 0.00405 -0.00549 -0.00059
Pb10 -0.00103 0.00176 -0.00149
Pb11 0.00247 0.00074 -0.00009

O1 moved by -0.01500 0.00000 -0.00001
O1 0.10494 0.01184 0.01379
O2 0.00252 0.00878 -0.00408
O3 -0.00068 -0.00287 0.00316
O4 0.01255 -0.00028 -0.00955
K1 -0.00079 -0.00046 -0.00135
K2 0.00180 -0.00077 -0.00134
K3 0.00027 0.00024 0.00138
K4 0.00014 0.00057 0.00214
K5 -0.00056 -0.00111 -0.00059
K6 0.00139 -0.00088 -0.00147
K7 0.00046 0.00281 0.00033
K8 0.00042 0.00070 0.00042
K9 0.00063 -0.00171 -0.00038
K10 0.00110 -0.00023 0.00083
K11 0.00007 0.00039 0.00163
K12 0.00234 -0.00197 -0.00073
K13 0.00032 0.00140 0.00092
K14 -0.00092 -0.00155 -0.00007
K15 0.00000 -0.00100 0.00068
K16 0.00247 0.00066 0.00091
Ca1 -0.02668 -0.02014 -0.00121
Br1 -0.00096 -0.00106 0.00059
Br2 -0.00095 0.00096 -0.00119
Br3 -0.00048 0.00008 -0.00313
Br4 0.00231 0.00534 -0.00098
Br5 -0.00313 0.00254 0.00268
Br6 -0.00555 -0.00182 0.00128
Br7 -0.00093 0.00064 0.00048
Br8 0.00033 0.00054 0.00010
Br9 0.00061 0.00684 -0.00086
Br10 0.00192 -0.00153 0.00154
Br11 -0.00079 0.00046 -0.00232
Br12 0.00592 -0.00565 0.00118
Br13 -0.00032 0.00071 -0.00017
Br14 -0.00083 0.00161 0.00228
Br15 0.00062 -0.00274 -0.00050
Br16 -0.00072 -0.00102 -0.00101
Br17 0.00370 -0.00154 -0.00368
Br18 -0.00125 0.00309 0.00042
Br19 -0.00032 -0.00132 0.00103
Br20 -0.00325 -0.00313 0.00228
Br21 0.00018 0.00060 -0.00038
Br22 -0.00066 -0.00159 0.00065
Br23 -0.00034 0.00167 -0.00125
Br24 -0.00038 0.00129 0.00010
Br25 0.00028 0.00006 0.00043
Br26 0.00268 -0.00298 0.00697
Br27 -0.00089 -0.00012 0.00068
Br28 -0.00012 -0.00006 0.00054
Br29 0.00029 0.00083 0.00009
Br30 0.00049 0.00163 0.00169
Br31 0.00280 -0.00113 -0.00680
Br32 -0.00743 -0.00044 -0.00229
Pb1 -0.00187 0.00064 0.00117
Pb2 -0.02933 0.00478 0.00374
Pb3 -0.00104 -0.00100 -0.00045
Pb4 -0.02460 -0.00087 0.01428
Pb5 0.00192 -0.00266 -0.00309
Pb6 -0.03819 0.00744 -0.02072
Pb7 -0.00010 0.00327 -0.00255
Pb8 -0.00572 -0.00031 0.00356
Pb9 0.00243 -0.00636 -0.00240
Pb10 -0.00079 -0.00299 -0.00323
Pb11 0.00269 0.00086 0.00384

O1 moved by -0.00646 0.01354 -0.00001
O1 0.03166 -0.10974 0.01893
O2 0.00267 0.00811 -0.00476
O3 -0.00007 -0.00269 0.00251
O4 0.01059 0.01287 -0.02506
K1 -0.00077 -0.00047 -0.00137
K2 0.00078 -0.00093 -0.00039
K3 -0.00032 -0.00117 0.00044
K4 0.00036 0.00050 0.00233
K5 0.00007 -0.00088 -0.00119
K6 0.00031 -0.00072 -0.00184
K7 -0.00086 0.00058 0.00033
K8 0.00009 0.00081 0.00022
K9 0.00155 -0.00286 -0.00102
K10 0.00087 -0.00031 0.00124
K11 -0.00014 0.00125 0.00054
K12 0.00201 -0.00229 -0.00117
K13 -0.00034 0.00198 0.00114
K14 -0.00057 -0.00306 0.00092
K15 0.00002 -0.00101 0.00073
K16 0.00158 0.00096 0.00061
Ca1 0.00783 0.02996 0.00145
Br1 -0.00078 -0.00071 -0.00040
Br2 -0.00076 0.00097 -0.00116
Br3 -0.00029 0.00051 -0.00232
Br4 0.00234 0.00710 -0.00051
Br5 -0.00109 0.00102 0.00101
Br6 -0.00154 -0.00241 0.00111
Br7 -0.00084 0.00066 0.00053
Br8 -0.00032 0.00150 -0.00039
Br9 -0.00697 0.01256 -0.00436
Br10 0.00114 -0.00166 -0.00091
Br11 -0.00196 0.00027 -0.00289
Br12 0.00639 0.00085 0.00832
Br13 -0.00077 0.00133 -0.00054
Br14 -0.00136 0.00240 0.00301
Br15 0.00145 -0.00198 -0.00063
Br16 -0.00070 -0.00097 -0.00115
Br17 0.00080 -0.00089 0.00305
Br18 -0.00024 0.00243 0.00015
Br19 0.00021 -0.00088 0.00108
Br20 0.00259 0.00350 0.00029
Br21 0.00019 0.00064 -0.00016
Br22 -0.00099 -0.00176 0.00047
Br23 -0.00046 0.00270 -0.00108
Br24 0.00058 0.00133 0.00094
Br25 0.00034 0.00001 0.00028
Br26 0.00223 -0.00320 -0.00322
Br27 -0.00087 -0.00056 0.00035
Br28 0.00009 0.00009 0.00016
Br29 -0.00006 0.00078 -0.00003
Br30 0.00066 0.00133 0.00105
Br31 0.00203 -0.00070 -0.00487
Br32 -0.00159 -0.00508 -0.00097
Pb1 -0.00134 -0.00306 0.00411
Pb2 -0.02486 0.02534 0.00408
Pb3 -0.00138 -0.00100 0.00097
Pb4 -0.01296 0.01356 0.00687
Pb5 0.00072 -0.00237 -0.00261
Pb6 -0.01822 0.02023 -0.00769
Pb7 0.00075 0.00584 -0.00189
Pb8 -0.00595 -0.00030 0.00427
Pb9 0.00288 -0.00619 -0.00047
Pb10 0.00125 -0.00500 -0.00150
Pb11 0.00232 0.00085 0.00309

O1 moved by 0.00646 -0.01354 0.00001
O1 -0.03335 0.11008 -0.02000
O2 0.00133 0.00911 -0.00429
O3 -0.00064 -0.00242 0.00314
O4 -0.00940 -0.00689 0.02172
K1 -0.00119 -0.00048 -0.00091
K2 0.00131 -0.00068 -0.00101
K3 0.00079 0.00016 0.00084
K4 -0.00020 0.00077 0.00105
K5 -0.00070 -0.00070 -0.00043
K6 -0.00101 0.00030 -0.00066
K7 0.00204 0.00129 0.00016
K8 -0.00084 0.00094 -0.00088
K9 -0.00086 0.00085 0.00018
K10 0.00084 -0.00038 0.00098
K11 0.00078 -0.00055 -0.00022
K12 0.00240 -0.00256 -0.00011
K13 -0.00345 0.00086 0.00240
K14 -0.00012 -0.00034 -0.00046
K15 -0.00001 -0.00089 0.00044
K16 -0.00040 0.00066 0.00078
Ca1 -0.00943 -0.02850 0.00044
Br1 -0.00086 -0.00100 0.00013
Br2 -0.00046 0.00118 -0.00066
Br3 0.00043 -0.00035 -0.00170
Br4 -0.00088 -0.00330 0.00161
Br5 -0.00028 0.00041 0.00053
Br6 0.00321 -0.00013 -0.00213
Br7 -0.00064 0.00071 0.00088
Br8 0.00116 -0.00021 0.00077
Br9 0.00594 -0.01041 0.00311
Br10 -0.00074 0.00131 -0.00250
Br11 -0.00024 -0.00035 0.00204
Br12 -0.00529 -0.00382 -0.00884
Br13 0.00001 -0.00092 0.00080
Br14 0.00021 -0.00169 -0.00201
Br15 0.00019 0.00211 -0.00077
Br16 -0.00071 -0.00095 -0.00089
Br17 0.00073 -0.00163 -0.00366
Br18 0.00137 0.00053 -0.00008
Br19 -0.00008 -0.00043 0.00078
Br20 -0.00302 -0.00241 0.00139
Br21 0.00006 0.00099 -0.00016
Br22 -0.00069 -0.00184 0.00090
Br23 0.00126 0.00063 -0.00139
Br24 0.00024 0.00126 0.00154
Br25 0.00067 -0.00019 0.00052
Br26 -0.00208 -0.00038 0.00202
Br27 -0.00099 0.00014 0.00045
Br28 -0.00107 -0.00028 0.00134
Br29 0.00104 -0.00111 0.00003
Br30 0.00039 0.00159 0.00136
Br31 -0.00033 0.00337 0.00288
Br32 0.00202 0.00242 -0.00060
Pb1 0.00171 0.00294 -0.00783
Pb2 0.02152 -0.02744 -0.00019
Pb3 -0.00152 -0.00080 0.00046
Pb4 0.01100 -0.02147 -0.00212
Pb5 0.00059 -0.00123 -0.00278
Pb6 0.01782 -0.01775 0.01356
Pb7 0.00246 0.00168 0.00001
Pb8 -0.00546 -0.00074 0.00307
Pb9 0.00360 -0.00566 -0.00252
Pb10 -0.00303 0.00381 -0.00315
Pb11 0.00285 0.00075 0.00064

O1 moved by -0.00284 -0.00418 0.01412
O1 0.01282 0.05110 -0.11366
O2 0.00062 0.00818 -0.00160
O3 -0.00206 -0.00366 0.00522
O4 0.00633 -0.02142 0.01059
K1 -0.00100 -0.00063 -0.00175
K2 0.00191 -0.00022 -0.00127
K3 0.00035 -0.00022 0.00139
K4 -0.00024 0.00074 0.00085
K5 -0.00061 -0.00143 -0.00199
K6 -0.00013 -0.00038 0.00034
K7 0.00059 0.00155 0.00225
K8 -0.00112 0.00101 -0.00170
K9 0.00015 -0.00096 0.00072
K10 0.00133 0.00002 -0.00044
K11 -0.00052 0.00010 -0.00024
K12 0.00188 -0.00283 -0.00146
K13 -0.00185 0.00107 0.00275
K14 -0.00031 -0.00061 0.00035
K15 0.00001 -0.00089 -0.00041
K16 0.00128 0.00081 0.00140
Ca1 -0.01137 -0.01521 0.01216
Br1 -0.00131 -0.00138 0.00204
Br2 -0.00090 0.00067 -0.00027
Br3 0.00068 0.00005 -0.00024
Br4 0.00134 0.00055 -0.00182
Br5 -0.00628 0.00451 0.00538
Br6 -0.00053 -0.00045 -0.00804
Br7 -0.00080 0.00081 0.00164
Br8 0.00043 0.00080 0.00097
Br9 0.00174 -0.00340 -0.00253
Br10 0.00189 -0.00095 0.00429
Br11 0.00032 -0.00003 -0.00073
Br12 -0.00061 0.00566 -0.00093
Br13 0.00014 -0.00009 0.00103
Br14 -0.00064 -0.00041 -0.00043
Br15 -0.00153 -0.00447 -0.00025
Br16 -0.00028 -0.00122 -0.00014
Br17 0.00263 0.00289 -0.00093
Br18 0.00238 0.00037 -0.00072
Br19 0.00051 -0.00032 0.00065
Br20 -0.00166 -0.00129 0.00026
Br21 0.00018 0.00138 0.00059
Br22 -0.00025 -0.00160 0.00186
Br23 0.00026 0.00118 -0.00236
Br24 0.00000 0.00145 0.00100
Br25 0.00072 -0.00029 0.00150
Br26 -0.00489 -0.00655 0.01134
Br27 -0.00151 0.00013 0.00111
Br28 -0.00098 -0.00030 0.00235
Br29 0.00083 -0.00110 0.00035
Br30 -0.00009 0.00250 0.00383
Br31 -0.00046 0.00339 0.00448
Br32 0.00021 0.00000 -0.00270
Pb1 -0.00238 0.00596 -0.00554
Pb2 -0.00623 -0.00340 0.02110
Pb3 -0.00084 -0.00033 -0.00364
Pb4 -0.01097 -0.00730 0.03214
Pb5 0.00253 -0.00282 -0.00657
Pb6 0.01409 -0.00785 0.03928
Pb7 0.00357 0.00124 -0.00439
Pb8 -0.00512 -0.00047 0.00089
Pb9 0.00389 -0.00492 -0.00590
Pb10 -0.00108 0.00098 -0.00173
Pb11 0.00294 0.00029 -0.00175

O1 moved by 0.00284 0.00418 -0.01412
O1 -0.00815 -0.05349 0.11078
O2 0.00338 0.00901 -0.00745
O3 0.00135 -0.00146 0.00043
O4 -0.00493 0.02700 -0.01399
K1 -0.00096 -0.00032 -0.00055
K2 0.00016 -0.00140 -0.00013
K3 0.00012 -0.00079 -0.00010
K4 0.00040 0.00053 0.00255
K5 -0.00002 -0.00016 0.00036
K6 -0.00055 -0.00006 -0.00284
K7 0.00057 0.00033 -0.00175
K8 0.00037 0.00074 0.00104
K9 0.00055 -0.00107 -0.00152
K10 0.00039 -0.00071 0.00265
K11 0.00115 0.00060 0.00056
K12 0.00252 -0.00203 0.00016
K13 -0.00189 0.00179 0.00077
K14 -0.00036 -0.00279 0.00010
K15 0.00000 -0.00101 0.00156
K16 -0.00005 0.00083 0.00001
Ca1 0.00899 0.01631 -0.01004
Br1 -0.00033 -0.00032 -0.00231
Br2 -0.00033 0.00146 -0.00155
Br3 -0.00055 0.00011 -0.00377
Br4 0.00018 0.00335 0.00286
Br5 0.00481 -0.00301 -0.00376
Br6 0.00212 -0.00210 0.00701
Br7 -0.00068 0.00056 -0.00022
Br8 0.00043 0.00049 -0.00057
Br9 -0.00262 0.00527 0.00139
Br10 -0.00146 0.00058 -0.00764
Br11 -0.00252 -0.00004 -0.00019
Br12 0.00181 -0.00862 0.00062
Br13 -0.00089 0.00052 -0.00078
Br14 -0.00053 0.00115 0.00149
Br15 0.00315 0.00449 -0.00115
Br16 -0.00113 -0.00070 -0.00189
Br17 -0.00108 -0.00532 0.00030
Br18 -0.00127 0.00263 0.00080
Br19 -0.00038 -0.00101 0.00121
Br20 0.00121 0.00234 0.00143
Br21 0.00007 0.00025 -0.00091
Br22 -0.00144 -0.00200 -0.00049
Br23 0.00050 0.00215 -0.00012
Br24 0.00081 0.00115 0.00146
Br25 0.00028 0.00011 -0.00070
Br26 0.00523 0.00315 -0.01287
Br27 -0.00034 -0.00056 -0.00030
Br28 -0.00001 0.00012 -0.00085
Br29 0.00014 0.00080 -0.00032
Br30 0.00114 0.00043 -0.00141
Br31 0.00216 -0.00073 -0.00646
Br32 0.00013 -0.00272 0.00110
Pb1 0.00267 -0.00604 0.00188
Pb2 0.00039 0.00471 -0.01733
Pb3 -0.00205 -0.00148 0.00504
Pb4 0.00706 -0.00086 -0.02442
Pb5 -0.00117 -0.00081 0.00115
Pb6 -0.01599 0.01069 -0.03464
Pb7 -0.00037 0.00634 0.00249
Pb8 -0.00630 -0.00056 0.00645
Pb9 0.00261 -0.00693 0.00293
Pb10 -0.00075 -0.00223 -0.00301
Pb11 0.00223 0.00132 0.00547

O2 moved by 0.01500 0.00000 0.00001
O1 0.00007 -0.00093 -0.00201
O2 -0.10713 0.04709 0.06110
O3 -0.01319 0.00693 0.00740
O4 0.00090 0.00373 -0.00286
K1 -0.00166 0.00102 -0.00133
K2 0.00131 -0.00224 -0.00151
K3 0.00051 -0.00048 0.00103
K4 -0.00243 0.00037 0.00206
K5 -0.00065 -0.00066 -0.00104
K6 -0.00037 -0.00022 -0.00094
K7 0.00061 0.00096 0.00052
K8 -0.00283 0.00100 -0.00043
K9 0.00005 -0.00103 0.00005
K10 0.00158 -0.00051 0.00034
K11 0.00031 0.00024 0.00022
K12 0.00226 -0.00307 -0.00107
K13 -0.00206 0.00179 0.00099
K14 -0.00031 -0.00143 0.00084
K15 -0.00074 -0.00041 0.00020
K16 0.00060 0.00087 0.00085
Ca1 -0.00108 0.00050 0.00166
Br1 -0.00557 -0.00461 -0.00041
Br2 -0.00062 0.00043 -0.00076
Br3 0.00048 -0.00011 -0.00048
Br4 0.00092 0.00166 -0.00052
Br5 -0.00055 0.00024 0.00043
Br6 0.00109 -0.00116 -0.00099
Br7 0.00045 0.00064 0.00106
Br8 0.00068 0.00072 0.00072
Br9 -0.00049 0.00080 -0.00099
Br10 0.00004 0.00043 -0.00168
Br11 -0.00095 0.00009 -0.00078
Br12 -0.00013 -0.00136 -0.00028
Br13 0.00044 -0.00185 -0.00188
Br14 -0.00098 0.00014 0.00020
Br15 0.00068 0.00023 -0.00097
Br16 0.00131 0.00214 0.00057
Br17 0.00079 -0.00121 -0.00060
Br18 0.00122 0.00212 0.00008
Br19 0.00097 -0.00113 0.00059
Br20 -0.00034 0.00052 0.00059
Br21 -0.00005 0.00210 0.00012
Br22 0.00205 -0.00060 0.00251
Br23 0.00041 0.00157 -0.00148
Br24 0.00031 0.00115 0.00097
Br25 0.00020 -0.00068 0.00125
Br26 -0.00073 -0.00142 -0.00222
Br27 0.00562 -0.00383 0.00725
Br28 -0.00827 -0.00242 -0.00063
Br29 0.00357 -0.00191 -0.00319
Br30 -0.00051 -0.00302 0.00157
Br31 0.01139 0.00633 -0.00812
Br32 -0.00004 -0.00132 -0.00096
Pb1 0.00030 -0.00073 0.00022
Pb2 -0.00279 0.00053 0.00263
Pb3 0.00004 -0.00410 -0.00159
Pb4 -0.00122 -0.00412 0.00331
Pb5 0.00101 0.00030 -0.00235
Pb6 0.00038 0.00123 0.00590
Pb7 0.01565 -0.00236 0.00122
Pb8 0.06274 0.00448 -0.05135
Pb9 0.03602 -0.04086 -0.00920
Pb10 -0.00226 0.00026 -0.00062
Pb11 0.00098 -0.00278 -0.00518

O2 moved by -0.01500 0.00000 -0.00001
O1 0.00109 -0.00192 0.00083
O2 0.10971 -0.03235 -0.06682
O3 0.01240 -0.01211 -0.00166
O4 0.00044 0.00244 -0.00086
K1 -0.00027 -0.00196 -0.00096
K2 0.00078 0.00063 0.00011
K3 -0.00004 -0.00053 0.00026
K4 0.00258 0.00089 0.00133
K5 0.00002 -0.00093 -0.00058
K6 -0.00033 -0.00021 -0.00155
K7 0.00057 0.00093 -0.00002
K8 0.00208 0.00074 -0.00024
K9 0.00065 -0.00099 -0.00086
K10 0.00014 -0.00019 0.00187
K11 0.00032 0.00047 0.00010
K12 0.00213 -0.00177 -0.00023
K13 -0.00169 0.00107 0.00253
K14 -0.00035 -0.00198 -0.00039
K15 0.00075 -0.00149 0.00096
K16 0.00061 0.00077 0.00055
Ca1 -0.00143 0.00037 0.00025
Br1 0.00395 0.00294 0.00016
Br2 -0.00061 0.00171 -0.00107
Br3 -0.00036 0.00028 -0.00354
Br4 0.00058 0.00221 0.00159
Br5 -0.00088 0.00123 0.00116
Br6 0.00053 -0.00137 -0.00003
Br7 -0.00195 0.00073 0.00036
Br8 0.00019 0.00057 -0.00031
Br9 -0.00040 0.00106 -0.00019
Br10 0.00037 -0.00079 -0.00171
Br11 -0.00126 -0.00016 -0.00012
Br12 0.00135 -0.00157 -0.00013
Br13 -0.00121 0.00226 0.00212
Br14 -0.00022 0.00065 0.00078
Br15 0.00097 -0.00015 -0.00044
Br16 -0.00272 -0.00406 -0.00261
Br17 0.00073 -0.00128 -0.00004
Br18 -0.00010 0.00088 0.00000
Br19 -0.00084 -0.00020 0.00128
Br20 -0.00008 0.00057 0.00109
Br21 0.00030 -0.00049 -0.00044
Br22 -0.00373 -0.00296 -0.00110
Br23 0.00037 0.00176 -0.00101
Br24 0.00051 0.00145 0.00150
Br25 0.00079 0.00051 -0.00045
Br26 0.00092 -0.00216 0.00094
Br27 -0.00732 0.00334 -0.00627
Br28 0.00721 0.00219 0.00211
Br29 -0.00256 0.00158 0.00317
Br30 0.00151 0.00595 0.00089
Br31 -0.00998 -0.00382 0.00630
Br32 0.00043 -0.00139 -0.00063
Pb1 0.00003 0.00061 -0.00385
Pb2 -0.00304 0.00090 0.00110
Pb3 -0.00293 0.00229 0.00301
Pb4 -0.00075 -0.00369 0.00141
Pb5 0.00033 -0.00390 -0.00307
Pb6 -0.00050 0.00144 0.00052
Pb7 -0.01252 0.01030 -0.00356
Pb8 -0.07190 -0.00494 0.05524
Pb9 -0.02999 0.03071 0.00637
Pb10 0.00041 -0.00151 -0.00409
Pb11 0.00423 0.00441 0.00895

O2 moved by -0.00646 0.01354 -0.00001
O1 0.00063 -0.00222 -0.00057
O2 0.08674 -0.16683 0.02983
O3 0.01592 0.01136 -0.01662
O4 0.00115 0.00304 -0.00285
K1 0.00119 -0.00263 -0.00136
K2 -0.00012 0.00056 -0.00128
K3 0.00014 -0.00056 0.00063
K4 0.00162 0.00096 0.00207
K5 -0.00021 -0.00123 -0.00038
K6 -0.00032 -0.00011 -0.00129
K7 0.00038 0.00075 0.00038
K8 0.00139 0.00179 -0.00118
K9 0.00039 -0.00106 -0.00038
K10 0.00100 -0.00030 0.00328
K11 0.00017 0.00029 0.00039
K12 0.00113 -0.00347 -0.00091
K13 -0.00128 0.00146 0.00279
K14 0.00014 -0.00252 -0.00092
K15 0.00053 -0.00322 0.00069
K16 0.00062 0.00081 0.00096
Ca1 -0.00127 0.00051 0.00072
Br1 0.00448 0.00429 0.00135
Br2 -0.00068 0.00200 -0.00118
Br3 0.00025 -0.00029 -0.00222
Br4 0.00058 0.00233 0.00121
Br5 -0.00130 0.00131 0.00122
Br6 0.00068 -0.00139 -0.00062
Br7 -0.00103 0.00069 0.00094
Br8 0.00044 0.00144 -0.00017
Br9 -0.00036 0.00067 -0.00047
Br10 0.00064 -0.00060 -0.00358
Br11 -0.00115 -0.00012 -0.00065
Br12 0.00249 -0.00141 -0.00282
Br13 -0.00075 0.00069 0.00053
Br14 -0.00253 0.00619 -0.00261
Br15 0.00089 -0.00015 -0.00094
Br16 -0.00149 -0.00361 -0.00177
Br17 0.00076 -0.00129 -0.00043
Br18 0.00007 0.00100 0.00003
Br19 -0.00054 0.00041 0.00141
Br20 -0.00022 0.00054 0.00098
Br21 0.00135 0.00101 -0.00039
Br22 -0.00759 -0.00596 -0.00390
Br23 0.00023 0.00181 -0.00151
Br24 0.00061 0.00133 0.00130
Br25 -0.00091 0.00230 -0.00075
Br26 0.00073 -0.00513 0.00142
Br27 -0.00896 -0.00133 -0.00320
Br28 0.00224 -0.00012 0.00171
Br29 -0.00606 0.00399 0.00721
Br30 -0.00351 0.01503 0.00625
Br31 0.00168 -0.00400 0.00120
Br32 0.00022 -0.00161 -0.00092
Pb1 0.00013 0.00030 -0.00179
Pb2 -0.00302 0.00125 0.00369
Pb3 -0.00731 -0.00525 0.00359
Pb4 -0.00090 -0.00373 0.00307
Pb5 0.00175 -0.00352 -0.00486
Pb6 -0.00032 0.00323 0.00298
Pb7 -0.00780 0.05392 -0.04161
Pb8 -0.02997 0.01426 0.01904
Pb9 -0.04383 0.08195 0.00653
Pb10 0.00009 -0.00472 -0.00558
Pb11 0.00001 0.00491 0.00232

O2 moved by 0.00646 -0.01354 0.00001
O1 0.00051 -0.00063 -0.00059
O2 -0.07826 0.17851 -0.04256
O3 -0.01642 -0.01621 0.02193
O4 0.00018 0.00311 -0.00082
K1 -0.00315 0.00165 -0.00094
K2 0.00220 -0.00215 -0.00010
K3 0.00033 -0.00046 0.00063
K4 -0.00142 0.00032 0.00131
K5 -0.00041 -0.00038 -0.00123
K6 -0.00037 -0.00033 -0.00121
K7 0.00080 0.00113 0.00010
K8 -0.00212 -0.00003 0.00053
K9 0.00030 -0.00096 -0.00045
K10 0.00070 -0.00037 -0.00104
K11 0.00047 0.00042 -0.00007
K12 0.00328 -0.00140 -0.00038
K13 -0.00248 0.00140 0.00074
K14 -0.00082 -0.00089 0.00136
K15 -0.00049 0.00133 0.00048
K16 0.00059 0.00082 0.00043
Ca1 -0.00123 0.00036 0.00116
Br1 -0.00607 -0.00595 -0.00161
Br2 -0.00055 0.00015 -0.00065
Br3 -0.00011 0.00045 -0.00179
Br4 0.00091 0.00154 -0.00011
Br5 -0.00012 0.00017 0.00037
Br6 0.00094 -0.00114 -0.00039
Br7 -0.00044 0.00069 0.00046
Br8 0.00041 -0.00015 0.00056
Br9 -0.00052 0.00119 -0.00070
Br10 -0.00021 0.00022 0.00018
Br11 -0.00107 0.00004 -0.00023
Br12 -0.00131 -0.00152 0.00244
Br13 -0.00002 -0.00022 -0.00024
Br14 0.00135 -0.00542 0.00361
Br15 0.00075 0.00022 -0.00045
Br16 0.00005 0.00163 -0.00029
Br17 0.00076 -0.00120 -0.00020
Br18 0.00103 0.00198 0.00005
Br19 0.00067 -0.00172 0.00045
Br20 -0.00020 0.00055 0.00070
Br21 -0.00110 0.00062 0.00007
Br22 0.00582 0.00231 0.00521
Br23 0.00055 0.00152 -0.00096
Br24 0.00021 0.00128 0.00117
Br25 0.00193 -0.00246 0.00152
Br26 -0.00055 0.00158 -0.00265
Br27 0.00718 0.00096 0.00403
Br28 -0.00314 -0.00003 -0.00014
Br29 0.00702 -0.00429 -0.00715
Br30 0.00464 -0.01249 -0.00397
Br31 0.00003 0.00662 -0.00326
Br32 0.00017 -0.00111 -0.00066
Pb1 0.00021 -0.00040 -0.00192
Pb2 -0.00280 0.00017 -0.00001
Pb3 0.00437 0.00347 -0.00216
Pb4 -0.00108 -0.00407 0.00162
Pb5 -0.00042 -0.00014 -0.00050
Pb6 0.00024 -0.00057 0.00345
Pb7 0.01089 -0.04855 0.04283
Pb8 0.01824 -0.01505 -0.01162
Pb9 0.04596 -0.08631 -0.00858
Pb10 -0.00190 0.00347 0.00082
Pb11 0.00507 -0.00332 0.00142

O2 moved by -0.00284 -0.00418 0.01412
O1 0.00030 -0.00178 0.00258
O2 0.06882 0.11758 -0.18099
O3 0.00157 -0.03303 0.00945
O4 -0.00059 0.00157 0.00200
K1 -0.00215 0.00030 0.00064
K2 0.00072 -0.00185 0.00035
K3 -0.00024 -0.00061 -0.00083
K4 0.00267 0.00096 0.00071
K5 -0.00010 -0.00081 -0.00113
K6 -0.00032 -0.00038 -0.00218
K7 0.00082 0.00110 -0.00064
K8 0.00024 -0.00024 0.00141
K9 0.00068 -0.00099 -0.00170
K10 -0.00049 0.00060 0.00008
K11 0.00043 0.00045 -0.00058
K12 0.00310 -0.00100 0.00098
K13 -0.00253 0.00113 0.00074
K14 -0.00103 -0.00139 0.00044
K15 0.00070 0.00012 0.00150
K16 0.00054 0.00080 -0.00020
Ca1 -0.00142 0.00013 -0.00200
Br1 -0.00026 -0.00143 -0.00215
Br2 -0.00056 0.00128 -0.00070
Br3 0.00024 0.00024 -0.00209
Br4 0.00055 0.00213 0.00217
Br5 -0.00056 0.00106 0.00131
Br6 0.00054 -0.00134 0.00090
Br7 -0.00003 0.00095 -0.00106
Br8 -0.00028 -0.00028 -0.00097
Br9 -0.00074 0.00140 0.00025
Br10 0.00015 -0.00065 0.00034
Br11 -0.00134 -0.00027 0.00060
Br12 -0.00089 -0.00166 0.00349
Br13 -0.00131 0.00294 0.00305
Br14 0.00269 -0.00676 0.00529
Br15 0.00091 -0.00047 0.00051
Br16 -0.00448 -0.00485 -0.00441
Br17 0.00065 -0.00105 0.00087
Br18 0.00037 0.00123 0.00023
Br19 0.00014 -0.00139 0.00083
Br20 0.00016 0.00088 0.00155
Br21 -0.00089 -0.00008 -0.00017
Br22 -0.00170 -0.00260 -0.00112
Br23 0.00060 0.00159 -0.00007
Br24 0.00029 0.00189 0.00209
Br25 0.00208 -0.00111 0.00006
Br26 -0.00136 0.00126 0.00427
Br27 0.00630 0.00162 -0.00131
Br28 0.00473 0.00278 0.00633
Br29 0.00195 -0.00146 -0.00211
Br30 0.00308 0.00039 -0.00820
Br31 -0.01128 0.00016 0.00066
Br32 0.00064 -0.00118 0.00012
Pb1 0.00043 0.00123 -0.00650
Pb2 -0.00276 0.00056 -0.00257
Pb3 0.00113 0.00681 0.00195
Pb4 -0.00048 -0.00361 -0.00089
Pb5 -0.00030 -0.00404 -0.00174
Pb6 0.00165 0.00028 -0.00008
Pb7 0.00023 -0.05789 0.07456
Pb8 -0.06657 -0.01282 0.07423
Pb9 -0.00371 -0.01041 0.01488
Pb10 0.00079 0.00265 -0.00177
Pb11 -0.00251 -0.00066 0.00676

O2 moved by 0.00284 0.00418 -0.01412
O1 0.00084 -0.00107 -0.00375
O2 -0.07074 -0.09616 0.17256
O3 -0.00224 0.02855 -0.00401
O4 0.00192 0.00459 -0.00569
K1 0.00018 -0.00123 -0.00292
K2 0.00138 0.00024 -0.00172
K3 0.00071 -0.00040 0.00211
K4 -0.00254 0.00030 0.00268
K5 -0.00053 -0.00078 -0.00049
K6 -0.00037 -0.00006 -0.00031
K7 0.00036 0.00079 0.00114
K8 -0.00100 0.00198 -0.00207
K9 0.00002 -0.00103 0.00089
K10 0.00222 -0.00129 0.00211
K11 0.00020 0.00025 0.00090
K12 0.00131 -0.00384 -0.00227
K13 -0.00123 0.00173 0.00280
K14 0.00035 -0.00201 0.00002
K15 -0.00071 -0.00200 -0.00034
K16 0.00066 0.00083 0.00159
Ca1 -0.00108 0.00074 0.00387
Br1 -0.00146 -0.00034 0.00187
Br2 -0.00067 0.00085 -0.00111
Br3 -0.00010 -0.00008 -0.00191
Br4 0.00095 0.00173 -0.00111
Br5 -0.00086 0.00040 0.00027
Br6 0.00107 -0.00120 -0.00191
Br7 -0.00144 0.00043 0.00247
Br8 0.00113 0.00156 0.00137
Br9 -0.00016 0.00046 -0.00142
Br10 0.00026 0.00029 -0.00372
Br11 -0.00087 0.00020 -0.00149
Br12 0.00208 -0.00126 -0.00387
Br13 0.00055 -0.00252 -0.00280
Br14 -0.00383 0.00743 -0.00423
Br15 0.00073 0.00055 -0.00191
Br16 0.00308 0.00296 0.00239
Br17 0.00087 -0.00145 -0.00150
Br18 0.00074 0.00176 -0.00015
Br19 0.00000 0.00006 0.00102
Br20 -0.00057 0.00021 0.00012
Br21 0.00114 0.00173 -0.00015
Br22 0.00010 -0.00094 0.00256
Br23 0.00018 0.00174 -0.00240
Br24 0.00054 0.00071 0.00038
Br25 -0.00109 0.00092 0.00076
Br26 0.00152 -0.00475 -0.00539
Br27 -0.00808 -0.00200 0.00208
Br28 -0.00573 -0.00298 -0.00495
Br29 -0.00088 0.00109 0.00202
Br30 -0.00202 0.00253 0.01051
Br31 0.01272 0.00247 -0.00269
Br32 -0.00025 -0.00153 -0.00170
Pb1 -0.00010 -0.00135 0.00285
Pb2 -0.00306 0.00086 0.00626
Pb3 -0.00399 -0.00858 -0.00059
Pb4 -0.00149 -0.00420 0.00559
Pb5 0.00163 0.00046 -0.00366
Pb6 -0.00172 0.00237 0.00651
Pb7 0.00364 0.06030 -0.07188
Pb8 0.06030 0.01244 -0.07169
Pb9 0.01038 -0.00183 -0.01789
Pb10 -0.00263 -0.00382 -0.00290
Pb11 0.00765 0.00219 -0.00308

O3 moved by 0.01500 0.00000 0.00001
O1 0.00090 -0.00096 -0.00218
O2 -0.01075 0.02047 -0.00162
O3 -0.10247 -0.03363 0.03209
O4 0.00096 0.00321 -0.00319
K1 -0.00102 -0.00003 -0.00161
K2 0.00146 -0.00076 -0.00178
K3 0.00025 -0.00062 0.00090
K4 -0.00148 0.00078 0.00220
K5 0.00034 -0.00174 0.00007
K6 -0.00036 -0.00021 -0.00097
K7 0.00053 0.00095 0.00034
K8 -0.00205 0.00105 -0.00082
K9 0.00024 -0.00099 0.00000
K10 0.00342 -0.00006 -0.00034
K11 -0.00020 0.00031 0.00080
K12 0.00188 -0.00355 -0.00208
K13 -0.00181 0.00144 0.00167
K14 0.00000 -0.00132 0.00036
K15 -0.00136 -0.00055 0.00008
K16 0.00044 0.00085 0.00073
Ca1 -0.00132 0.00072 0.00252
Br1 -0.00493 -0.00366 0.00335
Br2 -0.00001 0.00028 -0.00105
Br3 0.00017 0.00044 -0.00173
Br4 0.00094 0.00154 -0.00067
Br5 -0.00067 0.00034 0.00055
Br6 0.00084 -0.00124 -0.00114
Br7 -0.00021 0.00129 0.00099
Br8 0.00135 0.00057 0.00131
Br9 -0.00038 0.00082 -0.00100
Br10 0.00007 0.00006 -0.00658
Br11 -0.00100 -0.00011 -0.00082
Br12 0.00045 -0.00128 -0.00063
Br13 -0.00013 -0.00044 -0.00096
Br14 -0.00090 0.00008 0.00038
Br15 0.00031 0.00034 -0.00040
Br16 0.00666 -0.00058 0.00016
Br17 0.00082 -0.00115 -0.00096
Br18 0.00094 0.00180 0.00008
Br19 0.00026 -0.00059 0.00101
Br20 -0.00034 0.00036 0.00065
Br21 0.00333 0.00561 -0.00109
Br22 0.00317 0.00030 0.00148
Br23 0.00043 0.00165 -0.00143
Br24 0.00039 0.00142 0.00100
Br25 -0.00365 -0.00367 0.00067
Br26 -0.00105 -0.00056 -0.00435
Br27 -0.00167 -0.00060 0.00204
Br28 -0.00435 0.00199 -0.00008
Br29 0.00438 -0.00310 -0.00338
Br30 -0.00090 -0.00046 0.00346
Br31 0.00183 0.00556 -0.00099
Br32 0.00004 -0.00129 -0.00114
Pb1 0.00052 0.00079 -0.00001
Pb2 -0.00303 0.00050 0.00296
Pb3 0.04345 0.05129 -0.00188
Pb4 -0.00078 -0.00394 0.00426
Pb5 0.00068 -0.00079 -0.00200
Pb6 -0.00086 0.00071 0.00505
Pb7 0.00441 0.00084 -0.00187
Pb8 0.03421 -0.02738 -0.00097
Pb9 0.02742 -0.00861 -0.02041
Pb10 -0.00271 0.00030 -0.00065
Pb11 0.00289 -0.00479 -0.00040

O3 moved by -0.01500 0.00000 -0.00001
O1 0.00024 -0.00190 0.00102
O2 0.01484 -0.00314 -0.00751
O3 0.10184 0.02789 -0.02778
O4 0.00037 0.00295 -0.00050
K1 -0.00093 -0.00092 -0.00068
K2 0.00063 -0.00086 0.00038
K3 0.00022 -0.00040 0.00037
K4 0.00166 0.00050 0.00120
K5 -0.00097 0.00016 -0.00169
K6 -0.00033 -0.00023 -0.00153
K7 0.00064 0.00094 0.00015
K8 0.00130 0.00071 0.00015
K9 0.00046 -0.00103 -0.00081
K10 -0.00189 -0.00058 0.00236
K11 0.00084 0.00039 -0.00048
K12 0.00252 -0.00129 0.00080
K13 -0.00195 0.00142 0.00186
K14 -0.00068 -0.00208 0.00009
K15 0.00137 -0.00136 0.00108
K16 0.00077 0.00079 0.00067
Ca1 -0.00119 0.00015 -0.00065
Br1 0.00331 0.00195 -0.00365
Br2 -0.00123 0.00186 -0.00078
Br3 -0.00004 -0.00029 -0.00229
Br4 0.00055 0.00233 0.00175
Br5 -0.00076 0.00113 0.00104
Br6 0.00078 -0.00130 0.00013
Br7 -0.00127 0.00008 0.00042
Br8 -0.00050 0.00072 -0.00091
Br9 -0.00051 0.00104 -0.00017
Br10 0.00033 -0.00042 0.00320
Br11 -0.00122 0.00003 -0.00007
Br12 0.00074 -0.00164 0.00024
Br13 -0.00064 0.00087 0.00122
Br14 -0.00026 0.00065 0.00065
Br15 0.00134 -0.00026 -0.00101
Br16 -0.00788 -0.00131 -0.00215
Br17 0.00070 -0.00135 0.00033
Br18 0.00017 0.00119 0.00001
Br19 -0.00012 -0.00073 0.00085
Br20 -0.00007 0.00074 0.00102
Br21 -0.00313 -0.00407 0.00079
Br22 -0.00492 -0.00394 -0.00008
Br23 0.00035 0.00168 -0.00105
Br24 0.00043 0.00119 0.00147
Br25 0.00462 0.00354 0.00010
Br26 0.00124 -0.00300 0.00314
Br27 -0.00018 0.00016 -0.00125
Br28 0.00337 -0.00215 0.00156
Br29 -0.00338 0.00277 0.00337
Br30 0.00194 0.00338 -0.00105
Br31 -0.00012 -0.00292 -0.00104
Br32 0.00035 -0.00143 -0.00044
Pb1 -0.00019 -0.00091 -0.00368
Pb2 -0.00279 0.00093 0.00074
Pb3 -0.04580 -0.05093 0.00320
Pb4 -0.00120 -0.00387 0.00043
Pb5 0.00066 -0.00284 -0.00340
Pb6 0.00079 0.00196 0.00137
Pb7 -0.00121 0.00671 0.00001
Pb8 -0.04515 0.02488 0.00828
Pb9 -0.02202 -0.00350 0.01912
Pb10 0.00088 -0.00152 -0.00407
Pb11 0.00226 0.00646 0.00415

O3 moved by -0.00646 0.01354 -0.00001
O1 0.00071 -0.00162 -0.00090
O2 0.01602 0.02129 -0.02810
O3 0.01327 -0.15725 0.00485
O4 0.00094 0.00235 -0.00220
K1 0.00043 -0.00250 -0.00149
K2 0.00045 0.00042 -0.00063
K3 -0.00004 -0.00066 0.00001
K4 0.00159 0.00144 0.00126
K5 0.00006 -0.00267 0.00060
K6 -0.00036 -0.00025 -0.00122
K7 0.00051 0.00090 0.00019
K8 0.00038 0.00112 -0.00045
K9 0.00054 -0.00101 -0.00073
K10 -0.00025 0.00341 0.00172
K11 -0.00016 0.00036 0.00077
K12 0.00132 -0.00411 -0.00173
K13 -0.00157 0.00127 0.00231
K14 0.00022 -0.00191 -0.00053
K15 0.00017 -0.00138 0.00011
K16 0.00066 0.00088 0.00087
Ca1 -0.00121 0.00048 0.00103
Br1 -0.00180 0.00022 0.00578
Br2 -0.00075 0.00158 -0.00106
Br3 0.00059 0.00028 -0.00198
Br4 0.00084 0.00181 0.00045
Br5 -0.00125 0.00149 0.00084
Br6 0.00061 -0.00131 -0.00068
Br7 -0.00087 0.00192 0.00057
Br8 0.00093 0.00066 0.00026
Br9 -0.00051 0.00088 -0.00061
Br10 0.00082 -0.00254 -0.00621
Br11 -0.00109 -0.00047 -0.00045
Br12 0.00095 -0.00147 -0.00066
Br13 -0.00123 0.00223 0.00253
Br14 -0.00100 0.00163 -0.00023
Br15 0.00088 -0.00062 -0.00089
Br16 -0.00081 -0.00779 -0.00036
Br17 0.00075 -0.00106 -0.00054
Br18 0.00043 0.00134 -0.00008
Br19 -0.00023 0.00025 0.00128
Br20 -0.00017 0.00048 0.00101
Br21 0.00483 0.00757 -0.00159
Br22 -0.00163 -0.00199 0.00070
Br23 0.00029 0.00168 -0.00121
Br24 -0.00006 0.00206 0.00079
Br25 -0.00430 0.00781 -0.00181
Br26 0.00078 -0.00291 -0.00005
Br27 -0.00194 -0.00010 -0.00264
Br28 0.00596 0.00438 0.00533
Br29 0.00005 0.00016 0.00027
Br30 0.00207 0.00681 0.00013
Br31 0.00166 -0.00091 -0.00114
Br32 0.00028 -0.00143 -0.00086
Pb1 0.00006 0.00239 -0.00240
Pb2 -0.00312 0.00091 0.00233
Pb3 0.02024 0.06543 0.00199
Pb4 -0.00079 -0.00387 0.00359
Pb5 0.00242 -0.00633 -0.00202
Pb6 -0.00003 0.00157 0.00341
Pb7 0.00021 0.00034 0.00562
Pb8 -0.04536 0.04735 0.00692
Pb9 -0.01027 0.01286 0.00765
Pb10 -0.00102 -0.00119 -0.00277
Pb11 -0.00116 -0.00267 0.00304

O3 moved by 0.00646 -0.01354 0.00001
O1 0.00043 -0.00122 -0.00028
O2 -0.01220 -0.00432 0.01942
O3 -0.01917 0.15578 0.00087
O4 0.00039 0.00382 -0.00150
K1 -0.00240 0.00157 -0.00082
K2 0.00164 -0.00203 -0.00076
K3 0.00051 -0.00035 0.00128
K4 -0.00145 -0.00018 0.00214
K5 -0.00070 0.00109 -0.00223
K6 -0.00034 -0.00019 -0.00127
K7 0.00067 0.00098 0.00031
K8 -0.00115 0.00062 -0.00022
K9 0.00015 -0.00101 -0.00008
K10 0.00189 -0.00408 0.00041
K11 0.00080 0.00035 -0.00045
K12 0.00309 -0.00073 0.00044
K13 -0.00219 0.00159 0.00121
K14 -0.00089 -0.00148 0.00098
K15 -0.00016 -0.00050 0.00104
K16 0.00054 0.00076 0.00052
Ca1 -0.00130 0.00039 0.00087
Br1 0.00018 -0.00194 -0.00602
Br2 -0.00048 0.00055 -0.00076
Br3 -0.00046 -0.00012 -0.00204
Br4 0.00065 0.00205 0.00062
Br5 -0.00017 -0.00003 0.00073
Br6 0.00102 -0.00122 -0.00034
Br7 -0.00060 -0.00055 0.00085
Br8 -0.00007 0.00063 0.00014
Br9 -0.00038 0.00098 -0.00057
Br10 -0.00042 0.00216 0.00285
Br11 -0.00113 0.00039 -0.00044
Br12 0.00023 -0.00145 0.00027
Br13 0.00048 -0.00182 -0.00231
Br14 -0.00016 -0.00092 0.00126
Br15 0.00076 0.00070 -0.00052
Br16 -0.00058 0.00589 -0.00165
Br17 0.00077 -0.00143 -0.00009
Br18 0.00069 0.00165 0.00016
Br19 0.00037 -0.00158 0.00058
Br20 -0.00025 0.00061 0.00066
Br21 -0.00463 -0.00598 0.00129
Br22 -0.00001 -0.00159 0.00071
Br23 0.00049 0.00164 -0.00127
Br24 0.00087 0.00054 0.00167
Br25 0.00524 -0.00781 0.00256
Br26 -0.00062 -0.00062 -0.00122
Br27 0.00009 -0.00032 0.00348
Br28 -0.00705 -0.00463 -0.00393
Br29 0.00099 -0.00052 -0.00032
Br30 -0.00105 -0.00393 0.00231
Br31 0.00004 0.00360 -0.00088
Br32 0.00011 -0.00129 -0.00073
Pb1 0.00028 -0.00253 -0.00126
Pb2 -0.00270 0.00050 0.00138
Pb3 -0.02109 -0.06513 -0.00070
Pb4 -0.00119 -0.00394 0.00112
Pb5 -0.00106 0.00276 -0.00333
Pb6 -0.00006 0.00108 0.00303
Pb7 0.00301 0.00720 -0.00755
Pb8 0.03739 -0.05386 0.00032
Pb9 0.01677 -0.02485 -0.01072
Pb10 -0.00083 -0.00001 -0.00191
Pb11 0.00636 0.00425 0.00066

O3 moved by -0.00284 -0.00418 0.01412
O1 0.00011 -0.00200 0.00222
O2 0.00602 -0.01752 0.00422
O3 0.05737 0.07119 -0.08561
O4 -0.00024 0.00299 0.00059
K1 -0.00124 -0.00032 0.00001
K2 0.00042 -0.00114 -0.00073
K3 0.00006 -0.00052 0.00021
K4 0.00067 0.00030 0.00201
K5 -0.00063 0.00074 -0.00153
K6 -0.00031 -0.00018 -0.00196
K7 0.00063 0.00088 -0.00039
K8 0.00072 0.00084 0.00029
K9 0.00038 -0.00106 -0.00086
K10 -0.00115 -0.00152 0.00325
K11 0.00121 0.00062 -0.00054
K12 0.00260 -0.00120 0.00121
K13 -0.00204 0.00143 0.00127
K14 -0.00068 -0.00199 -0.00031
K15 0.00068 -0.00126 0.00174
K16 0.00044 0.00080 0.00011
Ca1 -0.00122 0.00030 -0.00130
Br1 0.00293 0.00451 -0.00388
Br2 -0.00034 0.00125 -0.00110
Br3 -0.00016 -0.00014 -0.00274
Br4 0.00033 0.00268 0.00256
Br5 -0.00045 0.00041 0.00121
Br6 0.00097 -0.00134 0.00082
Br7 -0.00074 -0.00011 -0.00001
Br8 -0.00040 0.00078 -0.00058
Br9 -0.00036 0.00095 0.00019
Br10 -0.00277 -0.00327 0.00583
Br11 -0.00153 0.00029 0.00007
Br12 0.00072 -0.00153 0.00090
Br13 -0.00034 -0.00034 -0.00024
Br14 -0.00007 0.00015 0.00123
Br15 0.00083 0.00037 0.00033
Br16 -0.00374 0.00175 -0.00319
Br17 0.00066 -0.00162 0.00076
Br18 0.00026 0.00108 0.00036
Br19 0.00000 -0.00051 0.00128
Br20 -0.00008 0.00074 0.00140
Br21 -0.00296 -0.00401 0.00051
Br22 -0.00438 -0.00358 -0.00351
Br23 0.00048 0.00175 -0.00064
Br24 0.00054 0.00122 0.00201
Br25 0.00429 -0.00265 0.00006
Br26 0.00065 -0.00252 0.00300
Br27 0.00026 -0.00001 -0.00039
Br28 -0.00044 0.00233 -0.00030
Br29 -0.00424 0.00335 0.00437
Br30 0.00148 0.00057 -0.00114
Br31 -0.00110 -0.00301 -0.00097
Br32 0.00040 -0.00139 -0.00013
Pb1 0.00096 -0.00232 -0.00487
Pb2 -0.00255 0.00076 -0.00048
Pb3 -0.02104 -0.03282 0.01444
Pb4 -0.00108 -0.00356 -0.00166
Pb5 0.00008 -0.00091 -0.00315
Pb6 0.00079 0.00196 0.00024
Pb7 -0.00138 0.00929 -0.00429
Pb8 -0.00874 -0.01169 0.01996
Pb9 -0.02448 -0.01399 0.04731
Pb10 0.00104 -0.00136 -0.00509
Pb11 0.00189 0.00508 0.00564

O3 moved by 0.00284 0.00418 -0.01412
O1 0.00104 -0.00086 -0.00338
O2 -0.00204 0.03414 -0.01303
O3 -0.05495 -0.07613 0.08751
O4 0.00157 0.00316 -0.00428
K1 -0.00071 -0.00063 -0.00229
K2 0.00166 -0.00047 -0.00066
K3 0.00040 -0.00049 0.00106
K4 -0.00049 0.00098 0.00137
K5 0.00000 -0.00233 -0.00011
K6 -0.00038 -0.00025 -0.00055
K7 0.00055 0.00100 0.00088
K8 -0.00145 0.00091 -0.00094
K9 0.00031 -0.00096 0.00004
K10 0.00269 0.00087 -0.00123
K11 -0.00059 0.00008 0.00085
K12 0.00181 -0.00365 -0.00249
K13 -0.00172 0.00143 0.00227
K14 0.00000 -0.00142 0.00076
K15 -0.00066 -0.00064 -0.00057
K16 0.00077 0.00084 0.00128
Ca1 -0.00128 0.00057 0.00318
Br1 -0.00456 -0.00617 0.00362
Br2 -0.00090 0.00090 -0.00072
Br3 0.00029 0.00030 -0.00127
Br4 0.00117 0.00118 -0.00147
Br5 -0.00099 0.00107 0.00039
Br6 0.00064 -0.00119 -0.00183
Br7 -0.00074 0.00148 0.00141
Br8 0.00124 0.00051 0.00097
Br9 -0.00053 0.00091 -0.00136
Br10 0.00325 0.00301 -0.00938
Br11 -0.00068 -0.00037 -0.00095
Br12 0.00047 -0.00139 -0.00128
Br13 -0.00043 0.00077 0.00052
Br14 -0.00108 0.00057 -0.00020
Br15 0.00081 -0.00029 -0.00172
Br16 0.00227 -0.00369 0.00115
Br17 0.00086 -0.00087 -0.00139
Br18 0.00085 0.00190 -0.00028
Br19 0.00013 -0.00081 0.00058
Br20 -0.00033 0.00035 0.00028
Br21 0.00315 0.00557 -0.00082
Br22 0.00264 -0.00005 0.00482
Br23 0.00030 0.00158 -0.00184
Br24 0.00028 0.00138 0.00047
Br25 -0.00327 0.00248 0.00074
Br26 -0.00047 -0.00104 -0.00423
Br27 -0.00210 -0.00042 0.00117
Br28 -0.00050 -0.00249 0.00185
Br29 0.00518 -0.00365 -0.00433
Br30 -0.00041 0.00237 0.00351
Br31 0.00279 0.00561 -0.00105
Br32 0.00000 -0.00132 -0.00145
Pb1 -0.00063 0.00224 0.00119
Pb2 -0.00328 0.00067 0.00417
Pb3 0.01851 0.03169 -0.01263
Pb4 -0.00088 -0.00425 0.00638
Pb5 0.00125 -0.00272 -0.00227
Pb6 -0.00087 0.00071 0.00617
Pb7 0.00453 -0.00171 0.00240
Pb8 -0.00287 0.01078 -0.01269
Pb9 0.02792 0.00156 -0.04677
Pb10 -0.00285 0.00013 0.00036
Pb11 0.00326 -0.00345 -0.00186

O4 moved by 0.01500 0.00000 0.00001
O1 -0.01135 0.00394 0.00464
O2 0.00224 0.00925 -0.00563
O3 -0.00006 -0.00211 0.00205
O4 -0.10730 0.04914 0.06571
K1 -0.00123 -0.00046 -0.00053
K2 0.00107 -0.00090 -0.00057
K3 0.00016 -0.00124 0.00025
K4 0.00000 0.00093 0.00097
K5 -0.00019 -0.00046 -0.00002
K6 -0.00125 0.00025 -0.00177
K7 -0.00076 -0.00081 -0.00283
K8 -0.00035 0.00089 -0.00012
K9 -0.00020 0.00060 -0.00061
K10 0.00080 -0.00021 0.00250
K11 0.00047 -0.00117 -0.00085
K12 0.00243 -0.00232 -0.00006
K13 -0.00408 0.00115 0.00200
K14 -0.00069 -0.00139 -0.00002
K15 -0.00002 -0.00095 0.00097
K16 -0.00203 0.00095 0.00036
Ca1 0.00061 -0.00182 -0.00074
Br1 -0.00065 -0.00087 -0.00079
Br2 0.00018 0.00168 -0.00097
Br3 0.00040 -0.00009 -0.00256
Br4 -0.00094 -0.00213 0.00102
Br5 0.00302 -0.00132 -0.00280
Br6 0.00330 -0.00087 0.00237
Br7 -0.00066 0.00062 0.00037
Br8 0.00036 0.00045 -0.00005
Br9 -0.00050 0.00077 0.00053
Br10 -0.00113 0.00007 -0.00413
Br11 0.00514 -0.00429 0.00660
Br12 -0.00714 -0.00191 -0.00335
Br13 -0.00097 0.00015 -0.00033
Br14 0.00035 -0.00204 -0.00190
Br15 0.01128 0.00486 -0.00802
Br16 -0.00100 -0.00083 -0.00123
Br17 -0.00381 -0.00494 -0.00055
Br18 0.00050 0.00078 0.00028
Br19 -0.00006 -0.00064 0.00113
Br20 -0.00040 0.00098 0.00121
Br21 0.00005 0.00074 -0.00041
Br22 -0.00080 -0.00184 0.00033
Br23 0.00177 0.00144 -0.00062
Br24 0.00067 0.00143 0.00173
Br25 0.00041 -0.00004 -0.00011
Br26 -0.00058 -0.00143 -0.00073
Br27 -0.00082 -0.00004 0.00002
Br28 -0.00087 -0.00005 0.00028
Br29 0.00065 -0.00065 -0.00037
Br30 0.00071 0.00113 -0.00003
Br31 0.00078 0.00153 -0.00160
Br32 0.00267 0.00168 0.00089
Pb1 0.01474 -0.00357 -0.00193
Pb2 0.06028 0.00221 -0.05280
Pb3 -0.00149 -0.00113 0.00204
Pb4 0.03360 -0.04288 -0.00527
Pb5 -0.00083 -0.00081 -0.00056
Pb6 0.00252 -0.00024 0.00083
Pb7 0.00163 0.00303 0.00123
Pb8 -0.00565 -0.00054 0.00459
Pb9 0.00294 -0.00617 -0.00064
Pb10 -0.00047 0.00168 -0.00219
Pb11 0.00248 0.00086 0.00280

O4 moved by -0.01500 0.00000 -0.00001
O1 0.01245 -0.00684 -0.00574
O2 0.00178 0.00797 -0.00344
O3 -0.00064 -0.00300 0.00359
O4 0.10790 -0.04555 -0.06628
K1 -0.00072 -0.00049 -0.00175
K2 0.00101 -0.00071 -0.00082
K3 0.00030 0.00024 0.00102
K4 0.00017 0.00034 0.00242
K5 -0.00043 -0.00113 -0.00161
K6 0.00055 -0.00069 -0.00074
K7 0.00194 0.00271 0.00334
K8 -0.00040 0.00087 -0.00053
K9 0.00091 -0.00262 -0.00021
K10 0.00090 -0.00048 -0.00029
K11 0.00016 0.00187 0.00116
K12 0.00198 -0.00253 -0.00122
K13 0.00031 0.00171 0.00153
K14 0.00002 -0.00201 0.00048
K15 0.00003 -0.00094 0.00020
K16 0.00324 0.00068 0.00103
Ca1 -0.00312 0.00268 0.00263
Br1 -0.00099 -0.00084 0.00050
Br2 -0.00141 0.00047 -0.00085
Br3 -0.00028 0.00025 -0.00145
Br4 0.00238 0.00601 0.00010
Br5 -0.00442 0.00278 0.00436
Br6 -0.00166 -0.00163 -0.00335
Br7 -0.00082 0.00075 0.00103
Br8 0.00050 0.00084 0.00044
Br9 -0.00040 0.00111 -0.00170
Br10 0.00156 -0.00047 0.00071
Br11 -0.00720 0.00415 -0.00733
Br12 0.00825 -0.00104 0.00292
Br13 0.00017 0.00034 0.00054
Br14 -0.00151 0.00275 0.00292
Br15 -0.00994 -0.00492 0.00679
Br16 -0.00042 -0.00108 -0.00081
Br17 0.00536 0.00248 -0.00007
Br18 0.00061 0.00220 -0.00020
Br19 0.00019 -0.00068 0.00072
Br20 -0.00001 0.00012 0.00046
Br21 0.00019 0.00089 0.00009
Br22 -0.00089 -0.00176 0.00105
Br23 -0.00100 0.00189 -0.00186
Br24 0.00016 0.00117 0.00075
Br25 0.00059 -0.00013 0.00091
Br26 0.00075 -0.00212 -0.00052
Br27 -0.00102 -0.00039 0.00078
Br28 -0.00008 -0.00013 0.00120
Br29 0.00032 0.00034 0.00039
Br30 0.00034 0.00179 0.00243
Br31 0.00093 0.00111 -0.00043
Br32 -0.00227 -0.00441 -0.00247
Pb1 -0.01444 0.00390 -0.00224
Pb2 -0.06442 -0.00049 0.05334
Pb3 -0.00141 -0.00067 -0.00060
Pb4 -0.03626 0.03710 0.01014
Pb5 0.00213 -0.00283 -0.00484
Pb6 -0.00260 0.00289 0.00560
Pb7 0.00156 0.00451 -0.00309
Pb8 -0.00578 -0.00049 0.00277
Pb9 0.00353 -0.00568 -0.00233
Pb10 -0.00135 -0.00289 -0.00254
Pb11 0.00267 0.00075 0.00094

O4 moved by -0.00646 0.01354 -0.00001
O1 0.00884 0.00771 -0.02223
O2 0.00249 0.00856 -0.00531
O3 -0.00037 -0.00343 0.00290
O4 0.09224 -0.16951 0.02850
K1 -0.00089 -0.00055 -0.00114
K2 0.00090 -0.00090 -0.00059
K3 -0.00076 -0.00140 0.00056
K4 0.00067 0.00068 0.00290
K5 -0.00006 -0.00167 -0.00210
K6 0.00040 -0.00249 -0.00107
K7 -0.00075 0.00257 0.00006
K8 -0.00030 0.00085 0.00001
K9 0.00242 -0.00333 -0.00067
K10 0.00077 0.00035 0.00077
K11 -0.00086 0.00162 -0.00038
K12 0.00208 -0.00248 -0.00064
K13 -0.00022 0.00178 0.00202
K14 -0.00027 -0.00203 0.00039
K15 0.00005 -0.00085 0.00053
K16 0.00256 0.00181 -0.00004
Ca1 -0.00553 -0.00140 0.00303
Br1 -0.00094 -0.00093 0.00001
Br2 -0.00131 0.00044 -0.00089
Br3 -0.00029 0.00067 -0.00171
Br4 -0.00237 0.01546 0.00581
Br5 -0.00823 0.00530 0.00853
Br6 -0.00562 -0.00371 -0.00636
Br7 -0.00047 0.00091 0.00039
Br8 0.00063 0.00067 0.00029
Br9 -0.00125 0.00279 -0.00177
Br10 0.00131 -0.00439 0.00170
Br11 -0.00953 -0.00026 -0.00463
Br12 0.00391 -0.00250 0.00141
Br13 -0.00209 0.00573 -0.00231
Br14 -0.00094 0.00105 0.00115
Br15 0.00134 -0.00604 0.00167
Br16 -0.00057 -0.00124 -0.00116
Br17 0.00587 0.00397 0.00077
Br18 0.00032 0.00274 -0.00019
Br19 0.00007 -0.00107 0.00048
Br20 0.00081 0.00114 0.00068
Br21 0.00012 0.00109 0.00003
Br22 -0.00100 -0.00192 0.00057
Br23 -0.00035 0.00177 -0.00085
Br24 0.00030 0.00208 0.00080
Br25 0.00056 -0.00007 0.00070
Br26 0.00135 -0.00163 -0.00194
Br27 -0.00095 -0.00031 0.00021
Br28 0.00144 0.00092 -0.00138
Br29 -0.00018 0.00053 0.00057
Br30 0.00037 0.00183 0.00196
Br31 0.00108 0.00082 -0.00201
Br32 -0.00108 -0.00411 -0.00203
Pb1 -0.00730 0.05094 -0.04365
Pb2 -0.02855 0.01385 0.01969
Pb3 -0.00135 -0.00061 -0.00003
Pb4 -0.05125 0.08552 0.01031
Pb5 0.00195 -0.00607 -0.00606
Pb6 0.00042 0.00243 0.01046
Pb7 0.00148 0.00404 -0.00108
Pb8 -0.00600 0.00005 0.00523
Pb9 0.00335 -0.00571 -0.00101
Pb10 0.00007 -0.00250 -0.00451
Pb11 0.00146 0.00040 0.00261

O4 moved by 0.00646 -0.01354 0.00001
O1 -0.00761 -0.01037 0.02070
O2 0.00152 0.00863 -0.00373
O3 -0.00035 -0.00169 0.00275
O4 -0.08582 0.17008 -0.03562
K1 -0.00106 -0.00040 -0.00115
K2 0.00119 -0.00071 -0.00080
K3 0.00123 0.00038 0.00072
K4 -0.00051 0.00059 0.00049
K5 -0.00057 0.00007 0.00047
K6 -0.00107 0.00206 -0.00142
K7 0.00189 -0.00071 0.00042
K8 -0.00044 0.00090 -0.00067
K9 -0.00173 0.00128 -0.00015
K10 0.00095 -0.00103 0.00144
K11 0.00149 -0.00090 0.00071
K12 0.00232 -0.00238 -0.00067
K13 -0.00350 0.00109 0.00151
K14 -0.00040 -0.00139 0.00007
K15 -0.00004 -0.00105 0.00063
K16 -0.00134 -0.00016 0.00143
Ca1 0.00297 0.00230 -0.00113
Br1 -0.00071 -0.00077 -0.00028
Br2 0.00007 0.00170 -0.00092
Br3 0.00042 -0.00051 -0.00230
Br4 0.00391 -0.01196 -0.00488
Br5 0.00677 -0.00380 -0.00689
Br6 0.00717 0.00115 0.00527
Br7 -0.00102 0.00047 0.00103
Br8 0.00022 0.00063 0.00010
Br9 0.00037 -0.00091 0.00056
Br10 -0.00087 0.00402 -0.00506
Br11 0.00742 0.00024 0.00379
Br12 -0.00264 -0.00045 -0.00171
Br13 0.00130 -0.00525 0.00252
Br14 -0.00024 -0.00027 -0.00007
Br15 0.00032 0.00609 -0.00312
Br16 -0.00084 -0.00068 -0.00088
Br17 -0.00430 -0.00643 -0.00140
Br18 0.00079 0.00026 0.00026
Br19 0.00007 -0.00025 0.00138
Br20 -0.00122 -0.00005 0.00099
Br21 0.00012 0.00054 -0.00034
Br22 -0.00068 -0.00168 0.00081
Br23 0.00112 0.00157 -0.00164
Br24 0.00052 0.00052 0.00167
Br25 0.00045 -0.00011 0.00011
Br26 -0.00117 -0.00193 0.00068
Br27 -0.00090 -0.00013 0.00060
Br28 -0.00242 -0.00110 0.00288
Br29 0.00115 -0.00084 -0.00057
Br30 0.00068 0.00110 0.00047
Br31 0.00064 0.00181 -0.00001
Br32 0.00143 0.00133 0.00043
Pb1 0.00739 -0.05309 0.04300
Pb2 0.02249 -0.01212 -0.01603
Pb3 -0.00155 -0.00119 0.00144
Pb4 0.04448 -0.08592 -0.00473
Pb5 -0.00061 0.00242 0.00061
Pb6 -0.00053 0.00031 -0.00398
Pb7 0.00172 0.00352 -0.00084
Pb8 -0.00542 -0.00109 0.00209
Pb9 0.00314 -0.00614 -0.00198
Pb10 -0.00191 0.00123 -0.00017
Pb11 0.00372 0.00120 0.00111

O4 moved by -0.00284 -0.00418 0.01412
O1 0.00902 -0.02662 0.01174
O2 0.00083 0.00690 -0.00072
O3 -0.00172 -0.00340 0.00494
O4 0.06726 0.10562 -0.19005
K1 -0.00054 -0.00052 -0.00256
K2 0.00106 -0.00054 -0.00144
K3 0.00111 0.00088 0.00188
K4 -0.00070 0.00039 0.00051
K5 -0.00084 -0.00071 -0.00062
K6 0.00028 0.00082 -0.00028
K7 -0.00112 -0.00014 0.00207
K8 -0.00056 0.00088 -0.00142
K9 -0.00063 -0.00027 0.00148
K10 0.00161 -0.00082 -0.00011
K11 -0.00027 -0.00072 0.00136
K12 0.00171 -0.00269 -0.00220
K13 0.00049 0.00163 0.00093
K14 0.00020 -0.00189 0.00015
K15 -0.00003 -0.00110 -0.00042
K16 0.00135 -0.00049 0.00259
Ca1 0.00018 0.00593 0.00233
Br1 -0.00146 -0.00073 0.00227
Br2 -0.00069 0.00096 -0.00069
Br3 0.00047 -0.00040 -0.00134
Br4 0.00290 0.00186 -0.00807
Br5 0.00075 -0.00057 -0.00140
Br6 0.00063 -0.00177 -0.00299
Br7 -0.00121 0.00054 0.00190
Br8 0.00054 0.00112 0.00110
Br9 0.00037 -0.00091 -0.00131
Br10 -0.00097 0.00507 0.00571
Br11 0.00647 0.00134 -0.00189
Br12 0.00537 -0.00125 0.00551
Br13 0.00273 -0.00671 0.00406
Br14 -0.00196 0.00373 0.00430
Br15 -0.01071 -0.00029 0.00097
Br16 -0.00008 -0.00108 -0.00009
Br17 0.00126 -0.00187 -0.00203
Br18 0.00095 0.00156 0.00019
Br19 0.00043 -0.00038 0.00154
Br20 -0.00070 -0.00043 0.00054
Br21 0.00037 0.00100 0.00030
Br22 -0.00061 -0.00151 0.00165
Br23 -0.00039 0.00185 -0.00318
Br24 -0.00013 0.00037 0.00002
Br25 0.00025 -0.00007 0.00108
Br26 -0.00026 -0.00259 0.00156
Br27 -0.00120 -0.00051 0.00156
Br28 -0.00259 -0.00131 0.00416
Br29 0.00060 0.00014 0.00059
Br30 0.00027 0.00181 0.00306
Br31 0.00083 0.00126 0.00176
Br32 -0.00430 -0.00586 -0.00461
Pb1 -0.00456 -0.06411 0.07654
Pb2 -0.06406 -0.00766 0.07851
Pb3 -0.00081 -0.00035 -0.00389
Pb4 -0.00638 -0.00875 0.02013
Pb5 0.00234 0.00128 -0.00239
Pb6 -0.00595 0.00484 -0.00168
Pb7 0.00203 0.00526 -0.00600
Pb8 -0.00525 -0.00058 -0.00037
Pb9 0.00415 -0.00539 -0.00438
Pb10 -0.00231 -0.00287 -0.00178
Pb11 0.00417 0.00084 -0.00112

O4 moved by 0.00284 0.00418 -0.01412
O1 -0.00794 0.02436 -0.01324
O2 0.00317 0.01030 -0.00833
O3 0.00100 -0.00171 0.00071
O4 -0.07160 -0.09462 0.18750
K1 -0.00142 -0.00043 0.00027
K2 0.00102 -0.00107 0.00004
K3 -0.00063 -0.00187 -0.00060
K4 0.00085 0.00088 0.00288
K5 0.00021 -0.00087 -0.00098
K6 -0.00099 -0.00125 -0.00223
K7 0.00227 0.00199 -0.00160
K8 -0.00018 0.00087 0.00075
K9 0.00131 -0.00173 -0.00230
K10 0.00011 0.00013 0.00233
K11 0.00092 0.00143 -0.00102
K12 0.00269 -0.00216 0.00090
K13 -0.00429 0.00122 0.00260
K14 -0.00088 -0.00151 0.00030
K15 0.00004 -0.00079 0.00159
K16 -0.00016 0.00212 -0.00120
Ca1 -0.00266 -0.00506 -0.00050
Br1 -0.00019 -0.00097 -0.00253
Br2 -0.00053 0.00119 -0.00114
Br3 -0.00035 0.00055 -0.00269
Br4 -0.00142 0.00202 0.00907
Br5 -0.00207 0.00198 0.00288
Br6 0.00107 -0.00073 0.00207
Br7 -0.00027 0.00083 -0.00049
Br8 0.00032 0.00017 -0.00070
Br9 -0.00127 0.00278 0.00015
Br10 0.00138 -0.00532 -0.00893
Br11 -0.00861 -0.00136 0.00097
Br12 -0.00419 -0.00166 -0.00596
Br13 -0.00347 0.00707 -0.00378
Br14 0.00080 -0.00302 -0.00329
Br15 0.01212 0.00037 -0.00240
Br16 -0.00133 -0.00084 -0.00195
Br17 0.00020 -0.00069 0.00139
Br18 0.00016 0.00142 -0.00010
Br19 -0.00029 -0.00094 0.00033
Br20 0.00028 0.00153 0.00114
Br21 -0.00012 0.00063 -0.00062
Br22 -0.00108 -0.00209 -0.00028
Br23 0.00118 0.00147 0.00070
Br24 0.00095 0.00221 0.00245
Br25 0.00074 -0.00010 -0.00028
Br26 0.00043 -0.00096 -0.00281
Br27 -0.00065 0.00008 -0.00075
Br28 0.00160 0.00113 -0.00266
Br29 0.00037 -0.00046 -0.00058
Br30 0.00079 0.00111 -0.00066
Br31 0.00088 0.00138 -0.00378
Br32 0.00471 0.00317 0.00305
Pb1 0.00532 0.05862 -0.07536
Pb2 0.06344 0.00930 -0.08040
Pb3 -0.00207 -0.00145 0.00528
Pb4 0.00456 0.00056 -0.01546
Pb5 -0.00102 -0.00483 -0.00296
Pb6 0.00592 -0.00216 0.00806
Pb7 0.00116 0.00228 0.00413
Pb8 -0.00616 -0.00045 0.00769
Pb9 0.00234 -0.00646 0.00139
Pb10 0.00049 0.00168 -0.00294
Pb11 0.00102 0.00076 0.00486

K1 moved by 0.01500 0.00000 0.00001
O1 0.00038 -0.00128 -0.00060
O2 0.00131 0.01067 -0.00529
O3 -0.00040 -0.00101 0.00299
O4 0.00041 0.00305 -0.00144
K1 -0.02563 0.00457 -0.00501
K2 0.00150 -0.00133 -0.00053
K3 0.00031 -0.00055 0.00064
K4 -0.00011 0.00105 0.00139
K5 -0.00040 -0.00109 -0.00145
K6 -0.00031 -0.00018 -0.00128
K7 0.00095 0.00084 0.00081
K8 -0.00036 0.00209 0.00009
K9 0.00025 -0.00104 -0.00052
K10 0.00087 -0.00033 0.00107
K11 0.00040 0.00036 0.00011
K12 0.00671 -0.00278 -0.00054
K13 -0.00284 0.00167 0.00180
K14 -0.00163 -0.00222 0.00086
K15 0.00096 0.00025 0.00123
K16 0.00058 0.00089 0.00074
Ca1 -0.00140 0.00033 0.00079
Br1 0.00111 -0.00148 0.00112
Br2 -0.00061 0.00089 -0.00101
Br3 -0.00018 -0.00002 -0.00167
Br4 0.00064 0.00203 0.00081
Br5 -0.00036 0.00051 0.00045
Br6 0.00066 -0.00150 -0.00066
Br7 0.00023 0.00130 0.00007
Br8 -0.00048 0.00071 -0.00001
Br9 -0.00030 0.00082 -0.00046
Br10 0.00024 0.00001 -0.00118
Br11 -0.00106 -0.00004 -0.00038
Br12 0.00014 -0.00151 -0.00017
Br13 -0.00003 0.00037 0.00016
Br14 0.00060 -0.00013 -0.00041
Br15 0.00077 0.00002 -0.00074
Br16 -0.00078 -0.00081 -0.00108
Br17 0.00076 -0.00122 -0.00021
Br18 0.00031 0.00091 0.00007
Br19 0.00358 -0.00009 0.00309
Br20 -0.00020 0.00077 0.00070
Br21 -0.00056 0.00100 -0.00006
Br22 -0.00089 -0.00220 0.00067
Br23 0.00070 0.00171 -0.00136
Br24 0.00022 0.00136 0.00108
Br25 0.00173 -0.00031 0.00040
Br26 0.00000 -0.00116 -0.00036
Br27 0.00042 -0.00161 0.00004
Br28 -0.00134 -0.00009 0.00084
Br29 0.00027 -0.00104 0.00050
Br30 0.00761 0.00127 0.00502
Br31 -0.00040 0.00123 -0.00131
Br32 0.00023 -0.00134 -0.00077
Pb1 0.00021 -0.00020 -0.00207
Pb2 -0.00241 0.00046 0.00141
Pb3 -0.00129 -0.00226 -0.00134
Pb4 -0.00088 -0.00389 0.00227
Pb5 0.00009 -0.00140 -0.00109
Pb6 0.00036 0.00175 0.00327
Pb7 0.00566 -0.00075 -0.00244
Pb8 -0.00540 -0.00256 0.00440
Pb9 0.00296 -0.00734 -0.00173
Pb10 0.00054 0.00072 -0.00285
Pb11 0.00560 0.00114 0.00114

K1 moved by -0.01500 0.00000 -0.00001
O1 0.00075 -0.00157 -0.00057
O2 0.00270 0.00653 -0.00375
O3 -0.00031 -0.00410 0.00266
O4 0.00092 0.00311 -0.00225
K1 0.02387 -0.00567 0.00278
K2 0.00058 -0.00029 -0.00087
K3 0.00016 -0.00046 0.00063
K4 0.00028 0.00022 0.00200
K5 -0.00023 -0.00050 -0.00017
K6 -0.00038 -0.00026 -0.00122
K7 0.00023 0.00104 -0.00032
K8 -0.00039 -0.00033 -0.00075
K9 0.00045 -0.00098 -0.00030
K10 0.00084 -0.00036 0.00115
K11 0.00023 0.00035 0.00021
K12 -0.00224 -0.00207 -0.00075
K13 -0.00091 0.00119 0.00173
K14 0.00095 -0.00118 -0.00042
K15 -0.00096 -0.00216 -0.00008
K16 0.00062 0.00074 0.00066
Ca1 -0.00111 0.00054 0.00109
Br1 -0.00268 -0.00033 -0.00137
Br2 -0.00062 0.00126 -0.00081
Br3 0.00031 0.00018 -0.00235
Br4 0.00085 0.00184 0.00027
Br5 -0.00107 0.00096 0.00114
Br6 0.00096 -0.00104 -0.00035
Br7 -0.00160 0.00018 0.00124
Br8 0.00133 0.00059 0.00040
Br9 -0.00059 0.00104 -0.00071
Br10 0.00018 -0.00038 -0.00220
Br11 -0.00115 -0.00003 -0.00051
Br12 0.00105 -0.00141 -0.00022
Br13 -0.00073 0.00005 0.00009
Br14 -0.00182 0.00084 0.00153
Br15 0.00087 0.00005 -0.00066
Br16 -0.00064 -0.00111 -0.00096
Br17 0.00077 -0.00128 -0.00042
Br18 0.00080 0.00208 0.00001
Br19 -0.00331 -0.00120 -0.00105
Br20 -0.00021 0.00032 0.00097
Br21 0.00080 0.00062 -0.00026
Br22 -0.00080 -0.00140 0.00070
Br23 0.00008 0.00162 -0.00112
Br24 0.00060 0.00124 0.00139
Br25 -0.00073 0.00015 0.00044
Br26 0.00018 -0.00240 -0.00089
Br27 -0.00226 0.00118 0.00076
Br28 0.00036 -0.00009 0.00066
Br29 0.00070 0.00073 -0.00049
Br30 -0.00702 0.00174 -0.00289
Br31 0.00211 0.00141 -0.00071
Br32 0.00016 -0.00138 -0.00081
Pb1 0.00013 0.00009 -0.00161
Pb2 -0.00341 0.00096 0.00229
Pb3 -0.00161 0.00046 0.00275
Pb4 -0.00109 -0.00392 0.00243
Pb5 0.00125 -0.00222 -0.00431
Pb6 -0.00044 0.00092 0.00316
Pb7 -0.00250 0.00836 0.00056
Pb8 -0.00601 0.00153 0.00294
Pb9 0.00352 -0.00450 -0.00126
Pb10 -0.00236 -0.00194 -0.00186
Pb11 -0.00044 0.00046 0.00259

K1 moved by -0.00646 0.01354 -0.00001
O1 0.00064 -0.00148 -0.00073
O2 0.00365 0.00622 -0.00364
O3 0.00007 -0.00506 0.00244
O4 0.00079 0.00302 -0.00207
K1 0.01434 -0.02101 -0.00341
K2 0.00044 0.00051 -0.00087
K3 0.00024 -0.00053 0.00054
K4 0.00019 0.00082 0.00160
K5 -0.00057 -0.00127 -0.00062
K6 -0.00035 -0.00019 -0.00116
K7 0.00049 0.00092 0.00013
K8 0.00072 0.00180 -0.00037
K9 0.00036 -0.00103 -0.00045
K10 0.00090 0.00012 0.00134
K11 0.00026 0.00031 0.00019
K12 0.00009 -0.00347 -0.00063
K13 -0.00143 0.00130 0.00301
K14 -0.00012 -0.00119 -0.00211
K15 0.00050 -0.00135 0.00074
K16 0.00063 0.00083 0.00075
Ca1 -0.00127 0.00062 0.00108
Br1 -0.00284 0.00102 -0.00204
Br2 -0.00077 0.00115 -0.00098
Br3 0.00014 0.00003 -0.00180
Br4 0.00077 0.00195 0.00055
Br5 -0.00100 0.00096 0.00076
Br6 0.00078 -0.00122 -0.00056
Br7 -0.00098 0.00206 0.00044
Br8 0.00077 0.00070 0.00033
Br9 -0.00048 0.00078 -0.00053
Br10 0.00031 -0.00052 -0.00259
Br11 -0.00109 -0.00009 -0.00047
Br12 0.00076 -0.00143 -0.00037
Br13 -0.00038 0.00034 0.00033
Br14 -0.00099 0.00177 0.00082
Br15 0.00082 -0.00003 -0.00073
Br16 -0.00016 -0.00190 -0.00071
Br17 0.00078 -0.00123 -0.00035
Br18 0.00028 0.00120 -0.00010
Br19 -0.00097 0.00063 0.00050
Br20 -0.00015 0.00039 0.00099
Br21 0.00044 0.00117 -0.00011
Br22 -0.00117 -0.00217 0.00049
Br23 0.00030 0.00176 -0.00117
Br24 0.00030 0.00135 0.00107
Br25 0.00018 0.00251 0.00301
Br26 0.00046 -0.00253 -0.00091
Br27 -0.00174 0.00802 0.00257
Br28 -0.00030 -0.00020 0.00119
Br29 -0.00060 -0.00066 0.00081
Br30 -0.00381 0.00270 -0.00069
Br31 0.00166 0.00089 -0.00096
Br32 0.00024 -0.00141 -0.00090
Pb1 0.00013 0.00024 -0.00176
Pb2 -0.00309 0.00074 0.00211
Pb3 -0.00332 0.00137 0.00338
Pb4 -0.00102 -0.00387 0.00265
Pb5 0.00170 -0.00298 -0.00300
Pb6 -0.00022 0.00142 0.00343
Pb7 -0.00413 0.00586 -0.00034
Pb8 -0.00728 0.00194 0.00244
Pb9 0.00307 -0.00230 -0.00073
Pb10 -0.00074 -0.00151 -0.00328
Pb11 0.00274 0.00120 0.00144

K1 moved by 0.00646 -0.01354 0.00001
O1 0.00050 -0.00137 -0.00044
O2 0.00036 0.01100 -0.00541
O3 -0.00078 -0.00005 0.00321
O4 0.00054 0.00314 -0.00162
K1 -0.01623 0.01983 0.00107
K2 0.00165 -0.00213 -0.00052
K3 0.00023 -0.00048 0.00073
K4 -0.00002 0.00044 0.00179
K5 -0.00006 -0.00032 -0.00100
K6 -0.00034 -0.00025 -0.00134
K7 0.00069 0.00097 0.00036
K8 -0.00146 -0.00005 -0.00029
K9 0.00034 -0.00099 -0.00037
K10 0.00081 -0.00081 0.00087
K11 0.00037 0.00040 0.00013
K12 0.00432 -0.00137 -0.00066
K13 -0.00233 0.00155 0.00052
K14 -0.00056 -0.00221 0.00257
K15 -0.00049 -0.00053 0.00042
K16 0.00058 0.00081 0.00064
Ca1 -0.00123 0.00025 0.00081
Br1 0.00143 -0.00302 0.00184
Br2 -0.00046 0.00100 -0.00084
Br3 -0.00001 0.00013 -0.00222
Br4 0.00073 0.00192 0.00053
Br5 -0.00043 0.00051 0.00083
Br6 0.00084 -0.00132 -0.00046
Br7 -0.00049 -0.00069 0.00097
Br8 0.00008 0.00059 0.00006
Br9 -0.00041 0.00108 -0.00065
Br10 0.00011 0.00016 -0.00078
Br11 -0.00112 0.00001 -0.00042
Br12 0.00043 -0.00149 -0.00002
Br13 -0.00039 0.00008 -0.00008
Br14 -0.00017 -0.00105 0.00021
Br15 0.00082 0.00010 -0.00068
Br16 -0.00126 -0.00002 -0.00132
Br17 0.00074 -0.00126 -0.00028
Br18 0.00083 0.00178 0.00018
Br19 0.00109 -0.00195 0.00135
Br20 -0.00027 0.00070 0.00069
Br21 -0.00020 0.00045 -0.00021
Br22 -0.00051 -0.00143 0.00089
Br23 0.00048 0.00157 -0.00131
Br24 0.00052 0.00125 0.00141
Br25 0.00083 -0.00274 -0.00233
Br26 -0.00029 -0.00103 -0.00034
Br27 -0.00022 -0.00787 -0.00158
Br28 -0.00067 0.00002 0.00031
Br29 0.00158 0.00035 -0.00081
Br30 0.00472 0.00023 0.00303
Br31 0.00006 0.00176 -0.00106
Br32 0.00015 -0.00130 -0.00068
Pb1 0.00020 -0.00036 -0.00191
Pb2 -0.00273 0.00068 0.00158
Pb3 0.00043 -0.00317 -0.00199
Pb4 -0.00096 -0.00394 0.00204
Pb5 -0.00037 -0.00064 -0.00241
Pb6 0.00013 0.00124 0.00300
Pb7 0.00726 0.00169 -0.00154
Pb8 -0.00415 -0.00297 0.00488
Pb9 0.00341 -0.00957 -0.00226
Pb10 -0.00108 0.00031 -0.00143
Pb11 0.00242 0.00039 0.00230

K1 moved by -0.00284 -0.00418 0.01412
O1 0.00080 -0.00160 -0.00114
O2 0.00154 0.00838 -0.00290
O3 -0.00091 -0.00284 0.00378
O4 0.00128 0.00339 -0.00312
K1 -0.00143 0.00011 -0.02064
K2 0.00100 -0.00098 -0.00089
K3 0.00031 -0.00061 0.00116
K4 0.00017 0.00012 0.00209
K5 -0.00081 -0.00059 0.00038
K6 -0.00037 -0.00021 -0.00073
K7 0.00085 0.00088 0.00091
K8 -0.00053 0.00023 -0.00153
K9 0.00025 -0.00110 0.00021
K10 0.00079 0.00004 0.00150
K11 0.00039 0.00043 0.00051
K12 0.00173 -0.00192 -0.00239
K13 -0.00193 0.00268 0.00301
K14 0.00055 -0.00402 0.00289
K15 0.00011 -0.00073 -0.00027
K16 0.00063 0.00097 0.00120
Ca1 -0.00119 0.00027 0.00131
Br1 -0.00049 -0.00151 0.00203
Br2 -0.00086 0.00085 -0.00119
Br3 0.00022 0.00024 -0.00261
Br4 0.00088 0.00180 -0.00020
Br5 -0.00057 0.00053 0.00004
Br6 0.00052 -0.00144 -0.00099
Br7 -0.00113 -0.00052 0.00273
Br8 0.00088 0.00051 0.00093
Br9 -0.00054 0.00125 -0.00093
Br10 0.00033 -0.00041 -0.00202
Br11 -0.00115 0.00000 -0.00086
Br12 0.00047 -0.00183 -0.00037
Br13 -0.00057 0.00052 -0.00056
Br14 -0.00074 0.00087 0.00321
Br15 0.00083 0.00007 -0.00113
Br16 -0.00038 -0.00106 -0.00048
Br17 0.00077 -0.00135 -0.00081
Br18 0.00098 0.00228 0.00009
Br19 0.00146 -0.00053 0.00434
Br20 -0.00031 0.00078 0.00051
Br21 0.00031 0.00049 -0.00026
Br22 -0.00047 -0.00138 0.00117
Br23 0.00029 0.00173 -0.00210
Br24 -0.00002 0.00140 0.00042
Br25 0.00092 0.00189 0.00494
Br26 0.00001 -0.00153 -0.00027
Br27 -0.00082 -0.00026 0.00164
Br28 0.00019 0.00024 0.00024
Br29 0.00103 0.00097 0.00033
Br30 0.00252 0.00140 0.00410
Br31 0.00117 0.00142 -0.00012
Br32 0.00017 -0.00151 -0.00114
Pb1 0.00023 -0.00037 -0.00059
Pb2 -0.00365 0.00117 0.00325
Pb3 -0.00305 0.00062 -0.00077
Pb4 -0.00114 -0.00374 0.00335
Pb5 0.00185 -0.00184 -0.00070
Pb6 0.00035 0.00148 0.00318
Pb7 0.00049 0.00483 -0.00405
Pb8 -0.00495 -0.00147 0.00281
Pb9 0.00348 -0.00644 -0.00317
Pb10 -0.00292 -0.00296 -0.00202
Pb11 0.00011 -0.00006 0.00269

K1 moved by 0.00284 0.00418 -0.01412
O1 0.00034 -0.00125 -0.00003
O2 0.00246 0.00884 -0.00616
O3 0.00021 -0.00227 0.00186
O4 0.00005 0.00277 -0.00057
K1 -0.00064 -0.00099 0.01831
K2 0.00108 -0.00063 -0.00051
K3 0.00016 -0.00040 0.00012
K4 0.00000 0.00116 0.00130
K5 0.00019 -0.00101 -0.00200
K6 -0.00032 -0.00022 -0.00177
K7 0.00033 0.00101 -0.00042
K8 -0.00022 0.00152 0.00088
K9 0.00044 -0.00092 -0.00103
K10 0.00092 -0.00073 0.00071
K11 0.00024 0.00027 -0.00019
K12 0.00266 -0.00294 0.00110
K13 -0.00183 0.00019 0.00053
K14 -0.00120 0.00058 -0.00241
K15 -0.00010 -0.00115 0.00143
K16 0.00058 0.00067 0.00019
Ca1 -0.00132 0.00060 0.00057
Br1 -0.00115 -0.00020 -0.00231
Br2 -0.00037 0.00129 -0.00064
Br3 -0.00009 -0.00008 -0.00141
Br4 0.00061 0.00207 0.00128
Br5 -0.00086 0.00094 0.00155
Br6 0.00110 -0.00110 -0.00002
Br7 -0.00017 0.00203 -0.00145
Br8 -0.00002 0.00078 -0.00053
Br9 -0.00036 0.00062 -0.00025
Br10 0.00009 0.00004 -0.00137
Br11 -0.00106 -0.00008 -0.00003
Br12 0.00072 -0.00110 -0.00001
Br13 -0.00020 -0.00009 0.00082
Br14 -0.00058 -0.00016 -0.00193
Br15 0.00081 0.00001 -0.00028
Br16 -0.00103 -0.00086 -0.00156
Br17 0.00075 -0.00115 0.00018
Br18 0.00014 0.00072 -0.00001
Br19 -0.00122 -0.00076 -0.00238
Br20 -0.00010 0.00031 0.00116
Br21 -0.00006 0.00114 -0.00006
Br22 -0.00122 -0.00222 0.00021
Br23 0.00049 0.00160 -0.00038
Br24 0.00084 0.00120 0.00205
Br25 0.00008 -0.00222 -0.00433
Br26 0.00016 -0.00202 -0.00097
Br27 -0.00103 -0.00021 -0.00084
Br28 -0.00117 -0.00042 0.00126
Br29 -0.00005 -0.00128 -0.00031
Br30 -0.00150 0.00152 -0.00168
Br31 0.00053 0.00123 -0.00191
Br32 0.00022 -0.00121 -0.00044
Pb1 0.00010 0.00026 -0.00309
Pb2 -0.00217 0.00025 0.00045
Pb3 0.00015 -0.00242 0.00220
Pb4 -0.00084 -0.00407 0.00135
Pb5 -0.00053 -0.00178 -0.00471
Pb6 -0.00043 0.00118 0.00324
Pb7 0.00272 0.00271 0.00214
Pb8 -0.00648 0.00044 0.00454
Pb9 0.00301 -0.00541 0.00019
Pb10 0.00108 0.00172 -0.00270
Pb11 0.00507 0.00166 0.00105

K2 moved by 0.01500 0.00000 0.00001
O1 -0.00018 -0.00208 0.00000
O2 0.00227 0.00745 -0.00516
O3 0.00005 -0.00302 0.00211
O4 0.00070 0.00293 -0.00186
K1 -0.00052 -0.00092 -0.00122
K2 -0.03690 0.00487 -0.00947
K3 0.00029 -0.00059 0.00043
K4 0.00021 0.00052 0.00155
K5 -0.00033 -0.00087 -0.00079
K6 -0.00064 -0.00015 -0.00017
K7 0.00041 0.00067 0.00025
K8 0.00167 -0.00107 -0.00202
K9 0.00045 -0.00101 -0.00034
K10 0.00095 -0.00033 0.00122
K11 0.00028 0.00038 0.00010
K12 0.00127 -0.00244 -0.00075
K13 -0.00222 0.00072 0.00207
K14 0.00127 -0.00283 -0.00051
K15 0.00051 -0.00085 -0.00016
K16 0.00058 0.00079 0.00071
Ca1 -0.00036 0.00063 -0.00118
Br1 0.00651 -0.00735 0.00299
Br2 -0.00070 0.00105 -0.00083
Br3 0.00003 0.00009 -0.00199
Br4 0.00087 0.00159 0.00003
Br5 -0.00075 0.00076 0.00068
Br6 -0.00009 -0.00108 -0.00041
Br7 -0.00079 0.00090 0.00079
Br8 0.00391 0.00459 -0.00133
Br9 -0.00160 0.00135 -0.00068
Br10 0.00028 -0.00042 -0.00234
Br11 -0.00112 -0.00007 -0.00043
Br12 0.00056 -0.00194 -0.00035
Br13 -0.00036 0.00024 0.00009
Br14 -0.00142 -0.00074 0.00077
Br15 0.00084 0.00007 -0.00074
Br16 0.00104 -0.00120 -0.00016
Br17 0.00061 -0.00127 -0.00017
Br18 0.01300 -0.00364 0.00652
Br19 0.00003 0.00004 0.00109
Br20 0.00102 0.00056 0.00092
Br21 0.00029 0.00078 -0.00004
Br22 -0.00168 -0.00188 0.00044
Br23 0.00025 0.00181 -0.00120
Br24 0.00049 0.00127 0.00119
Br25 0.00042 0.00000 0.00015
Br26 0.00424 -0.00021 -0.00181
Br27 0.00059 -0.00053 0.00041
Br28 -0.00046 -0.00014 0.00076
Br29 -0.00094 -0.00003 0.00059
Br30 0.00056 0.00105 0.00095
Br31 0.00050 0.00107 -0.00107
Br32 0.00057 -0.00158 -0.00066
Pb1 0.00004 0.00029 -0.00156
Pb2 -0.00291 0.00132 0.00180
Pb3 -0.00312 -0.00043 0.00306
Pb4 -0.00063 -0.00384 0.00239
Pb5 0.00074 -0.00182 -0.00259
Pb6 0.00326 0.00191 0.00233
Pb7 0.00080 0.00620 -0.00032
Pb8 -0.00687 -0.00001 0.00435
Pb9 0.00585 -0.00483 0.00068
Pb10 0.00367 0.00225 -0.00100
Pb11 0.00270 0.00099 0.00189

K2 moved by -0.01500 0.00000 -0.00001
O1 0.00133 -0.00077 -0.00117
O2 0.00173 0.00976 -0.00389
O3 -0.00077 -0.00210 0.00354
O4 0.00064 0.00323 -0.00183
K1 -0.00144 -0.00003 -0.00106
K2 0.03877 -0.00655 0.00782
K3 0.00018 -0.00043 0.00084
K4 -0.00004 0.00075 0.00184
K5 -0.00029 -0.00072 -0.00083
K6 -0.00005 -0.00029 -0.00233
K7 0.00077 0.00121 0.00024
K8 -0.00240 0.00280 0.00134
K9 0.00025 -0.00101 -0.00048
K10 0.00076 -0.00036 0.00099
K11 0.00035 0.00033 0.00022
K12 0.00313 -0.00242 -0.00054
K13 -0.00154 0.00214 0.00146
K14 -0.00196 -0.00055 0.00097
K15 -0.00050 -0.00104 0.00132
K16 0.00063 0.00085 0.00068
Ca1 -0.00215 0.00024 0.00308
Br1 -0.00839 0.00594 -0.00347
Br2 -0.00053 0.00109 -0.00099
Br3 0.00010 0.00007 -0.00203
Br4 0.00063 0.00228 0.00105
Br5 -0.00068 0.00072 0.00090
Br6 0.00171 -0.00146 -0.00059
Br7 -0.00069 0.00048 0.00062
Br8 -0.00291 -0.00311 0.00167
Br9 0.00071 0.00051 -0.00050
Br10 0.00014 0.00006 -0.00104
Br11 -0.00109 -0.00001 -0.00046
Br12 0.00063 -0.00099 -0.00003
Br13 -0.00041 0.00019 0.00016
Br14 0.00026 0.00146 0.00026
Br15 0.00080 0.00001 -0.00066
Br16 -0.00245 -0.00072 -0.00189
Br17 0.00092 -0.00122 -0.00046
Br18 -0.01123 0.00638 -0.00604
Br19 0.00011 -0.00136 0.00077
Br20 -0.00144 0.00053 0.00076
Br21 -0.00004 0.00084 -0.00028
Br22 0.00000 -0.00172 0.00094
Br23 0.00052 0.00152 -0.00128
Br24 0.00033 0.00133 0.00129
Br25 0.00058 -0.00018 0.00065
Br26 -0.00441 -0.00355 0.00068
Br27 -0.00245 0.00012 0.00040
Br28 -0.00052 -0.00004 0.00074
Br29 0.00191 -0.00028 -0.00058
Br30 0.00049 0.00188 0.00146
Br31 0.00121 0.00158 -0.00095
Br32 -0.00018 -0.00114 -0.00092
Pb1 0.00029 -0.00040 -0.00211
Pb2 -0.00291 0.00010 0.00190
Pb3 0.00023 -0.00137 -0.00164
Pb4 -0.00134 -0.00397 0.00231
Pb5 0.00059 -0.00180 -0.00281
Pb6 -0.00335 0.00076 0.00409
Pb7 0.00240 0.00134 -0.00158
Pb8 -0.00453 -0.00103 0.00300
Pb9 0.00061 -0.00703 -0.00370
Pb10 -0.00546 -0.00344 -0.00371
Pb11 0.00247 0.00061 0.00184

K2 moved by -0.00646 0.01354 -0.00001
O1 0.00086 -0.00129 -0.00031
O2 0.00059 0.00984 -0.00529
O3 -0.00049 -0.00111 0.00318
O4 0.00056 0.00301 -0.00164
K1 -0.00165 0.00081 -0.00105
K2 0.02250 -0.02764 0.00903
K3 0.00016 -0.00038 0.00102
K4 -0.00001 0.00064 0.00183
K5 -0.00033 -0.00066 -0.00083
K6 -0.00010 -0.00058 -0.00192
K7 0.00059 0.00167 0.00067
K8 -0.00286 0.00171 0.00112
K9 0.00030 -0.00103 -0.00039
K10 0.00079 -0.00043 0.00105
K11 0.00039 0.00032 0.00010
K12 0.00245 -0.00075 -0.00133
K13 -0.00239 0.00318 0.00065
K14 -0.00219 -0.00091 0.00105
K15 0.00006 -0.00107 0.00035
K16 0.00059 0.00091 0.00062
Ca1 -0.00180 -0.00087 0.00086
Br1 -0.00989 0.00805 -0.00442
Br2 -0.00059 0.00108 -0.00089
Br3 0.00004 0.00008 -0.00214
Br4 0.00061 0.00195 0.00053
Br5 -0.00066 0.00071 0.00086
Br6 0.00116 -0.00149 -0.00027
Br7 -0.00044 0.00033 0.00051
Br8 0.00131 0.00438 -0.00173
Br9 -0.00021 0.00123 -0.00059
Br10 0.00019 0.00006 -0.00088
Br11 -0.00114 -0.00006 -0.00044
Br12 0.00044 -0.00190 -0.00018
Br13 -0.00038 0.00016 0.00007
Br14 -0.00034 0.00017 0.00054
Br15 0.00082 -0.00005 -0.00071
Br16 -0.00163 0.00024 -0.00152
Br17 0.00087 -0.00111 -0.00039
Br18 -0.00780 0.00628 -0.00435
Br19 0.00071 -0.00207 0.00089
Br20 -0.00046 0.00209 0.00097
Br21 0.00001 0.00058 -0.00007
Br22 -0.00038 -0.00170 0.00080
Br23 0.00058 0.00137 -0.00132
Br24 0.00031 0.00137 0.00120
Br25 0.00074 -0.00029 0.00071
Br26 0.00010 -0.00090 -0.00050
Br27 -0.00366 0.00549 0.00173
Br28 -0.00073 -0.00013 0.00051
Br29 0.00079 0.00028 -0.00022
Br30 0.00040 0.00103 0.00078
Br31 0.00044 0.00147 -0.00117
Br32 -0.00019 -0.00125 -0.00036
Pb1 0.00023 -0.00017 -0.00191
Pb2 -0.00259 0.00088 0.00181
Pb3 -0.00057 -0.00203 -0.00240
Pb4 -0.00119 -0.00390 0.00200
Pb5 0.00057 -0.00163 -0.00265
Pb6 -0.00075 0.00190 0.00282
Pb7 0.00497 0.00442 -0.00050
Pb8 -0.00456 -0.00131 0.00496
Pb9 0.00269 -0.00868 -0.00224
Pb10 -0.00047 -0.00326 -0.00069
Pb11 0.00258 0.00091 0.00209

K2 moved by 0.00646 -0.01354 0.00001
O1 0.00027 -0.00157 -0.00085
O2 0.00341 0.00737 -0.00375
O3 -0.00022 -0.00400 0.00246
O4 0.00077 0.00315 -0.00205
K1 -0.00031 -0.00177 -0.00124
K2 -0.02040 0.02612 -0.01010
K3 0.00031 -0.00064 0.00026
K4 0.00017 0.00063 0.00156
K5 -0.00030 -0.00093 -0.00079
K6 -0.00059 0.00015 -0.00058
K7 0.00059 0.00021 -0.00017
K8 0.00214 0.00004 -0.00180
K9 0.00039 -0.00099 -0.00043
K10 0.00093 -0.00026 0.00116
K11 0.00025 0.00038 0.00022
K12 0.00196 -0.00408 0.00003
K13 -0.00136 -0.00034 0.00290
K14 0.00149 -0.00249 -0.00058
K15 -0.00005 -0.00083 0.00081
K16 0.00062 0.00072 0.00077
Ca1 -0.00070 0.00175 0.00102
Br1 0.00778 -0.00940 0.00380
Br2 -0.00064 0.00106 -0.00093
Br3 0.00009 0.00008 -0.00188
Br4 0.00088 0.00192 0.00055
Br5 -0.00077 0.00077 0.00073
Br6 0.00045 -0.00105 -0.00074
Br7 -0.00104 0.00104 0.00090
Br8 -0.00039 -0.00305 0.00211
Br9 -0.00068 0.00063 -0.00059
Br10 0.00022 -0.00043 -0.00250
Br11 -0.00108 -0.00001 -0.00045
Br12 0.00075 -0.00102 -0.00020
Br13 -0.00038 0.00027 0.00018
Br14 -0.00081 0.00056 0.00049
Br15 0.00082 0.00013 -0.00069
Br16 0.00021 -0.00216 -0.00052
Br17 0.00065 -0.00138 -0.00024
Br18 0.00925 -0.00334 0.00463
Br19 -0.00058 0.00074 0.00097
Br20 0.00003 -0.00098 0.00075
Br21 0.00023 0.00104 -0.00025
Br22 -0.00130 -0.00190 0.00057
Br23 0.00020 0.00196 -0.00116
Br24 0.00051 0.00122 0.00128
Br25 0.00026 0.00011 0.00009
Br26 0.00010 -0.00264 -0.00076
Br27 0.00185 -0.00638 -0.00108
Br28 -0.00025 -0.00005 0.00099
Br29 0.00019 -0.00059 0.00023
Br30 0.00065 0.00190 0.00163
Br31 0.00127 0.00117 -0.00086
Br32 0.00059 -0.00147 -0.00122
Pb1 0.00010 0.00006 -0.00177
Pb2 -0.00324 0.00054 0.00189
Pb3 -0.00232 0.00023 0.00381
Pb4 -0.00078 -0.00391 0.00270
Pb5 0.00076 -0.00198 -0.00276
Pb6 0.00067 0.00078 0.00360
Pb7 -0.00180 0.00312 -0.00139
Pb8 -0.00686 0.00028 0.00238
Pb9 0.00380 -0.00318 -0.00074
Pb10 -0.00136 0.00204 -0.00404
Pb11 0.00259 0.00069 0.00165

K2 moved by -0.00284 -0.00418 0.01412
O1 0.00133 -0.00065 -0.00112
O2 0.00159 0.00762 -0.00350
O3 -0.00146 -0.00327 0.00258
O4 0.00080 0.00331 -0.00257
K1 -0.00076 -0.00083 -0.00133
K2 -0.00145 0.01160 -0.01555
K3 0.00013 -0.00027 0.00161
K4 -0.00020 0.00101 0.00242
K5 -0.00030 -0.00089 -0.00040
K6 0.00048 -0.00032 -0.00018
K7 0.00071 0.00176 0.00020
K8 -0.00159 0.00195 -0.00102
K9 0.00025 -0.00099 -0.00009
K10 0.00095 -0.00033 0.00150
K11 0.00024 0.00024 0.00077
K12 0.00229 -0.00365 -0.00067
K13 -0.00140 0.00006 0.00163
K14 -0.00114 -0.00102 -0.00076
K15 -0.00070 -0.00136 0.00085
K16 0.00071 0.00078 0.00115
Ca1 -0.00387 -0.00105 0.00265
Br1 0.00369 -0.00558 0.00305
Br2 -0.00048 0.00122 -0.00134
Br3 0.00006 0.00003 -0.00246
Br4 0.00049 0.00172 0.00031
Br5 -0.00064 0.00066 0.00032
Br6 0.00074 -0.00120 -0.00085
Br7 -0.00066 0.00068 0.00067
Br8 -0.00152 -0.00369 0.00343
Br9 0.00027 0.00061 -0.00042
Br10 0.00014 -0.00041 -0.00293
Br11 -0.00107 0.00002 -0.00088
Br12 0.00057 -0.00101 0.00026
Br13 -0.00040 0.00016 -0.00017
Br14 -0.00062 0.00024 0.00093
Br15 0.00074 -0.00002 -0.00107
Br16 -0.00137 -0.00116 -0.00215
Br17 0.00107 -0.00118 -0.00094
Br18 0.00495 -0.00113 0.00347
Br19 0.00001 -0.00043 0.00170
Br20 -0.00009 0.00077 0.00243
Br21 0.00020 0.00120 -0.00047
Br22 -0.00069 -0.00192 0.00058
Br23 0.00072 0.00135 -0.00142
Br24 0.00006 0.00140 0.00040
Br25 -0.00035 0.00036 -0.00005
Br26 -0.00253 -0.00283 0.00143
Br27 -0.00121 0.00021 0.00177
Br28 -0.00083 -0.00027 0.00019
Br29 0.00049 -0.00033 0.00076
Br30 0.00046 0.00170 0.00160
Br31 0.00094 0.00143 -0.00039
Br32 0.00043 -0.00057 -0.00170
Pb1 0.00021 0.00007 -0.00083
Pb2 -0.00346 0.00009 0.00196
Pb3 0.00074 -0.00206 0.00374
Pb4 -0.00107 -0.00407 0.00330
Pb5 0.00097 -0.00199 -0.00170
Pb6 -0.00087 0.00042 0.00347
Pb7 0.00178 0.00321 -0.00289
Pb8 -0.00444 0.00117 0.00438
Pb9 0.00485 -0.00470 -0.00248
Pb10 -0.00150 0.00142 -0.00517
Pb11 0.00261 0.00069 0.00199

K2 moved by 0.00284 0.00418 -0.01412
O1 -0.00018 -0.00220 -0.00004
O2 0.00241 0.00959 -0.00557
O3 0.00076 -0.00183 0.00307
O4 0.00053 0.00285 -0.00112
K1 -0.00120 -0.00012 -0.00095
K2 0.00365 -0.01348 0.01410
K3 0.00034 -0.00074 -0.00033
K4 0.00037 0.00025 0.00097
K5 -0.00033 -0.00070 -0.00122
K6 -0.00116 -0.00012 -0.00231
K7 0.00047 0.00013 0.00029
K8 0.00084 -0.00020 0.00037
K9 0.00044 -0.00104 -0.00072
K10 0.00077 -0.00036 0.00071
K11 0.00039 0.00047 -0.00045
K12 0.00211 -0.00120 -0.00061
K13 -0.00235 0.00279 0.00189
K14 0.00047 -0.00238 0.00120
K15 0.00071 -0.00053 0.00031
K16 0.00050 0.00086 0.00025
Ca1 0.00133 0.00191 -0.00075
Br1 -0.00546 0.00397 -0.00335
Br2 -0.00075 0.00092 -0.00048
Br3 0.00007 0.00013 -0.00155
Br4 0.00100 0.00214 0.00077
Br5 -0.00079 0.00081 0.00127
Br6 0.00088 -0.00133 -0.00016
Br7 -0.00082 0.00070 0.00074
Br8 0.00249 0.00512 -0.00305
Br9 -0.00115 0.00126 -0.00075
Br10 0.00028 0.00004 -0.00045
Br11 -0.00114 -0.00010 -0.00002
Br12 0.00062 -0.00192 -0.00064
Br13 -0.00037 0.00027 0.00042
Br14 -0.00053 0.00048 0.00010
Br15 0.00090 0.00010 -0.00033
Br16 0.00000 -0.00076 0.00000
Br17 0.00045 -0.00131 0.00031
Br18 -0.00376 0.00412 -0.00340
Br19 0.00012 -0.00089 0.00016
Br20 -0.00038 0.00039 -0.00057
Br21 0.00004 0.00042 0.00015
Br22 -0.00100 -0.00168 0.00079
Br23 0.00006 0.00197 -0.00106
Br24 0.00076 0.00120 0.00207
Br25 0.00136 -0.00054 0.00084
Br26 0.00258 -0.00078 -0.00265
Br27 -0.00065 -0.00061 -0.00096
Br28 -0.00015 0.00009 0.00131
Br29 0.00049 0.00002 -0.00075
Br30 0.00059 0.00123 0.00081
Br31 0.00077 0.00122 -0.00164
Br32 -0.00004 -0.00214 0.00010
Pb1 0.00013 -0.00018 -0.00284
Pb2 -0.00237 0.00133 0.00173
Pb3 -0.00366 0.00027 -0.00234
Pb4 -0.00091 -0.00374 0.00140
Pb5 0.00036 -0.00163 -0.00370
Pb6 0.00079 0.00225 0.00294
Pb7 0.00143 0.00433 0.00101
Pb8 -0.00698 -0.00222 0.00296
Pb9 0.00163 -0.00716 -0.00050
Pb10 -0.00034 -0.00265 0.00045
Pb11 0.00256 0.00091 0.00175

K3 moved by 0.01500 0.00000 0.00001
O1 0.00053 -0.00207 -0.00067
O2 0.00228 0.00863 -0.00497
O3 -0.00034 -0.00285 0.00256
O4 0.00060 0.00194 -0.00127
K1 -0.00090 -0.00043 -0.00103
K2 0.00110 -0.00086 -0.00081
K3 -0.02892 -0.00075 0.00419
K4 0.00055 0.00032 0.00145
K5 0.00039 -0.00029 -0.00134
K6 0.00050 -0.00100 -0.00206
K7 -0.00042 0.00212 -0.00124
K8 -0.00030 0.00080 -0.00036
K9 0.00437 -0.00100 -0.00019
K10 0.00065 -0.00032 0.00134
K11 -0.00060 0.00021 0.00003
K12 0.00219 -0.00231 -0.00069
K13 -0.00178 0.00096 0.00208
K14 -0.00057 -0.00137 0.00086
K15 -0.00003 -0.00100 0.00066
K16 0.00039 -0.00049 0.00028
Ca1 -0.00241 0.00144 0.00299
Br1 -0.00079 -0.00089 -0.00023
Br2 -0.00053 0.00163 -0.00104
Br3 0.00702 -0.00146 -0.00806
Br4 -0.00075 0.00155 0.00093
Br5 -0.00134 0.00086 0.00098
Br6 0.00073 -0.00128 -0.00047
Br7 -0.00074 0.00063 0.00097
Br8 0.00038 0.00062 0.00016
Br9 -0.00090 0.00058 -0.00117
Br10 0.00008 -0.00074 -0.00173
Br11 -0.00232 0.00001 -0.00030
Br12 0.00063 -0.00174 -0.00010
Br13 -0.00121 -0.00011 0.00023
Br14 -0.00082 0.00033 0.00033
Br15 0.00279 0.00588 -0.00025
Br16 -0.00092 -0.00100 -0.00104
Br17 0.00489 0.00265 -0.00087
Br18 0.00043 0.00153 0.00015
Br19 0.00025 -0.00066 0.00076
Br20 0.00162 0.00061 0.00023
Br21 0.00032 0.00046 -0.00012
Br22 -0.00068 -0.00149 0.00091
Br23 0.00336 0.00067 -0.00008
Br24 0.00866 -0.00784 0.00365
Br25 0.00000 0.00013 0.00010
Br26 0.00024 -0.00174 -0.00072
Br27 -0.00097 -0.00017 0.00029
Br28 -0.00017 -0.00024 -0.00068
Br29 0.00037 -0.00010 0.00003
Br30 0.00064 0.00141 0.00084
Br31 0.00095 0.00144 -0.00063
Br32 0.00052 -0.00111 -0.00067
Pb1 0.00290 0.00211 -0.00167
Pb2 -0.00268 0.00121 0.00163
Pb3 -0.00115 -0.00079 0.00075
Pb4 0.00009 -0.00188 0.00231
Pb5 0.00290 -0.00248 -0.00066
Pb6 -0.00015 0.00179 0.00337
Pb7 0.00145 0.00375 -0.00071
Pb8 -0.00521 -0.00012 0.00451
Pb9 0.00287 -0.00593 -0.00128
Pb10 -0.00039 -0.00067 -0.00255
Pb11 0.00039 0.00088 0.00006

K3 moved by -0.01500 0.00000 -0.00001
O1 0.00061 -0.00079 -0.00051
O2 0.00172 0.00858 -0.00408
O3 -0.00037 -0.00226 0.00309
O4 0.00074 0.00421 -0.00242
K1 -0.00106 -0.00052 -0.00125
K2 0.00099 -0.00075 -0.00058
K3 0.02953 0.00014 -0.00330
K4 -0.00038 0.00095 0.00194
K5 -0.00102 -0.00130 -0.00028
K6 -0.00118 0.00055 -0.00045
K7 0.00158 -0.00025 0.00174
K8 -0.00045 0.00095 -0.00030
K9 -0.00372 -0.00102 -0.00064
K10 0.00107 -0.00037 0.00087
K11 0.00123 0.00050 0.00029
K12 0.00221 -0.00254 -0.00060
K13 -0.00197 0.00189 0.00145
K14 -0.00010 -0.00203 -0.00041
K15 0.00004 -0.00090 0.00050
K16 0.00082 0.00213 0.00111
Ca1 -0.00008 -0.00055 -0.00110
Br1 -0.00086 -0.00082 -0.00004
Br2 -0.00070 0.00051 -0.00078
Br3 -0.00703 0.00167 0.00434
Br4 0.00223 0.00231 0.00016
Br5 -0.00008 0.00061 0.00061
Br6 0.00089 -0.00125 -0.00054
Br7 -0.00074 0.00075 0.00044
Br8 0.00048 0.00067 0.00024
Br9 0.00001 0.00129 0.00000
Br10 0.00035 0.00036 -0.00166
Br11 0.00011 -0.00009 -0.00059
Br12 0.00056 -0.00119 -0.00028
Br13 0.00045 0.00054 0.00001
Br14 -0.00034 0.00039 0.00070
Br15 -0.00117 -0.00572 -0.00114
Br16 -0.00050 -0.00092 -0.00100
Br17 -0.00348 -0.00536 0.00025
Br18 0.00068 0.00146 -0.00007
Br19 -0.00012 -0.00066 0.00109
Br20 -0.00203 0.00047 0.00144
Br21 -0.00007 0.00117 -0.00020
Br22 -0.00101 -0.00211 0.00046
Br23 -0.00268 0.00277 -0.00251
Br24 -0.00755 0.01003 -0.00100
Br25 0.00101 -0.00031 0.00070
Br26 -0.00007 -0.00182 -0.00052
Br27 -0.00087 -0.00027 0.00051
Br28 -0.00080 0.00006 0.00218
Br29 0.00060 -0.00021 -0.00002
Br30 0.00041 0.00152 0.00157
Br31 0.00076 0.00120 -0.00139
Br32 -0.00013 -0.00161 -0.00091
Pb1 -0.00257 -0.00219 -0.00200
Pb2 -0.00314 0.00021 0.00206
Pb3 -0.00174 -0.00101 0.00066
Pb4 -0.00208 -0.00593 0.00240
Pb5 -0.00157 -0.00115 -0.00475
Pb6 0.00007 0.00087 0.00306
Pb7 0.00174 0.00379 -0.00118
Pb8 -0.00620 -0.00092 0.00283
Pb9 0.00362 -0.00592 -0.00171
Pb10 -0.00144 -0.00055 -0.00218
Pb11 0.00477 0.00072 0.00367

K3 moved by -0.00646 0.01354 -0.00001
O1 -0.00008 -0.00214 -0.00071
O2 0.00191 0.00855 -0.00444
O3 -0.00046 -0.00263 0.00285
O4 0.00003 0.00236 -0.00127
K1 -0.00105 -0.00054 -0.00131
K2 0.00095 -0.00068 -0.00041
K3 0.01209 -0.03722 0.00055
K4 -0.00021 0.00082 0.00196
K5 -0.00035 -0.00117 -0.00118
K6 -0.00145 0.00039 -0.00033
K7 0.00216 0.00101 -0.00191
K8 -0.00043 0.00096 -0.00030
K9 -0.00149 -0.00229 -0.00028
K10 0.00099 0.00024 0.00194
K11 0.00064 0.00211 -0.00042
K12 0.00227 -0.00256 -0.00072
K13 -0.00209 0.00211 0.00145
K14 -0.00003 -0.00238 -0.00036
K15 0.00001 -0.00086 0.00047
K16 -0.00031 0.00342 0.00096
Ca1 0.00041 0.00247 0.00335
Br1 -0.00085 -0.00081 -0.00013
Br2 -0.00048 0.00015 -0.00089
Br3 -0.00425 0.00131 0.00175
Br4 0.00123 0.00257 0.00066
Br5 -0.00009 0.00009 0.00058
Br6 0.00034 -0.00189 -0.00042
Br7 -0.00062 0.00082 0.00051
Br8 0.00048 0.00068 0.00021
Br9 -0.00070 0.00131 -0.00076
Br10 -0.00007 -0.00065 -0.00191
Br11 -0.00089 -0.00049 -0.00063
Br12 0.00042 -0.00154 -0.00017
Br13 0.00017 0.00098 -0.00007
Br14 -0.00028 0.00046 0.00081
Br15 0.00358 0.01170 0.00041
Br16 -0.00061 -0.00106 -0.00101
Br17 0.00247 0.00218 -0.00055
Br18 0.00075 0.00143 -0.00009
Br19 -0.00004 -0.00069 0.00136
Br20 -0.00105 0.00202 0.00127
Br21 -0.00009 0.00117 0.00030
Br22 -0.00088 -0.00193 0.00053
Br23 -0.00193 0.00439 -0.00260
Br24 -0.00966 0.01243 -0.00151
Br25 0.00117 -0.00059 0.00082
Br26 -0.00017 -0.00200 -0.00087
Br27 -0.00088 -0.00029 0.00044
Br28 -0.00082 0.00043 0.00088
Br29 0.00052 -0.00013 0.00000
Br30 0.00039 0.00166 0.00161
Br31 0.00078 0.00122 -0.00127
Br32 0.00036 -0.00240 -0.00120
Pb1 0.00227 -0.00116 -0.00179
Pb2 -0.00276 0.00112 0.00164
Pb3 -0.00165 -0.00063 0.00077
Pb4 0.00035 -0.00108 0.00227
Pb5 -0.00227 -0.00101 -0.00576
Pb6 0.00046 0.00152 0.00318
Pb7 0.00169 0.00381 -0.00111
Pb8 -0.00576 -0.00053 0.00356
Pb9 0.00342 -0.00582 -0.00147
Pb10 -0.00122 -0.00096 -0.00230
Pb11 0.00361 0.00024 0.00305

K3 moved by 0.00646 -0.01354 0.00001
O1 0.00123 -0.00072 -0.00047
O2 0.00210 0.00866 -0.00461
O3 -0.00025 -0.00248 0.00280
O4 0.00130 0.00379 -0.00242
K1 -0.00090 -0.00041 -0.00097
K2 0.00114 -0.00093 -0.00099
K3 -0.01227 0.03636 0.00049
K4 0.00038 0.00044 0.00143
K5 -0.00027 -0.00042 -0.00044
K6 0.00077 -0.00083 -0.00218
K7 -0.00098 0.00086 0.00240
K8 -0.00032 0.00079 -0.00036
K9 0.00219 0.00026 -0.00054
K10 0.00072 -0.00093 0.00028
K11 -0.00002 -0.00142 0.00075
K12 0.00214 -0.00229 -0.00058
K13 -0.00167 0.00074 0.00208
K14 -0.00064 -0.00102 0.00081
K15 0.00000 -0.00104 0.00069
K16 0.00151 -0.00175 0.00043
Ca1 -0.00294 -0.00160 -0.00148
Br1 -0.00079 -0.00089 -0.00014
Br2 -0.00075 0.00199 -0.00093
Br3 0.00435 -0.00119 -0.00568
Br4 0.00026 0.00129 0.00042
Br5 -0.00134 0.00138 0.00101
Br6 0.00128 -0.00065 -0.00059
Br7 -0.00087 0.00056 0.00090
Br8 0.00037 0.00061 0.00019
Br9 -0.00019 0.00056 -0.00041
Br10 0.00049 0.00028 -0.00147
Br11 -0.00132 0.00042 -0.00026
Br12 0.00077 -0.00139 -0.00022
Br13 -0.00094 -0.00056 0.00032
Br14 -0.00088 0.00026 0.00022
Br15 -0.00170 -0.01117 -0.00176
Br16 -0.00081 -0.00085 -0.00102
Br17 -0.00104 -0.00476 -0.00008
Br18 0.00037 0.00155 0.00018
Br19 0.00017 -0.00062 0.00050
Br20 0.00065 -0.00094 0.00037
Br21 0.00033 0.00045 -0.00062
Br22 -0.00081 -0.00167 0.00085
Br23 0.00255 -0.00091 -0.00005
Br24 0.01116 -0.01043 0.00430
Br25 -0.00017 0.00042 -0.00002
Br26 0.00034 -0.00156 -0.00037
Br27 -0.00097 -0.00014 0.00037
Br28 -0.00015 -0.00061 0.00062
Br29 0.00046 -0.00018 0.00001
Br30 0.00066 0.00126 0.00080
Br31 0.00093 0.00142 -0.00075
Br32 0.00003 -0.00030 -0.00037
Pb1 -0.00194 0.00104 -0.00188
Pb2 -0.00307 0.00030 0.00205
Pb3 -0.00124 -0.00117 0.00065
Pb4 -0.00233 -0.00672 0.00244
Pb5 0.00361 -0.00261 0.00036
Pb6 -0.00054 0.00114 0.00325
Pb7 0.00150 0.00374 -0.00078
Pb8 -0.00567 -0.00051 0.00377
Pb9 0.00306 -0.00603 -0.00152
Pb10 -0.00061 -0.00026 -0.00242
Pb11 0.00155 0.00137 0.00067

K3 moved by -0.00284 -0.00418 0.01412
O1 0.00008 -0.00154 -0.00008
O2 0.00230 0.00878 -0.00575
O3 -0.00008 -0.00298 0.00237
O4 0.00053 0.00341 -0.00112
K1 -0.00098 -0.00057 -0.00064
K2 0.00086 -0.00052 0.00028
K3 0.00969 0.01264 -0.02108
K4 -0.00047 0.00111 0.00183
K5 -0.00099 -0.00152 -0.00064
K6 -0.00091 0.00028 -0.00198
K7 -0.00112 -0.00254 0.00358
K8 -0.00045 0.00096 0.00018
K9 0.00008 -0.00041 -0.00198
K10 0.00109 0.00018 0.00079
K11 0.00037 -0.00081 -0.00004
K12 0.00212 -0.00260 0.00000
K13 -0.00178 0.00105 0.00222
K14 0.00033 -0.00165 0.00142
K15 0.00005 -0.00093 0.00094
K16 0.00080 0.00015 -0.00031
Ca1 0.00096 0.00342 -0.00012
Br1 -0.00085 -0.00100 -0.00085
Br2 -0.00068 0.00121 -0.00074
Br3 -0.00932 0.00209 0.00805
Br4 0.00158 0.00215 0.00094
Br5 -0.00104 0.00115 0.00129
Br6 0.00132 -0.00082 -0.00023
Br7 -0.00021 0.00086 -0.00001
Br8 0.00038 0.00074 -0.00032
Br9 -0.00078 0.00051 -0.00051
Br10 0.00035 0.00022 -0.00125
Br11 -0.00088 -0.00001 0.00019
Br12 0.00091 -0.00118 -0.00050
Br13 -0.00011 0.00011 0.00041
Br14 -0.00082 0.00051 0.00009
Br15 -0.00016 -0.00338 -0.00048
Br16 -0.00081 -0.00120 -0.00133
Br17 -0.00167 -0.00392 0.00137
Br18 0.00080 0.00140 -0.00025
Br19 0.00003 -0.00033 0.00004
Br20 -0.00138 0.00001 0.00337
Br21 0.00019 0.00146 -0.00071
Br22 -0.00102 -0.00236 0.00004
Br23 0.00128 0.00026 0.00151
Br24 0.00446 -0.00301 0.00272
Br25 0.00042 0.00005 0.00022
Br26 -0.00015 -0.00232 -0.00132
Br27 -0.00104 -0.00024 -0.00011
Br28 -0.00175 -0.00075 -0.00059
Br29 0.00065 -0.00036 -0.00053
Br30 0.00048 0.00142 0.00062
Br31 0.00083 0.00114 -0.00213
Br32 0.00009 -0.00155 -0.00026
Pb1 -0.00090 -0.00006 -0.00356
Pb2 -0.00258 0.00032 0.00146
Pb3 -0.00157 -0.00095 0.00101
Pb4 -0.00154 -0.00535 0.00143
Pb5 0.00158 -0.00259 -0.00224
Pb6 -0.00015 0.00138 0.00369
Pb7 0.00175 0.00355 0.00043
Pb8 -0.00512 0.00023 0.00533
Pb9 0.00326 -0.00550 -0.00047
Pb10 -0.00104 -0.00053 -0.00162
Pb11 0.00272 0.00070 0.00593

K3 moved by 0.00284 0.00418 -0.01412
O1 0.00106 -0.00131 -0.00110
O2 0.00170 0.00843 -0.00330
O3 -0.00063 -0.00213 0.00328
O4 0.00081 0.00275 -0.00258
K1 -0.00098 -0.00038 -0.00165
K2 0.00122 -0.00109 -0.00167
K3 -0.00871 -0.01374 0.02221
K4 0.00064 0.00015 0.00156
K5 0.00036 -0.00008 -0.00098
K6 0.00022 -0.00072 -0.00051
K7 0.00232 0.00448 -0.00313
K8 -0.00030 0.00079 -0.00084
K9 0.00062 -0.00161 0.00116
K10 0.00063 -0.00086 0.00142
K11 0.00026 0.00151 0.00036
K12 0.00229 -0.00225 -0.00129
K13 -0.00198 0.00181 0.00131
K14 -0.00100 -0.00175 -0.00098
K15 -0.00004 -0.00096 0.00021
K16 0.00041 0.00148 0.00170
Ca1 -0.00347 -0.00255 0.00202
Br1 -0.00079 -0.00070 0.00058
Br2 -0.00055 0.00093 -0.00108
Br3 0.00899 -0.00180 -0.01153
Br4 -0.00009 0.00172 0.00014
Br5 -0.00038 0.00032 0.00030
Br6 0.00030 -0.00172 -0.00078
Br7 -0.00127 0.00051 0.00142
Br8 0.00047 0.00055 0.00071
Br9 -0.00011 0.00135 -0.00067
Br10 0.00007 -0.00059 -0.00212
Br11 -0.00133 -0.00007 -0.00108
Br12 0.00028 -0.00175 0.00012
Br13 -0.00065 0.00032 -0.00015
Br14 -0.00034 0.00021 0.00094
Br15 0.00180 0.00344 -0.00089
Br16 -0.00060 -0.00072 -0.00071
Br17 0.00317 0.00140 -0.00203
Br18 0.00031 0.00159 0.00033
Br19 0.00011 -0.00099 0.00182
Br20 0.00103 0.00099 -0.00196
Br21 0.00006 0.00017 0.00039
Br22 -0.00066 -0.00124 0.00134
Br23 -0.00061 0.00316 -0.00408
Br24 -0.00358 0.00558 -0.00027
Br25 0.00059 -0.00023 0.00058
Br26 0.00033 -0.00124 0.00008
Br27 -0.00081 -0.00019 0.00092
Br28 0.00077 0.00056 0.00210
Br29 0.00032 0.00004 0.00054
Br30 0.00057 0.00151 0.00180
Br31 0.00088 0.00150 0.00011
Br32 0.00030 -0.00117 -0.00133
Pb1 0.00121 -0.00006 -0.00011
Pb2 -0.00324 0.00110 0.00224
Pb3 -0.00133 -0.00085 0.00040
Pb4 -0.00044 -0.00246 0.00329
Pb5 -0.00026 -0.00103 -0.00319
Pb6 0.00006 0.00128 0.00275
Pb7 0.00145 0.00399 -0.00232
Pb8 -0.00629 -0.00127 0.00201
Pb9 0.00322 -0.00635 -0.00252
Pb10 -0.00078 -0.00069 -0.00310
Pb11 0.00243 0.00091 -0.00217

K4 moved by 0.01500 0.00000 0.00001
O1 0.00051 -0.00114 -0.00085
O2 -0.00049 0.00909 -0.00214
O3 -0.00192 -0.00163 0.00340
O4 0.00058 0.00369 -0.00250
K1 -0.00117 -0.00045 -0.00108
K2 0.00117 -0.00084 -0.00099
K3 0.00070 -0.00061 0.00011
K4 -0.02457 0.00790 0.00348
K5 -0.00109 -0.00141 -0.00094
K6 -0.00030 -0.00015 -0.00122
K7 0.00067 0.00095 0.00024
K8 -0.00121 0.00101 0.00024
K9 -0.00038 -0.00094 -0.00049
K10 0.00225 0.00019 0.00082
K11 -0.00010 -0.00036 0.00024
K12 0.00227 -0.00271 -0.00046
K13 -0.00193 0.00147 0.00174
K14 -0.00032 -0.00170 0.00023
K15 -0.00055 -0.00039 0.00114
K16 0.00056 0.00113 -0.00005
Ca1 -0.00122 0.00034 0.00083
Br1 -0.00119 -0.00105 0.00011
Br2 -0.00037 -0.00061 -0.00095
Br3 0.00821 -0.00654 -0.00795
Br4 0.00078 0.00177 0.00007
Br5 -0.00096 0.00030 0.00076
Br6 0.00076 -0.00130 -0.00059
Br7 0.00028 0.00098 0.00035
Br8 0.00055 0.00078 0.00033
Br9 -0.00039 0.00090 -0.00062
Br10 -0.00062 0.00055 -0.00205
Br11 -0.00015 -0.00058 0.00127
Br12 0.00046 -0.00141 -0.00033
Br13 0.00152 0.00206 0.00200
Br14 -0.00053 0.00028 0.00050
Br15 0.00006 0.00004 -0.00057
Br16 0.00139 -0.00345 -0.00499
Br17 0.00083 -0.00080 -0.00006
Br18 0.00063 0.00148 0.00002
Br19 0.00011 -0.00065 0.00083
Br20 -0.00026 0.00057 0.00090
Br21 0.00019 0.00219 -0.00013
Br22 0.00270 -0.00035 0.00317
Br23 0.00053 0.00158 -0.00109
Br24 0.00015 0.00121 0.00119
Br25 0.00000 -0.00007 0.00042
Br26 0.00000 -0.00171 -0.00077
Br27 -0.00099 -0.00045 0.00067
Br28 -0.00228 -0.00047 0.00036
Br29 0.00060 -0.00036 -0.00039
Br30 0.00030 0.00119 0.00130
Br31 0.00040 0.00139 -0.00177
Br32 0.00022 -0.00125 -0.00082
Pb1 0.00181 -0.00054 0.00029
Pb2 -0.00286 0.00053 0.00228
Pb3 0.00002 -0.00218 0.00011
Pb4 -0.00081 -0.00423 0.00272
Pb5 0.00279 0.00112 -0.00294
Pb6 0.00006 0.00130 0.00360
Pb7 0.00207 0.00408 -0.00123
Pb8 -0.00052 -0.00039 0.00162
Pb9 0.00624 -0.00637 -0.00111
Pb10 -0.00121 -0.00043 -0.00212
Pb11 0.00605 -0.00253 0.00391

K4 moved by -0.01500 0.00000 -0.00001
O1 0.00063 -0.00171 -0.00032
O2 0.00452 0.00811 -0.00695
O3 0.00121 -0.00350 0.00225
O4 0.00075 0.00246 -0.00118
K1 -0.00078 -0.00050 -0.00121
K2 0.00092 -0.00077 -0.00041
K3 -0.00023 -0.00040 0.00116
K4 0.02419 -0.00628 -0.00013
K5 0.00046 -0.00018 -0.00067
K6 -0.00040 -0.00029 -0.00128
K7 0.00051 0.00093 0.00025
K8 0.00046 0.00075 -0.00090
K9 0.00107 -0.00107 -0.00032
K10 -0.00052 -0.00087 0.00140
K11 0.00074 0.00106 0.00008
K12 0.00214 -0.00215 -0.00083
K13 -0.00183 0.00138 0.00180
K14 -0.00035 -0.00170 0.00022
K15 0.00056 -0.00151 0.00002
K16 0.00064 0.00051 0.00144
Ca1 -0.00128 0.00053 0.00105
Br1 -0.00045 -0.00066 -0.00039
Br2 -0.00084 0.00278 -0.00088
Br3 -0.00777 0.00637 0.00371
Br4 0.00071 0.00210 0.00101
Br5 -0.00046 0.00117 0.00082
Br6 0.00086 -0.00123 -0.00043
Br7 -0.00175 0.00040 0.00106
Br8 0.00030 0.00051 0.00007
Br9 -0.00050 0.00096 -0.00056
Br10 0.00105 -0.00093 -0.00133
Br11 -0.00205 0.00050 -0.00215
Br12 0.00072 -0.00152 -0.00005
Br13 -0.00236 -0.00179 -0.00182
Br14 -0.00062 0.00045 0.00053
Br15 0.00158 0.00003 -0.00083
Br16 -0.00284 0.00161 0.00306
Br17 0.00069 -0.00169 -0.00058
Br18 0.00049 0.00151 0.00006
Br19 0.00002 -0.00067 0.00103
Br20 -0.00015 0.00052 0.00077
Br21 0.00005 -0.00056 -0.00019
Br22 -0.00409 -0.00318 -0.00159
Br23 0.00025 0.00175 -0.00139
Br24 0.00067 0.00139 0.00129
Br25 0.00100 -0.00011 0.00038
Br26 0.00018 -0.00185 -0.00048
Br27 -0.00086 0.00002 0.00014
Br28 0.00130 0.00029 0.00115
Br29 0.00037 0.00005 0.00040
Br30 0.00075 0.00174 0.00111
Br31 0.00131 0.00125 -0.00025
Br32 0.00017 -0.00146 -0.00076
Pb1 -0.00147 0.00043 -0.00398
Pb2 -0.00296 0.00089 0.00142
Pb3 -0.00290 0.00039 0.00133
Pb4 -0.00116 -0.00358 0.00197
Pb5 -0.00145 -0.00473 -0.00247
Pb6 -0.00015 0.00137 0.00283
Pb7 0.00113 0.00346 -0.00065
Pb8 -0.01095 -0.00064 0.00576
Pb9 0.00024 -0.00547 -0.00187
Pb10 -0.00061 -0.00079 -0.00260
Pb11 -0.00085 0.00409 -0.00016

K4 moved by -0.00646 0.01354 -0.00001
O1 0.00065 -0.00165 -0.00039
O2 0.00284 0.00860 -0.00523
O3 0.00045 -0.00208 0.00253
O4 0.00097 0.00299 -0.00169
K1 -0.00052 -0.00012 -0.00148
K2 0.00088 -0.00083 -0.00025
K3 -0.00025 -0.00041 0.00128
K4 0.01677 -0.01907 -0.00729
K5 -0.00022 0.00138 -0.00035
K6 -0.00033 -0.00019 -0.00122
K7 0.00052 0.00093 0.00022
K8 0.00011 -0.00007 -0.00083
K9 0.00073 -0.00116 0.00062
K10 0.00063 -0.00092 0.00124
K11 -0.00005 0.00211 -0.00086
K12 0.00184 -0.00180 -0.00104
K13 -0.00181 0.00136 0.00170
K14 -0.00033 -0.00165 0.00025
K15 0.00083 0.00005 0.00156
K16 0.00098 0.00055 0.00037
Ca1 -0.00135 0.00058 0.00109
Br1 -0.00052 -0.00100 -0.00045
Br2 -0.00217 -0.00030 -0.00077
Br3 -0.00870 0.00755 0.00466
Br4 0.00071 0.00218 0.00074
Br5 -0.00095 0.00026 0.00084
Br6 0.00081 -0.00124 -0.00040
Br7 -0.00021 0.00102 0.00104
Br8 0.00035 0.00044 -0.00008
Br9 -0.00050 0.00095 -0.00064
Br10 0.00131 -0.00072 -0.00117
Br11 -0.00145 0.00186 -0.00346
Br12 0.00074 -0.00150 -0.00004
Br13 -0.00012 0.00202 0.00142
Br14 -0.00065 0.00032 0.00057
Br15 0.00125 0.00022 -0.00071
Br16 -0.00283 0.00292 0.00462
Br17 0.00084 -0.00183 -0.00062
Br18 0.00050 0.00155 0.00003
Br19 0.00003 -0.00076 0.00121
Br20 -0.00016 0.00050 0.00074
Br21 0.00056 -0.00081 -0.00034
Br22 -0.00178 -0.00118 0.00051
Br23 0.00026 0.00189 -0.00133
Br24 0.00044 0.00094 0.00130
Br25 0.00081 -0.00072 0.00039
Br26 0.00014 -0.00175 -0.00056
Br27 -0.00095 0.00017 0.00039
Br28 0.00099 0.00042 0.00091
Br29 0.00039 -0.00006 0.00006
Br30 0.00056 0.00139 0.00117
Br31 0.00130 0.00163 -0.00023
Br32 0.00027 -0.00147 -0.00066
Pb1 -0.00127 -0.00123 -0.00242
Pb2 -0.00318 0.00086 0.00138
Pb3 -0.00388 0.00058 0.00122
Pb4 -0.00109 -0.00358 0.00190
Pb5 0.00218 0.00162 -0.00296
Pb6 -0.00014 0.00134 0.00282
Pb7 0.00120 0.00372 -0.00094
Pb8 -0.00779 -0.00212 0.00365
Pb9 0.00219 -0.00603 -0.00135
Pb10 -0.00067 -0.00066 -0.00227
Pb11 -0.00217 0.00201 -0.00043

K4 moved by 0.00646 -0.01354 0.00001
O1 0.00049 -0.00120 -0.00078
O2 0.00116 0.00860 -0.00382
O3 -0.00115 -0.00302 0.00312
O4 0.00036 0.00317 -0.00200
K1 -0.00144 -0.00083 -0.00080
K2 0.00120 -0.00078 -0.00115
K3 0.00072 -0.00061 -0.00001
K4 -0.01702 0.02073 0.01077
K5 -0.00040 -0.00299 -0.00127
K6 -0.00037 -0.00025 -0.00128
K7 0.00066 0.00096 0.00027
K8 -0.00086 0.00182 0.00016
K9 -0.00004 -0.00085 -0.00144
K10 0.00108 0.00023 0.00097
K11 0.00068 -0.00139 0.00116
K12 0.00256 -0.00305 -0.00025
K13 -0.00194 0.00149 0.00183
K14 -0.00035 -0.00176 0.00020
K15 -0.00081 -0.00194 -0.00039
K16 0.00022 0.00108 0.00103
Ca1 -0.00116 0.00029 0.00079
Br1 -0.00112 -0.00070 0.00017
Br2 0.00096 0.00248 -0.00105
Br3 0.00934 -0.00775 -0.00900
Br4 0.00079 0.00169 0.00034
Br5 -0.00048 0.00121 0.00075
Br6 0.00081 -0.00129 -0.00061
Br7 -0.00125 0.00026 0.00044
Br8 0.00051 0.00085 0.00048
Br9 -0.00039 0.00091 -0.00053
Br10 -0.00088 0.00035 -0.00220
Br11 -0.00077 -0.00195 0.00252
Br12 0.00045 -0.00142 -0.00035
Br13 -0.00070 -0.00165 -0.00120
Br14 -0.00051 0.00040 0.00046
Br15 0.00040 -0.00014 -0.00069
Br16 0.00129 -0.00473 -0.00640
Br17 0.00068 -0.00066 -0.00001
Br18 0.00061 0.00144 0.00005
Br19 0.00010 -0.00056 0.00065
Br20 -0.00026 0.00059 0.00093
Br21 -0.00031 0.00243 0.00001
Br22 0.00009 -0.00243 0.00085
Br23 0.00052 0.00144 -0.00115
Br24 0.00038 0.00165 0.00117
Br25 0.00020 0.00054 0.00041
Br26 0.00003 -0.00181 -0.00069
Br27 -0.00089 -0.00060 0.00042
Br28 -0.00198 -0.00060 0.00059
Br29 0.00058 -0.00025 -0.00004
Br30 0.00049 0.00153 0.00124
Br31 0.00041 0.00101 -0.00180
Br32 0.00012 -0.00124 -0.00093
Pb1 0.00161 0.00111 -0.00126
Pb2 -0.00263 0.00056 0.00232
Pb3 0.00098 -0.00238 0.00022
Pb4 -0.00088 -0.00423 0.00279
Pb5 -0.00085 -0.00523 -0.00245
Pb6 0.00006 0.00133 0.00361
Pb7 0.00199 0.00382 -0.00095
Pb8 -0.00361 0.00108 0.00369
Pb9 0.00428 -0.00582 -0.00164
Pb10 -0.00116 -0.00055 -0.00244
Pb11 0.00739 -0.00041 0.00418

K4 moved by -0.00284 -0.00418 0.01412
O1 0.00015 -0.00098 -0.00135
O2 0.00289 0.00900 -0.00584
O3 0.00038 -0.00324 0.00307
O4 -0.00008 0.00384 -0.00273
K1 -0.00134 -0.00083 -0.00079
K2 0.00091 -0.00071 -0.00003
K3 0.00001 -0.00034 0.00075
K4 0.00453 -0.00428 -0.02451
K5 -0.00022 -0.00086 -0.00187
K6 -0.00041 -0.00020 -0.00099
K7 0.00059 0.00093 0.00063
K8 0.00038 0.00095 0.00225
K9 0.00035 0.00019 0.00058
K10 0.00035 -0.00023 0.00021
K11 0.00081 -0.00109 0.00015
K12 0.00254 -0.00259 -0.00025
K13 -0.00193 0.00136 0.00235
K14 -0.00035 -0.00166 0.00068
K15 0.00051 -0.00016 0.00016
K16 -0.00035 0.00012 0.00172
Ca1 -0.00110 0.00027 0.00159
Br1 -0.00078 -0.00097 -0.00022
Br2 -0.00011 0.00226 0.00034
Br3 -0.00341 0.00308 0.00258
Br4 0.00064 0.00154 -0.00018
Br5 -0.00062 0.00094 0.00093
Br6 0.00090 -0.00118 -0.00092
Br7 -0.00232 0.00090 0.00195
Br8 0.00008 0.00057 -0.00039
Br9 -0.00058 0.00092 -0.00098
Br10 -0.00035 0.00032 -0.00047
Br11 -0.00141 -0.00304 0.00869
Br12 0.00027 -0.00155 -0.00083
Br13 -0.00035 0.00013 0.00112
Br14 -0.00057 0.00040 0.00013
Br15 0.00048 0.00027 -0.00076
Br16 -0.00262 0.00235 0.00614
Br17 0.00074 -0.00130 -0.00048
Br18 0.00052 0.00145 -0.00044
Br19 0.00004 -0.00058 0.00033
Br20 -0.00018 0.00053 0.00050
Br21 -0.00025 0.00107 0.00057
Br22 -0.00020 -0.00118 0.00228
Br23 0.00071 0.00152 -0.00195
Br24 0.00055 0.00150 0.00139
Br25 0.00160 -0.00033 0.00111
Br26 0.00026 -0.00177 -0.00126
Br27 -0.00046 0.00004 -0.00016
Br28 -0.00014 0.00006 0.00226
Br29 0.00061 -0.00038 -0.00051
Br30 0.00061 0.00180 0.00154
Br31 0.00061 0.00140 -0.00117
Br32 0.00011 -0.00107 -0.00131
Pb1 0.00391 0.00041 -0.00150
Pb2 -0.00217 0.00036 0.00369
Pb3 -0.00330 0.00026 -0.00101
Pb4 -0.00070 -0.00447 0.00260
Pb5 -0.00005 -0.00299 -0.00355
Pb6 -0.00001 0.00122 0.00429
Pb7 0.00136 0.00311 -0.00025
Pb8 -0.00922 -0.00108 0.00366
Pb9 0.00335 -0.00575 -0.00077
Pb10 -0.00078 -0.00049 -0.00128
Pb11 0.00461 0.00023 -0.00148

K4 moved by 0.00284 0.00418 -0.01412
O1 0.00099 -0.00188 0.00018
O2 0.00112 0.00820 -0.00322
O3 -0.00108 -0.00188 0.00257
O4 0.00141 0.00232 -0.00096
K1 -0.00062 -0.00012 -0.00150
K2 0.00118 -0.00090 -0.00137
K3 0.00046 -0.00068 0.00053
K4 -0.00417 0.00525 0.02821
K5 -0.00040 -0.00072 0.00025
K6 -0.00029 -0.00023 -0.00151
K7 0.00059 0.00095 -0.00014
K8 -0.00111 0.00081 -0.00288
K9 0.00035 -0.00223 -0.00141
K10 0.00136 -0.00046 0.00201
K11 -0.00018 0.00181 0.00017
K12 0.00186 -0.00227 -0.00104
K13 -0.00183 0.00150 0.00118
K14 -0.00032 -0.00174 -0.00023
K15 -0.00050 -0.00174 0.00099
K16 0.00157 0.00153 -0.00034
Ca1 -0.00140 0.00060 0.00030
Br1 -0.00087 -0.00074 -0.00005
Br2 -0.00110 -0.00009 -0.00218
Br3 0.00359 -0.00298 -0.00658
Br4 0.00086 0.00232 0.00126
Br5 -0.00080 0.00053 0.00065
Br6 0.00071 -0.00136 -0.00010
Br7 0.00085 0.00038 -0.00046
Br8 0.00078 0.00072 0.00078
Br9 -0.00031 0.00094 -0.00020
Br10 0.00077 -0.00069 -0.00292
Br11 -0.00095 0.00313 -0.01021
Br12 0.00092 -0.00138 0.00045
Br13 -0.00040 0.00032 -0.00086
Br14 -0.00059 0.00033 0.00090
Br15 0.00116 -0.00019 -0.00064
Br16 0.00105 -0.00406 -0.00795
Br17 0.00078 -0.00119 -0.00015
Br18 0.00059 0.00154 0.00052
Br19 0.00009 -0.00074 0.00153
Br20 -0.00023 0.00057 0.00118
Br21 0.00049 0.00056 -0.00089
Br22 -0.00146 -0.00242 -0.00091
Br23 0.00006 0.00181 -0.00053
Br24 0.00027 0.00110 0.00108
Br25 -0.00059 0.00015 -0.00031
Br26 -0.00009 -0.00179 0.00002
Br27 -0.00139 -0.00047 0.00096
Br28 -0.00083 -0.00024 -0.00075
Br29 0.00036 0.00007 0.00052
Br30 0.00044 0.00113 0.00088
Br31 0.00110 0.00124 -0.00085
Br32 0.00028 -0.00165 -0.00027
Pb1 -0.00360 -0.00053 -0.00217
Pb2 -0.00365 0.00106 0.00001
Pb3 0.00041 -0.00206 0.00243
Pb4 -0.00128 -0.00334 0.00210
Pb5 0.00139 -0.00062 -0.00186
Pb6 -0.00008 0.00145 0.00214
Pb7 0.00183 0.00443 -0.00164
Pb8 -0.00222 0.00005 0.00368
Pb9 0.00312 -0.00610 -0.00222
Pb10 -0.00104 -0.00073 -0.00344
Pb11 0.00056 0.00139 0.00520

K5 moved by 0.01500 0.00000 0.00001
O1 0.00082 -0.00088 -0.00068
O2 0.00167 0.00855 -0.00438
O3 0.00030 -0.00182 0.00284
O4 0.00079 0.00342 -0.00228
K1 -0.00106 -0.00080 -0.00178
K2 0.00102 -0.00083 -0.00070
K3 0.00094 -0.00021 0.00015
K4 -0.00069 0.00036 0.00156
K5 -0.02302 -0.00292 0.00156
K6 -0.00007 -0.00032 -0.00065
K7 0.00064 0.00100 0.00028
K8 -0.00041 0.00091 -0.00025
K9 -0.00078 -0.00134 0.00019
K10 0.00086 0.00077 0.00114
K11 0.00218 -0.00102 -0.00075
K12 0.00193 -0.00239 -0.00002
K13 -0.00186 0.00145 0.00178
K14 -0.00034 -0.00168 0.00016
K15 0.00071 -0.00109 0.00061
K16 0.00089 0.00137 0.00086
Ca1 -0.00095 0.00008 -0.00017
Br1 -0.00052 -0.00098 -0.00021
Br2 -0.00163 0.00017 -0.00077
Br3 0.00244 0.00307 -0.00310
Br4 0.00071 0.00214 0.00038
Br5 -0.00027 0.00093 0.00118
Br6 0.00118 -0.00137 -0.00069
Br7 0.00066 0.00066 0.00039
Br8 0.00030 0.00073 0.00000
Br9 -0.00015 0.00087 -0.00041
Br10 0.00112 0.00041 -0.00163
Br11 -0.00093 0.00028 -0.00055
Br12 0.00055 -0.00142 -0.00025
Br13 0.00378 -0.00357 0.00101
Br14 -0.00060 0.00033 0.00055
Br15 0.00069 -0.00013 -0.00074
Br16 -0.00043 -0.00091 -0.00097
Br17 0.00230 -0.00084 -0.00127
Br18 0.00057 0.00150 -0.00004
Br19 0.00014 -0.00067 0.00087
Br20 -0.00039 0.00048 0.00093
Br21 0.00261 -0.00021 -0.00027
Br22 -0.00074 -0.00287 0.00035
Br23 0.00044 0.00150 -0.00115
Br24 -0.00108 0.00154 0.00044
Br25 0.00522 0.00194 -0.00235
Br26 0.00011 -0.00169 -0.00049
Br27 -0.00088 -0.00017 0.00041
Br28 -0.00139 -0.00018 0.00096
Br29 0.00045 -0.00022 0.00003
Br30 -0.00015 0.00165 0.00175
Br31 0.00079 0.00114 -0.00146
Br32 -0.00012 -0.00124 -0.00078
Pb1 0.00076 -0.00160 -0.00135
Pb2 -0.00291 0.00045 0.00200
Pb3 -0.00500 -0.00196 0.00151
Pb4 -0.00258 -0.00420 0.00259
Pb5 0.00783 -0.00099 -0.00304
Pb6 -0.00018 0.00123 0.00338
Pb7 0.00185 0.00359 -0.00109
Pb8 -0.00500 -0.00095 0.00338
Pb9 0.00338 -0.00541 -0.00153
Pb10 -0.00087 -0.00058 -0.00222
Pb11 0.00436 0.00491 0.00481

K5 moved by -0.01500 0.00000 -0.00001
O1 0.00032 -0.00197 -0.00049
O2 0.00234 0.00865 -0.00467
O3 -0.00101 -0.00329 0.00281
O4 0.00054 0.00274 -0.00141
K1 -0.00089 -0.00015 -0.00050
K2 0.00106 -0.00078 -0.00070
K3 -0.00047 -0.00080 0.00113
K4 0.00086 0.00090 0.00184
K5 0.02261 0.00119 -0.00321
K6 -0.00062 -0.00012 -0.00185
K7 0.00053 0.00088 0.00021
K8 -0.00034 0.00084 -0.00041
K9 0.00149 -0.00069 -0.00100
K10 0.00086 -0.00146 0.00108
K11 -0.00153 0.00171 0.00106
K12 0.00247 -0.00246 -0.00127
K13 -0.00189 0.00141 0.00175
K14 -0.00033 -0.00172 0.00029
K15 -0.00070 -0.00081 0.00055
K16 0.00032 0.00027 0.00053
Ca1 -0.00155 0.00079 0.00206
Br1 -0.00113 -0.00072 -0.00006
Br2 0.00040 0.00198 -0.00105
Br3 -0.00226 -0.00279 -0.00093
Br4 0.00079 0.00172 0.00070
Br5 -0.00126 0.00049 0.00034
Br6 0.00044 -0.00116 -0.00032
Br7 -0.00214 0.00070 0.00100
Br8 0.00055 0.00056 0.00040
Br9 -0.00074 0.00099 -0.00077
Br10 -0.00070 -0.00079 -0.00175
Br11 -0.00128 -0.00035 -0.00034
Br12 0.00064 -0.00150 -0.00013
Br13 -0.00479 0.00425 -0.00082
Br14 -0.00056 0.00039 0.00047
Br15 0.00095 0.00021 -0.00066
Br16 -0.00099 -0.00101 -0.00107
Br17 -0.00075 -0.00165 0.00057
Br18 0.00054 0.00148 0.00012
Br19 -0.00001 -0.00065 0.00098
Br20 -0.00002 0.00061 0.00074
Br21 -0.00213 0.00178 0.00006
Br22 -0.00094 -0.00074 0.00102
Br23 0.00034 0.00183 -0.00132
Br24 0.00191 0.00105 0.00205
Br25 -0.00435 -0.00226 0.00331
Br26 0.00006 -0.00187 -0.00076
Br27 -0.00097 -0.00026 0.00040
Br28 0.00041 0.00000 0.00054
Br29 0.00053 -0.00009 -0.00002
Br30 0.00120 0.00127 0.00065
Br31 0.00092 0.00150 -0.00056
Br32 0.00051 -0.00147 -0.00080
Pb1 -0.00043 0.00149 -0.00231
Pb2 -0.00291 0.00097 0.00169
Pb3 0.00210 0.00018 -0.00012
Pb4 0.00062 -0.00360 0.00211
Pb5 -0.00659 -0.00263 -0.00236
Pb6 0.00009 0.00144 0.00305
Pb7 0.00134 0.00396 -0.00080
Pb8 -0.00642 -0.00009 0.00396
Pb9 0.00311 -0.00644 -0.00146
Pb10 -0.00096 -0.00064 -0.00250
Pb11 0.00081 -0.00326 -0.00105

K5 moved by -0.00646 0.01354 -0.00001
O1 0.00075 -0.00162 -0.00108
O2 0.00227 0.00826 -0.00469
O3 -0.00149 -0.00516 0.00343
O4 0.00092 0.00221 -0.00174
K1 -0.00121 -0.00093 -0.00090
K2 0.00099 -0.00069 -0.00077
K3 0.00039 -0.00079 0.00021
K4 -0.00014 0.00268 0.00215
K5 0.00774 -0.02104 0.00204
K6 -0.00038 -0.00030 -0.00138
K7 0.00063 0.00097 0.00025
K8 -0.00046 0.00131 -0.00006
K9 0.00053 -0.00040 -0.00252
K10 0.00174 0.00036 0.00105
K11 -0.00160 0.00095 0.00093
K12 0.00246 -0.00301 -0.00076
K13 -0.00188 0.00147 0.00181
K14 -0.00029 -0.00178 0.00012
K15 -0.00019 -0.00081 0.00056
K16 0.00063 0.00095 0.00055
Ca1 -0.00143 0.00057 0.00146
Br1 -0.00127 -0.00083 0.00086
Br2 -0.00020 0.00167 -0.00092
Br3 0.00115 0.00457 -0.00376
Br4 0.00100 0.00157 0.00035
Br5 -0.00115 0.00186 0.00108
Br6 0.00046 -0.00132 -0.00072
Br7 -0.00182 0.00274 0.00249
Br8 0.00048 0.00065 0.00029
Br9 -0.00060 0.00103 -0.00065
Br10 -0.00002 -0.00126 -0.00205
Br11 -0.00066 -0.00074 -0.00033
Br12 0.00058 -0.00149 -0.00026
Br13 -0.00473 0.00679 -0.00113
Br14 -0.00054 0.00043 0.00049
Br15 0.00065 -0.00033 -0.00074
Br16 0.00014 -0.00188 -0.00082
Br17 -0.00002 -0.00055 0.00019
Br18 0.00056 0.00146 0.00000
Br19 0.00006 -0.00052 0.00080
Br20 -0.00013 0.00062 0.00085
Br21 -0.00137 0.00308 0.00003
Br22 -0.00133 -0.00187 0.00044
Br23 0.00028 0.00159 -0.00105
Br24 0.00082 0.00149 0.00150
Br25 0.00092 0.00168 -0.00060
Br26 0.00009 -0.00186 -0.00074
Br27 -0.00084 -0.00030 0.00028
Br28 -0.00092 -0.00048 0.00061
Br29 0.00044 -0.00018 0.00002
Br30 0.00071 0.00161 0.00111
Br31 0.00059 0.00113 -0.00150
Br32 0.00032 -0.00143 -0.00080
Pb1 -0.00079 0.00290 -0.00155
Pb2 -0.00311 0.00093 0.00193
Pb3 -0.00054 0.00352 -0.00391
Pb4 -0.00059 -0.00316 0.00423
Pb5 -0.00225 -0.00547 -0.00257
Pb6 0.00008 0.00137 0.00360
Pb7 0.00170 0.00373 -0.00086
Pb8 -0.00651 0.00101 0.00429
Pb9 0.00393 -0.00532 -0.00190
Pb10 -0.00096 -0.00066 -0.00244
Pb11 0.00540 -0.00098 0.00319

K5 moved by 0.00646 -0.01354 0.00001
O1 0.00039 -0.00124 -0.00009
O2 0.00174 0.00895 -0.00437
O3 0.00079 0.00006 0.00221
O4 0.00042 0.00395 -0.00195
K1 -0.00075 -0.00002 -0.00139
K2 0.00110 -0.00092 -0.00062
K3 0.00008 -0.00023 0.00107
K4 0.00031 -0.00139 0.00125
K5 -0.00819 0.01910 -0.00364
K6 -0.00032 -0.00014 -0.00112
K7 0.00055 0.00091 0.00025
K8 -0.00029 0.00044 -0.00060
K9 0.00017 -0.00162 0.00169
K10 -0.00003 -0.00105 0.00116
K11 0.00225 -0.00024 -0.00062
K12 0.00195 -0.00185 -0.00053
K13 -0.00188 0.00138 0.00172
K14 -0.00038 -0.00162 0.00033
K15 0.00020 -0.00108 0.00060
K16 0.00058 0.00069 0.00084
Ca1 -0.00108 0.00031 0.00043
Br1 -0.00037 -0.00088 -0.00115
Br2 -0.00103 0.00048 -0.00091
Br3 -0.00093 -0.00427 -0.00028
Br4 0.00050 0.00230 0.00073
Br5 -0.00028 -0.00038 0.00052
Br6 0.00116 -0.00121 -0.00029
Br7 0.00034 -0.00132 -0.00100
Br8 0.00037 0.00063 0.00011
Br9 -0.00029 0.00083 -0.00052
Br10 0.00047 0.00074 -0.00136
Br11 -0.00156 0.00066 -0.00056
Br12 0.00061 -0.00143 -0.00013
Br13 0.00356 -0.00599 0.00128
Br14 -0.00061 0.00030 0.00054
Br15 0.00100 0.00041 -0.00066
Br16 -0.00156 -0.00004 -0.00122
Br17 0.00155 -0.00194 -0.00084
Br18 0.00055 0.00153 0.00007
Br19 0.00008 -0.00080 0.00106
Br20 -0.00029 0.00047 0.00082
Br21 0.00170 -0.00146 -0.00031
Br22 -0.00036 -0.00173 0.00093
Br23 0.00050 0.00174 -0.00143
Br24 0.00000 0.00111 0.00098
Br25 0.00009 -0.00185 0.00139
Br26 0.00009 -0.00169 -0.00051
Br27 -0.00101 -0.00013 0.00052
Br28 -0.00006 0.00030 0.00089
Br29 0.00053 -0.00013 0.00000
Br30 0.00034 0.00132 0.00131
Br31 0.00113 0.00152 -0.00053
Br32 0.00007 -0.00129 -0.00078
Pb1 0.00111 -0.00303 -0.00212
Pb2 -0.00271 0.00050 0.00177
Pb3 -0.00238 -0.00537 0.00540
Pb4 -0.00139 -0.00464 0.00046
Pb5 0.00358 0.00181 -0.00283
Pb6 -0.00017 0.00130 0.00283
Pb7 0.00149 0.00381 -0.00103
Pb8 -0.00491 -0.00205 0.00305
Pb9 0.00255 -0.00653 -0.00108
Pb10 -0.00086 -0.00056 -0.00228
Pb11 -0.00024 0.00257 0.00054

K5 moved by -0.00284 -0.00418 0.01412
O1 0.00023 -0.00204 -0.00176
O2 0.00181 0.00907 -0.00478
O3 0.00062 -0.00010 0.00264
O4 0.00130 0.00226 -0.00171
K1 -0.00149 -0.00032 0.00003
K2 0.00108 -0.00084 -0.00027
K3 -0.00054 -0.00114 0.00082
K4 0.00028 0.00051 0.00064
K5 0.00686 0.01012 -0.02177
K6 -0.00026 -0.00027 -0.00102
K7 0.00057 0.00091 0.00052
K8 -0.00027 0.00122 0.00026
K9 0.00116 -0.00305 0.00161
K10 0.00060 -0.00103 0.00021
K11 -0.00059 0.00115 -0.00062
K12 0.00277 -0.00247 0.00017
K13 -0.00189 0.00146 0.00221
K14 -0.00041 -0.00179 0.00077
K15 -0.00016 -0.00100 0.00068
K16 0.00065 0.00083 0.00062
Ca1 -0.00169 0.00093 0.00344
Br1 -0.00072 -0.00062 -0.00098
Br2 -0.00055 0.00096 -0.00023
Br3 -0.00116 -0.00340 0.00129
Br4 0.00058 0.00199 0.00037
Br5 -0.00114 0.00072 0.00259
Br6 0.00056 -0.00130 -0.00102
Br7 -0.00212 0.00156 0.00452
Br8 0.00014 0.00072 -0.00030
Br9 -0.00086 0.00099 -0.00145
Br10 -0.00008 -0.00023 0.00007
Br11 -0.00129 0.00015 -0.00025
Br12 0.00052 -0.00165 -0.00059
Br13 0.00006 -0.00137 0.00170
Br14 -0.00050 0.00043 0.00016
Br15 0.00088 -0.00006 -0.00048
Br16 -0.00160 -0.00022 -0.00123
Br17 -0.00089 -0.00224 0.00220
Br18 0.00053 0.00154 -0.00032
Br19 0.00004 -0.00070 0.00031
Br20 0.00005 0.00072 0.00033
Br21 0.00054 0.00018 0.00130
Br22 -0.00084 -0.00179 0.00101
Br23 0.00050 0.00197 -0.00164
Br24 0.00111 0.00123 0.00218
Br25 -0.00440 -0.00369 0.00573
Br26 0.00025 -0.00185 -0.00144
Br27 -0.00071 -0.00029 0.00008
Br28 -0.00067 -0.00008 0.00170
Br29 0.00067 -0.00022 -0.00052
Br30 0.00079 0.00129 0.00118
Br31 0.00059 0.00130 -0.00122
Br32 0.00052 -0.00163 -0.00106
Pb1 0.00036 -0.00020 -0.00253
Pb2 -0.00296 0.00110 0.00245
Pb3 -0.00001 -0.00663 0.00233
Pb4 -0.00059 -0.00125 0.00340
Pb5 -0.00044 -0.00083 -0.00629
Pb6 0.00004 0.00157 0.00441
Pb7 0.00144 0.00376 -0.00021
Pb8 -0.00556 -0.00140 0.00311
Pb9 0.00281 -0.00671 -0.00056
Pb10 -0.00074 -0.00075 -0.00138
Pb11 0.00419 0.00257 -0.00141

K5 moved by 0.00284 0.00418 -0.01412
O1 0.00091 -0.00081 0.00059
O2 0.00219 0.00814 -0.00427
O3 -0.00132 -0.00499 0.00301
O4 0.00003 0.00391 -0.00199
K1 -0.00048 -0.00063 -0.00231
K2 0.00100 -0.00077 -0.00113
K3 0.00101 0.00013 0.00046
K4 -0.00011 0.00076 0.00275
K5 -0.00745 -0.01162 0.02006
K6 -0.00043 -0.00017 -0.00148
K7 0.00060 0.00098 -0.00002
K8 -0.00048 0.00054 -0.00092
K9 -0.00048 0.00106 -0.00245
K10 0.00112 0.00034 0.00200
K11 0.00122 -0.00044 0.00095
K12 0.00164 -0.00238 -0.00146
K13 -0.00186 0.00140 0.00132
K14 -0.00026 -0.00161 -0.00032
K15 0.00017 -0.00089 0.00048
K16 0.00056 0.00081 0.00078
Ca1 -0.00081 -0.00006 -0.00156
Br1 -0.00092 -0.00108 0.00071
Br2 -0.00068 0.00118 -0.00159
Br3 0.00136 0.00368 -0.00531
Br4 0.00092 0.00187 0.00070
Br5 -0.00031 0.00075 -0.00101
Br6 0.00107 -0.00124 0.00001
Br7 0.00065 -0.00007 -0.00295
Br8 0.00072 0.00057 0.00070
Br9 -0.00003 0.00087 0.00028
Br10 0.00050 -0.00014 -0.00344
Br11 -0.00092 -0.00022 -0.00064
Br12 0.00067 -0.00127 0.00021
Br13 -0.00083 0.00178 -0.00144
Br14 -0.00066 0.00029 0.00086
Br15 0.00076 0.00014 -0.00093
Br16 0.00017 -0.00169 -0.00081
Br17 0.00259 -0.00027 -0.00313
Br18 0.00058 0.00144 0.00040
Br19 0.00010 -0.00062 0.00155
Br20 -0.00047 0.00037 0.00134
Br21 -0.00028 0.00144 -0.00160
Br22 -0.00084 -0.00180 0.00037
Br23 0.00028 0.00136 -0.00084
Br24 -0.00029 0.00137 0.00029
Br25 0.00510 0.00328 -0.00469
Br26 -0.00007 -0.00170 0.00020
Br27 -0.00113 -0.00014 0.00072
Br28 -0.00031 -0.00010 -0.00019
Br29 0.00030 -0.00009 0.00054
Br30 0.00026 0.00164 0.00124
Br31 0.00112 0.00135 -0.00080
Br32 -0.00013 -0.00108 -0.00052
Pb1 -0.00003 0.00008 -0.00113
Pb2 -0.00286 0.00032 0.00125
Pb3 -0.00287 0.00476 -0.00090
Pb4 -0.00140 -0.00658 0.00130
Pb5 0.00179 -0.00277 0.00087
Pb6 -0.00013 0.00110 0.00201
Pb7 0.00175 0.00379 -0.00168
Pb8 -0.00586 0.00036 0.00422
Pb9 0.00366 -0.00515 -0.00243
Pb10 -0.00109 -0.00047 -0.00334
Pb11 0.00097 -0.00098 0.00513

K6 moved by 0.01500 0.00000 0.00001
O1 -0.00117 -0.00152 -0.00074
O2 0.00198 0.00862 -0.00449
O3 -0.00037 -0.00258 0.00285
O4 -0.00024 0.00347 -0.00124
K1 -0.00094 -0.00046 -0.00116
K2 0.00075 -0.00067 0.00015
K3 0.00107 -0.00133 -0.00003
K4 0.00013 0.00068 0.00165
K5 -0.00004 -0.00070 -0.00063
K6 -0.01236 -0.00252 0.00717
K7 0.00045 -0.00018 0.00015
K8 -0.00037 0.00079 -0.00049
K9 0.00147 0.00015 0.00017
K10 0.00083 -0.00054 0.00127
K11 0.00084 0.00067 -0.00048
K12 0.00216 -0.00243 -0.00065
K13 -0.00258 0.00202 0.00239
K14 0.00042 -0.00171 0.00040
K15 0.00000 -0.00093 0.00045
K16 -0.00045 0.00124 0.00043
Ca1 0.00288 0.00072 0.00150
Br1 -0.00084 -0.00083 -0.00031
Br2 -0.00030 0.00098 -0.00078
Br3 -0.00002 0.00009 -0.00189
Br4 0.00206 0.00390 0.00036
Br5 0.00130 0.00005 0.00050
Br6 0.00133 -0.00262 -0.00076
Br7 -0.00080 0.00069 0.00073
Br8 0.00087 0.00053 0.00057
Br9 -0.00272 0.00102 0.00037
Br10 0.00002 -0.00026 -0.00195
Br11 -0.00141 -0.00049 -0.00030
Br12 0.00000 -0.00118 -0.00059
Br13 -0.00016 0.00019 -0.00028
Br14 -0.00087 -0.00005 0.00054
Br15 0.00085 0.00050 -0.00077
Br16 -0.00065 -0.00096 -0.00098
Br17 -0.00024 -0.00132 -0.00011
Br18 0.00149 0.00117 -0.00164
Br19 0.00011 -0.00043 0.00093
Br20 -0.00159 0.00105 0.00006
Br21 0.00004 0.00084 -0.00002
Br22 -0.00086 -0.00177 0.00074
Br23 0.00014 0.00177 -0.00119
Br24 0.00616 -0.00045 -0.00414
Br25 0.00080 -0.00030 0.00038
Br26 -0.00073 -0.00204 -0.00086
Br27 -0.00087 -0.00022 0.00036
Br28 -0.00044 0.00007 0.00097
Br29 0.00032 -0.00008 0.00037
Br30 0.00052 0.00144 0.00117
Br31 0.00079 0.00139 -0.00085
Br32 0.00143 -0.00028 -0.00115
Pb1 0.00019 0.00032 -0.00119
Pb2 -0.00053 0.00197 0.00196
Pb3 -0.00151 -0.00082 0.00089
Pb4 0.00135 -0.00506 0.00265
Pb5 -0.00242 -0.00077 -0.00316
Pb6 0.00182 0.00034 0.00211
Pb7 0.00161 0.00392 -0.00091
Pb8 -0.00585 -0.00055 0.00360
Pb9 0.00338 -0.00597 -0.00151
Pb10 -0.00100 0.00067 -0.00419
Pb11 0.00269 0.00073 0.00165

K6 moved by -0.01500 0.00000 -0.00001
O1 0.00231 -0.00132 -0.00043
O2 0.00202 0.00858 -0.00456
O3 -0.00034 -0.00253 0.00280
O4 0.00156 0.00270 -0.00245
K1 -0.00101 -0.00049 -0.00113
K2 0.00134 -0.00094 -0.00155
K3 -0.00061 0.00033 0.00132
K4 0.00003 0.00059 0.00174
K5 -0.00059 -0.00090 -0.00098
K6 0.01196 0.00225 -0.00994
K7 0.00073 0.00207 0.00034
K8 -0.00038 0.00096 -0.00017
K9 -0.00077 -0.00216 -0.00098
K10 0.00088 -0.00015 0.00095
K11 -0.00021 0.00003 0.00081
K12 0.00224 -0.00242 -0.00065
K13 -0.00117 0.00084 0.00114
K14 -0.00110 -0.00169 0.00004
K15 0.00001 -0.00096 0.00071
K16 0.00166 0.00041 0.00096
Ca1 -0.00541 0.00014 0.00039
Br1 -0.00081 -0.00087 0.00004
Br2 -0.00093 0.00116 -0.00104
Br3 0.00015 0.00007 -0.00212
Br4 -0.00059 -0.00001 0.00073
Br5 -0.00270 0.00140 0.00115
Br6 0.00034 0.00001 -0.00027
Br7 -0.00068 0.00069 0.00068
Br8 -0.00002 0.00076 -0.00017
Br9 0.00181 0.00084 -0.00153
Br10 0.00040 -0.00011 -0.00143
Br11 -0.00079 0.00041 -0.00059
Br12 0.00118 -0.00174 0.00021
Br13 -0.00060 0.00023 0.00052
Br14 -0.00028 0.00078 0.00049
Br15 0.00079 -0.00042 -0.00063
Br16 -0.00077 -0.00096 -0.00106
Br17 0.00176 -0.00117 -0.00053
Br18 -0.00040 0.00182 0.00174
Br19 0.00002 -0.00089 0.00093
Br20 0.00112 0.00006 0.00160
Br21 0.00020 0.00078 -0.00030
Br22 -0.00082 -0.00183 0.00063
Br23 0.00064 0.00155 -0.00129
Br24 -0.00541 0.00308 0.00683
Br25 0.00020 0.00012 0.00042
Br26 0.00091 -0.00151 -0.00038
Br27 -0.00098 -0.00021 0.00045
Br28 -0.00054 -0.00025 0.00054
Br29 0.00065 -0.00023 -0.00035
Br30 0.00053 0.00149 0.00124
Br31 0.00092 0.00125 -0.00117
Br32 -0.00122 -0.00258 -0.00043
Pb1 0.00014 -0.00045 -0.00249
Pb2 -0.00529 -0.00056 0.00174
Pb3 -0.00139 -0.00098 0.00052
Pb4 -0.00331 -0.00277 0.00206
Pb5 0.00375 -0.00285 -0.00225
Pb6 -0.00191 0.00230 0.00431
Pb7 0.00158 0.00362 -0.00098
Pb8 -0.00557 -0.00049 0.00374
Pb9 0.00310 -0.00588 -0.00148
Pb10 -0.00085 -0.00190 -0.00053
Pb11 0.00248 0.00087 0.00208

K6 moved by -0.00646 0.01354 -0.00001
O1 0.00190 -0.00161 -0.00063
O2 0.00201 0.00870 -0.00466
O3 -0.00034 -0.00258 0.00284
O4 0.00147 0.00085 -0.00164
K1 -0.00096 -0.00043 -0.00111
K2 0.00124 -0.00120 -0.00125
K3 -0.00083 0.00012 0.00135
K4 0.00012 0.00068 0.00176
K5 -0.00052 -0.00097 -0.00099
K6 0.00259 -0.01985 -0.00773
K7 0.00007 0.00267 0.00015
K8 -0.00040 0.00089 -0.00013
K9 0.00106 -0.00136 -0.00019
K10 0.00080 -0.00015 0.00094
K11 0.00020 0.00010 0.00002
K12 0.00217 -0.00234 -0.00061
K13 -0.00113 0.00245 0.00278
K14 -0.00079 -0.00149 0.00001
K15 0.00002 -0.00095 0.00054
K16 0.00136 0.00292 -0.00057
Ca1 -0.00246 -0.00161 0.00128
Br1 -0.00080 -0.00088 -0.00002
Br2 -0.00085 0.00127 -0.00072
Br3 0.00008 0.00008 -0.00214
Br4 0.00229 0.00912 0.00001
Br5 -0.00200 0.00235 0.00119
Br6 0.00173 0.00211 -0.00018
Br7 -0.00070 0.00070 0.00063
Br8 0.00045 0.00068 0.00034
Br9 0.00012 0.00159 -0.00079
Br10 0.00044 -0.00076 -0.00159
Br11 -0.00150 -0.00041 -0.00054
Br12 0.00085 -0.00213 -0.00020
Br13 -0.00051 0.00046 -0.00006
Br14 -0.00064 0.00018 0.00054
Br15 0.00134 -0.00080 -0.00051
Br16 -0.00075 -0.00094 -0.00104
Br17 0.00124 -0.00069 -0.00036
Br18 0.00013 0.00283 0.00205
Br19 0.00008 -0.00111 0.00070
Br20 0.00151 0.00130 0.00144
Br21 0.00017 0.00080 -0.00023
Br22 -0.00083 -0.00182 0.00067
Br23 0.00043 0.00092 -0.00124
Br24 -0.00350 0.00289 0.00481
Br25 0.00033 0.00004 0.00050
Br26 0.00082 -0.00127 -0.00068
Br27 -0.00102 -0.00023 0.00026
Br28 -0.00045 -0.00013 0.00057
Br29 0.00024 0.00019 0.00036
Br30 0.00052 0.00148 0.00126
Br31 0.00093 0.00122 -0.00129
Br32 -0.00059 -0.00014 -0.00095
Pb1 -0.00044 0.00260 -0.00039
Pb2 -0.00292 0.00293 0.00171
Pb3 -0.00144 -0.00095 0.00062
Pb4 -0.00416 -0.00270 0.00120
Pb5 0.00294 -0.00327 -0.00249
Pb6 -0.00274 0.00106 0.00495
Pb7 0.00162 0.00378 -0.00087
Pb8 -0.00566 -0.00049 0.00387
Pb9 0.00323 -0.00602 -0.00145
Pb10 -0.00004 -0.00153 -0.00422
Pb11 0.00247 0.00083 0.00212

K6 moved by 0.00646 -0.01354 0.00001
O1 -0.00077 -0.00124 -0.00055
O2 0.00200 0.00850 -0.00439
O3 -0.00037 -0.00254 0.00281
O4 -0.00015 0.00532 -0.00205
K1 -0.00100 -0.00051 -0.00117
K2 0.00085 -0.00042 -0.00015
K3 0.00129 -0.00113 -0.00006
K4 0.00004 0.00059 0.00163
K5 -0.00010 -0.00063 -0.00063
K6 -0.00356 0.01932 0.00515
K7 0.00110 -0.00078 0.00034
K8 -0.00034 0.00086 -0.00053
K9 -0.00036 -0.00066 -0.00062
K10 0.00092 -0.00054 0.00127
K11 0.00044 0.00061 0.00030
K12 0.00224 -0.00251 -0.00068
K13 -0.00263 0.00041 0.00074
K14 0.00011 -0.00191 0.00044
K15 -0.00001 -0.00094 0.00062
K16 -0.00017 -0.00130 0.00198
Ca1 -0.00004 0.00247 0.00060
Br1 -0.00085 -0.00082 -0.00025
Br2 -0.00038 0.00087 -0.00110
Br3 0.00005 0.00008 -0.00188
Br4 -0.00065 -0.00483 0.00108
Br5 0.00061 -0.00090 0.00046
Br6 0.00005 -0.00495 -0.00091
Br7 -0.00078 0.00068 0.00078
Br8 0.00040 0.00062 0.00006
Br9 -0.00101 0.00027 -0.00038
Br10 -0.00002 0.00039 -0.00180
Br11 -0.00072 0.00033 -0.00035
Br12 0.00033 -0.00079 -0.00019
Br13 -0.00025 -0.00003 0.00031
Br14 -0.00052 0.00054 0.00048
Br15 0.00030 0.00087 -0.00090
Br16 -0.00067 -0.00098 -0.00100
Br17 0.00028 -0.00181 -0.00028
Br18 0.00098 0.00018 -0.00195
Br19 0.00005 -0.00021 0.00116
Br20 -0.00197 -0.00017 0.00022
Br21 0.00008 0.00082 -0.00009
Br22 -0.00085 -0.00178 0.00071
Br23 0.00035 0.00241 -0.00123
Br24 0.00430 -0.00033 -0.00226
Br25 0.00067 -0.00022 0.00031
Br26 -0.00065 -0.00229 -0.00056
Br27 -0.00083 -0.00020 0.00055
Br28 -0.00053 -0.00005 0.00093
Br29 0.00074 -0.00050 -0.00035
Br30 0.00053 0.00145 0.00115
Br31 0.00078 0.00143 -0.00073
Br32 0.00096 -0.00258 -0.00064
Pb1 0.00078 -0.00270 -0.00328
Pb2 -0.00289 -0.00151 0.00198
Pb3 -0.00145 -0.00085 0.00080
Pb4 0.00221 -0.00512 0.00351
Pb5 -0.00162 -0.00034 -0.00293
Pb6 0.00267 0.00161 0.00146
Pb7 0.00157 0.00377 -0.00102
Pb8 -0.00575 -0.00055 0.00347
Pb9 0.00325 -0.00583 -0.00154
Pb10 -0.00179 0.00030 -0.00050
Pb11 0.00270 0.00077 0.00162

K6 moved by -0.00284 -0.00418 0.01412
O1 0.00092 -0.00186 0.00095
O2 0.00230 0.00866 -0.00534
O3 -0.00009 -0.00239 0.00220
O4 0.00022 0.00360 -0.00124
K1 -0.00102 -0.00041 -0.00061
K2 0.00209 -0.00094 0.00040
K3 -0.00047 0.00017 -0.00007
K4 0.00008 0.00065 0.00196
K5 0.00023 -0.00064 -0.00043
K6 0.01080 0.00368 -0.02949
K7 0.00072 0.00062 -0.00007
K8 -0.00056 0.00127 0.00074
K9 0.00043 -0.00079 -0.00129
K10 0.00104 -0.00075 0.00143
K11 -0.00058 -0.00025 0.00041
K12 0.00231 -0.00257 -0.00026
K13 -0.00142 0.00227 0.00134
K14 -0.00043 -0.00189 0.00035
K15 -0.00012 -0.00104 0.00139
K16 0.00049 -0.00162 0.00058
Ca1 -0.00195 0.00186 -0.00031
Br1 -0.00090 -0.00084 -0.00077
Br2 -0.00033 0.00174 -0.00156
Br3 -0.00002 0.00005 -0.00227
Br4 -0.00031 -0.00087 0.00229
Br5 -0.00052 0.00001 0.00161
Br6 0.00079 -0.00140 0.00076
Br7 -0.00064 0.00061 0.00028
Br8 0.00002 0.00116 -0.00077
Br9 0.00085 0.00056 -0.00039
Br10 0.00011 0.00020 -0.00172
Br11 -0.00083 0.00021 -0.00014
Br12 0.00102 -0.00150 0.00017
Br13 -0.00078 -0.00078 -0.00004
Br14 0.00013 0.00160 0.00025
Br15 0.00055 0.00014 -0.00031
Br16 -0.00100 -0.00087 -0.00155
Br17 0.00105 -0.00124 0.00034
Br18 -0.00027 0.00359 0.00986
Br19 0.00014 -0.00075 0.00082
Br20 -0.00127 0.00028 0.00197
Br21 0.00028 0.00074 -0.00060
Br22 -0.00091 -0.00186 0.00023
Br23 0.00034 0.00199 -0.00066
Br24 -0.00734 0.00361 0.01095
Br25 -0.00032 0.00045 -0.00058
Br26 0.00007 -0.00211 -0.00076
Br27 -0.00139 -0.00052 -0.00014
Br28 -0.00052 -0.00049 0.00010
Br29 0.00127 -0.00024 -0.00100
Br30 0.00076 0.00109 0.00001
Br31 0.00094 0.00124 -0.00145
Br32 0.00010 -0.00217 0.00074
Pb1 0.00043 -0.00033 -0.00346
Pb2 -0.00371 -0.00008 0.00102
Pb3 -0.00099 -0.00134 0.00151
Pb4 -0.00012 -0.00474 0.00045
Pb5 0.00171 -0.00147 0.00221
Pb6 -0.00130 0.00263 0.00268
Pb7 0.00185 0.00383 0.00003
Pb8 -0.00559 -0.00025 0.00470
Pb9 0.00290 -0.00575 -0.00056
Pb10 -0.00354 -0.00476 0.00034
Pb11 0.00227 0.00100 0.00275

K6 moved by 0.00284 0.00418 -0.01412
O1 0.00022 -0.00099 -0.00213
O2 0.00171 0.00855 -0.00371
O3 -0.00062 -0.00272 0.00345
O4 0.00111 0.00256 -0.00245
K1 -0.00093 -0.00054 -0.00168
K2 -0.00001 -0.00067 -0.00180
K3 0.00094 -0.00118 0.00134
K4 0.00009 0.00062 0.00142
K5 -0.00085 -0.00095 -0.00119
K6 -0.01127 -0.00414 0.02699
K7 0.00046 0.00127 0.00056
K8 -0.00019 0.00048 -0.00141
K9 0.00026 -0.00123 0.00047
K10 0.00067 0.00005 0.00078
K11 0.00120 0.00095 -0.00009
K12 0.00210 -0.00228 -0.00103
K13 -0.00233 0.00059 0.00220
K14 -0.00024 -0.00151 0.00010
K15 0.00013 -0.00085 -0.00023
K16 0.00072 0.00323 0.00081
Ca1 -0.00054 -0.00099 0.00219
Br1 -0.00075 -0.00086 0.00050
Br2 -0.00090 0.00040 -0.00027
Br3 0.00015 0.00011 -0.00175
Br4 0.00181 0.00477 -0.00117
Br5 -0.00084 0.00141 0.00010
Br6 0.00083 -0.00111 -0.00177
Br7 -0.00084 0.00077 0.00113
Br8 0.00084 0.00012 0.00117
Br9 -0.00174 0.00130 -0.00079
Br10 0.00031 -0.00056 -0.00166
Br11 -0.00138 -0.00028 -0.00075
Br12 0.00016 -0.00143 -0.00056
Br13 0.00002 0.00120 0.00029
Br14 -0.00129 -0.00089 0.00078
Br15 0.00109 -0.00006 -0.00109
Br16 -0.00042 -0.00104 -0.00049
Br17 0.00047 -0.00125 -0.00097
Br18 0.00148 -0.00074 -0.01046
Br19 -0.00001 -0.00056 0.00103
Br20 0.00085 0.00082 -0.00031
Br21 -0.00003 0.00088 0.00028
Br22 -0.00078 -0.00173 0.00115
Br23 0.00044 0.00134 -0.00182
Br24 0.00778 -0.00087 -0.00793
Br25 0.00132 -0.00062 0.00138
Br26 0.00010 -0.00145 -0.00048
Br27 -0.00046 0.00009 0.00095
Br28 -0.00046 0.00030 0.00140
Br29 -0.00030 -0.00006 0.00102
Br30 0.00030 0.00183 0.00240
Br31 0.00077 0.00140 -0.00058
Br32 0.00027 -0.00056 -0.00233
Pb1 -0.00010 0.00021 -0.00023
Pb2 -0.00211 0.00149 0.00268
Pb3 -0.00190 -0.00046 -0.00009
Pb4 -0.00186 -0.00307 0.00424
Pb5 -0.00037 -0.00214 -0.00758
Pb6 0.00122 0.00003 0.00377
Pb7 0.00133 0.00372 -0.00192
Pb8 -0.00583 -0.00079 0.00264
Pb9 0.00358 -0.00610 -0.00243
Pb10 0.00175 0.00358 -0.00509
Pb11 0.00290 0.00060 0.00099

K7 moved by 0.01500 0.00000 0.00001
O1 0.00070 -0.00298 -0.00101
O2 0.00202 0.00838 -0.00434
O3 -0.00041 -0.00267 0.00282
O4 -0.00069 0.00096 -0.00456
K1 -0.00062 -0.00041 -0.00078
K2 0.00086 -0.00089 -0.00063
K3 -0.00076 0.00075 -0.00102
K4 0.00016 0.00060 0.00170
K5 -0.00026 -0.00073 -0.00080
K6 -0.00048 -0.00086 -0.00133
K7 -0.02441 -0.00509 0.00865
K8 -0.00046 0.00061 -0.00025
K9 0.00157 -0.00054 -0.00070
K10 0.00082 -0.00037 0.00108
K11 0.00037 0.00040 0.00017
K12 0.00156 -0.00231 -0.00066
K13 -0.00041 -0.00014 0.00248
K14 0.00150 0.00027 0.00211
K15 0.00005 -0.00096 0.00047
K16 0.00093 -0.00030 -0.00049
Ca1 -0.00063 0.00148 0.00103
Br1 -0.00071 -0.00117 -0.00058
Br2 -0.00063 0.00116 -0.00081
Br3 0.00013 0.00002 -0.00163
Br4 -0.00090 0.00239 -0.00058
Br5 -0.00058 0.00078 0.00072
Br6 0.00334 -0.00359 -0.00100
Br7 -0.00065 0.00076 0.00056
Br8 0.00033 0.00087 0.00053
Br9 -0.00090 0.00015 -0.00091
Br10 0.00028 -0.00054 -0.00208
Br11 -0.00204 -0.00003 -0.00048
Br12 0.01023 0.00156 -0.00895
Br13 -0.00050 0.00035 -0.00003
Br14 -0.00155 0.00027 0.00040
Br15 0.00222 0.00003 -0.00062
Br16 -0.00067 -0.00091 -0.00100
Br17 0.00062 -0.00165 -0.00031
Br18 0.00071 0.00181 0.00005
Br19 0.00275 -0.00127 0.00320
Br20 0.00081 0.00143 0.00086
Br21 0.00015 0.00077 -0.00017
Br22 -0.00084 -0.00178 0.00074
Br23 0.00763 0.00224 -0.00261
Br24 0.00061 0.00133 0.00119
Br25 0.00048 -0.00010 0.00033
Br26 -0.00005 -0.00203 -0.00055
Br27 -0.00133 -0.00018 0.00025
Br28 -0.00036 -0.00006 0.00070
Br29 0.00009 -0.00004 0.00034
Br30 0.00044 0.00152 0.00130
Br31 0.00102 0.00123 -0.00063
Br32 -0.00057 -0.00168 -0.00083
Pb1 0.00047 0.00018 0.00139
Pb2 0.00118 0.00291 0.00277
Pb3 -0.00154 -0.00080 0.00113
Pb4 -0.00270 -0.00130 0.00357
Pb5 0.00061 -0.00194 -0.00263
Pb6 -0.00167 0.00463 0.00351
Pb7 0.00224 0.00417 -0.00163
Pb8 -0.00567 -0.00050 0.00372
Pb9 0.00337 -0.00572 -0.00153
Pb10 0.00040 -0.00124 -0.00327
Pb11 0.00231 0.00075 0.00161

K7 moved by -0.01500 0.00000 -0.00001
O1 0.00044 0.00011 -0.00016
O2 0.00198 0.00883 -0.00471
O3 -0.00030 -0.00244 0.00283
O4 0.00201 0.00518 0.00083
K1 -0.00134 -0.00054 -0.00151
K2 0.00122 -0.00072 -0.00076
K3 0.00125 -0.00176 0.00229
K4 0.00000 0.00067 0.00169
K5 -0.00037 -0.00086 -0.00082
K6 -0.00021 0.00042 -0.00117
K7 0.02578 0.00676 -0.00780
K8 -0.00029 0.00114 -0.00041
K9 -0.00087 -0.00148 -0.00011
K10 0.00090 -0.00032 0.00113
K11 0.00026 0.00030 0.00015
K12 0.00284 -0.00254 -0.00063
K13 -0.00336 0.00301 0.00104
K14 -0.00218 -0.00370 -0.00169
K15 -0.00003 -0.00093 0.00069
K16 0.00028 0.00194 0.00189
Ca1 -0.00187 -0.00060 0.00085
Br1 -0.00094 -0.00053 0.00031
Br2 -0.00060 0.00098 -0.00101
Br3 0.00000 0.00015 -0.00239
Br4 0.00241 0.00147 0.00165
Br5 -0.00085 0.00070 0.00087
Br6 -0.00170 0.00105 -0.00001
Br7 -0.00083 0.00062 0.00085
Br8 0.00053 0.00042 -0.00013
Br9 0.00001 0.00172 -0.00027
Br10 0.00014 0.00016 -0.00131
Br11 -0.00018 -0.00005 -0.00041
Br12 -0.00865 -0.00424 0.00817
Br13 -0.00026 0.00007 0.00028
Br14 0.00040 0.00046 0.00064
Br15 -0.00057 0.00004 -0.00081
Br16 -0.00075 -0.00100 -0.00104
Br17 0.00090 -0.00084 -0.00032
Br18 0.00040 0.00118 0.00003
Br19 -0.00265 -0.00002 -0.00144
Br20 -0.00122 -0.00031 0.00082
Br21 0.00009 0.00085 -0.00015
Br22 -0.00085 -0.00182 0.00063
Br23 -0.00745 0.00101 0.00033
Br24 0.00021 0.00127 0.00128
Br25 0.00052 -0.00008 0.00047
Br26 0.00022 -0.00153 -0.00069
Br27 -0.00052 -0.00025 0.00055
Br28 -0.00062 -0.00012 0.00080
Br29 0.00088 -0.00027 -0.00032
Br30 0.00061 0.00141 0.00111
Br31 0.00069 0.00141 -0.00140
Br32 0.00096 -0.00105 -0.00075
Pb1 -0.00015 -0.00029 -0.00503
Pb2 -0.00696 -0.00146 0.00092
Pb3 -0.00136 -0.00100 0.00029
Pb4 0.00070 -0.00651 0.00114
Pb5 0.00072 -0.00167 -0.00278
Pb6 0.00157 -0.00197 0.00291
Pb7 0.00095 0.00338 -0.00026
Pb8 -0.00575 -0.00053 0.00362
Pb9 0.00311 -0.00614 -0.00146
Pb10 -0.00222 0.00001 -0.00146
Pb11 0.00286 0.00085 0.00213

K7 moved by -0.00646 0.01354 -0.00001
O1 -0.00117 -0.00192 -0.00050
O2 0.00201 0.00851 -0.00451
O3 -0.00033 -0.00254 0.00276
O4 -0.00033 0.00488 -0.00176
K1 -0.00122 -0.00057 -0.00140
K2 0.00088 -0.00016 0.00019
K3 0.00173 -0.00045 -0.00163
K4 0.00006 0.00064 0.00168
K5 -0.00028 -0.00077 -0.00082
K6 -0.00130 0.00129 -0.00136
K7 0.00623 -0.02568 -0.00016
K8 -0.00039 0.00110 -0.00044
K9 -0.00019 -0.00107 -0.00047
K10 0.00085 -0.00031 0.00126
K11 0.00038 0.00045 0.00012
K12 0.00255 -0.00273 -0.00071
K13 -0.00375 0.00234 0.00108
K14 0.00072 -0.00260 0.00065
K15 -0.00004 -0.00094 0.00070
K16 -0.00036 0.00118 0.00179
Ca1 0.00082 0.00293 0.00050
Br1 -0.00093 -0.00060 -0.00035
Br2 -0.00055 0.00096 -0.00099
Br3 0.00002 0.00013 -0.00188
Br4 0.00257 0.00241 0.00166
Br5 -0.00052 0.00039 0.00037
Br6 -0.00396 0.00904 0.00069
Br7 -0.00079 0.00064 0.00085
Br8 0.00075 0.00070 -0.00015
Br9 -0.00072 0.00058 -0.00056
Br10 0.00005 0.00009 -0.00193
Br11 -0.00096 0.00007 -0.00041
Br12 0.00000 -0.00116 0.00014
Br13 -0.00036 0.00017 0.00021
Br14 -0.00027 0.00072 0.00053
Br15 -0.00008 0.00136 0.00044
Br16 -0.00073 -0.00101 -0.00108
Br17 0.00021 -0.00184 -0.00004
Br18 0.00094 0.00067 0.00012
Br19 -0.00179 0.00127 -0.00147
Br20 -0.00037 0.00834 0.00163
Br21 0.00009 0.00085 -0.00013
Br22 -0.00085 -0.00184 0.00067
Br23 -0.00252 0.00298 -0.00075
Br24 0.00071 0.00092 0.00185
Br25 0.00055 -0.00011 0.00041
Br26 -0.00085 -0.00250 -0.00085
Br27 -0.00077 -0.00036 0.00049
Br28 -0.00055 -0.00003 0.00073
Br29 0.00074 -0.00035 -0.00029
Br30 0.00058 0.00147 0.00116
Br31 0.00065 0.00136 -0.00083
Br32 0.00064 -0.00204 -0.00066
Pb1 0.00062 -0.00182 -0.00319
Pb2 -0.00264 -0.00057 0.00171
Pb3 -0.00145 -0.00087 0.00087
Pb4 0.00222 -0.00316 0.00429
Pb5 0.00019 -0.00152 -0.00286
Pb6 0.00354 0.00305 0.00104
Pb7 0.00153 0.00383 -0.00083
Pb8 -0.00570 -0.00050 0.00364
Pb9 0.00322 -0.00580 -0.00139
Pb10 -0.00199 -0.00030 -0.00156
Pb11 0.00266 0.00081 0.00171

K7 moved by 0.00646 -0.01354 0.00001
O1 0.00230 -0.00093 -0.00067
O2 0.00200 0.00870 -0.00454
O3 -0.00038 -0.00257 0.00289
O4 0.00167 0.00130 -0.00192
K1 -0.00073 -0.00038 -0.00088
K2 0.00121 -0.00146 -0.00159
K3 -0.00127 -0.00054 0.00291
K4 0.00011 0.00063 0.00171
K5 -0.00035 -0.00082 -0.00080
K6 0.00061 -0.00173 -0.00113
K7 -0.00467 0.02738 0.00061
K8 -0.00035 0.00065 -0.00022
K9 0.00089 -0.00095 -0.00035
K10 0.00087 -0.00038 0.00095
K11 0.00025 0.00025 0.00020
K12 0.00185 -0.00212 -0.00057
K13 -0.00003 0.00052 0.00244
K14 -0.00139 -0.00078 -0.00019
K15 0.00005 -0.00095 0.00046
K16 0.00156 0.00046 -0.00039
Ca1 -0.00332 -0.00206 0.00139
Br1 -0.00071 -0.00111 0.00008
Br2 -0.00068 0.00118 -0.00083
Br3 0.00011 0.00003 -0.00213
Br4 -0.00107 0.00144 -0.00058
Br5 -0.00091 0.00108 0.00122
Br6 0.00541 -0.01085 -0.00159
Br7 -0.00069 0.00074 0.00056
Br8 0.00010 0.00058 0.00055
Br9 -0.00018 0.00129 -0.00062
Br10 0.00037 -0.00045 -0.00145
Br11 -0.00125 -0.00015 -0.00048
Br12 0.00113 -0.00178 -0.00047
Br13 -0.00040 0.00025 0.00004
Br14 -0.00089 0.00000 0.00049
Br15 0.00173 -0.00129 -0.00185
Br16 -0.00068 -0.00091 -0.00096
Br17 0.00131 -0.00065 -0.00059
Br18 0.00017 0.00232 -0.00004
Br19 0.00189 -0.00259 0.00325
Br20 -0.00016 -0.00777 0.00000
Br21 0.00015 0.00077 -0.00019
Br22 -0.00084 -0.00176 0.00071
Br23 0.00328 0.00033 -0.00172
Br24 0.00011 0.00168 0.00062
Br25 0.00045 -0.00007 0.00039
Br26 0.00102 -0.00106 -0.00039
Br27 -0.00108 -0.00007 0.00031
Br28 -0.00043 -0.00016 0.00077
Br29 0.00023 0.00004 0.00030
Br30 0.00047 0.00146 0.00125
Br31 0.00106 0.00128 -0.00120
Br32 -0.00025 -0.00068 -0.00093
Pb1 -0.00030 0.00172 -0.00048
Pb2 -0.00320 0.00198 0.00198
Pb3 -0.00145 -0.00093 0.00055
Pb4 -0.00417 -0.00466 0.00042
Pb5 0.00114 -0.00209 -0.00254
Pb6 -0.00359 -0.00038 0.00537
Pb7 0.00166 0.00371 -0.00105
Pb8 -0.00572 -0.00054 0.00370
Pb9 0.00326 -0.00605 -0.00160
Pb10 0.00018 -0.00091 -0.00317
Pb11 0.00251 0.00079 0.00203

K7 moved by -0.00284 -0.00418 0.01412
O1 0.00098 -0.00072 0.00152
O2 0.00225 0.00897 -0.00535
O3 -0.00025 -0.00254 0.00222
O4 -0.00149 0.00164 -0.00021
K1 -0.00049 -0.00033 -0.00037
K2 0.00115 -0.00054 -0.00091
K3 -0.00132 -0.00387 0.00410
K4 0.00006 0.00062 0.00207
K5 -0.00031 -0.00081 -0.00053
K6 -0.00010 -0.00062 -0.00157
K7 0.01465 0.01415 -0.02620
K8 -0.00037 0.00053 0.00004
K9 0.00006 -0.00137 -0.00026
K10 0.00084 -0.00014 0.00202
K11 0.00028 0.00039 0.00025
K12 0.00184 -0.00233 0.00081
K13 -0.00092 0.00109 0.00075
K14 0.00048 -0.00081 -0.00087
K15 -0.00007 -0.00090 0.00097
K16 -0.00021 0.00190 0.00097
Ca1 -0.00191 -0.00050 0.00043
Br1 -0.00082 -0.00140 -0.00090
Br2 -0.00054 0.00098 -0.00126
Br3 0.00006 0.00028 -0.00298
Br4 -0.00011 0.00196 0.00157
Br5 -0.00070 0.00053 0.00073
Br6 0.00081 -0.00247 0.00054
Br7 -0.00049 0.00086 0.00009
Br8 0.00108 0.00023 0.00009
Br9 -0.00015 0.00159 0.00013
Br10 0.00004 -0.00061 -0.00234
Br11 -0.00145 -0.00035 -0.00042
Br12 -0.00872 -0.00451 0.00909
Br13 -0.00042 0.00033 -0.00016
Br14 -0.00064 0.00015 0.00084
Br15 -0.00083 0.00009 0.00450
Br16 -0.00082 -0.00098 -0.00131
Br17 0.00087 -0.00091 -0.00019
Br18 0.00042 0.00155 0.00036
Br19 0.00202 -0.00224 0.00669
Br20 -0.00053 -0.00144 0.00187
Br21 0.00016 0.00081 -0.00049
Br22 -0.00092 -0.00182 0.00029
Br23 -0.00274 0.00083 0.00125
Br24 0.00002 0.00174 0.00075
Br25 0.00031 -0.00007 -0.00001
Br26 0.00036 -0.00145 -0.00037
Br27 -0.00116 0.00005 0.00017
Br28 -0.00057 0.00005 -0.00004
Br29 0.00053 -0.00019 -0.00001
Br30 0.00056 0.00133 0.00062
Br31 0.00113 0.00160 -0.00162
Br32 0.00056 -0.00102 -0.00045
Pb1 0.00327 0.00022 -0.00109
Pb2 -0.00412 0.00033 -0.00202
Pb3 -0.00148 -0.00089 0.00187
Pb4 -0.00003 -0.00211 0.00040
Pb5 0.00091 -0.00185 -0.00182
Pb6 -0.00060 -0.00277 0.00208
Pb7 0.00128 0.00335 0.00002
Pb8 -0.00561 -0.00038 0.00462
Pb9 0.00318 -0.00589 -0.00088
Pb10 -0.00161 0.00004 -0.00330
Pb11 0.00230 0.00067 0.00321

K7 moved by 0.00284 0.00418 -0.01412
O1 0.00015 -0.00213 -0.00269
O2 0.00175 0.00824 -0.00370
O3 -0.00045 -0.00257 0.00343
O4 0.00283 0.00453 -0.00347
K1 -0.00147 -0.00062 -0.00192
K2 0.00093 -0.00107 -0.00048
K3 0.00177 0.00280 -0.00278
K4 0.00011 0.00065 0.00132
K5 -0.00032 -0.00078 -0.00109
K6 -0.00060 0.00019 -0.00094
K7 -0.01366 -0.01259 0.02689
K8 -0.00038 0.00123 -0.00070
K9 0.00063 -0.00065 -0.00056
K10 0.00087 -0.00055 0.00020
K11 0.00035 0.00031 0.00007
K12 0.00256 -0.00252 -0.00211
K13 -0.00284 0.00177 0.00279
K14 -0.00115 -0.00259 0.00134
K15 0.00008 -0.00099 0.00019
K16 0.00141 -0.00026 0.00043
Ca1 -0.00058 0.00138 0.00145
Br1 -0.00082 -0.00030 0.00063
Br2 -0.00069 0.00116 -0.00056
Br3 0.00007 -0.00012 -0.00104
Br4 0.00161 0.00191 -0.00048
Br5 -0.00073 0.00094 0.00086
Br6 0.00083 -0.00012 -0.00155
Br7 -0.00099 0.00052 0.00132
Br8 -0.00024 0.00106 0.00031
Br9 -0.00075 0.00027 -0.00130
Br10 0.00038 0.00024 -0.00104
Br11 -0.00077 0.00027 -0.00047
Br12 0.01043 0.00180 -0.00978
Br13 -0.00035 0.00010 0.00041
Br14 -0.00051 0.00058 0.00019
Br15 0.00246 0.00009 -0.00553
Br16 -0.00059 -0.00094 -0.00073
Br17 0.00066 -0.00158 -0.00044
Br18 0.00069 0.00144 -0.00028
Br19 -0.00209 0.00102 -0.00519
Br20 0.00011 0.00253 -0.00021
Br21 0.00009 0.00081 0.00017
Br22 -0.00077 -0.00178 0.00109
Br23 0.00339 0.00249 -0.00370
Br24 0.00080 0.00087 0.00172
Br25 0.00069 -0.00011 0.00081
Br26 -0.00019 -0.00211 -0.00087
Br27 -0.00068 -0.00048 0.00063
Br28 -0.00041 -0.00023 0.00154
Br29 0.00044 -0.00012 0.00002
Br30 0.00050 0.00159 0.00179
Br31 0.00058 0.00104 -0.00041
Br32 -0.00018 -0.00170 -0.00113
Pb1 -0.00291 -0.00033 -0.00259
Pb2 -0.00171 0.00109 0.00573
Pb3 -0.00142 -0.00091 -0.00046
Pb4 -0.00195 -0.00570 0.00428
Pb5 0.00043 -0.00176 -0.00358
Pb6 0.00052 0.00546 0.00436
Pb7 0.00191 0.00420 -0.00190
Pb8 -0.00581 -0.00066 0.00273
Pb9 0.00330 -0.00597 -0.00210
Pb10 -0.00021 -0.00126 -0.00141
Pb11 0.00287 0.00093 0.00053

K8 moved by 0.01500 0.00000 0.00001
O1 -0.00023 -0.00129 -0.00150
O2 -0.00045 0.00938 -0.00413
O3 -0.00203 -0.00251 0.00366
O4 0.00069 0.00317 -0.00202
K1 -0.00096 0.00074 -0.00094
K2 0.00307 -0.00260 -0.00210
K3 0.00031 -0.00053 0.00057
K4 -0.00075 0.00077 0.00237
K5 -0.00035 -0.00090 -0.00074
K6 -0.00034 -0.00025 -0.00146
K7 0.00050 0.00088 0.00021
K8 -0.02837 0.00700 0.00279
K9 0.00030 -0.00099 -0.00041
K10 0.00124 -0.00016 0.00088
K11 0.00028 0.00029 0.00020
K12 0.00202 -0.00342 -0.00072
K13 -0.00187 0.00193 0.00070
K14 -0.00008 -0.00153 0.00033
K15 -0.00085 -0.00060 0.00039
K16 0.00058 0.00084 0.00063
Ca1 -0.00094 0.00065 0.00090
Br1 -0.00137 -0.00102 -0.00009
Br2 -0.00047 0.00080 -0.00081
Br3 0.00040 0.00015 -0.00144
Br4 0.00080 0.00195 0.00035
Br5 -0.00068 0.00068 0.00074
Br6 0.00125 -0.00125 -0.00063
Br7 0.00065 0.00107 0.00082
Br8 0.00089 0.00116 0.00050
Br9 -0.00038 0.00071 -0.00077
Br10 0.00011 -0.00023 -0.00198
Br11 -0.00109 -0.00006 -0.00052
Br12 0.00030 -0.00110 -0.00048
Br13 -0.00037 0.00013 0.00004
Br14 -0.00072 -0.00013 0.00048
Br15 0.00078 0.00006 -0.00067
Br16 0.00006 -0.00176 -0.00046
Br17 0.00073 -0.00121 -0.00032
Br18 0.00192 0.00158 -0.00126
Br19 0.00080 -0.00088 0.00103
Br20 -0.00035 0.00055 0.00099
Br21 0.00021 0.00170 -0.00011
Br22 0.00012 -0.00054 -0.00108
Br23 0.00038 0.00160 -0.00117
Br24 0.00036 0.00129 0.00122
Br25 -0.00011 0.00000 0.00028
Br26 -0.00080 -0.00184 -0.00061
Br27 0.00281 0.00090 -0.00098
Br28 -0.00137 -0.00030 0.00043
Br29 0.00140 -0.00111 -0.00107
Br30 0.00024 0.00125 0.00107
Br31 0.01040 -0.00429 0.00018
Br32 0.00000 -0.00140 -0.00070
Pb1 0.00021 -0.00001 -0.00164
Pb2 -0.00256 0.00058 0.00201
Pb3 0.00066 -0.00156 0.00117
Pb4 -0.00120 -0.00395 0.00269
Pb5 0.00079 -0.00166 -0.00249
Pb6 0.00098 0.00130 0.00593
Pb7 0.00787 0.00388 -0.00051
Pb8 -0.00316 -0.00041 0.00465
Pb9 0.00728 -0.00551 -0.00258
Pb10 -0.00269 -0.00052 -0.00126
Pb11 0.00311 -0.00152 -0.00057

K8 moved by -0.01500 0.00000 -0.00001
O1 0.00136 -0.00156 0.00032
O2 0.00446 0.00783 -0.00492
O3 0.00132 -0.00261 0.00200
O4 0.00064 0.00299 -0.00168
K1 -0.00099 -0.00170 -0.00135
K2 -0.00100 0.00101 0.00072
K3 0.00016 -0.00048 0.00071
K4 0.00092 0.00049 0.00103
K5 -0.00028 -0.00069 -0.00088
K6 -0.00035 -0.00019 -0.00105
K7 0.00067 0.00100 0.00028
K8 0.02743 -0.00484 -0.00346
K9 0.00040 -0.00103 -0.00040
K10 0.00048 -0.00052 0.00133
K11 0.00035 0.00042 0.00012
K12 0.00238 -0.00143 -0.00058
K13 -0.00188 0.00092 0.00283
K14 -0.00059 -0.00187 0.00012
K15 0.00086 -0.00130 0.00078
K16 0.00063 0.00079 0.00076
Ca1 -0.00157 0.00023 0.00098
Br1 -0.00028 -0.00069 -0.00018
Br2 -0.00076 0.00134 -0.00102
Br3 -0.00027 0.00001 -0.00257
Br4 0.00070 0.00192 0.00073
Br5 -0.00075 0.00079 0.00085
Br6 0.00037 -0.00128 -0.00039
Br7 -0.00212 0.00034 0.00061
Br8 -0.00004 0.00013 -0.00010
Br9 -0.00051 0.00115 -0.00041
Br10 0.00031 -0.00014 -0.00140
Br11 -0.00112 -0.00001 -0.00037
Br12 0.00088 -0.00182 0.00010
Br13 -0.00039 0.00029 0.00021
Br14 -0.00043 0.00086 0.00054
Br15 0.00086 0.00002 -0.00073
Br16 -0.00158 -0.00007 -0.00167
Br17 0.00079 -0.00128 -0.00031
Br18 -0.00080 0.00140 0.00133
Br19 -0.00067 -0.00044 0.00083
Br20 -0.00007 0.00054 0.00069
Br21 0.00003 -0.00008 -0.00021
Br22 -0.00173 -0.00302 0.00236
Br23 0.00040 0.00173 -0.00131
Br24 0.00046 0.00131 0.00125
Br25 0.00111 -0.00018 0.00052
Br26 0.00097 -0.00172 -0.00064
Br27 -0.00513 -0.00153 0.00188
Br28 0.00040 0.00011 0.00107
Br29 -0.00039 0.00084 0.00110
Br30 0.00081 0.00168 0.00134
Br31 -0.00805 0.00655 -0.00214
Br32 0.00039 -0.00132 -0.00089
Pb1 0.00012 -0.00011 -0.00203
Pb2 -0.00326 0.00083 0.00169
Pb3 -0.00355 -0.00024 0.00025
Pb4 -0.00078 -0.00386 0.00201
Pb5 0.00054 -0.00196 -0.00291
Pb6 -0.00107 0.00136 0.00052
Pb7 -0.00470 0.00365 -0.00137
Pb8 -0.00827 -0.00062 0.00268
Pb9 -0.00078 -0.00633 -0.00043
Pb10 0.00086 -0.00071 -0.00346
Pb11 0.00205 0.00311 0.00429

K8 moved by -0.00646 0.01354 -0.00001
O1 0.00107 -0.00148 -0.00003
O2 0.00318 0.00924 -0.00546
O3 0.00052 -0.00225 0.00256
O4 0.00066 0.00302 -0.00177
K1 0.00010 0.00045 -0.00120
K2 -0.00159 -0.00003 0.00060
K3 0.00014 -0.00044 0.00075
K4 0.00056 -0.00032 0.00123
K5 -0.00027 -0.00030 -0.00038
K6 -0.00043 -0.00022 -0.00080
K7 0.00039 0.00108 -0.00009
K8 0.01678 -0.01499 -0.00488
K9 0.00045 -0.00097 -0.00025
K10 0.00076 -0.00042 0.00108
K11 0.00031 0.00047 0.00011
K12 0.00115 -0.00019 -0.00062
K13 -0.00141 0.00096 0.00146
K14 0.00010 -0.00123 0.00034
K15 0.00075 0.00087 -0.00074
K16 0.00063 0.00074 0.00068
Ca1 -0.00128 0.00019 0.00097
Br1 -0.00049 -0.00121 -0.00025
Br2 -0.00079 0.00102 -0.00076
Br3 -0.00002 0.00032 -0.00277
Br4 0.00081 0.00169 0.00021
Br5 -0.00075 0.00070 0.00076
Br6 0.00052 -0.00103 -0.00039
Br7 0.00007 0.00442 0.00286
Br8 0.00064 -0.00080 -0.00027
Br9 -0.00082 0.00136 -0.00075
Br10 0.00030 -0.00022 -0.00139
Br11 -0.00114 0.00002 -0.00039
Br12 0.00088 -0.00168 0.00013
Br13 -0.00062 0.00022 -0.00003
Br14 -0.00102 -0.00048 0.00063
Br15 0.00088 0.00009 -0.00069
Br16 -0.00114 0.00102 -0.00202
Br17 0.00077 -0.00129 -0.00043
Br18 -0.00056 0.00273 0.00296
Br19 -0.00042 -0.00239 0.00233
Br20 0.00000 0.00043 0.00070
Br21 0.00038 0.00001 -0.00023
Br22 -0.00115 -0.00059 0.00064
Br23 0.00029 0.00159 -0.00114
Br24 0.00046 0.00127 0.00118
Br25 0.00100 -0.00063 0.00051
Br26 0.00043 -0.00142 -0.00048
Br27 -0.00072 0.00071 0.00068
Br28 0.00059 0.00031 0.00064
Br29 -0.00024 -0.00019 -0.00056
Br30 0.00056 0.00117 0.00101
Br31 -0.00754 0.00651 -0.00177
Br32 0.00032 -0.00126 -0.00083
Pb1 0.00008 -0.00009 -0.00174
Pb2 -0.00315 0.00085 0.00168
Pb3 -0.00389 0.00038 0.00017
Pb4 -0.00090 -0.00390 0.00214
Pb5 0.00076 -0.00148 -0.00274
Pb6 -0.00059 0.00042 0.00114
Pb7 -0.00139 0.00434 -0.00096
Pb8 -0.00731 -0.00156 0.00351
Pb9 0.00246 -0.00750 -0.00099
Pb10 -0.00005 0.00135 -0.00064
Pb11 -0.00007 0.00060 0.00477

K8 moved by 0.00646 -0.01354 0.00001
O1 0.00007 -0.00138 -0.00114
O2 0.00082 0.00798 -0.00360
O3 -0.00123 -0.00286 0.00309
O4 0.00067 0.00314 -0.00192
K1 -0.00207 -0.00140 -0.00108
K2 0.00365 -0.00159 -0.00197
K3 0.00033 -0.00057 0.00052
K4 -0.00039 0.00158 0.00216
K5 -0.00036 -0.00129 -0.00124
K6 -0.00026 -0.00021 -0.00170
K7 0.00079 0.00080 0.00058
K8 -0.01793 0.01698 0.00442
K9 0.00024 -0.00105 -0.00056
K10 0.00095 -0.00027 0.00114
K11 0.00032 0.00024 0.00020
K12 0.00326 -0.00469 -0.00068
K13 -0.00235 0.00190 0.00207
K14 -0.00078 -0.00218 0.00011
K15 -0.00073 -0.00275 0.00189
K16 0.00058 0.00090 0.00072
Ca1 -0.00122 0.00069 0.00092
Br1 -0.00114 -0.00049 -0.00002
Br2 -0.00045 0.00112 -0.00106
Br3 0.00015 -0.00016 -0.00124
Br4 0.00068 0.00218 0.00087
Br5 -0.00067 0.00077 0.00083
Br6 0.00110 -0.00151 -0.00063
Br7 -0.00156 -0.00321 -0.00161
Br8 0.00021 0.00207 0.00065
Br9 -0.00007 0.00050 -0.00043
Br10 0.00012 -0.00015 -0.00199
Br11 -0.00107 -0.00010 -0.00050
Br12 0.00031 -0.00125 -0.00052
Br13 -0.00014 0.00021 0.00028
Br14 -0.00014 0.00121 0.00040
Br15 0.00077 -0.00001 -0.00071
Br16 -0.00044 -0.00281 -0.00016
Br17 0.00076 -0.00120 -0.00020
Br18 0.00167 0.00027 -0.00280
Br19 0.00056 0.00107 -0.00048
Br20 -0.00041 0.00066 0.00097
Br21 -0.00013 0.00161 -0.00009
Br22 -0.00054 -0.00303 0.00075
Br23 0.00049 0.00174 -0.00134
Br24 0.00036 0.00133 0.00129
Br25 0.00000 0.00045 0.00029
Br26 -0.00026 -0.00213 -0.00077
Br27 -0.00111 -0.00113 0.00011
Br28 -0.00157 -0.00049 0.00086
Br29 0.00122 -0.00010 0.00058
Br30 0.00049 0.00175 0.00140
Br31 0.00979 -0.00407 -0.00021
Br32 0.00007 -0.00146 -0.00076
Pb1 0.00025 -0.00003 -0.00193
Pb2 -0.00267 0.00057 0.00202
Pb3 0.00100 -0.00218 0.00124
Pb4 -0.00108 -0.00391 0.00256
Pb5 0.00057 -0.00214 -0.00266
Pb6 0.00050 0.00225 0.00529
Pb7 0.00460 0.00320 -0.00092
Pb8 -0.00411 0.00052 0.00384
Pb9 0.00402 -0.00435 -0.00200
Pb10 -0.00176 -0.00258 -0.00406
Pb11 0.00525 0.00101 -0.00105

K8 moved by -0.00284 -0.00418 0.01412
O1 -0.00003 -0.00122 -0.00191
O2 0.00234 0.00723 -0.00293
O3 -0.00054 -0.00300 0.00306
O4 0.00085 0.00352 -0.00273
K1 -0.00092 -0.00101 -0.00227
K2 -0.00039 0.00030 -0.00143
K3 0.00021 -0.00050 0.00114
K4 0.00074 0.00063 0.00420
K5 -0.00024 -0.00060 -0.00026
K6 -0.00047 -0.00007 -0.00024
K7 0.00075 0.00084 0.00072
K8 0.00627 0.00028 -0.02126
K9 0.00035 -0.00097 0.00008
K10 0.00042 -0.00056 0.00175
K11 0.00038 0.00032 0.00063
K12 0.00234 -0.00262 -0.00176
K13 -0.00288 0.00068 0.00304
K14 -0.00049 -0.00204 0.00010
K15 -0.00018 -0.00292 0.00049
K16 0.00054 0.00080 0.00126
Ca1 -0.00123 0.00044 0.00126
Br1 -0.00074 -0.00036 0.00076
Br2 -0.00056 0.00153 -0.00143
Br3 0.00014 -0.00016 -0.00259
Br4 0.00077 0.00171 0.00003
Br5 -0.00058 0.00064 0.00028
Br6 0.00028 -0.00117 -0.00118
Br7 -0.00038 0.00193 0.00336
Br8 0.00062 0.00043 0.00124
Br9 -0.00071 0.00076 -0.00077
Br10 0.00018 -0.00033 -0.00235
Br11 -0.00125 -0.00002 -0.00094
Br12 0.00032 -0.00123 -0.00020
Br13 -0.00054 0.00019 -0.00023
Br14 -0.00081 -0.00009 0.00079
Br15 0.00085 0.00014 -0.00116
Br16 -0.00096 -0.00197 0.00093
Br17 0.00075 -0.00142 -0.00080
Br18 -0.00178 0.00239 0.00757
Br19 -0.00001 0.00143 0.00058
Br20 0.00001 0.00055 0.00056
Br21 0.00025 0.00014 -0.00035
Br22 -0.00078 -0.00383 0.00436
Br23 0.00047 0.00176 -0.00172
Br24 0.00032 0.00134 0.00070
Br25 -0.00001 0.00018 0.00031
Br26 0.00004 -0.00190 -0.00011
Br27 -0.00287 -0.00101 0.00211
Br28 0.00003 -0.00005 0.00033
Br29 -0.00013 -0.00012 0.00166
Br30 0.00056 0.00176 0.00191
Br31 0.00180 0.00102 -0.00026
Br32 0.00036 -0.00133 -0.00118
Pb1 0.00026 -0.00016 -0.00074
Pb2 -0.00294 0.00048 0.00252
Pb3 0.00014 -0.00145 0.00086
Pb4 -0.00085 -0.00399 0.00358
Pb5 0.00067 -0.00203 -0.00216
Pb6 0.00239 0.00092 0.00457
Pb7 -0.00029 0.00392 -0.00233
Pb8 -0.00512 0.00041 0.00266
Pb9 0.00117 -0.00558 -0.00340
Pb10 0.00065 0.00185 -0.00349
Pb11 0.00041 0.00315 0.00276

K8 moved by 0.00284 0.00418 -0.01412
O1 0.00117 -0.00164 0.00073
O2 0.00166 0.00999 -0.00613
O3 -0.00017 -0.00211 0.00259
O4 0.00048 0.00264 -0.00097
K1 -0.00103 0.00006 -0.00002
K2 0.00248 -0.00191 0.00003
K3 0.00026 -0.00051 0.00014
K4 -0.00058 0.00064 -0.00085
K5 -0.00038 -0.00099 -0.00135
K6 -0.00022 -0.00036 -0.00226
K7 0.00042 0.00104 -0.00023
K8 -0.00689 0.00115 0.02058
K9 0.00034 -0.00106 -0.00089
K10 0.00130 -0.00013 0.00046
K11 0.00025 0.00039 -0.00031
K12 0.00207 -0.00223 0.00046
K13 -0.00089 0.00217 0.00051
K14 -0.00019 -0.00136 0.00035
K15 0.00019 0.00105 0.00067
K16 0.00066 0.00084 0.00013
Ca1 -0.00127 0.00044 0.00062
Br1 -0.00090 -0.00134 -0.00103
Br2 -0.00068 0.00061 -0.00039
Br3 -0.00002 0.00033 -0.00143
Br4 0.00073 0.00216 0.00106
Br5 -0.00085 0.00083 0.00131
Br6 0.00133 -0.00136 0.00016
Br7 -0.00110 -0.00062 -0.00200
Br8 0.00023 0.00086 -0.00084
Br9 -0.00018 0.00110 -0.00041
Br10 0.00024 -0.00004 -0.00104
Br11 -0.00096 -0.00006 0.00005
Br12 0.00087 -0.00170 -0.00018
Br13 -0.00022 0.00024 0.00048
Br14 -0.00035 0.00081 0.00025
Br15 0.00080 -0.00006 -0.00024
Br16 -0.00054 0.00012 -0.00302
Br17 0.00077 -0.00107 0.00016
Br18 0.00279 0.00078 -0.00708
Br19 0.00014 -0.00274 0.00128
Br20 -0.00042 0.00055 0.00112
Br21 0.00000 0.00149 0.00002
Br22 -0.00071 0.00032 -0.00323
Br23 0.00031 0.00157 -0.00076
Br24 0.00050 0.00125 0.00177
Br25 0.00101 -0.00036 0.00049
Br26 0.00013 -0.00166 -0.00113
Br27 0.00093 0.00055 -0.00131
Br28 -0.00101 -0.00013 0.00117
Br29 0.00110 -0.00019 -0.00165
Br30 0.00050 0.00117 0.00049
Br31 -0.00014 0.00166 -0.00177
Br32 0.00004 -0.00138 -0.00041
Pb1 0.00007 0.00004 -0.00293
Pb2 -0.00289 0.00094 0.00118
Pb3 -0.00303 -0.00035 0.00056
Pb4 -0.00112 -0.00382 0.00113
Pb5 0.00066 -0.00158 -0.00324
Pb6 -0.00245 0.00175 0.00186
Pb7 0.00347 0.00362 0.00044
Pb8 -0.00630 -0.00145 0.00468
Pb9 0.00531 -0.00628 0.00042
Pb10 -0.00247 -0.00306 -0.00124
Pb11 0.00476 -0.00158 0.00098

K9 moved by 0.01500 0.00000 0.00001
O1 0.00029 -0.00023 -0.00049
O2 0.00170 0.00851 -0.00427
O3 -0.00046 -0.00239 0.00289
O4 0.00011 0.00511 -0.00239
K1 -0.00108 -0.00051 -0.00127
K2 0.00114 -0.00081 -0.00078
K3 0.00431 -0.00062 0.00114
K4 -0.00064 0.00071 0.00157
K5 -0.00145 -0.00113 -0.00027
K6 0.00077 0.00110 -0.00055
K7 0.00181 0.00093 0.00018
K8 -0.00042 0.00097 -0.00031
K9 -0.02234 0.00204 0.00168
K10 0.00096 -0.00005 0.00106
K11 0.00079 -0.00017 0.00038
K12 0.00225 -0.00253 -0.00061
K13 -0.00202 0.00194 0.00136
K14 -0.00035 -0.00201 -0.00068
K15 0.00005 -0.00092 0.00055
K16 0.00066 0.00194 0.00130
Ca1 -0.00090 -0.00082 -0.00072
Br1 -0.00087 -0.00082 0.00006
Br2 -0.00083 0.00056 -0.00088
Br3 -0.00015 0.00033 -0.00402
Br4 0.00692 0.00190 0.00348
Br5 -0.00090 -0.00018 0.00131
Br6 0.00077 -0.00156 -0.00048
Br7 -0.00040 0.00074 0.00056
Br8 0.00026 0.00070 0.00006
Br9 0.00079 0.00097 -0.00061
Br10 0.00020 0.00065 -0.00142
Br11 0.00015 -0.00105 -0.00088
Br12 0.00031 -0.00097 -0.00043
Br13 0.00069 -0.00027 -0.00093
Br14 -0.00016 0.00052 0.00060
Br15 -0.00036 -0.00002 -0.00094
Br16 -0.00066 -0.00098 -0.00097
Br17 0.00314 -0.00178 0.00033
Br18 0.00056 0.00129 -0.00010
Br19 -0.00009 -0.00076 0.00126
Br20 -0.00103 0.00068 0.00118
Br21 0.00007 0.00116 -0.00026
Br22 -0.00086 -0.00210 0.00047
Br23 0.00492 0.00434 -0.00388
Br24 -0.00049 0.00132 0.00109
Br25 0.00069 -0.00021 0.00060
Br26 0.00011 -0.00169 -0.00047
Br27 -0.00088 -0.00023 0.00048
Br28 -0.00115 -0.00018 0.00086
Br29 0.00088 -0.00040 -0.00035
Br30 0.00039 0.00156 0.00147
Br31 0.00079 0.00123 -0.00140
Br32 0.00018 -0.00111 -0.00076
Pb1 0.00358 -0.00454 -0.00353
Pb2 -0.00300 -0.00149 0.00259
Pb3 -0.00161 -0.00096 0.00048
Pb4 -0.00135 -0.00549 0.00215
Pb5 0.00216 -0.00055 -0.00331
Pb6 0.00025 0.00076 0.00316
Pb7 0.00170 0.00366 -0.00105
Pb8 -0.00520 -0.00067 0.00333
Pb9 0.00339 -0.00582 -0.00155
Pb10 -0.00170 -0.00019 -0.00077
Pb11 0.00359 0.00060 0.00369

K9 moved by -0.01500 0.00000 -0.00001
O1 0.00086 -0.00263 -0.00067
O2 0.00230 0.00870 -0.00479
O3 -0.00025 -0.00272 0.00276
O4 0.00122 0.00104 -0.00130
K1 -0.00088 -0.00044 -0.00101
K2 0.00095 -0.00080 -0.00062
K3 -0.00378 -0.00039 0.00015
K4 0.00080 0.00056 0.00181
K5 0.00082 -0.00045 -0.00136
K6 -0.00147 -0.00155 -0.00196
K7 -0.00063 0.00095 0.00031
K8 -0.00032 0.00078 -0.00035
K9 0.02320 -0.00424 -0.00224
K10 0.00076 -0.00064 0.00115
K11 -0.00016 0.00087 -0.00007
K12 0.00215 -0.00233 -0.00069
K13 -0.00173 0.00092 0.00217
K14 -0.00033 -0.00139 0.00113
K15 -0.00004 -0.00097 0.00061
K16 0.00055 -0.00030 0.00009
Ca1 -0.00161 0.00168 0.00260
Br1 -0.00077 -0.00088 -0.00033
Br2 -0.00040 0.00158 -0.00095
Br3 0.00031 -0.00017 0.00004
Br4 -0.00587 0.00206 -0.00264
Br5 -0.00054 0.00165 0.00028
Br6 0.00085 -0.00097 -0.00053
Br7 -0.00108 0.00064 0.00085
Br8 0.00059 0.00058 0.00034
Br9 -0.00169 0.00090 -0.00055
Br10 0.00021 -0.00103 -0.00196
Br11 -0.00236 0.00095 -0.00002
Br12 0.00088 -0.00196 0.00005
Br13 -0.00150 0.00068 0.00128
Br14 -0.00100 0.00021 0.00043
Br15 0.00201 0.00009 -0.00046
Br16 -0.00075 -0.00094 -0.00107
Br17 -0.00152 -0.00084 -0.00095
Br18 0.00055 0.00170 0.00018
Br19 0.00023 -0.00056 0.00060
Br20 0.00061 0.00041 0.00050
Br21 0.00018 0.00047 -0.00006
Br22 -0.00082 -0.00150 0.00090
Br23 -0.00396 -0.00082 0.00123
Br24 0.00131 0.00129 0.00138
Br25 0.00031 0.00003 0.00020
Br26 0.00006 -0.00187 -0.00077
Br27 -0.00097 -0.00020 0.00033
Br28 0.00017 0.00000 0.00064
Br29 0.00009 0.00009 0.00036
Br30 0.00066 0.00137 0.00094
Br31 0.00092 0.00142 -0.00063
Br32 0.00021 -0.00161 -0.00083
Pb1 -0.00327 0.00448 -0.00013
Pb2 -0.00282 0.00292 0.00110
Pb3 -0.00128 -0.00084 0.00094
Pb4 -0.00062 -0.00231 0.00255
Pb5 -0.00083 -0.00306 -0.00209
Pb6 -0.00033 0.00191 0.00327
Pb7 0.00149 0.00389 -0.00083
Pb8 -0.00622 -0.00036 0.00401
Pb9 0.00309 -0.00603 -0.00143
Pb10 -0.00011 -0.00103 -0.00396
Pb11 0.00159 0.00101 0.00005

K9 moved by -0.00646 0.01354 -0.00001
O1 0.00133 -0.00350 -0.00090
O2 0.00212 0.00859 -0.00464
O3 -0.00029 -0.00261 0.00276
O4 0.00236 0.00060 -0.00109
K1 -0.00096 -0.00049 -0.00119
K2 0.00100 -0.00082 -0.00064
K3 -0.00150 -0.00172 0.00063
K4 0.00045 0.00047 0.00288
K5 -0.00012 -0.00017 -0.00293
K6 0.00021 -0.00064 -0.00109
K7 0.00049 0.00109 0.00005
K8 -0.00033 0.00088 -0.00028
K9 0.01299 -0.02120 -0.00292
K10 0.00082 -0.00026 0.00117
K11 -0.00029 0.00170 -0.00007
K12 0.00222 -0.00242 -0.00071
K13 -0.00175 0.00165 0.00163
K14 -0.00051 -0.00225 0.00031
K15 0.00001 -0.00092 0.00067
K16 0.00158 0.00174 0.00062
Ca1 -0.00291 0.00201 0.00302
Br1 -0.00078 -0.00084 -0.00023
Br2 -0.00095 0.00070 -0.00106
Br3 0.00005 0.00082 -0.00146
Br4 -0.00311 0.00325 -0.00098
Br5 -0.00180 0.00013 0.00163
Br6 0.00038 -0.00155 -0.00065
Br7 -0.00081 0.00077 0.00078
Br8 0.00033 0.00067 0.00005
Br9 -0.00113 0.00241 0.00091
Br10 0.00059 -0.00127 -0.00197
Br11 -0.00152 0.00813 0.00199
Br12 0.00114 -0.00208 0.00024
Br13 -0.00082 0.00160 0.00051
Br14 -0.00053 0.00048 0.00078
Br15 0.00155 -0.00053 -0.00063
Br16 -0.00065 -0.00101 -0.00114
Br17 -0.00152 0.00023 -0.00145
Br18 0.00042 0.00161 -0.00002
Br19 0.00005 -0.00070 0.00105
Br20 0.00036 0.00095 0.00063
Br21 0.00021 0.00073 -0.00001
Br22 -0.00091 -0.00170 0.00072
Br23 0.00110 0.00398 -0.00209
Br24 0.00076 0.00137 0.00137
Br25 0.00047 -0.00017 0.00051
Br26 0.00025 -0.00201 -0.00100
Br27 -0.00090 -0.00026 0.00038
Br28 -0.00023 0.00004 0.00060
Br29 0.00018 0.00009 0.00001
Br30 0.00055 0.00148 0.00125
Br31 0.00089 0.00127 -0.00104
Br32 0.00057 -0.00215 -0.00069
Pb1 -0.00542 0.00231 -0.00099
Pb2 -0.00454 0.00315 0.00041
Pb3 -0.00154 -0.00076 0.00090
Pb4 -0.00124 0.00003 0.00302
Pb5 0.00082 -0.00262 -0.00358
Pb6 -0.00028 0.00315 0.00370
Pb7 0.00151 0.00396 -0.00094
Pb8 -0.00589 -0.00051 0.00385
Pb9 0.00317 -0.00592 -0.00133
Pb10 0.00001 -0.00178 -0.00278
Pb11 0.00225 0.00084 0.00149

K9 moved by 0.00646 -0.01354 0.00001
O1 -0.00018 0.00064 -0.00026
O2 0.00189 0.00862 -0.00441
O3 -0.00042 -0.00249 0.00289
O4 -0.00103 0.00557 -0.00260
K1 -0.00100 -0.00046 -0.00110
K2 0.00108 -0.00079 -0.00075
K3 0.00197 0.00072 0.00065
K4 -0.00028 0.00079 0.00051
K5 -0.00051 -0.00141 0.00132
K6 -0.00090 0.00021 -0.00141
K7 0.00069 0.00080 0.00044
K8 -0.00041 0.00087 -0.00038
K9 -0.01229 0.01895 0.00202
K10 0.00089 -0.00043 0.00105
K11 0.00092 -0.00100 0.00039
K12 0.00218 -0.00243 -0.00058
K13 -0.00200 0.00121 0.00191
K14 -0.00016 -0.00115 0.00014
K15 0.00000 -0.00098 0.00050
K16 -0.00037 -0.00010 0.00077
Ca1 0.00041 -0.00114 -0.00116
Br1 -0.00086 -0.00086 -0.00004
Br2 -0.00028 0.00144 -0.00076
Br3 0.00008 -0.00066 -0.00254
Br4 0.00446 0.00063 0.00199
Br5 0.00038 0.00133 -0.00005
Br6 0.00124 -0.00098 -0.00036
Br7 -0.00067 0.00060 0.00064
Br8 0.00052 0.00062 0.00035
Br9 0.00025 -0.00061 -0.00219
Br10 -0.00017 0.00090 -0.00141
Br11 -0.00078 -0.00766 -0.00267
Br12 0.00005 -0.00084 -0.00062
Br13 0.00005 -0.00118 -0.00026
Br14 -0.00063 0.00024 0.00024
Br15 0.00010 0.00061 -0.00077
Br16 -0.00077 -0.00091 -0.00090
Br17 0.00328 -0.00298 0.00087
Br18 0.00069 0.00138 0.00010
Br19 0.00008 -0.00062 0.00081
Br20 -0.00078 0.00014 0.00104
Br21 0.00004 0.00089 -0.00031
Br22 -0.00077 -0.00190 0.00065
Br23 -0.00032 -0.00066 -0.00038
Br24 0.00006 0.00123 0.00110
Br25 0.00053 0.00000 0.00029
Br26 -0.00008 -0.00154 -0.00024
Br27 -0.00095 -0.00017 0.00042
Br28 -0.00075 -0.00022 0.00090
Br29 0.00079 -0.00040 0.00000
Br30 0.00050 0.00144 0.00117
Br31 0.00082 0.00138 -0.00098
Br32 -0.00018 -0.00056 -0.00089
Pb1 0.00569 -0.00242 -0.00267
Pb2 -0.00129 -0.00173 0.00327
Pb3 -0.00135 -0.00104 0.00052
Pb4 -0.00074 -0.00786 0.00167
Pb5 0.00052 -0.00098 -0.00182
Pb6 0.00019 -0.00048 0.00272
Pb7 0.00168 0.00359 -0.00095
Pb8 -0.00553 -0.00053 0.00349
Pb9 0.00331 -0.00593 -0.00165
Pb10 -0.00183 0.00057 -0.00193
Pb11 0.00291 0.00076 0.00224

K9 moved by -0.00284 -0.00418 0.01412
O1 0.00040 -0.00181 0.00041
O2 0.00250 0.00888 -0.00571
O3 0.00004 -0.00275 0.00241
O4 0.00013 0.00284 -0.00016
K1 -0.00106 -0.00055 -0.00051
K2 0.00109 -0.00075 -0.00034
K3 -0.00033 0.00014 -0.00097
K4 0.00012 0.00170 0.00266
K5 0.00056 -0.00282 0.00126
K6 -0.00034 -0.00003 -0.00215
K7 -0.00005 0.00071 0.00036
K8 -0.00037 0.00100 0.00018
K9 0.00557 0.00245 -0.01749
K10 0.00105 -0.00039 0.00106
K11 0.00025 0.00020 -0.00005
K12 0.00225 -0.00256 -0.00013
K13 -0.00183 0.00084 0.00224
K14 -0.00093 -0.00155 0.00171
K15 -0.00002 -0.00095 0.00110
K16 0.00047 -0.00009 -0.00050
Ca1 -0.00237 0.00159 -0.00010
Br1 -0.00079 -0.00096 -0.00074
Br2 -0.00023 0.00190 -0.00081
Br3 -0.00101 0.00006 -0.00291
Br4 0.00241 0.00172 0.00316
Br5 -0.00011 0.00199 0.00102
Br6 0.00113 -0.00108 -0.00006
Br7 -0.00079 0.00075 0.00002
Br8 -0.00006 0.00077 -0.00063
Br9 -0.00075 0.00141 0.00237
Br10 0.00019 0.00009 -0.00143
Br11 -0.00122 0.00027 0.00088
Br12 0.00085 -0.00182 -0.00032
Br13 -0.00079 0.00064 0.00337
Br14 -0.00082 0.00069 -0.00025
Br15 0.00133 0.00016 -0.00002
Br16 -0.00077 -0.00107 -0.00138
Br17 0.00106 -0.00194 0.00155
Br18 0.00032 0.00124 -0.00019
Br19 0.00023 -0.00049 0.00028
Br20 0.00018 0.00012 0.00083
Br21 0.00003 0.00110 -0.00037
Br22 -0.00107 -0.00209 0.00016
Br23 -0.00365 -0.00175 0.00310
Br24 0.00090 0.00115 0.00198
Br25 0.00034 0.00025 -0.00004
Br26 0.00032 -0.00210 -0.00118
Br27 -0.00099 -0.00019 -0.00005
Br28 -0.00067 -0.00031 0.00052
Br29 0.00064 -0.00037 -0.00076
Br30 0.00065 0.00129 0.00039
Br31 0.00085 0.00117 -0.00201
Br32 0.00018 -0.00117 -0.00034
Pb1 -0.00117 0.00124 -0.00458
Pb2 -0.00195 -0.00030 0.00097
Pb3 -0.00129 -0.00111 0.00119
Pb4 -0.00073 -0.00447 0.00067
Pb5 -0.00148 -0.00417 -0.00223
Pb6 -0.00040 0.00332 0.00412
Pb7 0.00171 0.00351 0.00044
Pb8 -0.00632 0.00000 0.00485
Pb9 0.00311 -0.00571 -0.00055
Pb10 0.00032 -0.00050 -0.00030
Pb11 0.00318 0.00064 0.00397

K9 moved by 0.00284 0.00418 -0.01412
O1 0.00074 -0.00105 -0.00159
O2 0.00151 0.00833 -0.00334
O3 -0.00075 -0.00237 0.00324
O4 0.00120 0.00333 -0.00354
K1 -0.00090 -0.00040 -0.00177
K2 0.00100 -0.00087 -0.00105
K3 0.00078 -0.00116 0.00225
K4 0.00004 -0.00042 0.00074
K5 -0.00117 0.00120 -0.00285
K6 -0.00035 -0.00040 -0.00035
K7 0.00123 0.00118 0.00013
K8 -0.00037 0.00075 -0.00084
K9 -0.00501 -0.00451 0.01667
K10 0.00067 -0.00030 0.00115
K11 0.00038 0.00050 0.00037
K12 0.00216 -0.00229 -0.00116
K13 -0.00192 0.00202 0.00129
K14 0.00027 -0.00185 -0.00127
K15 0.00003 -0.00094 0.00006
K16 0.00073 0.00173 0.00189
Ca1 -0.00014 -0.00072 0.00199
Br1 -0.00086 -0.00074 0.00047
Br2 -0.00100 0.00025 -0.00101
Br3 0.00116 0.00010 -0.00107
Br4 -0.00095 0.00215 -0.00208
Br5 -0.00131 -0.00051 0.00058
Br6 0.00049 -0.00145 -0.00096
Br7 -0.00069 0.00063 0.00139
Br8 0.00091 0.00052 0.00103
Br9 -0.00012 0.00033 -0.00370
Br10 0.00023 -0.00046 -0.00195
Br11 -0.00099 -0.00038 -0.00179
Br12 0.00034 -0.00111 -0.00006
Br13 -0.00016 -0.00023 -0.00283
Br14 -0.00033 0.00003 0.00128
Br15 0.00031 -0.00009 -0.00139
Br16 -0.00064 -0.00085 -0.00066
Br17 0.00046 -0.00056 -0.00219
Br18 0.00079 0.00175 0.00026
Br19 -0.00010 -0.00083 0.00158
Br20 -0.00059 0.00097 0.00084
Br21 0.00021 0.00052 0.00005
Br22 -0.00062 -0.00151 0.00121
Br23 0.00472 0.00532 -0.00576
Br24 -0.00007 0.00145 0.00050
Br25 0.00066 -0.00042 0.00084
Br26 -0.00014 -0.00146 -0.00006
Br27 -0.00086 -0.00024 0.00085
Br28 -0.00031 0.00013 0.00098
Br29 0.00034 0.00006 0.00078
Br30 0.00040 0.00164 0.00202
Br31 0.00086 0.00148 -0.00001
Br32 0.00022 -0.00155 -0.00125
Pb1 0.00152 -0.00136 0.00088
Pb2 -0.00387 0.00172 0.00274
Pb3 -0.00160 -0.00070 0.00023
Pb4 -0.00124 -0.00333 0.00403
Pb5 0.00280 0.00054 -0.00318
Pb6 0.00031 -0.00066 0.00231
Pb7 0.00148 0.00404 -0.00233
Pb8 -0.00510 -0.00103 0.00249
Pb9 0.00337 -0.00615 -0.00243
Pb10 -0.00215 -0.00073 -0.00442
Pb11 0.00199 0.00096 -0.00024

K10 moved by 0.01500 0.00000 0.00001
O1 0.00033 -0.00153 -0.00017
O2 0.00272 0.00911 -0.00567
O3 0.00239 -0.00250 0.00144
O4 0.00062 0.00296 -0.00109
K1 -0.00096 -0.00042 -0.00120
K2 0.00114 -0.00084 -0.00059
K3 0.00003 -0.00045 0.00086
K4 0.00146 0.00104 0.00156
K5 -0.00032 0.00019 -0.00080
K6 -0.00037 -0.00030 -0.00108
K7 0.00055 0.00091 0.00021
K8 0.00001 0.00095 -0.00070
K9 0.00045 -0.00100 -0.00018
K10 -0.02436 -0.00302 0.00370
K11 0.00165 0.00047 0.00038
K12 0.00228 -0.00221 -0.00068
K13 -0.00189 0.00142 0.00183
K14 -0.00040 -0.00168 0.00033
K15 0.00057 -0.00147 -0.00043
K16 0.00121 0.00078 0.00297
Ca1 -0.00112 0.00049 0.00098
Br1 -0.00037 -0.00085 -0.00106
Br2 0.00185 0.00190 -0.00060
Br3 -0.00003 -0.00115 -0.00184
Br4 0.00058 0.00229 0.00107
Br5 0.00017 0.00107 0.00050
Br6 0.00119 -0.00125 -0.00038
Br7 -0.00072 0.00043 0.00085
Br8 0.00037 0.00063 0.00028
Br9 -0.00043 0.00090 -0.00058
Br10 0.00603 0.00173 -0.00309
Br11 -0.00217 -0.00012 -0.00059
Br12 0.00062 -0.00148 -0.00013
Br13 -0.00013 0.00100 -0.00001
Br14 -0.00060 0.00042 0.00051
Br15 0.00164 -0.00039 -0.00191
Br16 -0.00182 -0.00078 -0.00113
Br17 0.00066 -0.00161 -0.00028
Br18 0.00054 0.00150 0.00007
Br19 0.00005 -0.00074 0.00092
Br20 -0.00021 0.00056 0.00077
Br21 -0.00043 -0.00015 -0.00018
Br22 0.00536 -0.00027 -0.00387
Br23 0.00046 0.00159 -0.00141
Br24 0.00031 0.00172 0.00104
Br25 0.00184 0.00006 0.00080
Br26 0.00011 -0.00176 -0.00062
Br27 -0.00098 -0.00016 0.00028
Br28 0.00131 -0.00118 0.00026
Br29 0.00058 -0.00008 0.00026
Br30 0.00061 0.00185 0.00131
Br31 0.00120 0.00125 -0.00063
Br32 -0.00002 -0.00135 -0.00096
Pb1 0.00163 -0.00180 -0.00424
Pb2 -0.00253 0.00072 0.00163
Pb3 0.00300 0.00338 0.00613
Pb4 -0.00141 -0.00338 0.00071
Pb5 -0.00056 -0.00498 -0.00277
Pb6 -0.00020 0.00136 0.00297
Pb7 0.00144 0.00340 -0.00071
Pb8 -0.00396 -0.00349 0.00554
Pb9 -0.00086 -0.00641 0.00014
Pb10 -0.00081 -0.00072 -0.00255
Pb11 0.00069 0.00341 0.00180

K10 moved by -0.01500 0.00000 -0.00001
O1 0.00081 -0.00132 -0.00101
O2 0.00129 0.00809 -0.00338
O3 -0.00291 -0.00265 0.00441
O4 0.00072 0.00320 -0.00260
K1 -0.00100 -0.00053 -0.00109
K2 0.00095 -0.00077 -0.00080
K3 0.00045 -0.00055 0.00042
K4 -0.00131 0.00022 0.00184
K5 -0.00032 -0.00178 -0.00082
K6 -0.00032 -0.00014 -0.00142
K7 0.00063 0.00097 0.00028
K8 -0.00075 0.00080 0.00004
K9 0.00025 -0.00102 -0.00063
K10 0.02586 0.00223 -0.00184
K11 -0.00102 0.00024 -0.00007
K12 0.00212 -0.00264 -0.00061
K13 -0.00187 0.00143 0.00170
K14 -0.00027 -0.00172 0.00012
K15 -0.00056 -0.00042 0.00160
K16 0.00001 0.00086 -0.00160
Ca1 -0.00139 0.00039 0.00090
Br1 -0.00127 -0.00085 0.00078
Br2 -0.00333 0.00035 -0.00124
Br3 0.00015 0.00132 -0.00217
Br4 0.00091 0.00158 0.00001
Br5 -0.00160 0.00041 0.00109
Br6 0.00043 -0.00128 -0.00064
Br7 -0.00076 0.00095 0.00056
Br8 0.00049 0.00066 0.00011
Br9 -0.00046 0.00096 -0.00060
Br10 -0.00519 -0.00195 -0.00042
Br11 -0.00004 0.00005 -0.00030
Br12 0.00056 -0.00145 -0.00025
Br13 -0.00064 -0.00058 0.00027
Br14 -0.00056 0.00030 0.00052
Br15 0.00000 0.00048 0.00056
Br16 0.00041 -0.00114 -0.00091
Br17 0.00087 -0.00089 -0.00035
Br18 0.00057 0.00148 0.00001
Br19 0.00008 -0.00058 0.00094
Br20 -0.00020 0.00053 0.00091
Br21 0.00067 0.00177 -0.00014
Br22 -0.00723 -0.00344 0.00549
Br23 0.00032 0.00174 -0.00107
Br24 0.00051 0.00087 0.00143
Br25 -0.00085 -0.00029 -0.00003
Br26 0.00006 -0.00180 -0.00063
Br27 -0.00087 -0.00027 0.00052
Br28 -0.00228 0.00097 0.00125
Br29 0.00040 -0.00023 -0.00025
Br30 0.00044 0.00108 0.00110
Br31 0.00051 0.00139 -0.00140
Br32 0.00041 -0.00137 -0.00062
Pb1 -0.00131 0.00168 0.00055
Pb2 -0.00329 0.00070 0.00206
Pb3 -0.00585 -0.00514 -0.00463
Pb4 -0.00058 -0.00444 0.00399
Pb5 0.00191 0.00139 -0.00264
Pb6 0.00011 0.00131 0.00346
Pb7 0.00175 0.00415 -0.00118
Pb8 -0.00746 0.00243 0.00182
Pb9 0.00734 -0.00544 -0.00315
Pb10 -0.00102 -0.00050 -0.00217
Pb11 0.00450 -0.00180 0.00193

K10 moved by -0.00646 0.01354 -0.00001
O1 0.00057 -0.00139 -0.00044
O2 0.00155 0.00834 -0.00317
O3 -0.00122 0.00125 0.00355
O4 0.00081 0.00388 -0.00238
K1 -0.00097 -0.00003 -0.00061
K2 0.00102 -0.00086 -0.00075
K3 0.00035 0.00007 0.00122
K4 -0.00003 0.00011 0.00185
K5 0.00069 -0.00003 -0.00092
K6 -0.00051 -0.00008 -0.00171
K7 0.00058 0.00098 0.00047
K8 -0.00037 0.00084 -0.00035
K9 0.00057 -0.00080 -0.00043
K10 0.00926 -0.01990 -0.00538
K11 -0.00041 0.00053 -0.00006
K12 0.00227 -0.00233 -0.00068
K13 -0.00188 0.00140 0.00169
K14 -0.00033 -0.00168 0.00025
K15 -0.00068 -0.00092 0.00149
K16 0.00029 -0.00001 -0.00071
Ca1 -0.00132 0.00045 0.00082
Br1 -0.00098 -0.00045 -0.00011
Br2 -0.00240 0.00160 -0.00110
Br3 -0.00073 -0.00037 -0.00209
Br4 0.00085 0.00166 0.00032
Br5 -0.00050 -0.00062 0.00163
Br6 0.00061 -0.00104 -0.00044
Br7 -0.00170 0.00027 0.00091
Br8 0.00045 0.00064 0.00015
Br9 -0.00048 0.00094 -0.00051
Br10 -0.00071 0.00042 -0.00140
Br11 -0.00040 0.00037 -0.00025
Br12 0.00061 -0.00144 -0.00014
Br13 -0.00065 -0.00104 0.00014
Br14 -0.00053 0.00029 0.00051
Br15 0.00062 0.00176 0.00328
Br16 -0.00055 -0.00022 -0.00116
Br17 0.00075 -0.00129 -0.00028
Br18 0.00055 0.00151 0.00010
Br19 0.00003 -0.00067 0.00091
Br20 -0.00019 0.00048 0.00085
Br21 0.00034 0.00027 -0.00033
Br22 -0.00137 -0.00095 0.00065
Br23 0.00023 0.00173 -0.00129
Br24 0.00122 0.00048 0.00174
Br25 -0.00023 0.00767 0.00468
Br26 0.00008 -0.00179 -0.00047
Br27 -0.00081 -0.00030 0.00062
Br28 -0.00221 0.00439 0.00231
Br29 0.00044 -0.00003 -0.00002
Br30 0.00090 0.00066 0.00089
Br31 0.00074 0.00137 -0.00073
Br32 0.00037 -0.00133 -0.00062
Pb1 -0.00212 0.00000 -0.00028
Pb2 -0.00316 0.00066 0.00191
Pb3 0.00009 -0.00468 0.00109
Pb4 -0.00038 -0.00518 0.00203
Pb5 -0.00123 0.00333 -0.00273
Pb6 0.00002 0.00128 0.00299
Pb7 0.00143 0.00450 -0.00132
Pb8 -0.00869 0.00036 0.00038
Pb9 0.00470 -0.00716 -0.00377
Pb10 -0.00093 -0.00053 -0.00234
Pb11 0.00570 0.00263 -0.00045

K10 moved by 0.00646 -0.01354 0.00001
O1 0.00057 -0.00146 -0.00073
O2 0.00246 0.00886 -0.00589
O3 0.00059 -0.00639 0.00218
O4 0.00052 0.00228 -0.00131
K1 -0.00098 -0.00092 -0.00168
K2 0.00107 -0.00075 -0.00065
K3 0.00012 -0.00108 0.00005
K4 0.00021 0.00116 0.00154
K5 -0.00131 -0.00156 -0.00070
K6 -0.00018 -0.00036 -0.00079
K7 0.00059 0.00090 0.00003
K8 -0.00037 0.00091 -0.00031
K9 0.00013 -0.00122 -0.00039
K10 -0.00763 0.01919 0.00735
K11 0.00104 0.00017 0.00038
K12 0.00213 -0.00252 -0.00061
K13 -0.00187 0.00145 0.00184
K14 -0.00034 -0.00172 0.00020
K15 0.00068 -0.00098 -0.00032
K16 0.00093 0.00164 0.00210
Ca1 -0.00119 0.00042 0.00107
Br1 -0.00067 -0.00125 -0.00016
Br2 0.00099 0.00062 -0.00073
Br3 0.00087 0.00052 -0.00192
Br4 0.00064 0.00221 0.00077
Br5 -0.00093 0.00210 -0.00004
Br6 0.00101 -0.00149 -0.00057
Br7 0.00023 0.00111 0.00050
Br8 0.00040 0.00065 0.00025
Br9 -0.00041 0.00092 -0.00066
Br10 0.00111 -0.00078 -0.00197
Br11 -0.00181 -0.00044 -0.00064
Br12 0.00058 -0.00148 -0.00024
Br13 -0.00012 0.00146 0.00011
Br14 -0.00063 0.00043 0.00052
Br15 0.00102 -0.00167 -0.00473
Br16 -0.00086 -0.00170 -0.00088
Br17 0.00077 -0.00120 -0.00036
Br18 0.00056 0.00147 -0.00002
Br19 0.00011 -0.00065 0.00094
Br20 -0.00023 0.00062 0.00082
Br21 -0.00010 0.00136 0.00001
Br22 -0.00027 -0.00263 0.00069
Br23 0.00054 0.00159 -0.00118
Br24 -0.00039 0.00212 0.00074
Br25 0.00128 -0.00749 -0.00363
Br26 0.00009 -0.00177 -0.00077
Br27 -0.00104 -0.00013 0.00018
Br28 0.00139 -0.00502 -0.00081
Br29 0.00054 -0.00028 0.00004
Br30 0.00015 0.00226 0.00151
Br31 0.00097 0.00127 -0.00130
Br32 0.00002 -0.00139 -0.00096
Pb1 0.00245 -0.00010 -0.00341
Pb2 -0.00266 0.00076 0.00178
Pb3 -0.00301 0.00285 0.00030
Pb4 -0.00159 -0.00264 0.00267
Pb5 0.00255 -0.00691 -0.00268
Pb6 -0.00010 0.00138 0.00344
Pb7 0.00176 0.00305 -0.00056
Pb8 -0.00270 -0.00139 0.00701
Pb9 0.00177 -0.00467 0.00077
Pb10 -0.00090 -0.00069 -0.00238
Pb11 -0.00057 -0.00103 0.00421

K10 moved by -0.00284 -0.00418 0.01412
O1 0.00090 -0.00114 -0.00218
O2 0.00118 0.01044 -0.00517
O3 -0.00212 -0.00371 0.00520
O4 0.00195 0.00315 -0.00279
K1 -0.00102 -0.00041 -0.00084
K2 0.00113 -0.00078 -0.00030
K3 0.00048 0.00027 0.00041
K4 -0.00060 0.00068 0.00074
K5 -0.00060 -0.00139 -0.00168
K6 -0.00014 -0.00033 -0.00083
K7 0.00058 0.00109 0.00114
K8 -0.00071 0.00073 0.00035
K9 0.00021 -0.00104 -0.00051
K10 0.00898 0.00135 -0.03196
K11 0.00005 0.00004 -0.00007
K12 0.00227 -0.00244 -0.00040
K13 -0.00179 0.00139 0.00224
K14 -0.00031 -0.00161 0.00071
K15 -0.00052 -0.00030 0.00066
K16 0.00248 0.00057 0.00202
Ca1 -0.00130 0.00029 0.00158
Br1 -0.00124 -0.00143 -0.00022
Br2 -0.00087 0.00090 0.00054
Br3 0.00038 0.00017 -0.00077
Br4 0.00100 0.00159 -0.00024
Br5 -0.00163 0.00267 0.00132
Br6 0.00094 -0.00101 -0.00137
Br7 -0.00055 0.00100 0.00076
Br8 0.00030 0.00065 -0.00019
Br9 -0.00052 0.00100 -0.00098
Br10 -0.00257 -0.00097 0.00104
Br11 -0.00041 0.00003 -0.00035
Br12 0.00050 -0.00150 -0.00076
Br13 -0.00033 0.00039 0.00085
Br14 -0.00060 0.00038 0.00012
Br15 0.00116 0.00293 0.00964
Br16 -0.00083 -0.00111 -0.00096
Br17 0.00100 -0.00088 -0.00034
Br18 0.00057 0.00162 -0.00038
Br19 0.00003 -0.00071 0.00040
Br20 -0.00024 0.00041 0.00050
Br21 -0.00002 0.00171 0.00045
Br22 -0.00777 -0.00408 0.00769
Br23 0.00006 0.00142 -0.00173
Br24 0.00038 0.00140 0.00183
Br25 0.00075 0.00153 0.00280
Br26 0.00026 -0.00166 -0.00160
Br27 -0.00104 -0.00018 0.00006
Br28 -0.00053 -0.00115 0.00193
Br29 0.00095 -0.00057 -0.00097
Br30 0.00051 0.00177 0.00150
Br31 0.00083 0.00172 -0.00171
Br32 0.00006 -0.00125 -0.00099
Pb1 -0.00305 0.00142 -0.00139
Pb2 -0.00323 0.00075 0.00298
Pb3 0.00207 0.00212 -0.00143
Pb4 -0.00293 -0.00512 0.00494
Pb5 0.00156 -0.00283 -0.00553
Pb6 -0.00030 0.00110 0.00477
Pb7 0.00182 0.00290 0.00027
Pb8 -0.00359 -0.00290 0.00353
Pb9 0.00477 -0.00750 0.00573
Pb10 -0.00116 -0.00047 -0.00116
Pb11 0.00237 -0.00314 0.00111

K10 moved by 0.00284 0.00418 -0.01412
O1 0.00023 -0.00171 0.00102
O2 0.00280 0.00678 -0.00387
O3 0.00158 -0.00145 0.00066
O4 -0.00062 0.00302 -0.00090
K1 -0.00093 -0.00054 -0.00145
K2 0.00096 -0.00083 -0.00110
K3 -0.00002 -0.00128 0.00087
K4 0.00077 0.00060 0.00265
K5 -0.00003 -0.00020 0.00007
K6 -0.00056 -0.00010 -0.00167
K7 0.00060 0.00079 -0.00065
K8 -0.00004 0.00102 -0.00102
K9 0.00049 -0.00098 -0.00030
K10 -0.00724 -0.00156 0.03414
K11 0.00058 0.00066 0.00039
K12 0.00214 -0.00241 -0.00090
K13 -0.00196 0.00146 0.00129
K14 -0.00037 -0.00179 -0.00026
K15 0.00053 -0.00159 0.00050
K16 -0.00129 0.00106 -0.00064
Ca1 -0.00120 0.00058 0.00031
Br1 -0.00041 -0.00028 -0.00005
Br2 -0.00035 0.00124 -0.00236
Br3 -0.00026 -0.00001 -0.00324
Br4 0.00050 0.00228 0.00132
Br5 0.00021 -0.00119 0.00024
Br6 0.00068 -0.00152 0.00036
Br7 -0.00093 0.00038 0.00065
Br8 0.00055 0.00064 0.00059
Br9 -0.00038 0.00086 -0.00020
Br10 0.00311 0.00063 -0.00444
Br11 -0.00181 -0.00011 -0.00055
Br12 0.00069 -0.00142 0.00038
Br13 -0.00043 0.00004 -0.00060
Br14 -0.00056 0.00035 0.00091
Br15 0.00053 -0.00309 -0.01160
Br16 -0.00058 -0.00081 -0.00107
Br17 0.00052 -0.00162 -0.00029
Br18 0.00055 0.00137 0.00046
Br19 0.00010 -0.00061 0.00145
Br20 -0.00018 0.00068 0.00118
Br21 0.00027 -0.00008 -0.00077
Br22 0.00567 0.00030 -0.00595
Br23 0.00072 0.00191 -0.00074
Br24 0.00044 0.00120 0.00064
Br25 0.00026 -0.00170 -0.00202
Br26 -0.00009 -0.00190 0.00036
Br27 -0.00081 -0.00026 0.00075
Br28 -0.00045 0.00097 -0.00043
Br29 0.00003 0.00026 0.00098
Br30 0.00054 0.00116 0.00091
Br31 0.00088 0.00093 -0.00031
Br32 0.00033 -0.00147 -0.00059
Pb1 0.00340 -0.00155 -0.00228
Pb2 -0.00259 0.00066 0.00071
Pb3 -0.00498 -0.00392 0.00281
Pb4 0.00098 -0.00268 -0.00026
Pb5 -0.00024 -0.00079 0.00015
Pb6 0.00021 0.00157 0.00165
Pb7 0.00137 0.00464 -0.00216
Pb8 -0.00782 0.00186 0.00380
Pb9 0.00175 -0.00438 -0.00860
Pb10 -0.00066 -0.00075 -0.00356
Pb11 0.00280 0.00471 0.00261

K11 moved by 0.01500 0.00000 0.00001
O1 0.00082 -0.00181 -0.00153
O2 0.00200 0.00844 -0.00445
O3 -0.00088 -0.00333 0.00345
O4 0.00082 0.00186 -0.00280
K1 -0.00089 -0.00049 -0.00105
K2 0.00101 -0.00075 -0.00076
K3 -0.00068 -0.00058 0.00050
K4 -0.00034 0.00003 0.00195
K5 0.00153 -0.00204 -0.00176
K6 0.00018 -0.00010 -0.00205
K7 0.00064 0.00104 0.00025
K8 -0.00040 0.00085 -0.00027
K9 0.00083 -0.00145 -0.00051
K10 0.00219 -0.00051 0.00105
K11 -0.03930 0.00244 -0.00558
K12 0.00222 -0.00251 -0.00073
K13 -0.00172 0.00132 0.00162
K14 -0.00035 -0.00175 0.00021
K15 -0.00022 -0.00085 0.00160
K16 0.00273 -0.00120 -0.00118
Ca1 -0.00254 0.00085 0.00276
Br1 -0.00114 -0.00089 0.00046
Br2 0.01120 -0.00401 0.00528
Br3 0.00008 0.00058 -0.00182
Br4 0.00077 0.00146 0.00021
Br5 -0.00222 0.00083 0.00131
Br6 -0.00010 -0.00133 -0.00082
Br7 -0.00077 0.00079 0.00073
Br8 0.00045 0.00064 0.00009
Br9 -0.00071 0.00102 -0.00097
Br10 0.00833 0.00289 -0.00359
Br11 0.00054 -0.00031 -0.00045
Br12 0.00068 -0.00157 -0.00020
Br13 -0.00126 -0.00079 0.00042
Br14 -0.00055 0.00040 0.00047
Br15 0.00028 -0.00023 -0.00068
Br16 -0.00031 -0.00109 -0.00099
Br17 0.00609 -0.00609 0.00250
Br18 0.00046 0.00150 0.00011
Br19 0.00003 -0.00062 0.00094
Br20 0.00011 0.00053 0.00089
Br21 0.00127 0.00100 -0.00043
Br22 -0.00131 -0.00115 0.00042
Br23 0.00039 0.00201 -0.00115
Br24 0.00461 0.00618 -0.00072
Br25 -0.00073 0.00029 0.00010
Br26 0.00021 -0.00187 -0.00079
Br27 -0.00094 -0.00024 0.00040
Br28 -0.00046 -0.00046 0.00044
Br29 0.00045 -0.00015 -0.00014
Br30 0.00068 0.00118 0.00074
Br31 0.00087 0.00134 -0.00108
Br32 0.00199 -0.00144 -0.00037
Pb1 -0.00055 0.00274 -0.00097
Pb2 -0.00418 0.00099 0.00268
Pb3 -0.00039 -0.00087 -0.00219
Pb4 0.00193 -0.00289 0.00483
Pb5 0.00520 0.00115 -0.00091
Pb6 0.00015 0.00145 0.00366
Pb7 0.00146 0.00400 -0.00076
Pb8 -0.00570 0.00018 0.00364
Pb9 0.00374 -0.00577 -0.00153
Pb10 -0.00081 -0.00065 -0.00219
Pb11 0.00251 -0.00018 0.00174

K11 moved by -0.01500 0.00000 -0.00001
O1 0.00032 -0.00104 0.00037
O2 0.00201 0.00877 -0.00460
O3 0.00017 -0.00178 0.00220
O4 0.00051 0.00431 -0.00088
K1 -0.00106 -0.00045 -0.00123
K2 0.00108 -0.00087 -0.00063
K3 0.00115 -0.00044 0.00078
K4 0.00051 0.00125 0.00144
K5 -0.00217 0.00046 0.00016
K6 -0.00088 -0.00033 -0.00045
K7 0.00053 0.00085 0.00024
K8 -0.00034 0.00090 -0.00039
K9 -0.00013 -0.00057 -0.00031
K10 -0.00048 -0.00018 0.00117
K11 0.03981 -0.00169 0.00560
K12 0.00219 -0.00234 -0.00056
K13 -0.00203 0.00153 0.00191
K14 -0.00032 -0.00165 0.00024
K15 0.00023 -0.00105 -0.00043
K16 -0.00151 0.00281 0.00255
Ca1 0.00004 0.00003 -0.00087
Br1 -0.00050 -0.00081 -0.00074
Br2 -0.01182 0.00591 -0.00671
Br3 0.00005 -0.00042 -0.00220
Br4 0.00072 0.00241 0.00088
Br5 0.00079 0.00064 0.00028
Br6 0.00173 -0.00120 -0.00019
Br7 -0.00071 0.00059 0.00068
Br8 0.00040 0.00065 0.00030
Br9 -0.00018 0.00085 -0.00020
Br10 -0.00839 -0.00352 0.00037
Br11 -0.00276 0.00026 -0.00043
Br12 0.00051 -0.00136 -0.00018
Br13 0.00050 0.00121 -0.00017
Br14 -0.00061 0.00033 0.00056
Br15 0.00136 0.00031 -0.00073
Br16 -0.00110 -0.00082 -0.00105
Br17 -0.00474 0.00382 -0.00330
Br18 0.00066 0.00149 -0.00003
Br19 0.00011 -0.00069 0.00092
Br20 -0.00053 0.00056 0.00078
Br21 -0.00102 0.00062 0.00010
Br22 -0.00038 -0.00245 0.00096
Br23 0.00039 0.00132 -0.00132
Br24 -0.00364 -0.00336 0.00313
Br25 0.00174 -0.00047 0.00070
Br26 -0.00004 -0.00169 -0.00046
Br27 -0.00091 -0.00019 0.00040
Br28 -0.00052 0.00028 0.00106
Br29 0.00052 -0.00016 0.00015
Br30 0.00037 0.00174 0.00167
Br31 0.00084 0.00130 -0.00094
Br32 -0.00159 -0.00128 -0.00123
Pb1 0.00089 -0.00287 -0.00271
Pb2 -0.00163 0.00043 0.00102
Pb3 -0.00250 -0.00093 0.00362
Pb4 -0.00393 -0.00493 -0.00016
Pb5 -0.00384 -0.00474 -0.00448
Pb6 -0.00024 0.00122 0.00276
Pb7 0.00173 0.00354 -0.00113
Pb8 -0.00572 -0.00122 0.00371
Pb9 0.00274 -0.00608 -0.00146
Pb10 -0.00101 -0.00057 -0.00253
Pb11 0.00266 0.00177 0.00199

K11 moved by -0.00646 0.01354 -0.00001
O1 0.00043 -0.00037 -0.00016
O2 0.00190 0.00856 -0.00451
O3 -0.00017 -0.00223 0.00281
O4 -0.00077 0.00421 -0.00256
K1 -0.00101 -0.00051 -0.00112
K2 0.00108 -0.00085 -0.00078
K3 0.00050 0.00123 0.00006
K4 -0.00037 0.00233 0.00050
K5 -0.00235 -0.00025 0.00013
K6 -0.00029 -0.00038 -0.00146
K7 0.00061 0.00102 0.00033
K8 -0.00042 0.00097 -0.00037
K9 -0.00032 0.00031 -0.00027
K10 0.00039 -0.00004 0.00092
K11 0.01915 -0.02421 0.00854
K12 0.00207 -0.00240 -0.00029
K13 -0.00199 0.00144 0.00193
K14 -0.00035 -0.00158 0.00023
K15 0.00020 -0.00131 -0.00007
K16 -0.00195 0.00162 0.00230
Ca1 -0.00053 -0.00048 -0.00151
Br1 -0.00081 -0.00081 -0.00011
Br2 -0.00880 0.00587 -0.00524
Br3 0.00050 -0.00091 -0.00212
Br4 0.00058 0.00153 0.00018
Br5 -0.00042 0.00125 0.00058
Br6 0.00129 -0.00116 -0.00040
Br7 -0.00048 0.00043 0.00058
Br8 0.00037 0.00071 0.00018
Br9 -0.00008 0.00081 -0.00011
Br10 0.00002 0.00091 -0.00152
Br11 -0.00380 0.00399 0.00031
Br12 0.00031 -0.00137 -0.00046
Br13 -0.00016 -0.00006 0.00018
Br14 -0.00059 0.00030 0.00044
Br15 0.00048 0.00020 -0.00087
Br16 -0.00109 -0.00096 -0.00057
Br17 -0.00577 0.00610 -0.00442
Br18 0.00059 0.00150 0.00007
Br19 0.00010 -0.00067 0.00083
Br20 -0.00041 0.00045 0.00116
Br21 -0.00044 0.00168 0.00084
Br22 -0.00044 -0.00254 0.00075
Br23 0.00073 0.00112 -0.00152
Br24 0.00203 0.00568 -0.00093
Br25 0.00068 0.00022 0.00040
Br26 0.00006 -0.00169 -0.00047
Br27 -0.00096 -0.00026 0.00038
Br28 -0.00090 -0.00038 0.00073
Br29 0.00054 -0.00020 0.00005
Br30 0.00037 0.00146 0.00114
Br31 0.00083 0.00122 -0.00115
Br32 -0.00078 -0.00026 -0.00104
Pb1 0.00368 0.00047 -0.00153
Pb2 -0.00187 0.00024 0.00319
Pb3 -0.00165 -0.00173 0.00060
Pb4 -0.00162 -0.00674 0.00165
Pb5 0.00130 -0.00447 -0.00111
Pb6 -0.00011 0.00103 0.00313
Pb7 0.00169 0.00377 -0.00084
Pb8 -0.00528 -0.00039 0.00375
Pb9 0.00310 -0.00586 -0.00153
Pb10 -0.00101 -0.00042 -0.00233
Pb11 0.00242 0.00286 0.00253

K11 moved by 0.00646 -0.01354 0.00001
O1 0.00071 -0.00248 -0.00101
O2 0.00211 0.00865 -0.00454
O3 -0.00054 -0.00288 0.00284
O4 0.00210 0.00194 -0.00113
K1 -0.00094 -0.00044 -0.00117
K2 0.00101 -0.00076 -0.00061
K3 -0.00002 -0.00223 0.00120
K4 0.00054 -0.00108 0.00291
K5 0.00171 -0.00134 -0.00173
K6 -0.00041 -0.00005 -0.00104
K7 0.00057 0.00086 0.00016
K8 -0.00033 0.00078 -0.00029
K9 0.00102 -0.00233 -0.00055
K10 0.00133 -0.00064 0.00129
K11 -0.01864 0.02498 -0.00802
K12 0.00234 -0.00245 -0.00100
K13 -0.00177 0.00142 0.00160
K14 -0.00032 -0.00182 0.00022
K15 -0.00019 -0.00058 0.00123
K16 0.00319 0.00001 -0.00093
Ca1 -0.00197 0.00135 0.00339
Br1 -0.00083 -0.00090 -0.00015
Br2 0.00790 -0.00379 0.00361
Br3 -0.00037 0.00107 -0.00191
Br4 0.00091 0.00234 0.00091
Br5 -0.00101 0.00022 0.00101
Br6 0.00033 -0.00138 -0.00061
Br7 -0.00100 0.00095 0.00083
Br8 0.00048 0.00058 0.00021
Br9 -0.00082 0.00105 -0.00107
Br10 0.00045 -0.00125 -0.00188
Br11 0.00162 -0.00446 -0.00132
Br12 0.00088 -0.00156 0.00007
Br13 -0.00060 0.00048 0.00007
Br14 -0.00057 0.00042 0.00059
Br15 0.00117 -0.00013 -0.00053
Br16 -0.00032 -0.00096 -0.00147
Br17 0.00692 -0.00829 0.00348
Br18 0.00052 0.00149 0.00001
Br19 0.00003 -0.00065 0.00103
Br20 0.00000 0.00065 0.00052
Br21 0.00067 -0.00001 -0.00107
Br22 -0.00125 -0.00106 0.00062
Br23 0.00005 0.00221 -0.00096
Br24 -0.00113 -0.00304 0.00338
Br25 0.00032 -0.00039 0.00041
Br26 0.00011 -0.00186 -0.00078
Br27 -0.00089 -0.00017 0.00042
Br28 -0.00008 0.00020 0.00077
Br29 0.00043 -0.00011 -0.00003
Br30 0.00069 0.00147 0.00127
Br31 0.00088 0.00142 -0.00088
Br32 0.00117 -0.00246 -0.00054
Pb1 -0.00337 -0.00058 -0.00214
Pb2 -0.00395 0.00118 0.00050
Pb3 -0.00124 -0.00007 0.00080
Pb4 -0.00034 -0.00108 0.00306
Pb5 0.00002 0.00085 -0.00430
Pb6 0.00002 0.00163 0.00330
Pb7 0.00151 0.00377 -0.00104
Pb8 -0.00614 -0.00064 0.00360
Pb9 0.00338 -0.00599 -0.00146
Pb10 -0.00081 -0.00080 -0.00239
Pb11 0.00275 -0.00127 0.00123

K11 moved by -0.00284 -0.00418 0.01412
O1 -0.00085 -0.00189 -0.00117
O2 0.00209 0.00894 -0.00520
O3 0.00036 -0.00148 0.00234
O4 0.00012 0.00211 -0.00062
K1 -0.00104 -0.00045 -0.00084
K2 0.00099 -0.00090 -0.00008
K3 0.00032 -0.00169 0.00044
K4 0.00044 -0.00072 0.00169
K5 -0.00114 -0.00016 -0.00163
K6 -0.00114 -0.00064 -0.00093
K7 0.00057 0.00085 0.00030
K8 -0.00031 0.00082 0.00013
K9 0.00061 -0.00141 -0.00062
K10 0.00078 -0.00051 0.00096
K11 0.00202 0.01323 -0.01734
K12 0.00208 -0.00231 0.00009
K13 -0.00225 0.00182 0.00253
K14 -0.00029 -0.00175 0.00061
K15 0.00063 -0.00097 0.00156
K16 -0.00079 0.00201 0.00002
Ca1 0.00066 -0.00056 0.00369
Br1 -0.00059 -0.00090 -0.00092
Br2 0.00388 -0.00164 0.00260
Br3 0.00024 0.00012 -0.00103
Br4 0.00074 0.00213 0.00095
Br5 -0.00067 0.00053 0.00159
Br6 0.00107 -0.00128 -0.00066
Br7 -0.00047 0.00048 0.00052
Br8 0.00017 0.00072 -0.00045
Br9 -0.00088 0.00113 -0.00101
Br10 -0.00478 -0.00233 0.00078
Br11 -0.00132 0.00005 0.00090
Br12 0.00024 -0.00159 -0.00083
Br13 -0.00044 0.00014 0.00052
Br14 -0.00060 0.00030 0.00021
Br15 0.00095 0.00008 -0.00018
Br16 -0.00039 -0.00049 -0.00185
Br17 0.00393 -0.00525 0.00318
Br18 0.00071 0.00168 -0.00037
Br19 0.00014 -0.00076 0.00049
Br20 -0.00015 0.00108 0.00031
Br21 -0.00021 0.00030 0.00287
Br22 -0.00085 -0.00243 0.00037
Br23 0.00037 0.00162 -0.00122
Br24 -0.00229 -0.00382 0.00474
Br25 0.00118 -0.00059 0.00064
Br26 0.00000 -0.00184 -0.00150
Br27 -0.00091 -0.00016 -0.00002
Br28 -0.00076 0.00005 0.00139
Br29 0.00058 -0.00023 -0.00047
Br30 0.00031 0.00128 0.00100
Br31 0.00082 0.00125 -0.00163
Br32 -0.00043 -0.00207 -0.00119
Pb1 0.00016 -0.00077 -0.00396
Pb2 -0.00119 0.00227 0.00254
Pb3 -0.00358 -0.00166 0.00260
Pb4 0.00048 -0.00267 0.00123
Pb5 0.00007 0.00014 -0.00573
Pb6 0.00017 0.00134 0.00422
Pb7 0.00162 0.00376 0.00007
Pb8 -0.00602 -0.00116 0.00382
Pb9 0.00312 -0.00604 -0.00058
Pb10 -0.00074 -0.00077 -0.00158
Pb11 0.00245 0.00366 0.00170

K11 moved by 0.00284 0.00418 -0.01412
O1 0.00200 -0.00095 0.00000
O2 0.00192 0.00827 -0.00385
O3 -0.00107 -0.00363 0.00332
O4 0.00121 0.00406 -0.00309
K1 -0.00092 -0.00050 -0.00145
K2 0.00110 -0.00071 -0.00132
K3 0.00014 0.00068 0.00084
K4 -0.00027 0.00198 0.00170
K5 0.00051 -0.00143 0.00000
K6 0.00045 0.00021 -0.00157
K7 0.00060 0.00104 0.00020
K8 -0.00043 0.00093 -0.00079
K9 0.00008 -0.00061 -0.00019
K10 0.00093 -0.00018 0.00125
K11 -0.00129 -0.01284 0.01768
K12 0.00232 -0.00254 -0.00138
K13 -0.00151 0.00104 0.00100
K14 -0.00038 -0.00165 -0.00016
K15 -0.00061 -0.00092 -0.00039
K16 0.00199 -0.00038 0.00138
Ca1 -0.00319 0.00145 -0.00183
Br1 -0.00105 -0.00081 0.00064
Br2 -0.00502 0.00378 -0.00443
Br3 -0.00011 0.00004 -0.00299
Br4 0.00076 0.00173 0.00012
Br5 -0.00076 0.00094 -0.00001
Br6 0.00055 -0.00125 -0.00036
Br7 -0.00101 0.00090 0.00089
Br8 0.00068 0.00057 0.00085
Br9 -0.00001 0.00073 -0.00017
Br10 0.00502 0.00189 -0.00415
Br11 -0.00090 -0.00011 -0.00179
Br12 0.00095 -0.00133 0.00044
Br13 -0.00033 0.00029 -0.00026
Br14 -0.00056 0.00043 0.00082
Br15 0.00069 0.00000 -0.00122
Br16 -0.00102 -0.00143 -0.00020
Br17 -0.00253 0.00286 -0.00386
Br18 0.00040 0.00131 0.00045
Br19 -0.00001 -0.00056 0.00137
Br20 -0.00026 0.00001 0.00137
Br21 0.00042 0.00144 -0.00299
Br22 -0.00083 -0.00117 0.00100
Br23 0.00040 0.00171 -0.00126
Br24 0.00324 0.00658 -0.00228
Br25 -0.00018 0.00042 0.00016
Br26 0.00018 -0.00171 0.00026
Br27 -0.00094 -0.00027 0.00083
Br28 -0.00022 -0.00024 0.00011
Br29 0.00039 -0.00008 0.00048
Br30 0.00074 0.00165 0.00141
Br31 0.00089 0.00140 -0.00039
Br32 0.00087 -0.00065 -0.00054
Pb1 0.00019 0.00066 0.00029
Pb2 -0.00464 -0.00087 0.00116
Pb3 0.00066 -0.00015 -0.00118
Pb4 -0.00245 -0.00515 0.00348
Pb5 0.00125 -0.00377 0.00032
Pb6 -0.00026 0.00132 0.00221
Pb7 0.00157 0.00379 -0.00196
Pb8 -0.00540 0.00012 0.00351
Pb9 0.00336 -0.00581 -0.00241
Pb10 -0.00109 -0.00045 -0.00314
Pb11 0.00272 -0.00206 0.00203

K12 moved by 0.01500 0.00000 0.00001
O1 0.00043 -0.00171 -0.00104
O2 0.00207 0.00744 -0.00390
O3 -0.00068 -0.00370 0.00284
O4 0.00089 0.00306 -0.00233
K1 0.00346 -0.00068 -0.00080
K2 0.00011 -0.00098 -0.00084
K3 0.00022 -0.00044 0.00057
K4 0.00015 0.00026 0.00196
K5 -0.00058 -0.00064 -0.00022
K6 -0.00039 -0.00028 -0.00116
K7 -0.00005 0.00102 -0.00024
K8 -0.00055 -0.00038 -0.00060
K9 0.00040 -0.00096 -0.00034
K10 0.00094 -0.00023 0.00123
K11 0.00033 0.00021 -0.00001
K12 -0.02931 0.00134 0.00196
K13 -0.00127 0.00097 0.00135
K14 0.00043 -0.00109 -0.00040
K15 0.00101 -0.00174 -0.00020
K16 0.00064 0.00076 0.00065
Ca1 -0.00097 0.00059 0.00093
Br1 0.00322 0.00220 -0.00187
Br2 -0.00078 0.00110 -0.00082
Br3 0.00058 0.00000 -0.00179
Br4 0.00083 0.00186 0.00019
Br5 -0.00082 0.00078 0.00077
Br6 0.00114 -0.00100 -0.00043
Br7 0.00347 -0.00099 0.00227
Br8 0.00940 -0.00874 0.00382
Br9 -0.00090 0.00100 -0.00084
Br10 0.00030 -0.00036 -0.00241
Br11 -0.00114 -0.00001 -0.00053
Br12 0.00047 -0.00212 -0.00111
Br13 -0.00056 0.00020 -0.00004
Br14 -0.00146 -0.00004 0.00064
Br15 0.00089 0.00006 -0.00070
Br16 -0.00012 -0.00076 -0.00069
Br17 0.00077 -0.00125 -0.00036
Br18 0.00066 0.00211 -0.00008
Br19 0.00758 -0.00328 -0.00736
Br20 -0.00011 0.00034 0.00097
Br21 0.00141 0.00021 -0.00005
Br22 -0.00082 -0.00208 0.00061
Br23 0.00021 0.00157 -0.00092
Br24 0.00032 0.00128 0.00117
Br25 0.00001 -0.00030 -0.00015
Br26 -0.00008 -0.00220 -0.00060
Br27 -0.00203 -0.00015 0.00047
Br28 -0.00043 -0.00015 0.00064
Br29 -0.00020 0.00001 0.00027
Br30 -0.00071 0.00109 0.00152
Br31 0.00273 0.00688 -0.00027
Br32 -0.00001 -0.00146 -0.00077
Pb1 0.00010 0.00004 -0.00146
Pb2 -0.00238 0.00100 0.00266
Pb3 -0.00255 0.00078 0.00304
Pb4 -0.00131 -0.00387 0.00272
Pb5 0.00125 -0.00190 -0.00275
Pb6 -0.00041 0.00181 0.00372
Pb7 0.00413 0.00592 -0.00098
Pb8 -0.00572 0.00012 0.00359
Pb9 0.00429 -0.00408 -0.00145
Pb10 0.00146 -0.00126 -0.00057
Pb11 0.00000 0.00279 0.00052

K12 moved by -0.01500 0.00000 -0.00001
O1 0.00071 -0.00114 -0.00013
O2 0.00194 0.00976 -0.00514
O3 -0.00003 -0.00142 0.00280
O4 0.00044 0.00311 -0.00136
K1 -0.00548 -0.00026 -0.00149
K2 0.00197 -0.00063 -0.00056
K3 0.00025 -0.00057 0.00071
K4 0.00002 0.00100 0.00143
K5 -0.00004 -0.00095 -0.00140
K6 -0.00031 -0.00016 -0.00134
K7 0.00122 0.00086 0.00073
K8 -0.00019 0.00213 -0.00007
K9 0.00030 -0.00106 -0.00048
K10 0.00078 -0.00046 0.00099
K11 0.00030 0.00050 0.00033
K12 0.03386 -0.00586 -0.00377
K13 -0.00249 0.00188 0.00219
K14 -0.00111 -0.00232 0.00085
K15 -0.00099 -0.00016 0.00135
K16 0.00057 0.00088 0.00075
Ca1 -0.00154 0.00028 0.00095
Br1 -0.00499 -0.00411 0.00163
Br2 -0.00045 0.00105 -0.00100
Br3 -0.00045 0.00016 -0.00223
Br4 0.00066 0.00200 0.00089
Br5 -0.00061 0.00069 0.00082
Br6 0.00048 -0.00153 -0.00058
Br7 -0.00502 0.00248 -0.00098
Br8 -0.00823 0.00961 -0.00319
Br9 0.00001 0.00086 -0.00034
Br10 0.00011 -0.00001 -0.00097
Br11 -0.00107 -0.00006 -0.00036
Br12 0.00072 -0.00081 0.00072
Br13 -0.00020 0.00023 0.00029
Br14 0.00031 0.00076 0.00039
Br15 0.00075 0.00002 -0.00071
Br16 -0.00130 -0.00115 -0.00134
Br17 0.00075 -0.00124 -0.00027
Br18 0.00045 0.00088 0.00016
Br19 -0.00764 0.00206 0.00958
Br20 -0.00030 0.00076 0.00071
Br21 -0.00116 0.00141 -0.00030
Br22 -0.00087 -0.00152 0.00077
Br23 0.00056 0.00176 -0.00156
Br24 0.00050 0.00132 0.00130
Br25 0.00099 0.00012 0.00096
Br26 0.00025 -0.00136 -0.00065
Br27 0.00018 -0.00029 0.00034
Br28 -0.00055 -0.00004 0.00086
Br29 0.00118 -0.00032 -0.00026
Br30 0.00175 0.00183 0.00090
Br31 -0.00104 -0.00416 -0.00174
Br32 0.00040 -0.00126 -0.00081
Pb1 0.00023 -0.00016 -0.00221
Pb2 -0.00344 0.00043 0.00104
Pb3 -0.00032 -0.00257 -0.00163
Pb4 -0.00067 -0.00394 0.00198
Pb5 0.00008 -0.00171 -0.00266
Pb6 0.00032 0.00085 0.00270
Pb7 -0.00093 0.00166 -0.00090
Pb8 -0.00570 -0.00115 0.00375
Pb9 0.00218 -0.00777 -0.00152
Pb10 -0.00329 0.00003 -0.00416
Pb11 0.00515 -0.00120 0.00324

K12 moved by -0.00646 0.01354 -0.00001
O1 0.00022 -0.00136 -0.00087
O2 0.00139 0.00778 -0.00394
O3 -0.00123 -0.00424 0.00314
O4 0.00066 0.00309 -0.00187
K1 -0.00322 -0.00159 -0.00122
K2 0.00143 0.00092 -0.00132
K3 0.00034 -0.00062 0.00050
K4 -0.00020 0.00130 0.00152
K5 -0.00017 -0.00143 -0.00127
K6 -0.00033 -0.00011 -0.00140
K7 0.00096 0.00065 0.00049
K8 -0.00119 0.00325 -0.00004
K9 0.00024 -0.00107 -0.00060
K10 0.00102 -0.00021 0.00114
K11 0.00023 0.00041 0.00033
K12 0.01877 -0.03889 0.00169
K13 -0.00232 0.00178 0.00209
K14 -0.00050 -0.00231 -0.00003
K15 -0.00113 -0.00040 0.00157
K16 0.00058 0.00089 0.00073
Ca1 -0.00132 0.00069 0.00091
Br1 0.00067 0.00199 -0.00134
Br2 -0.00049 0.00102 -0.00103
Br3 0.00012 -0.00003 -0.00108
Br4 0.00066 0.00213 0.00091
Br5 -0.00069 0.00076 0.00078
Br6 0.00080 -0.00143 -0.00072
Br7 -0.00519 0.00403 -0.00161
Br8 -0.01018 0.01137 -0.00393
Br9 0.00012 0.00033 -0.00032
Br10 0.00015 -0.00041 -0.00254
Br11 -0.00102 -0.00012 -0.00043
Br12 0.00032 -0.00097 -0.00033
Br13 -0.00009 0.00030 0.00035
Br14 0.00006 0.00120 0.00035
Br15 0.00073 -0.00002 -0.00072
Br16 -0.00067 -0.00199 -0.00153
Br17 0.00074 -0.00120 -0.00023
Br18 0.00063 0.00061 0.00014
Br19 -0.00560 0.00201 0.00729
Br20 -0.00040 0.00054 0.00110
Br21 -0.00067 0.00258 -0.00022
Br22 -0.00120 -0.00244 0.00063
Br23 0.00051 0.00179 -0.00138
Br24 0.00042 0.00135 0.00122
Br25 0.00009 0.00049 0.00026
Br26 -0.00019 -0.00214 -0.00075
Br27 -0.00072 -0.00071 0.00029
Br28 -0.00152 -0.00046 0.00113
Br29 0.00108 -0.00069 -0.00022
Br30 0.00093 0.00202 0.00134
Br31 0.00357 0.01257 0.00041
Br32 0.00022 -0.00144 -0.00080
Pb1 0.00019 0.00012 -0.00197
Pb2 -0.00292 0.00060 0.00183
Pb3 0.00066 0.00125 0.00329
Pb4 -0.00085 -0.00389 0.00259
Pb5 0.00047 -0.00216 -0.00254
Pb6 0.00056 0.00191 0.00470
Pb7 0.00342 0.00266 -0.00098
Pb8 -0.00555 0.00031 0.00371
Pb9 0.00444 -0.00364 -0.00168
Pb10 -0.00394 0.00017 -0.00515
Pb11 0.00610 0.00108 -0.00238

K12 moved by 0.00646 -0.01354 0.00001
O1 0.00092 -0.00149 -0.00030
O2 0.00262 0.00942 -0.00511
O3 0.00053 -0.00087 0.00251
O4 0.00067 0.00307 -0.00182
K1 0.00127 0.00063 -0.00107
K2 0.00065 -0.00255 -0.00007
K3 0.00013 -0.00039 0.00078
K4 0.00036 -0.00003 0.00186
K5 -0.00046 -0.00016 -0.00035
K6 -0.00036 -0.00032 -0.00110
K7 0.00021 0.00124 0.00000
K8 0.00044 -0.00147 -0.00062
K9 0.00046 -0.00095 -0.00021
K10 0.00070 -0.00048 0.00108
K11 0.00040 0.00030 -0.00001
K12 -0.01492 0.03408 -0.00338
K13 -0.00143 0.00107 0.00144
K14 -0.00018 -0.00109 0.00048
K15 0.00116 -0.00150 -0.00041
K16 0.00063 0.00074 0.00066
Ca1 -0.00119 0.00018 0.00097
Br1 -0.00239 -0.00376 0.00108
Br2 -0.00074 0.00112 -0.00079
Br3 0.00001 0.00019 -0.00293
Br4 0.00083 0.00173 0.00017
Br5 -0.00074 0.00071 0.00081
Br6 0.00082 -0.00111 -0.00030
Br7 0.00353 -0.00246 0.00281
Br8 0.01171 -0.01061 0.00471
Br9 -0.00101 0.00153 -0.00085
Br10 0.00027 0.00004 -0.00084
Br11 -0.00119 0.00004 -0.00046
Br12 0.00087 -0.00195 -0.00006
Br13 -0.00067 0.00013 -0.00010
Br14 -0.00122 -0.00048 0.00067
Br15 0.00092 0.00010 -0.00068
Br16 -0.00074 0.00008 -0.00050
Br17 0.00078 -0.00130 -0.00040
Br18 0.00048 0.00238 -0.00006
Br19 0.00563 -0.00335 -0.00526
Br20 -0.00001 0.00055 0.00058
Br21 0.00092 -0.00095 -0.00012
Br22 -0.00050 -0.00116 0.00074
Br23 0.00027 0.00154 -0.00109
Br24 0.00040 0.00125 0.00125
Br25 0.00091 -0.00067 0.00054
Br26 0.00036 -0.00142 -0.00050
Br27 -0.00112 0.00028 0.00051
Br28 0.00054 0.00028 0.00038
Br29 -0.00010 0.00038 0.00023
Br30 0.00013 0.00090 0.00107
Br31 -0.00163 -0.00950 -0.00236
Br32 0.00017 -0.00127 -0.00078
Pb1 0.00014 -0.00024 -0.00170
Pb2 -0.00290 0.00081 0.00186
Pb3 -0.00358 -0.00305 -0.00188
Pb4 -0.00112 -0.00392 0.00211
Pb5 0.00086 -0.00146 -0.00287
Pb6 -0.00064 0.00076 0.00173
Pb7 -0.00023 0.00489 -0.00091
Pb8 -0.00587 -0.00135 0.00363
Pb9 0.00203 -0.00820 -0.00130
Pb10 0.00212 -0.00140 0.00043
Pb11 -0.00091 0.00050 0.00610

K12 moved by -0.00284 -0.00418 0.01412
O1 0.00080 -0.00187 -0.00129
O2 0.00178 0.00876 -0.00350
O3 -0.00133 -0.00345 0.00376
O4 0.00114 0.00336 -0.00304
K1 -0.00162 0.00000 -0.00294
K2 0.00112 -0.00205 -0.00074
K3 0.00016 -0.00059 0.00132
K4 0.00032 0.00022 0.00200
K5 0.00031 -0.00049 0.00012
K6 -0.00034 -0.00019 -0.00084
K7 0.00066 0.00093 0.00177
K8 -0.00013 0.00055 -0.00145
K9 0.00040 -0.00106 0.00014
K10 0.00075 -0.00047 0.00129
K11 0.00026 0.00072 0.00098
K12 0.01016 0.01148 -0.02280
K13 -0.00248 0.00192 0.00220
K14 -0.00107 -0.00240 0.00068
K15 -0.00043 -0.00055 -0.00023
K16 0.00058 0.00087 0.00118
Ca1 -0.00139 0.00028 0.00135
Br1 -0.00321 -0.00311 0.00233
Br2 -0.00042 0.00098 -0.00117
Br3 -0.00037 0.00048 -0.00339
Br4 0.00074 0.00187 -0.00008
Br5 -0.00055 0.00055 0.00032
Br6 0.00048 -0.00156 -0.00102
Br7 0.00192 -0.00161 0.00412
Br8 0.00535 -0.00430 0.00224
Br9 -0.00057 0.00100 -0.00089
Br10 0.00008 -0.00050 -0.00210
Br11 -0.00121 -0.00001 -0.00089
Br12 -0.00044 -0.00272 -0.00118
Br13 -0.00058 0.00031 -0.00023
Br14 -0.00025 0.00025 0.00067
Br15 0.00086 0.00011 -0.00115
Br16 -0.00067 -0.00101 -0.00047
Br17 0.00074 -0.00142 -0.00095
Br18 0.00052 0.00162 0.00006
Br19 -0.00950 0.00253 0.01306
Br20 -0.00004 0.00099 0.00028
Br21 -0.00042 0.00120 0.00065
Br22 -0.00057 -0.00044 0.00139
Br23 0.00057 0.00177 -0.00193
Br24 0.00045 0.00134 0.00074
Br25 0.00029 -0.00034 0.00060
Br26 0.00012 -0.00150 -0.00022
Br27 -0.00052 -0.00024 0.00105
Br28 0.00089 0.00044 0.00013
Br29 0.00017 0.00024 0.00049
Br30 0.00109 0.00170 0.00179
Br31 0.00003 -0.00148 -0.00073
Br32 0.00007 -0.00157 -0.00115
Pb1 0.00018 -0.00033 -0.00061
Pb2 -0.00254 0.00119 0.00361
Pb3 0.00052 0.00169 -0.00105
Pb4 -0.00101 -0.00369 0.00343
Pb5 0.00033 -0.00164 -0.00216
Pb6 0.00011 0.00264 0.00286
Pb7 0.00060 0.00385 -0.00275
Pb8 -0.00580 -0.00081 0.00282
Pb9 0.00281 -0.00748 -0.00304
Pb10 0.00005 -0.00131 -0.00156
Pb11 0.00002 -0.00563 0.00612

K12 moved by 0.00284 0.00418 -0.01412
O1 0.00034 -0.00098 0.00013
O2 0.00223 0.00845 -0.00556
O3 0.00063 -0.00166 0.00188
O4 0.00019 0.00280 -0.00065
K1 -0.00032 -0.00095 0.00065
K2 0.00097 0.00043 -0.00066
K3 0.00031 -0.00043 -0.00004
K4 -0.00016 0.00104 0.00139
K5 -0.00094 -0.00110 -0.00175
K6 -0.00036 -0.00024 -0.00167
K7 0.00051 0.00096 -0.00126
K8 -0.00062 0.00120 0.00079
K9 0.00029 -0.00097 -0.00096
K10 0.00096 -0.00022 0.00092
K11 0.00038 -0.00001 -0.00066
K12 -0.00522 -0.01654 0.02137
K13 -0.00127 0.00094 0.00133
K14 0.00039 -0.00101 -0.00023
K15 0.00044 -0.00135 0.00140
K16 0.00063 0.00077 0.00022
Ca1 -0.00112 0.00059 0.00053
Br1 0.00151 0.00134 -0.00261
Br2 -0.00081 0.00116 -0.00065
Br3 0.00051 -0.00032 -0.00062
Br4 0.00075 0.00200 0.00116
Br5 -0.00088 0.00093 0.00127
Br6 0.00114 -0.00097 0.00001
Br7 -0.00353 0.00312 -0.00283
Br8 -0.00440 0.00554 -0.00186
Br9 -0.00031 0.00086 -0.00028
Br10 0.00033 0.00013 -0.00129
Br11 -0.00100 -0.00006 -0.00001
Br12 0.00162 -0.00021 0.00080
Br13 -0.00018 0.00011 0.00047
Br14 -0.00090 0.00047 0.00036
Br15 0.00078 -0.00003 -0.00025
Br16 -0.00074 -0.00091 -0.00158
Br17 0.00078 -0.00107 0.00032
Br18 0.00059 0.00137 0.00002
Br19 0.00914 -0.00364 -0.01070
Br20 -0.00037 0.00011 0.00139
Br21 0.00073 0.00039 -0.00116
Br22 -0.00111 -0.00317 -0.00003
Br23 0.00021 0.00155 -0.00054
Br24 0.00037 0.00126 0.00173
Br25 0.00071 0.00016 0.00019
Br26 0.00005 -0.00205 -0.00102
Br27 -0.00132 -0.00019 -0.00025
Br28 -0.00189 -0.00063 0.00138
Br29 0.00081 -0.00055 -0.00048
Br30 -0.00005 0.00123 0.00062
Br31 0.00166 0.00409 -0.00126
Br32 0.00032 -0.00114 -0.00043
Pb1 0.00015 0.00022 -0.00307
Pb2 -0.00328 0.00023 0.00009
Pb3 -0.00341 -0.00350 0.00248
Pb4 -0.00097 -0.00412 0.00127
Pb5 0.00100 -0.00198 -0.00324
Pb6 -0.00020 0.00003 0.00356
Pb7 0.00257 0.00369 0.00086
Pb8 -0.00562 -0.00022 0.00453
Pb9 0.00367 -0.00437 0.00006
Pb10 -0.00189 0.00009 -0.00318
Pb11 0.00518 0.00733 -0.00245

K13 moved by 0.01500 0.00000 0.00001
O1 -0.00163 -0.00076 -0.00081
O2 0.00181 0.00918 -0.00508
O3 -0.00028 -0.00217 0.00278
O4 -0.00152 0.00385 0.00046
K1 -0.00194 -0.00043 -0.00137
K2 0.00071 -0.00154 -0.00048
K3 0.00033 -0.00069 0.00071
K4 0.00003 0.00068 0.00164
K5 -0.00030 -0.00079 -0.00082
K6 -0.00105 0.00028 -0.00076
K7 0.00207 -0.00043 0.00116
K8 -0.00037 0.00140 -0.00124
K9 0.00021 -0.00094 -0.00037
K10 0.00085 -0.00035 0.00119
K11 0.00047 0.00031 -0.00022
K12 0.00281 -0.00263 -0.00123
K13 -0.02715 0.00988 0.00835
K14 -0.00121 -0.00242 0.00023
K15 0.00005 -0.00088 0.00061
K16 -0.00028 0.00096 0.00117
Ca1 0.00023 -0.00064 0.00064
Br1 -0.00079 -0.00031 0.00019
Br2 -0.00054 0.00105 -0.00090
Br3 0.00007 0.00007 -0.00200
Br4 0.00057 0.00165 0.00066
Br5 -0.00057 0.00055 0.00043
Br6 0.00196 -0.00119 0.00133
Br7 -0.00076 0.00058 0.00096
Br8 0.00013 0.00056 0.00012
Br9 -0.00073 0.00082 -0.00053
Br10 0.00008 -0.00005 -0.00182
Br11 -0.00117 -0.00028 -0.00022
Br12 -0.00070 -0.00139 -0.00079
Br13 -0.00033 0.00013 0.00012
Br14 0.00165 0.00213 0.00233
Br15 0.00047 0.00024 -0.00103
Br16 -0.00068 -0.00085 -0.00106
Br17 0.00036 -0.00139 -0.00018
Br18 0.00078 0.00005 -0.00012
Br19 0.01137 -0.00914 -0.00681
Br20 -0.00014 0.00125 0.00071
Br21 0.00006 0.00085 -0.00009
Br22 -0.00090 -0.00186 0.00068
Br23 0.00168 0.00191 -0.00162
Br24 0.00058 0.00143 0.00142
Br25 0.00058 -0.00010 0.00041
Br26 -0.00146 -0.00146 -0.00090
Br27 0.00016 -0.00075 0.00166
Br28 -0.00066 -0.00010 0.00069
Br29 0.00032 -0.00058 -0.00007
Br30 0.00059 0.00130 0.00078
Br31 0.00011 0.00137 -0.00085
Br32 0.00224 -0.00372 -0.00418
Pb1 0.00054 0.00016 -0.00215
Pb2 0.00213 0.00086 -0.00013
Pb3 -0.00143 -0.00109 0.00050
Pb4 0.00178 -0.00464 0.00314
Pb5 0.00035 -0.00162 -0.00254
Pb6 0.00357 0.00209 0.00242
Pb7 0.00318 0.00327 0.00097
Pb8 -0.00557 -0.00073 0.00403
Pb9 0.00335 -0.00627 -0.00131
Pb10 0.00112 0.00248 -0.00258
Pb11 0.00282 0.00085 0.00174

K13 moved by -0.01500 0.00000 -0.00001
O1 0.00277 -0.00211 -0.00037
O2 0.00219 0.00802 -0.00397
O3 -0.00043 -0.00294 0.00287
O4 0.00287 0.00231 -0.00419
K1 -0.00002 -0.00051 -0.00091
K2 0.00138 -0.00008 -0.00091
K3 0.00014 -0.00032 0.00057
K4 0.00013 0.00059 0.00175
K5 -0.00033 -0.00080 -0.00080
K6 0.00035 -0.00072 -0.00174
K7 -0.00088 0.00229 -0.00066
K8 -0.00038 0.00036 0.00057
K9 0.00049 -0.00108 -0.00045
K10 0.00086 -0.00033 0.00102
K11 0.00016 0.00040 0.00053
K12 0.00159 -0.00223 -0.00007
K13 0.02293 -0.00662 -0.00466
K14 0.00054 -0.00098 0.00022
K15 -0.00004 -0.00101 0.00055
K16 0.00148 0.00068 0.00021
Ca1 -0.00273 0.00152 0.00126
Br1 -0.00085 -0.00140 -0.00047
Br2 -0.00069 0.00109 -0.00092
Br3 0.00006 0.00009 -0.00201
Br4 0.00093 0.00222 0.00042
Br5 -0.00085 0.00092 0.00115
Br6 -0.00012 -0.00129 -0.00220
Br7 -0.00072 0.00080 0.00045
Br8 0.00072 0.00073 0.00027
Br9 -0.00017 0.00104 -0.00064
Br10 0.00034 -0.00032 -0.00156
Br11 -0.00105 0.00021 -0.00067
Br12 0.00189 -0.00153 0.00041
Br13 -0.00043 0.00030 0.00012
Br14 -0.00290 -0.00157 -0.00138
Br15 0.00118 -0.00016 -0.00038
Br16 -0.00073 -0.00107 -0.00098
Br17 0.00115 -0.00111 -0.00046
Br18 0.00036 0.00296 0.00019
Br19 -0.01089 0.00744 0.00833
Br20 -0.00027 -0.00016 0.00096
Br21 0.00018 0.00078 -0.00023
Br22 -0.00079 -0.00174 0.00069
Br23 -0.00090 0.00141 -0.00086
Br24 0.00025 0.00117 0.00105
Br25 0.00042 -0.00008 0.00039
Br26 0.00164 -0.00211 -0.00034
Br27 -0.00200 0.00032 -0.00086
Br28 -0.00032 -0.00008 0.00081
Br29 0.00065 0.00027 0.00008
Br30 0.00045 0.00163 0.00163
Br31 0.00160 0.00127 -0.00117
Br32 -0.00190 0.00108 0.00272
Pb1 -0.00021 -0.00028 -0.00151
Pb2 -0.00799 0.00057 0.00386
Pb3 -0.00146 -0.00072 0.00092
Pb4 -0.00375 -0.00316 0.00157
Pb5 0.00098 -0.00200 -0.00286
Pb6 -0.00364 0.00059 0.00401
Pb7 0.00002 0.00428 -0.00288
Pb8 -0.00584 -0.00031 0.00331
Pb9 0.00313 -0.00558 -0.00168
Pb10 -0.00294 -0.00369 -0.00214
Pb11 0.00235 0.00075 0.00200

K13 moved by -0.00646 0.01354 -0.00001
O1 0.00155 -0.00114 -0.00067
O2 0.00240 0.00854 -0.00445
O3 -0.00038 -0.00288 0.00280
O4 0.00135 0.00297 -0.00263
K1 -0.00035 -0.00051 0.00018
K2 0.00055 0.00098 -0.00181
K3 -0.00023 0.00006 0.00031
K4 0.00015 0.00057 0.00165
K5 -0.00030 -0.00075 -0.00076
K6 0.00049 0.00085 -0.00016
K7 -0.00145 0.00175 -0.00069
K8 0.00008 0.00040 -0.00064
K9 0.00087 -0.00060 -0.00077
K10 0.00086 -0.00037 0.00103
K11 0.00015 0.00034 0.00066
K12 0.00153 -0.00218 0.00004
K13 0.01611 -0.01951 -0.01117
K14 -0.00029 0.00123 0.00074
K15 0.00003 -0.00092 0.00060
K16 0.00109 -0.00029 0.00027
Ca1 -0.00318 0.00186 0.00124
Br1 -0.00067 -0.00154 -0.00054
Br2 -0.00067 0.00114 -0.00093
Br3 0.00013 0.00002 -0.00180
Br4 0.00070 0.00189 0.00045
Br5 -0.00081 0.00081 0.00079
Br6 0.00049 -0.00055 -0.00075
Br7 -0.00073 0.00090 0.00049
Br8 0.00047 0.00029 0.00033
Br9 -0.00047 0.00047 -0.00068
Br10 0.00026 -0.00019 -0.00174
Br11 -0.00126 0.00035 -0.00045
Br12 0.00133 -0.00103 0.00031
Br13 -0.00048 0.00018 0.00017
Br14 -0.00048 0.00179 0.00165
Br15 0.00125 0.00022 -0.00045
Br16 -0.00063 -0.00110 -0.00086
Br17 0.00108 -0.00156 -0.00051
Br18 -0.00108 0.00021 0.00020
Br19 -0.01186 0.00877 0.00905
Br20 0.00028 -0.00074 0.00075
Br21 0.00018 0.00076 -0.00026
Br22 -0.00084 -0.00173 0.00073
Br23 0.00004 0.00148 0.00001
Br24 0.00032 0.00109 0.00089
Br25 0.00045 -0.00010 0.00029
Br26 0.00151 -0.00201 -0.00014
Br27 -0.00130 0.00166 -0.00155
Br28 -0.00029 -0.00007 0.00082
Br29 0.00022 -0.00054 0.00008
Br30 0.00046 0.00171 0.00137
Br31 0.00135 0.00150 -0.00100
Br32 -0.00177 0.00208 0.00357
Pb1 -0.00007 -0.00013 -0.00167
Pb2 -0.00490 -0.00085 0.00178
Pb3 -0.00158 -0.00065 0.00101
Pb4 -0.00186 -0.00378 0.00250
Pb5 0.00092 -0.00186 -0.00253
Pb6 -0.00119 0.00043 0.00354
Pb7 0.00026 0.00270 -0.00138
Pb8 -0.00608 -0.00033 0.00325
Pb9 0.00316 -0.00560 -0.00174
Pb10 0.00081 0.00278 -0.00264
Pb11 0.00233 0.00074 0.00184

K13 moved by 0.00646 -0.01354 0.00001
O1 -0.00040 -0.00170 -0.00051
O2 0.00160 0.00867 -0.00460
O3 -0.00033 -0.00223 0.00285
O4 -0.00003 0.00319 -0.00105
K1 -0.00161 -0.00044 -0.00247
K2 0.00154 -0.00257 0.00039
K3 0.00070 -0.00107 0.00098
K4 0.00002 0.00070 0.00174
K5 -0.00032 -0.00085 -0.00086
K6 -0.00118 -0.00128 -0.00233
K7 0.00266 0.00012 0.00119
K8 -0.00083 0.00135 -0.00002
K9 -0.00017 -0.00142 -0.00004
K10 0.00086 -0.00032 0.00119
K11 0.00048 0.00037 -0.00035
K12 0.00288 -0.00267 -0.00133
K13 -0.02034 0.02275 0.01500
K14 -0.00038 -0.00467 -0.00030
K15 -0.00002 -0.00098 0.00056
K16 0.00012 0.00193 0.00111
Ca1 0.00066 -0.00099 0.00066
Br1 -0.00098 -0.00017 0.00027
Br2 -0.00056 0.00100 -0.00089
Br3 0.00000 0.00014 -0.00221
Br4 0.00079 0.00197 0.00064
Br5 -0.00062 0.00066 0.00079
Br6 0.00113 -0.00198 -0.00027
Br7 -0.00075 0.00048 0.00092
Br8 0.00039 0.00100 0.00007
Br9 -0.00042 0.00140 -0.00049
Br10 0.00016 -0.00018 -0.00163
Br11 -0.00095 -0.00042 -0.00044
Br12 -0.00014 -0.00189 -0.00070
Br13 -0.00029 0.00024 0.00008
Br14 -0.00072 -0.00110 -0.00065
Br15 0.00039 -0.00015 -0.00096
Br16 -0.00078 -0.00082 -0.00118
Br17 0.00044 -0.00093 -0.00012
Br18 0.00220 0.00283 -0.00013
Br19 0.01257 -0.01046 -0.00765
Br20 -0.00069 0.00182 0.00092
Br21 0.00007 0.00087 -0.00006
Br22 -0.00085 -0.00187 0.00064
Br23 0.00076 0.00176 -0.00243
Br24 0.00050 0.00151 0.00158
Br25 0.00055 -0.00007 0.00051
Br26 -0.00132 -0.00154 -0.00110
Br27 -0.00056 -0.00210 0.00231
Br28 -0.00069 -0.00011 0.00068
Br29 0.00076 0.00022 -0.00007
Br30 0.00059 0.00121 0.00104
Br31 0.00036 0.00115 -0.00102
Br32 0.00204 -0.00471 -0.00494
Pb1 0.00040 0.00002 -0.00200
Pb2 -0.00091 0.00227 0.00191
Pb3 -0.00132 -0.00116 0.00041
Pb4 -0.00012 -0.00403 0.00220
Pb5 0.00041 -0.00175 -0.00287
Pb6 0.00109 0.00223 0.00290
Pb7 0.00295 0.00484 -0.00051
Pb8 -0.00534 -0.00071 0.00410
Pb9 0.00332 -0.00625 -0.00125
Pb10 -0.00262 -0.00399 -0.00208
Pb11 0.00285 0.00086 0.00189

K13 moved by -0.00284 -0.00418 0.01412
O1 0.00179 -0.00201 0.00058
O2 0.00122 0.00916 -0.00533
O3 -0.00046 -0.00205 0.00248
O4 0.00138 0.00323 -0.00304
K1 -0.00083 0.00083 0.00016
K2 0.00159 -0.00215 -0.00080
K3 0.00064 -0.00081 0.00118
K4 0.00005 0.00056 0.00228
K5 -0.00031 -0.00076 -0.00036
K6 0.00021 0.00064 -0.00166
K7 0.00142 0.00075 -0.00076
K8 -0.00151 0.00007 0.00088
K9 -0.00015 -0.00149 -0.00001
K10 0.00092 -0.00039 0.00157
K11 0.00018 0.00048 0.00089
K12 0.00182 -0.00229 -0.00027
K13 0.00673 -0.00553 -0.02240
K14 -0.00009 -0.00179 -0.00116
K15 -0.00006 -0.00093 0.00085
K16 0.00143 0.00109 0.00362
Ca1 -0.00269 0.00131 -0.00034
Br1 -0.00080 -0.00106 -0.00051
Br2 -0.00064 0.00097 -0.00146
Br3 -0.00015 0.00020 -0.00285
Br4 0.00084 0.00231 0.00090
Br5 -0.00061 0.00049 0.00029
Br6 0.00050 -0.00135 0.00118
Br7 -0.00027 0.00067 0.00005
Br8 0.00061 0.00080 0.00031
Br9 0.00007 0.00098 0.00002
Br10 0.00026 -0.00032 -0.00254
Br11 -0.00061 0.00021 -0.00102
Br12 0.00135 -0.00121 0.00114
Br13 -0.00034 0.00027 -0.00027
Br14 -0.00053 0.00036 0.00149
Br15 0.00047 0.00003 -0.00103
Br16 -0.00081 -0.00058 -0.00155
Br17 0.00099 -0.00133 -0.00056
Br18 0.00100 0.00239 0.00134
Br19 -0.00656 0.00418 0.00664
Br20 -0.00056 0.00045 0.00164
Br21 0.00017 0.00074 -0.00050
Br22 -0.00087 -0.00181 0.00037
Br23 -0.00019 0.00281 -0.00083
Br24 0.00004 0.00119 0.00060
Br25 0.00025 -0.00002 -0.00006
Br26 -0.00063 -0.00169 0.00042
Br27 -0.00162 -0.00244 0.00626
Br28 -0.00074 -0.00019 0.00004
Br29 0.00058 0.00000 0.00016
Br30 0.00041 0.00106 0.00049
Br31 0.00056 0.00159 -0.00092
Br32 -0.00159 0.00162 0.00507
Pb1 -0.00002 -0.00061 -0.00118
Pb2 -0.00665 0.00001 0.00146
Pb3 -0.00138 -0.00123 0.00172
Pb4 -0.00087 -0.00365 0.00286
Pb5 0.00082 -0.00166 -0.00146
Pb6 -0.00015 0.00162 0.00072
Pb7 0.00496 0.00446 -0.00078
Pb8 -0.00490 -0.00083 0.00543
Pb9 0.00362 -0.00634 -0.00138
Pb10 -0.00178 -0.00180 -0.00294
Pb11 0.00245 0.00079 0.00287

K13 moved by 0.00284 0.00418 -0.01412
O1 -0.00064 -0.00085 -0.00175
O2 0.00279 0.00805 -0.00372
O3 -0.00025 -0.00306 0.00316
O4 -0.00005 0.00292 -0.00066
K1 -0.00113 -0.00180 -0.00245
K2 0.00049 0.00055 -0.00059
K3 -0.00017 -0.00020 0.00010
K4 0.00011 0.00071 0.00111
K5 -0.00032 -0.00083 -0.00126
K6 -0.00091 -0.00108 -0.00085
K7 -0.00025 0.00114 0.00124
K8 0.00078 0.00170 -0.00155
K9 0.00084 -0.00054 -0.00081
K10 0.00079 -0.00030 0.00064
K11 0.00045 0.00023 -0.00057
K12 0.00258 -0.00256 -0.00102
K13 -0.01042 0.00824 0.02614
K14 -0.00059 -0.00161 0.00160
K15 0.00007 -0.00096 0.00031
K16 -0.00021 0.00055 -0.00219
Ca1 0.00018 -0.00044 0.00223
Br1 -0.00084 -0.00065 0.00024
Br2 -0.00059 0.00117 -0.00037
Br3 0.00028 -0.00004 -0.00117
Br4 0.00065 0.00156 0.00019
Br5 -0.00082 0.00098 0.00130
Br6 0.00114 -0.00118 -0.00219
Br7 -0.00122 0.00071 0.00136
Br8 0.00025 0.00049 0.00009
Br9 -0.00096 0.00088 -0.00120
Br10 0.00016 -0.00004 -0.00084
Br11 -0.00160 -0.00028 0.00013
Br12 -0.00016 -0.00171 -0.00152
Br13 -0.00042 0.00016 0.00052
Br14 -0.00061 0.00039 -0.00045
Br15 0.00117 0.00005 -0.00037
Br16 -0.00060 -0.00134 -0.00048
Br17 0.00053 -0.00116 -0.00007
Br18 0.00013 0.00063 -0.00128
Br19 0.00683 -0.00564 -0.00482
Br20 0.00015 0.00065 0.00004
Br21 0.00008 0.00088 0.00018
Br22 -0.00082 -0.00179 0.00100
Br23 0.00097 0.00043 -0.00157
Br24 0.00078 0.00141 0.00187
Br25 0.00075 -0.00016 0.00086
Br26 0.00081 -0.00186 -0.00166
Br27 -0.00035 0.00214 -0.00592
Br28 -0.00024 0.00001 0.00146
Br29 0.00039 -0.00031 -0.00015
Br30 0.00064 0.00187 0.00192
Br31 0.00115 0.00106 -0.00110
Br32 0.00183 -0.00417 -0.00646
Pb1 0.00034 0.00050 -0.00249
Pb2 0.00081 0.00141 0.00223
Pb3 -0.00151 -0.00057 -0.00030
Pb4 -0.00111 -0.00416 0.00183
Pb5 0.00051 -0.00196 -0.00394
Pb6 0.00006 0.00104 0.00571
Pb7 -0.00179 0.00308 -0.00110
Pb8 -0.00652 -0.00021 0.00191
Pb9 0.00286 -0.00551 -0.00160
Pb10 -0.00004 0.00059 -0.00178
Pb11 0.00273 0.00081 0.00087

K14 moved by 0.01500 0.00000 0.00001
O1 0.00116 -0.00139 -0.00043
O2 0.00202 0.00915 -0.00509
O3 -0.00002 -0.00178 0.00276
O4 0.00031 0.00298 -0.00137
K1 -0.00227 -0.00086 -0.00058
K2 0.00266 -0.00208 -0.00161
K3 0.00000 -0.00028 0.00137
K4 0.00010 0.00065 0.00169
K5 -0.00032 -0.00075 -0.00088
K6 0.00041 -0.00035 -0.00124
K7 0.00243 0.00300 0.00210
K8 -0.00012 0.00148 -0.00026
K9 0.00034 -0.00121 -0.00110
K10 0.00079 -0.00037 0.00112
K11 0.00030 0.00033 0.00020
K12 0.00297 -0.00223 -0.00121
K13 -0.00275 0.00106 0.00175
K14 -0.02687 -0.00008 0.00265
K15 0.00023 -0.00101 0.00114
K16 0.00065 0.00079 0.00072
Ca1 -0.00443 -0.00159 0.00165
Br1 0.00128 -0.00101 -0.00243
Br2 -0.00061 0.00109 -0.00098
Br3 0.00008 0.00006 -0.00207
Br4 0.00013 0.00208 0.00109
Br5 -0.00077 0.00071 0.00085
Br6 0.00066 -0.00163 -0.00057
Br7 -0.00078 0.00055 0.00085
Br8 -0.00117 0.00088 -0.00071
Br9 0.00339 0.00301 -0.00346
Br10 0.00022 0.00002 -0.00115
Br11 -0.00104 0.00003 -0.00043
Br12 0.00029 -0.00185 -0.00008
Br13 -0.00040 0.00017 0.00018
Br14 0.00591 -0.00523 0.00198
Br15 0.00078 -0.00010 -0.00081
Br16 -0.00101 -0.00087 -0.00108
Br17 0.00118 -0.00124 -0.00027
Br18 -0.00047 0.00046 0.00014
Br19 0.00322 0.00207 0.00023
Br20 0.00440 -0.00020 0.00231
Br21 0.00000 0.00070 -0.00017
Br22 -0.00058 -0.00201 0.00058
Br23 0.00186 0.00154 -0.00151
Br24 0.00022 0.00140 0.00096
Br25 0.00075 -0.00016 0.00050
Br26 0.00097 -0.00091 -0.00040
Br27 -0.00065 0.00007 0.00031
Br28 -0.00052 -0.00008 0.00071
Br29 0.00014 -0.00050 -0.00029
Br30 0.00053 0.00164 0.00097
Br31 0.00063 0.00121 -0.00115
Br32 0.00029 -0.00079 -0.00089
Pb1 0.00030 -0.00023 -0.00215
Pb2 -0.00244 0.00024 0.00117
Pb3 -0.00104 -0.00143 -0.00092
Pb4 -0.00086 -0.00359 0.00197
Pb5 0.00077 -0.00179 -0.00252
Pb6 -0.00045 0.00326 0.00379
Pb7 0.00215 0.00222 -0.00009
Pb8 -0.00568 -0.00087 0.00380
Pb9 0.00189 -0.00644 -0.00128
Pb10 0.00610 0.00109 -0.00230
Pb11 0.00270 0.00100 0.00195

K14 moved by -0.01500 0.00000 -0.00001
O1 -0.00002 -0.00146 -0.00074
O2 0.00198 0.00807 -0.00396
O3 -0.00069 -0.00334 0.00289
O4 0.00102 0.00317 -0.00232
K1 0.00032 -0.00010 -0.00170
K2 -0.00057 0.00045 0.00020
K3 0.00047 -0.00073 -0.00009
K4 0.00007 0.00062 0.00170
K5 -0.00031 -0.00084 -0.00074
K6 -0.00111 -0.00009 -0.00126
K7 -0.00125 -0.00110 -0.00158
K8 -0.00063 0.00027 -0.00041
K9 0.00036 -0.00081 0.00029
K10 0.00092 -0.00032 0.00110
K11 0.00033 0.00038 0.00012
K12 0.00143 -0.00261 -0.00009
K13 -0.00100 0.00179 0.00179
K14 0.02643 -0.00346 -0.00219
K15 -0.00022 -0.00088 0.00002
K16 0.00056 0.00085 0.00067
Ca1 0.00192 0.00248 0.00023
Br1 -0.00290 -0.00071 0.00205
Br2 -0.00062 0.00105 -0.00084
Br3 0.00005 0.00010 -0.00194
Br4 0.00137 0.00178 -0.00002
Br5 -0.00066 0.00076 0.00074
Br6 0.00096 -0.00090 -0.00045
Br7 -0.00070 0.00083 0.00057
Br8 0.00203 0.00041 0.00113
Br9 -0.00438 -0.00128 0.00240
Br10 0.00020 -0.00039 -0.00223
Br11 -0.00118 -0.00011 -0.00046
Br12 0.00089 -0.00108 -0.00030
Br13 -0.00036 0.00026 0.00007
Br14 -0.00741 0.00629 -0.00105
Br15 0.00086 0.00018 -0.00059
Br16 -0.00040 -0.00104 -0.00095
Br17 0.00034 -0.00126 -0.00036
Br18 0.00158 0.00254 -0.00006
Br19 -0.00304 -0.00326 0.00158
Br20 -0.00457 0.00117 -0.00046
Br21 0.00024 0.00093 -0.00014
Br22 -0.00111 -0.00159 0.00079
Br23 -0.00108 0.00177 -0.00100
Br24 0.00060 0.00120 0.00151
Br25 0.00025 -0.00002 0.00030
Br26 -0.00079 -0.00265 -0.00085
Br27 -0.00120 -0.00050 0.00049
Br28 -0.00046 -0.00011 0.00079
Br29 0.00078 0.00016 0.00026
Br30 0.00052 0.00129 0.00144
Br31 0.00108 0.00143 -0.00087
Br32 0.00010 -0.00193 -0.00070
Pb1 0.00003 0.00012 -0.00152
Pb2 -0.00338 0.00119 0.00253
Pb3 -0.00186 -0.00037 0.00234
Pb4 -0.00112 -0.00422 0.00273
Pb5 0.00057 -0.00183 -0.00289
Pb6 0.00036 -0.00059 0.00264
Pb7 0.00103 0.00533 -0.00179
Pb8 -0.00574 -0.00017 0.00354
Pb9 0.00459 -0.00541 -0.00170
Pb10 -0.00802 -0.00233 -0.00242
Pb11 0.00247 0.00060 0.00179

K14 moved by -0.00646 0.01354 -0.00001
O1 0.00018 -0.00287 -0.00006
O2 0.00224 0.00767 -0.00414
O3 -0.00016 -0.00295 0.00263
O4 0.00110 0.00294 -0.00224
K1 -0.00089 -0.00003 -0.00361
K2 -0.00067 0.00004 0.00022
K3 0.00063 -0.00114 0.00027
K4 0.00008 0.00068 0.00175
K5 -0.00029 -0.00089 -0.00088
K6 -0.00068 0.00005 -0.00138
K7 0.00158 0.00000 0.00065
K8 -0.00032 0.00116 -0.00049
K9 0.00007 -0.00161 -0.00023
K10 0.00090 -0.00031 0.00120
K11 0.00028 0.00046 0.00011
K12 0.00242 -0.00285 -0.00106
K13 -0.00215 0.00425 0.00234
K14 0.01278 -0.02502 0.00413
K15 -0.00002 -0.00105 0.00050
K16 0.00060 0.00130 0.00099
Ca1 -0.00088 0.00496 -0.00252
Br1 -0.00228 -0.00008 0.00153
Br2 -0.00062 0.00101 -0.00095
Br3 0.00000 0.00015 -0.00207
Br4 0.00104 0.00214 0.00048
Br5 -0.00074 0.00070 0.00083
Br6 0.00011 -0.00169 -0.00046
Br7 -0.00091 0.00061 0.00094
Br8 0.00086 0.00085 0.00037
Br9 -0.00014 0.00299 -0.00213
Br10 0.00021 -0.00035 -0.00209
Br11 -0.00092 -0.00011 -0.00059
Br12 0.00067 -0.00213 -0.00037
Br13 -0.00033 0.00029 0.00010
Br14 -0.00741 0.00859 -0.00141
Br15 0.00057 -0.00003 -0.00083
Br16 -0.00055 -0.00107 -0.00100
Br17 0.00055 -0.00134 0.00016
Br18 0.00104 0.00205 -0.00006
Br19 0.00118 0.00376 0.00008
Br20 -0.00293 0.00255 -0.00023
Br21 0.00016 0.00091 -0.00009
Br22 -0.00112 -0.00191 0.00055
Br23 -0.00031 0.00454 0.00111
Br24 0.00052 0.00125 0.00147
Br25 0.00035 0.00007 0.00039
Br26 -0.00048 -0.00458 -0.00150
Br27 -0.00051 -0.00090 0.00058
Br28 -0.00053 -0.00012 0.00077
Br29 -0.00004 0.00088 0.00029
Br30 0.00076 0.00119 0.00117
Br31 0.00073 0.00096 -0.00107
Br32 0.00056 -0.00215 -0.00066
Pb1 0.00014 -0.00011 -0.00176
Pb2 -0.00384 0.00175 0.00255
Pb3 -0.00169 -0.00062 0.00173
Pb4 -0.00071 -0.00337 0.00221
Pb5 0.00058 -0.00186 -0.00288
Pb6 0.00165 0.00326 0.00286
Pb7 0.00062 0.00615 -0.00111
Pb8 -0.00589 -0.00017 0.00362
Pb9 0.00351 -0.00501 -0.00023
Pb10 -0.00344 -0.00469 -0.00232
Pb11 0.00276 0.00089 0.00183

K14 moved by 0.00646 -0.01354 0.00001
O1 0.00097 0.00002 -0.00112
O2 0.00177 0.00954 -0.00491
O3 -0.00055 -0.00217 0.00302
O4 0.00023 0.00323 -0.00146
K1 -0.00106 -0.00093 0.00131
K2 0.00278 -0.00165 -0.00163
K3 -0.00016 0.00013 0.00101
K4 0.00009 0.00059 0.00164
K5 -0.00033 -0.00070 -0.00073
K6 -0.00001 -0.00048 -0.00112
K7 -0.00042 0.00188 -0.00016
K8 -0.00042 0.00059 -0.00017
K9 0.00063 -0.00041 -0.00059
K10 0.00081 -0.00038 0.00102
K11 0.00036 0.00025 0.00021
K12 0.00198 -0.00200 -0.00023
K13 -0.00160 -0.00135 0.00120
K14 -0.01322 0.02117 -0.00373
K15 0.00003 -0.00084 0.00066
K16 0.00061 0.00034 0.00040
Ca1 -0.00163 -0.00412 0.00446
Br1 0.00065 -0.00162 -0.00185
Br2 -0.00061 0.00113 -0.00087
Br3 0.00013 0.00002 -0.00194
Br4 0.00046 0.00172 0.00060
Br5 -0.00069 0.00077 0.00076
Br6 0.00151 -0.00084 -0.00056
Br7 -0.00057 0.00077 0.00047
Br8 -0.00001 0.00044 0.00003
Br9 -0.00078 -0.00114 0.00097
Br10 0.00021 -0.00002 -0.00130
Br11 -0.00129 0.00004 -0.00030
Br12 0.00052 -0.00079 -0.00001
Br13 -0.00043 0.00014 0.00015
Br14 0.00574 -0.00747 0.00231
Br15 0.00108 0.00011 -0.00057
Br16 -0.00086 -0.00085 -0.00104
Br17 0.00097 -0.00115 -0.00079
Br18 0.00007 0.00094 0.00014
Br19 -0.00095 -0.00494 0.00173
Br20 0.00270 -0.00153 0.00203
Br21 0.00008 0.00071 -0.00023
Br22 -0.00057 -0.00169 0.00083
Br23 0.00110 -0.00117 -0.00350
Br24 0.00030 0.00135 0.00100
Br25 0.00065 -0.00024 0.00041
Br26 0.00067 0.00103 0.00026
Br27 -0.00134 0.00047 0.00023
Br28 -0.00045 -0.00007 0.00073
Br29 0.00100 -0.00119 -0.00028
Br30 0.00029 0.00174 0.00125
Br31 0.00098 0.00168 -0.00095
Br32 -0.00017 -0.00057 -0.00092
Pb1 0.00019 -0.00001 -0.00191
Pb2 -0.00198 -0.00034 0.00115
Pb3 -0.00121 -0.00118 -0.00030
Pb4 -0.00127 -0.00443 0.00249
Pb5 0.00075 -0.00176 -0.00253
Pb6 -0.00176 -0.00059 0.00358
Pb7 0.00257 0.00139 -0.00079
Pb8 -0.00553 -0.00086 0.00371
Pb9 0.00297 -0.00683 -0.00277
Pb10 0.00162 0.00344 -0.00240
Pb11 0.00241 0.00071 0.00190

K14 moved by -0.00284 -0.00418 0.01412
O1 0.00078 -0.00013 -0.00036
O2 0.00250 0.00781 -0.00441
O3 -0.00040 -0.00342 0.00218
O4 0.00041 0.00321 -0.00198
K1 0.00001 -0.00263 0.00155
K2 0.00036 -0.00014 -0.00166
K3 0.00079 -0.00071 0.00174
K4 0.00008 0.00065 0.00214
K5 -0.00038 -0.00092 -0.00027
K6 -0.00032 -0.00040 -0.00110
K7 0.00147 0.00186 -0.00084
K8 -0.00037 0.00076 -0.00036
K9 -0.00042 -0.00108 0.00099
K10 0.00096 -0.00027 0.00160
K11 0.00032 0.00032 0.00054
K12 0.00130 -0.00290 -0.00016
K13 -0.00151 0.00123 0.00038
K14 0.00644 0.01009 -0.02634
K15 0.00010 -0.00100 0.00082
K16 0.00069 0.00142 0.00133
Ca1 -0.00005 -0.00430 0.00225
Br1 -0.00382 -0.00080 0.00476
Br2 -0.00063 0.00106 -0.00130
Br3 -0.00009 0.00013 -0.00282
Br4 0.00093 0.00174 0.00054
Br5 -0.00058 0.00066 0.00030
Br6 0.00076 -0.00120 -0.00017
Br7 -0.00043 0.00096 0.00024
Br8 0.00116 0.00052 0.00113
Br9 -0.00368 -0.00238 0.00457
Br10 0.00025 -0.00055 -0.00318
Br11 -0.00077 -0.00017 -0.00085
Br12 0.00056 -0.00069 0.00037
Br13 -0.00028 0.00029 -0.00025
Br14 0.00045 -0.00156 0.00209
Br15 0.00041 -0.00013 -0.00110
Br16 -0.00043 -0.00113 -0.00118
Br17 0.00079 -0.00076 -0.00105
Br18 0.00057 0.00144 0.00071
Br19 -0.00196 -0.00415 0.00367
Br20 0.00071 -0.00037 0.00314
Br21 0.00027 0.00096 -0.00047
Br22 -0.00117 -0.00195 0.00028
Br23 -0.00009 0.00337 0.00398
Br24 0.00007 0.00143 0.00063
Br25 0.00006 0.00014 -0.00041
Br26 -0.00029 -0.00135 0.00092
Br27 -0.00124 0.00003 0.00056
Br28 -0.00055 -0.00016 0.00028
Br29 -0.00035 -0.00038 0.00144
Br30 0.00029 0.00154 0.00104
Br31 0.00096 0.00138 -0.00067
Br32 0.00014 -0.00106 -0.00078
Pb1 0.00008 0.00015 -0.00111
Pb2 -0.00303 0.00040 0.00121
Pb3 -0.00207 -0.00033 0.00412
Pb4 -0.00101 -0.00452 0.00299
Pb5 0.00093 -0.00194 -0.00158
Pb6 -0.00005 -0.00126 0.00128
Pb7 0.00195 0.00367 -0.00167
Pb8 -0.00582 0.00009 0.00423
Pb9 0.00378 -0.00366 -0.00078
Pb10 -0.00197 0.00034 -0.00580
Pb11 0.00245 0.00077 0.00263

K14 moved by 0.00284 0.00418 -0.01412
O1 0.00036 -0.00271 -0.00081
O2 0.00150 0.00941 -0.00465
O3 -0.00031 -0.00169 0.00347
O4 0.00092 0.00295 -0.00171
K1 -0.00198 0.00171 -0.00387
K2 0.00173 -0.00147 0.00027
K3 -0.00031 -0.00031 -0.00046
K4 0.00008 0.00062 0.00124
K5 -0.00025 -0.00067 -0.00135
K6 -0.00038 -0.00003 -0.00140
K7 -0.00030 0.00002 0.00132
K8 -0.00037 0.00099 -0.00030
K9 0.00111 -0.00094 -0.00180
K10 0.00075 -0.00042 0.00061
K11 0.00032 0.00038 -0.00022
K12 0.00311 -0.00194 -0.00113
K13 -0.00225 0.00162 0.00315
K14 -0.00729 -0.01340 0.02680
K15 -0.00009 -0.00089 0.00035
K16 0.00052 0.00022 0.00007
Ca1 -0.00243 0.00512 -0.00036
Br1 0.00241 -0.00099 -0.00544
Br2 -0.00060 0.00108 -0.00052
Br3 0.00022 0.00003 -0.00120
Br4 0.00057 0.00213 0.00055
Br5 -0.00084 0.00081 0.00129
Br6 0.00086 -0.00134 -0.00084
Br7 -0.00105 0.00042 0.00117
Br8 -0.00031 0.00077 -0.00073
Br9 0.00255 0.00399 -0.00555
Br10 0.00017 0.00018 -0.00020
Br11 -0.00144 0.00009 -0.00004
Br12 0.00063 -0.00223 -0.00076
Br13 -0.00048 0.00014 0.00050
Br14 -0.00159 0.00227 -0.00105
Br15 0.00123 0.00021 -0.00030
Br16 -0.00099 -0.00079 -0.00086
Br17 0.00073 -0.00173 0.00042
Br18 0.00054 0.00155 -0.00063
Br19 0.00219 0.00301 -0.00186
Br20 -0.00107 0.00143 -0.00144
Br21 -0.00002 0.00067 0.00015
Br22 -0.00052 -0.00165 0.00109
Br23 0.00087 0.00012 -0.00620
Br24 0.00075 0.00117 0.00184
Br25 0.00095 -0.00032 0.00121
Br26 0.00046 -0.00221 -0.00216
Br27 -0.00060 -0.00047 0.00025
Br28 -0.00043 -0.00003 0.00122
Br29 0.00132 0.00006 -0.00144
Br30 0.00076 0.00139 0.00136
Br31 0.00075 0.00127 -0.00136
Br32 0.00025 -0.00165 -0.00080
Pb1 0.00025 -0.00027 -0.00256
Pb2 -0.00279 0.00102 0.00248
Pb3 -0.00081 -0.00147 -0.00271
Pb4 -0.00097 -0.00330 0.00171
Pb5 0.00040 -0.00168 -0.00383
Pb6 -0.00003 0.00392 0.00514
Pb7 0.00124 0.00388 -0.00020
Pb8 -0.00560 -0.00112 0.00311
Pb9 0.00270 -0.00820 -0.00221
Pb10 0.00017 -0.00154 0.00107
Pb11 0.00273 0.00083 0.00110

K15 moved by 0.01500 0.00000 0.00001
O1 0.00057 -0.00141 -0.00057
O2 0.00126 0.00882 -0.00387
O3 -0.00172 -0.00301 0.00312
O4 0.00064 0.00311 -0.00188
K1 -0.00002 0.00054 -0.00054
K2 0.00155 -0.00050 -0.00125
K3 0.00019 -0.00052 0.00068
K4 -0.00047 0.00128 0.00231
K5 0.00039 -0.00068 -0.00081
K6 -0.00035 -0.00020 -0.00137
K7 0.00063 0.00091 0.00017
K8 -0.00123 0.00129 -0.00058
K9 0.00039 -0.00099 -0.00042
K10 0.00142 -0.00083 0.00052
K11 0.00010 0.00046 0.00080
K12 0.00320 -0.00322 -0.00114
K13 -0.00184 0.00148 0.00173
K14 -0.00011 -0.00162 0.00040
K15 -0.01311 -0.00534 0.00578
K16 0.00061 0.00074 0.00056
Ca1 -0.00126 0.00049 0.00105
Br1 -0.00158 -0.00086 -0.00003
Br2 0.00036 0.00084 -0.00220
Br3 -0.00001 0.00037 -0.00206
Br4 0.00076 0.00189 0.00045
Br5 -0.00083 0.00080 0.00114
Br6 0.00081 -0.00126 -0.00048
Br7 -0.00097 0.00078 0.00074
Br8 0.00509 -0.00071 -0.00293
Br9 -0.00021 0.00080 -0.00064
Br10 -0.00011 -0.00026 -0.00196
Br11 -0.00105 -0.00004 -0.00050
Br12 0.00064 -0.00118 -0.00009
Br13 -0.00061 -0.00019 0.00018
Br14 -0.00039 0.00036 0.00015
Br15 0.00076 0.00008 -0.00064
Br16 0.00171 0.00226 -0.00157
Br17 0.00073 -0.00124 -0.00040
Br18 0.00083 0.00141 0.00017
Br19 -0.00010 -0.00065 0.00097
Br20 -0.00029 0.00051 0.00092
Br21 -0.00031 0.00317 -0.00054
Br22 -0.00018 -0.00194 0.00044
Br23 0.00037 0.00168 -0.00125
Br24 0.00082 0.00118 0.00157
Br25 -0.00249 -0.00017 0.00123
Br26 0.00000 -0.00185 -0.00082
Br27 -0.00122 -0.00068 0.00053
Br28 -0.00072 -0.00020 0.00046
Br29 0.00292 -0.00112 0.00029
Br30 0.00182 0.00433 0.00092
Br31 0.00089 0.00168 -0.00096
Br32 0.00024 -0.00135 -0.00077
Pb1 0.00016 0.00010 -0.00174
Pb2 -0.00304 0.00070 0.00181
Pb3 0.00316 -0.00183 0.00146
Pb4 -0.00084 -0.00397 0.00236
Pb5 0.00031 -0.00054 -0.00457
Pb6 -0.00004 0.00102 0.00338
Pb7 0.00142 0.00427 -0.00020
Pb8 -0.00393 0.00066 0.00356
Pb9 0.00537 -0.00713 -0.00167
Pb10 -0.00403 0.00043 -0.00252
Pb11 0.00294 -0.00295 0.00108

K15 moved by -0.01500 0.00000 -0.00001
O1 0.00057 -0.00144 -0.00060
O2 0.00274 0.00840 -0.00519
O3 0.00101 -0.00208 0.00253
O4 0.00069 0.00305 -0.00182
K1 -0.00193 -0.00147 -0.00174
K2 0.00054 -0.00111 -0.00014
K3 0.00027 -0.00050 0.00060
K4 0.00064 -0.00001 0.00108
K5 -0.00101 -0.00091 -0.00081
K6 -0.00034 -0.00024 -0.00113
K7 0.00055 0.00097 0.00033
K8 0.00048 0.00047 -0.00009
K9 0.00031 -0.00103 -0.00040
K10 0.00029 0.00014 0.00169
K11 0.00054 0.00024 -0.00049
K12 0.00120 -0.00163 -0.00015
K13 -0.00192 0.00138 0.00181
K14 -0.00056 -0.00178 0.00005
K15 0.01347 0.00368 -0.00486
K16 0.00060 0.00090 0.00083
Ca1 -0.00125 0.00038 0.00084
Br1 -0.00006 -0.00084 -0.00025
Br2 -0.00160 0.00131 0.00040
Br3 0.00014 -0.00021 -0.00195
Br4 0.00073 0.00198 0.00063
Br5 -0.00060 0.00067 0.00045
Br6 0.00081 -0.00127 -0.00054
Br7 -0.00051 0.00060 0.00067
Br8 -0.00430 0.00203 0.00349
Br9 -0.00068 0.00106 -0.00054
Br10 0.00052 -0.00011 -0.00142
Br11 -0.00117 -0.00004 -0.00039
Br12 0.00055 -0.00174 -0.00030
Br13 -0.00015 0.00062 0.00007
Br14 -0.00077 0.00037 0.00088
Br15 0.00088 0.00000 -0.00076
Br16 -0.00338 -0.00439 -0.00047
Br17 0.00079 -0.00125 -0.00023
Br18 0.00028 0.00157 -0.00010
Br19 0.00024 -0.00067 0.00089
Br20 -0.00013 0.00058 0.00076
Br21 0.00051 -0.00153 0.00020
Br22 -0.00148 -0.00173 0.00091
Br23 0.00041 0.00165 -0.00123
Br24 0.00000 0.00142 0.00090
Br25 0.00349 -0.00002 -0.00042
Br26 0.00017 -0.00170 -0.00043
Br27 -0.00062 0.00025 0.00027
Br28 -0.00026 0.00002 0.00104
Br29 -0.00191 0.00078 -0.00020
Br30 -0.00079 -0.00137 0.00150
Br31 0.00082 0.00096 -0.00107
Br32 0.00016 -0.00137 -0.00081
Pb1 0.00017 -0.00022 -0.00193
Pb2 -0.00278 0.00072 0.00188
Pb3 -0.00607 0.00001 -0.00004
Pb4 -0.00114 -0.00384 0.00234
Pb5 0.00100 -0.00308 -0.00084
Pb6 -0.00005 0.00164 0.00305
Pb7 0.00178 0.00326 -0.00170
Pb8 -0.00749 -0.00172 0.00378
Pb9 0.00112 -0.00474 -0.00131
Pb10 0.00221 -0.00165 -0.00220
Pb11 0.00224 0.00457 0.00266

K15 moved by -0.00646 0.01354 -0.00001
O1 0.00062 -0.00147 -0.00054
O2 0.00281 0.00647 -0.00430
O3 0.00059 -0.00262 0.00240
O4 0.00067 0.00316 -0.00196
K1 -0.00031 -0.00080 -0.00095
K2 0.00091 -0.00101 -0.00086
K3 0.00021 -0.00043 0.00064
K4 0.00082 0.00159 0.00265
K5 -0.00074 -0.00077 -0.00087
K6 -0.00033 -0.00023 -0.00128
K7 0.00056 0.00096 0.00032
K8 0.00031 0.00266 -0.00147
K9 0.00035 -0.00098 -0.00039
K10 0.00014 -0.00033 0.00182
K11 0.00050 -0.00002 -0.00022
K12 0.00105 -0.00187 -0.00012
K13 -0.00184 0.00147 0.00183
K14 -0.00050 -0.00187 0.00005
K15 0.00150 -0.02214 -0.00388
K16 0.00057 0.00085 0.00088
Ca1 -0.00127 0.00040 0.00091
Br1 -0.00043 -0.00045 -0.00010
Br2 -0.00103 0.00239 0.00071
Br3 0.00019 -0.00046 -0.00208
Br4 0.00073 0.00197 0.00064
Br5 -0.00094 0.00108 0.00108
Br6 0.00081 -0.00128 -0.00051
Br7 -0.00064 0.00005 0.00068
Br8 -0.00264 0.00216 0.00224
Br9 -0.00056 0.00098 -0.00049
Br10 0.00031 -0.00004 -0.00177
Br11 -0.00122 -0.00007 -0.00058
Br12 0.00065 -0.00162 -0.00031
Br13 -0.00049 0.00004 0.00015
Br14 -0.00068 0.00062 0.00032
Br15 0.00088 0.00001 -0.00079
Br16 -0.00096 0.00063 -0.00113
Br17 0.00080 -0.00127 -0.00024
Br18 0.00036 0.00167 0.00020
Br19 0.00011 -0.00067 0.00086
Br20 -0.00017 0.00056 0.00081
Br21 0.00125 -0.00130 0.00026
Br22 -0.00057 -0.00050 0.00132
Br23 0.00039 0.00166 -0.00129
Br24 0.00044 0.00135 0.00137
Br25 0.00069 0.00070 0.00013
Br26 0.00025 -0.00224 -0.00064
Br27 -0.00135 -0.00062 0.00031
Br28 -0.00033 -0.00045 0.00078
Br29 -0.00126 0.00168 -0.00017
Br30 0.00312 0.01007 0.00074
Br31 0.00140 0.00059 -0.00080
Br32 0.00016 -0.00135 -0.00081
Pb1 0.00024 -0.00006 -0.00181
Pb2 -0.00288 0.00074 0.00205
Pb3 -0.00179 -0.00218 0.00109
Pb4 -0.00099 -0.00399 0.00237
Pb5 0.00167 -0.00266 -0.00465
Pb6 -0.00019 0.00164 0.00305
Pb7 0.00084 0.00650 0.00053
Pb8 -0.00565 0.00129 0.00366
Pb9 0.00014 -0.00471 -0.00209
Pb10 0.00137 -0.00207 -0.00240
Pb11 0.00136 0.00660 0.00265

K15 moved by 0.00646 -0.01354 0.00001
O1 0.00052 -0.00138 -0.00063
O2 0.00119 0.01074 -0.00475
O3 -0.00131 -0.00249 0.00325
O4 0.00066 0.00300 -0.00174
K1 -0.00165 -0.00015 -0.00134
K2 0.00117 -0.00060 -0.00054
K3 0.00026 -0.00058 0.00063
K4 -0.00067 -0.00032 0.00073
K5 0.00011 -0.00082 -0.00075
K6 -0.00037 -0.00021 -0.00122
K7 0.00062 0.00093 0.00017
K8 -0.00107 -0.00092 0.00083
K9 0.00034 -0.00104 -0.00042
K10 0.00158 -0.00035 0.00039
K11 0.00013 0.00072 0.00054
K12 0.00334 -0.00298 -0.00116
K13 -0.00192 0.00139 0.00170
K14 -0.00018 -0.00153 0.00040
K15 -0.00179 0.02012 0.00497
K16 0.00064 0.00079 0.00051
Ca1 -0.00123 0.00047 0.00097
Br1 -0.00122 -0.00126 -0.00018
Br2 -0.00021 -0.00023 -0.00251
Br3 -0.00006 0.00062 -0.00193
Br4 0.00077 0.00190 0.00044
Br5 -0.00049 0.00040 0.00050
Br6 0.00081 -0.00126 -0.00050
Br7 -0.00084 0.00133 0.00073
Br8 0.00347 -0.00089 -0.00178
Br9 -0.00033 0.00088 -0.00068
Br10 0.00011 -0.00033 -0.00161
Br11 -0.00099 -0.00001 -0.00031
Br12 0.00054 -0.00130 -0.00007
Br13 -0.00027 0.00038 0.00010
Br14 -0.00048 0.00011 0.00071
Br15 0.00076 0.00007 -0.00061
Br16 -0.00047 -0.00255 -0.00091
Br17 0.00073 -0.00123 -0.00039
Br18 0.00076 0.00131 -0.00013
Br19 0.00003 -0.00064 0.00100
Br20 -0.00024 0.00054 0.00087
Br21 -0.00104 0.00296 -0.00060
Br22 -0.00096 -0.00342 -0.00004
Br23 0.00039 0.00167 -0.00119
Br24 0.00038 0.00125 0.00110
Br25 0.00032 -0.00088 0.00067
Br26 -0.00008 -0.00132 -0.00061
Br27 -0.00050 0.00019 0.00049
Br28 -0.00066 0.00027 0.00072
Br29 0.00228 -0.00202 0.00025
Br30 -0.00189 -0.00670 0.00168
Br31 0.00031 0.00205 -0.00122
Br32 0.00023 -0.00137 -0.00077
Pb1 0.00009 -0.00006 -0.00186
Pb2 -0.00294 0.00068 0.00165
Pb3 -0.00109 0.00037 0.00033
Pb4 -0.00098 -0.00382 0.00233
Pb5 -0.00034 -0.00098 -0.00076
Pb6 0.00011 0.00102 0.00339
Pb7 0.00236 0.00106 -0.00241
Pb8 -0.00575 -0.00232 0.00368
Pb9 0.00637 -0.00715 -0.00089
Pb10 -0.00320 0.00085 -0.00233
Pb11 0.00382 -0.00500 0.00108

K15 moved by -0.00284 -0.00418 0.01412
O1 0.00046 -0.00131 -0.00158
O2 0.00163 0.00914 -0.00397
O3 -0.00068 -0.00309 0.00372
O4 0.00103 0.00316 -0.00270
K1 -0.00088 -0.00024 -0.00199
K2 0.00022 -0.00142 -0.00051
K3 0.00033 -0.00060 0.00098
K4 0.00056 0.00140 0.00127
K5 -0.00038 -0.00085 -0.00069
K6 -0.00047 -0.00032 -0.00045
K7 0.00048 0.00102 0.00063
K8 -0.00050 -0.00128 -0.00046
K9 0.00030 -0.00095 0.00013
K10 -0.00006 0.00029 0.00110
K11 0.00128 0.00021 0.00117
K12 0.00150 -0.00166 -0.00141
K13 -0.00188 0.00143 0.00204
K14 0.00017 -0.00151 0.00061
K15 0.00886 0.00479 -0.02262
K16 0.00046 0.00117 0.00177
Ca1 -0.00090 0.00019 0.00154
Br1 -0.00066 -0.00077 0.00064
Br2 -0.00125 0.00290 0.00672
Br3 0.00016 0.00009 -0.00194
Br4 0.00096 0.00157 -0.00061
Br5 0.00005 0.00071 -0.00014
Br6 0.00083 -0.00119 -0.00105
Br7 -0.00093 0.00093 0.00125
Br8 -0.00504 0.00226 0.00656
Br9 -0.00108 0.00144 -0.00136
Br10 0.00014 -0.00040 -0.00161
Br11 -0.00159 -0.00033 -0.00094
Br12 0.00038 -0.00191 -0.00060
Br13 0.00033 0.00132 -0.00017
Br14 -0.00097 -0.00069 0.00035
Br15 0.00100 -0.00001 -0.00104
Br16 -0.00128 -0.00268 0.00056
Br17 0.00065 -0.00123 -0.00085
Br18 0.00085 0.00223 -0.00058
Br19 0.00010 -0.00074 0.00092
Br20 -0.00011 0.00063 0.00042
Br21 -0.00085 0.00167 0.00075
Br22 -0.00093 -0.00147 0.00173
Br23 0.00035 0.00153 -0.00171
Br24 0.00006 0.00177 0.00036
Br25 0.00247 -0.00032 0.00089
Br26 0.00002 -0.00140 -0.00055
Br27 -0.00065 0.00004 0.00075
Br28 -0.00014 0.00018 0.00107
Br29 0.00144 -0.00125 0.00160
Br30 -0.00089 -0.00202 0.00273
Br31 0.00067 0.00143 -0.00047
Br32 -0.00001 -0.00138 -0.00127
Pb1 0.00043 -0.00004 -0.00094
Pb2 -0.00279 0.00092 0.00298
Pb3 -0.00281 0.00073 -0.00079
Pb4 -0.00136 -0.00376 0.00340
Pb5 -0.00176 -0.00592 -0.00012
Pb6 0.00020 0.00092 0.00385
Pb7 0.00193 0.00358 -0.00264
Pb8 -0.00634 -0.00129 0.00296
Pb9 0.00412 -0.00677 -0.00316
Pb10 0.00006 -0.00031 0.00230
Pb11 0.00272 -0.00051 0.00116

K15 moved by 0.00284 0.00418 -0.01412
O1 0.00068 -0.00154 0.00041
O2 0.00237 0.00807 -0.00507
O3 -0.00004 -0.00202 0.00193
O4 0.00030 0.00300 -0.00099
K1 -0.00108 -0.00071 -0.00030
K2 0.00186 -0.00020 -0.00088
K3 0.00014 -0.00041 0.00030
K4 -0.00039 -0.00013 0.00213
K5 -0.00025 -0.00074 -0.00093
K6 -0.00022 -0.00012 -0.00205
K7 0.00070 0.00086 -0.00014
K8 -0.00025 0.00301 -0.00021
K9 0.00039 -0.00107 -0.00094
K10 0.00178 -0.00099 0.00111
K11 -0.00066 0.00049 -0.00086
K12 0.00290 -0.00319 0.00012
K13 -0.00188 0.00143 0.00149
K14 -0.00084 -0.00189 -0.00016
K15 -0.00872 -0.00667 0.02378
K16 0.00074 0.00046 -0.00037
Ca1 -0.00160 0.00068 0.00035
Br1 -0.00098 -0.00093 -0.00091
Br2 0.00011 -0.00087 -0.00911
Br3 -0.00003 0.00007 -0.00208
Br4 0.00054 0.00229 0.00169
Br5 -0.00148 0.00076 0.00174
Br6 0.00079 -0.00135 0.00004
Br7 -0.00055 0.00045 0.00016
Br8 0.00561 -0.00087 -0.00575
Br9 0.00019 0.00043 0.00019
Br10 0.00028 0.00004 -0.00177
Br11 -0.00062 0.00026 0.00005
Br12 0.00081 -0.00101 0.00022
Br13 -0.00110 -0.00090 0.00042
Br14 -0.00019 0.00141 0.00068
Br15 0.00065 0.00009 -0.00037
Br16 -0.00016 0.00075 -0.00261
Br17 0.00087 -0.00126 0.00022
Br18 0.00027 0.00075 0.00065
Br19 0.00004 -0.00058 0.00093
Br20 -0.00030 0.00046 0.00126
Br21 0.00108 -0.00004 -0.00109
Br22 -0.00076 -0.00212 -0.00035
Br23 0.00042 0.00180 -0.00077
Br24 0.00077 0.00082 0.00211
Br25 -0.00147 0.00015 -0.00010
Br26 0.00015 -0.00215 -0.00069
Br27 -0.00120 -0.00046 0.00006
Br28 -0.00084 -0.00037 0.00043
Br29 -0.00037 0.00088 -0.00143
Br30 0.00195 0.00498 -0.00027
Br31 0.00104 0.00121 -0.00155
Br32 0.00040 -0.00134 -0.00032
Pb1 -0.00010 -0.00007 -0.00273
Pb2 -0.00303 0.00051 0.00072
Pb3 -0.00008 -0.00254 0.00221
Pb4 -0.00061 -0.00405 0.00130
Pb5 0.00312 0.00235 -0.00531
Pb6 -0.00028 0.00175 0.00258
Pb7 0.00127 0.00396 0.00073
Pb8 -0.00507 0.00024 0.00438
Pb9 0.00235 -0.00508 0.00016
Pb10 -0.00188 -0.00090 -0.00699
Pb11 0.00245 0.00212 0.00258

K16 moved by 0.01500 0.00000 0.00001
O1 -0.00130 -0.00123 -0.00019
O2 0.00200 0.00862 -0.00459
O3 -0.00052 -0.00257 0.00261
O4 -0.00197 0.00399 -0.00131
K1 -0.00100 -0.00046 -0.00111
K2 0.00102 -0.00084 -0.00060
K3 0.00001 -0.00161 0.00047
K4 0.00004 0.00104 0.00079
K5 -0.00003 -0.00064 -0.00065
K6 -0.00140 0.00012 -0.00148
K7 0.00092 0.00003 -0.00082
K8 -0.00040 0.00089 -0.00040
K9 0.00040 0.00010 -0.00021
K10 0.00146 -0.00041 0.00322
K11 0.00243 -0.00147 -0.00143
K12 0.00224 -0.00244 -0.00067
K13 -0.00276 0.00155 0.00251
K14 -0.00029 -0.00168 0.00033
K15 0.00001 -0.00099 0.00042
K16 -0.02495 0.00604 0.00093
Ca1 0.00053 -0.00021 0.00143
Br1 -0.00083 -0.00083 -0.00018
Br2 0.00085 0.00109 -0.00213
Br3 0.00046 0.00004 -0.00190
Br4 0.00044 0.00174 0.00046
Br5 0.00042 -0.00002 -0.00015
Br6 0.00068 -0.00109 -0.00138
Br7 -0.00070 0.00065 0.00072
Br8 0.00043 0.00063 0.00023
Br9 -0.00071 0.00078 -0.00063
Br10 -0.00065 -0.00012 -0.00183
Br11 0.00130 0.00089 -0.00174
Br12 -0.00010 -0.00134 -0.00061
Br13 -0.00055 -0.00039 0.00007
Br14 -0.00064 0.00024 0.00042
Br15 0.00842 -0.00453 0.00085
Br16 -0.00085 -0.00095 -0.00093
Br17 0.00011 -0.00139 -0.00022
Br18 0.00076 0.00125 0.00017
Br19 0.00021 -0.00056 0.00106
Br20 -0.00015 0.00103 0.00072
Br21 0.00005 0.00094 -0.00001
Br22 -0.00065 -0.00183 0.00068
Br23 0.00169 0.00227 -0.00073
Br24 0.00091 0.00191 0.00158
Br25 0.00057 -0.00015 0.00021
Br26 -0.00053 -0.00195 -0.00075
Br27 -0.00095 -0.00022 0.00033
Br28 -0.00061 0.00012 0.00044
Br29 0.00051 -0.00021 -0.00001
Br30 0.00056 0.00145 0.00101
Br31 0.00083 0.00140 -0.00086
Br32 0.00172 -0.00303 0.00033
Pb1 0.00678 -0.00015 -0.00129
Pb2 0.00007 0.00096 0.00272
Pb3 -0.00122 -0.00084 0.00078
Pb4 0.00326 -0.00336 0.00148
Pb5 -0.00106 -0.00155 -0.00164
Pb6 0.00184 0.00165 0.00234
Pb7 0.00167 0.00378 -0.00083
Pb8 -0.00549 -0.00046 0.00381
Pb9 0.00316 -0.00594 -0.00138
Pb10 -0.00085 -0.00038 -0.00231
Pb11 0.00237 0.00064 0.00184

K16 moved by -0.01500 0.00000 -0.00001
O1 0.00244 -0.00163 -0.00097
O2 0.00201 0.00859 -0.00446
O3 -0.00019 -0.00254 0.00303
O4 0.00330 0.00218 -0.00239
K1 -0.00096 -0.00049 -0.00117
K2 0.00107 -0.00078 -0.00079
K3 0.00045 0.00060 0.00080
K4 0.00013 0.00023 0.00261
K5 -0.00060 -0.00095 -0.00097
K6 0.00070 -0.00057 -0.00102
K7 0.00026 0.00184 0.00130
K8 -0.00035 0.00086 -0.00027
K9 0.00030 -0.00212 -0.00061
K10 0.00025 -0.00028 -0.00099
K11 -0.00181 0.00220 0.00177
K12 0.00217 -0.00241 -0.00062
K13 -0.00099 0.00131 0.00104
K14 -0.00038 -0.00172 0.00012
K15 0.00000 -0.00091 0.00074
K16 0.02596 -0.00410 0.00041
Ca1 -0.00304 0.00109 0.00046
Br1 -0.00081 -0.00087 -0.00010
Br2 -0.00207 0.00105 0.00029
Br3 -0.00033 0.00011 -0.00211
Br4 0.00106 0.00213 0.00063
Br5 -0.00180 0.00153 0.00175
Br6 0.00102 -0.00141 0.00028
Br7 -0.00078 0.00073 0.00069
Br8 0.00043 0.00066 0.00017
Br9 -0.00018 0.00108 -0.00054
Br10 0.00107 -0.00025 -0.00155
Br11 -0.00389 -0.00114 0.00094
Br12 0.00129 -0.00158 0.00023
Br13 -0.00021 0.00082 0.00018
Br14 -0.00052 0.00049 0.00061
Br15 -0.00619 0.00428 -0.00217
Br16 -0.00056 -0.00097 -0.00111
Br17 0.00141 -0.00111 -0.00041
Br18 0.00035 0.00173 -0.00008
Br19 -0.00008 -0.00076 0.00080
Br20 -0.00026 0.00006 0.00095
Br21 0.00020 0.00069 -0.00032
Br22 -0.00104 -0.00177 0.00070
Br23 -0.00090 0.00110 -0.00171
Br24 -0.00009 0.00069 0.00089
Br25 0.00043 -0.00003 0.00059
Br26 0.00070 -0.00161 -0.00050
Br27 -0.00090 -0.00021 0.00048
Br28 -0.00037 -0.00030 0.00106
Br29 0.00046 -0.00010 0.00002
Br30 0.00049 0.00148 0.00141
Br31 0.00089 0.00124 -0.00116
Br32 -0.00147 0.00043 -0.00203
Pb1 -0.00646 0.00002 -0.00237
Pb2 -0.00590 0.00046 0.00096
Pb3 -0.00168 -0.00096 0.00064
Pb4 -0.00520 -0.00444 0.00321
Pb5 0.00238 -0.00208 -0.00376
Pb6 -0.00193 0.00102 0.00409
Pb7 0.00153 0.00377 -0.00106
Pb8 -0.00593 -0.00057 0.00353
Pb9 0.00332 -0.00591 -0.00160
Pb10 -0.00098 -0.00084 -0.00241
Pb11 0.00280 0.00096 0.00190

K16 moved by -0.00646 0.01354 -0.00001
O1 0.00152 -0.00129 -0.00067
O2 0.00205 0.00861 -0.00450
O3 -0.00025 -0.00248 0.00292
O4 0.00192 0.00374 -0.00300
K1 -0.00090 -0.00044 -0.00099
K2 0.00103 -0.00071 -0.00076
K3 -0.00085 0.00198 0.00044
K4 0.00038 0.00033 0.00143
K5 0.00006 -0.00050 -0.00066
K6 0.00049 0.00193 -0.00273
K7 -0.00056 0.00121 0.00149
K8 -0.00034 0.00080 -0.00034
K9 0.00133 -0.00008 -0.00075
K10 0.00056 -0.00115 -0.00029
K11 -0.00242 0.00108 0.00162
K12 0.00213 -0.00237 -0.00059
K13 -0.00137 0.00033 0.00143
K14 -0.00039 -0.00125 0.00089
K15 -0.00007 -0.00094 0.00097
K16 0.01600 -0.01778 -0.00274
Ca1 -0.00291 0.00170 0.00045
Br1 -0.00082 -0.00090 -0.00023
Br2 -0.00158 0.00220 0.00135
Br3 0.00018 -0.00090 -0.00062
Br4 0.00077 0.00165 0.00031
Br5 -0.00137 0.00104 0.00035
Br6 0.00057 -0.00038 -0.00053
Br7 -0.00087 0.00061 0.00082
Br8 0.00041 0.00064 0.00011
Br9 -0.00041 0.00051 -0.00065
Br10 0.00051 0.00025 -0.00144
Br11 -0.00068 0.00104 -0.00028
Br12 0.00100 -0.00141 0.00007
Br13 -0.00074 -0.00054 0.00027
Br14 -0.00086 0.00040 0.00028
Br15 -0.00565 0.00469 -0.00178
Br16 -0.00065 -0.00086 -0.00107
Br17 0.00121 -0.00163 -0.00034
Br18 0.00033 0.00141 0.00021
Br19 0.00013 -0.00048 0.00054
Br20 0.00009 -0.00038 0.00085
Br21 0.00031 0.00046 -0.00034
Br22 -0.00099 -0.00152 0.00076
Br23 0.00041 0.00764 0.00270
Br24 0.00062 -0.00041 0.00060
Br25 0.00007 0.00013 0.00008
Br26 0.00031 -0.00183 -0.00042
Br27 -0.00095 -0.00017 0.00044
Br28 -0.00022 -0.00043 0.00099
Br29 0.00046 -0.00020 -0.00007
Br30 0.00061 0.00126 0.00088
Br31 0.00090 0.00139 -0.00085
Br32 -0.00126 0.00144 -0.00236
Pb1 -0.00282 0.00048 -0.00186
Pb2 -0.00464 -0.00044 0.00191
Pb3 -0.00134 -0.00110 0.00067
Pb4 -0.00192 -0.00579 0.00291
Pb5 0.00146 -0.00010 -0.00088
Pb6 -0.00043 0.00151 0.00321
Pb7 0.00151 0.00378 -0.00084
Pb8 -0.00588 -0.00053 0.00353
Pb9 0.00325 -0.00596 -0.00154
Pb10 -0.00065 -0.00031 -0.00223
Pb11 0.00220 0.00102 0.00089

K16 moved by 0.00646 -0.01354 0.00001
O1 -0.00038 -0.00156 -0.00050
O2 0.00196 0.00859 -0.00455
O3 -0.00046 -0.00263 0.00272
O4 -0.00059 0.00243 -0.00070
K1 -0.00105 -0.00051 -0.00130
K2 0.00106 -0.00090 -0.00064
K3 0.00133 -0.00302 0.00084
K4 -0.00021 0.00094 0.00196
K5 -0.00069 -0.00109 -0.00096
K6 -0.00117 -0.00235 0.00021
K7 0.00174 0.00067 -0.00101
K8 -0.00041 0.00095 -0.00033
K9 -0.00064 -0.00194 -0.00007
K10 0.00115 0.00047 0.00250
K11 0.00302 -0.00038 -0.00129
K12 0.00227 -0.00248 -0.00070
K13 -0.00239 0.00253 0.00211
K14 -0.00029 -0.00216 -0.00044
K15 0.00008 -0.00096 0.00019
K16 -0.01507 0.01973 0.00442
Ca1 0.00040 -0.00082 0.00143
Br1 -0.00083 -0.00081 -0.00004
Br2 0.00035 -0.00005 -0.00311
Br3 -0.00005 0.00107 -0.00341
Br4 0.00072 0.00222 0.00077
Br5 -0.00004 0.00046 0.00125
Br6 0.00105 -0.00216 -0.00047
Br7 -0.00061 0.00077 0.00059
Br8 0.00045 0.00065 0.00029
Br9 -0.00048 0.00136 -0.00053
Br10 -0.00009 -0.00062 -0.00194
Br11 -0.00151 -0.00110 -0.00062
Br12 0.00019 -0.00151 -0.00045
Br13 -0.00002 0.00097 -0.00002
Br14 -0.00030 0.00032 0.00075
Br15 0.00776 -0.00480 0.00043
Br16 -0.00077 -0.00106 -0.00096
Br17 0.00031 -0.00086 -0.00029
Br18 0.00078 0.00157 -0.00013
Br19 0.00000 -0.00084 0.00132
Br20 -0.00050 0.00147 0.00083
Br21 -0.00007 0.00117 0.00002
Br22 -0.00070 -0.00208 0.00061
Br23 0.00033 -0.00457 -0.00541
Br24 0.00019 0.00298 0.00186
Br25 0.00094 -0.00031 0.00072
Br26 -0.00014 -0.00172 -0.00083
Br27 -0.00090 -0.00026 0.00036
Br28 -0.00076 0.00025 0.00051
Br29 0.00052 -0.00011 0.00009
Br30 0.00044 0.00166 0.00153
Br31 0.00081 0.00125 -0.00118
Br32 0.00146 -0.00404 0.00062
Pb1 0.00317 -0.00060 -0.00180
Pb2 -0.00118 0.00185 0.00179
Pb3 -0.00155 -0.00070 0.00075
Pb4 -0.00005 -0.00202 0.00178
Pb5 -0.00012 -0.00352 -0.00450
Pb6 0.00033 0.00115 0.00322
Pb7 0.00168 0.00376 -0.00104
Pb8 -0.00554 -0.00051 0.00381
Pb9 0.00323 -0.00589 -0.00145
Pb10 -0.00117 -0.00091 -0.00249
Pb11 0.00297 0.00058 0.00285

K16 moved by -0.00284 -0.00418 0.01412
O1 0.00067 -0.00172 -0.00009
O2 0.00213 0.00894 -0.00528
O3 -0.00030 -0.00238 0.00234
O4 0.00081 0.00167 -0.00011
K1 -0.00096 -0.00042 -0.00067
K2 0.00107 -0.00090 -0.00028
K3 0.00025 -0.00083 -0.00031
K4 -0.00070 -0.00009 0.00276
K5 -0.00037 -0.00101 -0.00098
K6 -0.00052 -0.00244 -0.00132
K7 -0.00028 0.00175 0.00043
K8 -0.00044 0.00084 0.00023
K9 0.00060 -0.00146 -0.00139
K10 0.00292 -0.00051 0.00249
K11 -0.00128 0.00157 -0.00056
K12 0.00217 -0.00242 -0.00018
K13 -0.00131 0.00151 0.00455
K14 -0.00031 -0.00153 0.00072
K15 -0.00010 -0.00080 0.00159
K16 0.00436 0.00121 -0.02090
Ca1 -0.00037 -0.00014 0.00102
Br1 -0.00082 -0.00099 -0.00065
Br2 -0.00243 0.00128 0.00615
Br3 -0.00028 0.00127 -0.00284
Br4 0.00075 0.00217 0.00122
Br5 -0.00137 0.00052 0.00233
Br6 0.00231 -0.00171 0.00167
Br7 -0.00060 0.00078 0.00028
Br8 0.00033 0.00070 -0.00027
Br9 -0.00056 0.00111 -0.00062
Br10 0.00045 -0.00032 -0.00131
Br11 -0.00275 -0.00094 0.00136
Br12 0.00079 -0.00169 -0.00049
Br13 -0.00071 -0.00020 0.00037
Br14 -0.00074 0.00031 0.00018
Br15 0.00167 -0.00047 0.00026
Br16 -0.00054 -0.00090 -0.00142
Br17 0.00073 -0.00088 0.00042
Br18 0.00064 0.00197 -0.00045
Br19 0.00015 -0.00090 0.00021
Br20 -0.00010 0.00066 0.00078
Br21 0.00033 0.00076 -0.00040
Br22 -0.00125 -0.00158 -0.00002
Br23 0.00042 0.00372 0.00233
Br24 0.00060 0.00108 0.00229
Br25 0.00012 -0.00023 0.00015
Br26 0.00058 -0.00168 -0.00132
Br27 -0.00104 -0.00021 -0.00010
Br28 -0.00069 -0.00008 0.00065
Br29 0.00058 -0.00021 -0.00046
Br30 0.00057 0.00120 0.00063
Br31 0.00086 0.00123 -0.00193
Br32 0.00067 -0.00295 0.00144
Pb1 -0.00172 0.00017 -0.00308
Pb2 -0.00199 0.00183 0.00081
Pb3 -0.00143 -0.00104 0.00114
Pb4 -0.00274 -0.00329 0.00005
Pb5 0.00208 0.00075 -0.00357
Pb6 -0.00227 0.00087 0.00501
Pb7 0.00164 0.00378 0.00019
Pb8 -0.00578 -0.00054 0.00428
Pb9 0.00347 -0.00597 -0.00052
Pb10 -0.00089 -0.00085 -0.00193
Pb11 0.00295 0.00064 0.00308

K16 moved by 0.00284 0.00418 -0.01412
O1 0.00047 -0.00113 -0.00109
O2 0.00188 0.00827 -0.00377
O3 -0.00041 -0.00273 0.00331
O4 0.00052 0.00450 -0.00359
K1 -0.00100 -0.00053 -0.00162
K2 0.00101 -0.00071 -0.00112
K3 0.00022 -0.00017 0.00158
K4 0.00086 0.00135 0.00064
K5 -0.00026 -0.00058 -0.00064
K6 -0.00018 0.00202 -0.00118
K7 0.00146 0.00013 0.00007
K8 -0.00031 0.00091 -0.00089
K9 0.00010 -0.00056 0.00057
K10 -0.00118 -0.00018 -0.00028
K11 0.00191 -0.00086 0.00087
K12 0.00224 -0.00243 -0.00111
K13 -0.00246 0.00135 -0.00105
K14 -0.00036 -0.00187 -0.00026
K15 0.00011 -0.00109 -0.00043
K16 -0.00297 0.00017 0.02216
Ca1 -0.00213 0.00102 0.00087
Br1 -0.00082 -0.00072 0.00037
Br2 0.00111 0.00102 -0.00755
Br3 0.00041 -0.00109 -0.00118
Br4 0.00075 0.00170 -0.00014
Br5 -0.00006 0.00095 -0.00074
Br6 -0.00053 -0.00076 -0.00287
Br7 -0.00088 0.00060 0.00113
Br8 0.00052 0.00059 0.00067
Br9 -0.00033 0.00075 -0.00056
Br10 -0.00003 -0.00005 -0.00207
Br11 0.00044 0.00083 -0.00225
Br12 0.00040 -0.00123 0.00010
Br13 -0.00005 0.00062 -0.00012
Br14 -0.00042 0.00042 0.00085
Br15 -0.00007 0.00058 -0.00167
Br16 -0.00087 -0.00102 -0.00062
Br17 0.00079 -0.00162 -0.00105
Br18 0.00047 0.00101 0.00053
Br19 -0.00002 -0.00041 0.00164
Br20 -0.00031 0.00043 0.00089
Br21 -0.00008 0.00087 0.00008
Br22 -0.00044 -0.00202 0.00139
Br23 0.00035 -0.00045 -0.00483
Br24 0.00022 0.00152 0.00019
Br25 0.00088 0.00005 0.00065
Br26 -0.00041 -0.00188 0.00007
Br27 -0.00080 -0.00022 0.00091
Br28 -0.00029 -0.00011 0.00085
Br29 0.00039 -0.00011 0.00047
Br30 0.00048 0.00173 0.00178
Br31 0.00085 0.00141 -0.00010
Br32 -0.00037 0.00030 -0.00308
Pb1 0.00204 -0.00029 -0.00059
Pb2 -0.00382 -0.00041 0.00290
Pb3 -0.00146 -0.00076 0.00027
Pb4 0.00077 -0.00453 0.00467
Pb5 -0.00074 -0.00436 -0.00185
Pb6 0.00219 0.00180 0.00141
Pb7 0.00155 0.00377 -0.00207
Pb8 -0.00564 -0.00050 0.00306
Pb9 0.00302 -0.00588 -0.00247
Pb10 -0.00093 -0.00036 -0.00278
Pb11 0.00223 0.00096 0.00067

Ca1 moved by 0.01500 0.00000 0.00001
O1 0.02596 0.01966 0.00023
O2 0.00218 0.00866 -0.00466
O3 -0.00042 -0.00254 0.00285
O4 0.00253 -0.00074 -0.00109
K1 -0.00113 -0.00057 -0.00113
K2 0.00194 -0.00099 -0.00334
K3 -0.00094 0.00079 0.00314
K4 0.00011 0.00054 0.00183
K5 -0.00001 -0.00084 -0.00124
K6 0.00381 0.00042 -0.00098
K7 0.00121 0.00353 0.00043
K8 -0.00006 0.00099 -0.00021
K9 0.00071 -0.00268 -0.00201
K10 0.00100 -0.00035 0.00108
K11 -0.00098 0.00054 0.00200
K12 0.00249 -0.00236 -0.00071
K13 -0.00039 0.00000 0.00012
K14 -0.00351 -0.00281 0.00053
K15 0.00000 -0.00097 0.00095
K16 0.00239 -0.00017 0.00170
Ca1 -0.08751 -0.03204 0.00095
Br1 -0.00071 -0.00086 0.00044
Br2 -0.00076 0.00108 -0.00134
Br3 0.00012 0.00038 -0.00201
Br4 -0.00061 0.00168 0.00084
Br5 -0.00191 0.00109 0.00150
Br6 -0.00182 -0.00203 -0.00024
Br7 -0.00081 0.00068 0.00072
Br8 -0.00116 0.00068 -0.00127
Br9 0.01010 -0.00342 -0.00042
Br10 0.00050 -0.00039 -0.00090
Br11 -0.00016 0.00106 -0.00079
Br12 0.00185 -0.00412 0.00038
Br13 -0.00058 0.00003 0.00032
Br14 -0.00002 0.00108 0.00029
Br15 0.00027 -0.00101 -0.00071
Br16 -0.00080 -0.00103 -0.00103
Br17 0.00625 -0.00252 -0.00815
Br18 -0.00174 0.00109 0.00043
Br19 -0.00003 -0.00100 0.00138
Br20 0.01271 0.01173 -0.00194
Br21 0.00022 0.00071 -0.00021
Br22 -0.00076 -0.00175 0.00062
Br23 0.00147 0.00233 -0.00140
Br24 -0.00079 0.00114 -0.00088
Br25 0.00019 0.00008 0.00027
Br26 0.00417 -0.00078 -0.00004
Br27 -0.00061 -0.00005 0.00075
Br28 -0.00043 -0.00021 0.00058
Br29 0.00029 -0.00002 -0.00100
Br30 0.00060 0.00151 0.00113
Br31 0.00133 0.00101 -0.00198
Br32 0.01777 -0.00872 0.00445
Pb1 -0.00045 0.00085 -0.00286
Pb2 -0.01378 0.00387 0.00039
Pb3 -0.00117 -0.00100 0.00016
Pb4 0.00579 0.00394 -0.00703
Pb5 0.00227 -0.00210 -0.00185
Pb6 0.00984 0.01142 0.01644
Pb7 0.00113 0.00329 -0.00093
Pb8 -0.00574 -0.00047 0.00369
Pb9 0.00288 -0.00595 -0.00162
Pb10 0.00320 -0.00222 0.00122
Pb11 0.00249 0.00083 0.00216

Ca1 moved by -0.01500 0.00000 -0.00001
O1 -0.02557 -0.02406 -0.00145
O2 0.00183 0.00854 -0.00440
O3 -0.00029 -0.00257 0.00280
O4 -0.00120 0.00690 -0.00260
K1 -0.00083 -0.00038 -0.00116
K2 0.00015 -0.00062 0.00193
K3 0.00139 -0.00181 -0.00186
K4 0.00006 0.00073 0.00156
K5 -0.00061 -0.00075 -0.00039
K6 -0.00448 -0.00085 -0.00152
K7 -0.00003 -0.00164 0.00006
K8 -0.00069 0.00076 -0.00045
K9 -0.00001 0.00066 0.00120
K10 0.00072 -0.00034 0.00114
K11 0.00160 0.00018 -0.00168
K12 0.00192 -0.00249 -0.00058
K13 -0.00336 0.00285 0.00341
K14 0.00284 -0.00061 -0.00007
K15 0.00001 -0.00092 0.00021
K16 -0.00118 0.00180 -0.00031
Ca1 0.08543 0.03421 0.00090
Br1 -0.00093 -0.00084 -0.00071
Br2 -0.00047 0.00106 -0.00049
Br3 0.00001 -0.00022 -0.00200
Br4 0.00210 0.00219 0.00024
Br5 0.00048 0.00038 0.00008
Br6 0.00344 -0.00050 -0.00078
Br7 -0.00067 0.00070 0.00069
Br8 0.00201 0.00061 0.00167
Br9 -0.01203 0.00579 -0.00096
Br10 -0.00008 0.00002 -0.00248
Br11 -0.00205 -0.00113 -0.00011
Br12 -0.00067 0.00120 -0.00077
Br13 -0.00019 0.00040 -0.00007
Br14 -0.00113 -0.00036 0.00074
Br15 0.00138 0.00109 -0.00070
Br16 -0.00061 -0.00089 -0.00101
Br17 -0.00467 0.00001 0.00755
Br18 0.00284 0.00189 -0.00034
Br19 0.00016 -0.00032 0.00048
Br20 -0.01266 -0.00998 0.00345
Br21 0.00002 0.00091 -0.00011
Br22 -0.00093 -0.00185 0.00075
Br23 -0.00070 0.00099 -0.00108
Br24 0.00160 0.00146 0.00333
Br25 0.00081 -0.00026 0.00053
Br26 -0.00399 -0.00278 -0.00108
Br27 -0.00123 -0.00039 0.00006
Br28 -0.00055 0.00003 0.00092
Br29 0.00069 -0.00030 0.00102
Br30 0.00045 0.00142 0.00128
Br31 0.00038 0.00164 -0.00003
Br32 -0.01642 0.00527 -0.00566
Pb1 0.00078 -0.00096 -0.00081
Pb2 0.00794 -0.00239 0.00330
Pb3 -0.00173 -0.00080 0.00126
Pb4 -0.00778 -0.01182 0.01181
Pb5 -0.00094 -0.00151 -0.00354
Pb6 -0.01000 -0.00891 -0.01017
Pb7 0.00205 0.00428 -0.00095
Pb8 -0.00568 -0.00057 0.00365
Pb9 0.00361 -0.00591 -0.00135
Pb10 -0.00503 0.00100 -0.00594
Pb11 0.00268 0.00077 0.00157

Ca1 moved by -0.00646 0.01354 -0.00001
O1 0.00829 0.02726 -0.00083
O2 0.00198 0.00867 -0.00472
O3 -0.00006 -0.00239 0.00279
O4 -0.00215 0.00190 0.00184
K1 -0.00101 -0.00030 -0.00129
K2 0.00083 -0.00195 -0.00131
K3 0.00164 0.00139 0.00334
K4 -0.00002 0.00078 0.00149
K5 -0.00076 -0.00080 -0.00023
K6 -0.00187 -0.00240 -0.00051
K7 0.00126 0.00277 0.00032
K8 -0.00032 0.00067 -0.00039
K9 -0.00094 0.00075 0.00148
K10 0.00085 -0.00031 0.00100
K11 0.00124 -0.00046 -0.00174
K12 0.00222 -0.00213 -0.00065
K13 -0.00348 0.00300 0.00340
K14 -0.00080 0.00246 -0.00373
K15 0.00006 -0.00095 0.00019
K16 -0.00075 0.00222 -0.00012
Ca1 0.00622 -0.07775 0.00093
Br1 -0.00085 -0.00061 0.00053
Br2 -0.00052 0.00120 -0.00054
Br3 0.00001 -0.00013 -0.00259
Br4 0.00076 0.00012 -0.00007
Br5 -0.00071 0.00130 0.00110
Br6 0.00073 -0.00118 -0.00043
Br7 -0.00076 0.00062 0.00066
Br8 0.00134 0.00024 0.00156
Br9 -0.00793 0.00949 -0.00056
Br10 0.00031 0.00016 -0.00098
Br11 -0.00127 -0.00120 0.00018
Br12 -0.00151 -0.00143 -0.00210
Br13 -0.00008 0.00004 0.00009
Br14 -0.00043 -0.00108 0.00036
Br15 0.00026 -0.00072 -0.00079
Br16 -0.00063 -0.00085 -0.00084
Br17 -0.00158 0.00463 0.00655
Br18 0.00110 0.00266 0.00027
Br19 -0.00003 -0.00150 0.00108
Br20 0.00385 0.00886 -0.00064
Br21 0.00004 0.00082 -0.00020
Br22 -0.00105 -0.00184 0.00063
Br23 0.00079 -0.00145 -0.00168
Br24 0.00027 0.00218 0.00157
Br25 0.00063 -0.00009 0.00052
Br26 -0.00097 0.00181 0.00197
Br27 -0.00078 -0.00019 0.00014
Br28 -0.00063 -0.00009 0.00088
Br29 0.00061 -0.00001 0.00101
Br30 0.00049 0.00136 0.00129
Br31 0.00089 0.00112 -0.00168
Br32 -0.01535 0.01043 -0.00632
Pb1 0.00055 0.00182 -0.00273
Pb2 0.00124 0.01704 0.00160
Pb3 -0.00151 -0.00114 0.00010
Pb4 0.00493 -0.00657 -0.00460
Pb5 0.00043 -0.00191 -0.00309
Pb6 0.00668 -0.00628 0.00729
Pb7 0.00139 0.00425 -0.00052
Pb8 -0.00580 -0.00053 0.00371
Pb9 0.00346 -0.00647 -0.00078
Pb10 -0.00368 0.00178 -0.00557
Pb11 0.00288 0.00094 0.00236

Ca1 moved by 0.00646 -0.01354 0.00001
O1 -0.00805 -0.03077 -0.00035
O2 0.00203 0.00853 -0.00434
O3 -0.00064 -0.00271 0.00286
O4 0.00352 0.00424 -0.00556
K1 -0.00094 -0.00065 -0.00100
K2 0.00124 0.00034 -0.00008
K3 -0.00115 -0.00241 -0.00205
K4 0.00018 0.00049 0.00190
K5 0.00014 -0.00080 -0.00139
K6 0.00118 0.00197 -0.00199
K7 -0.00008 -0.00089 0.00017
K8 -0.00043 0.00108 -0.00027
K9 0.00162 -0.00277 -0.00228
K10 0.00087 -0.00038 0.00121
K11 -0.00061 0.00118 0.00206
K12 0.00219 -0.00272 -0.00065
K13 -0.00026 -0.00015 0.00012
K14 0.00014 -0.00581 0.00412
K15 -0.00005 -0.00095 0.00097
K16 0.00196 -0.00058 0.00151
Ca1 -0.00844 0.07978 0.00060
Br1 -0.00079 -0.00110 -0.00080
Br2 -0.00071 0.00094 -0.00128
Br3 0.00012 0.00029 -0.00143
Br4 0.00074 0.00376 0.00115
Br5 -0.00072 0.00017 0.00049
Br6 0.00088 -0.00136 -0.00058
Br7 -0.00072 0.00075 0.00075
Br8 -0.00048 0.00105 -0.00116
Br9 0.00624 -0.00728 -0.00078
Br10 0.00010 -0.00053 -0.00241
Br11 -0.00094 0.00113 -0.00108
Br12 0.00271 -0.00150 0.00173
Br13 -0.00069 0.00039 0.00016
Br14 -0.00072 0.00181 0.00068
Br15 0.00139 0.00080 -0.00061
Br16 -0.00079 -0.00107 -0.00120
Br17 0.00311 -0.00718 -0.00716
Br18 0.00001 0.00032 -0.00018
Br19 0.00016 0.00018 0.00078
Br20 -0.00411 -0.00771 0.00230
Br21 0.00021 0.00080 -0.00012
Br22 -0.00064 -0.00176 0.00074
Br23 -0.00002 0.00474 -0.00081
Br24 0.00055 0.00042 0.00090
Br25 0.00037 -0.00009 0.00028
Br26 0.00111 -0.00535 -0.00314
Br27 -0.00106 -0.00024 0.00067
Br28 -0.00035 -0.00009 0.00062
Br29 0.00036 -0.00030 -0.00099
Br30 0.00056 0.00157 0.00111
Br31 0.00081 0.00152 -0.00034
Br32 0.01695 -0.01388 0.00520
Pb1 -0.00023 -0.00194 -0.00093
Pb2 -0.00714 -0.01584 0.00211
Pb3 -0.00139 -0.00066 0.00132
Pb4 -0.00690 -0.00118 0.00927
Pb5 0.00090 -0.00170 -0.00231
Pb6 -0.00668 0.00897 -0.00083
Pb7 0.00180 0.00333 -0.00136
Pb8 -0.00562 -0.00051 0.00364
Pb9 0.00303 -0.00539 -0.00219
Pb10 0.00184 -0.00300 0.00085
Pb11 0.00229 0.00066 0.00138

Ca1 moved by -0.00284 -0.00418 0.01412
O1 -0.00829 -0.01600 0.01109
O2 0.00262 0.00865 -0.00720
O3 0.00107 -0.00182 0.00112
O4 -0.00066 0.00609 -0.00170
K1 -0.00106 -0.00043 -0.00074
K2 -0.00117 -0.00142 0.00132
K3 0.00211 0.00193 -0.00066
K4 0.00000 0.00073 0.00237
K5 -0.00132 -0.00074 0.00144
K6 -0.00069 0.00085 -0.00253
K7 0.00027 -0.00088 -0.00045
K8 -0.00053 0.00091 -0.00003
K9 -0.00094 0.00042 -0.00141
K10 0.00086 -0.00047 0.00176
K11 0.00216 -0.00119 0.00276
K12 0.00210 -0.00258 -0.00023
K13 -0.00216 0.00156 0.00050
K14 0.00149 -0.00592 0.00180
K15 0.00009 -0.00092 0.00120
K16 0.00090 0.00041 0.00070
Ca1 0.02458 0.03545 -0.06917
Br1 -0.00052 -0.00033 -0.00205
Br2 -0.00084 0.00125 -0.00147
Br3 -0.00053 -0.00075 -0.00398
Br4 0.00119 0.00311 0.00172
Br5 0.00027 0.00053 0.00004
Br6 0.00122 -0.00141 0.00212
Br7 -0.00052 0.00060 -0.00005
Br8 0.00069 0.00087 0.00011
Br9 -0.00059 -0.00107 0.00314
Br10 0.00049 0.00058 -0.00349
Br11 -0.00120 0.00034 -0.00055
Br12 0.00162 -0.00117 0.00156
Br13 -0.00005 0.00008 -0.00035
Br14 -0.00078 0.00055 0.00108
Br15 0.00130 0.00083 -0.00064
Br16 -0.00070 -0.00078 -0.00158
Br17 -0.00499 0.00312 0.02587
Br18 0.00126 0.00107 0.00024
Br19 0.00016 -0.00007 0.00100
Br20 -0.00917 -0.00940 0.00692
Br21 0.00004 0.00063 -0.00121
Br22 -0.00167 -0.00234 -0.00037
Br23 -0.00028 0.00226 0.00008
Br24 -0.00082 0.00099 0.00071
Br25 0.00027 0.00026 -0.00045
Br26 -0.00366 -0.00324 0.01564
Br27 -0.00021 -0.00080 -0.00032
Br28 -0.00083 -0.00026 -0.00010
Br29 -0.00015 0.00008 0.00006
Br30 0.00105 0.00036 -0.00118
Br31 -0.00009 0.00101 -0.00144
Br32 0.00422 -0.00579 0.00477
Pb1 0.00004 -0.00174 -0.00144
Pb2 -0.00157 -0.00622 -0.00240
Pb3 -0.00197 -0.00163 0.00336
Pb4 -0.01076 -0.01361 0.00522
Pb5 0.00068 -0.00170 -0.00035
Pb6 0.00523 0.00770 -0.00530
Pb7 0.00114 0.00805 0.00343
Pb8 -0.00626 -0.00045 0.00578
Pb9 0.00380 -0.00648 0.00295
Pb10 -0.00091 -0.00107 -0.00314
Pb11 0.00300 0.00141 0.00414

Ca1 moved by 0.00284 0.00418 -0.01412
O1 0.00928 0.01296 -0.01243
O2 0.00139 0.00855 -0.00185
O3 -0.00178 -0.00329 0.00453
O4 0.00197 0.00008 -0.00196
K1 -0.00089 -0.00052 -0.00155
K2 0.00329 -0.00018 -0.00274
K3 -0.00164 -0.00294 0.00193
K4 0.00017 0.00054 0.00102
K5 0.00070 -0.00085 -0.00306
K6 -0.00001 -0.00129 0.00003
K7 0.00091 0.00276 0.00095
K8 -0.00022 0.00084 -0.00062
K9 0.00163 -0.00244 0.00058
K10 0.00086 -0.00022 0.00045
K11 -0.00151 0.00189 -0.00241
K12 0.00231 -0.00228 -0.00106
K13 -0.00160 0.00130 0.00304
K14 -0.00219 0.00257 -0.00135
K15 -0.00008 -0.00097 -0.00004
K16 0.00030 0.00123 0.00068
Ca1 -0.02673 -0.03476 0.07082
Br1 -0.00113 -0.00138 0.00179
Br2 -0.00039 0.00089 -0.00035
Br3 0.00066 0.00091 -0.00004
Br4 0.00030 0.00076 -0.00063
Br5 -0.00170 0.00094 0.00155
Br6 0.00041 -0.00112 -0.00313
Br7 -0.00096 0.00078 0.00146
Br8 0.00016 0.00042 0.00027
Br9 -0.00023 0.00289 -0.00431
Br10 -0.00006 -0.00094 0.00011
Br11 -0.00102 -0.00042 -0.00034
Br12 -0.00043 -0.00177 -0.00196
Br13 -0.00072 0.00035 0.00060
Br14 -0.00037 0.00018 -0.00006
Br15 0.00035 -0.00075 -0.00076
Br16 -0.00071 -0.00113 -0.00046
Br17 0.00599 -0.00521 -0.02479
Br18 -0.00015 0.00192 -0.00017
Br19 -0.00003 -0.00125 0.00086
Br20 0.00903 0.01079 -0.00522
Br21 0.00021 0.00099 0.00089
Br22 -0.00001 -0.00126 0.00175
Br23 0.00107 0.00107 -0.00256
Br24 0.00164 0.00161 0.00177
Br25 0.00074 -0.00044 0.00125
Br26 0.00384 -0.00060 -0.01824
Br27 -0.00164 0.00038 0.00113
Br28 -0.00015 0.00008 0.00160
Br29 0.00113 -0.00040 -0.00005
Br30 0.00000 0.00257 0.00360
Br31 0.00180 0.00163 -0.00059
Br32 -0.00380 0.00307 -0.00640
Pb1 0.00029 0.00162 -0.00224
Pb2 -0.00423 0.00770 0.00605
Pb3 -0.00092 -0.00017 -0.00195
Pb4 0.00868 0.00570 -0.00053
Pb5 0.00066 -0.00192 -0.00506
Pb6 -0.00529 -0.00503 0.01186
Pb7 0.00205 -0.00051 -0.00533
Pb8 -0.00516 -0.00059 0.00156
Pb9 0.00268 -0.00538 -0.00594
Pb10 -0.00090 -0.00015 -0.00156
Pb11 0.00217 0.00019 -0.00041

Br1 moved by 0.01500 0.00000 0.00001
O1 0.00071 -0.00132 -0.00105
O2 -0.00273 0.01216 -0.00379
O3 -0.00447 -0.00559 0.00508
O4 0.00083 0.00303 -0.00250
K1 0.00088 -0.00188 -0.00086
K2 0.00860 -0.00718 0.00393
K3 0.00027 -0.00052 0.00061
K4 -0.00029 0.00079 0.00172
K5 -0.00001 -0.00114 -0.00075
K6 -0.00036 -0.00020 -0.00133
K7 0.00070 0.00087 0.00025
K8 -0.00092 0.00098 -0.00032
K9 0.00030 -0.00099 -0.00037
K10 0.00130 -0.00030 0.00077
K11 0.00000 0.00022 0.00030
K12 0.00637 0.00133 -0.00126
K13 -0.00185 0.00162 0.00185
K14 0.00174 -0.00232 -0.00279
K15 -0.00075 -0.00087 0.00062
K16 0.00060 0.00082 0.00070
Ca1 -0.00115 0.00045 0.00129
Br1 -0.02885 -0.00051 0.00147
Br2 -0.00043 0.00099 -0.00082
Br3 0.00013 0.00018 -0.00183
Br4 0.00084 0.00179 0.00023
Br5 -0.00081 0.00079 0.00102
Br6 0.00071 -0.00131 -0.00069
Br7 -0.00090 0.00087 0.00072
Br8 0.00337 0.00064 0.00155
Br9 -0.00017 0.00097 -0.00071
Br10 0.00016 -0.00143 -0.00592
Br11 -0.00094 -0.00013 -0.00052
Br12 0.00059 -0.00130 -0.00032
Br13 -0.00043 0.00010 0.00023
Br14 -0.00010 0.00039 0.00020
Br15 0.00065 -0.00002 -0.00075
Br16 0.00022 -0.00176 -0.00200
Br17 0.00077 -0.00114 -0.00042
Br18 0.00126 0.00148 0.00014
Br19 -0.00095 -0.00064 0.00090
Br20 -0.00053 0.00056 0.00100
Br21 0.00041 0.00170 -0.00014
Br22 0.00162 -0.00113 0.00248
Br23 0.00034 0.00155 -0.00151
Br24 0.00058 0.00128 0.00145
Br25 0.00023 -0.00051 0.00344
Br26 0.00001 -0.00123 -0.00109
Br27 -0.00127 -0.00087 0.00016
Br28 -0.00059 -0.00014 0.00083
Br29 0.00277 0.00022 -0.00082
Br30 0.00071 0.00173 0.00150
Br31 0.00144 0.00278 -0.00120
Br32 0.00020 -0.00136 -0.00083
Pb1 0.00005 0.00087 -0.00128
Pb2 -0.00318 0.00069 0.00227
Pb3 0.00453 0.00104 -0.00326
Pb4 -0.00075 -0.00416 0.00323
Pb5 0.00031 -0.00158 -0.00326
Pb6 -0.00016 0.00111 0.00375
Pb7 0.00177 0.00292 -0.00016
Pb8 -0.00453 0.00069 0.00281
Pb9 0.01153 -0.00528 -0.00277
Pb10 -0.00306 -0.00012 -0.00250
Pb11 0.00265 -0.00071 0.00133

Br1 moved by -0.01500 0.00000 -0.00001
O1 0.00043 -0.00153 -0.00012
O2 0.00678 0.00501 -0.00526
O3 0.00377 0.00053 0.00060
O4 0.00049 0.00313 -0.00119
K1 -0.00290 0.00104 -0.00145
K2 -0.00629 0.00528 -0.00510
K3 0.00020 -0.00049 0.00067
K4 0.00046 0.00048 0.00167
K5 -0.00062 -0.00044 -0.00087
K6 -0.00033 -0.00024 -0.00117
K7 0.00047 0.00101 0.00024
K8 0.00017 0.00078 -0.00034
K9 0.00039 -0.00103 -0.00044
K10 0.00041 -0.00039 0.00144
K11 0.00064 0.00049 0.00002
K12 -0.00184 -0.00597 -0.00006
K13 -0.00191 0.00124 0.00168
K14 -0.00243 -0.00106 0.00334
K15 0.00076 -0.00102 0.00055
K16 0.00061 0.00082 0.00070
Ca1 -0.00136 0.00042 0.00059
Br1 0.02705 -0.00103 -0.00190
Br2 -0.00080 0.00115 -0.00100
Br3 0.00000 -0.00002 -0.00219
Br4 0.00066 0.00208 0.00086
Br5 -0.00062 0.00068 0.00056
Br6 0.00091 -0.00123 -0.00032
Br7 -0.00058 0.00051 0.00069
Br8 -0.00246 0.00066 -0.00114
Br9 -0.00072 0.00089 -0.00047
Br10 0.00026 0.00107 0.00258
Br11 -0.00128 0.00005 -0.00037
Br12 0.00060 -0.00163 -0.00006
Br13 -0.00034 0.00033 0.00002
Br14 -0.00105 0.00033 0.00082
Br15 0.00099 0.00010 -0.00065
Br16 -0.00162 -0.00017 -0.00007
Br17 0.00075 -0.00136 -0.00021
Br18 -0.00015 0.00150 -0.00006
Br19 0.00109 -0.00071 0.00093
Br20 0.00011 0.00053 0.00067
Br21 -0.00017 -0.00009 -0.00018
Br22 -0.00331 -0.00247 -0.00112
Br23 0.00044 0.00178 -0.00097
Br24 0.00024 0.00132 0.00103
Br25 0.00077 0.00035 -0.00267
Br26 0.00017 -0.00232 -0.00016
Br27 -0.00058 0.00044 0.00065
Br28 -0.00039 -0.00004 0.00067
Br29 -0.00185 -0.00055 0.00084
Br30 0.00034 0.00120 0.00090
Br31 0.00027 -0.00015 -0.00082
Br32 0.00019 -0.00136 -0.00075
Pb1 0.00028 -0.00099 -0.00240
Pb2 -0.00264 0.00073 0.00142
Pb3 -0.00745 -0.00286 0.00461
Pb4 -0.00122 -0.00365 0.00147
Pb5 0.00103 -0.00203 -0.00214
Pb6 0.00007 0.00156 0.00268
Pb7 0.00142 0.00462 -0.00174
Pb8 -0.00689 -0.00175 0.00455
Pb9 -0.00520 -0.00673 -0.00026
Pb10 0.00124 -0.00110 -0.00224
Pb11 0.00252 0.00232 0.00241

Br1 moved by -0.00646 0.01354 -0.00001
O1 0.00070 -0.00124 -0.00078
O2 0.00064 0.01057 -0.00501
O3 -0.00112 -0.00136 0.00640
O4 0.00058 0.00301 -0.00147
K1 -0.00243 0.00207 -0.00152
K2 -0.00793 0.00756 -0.00652
K3 0.00019 -0.00047 0.00051
K4 0.00007 0.00033 0.00147
K5 -0.00056 -0.00067 -0.00065
K6 -0.00032 -0.00025 -0.00121
K7 0.00025 0.00109 -0.00031
K8 -0.00029 0.00040 -0.00002
K9 0.00039 -0.00100 -0.00052
K10 0.00066 0.00004 0.00082
K11 0.00042 0.00044 0.00006
K12 0.00332 0.00027 -0.00070
K13 -0.00140 0.00089 0.00149
K14 -0.00137 -0.00073 0.00183
K15 0.00032 -0.00058 0.00076
K16 0.00063 0.00078 0.00056
Ca1 -0.00131 0.00067 0.00137
Br1 0.01136 -0.03096 -0.00678
Br2 -0.00078 0.00081 -0.00083
Br3 0.00017 0.00022 -0.00193
Br4 0.00071 0.00201 0.00071
Br5 -0.00074 0.00074 0.00066
Br6 0.00120 -0.00099 -0.00033
Br7 -0.00012 0.00160 0.00002
Br8 -0.00006 0.00027 0.00002
Br9 -0.00049 0.00072 -0.00052
Br10 0.00022 0.00032 -0.00011
Br11 -0.00117 0.00000 -0.00031
Br12 0.00081 -0.00123 -0.00014
Br13 -0.00042 0.00039 0.00014
Br14 -0.00134 0.00037 0.00075
Br15 0.00090 0.00007 -0.00054
Br16 -0.00126 -0.00088 0.00008
Br17 0.00079 -0.00128 -0.00028
Br18 -0.00016 0.00150 -0.00018
Br19 0.00070 0.00497 0.00523
Br20 -0.00003 0.00022 0.00075
Br21 -0.00014 0.00050 -0.00032
Br22 0.00139 -0.00116 0.00226
Br23 0.00034 0.00166 -0.00079
Br24 0.00025 0.00134 0.00109
Br25 0.00013 -0.00022 -0.00262
Br26 0.00106 -0.00039 -0.00174
Br27 -0.00134 0.00070 0.00037
Br28 -0.00012 0.00028 0.00093
Br29 -0.00028 -0.00086 -0.00007
Br30 0.00006 0.00190 0.00115
Br31 0.00150 0.00253 -0.00127
Br32 0.00011 -0.00128 -0.00078
Pb1 0.00023 -0.00037 -0.00230
Pb2 -0.00273 0.00047 0.00155
Pb3 -0.00435 0.00283 0.00482
Pb4 -0.00129 -0.00378 0.00200
Pb5 0.00131 -0.00213 -0.00222
Pb6 -0.00102 0.00086 0.00354
Pb7 0.00190 0.00226 -0.00038
Pb8 -0.00501 -0.00247 0.00300
Pb9 0.00468 -0.00291 -0.00083
Pb10 -0.00021 -0.00026 -0.00246
Pb11 0.00178 -0.00021 0.00208

Br1 moved by 0.00646 -0.01354 0.00001
O1 0.00044 -0.00161 -0.00038
O2 0.00335 0.00666 -0.00404
O3 0.00041 -0.00373 -0.00082
O4 0.00075 0.00315 -0.00221
K1 0.00025 -0.00273 -0.00083
K2 0.01048 -0.00953 0.00548
K3 0.00028 -0.00054 0.00077
K4 0.00010 0.00094 0.00192
K5 -0.00007 -0.00091 -0.00097
K6 -0.00037 -0.00019 -0.00129
K7 0.00092 0.00080 0.00080
K8 -0.00046 0.00135 -0.00064
K9 0.00030 -0.00103 -0.00030
K10 0.00105 -0.00073 0.00139
K11 0.00021 0.00026 0.00026
K12 0.00116 -0.00506 -0.00060
K13 -0.00235 0.00196 0.00203
K14 0.00069 -0.00268 -0.00135
K15 -0.00031 -0.00131 0.00040
K16 0.00058 0.00085 0.00083
Ca1 -0.00120 0.00020 0.00052
Br1 -0.01318 0.02921 0.00618
Br2 -0.00045 0.00133 -0.00100
Br3 -0.00004 -0.00006 -0.00209
Br4 0.00078 0.00186 0.00037
Br5 -0.00069 0.00073 0.00093
Br6 0.00042 -0.00154 -0.00067
Br7 -0.00136 -0.00022 0.00139
Br8 0.00090 0.00102 0.00037
Br9 -0.00040 0.00114 -0.00065
Br10 0.00020 -0.00068 -0.00321
Br11 -0.00104 -0.00007 -0.00058
Br12 0.00038 -0.00169 -0.00024
Br13 -0.00034 0.00003 0.00011
Br14 0.00018 0.00035 0.00028
Br15 0.00074 0.00001 -0.00087
Br16 -0.00014 -0.00104 -0.00214
Br17 0.00073 -0.00122 -0.00035
Br18 0.00128 0.00148 0.00026
Br19 -0.00055 -0.00617 -0.00328
Br20 -0.00038 0.00087 0.00092
Br21 0.00038 0.00111 0.00000
Br22 -0.00309 -0.00245 -0.00090
Br23 0.00044 0.00167 -0.00169
Br24 0.00057 0.00126 0.00138
Br25 0.00087 0.00003 0.00339
Br26 -0.00089 -0.00319 0.00052
Br27 -0.00052 -0.00113 0.00044
Br28 -0.00086 -0.00047 0.00057
Br29 0.00125 0.00055 0.00008
Br30 0.00098 0.00103 0.00126
Br31 0.00022 0.00011 -0.00075
Br32 0.00028 -0.00144 -0.00080
Pb1 0.00011 0.00025 -0.00138
Pb2 -0.00309 0.00095 0.00214
Pb3 0.00141 -0.00461 -0.00341
Pb4 -0.00069 -0.00403 0.00269
Pb5 0.00003 -0.00148 -0.00318
Pb6 0.00093 0.00180 0.00289
Pb7 0.00130 0.00529 -0.00150
Pb8 -0.00640 0.00143 0.00434
Pb9 0.00173 -0.00903 -0.00220
Pb10 -0.00161 -0.00096 -0.00226
Pb11 0.00338 0.00182 0.00166

Br1 moved by -0.00284 -0.00418 0.01412
O1 -0.00020 -0.00212 0.00148
O2 0.00366 0.00829 -0.00625
O3 0.00448 0.00576 0.00023
O4 0.00003 0.00298 0.00047
K1 -0.00002 -0.00220 0.00084
K2 0.00459 -0.00432 0.00269
K3 0.00015 -0.00054 -0.00005
K4 0.00044 0.00047 0.00165
K5 -0.00040 0.00029 -0.00144
K6 -0.00052 -0.00018 -0.00190
K7 0.00024 0.00049 -0.00055
K8 -0.00019 0.00089 0.00045
K9 0.00053 -0.00103 -0.00095
K10 -0.00008 -0.00086 0.00092
K11 0.00095 0.00066 -0.00043
K12 -0.00106 -0.00642 0.00111
K13 -0.00173 0.00126 0.00143
K14 -0.00292 -0.00099 0.00584
K15 0.00025 -0.00099 0.00133
K16 0.00056 0.00071 0.00019
Ca1 -0.00073 0.00131 -0.00083
Br1 0.00585 0.00241 -0.04511
Br2 -0.00059 0.00121 -0.00081
Br3 0.00001 -0.00003 -0.00193
Br4 0.00056 0.00249 0.00183
Br5 -0.00057 0.00069 0.00133
Br6 0.00120 -0.00119 0.00056
Br7 -0.00072 0.00030 0.00036
Br8 0.00059 0.00096 -0.00054
Br9 -0.00081 0.00057 -0.00004
Br10 0.00044 0.00290 0.00892
Br11 -0.00148 0.00014 0.00004
Br12 0.00088 -0.00151 0.00012
Br13 -0.00044 0.00013 0.00024
Br14 -0.00116 0.00083 0.00050
Br15 0.00119 0.00022 -0.00011
Br16 -0.00263 0.00051 -0.00265
Br17 0.00060 -0.00149 0.00052
Br18 0.00100 0.00132 0.00033
Br19 0.00040 0.00279 0.00154
Br20 0.00000 0.00020 0.00244
Br21 -0.00089 -0.00119 -0.00050
Br22 -0.00234 -0.00251 -0.00072
Br23 0.00030 0.00204 -0.00025
Br24 0.00077 0.00115 0.00207
Br25 0.00375 -0.00163 0.00296
Br26 -0.00136 -0.00510 0.00059
Br27 -0.00096 -0.00047 -0.00034
Br28 -0.00035 0.00017 0.00075
Br29 -0.00090 -0.00061 -0.00011
Br30 0.00078 0.00111 0.00007
Br31 0.00068 0.00091 -0.00163
Br32 0.00024 -0.00158 -0.00028
Pb1 0.00049 -0.00216 -0.00424
Pb2 -0.00234 0.00097 0.00018
Pb3 -0.00972 -0.00531 0.01948
Pb4 -0.00130 -0.00333 -0.00089
Pb5 -0.00024 -0.00125 -0.00360
Pb6 0.00076 0.00207 0.00209
Pb7 0.00174 0.00441 0.00090
Pb8 -0.00548 -0.00314 0.00537
Pb9 0.00200 -0.00287 0.00475
Pb10 -0.00029 -0.00102 -0.00311
Pb11 0.00230 0.00241 0.00269

Br1 moved by 0.00284 0.00418 -0.01412
O1 0.00134 -0.00074 -0.00266
O2 0.00029 0.00897 -0.00279
O3 -0.00525 -0.01093 0.00550
O4 0.00130 0.00318 -0.00419
K1 -0.00196 0.00127 -0.00312
K2 -0.00236 0.00260 -0.00405
K3 0.00032 -0.00047 0.00133
K4 -0.00028 0.00081 0.00173
K5 -0.00022 -0.00189 -0.00018
K6 -0.00018 -0.00026 -0.00060
K7 0.00094 0.00139 0.00105
K8 -0.00056 0.00086 -0.00111
K9 0.00016 -0.00099 0.00014
K10 0.00181 0.00018 0.00128
K11 -0.00032 0.00004 0.00075
K12 0.00555 0.00167 -0.00237
K13 -0.00204 0.00160 0.00211
K14 0.00201 -0.00232 -0.00496
K15 -0.00025 -0.00090 -0.00018
K16 0.00065 0.00093 0.00121
Ca1 -0.00177 -0.00044 0.00271
Br1 -0.00781 -0.00391 0.04580
Br2 -0.00064 0.00093 -0.00100
Br3 0.00012 0.00020 -0.00208
Br4 0.00093 0.00137 -0.00076
Br5 -0.00086 0.00078 0.00026
Br6 0.00041 -0.00135 -0.00158
Br7 -0.00076 0.00107 0.00106
Br8 0.00025 0.00034 0.00092
Br9 -0.00009 0.00129 -0.00114
Br10 -0.00003 -0.00332 -0.01247
Br11 -0.00073 -0.00022 -0.00093
Br12 0.00031 -0.00142 -0.00051
Br13 -0.00032 0.00029 0.00002
Br14 0.00000 -0.00010 0.00052
Br15 0.00045 -0.00015 -0.00130
Br16 0.00123 -0.00244 0.00064
Br17 0.00092 -0.00100 -0.00116
Br18 0.00011 0.00167 -0.00026
Br19 -0.00026 -0.00412 0.00028
Br20 -0.00041 0.00089 -0.00076
Br21 0.00114 0.00283 0.00019
Br22 0.00068 -0.00108 0.00212
Br23 0.00048 0.00129 -0.00222
Br24 0.00005 0.00144 0.00041
Br25 -0.00280 0.00147 -0.00221
Br26 0.00152 0.00148 -0.00181
Br27 -0.00089 0.00004 0.00114
Br28 -0.00063 -0.00036 0.00076
Br29 0.00187 0.00030 0.00011
Br30 0.00028 0.00182 0.00235
Br31 0.00104 0.00175 -0.00040
Br32 0.00016 -0.00114 -0.00130
Pb1 -0.00017 0.00208 0.00059
Pb2 -0.00348 0.00046 0.00353
Pb3 0.00729 0.00334 -0.01945
Pb4 -0.00066 -0.00449 0.00563
Pb5 0.00157 -0.00236 -0.00181
Pb6 -0.00084 0.00060 0.00435
Pb7 0.00145 0.00312 -0.00277
Pb8 -0.00593 0.00211 0.00194
Pb9 0.00451 -0.00904 -0.00774
Pb10 -0.00153 -0.00020 -0.00158
Pb11 0.00288 -0.00083 0.00103

Br2 moved by 0.01500 0.00000 0.00001
O1 0.00091 -0.00143 -0.00082
O2 0.00199 0.00852 -0.00450
O3 0.00026 -0.00242 0.00329
O4 0.00146 0.00269 -0.00188
K1 -0.00097 -0.00065 -0.00145
K2 0.00096 -0.00081 -0.00058
K3 0.00032 -0.00032 0.00065
K4 0.00031 -0.00099 0.00179
K5 -0.00132 -0.00082 -0.00095
K6 -0.00003 -0.00033 -0.00092
K7 0.00058 0.00101 0.00035
K8 -0.00023 0.00076 -0.00027
K9 0.00013 -0.00149 -0.00018
K10 0.00358 -0.00105 0.00118
K11 0.01153 -0.00328 0.00590
K12 0.00204 -0.00236 -0.00045
K13 -0.00180 0.00140 0.00175
K14 -0.00033 -0.00170 0.00021
K15 0.00099 -0.00094 0.00005
K16 0.00206 0.00044 -0.00099
Ca1 -0.00140 0.00047 0.00069
Br1 -0.00064 -0.00095 -0.00009
Br2 -0.03030 0.00095 -0.00590
Br3 0.00009 0.00007 -0.00187
Br4 0.00081 0.00212 0.00059
Br5 0.00308 0.00418 -0.00236
Br6 0.00095 -0.00129 -0.00067
Br7 -0.00046 0.00072 0.00066
Br8 0.00037 0.00064 -0.00004
Br9 -0.00037 0.00096 -0.00061
Br10 0.00118 0.00001 -0.00184
Br11 0.00108 0.00230 0.00127
Br12 0.00069 -0.00149 -0.00012
Br13 0.00218 0.00337 -0.00066
Br14 -0.00060 0.00033 0.00056
Br15 0.00146 -0.00035 -0.00103
Br16 0.00050 -0.00082 -0.00158
Br17 0.00136 -0.00162 0.00003
Br18 0.00053 0.00153 -0.00002
Br19 0.00009 -0.00066 0.00092
Br20 -0.00021 0.00050 0.00084
Br21 0.00155 -0.00124 -0.00119
Br22 -0.00118 -0.00402 0.00223
Br23 0.00025 0.00159 -0.00124
Br24 -0.00117 0.00012 0.00077
Br25 0.00374 0.00077 0.00212
Br26 0.00014 -0.00172 -0.00056
Br27 -0.00084 -0.00009 0.00039
Br28 -0.00069 -0.00006 0.00105
Br29 0.00037 -0.00011 -0.00003
Br30 0.00014 0.00140 0.00182
Br31 0.00086 0.00121 -0.00101
Br32 0.00010 -0.00140 -0.00048
Pb1 -0.00143 -0.00064 -0.00168
Pb2 -0.00337 0.00078 0.00152
Pb3 -0.00372 -0.00049 0.00079
Pb4 -0.00227 -0.00342 0.00280
Pb5 0.00417 -0.00023 -0.00169
Pb6 -0.00017 0.00132 0.00331
Pb7 0.00159 0.00366 -0.00109
Pb8 -0.00611 -0.00087 0.00330
Pb9 0.00326 -0.00569 -0.00179
Pb10 -0.00077 -0.00065 -0.00224
Pb11 0.00270 0.00259 0.00197

Br2 moved by -0.01500 0.00000 -0.00001
O1 0.00023 -0.00142 -0.00035
O2 0.00201 0.00868 -0.00455
O3 -0.00097 -0.00270 0.00237
O4 -0.00013 0.00347 -0.00181
K1 -0.00098 -0.00030 -0.00083
K2 0.00112 -0.00080 -0.00082
K3 0.00015 -0.00070 0.00063
K4 -0.00016 0.00225 0.00161
K5 0.00070 -0.00077 -0.00067
K6 -0.00066 -0.00011 -0.00159
K7 0.00060 0.00088 0.00015
K8 -0.00052 0.00099 -0.00039
K9 0.00057 -0.00054 -0.00064
K10 -0.00160 0.00023 0.00106
K11 -0.01150 0.00424 -0.00597
K12 0.00237 -0.00249 -0.00084
K13 -0.00196 0.00146 0.00178
K14 -0.00034 -0.00170 0.00024
K15 -0.00097 -0.00096 0.00109
K16 -0.00087 0.00119 0.00239
Ca1 -0.00111 0.00040 0.00120
Br1 -0.00100 -0.00076 -0.00017
Br2 0.02932 0.00090 0.00450
Br3 0.00004 0.00010 -0.00214
Br4 0.00068 0.00175 0.00049
Br5 -0.00444 -0.00263 0.00387
Br6 0.00067 -0.00124 -0.00035
Br7 -0.00102 0.00066 0.00075
Br8 0.00048 0.00065 0.00043
Br9 -0.00052 0.00091 -0.00057
Br10 -0.00076 -0.00038 -0.00154
Br11 -0.00331 -0.00240 -0.00218
Br12 0.00049 -0.00143 -0.00027
Br13 -0.00297 -0.00298 0.00092
Br14 -0.00055 0.00039 0.00047
Br15 0.00018 0.00043 -0.00038
Br16 -0.00192 -0.00111 -0.00044
Br17 0.00016 -0.00087 -0.00067
Br18 0.00058 0.00146 0.00010
Br19 0.00004 -0.00065 0.00094
Br20 -0.00020 0.00059 0.00084
Br21 -0.00132 0.00289 0.00088
Br22 -0.00053 0.00043 -0.00086
Br23 0.00052 0.00174 -0.00123
Br24 0.00199 0.00245 0.00171
Br25 -0.00268 -0.00092 -0.00128
Br26 0.00003 -0.00184 -0.00069
Br27 -0.00101 -0.00034 0.00042
Br28 -0.00029 -0.00012 0.00045
Br29 0.00060 -0.00020 0.00004
Br30 0.00091 0.00152 0.00059
Br31 0.00085 0.00143 -0.00101
Br32 0.00029 -0.00132 -0.00110
Pb1 0.00176 0.00054 -0.00199
Pb2 -0.00245 0.00064 0.00218
Pb3 0.00083 -0.00130 0.00062
Pb4 0.00030 -0.00439 0.00191
Pb5 -0.00280 -0.00324 -0.00372
Pb6 0.00008 0.00134 0.00312
Pb7 0.00160 0.00389 -0.00079
Pb8 -0.00531 -0.00016 0.00404
Pb9 0.00323 -0.00615 -0.00120
Pb10 -0.00106 -0.00057 -0.00248
Pb11 0.00247 -0.00101 0.00176

Br2 moved by -0.00646 0.01354 -0.00001
O1 0.00052 -0.00148 -0.00086
O2 0.00143 0.00928 -0.00425
O3 -0.00133 -0.00243 0.00270
O4 0.00087 0.00288 -0.00194
K1 -0.00115 -0.00040 -0.00126
K2 0.00106 -0.00080 -0.00061
K3 0.00070 -0.00127 0.00067
K4 -0.00156 -0.00082 0.00185
K5 -0.00069 -0.00057 -0.00095
K6 -0.00056 0.00000 -0.00072
K7 0.00068 0.00084 0.00011
K8 -0.00068 0.00076 -0.00001
K9 -0.00002 -0.00139 0.00002
K10 0.00053 0.00072 0.00131
K11 -0.00929 0.00469 -0.00521
K12 0.00229 -0.00250 -0.00082
K13 -0.00193 0.00150 0.00169
K14 -0.00032 -0.00175 0.00022
K15 -0.00062 0.00025 0.00292
K16 0.00000 0.00211 0.00185
Ca1 -0.00118 0.00055 0.00127
Br1 -0.00097 -0.00111 -0.00012
Br2 0.01219 -0.02660 0.00559
Br3 0.00014 0.00101 -0.00208
Br4 0.00085 0.00223 0.00043
Br5 0.00032 -0.00130 -0.00037
Br6 0.00059 -0.00143 -0.00048
Br7 -0.00067 0.00109 0.00081
Br8 0.00041 0.00059 0.00028
Br9 -0.00046 0.00093 -0.00071
Br10 -0.00017 -0.00048 -0.00152
Br11 0.00107 0.00131 0.00048
Br12 0.00056 -0.00144 -0.00022
Br13 0.00494 0.00674 -0.00180
Br14 -0.00055 0.00034 0.00056
Br15 -0.00010 0.00039 -0.00019
Br16 -0.00026 -0.00109 -0.00117
Br17 0.00043 -0.00112 -0.00059
Br18 0.00060 0.00145 -0.00006
Br19 0.00008 -0.00067 0.00096
Br20 -0.00030 0.00062 0.00066
Br21 -0.00136 0.00279 0.00082
Br22 -0.00397 0.00379 -0.00482
Br23 0.00041 0.00207 -0.00096
Br24 -0.00039 0.00390 -0.00118
Br25 0.00054 -0.00142 0.00053
Br26 0.00001 -0.00166 -0.00074
Br27 -0.00086 -0.00014 0.00045
Br28 -0.00104 0.00066 0.00099
Br29 0.00060 -0.00032 -0.00018
Br30 0.00025 0.00178 0.00215
Br31 0.00058 0.00173 -0.00140
Br32 0.00035 -0.00169 -0.00092
Pb1 0.00015 -0.00132 -0.00113
Pb2 -0.00302 0.00081 0.00169
Pb3 -0.00121 -0.00020 0.00052
Pb4 -0.00085 -0.00312 0.00253
Pb5 -0.00170 0.00643 -0.00019
Pb6 0.00011 0.00140 0.00339
Pb7 0.00197 0.00314 -0.00128
Pb8 -0.00523 -0.00150 0.00305
Pb9 0.00483 -0.00598 -0.00096
Pb10 -0.00106 -0.00055 -0.00220
Pb11 0.00341 -0.00224 0.00140

Br2 moved by 0.00646 -0.01354 0.00001
O1 0.00062 -0.00137 -0.00031
O2 0.00258 0.00792 -0.00480
O3 0.00063 -0.00267 0.00295
O4 0.00046 0.00328 -0.00176
K1 -0.00081 -0.00054 -0.00103
K2 0.00102 -0.00081 -0.00079
K3 -0.00023 0.00026 0.00061
K4 0.00171 0.00203 0.00155
K5 0.00006 -0.00101 -0.00066
K6 -0.00013 -0.00043 -0.00178
K7 0.00050 0.00104 0.00038
K8 -0.00006 0.00099 -0.00065
K9 0.00072 -0.00063 -0.00084
K10 0.00136 -0.00148 0.00092
K11 0.00958 -0.00393 0.00531
K12 0.00211 -0.00235 -0.00047
K13 -0.00183 0.00136 0.00184
K14 -0.00035 -0.00165 0.00023
K15 0.00064 -0.00216 -0.00175
K16 0.00122 -0.00048 -0.00052
Ca1 -0.00133 0.00032 0.00061
Br1 -0.00067 -0.00059 -0.00015
Br2 -0.01352 0.02833 -0.00729
Br3 -0.00001 -0.00086 -0.00193
Br4 0.00064 0.00164 0.00065
Br5 -0.00177 0.00273 0.00197
Br6 0.00103 -0.00110 -0.00054
Br7 -0.00081 0.00029 0.00060
Br8 0.00045 0.00070 0.00011
Br9 -0.00043 0.00093 -0.00047
Br10 0.00059 0.00011 -0.00185
Br11 -0.00328 -0.00136 -0.00137
Br12 0.00063 -0.00149 -0.00016
Br13 -0.00567 -0.00626 0.00203
Br14 -0.00061 0.00038 0.00047
Br15 0.00175 -0.00032 -0.00122
Br16 -0.00115 -0.00082 -0.00087
Br17 0.00110 -0.00138 -0.00004
Br18 0.00051 0.00153 0.00014
Br19 0.00006 -0.00065 0.00090
Br20 -0.00012 0.00047 0.00101
Br21 0.00158 -0.00116 -0.00113
Br22 0.00233 -0.00749 0.00634
Br23 0.00037 0.00126 -0.00152
Br24 0.00121 -0.00124 0.00360
Br25 0.00044 0.00123 0.00027
Br26 0.00017 -0.00189 -0.00050
Br27 -0.00098 -0.00029 0.00036
Br28 0.00006 -0.00085 0.00051
Br29 0.00037 0.00001 0.00019
Br30 0.00080 0.00115 0.00026
Br31 0.00114 0.00091 -0.00062
Br32 0.00004 -0.00103 -0.00066
Pb1 0.00017 0.00120 -0.00254
Pb2 -0.00280 0.00061 0.00200
Pb3 -0.00169 -0.00161 0.00090
Pb4 -0.00113 -0.00470 0.00217
Pb5 0.00328 -0.00952 -0.00520
Pb6 -0.00020 0.00126 0.00304
Pb7 0.00122 0.00441 -0.00061
Pb8 -0.00619 0.00046 0.00429
Pb9 0.00164 -0.00588 -0.00203
Pb10 -0.00077 -0.00067 -0.00252
Pb11 0.00175 0.00386 0.00233

Br2 moved by -0.00284 -0.00418 0.01412
O1 0.00074 -0.00154 0.00023
O2 0.00233 0.00821 -0.00445
O3 -0.00038 -0.00286 0.00243
O4 0.00029 0.00325 -0.00160
K1 -0.00102 -0.00055 -0.00133
K2 0.00114 -0.00075 -0.00116
K3 -0.00006 -0.00037 0.00076
K4 0.00047 0.00172 0.00292
K5 0.00027 -0.00080 0.00000
K6 -0.00026 0.00001 -0.00207
K7 0.00066 0.00092 -0.00008
K8 -0.00023 0.00115 -0.00089
K9 0.00057 -0.00088 -0.00055
K10 0.00045 -0.00052 0.00252
K11 0.00512 -0.00168 0.00397
K12 0.00231 -0.00251 -0.00092
K13 -0.00188 0.00140 0.00125
K14 -0.00041 -0.00176 -0.00019
K15 -0.00139 -0.00017 0.00829
K16 -0.00078 0.00224 0.00782
Ca1 -0.00163 0.00058 0.00034
Br1 -0.00075 -0.00061 0.00000
Br2 0.00011 0.01391 -0.03300
Br3 -0.00016 0.00002 -0.00289
Br4 0.00066 0.00190 0.00095
Br5 -0.00509 -0.00269 0.00261
Br6 0.00033 -0.00133 0.00004
Br7 -0.00087 0.00058 0.00065
Br8 0.00042 0.00064 0.00112
Br9 -0.00029 0.00086 -0.00018
Br10 0.00017 -0.00030 -0.00261
Br11 -0.00034 0.00051 -0.00062
Br12 0.00073 -0.00136 0.00028
Br13 -0.00213 -0.00203 0.00038
Br14 -0.00053 0.00044 0.00080
Br15 0.00042 0.00024 -0.00078
Br16 -0.00201 -0.00136 -0.00054
Br17 0.00080 -0.00137 -0.00023
Br18 0.00050 0.00135 0.00045
Br19 0.00005 -0.00062 0.00132
Br20 -0.00018 0.00051 0.00120
Br21 -0.00072 0.00127 -0.00040
Br22 0.00288 -0.00786 0.00506
Br23 0.00044 0.00212 -0.00077
Br24 0.00070 -0.00163 0.00198
Br25 0.00127 0.00082 -0.00009
Br26 -0.00002 -0.00182 -0.00001
Br27 -0.00094 -0.00030 0.00064
Br28 -0.00015 -0.00030 -0.00010
Br29 0.00045 -0.00007 0.00084
Br30 0.00091 0.00192 0.00062
Br31 0.00102 0.00105 -0.00037
Br32 0.00077 -0.00140 -0.00023
Pb1 0.00000 0.00039 -0.00166
Pb2 -0.00321 0.00054 0.00113
Pb3 -0.00060 -0.00092 0.00138
Pb4 -0.00015 -0.00437 0.00184
Pb5 0.00004 -0.00439 0.00168
Pb6 0.00015 0.00142 0.00211
Pb7 0.00155 0.00388 -0.00167
Pb8 -0.00547 0.00007 0.00444
Pb9 0.00186 -0.00593 -0.00214
Pb10 -0.00100 -0.00064 -0.00361
Pb11 0.00204 0.00178 0.00311

Br2 moved by 0.00284 0.00418 -0.01412
O1 0.00040 -0.00131 -0.00140
O2 0.00168 0.00899 -0.00461
O3 -0.00033 -0.00225 0.00321
O4 0.00104 0.00290 -0.00209
K1 -0.00094 -0.00039 -0.00095
K2 0.00095 -0.00086 -0.00023
K3 0.00053 -0.00064 0.00052
K4 -0.00032 -0.00047 0.00049
K5 -0.00089 -0.00080 -0.00162
K6 -0.00043 -0.00045 -0.00043
K7 0.00051 0.00097 0.00057
K8 -0.00052 0.00061 0.00022
K9 0.00013 -0.00114 -0.00027
K10 0.00126 -0.00017 -0.00030
K11 -0.00457 0.00240 -0.00363
K12 0.00209 -0.00235 -0.00037
K13 -0.00188 0.00146 0.00228
K14 -0.00027 -0.00165 0.00064
K15 0.00131 -0.00162 -0.00659
K16 0.00207 -0.00078 -0.00685
Ca1 -0.00088 0.00029 0.00154
Br1 -0.00090 -0.00109 -0.00027
Br2 -0.00142 -0.01174 0.03094
Br3 0.00028 0.00015 -0.00113
Br4 0.00084 0.00197 0.00013
Br5 0.00377 0.00424 -0.00107
Br6 0.00129 -0.00120 -0.00105
Br7 -0.00062 0.00079 0.00076
Br8 0.00043 0.00065 -0.00072
Br9 -0.00060 0.00100 -0.00099
Br10 0.00025 -0.00007 -0.00078
Br11 -0.00186 -0.00058 -0.00026
Br12 0.00046 -0.00156 -0.00066
Br13 0.00133 0.00242 -0.00012
Br14 -0.00063 0.00028 0.00022
Br15 0.00122 -0.00016 -0.00062
Br16 0.00058 -0.00056 -0.00149
Br17 0.00072 -0.00112 -0.00040
Br18 0.00061 0.00164 -0.00037
Br19 0.00008 -0.00070 0.00054
Br20 -0.00023 0.00058 0.00047
Br21 0.00097 0.00035 0.00007
Br22 -0.00448 0.00411 -0.00359
Br23 0.00034 0.00121 -0.00170
Br24 0.00012 0.00430 0.00048
Br25 -0.00028 -0.00100 0.00087
Br26 0.00019 -0.00174 -0.00124
Br27 -0.00090 -0.00014 0.00016
Br28 -0.00083 0.00011 0.00159
Br29 0.00052 -0.00024 -0.00083
Br30 0.00015 0.00101 0.00179
Br31 0.00069 0.00159 -0.00165
Br32 -0.00038 -0.00131 -0.00135
Pb1 0.00032 -0.00050 -0.00202
Pb2 -0.00261 0.00088 0.00256
Pb3 -0.00228 -0.00089 0.00005
Pb4 -0.00183 -0.00344 0.00286
Pb5 0.00133 0.00088 -0.00706
Pb6 -0.00023 0.00124 0.00432
Pb7 0.00164 0.00367 -0.00022
Pb8 -0.00595 -0.00110 0.00291
Pb9 0.00461 -0.00592 -0.00084
Pb10 -0.00083 -0.00058 -0.00112
Pb11 0.00313 -0.00017 0.00065

Br3 moved by 0.01500 0.00000 0.00001
O1 0.00111 -0.00157 0.00013
O2 0.00241 0.00900 -0.00414
O3 -0.00025 -0.00192 0.00279
O4 0.00100 0.00285 -0.00142
K1 -0.00123 -0.00051 -0.00103
K2 0.00101 -0.00085 -0.00073
K3 0.00732 -0.00195 -0.00824
K4 0.00792 -0.00539 -0.00213
K5 0.00201 0.00142 -0.00099
K6 -0.00043 -0.00024 -0.00136
K7 0.00065 0.00092 0.00025
K8 -0.00004 0.00094 -0.00016
K9 0.00011 -0.00114 -0.00166
K10 0.00077 -0.00127 0.00115
K11 0.00033 0.00084 0.00049
K12 0.00272 -0.00212 -0.00092
K13 -0.00188 0.00150 0.00156
K14 -0.00032 -0.00177 0.00004
K15 -0.00007 -0.00085 0.00070
K16 0.00100 0.00114 0.00050
Ca1 -0.00120 0.00040 0.00030
Br1 -0.00076 -0.00071 -0.00014
Br2 -0.00059 0.00116 -0.00111
Br3 -0.03803 0.00626 -0.00179
Br4 0.00101 0.00192 0.00086
Br5 -0.00041 0.00093 0.00080
Br6 0.00065 -0.00129 -0.00024
Br7 -0.00139 0.00165 -0.00297
Br8 0.00049 0.00056 0.00036
Br9 -0.00040 0.00120 -0.00022
Br10 0.00034 -0.00016 -0.00202
Br11 0.00049 -0.00090 0.00032
Br12 0.00077 -0.00150 0.00020
Br13 0.00403 0.00154 -0.00039
Br14 -0.00051 0.00029 0.00069
Br15 0.00149 0.00043 -0.00106
Br16 -0.00012 -0.00093 -0.00145
Br17 0.00007 -0.00038 0.00034
Br18 0.00055 0.00151 0.00015
Br19 -0.00004 -0.00071 0.00101
Br20 -0.00025 0.00047 0.00078
Br21 -0.00028 -0.00118 -0.00051
Br22 -0.00183 -0.00070 0.00113
Br23 0.00002 0.00152 -0.00066
Br24 0.00081 0.00107 0.00139
Br25 0.00056 0.00026 0.00005
Br26 0.00011 -0.00165 -0.00027
Br27 -0.00055 -0.00020 0.00060
Br28 0.00675 0.00090 0.00371
Br29 0.00039 -0.00001 0.00025
Br30 0.00094 0.00118 0.00109
Br31 0.00071 0.00233 0.00269
Br32 0.00017 -0.00142 -0.00059
Pb1 -0.00166 0.00012 -0.00199
Pb2 -0.00327 0.00090 0.00108
Pb3 -0.00137 -0.00121 0.00105
Pb4 -0.00133 -0.00430 0.00207
Pb5 -0.00094 -0.00268 -0.00225
Pb6 -0.00026 0.00114 0.00191
Pb7 0.00061 0.00412 -0.00167
Pb8 -0.00704 -0.00146 0.00267
Pb9 0.00312 -0.00698 -0.00170
Pb10 -0.00093 -0.00063 -0.00281
Pb11 0.01491 -0.00189 0.01348

Br3 moved by -0.01500 0.00000 -0.00001
O1 0.00003 -0.00128 -0.00130
O2 0.00158 0.00821 -0.00490
O3 -0.00047 -0.00318 0.00286
O4 0.00032 0.00332 -0.00228
K1 -0.00073 -0.00044 -0.00125
K2 0.00108 -0.00076 -0.00067
K3 -0.00673 0.00089 0.00921
K4 -0.00806 0.00698 0.00574
K5 -0.00268 -0.00313 -0.00061
K6 -0.00026 -0.00019 -0.00113
K7 0.00052 0.00096 0.00024
K8 -0.00071 0.00081 -0.00050
K9 0.00056 -0.00088 0.00082
K10 0.00095 0.00059 0.00106
K11 0.00030 -0.00014 -0.00018
K12 0.00169 -0.00273 -0.00037
K13 -0.00188 0.00136 0.00197
K14 -0.00035 -0.00163 0.00041
K15 0.00008 -0.00105 0.00046
K16 0.00020 0.00050 0.00089
Ca1 -0.00131 0.00047 0.00158
Br1 -0.00088 -0.00100 -0.00013
Br2 -0.00064 0.00097 -0.00071
Br3 0.03821 -0.00621 -0.00265
Br4 0.00049 0.00195 0.00022
Br5 -0.00102 0.00054 0.00079
Br6 0.00097 -0.00124 -0.00077
Br7 -0.00008 -0.00027 0.00439
Br8 0.00036 0.00073 0.00004
Br9 -0.00049 0.00066 -0.00096
Br10 0.00007 -0.00021 -0.00136
Br11 -0.00272 0.00084 -0.00122
Br12 0.00041 -0.00143 -0.00059
Br13 -0.00490 -0.00114 0.00065
Br14 -0.00065 0.00043 0.00033
Br15 0.00015 -0.00035 -0.00035
Br16 -0.00129 -0.00098 -0.00058
Br17 0.00146 -0.00209 -0.00096
Br18 0.00057 0.00148 -0.00007
Br19 0.00017 -0.00061 0.00084
Br20 -0.00016 0.00062 0.00089
Br21 0.00052 0.00282 0.00019
Br22 0.00014 -0.00291 0.00022
Br23 0.00076 0.00181 -0.00182
Br24 0.00000 0.00153 0.00108
Br25 0.00044 -0.00044 0.00075
Br26 0.00006 -0.00190 -0.00097
Br27 -0.00130 -0.00024 0.00021
Br28 -0.00752 -0.00106 -0.00211
Br29 0.00058 -0.00030 -0.00024
Br30 0.00011 0.00175 0.00133
Br31 0.00100 0.00031 -0.00472
Br32 0.00022 -0.00130 -0.00099
Pb1 0.00200 -0.00024 -0.00167
Pb2 -0.00254 0.00052 0.00262
Pb3 -0.00153 -0.00060 0.00037
Pb4 -0.00064 -0.00352 0.00263
Pb5 0.00229 -0.00090 -0.00316
Pb6 0.00017 0.00153 0.00453
Pb7 0.00258 0.00343 -0.00022
Pb8 -0.00437 0.00041 0.00464
Pb9 0.00338 -0.00487 -0.00129
Pb10 -0.00089 -0.00059 -0.00190
Pb11 -0.00964 0.00341 -0.00930

Br3 moved by -0.00646 0.01354 -0.00001
O1 0.00034 -0.00093 -0.00079
O2 0.00164 0.00798 -0.00471
O3 -0.00007 -0.00248 0.00280
O4 0.00036 0.00370 -0.00237
K1 -0.00096 -0.00055 -0.00108
K2 0.00106 -0.00078 -0.00073
K3 -0.00419 0.00071 0.00610
K4 -0.00944 0.00834 0.00672
K5 0.00126 0.00384 -0.00189
K6 -0.00030 -0.00020 -0.00123
K7 0.00050 0.00098 0.00043
K8 -0.00046 0.00112 -0.00054
K9 0.00067 -0.00010 0.00041
K10 -0.00022 -0.00092 0.00066
K11 0.00076 -0.00063 -0.00008
K12 0.00191 -0.00270 -0.00020
K13 -0.00189 0.00133 0.00195
K14 -0.00036 -0.00162 0.00037
K15 0.00030 -0.00140 0.00047
K16 0.00040 -0.00033 0.00161
Ca1 -0.00101 0.00037 0.00045
Br1 -0.00076 -0.00074 -0.00017
Br2 -0.00064 0.00196 -0.00061
Br3 0.02239 -0.02261 -0.00466
Br4 0.00062 0.00187 0.00029
Br5 -0.00060 0.00081 0.00082
Br6 0.00111 -0.00114 -0.00065
Br7 0.00020 -0.00013 0.00070
Br8 0.00033 0.00076 0.00005
Br9 -0.00035 0.00068 -0.00064
Br10 0.00014 0.00026 -0.00143
Br11 -0.00305 0.00079 -0.00138
Br12 0.00043 -0.00139 -0.00048
Br13 -0.00173 -0.00076 0.00036
Br14 -0.00063 0.00042 0.00037
Br15 0.00151 0.00030 -0.00111
Br16 -0.00130 -0.00063 -0.00054
Br17 0.00116 0.00145 0.00271
Br18 0.00056 0.00147 -0.00001
Br19 0.00016 -0.00058 0.00073
Br20 -0.00025 0.00047 0.00089
Br21 -0.00067 0.00286 -0.00194
Br22 0.00097 -0.00151 0.00382
Br23 0.00058 0.00165 -0.00195
Br24 0.00005 0.00143 0.00112
Br25 0.00075 0.00009 0.00039
Br26 0.00008 -0.00186 -0.00064
Br27 -0.00109 -0.00029 0.00029
Br28 -0.00299 -0.00119 0.00022
Br29 0.00050 -0.00014 0.00009
Br30 0.00024 0.00154 0.00126
Br31 0.00091 0.00047 -0.00366
Br32 0.00001 -0.00114 -0.00091
Pb1 0.00125 0.00001 -0.00181
Pb2 -0.00252 0.00035 0.00257
Pb3 -0.00167 -0.00160 0.00077
Pb4 -0.00140 -0.00504 0.00244
Pb5 0.00113 -0.00185 -0.00277
Pb6 0.00002 0.00140 0.00399
Pb7 0.00226 0.00368 -0.00056
Pb8 -0.00495 -0.00008 0.00387
Pb9 0.00251 -0.00511 -0.00162
Pb10 -0.00082 -0.00058 -0.00217
Pb11 -0.00483 0.00790 -0.00638

Br3 moved by 0.00646 -0.01354 0.00001
O1 0.00080 -0.00192 -0.00038
O2 0.00236 0.00922 -0.00434
O3 -0.00064 -0.00264 0.00285
O4 0.00096 0.00246 -0.00133
K1 -0.00099 -0.00040 -0.00120
K2 0.00102 -0.00083 -0.00067
K3 0.00468 -0.00167 -0.00489
K4 0.00909 -0.00673 -0.00301
K5 -0.00201 -0.00556 0.00031
K6 -0.00039 -0.00024 -0.00127
K7 0.00067 0.00091 0.00006
K8 -0.00029 0.00063 -0.00012
K9 0.00002 -0.00191 -0.00122
K10 0.00193 0.00023 0.00155
K11 -0.00013 0.00134 0.00040
K12 0.00249 -0.00216 -0.00109
K13 -0.00187 0.00153 0.00159
K14 -0.00031 -0.00179 0.00008
K15 -0.00029 -0.00049 0.00069
K16 0.00081 0.00196 -0.00021
Ca1 -0.00150 0.00050 0.00143
Br1 -0.00088 -0.00097 -0.00010
Br2 -0.00059 0.00019 -0.00121
Br3 -0.02168 0.02245 0.00021
Br4 0.00087 0.00200 0.00079
Br5 -0.00083 0.00066 0.00077
Br6 0.00051 -0.00139 -0.00036
Br7 -0.00167 0.00151 0.00068
Br8 0.00052 0.00053 0.00035
Br9 -0.00054 0.00118 -0.00054
Br10 0.00027 -0.00063 -0.00195
Br11 0.00080 -0.00085 0.00048
Br12 0.00075 -0.00153 0.00010
Br13 0.00098 0.00118 -0.00011
Br14 -0.00053 0.00031 0.00066
Br15 0.00013 -0.00023 -0.00029
Br16 -0.00012 -0.00129 -0.00149
Br17 0.00035 -0.00399 -0.00340
Br18 0.00055 0.00152 0.00009
Br19 -0.00002 -0.00074 0.00112
Br20 -0.00017 0.00062 0.00078
Br21 0.00094 -0.00128 0.00167
Br22 -0.00264 -0.00208 -0.00242
Br23 0.00020 0.00168 -0.00053
Br24 0.00077 0.00118 0.00135
Br25 0.00025 -0.00027 0.00041
Br26 0.00009 -0.00169 -0.00060
Br27 -0.00076 -0.00014 0.00051
Br28 0.00200 0.00101 0.00128
Br29 0.00047 -0.00017 -0.00007
Br30 0.00081 0.00139 0.00116
Br31 0.00081 0.00216 0.00161
Br32 0.00038 -0.00158 -0.00067
Pb1 -0.00090 -0.00012 -0.00186
Pb2 -0.00330 0.00106 0.00113
Pb3 -0.00122 -0.00020 0.00064
Pb4 -0.00058 -0.00277 0.00226
Pb5 0.00020 -0.00178 -0.00263
Pb6 -0.00011 0.00127 0.00244
Pb7 0.00093 0.00387 -0.00133
Pb8 -0.00646 -0.00094 0.00347
Pb9 0.00397 -0.00674 -0.00137
Pb10 -0.00100 -0.00064 -0.00255
Pb11 0.01003 -0.00622 0.01028

Br3 moved by -0.00284 -0.00418 0.01412
O1 0.00152 -0.00135 0.00128
O2 0.00343 0.00914 -0.00426
O3 -0.00021 -0.00263 0.00221
O4 0.00012 0.00302 -0.00123
K1 -0.00058 -0.00006 -0.00162
K2 0.00107 -0.00093 -0.00117
K3 -0.00629 0.00062 0.01043
K4 -0.00516 0.00485 0.00626
K5 -0.00264 -0.00535 0.00200
K6 -0.00023 -0.00030 -0.00149
K7 0.00095 0.00124 -0.00062
K8 0.00008 0.00023 -0.00095
K9 -0.00160 -0.00160 -0.00169
K10 0.00138 0.00012 0.00249
K11 0.00035 0.00047 0.00113
K12 0.00233 -0.00138 -0.00172
K13 -0.00187 0.00165 0.00100
K14 -0.00039 -0.00180 -0.00061
K15 -0.00011 -0.00094 0.00061
K16 0.00064 0.00256 0.00011
Ca1 -0.00135 -0.00014 -0.00085
Br1 -0.00069 -0.00077 0.00003
Br2 -0.00049 0.00074 -0.00180
Br3 0.00542 0.00286 -0.05486
Br4 0.00091 0.00196 0.00105
Br5 -0.00057 0.00057 0.00021
Br6 0.00055 -0.00155 0.00032
Br7 -0.00375 -0.00109 0.00661
Br8 0.00074 0.00044 0.00082
Br9 -0.00012 0.00135 0.00025
Br10 0.00024 -0.00060 -0.00286
Br11 0.00075 -0.00103 -0.00023
Br12 0.00089 -0.00145 0.00072
Br13 -0.00009 0.00053 -0.00095
Br14 -0.00046 0.00023 0.00110
Br15 -0.00076 -0.00096 -0.00046
Br16 -0.00093 -0.00093 -0.00109
Br17 0.00085 0.00245 0.00167
Br18 0.00050 0.00151 0.00053
Br19 -0.00012 -0.00091 0.00195
Br20 -0.00035 0.00087 0.00180
Br21 0.00022 -0.00259 -0.00120
Br22 -0.00051 0.00094 0.00212
Br23 0.00041 0.00094 0.00072
Br24 -0.00043 0.00171 0.00030
Br25 0.00007 -0.00009 -0.00013
Br26 0.00009 -0.00148 0.00043
Br27 -0.00078 -0.00001 0.00079
Br28 0.00025 0.00059 -0.00228
Br29 0.00027 0.00017 0.00072
Br30 0.00108 0.00121 0.00095
Br31 0.00109 0.00304 0.00509
Br32 0.00022 -0.00130 -0.00044
Pb1 -0.00009 -0.00043 -0.00107
Pb2 -0.00336 0.00077 0.00040
Pb3 -0.00099 -0.00041 0.00145
Pb4 -0.00105 -0.00418 0.00152
Pb5 0.00081 -0.00186 -0.00084
Pb6 -0.00035 0.00100 0.00029
Pb7 0.00000 0.00425 -0.00236
Pb8 -0.00638 -0.00056 0.00481
Pb9 0.00218 -0.00725 -0.00177
Pb10 -0.00102 -0.00064 -0.00366
Pb11 0.01430 -0.00544 0.02800

Br3 moved by 0.00284 0.00418 -0.01412
O1 -0.00038 -0.00150 -0.00245
O2 0.00060 0.00808 -0.00480
O3 -0.00049 -0.00248 0.00344
O4 0.00121 0.00313 -0.00245
K1 -0.00137 -0.00088 -0.00067
K2 0.00102 -0.00069 -0.00022
K3 0.00720 -0.00175 -0.00967
K4 0.00526 -0.00349 -0.00288
K5 0.00193 0.00362 -0.00363
K6 -0.00047 -0.00014 -0.00102
K7 0.00022 0.00064 0.00112
K8 -0.00082 0.00152 0.00030
K9 0.00228 -0.00042 0.00083
K10 0.00034 -0.00080 -0.00028
K11 0.00028 0.00023 -0.00082
K12 0.00207 -0.00347 0.00043
K13 -0.00189 0.00120 0.00253
K14 -0.00028 -0.00160 0.00106
K15 0.00012 -0.00095 0.00056
K16 0.00057 -0.00094 0.00128
Ca1 -0.00115 0.00102 0.00273
Br1 -0.00095 -0.00094 -0.00031
Br2 -0.00074 0.00140 -0.00002
Br3 -0.00638 -0.00226 0.04987
Br4 0.00058 0.00191 0.00003
Br5 -0.00086 0.00091 0.00138
Br6 0.00107 -0.00098 -0.00133
Br7 0.00218 0.00241 -0.00502
Br8 0.00012 0.00085 -0.00042
Br9 -0.00077 0.00051 -0.00142
Br10 0.00018 0.00023 -0.00051
Br11 -0.00297 0.00096 -0.00065
Br12 0.00030 -0.00147 -0.00110
Br13 -0.00063 -0.00009 0.00120
Br14 -0.00070 0.00050 -0.00008
Br15 0.00243 0.00105 -0.00095
Br16 -0.00048 -0.00100 -0.00095
Br17 0.00066 -0.00496 -0.00229
Br18 0.00061 0.00148 -0.00045
Br19 0.00025 -0.00041 -0.00010
Br20 -0.00006 0.00022 -0.00014
Br21 0.00003 0.00420 0.00088
Br22 -0.00118 -0.00451 -0.00075
Br23 0.00037 0.00240 -0.00323
Br24 0.00125 0.00088 0.00218
Br25 0.00093 -0.00009 0.00093
Br26 0.00009 -0.00207 -0.00168
Br27 -0.00106 -0.00041 0.00001
Br28 -0.00127 -0.00078 0.00374
Br29 0.00070 -0.00048 -0.00071
Br30 -0.00002 0.00172 0.00146
Br31 0.00062 -0.00039 -0.00708
Br32 0.00017 -0.00141 -0.00114
Pb1 0.00041 0.00033 -0.00262
Pb2 -0.00246 0.00065 0.00329
Pb3 -0.00190 -0.00139 -0.00003
Pb4 -0.00093 -0.00363 0.00317
Pb5 0.00051 -0.00177 -0.00457
Pb6 0.00026 0.00167 0.00613
Pb7 0.00318 0.00330 0.00047
Pb8 -0.00505 -0.00047 0.00256
Pb9 0.00431 -0.00461 -0.00121
Pb10 -0.00080 -0.00058 -0.00105
Pb11 -0.00823 0.00681 -0.02286

Br4 moved by 0.01500 0.00000 0.00001
O1 -0.00099 -0.00039 0.00002
O2 0.00217 0.00851 -0.00473
O3 -0.00016 -0.00235 0.00248
O4 -0.00098 -0.00121 -0.00115
K1 -0.00109 -0.00050 -0.00103
K2 0.00116 -0.00090 -0.00097
K3 -0.00125 -0.00068 0.00117
K4 0.00012 0.00061 0.00158
K5 -0.00035 -0.00054 -0.00093
K6 0.00099 0.00204 -0.00144
K7 -0.00108 0.00216 -0.00063
K8 -0.00032 0.00097 -0.00027
K9 0.00696 -0.00220 0.00244
K10 0.00069 -0.00031 0.00135
K11 0.00034 0.00018 0.00010
K12 0.00229 -0.00248 -0.00065
K13 -0.00206 0.00129 0.00179
K14 -0.00096 -0.00168 0.00030
K15 0.00002 -0.00096 0.00080
K16 0.00029 0.00069 0.00060
Ca1 -0.00261 -0.00019 0.00095
Br1 -0.00073 -0.00085 -0.00032
Br2 -0.00055 0.00122 -0.00095
Br3 0.00033 0.00007 -0.00178
Br4 -0.01371 0.00306 0.00067
Br5 -0.00083 0.00055 0.00084
Br6 0.00081 -0.00143 -0.00026
Br7 -0.00066 0.00067 0.00068
Br8 -0.00066 0.00095 -0.00078
Br9 0.00088 -0.00043 -0.00152
Br10 0.00031 -0.00183 -0.00265
Br11 -0.00220 0.00109 0.00127
Br12 0.00037 -0.00299 0.00044
Br13 -0.00086 0.00026 0.00060
Br14 -0.00054 0.00056 0.00038
Br15 0.00095 -0.00052 -0.00119
Br16 -0.00085 -0.00094 -0.00111
Br17 0.00107 -0.00164 -0.00022
Br18 0.00012 0.00107 0.00032
Br19 0.00025 -0.00073 0.00109
Br20 0.00161 0.00162 0.00143
Br21 0.00011 0.00073 -0.00028
Br22 -0.00080 -0.00186 0.00060
Br23 0.00141 0.00196 -0.00137
Br24 0.00048 0.00216 0.00022
Br25 0.00048 -0.00007 0.00026
Br26 0.00027 -0.00173 -0.00065
Br27 -0.00093 -0.00018 0.00033
Br28 -0.00038 0.00001 0.00044
Br29 0.00136 -0.00074 -0.00111
Br30 0.00055 0.00148 0.00105
Br31 0.00087 0.00125 -0.00103
Br32 0.00075 -0.00080 -0.00060
Pb1 0.00540 0.00070 -0.00409
Pb2 0.00115 -0.00013 0.00057
Pb3 -0.00148 -0.00102 0.00135
Pb4 -0.00112 -0.00242 0.00142
Pb5 0.00135 -0.00179 -0.00209
Pb6 0.00013 0.00275 0.00380
Pb7 0.00174 0.00365 -0.00082
Pb8 -0.00560 -0.00058 0.00402
Pb9 0.00289 -0.00578 -0.00115
Pb10 0.00075 -0.00028 -0.00152
Pb11 0.00230 0.00088 0.00193

Br4 moved by -0.01500 0.00000 -0.00001
O1 0.00213 -0.00247 -0.00119
O2 0.00184 0.00870 -0.00432
O3 -0.00055 -0.00275 0.00317
O4 0.00234 0.00732 -0.00254
K1 -0.00087 -0.00044 -0.00125
K2 0.00092 -0.00071 -0.00042
K3 0.00173 -0.00033 0.00010
K4 0.00005 0.00066 0.00181
K5 -0.00027 -0.00105 -0.00069
K6 -0.00166 -0.00248 -0.00106
K7 0.00224 -0.00028 0.00113
K8 -0.00042 0.00078 -0.00039
K9 -0.00583 0.00009 -0.00302
K10 0.00102 -0.00038 0.00086
K11 0.00029 0.00053 0.00022
K12 0.00212 -0.00237 -0.00064
K13 -0.00170 0.00157 0.00174
K14 0.00029 -0.00172 0.00016
K15 -0.00001 -0.00093 0.00036
K16 0.00092 0.00094 0.00079
Ca1 0.00010 0.00108 0.00093
Br1 -0.00091 -0.00085 0.00004
Br2 -0.00068 0.00093 -0.00087
Br3 -0.00019 0.00010 -0.00223
Br4 0.01473 0.00095 0.00024
Br5 -0.00060 0.00092 0.00075
Br6 0.00081 -0.00110 -0.00075
Br7 -0.00082 0.00070 0.00073
Br8 0.00152 0.00034 0.00117
Br9 -0.00176 0.00226 0.00033
Br10 0.00011 0.00143 -0.00074
Br11 -0.00001 -0.00116 -0.00215
Br12 0.00082 0.00006 -0.00082
Br13 0.00010 0.00017 -0.00036
Br14 -0.00062 0.00017 0.00064
Br15 0.00070 0.00062 -0.00019
Br16 -0.00056 -0.00098 -0.00093
Br17 0.00045 -0.00086 -0.00041
Br18 0.00099 0.00192 -0.00024
Br19 -0.00012 -0.00059 0.00076
Br20 -0.00205 -0.00055 0.00024
Br21 0.00014 0.00089 -0.00004
Br22 -0.00089 -0.00174 0.00077
Br23 -0.00063 0.00137 -0.00111
Br24 0.00034 0.00042 0.00226
Br25 0.00053 -0.00011 0.00054
Br26 -0.00010 -0.00183 -0.00060
Br27 -0.00092 -0.00025 0.00047
Br28 -0.00060 -0.00019 0.00105
Br29 -0.00040 0.00044 0.00113
Br30 0.00050 0.00145 0.00136
Br31 0.00084 0.00140 -0.00100
Br32 -0.00036 -0.00192 -0.00099
Pb1 -0.00507 -0.00081 0.00038
Pb2 -0.00696 0.00158 0.00311
Pb3 -0.00142 -0.00078 0.00007
Pb4 -0.00086 -0.00538 0.00327
Pb5 -0.00003 -0.00183 -0.00331
Pb6 -0.00022 -0.00008 0.00263
Pb7 0.00145 0.00390 -0.00107
Pb8 -0.00582 -0.00045 0.00333
Pb9 0.00359 -0.00607 -0.00184
Pb10 -0.00258 -0.00093 -0.00321
Pb11 0.00287 0.00072 0.00180

Br4 moved by -0.00646 0.01354 -0.00001
O1 -0.00185 0.00186 -0.00171
O2 0.00168 0.00892 -0.00422
O3 -0.00080 -0.00293 0.00353
O4 -0.00233 0.01702 0.00065
K1 -0.00085 -0.00040 -0.00129
K2 0.00068 -0.00090 -0.00088
K3 0.00053 0.00004 0.00069
K4 -0.00008 0.00082 0.00140
K5 -0.00011 -0.00118 -0.00074
K6 0.00078 0.00642 -0.00121
K7 0.00170 0.00111 0.00093
K8 -0.00038 0.00060 -0.00064
K9 -0.00241 0.00075 -0.00139
K10 0.00125 -0.00048 0.00070
K11 -0.00013 -0.00018 0.00011
K12 0.00210 -0.00223 -0.00067
K13 -0.00206 0.00133 0.00202
K14 0.00007 -0.00144 0.00012
K15 -0.00004 -0.00092 0.00014
K16 0.00056 0.00050 0.00082
Ca1 -0.00091 -0.00122 0.00145
Br1 -0.00099 -0.00084 0.00045
Br2 -0.00048 0.00138 -0.00079
Br3 -0.00006 0.00001 -0.00210
Br4 0.00784 -0.02963 -0.00940
Br5 -0.00124 0.00149 0.00049
Br6 -0.00029 -0.00091 -0.00107
Br7 -0.00093 0.00068 0.00082
Br8 0.00194 0.00010 0.00165
Br9 -0.00257 0.00308 0.00036
Br10 -0.00011 0.00319 0.00057
Br11 0.00095 0.00013 -0.00033
Br12 -0.00021 0.00038 -0.00197
Br13 -0.00005 -0.00053 -0.00054
Br14 -0.00111 -0.00106 0.00044
Br15 -0.00052 0.00035 -0.00076
Br16 -0.00047 -0.00097 -0.00072
Br17 0.00083 -0.00044 -0.00049
Br18 0.00058 0.00211 0.00054
Br19 -0.00016 -0.00068 0.00079
Br20 0.00013 0.00044 0.00073
Br21 0.00024 0.00093 0.00001
Br22 -0.00090 -0.00161 0.00089
Br23 -0.00012 0.00109 -0.00138
Br24 0.00087 0.00167 0.00040
Br25 0.00026 0.00005 0.00048
Br26 0.00007 -0.00139 -0.00068
Br27 -0.00077 -0.00016 0.00056
Br28 -0.00089 -0.00049 0.00136
Br29 -0.00131 0.00103 0.00232
Br30 0.00053 0.00135 0.00131
Br31 0.00084 0.00146 -0.00119
Br32 0.00164 0.00003 -0.00049
Pb1 -0.00275 0.00446 0.00547
Pb2 -0.00293 -0.00099 0.00300
Pb3 -0.00117 -0.00077 -0.00094
Pb4 0.00219 -0.00750 0.00258
Pb5 0.00076 -0.00208 -0.00202
Pb6 0.00114 -0.00114 0.00405
Pb7 0.00122 0.00386 -0.00084
Pb8 -0.00582 -0.00034 0.00299
Pb9 0.00390 -0.00636 -0.00214
Pb10 -0.00051 0.00041 -0.00583
Pb11 0.00299 0.00072 0.00163

Br4 moved by 0.00646 -0.01354 0.00001
O1 0.00297 -0.00470 0.00053
O2 0.00232 0.00829 -0.00483
O3 0.00009 -0.00218 0.00211
O4 0.00359 -0.01056 -0.00421
K1 -0.00111 -0.00054 -0.00100
K2 0.00141 -0.00071 -0.00051
K3 -0.00007 -0.00106 0.00059
K4 0.00025 0.00045 0.00200
K5 -0.00052 -0.00041 -0.00088
K6 -0.00162 -0.00727 -0.00130
K7 -0.00056 0.00079 -0.00045
K8 -0.00036 0.00115 -0.00002
K9 0.00325 -0.00278 0.00065
K10 0.00047 -0.00021 0.00151
K11 0.00076 0.00089 0.00021
K12 0.00230 -0.00262 -0.00062
K13 -0.00170 0.00153 0.00151
K14 -0.00074 -0.00197 0.00033
K15 0.00005 -0.00097 0.00102
K16 0.00065 0.00114 0.00057
Ca1 -0.00161 0.00209 0.00044
Br1 -0.00065 -0.00086 -0.00072
Br2 -0.00076 0.00076 -0.00104
Br3 0.00019 0.00015 -0.00191
Br4 -0.00630 0.03322 0.00999
Br5 -0.00020 -0.00002 0.00111
Br6 0.00191 -0.00163 0.00006
Br7 -0.00055 0.00069 0.00059
Br8 -0.00110 0.00120 -0.00126
Br9 0.00172 -0.00124 -0.00155
Br10 0.00053 -0.00356 -0.00395
Br11 -0.00316 -0.00021 -0.00057
Br12 0.00139 -0.00329 0.00155
Br13 -0.00072 0.00095 0.00079
Br14 -0.00005 0.00179 0.00059
Br15 0.00218 -0.00028 -0.00064
Br16 -0.00095 -0.00095 -0.00132
Br17 0.00069 -0.00205 -0.00014
Br18 0.00054 0.00088 -0.00047
Br19 0.00029 -0.00064 0.00107
Br20 -0.00053 0.00066 0.00095
Br21 0.00000 0.00069 -0.00033
Br22 -0.00079 -0.00199 0.00049
Br23 0.00089 0.00223 -0.00110
Br24 -0.00005 0.00094 0.00206
Br25 0.00075 -0.00023 0.00032
Br26 0.00011 -0.00216 -0.00057
Br27 -0.00107 -0.00028 0.00025
Br28 -0.00009 0.00031 0.00014
Br29 0.00228 -0.00134 -0.00230
Br30 0.00052 0.00157 0.00110
Br31 0.00087 0.00118 -0.00084
Br32 -0.00125 -0.00274 -0.00109
Pb1 0.00301 -0.00435 -0.00871
Pb2 -0.00283 0.00257 0.00063
Pb3 -0.00172 -0.00103 0.00235
Pb4 -0.00415 -0.00031 0.00212
Pb5 0.00058 -0.00154 -0.00339
Pb6 -0.00122 0.00382 0.00239
Pb7 0.00197 0.00369 -0.00105
Pb8 -0.00560 -0.00070 0.00435
Pb9 0.00258 -0.00549 -0.00084
Pb10 -0.00130 -0.00165 0.00110
Pb11 0.00218 0.00088 0.00211

Br4 moved by -0.00284 -0.00418 0.01412
O1 0.00325 -0.00319 -0.00260
O2 0.00106 0.00875 -0.00305
O3 -0.00142 -0.00313 0.00431
O4 0.00256 0.00591 -0.00962
K1 -0.00073 -0.00036 -0.00179
K2 0.00064 -0.00099 -0.00096
K3 0.00098 -0.00032 0.00101
K4 -0.00032 0.00058 0.00102
K5 -0.00051 -0.00103 -0.00106
K6 -0.00133 -0.00373 0.00028
K7 -0.00029 0.00118 0.00133
K8 -0.00056 0.00050 -0.00094
K9 0.00207 -0.00136 0.00218
K10 0.00129 -0.00031 0.00048
K11 0.00013 0.00004 0.00039
K12 0.00188 -0.00224 -0.00125
K13 -0.00165 0.00146 0.00204
K14 0.00026 -0.00160 0.00039
K15 -0.00007 -0.00088 -0.00049
K16 0.00064 0.00068 0.00128
Ca1 -0.00065 0.00064 0.00186
Br1 -0.00109 -0.00082 0.00099
Br2 -0.00063 0.00083 -0.00055
Br3 0.00032 -0.00001 -0.00151
Br4 0.00336 0.00106 -0.02158
Br5 -0.00078 0.00051 0.00079
Br6 0.00090 -0.00117 -0.00150
Br7 -0.00088 0.00067 0.00127
Br8 0.00255 0.00003 0.00225
Br9 -0.00132 0.00132 -0.00115
Br10 -0.00032 0.00524 0.00158
Br11 0.00124 0.00089 -0.00105
Br12 0.00102 -0.00422 0.00059
Br13 -0.00030 -0.00047 0.00140
Br14 -0.00127 -0.00101 0.00063
Br15 -0.00112 0.00066 -0.00170
Br16 -0.00028 -0.00097 -0.00038
Br17 0.00086 -0.00124 -0.00114
Br18 0.00124 0.00271 -0.00027
Br19 0.00008 -0.00066 0.00100
Br20 0.00002 0.00062 0.00027
Br21 0.00023 0.00102 0.00036
Br22 -0.00076 -0.00146 0.00134
Br23 0.00021 0.00156 -0.00215
Br24 -0.00014 0.00029 0.00194
Br25 0.00055 -0.00023 0.00106
Br26 -0.00001 -0.00170 -0.00047
Br27 -0.00092 -0.00029 0.00084
Br28 -0.00102 -0.00042 0.00185
Br29 -0.00321 0.00232 0.00486
Br30 0.00035 0.00159 0.00219
Br31 0.00086 0.00133 -0.00012
Br32 -0.00095 -0.00217 -0.00173
Pb1 -0.00147 -0.00205 0.01376
Pb2 -0.00590 0.00431 0.00702
Pb3 -0.00121 -0.00038 -0.00196
Pb4 -0.00143 -0.00521 0.00546
Pb5 0.00095 -0.00082 -0.00415
Pb6 -0.00056 0.00178 0.00367
Pb7 0.00167 0.00434 -0.00241
Pb8 -0.00540 -0.00058 0.00178
Pb9 0.00456 -0.00652 -0.00323
Pb10 -0.00035 -0.00178 -0.00514
Pb11 0.00311 0.00051 0.00047

Br4 moved by 0.00284 0.00418 -0.01412
O1 -0.00212 0.00035 0.00144
O2 0.00295 0.00845 -0.00600
O3 0.00071 -0.00198 0.00133
O4 -0.00121 0.00012 0.00587
K1 -0.00122 -0.00059 -0.00050
K2 0.00145 -0.00062 -0.00044
K3 -0.00051 -0.00069 0.00027
K4 0.00049 0.00069 0.00238
K5 -0.00011 -0.00056 -0.00055
K6 0.00062 0.00323 -0.00282
K7 0.00145 0.00072 -0.00085
K8 -0.00018 0.00126 0.00027
K9 -0.00132 -0.00066 -0.00299
K10 0.00042 -0.00038 0.00174
K11 0.00050 0.00066 -0.00007
K12 0.00253 -0.00261 -0.00004
K13 -0.00211 0.00140 0.00148
K14 -0.00094 -0.00180 0.00005
K15 0.00008 -0.00101 0.00167
K16 0.00057 0.00096 0.00012
Ca1 -0.00186 0.00022 0.00002
Br1 -0.00055 -0.00089 -0.00126
Br2 -0.00060 0.00131 -0.00128
Br3 -0.00020 0.00017 -0.00251
Br4 -0.00187 0.00242 0.02244
Br5 -0.00065 0.00097 0.00078
Br6 0.00072 -0.00136 0.00050
Br7 -0.00060 0.00071 0.00014
Br8 -0.00173 0.00127 -0.00188
Br9 0.00042 0.00055 -0.00001
Br10 0.00074 -0.00557 -0.00494
Br11 -0.00344 -0.00098 0.00014
Br12 0.00014 0.00136 -0.00100
Br13 -0.00046 0.00090 -0.00114
Br14 0.00012 0.00175 0.00040
Br15 0.00276 -0.00059 0.00029
Br16 -0.00114 -0.00095 -0.00166
Br17 0.00066 -0.00125 0.00050
Br18 -0.00015 0.00026 0.00037
Br19 0.00005 -0.00066 0.00087
Br20 -0.00041 0.00048 0.00142
Br21 0.00002 0.00060 -0.00068
Br22 -0.00093 -0.00214 0.00002
Br23 0.00056 0.00176 -0.00033
Br24 0.00095 0.00230 0.00053
Br25 0.00045 0.00006 -0.00026
Br26 0.00018 -0.00185 -0.00077
Br27 -0.00092 -0.00014 -0.00004
Br28 0.00004 0.00023 -0.00036
Br29 0.00426 -0.00268 -0.00495
Br30 0.00070 0.00134 0.00021
Br31 0.00085 0.00131 -0.00191
Br32 0.00135 -0.00054 0.00015
Pb1 0.00167 0.00237 -0.01682
Pb2 0.00012 -0.00281 -0.00339
Pb3 -0.00168 -0.00142 0.00338
Pb4 -0.00056 -0.00258 -0.00076
Pb5 0.00039 -0.00279 -0.00124
Pb6 0.00048 0.00087 0.00274
Pb7 0.00152 0.00321 0.00052
Pb8 -0.00602 -0.00045 0.00557
Pb9 0.00191 -0.00532 0.00026
Pb10 -0.00143 0.00054 0.00027
Pb11 0.00206 0.00109 0.00327

Br5 moved by 0.01500 0.00000 0.00001
O1 0.00303 -0.00071 -0.00582
O2 0.00217 0.00803 -0.00451
O3 -0.00031 -0.00314 0.00295
O4 0.00441 -0.00351 -0.00152
K1 -0.00063 -0.00062 -0.00096
K2 0.00101 -0.00076 -0.00061
K3 -0.00040 -0.00012 0.00028
K4 -0.00017 0.00026 0.00163
K5 0.00024 -0.00101 -0.00118
K6 0.00163 -0.00070 -0.00086
K7 0.00072 0.00122 0.00038
K8 -0.00034 0.00085 -0.00019
K9 0.00017 -0.00230 -0.00019
K10 0.00175 0.00031 0.00051
K11 -0.00120 -0.00004 -0.00021
K12 0.00210 -0.00244 -0.00050
K13 -0.00174 0.00139 0.00189
K14 -0.00039 -0.00176 0.00034
K15 -0.00011 -0.00125 0.00128
K16 0.00168 0.00057 0.00014
Ca1 -0.00246 -0.00014 0.00159
Br1 -0.00092 -0.00093 -0.00002
Br2 0.00311 0.00399 -0.00395
Br3 0.00037 0.00036 -0.00171
Br4 0.00064 0.00130 0.00026
Br5 -0.03985 0.01722 0.02419
Br6 -0.00027 -0.00139 -0.00104
Br7 -0.00059 0.00087 0.00083
Br8 0.00037 0.00071 -0.00016
Br9 -0.00045 0.00116 -0.00103
Br10 0.00148 -0.00130 -0.00068
Br11 -0.00038 0.00012 -0.00013
Br12 0.00062 -0.00170 -0.00057
Br13 -0.00279 0.00041 0.00162
Br14 -0.00053 0.00043 0.00020
Br15 0.00046 -0.00088 -0.00057
Br16 -0.00053 -0.00104 -0.00109
Br17 0.00244 -0.00087 -0.00084
Br18 0.00039 0.00162 0.00002
Br19 -0.00001 -0.00070 0.00073
Br20 0.00006 0.00059 0.00090
Br21 0.00081 0.00080 -0.00011
Br22 -0.00107 -0.00164 0.00051
Br23 0.00043 0.00182 -0.00114
Br24 0.00784 -0.00266 0.00196
Br25 -0.00075 0.00014 0.00172
Br26 0.00048 -0.00199 -0.00145
Br27 -0.00113 -0.00033 0.00022
Br28 -0.00011 -0.00105 0.00053
Br29 0.00051 -0.00017 -0.00030
Br30 0.00131 0.00003 -0.00307
Br31 0.00112 0.00121 -0.00133
Br32 0.00097 -0.00119 -0.00041
Pb1 -0.00015 0.00197 -0.00311
Pb2 -0.00435 0.00126 0.00293
Pb3 -0.00141 -0.00074 -0.00043
Pb4 0.00089 -0.00292 0.00144
Pb5 0.01945 -0.01000 -0.01747
Pb6 0.00054 0.00124 0.00506
Pb7 0.00104 0.00510 0.00029
Pb8 -0.00547 0.00050 0.00381
Pb9 0.00323 -0.00553 -0.00119
Pb10 -0.00075 -0.00072 -0.00179
Pb11 0.00175 0.00079 0.00194

Br5 moved by -0.01500 0.00000 -0.00001
O1 -0.00185 -0.00212 0.00456
O2 0.00184 0.00918 -0.00455
O3 -0.00040 -0.00198 0.00270
O4 -0.00302 0.00955 -0.00215
K1 -0.00133 -0.00033 -0.00132
K2 0.00108 -0.00085 -0.00078
K3 0.00086 -0.00090 0.00100
K4 0.00034 0.00101 0.00176
K5 -0.00076 -0.00053 -0.00036
K6 -0.00236 0.00029 -0.00172
K7 0.00046 0.00066 0.00012
K8 -0.00041 0.00090 -0.00047
K9 0.00053 0.00028 -0.00063
K10 -0.00002 -0.00101 0.00171
K11 0.00182 0.00075 0.00053
K12 0.00230 -0.00241 -0.00079
K13 -0.00202 0.00147 0.00164
K14 -0.00029 -0.00165 0.00011
K15 0.00012 -0.00065 -0.00012
K16 -0.00053 0.00099 0.00122
Ca1 -0.00006 0.00100 0.00031
Br1 -0.00073 -0.00078 -0.00025
Br2 -0.00440 -0.00190 0.00220
Br3 -0.00024 -0.00019 -0.00231
Br4 0.00086 0.00256 0.00082
Br5 0.03885 -0.01609 -0.02326
Br6 0.00185 -0.00113 0.00006
Br7 -0.00089 0.00051 0.00059
Br8 0.00048 0.00058 0.00056
Br9 -0.00044 0.00071 -0.00015
Br10 -0.00103 0.00090 -0.00268
Br11 -0.00183 -0.00020 -0.00076
Br12 0.00057 -0.00123 0.00018
Br13 0.00202 -0.00004 -0.00140
Br14 -0.00062 0.00029 0.00083
Br15 0.00117 0.00097 -0.00083
Br16 -0.00089 -0.00088 -0.00095
Br17 -0.00088 -0.00162 0.00019
Br18 0.00072 0.00136 0.00006
Br19 0.00014 -0.00062 0.00113
Br20 -0.00047 0.00051 0.00077
Br21 -0.00057 0.00082 -0.00020
Br22 -0.00061 -0.00196 0.00086
Br23 0.00035 0.00151 -0.00134
Br24 -0.00721 0.00538 0.00052
Br25 0.00173 -0.00032 -0.00095
Br26 -0.00031 -0.00157 0.00020
Br27 -0.00071 -0.00010 0.00058
Br28 -0.00087 0.00087 0.00098
Br29 0.00046 -0.00014 0.00031
Br30 -0.00026 0.00290 0.00549
Br31 0.00059 0.00143 -0.00070
Br32 -0.00057 -0.00152 -0.00117
Pb1 0.00048 -0.00205 -0.00058
Pb2 -0.00148 0.00017 0.00077
Pb3 -0.00147 -0.00106 0.00183
Pb4 -0.00273 -0.00495 0.00313
Pb5 -0.01856 0.00686 0.01287
Pb6 -0.00060 0.00142 0.00139
Pb7 0.00215 0.00245 -0.00218
Pb8 -0.00595 -0.00153 0.00353
Pb9 0.00325 -0.00633 -0.00179
Pb10 -0.00107 -0.00050 -0.00293
Pb11 0.00342 0.00081 0.00179

Br5 moved by -0.00646 0.01354 -0.00001
O1 -0.00209 -0.00220 0.00473
O2 0.00149 0.00921 -0.00420
O3 -0.00073 -0.00172 0.00256
O4 -0.00277 0.00951 -0.00248
K1 -0.00133 -0.00028 -0.00142
K2 0.00108 -0.00085 -0.00081
K3 0.00062 -0.00127 0.00104
K4 -0.00021 0.00013 0.00164
K5 -0.00032 0.00052 -0.00024
K6 -0.00184 0.00134 -0.00188
K7 0.00057 0.00049 -0.00009
K8 -0.00044 0.00083 -0.00051
K9 -0.00039 -0.00144 0.00024
K10 0.00078 -0.00186 0.00292
K11 0.00105 0.00108 0.00030
K12 0.00228 -0.00237 -0.00087
K13 -0.00210 0.00144 0.00144
K14 -0.00034 -0.00172 0.00009
K15 0.00011 -0.00045 0.00038
K16 -0.00058 0.00085 0.00056
Ca1 -0.00042 0.00139 0.00074
Br1 -0.00073 -0.00079 -0.00021
Br2 0.00085 -0.00074 -0.00247
Br3 0.00010 0.00012 -0.00222
Br4 0.00063 0.00287 0.00061
Br5 0.03153 -0.02927 -0.02694
Br6 0.00065 -0.00083 0.00147
Br7 -0.00069 0.00060 0.00084
Br8 0.00046 0.00058 0.00049
Br9 -0.00032 0.00058 -0.00047
Br10 -0.00118 0.00065 -0.00274
Br11 -0.00150 0.00027 -0.00082
Br12 0.00053 -0.00120 0.00024
Br13 0.00050 0.00744 0.00308
Br14 -0.00059 0.00031 0.00086
Br15 -0.00021 0.00270 -0.00023
Br16 -0.00070 -0.00076 -0.00099
Br17 0.00013 -0.00210 -0.00054
Br18 0.00070 0.00126 0.00009
Br19 0.00017 -0.00057 0.00128
Br20 -0.00042 0.00056 0.00076
Br21 -0.00027 0.00066 -0.00015
Br22 -0.00072 -0.00166 0.00072
Br23 0.00055 0.00199 -0.00116
Br24 -0.00656 0.00373 0.00011
Br25 0.00135 -0.00098 -0.00090
Br26 -0.00043 -0.00163 0.00025
Br27 -0.00069 -0.00007 0.00067
Br28 -0.00102 0.00098 0.00084
Br29 0.00045 -0.00016 0.00022
Br30 -0.00031 0.00296 0.00577
Br31 0.00056 0.00150 -0.00060
Br32 -0.00004 -0.00167 -0.00097
Pb1 0.00164 -0.00305 0.00009
Pb2 -0.00170 -0.00014 0.00087
Pb3 -0.00154 -0.00090 0.00177
Pb4 -0.00202 -0.00433 0.00304
Pb5 -0.01601 0.01243 0.01409
Pb6 -0.00009 0.00185 0.00115
Pb7 0.00218 0.00244 -0.00236
Pb8 -0.00531 -0.00189 0.00312
Pb9 0.00345 -0.00641 -0.00174
Pb10 -0.00098 -0.00050 -0.00268
Pb11 0.00318 0.00055 0.00160

Br5 moved by 0.00646 -0.01354 0.00001
O1 0.00328 -0.00064 -0.00601
O2 0.00252 0.00800 -0.00485
O3 0.00002 -0.00339 0.00309
O4 0.00413 -0.00344 -0.00120
K1 -0.00062 -0.00067 -0.00087
K2 0.00101 -0.00077 -0.00059
K3 -0.00015 0.00026 0.00024
K4 0.00037 0.00114 0.00174
K5 -0.00029 -0.00212 -0.00137
K6 0.00110 -0.00176 -0.00071
K7 0.00061 0.00139 0.00059
K8 -0.00031 0.00092 -0.00015
K9 0.00110 -0.00056 -0.00106
K10 0.00094 0.00114 -0.00070
K11 -0.00042 -0.00038 0.00001
K12 0.00212 -0.00248 -0.00042
K13 -0.00165 0.00142 0.00209
K14 -0.00034 -0.00168 0.00036
K15 -0.00010 -0.00144 0.00078
K16 0.00177 0.00076 0.00082
Ca1 -0.00210 -0.00053 0.00114
Br1 -0.00092 -0.00092 -0.00006
Br2 -0.00206 0.00290 0.00062
Br3 0.00002 0.00004 -0.00180
Br4 0.00087 0.00098 0.00047
Br5 -0.03241 0.03042 0.02785
Br6 0.00095 -0.00169 -0.00250
Br7 -0.00080 0.00078 0.00057
Br8 0.00040 0.00071 -0.00010
Br9 -0.00057 0.00129 -0.00070
Br10 0.00163 -0.00103 -0.00062
Br11 -0.00070 -0.00035 -0.00007
Br12 0.00065 -0.00173 -0.00063
Br13 -0.00124 -0.00687 -0.00273
Br14 -0.00056 0.00042 0.00016
Br15 0.00187 -0.00269 -0.00119
Br16 -0.00072 -0.00115 -0.00105
Br17 0.00138 -0.00038 -0.00008
Br18 0.00041 0.00172 -0.00001
Br19 -0.00004 -0.00075 0.00058
Br20 0.00001 0.00053 0.00091
Br21 0.00051 0.00097 -0.00017
Br22 -0.00097 -0.00194 0.00066
Br23 0.00023 0.00134 -0.00131
Br24 0.00723 -0.00109 0.00237
Br25 -0.00035 0.00081 0.00167
Br26 0.00061 -0.00192 -0.00150
Br27 -0.00116 -0.00036 0.00014
Br28 0.00004 -0.00117 0.00066
Br29 0.00052 -0.00015 -0.00021
Br30 0.00136 -0.00003 -0.00335
Br31 0.00115 0.00114 -0.00143
Br32 0.00044 -0.00104 -0.00061
Pb1 -0.00133 0.00296 -0.00377
Pb2 -0.00414 0.00158 0.00284
Pb3 -0.00134 -0.00091 -0.00036
Pb4 0.00020 -0.00352 0.00154
Pb5 0.01668 -0.01574 -0.01858
Pb6 0.00002 0.00081 0.00530
Pb7 0.00101 0.00510 0.00047
Pb8 -0.00611 0.00085 0.00422
Pb9 0.00304 -0.00544 -0.00125
Pb10 -0.00084 -0.00072 -0.00204
Pb11 0.00199 0.00105 0.00214

Br5 moved by -0.00284 -0.00418 0.01412
O1 -0.00117 -0.00201 0.00345
O2 0.00177 0.00888 -0.00410
O3 -0.00048 -0.00268 0.00321
O4 -0.00282 0.00957 -0.00266
K1 -0.00131 -0.00068 -0.00199
K2 0.00094 -0.00079 -0.00118
K3 0.00049 -0.00054 0.00112
K4 0.00023 0.00095 0.00188
K5 -0.00006 -0.00063 0.00118
K6 -0.00089 -0.00028 -0.00052
K7 0.00048 0.00051 0.00009
K8 -0.00041 0.00084 -0.00086
K9 0.00112 0.00065 -0.00004
K10 0.00032 0.00062 0.00147
K11 0.00105 0.00026 0.00113
K12 0.00218 -0.00246 -0.00111
K13 -0.00219 0.00127 0.00120
K14 -0.00027 -0.00162 -0.00024
K15 0.00034 -0.00054 -0.00032
K16 -0.00029 -0.00003 0.00198
Ca1 -0.00046 0.00096 0.00036
Br1 -0.00060 -0.00089 0.00041
Br2 -0.00525 -0.00196 0.00105
Br3 -0.00004 0.00001 -0.00261
Br4 0.00086 0.00154 0.00053
Br5 0.02487 -0.01362 -0.03804
Br6 -0.00034 0.00029 0.00255
Br7 -0.00069 0.00082 0.00084
Br8 0.00065 0.00049 0.00095
Br9 -0.00070 0.00068 0.00013
Br10 0.00069 -0.00072 -0.00303
Br11 -0.00156 -0.00014 -0.00120
Br12 0.00049 -0.00117 0.00044
Br13 0.00112 0.00183 -0.00195
Br14 -0.00070 0.00015 0.00110
Br15 0.00103 0.00050 -0.00151
Br16 -0.00052 -0.00113 -0.00070
Br17 -0.00021 -0.00168 -0.00053
Br18 0.00056 0.00124 0.00079
Br19 0.00022 -0.00046 0.00161
Br20 -0.00017 0.00046 0.00100
Br21 -0.00026 0.00094 -0.00019
Br22 -0.00072 -0.00198 0.00098
Br23 0.00040 0.00170 -0.00126
Br24 0.00044 0.00131 -0.00284
Br25 0.00197 -0.00069 0.00498
Br26 -0.00057 -0.00151 0.00068
Br27 -0.00065 -0.00002 0.00088
Br28 -0.00099 0.00087 0.00064
Br29 0.00021 -0.00010 0.00081
Br30 -0.00044 0.00320 0.00619
Br31 0.00054 0.00146 -0.00029
Br32 0.00029 -0.00138 -0.00097
Pb1 0.00040 -0.00125 0.00118
Pb2 -0.00193 0.00033 0.00081
Pb3 -0.00272 -0.00014 0.00089
Pb4 -0.00056 -0.00611 0.00329
Pb5 -0.01658 0.00749 0.02206
Pb6 0.00067 0.00153 0.00060
Pb7 0.00226 0.00235 -0.00304
Pb8 -0.00585 -0.00126 0.00331
Pb9 0.00347 -0.00580 -0.00256
Pb10 -0.00085 -0.00011 -0.00381
Pb11 0.00321 0.00065 0.00178

Br5 moved by 0.00284 0.00418 -0.01412
O1 0.00232 -0.00083 -0.00464
O2 0.00224 0.00833 -0.00496
O3 -0.00022 -0.00243 0.00243
O4 0.00419 -0.00351 -0.00102
K1 -0.00065 -0.00027 -0.00029
K2 0.00115 -0.00082 -0.00021
K3 -0.00002 -0.00048 0.00016
K4 -0.00006 0.00033 0.00151
K5 -0.00054 -0.00094 -0.00278
K6 0.00011 -0.00010 -0.00212
K7 0.00069 0.00137 0.00040
K8 -0.00033 0.00092 0.00021
K9 -0.00043 -0.00268 -0.00079
K10 0.00140 -0.00135 0.00079
K11 -0.00043 0.00044 -0.00081
K12 0.00222 -0.00239 -0.00018
K13 -0.00156 0.00158 0.00233
K14 -0.00040 -0.00179 0.00069
K15 -0.00033 -0.00135 0.00148
K16 0.00149 0.00165 -0.00061
Ca1 -0.00205 -0.00009 0.00152
Br1 -0.00104 -0.00082 -0.00069
Br2 0.00392 0.00405 -0.00283
Br3 0.00017 0.00015 -0.00140
Br4 0.00063 0.00233 0.00055
Br5 -0.02547 0.01458 0.03887
Br6 0.00197 -0.00287 -0.00362
Br7 -0.00079 0.00056 0.00057
Br8 0.00020 0.00080 -0.00056
Br9 -0.00019 0.00119 -0.00131
Br10 -0.00029 0.00036 -0.00035
Br11 -0.00065 0.00007 0.00031
Br12 0.00070 -0.00175 -0.00083
Br13 -0.00187 -0.00145 0.00218
Br14 -0.00045 0.00057 -0.00007
Br15 0.00059 -0.00040 0.00012
Br16 -0.00090 -0.00079 -0.00134
Br17 0.00174 -0.00081 -0.00010
Br18 0.00055 0.00174 -0.00071
Br19 -0.00008 -0.00087 0.00025
Br20 -0.00024 0.00063 0.00068
Br21 0.00051 0.00069 -0.00013
Br22 -0.00097 -0.00162 0.00039
Br23 0.00038 0.00163 -0.00121
Br24 0.00044 0.00126 0.00530
Br25 -0.00095 0.00050 -0.00405
Br26 0.00075 -0.00204 -0.00192
Br27 -0.00119 -0.00041 -0.00008
Br28 0.00001 -0.00105 0.00086
Br29 0.00076 -0.00022 -0.00081
Br30 0.00149 -0.00027 -0.00378
Br31 0.00117 0.00118 -0.00174
Br32 0.00010 -0.00134 -0.00061
Pb1 -0.00006 0.00115 -0.00489
Pb2 -0.00391 0.00109 0.00289
Pb3 -0.00018 -0.00166 0.00054
Pb4 -0.00134 -0.00172 0.00136
Pb5 0.01706 -0.01038 -0.02661
Pb6 -0.00076 0.00113 0.00583
Pb7 0.00093 0.00520 0.00115
Pb8 -0.00557 0.00022 0.00404
Pb9 0.00301 -0.00605 -0.00042
Pb10 -0.00097 -0.00111 -0.00090
Pb11 0.00197 0.00095 0.00196

Br6 moved by 0.01500 0.00000 0.00001
O1 0.00690 -0.00106 -0.00063
O2 0.00228 0.00859 -0.00475
O3 -0.00033 -0.00277 0.00295
O4 0.00314 -0.00283 -0.00334
K1 -0.00113 -0.00057 -0.00151
K2 0.00014 -0.00084 -0.00096
K3 0.00015 -0.00107 0.00100
K4 0.00003 0.00061 0.00178
K5 0.00006 -0.00100 -0.00107
K6 0.00012 0.00099 -0.00081
K7 0.00309 -0.00306 -0.00044
K8 0.00007 0.00077 -0.00083
K9 0.00031 -0.00150 -0.00022
K10 0.00124 -0.00039 0.00131
K11 -0.00060 0.00044 0.00027
K12 0.00253 -0.00228 -0.00089
K13 -0.00095 0.00154 0.00161
K14 -0.00049 -0.00255 -0.00011
K15 0.00000 -0.00095 0.00060
K16 0.00039 0.00046 0.00211
Ca1 -0.00388 -0.00091 0.00045
Br1 -0.00092 -0.00047 0.00038
Br2 -0.00047 0.00090 -0.00144
Br3 -0.00009 0.00034 -0.00224
Br4 0.00075 0.00072 0.00028
Br5 -0.00177 0.00006 -0.00086
Br6 -0.03980 -0.00357 -0.00588
Br7 -0.00094 0.00065 0.00080
Br8 0.00048 0.00019 0.00038
Br9 -0.00075 0.00261 -0.00034
Br10 0.00093 -0.00114 0.00145
Br11 -0.00029 0.00001 -0.00050
Br12 0.00149 -0.00310 -0.00053
Br13 -0.00041 -0.00014 0.00009
Br14 -0.00022 0.00019 0.00078
Br15 -0.00115 -0.00022 -0.00043
Br16 -0.00053 -0.00104 -0.00084
Br17 0.00290 0.00199 -0.00026
Br18 0.00045 -0.00340 0.00404
Br19 -0.00033 0.00057 0.00277
Br20 0.00032 0.00093 0.00098
Br21 0.00023 0.00080 -0.00009
Br22 -0.00104 -0.00169 0.00058
Br23 0.00151 0.00468 -0.00185
Br24 0.00060 0.00119 0.00074
Br25 0.00020 0.00007 0.00023
Br26 0.00480 -0.00028 -0.00180
Br27 -0.00009 -0.00030 0.00089
Br28 -0.00041 -0.00013 0.00060
Br29 0.00001 0.00015 0.00016
Br30 0.00071 0.00121 0.00084
Br31 0.00100 0.00035 -0.00325
Br32 0.00415 -0.00169 -0.00063
Pb1 0.00022 0.00222 -0.00298
Pb2 -0.00706 0.00246 0.00241
Pb3 -0.00111 -0.00111 -0.00058
Pb4 0.01330 0.00117 0.01396
Pb5 0.00046 -0.00136 -0.00197
Pb6 0.00921 0.00474 -0.00508
Pb7 0.00021 0.00460 -0.00025
Pb8 -0.00599 -0.00019 0.00364
Pb9 0.00326 -0.00633 -0.00086
Pb10 0.00036 0.00096 -0.00238
Pb11 0.00268 0.00082 0.00252

Br6 moved by -0.01500 0.00000 -0.00001
O1 -0.00565 -0.00178 -0.00055
O2 0.00172 0.00861 -0.00430
O3 -0.00038 -0.00234 0.00270
O4 -0.00182 0.00898 -0.00037
K1 -0.00083 -0.00037 -0.00078
K2 0.00194 -0.00077 -0.00044
K3 0.00031 0.00005 0.00028
K4 0.00014 0.00066 0.00161
K5 -0.00068 -0.00059 -0.00055
K6 -0.00087 -0.00135 -0.00167
K7 -0.00195 0.00491 0.00092
K8 -0.00081 0.00098 0.00017
K9 0.00039 -0.00052 -0.00059
K10 0.00048 -0.00030 0.00091
K11 0.00123 0.00026 0.00004
K12 0.00188 -0.00257 -0.00041
K13 -0.00304 0.00126 0.00179
K14 -0.00019 -0.00085 0.00056
K15 0.00001 -0.00094 0.00056
K16 0.00073 0.00115 -0.00064
Ca1 0.00138 0.00176 0.00144
Br1 -0.00072 -0.00124 -0.00065
Br2 -0.00076 0.00124 -0.00038
Br3 0.00022 -0.00018 -0.00178
Br4 0.00074 0.00315 0.00080
Br5 0.00035 0.00140 0.00241
Br6 0.04033 0.00068 0.00489
Br7 -0.00055 0.00073 0.00061
Br8 0.00037 0.00110 0.00002
Br9 -0.00016 -0.00075 -0.00084
Br10 -0.00051 0.00076 -0.00480
Br11 -0.00193 -0.00009 -0.00039
Br12 -0.00030 0.00017 0.00013
Br13 -0.00035 0.00057 0.00016
Br14 -0.00094 0.00052 0.00024
Br15 0.00276 0.00034 -0.00103
Br16 -0.00089 -0.00087 -0.00120
Br17 -0.00137 -0.00446 -0.00038
Br18 0.00070 0.00639 -0.00395
Br19 0.00048 -0.00187 -0.00089
Br20 -0.00073 0.00018 0.00070
Br21 0.00001 0.00083 -0.00023
Br22 -0.00065 -0.00191 0.00079
Br23 -0.00073 -0.00138 -0.00062
Br24 0.00022 0.00141 0.00174
Br25 0.00080 -0.00025 0.00057
Br26 -0.00461 -0.00328 0.00056
Br27 -0.00176 -0.00013 -0.00009
Br28 -0.00057 -0.00005 0.00089
Br29 0.00096 -0.00046 -0.00015
Br30 0.00035 0.00172 0.00157
Br31 0.00071 0.00228 0.00121
Br32 -0.00380 -0.00102 -0.00095
Pb1 0.00014 -0.00232 -0.00069
Pb2 0.00126 -0.00101 0.00129
Pb3 -0.00178 -0.00069 0.00199
Pb4 -0.01451 -0.00886 -0.00857
Pb5 0.00086 -0.00225 -0.00343
Pb6 -0.00873 -0.00183 0.01092
Pb7 0.00298 0.00295 -0.00164
Pb8 -0.00543 -0.00084 0.00370
Pb9 0.00322 -0.00552 -0.00212
Pb10 -0.00218 -0.00217 -0.00234
Pb11 0.00249 0.00078 0.00123

Br6 moved by -0.00646 0.01354 -0.00001
O1 -0.00165 -0.00248 0.00006
O2 0.00198 0.00853 -0.00450
O3 -0.00034 -0.00249 0.00270
O4 -0.00006 0.00338 -0.00229
K1 -0.00112 -0.00048 -0.00121
K2 0.00161 -0.00093 -0.00053
K3 0.00026 -0.00089 0.00073
K4 0.00008 0.00065 0.00174
K5 -0.00057 -0.00081 -0.00078
K6 -0.00184 0.00238 -0.00090
K7 -0.00252 0.01124 0.00158
K8 -0.00055 0.00117 0.00005
K9 0.00010 -0.00121 -0.00049
K10 0.00071 -0.00009 0.00133
K11 0.00066 0.00040 0.00011
K12 0.00230 -0.00254 -0.00079
K13 -0.00228 0.00211 0.00196
K14 -0.00060 -0.00192 0.00020
K15 0.00001 -0.00095 0.00065
K16 0.00083 0.00193 -0.00005
Ca1 -0.00081 0.00078 0.00081
Br1 -0.00081 -0.00076 -0.00021
Br2 -0.00070 0.00097 -0.00080
Br3 0.00011 0.00008 -0.00215
Br4 0.00060 0.00276 0.00081
Br5 -0.00037 0.00140 0.00311
Br6 0.01622 -0.02774 0.00637
Br7 -0.00067 0.00066 0.00069
Br8 0.00025 0.00114 -0.00007
Br9 0.00067 0.00112 -0.00128
Br10 -0.00001 -0.00002 -0.00257
Br11 -0.00149 -0.00014 -0.00049
Br12 -0.00070 -0.00173 0.00071
Br13 -0.00035 0.00055 0.00010
Br14 -0.00041 0.00081 0.00044
Br15 0.00010 0.00251 -0.00495
Br16 -0.00082 -0.00095 -0.00115
Br17 -0.00012 -0.00246 -0.00034
Br18 -0.00143 0.00738 -0.00625
Br19 0.00078 -0.00026 0.00218
Br20 -0.00033 0.00119 0.00089
Br21 0.00007 0.00084 -0.00018
Br22 -0.00076 -0.00188 0.00064
Br23 0.00115 0.00199 -0.00134
Br24 0.00012 0.00143 0.00157
Br25 0.00066 -0.00019 0.00058
Br26 -0.00059 -0.00197 -0.00044
Br27 -0.00120 -0.00037 0.00021
Br28 -0.00059 0.00008 0.00052
Br29 0.00075 -0.00013 -0.00017
Br30 0.00047 0.00159 0.00138
Br31 0.00083 0.00133 -0.00083
Br32 -0.00148 -0.00144 -0.00084
Pb1 0.00119 -0.00099 -0.00156
Pb2 -0.00102 0.00042 0.00189
Pb3 -0.00154 -0.00083 0.00109
Pb4 -0.00472 -0.00195 0.00093
Pb5 0.00112 -0.00223 -0.00336
Pb6 -0.00163 0.00442 0.00357
Pb7 0.00203 0.00372 -0.00124
Pb8 -0.00553 -0.00057 0.00383
Pb9 0.00311 -0.00580 -0.00148
Pb10 -0.00170 -0.00253 -0.00216
Pb11 0.00254 0.00077 0.00196

Br6 moved by 0.00646 -0.01354 0.00001
O1 0.00277 -0.00036 -0.00124
O2 0.00203 0.00868 -0.00455
O3 -0.00037 -0.00262 0.00295
O4 0.00139 0.00282 -0.00137
K1 -0.00084 -0.00047 -0.00108
K2 0.00049 -0.00068 -0.00086
K3 0.00021 -0.00012 0.00055
K4 0.00009 0.00061 0.00165
K5 -0.00006 -0.00078 -0.00084
K6 0.00096 -0.00253 -0.00153
K7 0.00385 -0.01008 -0.00120
K8 -0.00020 0.00058 -0.00071
K9 0.00059 -0.00081 -0.00033
K10 0.00101 -0.00060 0.00088
K11 -0.00002 0.00031 0.00021
K12 0.00211 -0.00232 -0.00050
K13 -0.00147 0.00075 0.00159
K14 -0.00007 -0.00149 0.00025
K15 0.00000 -0.00094 0.00052
K16 0.00039 -0.00028 0.00142
Ca1 -0.00169 0.00011 0.00108
Br1 -0.00083 -0.00094 -0.00006
Br2 -0.00053 0.00117 -0.00102
Br3 0.00002 0.00008 -0.00186
Br4 0.00090 0.00112 0.00028
Br5 -0.00105 0.00007 -0.00149
Br6 -0.01445 0.02552 -0.00731
Br7 -0.00081 0.00072 0.00072
Br8 0.00061 0.00015 0.00047
Br9 -0.00154 0.00075 0.00010
Br10 0.00043 -0.00034 -0.00083
Br11 -0.00072 0.00006 -0.00040
Br12 0.00192 -0.00119 -0.00112
Br13 -0.00041 -0.00013 0.00015
Br14 -0.00075 -0.00008 0.00059
Br15 0.00154 -0.00248 0.00363
Br16 -0.00059 -0.00097 -0.00089
Br17 0.00163 -0.00005 -0.00030
Br18 0.00248 -0.00427 0.00616
Br19 -0.00065 -0.00105 -0.00032
Br20 -0.00009 -0.00010 0.00078
Br21 0.00018 0.00079 -0.00014
Br22 -0.00093 -0.00172 0.00073
Br23 -0.00037 0.00134 -0.00113
Br24 0.00069 0.00117 0.00091
Br25 0.00035 0.00001 0.00022
Br26 0.00073 -0.00160 -0.00080
Br27 -0.00065 -0.00006 0.00059
Br28 -0.00039 -0.00026 0.00098
Br29 0.00023 -0.00018 0.00018
Br30 0.00058 0.00134 0.00104
Br31 0.00088 0.00132 -0.00118
Br32 0.00185 -0.00128 -0.00075
Pb1 -0.00086 0.00086 -0.00211
Pb2 -0.00480 0.00099 0.00181
Pb3 -0.00136 -0.00097 0.00033
Pb4 0.00271 -0.00586 0.00373
Pb5 0.00022 -0.00138 -0.00206
Pb6 0.00151 -0.00178 0.00293
Pb7 0.00117 0.00381 -0.00066
Pb8 -0.00589 -0.00046 0.00351
Pb9 0.00337 -0.00605 -0.00151
Pb10 -0.00013 0.00130 -0.00255
Pb11 0.00263 0.00083 0.00177

Br6 moved by -0.00284 -0.00418 0.01412
O1 -0.00245 -0.00035 -0.00834
O2 0.00147 0.00829 -0.00325
O3 -0.00096 -0.00296 0.00389
O4 0.00277 0.00013 -0.00463
K1 -0.00103 -0.00056 -0.00156
K2 0.00124 -0.00047 -0.00091
K3 0.00029 -0.00010 0.00081
K4 0.00003 0.00071 0.00125
K5 -0.00053 -0.00104 -0.00138
K6 -0.00031 -0.00108 -0.00018
K7 0.00029 -0.00008 0.00127
K8 -0.00057 0.00089 -0.00096
K9 0.00046 -0.00092 -0.00003
K10 0.00090 -0.00029 0.00017
K11 0.00021 0.00028 -0.00008
K12 0.00214 -0.00262 -0.00109
K13 -0.00044 0.00172 0.00391
K14 -0.00026 -0.00134 0.00067
K15 0.00003 -0.00094 0.00002
K16 -0.00028 0.00014 0.00257
Ca1 -0.00029 0.00096 0.00387
Br1 -0.00097 -0.00091 0.00078
Br2 -0.00079 0.00112 -0.00027
Br3 0.00035 -0.00003 -0.00103
Br4 0.00103 0.00159 -0.00055
Br5 -0.00099 0.00259 0.00416
Br6 0.00359 0.01220 -0.03709
Br7 -0.00080 0.00073 0.00123
Br8 0.00043 0.00047 0.00054
Br9 -0.00067 -0.00057 -0.00177
Br10 0.00062 -0.00045 0.00038
Br11 -0.00099 -0.00008 -0.00053
Br12 -0.00061 0.00043 -0.00107
Br13 -0.00032 0.00048 0.00043
Br14 -0.00083 0.00010 0.00034
Br15 0.00342 -0.00491 0.00463
Br16 -0.00051 -0.00106 -0.00058
Br17 0.00214 0.00096 -0.00078
Br18 0.00319 -0.00403 0.00414
Br19 0.00077 0.00078 0.00205
Br20 -0.00035 0.00017 0.00004
Br21 0.00012 0.00104 0.00023
Br22 -0.00063 -0.00177 0.00125
Br23 -0.00036 0.00019 -0.00183
Br24 0.00040 0.00138 0.00135
Br25 0.00073 -0.00022 0.00105
Br26 -0.00638 -0.00390 0.00087
Br27 -0.00116 -0.00003 0.00079
Br28 -0.00053 -0.00025 0.00170
Br29 0.00057 -0.00056 0.00022
Br30 0.00028 0.00190 0.00240
Br31 0.00065 0.00233 0.00171
Br32 -0.00108 -0.00117 -0.00154
Pb1 -0.00141 0.00079 -0.00179
Pb2 -0.00240 -0.00022 0.00516
Pb3 -0.00136 -0.00064 -0.00101
Pb4 0.00107 -0.00119 0.01244
Pb5 0.00152 -0.00247 -0.00439
Pb6 -0.00312 -0.00303 0.01570
Pb7 0.00244 0.00287 -0.00261
Pb8 -0.00560 -0.00057 0.00236
Pb9 0.00360 -0.00550 -0.00331
Pb10 -0.00055 0.00040 -0.00183
Pb11 0.00280 0.00065 -0.00003

Br6 moved by 0.00284 0.00418 -0.01412
O1 0.00357 -0.00253 0.00723
O2 0.00254 0.00892 -0.00581
O3 0.00026 -0.00214 0.00175
O4 -0.00147 0.00606 0.00094
K1 -0.00092 -0.00039 -0.00073
K2 0.00084 -0.00115 -0.00049
K3 0.00018 -0.00091 0.00047
K4 0.00014 0.00056 0.00214
K5 -0.00010 -0.00055 -0.00024
K6 -0.00039 0.00065 -0.00232
K7 0.00089 0.00199 -0.00079
K8 -0.00017 0.00086 0.00030
K9 0.00023 -0.00110 -0.00079
K10 0.00081 -0.00040 0.00204
K11 0.00042 0.00043 0.00040
K12 0.00227 -0.00223 -0.00021
K13 -0.00335 0.00113 -0.00039
K14 -0.00041 -0.00207 -0.00022
K15 -0.00002 -0.00096 0.00114
K16 0.00132 0.00142 -0.00098
Ca1 -0.00222 -0.00009 -0.00201
Br1 -0.00067 -0.00079 -0.00105
Br2 -0.00044 0.00103 -0.00155
Br3 -0.00022 0.00019 -0.00299
Br4 0.00047 0.00227 0.00163
Br5 -0.00043 -0.00108 -0.00252
Br6 -0.00266 -0.01498 0.03633
Br7 -0.00068 0.00065 0.00018
Br8 0.00043 0.00082 -0.00014
Br9 -0.00023 0.00244 0.00061
Br10 -0.00021 0.00009 -0.00378
Br11 -0.00122 0.00000 -0.00037
Br12 0.00180 -0.00338 0.00069
Br13 -0.00045 -0.00006 -0.00019
Br14 -0.00032 0.00062 0.00069
Br15 -0.00171 0.00484 -0.00590
Br16 -0.00090 -0.00085 -0.00146
Br17 -0.00062 -0.00346 0.00014
Br18 -0.00217 0.00716 -0.00416
Br19 -0.00065 -0.00212 -0.00020
Br20 -0.00006 0.00093 0.00164
Br21 0.00013 0.00058 -0.00055
Br22 -0.00105 -0.00183 0.00012
Br23 0.00114 0.00314 -0.00065
Br24 0.00042 0.00122 0.00112
Br25 0.00027 0.00004 -0.00025
Br26 0.00665 0.00038 -0.00215
Br27 -0.00068 -0.00040 0.00002
Br28 -0.00045 0.00007 -0.00019
Br29 0.00039 0.00026 -0.00021
Br30 0.00077 0.00102 0.00000
Br31 0.00106 0.00030 -0.00375
Br32 0.00148 -0.00155 -0.00005
Pb1 0.00174 -0.00092 -0.00186
Pb2 -0.00342 0.00165 -0.00148
Pb3 -0.00153 -0.00116 0.00244
Pb4 -0.00282 -0.00659 -0.00768
Pb5 -0.00018 -0.00115 -0.00100
Pb6 0.00371 0.00592 -0.00987
Pb7 0.00074 0.00469 0.00073
Pb8 -0.00582 -0.00046 0.00498
Pb9 0.00288 -0.00636 0.00034
Pb10 -0.00127 -0.00162 -0.00290
Pb11 0.00237 0.00095 0.00378

Br7 moved by 0.01500 0.00000 0.00001
O1 0.00076 -0.00145 -0.00062
O2 0.00320 0.00886 -0.00345
O3 0.00018 -0.00244 0.00297
O4 0.00074 0.00343 -0.00224
K1 -0.00013 -0.00036 -0.00136
K2 0.00099 -0.00050 -0.00054
K3 0.00024 -0.00037 0.00125
K4 0.00109 0.00171 0.00052
K5 0.00108 -0.00133 -0.00216
K6 -0.00041 -0.00020 -0.00115
K7 0.00068 0.00093 0.00053
K8 0.00100 0.00244 0.00079
K9 0.00068 -0.00093 -0.00037
K10 0.00088 -0.00141 0.00100
K11 0.00029 0.00063 0.00052
K12 0.00649 -0.00529 0.00234
K13 -0.00190 0.00143 0.00227
K14 -0.00038 -0.00191 0.00048
K15 -0.00022 -0.00095 0.00033
K16 0.00065 0.00069 0.00081
Ca1 -0.00132 0.00038 0.00114
Br1 -0.00098 -0.00024 0.00003
Br2 -0.00034 0.00128 -0.00093
Br3 -0.00061 0.00080 -0.00508
Br4 0.00083 0.00176 0.00035
Br5 -0.00056 0.00087 0.00092
Br6 0.00061 -0.00129 -0.00062
Br7 -0.03669 -0.00361 0.00387
Br8 0.00055 0.00044 0.00037
Br9 -0.00047 0.00104 -0.00064
Br10 0.00014 -0.00005 -0.00150
Br11 -0.00090 -0.00001 -0.00031
Br12 0.00060 -0.00156 -0.00016
Br13 0.00138 0.00011 0.00219
Br14 -0.00016 0.00049 0.00019
Br15 0.00099 0.00030 -0.00101
Br16 -0.00014 -0.00143 -0.00081
Br17 0.00067 -0.00137 -0.00043
Br18 0.00046 0.00134 -0.00019
Br19 -0.00044 -0.00039 0.00003
Br20 -0.00018 0.00057 0.00067
Br21 0.00154 -0.00240 -0.00126
Br22 -0.00102 0.00074 0.00130
Br23 0.00036 0.00174 -0.00155
Br24 0.00093 0.00099 0.00138
Br25 0.00135 0.00218 0.00128
Br26 0.00047 -0.00172 -0.00060
Br27 0.00168 -0.00075 -0.00091
Br28 0.00928 0.00360 -0.00425
Br29 0.00048 -0.00003 0.00008
Br30 0.00166 0.00123 0.00154
Br31 0.00385 0.00250 0.00196
Br32 0.00025 -0.00138 -0.00092
Pb1 -0.00073 -0.00028 -0.00120
Pb2 -0.00317 0.00079 0.00212
Pb3 -0.00052 -0.00120 0.00016
Pb4 -0.00087 -0.00411 0.00244
Pb5 -0.00156 -0.00185 -0.00353
Pb6 -0.00002 0.00121 0.00272
Pb7 -0.00117 0.00429 -0.00175
Pb8 -0.00974 -0.00074 0.00137
Pb9 0.00247 -0.00734 -0.00203
Pb10 -0.00104 -0.00069 -0.00235
Pb11 0.01617 0.00086 0.00395

Br7 moved by -0.01500 0.00000 -0.00001
O1 0.00038 -0.00140 -0.00056
O2 0.00080 0.00836 -0.00557
O3 -0.00089 -0.00264 0.00269
O4 0.00059 0.00275 -0.00147
K1 -0.00196 -0.00069 -0.00082
K2 0.00109 -0.00111 -0.00086
K3 0.00024 -0.00065 0.00003
K4 -0.00094 -0.00042 0.00285
K5 -0.00172 -0.00027 0.00053
K6 -0.00029 -0.00023 -0.00135
K7 0.00049 0.00095 -0.00003
K8 -0.00176 -0.00068 -0.00145
K9 0.00001 -0.00109 -0.00045
K10 0.00084 0.00071 0.00122
K11 0.00034 0.00008 -0.00020
K12 -0.00200 0.00031 -0.00350
K13 -0.00186 0.00143 0.00126
K14 -0.00029 -0.00149 -0.00003
K15 0.00023 -0.00094 0.00083
K16 0.00056 0.00094 0.00058
Ca1 -0.00118 0.00049 0.00074
Br1 -0.00066 -0.00146 -0.00030
Br2 -0.00089 0.00086 -0.00089
Br3 0.00070 -0.00064 0.00106
Br4 0.00067 0.00211 0.00072
Br5 -0.00086 0.00060 0.00067
Br6 0.00100 -0.00125 -0.00040
Br7 0.03388 0.00493 -0.00227
Br8 0.00029 0.00085 0.00002
Br9 -0.00042 0.00083 -0.00054
Br10 0.00028 -0.00031 -0.00187
Br11 -0.00130 -0.00006 -0.00058
Br12 0.00059 -0.00136 -0.00023
Br13 -0.00214 0.00032 -0.00197
Br14 -0.00099 0.00023 0.00084
Br15 0.00066 -0.00021 -0.00040
Br16 -0.00127 -0.00049 -0.00123
Br17 0.00085 -0.00112 -0.00020
Br18 0.00065 0.00164 0.00027
Br19 0.00058 -0.00092 0.00180
Br20 -0.00024 0.00052 0.00100
Br21 -0.00128 0.00399 0.00092
Br22 -0.00069 -0.00432 0.00008
Br23 0.00042 0.00159 -0.00093
Br24 -0.00011 0.00161 0.00109
Br25 -0.00034 -0.00237 -0.00048
Br26 -0.00030 -0.00183 -0.00064
Br27 -0.00354 0.00033 0.00174
Br28 -0.01011 -0.00372 0.00566
Br29 0.00049 -0.00028 -0.00007
Br30 -0.00061 0.00169 0.00088
Br31 -0.00211 0.00017 -0.00393
Br32 0.00014 -0.00134 -0.00066
Pb1 0.00105 0.00015 -0.00245
Pb2 -0.00265 0.00062 0.00158
Pb3 -0.00238 -0.00063 0.00124
Pb4 -0.00110 -0.00370 0.00226
Pb5 0.00289 -0.00174 -0.00187
Pb6 -0.00006 0.00146 0.00371
Pb7 0.00437 0.00326 -0.00015
Pb8 -0.00168 -0.00033 0.00594
Pb9 0.00403 -0.00453 -0.00097
Pb10 -0.00078 -0.00052 -0.00237
Pb11 -0.00974 0.00098 -0.00055

Br7 moved by -0.00646 0.01354 -0.00001
O1 0.00053 -0.00142 -0.00044
O2 0.00144 0.00847 -0.00474
O3 -0.00004 -0.00111 0.00256
O4 0.00057 0.00313 -0.00177
K1 -0.00087 0.00108 -0.00167
K2 0.00125 -0.00120 -0.00082
K3 0.00018 -0.00046 0.00056
K4 -0.00010 0.00073 0.00261
K5 -0.00094 0.00143 0.00110
K6 -0.00032 -0.00021 -0.00137
K7 0.00061 0.00093 0.00030
K8 -0.00063 0.00426 0.00174
K9 0.00025 -0.00094 -0.00033
K10 0.00061 -0.00042 0.00125
K11 0.00042 0.00002 -0.00024
K12 -0.00109 0.00119 -0.00363
K13 -0.00197 0.00159 0.00155
K14 -0.00045 -0.00175 0.00031
K15 0.00018 -0.00155 0.00076
K16 0.00055 0.00078 0.00069
Ca1 -0.00123 0.00039 0.00075
Br1 -0.00059 -0.00013 -0.00025
Br2 -0.00070 0.00140 -0.00088
Br3 0.00121 -0.00064 -0.00230
Br4 0.00070 0.00200 0.00059
Br5 -0.00062 0.00067 0.00089
Br6 0.00086 -0.00130 -0.00044
Br7 0.01047 -0.01672 -0.00193
Br8 -0.00007 0.00111 -0.00017
Br9 -0.00043 0.00094 -0.00055
Br10 0.00020 0.00012 -0.00145
Br11 -0.00131 0.00004 -0.00077
Br12 0.00053 -0.00153 -0.00019
Br13 -0.00131 -0.00037 -0.00095
Br14 -0.00054 0.00031 0.00053
Br15 0.00079 0.00003 -0.00065
Br16 -0.00219 0.00038 -0.00124
Br17 0.00073 -0.00127 -0.00009
Br18 0.00055 0.00182 0.00049
Br19 0.00038 -0.00097 0.00053
Br20 -0.00023 0.00058 0.00086
Br21 -0.00373 0.00248 0.00157
Br22 0.00278 -0.00063 0.00035
Br23 0.00044 0.00166 -0.00127
Br24 0.00028 0.00131 0.00135
Br25 0.00145 0.00118 0.00075
Br26 -0.00005 -0.00174 -0.00050
Br27 -0.00246 -0.00027 0.00128
Br28 -0.00330 -0.00106 0.00196
Br29 0.00054 0.00007 0.00013
Br30 0.00029 0.00119 0.00092
Br31 0.00081 0.00047 -0.00140
Br32 0.00016 -0.00133 -0.00073
Pb1 0.00062 -0.00024 -0.00197
Pb2 -0.00279 0.00068 0.00185
Pb3 -0.00102 -0.00377 0.00083
Pb4 -0.00099 -0.00399 0.00214
Pb5 0.00112 -0.00123 -0.00293
Pb6 -0.00008 0.00148 0.00309
Pb7 0.00249 0.00413 -0.00058
Pb8 -0.00340 -0.00078 0.00436
Pb9 0.00234 -0.00611 -0.00169
Pb10 -0.00071 -0.00091 -0.00223
Pb11 -0.00218 0.00598 0.00149

Br7 moved by 0.00646 -0.01354 0.00001
O1 0.00061 -0.00143 -0.00073
O2 0.00256 0.00873 -0.00431
O3 -0.00067 -0.00401 0.00309
O4 0.00076 0.00303 -0.00192
K1 -0.00109 -0.00201 -0.00062
K2 0.00083 -0.00041 -0.00058
K3 0.00029 -0.00055 0.00071
K4 0.00024 0.00064 0.00071
K5 0.00030 -0.00306 -0.00281
K6 -0.00037 -0.00022 -0.00113
K7 0.00056 0.00096 0.00020
K8 -0.00010 -0.00234 -0.00223
K9 0.00044 -0.00108 -0.00049
K10 0.00110 -0.00027 0.00097
K11 0.00021 0.00068 0.00057
K12 0.00569 -0.00622 0.00258
K13 -0.00179 0.00127 0.00198
K14 -0.00023 -0.00165 0.00014
K15 -0.00018 -0.00035 0.00040
K16 0.00066 0.00086 0.00070
Ca1 -0.00128 0.00048 0.00113
Br1 -0.00105 -0.00158 -0.00002
Br2 -0.00053 0.00074 -0.00095
Br3 -0.00109 0.00079 -0.00169
Br4 0.00079 0.00187 0.00049
Br5 -0.00081 0.00080 0.00069
Br6 0.00076 -0.00123 -0.00057
Br7 -0.01220 0.01801 0.00316
Br8 0.00093 0.00018 0.00057
Br9 -0.00046 0.00092 -0.00063
Br10 0.00022 -0.00049 -0.00194
Br11 -0.00090 -0.00012 -0.00012
Br12 0.00065 -0.00139 -0.00019
Br13 0.00055 0.00079 0.00119
Br14 -0.00062 0.00042 0.00049
Br15 0.00085 0.00004 -0.00076
Br16 0.00076 -0.00229 -0.00080
Br17 0.00079 -0.00122 -0.00054
Br18 0.00056 0.00117 -0.00041
Br19 -0.00024 -0.00035 0.00132
Br20 -0.00018 0.00051 0.00081
Br21 0.00407 -0.00090 -0.00194
Br22 -0.00443 -0.00294 0.00102
Br23 0.00034 0.00167 -0.00121
Br24 0.00054 0.00129 0.00112
Br25 -0.00047 -0.00136 0.00004
Br26 0.00022 -0.00182 -0.00075
Br27 0.00060 -0.00017 -0.00046
Br28 0.00227 0.00086 -0.00043
Br29 0.00043 -0.00038 -0.00012
Br30 0.00076 0.00174 0.00149
Br31 0.00087 0.00216 -0.00065
Br32 0.00023 -0.00138 -0.00085
Pb1 -0.00028 0.00013 -0.00171
Pb2 -0.00303 0.00073 0.00184
Pb3 -0.00186 0.00198 0.00059
Pb4 -0.00099 -0.00382 0.00256
Pb5 0.00021 -0.00239 -0.00248
Pb6 -0.00001 0.00119 0.00334
Pb7 0.00072 0.00342 -0.00130
Pb8 -0.00799 -0.00024 0.00299
Pb9 0.00414 -0.00573 -0.00130
Pb10 -0.00111 -0.00031 -0.00250
Pb11 0.00741 -0.00432 0.00220

Br7 moved by -0.00284 -0.00418 0.01412
O1 0.00073 -0.00150 0.00033
O2 0.00212 0.00897 -0.00639
O3 -0.00035 -0.00305 0.00220
O4 0.00036 0.00247 -0.00075
K1 -0.00194 -0.00160 0.00099
K2 0.00108 -0.00094 -0.00078
K3 0.00050 -0.00065 -0.00023
K4 -0.00053 0.00049 0.00292
K5 -0.00087 0.00030 0.00312
K6 -0.00031 -0.00029 -0.00168
K7 0.00041 0.00104 -0.00048
K8 -0.00064 0.00177 0.00212
K9 0.00013 -0.00105 -0.00116
K10 0.00106 0.00030 0.00126
K11 0.00032 0.00025 -0.00005
K12 0.00348 -0.00430 0.00275
K13 -0.00160 0.00126 0.00103
K14 -0.00016 -0.00130 -0.00023
K15 0.00006 -0.00077 0.00116
K16 0.00062 0.00100 0.00028
Ca1 -0.00122 0.00043 0.00018
Br1 -0.00083 -0.00199 -0.00071
Br2 -0.00072 0.00099 -0.00096
Br3 -0.00349 -0.00154 0.00361
Br4 0.00071 0.00208 0.00117
Br5 -0.00068 0.00091 0.00094
Br6 0.00095 -0.00122 0.00006
Br7 0.00987 0.00617 -0.02626
Br8 0.00098 0.00031 0.00045
Br9 -0.00032 0.00093 -0.00022
Br10 0.00027 -0.00023 -0.00207
Br11 -0.00098 -0.00023 -0.00002
Br12 0.00088 -0.00130 0.00024
Br13 0.00097 0.00050 0.00107
Br14 -0.00098 0.00021 0.00092
Br15 0.00068 -0.00026 -0.00030
Br16 -0.00066 -0.00110 -0.00163
Br17 0.00072 -0.00088 0.00030
Br18 0.00058 0.00166 0.00048
Br19 0.00008 -0.00130 0.00329
Br20 -0.00024 0.00048 0.00127
Br21 -0.00031 0.00270 -0.00074
Br22 -0.00213 -0.00380 -0.00043
Br23 0.00031 0.00149 -0.00046
Br24 0.00022 0.00152 0.00131
Br25 0.00004 -0.00080 -0.00070
Br26 -0.00007 -0.00171 -0.00037
Br27 -0.00277 0.00044 0.00105
Br28 -0.00530 -0.00198 0.00301
Br29 0.00056 -0.00021 -0.00007
Br30 -0.00006 0.00142 0.00024
Br31 0.00378 0.00230 -0.00066
Br32 0.00020 -0.00131 -0.00045
Pb1 0.00022 0.00068 -0.00306
Pb2 -0.00286 0.00068 0.00073
Pb3 -0.00199 -0.00017 0.00218
Pb4 -0.00102 -0.00388 0.00154
Pb5 0.00093 -0.00282 -0.00183
Pb6 -0.00027 0.00112 0.00218
Pb7 0.00207 0.00361 0.00029
Pb8 -0.00467 0.00000 0.00609
Pb9 0.00370 -0.00548 0.00001
Pb10 -0.00106 -0.00048 -0.00297
Pb11 -0.00054 -0.00036 0.00493

Br7 moved by 0.00284 0.00418 -0.01412
O1 0.00041 -0.00135 -0.00150
O2 0.00189 0.00824 -0.00268
O3 -0.00035 -0.00206 0.00344
O4 0.00097 0.00369 -0.00294
K1 -0.00018 0.00053 -0.00315
K2 0.00101 -0.00067 -0.00062
K3 -0.00003 -0.00036 0.00150
K4 0.00068 0.00089 0.00039
K5 0.00023 -0.00202 -0.00490
K6 -0.00038 -0.00015 -0.00082
K7 0.00076 0.00084 0.00097
K8 -0.00010 0.00005 -0.00274
K9 0.00057 -0.00097 0.00034
K10 0.00066 -0.00099 0.00095
K11 0.00031 0.00046 0.00036
K12 0.00106 -0.00068 -0.00391
K13 -0.00215 0.00159 0.00250
K14 -0.00052 -0.00209 0.00068
K15 -0.00005 -0.00112 0.00001
K16 0.00059 0.00064 0.00111
Ca1 -0.00128 0.00044 0.00171
Br1 -0.00081 0.00027 0.00044
Br2 -0.00051 0.00115 -0.00086
Br3 0.00373 0.00175 -0.00782
Br4 0.00078 0.00179 -0.00009
Br5 -0.00075 0.00056 0.00065
Br6 0.00068 -0.00131 -0.00107
Br7 -0.01167 -0.00470 0.02782
Br8 -0.00012 0.00098 -0.00005
Br9 -0.00057 0.00093 -0.00095
Br10 0.00015 -0.00014 -0.00131
Br11 -0.00124 0.00015 -0.00086
Br12 0.00031 -0.00162 -0.00063
Br13 -0.00175 -0.00008 -0.00083
Br14 -0.00018 0.00051 0.00011
Br15 0.00096 0.00034 -0.00110
Br16 -0.00075 -0.00082 -0.00041
Br17 0.00080 -0.00162 -0.00093
Br18 0.00053 0.00132 -0.00040
Br19 0.00006 -0.00003 -0.00139
Br20 -0.00017 0.00061 0.00040
Br21 0.00054 -0.00107 0.00043
Br22 0.00045 0.00020 0.00181
Br23 0.00047 0.00184 -0.00202
Br24 0.00060 0.00108 0.00117
Br25 0.00097 0.00063 0.00150
Br26 0.00025 -0.00185 -0.00087
Br27 0.00091 -0.00086 -0.00023
Br28 0.00430 0.00180 -0.00150
Br29 0.00042 -0.00011 0.00008
Br30 0.00110 0.00151 0.00217
Br31 -0.00207 0.00034 -0.00137
Br32 0.00019 -0.00141 -0.00113
Pb1 0.00011 -0.00079 -0.00062
Pb2 -0.00295 0.00074 0.00296
Pb3 -0.00091 -0.00164 -0.00075
Pb4 -0.00095 -0.00393 0.00316
Pb5 0.00040 -0.00079 -0.00358
Pb6 0.00018 0.00154 0.00425
Pb7 0.00114 0.00393 -0.00218
Pb8 -0.00676 -0.00104 0.00126
Pb9 0.00279 -0.00637 -0.00298
Pb10 -0.00076 -0.00074 -0.00174
Pb11 0.00602 0.00201 -0.00125

Br8 moved by 0.01500 0.00000 0.00001
O1 0.00066 -0.00221 -0.00080
O2 0.00225 0.00873 -0.00518
O3 0.00057 -0.00157 0.00243
O4 0.00060 0.00328 -0.00169
K1 -0.00188 -0.00053 -0.00086
K2 0.00438 0.00166 -0.00135
K3 0.00019 -0.00047 0.00059
K4 0.00021 0.00060 0.00134
K5 -0.00044 -0.00080 -0.00114
K6 0.00010 0.00002 -0.00153
K7 0.00048 0.00126 0.00102
K8 0.00009 0.00133 0.00011
K9 0.00018 -0.00120 -0.00101
K10 0.00080 -0.00034 0.00096
K11 0.00034 0.00031 -0.00012
K12 0.01086 -0.01015 0.00386
K13 -0.00218 0.00133 0.00187
K14 -0.00194 -0.00199 0.00060
K15 0.00473 -0.00211 -0.00457
K16 0.00060 0.00079 0.00059
Ca1 -0.00284 0.00069 0.00098
Br1 0.00206 0.00000 0.00088
Br2 -0.00067 0.00102 -0.00094
Br3 0.00013 0.00001 -0.00169
Br4 -0.00035 0.00310 0.00294
Br5 -0.00077 0.00074 0.00102
Br6 0.00087 -0.00144 -0.00055
Br7 -0.00061 0.00020 0.00117
Br8 -0.04816 0.01513 -0.02455
Br9 0.00328 -0.00226 0.00112
Br10 0.00025 0.00026 -0.00080
Br11 -0.00098 0.00007 -0.00028
Br12 -0.00010 -0.00277 -0.00105
Br13 -0.00033 0.00019 0.00037
Br14 0.00105 0.00276 0.00018
Br15 0.00072 0.00002 -0.00062
Br16 -0.00048 0.00098 0.00112
Br17 0.00099 -0.00134 0.00014
Br18 -0.00139 -0.00035 -0.00048
Br19 0.00099 -0.00112 0.00022
Br20 0.00037 0.00088 0.00012
Br21 0.00009 0.00036 0.00063
Br22 -0.00070 -0.00224 0.00058
Br23 0.00074 0.00177 -0.00115
Br24 0.00038 0.00127 0.00145
Br25 0.00108 -0.00026 0.00065
Br26 0.00073 -0.00172 -0.00102
Br27 -0.00078 0.00030 0.00021
Br28 -0.00053 -0.00008 0.00107
Br29 0.00815 -0.00425 -0.00025
Br30 0.00063 0.00189 0.00082
Br31 0.00056 0.00061 -0.00141
Br32 0.00025 -0.00137 -0.00075
Pb1 0.00031 -0.00097 -0.00283
Pb2 -0.00236 0.00038 0.00216
Pb3 -0.00283 -0.00160 -0.00142
Pb4 -0.00091 -0.00360 0.00192
Pb5 0.00062 -0.00178 -0.00297
Pb6 -0.00049 0.00356 0.00410
Pb7 0.00218 0.00265 -0.00022
Pb8 -0.00638 -0.00120 0.00367
Pb9 0.00168 -0.00605 -0.00078
Pb10 0.01999 -0.00420 0.01963
Pb11 0.00292 0.00178 0.00149

Br8 moved by -0.01500 0.00000 -0.00001
O1 0.00048 -0.00065 -0.00038
O2 0.00176 0.00846 -0.00386
O3 -0.00128 -0.00355 0.00321
O4 0.00073 0.00288 -0.00201
K1 -0.00007 -0.00043 -0.00143
K2 -0.00244 -0.00347 0.00002
K3 0.00028 -0.00055 0.00069
K4 -0.00004 0.00066 0.00205
K5 -0.00019 -0.00079 -0.00047
K6 -0.00079 -0.00046 -0.00097
K7 0.00069 0.00062 -0.00053
K8 -0.00083 0.00041 -0.00077
K9 0.00051 -0.00083 0.00020
K10 0.00092 -0.00034 0.00125
K11 0.00029 0.00040 0.00044
K12 -0.00677 0.00569 -0.00536
K13 -0.00158 0.00152 0.00166
K14 0.00127 -0.00142 -0.00015
K15 -0.00465 0.00018 0.00553
K16 0.00060 0.00084 0.00081
Ca1 0.00034 0.00019 0.00090
Br1 -0.00377 -0.00173 -0.00117
Br2 -0.00056 0.00112 -0.00088
Br3 0.00000 0.00015 -0.00233
Br4 0.00184 0.00077 -0.00185
Br5 -0.00066 0.00073 0.00056
Br6 0.00075 -0.00109 -0.00047
Br7 -0.00087 0.00118 0.00024
Br8 0.04854 -0.01361 0.02421
Br9 -0.00416 0.00412 -0.00229
Br10 0.00017 -0.00063 -0.00258
Br11 -0.00124 -0.00015 -0.00062
Br12 0.00129 -0.00019 0.00064
Br13 -0.00044 0.00023 -0.00012
Br14 -0.00219 -0.00204 0.00087
Br15 0.00092 0.00006 -0.00078
Br16 -0.00091 -0.00289 -0.00314
Br17 0.00053 -0.00116 -0.00077
Br18 0.00249 0.00335 0.00054
Br19 -0.00086 -0.00019 0.00164
Br20 -0.00079 0.00021 0.00156
Br21 0.00016 0.00126 -0.00095
Br22 -0.00099 -0.00136 0.00079
Br23 0.00004 0.00156 -0.00133
Br24 0.00044 0.00133 0.00103
Br25 -0.00008 0.00008 0.00015
Br26 -0.00056 -0.00184 -0.00022
Br27 -0.00107 -0.00074 0.00060
Br28 -0.00045 -0.00010 0.00043
Br29 -0.00698 0.00382 0.00029
Br30 0.00042 0.00103 0.00159
Br31 0.00116 0.00203 -0.00061
Br32 0.00014 -0.00135 -0.00084
Pb1 0.00002 0.00085 -0.00085
Pb2 -0.00346 0.00104 0.00154
Pb3 -0.00007 -0.00019 0.00286
Pb4 -0.00106 -0.00421 0.00278
Pb5 0.00071 -0.00184 -0.00244
Pb6 0.00041 -0.00088 0.00233
Pb7 0.00102 0.00492 -0.00168
Pb8 -0.00505 0.00017 0.00367
Pb9 0.00480 -0.00578 -0.00219
Pb10 -0.02114 0.00273 -0.02329
Pb11 0.00225 -0.00018 0.00225

Br8 moved by -0.00646 0.01354 -0.00001
O1 0.00063 -0.00018 -0.00006
O2 0.00197 0.00938 -0.00486
O3 -0.00082 -0.00300 0.00310
O4 0.00052 0.00293 -0.00152
K1 -0.00053 -0.00038 -0.00136
K2 0.00301 0.00345 -0.00233
K3 0.00023 -0.00050 0.00076
K4 0.00015 0.00049 0.00175
K5 -0.00018 -0.00075 -0.00056
K6 -0.00064 -0.00034 -0.00066
K7 0.00083 0.00096 -0.00040
K8 -0.00010 -0.00054 -0.00099
K9 0.00047 -0.00088 0.00000
K10 0.00087 -0.00035 0.00117
K11 0.00030 0.00044 0.00037
K12 -0.01021 0.00827 -0.00712
K13 -0.00182 0.00108 0.00174
K14 0.00057 -0.00127 0.00008
K15 -0.00324 0.00050 0.00424
K16 0.00059 0.00081 0.00079
Ca1 -0.00054 -0.00007 0.00103
Br1 -0.00209 -0.00161 -0.00039
Br2 -0.00059 0.00104 -0.00092
Br3 -0.00004 0.00019 -0.00233
Br4 0.00149 0.00101 -0.00116
Br5 -0.00063 0.00069 0.00055
Br6 0.00037 -0.00089 -0.00065
Br7 -0.00099 0.00127 0.00025
Br8 0.03438 -0.03015 0.01834
Br9 -0.00280 0.00327 -0.00157
Br10 0.00021 -0.00049 -0.00208
Br11 -0.00118 -0.00011 -0.00047
Br12 0.00078 0.00350 0.00373
Br13 -0.00040 0.00027 -0.00004
Br14 -0.00115 -0.00200 0.00185
Br15 0.00086 0.00006 -0.00076
Br16 0.00068 -0.00017 0.00115
Br17 0.00063 -0.00117 -0.00065
Br18 0.00022 0.00482 -0.00235
Br19 -0.00073 -0.00034 0.00155
Br20 -0.00029 0.00032 0.00096
Br21 0.00000 0.00112 -0.00099
Br22 -0.00101 -0.00137 0.00081
Br23 0.00022 0.00154 -0.00126
Br24 0.00040 0.00135 0.00099
Br25 0.00039 -0.00013 0.00031
Br26 0.00008 -0.00136 -0.00037
Br27 -0.00043 0.00009 0.00069
Br28 -0.00026 0.00003 0.00061
Br29 -0.00616 0.00224 -0.00016
Br30 0.00112 0.00184 0.00088
Br31 0.00109 0.00218 -0.00075
Br32 0.00036 -0.00113 -0.00086
Pb1 0.00006 0.00066 -0.00132
Pb2 -0.00392 0.00070 0.00066
Pb3 -0.00119 0.00011 0.00157
Pb4 -0.00075 -0.00421 0.00241
Pb5 0.00058 -0.00171 -0.00219
Pb6 0.00087 -0.00175 0.00262
Pb7 -0.00001 0.00210 -0.00102
Pb8 -0.00602 -0.00078 0.00373
Pb9 0.00417 -0.00647 -0.00207
Pb10 -0.01285 0.00575 -0.01699
Pb11 0.00242 -0.00032 0.00249

Br8 moved by 0.00646 -0.01354 0.00001
O1 0.00051 -0.00265 -0.00110
O2 0.00204 0.00783 -0.00419
O3 0.00011 -0.00211 0.00254
O4 0.00081 0.00323 -0.00217
K1 -0.00142 -0.00057 -0.00093
K2 -0.00101 -0.00509 0.00095
K3 0.00024 -0.00052 0.00052
K4 0.00002 0.00077 0.00163
K5 -0.00045 -0.00084 -0.00105
K6 -0.00005 -0.00010 -0.00184
K7 0.00034 0.00092 0.00089
K8 -0.00064 0.00229 0.00033
K9 0.00022 -0.00114 -0.00081
K10 0.00085 -0.00033 0.00104
K11 0.00033 0.00027 -0.00005
K12 0.01395 -0.01262 0.00546
K13 -0.00193 0.00178 0.00179
K14 -0.00124 -0.00213 0.00037
K15 0.00327 -0.00236 -0.00315
K16 0.00062 0.00082 0.00060
Ca1 -0.00196 0.00094 0.00085
Br1 0.00044 -0.00010 0.00012
Br2 -0.00064 0.00111 -0.00090
Br3 0.00017 -0.00003 -0.00168
Br4 0.00000 0.00286 0.00224
Br5 -0.00080 0.00078 0.00104
Br6 0.00125 -0.00164 -0.00036
Br7 -0.00050 0.00011 0.00115
Br8 -0.03322 0.03088 -0.01810
Br9 0.00189 -0.00139 0.00039
Br10 0.00020 0.00012 -0.00130
Br11 -0.00103 0.00004 -0.00042
Br12 0.00041 -0.00634 -0.00402
Br13 -0.00036 0.00016 0.00029
Br14 -0.00002 0.00272 -0.00083
Br15 0.00079 0.00002 -0.00065
Br16 -0.00211 -0.00175 -0.00320
Br17 0.00089 -0.00132 0.00001
Br18 0.00091 -0.00190 0.00250
Br19 0.00085 -0.00098 0.00031
Br20 -0.00012 0.00077 0.00072
Br21 0.00025 0.00051 0.00066
Br22 -0.00068 -0.00223 0.00056
Br23 0.00056 0.00179 -0.00122
Br24 0.00042 0.00125 0.00148
Br25 0.00061 -0.00005 0.00049
Br26 0.00009 -0.00219 -0.00088
Br27 -0.00142 -0.00051 0.00012
Br28 -0.00072 -0.00021 0.00089
Br29 0.00728 -0.00258 0.00021
Br30 -0.00007 0.00109 0.00153
Br31 0.00063 0.00047 -0.00127
Br32 0.00003 -0.00158 -0.00072
Pb1 0.00027 -0.00077 -0.00236
Pb2 -0.00191 0.00072 0.00303
Pb3 -0.00171 -0.00190 -0.00015
Pb4 -0.00122 -0.00360 0.00229
Pb5 0.00075 -0.00190 -0.00322
Pb6 -0.00095 0.00440 0.00381
Pb7 0.00318 0.00544 -0.00087
Pb8 -0.00541 -0.00026 0.00361
Pb9 0.00231 -0.00538 -0.00091
Pb10 0.01133 -0.00691 0.01267
Pb11 0.00274 0.00191 0.00125

Br8 moved by -0.00284 -0.00418 0.01412
O1 0.00062 -0.00212 -0.00006
O2 0.00242 0.00818 -0.00532
O3 0.00053 -0.00218 0.00247
O4 0.00050 0.00305 -0.00115
K1 -0.00102 -0.00044 -0.00047
K2 -0.00215 -0.00571 0.00220
K3 0.00021 -0.00053 0.00009
K4 0.00015 0.00045 0.00116
K5 -0.00050 -0.00080 -0.00131
K6 -0.00005 0.00006 -0.00215
K7 0.00086 0.00061 0.00009
K8 -0.00032 0.00082 0.00073
K9 0.00023 -0.00122 -0.00126
K10 0.00095 -0.00035 0.00076
K11 0.00021 0.00028 -0.00050
K12 0.00634 -0.00600 0.00166
K13 -0.00187 0.00167 0.00187
K14 -0.00097 -0.00198 0.00084
K15 -0.00338 -0.00041 0.00660
K16 0.00063 0.00075 0.00021
Ca1 -0.00235 0.00127 0.00077
Br1 -0.00010 -0.00047 -0.00073
Br2 -0.00082 0.00108 -0.00003
Br3 0.00023 -0.00001 -0.00138
Br4 -0.00005 0.00292 0.00248
Br5 -0.00106 0.00089 0.00152
Br6 0.00109 -0.00153 -0.00013
Br7 -0.00055 0.00036 0.00089
Br8 -0.01786 0.01368 -0.04111
Br9 0.00349 -0.00231 0.00128
Br10 0.00027 0.00025 -0.00070
Br11 -0.00090 0.00008 -0.00002
Br12 0.00059 0.00065 0.00041
Br13 -0.00044 0.00004 0.00056
Br14 0.00026 0.00359 -0.00165
Br15 0.00072 -0.00001 -0.00033
Br16 0.00100 0.00189 0.00125
Br17 0.00093 -0.00131 0.00052
Br18 0.00073 -0.00210 0.00100
Br19 0.00047 -0.00077 0.00002
Br20 -0.00048 0.00044 0.00109
Br21 0.00063 0.00008 0.00108
Br22 -0.00109 -0.00184 0.00055
Br23 0.00051 0.00188 -0.00102
Br24 0.00059 0.00116 0.00195
Br25 0.00071 -0.00023 0.00064
Br26 0.00022 -0.00223 -0.00152
Br27 -0.00138 -0.00044 -0.00035
Br28 -0.00045 -0.00017 0.00132
Br29 0.00076 -0.00045 -0.00476
Br30 -0.00046 0.00003 0.00144
Br31 0.00075 0.00063 -0.00182
Br32 0.00031 -0.00150 -0.00051
Pb1 0.00022 -0.00069 -0.00342
Pb2 -0.00287 0.00055 0.00144
Pb3 -0.00316 -0.00128 -0.00025
Pb4 -0.00086 -0.00361 0.00118
Pb5 0.00099 -0.00160 -0.00422
Pb6 -0.00049 0.00261 0.00434
Pb7 0.00262 0.00552 0.00104
Pb8 -0.00661 -0.00048 0.00379
Pb9 0.00276 -0.00563 -0.00048
Pb10 0.01522 -0.00719 0.02598
Pb11 0.00249 0.00208 0.00143

Br8 moved by 0.00284 0.00418 -0.01412
O1 0.00053 -0.00074 -0.00112
O2 0.00158 0.00903 -0.00373
O3 -0.00125 -0.00293 0.00318
O4 0.00083 0.00311 -0.00254
K1 -0.00094 -0.00051 -0.00182
K2 0.00411 0.00393 -0.00359
K3 0.00026 -0.00048 0.00119
K4 0.00002 0.00082 0.00223
K5 -0.00012 -0.00079 -0.00031
K6 -0.00065 -0.00049 -0.00035
K7 0.00032 0.00127 0.00041
K8 -0.00042 0.00092 -0.00140
K9 0.00047 -0.00081 0.00044
K10 0.00076 -0.00034 0.00146
K11 0.00042 0.00043 0.00083
K12 -0.00202 0.00120 -0.00294
K13 -0.00189 0.00118 0.00167
K14 0.00029 -0.00143 -0.00038
K15 0.00368 -0.00158 -0.00585
K16 0.00057 0.00089 0.00118
Ca1 -0.00016 -0.00039 0.00112
Br1 -0.00153 -0.00123 0.00047
Br2 -0.00040 0.00106 -0.00180
Br3 -0.00010 0.00017 -0.00263
Br4 0.00154 0.00094 -0.00142
Br5 -0.00037 0.00058 0.00006
Br6 0.00053 -0.00101 -0.00088
Br7 -0.00094 0.00102 0.00053
Br8 0.01769 -0.01195 0.04120
Br9 -0.00437 0.00415 -0.00245
Br10 0.00015 -0.00062 -0.00269
Br11 -0.00131 -0.00015 -0.00087
Br12 0.00060 -0.00356 -0.00081
Br13 -0.00032 0.00039 -0.00031
Br14 -0.00142 -0.00285 0.00266
Br15 0.00093 0.00009 -0.00108
Br16 -0.00242 -0.00384 -0.00328
Br17 0.00059 -0.00119 -0.00115
Br18 0.00040 0.00502 -0.00089
Br19 -0.00034 -0.00055 0.00184
Br20 0.00007 0.00065 0.00058
Br21 -0.00039 0.00155 -0.00141
Br22 -0.00060 -0.00176 0.00083
Br23 0.00027 0.00144 -0.00146
Br24 0.00023 0.00144 0.00051
Br25 0.00030 0.00005 0.00016
Br26 -0.00004 -0.00132 0.00028
Br27 -0.00047 0.00001 0.00116
Br28 -0.00053 -0.00001 0.00018
Br29 0.00018 0.00014 0.00473
Br30 0.00152 0.00292 0.00096
Br31 0.00096 0.00201 -0.00020
Br32 0.00008 -0.00122 -0.00107
Pb1 0.00011 0.00058 -0.00024
Pb2 -0.00295 0.00088 0.00227
Pb3 0.00027 -0.00051 0.00165
Pb4 -0.00112 -0.00420 0.00353
Pb5 0.00033 -0.00202 -0.00118
Pb6 0.00040 0.00007 0.00209
Pb7 0.00057 0.00202 -0.00295
Pb8 -0.00480 -0.00056 0.00355
Pb9 0.00372 -0.00623 -0.00252
Pb10 -0.01611 0.00579 -0.02994
Pb11 0.00269 -0.00049 0.00231

Br9 moved by 0.01500 0.00000 0.00001
O1 -0.00052 -0.00908 -0.00076
O2 0.00196 0.00867 -0.00482
O3 -0.00029 -0.00260 0.00291
O4 0.00061 0.00217 -0.00126
K1 -0.00083 -0.00044 -0.00120
K2 -0.00011 -0.00109 -0.00026
K3 -0.00022 -0.00101 0.00004
K4 0.00014 0.00060 0.00155
K5 -0.00002 -0.00082 -0.00120
K6 -0.00261 -0.00067 -0.00047
K7 0.00013 0.00042 0.00032
K8 -0.00031 0.00049 -0.00071
K9 0.00159 -0.00118 -0.00055
K10 0.00087 -0.00038 0.00103
K11 0.00005 0.00064 -0.00027
K12 0.00175 -0.00202 -0.00075
K13 -0.00216 0.00127 0.00220
K14 0.00360 0.00057 -0.00171
K15 0.00024 -0.00096 -0.00005
K16 0.00034 0.00073 0.00050
Ca1 0.01032 -0.00240 0.00233
Br1 -0.00055 -0.00077 -0.00044
Br2 -0.00054 0.00109 -0.00073
Br3 0.00011 0.00021 -0.00162
Br4 0.00206 0.00020 -0.00063
Br5 -0.00072 0.00087 0.00056
Br6 0.00052 -0.00019 -0.00048
Br7 -0.00077 0.00069 0.00083
Br8 0.00412 -0.00017 0.00485
Br9 -0.03170 0.01013 -0.00568
Br10 0.00016 -0.00053 -0.00156
Br11 -0.00132 -0.00030 -0.00035
Br12 0.00009 -0.00106 -0.00073
Br13 -0.00038 0.00024 0.00007
Br14 -0.00203 -0.00094 0.00050
Br15 0.00095 0.00003 -0.00065
Br16 -0.00042 -0.00077 -0.00068
Br17 0.00170 -0.00270 0.00470
Br18 0.00319 0.00261 0.00148
Br19 0.00023 -0.00024 0.00067
Br20 0.00255 0.00162 0.00054
Br21 0.00020 0.00077 0.00019
Br22 -0.00102 -0.00170 0.00079
Br23 0.00045 0.00307 -0.00090
Br24 0.00085 0.00131 0.00144
Br25 0.00054 -0.00016 0.00049
Br26 0.00155 -0.00511 -0.00447
Br27 -0.00052 -0.00024 0.00038
Br28 -0.00043 -0.00007 0.00087
Br29 -0.00056 0.00008 0.00145
Br30 0.00058 0.00115 0.00098
Br31 0.00069 0.00129 -0.00086
Br32 0.00218 -0.00290 -0.00020
Pb1 0.00003 0.00096 -0.00125
Pb2 -0.00289 0.00325 0.00212
Pb3 -0.00174 -0.00083 0.00050
Pb4 0.00106 -0.00328 0.00177
Pb5 0.00035 -0.00172 -0.00288
Pb6 0.00503 0.00194 0.00461
Pb7 0.00142 0.00518 -0.00012
Pb8 -0.00599 -0.00056 0.00364
Pb9 0.00381 -0.00631 -0.00105
Pb10 0.00007 0.00015 -0.00649
Pb11 0.00255 0.00079 0.00148

Br9 moved by -0.01500 0.00000 -0.00001
O1 0.00159 0.00623 -0.00043
O2 0.00204 0.00854 -0.00423
O3 -0.00042 -0.00251 0.00274
O4 0.00071 0.00401 -0.00244
K1 -0.00113 -0.00051 -0.00109
K2 0.00220 -0.00052 -0.00113
K3 0.00069 -0.00001 0.00124
K4 0.00003 0.00067 0.00184
K5 -0.00061 -0.00077 -0.00042
K6 0.00192 0.00024 -0.00204
K7 0.00104 0.00146 0.00017
K8 -0.00044 0.00126 0.00005
K9 -0.00089 -0.00084 -0.00028
K10 0.00084 -0.00031 0.00119
K11 0.00058 0.00007 0.00059
K12 0.00265 -0.00284 -0.00054
K13 -0.00160 0.00159 0.00133
K14 -0.00417 -0.00383 0.00204
K15 -0.00023 -0.00093 0.00122
K16 0.00087 0.00091 0.00090
Ca1 -0.01182 0.00274 -0.00023
Br1 -0.00110 -0.00093 0.00017
Br2 -0.00069 0.00106 -0.00109
Br3 0.00002 -0.00005 -0.00240
Br4 -0.00058 0.00370 0.00173
Br5 -0.00071 0.00060 0.00103
Br6 0.00111 -0.00236 -0.00053
Br7 -0.00071 0.00069 0.00058
Br8 -0.00332 0.00147 -0.00451
Br9 0.02993 -0.00790 0.00454
Br10 0.00026 0.00016 -0.00182
Br11 -0.00089 0.00022 -0.00054
Br12 0.00107 -0.00181 0.00034
Br13 -0.00038 0.00019 0.00018
Br14 0.00089 0.00167 0.00054
Br15 0.00069 0.00005 -0.00075
Br16 -0.00099 -0.00115 -0.00136
Br17 -0.00019 0.00020 -0.00529
Br18 -0.00214 0.00035 -0.00145
Br19 -0.00010 -0.00108 0.00119
Br20 -0.00294 -0.00051 0.00114
Br21 0.00005 0.00086 -0.00052
Br22 -0.00066 -0.00190 0.00059
Br23 0.00032 0.00025 -0.00157
Br24 -0.00003 0.00128 0.00103
Br25 0.00046 -0.00002 0.00031
Br26 -0.00136 0.00151 0.00318
Br27 -0.00133 -0.00019 0.00042
Br28 -0.00056 -0.00011 0.00063
Br29 0.00155 -0.00040 -0.00141
Br30 0.00047 0.00177 0.00143
Br31 0.00101 0.00136 -0.00114
Br32 -0.00177 0.00016 -0.00137
Pb1 0.00030 -0.00108 -0.00242
Pb2 -0.00291 -0.00183 0.00158
Pb3 -0.00115 -0.00097 0.00092
Pb4 -0.00303 -0.00456 0.00295
Pb5 0.00098 -0.00189 -0.00252
Pb6 -0.00508 0.00067 0.00182
Pb7 0.00179 0.00237 -0.00177
Pb8 -0.00543 -0.00047 0.00370
Pb9 0.00268 -0.00554 -0.00194
Pb10 -0.00204 -0.00128 0.00172
Pb11 0.00262 0.00080 0.00225

Br9 moved by -0.00646 0.01354 -0.00001
O1 -0.00422 0.01070 -0.00306
O2 0.00190 0.00826 -0.00407
O3 -0.00048 -0.00263 0.00275
O4 0.00052 0.00526 -0.00336
K1 -0.00114 -0.00069 -0.00089
K2 0.00192 -0.00020 -0.00098
K3 0.00011 -0.00006 0.00050
K4 0.00003 0.00066 0.00174
K5 -0.00050 -0.00071 -0.00057
K6 0.00070 0.00068 -0.00172
K7 0.00008 0.00047 0.00050
K8 -0.00059 0.00138 -0.00027
K9 -0.00016 0.00063 0.00069
K10 0.00083 -0.00033 0.00120
K11 0.00051 0.00014 0.00053
K12 0.00246 -0.00318 -0.00069
K13 -0.00186 0.00099 0.00145
K14 -0.00005 0.00036 -0.00077
K15 -0.00022 -0.00095 0.00131
K16 0.00058 0.00037 0.00078
Ca1 -0.00974 0.00775 -0.00037
Br1 -0.00091 -0.00108 -0.00039
Br2 -0.00062 0.00107 -0.00105
Br3 0.00028 -0.00011 -0.00177
Br4 -0.00105 0.00428 0.00165
Br5 -0.00051 0.00042 0.00061
Br6 0.00245 -0.00083 -0.00138
Br7 -0.00064 0.00074 0.00069
Br8 -0.00409 0.00196 -0.00526
Br9 0.02056 -0.03332 0.00026
Br10 0.00012 0.00013 -0.00216
Br11 -0.00128 0.00046 -0.00055
Br12 -0.00211 0.00427 -0.00071
Br13 -0.00060 0.00013 0.00034
Br14 -0.00020 0.00218 0.00027
Br15 0.00102 0.00047 -0.00079
Br16 -0.00096 -0.00121 -0.00134
Br17 -0.00040 -0.00160 -0.00403
Br18 -0.00022 -0.00010 -0.00027
Br19 0.00057 -0.00016 0.00098
Br20 -0.00108 -0.00065 0.00111
Br21 0.00006 0.00098 -0.00045
Br22 -0.00065 -0.00203 0.00064
Br23 0.00190 0.00378 -0.00053
Br24 0.00019 0.00120 0.00113
Br25 0.00045 -0.00002 0.00025
Br26 -0.00218 -0.00006 0.00276
Br27 -0.00141 -0.00014 0.00045
Br28 -0.00062 -0.00014 0.00068
Br29 0.00092 -0.00089 -0.00190
Br30 0.00043 0.00187 0.00146
Br31 0.00048 0.00198 0.00118
Br32 -0.00169 -0.00041 -0.00138
Pb1 0.00057 -0.00174 -0.00189
Pb2 -0.00052 -0.00300 0.00322
Pb3 -0.00120 -0.00084 0.00127
Pb4 -0.00233 -0.00574 0.00560
Pb5 0.00079 -0.00170 -0.00239
Pb6 -0.00008 0.00344 0.00505
Pb7 0.00274 0.00234 -0.00195
Pb8 -0.00537 -0.00043 0.00359
Pb9 0.00281 -0.00492 -0.00193
Pb10 0.00117 -0.00025 0.00294
Pb11 0.00249 0.00074 0.00129

Br9 moved by 0.00646 -0.01354 0.00001
O1 0.00549 -0.01380 0.00194
O2 0.00210 0.00896 -0.00499
O3 -0.00023 -0.00248 0.00289
O4 0.00079 0.00091 -0.00031
K1 -0.00082 -0.00026 -0.00139
K2 0.00017 -0.00141 -0.00042
K3 0.00036 -0.00094 0.00079
K4 0.00013 0.00061 0.00165
K5 -0.00013 -0.00088 -0.00104
K6 -0.00141 -0.00111 -0.00078
K7 0.00110 0.00141 -0.00001
K8 -0.00015 0.00037 -0.00039
K9 0.00084 -0.00257 -0.00137
K10 0.00089 -0.00036 0.00102
K11 0.00013 0.00056 -0.00021
K12 0.00195 -0.00168 -0.00060
K13 -0.00190 0.00187 0.00207
K14 -0.00058 -0.00373 0.00118
K15 0.00022 -0.00094 -0.00015
K16 0.00062 0.00127 0.00061
Ca1 0.00809 -0.00727 0.00241
Br1 -0.00074 -0.00062 0.00013
Br2 -0.00061 0.00107 -0.00078
Br3 -0.00016 0.00027 -0.00225
Br4 0.00251 -0.00039 -0.00054
Br5 -0.00092 0.00105 0.00097
Br6 -0.00083 -0.00170 0.00038
Br7 -0.00085 0.00064 0.00072
Br8 0.00487 -0.00066 0.00556
Br9 -0.02225 0.03617 -0.00132
Br10 0.00030 -0.00049 -0.00122
Br11 -0.00093 -0.00054 -0.00034
Br12 0.00332 -0.00723 0.00033
Br13 -0.00017 0.00029 -0.00009
Br14 -0.00094 -0.00145 0.00075
Br15 0.00063 -0.00039 -0.00062
Br16 -0.00046 -0.00071 -0.00070
Br17 0.00191 -0.00086 0.00338
Br18 0.00135 0.00307 0.00037
Br19 -0.00044 -0.00116 0.00088
Br20 0.00064 0.00174 0.00056
Br21 0.00019 0.00064 0.00013
Br22 -0.00104 -0.00157 0.00073
Br23 -0.00110 -0.00045 -0.00194
Br24 0.00063 0.00140 0.00134
Br25 0.00055 -0.00016 0.00055
Br26 0.00239 -0.00350 -0.00404
Br27 -0.00043 -0.00029 0.00036
Br28 -0.00036 -0.00005 0.00082
Br29 0.00008 0.00056 0.00193
Br30 0.00062 0.00106 0.00095
Br31 0.00123 0.00066 -0.00322
Br32 0.00209 -0.00231 -0.00020
Pb1 -0.00024 0.00162 -0.00179
Pb2 -0.00531 0.00442 0.00045
Pb3 -0.00169 -0.00097 0.00015
Pb4 0.00037 -0.00213 -0.00090
Pb5 0.00054 -0.00191 -0.00300
Pb6 -0.00006 -0.00134 0.00107
Pb7 0.00045 0.00520 0.00007
Pb8 -0.00604 -0.00061 0.00376
Pb9 0.00367 -0.00694 -0.00105
Pb10 -0.00313 -0.00083 -0.00769
Pb11 0.00268 0.00086 0.00246

Br9 moved by -0.00284 -0.00418 0.01412
O1 0.00267 -0.00650 -0.00281
O2 0.00167 0.00863 -0.00383
O3 -0.00073 -0.00273 0.00345
O4 0.00178 0.00199 -0.00231
K1 -0.00086 -0.00030 -0.00148
K2 0.00106 -0.00094 -0.00062
K3 -0.00013 -0.00092 0.00072
K4 0.00006 0.00057 0.00131
K5 -0.00018 -0.00080 -0.00158
K6 0.00096 -0.00014 -0.00091
K7 0.00059 0.00114 0.00077
K8 -0.00049 0.00060 -0.00052
K9 0.00007 0.00022 0.00289
K10 0.00087 -0.00025 0.00074
K11 -0.00002 0.00065 -0.00021
K12 0.00203 -0.00217 -0.00090
K13 -0.00174 0.00154 0.00232
K14 -0.00431 -0.00584 0.00468
K15 -0.00005 -0.00086 -0.00020
K16 0.00065 0.00090 0.00068
Ca1 -0.00183 -0.00081 0.00481
Br1 -0.00100 -0.00079 0.00058
Br2 -0.00065 0.00093 -0.00056
Br3 0.00033 0.00021 -0.00127
Br4 0.00000 0.00236 0.00001
Br5 -0.00119 0.00071 0.00154
Br6 0.00063 -0.00236 -0.00157
Br7 -0.00081 0.00069 0.00103
Br8 0.00221 0.00025 0.00247
Br9 -0.00200 0.00704 -0.02671
Br10 0.00019 -0.00028 -0.00084
Br11 -0.00111 0.00017 -0.00030
Br12 -0.00031 -0.00037 -0.00089
Br13 -0.00060 0.00023 0.00056
Br14 -0.00064 -0.00029 0.00032
Br15 0.00069 -0.00018 -0.00062
Br16 -0.00052 -0.00088 -0.00067
Br17 0.00467 -0.00307 0.00500
Br18 0.00095 0.00219 -0.00047
Br19 -0.00016 -0.00109 0.00079
Br20 -0.00049 0.00078 0.00004
Br21 0.00017 0.00084 0.00031
Br22 -0.00078 -0.00148 0.00115
Br23 0.00054 0.00177 -0.00201
Br24 0.00065 0.00132 0.00151
Br25 0.00064 -0.00027 0.00087
Br26 -0.00144 0.00065 0.00058
Br27 -0.00107 -0.00018 0.00058
Br28 -0.00043 -0.00004 0.00116
Br29 0.00204 -0.00085 0.00430
Br30 0.00037 0.00159 0.00193
Br31 0.00090 0.00136 -0.00080
Br32 0.00048 -0.00159 -0.00099
Pb1 0.00032 0.00007 -0.00238
Pb2 -0.00343 0.00173 0.00338
Pb3 -0.00145 -0.00071 -0.00046
Pb4 -0.00143 -0.00022 0.00179
Pb5 0.00097 -0.00187 -0.00395
Pb6 -0.00016 0.00234 0.00881
Pb7 0.00157 0.00360 -0.00185
Pb8 -0.00561 -0.00063 0.00290
Pb9 0.00379 -0.00638 -0.00255
Pb10 -0.00143 -0.00187 -0.00062
Pb11 0.00254 0.00058 0.00092

Br9 moved by 0.00284 0.00418 -0.01412
O1 -0.00151 0.00368 0.00160
O2 0.00234 0.00858 -0.00522
O3 0.00001 -0.00239 0.00220
O4 -0.00043 0.00417 -0.00140
K1 -0.00110 -0.00065 -0.00080
K2 0.00103 -0.00067 -0.00078
K3 0.00060 -0.00009 0.00057
K4 0.00011 0.00070 0.00208
K5 -0.00044 -0.00079 -0.00004
K6 -0.00164 -0.00030 -0.00158
K7 0.00058 0.00074 -0.00027
K8 -0.00025 0.00116 -0.00015
K9 0.00061 -0.00212 -0.00357
K10 0.00084 -0.00043 0.00147
K11 0.00065 0.00006 0.00053
K12 0.00237 -0.00269 -0.00039
K13 -0.00201 0.00131 0.00121
K14 0.00388 0.00271 -0.00441
K15 0.00006 -0.00103 0.00137
K16 0.00056 0.00074 0.00072
Ca1 -0.00070 0.00170 -0.00292
Br1 -0.00065 -0.00091 -0.00085
Br2 -0.00058 0.00121 -0.00126
Br3 -0.00020 -0.00005 -0.00275
Br4 0.00149 0.00151 0.00107
Br5 -0.00024 0.00076 0.00005
Br6 0.00098 -0.00018 0.00055
Br7 -0.00067 0.00069 0.00038
Br8 -0.00137 0.00104 -0.00208
Br9 0.00095 -0.00562 0.02564
Br10 0.00023 -0.00009 -0.00254
Br11 -0.00110 -0.00024 -0.00059
Br12 0.00148 -0.00252 0.00049
Br13 -0.00016 0.00020 -0.00031
Br14 -0.00052 0.00102 0.00071
Br15 0.00096 0.00025 -0.00078
Br16 -0.00089 -0.00104 -0.00137
Br17 -0.00304 0.00055 -0.00552
Br18 0.00016 0.00080 0.00056
Br19 0.00029 -0.00022 0.00107
Br20 0.00006 0.00031 0.00163
Br21 0.00007 0.00078 -0.00062
Br22 -0.00090 -0.00212 0.00022
Br23 0.00024 0.00154 -0.00047
Br24 0.00018 0.00128 0.00096
Br25 0.00037 0.00009 -0.00007
Br26 0.00164 -0.00424 -0.00183
Br27 -0.00078 -0.00025 0.00022
Br28 -0.00055 -0.00014 0.00034
Br29 -0.00111 0.00056 -0.00443
Br30 0.00068 0.00134 0.00048
Br31 0.00080 0.00128 -0.00120
Br32 -0.00010 -0.00112 -0.00060
Pb1 0.00001 -0.00019 -0.00129
Pb2 -0.00239 -0.00033 0.00034
Pb3 -0.00145 -0.00108 0.00187
Pb4 -0.00057 -0.00756 0.00294
Pb5 0.00037 -0.00175 -0.00146
Pb6 0.00007 0.00028 -0.00236
Pb7 0.00163 0.00395 -0.00005
Pb8 -0.00581 -0.00041 0.00444
Pb9 0.00269 -0.00547 -0.00044
Pb10 -0.00047 0.00070 -0.00413
Pb11 0.00263 0.00102 0.00281

Br10 moved by 0.01500 0.00000 0.00001
O1 -0.00114 -0.00120 0.00091
O2 0.00184 0.00899 -0.00450
O3 -0.00047 -0.00193 -0.00021
O4 -0.00068 0.00365 -0.00318
K1 -0.00095 -0.00035 -0.00098
K2 0.00111 -0.00079 -0.00076
K3 0.00010 -0.00088 0.00065
K4 -0.00075 0.00145 0.00117
K5 0.00060 -0.00063 -0.00089
K6 -0.00054 -0.00005 -0.00134
K7 0.00066 0.00080 0.00003
K8 -0.00047 0.00093 -0.00037
K9 0.00035 -0.00059 -0.00030
K10 0.00626 0.00124 -0.00022
K11 0.00891 0.00424 -0.00234
K12 0.00230 -0.00245 -0.00077
K13 -0.00201 0.00142 0.00179
K14 -0.00033 -0.00169 0.00027
K15 -0.00031 -0.00098 0.00043
K16 -0.00026 0.00074 0.00075
Ca1 -0.00096 0.00069 0.00137
Br1 -0.00087 -0.00086 0.00009
Br2 0.00035 0.00111 -0.00075
Br3 0.00020 0.00007 -0.00195
Br4 0.00085 0.00164 -0.00008
Br5 0.00053 -0.00021 0.00127
Br6 0.00153 -0.00117 0.00011
Br7 -0.00081 0.00064 0.00074
Br8 0.00046 0.00067 0.00028
Br9 -0.00049 0.00081 -0.00066
Br10 -0.02652 -0.00673 0.00421
Br11 0.00103 -0.00259 -0.00281
Br12 0.00045 -0.00137 -0.00029
Br13 -0.00048 -0.00011 0.00020
Br14 -0.00056 0.00038 0.00047
Br15 0.00200 0.00213 0.00143
Br16 -0.00125 -0.00069 -0.00023
Br17 0.00047 -0.00075 -0.00096
Br18 0.00059 0.00141 0.00008
Br19 0.00007 -0.00063 0.00096
Br20 -0.00021 0.00059 0.00080
Br21 0.00023 0.00208 0.00085
Br22 -0.00052 -0.00140 0.00057
Br23 0.00082 0.00170 -0.00135
Br24 0.00102 0.00161 0.00130
Br25 0.00087 -0.00072 -0.00107
Br26 -0.00004 -0.00185 -0.00061
Br27 -0.00098 -0.00028 0.00041
Br28 -0.00044 0.00025 0.00057
Br29 0.00063 -0.00024 -0.00014
Br30 0.00068 0.00144 0.00113
Br31 0.00086 0.00143 -0.00092
Br32 0.00022 -0.00131 -0.00113
Pb1 0.00332 0.00007 -0.00100
Pb2 -0.00239 0.00015 0.00264
Pb3 0.00174 -0.00076 0.00053
Pb4 0.00260 -0.00501 0.00225
Pb5 -0.00030 -0.00148 -0.00259
Pb6 -0.00004 0.00141 0.00274
Pb7 0.00163 0.00371 -0.00085
Pb8 -0.00472 -0.00081 0.00350
Pb9 0.00279 -0.00619 -0.00091
Pb10 -0.00103 -0.00051 -0.00219
Pb11 0.00246 -0.00022 0.00182

Br10 moved by -0.01500 0.00000 -0.00001
O1 0.00229 -0.00165 -0.00209
O2 0.00217 0.00822 -0.00455
O3 -0.00022 -0.00317 0.00586
O4 0.00200 0.00251 -0.00049
K1 -0.00101 -0.00060 -0.00131
K2 0.00098 -0.00082 -0.00064
K3 0.00037 -0.00013 0.00063
K4 0.00092 -0.00017 0.00222
K5 -0.00122 -0.00096 -0.00073
K6 -0.00016 -0.00038 -0.00116
K7 0.00052 0.00109 0.00046
K8 -0.00027 0.00082 -0.00029
K9 0.00035 -0.00142 -0.00051
K10 -0.00496 -0.00208 0.00257
K11 -0.00781 -0.00325 0.00249
K12 0.00211 -0.00240 -0.00053
K13 -0.00175 0.00143 0.00174
K14 -0.00034 -0.00171 0.00018
K15 0.00032 -0.00091 0.00072
K16 0.00146 0.00090 0.00064
Ca1 -0.00154 0.00018 0.00052
Br1 -0.00076 -0.00084 -0.00040
Br2 -0.00158 0.00104 -0.00107
Br3 -0.00007 0.00009 -0.00207
Br4 0.00064 0.00224 0.00118
Br5 -0.00198 0.00170 0.00030
Br6 0.00009 -0.00136 -0.00112
Br7 -0.00067 0.00073 0.00067
Br8 0.00039 0.00062 0.00012
Br9 -0.00040 0.00106 -0.00052
Br10 0.02686 0.00623 -0.00739
Br11 -0.00319 0.00246 0.00186
Br12 0.00073 -0.00156 -0.00009
Br13 -0.00029 0.00055 0.00004
Br14 -0.00059 0.00035 0.00056
Br15 -0.00039 -0.00209 -0.00288
Br16 -0.00017 -0.00123 -0.00179
Br17 0.00105 -0.00175 0.00033
Br18 0.00052 0.00158 0.00000
Br19 0.00006 -0.00069 0.00090
Br20 -0.00020 0.00050 0.00087
Br21 0.00001 -0.00044 -0.00116
Br22 -0.00116 -0.00220 0.00081
Br23 -0.00004 0.00163 -0.00113
Br24 -0.00020 0.00099 0.00117
Br25 0.00012 0.00055 0.00190
Br26 0.00021 -0.00170 -0.00064
Br27 -0.00087 -0.00015 0.00039
Br28 -0.00053 -0.00044 0.00094
Br29 0.00034 -0.00007 0.00015
Br30 0.00037 0.00149 0.00128
Br31 0.00085 0.00122 -0.00110
Br32 0.00017 -0.00141 -0.00046
Pb1 -0.00298 -0.00014 -0.00266
Pb2 -0.00342 0.00127 0.00105
Pb3 -0.00464 -0.00107 0.00078
Pb4 -0.00458 -0.00279 0.00243
Pb5 0.00163 -0.00214 -0.00282
Pb6 -0.00005 0.00125 0.00369
Pb7 0.00157 0.00384 -0.00104
Pb8 -0.00669 -0.00024 0.00384
Pb9 0.00368 -0.00567 -0.00208
Pb10 -0.00079 -0.00071 -0.00253
Pb11 0.00271 0.00183 0.00192

Br10 moved by -0.00646 0.01354 -0.00001
O1 0.00252 -0.00243 -0.00199
O2 0.00262 0.00829 -0.00492
O3 -0.00008 -0.00504 0.00048
O4 0.00148 -0.00122 0.00255
K1 -0.00082 -0.00078 -0.00147
K2 0.00080 -0.00067 -0.00089
K3 -0.00020 -0.00105 0.00072
K4 0.00110 0.00006 0.00247
K5 -0.00018 -0.00153 -0.00091
K6 -0.00033 -0.00090 -0.00104
K7 0.00024 0.00112 -0.00010
K8 -0.00037 0.00080 -0.00047
K9 0.00110 -0.00191 -0.00025
K10 0.00011 0.00033 0.00168
K11 -0.00041 0.00119 0.00049
K12 0.00201 -0.00271 -0.00101
K13 -0.00170 0.00149 0.00167
K14 -0.00016 -0.00178 -0.00013
K15 0.00007 -0.00082 0.00045
K16 0.00103 0.00131 0.00069
Ca1 -0.00156 0.00059 0.00153
Br1 -0.00191 -0.00088 0.00247
Br2 -0.00085 0.00085 -0.00111
Br3 0.00003 0.00054 -0.00229
Br4 -0.00076 0.00472 0.00644
Br5 -0.00227 0.00152 -0.00003
Br6 -0.00035 -0.00156 -0.00128
Br7 -0.00059 0.00107 0.00078
Br8 0.00081 0.00052 0.00062
Br9 -0.00074 0.00115 -0.00067
Br10 0.00586 -0.01553 -0.01054
Br11 -0.00434 0.00115 0.00136
Br12 0.00084 -0.00177 0.00015
Br13 -0.00081 0.00154 -0.00076
Br14 -0.00077 0.00026 0.00076
Br15 0.00231 -0.00068 -0.00055
Br16 0.00036 -0.00203 -0.00168
Br17 0.00123 -0.00009 -0.00229
Br18 0.00061 0.00172 0.00014
Br19 0.00009 -0.00055 0.00117
Br20 0.00007 0.00072 0.00091
Br21 0.00090 0.00192 0.00072
Br22 -0.00102 -0.00168 0.00073
Br23 0.00016 0.00182 -0.00092
Br24 0.00024 0.00166 0.00085
Br25 -0.00068 0.00047 0.00187
Br26 0.00009 -0.00180 -0.00062
Br27 -0.00096 -0.00019 0.00044
Br28 -0.00001 0.00018 0.00018
Br29 -0.00002 0.00012 0.00068
Br30 0.00046 0.00175 0.00140
Br31 0.00095 0.00136 -0.00090
Br32 0.00019 -0.00173 -0.00077
Pb1 0.00022 0.00679 -0.00474
Pb2 -0.00266 0.00251 0.00012
Pb3 -0.00152 0.00433 0.00254
Pb4 -0.00380 0.00036 0.00370
Pb5 0.00140 -0.00301 -0.00255
Pb6 -0.00005 0.00146 0.00349
Pb7 0.00163 0.00371 -0.00121
Pb8 -0.00657 -0.00065 0.00532
Pb9 0.00337 -0.00515 -0.00163
Pb10 -0.00051 -0.00104 -0.00398
Pb11 0.00207 -0.00020 0.00214

Br10 moved by 0.00646 -0.01354 0.00001
O1 -0.00139 -0.00042 0.00082
O2 0.00138 0.00893 -0.00413
O3 -0.00063 -0.00002 0.00514
O4 -0.00016 0.00744 -0.00624
K1 -0.00114 -0.00016 -0.00082
K2 0.00129 -0.00094 -0.00050
K3 0.00068 0.00003 0.00056
K4 -0.00094 0.00120 0.00091
K5 -0.00048 0.00009 -0.00068
K6 -0.00036 0.00047 -0.00146
K7 0.00094 0.00076 0.00059
K8 -0.00038 0.00095 -0.00019
K9 -0.00041 -0.00011 -0.00057
K10 0.00161 -0.00103 0.00053
K11 0.00101 -0.00050 -0.00016
K12 0.00240 -0.00213 -0.00027
K13 -0.00206 0.00137 0.00187
K14 -0.00052 -0.00162 0.00059
K15 -0.00006 -0.00107 0.00071
K16 0.00017 0.00032 0.00070
Ca1 -0.00094 0.00029 0.00036
Br1 0.00029 -0.00082 -0.00280
Br2 -0.00038 0.00129 -0.00071
Br3 0.00010 -0.00038 -0.00172
Br4 0.00228 -0.00090 -0.00546
Br5 0.00081 -0.00004 0.00161
Br6 0.00198 -0.00097 0.00027
Br7 -0.00089 0.00030 0.00063
Br8 0.00004 0.00077 -0.00023
Br9 -0.00015 0.00072 -0.00051
Br10 -0.00543 0.01545 0.00757
Br11 0.00220 -0.00125 -0.00230
Br12 0.00035 -0.00115 -0.00054
Br13 0.00004 -0.00111 0.00102
Br14 -0.00038 0.00047 0.00026
Br15 -0.00066 0.00078 -0.00084
Br16 -0.00178 0.00012 -0.00035
Br17 0.00031 -0.00239 0.00163
Br18 0.00050 0.00127 -0.00007
Br19 0.00004 -0.00077 0.00069
Br20 -0.00049 0.00037 0.00076
Br21 -0.00065 -0.00030 -0.00103
Br22 -0.00066 -0.00192 0.00065
Br23 0.00063 0.00151 -0.00156
Br24 0.00058 0.00094 0.00163
Br25 0.00167 -0.00066 -0.00103
Br26 0.00008 -0.00176 -0.00063
Br27 -0.00089 -0.00024 0.00037
Br28 -0.00097 -0.00036 0.00133
Br29 0.00100 -0.00043 -0.00068
Br30 0.00059 0.00118 0.00101
Br31 0.00076 0.00129 -0.00112
Br32 0.00021 -0.00099 -0.00081
Pb1 0.00011 -0.00735 0.00085
Pb2 -0.00315 -0.00111 0.00358
Pb3 -0.00140 -0.00618 -0.00110
Pb4 0.00182 -0.00818 0.00093
Pb5 -0.00007 -0.00059 -0.00286
Pb6 -0.00003 0.00121 0.00294
Pb7 0.00156 0.00383 -0.00067
Pb8 -0.00483 -0.00041 0.00201
Pb9 0.00309 -0.00672 -0.00134
Pb10 -0.00132 -0.00017 -0.00071
Pb11 0.00310 0.00180 0.00159

Br10 moved by -0.00284 -0.00418 0.01412
O1 -0.00248 -0.00181 0.00452
O2 0.00188 0.00662 -0.00296
O3 -0.00505 -0.00894 0.00922
O4 -0.00142 0.00662 0.00476
K1 -0.00055 -0.00114 -0.00154
K2 0.00048 -0.00030 -0.00182
K3 0.00038 -0.00046 0.00097
K4 -0.00030 0.00092 0.00290
K5 -0.00060 -0.00091 0.00093
K6 -0.00054 -0.00007 -0.00137
K7 0.00031 0.00051 -0.00043
K8 -0.00061 0.00106 -0.00093
K9 0.00037 -0.00104 -0.00023
K10 -0.00205 -0.00141 0.00379
K11 -0.00393 -0.00177 0.00271
K12 0.00155 -0.00355 -0.00139
K13 -0.00201 0.00130 0.00088
K14 0.00012 -0.00185 -0.00112
K15 -0.00017 -0.00118 0.00064
K16 0.00062 0.00089 0.00109
Ca1 -0.00051 0.00141 -0.00070
Br1 -0.00450 -0.00113 0.00884
Br2 -0.00100 0.00123 -0.00182
Br3 -0.00028 0.00007 -0.00314
Br4 0.00027 0.00311 0.00259
Br5 0.00030 0.00015 -0.00045
Br6 0.00385 -0.00072 0.00233
Br7 -0.00059 0.00093 0.00042
Br8 0.00114 0.00067 0.00120
Br9 -0.00022 0.00048 0.00021
Br10 0.01262 -0.00032 -0.04323
Br11 -0.00318 0.00144 -0.00024
Br12 0.00091 -0.00115 0.00095
Br13 -0.00048 0.00068 -0.00094
Br14 -0.00081 0.00042 0.00123
Br15 0.00231 0.00094 -0.00074
Br16 0.00139 -0.00253 -0.00054
Br17 0.00030 -0.00336 0.00111
Br18 0.00070 0.00115 0.00074
Br19 0.00019 0.00002 0.00196
Br20 -0.00029 0.00039 0.00157
Br21 0.00082 0.00164 -0.00123
Br22 -0.00140 -0.00204 0.00032
Br23 0.00036 0.00184 -0.00074
Br24 -0.00018 0.00114 0.00026
Br25 -0.00223 0.00150 -0.00040
Br26 -0.00053 -0.00232 0.00103
Br27 -0.00096 -0.00040 0.00095
Br28 -0.00089 -0.00071 -0.00028
Br29 -0.00038 0.00021 0.00123
Br30 0.00035 0.00130 0.00115
Br31 0.00061 0.00104 -0.00026
Br32 -0.00015 -0.00161 -0.00057
Pb1 0.00033 -0.00351 -0.00030
Pb2 -0.00070 0.00017 -0.00112
Pb3 0.00176 0.00516 0.01337
Pb4 -0.00009 -0.00540 -0.00021
Pb5 0.00091 -0.00201 0.00022
Pb6 -0.00004 0.00190 -0.00024
Pb7 0.00175 0.00465 -0.00267
Pb8 -0.00601 0.00356 0.00339
Pb9 0.00653 -0.00352 -0.00385
Pb10 -0.00087 -0.00064 -0.00465
Pb11 0.00287 0.00069 0.00262

Br10 moved by 0.00284 0.00418 -0.01412
O1 0.00369 -0.00105 -0.00572
O2 0.00213 0.01058 -0.00610
O3 0.00425 0.00375 -0.00344
O4 0.00278 -0.00058 -0.00856
K1 -0.00140 0.00018 -0.00075
K2 0.00159 -0.00131 0.00042
K3 0.00009 -0.00056 0.00031
K4 0.00048 0.00034 0.00051
K5 -0.00003 -0.00065 -0.00253
K6 -0.00016 -0.00037 -0.00114
K7 0.00086 0.00138 0.00091
K8 -0.00013 0.00069 0.00027
K9 0.00033 -0.00099 -0.00059
K10 0.00362 0.00068 -0.00155
K11 0.00475 0.00257 -0.00241
K12 0.00285 -0.00132 0.00010
K13 -0.00174 0.00156 0.00265
K14 -0.00078 -0.00155 0.00156
K15 0.00018 -0.00071 0.00053
K16 0.00059 0.00076 0.00029
Ca1 -0.00201 -0.00054 0.00258
Br1 0.00280 -0.00058 -0.00899
Br2 -0.00024 0.00091 -0.00001
Br3 0.00040 0.00009 -0.00088
Br4 0.00121 0.00078 -0.00144
Br5 -0.00172 0.00132 0.00205
Br6 -0.00229 -0.00183 -0.00338
Br7 -0.00089 0.00045 0.00098
Br8 -0.00028 0.00062 -0.00080
Br9 -0.00067 0.00139 -0.00138
Br10 -0.01205 -0.00031 0.03897
Br11 0.00097 -0.00152 -0.00063
Br12 0.00028 -0.00178 -0.00133
Br13 -0.00028 -0.00025 0.00118
Br14 -0.00035 0.00030 -0.00020
Br15 -0.00065 -0.00086 -0.00063
Br16 -0.00279 0.00060 -0.00150
Br17 0.00123 0.00091 -0.00176
Br18 0.00041 0.00184 -0.00066
Br19 -0.00006 -0.00134 -0.00011
Br20 -0.00012 0.00071 0.00011
Br21 -0.00057 -0.00003 0.00088
Br22 -0.00029 -0.00156 0.00104
Br23 0.00042 0.00149 -0.00173
Br24 0.00100 0.00146 0.00221
Br25 0.00321 -0.00167 0.00118
Br26 0.00071 -0.00123 -0.00228
Br27 -0.00089 -0.00003 -0.00015
Br28 -0.00009 0.00052 0.00177
Br29 0.00135 -0.00052 -0.00121
Br30 0.00070 0.00162 0.00125
Br31 0.00110 0.00160 -0.00177
Br32 0.00055 -0.00111 -0.00101
Pb1 0.00002 0.00334 -0.00350
Pb2 -0.00515 0.00127 0.00480
Pb3 -0.00463 -0.00665 -0.01084
Pb4 -0.00201 -0.00229 0.00467
Pb5 0.00042 -0.00160 -0.00561
Pb6 -0.00005 0.00076 0.00669
Pb7 0.00144 0.00290 0.00079
Pb8 -0.00542 -0.00459 0.00398
Pb9 -0.00002 -0.00831 0.00086
Pb10 -0.00095 -0.00058 -0.00008
Pb11 0.00230 0.00092 0.00113

Br11 moved by 0.01500 0.00000 0.00001
O1 0.00026 -0.00254 0.00053
O2 0.00216 0.00864 -0.00473
O3 -0.00024 -0.00248 0.00241
O4 0.00678 -0.00332 0.00544
K1 -0.00093 -0.00043 -0.00117
K2 0.00103 -0.00085 -0.00068
K3 -0.00098 -0.00084 0.00054
K4 0.00103 0.00070 0.00166
K5 -0.00014 -0.00021 -0.00080
K6 -0.00066 -0.00080 -0.00119
K7 -0.00034 0.00066 -0.00038
K8 -0.00036 0.00084 -0.00049
K9 0.00160 -0.00083 -0.00022
K10 -0.00021 -0.00008 0.00171
K11 0.00197 -0.00185 -0.00038
K12 0.00217 -0.00234 -0.00074
K13 -0.00194 0.00123 0.00222
K14 -0.00027 -0.00146 0.00067
K15 0.00006 -0.00104 0.00004
K16 0.00341 0.00261 -0.00003
Ca1 -0.00031 0.00071 0.00111
Br1 -0.00065 -0.00085 -0.00050
Br2 0.00158 0.00455 0.00137
Br3 0.00168 -0.00129 -0.00010
Br4 -0.00033 0.00368 0.00331
Br5 0.00001 0.00064 0.00043
Br6 0.00164 -0.00130 -0.00023
Br7 -0.00054 0.00056 0.00085
Br8 0.00056 0.00062 0.00044
Br9 -0.00066 0.00063 -0.00072
Br10 0.00230 -0.00278 -0.00423
Br11 -0.04661 -0.00597 -0.00120
Br12 0.00081 -0.00160 0.00013
Br13 -0.00050 0.00172 -0.00068
Br14 -0.00087 0.00034 0.00056
Br15 0.00929 -0.00340 0.00047
Br16 -0.00121 -0.00081 -0.00082
Br17 0.00035 -0.00190 -0.00044
Br18 0.00067 0.00157 0.00011
Br19 0.00024 -0.00060 0.00079
Br20 0.00009 0.00062 0.00078
Br21 -0.00004 0.00064 -0.00003
Br22 -0.00038 -0.00186 0.00099
Br23 0.00323 0.00043 -0.00400
Br24 0.00052 0.00191 0.00096
Br25 0.00092 -0.00018 0.00037
Br26 -0.00005 -0.00185 -0.00058
Br27 -0.00099 -0.00022 0.00037
Br28 0.00064 0.00055 -0.00061
Br29 0.00025 0.00001 0.00037
Br30 0.00053 0.00161 0.00125
Br31 0.00090 0.00138 -0.00063
Br32 -0.00090 -0.00038 -0.00225
Pb1 0.01780 0.01114 -0.00603
Pb2 0.00041 0.00147 -0.00001
Pb3 -0.00138 -0.00077 0.00211
Pb4 -0.00222 0.00035 0.00191
Pb5 -0.00042 -0.00387 -0.00209
Pb6 -0.00038 0.00177 0.00265
Pb7 0.00163 0.00375 -0.00108
Pb8 -0.00537 -0.00055 0.00435
Pb9 0.00279 -0.00599 -0.00147
Pb10 -0.00055 -0.00082 -0.00325
Pb11 0.00109 0.00072 0.00085

Br11 moved by -0.01500 0.00000 -0.00001
O1 0.00091 -0.00032 -0.00171
O2 0.00185 0.00857 -0.00432
O3 -0.00046 -0.00263 0.00324
O4 -0.00555 0.00957 -0.00925
K1 -0.00102 -0.00052 -0.00112
K2 0.00106 -0.00077 -0.00072
K3 0.00146 -0.00015 0.00074
K4 -0.00086 0.00056 0.00173
K5 -0.00049 -0.00138 -0.00082
K6 -0.00004 0.00036 -0.00131
K7 0.00152 0.00123 0.00089
K8 -0.00038 0.00091 -0.00017
K9 -0.00091 -0.00120 -0.00060
K10 0.00192 -0.00062 0.00049
K11 -0.00133 0.00258 0.00070
K12 0.00223 -0.00251 -0.00055
K13 -0.00182 0.00163 0.00131
K14 -0.00041 -0.00194 -0.00021
K15 -0.00005 -0.00085 0.00112
K16 -0.00179 -0.00078 0.00131
Ca1 -0.00221 0.00017 0.00077
Br1 -0.00099 -0.00086 0.00023
Br2 -0.00281 -0.00237 -0.00317
Br3 -0.00154 0.00143 -0.00390
Br4 0.00186 0.00017 -0.00226
Br5 -0.00144 0.00084 0.00116
Br6 -0.00001 -0.00123 -0.00079
Br7 -0.00094 0.00082 0.00057
Br8 0.00030 0.00067 -0.00004
Br9 -0.00023 0.00123 -0.00045
Br10 -0.00192 0.00246 0.00089
Br11 0.04594 0.00621 0.00055
Br12 0.00039 -0.00132 -0.00051
Br13 -0.00023 -0.00126 0.00092
Br14 -0.00029 0.00038 0.00047
Br15 -0.00775 0.00353 -0.00189
Br16 -0.00020 -0.00111 -0.00123
Br17 0.00118 -0.00059 -0.00019
Br18 0.00044 0.00142 -0.00003
Br19 -0.00010 -0.00072 0.00106
Br20 -0.00051 0.00047 0.00089
Br21 0.00029 0.00097 -0.00030
Br22 -0.00131 -0.00174 0.00039
Br23 -0.00243 0.00287 0.00148
Br24 0.00030 0.00067 0.00151
Br25 0.00009 0.00000 0.00043
Br26 0.00023 -0.00170 -0.00067
Br27 -0.00086 -0.00021 0.00044
Br28 -0.00163 -0.00074 0.00213
Br29 0.00072 -0.00032 -0.00036
Br30 0.00052 0.00132 0.00116
Br31 0.00081 0.00127 -0.00139
Br32 0.00127 -0.00236 0.00069
Pb1 -0.01919 -0.01192 0.00240
Pb2 -0.00630 -0.00003 0.00363
Pb3 -0.00152 -0.00103 -0.00070
Pb4 0.00021 -0.00819 0.00279
Pb5 0.00173 0.00024 -0.00332
Pb6 0.00029 0.00089 0.00378
Pb7 0.00156 0.00380 -0.00081
Pb8 -0.00606 -0.00049 0.00299
Pb9 0.00370 -0.00587 -0.00152
Pb10 -0.00128 -0.00040 -0.00146
Pb11 0.00410 0.00089 0.00288

Br11 moved by -0.00646 0.01354 -0.00001
O1 0.00026 -0.00086 -0.00113
O2 0.00205 0.00856 -0.00465
O3 -0.00047 -0.00305 0.00316
O4 -0.00584 0.00376 -0.00511
K1 -0.00100 -0.00055 -0.00111
K2 0.00102 -0.00083 -0.00067
K3 0.00080 -0.00079 0.00060
K4 -0.00081 0.00228 -0.00084
K5 -0.00010 -0.00161 -0.00075
K6 -0.00062 -0.00053 -0.00129
K7 0.00099 0.00118 0.00026
K8 -0.00040 0.00094 -0.00023
K9 -0.00106 0.00610 0.00175
K10 0.00124 -0.00009 0.00100
K11 -0.00066 0.00561 0.00170
K12 0.00224 -0.00253 -0.00060
K13 -0.00207 0.00179 0.00184
K14 -0.00030 -0.00185 -0.00009
K15 -0.00002 -0.00094 0.00052
K16 0.00038 0.00159 0.00077
Ca1 -0.00068 -0.00037 0.00123
Br1 -0.00098 -0.00086 0.00018
Br2 0.00056 0.00192 -0.00025
Br3 -0.00140 0.00110 -0.00380
Br4 0.00223 0.00184 0.00064
Br5 -0.00089 0.00116 0.00099
Br6 0.00050 -0.00133 -0.00068
Br7 -0.00080 0.00084 0.00050
Br8 0.00047 0.00063 0.00022
Br9 -0.00059 0.00145 -0.00027
Br10 -0.00301 0.00107 0.00043
Br11 0.01333 -0.02477 0.00043
Br12 0.00005 -0.00152 -0.00071
Br13 0.00206 0.00349 -0.00160
Br14 -0.00045 0.00025 0.00049
Br15 0.00010 0.00001 -0.00070
Br16 -0.00048 -0.00123 -0.00104
Br17 0.00038 -0.00033 -0.00038
Br18 0.00062 0.00159 -0.00001
Br19 -0.00002 -0.00072 0.00102
Br20 -0.00028 0.00094 0.00085
Br21 0.00006 0.00143 0.00015
Br22 -0.00107 -0.00194 0.00054
Br23 -0.00147 0.00181 0.00066
Br24 0.00082 0.00155 0.00145
Br25 0.00036 0.00014 0.00049
Br26 0.00004 -0.00172 -0.00079
Br27 -0.00091 -0.00024 0.00034
Br28 -0.00077 -0.00026 0.00086
Br29 0.00049 -0.00015 0.00002
Br30 0.00054 0.00146 0.00113
Br31 0.00083 0.00124 -0.00138
Br32 0.00084 0.00034 -0.00290
Pb1 -0.00365 0.00285 -0.00167
Pb2 -0.00280 0.00178 0.00387
Pb3 -0.00131 -0.00085 -0.00067
Pb4 0.00053 -0.00581 0.00258
Pb5 -0.00052 -0.00361 -0.00306
Pb6 0.00027 0.00084 0.00363
Pb7 0.00161 0.00378 -0.00073
Pb8 -0.00597 -0.00007 0.00382
Pb9 0.00349 -0.00577 -0.00151
Pb10 -0.00102 -0.00063 -0.00258
Pb11 0.00324 0.00050 0.00307

Br11 moved by 0.00646 -0.01354 0.00001
O1 0.00088 -0.00200 -0.00004
O2 0.00196 0.00865 -0.00440
O3 -0.00025 -0.00206 0.00248
O4 0.00710 0.00235 0.00139
K1 -0.00095 -0.00040 -0.00118
K2 0.00106 -0.00078 -0.00073
K3 -0.00034 -0.00023 0.00068
K4 0.00098 -0.00100 0.00426
K5 -0.00052 0.00002 -0.00087
K6 -0.00008 0.00010 -0.00121
K7 0.00018 0.00070 0.00023
K8 -0.00035 0.00081 -0.00043
K9 0.00184 -0.00866 -0.00277
K10 0.00048 -0.00060 0.00121
K11 0.00127 -0.00450 -0.00125
K12 0.00216 -0.00232 -0.00069
K13 -0.00168 0.00106 0.00169
K14 -0.00037 -0.00155 0.00054
K15 0.00003 -0.00096 0.00064
K16 0.00079 0.00004 0.00063
Ca1 -0.00183 0.00125 0.00066
Br1 -0.00067 -0.00085 -0.00045
Br2 -0.00179 0.00021 -0.00158
Br3 0.00155 -0.00096 -0.00019
Br4 -0.00074 0.00204 0.00045
Br5 -0.00054 0.00031 0.00059
Br6 0.00112 -0.00120 -0.00033
Br7 -0.00068 0.00054 0.00092
Br8 0.00039 0.00066 0.00018
Br9 -0.00030 0.00041 -0.00092
Br10 0.00336 -0.00142 -0.00377
Br11 -0.01553 0.02485 -0.00125
Br12 0.00114 -0.00140 0.00033
Br13 -0.00286 -0.00311 0.00188
Br14 -0.00070 0.00048 0.00054
Br15 0.00159 0.00004 -0.00070
Br16 -0.00094 -0.00069 -0.00100
Br17 0.00114 -0.00217 -0.00026
Br18 0.00049 0.00140 0.00009
Br19 0.00015 -0.00059 0.00084
Br20 -0.00013 0.00015 0.00083
Br21 0.00019 0.00019 -0.00047
Br22 -0.00062 -0.00166 0.00084
Br23 0.00227 0.00152 -0.00316
Br24 0.00001 0.00105 0.00102
Br25 0.00064 -0.00032 0.00031
Br26 0.00013 -0.00184 -0.00045
Br27 -0.00094 -0.00019 0.00047
Br28 -0.00020 0.00008 0.00063
Br29 0.00048 -0.00016 -0.00001
Br30 0.00051 0.00147 0.00129
Br31 0.00088 0.00140 -0.00064
Br32 -0.00043 -0.00303 0.00128
Pb1 0.00401 -0.00294 -0.00202
Pb2 -0.00303 -0.00035 -0.00020
Pb3 -0.00159 -0.00094 0.00208
Pb4 -0.00250 -0.00199 0.00213
Pb5 0.00186 0.00001 -0.00234
Pb6 -0.00036 0.00183 0.00280
Pb7 0.00158 0.00377 -0.00116
Pb8 -0.00545 -0.00097 0.00352
Pb9 0.00299 -0.00608 -0.00148
Pb10 -0.00080 -0.00059 -0.00214
Pb11 0.00192 0.00110 0.00066

Br11 moved by -0.00284 -0.00418 0.01412
O1 0.00252 -0.00296 -0.00120
O2 0.00163 0.00824 -0.00355
O3 -0.00071 -0.00260 0.00324
O4 0.00722 0.00366 -0.00366
K1 -0.00093 -0.00047 -0.00155
K2 0.00107 -0.00078 -0.00114
K3 0.00059 -0.00044 0.00131
K4 0.00175 -0.00233 0.01189
K5 -0.00053 -0.00066 -0.00063
K6 -0.00003 0.00003 -0.00093
K7 0.00073 0.00098 0.00047
K8 -0.00044 0.00089 -0.00081
K9 -0.00002 -0.00110 0.00076
K10 0.00095 -0.00036 0.00106
K11 0.00008 0.00034 0.00147
K12 0.00212 -0.00244 -0.00109
K13 -0.00159 0.00148 0.00110
K14 -0.00035 -0.00187 -0.00027
K15 -0.00006 -0.00109 0.00022
K16 -0.00138 -0.00037 0.00232
Ca1 -0.00205 0.00110 0.00078
Br1 -0.00090 -0.00075 0.00038
Br2 -0.00007 0.00143 -0.00119
Br3 0.00073 -0.00042 -0.00190
Br4 0.00225 0.00229 -0.00039
Br5 -0.00060 0.00039 0.00008
Br6 0.00058 -0.00131 -0.00065
Br7 -0.00065 0.00041 0.00109
Br8 0.00053 0.00071 0.00059
Br9 -0.00024 0.00081 -0.00050
Br10 -0.00170 0.00114 -0.00151
Br11 0.00843 0.01011 -0.02215
Br12 0.00207 -0.00119 0.00128
Br13 -0.00223 -0.00343 0.00116
Br14 -0.00053 0.00052 0.00095
Br15 -0.00208 0.00146 -0.00160
Br16 -0.00101 -0.00072 -0.00044
Br17 0.00084 -0.00141 -0.00087
Br18 0.00051 0.00144 0.00027
Br19 0.00010 -0.00067 0.00139
Br20 -0.00029 0.00039 0.00096
Br21 0.00017 0.00077 -0.00015
Br22 -0.00036 -0.00172 0.00106
Br23 -0.00204 0.00281 0.00027
Br24 0.00004 0.00120 0.00052
Br25 0.00041 -0.00006 0.00055
Br26 0.00007 -0.00177 -0.00003
Br27 -0.00093 -0.00028 0.00079
Br28 -0.00068 -0.00019 0.00103
Br29 0.00041 -0.00005 0.00037
Br30 0.00045 0.00156 0.00167
Br31 0.00085 0.00130 -0.00037
Br32 -0.00006 -0.00419 0.00157
Pb1 -0.00604 -0.00601 0.00465
Pb2 -0.00782 0.00163 0.00004
Pb3 -0.00109 -0.00106 -0.00007
Pb4 -0.00220 -0.00329 0.00438
Pb5 0.00160 -0.00070 -0.00211
Pb6 -0.00043 0.00181 0.00238
Pb7 0.00166 0.00404 -0.00210
Pb8 -0.00507 -0.00045 0.00276
Pb9 0.00330 -0.00592 -0.00229
Pb10 -0.00104 -0.00083 -0.00283
Pb11 0.00250 0.00093 0.00118

Br11 moved by 0.00284 0.00418 -0.01412
O1 -0.00141 0.00014 0.00005
O2 0.00238 0.00897 -0.00550
O3 0.00000 -0.00251 0.00241
O4 -0.00590 0.00248 0.00003
K1 -0.00103 -0.00048 -0.00073
K2 0.00102 -0.00084 -0.00026
K3 -0.00012 -0.00058 -0.00004
K4 -0.00142 0.00342 -0.00787
K5 -0.00010 -0.00094 -0.00098
K6 -0.00067 -0.00048 -0.00157
K7 0.00045 0.00090 0.00002
K8 -0.00031 0.00086 0.00015
K9 0.00071 -0.00090 -0.00156
K10 0.00077 -0.00032 0.00116
K11 0.00056 0.00034 -0.00116
K12 0.00229 -0.00241 -0.00020
K13 -0.00217 0.00138 0.00244
K14 -0.00032 -0.00153 0.00072
K15 0.00007 -0.00081 0.00094
K16 0.00269 0.00205 -0.00093
Ca1 -0.00045 -0.00024 0.00110
Br1 -0.00074 -0.00096 -0.00066
Br2 -0.00117 0.00070 -0.00064
Br3 -0.00060 0.00059 -0.00213
Br4 -0.00076 0.00158 0.00148
Br5 -0.00083 0.00109 0.00151
Br6 0.00104 -0.00122 -0.00035
Br7 -0.00082 0.00097 0.00032
Br8 0.00032 0.00058 -0.00019
Br9 -0.00065 0.00106 -0.00067
Br10 0.00210 -0.00150 -0.00188
Br11 -0.01085 -0.01006 0.02078
Br12 -0.00092 -0.00174 -0.00169
Br13 0.00144 0.00379 -0.00089
Br14 -0.00062 0.00020 0.00008
Br15 0.00375 -0.00139 0.00020
Br16 -0.00041 -0.00120 -0.00160
Br17 0.00068 -0.00108 0.00024
Br18 0.00061 0.00154 -0.00019
Br19 0.00003 -0.00065 0.00047
Br20 -0.00012 0.00071 0.00072
Br21 0.00007 0.00086 -0.00017
Br22 -0.00132 -0.00188 0.00031
Br23 0.00286 0.00050 -0.00277
Br24 0.00078 0.00140 0.00195
Br25 0.00059 -0.00011 0.00025
Br26 0.00010 -0.00179 -0.00121
Br27 -0.00091 -0.00015 0.00002
Br28 -0.00030 0.00001 0.00046
Br29 0.00057 -0.00026 -0.00035
Br30 0.00060 0.00137 0.00074
Br31 0.00086 0.00134 -0.00166
Br32 0.00047 0.00155 -0.00321
Pb1 0.00627 0.00590 -0.00840
Pb2 0.00207 -0.00021 0.00359
Pb3 -0.00180 -0.00074 0.00149
Pb4 0.00022 -0.00451 0.00031
Pb5 -0.00026 -0.00290 -0.00329
Pb6 0.00035 0.00085 0.00405
Pb7 0.00153 0.00350 0.00022
Pb8 -0.00635 -0.00058 0.00458
Pb9 0.00318 -0.00593 -0.00069
Pb10 -0.00078 -0.00038 -0.00189
Pb11 0.00267 0.00067 0.00257

Br12 moved by 0.01500 0.00000 0.00001
O1 -0.00477 0.00247 -0.00182
O2 0.00126 0.01036 -0.00574
O3 -0.00050 -0.00222 0.00303
O4 -0.00708 0.00303 0.00167
K1 -0.00144 -0.00051 -0.00138
K2 0.00101 -0.00099 -0.00079
K3 0.00027 -0.00068 0.00093
K4 -0.00005 0.00073 0.00135
K5 -0.00035 -0.00083 -0.00091
K6 -0.00094 -0.00021 -0.00091
K7 0.00983 0.00470 -0.00668
K8 -0.00066 0.00105 -0.00063
K9 0.00006 -0.00054 -0.00005
K10 0.00089 -0.00031 0.00102
K11 0.00040 0.00008 -0.00028
K12 0.00208 -0.00279 -0.00187
K13 -0.00318 0.00162 0.00237
K14 -0.00063 -0.00175 0.00011
K15 0.00005 -0.00087 0.00039
K16 -0.00009 0.00094 0.00080
Ca1 0.00002 -0.00130 0.00177
Br1 -0.00082 -0.00061 0.00024
Br2 -0.00051 0.00108 -0.00074
Br3 0.00025 -0.00001 -0.00168
Br4 0.00052 0.00094 0.00067
Br5 -0.00069 0.00068 0.00067
Br6 0.00170 -0.00228 -0.00191
Br7 -0.00073 0.00063 0.00099
Br8 -0.00027 0.00053 0.00002
Br9 -0.00094 -0.00233 -0.00261
Br10 0.00007 0.00002 -0.00132
Br11 -0.00089 -0.00054 0.00105
Br12 -0.03956 -0.00575 -0.01092
Br13 -0.00032 0.00001 0.00026
Br14 0.00263 -0.00100 -0.00041
Br15 0.00000 -0.00016 -0.00097
Br16 -0.00064 -0.00094 -0.00088
Br17 0.00060 -0.00094 -0.00039
Br18 0.00099 0.00103 -0.00002
Br19 0.00479 -0.00018 0.00246
Br20 -0.00013 0.00136 0.00054
Br21 0.00008 0.00096 0.00001
Br22 -0.00080 -0.00192 0.00094
Br23 0.00131 0.00137 -0.00165
Br24 0.00051 0.00146 0.00148
Br25 0.00062 -0.00014 0.00054
Br26 -0.00142 -0.00126 -0.00050
Br27 -0.00011 0.00006 0.00054
Br28 -0.00071 -0.00012 0.00091
Br29 0.00061 -0.00058 -0.00004
Br30 0.00063 0.00103 0.00066
Br31 0.00039 -0.00021 0.00177
Br32 0.00335 0.00252 -0.00035
Pb1 0.00110 0.00118 -0.00312
Pb2 0.02102 0.00216 0.01461
Pb3 -0.00146 -0.00098 0.00013
Pb4 0.00147 -0.00539 0.00315
Pb5 0.00048 -0.00166 -0.00281
Pb6 0.00692 0.00010 0.00624
Pb7 0.00366 0.00282 -0.00060
Pb8 -0.00589 -0.00069 0.00373
Pb9 0.00398 -0.00617 -0.00207
Pb10 -0.00080 0.00125 -0.00199
Pb11 0.00284 0.00068 0.00098

Br12 moved by -0.01500 0.00000 -0.00001
O1 0.00586 -0.00540 0.00056
O2 0.00274 0.00686 -0.00332
O3 -0.00021 -0.00289 0.00262
O4 0.00832 0.00312 -0.00536
K1 -0.00052 -0.00044 -0.00090
K2 0.00108 -0.00062 -0.00061
K3 0.00020 -0.00033 0.00035
K4 0.00021 0.00054 0.00203
K5 -0.00027 -0.00076 -0.00071
K6 0.00024 -0.00023 -0.00159
K7 -0.00904 -0.00304 0.00756
K8 -0.00009 0.00070 -0.00004
K9 0.00063 -0.00148 -0.00076
K10 0.00083 -0.00038 0.00119
K11 0.00023 0.00062 0.00059
K12 0.00232 -0.00207 0.00058
K13 -0.00058 0.00123 0.00116
K14 -0.00004 -0.00164 0.00033
K15 -0.00004 -0.00102 0.00077
K16 0.00130 0.00070 0.00059
Ca1 -0.00250 0.00218 0.00012
Br1 -0.00082 -0.00109 -0.00051
Br2 -0.00071 0.00106 -0.00108
Br3 -0.00011 0.00017 -0.00233
Br4 0.00097 0.00293 0.00041
Br5 -0.00074 0.00079 0.00092
Br6 -0.00009 -0.00023 0.00090
Br7 -0.00074 0.00075 0.00042
Br8 0.00112 0.00078 0.00039
Br9 0.00004 0.00417 0.00142
Br10 0.00035 -0.00039 -0.00206
Br11 -0.00132 0.00046 -0.00192
Br12 0.04062 0.00280 0.00952
Br13 -0.00044 0.00041 -0.00001
Br14 -0.00367 0.00168 0.00141
Br15 0.00164 0.00024 -0.00043
Br16 -0.00078 -0.00098 -0.00116
Br17 0.00092 -0.00155 -0.00025
Br18 0.00013 0.00196 0.00010
Br19 -0.00480 -0.00115 -0.00065
Br20 -0.00029 -0.00028 0.00113
Br21 0.00017 0.00066 -0.00033
Br22 -0.00089 -0.00168 0.00044
Br23 -0.00053 0.00196 -0.00083
Br24 0.00031 0.00114 0.00100
Br25 0.00038 -0.00004 0.00026
Br26 0.00160 -0.00229 -0.00074
Br27 -0.00174 -0.00049 0.00027
Br28 -0.00027 -0.00006 0.00059
Br29 0.00037 0.00026 0.00006
Br30 0.00042 0.00189 0.00174
Br31 0.00134 0.00285 -0.00377
Br32 -0.00294 -0.00522 -0.00124
Pb1 -0.00076 -0.00129 -0.00056
Pb2 -0.02624 -0.00052 -0.01015
Pb3 -0.00144 -0.00082 0.00129
Pb4 -0.00346 -0.00243 0.00158
Pb5 0.00085 -0.00196 -0.00259
Pb6 -0.00702 0.00267 0.00022
Pb7 -0.00041 0.00474 -0.00135
Pb8 -0.00553 -0.00034 0.00361
Pb9 0.00251 -0.00568 -0.00092
Pb10 -0.00101 -0.00247 -0.00273
Pb11 0.00233 0.00092 0.00275

Br12 moved by -0.00646 0.01354 -0.00001
O1 0.00668 0.00101 0.00880
O2 0.00242 0.00794 -0.00414
O3 -0.00013 -0.00263 0.00272
O4 0.00362 0.00189 -0.00364
K1 -0.00083 -0.00045 -0.00140
K2 0.00063 -0.00137 -0.00050
K3 -0.00003 -0.00063 0.00068
K4 0.00019 0.00058 0.00177
K5 -0.00026 -0.00079 -0.00095
K6 0.00016 -0.00077 -0.00155
K7 -0.00083 0.00084 0.00125
K8 0.00008 0.00074 0.00007
K9 0.00091 -0.00163 -0.00094
K10 0.00083 -0.00035 0.00111
K11 0.00018 0.00052 0.00022
K12 0.00167 -0.00207 -0.00138
K13 -0.00125 0.00181 0.00189
K14 -0.00056 -0.00252 0.00069
K15 0.00024 -0.00102 0.00028
K16 0.00102 0.00087 0.00048
Ca1 -0.00421 0.00010 0.00005
Br1 -0.00067 -0.00066 -0.00022
Br2 -0.00068 0.00108 -0.00089
Br3 -0.00004 0.00018 -0.00213
Br4 -0.00053 0.00353 -0.00208
Br5 -0.00094 0.00092 0.00113
Br6 -0.00106 -0.00181 0.00135
Br7 -0.00083 0.00060 0.00069
Br8 -0.00044 0.00502 0.00330
Br9 0.00011 0.00830 0.00316
Br10 0.00036 -0.00054 -0.00161
Br11 -0.00133 0.00006 -0.00090
Br12 0.01426 -0.04212 -0.00521
Br13 -0.00045 0.00037 0.00002
Br14 -0.00369 0.00143 0.00123
Br15 0.00121 -0.00043 -0.00070
Br16 -0.00055 -0.00077 -0.00080
Br17 0.00099 -0.00119 0.00025
Br18 -0.00057 0.00309 -0.00007
Br19 -0.00086 -0.00139 0.00062
Br20 0.00053 0.00114 0.00086
Br21 0.00016 0.00062 -0.00007
Br22 -0.00094 -0.00167 0.00052
Br23 0.00053 0.00206 -0.00128
Br24 0.00041 0.00132 0.00108
Br25 0.00050 -0.00008 0.00044
Br26 0.00256 -0.00140 -0.00172
Br27 -0.00113 -0.00055 0.00031
Br28 -0.00029 -0.00004 0.00071
Br29 -0.00049 0.00105 0.00053
Br30 0.00056 0.00136 0.00124
Br31 0.00042 0.00260 -0.00565
Br32 -0.00135 -0.00344 -0.00106
Pb1 -0.00025 0.00037 -0.00059
Pb2 -0.00599 0.00606 0.00465
Pb3 -0.00161 -0.00092 0.00066
Pb4 -0.00133 -0.00157 -0.00044
Pb5 0.00085 -0.00200 -0.00285
Pb6 -0.01135 0.02334 -0.00101
Pb7 0.00123 0.00616 -0.00209
Pb8 -0.00583 -0.00049 0.00367
Pb9 0.00287 -0.00618 -0.00073
Pb10 0.00263 -0.00658 -0.00232
Pb11 0.00248 0.00105 0.00249

Br12 moved by 0.00646 -0.01354 0.00001
O1 -0.00549 -0.00389 -0.00989
O2 0.00159 0.00924 -0.00489
O3 -0.00058 -0.00248 0.00293
O4 -0.00223 0.00427 -0.00013
K1 -0.00113 -0.00050 -0.00089
K2 0.00146 -0.00024 -0.00090
K3 0.00050 -0.00039 0.00060
K4 -0.00002 0.00069 0.00163
K5 -0.00037 -0.00080 -0.00067
K6 -0.00085 0.00034 -0.00096
K7 0.00205 0.00106 -0.00080
K8 -0.00082 0.00102 -0.00073
K9 -0.00022 -0.00041 0.00011
K10 0.00089 -0.00034 0.00111
K11 0.00045 0.00019 0.00011
K12 0.00274 -0.00280 0.00008
K13 -0.00250 0.00105 0.00164
K14 -0.00013 -0.00090 -0.00024
K15 -0.00023 -0.00087 0.00089
K16 0.00020 0.00077 0.00091
Ca1 0.00167 0.00081 0.00181
Br1 -0.00097 -0.00105 -0.00005
Br2 -0.00055 0.00106 -0.00093
Br3 0.00017 -0.00001 -0.00188
Br4 0.00203 0.00032 0.00323
Br5 -0.00049 0.00055 0.00046
Br6 0.00266 -0.00074 -0.00234
Br7 -0.00065 0.00078 0.00073
Br8 0.00128 -0.00381 -0.00301
Br9 -0.00098 -0.00632 -0.00426
Br10 0.00006 0.00017 -0.00177
Br11 -0.00089 -0.00013 -0.00001
Br12 -0.01258 0.03724 0.00481
Br13 -0.00032 0.00006 0.00023
Br14 0.00261 -0.00070 -0.00022
Br15 0.00044 0.00051 -0.00070
Br16 -0.00087 -0.00115 -0.00124
Br17 0.00054 -0.00131 -0.00088
Br18 0.00166 -0.00011 0.00015
Br19 0.00100 0.00007 0.00124
Br20 -0.00094 -0.00004 0.00082
Br21 0.00008 0.00100 -0.00025
Br22 -0.00074 -0.00193 0.00085
Br23 0.00025 0.00128 -0.00120
Br24 0.00041 0.00127 0.00139
Br25 0.00050 -0.00009 0.00036
Br26 -0.00235 -0.00216 0.00046
Br27 -0.00073 0.00011 0.00049
Br28 -0.00069 -0.00014 0.00079
Br29 0.00148 -0.00137 -0.00055
Br30 0.00049 0.00158 0.00119
Br31 0.00128 0.00006 0.00356
Br32 0.00171 0.00068 -0.00053
Pb1 0.00058 -0.00052 -0.00306
Pb2 0.00010 -0.00464 -0.00096
Pb3 -0.00128 -0.00089 0.00077
Pb4 -0.00067 -0.00619 0.00515
Pb5 0.00048 -0.00161 -0.00256
Pb6 0.01066 -0.01875 0.00754
Pb7 0.00198 0.00141 0.00018
Pb8 -0.00558 -0.00055 0.00367
Pb9 0.00360 -0.00566 -0.00224
Pb10 -0.00446 0.00538 -0.00235
Pb11 0.00269 0.00055 0.00125

Br12 moved by -0.00284 -0.00418 0.01412
O1 -0.00087 0.00487 -0.00169
O2 0.00203 0.00550 -0.00144
O3 -0.00079 -0.00332 0.00359
O4 -0.00068 0.00370 0.00279
K1 -0.00085 -0.00064 -0.00122
K2 0.00103 -0.00063 -0.00032
K3 0.00039 -0.00035 0.00026
K4 -0.00004 0.00072 0.00115
K5 -0.00037 -0.00088 -0.00117
K6 -0.00069 -0.00024 -0.00103
K7 -0.01034 -0.00390 0.00915
K8 -0.00069 0.00107 -0.00036
K9 0.00004 -0.00063 -0.00043
K10 0.00091 -0.00028 0.00060
K11 0.00032 0.00011 -0.00043
K12 0.00155 -0.00297 -0.00136
K13 -0.00222 0.00151 0.00282
K14 -0.00007 -0.00157 0.00066
K15 0.00002 -0.00103 0.00032
K16 0.00031 0.00085 0.00038
Ca1 -0.00020 -0.00062 0.00230
Br1 -0.00099 -0.00099 0.00006
Br2 -0.00056 0.00107 -0.00049
Br3 0.00041 -0.00005 -0.00113
Br4 0.00182 0.00019 0.00179
Br5 -0.00100 0.00098 0.00137
Br6 0.00079 0.00004 -0.00133
Br7 -0.00068 0.00075 0.00107
Br8 0.00012 0.00298 0.00083
Br9 -0.00096 -0.00108 -0.00212
Br10 0.00012 0.00018 -0.00062
Br11 -0.00081 -0.00030 0.00064
Br12 -0.00020 0.00230 -0.03773
Br13 -0.00037 -0.00003 0.00059
Br14 -0.00147 0.00064 -0.00004
Br15 0.00046 0.00017 -0.00021
Br16 -0.00061 -0.00107 -0.00076
Br17 0.00070 -0.00087 -0.00018
Br18 0.00094 0.00144 -0.00048
Br19 0.00095 -0.00036 0.00027
Br20 -0.00047 0.00033 0.00032
Br21 0.00013 0.00107 0.00017
Br22 -0.00067 -0.00202 0.00128
Br23 0.00005 0.00134 -0.00138
Br24 0.00067 0.00134 0.00191
Br25 0.00062 -0.00018 0.00076
Br26 -0.00017 -0.00253 -0.00135
Br27 -0.00244 -0.00085 0.00024
Br28 -0.00061 -0.00014 0.00145
Br29 0.00078 -0.00049 -0.00046
Br30 0.00018 0.00243 0.00284
Br31 0.00249 -0.00314 0.00573
Br32 0.00258 0.00166 -0.00029
Pb1 0.00047 0.00124 -0.00432
Pb2 0.00732 0.00050 0.01315
Pb3 -0.00131 -0.00056 -0.00022
Pb4 0.00061 -0.00641 0.00114
Pb5 0.00072 -0.00183 -0.00407
Pb6 0.00011 0.00067 0.01017
Pb7 0.00198 0.00508 -0.00273
Pb8 -0.00508 -0.00035 0.00224
Pb9 0.00338 -0.00440 -0.00190
Pb10 -0.00136 -0.00044 -0.00075
Pb11 0.00259 0.00044 -0.00004

Br12 moved by 0.00284 0.00418 -0.01412
O1 0.00201 -0.00776 0.00044
O2 0.00196 0.01178 -0.00767
O3 0.00008 -0.00178 0.00205
O4 0.00207 0.00248 -0.00644
K1 -0.00111 -0.00031 -0.00108
K2 0.00105 -0.00098 -0.00108
K3 0.00008 -0.00067 0.00102
K4 0.00021 0.00055 0.00225
K5 -0.00025 -0.00071 -0.00044
K6 0.00000 -0.00020 -0.00147
K7 0.01097 0.00556 -0.00836
K8 -0.00005 0.00068 -0.00030
K9 0.00066 -0.00139 -0.00038
K10 0.00080 -0.00041 0.00162
K11 0.00031 0.00060 0.00076
K12 0.00286 -0.00188 0.00006
K13 -0.00154 0.00135 0.00070
K14 -0.00060 -0.00183 -0.00021
K15 -0.00001 -0.00086 0.00084
K16 0.00090 0.00079 0.00101
Ca1 -0.00228 0.00151 -0.00042
Br1 -0.00065 -0.00071 -0.00033
Br2 -0.00067 0.00108 -0.00133
Br3 -0.00029 0.00021 -0.00289
Br4 -0.00030 0.00364 -0.00068
Br5 -0.00042 0.00049 0.00021
Br6 0.00083 -0.00257 0.00031
Br7 -0.00080 0.00062 0.00034
Br8 0.00073 -0.00171 -0.00042
Br9 0.00006 0.00291 0.00092
Br10 0.00030 -0.00054 -0.00276
Br11 -0.00141 0.00022 -0.00154
Br12 0.00145 -0.00526 0.03707
Br13 -0.00039 0.00045 -0.00035
Br14 0.00031 0.00008 0.00107
Br15 0.00119 -0.00009 -0.00120
Br16 -0.00080 -0.00085 -0.00128
Br17 0.00082 -0.00162 -0.00046
Br18 0.00018 0.00154 0.00057
Br19 -0.00079 -0.00096 0.00160
Br20 0.00005 0.00076 0.00136
Br21 0.00011 0.00055 -0.00049
Br22 -0.00101 -0.00157 0.00009
Br23 0.00072 0.00199 -0.00110
Br24 0.00015 0.00126 0.00056
Br25 0.00038 0.00000 0.00004
Br26 0.00033 -0.00101 0.00012
Br27 0.00063 0.00043 0.00057
Br28 -0.00037 -0.00004 0.00005
Br29 0.00019 0.00018 0.00048
Br30 0.00088 0.00048 -0.00045
Br31 -0.00086 0.00595 -0.00797
Br32 -0.00219 -0.00437 -0.00129
Pb1 -0.00014 -0.00136 0.00066
Pb2 -0.01280 0.00107 -0.00916
Pb3 -0.00159 -0.00125 0.00164
Pb4 -0.00260 -0.00141 0.00359
Pb5 0.00061 -0.00178 -0.00132
Pb6 -0.00016 0.00198 -0.00375
Pb7 0.00130 0.00246 0.00080
Pb8 -0.00635 -0.00069 0.00512
Pb9 0.00311 -0.00748 -0.00109
Pb10 -0.00047 -0.00077 -0.00399
Pb11 0.00258 0.00117 0.00379

Br13 moved by 0.01500 0.00000 0.00001
O1 0.00051 -0.00189 -0.00019
O2 0.00283 0.00859 -0.00535
O3 -0.00010 -0.00339 0.00268
O4 0.00009 0.00092 0.00070
K1 -0.00063 -0.00030 -0.00122
K2 0.00107 -0.00079 -0.00070
K3 -0.00060 -0.00029 0.00082
K4 0.00207 0.00195 0.00252
K5 0.00409 -0.00347 -0.00020
K6 -0.00013 -0.00026 -0.00164
K7 0.00046 0.00090 0.00017
K8 -0.00036 0.00061 -0.00058
K9 0.00147 -0.00096 -0.00055
K10 0.00111 -0.00051 0.00117
K11 -0.00056 0.00017 -0.00013
K12 0.00202 -0.00219 -0.00083
K13 -0.00183 0.00135 0.00179
K14 -0.00035 -0.00166 0.00034
K15 -0.00023 -0.00118 0.00122
K16 0.00043 0.00034 0.00017
Ca1 -0.00145 0.00068 0.00133
Br1 -0.00086 -0.00092 -0.00022
Br2 0.00195 0.00816 -0.00013
Br3 0.00458 0.00072 -0.00063
Br4 0.00027 0.00208 0.00057
Br5 -0.00311 0.00058 0.00185
Br6 0.00078 -0.00125 -0.00043
Br7 0.00102 0.00049 0.00246
Br8 0.00048 0.00065 0.00015
Br9 -0.00044 0.00069 -0.00089
Br10 0.00012 -0.00071 -0.00197
Br11 -0.00125 0.00262 -0.00164
Br12 0.00065 -0.00150 -0.00018
Br13 -0.03094 -0.01033 0.00050
Br14 -0.00064 0.00043 0.00045
Br15 0.00143 -0.00003 -0.00056
Br16 -0.00117 -0.00073 -0.00089
Br17 0.00123 -0.00185 -0.00085
Br18 0.00053 0.00151 0.00009
Br19 0.00006 -0.00068 0.00101
Br20 -0.00008 0.00051 0.00087
Br21 0.00080 0.00039 -0.00007
Br22 -0.00056 -0.00128 0.00076
Br23 0.00076 0.00198 -0.00152
Br24 0.00191 0.00128 0.00273
Br25 -0.00115 -0.00016 0.00001
Br26 0.00013 -0.00193 -0.00076
Br27 -0.00114 -0.00022 0.00035
Br28 0.00275 -0.00070 -0.00052
Br29 0.00050 -0.00013 -0.00008
Br30 0.00062 0.00079 0.00014
Br31 0.00124 0.00149 -0.00067
Br32 0.00037 -0.00121 -0.00078
Pb1 0.00384 -0.00064 -0.00191
Pb2 -0.00225 0.00060 0.00160
Pb3 -0.00085 -0.00060 0.00067
Pb4 -0.00095 -0.00309 0.00240
Pb5 0.01216 0.00486 -0.00747
Pb6 -0.00018 0.00154 0.00308
Pb7 0.00131 0.00406 -0.00030
Pb8 -0.00554 -0.00009 0.00394
Pb9 0.00281 -0.00574 -0.00127
Pb10 -0.00084 -0.00067 -0.00223
Pb11 -0.00026 0.00041 0.00083

Br13 moved by -0.01500 0.00000 -0.00001
O1 0.00063 -0.00097 -0.00098
O2 0.00119 0.00862 -0.00371
O3 -0.00060 -0.00173 0.00297
O4 0.00123 0.00523 -0.00439
K1 -0.00133 -0.00065 -0.00107
K2 0.00102 -0.00082 -0.00069
K3 0.00106 -0.00072 0.00046
K4 -0.00182 -0.00055 0.00094
K5 -0.00448 0.00163 -0.00136
K6 -0.00057 -0.00018 -0.00086
K7 0.00071 0.00098 0.00032
K8 -0.00038 0.00114 -0.00009
K9 -0.00072 -0.00105 -0.00035
K10 0.00060 -0.00018 0.00105
K11 0.00120 0.00053 0.00045
K12 0.00238 -0.00266 -0.00046
K13 -0.00193 0.00151 0.00174
K14 -0.00032 -0.00174 0.00011
K15 0.00024 -0.00071 -0.00006
K16 0.00077 0.00130 0.00122
Ca1 -0.00106 0.00019 0.00056
Br1 -0.00078 -0.00079 -0.00005
Br2 -0.00320 -0.00605 -0.00170
Br3 -0.00435 -0.00054 -0.00337
Br4 0.00123 0.00179 0.00052
Br5 0.00170 0.00094 -0.00025
Br6 0.00084 -0.00129 -0.00058
Br7 -0.00250 0.00088 -0.00103
Br8 0.00037 0.00064 0.00025
Br9 -0.00045 0.00117 -0.00028
Br10 0.00030 0.00033 -0.00142
Br11 -0.00098 -0.00269 0.00074
Br12 0.00054 -0.00142 -0.00020
Br13 0.03019 0.01126 -0.00042
Br14 -0.00052 0.00029 0.00057
Br15 0.00022 0.00010 -0.00084
Br16 -0.00025 -0.00119 -0.00115
Br17 0.00029 -0.00065 0.00022
Br18 0.00058 0.00148 -0.00001
Br19 0.00008 -0.00064 0.00085
Br20 -0.00033 0.00058 0.00081
Br21 -0.00055 0.00123 -0.00024
Br22 -0.00112 -0.00232 0.00062
Br23 0.00002 0.00135 -0.00096
Br24 -0.00110 0.00130 -0.00025
Br25 0.00216 -0.00002 0.00079
Br26 0.00004 -0.00162 -0.00048
Br27 -0.00071 -0.00021 0.00046
Br28 -0.00381 0.00055 0.00205
Br29 0.00047 -0.00018 0.00009
Br30 0.00043 0.00214 0.00227
Br31 0.00047 0.00116 -0.00135
Br32 0.00002 -0.00151 -0.00081
Pb1 -0.00354 0.00064 -0.00183
Pb2 -0.00357 0.00082 0.00209
Pb3 -0.00204 -0.00119 0.00074
Pb4 -0.00102 -0.00471 0.00230
Pb5 -0.01115 -0.00903 0.00219
Pb6 0.00009 0.00113 0.00335
Pb7 0.00188 0.00348 -0.00159
Pb8 -0.00591 -0.00092 0.00343
Pb9 0.00367 -0.00611 -0.00172
Pb10 -0.00098 -0.00055 -0.00249
Pb11 0.00543 0.00120 0.00288

Br13 moved by -0.00646 0.01354 -0.00001
O1 0.00015 -0.00030 -0.00087
O2 -0.00022 0.00818 -0.00204
O3 -0.00105 -0.00046 0.00275
O4 0.00084 0.00951 -0.00801
K1 -0.00098 -0.00035 -0.00072
K2 0.00106 -0.00085 -0.00075
K3 0.00030 0.00003 0.00058
K4 0.00102 0.00279 0.00241
K5 -0.00547 0.00482 -0.00183
K6 -0.00046 0.00004 -0.00197
K7 0.00077 0.00098 0.00042
K8 -0.00045 0.00096 -0.00027
K9 -0.00055 0.00017 0.00031
K10 0.00147 -0.00118 0.00112
K11 -0.00021 -0.00027 -0.00018
K12 0.00227 -0.00245 -0.00045
K13 -0.00198 0.00140 0.00177
K14 -0.00037 -0.00166 0.00026
K15 -0.00026 -0.00119 0.00120
K16 0.00013 0.00001 0.00012
Ca1 -0.00133 0.00008 0.00054
Br1 -0.00091 -0.00070 -0.00016
Br2 0.00115 0.00590 -0.00047
Br3 -0.00066 -0.00058 -0.00218
Br4 0.00100 0.00114 -0.00033
Br5 0.00050 0.00798 0.00406
Br6 0.00050 -0.00109 -0.00029
Br7 -0.00160 0.00015 0.00003
Br8 0.00039 0.00069 0.00006
Br9 -0.00042 0.00097 -0.00045
Br10 -0.00005 0.00123 -0.00083
Br11 0.00032 0.00278 -0.00197
Br12 0.00039 -0.00138 -0.00045
Br13 0.00302 -0.03174 0.00234
Br14 -0.00049 0.00026 0.00037
Br15 -0.00170 0.00108 -0.00083
Br16 -0.00076 -0.00042 -0.00094
Br17 0.00063 -0.00095 0.00024
Br18 0.00053 0.00146 0.00008
Br19 0.00005 -0.00066 0.00084
Br20 -0.00021 0.00048 0.00097
Br21 0.00010 0.00064 -0.00054
Br22 -0.00091 -0.00165 0.00051
Br23 0.00041 0.00152 -0.00127
Br24 0.00155 0.00008 0.00354
Br25 -0.00024 0.00107 -0.00047
Br26 0.00008 -0.00182 -0.00064
Br27 -0.00084 -0.00034 0.00056
Br28 -0.00278 -0.00018 0.00154
Br29 0.00056 -0.00019 -0.00018
Br30 0.00070 0.00050 -0.00012
Br31 0.00062 0.00125 -0.00107
Br32 0.00044 -0.00093 -0.00070
Pb1 -0.00095 -0.00251 0.00195
Pb2 -0.00375 0.00035 0.00359
Pb3 -0.00076 -0.00248 0.00070
Pb4 0.00126 -0.00696 0.00123
Pb5 0.00316 0.00526 -0.00564
Pb6 0.00028 0.00114 0.00335
Pb7 0.00134 0.00487 -0.00108
Pb8 -0.00338 -0.00097 0.00218
Pb9 0.00387 -0.00674 -0.00152
Pb10 -0.00100 -0.00038 -0.00199
Pb11 0.00390 0.00162 0.00163

Br13 moved by 0.00646 -0.01354 0.00001
O1 0.00099 -0.00253 -0.00031
O2 0.00420 0.00903 -0.00699
O3 0.00034 -0.00465 0.00289
O4 0.00051 -0.00324 0.00421
K1 -0.00097 -0.00060 -0.00156
K2 0.00103 -0.00076 -0.00064
K3 0.00017 -0.00104 0.00069
K4 -0.00079 -0.00146 0.00101
K5 0.00528 -0.00678 0.00032
K6 -0.00024 -0.00048 -0.00054
K7 0.00041 0.00090 0.00007
K8 -0.00029 0.00079 -0.00039
K9 0.00125 -0.00217 -0.00114
K10 0.00026 0.00049 0.00108
K11 0.00083 0.00097 0.00050
K12 0.00214 -0.00240 -0.00084
K13 -0.00178 0.00146 0.00176
K14 -0.00030 -0.00174 0.00019
K15 0.00027 -0.00070 -0.00003
K16 0.00108 0.00163 0.00127
Ca1 -0.00117 0.00079 0.00134
Br1 -0.00074 -0.00101 -0.00011
Br2 -0.00237 -0.00371 -0.00134
Br3 0.00076 0.00074 -0.00185
Br4 0.00051 0.00271 0.00141
Br5 -0.00197 -0.00667 -0.00255
Br6 0.00112 -0.00145 -0.00073
Br7 0.00011 0.00123 0.00138
Br8 0.00047 0.00060 0.00034
Br9 -0.00047 0.00090 -0.00072
Br10 0.00047 -0.00159 -0.00254
Br11 -0.00249 -0.00281 0.00105
Br12 0.00080 -0.00154 0.00006
Br13 -0.00382 0.03260 -0.00205
Br14 -0.00067 0.00047 0.00065
Br15 0.00330 -0.00100 -0.00057
Br16 -0.00065 -0.00150 -0.00109
Br17 0.00089 -0.00154 -0.00087
Br18 0.00058 0.00153 0.00000
Br19 0.00009 -0.00066 0.00102
Br20 -0.00020 0.00061 0.00071
Br21 0.00015 0.00099 0.00022
Br22 -0.00078 -0.00195 0.00086
Br23 0.00037 0.00180 -0.00120
Br24 -0.00071 0.00252 -0.00106
Br25 0.00123 -0.00126 0.00127
Br26 0.00009 -0.00173 -0.00061
Br27 -0.00100 -0.00009 0.00024
Br28 0.00177 -0.00001 -0.00002
Br29 0.00042 -0.00012 0.00019
Br30 0.00036 0.00242 0.00252
Br31 0.00108 0.00139 -0.00096
Br32 -0.00005 -0.00178 -0.00089
Pb1 0.00115 0.00248 -0.00566
Pb2 -0.00209 0.00108 0.00013
Pb3 -0.00213 0.00068 0.00071
Pb4 -0.00322 -0.00088 0.00347
Pb5 -0.00209 -0.00912 0.00030
Pb6 -0.00037 0.00152 0.00309
Pb7 0.00185 0.00269 -0.00080
Pb8 -0.00804 -0.00005 0.00517
Pb9 0.00262 -0.00511 -0.00146
Pb10 -0.00082 -0.00084 -0.00273
Pb11 0.00128 -0.00002 0.00211

Br13 moved by -0.00284 -0.00418 0.01412
O1 0.00099 -0.00219 0.00017
O2 0.00054 0.00825 -0.00262
O3 -0.00125 -0.00089 0.00291
O4 0.00039 -0.00090 0.00224
K1 -0.00106 -0.00034 -0.00186
K2 0.00100 -0.00087 -0.00100
K3 0.00059 -0.00089 0.00085
K4 0.00097 0.00180 0.00322
K5 0.00083 -0.00261 0.00082
K6 -0.00076 -0.00065 -0.00126
K7 0.00043 0.00096 -0.00009
K8 -0.00044 0.00073 -0.00070
K9 -0.00068 -0.00147 0.00212
K10 0.00046 -0.00008 0.00177
K11 0.00104 0.00079 0.00086
K12 0.00209 -0.00234 -0.00098
K13 -0.00186 0.00151 0.00138
K14 -0.00026 -0.00172 -0.00018
K15 0.00021 -0.00075 -0.00008
K16 0.00075 0.00135 0.00132
Ca1 -0.00098 0.00052 0.00052
Br1 -0.00068 -0.00081 0.00005
Br2 -0.00273 -0.00506 -0.00189
Br3 -0.00165 0.00009 -0.00356
Br4 0.00127 0.00166 0.00201
Br5 0.00111 0.00226 -0.00124
Br6 0.00088 -0.00137 -0.00030
Br7 0.00092 0.00074 0.00165
Br8 0.00065 0.00057 0.00072
Br9 -0.00051 0.00119 -0.00005
Br10 0.00040 -0.00134 -0.00317
Br11 -0.00224 -0.00389 0.00062
Br12 0.00077 -0.00152 0.00036
Br13 0.00892 0.01616 -0.01492
Br14 -0.00064 0.00023 0.00098
Br15 0.00263 -0.00048 -0.00074
Br16 -0.00041 -0.00094 -0.00097
Br17 0.00036 -0.00100 -0.00038
Br18 0.00063 0.00153 0.00031
Br19 0.00011 -0.00069 0.00137
Br20 -0.00023 0.00064 0.00095
Br21 -0.00007 0.00092 -0.00028
Br22 -0.00076 -0.00205 0.00077
Br23 -0.00005 0.00139 -0.00078
Br24 -0.00073 0.00286 -0.00196
Br25 0.00129 -0.00091 0.00071
Br26 -0.00011 -0.00161 0.00004
Br27 -0.00083 -0.00017 0.00081
Br28 -0.00153 0.00033 0.00037
Br29 0.00019 0.00004 0.00068
Br30 0.00030 0.00193 0.00207
Br31 0.00075 0.00131 -0.00064
Br32 -0.00002 -0.00171 -0.00072
Pb1 -0.00068 0.00278 -0.00357
Pb2 -0.00245 0.00135 0.00013
Pb3 -0.00246 -0.00099 0.00139
Pb4 -0.00202 -0.00253 0.00266
Pb5 -0.00647 -0.00856 0.00656
Pb6 -0.00010 0.00128 0.00222
Pb7 0.00183 0.00385 -0.00253
Pb8 -0.00415 -0.00131 0.00371
Pb9 0.00372 -0.00617 -0.00226
Pb10 -0.00084 -0.00074 -0.00374
Pb11 0.00262 0.00054 0.00316

Br13 moved by 0.00284 0.00418 -0.01412
O1 0.00014 -0.00066 -0.00134
O2 0.00347 0.00896 -0.00643
O3 0.00053 -0.00421 0.00274
O4 0.00095 0.00708 -0.00596
K1 -0.00090 -0.00061 -0.00042
K2 0.00109 -0.00074 -0.00039
K3 -0.00012 -0.00012 0.00042
K4 -0.00081 -0.00053 0.00014
K5 -0.00145 0.00102 -0.00245
K6 0.00007 0.00022 -0.00124
K7 0.00075 0.00092 0.00058
K8 -0.00031 0.00103 0.00004
K9 0.00156 -0.00053 -0.00322
K10 0.00126 -0.00060 0.00045
K11 -0.00041 -0.00009 -0.00054
K12 0.00232 -0.00252 -0.00031
K13 -0.00189 0.00134 0.00216
K14 -0.00041 -0.00168 0.00063
K15 -0.00020 -0.00115 0.00125
K16 0.00045 0.00028 0.00007
Ca1 -0.00153 0.00035 0.00137
Br1 -0.00096 -0.00089 -0.00032
Br2 0.00150 0.00720 0.00008
Br3 0.00177 0.00006 -0.00045
Br4 0.00021 0.00222 -0.00095
Br5 -0.00252 -0.00076 0.00284
Br6 0.00074 -0.00117 -0.00071
Br7 -0.00239 0.00064 -0.00023
Br8 0.00021 0.00072 -0.00033
Br9 -0.00038 0.00067 -0.00112
Br10 0.00002 0.00098 -0.00020
Br11 0.00005 0.00390 -0.00154
Br12 0.00042 -0.00141 -0.00075
Br13 -0.00956 -0.01563 0.01554
Br14 -0.00052 0.00050 0.00005
Br15 -0.00100 0.00057 -0.00066
Br16 -0.00100 -0.00098 -0.00107
Br17 0.00116 -0.00149 -0.00025
Br18 0.00048 0.00145 -0.00023
Br19 0.00003 -0.00063 0.00048
Br20 -0.00019 0.00045 0.00073
Br21 0.00031 0.00071 -0.00004
Br22 -0.00093 -0.00155 0.00060
Br23 0.00083 0.00194 -0.00170
Br24 0.00155 -0.00025 0.00442
Br25 -0.00029 0.00072 0.00009
Br26 0.00028 -0.00194 -0.00129
Br27 -0.00101 -0.00026 -0.00001
Br28 0.00055 -0.00051 0.00112
Br29 0.00079 -0.00035 -0.00067
Br30 0.00074 0.00100 0.00033
Br31 0.00096 0.00133 -0.00139
Br32 0.00041 -0.00100 -0.00087
Pb1 0.00097 -0.00286 -0.00012
Pb2 -0.00337 0.00006 0.00357
Pb3 -0.00044 -0.00081 0.00002
Pb4 0.00005 -0.00530 0.00203
Pb5 0.00755 0.00461 -0.01197
Pb6 0.00002 0.00138 0.00422
Pb7 0.00136 0.00370 0.00065
Pb8 -0.00729 0.00029 0.00367
Pb9 0.00276 -0.00568 -0.00072
Pb10 -0.00099 -0.00047 -0.00097
Pb11 0.00256 0.00106 0.00058

Br14 moved by 0.01500 0.00000 0.00001
O1 0.00082 -0.00218 -0.00081
O2 0.00162 0.00627 -0.00183
O3 -0.00067 -0.00317 0.00312
O4 0.00160 0.00313 -0.00311
K1 0.00026 -0.00034 -0.00099
K2 0.00020 -0.00095 -0.00096
K3 -0.00001 -0.00029 0.00040
K4 0.00013 0.00057 0.00170
K5 -0.00033 -0.00077 -0.00072
K6 -0.00064 -0.00042 -0.00062
K7 -0.00039 0.00082 -0.00006
K8 -0.00052 0.00032 -0.00077
K9 0.00077 -0.00076 -0.00051
K10 0.00084 -0.00030 0.00109
K11 0.00035 0.00036 0.00014
K12 0.00131 -0.00214 -0.00039
K13 0.00045 0.00273 0.00266
K14 0.00649 -0.00597 0.00148
K15 0.00020 -0.00097 0.00020
K16 0.00055 0.00048 0.00042
Ca1 -0.00070 0.00086 0.00096
Br1 -0.00034 -0.00147 -0.00084
Br2 -0.00064 0.00109 -0.00086
Br3 0.00014 0.00006 -0.00187
Br4 0.00079 0.00137 -0.00036
Br5 -0.00067 0.00074 0.00067
Br6 0.00117 -0.00090 -0.00060
Br7 -0.00032 0.00093 0.00043
Br8 0.00204 0.00078 0.00147
Br9 -0.00190 0.00064 -0.00103
Br10 0.00022 -0.00039 -0.00199
Br11 -0.00140 -0.00004 -0.00046
Br12 0.00369 -0.00342 -0.00108
Br13 -0.00045 0.00029 0.00007
Br14 -0.03429 -0.00714 -0.00054
Br15 0.00123 0.00018 -0.00064
Br16 -0.00051 -0.00081 -0.00094
Br17 0.00067 -0.00136 -0.00040
Br18 0.00358 0.00832 0.00063
Br19 0.00454 0.00046 0.00059
Br20 0.00042 0.00012 0.00105
Br21 0.00017 0.00077 -0.00013
Br22 -0.00084 -0.00173 0.00075
Br23 0.00139 0.00128 0.00100
Br24 0.00048 0.00130 0.00118
Br25 0.00051 -0.00026 0.00011
Br26 -0.00017 -0.00212 -0.00078
Br27 -0.00116 0.00201 -0.00070
Br28 -0.00041 -0.00005 0.00073
Br29 -0.00191 -0.00053 0.00127
Br30 0.00004 0.00165 0.00123
Br31 0.00159 0.00126 -0.00082
Br32 -0.00031 -0.00135 -0.00065
Pb1 0.00009 0.00013 -0.00105
Pb2 -0.00235 0.00097 0.00234
Pb3 -0.00168 -0.00049 0.00126
Pb4 -0.00140 -0.00361 0.00273
Pb5 0.00072 -0.00187 -0.00255
Pb6 0.00006 0.00195 0.00338
Pb7 0.00545 0.00275 -0.00070
Pb8 -0.00499 -0.00058 0.00346
Pb9 0.00331 -0.00511 -0.00146
Pb10 0.00893 0.00625 -0.00705
Pb11 0.00220 0.00066 0.00173

Br14 moved by -0.01500 0.00000 -0.00001
O1 0.00032 -0.00068 -0.00035
O2 0.00238 0.01093 -0.00722
O3 -0.00004 -0.00194 0.00253
O4 -0.00026 0.00302 -0.00059
K1 -0.00216 -0.00060 -0.00139
K2 0.00189 -0.00066 -0.00044
K3 0.00048 -0.00072 0.00087
K4 0.00004 0.00069 0.00169
K5 -0.00029 -0.00082 -0.00090
K6 -0.00005 -0.00001 -0.00188
K7 0.00156 0.00106 0.00054
K8 -0.00023 0.00143 0.00011
K9 -0.00007 -0.00126 -0.00030
K10 0.00088 -0.00039 0.00112
K11 0.00029 0.00035 0.00018
K12 0.00308 -0.00272 -0.00089
K13 -0.00410 0.00028 0.00094
K14 -0.00684 0.00225 -0.00094
K15 -0.00019 -0.00093 0.00096
K16 0.00066 0.00116 0.00098
Ca1 -0.00181 0.00002 0.00093
Br1 -0.00130 -0.00024 0.00056
Br2 -0.00059 0.00105 -0.00096
Br3 -0.00001 0.00010 -0.00214
Br4 0.00071 0.00250 0.00143
Br5 -0.00076 0.00073 0.00092
Br6 0.00045 -0.00163 -0.00041
Br7 -0.00115 0.00045 0.00098
Br8 -0.00121 0.00048 -0.00106
Br9 0.00102 0.00122 -0.00014
Br10 0.00019 0.00002 -0.00139
Br11 -0.00081 -0.00004 -0.00043
Br12 -0.00262 0.00056 0.00073
Br13 -0.00032 0.00014 0.00018
Br14 0.03297 0.00834 0.00141
Br15 0.00042 -0.00010 -0.00077
Br16 -0.00090 -0.00111 -0.00110
Br17 0.00085 -0.00113 -0.00023
Br18 -0.00249 -0.00536 -0.00055
Br19 -0.00431 -0.00175 0.00126
Br20 -0.00083 0.00097 0.00063
Br21 0.00008 0.00085 -0.00019
Br22 -0.00084 -0.00187 0.00062
Br23 -0.00061 0.00204 -0.00346
Br24 0.00034 0.00130 0.00129
Br25 0.00049 0.00008 0.00069
Br26 0.00035 -0.00144 -0.00046
Br27 -0.00069 -0.00244 0.00150
Br28 -0.00057 -0.00013 0.00078
Br29 0.00290 0.00026 -0.00126
Br30 0.00101 0.00127 0.00119
Br31 0.00014 0.00138 -0.00121
Br32 0.00070 -0.00137 -0.00093
Pb1 0.00024 -0.00024 -0.00262
Pb2 -0.00351 0.00048 0.00139
Pb3 -0.00122 -0.00131 0.00016
Pb4 -0.00058 -0.00419 0.00197
Pb5 0.00062 -0.00175 -0.00286
Pb6 -0.00016 0.00070 0.00305
Pb7 -0.00229 0.00490 -0.00127
Pb8 -0.00643 -0.00046 0.00388
Pb9 0.00317 -0.00673 -0.00153
Pb10 -0.01097 -0.00795 0.00242
Pb11 0.00297 0.00094 0.00201

Br14 moved by -0.00646 0.01354 -0.00001
O1 -0.00066 0.00040 -0.00102
O2 0.00194 0.01536 -0.01091
O3 -0.00047 -0.00113 0.00278
O4 -0.00191 0.00269 0.00140
K1 -0.00193 0.00068 -0.00049
K2 0.00041 -0.00141 -0.00110
K3 0.00032 -0.00052 0.00091
K4 -0.00001 0.00058 0.00169
K5 -0.00033 -0.00076 -0.00077
K6 -0.00060 -0.00049 -0.00051
K7 0.00092 0.00131 0.00025
K8 -0.00075 0.00006 -0.00097
K9 0.00031 -0.00093 0.00004
K10 0.00092 -0.00041 0.00113
K11 0.00033 0.00030 0.00010
K12 0.00222 -0.00188 -0.00074
K13 -0.00117 0.00317 0.00239
K14 -0.00813 0.00542 -0.00147
K15 -0.00008 -0.00069 -0.00019
K16 0.00052 0.00095 0.00074
Ca1 -0.00084 -0.00088 0.00090
Br1 -0.00100 -0.00056 0.00063
Br2 -0.00063 0.00103 -0.00087
Br3 -0.00003 0.00011 -0.00220
Br4 0.00091 0.00083 -0.00076
Br5 -0.00067 0.00071 0.00065
Br6 0.00050 -0.00105 -0.00064
Br7 -0.00081 0.00058 0.00070
Br8 0.00190 -0.00074 0.00278
Br9 -0.00100 0.00231 -0.00089
Br10 0.00022 -0.00019 -0.00153
Br11 -0.00100 -0.00016 -0.00032
Br12 -0.00200 -0.00012 0.00038
Br13 -0.00029 0.00011 0.00001
Br14 0.00690 -0.03351 0.00444
Br15 0.00054 -0.00004 -0.00074
Br16 -0.00043 -0.00052 -0.00088
Br17 0.00071 -0.00104 -0.00048
Br18 0.00294 0.00742 0.00045
Br19 -0.00044 -0.00153 0.00099
Br20 -0.00036 0.00090 0.00043
Br21 0.00013 0.00072 -0.00010
Br22 -0.00109 -0.00148 0.00087
Br23 -0.00004 0.00111 -0.00215
Br24 0.00036 0.00136 0.00105
Br25 0.00054 -0.00015 0.00052
Br26 -0.00020 -0.00081 0.00004
Br27 0.00037 0.00226 -0.00098
Br28 -0.00071 -0.00016 0.00052
Br29 0.00133 0.00623 0.00303
Br30 0.00091 0.00053 0.00024
Br31 -0.00168 0.00229 -0.00124
Br32 0.00041 -0.00091 -0.00069
Pb1 -0.00004 0.00113 -0.00207
Pb2 -0.00055 0.00054 -0.00023
Pb3 -0.00163 -0.00139 0.00011
Pb4 -0.00028 -0.00484 0.00226
Pb5 0.00059 -0.00157 -0.00230
Pb6 0.00134 -0.00093 0.00314
Pb7 -0.00008 0.00199 0.00258
Pb8 -0.00664 -0.00103 0.00526
Pb9 0.00537 -0.00893 -0.00262
Pb10 0.00163 0.00689 -0.00582
Pb11 0.00301 0.00079 0.00228

Br14 moved by 0.00646 -0.01354 0.00001
O1 0.00180 -0.00325 -0.00016
O2 0.00208 0.00196 0.00175
O3 -0.00023 -0.00396 0.00286
O4 0.00321 0.00347 -0.00506
K1 -0.00002 -0.00161 -0.00182
K2 0.00167 -0.00020 -0.00030
K3 0.00016 -0.00050 0.00038
K4 0.00018 0.00068 0.00170
K5 -0.00029 -0.00083 -0.00084
K6 -0.00010 0.00005 -0.00199
K7 0.00026 0.00057 0.00025
K8 0.00001 0.00169 0.00031
K9 0.00039 -0.00109 -0.00085
K10 0.00079 -0.00028 0.00109
K11 0.00030 0.00040 0.00022
K12 0.00218 -0.00297 -0.00056
K13 -0.00254 -0.00026 0.00117
K14 0.00801 -0.00921 0.00206
K15 0.00009 -0.00121 0.00135
K16 0.00069 0.00069 0.00066
Ca1 -0.00166 0.00175 0.00098
Br1 -0.00064 -0.00114 -0.00089
Br2 -0.00060 0.00111 -0.00095
Br3 0.00016 0.00005 -0.00182
Br4 0.00059 0.00303 0.00184
Br5 -0.00076 0.00076 0.00094
Br6 0.00111 -0.00148 -0.00038
Br7 -0.00068 0.00079 0.00071
Br8 -0.00104 0.00204 -0.00239
Br9 0.00010 -0.00045 -0.00029
Br10 0.00020 -0.00017 -0.00185
Br11 -0.00121 0.00008 -0.00057
Br12 0.00313 -0.00280 -0.00075
Br13 -0.00047 0.00032 0.00024
Br14 -0.00809 0.03476 -0.00338
Br15 0.00110 0.00012 -0.00067
Br16 -0.00098 -0.00139 -0.00115
Br17 0.00081 -0.00146 -0.00015
Br18 -0.00181 -0.00441 -0.00037
Br19 0.00054 0.00020 0.00087
Br20 -0.00005 0.00019 0.00125
Br21 0.00012 0.00090 -0.00022
Br22 -0.00060 -0.00212 0.00050
Br23 0.00081 0.00223 -0.00034
Br24 0.00046 0.00124 0.00142
Br25 0.00046 -0.00003 0.00028
Br26 0.00037 -0.00274 -0.00128
Br27 -0.00219 -0.00265 0.00176
Br28 -0.00027 -0.00003 0.00098
Br29 -0.00040 -0.00668 -0.00308
Br30 0.00015 0.00237 0.00216
Br31 0.00335 0.00036 -0.00078
Br32 -0.00002 -0.00181 -0.00090
Pb1 0.00037 -0.00123 -0.00160
Pb2 -0.00527 0.00090 0.00395
Pb3 -0.00126 -0.00042 0.00130
Pb4 -0.00169 -0.00297 0.00244
Pb5 0.00074 -0.00204 -0.00310
Pb6 -0.00142 0.00359 0.00328
Pb7 0.00313 0.00564 -0.00454
Pb8 -0.00479 -0.00001 0.00210
Pb9 0.00112 -0.00295 -0.00037
Pb10 -0.00375 -0.00842 0.00116
Pb11 0.00217 0.00081 0.00146

Br14 moved by -0.00284 -0.00418 0.01412
O1 -0.00079 0.00009 -0.00113
O2 0.00187 0.00394 0.00025
O3 -0.00034 -0.00363 0.00319
O4 -0.00112 0.00274 0.00077
K1 -0.00190 -0.00097 0.00081
K2 0.00175 -0.00043 0.00001
K3 0.00011 -0.00035 0.00024
K4 0.00008 0.00072 0.00132
K5 -0.00026 -0.00083 -0.00119
K6 -0.00015 -0.00003 -0.00193
K7 0.00069 0.00083 0.00064
K8 -0.00024 0.00141 0.00030
K9 0.00030 -0.00080 -0.00117
K10 0.00084 -0.00035 0.00071
K11 0.00026 0.00027 -0.00016
K12 0.00260 -0.00280 -0.00056
K13 -0.00108 0.00253 0.00321
K14 0.00143 -0.00389 0.00185
K15 -0.00037 -0.00139 0.00059
K16 0.00056 0.00060 0.00034
Ca1 -0.00177 0.00044 0.00140
Br1 -0.00121 -0.00063 -0.00018
Br2 -0.00056 0.00115 -0.00062
Br3 0.00024 0.00001 -0.00139
Br4 0.00056 0.00232 0.00128
Br5 -0.00104 0.00097 0.00147
Br6 0.00104 -0.00141 -0.00054
Br7 -0.00116 0.00052 0.00110
Br8 -0.00087 0.00228 -0.00287
Br9 0.00017 0.00034 -0.00063
Br10 0.00016 0.00012 -0.00087
Br11 -0.00100 0.00000 -0.00004
Br12 -0.00048 -0.00089 -0.00070
Br13 -0.00045 0.00005 0.00058
Br14 0.00710 0.01705 -0.01463
Br15 0.00072 0.00002 -0.00035
Br16 -0.00094 -0.00132 -0.00099
Br17 0.00085 -0.00122 0.00000
Br18 -0.00204 -0.00471 -0.00073
Br19 -0.00183 -0.00088 0.00006
Br20 -0.00033 0.00047 0.00068
Br21 0.00016 0.00093 0.00001
Br22 -0.00068 -0.00187 0.00082
Br23 0.00193 0.00164 0.00011
Br24 0.00064 0.00122 0.00182
Br25 0.00044 0.00008 0.00095
Br26 0.00057 -0.00251 -0.00197
Br27 -0.00188 -0.00353 0.00139
Br28 -0.00035 -0.00014 0.00138
Br29 0.00249 0.00135 -0.00219
Br30 0.00092 0.00130 0.00283
Br31 0.00287 0.00067 -0.00115
Br32 0.00048 -0.00119 -0.00081
Pb1 0.00023 0.00012 -0.00350
Pb2 -0.00124 0.00006 0.00186
Pb3 -0.00096 -0.00066 0.00011
Pb4 -0.00050 -0.00438 0.00162
Pb5 0.00074 -0.00198 -0.00425
Pb6 -0.00055 0.00169 0.00495
Pb7 0.00121 0.00624 -0.00271
Pb8 -0.00508 0.00012 0.00199
Pb9 0.00210 -0.00438 -0.00103
Pb10 -0.00737 -0.00797 0.00664
Pb11 0.00243 0.00083 0.00103

Br14 moved by 0.00284 0.00418 -0.01412
O1 0.00192 -0.00293 -0.00004
O2 0.00214 0.01331 -0.00934
O3 -0.00037 -0.00148 0.00246
O4 0.00244 0.00342 -0.00446
K1 0.00012 0.00005 -0.00335
K2 0.00034 -0.00118 -0.00141
K3 0.00036 -0.00066 0.00104
K4 0.00008 0.00055 0.00207
K5 -0.00036 -0.00076 -0.00042
K6 -0.00054 -0.00041 -0.00057
K7 0.00049 0.00105 -0.00014
K8 -0.00051 0.00034 -0.00097
K9 0.00039 -0.00122 0.00035
K10 0.00088 -0.00034 0.00151
K11 0.00037 0.00044 0.00048
K12 0.00180 -0.00205 -0.00074
K13 -0.00268 0.00032 0.00030
K14 -0.00210 0.00049 -0.00143
K15 0.00038 -0.00050 0.00056
K16 0.00065 0.00104 0.00106
Ca1 -0.00074 0.00043 0.00049
Br1 -0.00043 -0.00107 -0.00009
Br2 -0.00067 0.00100 -0.00120
Br3 -0.00011 0.00015 -0.00263
Br4 0.00093 0.00154 -0.00021
Br5 -0.00039 0.00050 0.00011
Br6 0.00057 -0.00113 -0.00047
Br7 -0.00032 0.00086 0.00031
Br8 0.00172 -0.00098 0.00325
Br9 -0.00107 0.00153 -0.00055
Br10 0.00026 -0.00049 -0.00251
Br11 -0.00121 -0.00007 -0.00085
Br12 0.00168 -0.00203 0.00031
Br13 -0.00032 0.00038 -0.00033
Br14 -0.00812 -0.01627 0.01603
Br15 0.00092 0.00006 -0.00106
Br16 -0.00047 -0.00059 -0.00104
Br17 0.00068 -0.00127 -0.00064
Br18 0.00315 0.00770 0.00082
Br19 0.00196 -0.00044 0.00181
Br20 -0.00009 0.00062 0.00100
Br21 0.00008 0.00069 -0.00033
Br22 -0.00100 -0.00173 0.00055
Br23 -0.00113 0.00169 -0.00258
Br24 0.00018 0.00137 0.00065
Br25 0.00056 -0.00026 -0.00016
Br26 -0.00040 -0.00104 0.00074
Br27 0.00006 0.00317 -0.00061
Br28 -0.00063 -0.00004 0.00012
Br29 -0.00150 -0.00164 0.00222
Br30 0.00012 0.00163 -0.00045
Br31 -0.00118 0.00198 -0.00087
Br32 -0.00009 -0.00153 -0.00077
Pb1 0.00010 -0.00024 -0.00016
Pb2 -0.00462 0.00139 0.00190
Pb3 -0.00194 -0.00114 0.00130
Pb4 -0.00147 -0.00343 0.00309
Pb5 0.00059 -0.00163 -0.00114
Pb6 0.00047 0.00098 0.00148
Pb7 0.00192 0.00135 0.00079
Pb8 -0.00634 -0.00116 0.00536
Pb9 0.00439 -0.00749 -0.00197
Pb10 0.00532 0.00643 -0.01139
Pb11 0.00274 0.00077 0.00271

Br15 moved by 0.01500 0.00000 0.00001
O1 0.00077 -0.00062 -0.00278
O2 0.00186 0.00861 -0.00446
O3 -0.00087 -0.00273 0.00268
O4 0.01139 0.00876 -0.01027
K1 -0.00103 -0.00050 -0.00115
K2 0.00106 -0.00080 -0.00077
K3 0.00222 0.00332 0.00114
K4 -0.00068 0.00074 0.00120
K5 -0.00045 -0.00105 -0.00085
K6 -0.00032 0.00038 -0.00136
K7 0.00198 0.00061 -0.00132
K8 -0.00041 0.00092 -0.00030
K9 -0.00084 -0.00077 -0.00004
K10 0.00168 -0.00018 0.00165
K11 -0.00022 -0.00029 -0.00001
K12 0.00227 -0.00250 -0.00061
K13 -0.00223 0.00174 0.00141
K14 -0.00038 -0.00200 -0.00031
K15 -0.00006 -0.00091 0.00076
K16 0.00761 -0.00296 0.00188
Ca1 -0.00180 -0.00045 0.00107
Br1 -0.00099 -0.00084 0.00023
Br2 0.00003 0.00035 -0.00141
Br3 0.00074 0.00115 -0.00324
Br4 0.00087 0.00049 -0.00194
Br5 -0.00107 -0.00060 0.00056
Br6 -0.00114 -0.00302 0.00133
Br7 -0.00057 0.00073 0.00061
Br8 0.00033 0.00064 0.00006
Br9 -0.00032 0.00121 -0.00062
Br10 0.00141 0.00206 0.00080
Br11 0.00748 0.00323 -0.00087
Br12 -0.00024 -0.00143 -0.00074
Br13 0.00023 -0.00228 0.00145
Br14 -0.00017 0.00025 0.00045
Br15 -0.04765 -0.00233 -0.00361
Br16 -0.00065 -0.00103 -0.00094
Br17 0.00160 0.00006 -0.00018
Br18 0.00053 0.00124 0.00012
Br19 -0.00004 -0.00068 0.00120
Br20 -0.00039 0.00091 0.00110
Br21 0.00022 0.00115 -0.00009
Br22 -0.00081 -0.00174 0.00038
Br23 0.00420 0.00318 0.00188
Br24 0.00012 0.00143 0.00108
Br25 0.00027 -0.00025 0.00029
Br26 -0.00005 -0.00171 -0.00075
Br27 -0.00087 -0.00022 0.00042
Br28 -0.00126 -0.00045 0.00106
Br29 0.00070 -0.00032 -0.00031
Br30 0.00052 0.00142 0.00112
Br31 0.00082 0.00133 -0.00124
Br32 0.00116 -0.00118 -0.00053
Pb1 0.01082 -0.00637 0.00303
Pb2 -0.00403 0.00044 0.00542
Pb3 -0.00093 -0.00078 -0.00039
Pb4 0.00309 -0.00350 0.00262
Pb5 0.00134 -0.00038 -0.00228
Pb6 0.00158 0.00101 0.00359
Pb7 0.00156 0.00374 -0.00075
Pb8 -0.00527 -0.00036 0.00352
Pb9 0.00345 -0.00588 -0.00128
Pb10 -0.00121 -0.00031 -0.00158
Pb11 0.00304 0.00036 0.00285

Br15 moved by -0.01500 0.00000 -0.00001
O1 0.00035 -0.00222 0.00163
O2 0.00215 0.00860 -0.00460
O3 0.00016 -0.00238 0.00296
O4 -0.00982 -0.00249 0.00638
K1 -0.00093 -0.00045 -0.00114
K2 0.00102 -0.00082 -0.00062
K3 -0.00174 -0.00441 0.00013
K4 0.00084 0.00053 0.00217
K5 -0.00018 -0.00053 -0.00077
K6 -0.00038 -0.00081 -0.00114
K7 -0.00081 0.00127 0.00180
K8 -0.00033 0.00083 -0.00036
K9 0.00153 -0.00124 -0.00077
K10 0.00004 -0.00052 0.00054
K11 0.00086 0.00099 0.00032
K12 0.00213 -0.00236 -0.00068
K13 -0.00153 0.00112 0.00212
K14 -0.00030 -0.00140 0.00076
K15 0.00007 -0.00098 0.00040
K16 -0.00700 0.00493 -0.00057
Ca1 -0.00070 0.00132 0.00081
Br1 -0.00065 -0.00086 -0.00050
Br2 -0.00125 0.00180 -0.00040
Br3 -0.00061 -0.00101 -0.00076
Br4 0.00061 0.00336 0.00298
Br5 -0.00035 0.00206 0.00102
Br6 0.00278 0.00045 -0.00231
Br7 -0.00090 0.00064 0.00081
Br8 0.00053 0.00065 0.00033
Br9 -0.00057 0.00065 -0.00055
Br10 -0.00098 -0.00238 -0.00414
Br11 -0.00957 -0.00325 -0.00003
Br12 0.00141 -0.00149 0.00036
Br13 -0.00098 0.00267 -0.00118
Br14 -0.00098 0.00048 0.00057
Br15 0.04828 0.00225 0.00237
Br16 -0.00077 -0.00089 -0.00110
Br17 -0.00008 -0.00256 -0.00046
Br18 0.00058 0.00174 -0.00003
Br19 0.00018 -0.00064 0.00066
Br20 -0.00002 0.00019 0.00057
Br21 0.00003 0.00047 -0.00022
Br22 -0.00087 -0.00186 0.00099
Br23 -0.00346 0.00011 -0.00442
Br24 0.00070 0.00118 0.00139
Br25 0.00073 0.00007 0.00051
Br26 0.00022 -0.00184 -0.00049
Br27 -0.00098 -0.00021 0.00039
Br28 0.00027 0.00028 0.00040
Br29 0.00028 0.00001 0.00032
Br30 0.00053 0.00151 0.00129
Br31 0.00089 0.00132 -0.00078
Br32 -0.00078 -0.00152 -0.00106
Pb1 -0.00936 0.00587 -0.00647
Pb2 -0.00176 0.00097 -0.00170
Pb3 -0.00196 -0.00102 0.00181
Pb4 -0.00494 -0.00411 0.00200
Pb5 0.00000 -0.00323 -0.00312
Pb6 -0.00165 0.00166 0.00283
Pb7 0.00164 0.00380 -0.00114
Pb8 -0.00613 -0.00067 0.00382
Pb9 0.00303 -0.00597 -0.00170
Pb10 -0.00061 -0.00090 -0.00313
Pb11 0.00211 0.00123 0.00088

Br15 moved by -0.00646 0.01354 -0.00001
O1 0.00301 -0.00262 -0.00368
O2 0.00224 0.00850 -0.00504
O3 0.00014 -0.00301 0.00310
O4 0.00046 -0.00330 0.00116
K1 -0.00097 -0.00054 -0.00114
K2 0.00106 -0.00089 -0.00074
K3 0.00448 0.01152 0.00229
K4 0.00041 0.00077 0.00217
K5 -0.00041 -0.00113 -0.00105
K6 0.00005 -0.00111 -0.00121
K7 -0.00002 0.00241 0.00129
K8 -0.00034 0.00091 -0.00023
K9 0.00080 -0.00171 -0.00063
K10 0.00012 0.00111 0.00415
K11 0.00031 0.00068 0.00023
K12 0.00219 -0.00245 -0.00060
K13 -0.00155 0.00157 0.00202
K14 -0.00045 -0.00171 0.00022
K15 0.00007 -0.00098 0.00045
K16 -0.00676 0.00546 -0.00032
Ca1 -0.00196 -0.00039 0.00109
Br1 -0.00080 -0.00085 -0.00013
Br2 -0.00125 0.00157 -0.00051
Br3 0.00013 0.00005 -0.00224
Br4 0.00018 0.00263 0.00211
Br5 -0.00140 0.00364 0.00185
Br6 0.00140 0.00187 -0.00536
Br7 -0.00058 0.00077 0.00054
Br8 0.00045 0.00066 0.00021
Br9 -0.00051 0.00124 -0.00066
Br10 0.00158 -0.00096 -0.00146
Br11 -0.00787 -0.00293 0.00002
Br12 0.00077 -0.00203 -0.00003
Br13 -0.00070 0.00229 -0.00066
Br14 -0.00063 0.00039 0.00054
Br15 0.01952 -0.02960 0.00106
Br16 -0.00076 -0.00114 -0.00108
Br17 0.00211 0.00061 -0.00004
Br18 0.00040 0.00203 -0.00021
Br19 0.00013 -0.00084 0.00092
Br20 0.00011 0.00102 0.00122
Br21 0.00011 0.00097 -0.00015
Br22 -0.00097 -0.00207 0.00080
Br23 0.00000 0.00064 -0.00155
Br24 -0.00014 0.00196 0.00077
Br25 0.00056 0.00018 0.00058
Br26 0.00060 -0.00151 -0.00097
Br27 -0.00094 -0.00023 0.00027
Br28 -0.00098 0.00112 -0.00260
Br29 0.00033 0.00000 0.00017
Br30 0.00046 0.00162 0.00120
Br31 0.00091 0.00117 -0.00130
Br32 -0.00021 -0.00134 -0.00086
Pb1 -0.00419 0.00774 -0.00567
Pb2 -0.00322 0.00249 0.00036
Pb3 -0.00168 -0.00089 0.00054
Pb4 -0.00654 -0.00090 0.00557
Pb5 0.00145 -0.00372 -0.00344
Pb6 -0.00104 0.00128 0.00468
Pb7 0.00157 0.00377 -0.00071
Pb8 -0.00554 0.00020 0.00458
Pb9 0.00311 -0.00570 -0.00148
Pb10 -0.00072 -0.00108 -0.00293
Pb11 0.00189 0.00080 0.00246

Br15 moved by 0.00646 -0.01354 0.00001
O1 -0.00186 -0.00024 0.00248
O2 0.00177 0.00871 -0.00401
O3 -0.00085 -0.00210 0.00255
O4 0.00076 0.00946 -0.00481
K1 -0.00099 -0.00041 -0.00115
K2 0.00102 -0.00073 -0.00066
K3 -0.00428 -0.01302 -0.00108
K4 -0.00025 0.00050 0.00121
K5 -0.00022 -0.00047 -0.00058
K6 -0.00074 0.00068 -0.00129
K7 0.00120 -0.00052 -0.00082
K8 -0.00041 0.00084 -0.00044
K9 -0.00011 -0.00031 -0.00018
K10 0.00160 -0.00180 -0.00187
K11 0.00033 0.00003 0.00008
K12 0.00221 -0.00241 -0.00069
K13 -0.00221 0.00129 0.00151
K14 -0.00022 -0.00170 0.00023
K15 -0.00006 -0.00091 0.00071
K16 0.00748 -0.00363 0.00165
Ca1 -0.00055 0.00126 0.00080
Br1 -0.00084 -0.00085 -0.00015
Br2 0.00002 0.00057 -0.00131
Br3 0.00001 0.00012 -0.00178
Br4 0.00132 0.00124 -0.00104
Br5 -0.00004 -0.00210 -0.00025
Br6 0.00022 -0.00437 0.00426
Br7 -0.00090 0.00060 0.00087
Br8 0.00040 0.00063 0.00019
Br9 -0.00038 0.00063 -0.00052
Br10 -0.00119 0.00059 -0.00193
Br11 0.00573 0.00288 -0.00092
Br12 0.00042 -0.00090 -0.00035
Br13 -0.00006 -0.00187 0.00091
Br14 -0.00053 0.00033 0.00049
Br15 -0.01764 0.02983 -0.00242
Br16 -0.00066 -0.00078 -0.00096
Br17 -0.00058 -0.00310 -0.00059
Br18 0.00071 0.00095 0.00028
Br19 0.00000 -0.00048 0.00094
Br20 -0.00052 0.00008 0.00045
Br21 0.00013 0.00066 -0.00017
Br22 -0.00072 -0.00153 0.00057
Br23 0.00082 0.00269 -0.00090
Br24 0.00096 0.00064 0.00170
Br25 0.00044 -0.00036 0.00022
Br26 -0.00042 -0.00205 -0.00028
Br27 -0.00090 -0.00020 0.00054
Br28 0.00001 -0.00132 0.00415
Br29 0.00064 -0.00031 -0.00016
Br30 0.00059 0.00131 0.00121
Br31 0.00080 0.00147 -0.00072
Br32 0.00059 -0.00138 -0.00073
Pb1 0.00499 -0.00795 0.00208
Pb2 -0.00259 -0.00107 0.00333
Pb3 -0.00122 -0.00091 0.00088
Pb4 0.00462 -0.00677 -0.00089
Pb5 -0.00011 0.00010 -0.00198
Pb6 0.00096 0.00139 0.00176
Pb7 0.00162 0.00378 -0.00118
Pb8 -0.00587 -0.00124 0.00277
Pb9 0.00337 -0.00615 -0.00150
Pb10 -0.00111 -0.00014 -0.00179
Pb11 0.00328 0.00080 0.00129

Br15 moved by -0.00284 -0.00418 0.01412
O1 -0.00044 -0.00134 0.00148
O2 0.00172 0.00826 -0.00334
O3 -0.00005 -0.00241 0.00385
O4 -0.00960 0.00241 -0.00004
K1 -0.00100 -0.00049 -0.00159
K2 0.00099 -0.00081 -0.00105
K3 -0.00133 -0.00419 0.00063
K4 0.00035 0.00060 0.00168
K5 -0.00028 -0.00067 -0.00052
K6 -0.00054 0.00004 -0.00080
K7 0.00041 0.00179 0.00563
K8 -0.00034 0.00087 -0.00082
K9 0.00037 -0.00091 0.00017
K10 -0.00037 0.00290 0.01173
K11 0.00052 0.00030 0.00066
K12 0.00219 -0.00241 -0.00112
K13 -0.00217 0.00141 0.00144
K14 -0.00039 -0.00179 -0.00008
K15 0.00006 -0.00102 0.00022
K16 0.00189 0.00020 0.00173
Ca1 -0.00086 0.00088 0.00088
Br1 -0.00082 -0.00071 0.00037
Br2 -0.00093 0.00154 -0.00090
Br3 -0.00051 -0.00085 -0.00153
Br4 0.00042 0.00190 -0.00032
Br5 -0.00027 0.00083 -0.00009
Br6 0.00151 -0.00594 0.00435
Br7 -0.00113 0.00057 0.00111
Br8 0.00052 0.00062 0.00062
Br9 -0.00042 0.00068 -0.00048
Br10 0.00143 0.00046 -0.00188
Br11 -0.00067 0.00033 -0.00097
Br12 0.00055 -0.00142 0.00034
Br13 -0.00035 0.00030 -0.00010
Br14 -0.00063 0.00038 0.00089
Br15 0.00767 0.01022 -0.03293
Br16 -0.00050 -0.00082 -0.00076
Br17 -0.00024 -0.00270 -0.00097
Br18 0.00072 0.00102 0.00052
Br19 0.00030 -0.00065 0.00163
Br20 -0.00011 0.00084 0.00077
Br21 0.00011 0.00061 -0.00010
Br22 -0.00098 -0.00181 0.00127
Br23 0.00178 0.00223 -0.00126
Br24 0.00040 0.00119 0.00081
Br25 0.00057 0.00033 0.00064
Br26 -0.00033 -0.00190 0.00011
Br27 -0.00085 -0.00024 0.00082
Br28 0.00097 -0.00286 0.00551
Br29 0.00033 -0.00005 0.00047
Br30 0.00055 0.00141 0.00177
Br31 0.00081 0.00137 -0.00018
Br32 -0.00008 -0.00145 -0.00113
Pb1 0.00025 -0.00166 0.00255
Pb2 -0.00180 0.00006 0.00055
Pb3 -0.00181 -0.00121 0.00017
Pb4 0.00005 -0.00433 0.00363
Pb5 0.00025 -0.00173 -0.00212
Pb6 0.00074 0.00193 0.00145
Pb7 0.00167 0.00404 -0.00226
Pb8 -0.00647 -0.00100 0.00220
Pb9 0.00341 -0.00599 -0.00277
Pb10 -0.00082 -0.00052 -0.00293
Pb11 0.00356 0.00136 0.00039

Br15 moved by 0.00284 0.00418 -0.01412
O1 0.00158 -0.00152 -0.00265
O2 0.00228 0.00895 -0.00571
O3 -0.00065 -0.00270 0.00180
O4 0.01108 0.00375 -0.00364
K1 -0.00095 -0.00046 -0.00070
K2 0.00109 -0.00080 -0.00035
K3 0.00181 0.00320 0.00062
K4 -0.00018 0.00067 0.00172
K5 -0.00034 -0.00092 -0.00109
K6 -0.00015 -0.00048 -0.00170
K7 0.00076 -0.00001 -0.00552
K8 -0.00040 0.00088 0.00016
K9 0.00033 -0.00112 -0.00099
K10 0.00204 -0.00335 -0.00897
K11 0.00011 0.00042 -0.00034
K12 0.00222 -0.00244 -0.00017
K13 -0.00158 0.00145 0.00209
K14 -0.00028 -0.00161 0.00053
K15 -0.00005 -0.00088 0.00094
K16 -0.00064 0.00141 -0.00032
Ca1 -0.00165 -0.00001 0.00100
Br1 -0.00082 -0.00100 -0.00065
Br2 -0.00030 0.00060 -0.00093
Br3 0.00063 0.00100 -0.00248
Br4 0.00108 0.00197 0.00142
Br5 -0.00116 0.00064 0.00167
Br6 0.00005 0.00354 -0.00551
Br7 -0.00035 0.00081 0.00030
Br8 0.00033 0.00067 -0.00023
Br9 -0.00047 0.00118 -0.00069
Br10 -0.00101 -0.00084 -0.00152
Br11 -0.00159 -0.00043 0.00009
Br12 0.00064 -0.00150 -0.00072
Br13 -0.00042 0.00014 0.00034
Br14 -0.00052 0.00034 0.00014
Br15 -0.00617 -0.01048 0.03144
Br16 -0.00091 -0.00110 -0.00128
Br17 0.00177 0.00022 0.00034
Br18 0.00039 0.00197 -0.00044
Br19 -0.00017 -0.00067 0.00023
Br20 -0.00031 0.00025 0.00091
Br21 0.00014 0.00101 -0.00022
Br22 -0.00071 -0.00179 0.00010
Br23 -0.00101 0.00110 -0.00121
Br24 0.00042 0.00141 0.00166
Br25 0.00043 -0.00050 0.00016
Br26 0.00051 -0.00165 -0.00135
Br27 -0.00100 -0.00019 -0.00002
Br28 -0.00191 0.00260 -0.00389
Br29 0.00064 -0.00026 -0.00045
Br30 0.00050 0.00151 0.00064
Br31 0.00091 0.00128 -0.00185
Br32 0.00047 -0.00127 -0.00045
Pb1 0.00006 0.00158 -0.00626
Pb2 -0.00402 0.00137 0.00314
Pb3 -0.00109 -0.00060 0.00126
Pb4 -0.00196 -0.00334 0.00105
Pb5 0.00107 -0.00188 -0.00328
Pb6 -0.00083 0.00073 0.00499
Pb7 0.00152 0.00351 0.00037
Pb8 -0.00496 -0.00004 0.00514
Pb9 0.00307 -0.00586 -0.00023
Pb10 -0.00100 -0.00070 -0.00180
Pb11 0.00162 0.00024 0.00335

Br16 moved by 0.01500 0.00000 0.00001
O1 0.00058 -0.00142 -0.00013
O2 0.00403 0.00871 -0.00811
O3 0.00684 0.00077 0.00207
O4 0.00038 0.00309 -0.00124
K1 -0.00105 0.00010 -0.00064
K2 0.00278 -0.00099 -0.00111
K3 0.00003 -0.00050 0.00049
K4 0.00222 -0.00068 -0.00026
K5 -0.00003 0.00027 -0.00137
K6 -0.00029 -0.00024 -0.00155
K7 0.00063 0.00093 0.00013
K8 0.00050 0.00083 -0.00034
K9 0.00039 -0.00092 -0.00044
K10 -0.00026 -0.00070 0.00065
K11 0.00071 0.00012 0.00050
K12 0.00279 -0.00210 -0.00039
K13 -0.00185 0.00152 0.00169
K14 -0.00065 -0.00168 0.00047
K15 0.00268 0.00011 0.00078
K16 0.00046 0.00082 0.00085
Ca1 -0.00135 0.00048 0.00094
Br1 0.00009 -0.00103 -0.00205
Br2 0.00060 0.00214 -0.00173
Br3 0.00065 -0.00029 -0.00224
Br4 0.00060 0.00213 0.00103
Br5 -0.00053 0.00083 0.00106
Br6 0.00099 -0.00131 -0.00028
Br7 -0.00018 -0.00067 0.00046
Br8 0.00063 0.00229 0.00253
Br9 -0.00016 0.00079 -0.00038
Br10 -0.00033 0.00074 0.00069
Br11 -0.00161 -0.00002 -0.00086
Br12 0.00066 -0.00125 -0.00001
Br13 -0.00084 -0.00007 0.00026
Br14 -0.00038 0.00076 0.00042
Br15 0.00088 0.00001 -0.00048
Br16 -0.03484 0.00260 -0.00560
Br17 0.00074 -0.00134 -0.00019
Br18 0.00047 0.00159 0.00071
Br19 -0.00002 -0.00099 0.00087
Br20 -0.00027 0.00054 0.00085
Br21 -0.00099 0.00054 -0.00039
Br22 0.00364 -0.00289 0.00051
Br23 0.00045 0.00164 -0.00122
Br24 0.00079 0.00141 0.00186
Br25 0.00777 -0.00281 0.00178
Br26 0.00017 -0.00171 -0.00089
Br27 -0.00198 0.00013 -0.00014
Br28 0.00270 0.00067 0.00253
Br29 0.00129 -0.00001 0.00035
Br30 0.00125 0.00265 0.00056
Br31 0.00172 0.00134 -0.00105
Br32 0.00017 -0.00129 -0.00076
Pb1 0.00082 -0.00059 -0.00276
Pb2 -0.00274 0.00061 0.00154
Pb3 0.00615 -0.00919 0.00369
Pb4 -0.00102 -0.00378 0.00148
Pb5 -0.00069 -0.00221 -0.00425
Pb6 -0.00043 0.00136 0.00287
Pb7 0.00167 0.00279 0.00043
Pb8 -0.00463 0.00115 0.00558
Pb9 -0.00157 -0.00669 0.00093
Pb10 -0.00185 -0.00088 -0.00354
Pb11 0.00060 0.00180 0.00285

Br16 moved by -0.01500 0.00000 -0.00001
O1 0.00056 -0.00144 -0.00104
O2 0.00000 0.00850 -0.00095
O3 -0.00771 -0.00591 0.00356
O4 0.00095 0.00307 -0.00246
K1 -0.00091 -0.00106 -0.00165
K2 -0.00071 -0.00062 -0.00024
K3 0.00044 -0.00052 0.00079
K4 -0.00201 0.00187 0.00353
K5 -0.00060 -0.00187 -0.00024
K6 -0.00041 -0.00020 -0.00095
K7 0.00055 0.00095 0.00036
K8 -0.00114 0.00082 -0.00023
K9 0.00030 -0.00110 -0.00037
K10 0.00197 0.00002 0.00157
K11 -0.00008 0.00059 -0.00018
K12 0.00161 -0.00274 -0.00090
K13 -0.00190 0.00133 0.00185
K14 -0.00003 -0.00172 -0.00002
K15 -0.00241 -0.00178 0.00039
K16 0.00075 0.00082 0.00055
Ca1 -0.00116 0.00039 0.00095
Br1 -0.00174 -0.00066 0.00180
Br2 -0.00183 0.00000 -0.00010
Br3 -0.00052 0.00046 -0.00178
Br4 0.00089 0.00174 0.00005
Br5 -0.00089 0.00064 0.00053
Br6 0.00063 -0.00123 -0.00074
Br7 -0.00131 0.00205 0.00095
Br8 0.00020 -0.00101 -0.00216
Br9 -0.00073 0.00107 -0.00080
Br10 0.00076 -0.00112 -0.00408
Br11 -0.00060 -0.00005 -0.00003
Br12 0.00053 -0.00168 -0.00037
Br13 0.00008 0.00050 -0.00001
Br14 -0.00078 -0.00003 0.00061
Br15 0.00076 0.00007 -0.00093
Br16 0.03407 -0.00493 0.00398
Br17 0.00078 -0.00115 -0.00044
Br18 0.00063 0.00140 -0.00064
Br19 0.00015 -0.00033 0.00099
Br20 -0.00014 0.00055 0.00082
Br21 0.00125 0.00106 0.00007
Br22 -0.00527 -0.00073 0.00085
Br23 0.00032 0.00169 -0.00126
Br24 0.00002 0.00119 0.00061
Br25 -0.00684 0.00266 -0.00100
Br26 0.00000 -0.00184 -0.00035
Br27 0.00015 -0.00053 0.00093
Br28 -0.00369 -0.00085 -0.00103
Br29 -0.00032 -0.00029 -0.00033
Br30 -0.00020 0.00029 0.00186
Br31 0.00000 0.00130 -0.00097
Br32 0.00022 -0.00142 -0.00083
Pb1 -0.00049 0.00048 -0.00091
Pb2 -0.00308 0.00081 0.00216
Pb3 -0.00973 0.00796 -0.00255
Pb4 -0.00096 -0.00403 0.00323
Pb5 0.00203 -0.00141 -0.00113
Pb6 0.00034 0.00130 0.00356
Pb7 0.00150 0.00475 -0.00233
Pb8 -0.00699 -0.00240 0.00169
Pb9 0.00804 -0.00514 -0.00395
Pb10 0.00004 -0.00035 -0.00117
Pb11 0.00457 -0.00017 0.00089

Br16 moved by -0.00646 0.01354 -0.00001
O1 0.00062 -0.00142 -0.00102
O2 0.00395 0.00727 -0.00655
O3 -0.00314 -0.01072 0.00385
O4 0.00090 0.00285 -0.00227
K1 -0.00081 -0.00160 -0.00170
K2 0.00007 0.00037 -0.00041
K3 0.00029 -0.00063 0.00043
K4 -0.00305 0.00386 0.00580
K5 -0.00039 -0.00216 -0.00011
K6 -0.00037 -0.00019 -0.00103
K7 0.00061 0.00091 0.00028
K8 -0.00141 0.00236 -0.00093
K9 0.00031 -0.00111 -0.00052
K10 0.00150 0.00063 0.00144
K11 0.00002 0.00040 0.00042
K12 0.00212 -0.00351 -0.00105
K13 -0.00179 0.00129 0.00216
K14 -0.00013 -0.00179 -0.00005
K15 0.00193 0.00167 0.00035
K16 0.00068 0.00092 0.00072
Ca1 -0.00128 0.00049 0.00112
Br1 -0.00194 -0.00103 0.00190
Br2 -0.00101 0.00053 -0.00093
Br3 -0.00016 0.00058 -0.00177
Br4 0.00083 0.00184 0.00032
Br5 -0.00087 0.00085 0.00055
Br6 0.00066 -0.00127 -0.00073
Br7 -0.00140 0.00240 0.00093
Br8 0.00209 0.00155 0.00278
Br9 -0.00040 0.00082 -0.00062
Br10 0.00069 -0.00155 -0.00446
Br11 -0.00075 -0.00025 -0.00007
Br12 0.00058 -0.00136 -0.00031
Br13 0.00002 0.00098 0.00032
Br14 -0.00052 0.00069 0.00038
Br15 0.00073 -0.00016 -0.00074
Br16 0.01782 -0.02737 -0.00143
Br17 0.00077 -0.00112 -0.00045
Br18 0.00049 0.00107 -0.00054
Br19 -0.00002 -0.00017 0.00092
Br20 -0.00019 0.00051 0.00085
Br21 0.00053 0.00316 -0.00030
Br22 -0.00370 -0.00124 0.00084
Br23 0.00035 0.00170 -0.00123
Br24 -0.00010 0.00152 0.00056
Br25 -0.00812 0.00341 -0.00128
Br26 0.00018 -0.00199 -0.00075
Br27 0.00100 0.00229 -0.00154
Br28 0.00157 0.00047 0.00263
Br29 0.00019 -0.00049 -0.00021
Br30 0.00030 0.00244 0.00173
Br31 0.00060 0.00137 -0.00110
Br32 0.00024 -0.00142 -0.00088
Pb1 -0.00016 0.00093 -0.00150
Pb2 -0.00313 0.00073 0.00206
Pb3 -0.00673 0.01301 -0.00308
Pb4 -0.00089 -0.00388 0.00324
Pb5 0.00192 -0.00325 -0.00105
Pb6 0.00015 0.00128 0.00374
Pb7 0.00061 0.00298 -0.00107
Pb8 -0.00981 0.00431 0.00491
Pb9 0.00524 -0.00341 -0.00264
Pb10 -0.00136 -0.00001 -0.00249
Pb11 0.00306 -0.00139 0.00161

Br16 moved by 0.00646 -0.01354 0.00001
O1 0.00052 -0.00144 -0.00016
O2 0.00008 0.00993 -0.00251
O3 0.00247 0.00553 0.00182
O4 0.00043 0.00331 -0.00143
K1 -0.00114 0.00065 -0.00060
K2 0.00200 -0.00198 -0.00096
K3 0.00018 -0.00038 0.00085
K4 0.00334 -0.00271 -0.00267
K5 -0.00024 0.00056 -0.00149
K6 -0.00032 -0.00025 -0.00147
K7 0.00056 0.00097 0.00022
K8 0.00082 -0.00074 0.00041
K9 0.00038 -0.00091 -0.00030
K10 0.00022 -0.00131 0.00078
K11 0.00061 0.00031 -0.00011
K12 0.00228 -0.00134 -0.00025
K13 -0.00197 0.00156 0.00138
K14 -0.00054 -0.00161 0.00050
K15 -0.00188 -0.00356 0.00081
K16 0.00053 0.00071 0.00067
Ca1 -0.00123 0.00038 0.00077
Br1 0.00029 -0.00067 -0.00214
Br2 -0.00023 0.00160 -0.00088
Br3 0.00029 -0.00042 -0.00225
Br4 0.00067 0.00202 0.00076
Br5 -0.00056 0.00062 0.00104
Br6 0.00096 -0.00126 -0.00028
Br7 -0.00007 -0.00103 0.00048
Br8 -0.00122 -0.00027 -0.00236
Br9 -0.00049 0.00104 -0.00056
Br10 -0.00026 0.00116 0.00105
Br11 -0.00146 0.00017 -0.00082
Br12 0.00060 -0.00157 -0.00007
Br13 -0.00079 -0.00054 -0.00007
Br14 -0.00063 0.00003 0.00065
Br15 0.00091 0.00024 -0.00067
Br16 -0.01866 0.02523 -0.00026
Br17 0.00075 -0.00137 -0.00018
Br18 0.00062 0.00192 0.00062
Br19 0.00015 -0.00114 0.00094
Br20 -0.00022 0.00058 0.00082
Br21 -0.00028 -0.00152 -0.00003
Br22 0.00202 -0.00236 0.00053
Br23 0.00042 0.00163 -0.00124
Br24 0.00091 0.00108 0.00191
Br25 0.00900 -0.00354 0.00206
Br26 -0.00001 -0.00157 -0.00049
Br27 -0.00287 -0.00274 0.00237
Br28 -0.00253 -0.00065 -0.00112
Br29 0.00077 0.00018 0.00022
Br30 0.00075 0.00049 0.00069
Br31 0.00112 0.00127 -0.00092
Br32 0.00015 -0.00130 -0.00070
Pb1 0.00049 -0.00104 -0.00217
Pb2 -0.00269 0.00069 0.00164
Pb3 0.00308 -0.01427 0.00420
Pb4 -0.00108 -0.00393 0.00147
Pb5 -0.00056 -0.00037 -0.00433
Pb6 -0.00024 0.00138 0.00269
Pb7 0.00258 0.00456 -0.00081
Pb8 -0.00170 -0.00537 0.00241
Pb9 0.00123 -0.00842 -0.00035
Pb10 -0.00045 -0.00121 -0.00221
Pb11 0.00209 0.00298 0.00213

Br16 moved by -0.00284 -0.00418 0.01412
O1 0.00054 -0.00158 0.00023
O2 0.00226 0.00892 -0.00588
O3 -0.00073 0.00008 0.00114
O4 0.00049 0.00291 -0.00109
K1 -0.00106 -0.00002 -0.00052
K2 0.00158 -0.00124 -0.00153
K3 0.00026 -0.00048 0.00043
K4 -0.00333 0.00387 0.00834
K5 -0.00034 -0.00049 -0.00098
K6 -0.00032 -0.00023 -0.00175
K7 0.00059 0.00090 -0.00003
K8 0.00031 -0.00033 0.00181
K9 0.00039 -0.00111 -0.00074
K10 0.00092 -0.00072 0.00113
K11 0.00031 0.00090 -0.00070
K12 0.00234 -0.00259 -0.00010
K13 -0.00195 0.00159 0.00117
K14 -0.00036 -0.00169 0.00006
K15 -0.00191 -0.00241 0.00197
K16 0.00071 0.00077 0.00025
Ca1 -0.00122 0.00059 0.00038
Br1 -0.00169 -0.00001 -0.00175
Br2 -0.00142 0.00048 -0.00040
Br3 -0.00046 0.00035 -0.00207
Br4 0.00068 0.00217 0.00115
Br5 -0.00079 0.00067 0.00109
Br6 0.00097 -0.00131 -0.00005
Br7 -0.00052 0.00046 0.00010
Br8 0.00186 0.00307 0.00227
Br9 -0.00023 0.00083 -0.00028
Br10 0.00096 -0.00040 -0.00108
Br11 -0.00086 0.00009 0.00021
Br12 0.00071 -0.00127 0.00016
Br13 -0.00024 0.00020 0.00014
Br14 -0.00058 0.00031 0.00068
Br15 0.00091 0.00009 -0.00049
Br16 0.00015 0.00330 -0.01835
Br17 0.00076 -0.00126 0.00007
Br18 0.00090 0.00157 0.00068
Br19 0.00022 -0.00080 0.00106
Br20 -0.00034 0.00059 0.00127
Br21 0.00030 -0.00051 -0.00033
Br22 -0.00142 -0.00182 0.00008
Br23 0.00034 0.00170 -0.00091
Br24 0.00060 0.00110 0.00167
Br25 0.00298 -0.00113 0.00074
Br26 -0.00029 -0.00187 -0.00049
Br27 -0.00289 -0.00424 0.00242
Br28 -0.00166 -0.00044 -0.00010
Br29 0.00076 -0.00013 -0.00022
Br30 0.00060 0.00090 0.00043
Br31 0.00087 0.00137 -0.00141
Br32 0.00020 -0.00140 -0.00045
Pb1 -0.00032 -0.00046 -0.00281
Pb2 -0.00293 0.00072 0.00095
Pb3 -0.00078 -0.00587 0.00622
Pb4 -0.00098 -0.00389 0.00126
Pb5 0.00047 -0.00082 -0.00304
Pb6 -0.00014 0.00146 0.00262
Pb7 0.00312 0.00386 0.00006
Pb8 -0.00430 -0.00015 0.00653
Pb9 0.00398 -0.00609 -0.00051
Pb10 -0.00183 -0.00058 -0.00326
Pb11 0.00283 0.00152 0.00257

Br16 moved by 0.00284 0.00418 -0.01412
O1 0.00060 -0.00128 -0.00140
O2 0.00176 0.00829 -0.00321
O3 0.00005 -0.00517 0.00449
O4 0.00084 0.00325 -0.00260
K1 -0.00089 -0.00092 -0.00176
K2 0.00047 -0.00037 0.00026
K3 0.00020 -0.00054 0.00084
K4 0.00365 -0.00281 -0.00517
K5 -0.00029 -0.00110 -0.00065
K6 -0.00037 -0.00021 -0.00076
K7 0.00059 0.00099 0.00052
K8 -0.00098 0.00202 -0.00241
K9 0.00030 -0.00091 -0.00008
K10 0.00080 0.00003 0.00108
K11 0.00032 -0.00019 0.00103
K12 0.00206 -0.00227 -0.00119
K13 -0.00181 0.00127 0.00236
K14 -0.00031 -0.00171 0.00039
K15 0.00194 0.00053 -0.00079
K16 0.00050 0.00087 0.00114
Ca1 -0.00128 0.00028 0.00151
Br1 0.00003 -0.00168 0.00148
Br2 0.00020 0.00166 -0.00143
Br3 0.00060 -0.00019 -0.00194
Br4 0.00081 0.00170 -0.00007
Br5 -0.00064 0.00081 0.00050
Br6 0.00065 -0.00123 -0.00096
Br7 -0.00096 0.00092 0.00131
Br8 -0.00099 -0.00175 -0.00187
Br9 -0.00066 0.00103 -0.00089
Br10 -0.00056 0.00004 -0.00230
Br11 -0.00135 -0.00017 -0.00110
Br12 0.00048 -0.00165 -0.00054
Br13 -0.00053 0.00022 0.00011
Br14 -0.00057 0.00041 0.00035
Br15 0.00074 -0.00001 -0.00091
Br16 -0.00180 -0.00496 0.01621
Br17 0.00076 -0.00123 -0.00070
Br18 0.00022 0.00141 -0.00059
Br19 -0.00009 -0.00052 0.00080
Br20 -0.00007 0.00050 0.00041
Br21 -0.00006 0.00215 0.00001
Br22 -0.00027 -0.00177 0.00130
Br23 0.00044 0.00163 -0.00157
Br24 0.00022 0.00150 0.00081
Br25 -0.00194 0.00094 0.00007
Br26 0.00046 -0.00169 -0.00075
Br27 0.00101 0.00371 -0.00156
Br28 0.00070 0.00026 0.00161
Br29 0.00021 -0.00019 0.00023
Br30 0.00045 0.00203 0.00197
Br31 0.00084 0.00128 -0.00062
Br32 0.00019 -0.00132 -0.00113
Pb1 0.00065 0.00034 -0.00087
Pb2 -0.00289 0.00070 0.00275
Pb3 -0.00216 0.00406 -0.00477
Pb4 -0.00100 -0.00392 0.00344
Pb5 0.00085 -0.00280 -0.00238
Pb6 0.00005 0.00120 0.00381
Pb7 0.00009 0.00368 -0.00193
Pb8 -0.00711 -0.00086 0.00085
Pb9 0.00250 -0.00576 -0.00245
Pb10 0.00000 -0.00064 -0.00145
Pb11 0.00234 0.00008 0.00116

Br17 moved by 0.01500 0.00000 0.00001
O1 -0.00236 -0.00277 0.00041
O2 0.00203 0.00862 -0.00463
O3 -0.00029 -0.00254 0.00274
O4 -0.00390 0.00651 -0.00119
K1 -0.00098 -0.00046 -0.00113
K2 0.00089 -0.00076 -0.00038
K3 0.00448 0.00355 0.00008
K4 0.00015 0.00076 0.00172
K5 0.00120 -0.00093 -0.00235
K6 -0.00135 -0.00016 -0.00112
K7 0.00045 0.00027 0.00013
K8 -0.00040 0.00087 -0.00035
K9 0.00263 -0.00249 -0.00008
K10 0.00075 -0.00041 0.00132
K11 0.00581 -0.00420 0.00345
K12 0.00222 -0.00245 -0.00067
K13 -0.00227 0.00159 0.00198
K14 0.00008 -0.00173 0.00033
K15 -0.00003 -0.00092 0.00046
K16 -0.00004 0.00101 0.00059
Ca1 0.00418 0.00044 -0.00381
Br1 -0.00081 -0.00082 -0.00029
Br2 -0.00001 0.00099 -0.00077
Br3 -0.00063 0.00019 -0.00202
Br4 0.00106 0.00216 0.00077
Br5 0.00093 0.00082 0.00013
Br6 0.00294 -0.00122 0.00140
Br7 -0.00083 0.00061 0.00062
Br8 0.00066 0.00061 0.00042
Br9 0.00050 0.00011 0.00343
Br10 -0.00008 0.00019 -0.00213
Br11 -0.00152 -0.00065 -0.00062
Br12 0.00043 -0.00129 -0.00024
Br13 0.00009 0.00029 -0.00018
Br14 -0.00067 0.00026 0.00056
Br15 0.00166 0.00193 -0.00104
Br16 -0.00072 -0.00095 -0.00102
Br17 -0.02848 -0.00294 0.00057
Br18 0.00084 0.00140 0.00007
Br19 0.00011 -0.00055 0.00096
Br20 0.00054 0.00135 -0.00057
Br21 -0.00008 0.00099 0.00016
Br22 -0.00087 -0.00178 0.00070
Br23 0.00011 0.00180 -0.00123
Br24 0.00392 0.00133 0.00299
Br25 0.00084 -0.00015 0.00038
Br26 -0.00035 -0.00217 -0.00158
Br27 -0.00091 -0.00026 0.00035
Br28 -0.00043 0.00005 0.00080
Br29 0.00051 -0.00017 0.00025
Br30 0.00054 0.00146 0.00119
Br31 0.00080 0.00134 -0.00096
Br32 0.00224 -0.00354 -0.00252
Pb1 0.00044 -0.00091 -0.00108
Pb2 -0.00121 0.00163 0.00115
Pb3 -0.00143 -0.00087 0.00105
Pb4 0.00687 -0.00238 0.00136
Pb5 -0.00143 -0.00134 -0.00343
Pb6 0.00083 0.00108 0.00244
Pb7 0.00163 0.00397 -0.00086
Pb8 -0.00585 -0.00056 0.00375
Pb9 0.00330 -0.00600 -0.00136
Pb10 -0.00144 -0.00031 -0.00286
Pb11 0.00273 0.00054 0.00177

Br17 moved by -0.01500 0.00000 -0.00001
O1 0.00353 -0.00004 -0.00155
O2 0.00197 0.00859 -0.00442
O3 -0.00042 -0.00257 0.00291
O4 0.00528 -0.00038 -0.00251
K1 -0.00097 -0.00049 -0.00116
K2 0.00120 -0.00085 -0.00101
K3 -0.00390 -0.00434 0.00120
K4 0.00002 0.00051 0.00167
K5 -0.00185 -0.00065 0.00081
K6 0.00065 -0.00027 -0.00137
K7 0.00073 0.00162 0.00036
K8 -0.00034 0.00088 -0.00031
K9 -0.00203 0.00060 -0.00075
K10 0.00096 -0.00028 0.00089
K11 -0.00502 0.00469 -0.00295
K12 0.00219 -0.00241 -0.00062
K13 -0.00148 0.00127 0.00155
K14 -0.00075 -0.00167 0.00012
K15 0.00004 -0.00097 0.00070
K16 0.00125 0.00063 0.00081
Ca1 -0.00674 0.00043 0.00563
Br1 -0.00083 -0.00089 0.00002
Br2 -0.00122 0.00115 -0.00105
Br3 0.00076 -0.00005 -0.00201
Br4 0.00044 0.00171 0.00031
Br5 -0.00238 0.00063 0.00147
Br6 -0.00132 -0.00131 -0.00242
Br7 -0.00065 0.00077 0.00079
Br8 0.00020 0.00068 -0.00002
Br9 -0.00139 0.00176 -0.00465
Br10 0.00050 -0.00055 -0.00125
Br11 -0.00069 0.00058 -0.00027
Br12 0.00075 -0.00163 -0.00014
Br13 -0.00085 0.00013 0.00043
Br14 -0.00049 0.00046 0.00047
Br15 -0.00002 -0.00186 -0.00036
Br16 -0.00069 -0.00096 -0.00102
Br17 0.02993 0.00054 -0.00129
Br18 0.00027 0.00159 0.00001
Br19 0.00002 -0.00076 0.00090
Br20 -0.00096 -0.00026 0.00224
Br21 0.00033 0.00064 -0.00048
Br22 -0.00082 -0.00182 0.00067
Br23 0.00067 0.00152 -0.00125
Br24 -0.00303 0.00128 -0.00049
Br25 0.00016 -0.00003 0.00042
Br26 0.00053 -0.00139 0.00035
Br27 -0.00094 -0.00017 0.00046
Br28 -0.00055 -0.00023 0.00070
Br29 0.00047 -0.00015 -0.00024
Br30 0.00051 0.00147 0.00123
Br31 0.00091 0.00131 -0.00107
Br32 -0.00183 0.00080 0.00091
Pb1 -0.00011 0.00079 -0.00260
Pb2 -0.00460 -0.00023 0.00255
Pb3 -0.00147 -0.00093 0.00037
Pb4 -0.00901 -0.00562 0.00331
Pb5 0.00276 -0.00227 -0.00199
Pb6 -0.00092 0.00158 0.00398
Pb7 0.00157 0.00358 -0.00104
Pb8 -0.00557 -0.00048 0.00359
Pb9 0.00318 -0.00585 -0.00163
Pb10 -0.00038 -0.00090 -0.00186
Pb11 0.00244 0.00106 0.00196

Br17 moved by -0.00646 0.01354 -0.00001
O1 0.00209 -0.00033 0.00311
O2 0.00202 0.00857 -0.00429
O3 -0.00029 -0.00234 0.00259
O4 -0.00072 0.00521 -0.00230
K1 -0.00095 -0.00046 -0.00123
K2 0.00109 -0.00070 -0.00074
K3 0.00210 0.00304 0.00060
K4 0.00045 0.00018 0.00159
K5 -0.00061 0.00013 -0.00074
K6 0.00002 0.00029 -0.00115
K7 0.00029 0.00047 0.00031
K8 -0.00033 0.00085 -0.00049
K9 -0.00120 0.00119 -0.00091
K10 0.00058 -0.00052 0.00125
K11 -0.00631 0.00717 -0.00436
K12 0.00219 -0.00237 -0.00079
K13 -0.00184 0.00099 0.00145
K14 -0.00051 -0.00178 0.00062
K15 0.00002 -0.00097 0.00064
K16 0.00076 0.00029 0.00094
Ca1 -0.00476 0.00582 0.00825
Br1 -0.00072 -0.00085 -0.00028
Br2 -0.00121 0.00107 -0.00117
Br3 0.00115 0.00315 0.00266
Br4 0.00026 0.00248 0.00056
Br5 -0.00109 -0.00001 0.00052
Br6 0.00280 -0.00110 0.00142
Br7 -0.00082 0.00064 0.00105
Br8 0.00025 0.00069 0.00004
Br9 -0.00216 0.00028 -0.00463
Br10 0.00079 0.00102 -0.00304
Br11 -0.00152 0.00086 -0.00046
Br12 0.00094 -0.00134 0.00030
Br13 -0.00113 0.00021 0.00039
Br14 -0.00064 0.00057 0.00055
Br15 0.00164 0.00164 -0.00100
Br16 -0.00079 -0.00087 -0.00103
Br17 0.01171 -0.03068 -0.00669
Br18 0.00043 0.00110 0.00016
Br19 0.00013 -0.00048 0.00103
Br20 0.00003 -0.00006 0.00041
Br21 0.00025 0.00023 -0.00030
Br22 -0.00065 -0.00151 0.00104
Br23 0.00062 0.00306 -0.00195
Br24 -0.00021 0.00082 0.00091
Br25 0.00043 -0.00024 0.00044
Br26 0.00004 -0.00180 0.00034
Br27 -0.00094 -0.00019 0.00054
Br28 -0.00012 0.00005 0.00074
Br29 0.00041 -0.00013 -0.00015
Br30 0.00054 0.00149 0.00128
Br31 0.00088 0.00148 -0.00042
Br32 -0.00208 -0.00002 0.00086
Pb1 0.00051 -0.00175 -0.00125
Pb2 -0.00261 -0.00114 0.00079
Pb3 -0.00157 -0.00070 0.00144
Pb4 -0.00050 -0.00153 0.00254
Pb5 0.00124 -0.00139 -0.00251
Pb6 -0.00066 0.00283 0.00176
Pb7 0.00158 0.00366 -0.00132
Pb8 -0.00566 -0.00081 0.00349
Pb9 0.00293 -0.00593 -0.00169
Pb10 -0.00021 -0.00092 -0.00188
Pb11 0.00162 0.00138 0.00014

Br17 moved by 0.00646 -0.01354 0.00001
O1 -0.00096 -0.00250 -0.00431
O2 0.00198 0.00864 -0.00476
O3 -0.00042 -0.00277 0.00306
O4 0.00203 0.00097 -0.00139
K1 -0.00101 -0.00049 -0.00106
K2 0.00100 -0.00091 -0.00066
K3 -0.00153 -0.00396 0.00068
K4 -0.00029 0.00108 0.00180
K5 -0.00002 -0.00172 -0.00087
K6 -0.00071 -0.00073 -0.00135
K7 0.00089 0.00142 0.00018
K8 -0.00042 0.00090 -0.00017
K9 0.00166 -0.00295 0.00004
K10 0.00114 -0.00017 0.00097
K11 0.00730 -0.00677 0.00499
K12 0.00221 -0.00248 -0.00050
K13 -0.00192 0.00187 0.00208
K14 -0.00017 -0.00162 -0.00017
K15 -0.00001 -0.00092 0.00052
K16 0.00045 0.00135 0.00045
Ca1 0.00222 -0.00490 -0.00646
Br1 -0.00092 -0.00086 0.00001
Br2 -0.00001 0.00107 -0.00065
Br3 -0.00099 -0.00293 -0.00659
Br4 0.00123 0.00139 0.00052
Br5 -0.00034 0.00148 0.00107
Br6 -0.00118 -0.00143 -0.00245
Br7 -0.00066 0.00073 0.00036
Br8 0.00061 0.00060 0.00036
Br9 0.00128 0.00156 0.00344
Br10 -0.00038 -0.00140 -0.00032
Br11 -0.00069 -0.00093 -0.00043
Br12 0.00025 -0.00158 -0.00069
Br13 0.00036 0.00021 -0.00014
Br14 -0.00051 0.00016 0.00048
Br15 0.00001 -0.00156 -0.00040
Br16 -0.00063 -0.00104 -0.00101
Br17 -0.01031 0.02813 0.00588
Br18 0.00068 0.00189 -0.00008
Br19 0.00000 -0.00084 0.00082
Br20 -0.00046 0.00115 0.00127
Br21 -0.00001 0.00139 -0.00002
Br22 -0.00103 -0.00209 0.00034
Br23 0.00016 0.00027 -0.00053
Br24 0.00102 0.00178 0.00155
Br25 0.00057 0.00006 0.00036
Br26 0.00014 -0.00175 -0.00158
Br27 -0.00091 -0.00024 0.00027
Br28 -0.00086 -0.00024 0.00076
Br29 0.00056 -0.00018 0.00016
Br30 0.00051 0.00144 0.00113
Br31 0.00083 0.00117 -0.00160
Br32 0.00251 -0.00271 -0.00248
Pb1 -0.00018 0.00163 -0.00242
Pb2 -0.00320 0.00255 0.00291
Pb3 -0.00133 -0.00111 -0.00003
Pb4 -0.00154 -0.00639 0.00213
Pb5 0.00010 -0.00223 -0.00289
Pb6 0.00056 -0.00017 0.00467
Pb7 0.00161 0.00388 -0.00057
Pb8 -0.00576 -0.00022 0.00385
Pb9 0.00355 -0.00592 -0.00130
Pb10 -0.00161 -0.00029 -0.00284
Pb11 0.00355 0.00023 0.00359

Br17 moved by -0.00284 -0.00418 0.01412
O1 0.00420 0.00368 -0.00052
O2 0.00173 0.00837 -0.00350
O3 -0.00100 -0.00315 0.00373
O4 0.00233 0.00236 -0.00337
K1 -0.00089 -0.00048 -0.00159
K2 0.00121 -0.00087 -0.00139
K3 -0.00218 -0.00333 0.00230
K4 0.00019 0.00053 0.00154
K5 -0.00167 -0.00090 0.00236
K6 0.00006 -0.00034 -0.00061
K7 0.00073 0.00159 0.00047
K8 -0.00038 0.00076 -0.00079
K9 0.00063 -0.00207 0.00136
K10 0.00101 -0.00021 0.00099
K11 0.00347 -0.00324 0.00383
K12 0.00216 -0.00237 -0.00121
K13 -0.00163 0.00137 0.00153
K14 -0.00037 -0.00115 -0.00050
K15 -0.00007 -0.00091 0.00006
K16 0.00086 0.00094 0.00142
Ca1 -0.00909 0.00222 0.02428
Br1 -0.00096 -0.00087 0.00078
Br2 -0.00030 0.00097 -0.00077
Br3 0.00057 0.00259 -0.00031
Br4 0.00089 0.00155 -0.00039
Br5 -0.00162 0.00046 0.00064
Br6 -0.00043 -0.00133 -0.00216
Br7 -0.00080 0.00091 0.00127
Br8 0.00083 0.00050 0.00105
Br9 0.00443 -0.00021 0.00504
Br10 -0.00049 -0.00304 -0.00050
Br11 -0.00096 -0.00023 -0.00100
Br12 0.00047 -0.00099 -0.00003
Br13 -0.00081 0.00053 0.00007
Br14 -0.00061 0.00012 0.00073
Br15 0.00043 -0.00071 -0.00103
Br16 -0.00056 -0.00107 -0.00063
Br17 0.00747 0.00245 -0.04714
Br18 0.00061 0.00169 0.00022
Br19 0.00002 -0.00080 0.00124
Br20 -0.00202 -0.00079 0.00230
Br21 0.00045 0.00112 0.00095
Br22 -0.00066 -0.00143 0.00123
Br23 0.00047 0.00087 -0.00146
Br24 0.00022 0.00163 0.00027
Br25 0.00021 -0.00026 0.00083
Br26 0.00045 -0.00092 0.00218
Br27 -0.00097 -0.00013 0.00080
Br28 -0.00026 -0.00007 0.00085
Br29 0.00050 -0.00015 0.00070
Br30 0.00046 0.00172 0.00191
Br31 0.00093 0.00148 -0.00021
Br32 -0.00162 0.00035 -0.00100
Pb1 0.00013 0.00076 -0.00031
Pb2 -0.00329 -0.00075 0.00322
Pb3 -0.00115 -0.00040 -0.00111
Pb4 -0.00308 -0.00331 0.00733
Pb5 0.00132 -0.00214 -0.00290
Pb6 -0.00138 -0.00032 0.00238
Pb7 0.00165 0.00340 -0.00230
Pb8 -0.00556 -0.00032 0.00282
Pb9 0.00340 -0.00584 -0.00288
Pb10 -0.00188 0.00016 -0.00355
Pb11 0.00215 0.00000 0.00050

Br17 moved by 0.00284 0.00418 -0.01412
O1 -0.00308 -0.00656 -0.00061
O2 0.00228 0.00884 -0.00555
O3 0.00029 -0.00196 0.00192
O4 -0.00103 0.00384 -0.00032
K1 -0.00107 -0.00047 -0.00069
K2 0.00087 -0.00074 -0.00001
K3 0.00269 0.00236 -0.00099
K4 -0.00003 0.00073 0.00185
K5 0.00087 -0.00067 -0.00367
K6 -0.00075 -0.00009 -0.00190
K7 0.00044 0.00029 0.00002
K8 -0.00036 0.00099 0.00013
K9 0.00006 0.00006 -0.00216
K10 0.00070 -0.00048 0.00122
K11 -0.00270 0.00384 -0.00346
K12 0.00225 -0.00249 -0.00008
K13 -0.00213 0.00148 0.00199
K14 -0.00030 -0.00225 0.00096
K15 0.00008 -0.00099 0.00110
K16 0.00035 0.00069 -0.00002
Ca1 0.00708 -0.00177 -0.02405
Br1 -0.00069 -0.00083 -0.00105
Br2 -0.00093 0.00118 -0.00106
Br3 -0.00044 -0.00241 -0.00372
Br4 0.00061 0.00232 0.00147
Br5 0.00019 0.00101 0.00094
Br6 0.00206 -0.00121 0.00116
Br7 -0.00068 0.00047 0.00014
Br8 0.00002 0.00079 -0.00066
Br9 -0.00542 0.00210 -0.00631
Br10 0.00089 0.00261 -0.00286
Br11 -0.00125 0.00016 0.00010
Br12 0.00072 -0.00193 -0.00035
Br13 0.00004 -0.00010 0.00017
Br14 -0.00055 0.00060 0.00030
Br15 0.00122 0.00080 -0.00038
Br16 -0.00085 -0.00085 -0.00140
Br17 -0.00636 -0.00445 0.04782
Br18 0.00050 0.00130 -0.00014
Br19 0.00011 -0.00052 0.00062
Br20 0.00163 0.00190 -0.00064
Br21 -0.00019 0.00051 -0.00126
Br22 -0.00103 -0.00217 0.00014
Br23 0.00030 0.00245 -0.00101
Br24 0.00059 0.00097 0.00219
Br25 0.00079 0.00008 -0.00003
Br26 -0.00029 -0.00265 -0.00345
Br27 -0.00088 -0.00030 0.00001
Br28 -0.00072 -0.00012 0.00065
Br29 0.00047 -0.00016 -0.00069
Br30 0.00059 0.00121 0.00050
Br31 0.00078 0.00116 -0.00181
Br32 0.00201 -0.00307 -0.00057
Pb1 0.00020 -0.00088 -0.00334
Pb2 -0.00253 0.00217 0.00046
Pb3 -0.00174 -0.00140 0.00252
Pb4 0.00114 -0.00451 -0.00264
Pb5 0.00002 -0.00147 -0.00249
Pb6 0.00130 0.00299 0.00404
Pb7 0.00154 0.00415 0.00041
Pb8 -0.00586 -0.00071 0.00452
Pb9 0.00308 -0.00601 -0.00010
Pb10 0.00006 -0.00138 -0.00116
Pb11 0.00303 0.00159 0.00325

Br18 moved by 0.01500 0.00000 0.00001
O1 0.00239 -0.00145 0.00174
O2 0.00267 0.00839 -0.00465
O3 0.00003 -0.00252 0.00260
O4 0.00061 0.00279 -0.00152
K1 -0.00122 -0.00090 -0.00087
K2 0.01283 -0.00434 0.00508
K3 0.00011 -0.00036 0.00092
K4 0.00015 0.00060 0.00166
K5 -0.00030 -0.00079 -0.00083
K6 0.00061 -0.00024 -0.00200
K7 0.00075 0.00144 0.00029
K8 0.00098 0.00029 -0.00265
K9 0.00035 -0.00116 -0.00070
K10 0.00084 -0.00036 0.00111
K11 0.00022 0.00034 0.00030
K12 0.00230 -0.00229 -0.00063
K13 -0.00168 -0.00030 0.00177
K14 -0.00136 -0.00166 0.00005
K15 0.00029 -0.00103 0.00092
K16 0.00081 0.00067 0.00078
Ca1 -0.00354 -0.00005 0.00108
Br1 -0.00012 -0.00131 0.00034
Br2 -0.00064 0.00111 -0.00097
Br3 0.00005 0.00008 -0.00207
Br4 0.00031 0.00175 0.00113
Br5 -0.00088 0.00082 0.00079
Br6 0.00067 -0.00350 0.00166
Br7 -0.00084 0.00064 0.00070
Br8 -0.00151 -0.00069 -0.00040
Br9 0.00225 0.00135 0.00050
Br10 0.00024 -0.00011 -0.00151
Br11 -0.00099 0.00009 -0.00044
Br12 0.00103 -0.00250 0.00000
Br13 -0.00041 0.00017 0.00018
Br14 0.00245 0.00443 -0.00042
Br15 0.00080 -0.00015 -0.00059
Br16 -0.00079 -0.00107 -0.00070
Br17 0.00105 -0.00124 -0.00020
Br18 -0.02602 -0.00036 -0.00484
Br19 0.00002 -0.00052 0.00098
Br20 0.00160 -0.00005 -0.00009
Br21 0.00012 0.00073 -0.00018
Br22 -0.00077 -0.00191 0.00058
Br23 0.00066 0.00171 -0.00122
Br24 0.00035 0.00129 0.00093
Br25 0.00060 -0.00007 0.00037
Br26 0.00159 -0.00124 -0.00093
Br27 0.00114 0.00199 0.00207
Br28 -0.00036 -0.00007 0.00081
Br29 0.00359 0.00244 -0.00260
Br30 0.00060 0.00165 0.00121
Br31 0.00117 0.00112 -0.00120
Br32 0.00127 -0.00083 -0.00137
Pb1 0.00007 -0.00007 -0.00211
Pb2 -0.00369 0.00055 0.00115
Pb3 -0.00160 -0.00088 0.00034
Pb4 -0.00074 -0.00379 0.00158
Pb5 0.00085 -0.00185 -0.00255
Pb6 -0.00254 0.00303 0.00168
Pb7 0.00025 0.00297 -0.00045
Pb8 -0.00617 -0.00045 0.00331
Pb9 0.00214 -0.00554 -0.00106
Pb10 0.00281 0.00225 -0.00093
Pb11 0.00255 0.00097 0.00207

Br18 moved by -0.01500 0.00000 -0.00001
O1 -0.00123 -0.00141 -0.00286
O2 0.00134 0.00882 -0.00440
O3 -0.00074 -0.00260 0.00305
O4 0.00072 0.00336 -0.00217
K1 -0.00073 -0.00005 -0.00142
K2 -0.01140 0.00298 -0.00689
K3 0.00036 -0.00066 0.00036
K4 0.00001 0.00067 0.00173
K5 -0.00033 -0.00080 -0.00079
K6 -0.00129 -0.00020 -0.00052
K7 0.00043 0.00044 0.00021
K8 -0.00174 0.00146 0.00199
K9 0.00035 -0.00086 -0.00012
K10 0.00088 -0.00033 0.00111
K11 0.00042 0.00037 0.00002
K12 0.00210 -0.00256 -0.00066
K13 -0.00210 0.00313 0.00177
K14 0.00069 -0.00175 0.00041
K15 -0.00027 -0.00086 0.00024
K16 0.00040 0.00097 0.00061
Ca1 0.00104 0.00093 0.00080
Br1 -0.00153 -0.00039 -0.00062
Br2 -0.00059 0.00104 -0.00086
Br3 0.00008 0.00008 -0.00195
Br4 0.00118 0.00212 -0.00006
Br5 -0.00055 0.00066 0.00079
Br6 0.00092 0.00096 -0.00267
Br7 -0.00064 0.00074 0.00071
Br8 0.00237 0.00194 0.00081
Br9 -0.00308 0.00054 -0.00164
Br10 0.00018 -0.00026 -0.00187
Br11 -0.00122 -0.00016 -0.00045
Br12 0.00016 -0.00045 -0.00038
Br13 -0.00036 0.00026 0.00007
Br14 -0.00362 -0.00373 0.00146
Br15 0.00085 0.00023 -0.00081
Br16 -0.00062 -0.00085 -0.00133
Br17 0.00047 -0.00125 -0.00043
Br18 0.02762 0.00294 0.00537
Br19 0.00011 -0.00079 0.00087
Br20 -0.00202 0.00115 0.00178
Br21 0.00012 0.00090 -0.00014
Br22 -0.00092 -0.00169 0.00080
Br23 0.00012 0.00162 -0.00125
Br24 0.00047 0.00130 0.00155
Br25 0.00041 -0.00011 0.00043
Br26 -0.00141 -0.00231 -0.00032
Br27 -0.00300 -0.00244 -0.00129
Br28 -0.00062 -0.00011 0.00069
Br29 -0.00256 -0.00269 0.00255
Br30 0.00045 0.00127 0.00120
Br31 0.00054 0.00152 -0.00082
Br32 -0.00088 -0.00189 -0.00021
Pb1 0.00026 -0.00004 -0.00156
Pb2 -0.00214 0.00089 0.00254
Pb3 -0.00130 -0.00092 0.00108
Pb4 -0.00122 -0.00402 0.00311
Pb5 0.00048 -0.00177 -0.00285
Pb6 0.00251 -0.00038 0.00472
Pb7 0.00294 0.00459 -0.00144
Pb8 -0.00525 -0.00059 0.00403
Pb9 0.00435 -0.00631 -0.00192
Pb10 -0.00458 -0.00327 -0.00380
Pb11 0.00262 0.00063 0.00167

Br18 moved by -0.00646 0.01354 -0.00001
O1 -0.00164 -0.00116 -0.00285
O2 0.00227 0.00847 -0.00468
O3 -0.00024 -0.00260 0.00258
O4 0.00005 0.00413 -0.00177
K1 -0.00140 -0.00083 -0.00078
K2 -0.00887 0.00344 -0.00602
K3 0.00032 -0.00062 0.00042
K4 0.00004 0.00070 0.00168
K5 -0.00031 -0.00083 -0.00076
K6 -0.00104 0.00097 0.00144
K7 0.00081 0.00004 0.00014
K8 -0.00087 0.00239 0.00178
K9 0.00017 -0.00092 -0.00055
K10 0.00087 -0.00031 0.00123
K11 0.00036 0.00037 0.00028
K12 0.00271 -0.00310 -0.00060
K13 -0.00329 0.00020 0.00178
K14 -0.00084 -0.00161 0.00009
K15 -0.00019 -0.00076 0.00117
K16 0.00030 0.00070 0.00102
Ca1 -0.00063 0.00164 0.00070
Br1 -0.00113 -0.00065 -0.00051
Br2 -0.00057 0.00103 -0.00103
Br3 0.00008 0.00006 -0.00197
Br4 0.00055 0.00244 0.00150
Br5 -0.00053 0.00053 0.00053
Br6 -0.00352 0.00335 -0.00651
Br7 -0.00083 0.00097 0.00092
Br8 -0.00041 0.00381 -0.00256
Br9 -0.00058 -0.00034 -0.00050
Br10 0.00012 -0.00003 -0.00206
Br11 -0.00109 0.00004 -0.00044
Br12 -0.00001 0.00037 0.00001
Br13 -0.00036 0.00020 0.00013
Br14 0.00430 0.00749 -0.00117
Br15 0.00061 0.00055 -0.00112
Br16 -0.00059 -0.00130 -0.00117
Br17 0.00056 -0.00168 -0.00033
Br18 0.01059 -0.02708 0.00632
Br19 0.00031 0.00059 0.00113
Br20 -0.00152 0.00060 0.00153
Br21 0.00005 0.00098 -0.00031
Br22 -0.00105 -0.00196 0.00069
Br23 0.00056 0.00204 -0.00110
Br24 0.00038 0.00123 0.00133
Br25 0.00050 -0.00005 0.00026
Br26 -0.00100 -0.00237 -0.00019
Br27 0.00093 0.00093 0.00124
Br28 -0.00058 -0.00008 0.00070
Br29 0.00153 -0.00221 -0.00149
Br30 0.00063 0.00175 0.00107
Br31 0.00031 0.00159 -0.00070
Br32 0.00052 -0.00146 -0.00094
Pb1 0.00055 -0.00084 -0.00205
Pb2 -0.00201 -0.00077 0.00119
Pb3 -0.00143 -0.00084 0.00121
Pb4 0.00042 -0.00395 0.00376
Pb5 0.00050 -0.00172 -0.00245
Pb6 0.00482 0.00043 0.00474
Pb7 0.00162 0.00237 -0.00030
Pb8 -0.00585 -0.00036 0.00361
Pb9 0.00319 -0.00528 -0.00129
Pb10 -0.00196 0.00864 0.00041
Pb11 0.00278 0.00065 0.00161

Br18 moved by 0.00646 -0.01354 0.00001
O1 0.00281 -0.00169 0.00172
O2 0.00173 0.00874 -0.00437
O3 -0.00046 -0.00251 0.00307
O4 0.00128 0.00202 -0.00192
K1 -0.00056 -0.00012 -0.00151
K2 0.01060 -0.00502 0.00441
K3 0.00015 -0.00039 0.00086
K4 0.00013 0.00057 0.00171
K5 -0.00032 -0.00076 -0.00086
K6 0.00036 -0.00142 -0.00393
K7 0.00037 0.00185 0.00035
K8 0.00014 -0.00065 -0.00253
K9 0.00053 -0.00110 -0.00026
K10 0.00084 -0.00038 0.00098
K11 0.00027 0.00034 0.00004
K12 0.00169 -0.00175 -0.00068
K13 -0.00049 0.00259 0.00176
K14 0.00016 -0.00179 0.00036
K15 0.00020 -0.00113 -0.00001
K16 0.00091 0.00093 0.00037
Ca1 -0.00189 -0.00078 0.00119
Br1 -0.00051 -0.00106 0.00024
Br2 -0.00066 0.00111 -0.00079
Br3 0.00004 0.00010 -0.00205
Br4 0.00095 0.00142 -0.00043
Br5 -0.00090 0.00095 0.00106
Br6 0.00521 -0.00599 0.00567
Br7 -0.00065 0.00041 0.00049
Br8 0.00126 -0.00245 0.00290
Br9 -0.00033 0.00220 -0.00067
Br10 0.00030 -0.00034 -0.00131
Br11 -0.00112 -0.00011 -0.00045
Br12 0.00120 -0.00332 -0.00039
Br13 -0.00040 0.00022 0.00012
Br14 -0.00543 -0.00672 0.00219
Br15 0.00104 -0.00048 -0.00027
Br16 -0.00082 -0.00062 -0.00086
Br17 0.00097 -0.00081 -0.00031
Br18 -0.00952 0.02966 -0.00607
Br19 -0.00018 -0.00192 0.00073
Br20 0.00110 0.00049 0.00015
Br21 0.00020 0.00064 -0.00001
Br22 -0.00064 -0.00164 0.00068
Br23 0.00022 0.00128 -0.00137
Br24 0.00044 0.00137 0.00113
Br25 0.00050 -0.00012 0.00054
Br26 0.00118 -0.00118 -0.00106
Br27 -0.00277 -0.00134 -0.00043
Br28 -0.00040 -0.00010 0.00080
Br29 -0.00058 0.00186 0.00150
Br30 0.00042 0.00118 0.00134
Br31 0.00141 0.00105 -0.00132
Br32 -0.00012 -0.00125 -0.00065
Pb1 -0.00022 0.00074 -0.00163
Pb2 -0.00382 0.00220 0.00250
Pb3 -0.00146 -0.00096 0.00020
Pb4 -0.00240 -0.00386 0.00093
Pb5 0.00083 -0.00189 -0.00295
Pb6 -0.00491 0.00221 0.00165
Pb7 0.00156 0.00517 -0.00158
Pb8 -0.00557 -0.00067 0.00373
Pb9 0.00329 -0.00658 -0.00170
Pb10 0.00043 -0.00934 -0.00512
Pb11 0.00239 0.00095 0.00213

Br18 moved by -0.00284 -0.00418 0.01412
O1 0.00031 -0.00155 -0.00148
O2 0.00174 0.00872 -0.00423
O3 -0.00048 -0.00266 0.00327
O4 0.00110 0.00272 -0.00182
K1 -0.00074 -0.00036 -0.00133
K2 0.00602 -0.00279 0.00307
K3 0.00035 -0.00061 0.00032
K4 0.00006 0.00061 0.00122
K5 -0.00040 -0.00086 -0.00121
K6 -0.00209 0.00082 0.00872
K7 0.00048 0.00115 0.00061
K8 -0.00184 0.00292 0.00734
K9 0.00027 -0.00112 -0.00056
K10 0.00089 -0.00028 0.00068
K11 0.00040 0.00041 -0.00030
K12 0.00190 -0.00221 -0.00066
K13 -0.00167 0.00244 0.00308
K14 0.00025 -0.00181 0.00099
K15 0.00010 -0.00074 -0.00023
K16 0.00075 0.00114 0.00017
Ca1 -0.00034 0.00063 0.00137
Br1 -0.00086 -0.00095 0.00008
Br2 -0.00068 0.00094 -0.00050
Br3 0.00016 0.00008 -0.00149
Br4 0.00121 0.00249 -0.00003
Br5 -0.00074 0.00082 0.00164
Br6 0.00601 -0.00674 0.00425
Br7 -0.00090 0.00098 0.00115
Br8 0.00083 -0.00262 0.00126
Br9 0.00011 0.00152 -0.00111
Br10 0.00027 -0.00013 -0.00089
Br11 -0.00109 -0.00012 -0.00021
Br12 0.00058 -0.00184 -0.00090
Br13 -0.00033 0.00030 0.00040
Br14 -0.00252 -0.00247 0.00088
Br15 0.00097 -0.00028 -0.00018
Br16 -0.00008 -0.00112 -0.00040
Br17 0.00076 -0.00097 -0.00012
Br18 0.00126 0.01495 -0.03476
Br19 0.00002 -0.00083 0.00026
Br20 -0.00121 0.00097 0.00071
Br21 0.00011 0.00086 0.00018
Br22 -0.00113 -0.00166 0.00110
Br23 0.00016 0.00155 -0.00134
Br24 0.00034 0.00132 0.00235
Br25 0.00079 -0.00029 0.00087
Br26 0.00029 -0.00180 -0.00142
Br27 -0.00017 0.00024 0.00028
Br28 -0.00048 -0.00004 0.00127
Br29 -0.00308 -0.00301 0.00144
Br30 0.00044 0.00142 0.00163
Br31 0.00062 0.00139 -0.00127
Br32 -0.00105 -0.00187 -0.00042
Pb1 0.00006 0.00002 -0.00255
Pb2 -0.00262 0.00124 0.00287
Pb3 -0.00188 -0.00062 -0.00014
Pb4 -0.00264 -0.00395 0.00151
Pb5 0.00052 -0.00186 -0.00413
Pb6 -0.00143 0.00131 0.00578
Pb7 0.00125 0.00431 -0.00091
Pb8 -0.00593 -0.00072 0.00305
Pb9 0.00395 -0.00637 -0.00188
Pb10 -0.00183 -0.00363 0.00151
Pb11 0.00286 0.00064 0.00111

Br18 moved by 0.00284 0.00418 -0.01412
O1 0.00083 -0.00129 0.00029
O2 0.00226 0.00848 -0.00481
O3 -0.00023 -0.00245 0.00238
O4 0.00024 0.00344 -0.00188
K1 -0.00121 -0.00059 -0.00096
K2 -0.00401 0.00118 -0.00444
K3 0.00012 -0.00040 0.00096
K4 0.00011 0.00066 0.00217
K5 -0.00023 -0.00073 -0.00041
K6 0.00129 -0.00113 -0.01057
K7 0.00070 0.00074 -0.00012
K8 0.00118 -0.00137 -0.00841
K9 0.00042 -0.00090 -0.00026
K10 0.00083 -0.00041 0.00154
K11 0.00023 0.00030 0.00062
K12 0.00250 -0.00264 -0.00064
K13 -0.00210 0.00039 0.00047
K14 -0.00092 -0.00160 -0.00054
K15 -0.00009 -0.00115 0.00139
K16 0.00046 0.00050 0.00122
Ca1 -0.00215 0.00024 0.00052
Br1 -0.00078 -0.00075 -0.00035
Br2 -0.00055 0.00120 -0.00132
Br3 -0.00003 0.00008 -0.00252
Br4 0.00029 0.00139 0.00110
Br5 -0.00069 0.00066 -0.00005
Br6 -0.00428 0.00406 -0.00516
Br7 -0.00058 0.00039 0.00026
Br8 0.00002 0.00398 -0.00087
Br9 -0.00101 0.00035 -0.00008
Br10 0.00015 -0.00024 -0.00249
Br11 -0.00113 0.00004 -0.00068
Br12 0.00060 -0.00108 0.00051
Br13 -0.00043 0.00013 -0.00015
Br14 0.00133 0.00316 0.00016
Br15 0.00068 0.00036 -0.00122
Br16 -0.00133 -0.00080 -0.00164
Br17 0.00076 -0.00152 -0.00051
Br18 -0.00025 -0.01192 0.03445
Br19 0.00011 -0.00049 0.00159
Br20 0.00079 0.00012 0.00096
Br21 0.00014 0.00077 -0.00050
Br22 -0.00055 -0.00194 0.00028
Br23 0.00061 0.00178 -0.00114
Br24 0.00047 0.00128 0.00013
Br25 0.00021 0.00011 -0.00006
Br26 -0.00012 -0.00176 0.00017
Br27 -0.00167 -0.00066 0.00053
Br28 -0.00050 -0.00014 0.00024
Br29 0.00415 0.00276 -0.00146
Br30 0.00061 0.00151 0.00079
Br31 0.00109 0.00126 -0.00075
Br32 0.00142 -0.00085 -0.00116
Pb1 0.00027 -0.00013 -0.00113
Pb2 -0.00320 0.00019 0.00084
Pb3 -0.00101 -0.00118 0.00155
Pb4 0.00065 -0.00386 0.00319
Pb5 0.00081 -0.00176 -0.00129
Pb6 0.00136 0.00134 0.00067
Pb7 0.00193 0.00324 -0.00099
Pb8 -0.00549 -0.00031 0.00428
Pb9 0.00253 -0.00548 -0.00111
Pb10 0.00006 0.00253 -0.00621
Pb11 0.00231 0.00096 0.00262

Br19 moved by 0.01500 0.00000 0.00001
O1 0.00096 -0.00107 0.00007
O2 0.00291 0.00836 -0.00435
O3 -0.00016 -0.00280 0.00272
O4 0.00053 0.00302 -0.00150
K1 0.00240 0.00001 0.00103
K2 0.00100 -0.00011 -0.00056
K3 0.00042 -0.00053 0.00063
K4 0.00013 0.00061 0.00167
K5 -0.00024 -0.00077 -0.00082
K6 -0.00030 -0.00018 -0.00115
K7 0.00330 0.00018 0.00280
K8 0.00036 0.00069 -0.00032
K9 0.00019 -0.00110 -0.00029
K10 0.00085 -0.00040 0.00105
K11 0.00028 0.00038 0.00024
K12 0.00991 -0.00508 -0.00996
K13 0.00908 -0.00661 -0.00536
K14 0.00277 0.00091 -0.00054
K15 -0.00017 -0.00098 0.00057
K16 0.00075 0.00096 0.00086
Ca1 -0.00135 0.00029 0.00098
Br1 -0.00184 -0.00063 0.00008
Br2 -0.00059 0.00109 -0.00092
Br3 -0.00004 0.00013 -0.00221
Br4 0.00093 0.00177 0.00055
Br5 -0.00079 0.00081 0.00096
Br6 0.00040 -0.00067 0.00034
Br7 -0.00126 0.00079 0.00065
Br8 0.00136 0.00021 0.00069
Br9 -0.00028 0.00157 -0.00060
Br10 0.00021 -0.00016 -0.00155
Br11 -0.00094 -0.00005 -0.00038
Br12 0.00545 -0.00019 0.00210
Br13 -0.00039 0.00019 0.00016
Br14 0.00381 0.00191 -0.00014
Br15 0.00071 0.00006 -0.00046
Br16 -0.00079 -0.00109 -0.00091
Br17 0.00080 -0.00115 -0.00032
Br18 0.00051 0.00174 0.00006
Br19 -0.03625 0.00727 0.01300
Br20 -0.00059 0.00015 0.00095
Br21 0.00021 0.00076 -0.00051
Br22 -0.00090 -0.00165 0.00064
Br23 0.00026 0.00213 -0.00264
Br24 0.00044 0.00128 0.00127
Br25 0.00041 0.00008 0.00067
Br26 0.00053 -0.00164 -0.00079
Br27 0.00126 -0.00158 0.00150
Br28 -0.00029 -0.00005 0.00085
Br29 0.00071 0.00012 0.00014
Br30 0.00095 0.00139 0.00141
Br31 0.00276 0.00227 -0.00192
Br32 0.00095 -0.00137 -0.00119
Pb1 0.00002 0.00010 -0.00216
Pb2 -0.00424 0.00033 0.00064
Pb3 -0.00125 -0.00074 0.00057
Pb4 -0.00096 -0.00415 0.00192
Pb5 0.00064 -0.00183 -0.00298
Pb6 -0.00105 -0.00128 0.00209
Pb7 -0.00102 0.00411 -0.00113
Pb8 -0.00610 -0.00028 0.00317
Pb9 0.00268 -0.00620 -0.00125
Pb10 -0.00260 -0.00191 -0.00263
Pb11 0.00256 0.00060 0.00251

Br19 moved by -0.01500 0.00000 -0.00001
O1 0.00018 -0.00177 -0.00124
O2 0.00110 0.00885 -0.00471
O3 -0.00054 -0.00231 0.00293
O4 0.00078 0.00314 -0.00218
K1 -0.00449 -0.00100 -0.00350
K2 0.00108 -0.00150 -0.00083
K3 0.00005 -0.00048 0.00065
K4 0.00004 0.00066 0.00172
K5 -0.00039 -0.00082 -0.00080
K6 -0.00039 -0.00026 -0.00135
K7 -0.00210 0.00168 -0.00221
K8 -0.00111 0.00108 -0.00035
K9 0.00051 -0.00092 -0.00053
K10 0.00087 -0.00029 0.00116
K11 0.00036 0.00033 0.00008
K12 -0.00531 0.00012 0.00830
K13 -0.01318 0.00985 0.00924
K14 -0.00349 -0.00444 0.00103
K15 0.00018 -0.00091 0.00060
K16 0.00046 0.00068 0.00053
Ca1 -0.00116 0.00058 0.00090
Br1 0.00020 -0.00104 -0.00033
Br2 -0.00064 0.00105 -0.00091
Br3 0.00017 0.00003 -0.00181
Br4 0.00056 0.00209 0.00053
Br5 -0.00064 0.00066 0.00063
Br6 0.00121 -0.00187 -0.00136
Br7 -0.00023 0.00059 0.00077
Br8 -0.00050 0.00108 -0.00029
Br9 -0.00061 0.00029 -0.00057
Br10 0.00021 -0.00021 -0.00183
Br11 -0.00128 -0.00002 -0.00051
Br12 -0.00413 -0.00271 -0.00242
Br13 -0.00037 0.00024 0.00009
Br14 -0.00505 -0.00122 0.00118
Br15 0.00093 0.00002 -0.00094
Br16 -0.00063 -0.00082 -0.00113
Br17 0.00072 -0.00134 -0.00031
Br18 0.00060 0.00123 0.00002
Br19 0.03663 -0.00875 -0.01111
Br20 0.00017 0.00095 0.00072
Br21 0.00004 0.00086 0.00019
Br22 -0.00079 -0.00195 0.00073
Br23 0.00052 0.00120 0.00016
Br24 0.00039 0.00132 0.00120
Br25 0.00060 -0.00026 0.00013
Br26 -0.00036 -0.00191 -0.00045
Br27 -0.00312 0.00117 -0.00071
Br28 -0.00069 -0.00013 0.00065
Br29 0.00026 -0.00043 -0.00013
Br30 0.00010 0.00154 0.00100
Br31 -0.00103 0.00039 -0.00012
Br32 -0.00056 -0.00133 -0.00039
Pb1 0.00031 -0.00021 -0.00152
Pb2 -0.00158 0.00108 0.00303
Pb3 -0.00164 -0.00106 0.00083
Pb4 -0.00101 -0.00366 0.00278
Pb5 0.00069 -0.00179 -0.00242
Pb6 0.00097 0.00393 0.00433
Pb7 0.00421 0.00343 -0.00075
Pb8 -0.00532 -0.00076 0.00417
Pb9 0.00380 -0.00566 -0.00174
Pb10 0.00079 0.00072 -0.00209
Pb11 0.00262 0.00100 0.00123

Br19 moved by -0.00646 0.01354 -0.00001
O1 0.00100 -0.00152 -0.00040
O2 0.00119 0.00957 -0.00513
O3 -0.00037 -0.00151 0.00330
O4 0.00074 0.00271 -0.00184
K1 -0.00196 0.00084 -0.00146
K2 0.00169 -0.00221 -0.00073
K3 0.00016 -0.00053 0.00095
K4 0.00008 0.00055 0.00176
K5 -0.00035 -0.00067 -0.00081
K6 -0.00016 -0.00058 -0.00145
K7 -0.00112 0.00293 -0.00198
K8 -0.00089 -0.00086 0.00109
K9 0.00033 -0.00106 -0.00034
K10 0.00079 -0.00037 0.00106
K11 0.00036 0.00035 0.00004
K12 -0.00342 0.00024 0.00611
K13 -0.01444 0.01119 0.01013
K14 0.00066 0.00258 -0.00073
K15 0.00008 -0.00094 0.00051
K16 0.00063 0.00099 0.00048
Ca1 -0.00151 -0.00049 0.00114
Br1 -0.00037 0.00459 0.00470
Br2 -0.00063 0.00105 -0.00088
Br3 0.00007 0.00012 -0.00216
Br4 0.00060 0.00195 0.00051
Br5 -0.00072 0.00077 0.00093
Br6 0.00208 -0.00060 0.00101
Br7 -0.00028 0.00045 0.00011
Br8 -0.00039 0.00095 -0.00017
Br9 -0.00014 0.00134 -0.00072
Br10 0.00024 -0.00007 -0.00106
Br11 -0.00113 -0.00007 -0.00048
Br12 -0.00103 -0.00253 -0.00095
Br13 -0.00040 0.00021 0.00008
Br14 -0.00147 -0.00070 0.00067
Br15 0.00085 -0.00016 -0.00086
Br16 -0.00097 -0.00056 -0.00116
Br17 0.00084 -0.00106 -0.00036
Br18 0.00070 0.00271 0.00028
Br19 0.02329 -0.02457 -0.01365
Br20 -0.00017 0.00164 0.00009
Br21 0.00002 0.00059 0.00009
Br22 -0.00045 -0.00170 0.00081
Br23 0.00086 0.00104 -0.00152
Br24 0.00036 0.00137 0.00122
Br25 0.00072 -0.00031 0.00051
Br26 0.00017 -0.00130 -0.00054
Br27 -0.00414 0.00120 -0.00109
Br28 -0.00054 -0.00005 0.00062
Br29 0.00073 -0.00005 -0.00007
Br30 0.00042 0.00133 0.00097
Br31 0.00151 0.00141 -0.00151
Br32 -0.00050 -0.00099 -0.00030
Pb1 0.00024 -0.00010 -0.00183
Pb2 -0.00235 0.00116 0.00229
Pb3 -0.00098 -0.00130 -0.00127
Pb4 -0.00167 -0.00360 0.00194
Pb5 0.00068 -0.00172 -0.00271
Pb6 -0.00198 0.00126 0.00270
Pb7 0.00318 0.00408 -0.00078
Pb8 -0.00514 -0.00121 0.00433
Pb9 0.00265 -0.00789 -0.00187
Pb10 -0.00062 -0.00088 -0.00179
Pb11 0.00236 0.00099 0.00214

Br19 moved by 0.00646 -0.01354 0.00001
O1 0.00014 -0.00134 -0.00077
O2 0.00281 0.00764 -0.00392
O3 -0.00034 -0.00361 0.00234
O4 0.00059 0.00345 -0.00186
K1 0.00001 -0.00179 -0.00083
K2 0.00039 0.00060 -0.00066
K3 0.00031 -0.00048 0.00032
K4 0.00009 0.00072 0.00163
K5 -0.00027 -0.00092 -0.00081
K6 -0.00054 0.00015 -0.00106
K7 0.00233 -0.00104 0.00255
K8 0.00014 0.00262 -0.00174
K9 0.00037 -0.00097 -0.00048
K10 0.00092 -0.00032 0.00115
K11 0.00027 0.00036 0.00028
K12 0.00794 -0.00506 -0.00758
K13 0.01010 -0.00798 -0.00614
K14 -0.00145 -0.00612 0.00124
K15 -0.00007 -0.00095 0.00066
K16 0.00057 0.00065 0.00091
Ca1 -0.00099 0.00136 0.00075
Br1 -0.00130 -0.00640 -0.00506
Br2 -0.00060 0.00109 -0.00094
Br3 0.00006 0.00004 -0.00186
Br4 0.00089 0.00192 0.00057
Br5 -0.00071 0.00070 0.00066
Br6 -0.00046 -0.00193 -0.00202
Br7 -0.00120 0.00092 0.00131
Br8 0.00125 0.00034 0.00056
Br9 -0.00075 0.00053 -0.00045
Br10 0.00018 -0.00030 -0.00233
Br11 -0.00109 -0.00001 -0.00041
Br12 0.00222 -0.00039 0.00056
Br13 -0.00036 0.00021 0.00017
Br14 0.00034 0.00143 0.00035
Br15 0.00079 0.00024 -0.00055
Br16 -0.00044 -0.00136 -0.00088
Br17 0.00068 -0.00144 -0.00027
Br18 0.00042 0.00029 -0.00020
Br19 -0.02254 0.02305 0.01518
Br20 -0.00025 -0.00056 0.00159
Br21 0.00023 0.00103 -0.00041
Br22 -0.00124 -0.00190 0.00056
Br23 -0.00007 0.00229 -0.00097
Br24 0.00046 0.00123 0.00125
Br25 0.00028 0.00013 0.00029
Br26 0.00000 -0.00225 -0.00070
Br27 0.00224 -0.00160 0.00187
Br28 -0.00044 -0.00013 0.00088
Br29 0.00025 -0.00026 0.00009
Br30 0.00064 0.00159 0.00144
Br31 0.00019 0.00122 -0.00051
Br32 0.00088 -0.00172 -0.00128
Pb1 0.00010 -0.00002 -0.00184
Pb2 -0.00347 0.00026 0.00141
Pb3 -0.00191 -0.00051 0.00270
Pb4 -0.00030 -0.00421 0.00276
Pb5 0.00065 -0.00189 -0.00269
Pb6 0.00190 0.00141 0.00372
Pb7 0.00002 0.00347 -0.00111
Pb8 -0.00628 0.00017 0.00302
Pb9 0.00384 -0.00395 -0.00112
Pb10 -0.00121 -0.00035 -0.00293
Pb11 0.00282 0.00062 0.00159

Br19 moved by -0.00284 -0.00418 0.01412
O1 0.00022 -0.00140 -0.00112
O2 0.00164 0.00873 -0.00445
O3 -0.00033 -0.00240 0.00320
O4 0.00088 0.00284 -0.00143
K1 0.00010 -0.00057 0.00207
K2 0.00101 -0.00057 0.00008
K3 0.00004 -0.00011 -0.00026
K4 -0.00002 0.00091 0.00114
K5 -0.00038 -0.00100 -0.00149
K6 -0.00042 -0.00036 -0.00140
K7 0.00254 -0.00089 0.00628
K8 -0.00035 0.00298 -0.00066
K9 0.00072 -0.00069 -0.00097
K10 0.00087 -0.00034 0.00061
K11 0.00033 0.00025 -0.00030
K12 -0.00624 0.00025 0.01103
K13 -0.00887 0.00651 0.00749
K14 -0.00236 -0.00516 0.00309
K15 0.00007 -0.00099 0.00059
K16 0.00067 0.00037 -0.00008
Ca1 -0.00071 0.00114 0.00113
Br1 -0.00065 0.00183 0.00025
Br2 -0.00063 0.00109 -0.00053
Br3 0.00018 -0.00011 -0.00091
Br4 0.00088 0.00191 0.00062
Br5 -0.00088 0.00097 0.00142
Br6 0.00227 0.00047 0.00086
Br7 -0.00155 -0.00007 0.00283
Br8 -0.00029 0.00101 -0.00079
Br9 -0.00084 0.00053 -0.00075
Br10 0.00023 0.00004 -0.00081
Br11 -0.00129 0.00001 -0.00001
Br12 0.00100 -0.00117 -0.00096
Br13 -0.00030 0.00016 0.00057
Br14 -0.00203 0.00010 -0.00029
Br15 0.00110 0.00021 0.00005
Br16 -0.00066 -0.00107 -0.00090
Br17 0.00075 -0.00121 0.00005
Br18 0.00058 0.00127 -0.00063
Br19 0.01594 -0.00537 -0.03440
Br20 -0.00010 -0.00059 0.00102
Br21 -0.00006 0.00101 0.00050
Br22 -0.00084 -0.00204 0.00090
Br23 -0.00108 0.00066 0.00206
Br24 0.00066 0.00122 0.00182
Br25 0.00072 0.00003 0.00093
Br26 0.00031 -0.00202 -0.00152
Br27 0.00076 -0.00111 0.00020
Br28 -0.00079 -0.00022 0.00139
Br29 0.00051 -0.00043 -0.00065
Br30 0.00079 0.00146 0.00142
Br31 -0.00114 0.00019 -0.00082
Br32 -0.00019 -0.00131 -0.00049
Pb1 -0.00005 0.00016 -0.00278
Pb2 -0.00251 0.00065 0.00195
Pb3 -0.00140 -0.00119 -0.00034
Pb4 -0.00184 -0.00397 0.00168
Pb5 0.00056 -0.00191 -0.00380
Pb6 -0.00040 0.00123 0.00552
Pb7 0.00180 0.00309 0.00029
Pb8 -0.00582 -0.00055 0.00307
Pb9 0.00326 -0.00578 -0.00157
Pb10 -0.00017 -0.00001 -0.00122
Pb11 0.00380 0.00135 0.00025

Br19 moved by 0.00284 0.00418 -0.01412
O1 0.00092 -0.00145 -0.00006
O2 0.00237 0.00848 -0.00459
O3 -0.00038 -0.00271 0.00246
O4 0.00046 0.00333 -0.00227
K1 -0.00218 -0.00041 -0.00447
K2 0.00108 -0.00104 -0.00147
K3 0.00042 -0.00090 0.00154
K4 0.00019 0.00035 0.00225
K5 -0.00025 -0.00059 -0.00013
K6 -0.00028 -0.00008 -0.00110
K7 -0.00115 0.00268 -0.00543
K8 -0.00039 -0.00124 -0.00001
K9 -0.00002 -0.00132 0.00016
K10 0.00084 -0.00035 0.00161
K11 0.00031 0.00046 0.00062
K12 0.01111 -0.00530 -0.01280
K13 0.00497 -0.00350 -0.00393
K14 0.00158 0.00157 -0.00261
K15 -0.00006 -0.00090 0.00057
K16 0.00054 0.00126 0.00147
Ca1 -0.00179 -0.00026 0.00076
Br1 -0.00099 -0.00352 -0.00049
Br2 -0.00060 0.00105 -0.00130
Br3 -0.00005 0.00027 -0.00311
Br4 0.00061 0.00196 0.00046
Br5 -0.00055 0.00050 0.00017
Br6 -0.00065 -0.00299 -0.00186
Br7 0.00007 0.00146 -0.00145
Br8 0.00114 0.00027 0.00119
Br9 -0.00005 0.00133 -0.00043
Br10 0.00019 -0.00041 -0.00257
Br11 -0.00093 -0.00008 -0.00088
Br12 0.00016 -0.00176 0.00056
Br13 -0.00047 0.00026 -0.00032
Br14 0.00089 0.00063 0.00131
Br15 0.00054 -0.00012 -0.00145
Br16 -0.00076 -0.00085 -0.00114
Br17 0.00077 -0.00128 -0.00068
Br18 0.00053 0.00171 0.00070
Br19 -0.01612 0.00439 0.03640
Br20 -0.00031 0.00168 0.00065
Br21 0.00031 0.00061 -0.00082
Br22 -0.00084 -0.00156 0.00048
Br23 0.00183 0.00265 -0.00447
Br24 0.00016 0.00137 0.00066
Br25 0.00028 -0.00021 -0.00013
Br26 -0.00014 -0.00154 0.00027
Br27 -0.00261 0.00068 0.00062
Br28 -0.00019 0.00004 0.00011
Br29 0.00047 0.00012 0.00067
Br30 0.00026 0.00147 0.00100
Br31 0.00288 0.00247 -0.00121
Br32 0.00059 -0.00141 -0.00109
Pb1 0.00038 -0.00028 -0.00088
Pb2 -0.00331 0.00077 0.00176
Pb3 -0.00149 -0.00061 0.00174
Pb4 -0.00014 -0.00384 0.00302
Pb5 0.00077 -0.00170 -0.00160
Pb6 0.00032 0.00145 0.00091
Pb7 0.00138 0.00446 -0.00219
Pb8 -0.00560 -0.00048 0.00426
Pb9 0.00321 -0.00608 -0.00142
Pb10 -0.00165 -0.00121 -0.00350
Pb11 0.00136 0.00024 0.00349

Br20 moved by 0.01500 0.00000 0.00001
O1 0.00361 0.00313 -0.00015
O2 0.00187 0.00853 -0.00419
O3 -0.00049 -0.00257 0.00292
O4 0.00047 0.00411 -0.00210
K1 -0.00097 -0.00041 -0.00123
K2 0.00228 -0.00049 -0.00021
K3 0.00206 -0.00058 -0.00028
K4 0.00003 0.00067 0.00172
K5 -0.00050 -0.00079 -0.00057
K6 -0.00167 0.00105 -0.00226
K7 0.00160 0.00130 0.00022
K8 -0.00051 0.00104 -0.00008
K9 -0.00047 -0.00077 -0.00009
K10 0.00085 -0.00032 0.00108
K11 0.00064 0.00028 0.00026
K12 0.00230 -0.00260 -0.00050
K13 -0.00181 0.00199 0.00157
K14 0.00403 -0.00262 0.00170
K15 -0.00007 -0.00095 0.00067
K16 0.00066 0.00117 0.00092
Ca1 0.01121 0.01052 -0.00298
Br1 -0.00114 -0.00081 0.00003
Br2 -0.00062 0.00097 -0.00092
Br3 0.00002 0.00001 -0.00219
Br4 0.00259 0.00318 0.00151
Br5 -0.00045 0.00062 0.00085
Br6 0.00134 -0.00115 -0.00052
Br7 -0.00071 0.00068 0.00067
Br8 0.00101 0.00083 0.00008
Br9 0.00229 0.00129 -0.00022
Br10 0.00021 0.00012 -0.00169
Br11 -0.00081 0.00002 -0.00046
Br12 0.00068 -0.00061 -0.00020
Br13 -0.00026 0.00026 0.00015
Br14 0.00004 0.00049 0.00055
Br15 0.00064 0.00030 -0.00056
Br16 -0.00078 -0.00098 -0.00118
Br17 0.00151 -0.00062 -0.00192
Br18 0.00238 0.00090 -0.00084
Br19 -0.00031 -0.00080 0.00092
Br20 -0.02725 -0.01307 0.00345
Br21 0.00007 0.00085 -0.00022
Br22 -0.00074 -0.00182 0.00072
Br23 0.00166 -0.00112 -0.00224
Br24 0.00059 0.00095 0.00232
Br25 0.00062 -0.00016 0.00048
Br26 0.00086 0.00082 0.00176
Br27 -0.00119 -0.00043 0.00035
Br28 -0.00056 -0.00007 0.00084
Br29 0.00110 -0.00023 -0.00015
Br30 0.00043 0.00165 0.00154
Br31 0.00094 0.00144 -0.00083
Br32 -0.00123 -0.00215 -0.00056
Pb1 0.00023 -0.00115 -0.00259
Pb2 -0.00247 -0.00086 0.00210
Pb3 -0.00137 -0.00090 0.00070
Pb4 -0.00173 -0.00501 0.00303
Pb5 0.00019 -0.00169 -0.00319
Pb6 -0.00150 0.00007 0.00230
Pb7 0.00194 0.00315 -0.00166
Pb8 -0.00553 -0.00052 0.00355
Pb9 0.00319 -0.00576 -0.00199
Pb10 -0.00367 -0.00116 -0.00211
Pb11 0.00268 0.00077 0.00189

Br20 moved by -0.01500 0.00000 -0.00001
O1 -0.00249 -0.00600 -0.00103
O2 0.00213 0.00868 -0.00486
O3 -0.00022 -0.00254 0.00273
O4 0.00086 0.00205 -0.00159
K1 -0.00099 -0.00054 -0.00105
K2 -0.00018 -0.00113 -0.00121
K3 -0.00159 -0.00043 0.00158
K4 0.00014 0.00060 0.00167
K5 -0.00013 -0.00080 -0.00105
K6 0.00104 -0.00151 -0.00022
K7 -0.00042 0.00057 0.00027
K8 -0.00023 0.00072 -0.00058
K9 0.00116 -0.00126 -0.00073
K10 0.00086 -0.00036 0.00114
K11 0.00000 0.00043 0.00006
K12 0.00211 -0.00226 -0.00079
K13 -0.00195 0.00087 0.00196
K14 -0.00494 -0.00066 -0.00142
K15 0.00008 -0.00095 0.00050
K16 0.00055 0.00047 0.00047
Ca1 -0.01416 -0.01039 0.00506
Br1 -0.00050 -0.00089 -0.00029
Br2 -0.00061 0.00118 -0.00090
Br3 0.00011 0.00015 -0.00183
Br4 -0.00107 0.00071 -0.00041
Br5 -0.00098 0.00085 0.00074
Br6 0.00028 -0.00139 -0.00049
Br7 -0.00077 0.00070 0.00074
Br8 -0.00015 0.00047 0.00031
Br9 -0.00320 0.00057 -0.00096
Br10 0.00021 -0.00049 -0.00169
Br11 -0.00140 -0.00009 -0.00043
Br12 0.00051 -0.00232 -0.00019
Br13 -0.00050 0.00016 0.00011
Br14 -0.00120 0.00024 0.00048
Br15 0.00100 -0.00022 -0.00085
Br16 -0.00064 -0.00094 -0.00086
Br17 0.00002 -0.00187 0.00129
Br18 -0.00124 0.00207 0.00091
Br19 0.00045 -0.00053 0.00094
Br20 0.02745 0.01482 -0.00182
Br21 0.00018 0.00077 -0.00010
Br22 -0.00095 -0.00179 0.00065
Br23 -0.00089 0.00447 -0.00023
Br24 0.00022 0.00165 0.00015
Br25 0.00038 -0.00002 0.00032
Br26 -0.00068 -0.00438 -0.00301
Br27 -0.00066 0.00000 0.00045
Br28 -0.00042 -0.00011 0.00066
Br29 -0.00012 -0.00008 0.00016
Br30 0.00062 0.00127 0.00087
Br31 0.00077 0.00120 -0.00119
Br32 0.00161 -0.00054 -0.00103
Pb1 0.00011 0.00103 -0.00110
Pb2 -0.00336 0.00227 0.00159
Pb3 -0.00152 -0.00090 0.00071
Pb4 -0.00024 -0.00280 0.00166
Pb5 0.00115 -0.00192 -0.00222
Pb6 0.00141 0.00260 0.00414
Pb7 0.00125 0.00439 -0.00023
Pb8 -0.00589 -0.00052 0.00379
Pb9 0.00329 -0.00610 -0.00100
Pb10 0.00184 -0.00007 -0.00259
Pb11 0.00249 0.00083 0.00184

Br20 moved by -0.00646 0.01354 -0.00001
O1 0.00258 0.00115 -0.00050
O2 0.00204 0.00862 -0.00436
O3 -0.00047 -0.00269 0.00289
O4 0.00113 0.00342 -0.00236
K1 -0.00078 -0.00056 -0.00085
K2 0.00053 0.00060 -0.00030
K3 -0.00049 0.00104 0.00105
K4 0.00013 0.00059 0.00166
K5 -0.00029 -0.00075 -0.00074
K6 0.00071 0.00017 -0.00069
K7 0.00099 0.00946 0.00103
K8 -0.00031 0.00069 -0.00047
K9 0.00082 -0.00065 -0.00079
K10 0.00087 -0.00042 0.00098
K11 0.00017 0.00028 0.00060
K12 0.00197 -0.00245 -0.00035
K13 -0.00127 0.00021 0.00159
K14 -0.00298 0.00050 -0.00098
K15 0.00001 -0.00095 0.00061
K16 0.00102 -0.00005 0.00058
Ca1 0.00297 0.00885 -0.00118
Br1 -0.00067 -0.00119 -0.00063
Br2 -0.00065 0.00117 -0.00093
Br3 0.00002 0.00000 -0.00166
Br4 0.00093 0.00176 0.00049
Br5 -0.00079 0.00082 0.00070
Br6 0.00092 -0.00051 -0.00055
Br7 -0.00073 0.00074 0.00067
Br8 0.00048 0.00048 0.00019
Br9 -0.00066 0.00004 -0.00055
Br10 0.00025 -0.00012 -0.00178
Br11 -0.00117 0.00037 -0.00045
Br12 0.00130 -0.00088 0.00003
Br13 -0.00047 0.00011 0.00018
Br14 -0.00123 0.00048 0.00040
Br15 0.00122 0.00055 -0.00023
Br16 -0.00068 -0.00099 -0.00092
Br17 0.00117 -0.00177 -0.00085
Br18 -0.00076 0.00154 0.00065
Br19 -0.00013 0.00033 0.00005
Br20 -0.00089 -0.03357 0.00173
Br21 0.00017 0.00077 -0.00022
Br22 -0.00081 -0.00176 0.00074
Br23 -0.00292 0.00523 0.00044
Br24 0.00019 0.00119 0.00052
Br25 0.00038 -0.00001 0.00029
Br26 0.00207 -0.00025 0.00123
Br27 -0.00100 0.00009 0.00055
Br28 -0.00040 -0.00014 0.00082
Br29 0.00029 -0.00036 -0.00002
Br30 0.00048 0.00154 0.00130
Br31 0.00101 0.00149 -0.00085
Br32 0.00007 0.00455 -0.00298
Pb1 -0.00036 -0.00015 -0.00184
Pb2 -0.00397 -0.00072 0.00159
Pb3 -0.00151 -0.00075 0.00098
Pb4 -0.00177 -0.00437 0.00295
Pb5 0.00102 -0.00185 -0.00237
Pb6 -0.00114 0.00090 0.00332
Pb7 0.00165 0.00311 -0.00125
Pb8 -0.00574 -0.00049 0.00352
Pb9 0.00323 -0.00561 -0.00189
Pb10 -0.00021 0.00037 -0.00242
Pb11 0.00245 0.00081 0.00165

Br20 moved by 0.00646 -0.01354 0.00001
O1 -0.00142 -0.00399 -0.00067
O2 0.00197 0.00859 -0.00469
O3 -0.00024 -0.00242 0.00276
O4 0.00019 0.00274 -0.00132
K1 -0.00118 -0.00039 -0.00143
K2 0.00157 -0.00222 -0.00114
K3 0.00095 -0.00204 0.00027
K4 0.00004 0.00068 0.00173
K5 -0.00033 -0.00085 -0.00087
K6 -0.00135 -0.00063 -0.00179
K7 0.00029 -0.00708 -0.00049
K8 -0.00044 0.00106 -0.00019
K9 -0.00013 -0.00136 -0.00003
K10 0.00084 -0.00027 0.00124
K11 0.00047 0.00043 -0.00028
K12 0.00243 -0.00240 -0.00094
K13 -0.00249 0.00265 0.00194
K14 0.00213 -0.00383 0.00131
K15 0.00000 -0.00094 0.00055
K16 0.00019 0.00168 0.00081
Ca1 -0.00570 -0.00807 0.00311
Br1 -0.00097 -0.00052 0.00036
Br2 -0.00058 0.00097 -0.00089
Br3 0.00011 0.00016 -0.00235
Br4 0.00056 0.00211 0.00059
Br5 -0.00063 0.00066 0.00089
Br6 0.00070 -0.00202 -0.00046
Br7 -0.00075 0.00064 0.00074
Br8 0.00038 0.00080 0.00021
Br9 -0.00022 0.00183 -0.00063
Br10 0.00017 -0.00025 -0.00160
Br11 -0.00105 -0.00045 -0.00044
Br12 -0.00011 -0.00204 -0.00042
Br13 -0.00030 0.00031 0.00007
Br14 0.00008 0.00024 0.00062
Br15 0.00042 -0.00047 -0.00117
Br16 -0.00073 -0.00093 -0.00112
Br17 0.00036 -0.00071 0.00021
Br18 0.00189 0.00144 -0.00058
Br19 0.00026 -0.00164 0.00181
Br20 0.00074 0.03425 -0.00011
Br21 0.00008 0.00085 -0.00010
Br22 -0.00088 -0.00184 0.00064
Br23 0.00363 -0.00184 -0.00289
Br24 0.00063 0.00141 0.00195
Br25 0.00062 -0.00016 0.00051
Br26 -0.00191 -0.00329 -0.00247
Br27 -0.00085 -0.00052 0.00026
Br28 -0.00058 -0.00004 0.00068
Br29 0.00069 0.00005 0.00004
Br30 0.00057 0.00139 0.00111
Br31 0.00070 0.00115 -0.00117
Br32 0.00031 -0.00740 0.00146
Pb1 0.00069 0.00004 -0.00183
Pb2 -0.00183 0.00214 0.00211
Pb3 -0.00139 -0.00105 0.00043
Pb4 -0.00021 -0.00345 0.00175
Pb5 0.00032 -0.00176 -0.00303
Pb6 0.00104 0.00176 0.00311
Pb7 0.00155 0.00443 -0.00064
Pb8 -0.00567 -0.00055 0.00382
Pb9 0.00325 -0.00624 -0.00110
Pb10 -0.00162 -0.00159 -0.00230
Pb11 0.00272 0.00079 0.00209

Br20 moved by -0.00284 -0.00418 0.01412
O1 -0.00239 -0.00491 -0.00196
O2 0.00180 0.00866 -0.00401
O3 -0.00045 -0.00241 0.00333
O4 0.00093 0.00265 -0.00183
K1 -0.00117 -0.00038 -0.00152
K2 0.00091 -0.00122 0.00048
K3 -0.00073 -0.00071 0.00356
K4 0.00015 0.00057 0.00135
K5 -0.00017 -0.00076 -0.00138
K6 -0.00095 -0.00047 -0.00001
K7 0.00018 -0.00087 0.00132
K8 -0.00021 0.00081 -0.00064
K9 0.00079 -0.00126 -0.00035
K10 0.00079 -0.00035 0.00080
K11 0.00031 0.00076 -0.00042
K12 0.00236 -0.00204 -0.00122
K13 -0.00221 0.00148 0.00261
K14 0.00027 -0.00259 0.00245
K15 0.00011 -0.00094 0.00014
K16 0.00035 0.00093 0.00057
Ca1 -0.00939 -0.00847 0.00762
Br1 -0.00061 -0.00077 0.00158
Br2 -0.00060 0.00089 -0.00059
Br3 0.00004 0.00016 -0.00109
Br4 0.00066 0.00174 -0.00017
Br5 -0.00071 0.00070 0.00096
Br6 0.00074 -0.00142 -0.00122
Br7 -0.00091 0.00063 0.00111
Br8 -0.00045 0.00044 0.00030
Br9 -0.00154 0.00124 -0.00152
Br10 0.00017 -0.00024 -0.00092
Br11 -0.00123 -0.00020 -0.00033
Br12 0.00007 -0.00203 -0.00087
Br13 -0.00037 0.00038 0.00026
Br14 -0.00038 -0.00005 0.00032
Br15 0.00101 0.00032 -0.00076
Br16 -0.00068 -0.00092 -0.00055
Br17 -0.00094 -0.00237 0.00125
Br18 -0.00050 0.00197 -0.00008
Br19 0.00036 -0.00164 0.00119
Br20 0.01154 0.01784 -0.01682
Br21 0.00007 0.00075 0.00024
Br22 -0.00068 -0.00166 0.00105
Br23 -0.00006 0.00280 -0.00213
Br24 0.00169 0.00078 0.00305
Br25 0.00097 -0.00041 0.00099
Br26 0.00168 0.00027 -0.00076
Br27 -0.00073 0.00012 0.00062
Br28 -0.00034 0.00005 0.00126
Br29 0.00047 -0.00006 0.00005
Br30 0.00042 0.00166 0.00186
Br31 0.00093 0.00132 -0.00086
Br32 0.00082 -0.00524 -0.00054
Pb1 0.00001 0.00006 -0.00182
Pb2 -0.00225 0.00186 0.00291
Pb3 -0.00141 -0.00089 -0.00093
Pb4 -0.00032 -0.00296 0.00252
Pb5 -0.00027 -0.00161 -0.00427
Pb6 0.00023 0.00146 0.00532
Pb7 0.00147 0.00352 -0.00157
Pb8 -0.00580 -0.00082 0.00286
Pb9 0.00299 -0.00646 -0.00222
Pb10 0.00053 -0.00047 -0.00144
Pb11 0.00260 0.00076 0.00087

Br20 moved by 0.00284 0.00418 -0.01412
O1 0.00353 0.00206 0.00080
O2 0.00221 0.00855 -0.00504
O3 -0.00026 -0.00270 0.00232
O4 0.00040 0.00351 -0.00186
K1 -0.00079 -0.00058 -0.00076
K2 0.00124 -0.00046 -0.00206
K3 0.00114 -0.00021 -0.00202
K4 0.00002 0.00070 0.00204
K5 -0.00045 -0.00084 -0.00024
K6 0.00027 0.00003 -0.00248
K7 0.00100 0.00275 -0.00082
K8 -0.00054 0.00094 -0.00002
K9 -0.00009 -0.00077 -0.00046
K10 0.00092 -0.00034 0.00142
K11 0.00032 -0.00005 0.00074
K12 0.00204 -0.00282 -0.00007
K13 -0.00155 0.00138 0.00091
K14 -0.00102 -0.00078 -0.00203
K15 -0.00010 -0.00095 0.00102
K16 0.00086 0.00071 0.00083
Ca1 0.00654 0.00897 -0.00578
Br1 -0.00104 -0.00093 -0.00187
Br2 -0.00063 0.00125 -0.00123
Br3 0.00009 0.00000 -0.00293
Br4 0.00083 0.00212 0.00125
Br5 -0.00072 0.00077 0.00062
Br6 0.00088 -0.00111 0.00021
Br7 -0.00057 0.00075 0.00030
Br8 0.00131 0.00085 0.00010
Br9 0.00066 0.00062 0.00035
Br10 0.00025 -0.00013 -0.00246
Br11 -0.00098 0.00012 -0.00056
Br12 0.00111 -0.00090 0.00049
Br13 -0.00040 0.00005 -0.00001
Br14 -0.00078 0.00077 0.00071
Br15 0.00064 -0.00024 -0.00064
Br16 -0.00074 -0.00100 -0.00149
Br17 0.00244 -0.00014 -0.00187
Br18 0.00161 0.00101 0.00016
Br19 -0.00023 0.00033 0.00067
Br20 -0.01157 -0.01635 0.01845
Br21 0.00018 0.00087 -0.00056
Br22 -0.00100 -0.00194 0.00032
Br23 0.00085 0.00051 -0.00036
Br24 -0.00086 0.00181 -0.00056
Br25 0.00003 0.00023 -0.00019
Br26 -0.00151 -0.00382 -0.00046
Br27 -0.00112 -0.00056 0.00018
Br28 -0.00064 -0.00024 0.00024
Br29 0.00050 -0.00025 -0.00003
Br30 0.00063 0.00127 0.00055
Br31 0.00078 0.00132 -0.00116
Br32 -0.00043 0.00249 -0.00105
Pb1 0.00032 -0.00017 -0.00184
Pb2 -0.00357 -0.00044 0.00079
Pb3 -0.00148 -0.00091 0.00235
Pb4 -0.00165 -0.00485 0.00219
Pb5 0.00160 -0.00200 -0.00113
Pb6 -0.00032 0.00120 0.00111
Pb7 0.00173 0.00402 -0.00032
Pb8 -0.00562 -0.00022 0.00448
Pb9 0.00350 -0.00538 -0.00077
Pb10 -0.00236 -0.00075 -0.00329
Pb11 0.00257 0.00084 0.00286

Br21 moved by 0.01500 0.00000 0.00001
O1 0.00051 -0.00138 -0.00053
O2 0.00183 0.00988 -0.00526
O3 0.00285 0.00419 0.00224
O4 0.00059 0.00304 -0.00161
K1 -0.00166 -0.00044 -0.00108
K2 0.00121 -0.00085 -0.00059
K3 0.00043 -0.00065 0.00070
K4 0.00015 0.00115 0.00147
K5 0.00194 -0.00134 -0.00013
K6 -0.00043 -0.00020 -0.00110
K7 0.00062 0.00092 0.00029
K8 -0.00029 0.00120 -0.00008
K9 0.00029 -0.00095 -0.00050
K10 0.00031 -0.00036 0.00084
K11 0.00146 0.00029 0.00004
K12 0.00348 -0.00269 -0.00106
K13 -0.00194 0.00146 0.00181
K14 -0.00045 -0.00171 0.00035
K15 -0.00038 0.00012 -0.00019
K16 0.00053 0.00099 0.00095
Ca1 -0.00115 0.00039 0.00086
Br1 -0.00053 -0.00100 -0.00119
Br2 0.00083 0.00011 -0.00181
Br3 -0.00033 -0.00100 -0.00230
Br4 0.00073 0.00206 0.00069
Br5 -0.00002 0.00063 0.00049
Br6 0.00092 -0.00128 -0.00049
Br7 0.00065 -0.00293 -0.00053
Br8 0.00039 0.00049 0.00068
Br9 -0.00037 0.00090 -0.00053
Br10 0.00032 0.00073 -0.00066
Br11 -0.00127 -0.00019 -0.00047
Br12 0.00055 -0.00144 -0.00018
Br13 0.00030 0.00051 0.00015
Br14 -0.00053 0.00039 0.00057
Br15 0.00092 0.00007 -0.00069
Br16 -0.00182 -0.00105 -0.00108
Br17 0.00056 -0.00120 0.00000
Br18 0.00056 0.00141 0.00000
Br19 0.00015 -0.00073 0.00072
Br20 -0.00026 0.00057 0.00077
Br21 -0.01594 0.00137 0.00138
Br22 -0.00070 -0.00115 0.00101
Br23 0.00040 0.00163 -0.00127
Br24 0.00089 0.00152 0.00079
Br25 0.00166 -0.00052 0.00059
Br26 0.00007 -0.00157 -0.00061
Br27 -0.00062 -0.00005 0.00039
Br28 -0.00079 0.00067 0.00157
Br29 0.00068 -0.00029 0.00008
Br30 0.00351 0.00322 0.00330
Br31 0.00064 0.00141 -0.00110
Br32 0.00010 -0.00138 -0.00092
Pb1 0.00032 -0.00046 -0.00227
Pb2 -0.00276 0.00069 0.00178
Pb3 -0.00012 -0.00159 -0.00010
Pb4 -0.00117 -0.00389 0.00202
Pb5 -0.00261 -0.00249 -0.00178
Pb6 -0.00005 0.00133 0.00323
Pb7 0.00204 0.00238 -0.00170
Pb8 -0.00505 -0.00269 0.00361
Pb9 0.00199 -0.00645 -0.00029
Pb10 -0.00111 -0.00052 -0.00256
Pb11 0.00701 -0.00128 0.00131

Br21 moved by -0.01500 0.00000 -0.00001
O1 0.00063 -0.00147 -0.00065
O2 0.00217 0.00733 -0.00379
O3 -0.00361 -0.00937 0.00342
O4 0.00074 0.00312 -0.00208
K1 -0.00030 -0.00051 -0.00121
K2 0.00088 -0.00076 -0.00081
K3 0.00004 -0.00037 0.00057
K4 0.00001 0.00012 0.00192
K5 -0.00280 -0.00020 -0.00162
K6 -0.00027 -0.00023 -0.00140
K7 0.00056 0.00096 0.00021
K8 -0.00046 0.00055 -0.00058
K9 0.00040 -0.00108 -0.00032
K10 0.00141 -0.00032 0.00138
K11 -0.00083 0.00042 0.00029
K12 0.00092 -0.00216 -0.00020
K13 -0.00182 0.00140 0.00172
K14 -0.00022 -0.00169 0.00010
K15 0.00043 -0.00203 0.00138
K16 0.00068 0.00064 0.00044
Ca1 -0.00135 0.00048 0.00103
Br1 -0.00111 -0.00070 0.00093
Br2 -0.00204 0.00200 -0.00003
Br3 0.00047 0.00116 -0.00170
Br4 0.00076 0.00181 0.00039
Br5 -0.00140 0.00084 0.00109
Br6 0.00070 -0.00126 -0.00052
Br7 -0.00217 0.00437 0.00197
Br8 0.00046 0.00081 -0.00029
Br9 -0.00052 0.00097 -0.00064
Br10 0.00010 -0.00110 -0.00273
Br11 -0.00094 0.00011 -0.00042
Br12 0.00064 -0.00149 -0.00020
Br13 -0.00106 -0.00008 0.00010
Br14 -0.00063 0.00033 0.00045
Br15 0.00073 0.00001 -0.00072
Br16 0.00042 -0.00088 -0.00096
Br17 0.00097 -0.00129 -0.00063
Br18 0.00055 0.00157 0.00008
Br19 -0.00001 -0.00058 0.00113
Br20 -0.00015 0.00052 0.00090
Br21 0.01642 0.00044 -0.00171
Br22 -0.00096 -0.00253 0.00035
Br23 0.00037 0.00170 -0.00121
Br24 -0.00007 0.00108 0.00167
Br25 -0.00065 0.00034 0.00022
Br26 0.00010 -0.00199 -0.00063
Br27 -0.00122 -0.00038 0.00042
Br28 -0.00021 -0.00084 -0.00006
Br29 0.00029 -0.00003 -0.00007
Br30 -0.00239 -0.00025 -0.00084
Br31 0.00107 0.00123 -0.00094
Br32 0.00029 -0.00134 -0.00066
Pb1 0.00001 0.00035 -0.00140
Pb2 -0.00306 0.00073 0.00191
Pb3 -0.00284 -0.00031 0.00157
Pb4 -0.00081 -0.00392 0.00269
Pb5 0.00392 -0.00113 -0.00361
Pb6 -0.00003 0.00133 0.00320
Pb7 0.00116 0.00516 -0.00020
Pb8 -0.00637 0.00167 0.00373
Pb9 0.00452 -0.00539 -0.00271
Pb10 -0.00071 -0.00070 -0.00215
Pb11 -0.00183 0.00283 0.00240

Br21 moved by -0.00646 0.01354 -0.00001
O1 0.00079 -0.00153 -0.00006
O2 0.00325 0.00881 -0.00462
O3 0.00265 0.00341 0.00198
O4 0.00063 0.00334 -0.00171
K1 -0.00051 -0.00004 -0.00132
K2 0.00095 -0.00103 -0.00045
K3 -0.00017 -0.00023 0.00122
K4 0.00129 -0.00061 0.00199
K5 -0.00229 0.00130 -0.00140
K6 -0.00029 -0.00022 -0.00138
K7 0.00054 0.00098 0.00023
K8 0.00039 0.00032 -0.00105
K9 0.00068 -0.00097 -0.00001
K10 0.00022 -0.00130 0.00163
K11 0.00001 0.00128 -0.00007
K12 0.00111 -0.00080 0.00029
K13 -0.00182 0.00137 0.00167
K14 -0.00039 -0.00164 0.00030
K15 0.00232 -0.00256 0.00184
K16 0.00075 0.00044 0.00047
Ca1 -0.00138 0.00042 0.00078
Br1 -0.00013 -0.00070 -0.00142
Br2 -0.00308 0.00256 -0.00015
Br3 -0.00158 0.00177 -0.00516
Br4 0.00068 0.00197 0.00069
Br5 -0.00102 0.00062 0.00099
Br6 0.00075 -0.00124 -0.00029
Br7 -0.00427 0.00259 0.00259
Br8 0.00004 0.00083 -0.00077
Br9 -0.00052 0.00110 -0.00054
Br10 0.00129 0.00108 -0.00061
Br11 -0.00119 0.00058 -0.00035
Br12 0.00075 -0.00160 0.00005
Br13 -0.00105 -0.00027 0.00003
Br14 -0.00063 0.00025 0.00057
Br15 0.00109 0.00033 -0.00075
Br16 -0.00047 0.00129 -0.00165
Br17 0.00101 -0.00177 -0.00027
Br18 0.00048 0.00166 0.00012
Br19 -0.00001 -0.00087 0.00113
Br20 -0.00015 0.00052 0.00081
Br21 0.00756 -0.03776 -0.00657
Br22 -0.00356 0.00910 0.00337
Br23 0.00037 0.00177 -0.00136
Br24 0.00019 0.00077 0.00158
Br25 0.00154 -0.00085 0.00057
Br26 0.00021 -0.00175 -0.00039
Br27 -0.00093 -0.00001 0.00046
Br28 0.00350 0.00032 -0.00090
Br29 0.00028 0.00021 0.00032
Br30 0.00000 0.00026 0.00034
Br31 0.00146 0.00145 0.00155
Br32 0.00025 -0.00132 -0.00052
Pb1 -0.00005 -0.00106 -0.00197
Pb2 -0.00306 0.00072 0.00158
Pb3 -0.00513 -0.00449 0.00169
Pb4 -0.00106 -0.00393 0.00158
Pb5 0.00237 0.00005 -0.00341
Pb6 -0.00024 0.00122 0.00219
Pb7 0.00037 0.00480 -0.00090
Pb8 -0.00678 -0.00239 0.00299
Pb9 -0.00013 -0.00735 -0.00152
Pb10 -0.00020 -0.00083 -0.00211
Pb11 0.00231 0.01966 0.00610

Br21 moved by 0.00646 -0.01354 0.00001
O1 0.00036 -0.00132 -0.00111
O2 0.00077 0.00840 -0.00443
O3 -0.00332 -0.00847 0.00365
O4 0.00070 0.00283 -0.00198
K1 -0.00144 -0.00091 -0.00097
K2 0.00114 -0.00058 -0.00095
K3 0.00064 -0.00077 0.00005
K4 -0.00112 0.00189 0.00141
K5 0.00154 -0.00288 -0.00028
K6 -0.00041 -0.00021 -0.00112
K7 0.00064 0.00091 0.00026
K8 -0.00114 0.00144 0.00038
K9 0.00001 -0.00105 -0.00081
K10 0.00148 0.00060 0.00059
K11 0.00065 -0.00063 0.00030
K12 0.00329 -0.00405 -0.00154
K13 -0.00194 0.00148 0.00186
K14 -0.00029 -0.00176 0.00015
K15 -0.00226 0.00061 -0.00066
K16 0.00046 0.00119 0.00093
Ca1 -0.00112 0.00045 0.00110
Br1 -0.00150 -0.00100 0.00114
Br2 0.00188 -0.00042 -0.00170
Br3 0.00169 -0.00158 0.00110
Br4 0.00081 0.00190 0.00039
Br5 -0.00041 0.00085 0.00060
Br6 0.00087 -0.00129 -0.00072
Br7 0.00271 -0.00118 -0.00114
Br8 0.00081 0.00047 0.00116
Br9 -0.00037 0.00076 -0.00063
Br10 -0.00088 -0.00144 -0.00277
Br11 -0.00103 -0.00065 -0.00055
Br12 0.00044 -0.00133 -0.00043
Br13 0.00029 0.00069 0.00022
Br14 -0.00052 0.00048 0.00046
Br15 0.00056 -0.00025 -0.00066
Br16 -0.00097 -0.00324 -0.00037
Br17 0.00051 -0.00072 -0.00035
Br18 0.00063 0.00132 -0.00004
Br19 0.00015 -0.00045 0.00073
Br20 -0.00027 0.00058 0.00087
Br21 -0.00722 0.03775 0.00604
Br22 0.00184 -0.01258 -0.00196
Br23 0.00041 0.00156 -0.00112
Br24 0.00062 0.00183 0.00090
Br25 -0.00054 0.00068 0.00023
Br26 -0.00003 -0.00180 -0.00085
Br27 -0.00093 -0.00042 0.00035
Br28 -0.00445 -0.00051 0.00238
Br29 0.00070 -0.00052 -0.00030
Br30 0.00103 0.00266 0.00206
Br31 0.00025 0.00118 -0.00354
Br32 0.00014 -0.00139 -0.00106
Pb1 0.00038 0.00094 -0.00171
Pb2 -0.00276 0.00070 0.00212
Pb3 0.00222 0.00265 -0.00026
Pb4 -0.00092 -0.00389 0.00312
Pb5 -0.00104 -0.00369 -0.00199
Pb6 0.00016 0.00145 0.00423
Pb7 0.00282 0.00276 -0.00099
Pb8 -0.00463 0.00135 0.00435
Pb9 0.00657 -0.00452 -0.00147
Pb10 -0.00162 -0.00039 -0.00261
Pb11 0.00293 -0.01649 -0.00208

Br21 moved by -0.00284 -0.00418 0.01412
O1 0.00073 -0.00131 0.00005
O2 0.00194 0.00802 -0.00425
O3 -0.00322 -0.00853 0.00319
O4 0.00046 0.00309 -0.00153
K1 -0.00080 -0.00053 -0.00116
K2 0.00114 -0.00057 -0.00105
K3 0.00033 -0.00005 0.00004
K4 -0.00029 0.00069 0.00236
K5 -0.00066 -0.00115 0.00057
K6 -0.00021 -0.00023 -0.00167
K7 0.00058 0.00097 -0.00008
K8 -0.00060 0.00090 -0.00038
K9 0.00017 -0.00093 -0.00070
K10 0.00122 -0.00023 0.00158
K11 -0.00019 0.00090 0.00330
K12 0.00221 -0.00282 0.00024
K13 -0.00181 0.00136 0.00143
K14 -0.00030 -0.00165 -0.00013
K15 -0.00091 -0.00052 0.00140
K16 0.00073 0.00076 0.00044
Ca1 -0.00129 0.00039 -0.00006
Br1 -0.00110 -0.00101 0.00021
Br2 -0.00129 0.00147 -0.00113
Br3 0.00037 -0.00211 -0.00265
Br4 0.00066 0.00201 0.00098
Br5 -0.00080 0.00084 0.00082
Br6 0.00086 -0.00126 -0.00017
Br7 -0.00114 0.00262 0.00013
Br8 0.00131 0.00013 0.00159
Br9 -0.00011 0.00075 -0.00013
Br10 0.00078 0.00050 -0.00282
Br11 -0.00090 0.00020 -0.00032
Br12 0.00072 -0.00125 0.00014
Br13 -0.00031 -0.00009 -0.00006
Br14 -0.00055 0.00046 0.00068
Br15 0.00077 -0.00002 -0.00061
Br16 -0.00064 -0.00189 -0.00109
Br17 0.00105 -0.00110 0.00073
Br18 0.00056 0.00130 0.00032
Br19 -0.00027 -0.00047 0.00156
Br20 -0.00026 0.00046 0.00123
Br21 0.00457 0.00655 -0.01145
Br22 -0.00063 -0.00346 0.00001
Br23 0.00038 0.00161 -0.00088
Br24 -0.00078 0.00111 0.00154
Br25 -0.00064 0.00072 -0.00039
Br26 -0.00001 -0.00180 -0.00023
Br27 -0.00100 -0.00024 0.00051
Br28 -0.00080 -0.00082 -0.00025
Br29 0.00051 -0.00020 0.00018
Br30 0.00130 0.00176 0.00084
Br31 0.00090 0.00151 -0.00206
Br32 0.00022 -0.00124 -0.00036
Pb1 0.00008 -0.00003 -0.00210
Pb2 -0.00306 0.00053 0.00114
Pb3 -0.00136 0.00003 0.00286
Pb4 -0.00113 -0.00438 0.00186
Pb5 0.00268 -0.00179 -0.00139
Pb6 -0.00004 0.00129 0.00267
Pb7 0.00160 0.00352 -0.00131
Pb8 -0.00572 0.00104 0.00462
Pb9 0.00459 -0.00535 -0.00219
Pb10 -0.00171 -0.00039 -0.00353
Pb11 0.00106 -0.00006 0.00694

Br21 moved by 0.00284 0.00418 -0.01412
O1 0.00041 -0.00154 -0.00123
O2 0.00206 0.00919 -0.00480
O3 0.00248 0.00336 0.00247
O4 0.00087 0.00307 -0.00216
K1 -0.00115 -0.00043 -0.00112
K2 0.00095 -0.00104 -0.00034
K3 0.00014 -0.00097 0.00124
K4 0.00045 0.00058 0.00103
K5 0.00001 -0.00044 -0.00219
K6 -0.00049 -0.00020 -0.00083
K7 0.00059 0.00092 0.00057
K8 -0.00015 0.00086 -0.00028
K9 0.00052 -0.00109 -0.00012
K10 0.00051 -0.00045 0.00063
K11 0.00086 -0.00031 -0.00317
K12 0.00213 -0.00200 -0.00134
K13 -0.00195 0.00149 0.00210
K14 -0.00038 -0.00176 0.00058
K15 0.00093 -0.00138 -0.00022
K16 0.00048 0.00088 0.00095
Ca1 -0.00122 0.00048 0.00195
Br1 -0.00054 -0.00070 -0.00049
Br2 0.00005 0.00067 -0.00069
Br3 -0.00025 0.00231 -0.00136
Br4 0.00083 0.00186 0.00010
Br5 -0.00063 0.00063 0.00077
Br6 0.00076 -0.00127 -0.00084
Br7 -0.00033 -0.00124 0.00126
Br8 -0.00044 0.00115 -0.00118
Br9 -0.00078 0.00112 -0.00105
Br10 -0.00036 -0.00087 -0.00057
Br11 -0.00131 -0.00028 -0.00057
Br12 0.00046 -0.00167 -0.00053
Br13 -0.00045 0.00052 0.00031
Br14 -0.00061 0.00026 0.00035
Br15 0.00087 0.00009 -0.00080
Br16 -0.00077 -0.00005 -0.00095
Br17 0.00047 -0.00139 -0.00137
Br18 0.00055 0.00168 -0.00024
Br19 0.00039 -0.00085 0.00030
Br20 -0.00015 0.00063 0.00045
Br21 -0.00421 -0.00466 0.01118
Br22 -0.00104 -0.00021 0.00134
Br23 0.00040 0.00172 -0.00159
Br24 0.00162 0.00149 0.00092
Br25 0.00163 -0.00089 0.00119
Br26 0.00018 -0.00176 -0.00102
Br27 -0.00085 -0.00019 0.00029
Br28 -0.00020 0.00065 0.00177
Br29 0.00046 -0.00011 -0.00017
Br30 -0.00026 0.00117 0.00156
Br31 0.00081 0.00114 0.00002
Br32 0.00018 -0.00148 -0.00122
Pb1 0.00026 -0.00009 -0.00158
Pb2 -0.00276 0.00089 0.00256
Pb3 -0.00159 -0.00186 -0.00144
Pb4 -0.00084 -0.00343 0.00284
Pb5 -0.00136 -0.00183 -0.00402
Pb6 -0.00005 0.00138 0.00376
Pb7 0.00160 0.00403 -0.00057
Pb8 -0.00569 -0.00207 0.00272
Pb9 0.00192 -0.00649 -0.00079
Pb10 -0.00013 -0.00083 -0.00119
Pb11 0.00410 0.00161 -0.00320

Br22 moved by 0.01500 0.00000 0.00001
O1 0.00038 -0.00168 -0.00006
O2 0.00490 0.00252 -0.00670
O3 0.00371 -0.00151 0.00021
O4 0.00071 0.00293 -0.00163
K1 -0.00102 -0.00086 -0.00087
K2 0.00020 -0.00070 -0.00067
K3 0.00040 -0.00047 0.00049
K4 0.00332 0.00118 0.00312
K5 -0.00022 -0.00129 -0.00093
K6 -0.00037 -0.00022 -0.00132
K7 0.00059 0.00094 0.00016
K8 0.00052 0.00096 -0.00009
K9 0.00032 -0.00110 -0.00068
K10 0.00725 0.00211 -0.00418
K11 -0.00015 0.00058 0.00012
K12 0.00223 -0.00281 -0.00046
K13 -0.00193 0.00141 0.00172
K14 -0.00007 -0.00188 -0.00012
K15 0.00065 -0.00040 0.00078
K16 0.00080 0.00075 0.00028
Ca1 -0.00117 0.00025 0.00001
Br1 0.00166 0.00283 -0.00016
Br2 -0.00093 -0.00258 0.00186
Br3 -0.00091 0.00162 -0.00139
Br4 0.00079 0.00189 0.00063
Br5 -0.00095 0.00076 0.00089
Br6 0.00062 -0.00127 -0.00032
Br7 -0.00090 0.00458 0.00046
Br8 0.00058 0.00054 -0.00006
Br9 -0.00062 0.00106 -0.00052
Br10 0.00053 -0.00023 -0.00223
Br11 -0.00064 -0.00007 0.00015
Br12 0.00064 -0.00155 -0.00003
Br13 -0.00010 0.00027 0.00029
Br14 -0.00058 0.00009 0.00060
Br15 0.00085 -0.00009 -0.00087
Br16 0.00371 -0.00200 -0.00105
Br17 0.00074 -0.00104 -0.00006
Br18 0.00063 0.00130 -0.00031
Br19 0.00001 -0.00025 0.00104
Br20 -0.00010 0.00063 0.00106
Br21 0.00026 -0.00208 -0.00078
Br22 -0.03440 0.00184 -0.00667
Br23 0.00032 0.00169 -0.00105
Br24 0.00050 0.00099 0.00133
Br25 0.00055 0.00059 0.00017
Br26 0.00026 -0.00255 0.00173
Br27 -0.00010 -0.00013 0.00039
Br28 -0.00037 -0.00112 0.00064
Br29 -0.00051 -0.00047 -0.00079
Br30 0.00069 0.00054 0.00078
Br31 -0.00032 0.00032 -0.00005
Br32 0.00035 -0.00143 -0.00055
Pb1 -0.00055 0.00021 -0.00185
Pb2 -0.00308 0.00095 0.00139
Pb3 -0.00424 -0.00195 0.00176
Pb4 -0.00089 -0.00401 0.00221
Pb5 0.00116 -0.00055 -0.00238
Pb6 0.00080 0.00151 0.00280
Pb7 0.00117 0.00602 -0.00227
Pb8 -0.00922 0.00034 0.00523
Pb9 0.01274 -0.00204 0.00993
Pb10 -0.00092 -0.00033 -0.00226
Pb11 0.00971 -0.00557 0.00114

Br22 moved by -0.01500 0.00000 -0.00001
O1 0.00075 -0.00117 -0.00110
O2 -0.00088 0.01463 -0.00237
O3 -0.00438 -0.00358 0.00542
O4 0.00062 0.00323 -0.00206
K1 -0.00093 -0.00009 -0.00141
K2 0.00188 -0.00092 -0.00073
K3 0.00007 -0.00055 0.00078
K4 -0.00346 0.00001 0.00006
K5 -0.00041 -0.00031 -0.00068
K6 -0.00033 -0.00022 -0.00118
K7 0.00058 0.00094 0.00033
K8 -0.00134 0.00075 -0.00046
K9 0.00037 -0.00092 -0.00014
K10 -0.00534 -0.00267 0.00614
K11 0.00078 0.00012 0.00019
K12 0.00217 -0.00206 -0.00082
K13 -0.00183 0.00145 0.00181
K14 -0.00060 -0.00152 0.00057
K15 -0.00066 -0.00145 0.00040
K16 0.00041 0.00089 0.00110
Ca1 -0.00134 0.00062 0.00186
Br1 -0.00328 -0.00449 -0.00011
Br2 -0.00027 0.00470 -0.00367
Br3 0.00106 -0.00144 -0.00260
Br4 0.00070 0.00197 0.00046
Br5 -0.00048 0.00071 0.00070
Br6 0.00100 -0.00127 -0.00069
Br7 -0.00058 -0.00324 0.00095
Br8 0.00028 0.00075 0.00046
Br9 -0.00027 0.00080 -0.00065
Br10 -0.00011 -0.00014 -0.00115
Br11 -0.00157 -0.00001 -0.00104
Br12 0.00055 -0.00137 -0.00036
Br13 -0.00067 0.00015 -0.00004
Br14 -0.00058 0.00063 0.00042
Br15 0.00079 0.00016 -0.00053
Br16 -0.00519 0.00010 -0.00099
Br17 0.00078 -0.00145 -0.00057
Br18 0.00048 0.00169 0.00039
Br19 0.00012 -0.00107 0.00082
Br20 -0.00031 0.00046 0.00062
Br21 0.00000 0.00378 0.00047
Br22 0.03231 -0.00551 0.00788
Br23 0.00046 0.00164 -0.00143
Br24 0.00032 0.00161 0.00114
Br25 0.00044 -0.00076 0.00063
Br26 -0.00008 -0.00102 -0.00294
Br27 -0.00175 -0.00031 0.00041
Br28 -0.00063 0.00091 0.00085
Br29 0.00148 0.00015 0.00079
Br30 0.00036 0.00238 0.00163
Br31 0.00200 0.00234 -0.00201
Br32 0.00004 -0.00128 -0.00103
Pb1 0.00089 -0.00032 -0.00182
Pb2 -0.00274 0.00047 0.00230
Pb3 0.00135 0.00011 -0.00031
Pb4 -0.00108 -0.00381 0.00249
Pb5 0.00018 -0.00305 -0.00302
Pb6 -0.00088 0.00116 0.00363
Pb7 0.00204 0.00155 0.00038
Pb8 -0.00220 -0.00135 0.00213
Pb9 -0.00562 -0.00970 -0.01237
Pb10 -0.00091 -0.00089 -0.00246
Pb11 -0.00457 0.00700 0.00256

Br22 moved by -0.00646 0.01354 -0.00001
O1 0.00046 -0.00136 -0.00068
O2 0.00181 0.00762 -0.00523
O3 -0.00021 -0.00230 0.00287
O4 0.00061 0.00301 -0.00171
K1 -0.00132 -0.00085 -0.00109
K2 0.00133 -0.00079 -0.00082
K3 0.00044 -0.00052 0.00022
K4 -0.00010 0.00162 0.00225
K5 -0.00131 -0.00111 -0.00110
K6 -0.00031 -0.00022 -0.00128
K7 0.00061 0.00091 0.00026
K8 0.00034 0.00259 -0.00166
K9 0.00009 -0.00100 -0.00063
K10 -0.00043 0.00015 0.00197
K11 0.00110 -0.00020 -0.00044
K12 0.00195 -0.00303 0.00030
K13 -0.00191 0.00148 0.00177
K14 -0.00064 -0.00182 0.00013
K15 -0.00046 0.00040 0.00124
K16 0.00049 0.00112 0.00116
Ca1 -0.00124 0.00050 0.00083
Br1 -0.00129 -0.00151 -0.00041
Br2 -0.00250 0.00737 -0.00694
Br3 0.00148 0.00020 0.00076
Br4 0.00067 0.00211 0.00087
Br5 -0.00047 0.00093 0.00067
Br6 0.00099 -0.00129 -0.00054
Br7 0.00160 0.00125 0.00002
Br8 -0.00003 0.00093 0.00027
Br9 -0.00028 0.00069 -0.00034
Br10 0.00043 0.00012 -0.00153
Br11 -0.00136 -0.00019 -0.00068
Br12 0.00046 -0.00135 -0.00048
Br13 -0.00003 0.00056 0.00002
Br14 -0.00052 0.00083 0.00052
Br15 0.00087 -0.00014 -0.00070
Br16 -0.00361 -0.00042 -0.00120
Br17 0.00079 -0.00104 0.00002
Br18 0.00043 0.00137 0.00024
Br19 0.00022 -0.00068 0.00072
Br20 -0.00027 0.00055 0.00088
Br21 0.00068 0.01309 0.00195
Br22 0.01674 -0.04094 0.00674
Br23 0.00043 0.00158 -0.00116
Br24 0.00000 0.00182 0.00105
Br25 0.00156 0.00088 0.00013
Br26 0.00006 -0.00180 -0.00085
Br27 -0.00128 -0.00042 0.00027
Br28 -0.00280 -0.00109 0.00141
Br29 0.00059 0.00104 0.00307
Br30 0.00012 0.00210 0.00120
Br31 -0.00019 0.00341 -0.00553
Br32 0.00006 -0.00134 -0.00083
Pb1 0.00060 -0.00007 -0.00227
Pb2 -0.00267 0.00062 0.00191
Pb3 -0.00215 -0.00251 0.00111
Pb4 -0.00121 -0.00389 0.00230
Pb5 0.00042 -0.00431 -0.00259
Pb6 -0.00016 0.00176 0.00377
Pb7 0.00265 0.00339 -0.00059
Pb8 -0.00415 0.00008 0.00444
Pb9 -0.00324 -0.00347 -0.00421
Pb10 -0.00002 -0.00127 -0.00336
Pb11 -0.00493 0.01487 0.00149

Br22 moved by 0.00646 -0.01354 0.00001
O1 0.00068 -0.00149 -0.00050
O2 0.00217 0.00966 -0.00379
O3 -0.00055 -0.00283 0.00281
O4 0.00072 0.00315 -0.00198
K1 -0.00064 -0.00010 -0.00120
K2 0.00076 -0.00082 -0.00058
K3 0.00003 -0.00049 0.00106
K4 0.00026 -0.00035 0.00114
K5 0.00069 -0.00049 -0.00052
K6 -0.00038 -0.00021 -0.00122
K7 0.00057 0.00097 0.00023
K8 -0.00110 -0.00083 0.00100
K9 0.00061 -0.00102 -0.00018
K10 0.00212 -0.00084 0.00026
K11 -0.00047 0.00091 0.00078
K12 0.00247 -0.00183 -0.00161
K13 -0.00185 0.00138 0.00176
K14 -0.00003 -0.00158 0.00032
K15 0.00029 -0.00197 -0.00001
K16 0.00072 0.00052 0.00024
Ca1 -0.00126 0.00038 0.00107
Br1 -0.00038 -0.00022 0.00015
Br2 0.00124 -0.00513 0.00497
Br3 -0.00136 -0.00001 -0.00479
Br4 0.00082 0.00175 0.00021
Br5 -0.00096 0.00054 0.00092
Br6 0.00063 -0.00124 -0.00047
Br7 -0.00311 0.00014 0.00140
Br8 0.00089 0.00036 0.00014
Br9 -0.00061 0.00117 -0.00083
Br10 -0.00002 -0.00050 -0.00185
Br11 -0.00085 0.00011 -0.00021
Br12 0.00072 -0.00158 0.00009
Br13 -0.00073 -0.00013 0.00023
Br14 -0.00064 -0.00010 0.00051
Br15 0.00077 0.00022 -0.00070
Br16 0.00217 -0.00151 -0.00084
Br17 0.00073 -0.00146 -0.00066
Br18 0.00069 0.00162 -0.00017
Br19 -0.00009 -0.00064 0.00113
Br20 -0.00015 0.00055 0.00079
Br21 -0.00045 -0.01170 -0.00231
Br22 -0.01863 0.03846 -0.00517
Br23 0.00035 0.00175 -0.00132
Br24 0.00082 0.00079 0.00142
Br25 -0.00055 -0.00106 0.00067
Br26 0.00011 -0.00175 -0.00042
Br27 -0.00057 -0.00001 0.00054
Br28 0.00185 0.00092 0.00009
Br29 0.00039 -0.00135 -0.00304
Br30 0.00094 0.00085 0.00122
Br31 0.00191 -0.00080 0.00360
Br32 0.00033 -0.00137 -0.00075
Pb1 -0.00027 -0.00004 -0.00140
Pb2 -0.00315 0.00080 0.00179
Pb3 -0.00070 0.00076 0.00029
Pb4 -0.00076 -0.00391 0.00240
Pb5 0.00090 0.00068 -0.00281
Pb6 0.00007 0.00090 0.00267
Pb7 0.00055 0.00413 -0.00130
Pb8 -0.00725 -0.00113 0.00288
Pb9 0.00982 -0.00836 0.00122
Pb10 -0.00181 0.00005 -0.00135
Pb11 0.01052 -0.01465 0.00201

Br22 moved by -0.00284 -0.00418 0.01412
O1 0.00070 -0.00157 0.00040
O2 0.00282 0.00694 -0.00627
O3 -0.00098 -0.00263 -0.00026
O4 0.00033 0.00287 -0.00114
K1 -0.00087 -0.00045 -0.00083
K2 0.00099 -0.00084 -0.00082
K3 0.00033 -0.00058 0.00019
K4 0.00128 0.00103 0.00334
K5 -0.00035 -0.00094 -0.00054
K6 -0.00030 -0.00021 -0.00166
K7 0.00063 0.00095 -0.00012
K8 -0.00262 -0.00056 0.00336
K9 0.00023 -0.00105 -0.00084
K10 -0.00498 -0.00329 0.00764
K11 -0.00003 0.00039 -0.00003
K12 0.00220 -0.00221 -0.00033
K13 -0.00186 0.00146 0.00147
K14 -0.00043 -0.00180 -0.00012
K15 -0.00030 -0.00089 0.00150
K16 0.00057 0.00082 0.00000
Ca1 -0.00134 0.00039 0.00018
Br1 0.00022 0.00062 -0.00040
Br2 0.00149 -0.00473 0.00309
Br3 0.00037 0.00300 -0.00052
Br4 0.00067 0.00206 0.00111
Br5 -0.00088 0.00062 0.00105
Br6 0.00071 -0.00135 -0.00004
Br7 -0.00084 -0.00082 -0.00003
Br8 0.00043 0.00068 0.00012
Br9 -0.00035 0.00096 -0.00020
Br10 -0.00007 -0.00027 -0.00195
Br11 -0.00090 0.00000 -0.00014
Br12 0.00086 -0.00153 0.00047
Br13 -0.00052 -0.00006 0.00016
Br14 -0.00054 0.00052 0.00070
Br15 0.00051 0.00011 -0.00013
Br16 -0.00141 -0.00070 -0.00157
Br17 0.00078 -0.00101 0.00015
Br18 0.00047 0.00155 0.00046
Br19 -0.00001 -0.00068 0.00119
Br20 -0.00019 0.00059 0.00115
Br21 0.00022 0.00089 -0.00035
Br22 -0.00252 0.01209 -0.03192
Br23 0.00041 0.00168 -0.00084
Br24 0.00041 0.00109 0.00155
Br25 -0.00015 -0.00055 -0.00005
Br26 0.00014 -0.00199 0.00022
Br27 -0.00094 -0.00023 0.00028
Br28 -0.00112 0.00073 0.00025
Br29 0.00048 0.00128 0.00226
Br30 0.00065 0.00114 0.00043
Br31 0.00344 -0.00359 0.00340
Br32 0.00033 -0.00134 -0.00047
Pb1 0.00030 -0.00001 -0.00243
Pb2 -0.00305 0.00069 0.00092
Pb3 -0.00102 -0.00117 0.00214
Pb4 -0.00072 -0.00386 0.00150
Pb5 0.00143 -0.00068 -0.00237
Pb6 0.00001 0.00130 0.00186
Pb7 0.00051 0.00427 -0.00058
Pb8 -0.00563 -0.00038 0.00532
Pb9 0.00801 -0.00410 0.00778
Pb10 -0.00039 -0.00093 -0.00319
Pb11 0.00235 -0.00371 0.00451

Br22 moved by 0.00284 0.00418 -0.01412
O1 0.00044 -0.00128 -0.00157
O2 0.00117 0.01029 -0.00278
O3 0.00027 -0.00248 0.00591
O4 0.00100 0.00329 -0.00255
K1 -0.00109 -0.00050 -0.00145
K2 0.00109 -0.00078 -0.00057
K3 0.00014 -0.00043 0.00109
K4 -0.00112 0.00024 0.00006
K5 -0.00028 -0.00065 -0.00108
K6 -0.00040 -0.00022 -0.00084
K7 0.00055 0.00093 0.00061
K8 0.00167 0.00222 -0.00378
K9 0.00046 -0.00097 0.00002
K10 0.00710 0.00279 -0.00577
K11 0.00066 0.00031 0.00034
K12 0.00221 -0.00264 -0.00095
K13 -0.00190 0.00140 0.00206
K14 -0.00024 -0.00160 0.00057
K15 0.00033 -0.00103 -0.00035
K16 0.00064 0.00082 0.00139
Ca1 -0.00116 0.00049 0.00171
Br1 -0.00186 -0.00233 0.00013
Br2 -0.00278 0.00702 -0.00501
Br3 -0.00025 -0.00288 -0.00351
Br4 0.00082 0.00181 -0.00002
Br5 -0.00055 0.00085 0.00054
Br6 0.00091 -0.00118 -0.00097
Br7 -0.00065 0.00219 0.00144
Br8 0.00043 0.00061 0.00027
Br9 -0.00054 0.00090 -0.00097
Br10 0.00050 -0.00009 -0.00143
Br11 -0.00132 -0.00007 -0.00075
Br12 0.00033 -0.00139 -0.00085
Br13 -0.00025 0.00049 0.00009
Br14 -0.00062 0.00020 0.00033
Br15 0.00113 -0.00004 -0.00128
Br16 0.00000 -0.00121 -0.00047
Br17 0.00075 -0.00149 -0.00079
Br18 0.00064 0.00144 -0.00038
Br19 0.00014 -0.00064 0.00067
Br20 -0.00022 0.00051 0.00053
Br21 0.00003 0.00079 0.00004
Br22 0.00057 -0.01589 0.03337
Br23 0.00037 0.00164 -0.00164
Br24 0.00041 0.00151 0.00093
Br25 0.00116 0.00037 0.00085
Br26 0.00004 -0.00156 -0.00147
Br27 -0.00091 -0.00020 0.00053
Br28 0.00015 -0.00092 0.00126
Br29 0.00050 -0.00156 -0.00220
Br30 0.00040 0.00179 0.00199
Br31 -0.00166 0.00609 -0.00529
Br32 0.00006 -0.00138 -0.00112
Pb1 0.00003 -0.00011 -0.00124
Pb2 -0.00277 0.00072 0.00277
Pb3 -0.00189 -0.00064 -0.00073
Pb4 -0.00126 -0.00395 0.00320
Pb5 -0.00011 -0.00294 -0.00304
Pb6 -0.00010 0.00136 0.00457
Pb7 0.00267 0.00326 -0.00130
Pb8 -0.00578 -0.00065 0.00202
Pb9 -0.00141 -0.00772 -0.01077
Pb10 -0.00143 -0.00029 -0.00152
Pb11 0.00280 0.00540 -0.00081

Br23 moved by 0.01500 0.00000 0.00001
O1 0.00130 -0.00202 -0.00074
O2 0.00202 0.00844 -0.00435
O3 -0.00031 -0.00265 0.00290
O4 0.00205 0.00293 -0.00245
K1 -0.00067 -0.00043 -0.00117
K2 0.00091 -0.00066 -0.00033
K3 0.00330 -0.00160 0.00200
K4 0.00022 0.00056 0.00204
K5 -0.00026 -0.00089 -0.00071
K6 -0.00060 -0.00030 -0.00138
K7 0.00843 0.00136 -0.00148
K8 -0.00038 0.00076 -0.00028
K9 0.00470 0.00180 -0.00301
K10 0.00093 -0.00048 0.00073
K11 0.00032 0.00073 0.00026
K12 0.00203 -0.00238 -0.00048
K13 -0.00059 0.00164 0.00147
K14 0.00113 -0.00177 0.00000
K15 -0.00001 -0.00096 0.00054
K16 0.00190 0.00147 0.00118
Ca1 -0.00017 0.00140 0.00073
Br1 -0.00087 -0.00093 -0.00026
Br2 -0.00075 0.00103 -0.00090
Br3 -0.00030 0.00012 -0.00205
Br4 0.00177 0.00186 0.00054
Br5 -0.00067 0.00093 0.00087
Br6 0.00193 0.00012 -0.00067
Br7 -0.00077 0.00073 0.00063
Br8 0.00078 0.00063 0.00039
Br9 -0.00038 0.00263 0.00009
Br10 0.00064 -0.00024 -0.00165
Br11 0.00171 -0.00075 -0.00267
Br12 0.00152 -0.00086 -0.00019
Br13 -0.00001 0.00041 -0.00021
Br14 0.00042 0.00037 0.00233
Br15 0.00467 0.00143 0.00198
Br16 -0.00064 -0.00097 -0.00106
Br17 0.00048 -0.00112 -0.00025
Br18 0.00082 0.00180 -0.00005
Br19 -0.00007 -0.00021 -0.00050
Br20 0.00108 -0.00249 -0.00029
Br21 0.00014 0.00079 -0.00017
Br22 -0.00091 -0.00179 0.00070
Br23 -0.02574 -0.00173 0.00225
Br24 0.00079 0.00095 0.00155
Br25 0.00051 -0.00007 0.00042
Br26 0.00004 -0.00190 -0.00073
Br27 -0.00099 -0.00029 0.00046
Br28 -0.00039 -0.00016 0.00096
Br29 0.00044 0.00001 0.00018
Br30 0.00053 0.00142 0.00130
Br31 0.00099 0.00133 -0.00103
Br32 0.00043 -0.00210 -0.00065
Pb1 -0.00309 0.00022 -0.00183
Pb2 -0.00559 0.00183 0.00177
Pb3 -0.00151 -0.00087 0.00080
Pb4 -0.00233 -0.00451 0.00262
Pb5 0.00037 -0.00199 -0.00299
Pb6 -0.00065 0.00022 0.00319
Pb7 0.00134 0.00425 -0.00123
Pb8 -0.00587 -0.00049 0.00357
Pb9 0.00333 -0.00587 -0.00150
Pb10 -0.00207 -0.00154 -0.00305
Pb11 0.00266 0.00082 0.00188

Br23 moved by -0.01500 0.00000 -0.00001
O1 -0.00016 -0.00082 -0.00043
O2 0.00199 0.00877 -0.00470
O3 -0.00039 -0.00246 0.00275
O4 -0.00072 0.00324 -0.00124
K1 -0.00129 -0.00052 -0.00112
K2 0.00118 -0.00096 -0.00107
K3 -0.00274 0.00048 -0.00061
K4 -0.00005 0.00071 0.00135
K5 -0.00037 -0.00070 -0.00091
K6 -0.00009 -0.00014 -0.00112
K7 -0.00666 0.00060 0.00178
K8 -0.00037 0.00099 -0.00038
K9 -0.00418 -0.00401 0.00236
K10 0.00079 -0.00021 0.00148
K11 0.00031 -0.00002 0.00006
K12 0.00238 -0.00248 -0.00081
K13 -0.00317 0.00122 0.00206
K14 -0.00181 -0.00162 0.00047
K15 0.00002 -0.00093 0.00063
K16 -0.00070 0.00014 0.00019
Ca1 -0.00234 -0.00054 0.00115
Br1 -0.00077 -0.00078 -0.00001
Br2 -0.00048 0.00111 -0.00093
Br3 0.00043 0.00004 -0.00197
Br4 -0.00028 0.00200 0.00054
Br5 -0.00076 0.00054 0.00072
Br6 -0.00032 -0.00264 -0.00034
Br7 -0.00071 0.00065 0.00078
Br8 0.00008 0.00066 0.00001
Br9 -0.00051 -0.00077 -0.00126
Br10 -0.00022 -0.00013 -0.00173
Br11 -0.00395 0.00069 0.00183
Br12 -0.00032 -0.00205 -0.00020
Br13 -0.00075 0.00001 0.00046
Br14 -0.00158 0.00036 -0.00132
Br15 -0.00298 -0.00132 -0.00333
Br16 -0.00077 -0.00095 -0.00098
Br17 0.00105 -0.00137 -0.00039
Br18 0.00029 0.00118 0.00013
Br19 0.00019 -0.00111 0.00236
Br20 -0.00148 0.00355 0.00195
Br21 0.00011 0.00083 -0.00015
Br22 -0.00077 -0.00181 0.00067
Br23 0.02598 0.00526 -0.00486
Br24 0.00003 0.00165 0.00092
Br25 0.00049 -0.00011 0.00038
Br26 0.00013 -0.00165 -0.00052
Br27 -0.00085 -0.00014 0.00035
Br28 -0.00059 -0.00003 0.00054
Br29 0.00054 -0.00032 -0.00017
Br30 0.00052 0.00151 0.00112
Br31 0.00072 0.00132 -0.00099
Br32 -0.00003 -0.00062 -0.00093
Pb1 0.00342 -0.00034 -0.00185
Pb2 -0.00022 -0.00043 0.00192
Pb3 -0.00138 -0.00093 0.00061
Pb4 0.00036 -0.00331 0.00208
Pb5 0.00096 -0.00163 -0.00242
Pb6 0.00057 0.00244 0.00324
Pb7 0.00185 0.00329 -0.00066
Pb8 -0.00555 -0.00055 0.00376
Pb9 0.00315 -0.00598 -0.00148
Pb10 0.00025 0.00032 -0.00166
Pb11 0.00252 0.00078 0.00186

Br23 moved by -0.00646 0.01354 -0.00001
O1 0.00024 -0.00014 -0.00068
O2 0.00191 0.00878 -0.00466
O3 -0.00038 -0.00250 0.00287
O4 -0.00014 0.00314 -0.00144
K1 -0.00107 -0.00038 -0.00103
K2 0.00123 -0.00110 -0.00119
K3 -0.00193 0.00207 -0.00077
K4 -0.00005 0.00086 0.00144
K5 -0.00048 -0.00090 -0.00064
K6 -0.00014 -0.00088 -0.00107
K7 -0.00208 0.00239 0.00073
K8 -0.00043 0.00083 -0.00030
K9 0.00076 0.00118 -0.00116
K10 0.00076 -0.00025 0.00103
K11 0.00063 -0.00020 0.00002
K12 0.00219 -0.00236 -0.00060
K13 -0.00222 0.00135 0.00304
K14 -0.00108 0.00112 0.00263
K15 0.00003 -0.00094 0.00048
K16 0.00060 0.00703 0.00459
Ca1 -0.00111 -0.00278 0.00090
Br1 -0.00091 -0.00087 0.00024
Br2 -0.00062 0.00146 -0.00038
Br3 0.00009 -0.00001 -0.00274
Br4 0.00058 0.00152 0.00037
Br5 -0.00059 0.00104 0.00094
Br6 0.00307 -0.00023 -0.00082
Br7 -0.00066 0.00070 0.00059
Br8 0.00037 0.00057 0.00032
Br9 0.00079 0.00292 0.00029
Br10 0.00006 0.00001 -0.00149
Br11 -0.00343 -0.00011 0.00131
Br12 -0.00007 -0.00145 -0.00048
Br13 -0.00025 0.00013 0.00006
Br14 -0.00135 -0.00037 -0.00058
Br15 0.00054 -0.00093 -0.00114
Br16 -0.00076 -0.00094 -0.00097
Br17 0.00100 0.00015 -0.00065
Br18 0.00048 0.00176 0.00009
Br19 0.00054 -0.00128 0.00056
Br20 -0.00324 0.00415 0.00258
Br21 0.00008 0.00091 -0.00019
Br22 -0.00079 -0.00188 0.00068
Br23 0.00824 -0.01753 -0.00837
Br24 -0.00016 0.00188 0.00084
Br25 0.00052 -0.00006 0.00042
Br26 0.00034 -0.00125 -0.00043
Br27 -0.00106 -0.00009 0.00009
Br28 -0.00065 -0.00015 0.00067
Br29 0.00063 -0.00024 0.00009
Br30 0.00049 0.00150 0.00117
Br31 0.00082 0.00134 -0.00112
Br32 -0.00128 0.00019 -0.00101
Pb1 0.00145 0.00043 -0.00161
Pb2 -0.00036 0.00029 0.00206
Pb3 -0.00140 -0.00098 0.00042
Pb4 -0.00147 -0.00461 0.00173
Pb5 0.00087 -0.00221 -0.00249
Pb6 -0.00062 0.00011 0.00370
Pb7 0.00191 0.00342 -0.00077
Pb8 -0.00557 -0.00052 0.00380
Pb9 0.00325 -0.00606 -0.00162
Pb10 -0.00089 0.00026 -0.00269
Pb11 0.00276 0.00075 0.00233

Br23 moved by 0.00646 -0.01354 0.00001
O1 0.00089 -0.00271 -0.00049
O2 0.00209 0.00842 -0.00439
O3 -0.00032 -0.00261 0.00278
O4 0.00146 0.00301 -0.00225
K1 -0.00089 -0.00057 -0.00126
K2 0.00085 -0.00051 -0.00020
K3 0.00257 -0.00323 0.00223
K4 0.00022 0.00041 0.00195
K5 -0.00014 -0.00069 -0.00098
K6 -0.00056 0.00044 -0.00143
K7 0.00329 -0.00048 -0.00025
K8 -0.00032 0.00093 -0.00036
K9 -0.00008 -0.00319 0.00034
K10 0.00096 -0.00044 0.00119
K11 0.00001 0.00091 0.00029
K12 0.00222 -0.00249 -0.00069
K13 -0.00156 0.00160 0.00043
K14 0.00040 -0.00456 -0.00229
K15 -0.00002 -0.00095 0.00068
K16 0.00066 -0.00513 -0.00296
Ca1 -0.00138 0.00366 0.00100
Br1 -0.00074 -0.00083 -0.00051
Br2 -0.00061 0.00068 -0.00144
Br3 0.00003 0.00017 -0.00128
Br4 0.00092 0.00234 0.00071
Br5 -0.00084 0.00043 0.00065
Br6 -0.00144 -0.00230 -0.00020
Br7 -0.00082 0.00067 0.00082
Br8 0.00048 0.00072 0.00007
Br9 -0.00170 -0.00107 -0.00147
Br10 0.00036 -0.00038 -0.00189
Br11 0.00120 0.00003 -0.00217
Br12 0.00125 -0.00147 0.00010
Br13 -0.00051 0.00030 0.00019
Br14 0.00020 0.00109 0.00161
Br15 0.00107 0.00099 -0.00028
Br16 -0.00066 -0.00098 -0.00107
Br17 0.00051 -0.00265 0.00002
Br18 0.00063 0.00123 -0.00001
Br19 -0.00041 -0.00004 0.00132
Br20 0.00290 -0.00312 -0.00095
Br21 0.00016 0.00072 -0.00013
Br22 -0.00090 -0.00172 0.00069
Br23 -0.00771 0.02071 0.00567
Br24 0.00098 0.00072 0.00164
Br25 0.00048 -0.00012 0.00038
Br26 -0.00017 -0.00230 -0.00081
Br27 -0.00079 -0.00034 0.00071
Br28 -0.00033 -0.00003 0.00083
Br29 0.00034 -0.00007 -0.00008
Br30 0.00056 0.00143 0.00124
Br31 0.00089 0.00130 -0.00090
Br32 0.00166 -0.00289 -0.00057
Pb1 -0.00111 -0.00054 -0.00206
Pb2 -0.00544 0.00113 0.00164
Pb3 -0.00149 -0.00082 0.00100
Pb4 -0.00050 -0.00319 0.00297
Pb5 0.00046 -0.00141 -0.00292
Pb6 0.00054 0.00256 0.00274
Pb7 0.00128 0.00413 -0.00112
Pb8 -0.00585 -0.00051 0.00355
Pb9 0.00323 -0.00579 -0.00137
Pb10 -0.00094 -0.00149 -0.00203
Pb11 0.00242 0.00085 0.00141

Br23 moved by -0.00284 -0.00418 0.01412
O1 0.00045 -0.00146 -0.00157
O2 0.00180 0.00821 -0.00354
O3 -0.00054 -0.00259 0.00333
O4 0.00105 0.00380 -0.00339
K1 -0.00116 -0.00050 -0.00204
K2 0.00106 -0.00083 -0.00086
K3 0.00116 -0.00181 0.00352
K4 0.00023 0.00056 0.00097
K5 -0.00020 -0.00049 -0.00121
K6 -0.00028 0.00003 -0.00067
K7 -0.00232 0.00023 0.00276
K8 -0.00029 0.00106 -0.00078
K9 -0.00376 -0.00478 0.00412
K10 0.00071 -0.00046 0.00069
K11 0.00030 0.00015 0.00014
K12 0.00257 -0.00247 -0.00134
K13 -0.00256 0.00255 0.00204
K14 -0.00082 -0.00034 0.00513
K15 0.00000 -0.00100 0.00014
K16 0.00066 0.00322 0.00437
Ca1 -0.00180 0.00059 0.00216
Br1 -0.00103 -0.00048 0.00083
Br2 -0.00057 0.00125 -0.00053
Br3 0.00072 -0.00039 0.00018
Br4 0.00035 0.00188 -0.00040
Br5 -0.00067 0.00070 0.00076
Br6 -0.00083 -0.00242 -0.00118
Br7 -0.00104 0.00051 0.00144
Br8 0.00042 0.00070 0.00035
Br9 -0.00053 0.00066 -0.00152
Br10 0.00001 0.00006 -0.00121
Br11 -0.00390 0.00098 0.00097
Br12 0.00012 -0.00188 -0.00039
Br13 -0.00081 0.00001 0.00061
Br14 0.00142 0.00064 0.00204
Br15 0.00263 0.00097 -0.00054
Br16 -0.00070 -0.00095 -0.00068
Br17 0.00079 -0.00246 -0.00068
Br18 0.00051 0.00146 0.00001
Br19 -0.00135 -0.00152 0.00420
Br20 -0.00062 0.00169 -0.00003
Br21 0.00010 0.00065 0.00016
Br22 -0.00066 -0.00161 0.00117
Br23 0.00965 0.00309 -0.02623
Br24 0.00084 0.00098 0.00138
Br25 0.00066 -0.00017 0.00079
Br26 0.00011 -0.00171 -0.00066
Br27 -0.00061 -0.00040 0.00096
Br28 -0.00025 -0.00002 0.00123
Br29 0.00063 0.00007 0.00018
Br30 0.00054 0.00158 0.00184
Br31 0.00081 0.00127 -0.00036
Br32 0.00055 -0.00153 -0.00149
Pb1 0.00099 -0.00016 -0.00100
Pb2 -0.00330 0.00061 0.00373
Pb3 -0.00133 -0.00085 -0.00042
Pb4 -0.00047 -0.00402 0.00392
Pb5 0.00061 -0.00164 -0.00337
Pb6 0.00068 0.00194 0.00341
Pb7 0.00114 0.00432 -0.00206
Pb8 -0.00569 -0.00066 0.00268
Pb9 0.00316 -0.00612 -0.00222
Pb10 -0.00152 -0.00157 -0.00174
Pb11 0.00220 0.00089 -0.00009

Br23 moved by 0.00284 0.00418 -0.01412
O1 0.00070 -0.00139 0.00040
O2 0.00220 0.00900 -0.00551
O3 -0.00017 -0.00252 0.00231
O4 0.00028 0.00236 -0.00030
K1 -0.00079 -0.00045 -0.00024
K2 0.00102 -0.00078 -0.00054
K3 -0.00057 0.00070 -0.00214
K4 -0.00006 0.00071 0.00242
K5 -0.00043 -0.00110 -0.00041
K6 -0.00041 -0.00047 -0.00183
K7 0.00364 0.00166 -0.00229
K8 -0.00046 0.00069 0.00012
K9 0.00417 0.00252 -0.00476
K10 0.00101 -0.00023 0.00153
K11 0.00033 0.00056 0.00019
K12 0.00184 -0.00239 0.00005
K13 -0.00121 0.00040 0.00141
K14 0.00015 -0.00323 -0.00493
K15 0.00001 -0.00089 0.00103
K16 0.00056 -0.00151 -0.00296
Ca1 -0.00071 0.00028 -0.00027
Br1 -0.00061 -0.00123 -0.00110
Br2 -0.00066 0.00089 -0.00130
Br3 -0.00058 0.00054 -0.00418
Br4 0.00115 0.00199 0.00148
Br5 -0.00076 0.00077 0.00083
Br6 0.00245 -0.00012 0.00017
Br7 -0.00044 0.00087 -0.00003
Br8 0.00044 0.00059 0.00005
Br9 -0.00035 0.00122 0.00035
Br10 0.00041 -0.00043 -0.00217
Br11 0.00165 -0.00104 -0.00185
Br12 0.00107 -0.00104 0.00001
Br13 0.00004 0.00041 -0.00036
Br14 -0.00260 0.00008 -0.00103
Br15 -0.00099 -0.00089 -0.00088
Br16 -0.00072 -0.00097 -0.00135
Br17 0.00074 -0.00004 0.00004
Br18 0.00060 0.00153 0.00008
Br19 0.00151 0.00022 -0.00241
Br20 0.00020 -0.00058 0.00172
Br21 0.00014 0.00098 -0.00048
Br22 -0.00103 -0.00199 0.00021
Br23 -0.00880 0.00052 0.02386
Br24 -0.00002 0.00162 0.00109
Br25 0.00034 -0.00001 0.00001
Br26 0.00006 -0.00185 -0.00058
Br27 -0.00124 -0.00003 -0.00016
Br28 -0.00073 -0.00016 0.00027
Br29 0.00035 -0.00038 -0.00017
Br30 0.00051 0.00135 0.00057
Br31 0.00090 0.00137 -0.00165
Br32 -0.00015 -0.00119 -0.00009
Pb1 -0.00065 0.00004 -0.00267
Pb2 -0.00253 0.00082 -0.00003
Pb3 -0.00157 -0.00095 0.00184
Pb4 -0.00150 -0.00378 0.00078
Pb5 0.00072 -0.00197 -0.00204
Pb6 -0.00077 0.00072 0.00301
Pb7 0.00206 0.00323 0.00017
Pb8 -0.00573 -0.00038 0.00466
Pb9 0.00332 -0.00573 -0.00077
Pb10 -0.00030 0.00035 -0.00299
Pb11 0.00296 0.00071 0.00382

Br24 moved by 0.01500 0.00000 0.00001
O1 0.00137 -0.00086 -0.00069
O2 0.00190 0.00878 -0.00463
O3 -0.00038 -0.00308 0.00280
O4 0.00092 0.00307 -0.00237
K1 -0.00117 -0.00069 -0.00170
K2 0.00112 -0.00088 -0.00107
K3 0.00820 -0.00798 0.00419
K4 -0.00017 0.00055 0.00177
K5 -0.00181 -0.00105 -0.00044
K6 0.00547 -0.00181 -0.00869
K7 0.00078 0.00137 -0.00001
K8 -0.00042 0.00090 -0.00043
K9 -0.00054 -0.00105 -0.00008
K10 0.00076 0.00050 0.00130
K11 0.00437 0.00396 -0.00081
K12 0.00211 -0.00246 -0.00064
K13 -0.00171 0.00140 0.00139
K14 -0.00052 -0.00166 -0.00016
K15 0.00041 -0.00072 0.00035
K16 0.00111 0.00129 0.00114
Ca1 -0.00245 -0.00029 -0.00081
Br1 -0.00065 -0.00095 0.00025
Br2 -0.00220 -0.00057 -0.00141
Br3 0.00047 -0.00012 -0.00288
Br4 0.00081 0.00247 0.00013
Br5 0.00691 -0.00337 0.00112
Br6 0.00100 -0.00149 -0.00054
Br7 -0.00022 0.00079 0.00064
Br8 0.00040 0.00062 0.00038
Br9 -0.00001 0.00090 -0.00026
Br10 0.00082 -0.00008 -0.00217
Br11 -0.00100 0.00046 -0.00067
Br12 0.00069 -0.00142 0.00012
Br13 0.00113 0.00218 -0.00019
Br14 -0.00051 0.00034 0.00077
Br15 0.00053 -0.00071 -0.00099
Br16 -0.00032 -0.00134 -0.00085
Br17 0.00419 -0.00028 0.00046
Br18 0.00050 0.00143 -0.00006
Br19 0.00009 -0.00070 0.00119
Br20 -0.00002 0.00040 0.00218
Br21 0.00060 0.00080 -0.00133
Br22 -0.00075 -0.00221 0.00059
Br23 0.00076 0.00122 -0.00084
Br24 -0.04637 0.01381 -0.01723
Br25 0.00461 -0.00290 0.00289
Br26 0.00017 -0.00140 -0.00002
Br27 -0.00080 -0.00010 0.00055
Br28 -0.00154 -0.00087 -0.00047
Br29 0.00044 -0.00017 0.00023
Br30 -0.00050 0.00263 0.00392
Br31 0.00070 0.00128 -0.00105
Br32 0.00048 0.00061 0.00114
Pb1 0.00070 -0.00110 -0.00129
Pb2 -0.00379 0.00008 0.00176
Pb3 -0.00331 -0.00007 0.00078
Pb4 -0.00250 -0.00403 0.00290
Pb5 0.01770 -0.00430 0.01575
Pb6 -0.00018 0.00124 0.00293
Pb7 0.00195 0.00282 -0.00184
Pb8 -0.00504 -0.00061 0.00418
Pb9 0.00339 -0.00553 -0.00184
Pb10 -0.00099 -0.00058 -0.00259
Pb11 0.00230 0.00153 0.00322

Br24 moved by -0.01500 0.00000 -0.00001
O1 -0.00022 -0.00200 -0.00049
O2 0.00210 0.00843 -0.00443
O3 -0.00034 -0.00203 0.00285
O4 0.00042 0.00307 -0.00133
K1 -0.00078 -0.00026 -0.00059
K2 0.00096 -0.00074 -0.00032
K3 -0.00801 0.00735 -0.00308
K4 0.00034 0.00072 0.00162
K5 0.00118 -0.00054 -0.00118
K6 -0.00610 0.00133 0.00595
K7 0.00039 0.00052 0.00050
K8 -0.00032 0.00085 -0.00023
K9 0.00125 -0.00098 -0.00073
K10 0.00096 -0.00119 0.00091
K11 -0.00389 -0.00348 0.00120
K12 0.00230 -0.00240 -0.00066
K13 -0.00204 0.00145 0.00214
K14 -0.00015 -0.00174 0.00062
K15 -0.00040 -0.00117 0.00081
K16 0.00011 0.00033 0.00025
Ca1 -0.00006 0.00117 0.00271
Br1 -0.00099 -0.00075 -0.00052
Br2 0.00096 0.00272 -0.00043
Br3 -0.00034 0.00029 -0.00113
Br4 0.00068 0.00139 0.00095
Br5 -0.00813 0.00472 0.00050
Br6 0.00061 -0.00104 -0.00047
Br7 -0.00126 0.00058 0.00077
Br8 0.00045 0.00067 0.00002
Br9 -0.00089 0.00097 -0.00092
Br10 -0.00040 -0.00029 -0.00121
Br11 -0.00122 -0.00054 -0.00022
Br12 0.00050 -0.00151 -0.00050
Br13 -0.00188 -0.00176 0.00046
Br14 -0.00065 0.00038 0.00026
Br15 0.00112 0.00079 -0.00041
Br16 -0.00109 -0.00058 -0.00119
Br17 -0.00276 -0.00223 -0.00112
Br18 0.00061 0.00156 0.00014
Br19 0.00004 -0.00062 0.00067
Br20 -0.00039 0.00070 -0.00051
Br21 -0.00036 0.00082 0.00102
Br22 -0.00093 -0.00139 0.00078
Br23 0.00001 0.00212 -0.00164
Br24 0.04688 -0.01099 0.01912
Br25 -0.00360 0.00272 -0.00209
Br26 0.00000 -0.00215 -0.00123
Br27 -0.00105 -0.00033 0.00025
Br28 0.00057 0.00066 0.00194
Br29 0.00053 -0.00015 -0.00022
Br30 0.00154 0.00031 -0.00149
Br31 0.00101 0.00136 -0.00097
Br32 -0.00006 -0.00332 -0.00272
Pb1 -0.00036 0.00101 -0.00239
Pb2 -0.00204 0.00134 0.00193
Pb3 0.00041 -0.00173 0.00063
Pb4 0.00053 -0.00376 0.00181
Pb5 -0.01586 0.00050 -0.02025
Pb6 0.00010 0.00143 0.00350
Pb7 0.00124 0.00472 -0.00005
Pb8 -0.00637 -0.00042 0.00316
Pb9 0.00309 -0.00632 -0.00115
Pb10 -0.00083 -0.00064 -0.00213
Pb11 0.00287 0.00006 0.00051

Br24 moved by -0.00646 0.01354 -0.00001
O1 0.00023 -0.00163 -0.00038
O2 0.00191 0.00849 -0.00395
O3 -0.00024 -0.00151 0.00302
O4 0.00068 0.00391 -0.00224
K1 -0.00084 -0.00030 -0.00077
K2 0.00098 -0.00071 -0.00042
K3 -0.01165 0.01066 -0.00458
K4 0.00011 0.00028 0.00172
K5 0.00055 -0.00039 -0.00090
K6 -0.00442 0.00133 0.00393
K7 0.00053 0.00039 0.00067
K8 -0.00036 0.00083 -0.00025
K9 0.00075 -0.00092 -0.00067
K10 0.00128 -0.00135 0.00101
K11 0.00280 0.00515 -0.00162
K12 0.00223 -0.00237 -0.00061
K13 -0.00183 0.00128 0.00180
K14 -0.00017 -0.00173 0.00053
K15 -0.00027 -0.00105 0.00112
K16 0.00094 -0.00082 -0.00002
Ca1 -0.00088 0.00156 0.00162
Br1 -0.00092 -0.00078 -0.00044
Br2 -0.00098 0.00382 -0.00311
Br3 -0.00032 0.00020 -0.00126
Br4 0.00151 0.00244 0.00013
Br5 -0.00750 0.00314 0.00017
Br6 0.00062 -0.00109 -0.00041
Br7 -0.00124 0.00052 0.00085
Br8 0.00041 0.00069 -0.00001
Br9 -0.00062 0.00085 -0.00073
Br10 0.00023 0.00027 -0.00143
Br11 -0.00059 0.00027 -0.00017
Br12 0.00070 -0.00139 -0.00023
Br13 -0.00104 -0.00187 0.00139
Br14 -0.00061 0.00043 0.00035
Br15 0.00106 0.00108 -0.00044
Br16 -0.00078 -0.00052 -0.00118
Br17 -0.00072 -0.00214 -0.00047
Br18 0.00058 0.00145 0.00008
Br19 0.00003 -0.00058 0.00076
Br20 -0.00060 0.00035 -0.00039
Br21 0.00012 0.00038 0.00007
Br22 -0.00116 -0.00124 0.00059
Br23 -0.00009 0.00230 -0.00166
Br24 0.03189 -0.02890 0.01499
Br25 -0.00209 0.00167 -0.00122
Br26 0.00005 -0.00209 -0.00089
Br27 -0.00099 -0.00030 0.00042
Br28 -0.00025 0.00336 0.00571
Br29 0.00058 -0.00020 -0.00025
Br30 0.00124 0.00056 -0.00067
Br31 0.00093 0.00139 -0.00090
Br32 0.00166 -0.00059 0.00118
Pb1 -0.00142 -0.00180 -0.00199
Pb2 -0.00322 0.00027 0.00195
Pb3 -0.00048 -0.00175 0.00092
Pb4 -0.00009 -0.00447 0.00183
Pb5 -0.00881 0.00395 -0.01477
Pb6 0.00001 0.00142 0.00324
Pb7 0.00135 0.00456 -0.00052
Pb8 -0.00685 -0.00088 0.00238
Pb9 0.00340 -0.00636 -0.00143
Pb10 -0.00096 -0.00051 -0.00185
Pb11 0.00364 0.00100 0.00042

Br24 moved by 0.00646 -0.01354 0.00001
O1 0.00091 -0.00122 -0.00079
O2 0.00209 0.00871 -0.00510
O3 -0.00047 -0.00359 0.00263
O4 0.00066 0.00225 -0.00146
K1 -0.00112 -0.00065 -0.00151
K2 0.00110 -0.00090 -0.00097
K3 0.01145 -0.01111 0.00555
K4 0.00006 0.00099 0.00167
K5 -0.00118 -0.00120 -0.00072
K6 0.00374 -0.00172 -0.00652
K7 0.00065 0.00149 -0.00017
K8 -0.00039 0.00092 -0.00041
K9 -0.00005 -0.00110 -0.00015
K10 0.00043 0.00065 0.00120
K11 -0.00226 -0.00448 0.00196
K12 0.00218 -0.00248 -0.00068
K13 -0.00193 0.00157 0.00173
K14 -0.00050 -0.00168 -0.00008
K15 0.00028 -0.00085 0.00005
K16 0.00027 0.00246 0.00141
Ca1 -0.00163 -0.00068 0.00027
Br1 -0.00073 -0.00093 0.00016
Br2 -0.00024 -0.00173 0.00135
Br3 0.00045 -0.00004 -0.00274
Br4 -0.00001 0.00143 0.00095
Br5 0.00624 -0.00170 0.00145
Br6 0.00099 -0.00144 -0.00060
Br7 -0.00024 0.00086 0.00056
Br8 0.00044 0.00060 0.00041
Br9 -0.00027 0.00101 -0.00044
Br10 0.00019 -0.00063 -0.00194
Br11 -0.00162 -0.00034 -0.00071
Br12 0.00049 -0.00154 -0.00015
Br13 0.00027 0.00228 -0.00114
Br14 -0.00055 0.00029 0.00068
Br15 0.00059 -0.00099 -0.00096
Br16 -0.00064 -0.00139 -0.00086
Br17 0.00223 -0.00036 -0.00016
Br18 0.00053 0.00153 0.00000
Br19 0.00010 -0.00073 0.00110
Br20 0.00019 0.00074 0.00205
Br21 0.00013 0.00124 -0.00040
Br22 -0.00052 -0.00236 0.00079
Br23 0.00086 0.00104 -0.00083
Br24 -0.03067 0.03088 -0.01262
Br25 0.00307 -0.00183 0.00200
Br26 0.00012 -0.00147 -0.00036
Br27 -0.00086 -0.00013 0.00039
Br28 -0.00071 -0.00349 -0.00412
Br29 0.00039 -0.00012 0.00026
Br30 -0.00018 0.00236 0.00307
Br31 0.00078 0.00125 -0.00112
Br32 -0.00128 -0.00212 -0.00277
Pb1 0.00173 0.00168 -0.00168
Pb2 -0.00261 0.00115 0.00175
Pb3 -0.00241 -0.00006 0.00050
Pb4 -0.00189 -0.00334 0.00288
Pb5 0.01036 -0.00750 0.00969
Pb6 -0.00010 0.00124 0.00319
Pb7 0.00184 0.00299 -0.00137
Pb8 -0.00458 -0.00016 0.00495
Pb9 0.00308 -0.00549 -0.00156
Pb10 -0.00086 -0.00071 -0.00286
Pb11 0.00153 0.00061 0.00331

Br24 moved by -0.00284 -0.00418 0.01412
O1 0.00149 -0.00134 -0.00056
O2 0.00181 0.00852 -0.00388
O3 -0.00060 -0.00328 0.00333
O4 0.00104 0.00260 -0.00275
K1 -0.00111 -0.00071 -0.00199
K2 0.00099 -0.00088 -0.00152
K3 0.00335 -0.00336 0.00239
K4 0.00011 0.00082 0.00182
K5 -0.00086 -0.00093 -0.00013
K6 -0.00593 0.00097 0.00798
K7 0.00050 0.00159 -0.00012
K8 -0.00038 0.00082 -0.00088
K9 0.00038 -0.00095 0.00030
K10 0.00058 0.00013 0.00177
K11 -0.00368 -0.00554 0.00327
K12 0.00217 -0.00248 -0.00118
K13 -0.00177 0.00120 0.00119
K14 -0.00059 -0.00159 -0.00036
K15 0.00028 -0.00070 -0.00023
K16 0.00066 0.00066 0.00173
Ca1 -0.00296 -0.00027 0.00019
Br1 -0.00065 -0.00090 0.00069
Br2 -0.00043 -0.00199 -0.00019
Br3 0.00020 0.00006 -0.00288
Br4 -0.00046 0.00029 0.00091
Br5 -0.00036 0.00044 -0.00332
Br6 0.00034 -0.00113 -0.00047
Br7 -0.00061 0.00089 0.00083
Br8 0.00064 0.00048 0.00092
Br9 -0.00034 0.00095 -0.00034
Br10 0.00007 -0.00073 -0.00269
Br11 -0.00156 -0.00019 -0.00119
Br12 0.00076 -0.00155 0.00042
Br13 0.00074 0.00330 -0.00217
Br14 -0.00064 0.00013 0.00099
Br15 0.00070 -0.00059 -0.00131
Br16 -0.00022 -0.00140 -0.00060
Br17 0.00174 -0.00084 -0.00102
Br18 0.00028 0.00149 0.00110
Br19 0.00010 -0.00067 0.00149
Br20 0.00086 0.00040 0.00270
Br21 -0.00045 0.00110 0.00042
Br22 -0.00068 -0.00199 0.00103
Br23 0.00071 0.00134 -0.00112
Br24 -0.01185 0.01297 -0.04348
Br25 0.00527 -0.00340 0.00329
Br26 0.00010 -0.00134 0.00035
Br27 -0.00073 -0.00008 0.00088
Br28 -0.00055 0.00245 0.00201
Br29 0.00011 0.00000 0.00081
Br30 -0.00037 0.00250 0.00358
Br31 0.00072 0.00134 -0.00046
Br32 0.00176 0.00122 0.00099
Pb1 0.00121 0.00152 0.00023
Pb2 -0.00400 0.00094 0.00184
Pb3 -0.00308 0.00045 0.00056
Pb4 -0.00133 -0.00365 0.00327
Pb5 0.01424 -0.00722 0.02330
Pb6 0.00014 0.00131 0.00235
Pb7 0.00185 0.00308 -0.00265
Pb8 -0.00572 -0.00058 0.00325
Pb9 0.00350 -0.00561 -0.00266
Pb10 -0.00052 -0.00030 -0.00389
Pb11 0.00298 0.00017 0.00188

Br24 moved by 0.00284 0.00418 -0.01412
O1 -0.00035 -0.00151 -0.00060
O2 0.00220 0.00868 -0.00517
O3 -0.00010 -0.00184 0.00232
O4 0.00029 0.00357 -0.00094
K1 -0.00085 -0.00024 -0.00029
K2 0.00110 -0.00073 0.00013
K3 -0.00293 0.00237 -0.00109
K4 0.00005 0.00045 0.00157
K5 0.00023 -0.00066 -0.00149
K6 0.00563 -0.00155 -0.01103
K7 0.00068 0.00029 0.00061
K8 -0.00037 0.00093 0.00022
K9 0.00031 -0.00107 -0.00112
K10 0.00114 -0.00082 0.00045
K11 0.00417 0.00606 -0.00294
K12 0.00224 -0.00238 -0.00011
K13 -0.00198 0.00166 0.00234
K14 -0.00008 -0.00182 0.00082
K15 -0.00027 -0.00120 0.00140
K16 0.00055 0.00096 -0.00035
Ca1 0.00046 0.00115 0.00169
Br1 -0.00099 -0.00080 -0.00096
Br2 -0.00079 0.00408 -0.00161
Br3 -0.00007 0.00010 -0.00114
Br4 0.00197 0.00360 0.00016
Br5 -0.00111 0.00104 0.00487
Br6 0.00129 -0.00141 -0.00054
Br7 -0.00087 0.00049 0.00058
Br8 0.00022 0.00081 -0.00052
Br9 -0.00055 0.00091 -0.00083
Br10 0.00035 0.00037 -0.00069
Br11 -0.00065 0.00012 0.00030
Br12 0.00043 -0.00137 -0.00081
Br13 -0.00150 -0.00285 0.00240
Br14 -0.00051 0.00059 0.00003
Br15 0.00094 0.00067 -0.00009
Br16 -0.00119 -0.00053 -0.00144
Br17 -0.00020 -0.00165 0.00040
Br18 0.00084 0.00149 -0.00102
Br19 0.00003 -0.00065 0.00037
Br20 -0.00130 0.00070 -0.00105
Br21 0.00068 0.00052 -0.00074
Br22 -0.00100 -0.00161 0.00034
Br23 0.00007 0.00199 -0.00136
Br24 0.01158 -0.00989 0.04571
Br25 -0.00425 0.00320 -0.00248
Br26 0.00007 -0.00222 -0.00159
Br27 -0.00112 -0.00035 -0.00007
Br28 -0.00043 -0.00260 -0.00052
Br29 0.00086 -0.00031 -0.00080
Br30 0.00142 0.00042 -0.00118
Br31 0.00099 0.00130 -0.00156
Br32 -0.00138 -0.00396 -0.00257
Pb1 -0.00088 -0.00164 -0.00391
Pb2 -0.00182 0.00047 0.00186
Pb3 0.00017 -0.00224 0.00086
Pb4 -0.00065 -0.00417 0.00142
Pb5 -0.01202 0.00344 -0.02788
Pb6 -0.00023 0.00136 0.00408
Pb7 0.00134 0.00446 0.00076
Pb8 -0.00569 -0.00045 0.00410
Pb9 0.00298 -0.00624 -0.00032
Pb10 -0.00131 -0.00092 -0.00082
Pb11 0.00218 0.00143 0.00187

Br25 moved by 0.01500 0.00000 0.00001
O1 0.00079 -0.00151 -0.00033
O2 0.00170 0.00690 -0.00340
O3 -0.00454 -0.00983 0.00385
O4 0.00058 0.00310 -0.00212
K1 0.00025 -0.00024 -0.00037
K2 0.00096 -0.00058 -0.00156
K3 -0.00027 -0.00001 0.00060
K4 -0.00042 0.00074 0.00279
K5 0.00455 0.00203 -0.00417
K6 -0.00005 -0.00026 -0.00207
K7 0.00057 0.00098 0.00005
K8 -0.00099 0.00114 -0.00092
K9 0.00054 -0.00095 -0.00052
K10 0.00220 -0.00054 0.00158
K11 -0.00092 -0.00004 0.00052
K12 0.00172 -0.00312 -0.00117
K13 -0.00180 0.00141 0.00151
K14 -0.00009 -0.00175 -0.00021
K15 -0.00300 -0.00217 0.00171
K16 0.00067 0.00037 0.00017
Ca1 -0.00156 0.00043 0.00063
Br1 -0.00111 -0.00139 0.00314
Br2 0.00256 0.00265 0.00100
Br3 0.00012 0.00038 -0.00236
Br4 0.00072 0.00165 0.00050
Br5 -0.00194 0.00108 0.00222
Br6 0.00051 -0.00124 -0.00031
Br7 0.00010 0.00216 0.00082
Br8 0.00101 0.00080 0.00059
Br9 -0.00041 0.00089 -0.00045
Br10 0.00058 -0.00131 -0.00485
Br11 -0.00069 0.00000 -0.00045
Br12 0.00071 -0.00140 -0.00003
Br13 -0.00203 -0.00139 0.00016
Br14 -0.00057 0.00041 0.00047
Br15 0.00059 0.00000 -0.00068
Br16 0.00665 -0.00701 0.00131
Br17 0.00110 -0.00116 -0.00053
Br18 0.00065 0.00154 0.00038
Br19 -0.00003 -0.00046 0.00120
Br20 -0.00009 0.00047 0.00134
Br21 0.00127 0.00252 -0.00063
Br22 -0.00078 -0.00060 0.00036
Br23 0.00040 0.00169 -0.00106
Br24 0.00449 0.00040 0.00683
Br25 -0.03090 0.00648 -0.00282
Br26 0.00000 -0.00220 -0.00044
Br27 -0.00142 -0.00081 0.00066
Br28 -0.00059 -0.00086 -0.00019
Br29 0.00051 0.00008 -0.00022
Br30 0.00372 -0.00222 -0.00149
Br31 0.00105 0.00121 -0.00086
Br32 0.00049 -0.00112 -0.00040
Pb1 -0.00007 0.00134 -0.00111
Pb2 -0.00326 0.00072 0.00169
Pb3 0.01216 0.00077 0.00181
Pb4 -0.00029 -0.00437 0.00281
Pb5 0.00086 -0.00026 -0.00837
Pb6 0.00003 0.00134 0.00284
Pb7 0.00141 0.00564 0.00004
Pb8 -0.00484 0.00380 0.00414
Pb9 0.00601 -0.00541 -0.00297
Pb10 -0.00137 -0.00055 -0.00273
Pb11 0.00175 -0.00038 0.00209

Br25 moved by -0.01500 0.00000 -0.00001
O1 0.00035 -0.00135 -0.00084
O2 0.00229 0.01033 -0.00564
O3 0.00373 0.00470 0.00179
O4 0.00075 0.00306 -0.00157
K1 -0.00221 -0.00070 -0.00191
K2 0.00113 -0.00103 0.00015
K3 0.00074 -0.00101 0.00068
K4 0.00058 0.00054 0.00060
K5 -0.00502 -0.00345 0.00236
K6 -0.00065 -0.00017 -0.00043
K7 0.00061 0.00090 0.00044
K8 0.00023 0.00062 0.00025
K9 0.00016 -0.00107 -0.00029
K10 -0.00048 -0.00015 0.00064
K11 0.00155 0.00075 -0.00020
K12 0.00270 -0.00174 -0.00012
K13 -0.00196 0.00145 0.00202
K14 -0.00058 -0.00165 0.00066
K15 0.00299 0.00027 -0.00055
K16 0.00053 0.00127 0.00122
Ca1 -0.00094 0.00044 0.00126
Br1 -0.00056 -0.00031 -0.00338
Br2 -0.00385 -0.00054 -0.00288
Br3 0.00001 -0.00022 -0.00165
Br4 0.00077 0.00222 0.00058
Br5 0.00054 0.00038 -0.00059
Br6 0.00111 -0.00130 -0.00070
Br7 -0.00160 -0.00078 0.00060
Br8 -0.00015 0.00049 -0.00018
Br9 -0.00049 0.00097 -0.00073
Br10 -0.00017 0.00094 0.00145
Br11 -0.00152 -0.00008 -0.00044
Br12 0.00047 -0.00152 -0.00036
Br13 0.00129 0.00182 0.00010
Br14 -0.00059 0.00031 0.00056
Br15 0.00105 0.00008 -0.00072
Br16 -0.00795 0.00500 -0.00331
Br17 0.00042 -0.00134 -0.00011
Br18 0.00046 0.00145 -0.00030
Br19 0.00016 -0.00086 0.00065
Br20 -0.00032 0.00063 0.00033
Br21 -0.00103 -0.00088 0.00031
Br22 -0.00090 -0.00300 0.00102
Br23 0.00038 0.00163 -0.00142
Br24 -0.00371 0.00220 -0.00441
Br25 0.03110 -0.00645 0.00373
Br26 0.00017 -0.00135 -0.00081
Br27 -0.00043 0.00037 0.00014
Br28 -0.00040 0.00068 0.00169
Br29 0.00046 -0.00039 0.00023
Br30 -0.00272 0.00522 0.00394
Br31 0.00066 0.00143 -0.00116
Br32 -0.00010 -0.00160 -0.00118
Pb1 0.00041 -0.00145 -0.00257
Pb2 -0.00256 0.00070 0.00201
Pb3 -0.01408 -0.00299 -0.00024
Pb4 -0.00168 -0.00344 0.00189
Pb5 0.00027 -0.00323 0.00287
Pb6 -0.00011 0.00132 0.00359
Pb7 0.00178 0.00190 -0.00194
Pb8 -0.00656 -0.00482 0.00320
Pb9 0.00049 -0.00649 -0.00001
Pb10 -0.00046 -0.00067 -0.00199
Pb11 0.00344 0.00197 0.00163

Br25 moved by -0.00646 0.01354 -0.00001
O1 0.00034 -0.00136 -0.00091
O2 0.00159 0.01147 -0.00546
O3 -0.00179 0.00676 0.00113
O4 0.00074 0.00311 -0.00170
K1 -0.00172 0.00199 0.00127
K2 0.00116 -0.00106 0.00007
K3 0.00066 -0.00113 0.00071
K4 0.00031 -0.00003 0.00081
K5 -0.00047 0.00070 -0.00158
K6 -0.00067 -0.00016 -0.00041
K7 0.00059 0.00089 0.00034
K8 -0.00003 0.00027 0.00005
K9 0.00016 -0.00117 -0.00010
K10 0.00041 0.00720 0.00462
K11 0.00119 0.00099 -0.00027
K12 0.00223 -0.00164 -0.00055
K13 -0.00192 0.00142 0.00194
K14 -0.00050 -0.00156 0.00066
K15 0.00121 0.00034 0.00008
K16 0.00052 0.00120 0.00083
Ca1 -0.00096 0.00051 0.00146
Br1 -0.00110 -0.00092 -0.00319
Br2 -0.00122 -0.00058 -0.00100
Br3 0.00036 0.00028 -0.00169
Br4 0.00078 0.00221 0.00046
Br5 0.00004 -0.00022 -0.00056
Br6 0.00108 -0.00132 -0.00069
Br7 0.00095 0.00230 0.00105
Br8 0.00002 0.00046 -0.00016
Br9 -0.00052 0.00099 -0.00082
Br10 -0.00052 0.00059 0.00115
Br11 -0.00136 0.00014 -0.00038
Br12 0.00050 -0.00150 -0.00036
Br13 0.00027 0.00204 -0.00035
Br14 -0.00074 0.00020 0.00062
Br15 0.00078 0.00026 -0.00028
Br16 -0.00629 0.00390 -0.00281
Br17 0.00056 -0.00146 -0.00045
Br18 0.00053 0.00152 -0.00028
Br19 0.00026 -0.00089 0.00091
Br20 -0.00032 0.00063 0.00031
Br21 -0.00076 -0.00087 0.00045
Br22 -0.00026 -0.00105 0.00089
Br23 0.00040 0.00169 -0.00138
Br24 -0.00392 0.00223 -0.00474
Br25 0.01945 -0.02793 -0.00276
Br26 0.00011 -0.00134 -0.00099
Br27 -0.00072 0.00047 0.00018
Br28 -0.00017 0.00114 0.00143
Br29 0.00073 -0.00044 -0.00032
Br30 -0.00312 0.00493 0.00396
Br31 0.00092 0.00174 -0.00108
Br32 -0.00006 -0.00163 -0.00115
Pb1 0.00064 -0.00170 -0.00229
Pb2 -0.00260 0.00070 0.00201
Pb3 -0.00743 -0.00021 0.00014
Pb4 -0.00151 -0.00322 0.00193
Pb5 0.00200 -0.00015 0.00262
Pb6 -0.00014 0.00123 0.00363
Pb7 0.00191 0.00163 -0.00150
Pb8 -0.00560 -0.00556 0.00288
Pb9 0.00186 -0.00905 0.00135
Pb10 -0.00072 -0.00043 -0.00166
Pb11 0.00189 0.00042 0.00191

Br25 moved by 0.00646 -0.01354 0.00001
O1 0.00080 -0.00149 -0.00026
O2 0.00241 0.00574 -0.00358
O3 0.00116 -0.01201 0.00454
O4 0.00058 0.00305 -0.00200
K1 -0.00024 -0.00287 -0.00341
K2 0.00093 -0.00055 -0.00147
K3 -0.00018 0.00011 0.00057
K4 -0.00015 0.00130 0.00258
K5 -0.00014 -0.00229 -0.00005
K6 -0.00003 -0.00028 -0.00209
K7 0.00059 0.00099 0.00015
K8 -0.00072 0.00149 -0.00071
K9 0.00054 -0.00085 -0.00072
K10 0.00126 -0.00827 -0.00266
K11 -0.00056 -0.00028 0.00059
K12 0.00218 -0.00322 -0.00074
K13 -0.00184 0.00144 0.00160
K14 -0.00017 -0.00185 -0.00020
K15 -0.00123 -0.00224 0.00109
K16 0.00069 0.00043 0.00056
Ca1 -0.00154 0.00036 0.00042
Br1 -0.00055 -0.00077 0.00293
Br2 0.00002 0.00271 -0.00081
Br3 -0.00023 -0.00012 -0.00232
Br4 0.00072 0.00166 0.00061
Br5 -0.00144 0.00167 0.00218
Br6 0.00054 -0.00122 -0.00032
Br7 -0.00242 -0.00093 0.00036
Br8 0.00083 0.00083 0.00056
Br9 -0.00037 0.00087 -0.00036
Br10 0.00095 -0.00096 -0.00455
Br11 -0.00085 -0.00021 -0.00051
Br12 0.00069 -0.00142 -0.00002
Br13 -0.00103 -0.00161 0.00059
Br14 -0.00042 0.00052 0.00040
Br15 0.00087 -0.00018 -0.00112
Br16 0.00493 -0.00586 0.00079
Br17 0.00096 -0.00103 -0.00018
Br18 0.00058 0.00147 0.00036
Br19 -0.00012 -0.00043 0.00094
Br20 -0.00010 0.00047 0.00136
Br21 0.00100 0.00250 -0.00078
Br22 -0.00143 -0.00254 0.00049
Br23 0.00038 0.00164 -0.00110
Br24 0.00469 0.00038 0.00713
Br25 -0.01892 0.02826 0.00363
Br26 0.00006 -0.00221 -0.00025
Br27 -0.00112 -0.00091 0.00063
Br28 -0.00082 -0.00132 0.00007
Br29 0.00025 0.00013 0.00033
Br30 0.00408 -0.00195 -0.00149
Br31 0.00079 0.00090 -0.00094
Br32 0.00045 -0.00109 -0.00043
Pb1 -0.00031 0.00158 -0.00138
Pb2 -0.00322 0.00071 0.00169
Pb3 0.00518 -0.00184 0.00138
Pb4 -0.00046 -0.00460 0.00277
Pb5 -0.00085 -0.00330 -0.00812
Pb6 0.00006 0.00143 0.00280
Pb7 0.00128 0.00591 -0.00040
Pb8 -0.00581 0.00454 0.00446
Pb9 0.00464 -0.00284 -0.00433
Pb10 -0.00111 -0.00079 -0.00306
Pb11 0.00330 0.00118 0.00182

Br25 moved by -0.00284 -0.00418 0.01412
O1 0.00054 -0.00156 0.00049
O2 0.00303 0.00747 -0.00503
O3 0.00172 -0.00524 0.00208
O4 0.00019 0.00314 -0.00120
K1 -0.00117 0.00156 0.00344
K2 0.00080 -0.00059 -0.00109
K3 -0.00001 -0.00017 0.00048
K4 0.00020 0.00081 0.00233
K5 -0.00432 -0.00432 0.00435
K6 -0.00037 -0.00013 -0.00220
K7 0.00053 0.00092 -0.00015
K8 -0.00040 0.00104 -0.00036
K9 0.00054 -0.00077 -0.00081
K10 0.00094 0.00185 0.00367
K11 0.00016 0.00014 0.00032
K12 0.00183 -0.00284 -0.00052
K13 -0.00188 0.00133 0.00130
K14 -0.00027 -0.00170 -0.00055
K15 0.00137 -0.00086 0.00105
K16 0.00043 0.00043 0.00041
Ca1 -0.00136 0.00048 0.00003
Br1 0.00227 -0.00243 0.00243
Br2 0.00014 0.00196 -0.00140
Br3 -0.00037 -0.00025 -0.00264
Br4 0.00061 0.00196 0.00122
Br5 0.00069 0.00018 0.00524
Br6 0.00066 -0.00115 0.00014
Br7 -0.00071 0.00048 -0.00014
Br8 0.00060 0.00067 0.00048
Br9 -0.00035 0.00081 -0.00011
Br10 -0.00108 0.00077 -0.00238
Br11 -0.00119 -0.00003 -0.00029
Br12 0.00072 -0.00136 0.00022
Br13 -0.00042 -0.00091 0.00017
Br14 -0.00080 0.00039 0.00099
Br15 0.00080 0.00013 -0.00057
Br16 -0.00005 -0.00163 -0.00095
Br17 0.00069 -0.00118 0.00022
Br18 0.00050 0.00131 0.00044
Br19 0.00029 -0.00042 0.00149
Br20 -0.00013 0.00047 0.00142
Br21 0.00020 0.00104 -0.00087
Br22 -0.00126 -0.00281 0.00012
Br23 0.00040 0.00168 -0.00086
Br24 0.00275 0.00075 0.00444
Br25 0.00142 0.00145 -0.02397
Br26 -0.00012 -0.00193 0.00006
Br27 -0.00099 0.00000 0.00055
Br28 -0.00056 -0.00039 -0.00007
Br29 -0.00007 -0.00019 0.00094
Br30 -0.00076 0.00249 0.00084
Br31 0.00067 0.00112 -0.00102
Br32 0.00038 -0.00120 -0.00039
Pb1 0.00005 0.00012 -0.00247
Pb2 -0.00287 0.00064 0.00092
Pb3 -0.00423 -0.00079 0.00491
Pb4 -0.00022 -0.00455 0.00123
Pb5 -0.00086 -0.00265 -0.00161
Pb6 0.00012 0.00150 0.00218
Pb7 0.00189 0.00385 -0.00169
Pb8 -0.00612 0.00057 0.00511
Pb9 0.00269 -0.00217 -0.00188
Pb10 -0.00052 -0.00067 -0.00365
Pb11 0.00259 0.00140 0.00312

Br25 moved by 0.00284 0.00418 -0.01412
O1 0.00060 -0.00129 -0.00166
O2 0.00099 0.00973 -0.00404
O3 -0.00239 0.00017 0.00354
O4 0.00114 0.00302 -0.00249
K1 -0.00079 -0.00235 -0.00553
K2 0.00128 -0.00102 -0.00030
K3 0.00048 -0.00085 0.00079
K4 -0.00003 0.00046 0.00106
K5 0.00399 0.00297 -0.00621
K6 -0.00032 -0.00030 -0.00029
K7 0.00064 0.00096 0.00064
K8 -0.00034 0.00071 -0.00030
K9 0.00016 -0.00125 -0.00001
K10 0.00076 -0.00255 -0.00144
K11 0.00047 0.00057 0.00000
K12 0.00258 -0.00201 -0.00076
K13 -0.00188 0.00153 0.00223
K14 -0.00040 -0.00170 0.00100
K15 -0.00136 -0.00103 0.00012
K16 0.00078 0.00121 0.00098
Ca1 -0.00114 0.00039 0.00186
Br1 -0.00383 0.00070 -0.00263
Br2 -0.00137 0.00018 -0.00041
Br3 0.00050 0.00041 -0.00138
Br4 0.00088 0.00191 -0.00013
Br5 -0.00215 0.00130 -0.00379
Br6 0.00096 -0.00138 -0.00116
Br7 -0.00078 0.00089 0.00155
Br8 0.00025 0.00062 -0.00009
Br9 -0.00054 0.00105 -0.00107
Br10 0.00151 -0.00116 -0.00100
Br11 -0.00102 -0.00005 -0.00060
Br12 0.00047 -0.00156 -0.00061
Br13 -0.00035 0.00135 0.00008
Br14 -0.00035 0.00034 0.00004
Br15 0.00084 -0.00005 -0.00082
Br16 -0.00142 -0.00025 -0.00111
Br17 0.00083 -0.00132 -0.00086
Br18 0.00061 0.00167 -0.00036
Br19 -0.00016 -0.00090 0.00037
Br20 -0.00028 0.00062 0.00026
Br21 0.00005 0.00057 0.00056
Br22 -0.00043 -0.00080 0.00125
Br23 0.00038 0.00165 -0.00162
Br24 -0.00195 0.00185 -0.00198
Br25 -0.00057 -0.00209 0.02493
Br26 0.00030 -0.00162 -0.00131
Br27 -0.00085 -0.00043 0.00025
Br28 -0.00042 0.00021 0.00158
Br29 0.00104 -0.00013 -0.00092
Br30 0.00182 0.00044 0.00157
Br31 0.00104 0.00152 -0.00101
Br32 0.00001 -0.00152 -0.00120
Pb1 0.00028 -0.00024 -0.00121
Pb2 -0.00295 0.00078 0.00277
Pb3 0.00129 -0.00104 -0.00347
Pb4 -0.00176 -0.00325 0.00346
Pb5 0.00209 -0.00089 -0.00386
Pb6 -0.00021 0.00116 0.00425
Pb7 0.00130 0.00370 -0.00020
Pb8 -0.00531 -0.00163 0.00223
Pb9 0.00377 -0.00965 -0.00108
Pb10 -0.00130 -0.00055 -0.00107
Pb11 0.00258 0.00021 0.00061

Br26 moved by 0.01500 0.00000 0.00001
O1 -0.00199 -0.00027 -0.00615
O2 0.00117 0.00892 -0.00611
O3 -0.00151 -0.00233 0.00327
O4 0.00000 0.00416 -0.00203
K1 -0.00107 -0.00010 -0.00113
K2 0.00555 0.00137 -0.00199
K3 0.00039 -0.00072 0.00035
K4 -0.00001 0.00065 0.00186
K5 -0.00029 -0.00078 -0.00063
K6 -0.00117 0.00020 -0.00131
K7 0.00045 -0.00015 0.00019
K8 -0.00126 0.00083 -0.00057
K9 0.00037 -0.00081 -0.00010
K10 0.00088 -0.00034 0.00130
K11 0.00044 0.00038 0.00010
K12 0.00204 -0.00281 -0.00075
K13 -0.00343 0.00226 0.00094
K14 0.00054 -0.00191 -0.00006
K15 -0.00008 -0.00081 0.00053
K16 -0.00001 0.00078 0.00108
Ca1 0.00284 0.00122 -0.00201
Br1 -0.00091 0.00018 -0.00136
Br2 -0.00056 0.00101 -0.00103
Br3 0.00009 0.00009 -0.00200
Br4 0.00093 0.00200 0.00049
Br5 -0.00032 0.00035 0.00006
Br6 0.00547 0.00023 -0.00598
Br7 -0.00035 0.00072 0.00062
Br8 0.00107 0.00095 0.00055
Br9 0.00100 -0.00089 -0.00245
Br10 0.00008 -0.00024 -0.00239
Br11 -0.00125 -0.00015 -0.00052
Br12 -0.00090 0.00053 -0.00017
Br13 -0.00034 0.00023 -0.00007
Br14 -0.00084 -0.00008 0.00084
Br15 0.00069 0.00054 -0.00102
Br16 -0.00062 -0.00081 -0.00136
Br17 0.00033 -0.00151 -0.00009
Br18 0.00205 0.00101 0.00041
Br19 0.00051 -0.00036 0.00134
Br20 0.00056 0.00313 0.00346
Br21 0.00010 0.00094 -0.00023
Br22 -0.00067 -0.00174 0.00079
Br23 0.00034 0.00192 -0.00114
Br24 0.00050 0.00130 0.00127
Br25 0.00041 -0.00010 0.00016
Br26 -0.03141 -0.01128 0.00843
Br27 0.00179 -0.00276 -0.00237
Br28 -0.00076 -0.00013 0.00042
Br29 0.00107 -0.00075 0.00056
Br30 0.00083 0.00081 -0.00005
Br31 0.00141 0.00301 0.00125
Br32 0.00055 -0.00209 0.00075
Pb1 0.00043 -0.00037 -0.00131
Pb2 -0.00060 0.00045 0.00159
Pb3 -0.00139 -0.00074 0.00174
Pb4 -0.00015 -0.00429 0.00470
Pb5 0.00029 -0.00158 -0.00196
Pb6 0.01031 0.00247 0.00490
Pb7 0.00410 0.00557 0.00089
Pb8 -0.00549 -0.00094 0.00490
Pb9 0.00651 -0.00686 0.00005
Pb10 -0.00149 -0.00011 -0.00297
Pb11 0.00271 0.00061 0.00150

Br26 moved by -0.01500 0.00000 -0.00001
O1 0.00322 -0.00255 0.00496
O2 0.00282 0.00829 -0.00291
O3 0.00078 -0.00279 0.00239
O4 0.00133 0.00200 -0.00167
K1 -0.00089 -0.00084 -0.00115
K2 -0.00310 -0.00277 0.00048
K3 0.00008 -0.00029 0.00093
K4 0.00017 0.00062 0.00152
K5 -0.00034 -0.00081 -0.00099
K6 0.00048 -0.00064 -0.00119
K7 0.00072 0.00204 0.00030
K8 0.00051 0.00092 -0.00009
K9 0.00033 -0.00121 -0.00071
K10 0.00084 -0.00035 0.00091
K11 0.00019 0.00032 0.00022
K12 0.00237 -0.00204 -0.00054
K13 -0.00033 0.00061 0.00260
K14 -0.00122 -0.00147 0.00051
K15 0.00009 -0.00109 0.00063
K16 0.00122 0.00086 0.00030
Ca1 -0.00533 -0.00037 0.00383
Br1 -0.00074 -0.00190 0.00110
Br2 -0.00067 0.00113 -0.00079
Br3 0.00004 0.00007 -0.00202
Br4 0.00056 0.00187 0.00059
Br5 -0.00111 0.00113 0.00154
Br6 -0.00394 -0.00279 0.00508
Br7 -0.00112 0.00066 0.00079
Br8 -0.00022 0.00035 -0.00016
Br9 -0.00190 0.00278 0.00131
Br10 0.00034 -0.00013 -0.00098
Br11 -0.00097 0.00007 -0.00037
Br12 0.00212 -0.00348 -0.00022
Br13 -0.00043 0.00020 0.00032
Br14 -0.00032 0.00080 0.00018
Br15 0.00096 -0.00046 -0.00037
Br16 -0.00079 -0.00111 -0.00068
Br17 0.00120 -0.00098 -0.00055
Br18 -0.00094 0.00199 -0.00034
Br19 -0.00038 -0.00096 0.00051
Br20 -0.00098 -0.00203 -0.00177
Br21 0.00014 0.00069 -0.00009
Br22 -0.00101 -0.00185 0.00059
Br23 0.00043 0.00141 -0.00133
Br24 0.00032 0.00130 0.00120
Br25 0.00059 -0.00008 0.00065
Br26 0.03202 0.00786 -0.00977
Br27 -0.00357 0.00227 0.00311
Br28 -0.00022 -0.00005 0.00108
Br29 -0.00011 0.00045 -0.00056
Br30 0.00021 0.00214 0.00249
Br31 0.00028 -0.00039 -0.00331
Br32 -0.00017 -0.00063 -0.00232
Pb1 -0.00010 0.00025 -0.00237
Pb2 -0.00522 0.00096 0.00212
Pb3 -0.00149 -0.00106 -0.00033
Pb4 -0.00186 -0.00352 -0.00001
Pb5 0.00104 -0.00204 -0.00346
Pb6 -0.01121 -0.00014 0.00179
Pb7 -0.00088 0.00198 -0.00279
Pb8 -0.00591 -0.00010 0.00243
Pb9 -0.00003 -0.00498 -0.00310
Pb10 -0.00035 -0.00111 -0.00175
Pb11 0.00245 0.00099 0.00223

Br26 moved by -0.00646 0.01354 -0.00001
O1 0.00280 -0.00279 -0.00292
O2 0.00269 0.00530 -0.00184
O3 0.00124 -0.00327 0.00196
O4 0.00126 0.00292 -0.00241
K1 -0.00038 -0.00112 -0.00095
K2 0.00067 -0.00011 -0.00038
K3 0.00020 -0.00062 0.00019
K4 0.00018 0.00069 0.00166
K5 -0.00024 -0.00085 -0.00096
K6 -0.00023 0.00000 -0.00147
K7 0.00042 0.00058 0.00029
K8 -0.00004 0.00123 -0.00025
K9 0.00042 -0.00129 -0.00089
K10 0.00087 -0.00035 0.00114
K11 0.00018 0.00038 0.00012
K12 0.00189 -0.00280 -0.00057
K13 -0.00092 0.00098 0.00223
K14 0.00006 -0.00402 0.00020
K15 -0.00003 -0.00150 0.00080
K16 0.00071 0.00071 0.00056
Ca1 -0.00211 0.00409 0.00227
Br1 -0.00028 0.00035 -0.00219
Br2 -0.00059 0.00124 -0.00085
Br3 0.00016 0.00004 -0.00172
Br4 0.00071 0.00231 0.00076
Br5 -0.00107 0.00095 0.00134
Br6 0.00015 -0.00145 0.00022
Br7 -0.00086 0.00074 0.00084
Br8 0.00020 0.00096 -0.00025
Br9 -0.00408 0.00202 0.00208
Br10 0.00020 -0.00021 -0.00194
Br11 -0.00111 0.00004 -0.00041
Br12 0.00170 -0.00173 -0.00066
Br13 -0.00054 0.00010 0.00031
Br14 -0.00077 0.00137 -0.00014
Br15 0.00094 0.00012 -0.00059
Br16 -0.00069 -0.00120 -0.00100
Br17 0.00060 -0.00133 0.00028
Br18 0.00039 0.00134 -0.00015
Br19 0.00000 -0.00026 0.00070
Br20 0.00181 0.00207 0.00293
Br21 0.00032 0.00087 -0.00008
Br22 -0.00161 -0.00218 0.00019
Br23 0.00030 0.00203 -0.00110
Br24 0.00071 0.00115 0.00166
Br25 0.00016 0.00017 0.00035
Br26 0.00508 -0.01710 -0.00915
Br27 -0.00351 0.00059 0.00208
Br28 -0.00033 -0.00019 0.00099
Br29 -0.00071 0.00055 -0.00060
Br30 -0.00107 0.00398 0.00633
Br31 0.00201 0.00084 -0.00090
Br32 0.00012 -0.00164 -0.00167
Pb1 0.00015 -0.00021 -0.00203
Pb2 -0.00378 0.00002 0.00351
Pb3 -0.00162 -0.00085 0.00153
Pb4 -0.00138 -0.00345 0.00236
Pb5 0.00097 -0.00214 -0.00413
Pb6 -0.00175 0.00476 0.00351
Pb7 0.00197 0.00980 -0.00279
Pb8 -0.00557 0.00093 0.00265
Pb9 0.00101 -0.00294 -0.00050
Pb10 -0.00018 -0.00179 -0.00204
Pb11 0.00216 0.00119 0.00146

Br26 moved by 0.00646 -0.01354 0.00001
O1 -0.00164 -0.00002 0.00170
O2 0.00131 0.01195 -0.00721
O3 -0.00196 -0.00183 0.00369
O4 0.00007 0.00326 -0.00129
K1 -0.00158 0.00017 -0.00134
K2 0.00139 -0.00151 -0.00101
K3 0.00027 -0.00040 0.00109
K4 -0.00002 0.00058 0.00173
K5 -0.00038 -0.00074 -0.00066
K6 -0.00046 -0.00043 -0.00102
K7 0.00076 0.00130 0.00020
K8 -0.00070 0.00053 -0.00041
K9 0.00027 -0.00073 0.00007
K10 0.00085 -0.00034 0.00107
K11 0.00045 0.00032 0.00020
K12 0.00252 -0.00205 -0.00072
K13 -0.00284 0.00188 0.00129
K14 -0.00075 0.00065 0.00026
K15 0.00004 -0.00039 0.00036
K16 0.00049 0.00093 0.00084
Ca1 -0.00039 -0.00324 -0.00041
Br1 -0.00135 -0.00203 0.00189
Br2 -0.00064 0.00090 -0.00098
Br3 -0.00004 0.00012 -0.00230
Br4 0.00078 0.00156 0.00032
Br5 -0.00035 0.00051 0.00024
Br6 0.00149 -0.00108 -0.00126
Br7 -0.00062 0.00064 0.00058
Br8 0.00065 0.00033 0.00065
Br9 0.00314 -0.00015 -0.00320
Br10 0.00022 -0.00016 -0.00144
Br11 -0.00110 -0.00011 -0.00048
Br12 -0.00053 -0.00120 0.00028
Br13 -0.00022 0.00033 -0.00006
Br14 -0.00039 -0.00065 0.00118
Br15 0.00070 -0.00004 -0.00082
Br16 -0.00073 -0.00072 -0.00103
Br17 0.00093 -0.00117 -0.00093
Br18 0.00072 0.00164 0.00023
Br19 0.00014 -0.00106 0.00116
Br20 -0.00221 -0.00099 -0.00125
Br21 -0.00008 0.00075 -0.00024
Br22 -0.00007 -0.00142 0.00118
Br23 0.00048 0.00130 -0.00138
Br24 0.00011 0.00145 0.00080
Br25 0.00085 -0.00035 0.00044
Br26 -0.00495 0.01382 0.00828
Br27 0.00172 -0.00104 -0.00131
Br28 -0.00065 0.00001 0.00051
Br29 0.00165 -0.00084 0.00060
Br30 0.00215 -0.00109 -0.00400
Br31 -0.00030 0.00182 -0.00111
Br32 0.00027 -0.00107 0.00009
Pb1 0.00018 0.00009 -0.00164
Pb2 -0.00203 0.00137 0.00018
Pb3 -0.00128 -0.00094 -0.00011
Pb4 -0.00060 -0.00436 0.00236
Pb5 0.00036 -0.00147 -0.00125
Pb6 0.00169 -0.00211 0.00292
Pb7 0.00122 -0.00257 0.00072
Pb8 -0.00585 -0.00198 0.00470
Pb9 0.00547 -0.00892 -0.00253
Pb10 -0.00163 0.00058 -0.00269
Pb11 0.00301 0.00040 0.00228

Br26 moved by -0.00284 -0.00418 0.01412
O1 -0.00650 -0.00756 0.01088
O2 0.00058 0.01090 0.00006
O3 -0.00397 -0.00348 0.00552
O4 0.00060 0.00137 0.00013
K1 -0.00088 -0.00058 -0.00086
K2 -0.00135 -0.00208 0.00127
K3 0.00010 -0.00071 0.00006
K4 -0.00005 0.00062 0.00098
K5 -0.00022 -0.00085 -0.00163
K6 -0.00034 -0.00059 -0.00139
K7 0.00075 0.00120 0.00045
K8 -0.00017 0.00094 0.00028
K9 0.00046 -0.00132 -0.00099
K10 0.00085 -0.00018 0.00011
K11 0.00016 0.00042 -0.00069
K12 0.00237 -0.00231 -0.00027
K13 -0.00193 0.00167 0.00299
K14 -0.00054 -0.00171 0.00167
K15 -0.00014 -0.00093 0.00053
K16 0.00065 0.00102 -0.00005
Ca1 -0.00182 0.00213 0.02007
Br1 -0.00139 -0.00292 0.00158
Br2 -0.00058 0.00095 -0.00030
Br3 0.00035 0.00022 -0.00094
Br4 0.00067 0.00172 0.00061
Br5 -0.00151 0.00134 0.00217
Br6 -0.00160 -0.00203 0.00223
Br7 -0.00081 0.00080 0.00099
Br8 -0.00009 0.00054 -0.00073
Br9 -0.00341 0.00302 0.00022
Br10 0.00027 -0.00014 0.00027
Br11 -0.00102 -0.00018 0.00012
Br12 0.00084 -0.00311 -0.00109
Br13 -0.00048 0.00016 0.00074
Br14 -0.00058 0.00081 -0.00059
Br15 0.00070 -0.00057 -0.00005
Br16 -0.00100 -0.00119 -0.00091
Br17 0.00004 -0.00056 0.00223
Br18 -0.00017 0.00202 -0.00078
Br19 -0.00022 -0.00088 -0.00006
Br20 0.00116 0.00223 0.00052
Br21 0.00008 0.00099 0.00030
Br22 0.00151 -0.00088 0.00233
Br23 0.00033 0.00162 -0.00133
Br24 0.00086 0.00134 0.00217
Br25 0.00081 -0.00046 0.00112
Br26 0.01755 0.00095 -0.04859
Br27 -0.00325 0.00127 0.00105
Br28 -0.00024 0.00005 0.00177
Br29 0.00144 -0.00067 -0.00107
Br30 -0.00020 0.00285 0.00382
Br31 0.00258 0.00204 -0.00126
Br32 0.00168 -0.00216 0.00051
Pb1 0.00003 0.00074 -0.00362
Pb2 -0.00356 0.00430 0.00093
Pb3 -0.00055 0.00040 -0.00130
Pb4 0.00054 -0.00298 -0.00182
Pb5 0.00082 -0.00203 -0.00505
Pb6 -0.00348 0.00053 0.00725
Pb7 0.00178 0.00042 -0.00069
Pb8 -0.00404 -0.00088 0.00132
Pb9 0.00404 -0.00663 -0.00397
Pb10 -0.00088 -0.00099 0.00010
Pb11 0.00231 -0.00006 0.00064

Br26 moved by 0.00284 0.00418 -0.01412
O1 0.00749 0.00459 -0.01182
O2 0.00346 0.00621 -0.00921
O3 0.00333 -0.00163 0.00009
O4 0.00074 0.00478 -0.00383
K1 -0.00107 -0.00038 -0.00143
K2 0.00356 0.00053 -0.00269
K3 0.00037 -0.00030 0.00122
K4 0.00022 0.00066 0.00241
K5 -0.00041 -0.00074 0.00001
K6 -0.00035 0.00015 -0.00110
K7 0.00043 0.00069 0.00004
K8 -0.00057 0.00081 -0.00095
K9 0.00024 -0.00071 0.00017
K10 0.00086 -0.00051 0.00212
K11 0.00047 0.00029 0.00101
K12 0.00203 -0.00255 -0.00103
K13 -0.00181 0.00118 0.00055
K14 -0.00014 -0.00167 -0.00122
K15 0.00015 -0.00097 0.00063
K16 0.00056 0.00061 0.00145
Ca1 -0.00068 -0.00092 -0.01678
Br1 -0.00024 0.00127 -0.00188
Br2 -0.00065 0.00120 -0.00153
Br3 -0.00022 -0.00006 -0.00308
Br4 0.00082 0.00214 0.00047
Br5 0.00008 0.00013 -0.00058
Br6 0.00323 -0.00050 -0.00325
Br7 -0.00067 0.00057 0.00043
Br8 0.00094 0.00075 0.00113
Br9 0.00250 -0.00115 -0.00140
Br10 0.00015 -0.00023 -0.00366
Br11 -0.00119 0.00010 -0.00101
Br12 0.00034 0.00019 0.00070
Br13 -0.00028 0.00026 -0.00050
Br14 -0.00057 -0.00008 0.00162
Br15 0.00094 0.00064 -0.00135
Br16 -0.00041 -0.00073 -0.00112
Br17 0.00147 -0.00193 -0.00284
Br18 0.00128 0.00097 0.00086
Br19 0.00035 -0.00044 0.00192
Br20 -0.00159 -0.00116 0.00112
Br21 0.00017 0.00063 -0.00062
Br22 -0.00325 -0.00274 -0.00098
Br23 0.00045 0.00171 -0.00115
Br24 -0.00004 0.00126 0.00030
Br25 0.00019 0.00029 -0.00032
Br26 -0.01696 -0.00467 0.04594
Br27 0.00143 -0.00172 -0.00023
Br28 -0.00074 -0.00024 -0.00027
Br29 -0.00047 0.00035 0.00109
Br30 0.00124 0.00009 -0.00137
Br31 -0.00086 0.00061 -0.00074
Br32 -0.00128 -0.00056 -0.00210
Pb1 0.00030 -0.00085 -0.00004
Pb2 -0.00227 -0.00288 0.00280
Pb3 -0.00236 -0.00222 0.00272
Pb4 -0.00250 -0.00482 0.00652
Pb5 0.00051 -0.00159 -0.00036
Pb6 0.00301 0.00200 -0.00071
Pb7 0.00142 0.00712 -0.00129
Pb8 -0.00741 -0.00014 0.00603
Pb9 0.00236 -0.00515 0.00086
Pb10 -0.00095 -0.00023 -0.00483
Pb11 0.00286 0.00167 0.00309

Br27 moved by 0.01500 0.00000 0.00001
O1 0.00054 -0.00137 -0.00120
O2 0.00842 0.00279 0.00262
O3 -0.00109 -0.00404 0.00349
O4 0.00077 0.00310 -0.00211
K1 0.00036 -0.00068 -0.00082
K2 0.00257 -0.00313 -0.00138
K3 0.00018 -0.00048 0.00051
K4 0.00002 0.00057 0.00216
K5 -0.00027 -0.00068 -0.00054
K6 -0.00029 -0.00030 -0.00176
K7 0.00018 0.00092 -0.00010
K8 0.00384 0.00309 -0.00098
K9 0.00039 -0.00097 -0.00046
K10 0.00080 -0.00025 0.00100
K11 0.00030 0.00031 0.00016
K12 0.00110 -0.00273 -0.00054
K13 -0.00080 0.00153 0.00135
K14 -0.00006 -0.00111 0.00012
K15 -0.00029 -0.00156 0.00063
K16 0.00058 0.00078 0.00055
Ca1 -0.00094 0.00074 0.00186
Br1 -0.00116 -0.00147 -0.00042
Br2 -0.00053 0.00118 -0.00088
Br3 0.00044 0.00008 -0.00179
Br4 0.00074 0.00210 0.00059
Br5 -0.00092 0.00090 0.00109
Br6 0.00164 -0.00117 -0.00056
Br7 0.00188 0.00023 -0.00087
Br8 0.00057 0.00126 -0.00007
Br9 -0.00004 0.00059 -0.00076
Br10 0.00016 -0.00025 -0.00175
Br11 -0.00117 -0.00005 -0.00047
Br12 0.00141 -0.00130 -0.00160
Br13 -0.00060 0.00020 0.00017
Br14 -0.00080 0.00168 -0.00018
Br15 0.00087 0.00004 -0.00061
Br16 -0.00178 0.00067 -0.00281
Br17 0.00078 -0.00126 -0.00037
Br18 0.00263 0.00455 0.00216
Br19 0.00226 -0.00317 0.00244
Br20 -0.00047 0.00033 0.00092
Br21 0.00042 0.00095 -0.00013
Br22 -0.00002 -0.00179 0.00084
Br23 0.00032 0.00148 -0.00098
Br24 0.00053 0.00129 0.00147
Br25 0.00001 -0.00010 0.00022
Br26 0.00274 -0.00338 -0.00302
Br27 -0.04606 -0.00678 -0.00180
Br28 0.00003 0.00004 0.00083
Br29 0.00105 -0.00017 -0.00029
Br30 -0.00084 0.00335 0.00422
Br31 0.00870 -0.00186 -0.00001
Br32 -0.00024 -0.00134 -0.00064
Pb1 0.00022 -0.00008 -0.00188
Pb2 -0.00238 0.00070 0.00258
Pb3 -0.00005 -0.00044 0.00101
Pb4 -0.00133 -0.00387 0.00250
Pb5 0.00098 -0.00211 -0.00361
Pb6 -0.00186 0.00170 0.00470
Pb7 0.01770 0.01482 -0.00444
Pb8 -0.00254 0.00027 0.00230
Pb9 0.00200 -0.00186 -0.00170
Pb10 -0.00191 -0.00255 -0.00186
Pb11 0.00029 0.00007 0.00090

Br27 moved by -0.01500 0.00000 -0.00001
O1 0.00061 -0.00148 0.00003
O2 -0.00452 0.01449 -0.01179
O3 0.00040 -0.00108 0.00215
O4 0.00057 0.00305 -0.00158
K1 -0.00232 -0.00028 -0.00147
K2 -0.00047 0.00153 -0.00002
K3 0.00028 -0.00054 0.00077
K4 0.00015 0.00070 0.00123
K5 -0.00035 -0.00091 -0.00107
K6 -0.00040 -0.00014 -0.00074
K7 0.00100 0.00096 0.00059
K8 -0.00410 -0.00113 0.00021
K9 0.00031 -0.00106 -0.00036
K10 0.00091 -0.00044 0.00121
K11 0.00033 0.00040 0.00016
K12 0.00332 -0.00211 -0.00075
K13 -0.00295 0.00132 0.00220
K14 -0.00061 -0.00229 0.00033
K15 0.00031 -0.00034 0.00053
K16 0.00063 0.00085 0.00084
Ca1 -0.00157 0.00013 0.00003
Br1 -0.00047 -0.00023 0.00016
Br2 -0.00070 0.00096 -0.00094
Br3 -0.00031 0.00008 -0.00224
Br4 0.00075 0.00177 0.00049
Br5 -0.00050 0.00057 0.00050
Br6 -0.00003 -0.00136 -0.00045
Br7 -0.00335 0.00113 0.00226
Br8 0.00028 0.00002 0.00047
Br9 -0.00085 0.00128 -0.00041
Br10 0.00026 -0.00012 -0.00162
Br11 -0.00104 -0.00002 -0.00042
Br12 -0.00022 -0.00163 0.00124
Br13 -0.00017 0.00023 0.00008
Br14 -0.00033 -0.00093 0.00120
Br15 0.00077 0.00004 -0.00079
Br16 0.00035 -0.00260 0.00079
Br17 0.00075 -0.00123 -0.00027
Br18 -0.00152 -0.00154 -0.00206
Br19 -0.00212 0.00181 -0.00055
Br20 0.00006 0.00075 0.00075
Br21 -0.00018 0.00067 -0.00019
Br22 -0.00166 -0.00180 0.00053
Br23 0.00046 0.00185 -0.00150
Br24 0.00029 0.00131 0.00100
Br25 0.00100 -0.00008 0.00058
Br26 -0.00262 -0.00014 0.00183
Br27 0.04548 0.00674 0.00283
Br28 -0.00098 -0.00022 0.00068
Br29 -0.00008 -0.00013 0.00030
Br30 0.00192 -0.00043 -0.00184
Br31 -0.00709 0.00456 -0.00202
Br32 0.00064 -0.00138 -0.00094
Pb1 0.00011 -0.00004 -0.00179
Pb2 -0.00346 0.00071 0.00111
Pb3 -0.00285 -0.00135 0.00040
Pb4 -0.00064 -0.00394 0.00220
Pb5 0.00035 -0.00151 -0.00180
Pb6 0.00177 0.00095 0.00171
Pb7 -0.01604 -0.00798 0.00256
Pb8 -0.00894 -0.00128 0.00495
Pb9 0.00445 -0.01002 -0.00129
Pb10 0.00008 0.00131 -0.00287
Pb11 0.00487 0.00153 0.00286

Br27 moved by -0.00646 0.01354 -0.00001
O1 0.00050 -0.00184 -0.00012
O2 -0.00405 0.00841 -0.00735
O3 -0.00038 -0.00198 0.00265
O4 0.00078 0.00306 -0.00199
K1 -0.00276 0.00668 0.00052
K2 0.00009 0.00623 0.00173
K3 0.00030 -0.00057 0.00066
K4 -0.00010 0.00095 0.00178
K5 -0.00029 -0.00091 -0.00100
K6 -0.00038 -0.00020 -0.00133
K7 0.00080 0.00082 0.00061
K8 -0.00101 0.00141 -0.00017
K9 0.00032 -0.00108 -0.00038
K10 0.00093 -0.00045 0.00118
K11 0.00030 0.00032 0.00019
K12 0.00274 -0.00276 -0.00085
K13 -0.00282 0.00304 0.00017
K14 -0.00020 -0.00251 0.00040
K15 -0.00029 -0.00129 0.00053
K16 0.00061 0.00088 0.00078
Ca1 -0.00124 0.00040 0.00004
Br1 -0.00126 0.00005 -0.00019
Br2 -0.00054 0.00115 -0.00094
Br3 -0.00008 0.00001 -0.00193
Br4 0.00078 0.00194 0.00047
Br5 -0.00073 0.00076 0.00086
Br6 0.00037 -0.00150 -0.00038
Br7 -0.00235 0.00060 0.00181
Br8 0.00084 0.00090 0.00035
Br9 -0.00064 0.00114 -0.00046
Br10 0.00017 -0.00016 -0.00185
Br11 -0.00108 -0.00006 -0.00051
Br12 0.00049 -0.00174 -0.00021
Br13 -0.00030 0.00009 0.00010
Br14 0.00152 0.00319 -0.00097
Br15 0.00079 0.00002 -0.00077
Br16 0.00006 0.00100 -0.00322
Br17 0.00072 -0.00123 -0.00022
Br18 0.00166 0.00227 0.00058
Br19 -0.00210 0.00121 -0.00057
Br20 -0.00029 0.00085 0.00115
Br21 0.00014 0.00103 -0.00009
Br22 -0.00112 -0.00197 0.00057
Br23 0.00035 0.00183 -0.00152
Br24 0.00046 0.00127 0.00128
Br25 0.00019 0.00036 0.00070
Br26 -0.00337 -0.00134 0.00134
Br27 0.01263 -0.02633 0.00061
Br28 -0.00142 -0.00052 0.00046
Br29 0.00038 0.00016 0.00016
Br30 0.00217 0.00179 0.00157
Br31 0.00062 0.00111 -0.00090
Br32 0.00035 -0.00156 -0.00078
Pb1 0.00015 -0.00003 -0.00168
Pb2 -0.00323 0.00111 0.00207
Pb3 -0.00070 -0.00194 0.00108
Pb4 -0.00085 -0.00384 0.00229
Pb5 0.00060 -0.00181 -0.00303
Pb6 0.00109 0.00224 0.00268
Pb7 -0.00168 0.00712 -0.00097
Pb8 -0.00539 0.00071 0.00548
Pb9 0.00481 -0.00758 -0.00137
Pb10 -0.00201 -0.00229 -0.00264
Pb11 0.00391 0.00142 0.00153

Br27 moved by 0.00646 -0.01354 0.00001
O1 0.00064 -0.00101 -0.00105
O2 0.00800 0.00874 -0.00172
O3 -0.00033 -0.00315 0.00300
O4 0.00055 0.00310 -0.00170
K1 0.00092 -0.00819 -0.00299
K2 0.00198 -0.00738 -0.00295
K3 0.00017 -0.00044 0.00062
K4 0.00027 0.00032 0.00161
K5 -0.00034 -0.00068 -0.00061
K6 -0.00032 -0.00023 -0.00117
K7 0.00038 0.00106 -0.00012
K8 0.00022 0.00034 -0.00048
K9 0.00038 -0.00094 -0.00043
K10 0.00079 -0.00024 0.00103
K11 0.00033 0.00039 0.00013
K12 0.00166 -0.00210 -0.00044
K13 -0.00093 -0.00017 0.00341
K14 -0.00047 -0.00089 0.00005
K15 0.00030 -0.00060 0.00063
K16 0.00060 0.00076 0.00062
Ca1 -0.00127 0.00047 0.00184
Br1 -0.00038 -0.00176 -0.00009
Br2 -0.00069 0.00099 -0.00088
Br3 0.00021 0.00015 -0.00209
Br4 0.00072 0.00193 0.00061
Br5 -0.00070 0.00072 0.00073
Br6 0.00124 -0.00104 -0.00063
Br7 0.00088 0.00078 -0.00041
Br8 0.00002 0.00039 0.00005
Br9 -0.00025 0.00072 -0.00071
Br10 0.00025 -0.00021 -0.00153
Br11 -0.00113 -0.00002 -0.00038
Br12 0.00070 -0.00118 -0.00018
Br13 -0.00047 0.00034 0.00015
Br14 -0.00270 -0.00250 0.00202
Br15 0.00085 0.00006 -0.00064
Br16 -0.00145 -0.00290 0.00115
Br17 0.00081 -0.00126 -0.00041
Br18 -0.00055 0.00071 -0.00050
Br19 0.00228 -0.00255 0.00245
Br20 -0.00013 0.00024 0.00053
Br21 0.00010 0.00060 -0.00023
Br22 -0.00057 -0.00163 0.00080
Br23 0.00042 0.00150 -0.00096
Br24 0.00036 0.00133 0.00120
Br25 0.00082 -0.00054 0.00009
Br26 0.00348 -0.00220 -0.00255
Br27 -0.01458 0.02603 0.00016
Br28 0.00045 0.00034 0.00104
Br29 0.00060 -0.00047 -0.00015
Br30 -0.00113 0.00115 0.00085
Br31 0.00114 0.00151 -0.00112
Br32 0.00004 -0.00115 -0.00080
Pb1 0.00018 -0.00009 -0.00199
Pb2 -0.00259 0.00031 0.00163
Pb3 -0.00219 0.00014 0.00035
Pb4 -0.00113 -0.00397 0.00241
Pb5 0.00074 -0.00181 -0.00237
Pb6 -0.00117 0.00043 0.00375
Pb7 0.00492 0.00047 -0.00094
Pb8 -0.00603 -0.00173 0.00184
Pb9 0.00168 -0.00425 -0.00161
Pb10 0.00019 0.00108 -0.00207
Pb11 0.00125 0.00018 0.00219

Br27 moved by -0.00284 -0.00418 0.01412
O1 0.00034 -0.00149 0.00006
O2 0.00814 0.00979 -0.00658
O3 0.00143 -0.00470 0.00148
O4 0.00024 0.00271 -0.00075
K1 -0.00119 -0.00069 -0.00002
K2 0.00085 -0.00070 0.00059
K3 0.00013 -0.00051 0.00014
K4 0.00041 0.00066 0.00104
K5 -0.00033 -0.00092 -0.00119
K6 -0.00040 -0.00037 -0.00166
K7 0.00051 0.00101 0.00000
K8 -0.00276 -0.00030 0.00115
K9 0.00041 -0.00099 -0.00083
K10 0.00074 -0.00017 0.00080
K11 0.00033 0.00036 -0.00028
K12 0.00246 -0.00231 0.00002
K13 -0.00068 -0.00062 0.00854
K14 -0.00056 -0.00150 0.00039
K15 0.00031 -0.00068 0.00094
K16 0.00054 0.00082 0.00020
Ca1 -0.00104 0.00022 0.00023
Br1 -0.00080 -0.00107 -0.00085
Br2 -0.00068 0.00105 -0.00066
Br3 0.00017 0.00008 -0.00168
Br4 0.00067 0.00201 0.00101
Br5 -0.00081 0.00087 0.00118
Br6 0.00114 -0.00121 -0.00004
Br7 -0.00232 0.00117 0.00135
Br8 0.00007 0.00057 -0.00049
Br9 -0.00054 0.00102 -0.00038
Br10 0.00025 -0.00013 -0.00105
Br11 -0.00113 -0.00011 -0.00006
Br12 0.00049 -0.00146 0.00012
Br13 -0.00039 0.00040 0.00056
Br14 -0.00220 -0.00290 0.00143
Br15 0.00083 -0.00009 -0.00033
Br16 -0.00109 -0.00432 0.00143
Br17 0.00072 -0.00113 0.00009
Br18 0.00112 0.00189 -0.00014
Br19 0.00107 -0.00148 0.00060
Br20 -0.00015 0.00065 0.00096
Br21 0.00001 0.00075 -0.00006
Br22 -0.00103 -0.00189 0.00050
Br23 0.00048 0.00137 -0.00076
Br24 0.00050 0.00140 0.00168
Br25 0.00100 -0.00034 0.00053
Br26 -0.00231 -0.00085 -0.00017
Br27 0.00738 0.00926 -0.01724
Br28 0.00147 0.00073 0.00223
Br29 0.00064 -0.00049 -0.00071
Br30 0.00220 0.00189 0.00007
Br31 -0.00189 0.00267 -0.00210
Br32 -0.00007 -0.00120 -0.00021
Pb1 0.00022 0.00023 -0.00303
Pb2 -0.00227 0.00083 0.00077
Pb3 -0.00230 0.00028 0.00047
Pb4 -0.00095 -0.00388 0.00137
Pb5 0.00059 -0.00211 -0.00321
Pb6 0.00032 0.00147 0.00283
Pb7 -0.00362 -0.00206 0.00559
Pb8 -0.01109 0.00044 0.00288
Pb9 0.00190 -0.00533 0.00056
Pb10 -0.00015 0.00041 -0.00171
Pb11 0.00265 0.00095 0.00247

Br27 moved by 0.00284 0.00418 -0.01412
O1 0.00080 -0.00136 -0.00124
O2 -0.00414 0.00739 -0.00241
O3 -0.00216 -0.00038 0.00419
O4 0.00109 0.00346 -0.00295
K1 -0.00077 -0.00023 -0.00226
K2 0.00124 -0.00094 -0.00200
K3 0.00034 -0.00051 0.00114
K4 -0.00025 0.00061 0.00235
K5 -0.00030 -0.00067 -0.00043
K6 -0.00030 -0.00007 -0.00084
K7 0.00066 0.00087 0.00050
K8 0.00210 0.00208 -0.00181
K9 0.00028 -0.00103 0.00002
K10 0.00098 -0.00052 0.00141
K11 0.00030 0.00035 0.00060
K12 0.00195 -0.00255 -0.00131
K13 -0.00294 0.00333 -0.00454
K14 -0.00012 -0.00190 0.00007
K15 -0.00031 -0.00122 0.00022
K16 0.00067 0.00082 0.00119
Ca1 -0.00147 0.00065 0.00166
Br1 -0.00084 -0.00063 0.00059
Br2 -0.00055 0.00109 -0.00116
Br3 -0.00005 0.00009 -0.00233
Br4 0.00082 0.00186 0.00007
Br5 -0.00062 0.00060 0.00041
Br6 0.00049 -0.00133 -0.00097
Br7 0.00086 0.00019 0.00006
Br8 0.00078 0.00072 0.00089
Br9 -0.00036 0.00084 -0.00079
Br10 0.00017 -0.00024 -0.00233
Br11 -0.00109 0.00003 -0.00083
Br12 0.00070 -0.00146 -0.00051
Br13 -0.00037 0.00002 -0.00031
Br14 0.00102 0.00355 -0.00038
Br15 0.00082 0.00017 -0.00108
Br16 -0.00030 0.00249 -0.00352
Br17 0.00080 -0.00137 -0.00072
Br18 -0.00002 0.00108 0.00021
Br19 -0.00094 0.00017 0.00125
Br20 -0.00027 0.00044 0.00071
Br21 0.00024 0.00087 -0.00025
Br22 -0.00065 -0.00171 0.00087
Br23 0.00030 0.00195 -0.00172
Br24 0.00033 0.00120 0.00080
Br25 0.00000 0.00016 0.00027
Br26 0.00246 -0.00269 -0.00108
Br27 -0.00937 -0.00962 0.01774
Br28 -0.00250 -0.00093 -0.00075
Br29 0.00033 0.00018 0.00072
Br30 -0.00115 0.00104 0.00236
Br31 0.00363 -0.00004 0.00009
Br32 0.00045 -0.00151 -0.00137
Pb1 0.00011 -0.00034 -0.00063
Pb2 -0.00354 0.00059 0.00293
Pb3 -0.00058 -0.00209 0.00094
Pb4 -0.00103 -0.00393 0.00334
Pb5 0.00074 -0.00150 -0.00220
Pb6 -0.00041 0.00120 0.00361
Pb7 0.00671 0.00960 -0.00754
Pb8 -0.00027 -0.00146 0.00436
Pb9 0.00459 -0.00651 -0.00356
Pb10 -0.00167 -0.00162 -0.00300
Pb11 0.00253 0.00065 0.00125

Br28 moved by 0.01500 0.00000 0.00001
O1 0.00021 -0.00096 -0.00103
O2 -0.00578 0.00788 -0.00076
O3 -0.00424 0.00279 0.00364
O4 0.00026 0.00503 -0.00358
K1 -0.00182 -0.00067 -0.00065
K2 0.00108 -0.00106 -0.00113
K3 0.00054 -0.00073 -0.00071
K4 -0.00171 0.00142 0.00194
K5 -0.00121 -0.00170 -0.00145
K6 -0.00029 -0.00015 -0.00126
K7 0.00071 0.00093 0.00018
K8 -0.00126 0.00165 0.00027
K9 -0.00031 -0.00104 -0.00073
K10 0.00265 -0.00145 0.00110
K11 0.00034 -0.00009 -0.00025
K12 0.00227 -0.00353 0.00051
K13 -0.00205 0.00157 0.00150
K14 -0.00037 -0.00176 0.00013
K15 -0.00023 -0.00088 0.00093
K16 0.00048 0.00106 0.00053
Ca1 -0.00119 0.00031 0.00056
Br1 -0.00092 -0.00049 0.00009
Br2 -0.00081 0.00037 -0.00080
Br3 0.00708 0.00071 0.00039
Br4 0.00086 0.00154 -0.00012
Br5 -0.00034 0.00032 0.00021
Br6 0.00089 -0.00134 -0.00055
Br7 0.00891 0.00222 -0.00198
Br8 0.00039 0.00088 0.00030
Br9 -0.00038 0.00082 -0.00055
Br10 0.00025 0.00037 -0.00195
Br11 0.00003 0.00019 -0.00035
Br12 0.00038 -0.00135 -0.00033
Br13 0.00294 -0.00076 -0.00062
Br14 -0.00050 0.00016 0.00062
Br15 0.00006 -0.00089 0.00042
Br16 0.00249 0.00284 -0.00051
Br17 0.00082 -0.00081 0.00007
Br18 0.00069 0.00146 0.00007
Br19 0.00027 -0.00062 0.00067
Br20 -0.00027 0.00061 0.00100
Br21 -0.00016 0.00506 0.00072
Br22 -0.00072 -0.00430 -0.00070
Br23 0.00049 0.00153 -0.00100
Br24 -0.00065 0.00107 0.00090
Br25 0.00041 0.00022 0.00040
Br26 -0.00019 -0.00173 -0.00040
Br27 -0.00042 -0.00101 0.00239
Br28 -0.04190 -0.00879 -0.00526
Br29 0.00046 -0.00029 -0.00011
Br30 0.00032 0.00020 0.00217
Br31 -0.00073 0.00010 -0.00435
Br32 0.00017 -0.00132 -0.00072
Pb1 0.00072 -0.00180 0.00022
Pb2 -0.00313 0.00051 0.00230
Pb3 -0.00180 -0.00450 0.00131
Pb4 -0.00055 -0.00438 0.00235
Pb5 0.00073 0.00109 -0.00166
Pb6 0.00040 0.00145 0.00408
Pb7 0.00350 0.00500 -0.00261
Pb8 0.01690 0.00099 0.01271
Pb9 0.00719 -0.00673 -0.00207
Pb10 -0.00106 -0.00042 -0.00227
Pb11 0.00911 0.00318 -0.00421

Br28 moved by -0.01500 0.00000 -0.00001
O1 0.00094 -0.00190 -0.00013
O2 0.00971 0.00931 -0.00834
O3 0.00347 -0.00795 0.00195
O4 0.00106 0.00114 -0.00012
K1 -0.00013 -0.00027 -0.00164
K2 0.00101 -0.00055 -0.00027
K3 -0.00010 -0.00029 0.00197
K4 0.00188 -0.00016 0.00146
K5 0.00059 0.00012 -0.00017
K6 -0.00040 -0.00029 -0.00125
K7 0.00046 0.00095 0.00030
K8 0.00051 0.00010 -0.00093
K9 0.00100 -0.00099 -0.00007
K10 -0.00094 0.00082 0.00112
K11 0.00028 0.00080 0.00058
K12 0.00214 -0.00131 -0.00181
K13 -0.00171 0.00129 0.00202
K14 -0.00031 -0.00164 0.00031
K15 0.00024 -0.00102 0.00024
K16 0.00072 0.00058 0.00086
Ca1 -0.00132 0.00057 0.00133
Br1 -0.00072 -0.00121 -0.00037
Br2 -0.00042 0.00177 -0.00102
Br3 -0.00719 -0.00057 -0.00447
Br4 0.00064 0.00232 0.00120
Br5 -0.00109 0.00115 0.00137
Br6 0.00072 -0.00120 -0.00045
Br7 -0.01048 -0.00085 0.00341
Br8 0.00047 0.00040 0.00010
Br9 -0.00051 0.00105 -0.00063
Br10 0.00016 -0.00074 -0.00144
Br11 -0.00224 -0.00026 -0.00054
Br12 0.00081 -0.00157 -0.00005
Br13 -0.00362 0.00115 0.00084
Br14 -0.00066 0.00057 0.00041
Br15 0.00159 0.00094 -0.00179
Br16 -0.00390 -0.00474 -0.00153
Br17 0.00070 -0.00169 -0.00070
Br18 0.00042 0.00153 0.00002
Br19 -0.00014 -0.00070 0.00120
Br20 -0.00014 0.00048 0.00068
Br21 0.00042 -0.00347 -0.00106
Br22 -0.00098 0.00073 0.00208
Br23 0.00029 0.00179 -0.00147
Br24 0.00146 0.00157 0.00160
Br25 0.00059 -0.00040 0.00039
Br26 0.00036 -0.00182 -0.00085
Br27 -0.00143 0.00058 -0.00156
Br28 0.04128 0.00862 0.00546
Br29 0.00052 -0.00002 0.00012
Br30 0.00072 0.00273 0.00022
Br31 0.00245 0.00256 0.00237
Br32 0.00023 -0.00140 -0.00086
Pb1 -0.00032 0.00170 -0.00393
Pb2 -0.00270 0.00090 0.00139
Pb3 -0.00107 0.00272 0.00011
Pb4 -0.00141 -0.00342 0.00233
Pb5 0.00065 -0.00474 -0.00373
Pb6 -0.00048 0.00121 0.00233
Pb7 -0.00031 0.00255 0.00073
Pb8 -0.02763 -0.00172 -0.00458
Pb9 -0.00073 -0.00512 -0.00089
Pb10 -0.00077 -0.00080 -0.00245
Pb11 -0.00468 -0.00188 0.00860

Br28 moved by -0.00646 0.01354 -0.00001
O1 0.00069 -0.00146 -0.00056
O2 0.00327 0.00787 -0.00414
O3 0.00319 0.00055 0.00677
O4 0.00088 0.00327 -0.00196
K1 -0.00062 -0.00051 -0.00108
K2 0.00098 -0.00075 -0.00071
K3 -0.00003 0.00004 0.00070
K4 0.00051 0.00064 0.00177
K5 -0.00001 -0.00084 -0.00067
K6 -0.00022 -0.00022 -0.00159
K7 0.00056 0.00103 0.00044
K8 -0.00017 0.00086 -0.00049
K9 0.00055 -0.00091 -0.00047
K10 -0.00096 0.00461 0.00114
K11 -0.00003 0.00009 0.00028
K12 0.00213 -0.00235 -0.00076
K13 -0.00182 0.00139 0.00179
K14 -0.00031 -0.00169 0.00020
K15 0.00001 -0.00138 0.00055
K16 0.00085 0.00047 0.00075
Ca1 -0.00139 0.00044 0.00091
Br1 -0.00082 -0.00065 0.00012
Br2 -0.00051 0.00213 -0.00092
Br3 -0.00213 -0.00088 -0.00241
Br4 0.00079 0.00174 0.00042
Br5 -0.00173 0.00157 0.00197
Br6 0.00073 -0.00108 -0.00060
Br7 -0.00158 0.00065 0.00089
Br8 0.00045 0.00066 0.00011
Br9 -0.00045 0.00094 -0.00056
Br10 0.00050 0.00000 -0.00198
Br11 -0.00102 -0.00003 -0.00043
Br12 0.00066 -0.00147 -0.00018
Br13 -0.00233 0.00027 0.00062
Br14 -0.00057 0.00041 0.00041
Br15 0.00082 0.00150 -0.00357
Br16 -0.00140 -0.00172 -0.00118
Br17 0.00086 -0.00123 -0.00037
Br18 0.00051 0.00153 0.00008
Br19 0.00001 -0.00062 0.00094
Br20 -0.00016 0.00048 0.00090
Br21 0.00092 -0.00028 -0.00088
Br22 -0.00183 -0.00216 0.00148
Br23 0.00029 0.00163 -0.00132
Br24 0.00017 0.00447 0.00454
Br25 -0.00014 0.00068 0.00025
Br26 0.00017 -0.00192 -0.00063
Br27 -0.00102 -0.00024 0.00025
Br28 0.00962 -0.01493 -0.00080
Br29 0.00041 -0.00002 0.00012
Br30 -0.00036 0.00273 -0.00154
Br31 0.00106 0.00128 -0.00061
Br32 0.00035 -0.00120 -0.00062
Pb1 -0.00079 0.00078 -0.00170
Pb2 -0.00310 0.00070 0.00193
Pb3 -0.00217 -0.00182 0.00072
Pb4 -0.00107 -0.00457 0.00255
Pb5 0.00315 -0.00558 -0.00395
Pb6 -0.00014 0.00130 0.00312
Pb7 0.00109 0.00470 -0.00037
Pb8 -0.00982 0.00185 0.00238
Pb9 0.00315 -0.00578 -0.00302
Pb10 -0.00085 -0.00070 -0.00238
Pb11 0.00020 0.00374 0.00337

Br28 moved by 0.00646 -0.01354 0.00001
O1 0.00044 -0.00139 -0.00063
O2 0.00076 0.00934 -0.00495
O3 -0.00387 -0.00563 -0.00108
O4 0.00046 0.00288 -0.00173
K1 -0.00135 -0.00045 -0.00121
K2 0.00110 -0.00085 -0.00068
K3 0.00051 -0.00106 0.00059
K4 -0.00034 0.00063 0.00162
K5 -0.00062 -0.00076 -0.00095
K6 -0.00047 -0.00022 -0.00091
K7 0.00062 0.00086 0.00006
K8 -0.00057 0.00090 -0.00016
K9 0.00015 -0.00111 -0.00034
K10 0.00253 -0.00484 0.00106
K11 0.00066 0.00061 0.00004
K12 0.00228 -0.00251 -0.00053
K13 -0.00194 0.00147 0.00175
K14 -0.00036 -0.00171 0.00025
K15 0.00001 -0.00051 0.00060
K16 0.00036 0.00117 0.00065
Ca1 -0.00112 0.00044 0.00098
Br1 -0.00082 -0.00105 -0.00039
Br2 -0.00073 -0.00001 -0.00090
Br3 0.00225 0.00103 -0.00159
Br4 0.00071 0.00212 0.00066
Br5 0.00033 -0.00011 -0.00042
Br6 0.00089 -0.00145 -0.00042
Br7 0.00015 0.00074 0.00050
Br8 0.00040 0.00063 0.00028
Br9 -0.00044 0.00092 -0.00061
Br10 -0.00008 -0.00037 -0.00139
Br11 -0.00120 -0.00005 -0.00046
Br12 0.00053 -0.00145 -0.00021
Br13 0.00162 0.00016 -0.00038
Br14 -0.00058 0.00032 0.00061
Br15 0.00082 -0.00141 0.00212
Br16 -0.00002 -0.00022 -0.00086
Br17 0.00066 -0.00126 -0.00026
Br18 0.00060 0.00146 -0.00001
Br19 0.00012 -0.00069 0.00091
Br20 -0.00025 0.00062 0.00078
Br21 -0.00069 0.00191 0.00058
Br22 0.00012 -0.00144 -0.00008
Br23 0.00049 0.00170 -0.00116
Br24 0.00064 -0.00194 -0.00216
Br25 0.00116 -0.00086 0.00057
Br26 0.00001 -0.00164 -0.00062
Br27 -0.00082 -0.00018 0.00054
Br28 -0.01049 0.01440 0.00253
Br29 0.00057 -0.00029 -0.00011
Br30 0.00143 0.00018 0.00402
Br31 0.00065 0.00136 -0.00143
Br32 0.00004 -0.00152 -0.00097
Pb1 0.00112 -0.00090 -0.00197
Pb2 -0.00272 0.00072 0.00177
Pb3 -0.00074 0.00004 0.00069
Pb4 -0.00091 -0.00323 0.00216
Pb5 -0.00183 0.00198 -0.00142
Pb6 0.00005 0.00136 0.00332
Pb7 0.00210 0.00282 -0.00151
Pb8 -0.00173 -0.00290 0.00487
Pb9 0.00331 -0.00605 0.00004
Pb10 -0.00097 -0.00052 -0.00234
Pb11 0.00503 -0.00215 0.00030

Br28 moved by -0.00284 -0.00418 0.01412
O1 0.00084 -0.00209 0.00102
O2 0.00286 0.00943 -0.00036
O3 -0.00097 -0.00082 0.00141
O4 0.00029 0.00000 0.00132
K1 -0.00073 0.00009 -0.00167
K2 0.00106 -0.00098 -0.00118
K3 -0.00113 -0.00111 -0.00072
K4 0.00016 0.00037 0.00302
K5 0.00008 -0.00054 0.00032
K6 -0.00020 -0.00034 -0.00178
K7 0.00051 0.00088 -0.00060
K8 -0.00045 0.00037 -0.00103
K9 0.00060 -0.00114 -0.00052
K10 0.00035 -0.00002 0.00259
K11 0.00012 0.00041 0.00078
K12 0.00211 -0.00175 -0.00153
K13 -0.00190 0.00144 0.00114
K14 -0.00037 -0.00168 -0.00021
K15 -0.00019 -0.00093 0.00071
K16 0.00028 0.00096 0.00061
Ca1 -0.00139 0.00053 0.00021
Br1 -0.00072 -0.00081 -0.00021
Br2 -0.00030 0.00135 -0.00162
Br3 0.00119 0.00092 -0.00490
Br4 0.00041 0.00261 0.00198
Br5 -0.00073 0.00061 0.00047
Br6 0.00067 -0.00160 0.00036
Br7 -0.00830 -0.00078 0.00255
Br8 0.00073 0.00056 0.00081
Br9 -0.00035 0.00095 -0.00018
Br10 -0.00007 -0.00110 -0.00277
Br11 -0.00277 -0.00061 -0.00060
Br12 0.00079 -0.00146 0.00058
Br13 -0.00203 0.00074 -0.00034
Br14 -0.00063 0.00016 0.00106
Br15 0.00136 -0.00343 0.00353
Br16 0.00014 0.00079 -0.00084
Br17 0.00076 -0.00138 -0.00031
Br18 0.00058 0.00147 0.00053
Br19 0.00011 -0.00077 0.00164
Br20 -0.00012 0.00065 0.00132
Br21 0.00074 -0.00157 -0.00147
Br22 -0.00068 -0.00023 0.00056
Br23 0.00059 0.00173 -0.00077
Br24 -0.00031 0.00495 0.00271
Br25 -0.00015 -0.00015 -0.00047
Br26 -0.00016 -0.00165 0.00029
Br27 -0.00099 -0.00021 0.00123
Br28 0.00503 0.00308 -0.03952
Br29 0.00023 0.00007 0.00063
Br30 0.00170 -0.00029 0.00251
Br31 0.00134 0.00203 0.00092
Br32 0.00038 -0.00131 -0.00040
Pb1 0.00232 0.00271 -0.00501
Pb2 -0.00244 0.00086 0.00004
Pb3 -0.00060 -0.00109 0.00229
Pb4 -0.00064 -0.00221 0.00160
Pb5 0.00182 -0.00415 -0.00009
Pb6 0.00001 0.00145 0.00131
Pb7 0.00152 0.00482 -0.00263
Pb8 0.00506 0.00200 0.01809
Pb9 0.00356 -0.00757 -0.00188
Pb10 -0.00083 -0.00059 -0.00366
Pb11 -0.01015 -0.00462 0.01709

Br28 moved by 0.00284 0.00418 -0.01412
O1 0.00030 -0.00076 -0.00221
O2 0.00122 0.00781 -0.00864
O3 0.00027 -0.00437 0.00420
O4 0.00103 0.00623 -0.00508
K1 -0.00122 -0.00104 -0.00061
K2 0.00103 -0.00063 -0.00020
K3 0.00160 0.00010 0.00199
K4 0.00001 0.00089 0.00036
K5 -0.00071 -0.00105 -0.00194
K6 -0.00050 -0.00010 -0.00072
K7 0.00067 0.00101 0.00110
K8 -0.00030 0.00138 0.00037
K9 0.00009 -0.00088 -0.00030
K10 0.00136 -0.00066 -0.00040
K11 0.00051 0.00029 -0.00047
K12 0.00230 -0.00310 0.00023
K13 -0.00186 0.00141 0.00240
K14 -0.00030 -0.00172 0.00067
K15 0.00021 -0.00096 0.00045
K16 0.00093 0.00068 0.00078
Ca1 -0.00111 0.00034 0.00168
Br1 -0.00093 -0.00090 -0.00006
Br2 -0.00092 0.00080 -0.00020
Br3 -0.00104 -0.00075 0.00088
Br4 0.00108 0.00124 -0.00092
Br5 -0.00070 0.00087 0.00113
Br6 0.00095 -0.00093 -0.00138
Br7 0.00674 0.00214 -0.00111
Br8 0.00012 0.00073 -0.00042
Br9 -0.00054 0.00091 -0.00099
Br10 0.00049 0.00074 -0.00059
Br11 0.00060 0.00054 -0.00029
Br12 0.00039 -0.00146 -0.00098
Br13 0.00128 -0.00032 0.00060
Br14 -0.00053 0.00057 -0.00004
Br15 0.00025 0.00362 -0.00505
Br16 -0.00158 -0.00273 -0.00120
Br17 0.00076 -0.00111 -0.00032
Br18 0.00053 0.00152 -0.00046
Br19 0.00002 -0.00055 0.00021
Br20 -0.00030 0.00044 0.00035
Br21 -0.00049 0.00319 0.00116
Br22 -0.00100 -0.00336 0.00081
Br23 0.00019 0.00160 -0.00171
Br24 0.00113 -0.00241 -0.00024
Br25 0.00116 -0.00004 0.00127
Br26 0.00034 -0.00191 -0.00154
Br27 -0.00087 -0.00021 -0.00044
Br28 -0.00552 -0.00324 0.04041
Br29 0.00075 -0.00038 -0.00062
Br30 -0.00062 0.00317 -0.00006
Br31 0.00039 0.00062 -0.00295
Br32 0.00001 -0.00140 -0.00119
Pb1 -0.00197 -0.00286 0.00136
Pb2 -0.00340 0.00055 0.00368
Pb3 -0.00228 -0.00067 -0.00089
Pb4 -0.00134 -0.00563 0.00310
Pb5 -0.00046 0.00051 -0.00536
Pb6 -0.00009 0.00122 0.00514
Pb7 0.00166 0.00272 0.00077
Pb8 -0.01616 -0.00280 -0.01050
Pb9 0.00290 -0.00426 -0.00106
Pb10 -0.00100 -0.00063 -0.00104
Pb11 0.01443 0.00598 -0.01289

Br29 moved by 0.01500 0.00000 0.00001
O1 0.00076 -0.00195 -0.00033
O2 0.00509 0.00277 -0.00411
O3 0.00356 -0.00121 -0.00104
O4 0.00083 0.00242 -0.00189
K1 -0.00118 -0.00178 -0.00100
K2 -0.00038 -0.00115 -0.00109
K3 0.00012 -0.00053 0.00078
K4 0.00020 0.00059 0.00184
K5 -0.00035 -0.00087 -0.00064
K6 -0.00051 -0.00057 -0.00055
K7 0.00019 0.00103 0.00024
K8 0.00050 0.00046 -0.00093
K9 0.00074 -0.00116 -0.00022
K10 0.00095 -0.00036 0.00161
K11 0.00028 0.00039 0.00027
K12 0.00151 -0.00211 -0.00103
K13 -0.00204 0.00105 0.00173
K14 -0.00063 -0.00242 -0.00092
K15 0.00240 -0.00174 0.00174
K16 0.00063 0.00080 0.00079
Ca1 -0.00145 0.00048 0.00023
Br1 0.00152 -0.00059 -0.00108
Br2 -0.00073 0.00114 -0.00095
Br3 -0.00003 0.00005 -0.00226
Br4 0.00163 0.00036 -0.00371
Br5 -0.00069 0.00071 0.00050
Br6 0.00034 -0.00120 -0.00049
Br7 -0.00074 0.00075 0.00080
Br8 0.00790 -0.00313 0.00090
Br9 -0.00151 0.00090 0.00085
Br10 0.00035 -0.00068 -0.00273
Br11 -0.00134 -0.00014 -0.00061
Br12 0.00071 -0.00249 -0.00016
Br13 -0.00037 0.00030 -0.00017
Br14 -0.00298 0.00015 0.00208
Br15 0.00103 -0.00003 -0.00085
Br16 0.00011 -0.00089 -0.00054
Br17 0.00078 -0.00132 -0.00032
Br18 0.00360 0.00411 -0.00237
Br19 0.00029 -0.00029 0.00111
Br20 0.00040 0.00062 0.00096
Br21 0.00032 0.00068 -0.00013
Br22 -0.00185 -0.00215 0.00038
Br23 0.00034 0.00180 -0.00106
Br24 0.00036 0.00138 0.00085
Br25 0.00052 0.00019 -0.00011
Br26 0.00069 -0.00282 0.00022
Br27 -0.00036 -0.00007 0.00073
Br28 -0.00052 -0.00020 0.00044
Br29 -0.04045 0.01937 0.02828
Br30 0.00042 0.00096 0.00101
Br31 0.00064 0.00073 -0.00085
Br32 0.00033 -0.00145 -0.00082
Pb1 -0.00016 0.00139 -0.00052
Pb2 -0.00277 0.00176 0.00185
Pb3 -0.00293 -0.00189 0.00177
Pb4 -0.00102 -0.00351 0.00263
Pb5 0.00088 -0.00191 -0.00206
Pb6 0.00090 0.00277 0.00216
Pb7 0.00131 0.00559 -0.00225
Pb8 -0.00686 0.00018 0.00451
Pb9 0.00459 -0.00574 -0.00277
Pb10 0.02136 -0.01097 -0.02292
Pb11 0.00276 0.00145 0.00221

Br29 moved by -0.01500 0.00000 -0.00001
O1 0.00037 -0.00091 -0.00084
O2 -0.00103 0.01433 -0.00493
O3 -0.00420 -0.00387 0.00662
O4 0.00050 0.00374 -0.00181
K1 -0.00076 0.00083 -0.00129
K2 0.00246 -0.00046 -0.00031
K3 0.00035 -0.00048 0.00050
K4 -0.00003 0.00068 0.00155
K5 -0.00027 -0.00072 -0.00098
K6 -0.00018 0.00014 -0.00195
K7 0.00098 0.00085 0.00025
K8 -0.00129 0.00123 0.00024
K9 -0.00004 -0.00086 -0.00060
K10 0.00077 -0.00033 0.00060
K11 0.00035 0.00031 0.00005
K12 0.00289 -0.00275 -0.00026
K13 -0.00171 0.00181 0.00181
K14 0.00002 -0.00095 0.00141
K15 -0.00242 -0.00012 -0.00068
K16 0.00058 0.00084 0.00060
Ca1 -0.00105 0.00039 0.00165
Br1 -0.00310 -0.00110 0.00078
Br2 -0.00050 0.00100 -0.00087
Br3 0.00016 0.00011 -0.00175
Br4 -0.00014 0.00351 0.00479
Br5 -0.00074 0.00076 0.00109
Br6 0.00128 -0.00133 -0.00053
Br7 -0.00074 0.00063 0.00061
Br8 -0.00723 0.00454 -0.00048
Br9 0.00060 0.00097 -0.00205
Br10 0.00007 0.00031 -0.00066
Br11 -0.00087 0.00007 -0.00028
Br12 0.00047 -0.00043 -0.00022
Br13 -0.00040 0.00013 0.00041
Br14 0.00183 0.00053 -0.00107
Br15 0.00061 0.00011 -0.00056
Br16 -0.00151 -0.00102 -0.00149
Br17 0.00074 -0.00118 -0.00032
Br18 -0.00254 -0.00116 0.00251
Br19 -0.00016 -0.00103 0.00075
Br20 -0.00081 0.00048 0.00072
Br21 -0.00007 0.00095 -0.00019
Br22 0.00014 -0.00143 0.00102
Br23 0.00044 0.00153 -0.00142
Br24 0.00046 0.00122 0.00162
Br25 0.00047 -0.00037 0.00090
Br26 -0.00050 -0.00077 -0.00144
Br27 -0.00149 -0.00037 0.00008
Br28 -0.00046 0.00001 0.00106
Br29 0.04190 -0.02010 -0.02903
Br30 0.00063 0.00195 0.00140
Br31 0.00106 0.00192 -0.00117
Br32 0.00006 -0.00127 -0.00076
Pb1 0.00049 -0.00150 -0.00315
Pb2 -0.00306 -0.00034 0.00185
Pb3 0.00003 0.00008 -0.00034
Pb4 -0.00095 -0.00430 0.00208
Pb5 0.00046 -0.00171 -0.00334
Pb6 -0.00097 -0.00012 0.00428
Pb7 0.00188 0.00199 0.00035
Pb8 -0.00457 -0.00120 0.00284
Pb9 0.00199 -0.00618 -0.00034
Pb10 -0.02365 0.01027 0.01915
Pb11 0.00242 0.00014 0.00152

Br29 moved by -0.00646 0.01354 -0.00001
O1 -0.00040 -0.00068 -0.00163
O2 -0.00087 0.01443 -0.00523
O3 -0.00463 -0.00403 0.00698
O4 0.00015 0.00383 -0.00149
K1 -0.00168 -0.00079 -0.00056
K2 0.00176 -0.00017 -0.00053
K3 0.00034 -0.00045 0.00041
K4 -0.00015 0.00066 0.00138
K5 -0.00035 -0.00082 -0.00097
K6 -0.00021 0.00031 -0.00151
K7 0.00086 0.00076 0.00019
K8 -0.00164 0.00056 -0.00037
K9 -0.00004 -0.00080 -0.00069
K10 0.00089 -0.00019 0.00055
K11 0.00034 0.00030 0.00003
K12 0.00265 -0.00303 -0.00021
K13 -0.00219 0.00103 0.00169
K14 -0.00048 -0.00049 0.00073
K15 -0.00192 0.00085 -0.00076
K16 0.00054 0.00076 0.00058
Ca1 -0.00104 0.00062 0.00156
Br1 -0.00147 -0.00150 -0.00025
Br2 -0.00053 0.00089 -0.00085
Br3 0.00024 0.00017 -0.00154
Br4 -0.00016 0.00354 0.00493
Br5 -0.00074 0.00073 0.00097
Br6 0.00129 -0.00114 -0.00081
Br7 -0.00063 0.00094 0.00073
Br8 -0.00654 0.00299 -0.00090
Br9 0.00022 0.00033 -0.00204
Br10 0.00007 0.00027 -0.00084
Br11 -0.00086 0.00008 -0.00022
Br12 0.00017 0.00001 -0.00030
Br13 -0.00037 0.00015 0.00043
Br14 0.00010 0.00679 0.00310
Br15 0.00058 0.00015 -0.00054
Br16 -0.00092 -0.00126 -0.00125
Br17 0.00074 -0.00120 -0.00031
Br18 0.00156 -0.00056 -0.00150
Br19 0.00022 -0.00060 0.00071
Br20 -0.00054 0.00028 0.00079
Br21 -0.00008 0.00118 -0.00015
Br22 -0.00070 -0.00058 0.00243
Br23 0.00056 0.00158 -0.00108
Br24 0.00042 0.00122 0.00154
Br25 0.00070 -0.00039 0.00058
Br26 -0.00070 -0.00091 -0.00144
Br27 -0.00118 0.00003 0.00003
Br28 -0.00060 0.00003 0.00110
Br29 0.03632 -0.03023 -0.03151
Br30 0.00043 0.00228 0.00117
Br31 0.00013 0.00302 -0.00085
Br32 0.00017 -0.00117 -0.00078
Pb1 0.00050 -0.00145 -0.00322
Pb2 -0.00229 -0.00080 0.00138
Pb3 -0.00048 0.00063 0.00030
Pb4 -0.00086 -0.00441 0.00234
Pb5 0.00058 -0.00172 -0.00302
Pb6 0.00033 -0.00115 0.00601
Pb7 0.00282 0.00100 0.00090
Pb8 -0.00475 -0.00145 0.00296
Pb9 0.00245 -0.00565 -0.00029
Pb10 -0.02081 0.01563 0.02003
Pb11 0.00265 -0.00044 0.00111

Br29 moved by 0.00646 -0.01354 0.00001
O1 0.00155 -0.00217 0.00047
O2 0.00491 0.00269 -0.00381
O3 0.00401 -0.00105 -0.00142
O4 0.00118 0.00233 -0.00220
K1 -0.00027 -0.00014 -0.00174
K2 0.00031 -0.00145 -0.00087
K3 0.00013 -0.00056 0.00087
K4 0.00032 0.00061 0.00201
K5 -0.00027 -0.00077 -0.00065
K6 -0.00048 -0.00075 -0.00099
K7 0.00032 0.00112 0.00030
K8 0.00089 0.00116 -0.00031
K9 0.00073 -0.00122 -0.00012
K10 0.00083 -0.00051 0.00166
K11 0.00029 0.00041 0.00029
K12 0.00175 -0.00182 -0.00108
K13 -0.00157 0.00183 0.00185
K14 -0.00017 -0.00291 -0.00026
K15 0.00188 -0.00273 0.00182
K16 0.00066 0.00088 0.00082
Ca1 -0.00146 0.00025 0.00032
Br1 -0.00018 -0.00020 -0.00001
Br2 -0.00070 0.00125 -0.00097
Br3 -0.00011 -0.00001 -0.00248
Br4 0.00166 0.00033 -0.00385
Br5 -0.00069 0.00074 0.00062
Br6 0.00033 -0.00139 -0.00020
Br7 -0.00086 0.00043 0.00069
Br8 0.00725 -0.00166 0.00132
Br9 -0.00112 0.00154 0.00085
Br10 0.00034 -0.00064 -0.00254
Br11 -0.00135 -0.00016 -0.00067
Br12 0.00103 -0.00294 -0.00008
Br13 -0.00040 0.00027 -0.00018
Br14 -0.00125 -0.00595 -0.00199
Br15 0.00106 -0.00008 -0.00086
Br16 -0.00048 -0.00066 -0.00079
Br17 0.00078 -0.00129 -0.00032
Br18 -0.00043 0.00356 0.00155
Br19 -0.00009 -0.00072 0.00115
Br20 0.00013 0.00081 0.00088
Br21 0.00033 0.00044 -0.00017
Br22 -0.00100 -0.00302 -0.00108
Br23 0.00022 0.00174 -0.00140
Br24 0.00040 0.00138 0.00094
Br25 0.00030 0.00022 0.00023
Br26 0.00090 -0.00266 0.00021
Br27 -0.00066 -0.00046 0.00078
Br28 -0.00038 -0.00021 0.00040
Br29 -0.03473 0.02963 0.03074
Br30 0.00062 0.00064 0.00124
Br31 0.00159 -0.00042 -0.00119
Br32 0.00022 -0.00155 -0.00080
Pb1 -0.00017 0.00134 -0.00045
Pb2 -0.00353 0.00222 0.00231
Pb3 -0.00242 -0.00246 0.00111
Pb4 -0.00111 -0.00340 0.00236
Pb5 0.00075 -0.00190 -0.00238
Pb6 -0.00042 0.00382 0.00039
Pb7 0.00036 0.00657 -0.00280
Pb8 -0.00668 0.00043 0.00439
Pb9 0.00416 -0.00626 -0.00281
Pb10 0.01828 -0.01658 -0.02371
Pb11 0.00252 0.00205 0.00263

Br29 moved by -0.00284 -0.00418 0.01412
O1 0.00072 -0.00156 -0.00005
O2 -0.00106 0.01467 -0.00530
O3 -0.00344 -0.00372 0.00610
O4 0.00042 0.00349 -0.00131
K1 -0.00023 0.00111 -0.00065
K2 0.00182 -0.00087 0.00025
K3 0.00026 -0.00051 0.00014
K4 -0.00025 0.00052 0.00112
K5 -0.00027 -0.00075 -0.00133
K6 0.00000 0.00026 -0.00218
K7 0.00094 0.00081 0.00027
K8 -0.00130 0.00000 0.00098
K9 0.00000 -0.00118 -0.00126
K10 0.00106 -0.00030 0.00021
K11 0.00018 0.00034 -0.00034
K12 0.00253 -0.00246 -0.00016
K13 -0.00180 0.00172 0.00196
K14 -0.00043 -0.00165 0.00190
K15 -0.00001 -0.00131 0.00204
K16 0.00060 0.00075 0.00021
Ca1 -0.00220 0.00096 0.00103
Br1 -0.00215 -0.00118 -0.00019
Br2 -0.00064 0.00089 -0.00015
Br3 0.00027 0.00025 -0.00125
Br4 -0.00031 0.00385 0.00581
Br5 -0.00101 0.00083 0.00161
Br6 0.00096 -0.00144 -0.00021
Br7 -0.00071 0.00076 0.00066
Br8 -0.00011 0.00083 -0.00458
Br9 0.00105 -0.00023 0.00369
Br10 0.00007 0.00048 -0.00024
Br11 -0.00076 0.00014 0.00002
Br12 0.00064 -0.00104 -0.00049
Br13 -0.00047 -0.00002 0.00071
Br14 0.00119 0.00219 -0.00165
Br15 0.00053 0.00006 -0.00029
Br16 -0.00058 -0.00096 -0.00128
Br17 0.00099 -0.00129 0.00041
Br18 -0.00321 -0.00145 0.00148
Br19 0.00007 -0.00082 0.00030
Br20 -0.00045 0.00050 0.00079
Br21 0.00019 0.00110 0.00012
Br22 -0.00131 0.00075 0.00314
Br23 0.00052 0.00182 -0.00109
Br24 0.00063 0.00113 0.00206
Br25 0.00023 -0.00052 0.00127
Br26 0.00067 -0.00209 -0.00172
Br27 -0.00130 -0.00031 -0.00035
Br28 -0.00056 -0.00003 0.00137
Br29 0.03030 -0.01725 -0.04555
Br30 0.00063 0.00096 0.00113
Br31 0.00096 0.00167 -0.00188
Br32 0.00027 -0.00135 -0.00055
Pb1 0.00054 -0.00164 -0.00403
Pb2 -0.00306 -0.00018 0.00152
Pb3 -0.00040 0.00011 -0.00024
Pb4 -0.00074 -0.00382 0.00121
Pb5 0.00065 -0.00134 -0.00434
Pb6 -0.00112 0.00283 0.00370
Pb7 0.00176 0.00256 0.00215
Pb8 -0.00488 -0.00104 0.00279
Pb9 0.00388 -0.00733 -0.00087
Pb10 -0.02342 0.01203 0.03008
Pb11 0.00263 -0.00073 0.00132

Br29 moved by 0.00284 0.00418 -0.01412
O1 0.00042 -0.00129 -0.00113
O2 0.00511 0.00245 -0.00374
O3 0.00275 -0.00137 -0.00048
O4 0.00092 0.00268 -0.00239
K1 -0.00173 -0.00206 -0.00165
K2 0.00026 -0.00075 -0.00165
K3 0.00021 -0.00050 0.00114
K4 0.00042 0.00075 0.00227
K5 -0.00036 -0.00084 -0.00028
K6 -0.00070 -0.00070 -0.00032
K7 0.00024 0.00107 0.00023
K8 0.00054 0.00173 -0.00167
K9 0.00069 -0.00084 0.00045
K10 0.00065 -0.00038 0.00201
K11 0.00045 0.00037 0.00067
K12 0.00187 -0.00239 -0.00114
K13 -0.00195 0.00114 0.00158
K14 -0.00022 -0.00173 -0.00143
K15 -0.00008 -0.00051 -0.00104
K16 0.00061 0.00088 0.00119
Ca1 -0.00031 -0.00009 0.00087
Br1 0.00051 -0.00052 -0.00007
Br2 -0.00059 0.00125 -0.00167
Br3 -0.00014 -0.00010 -0.00276
Br4 0.00181 0.00002 -0.00473
Br5 -0.00042 0.00064 -0.00003
Br6 0.00066 -0.00109 -0.00080
Br7 -0.00077 0.00062 0.00076
Br8 0.00101 0.00043 0.00496
Br9 -0.00191 0.00208 -0.00473
Br10 0.00035 -0.00085 -0.00315
Br11 -0.00145 -0.00022 -0.00091
Br12 0.00055 -0.00188 0.00010
Br13 -0.00029 0.00045 -0.00046
Br14 -0.00233 -0.00150 0.00265
Br15 0.00111 0.00002 -0.00111
Br16 -0.00083 -0.00096 -0.00075
Br17 0.00053 -0.00121 -0.00104
Br18 0.00424 0.00440 -0.00136
Br19 0.00006 -0.00050 0.00156
Br20 0.00003 0.00059 0.00088
Br21 0.00005 0.00053 -0.00044
Br22 -0.00037 -0.00440 -0.00182
Br23 0.00026 0.00151 -0.00139
Br24 0.00019 0.00147 0.00041
Br25 0.00078 0.00035 -0.00047
Br26 -0.00050 -0.00145 0.00047
Br27 -0.00054 -0.00012 0.00116
Br28 -0.00042 -0.00015 0.00013
Br29 -0.02829 0.01626 0.04461
Br30 0.00042 0.00197 0.00128
Br31 0.00074 0.00098 -0.00013
Br32 0.00012 -0.00137 -0.00103
Pb1 -0.00021 0.00152 0.00036
Pb2 -0.00276 0.00159 0.00219
Pb3 -0.00251 -0.00192 0.00165
Pb4 -0.00123 -0.00399 0.00349
Pb5 0.00069 -0.00228 -0.00105
Pb6 0.00103 -0.00019 0.00276
Pb7 0.00144 0.00499 -0.00407
Pb8 -0.00655 0.00000 0.00455
Pb9 0.00266 -0.00455 -0.00215
Pb10 0.02053 -0.01238 -0.03373
Pb11 0.00255 0.00235 0.00241

Br30 moved by 0.01500 0.00000 0.00001
O1 0.00060 -0.00126 -0.00118
O2 0.00101 0.00360 -0.00349
O3 -0.00177 -0.00151 0.00385
O4 0.00085 0.00300 -0.00211
K1 0.00657 -0.00175 0.00224
K2 0.00108 -0.00092 -0.00079
K3 0.00035 -0.00060 0.00059
K4 -0.00014 0.00056 0.00172
K5 -0.00099 -0.00091 -0.00069
K6 -0.00035 -0.00023 -0.00101
K7 0.00050 0.00096 0.00027
K8 -0.00066 0.00078 -0.00038
K9 0.00022 -0.00104 -0.00031
K10 0.00095 0.00012 0.00124
K11 0.00047 0.00025 -0.00007
K12 0.00097 -0.00257 -0.00033
K13 -0.00181 0.00138 0.00164
K14 -0.00033 -0.00144 0.00005
K15 0.00133 0.00244 0.00034
K16 0.00064 0.00093 0.00078
Ca1 -0.00118 0.00044 0.00152
Br1 -0.00064 -0.00128 0.00004
Br2 -0.00100 0.00058 -0.00073
Br3 0.00048 -0.00004 -0.00138
Br4 0.00077 0.00195 0.00036
Br5 0.00006 0.00019 -0.00023
Br6 0.00099 -0.00124 -0.00072
Br7 0.00039 0.00097 0.00040
Br8 0.00053 0.00135 -0.00062
Br9 -0.00039 0.00085 -0.00076
Br10 0.00037 -0.00018 -0.00184
Br11 -0.00110 -0.00002 -0.00052
Br12 0.00070 -0.00138 -0.00052
Br13 -0.00029 0.00044 -0.00002
Br14 -0.00106 0.00056 0.00090
Br15 0.00082 -0.00004 -0.00070
Br16 0.00002 -0.00086 -0.00076
Br17 0.00078 -0.00122 -0.00038
Br18 0.00063 0.00165 0.00001
Br19 0.00049 -0.00058 0.00132
Br20 -0.00031 0.00045 0.00068
Br21 0.00303 0.00164 0.00148
Br22 -0.00068 -0.00217 0.00075
Br23 0.00040 0.00162 -0.00123
Br24 -0.00061 0.00160 0.00017
Br25 0.00375 -0.00258 -0.00106
Br26 0.00040 -0.00342 -0.00181
Br27 -0.00230 0.00097 0.00226
Br28 -0.00069 -0.00118 0.00162
Br29 0.00039 -0.00031 0.00005
Br30 -0.01762 0.00514 0.00310
Br31 0.00101 0.00102 -0.00115
Br32 0.00006 -0.00138 -0.00091
Pb1 0.00031 -0.00015 -0.00163
Pb2 -0.00276 0.00061 0.00229
Pb3 -0.00322 -0.00084 0.00049
Pb4 -0.00132 -0.00373 0.00282
Pb5 0.00213 -0.00151 -0.00158
Pb6 -0.00053 0.00131 0.00390
Pb7 0.00707 0.00275 -0.00682
Pb8 -0.00209 -0.00150 0.00242
Pb9 0.00314 -0.00426 -0.00235
Pb10 -0.00037 -0.00066 -0.00191
Pb11 -0.00005 0.00262 0.00070

Br30 moved by -0.01500 0.00000 -0.00001
O1 0.00054 -0.00159 0.00001
O2 0.00303 0.01358 -0.00554
O3 0.00106 -0.00361 0.00180
O4 0.00048 0.00317 -0.00158
K1 -0.00806 0.00072 -0.00425
K2 0.00101 -0.00069 -0.00060
K3 0.00012 -0.00042 0.00069
K4 0.00031 0.00071 0.00167
K5 0.00036 -0.00068 -0.00092
K6 -0.00035 -0.00021 -0.00149
K7 0.00067 0.00092 0.00023
K8 -0.00009 0.00097 -0.00028
K9 0.00048 -0.00098 -0.00050
K10 0.00077 -0.00081 0.00097
K11 0.00016 0.00046 0.00039
K12 0.00344 -0.00228 -0.00096
K13 -0.00195 0.00147 0.00189
K14 -0.00034 -0.00196 0.00040
K15 -0.00129 -0.00435 0.00082
K16 0.00057 0.00071 0.00061
Ca1 -0.00133 0.00044 0.00037
Br1 -0.00101 -0.00044 -0.00031
Br2 -0.00023 0.00156 -0.00109
Br3 -0.00035 0.00020 -0.00265
Br4 0.00072 0.00191 0.00071
Br5 -0.00150 0.00129 0.00183
Br6 0.00063 -0.00129 -0.00029
Br7 -0.00187 0.00040 0.00101
Br8 0.00032 -0.00007 0.00102
Br9 -0.00050 0.00101 -0.00042
Br10 0.00005 -0.00019 -0.00154
Br11 -0.00111 -0.00005 -0.00037
Br12 0.00049 -0.00155 0.00013
Br13 -0.00048 -0.00002 0.00027
Br14 -0.00010 0.00017 0.00012
Br15 0.00083 0.00012 -0.00070
Br16 -0.00143 -0.00106 -0.00128
Br17 0.00074 -0.00127 -0.00026
Br18 0.00049 0.00134 0.00007
Br19 -0.00036 -0.00074 0.00054
Br20 -0.00011 0.00064 0.00099
Br21 -0.00286 -0.00004 -0.00185
Br22 -0.00101 -0.00142 0.00063
Br23 0.00038 0.00170 -0.00124
Br24 0.00143 0.00100 0.00230
Br25 -0.00269 0.00234 0.00184
Br26 -0.00022 -0.00015 0.00055
Br27 0.00046 -0.00138 -0.00144
Br28 -0.00028 0.00100 -0.00012
Br29 0.00059 0.00000 -0.00004
Br30 0.01809 -0.00203 -0.00088
Br31 0.00072 0.00163 -0.00085
Br32 0.00033 -0.00134 -0.00068
Pb1 0.00002 0.00004 -0.00203
Pb2 -0.00306 0.00081 0.00141
Pb3 0.00032 -0.00095 0.00092
Pb4 -0.00065 -0.00408 0.00188
Pb5 -0.00080 -0.00210 -0.00384
Pb6 0.00044 0.00135 0.00253
Pb7 -0.00384 0.00481 0.00490
Pb8 -0.00932 0.00049 0.00491
Pb9 0.00334 -0.00758 -0.00064
Pb10 -0.00146 -0.00057 -0.00280
Pb11 0.00523 -0.00104 0.00305

Br30 moved by -0.00646 0.01354 -0.00001
O1 0.00041 -0.00170 0.00057
O2 -0.00166 0.02273 -0.00324
O3 -0.00148 0.00154 0.00252
O4 0.00029 0.00334 -0.00140
K1 -0.00427 0.00120 -0.00227
K2 0.00065 -0.00137 -0.00069
K3 0.00014 -0.00029 0.00066
K4 -0.00007 0.00048 0.00190
K5 0.00015 -0.00052 -0.00092
K6 -0.00037 -0.00021 -0.00171
K7 0.00068 0.00096 0.00013
K8 -0.00045 0.00054 -0.00018
K9 0.00049 -0.00094 -0.00058
K10 0.00117 -0.00117 0.00123
K11 0.00000 0.00027 -0.00001
K12 0.00240 -0.00196 -0.00050
K13 -0.00206 0.00163 0.00146
K14 -0.00018 -0.00201 0.00034
K15 0.00193 0.00698 0.00068
K16 0.00057 0.00056 0.00034
Ca1 -0.00124 0.00035 -0.00038
Br1 -0.00066 -0.00012 -0.00034
Br2 -0.00050 0.00157 -0.00048
Br3 -0.00037 0.00008 -0.00259
Br4 0.00075 0.00182 0.00071
Br5 -0.00235 0.00185 0.00291
Br6 0.00050 -0.00126 -0.00003
Br7 -0.00144 0.00019 0.00065
Br8 0.00077 0.00091 -0.00059
Br9 -0.00075 0.00124 -0.00037
Br10 0.00012 0.00009 -0.00171
Br11 -0.00098 0.00001 -0.00028
Br12 0.00016 -0.00179 0.00072
Br13 -0.00102 -0.00114 0.00014
Br14 -0.00020 -0.00056 -0.00003
Br15 0.00079 0.00021 -0.00072
Br16 0.00005 0.00048 -0.00101
Br17 0.00075 -0.00123 -0.00004
Br18 0.00070 0.00179 0.00015
Br19 -0.00019 -0.00086 0.00069
Br20 0.00001 0.00075 0.00117
Br21 0.00043 0.00000 -0.00041
Br22 -0.00174 -0.00142 0.00025
Br23 0.00034 0.00170 -0.00113
Br24 0.00189 0.00078 0.00278
Br25 -0.00419 0.00278 0.00186
Br26 -0.00065 0.00117 0.00175
Br27 0.00138 0.00041 0.00069
Br28 -0.00155 0.00112 -0.00132
Br29 0.00008 0.00052 -0.00040
Br30 0.01150 -0.03560 -0.01429
Br31 -0.00079 0.00155 -0.00151
Br32 0.00041 -0.00131 -0.00045
Pb1 -0.00014 0.00002 -0.00188
Pb2 -0.00314 0.00089 0.00093
Pb3 -0.00081 -0.00364 0.00160
Pb4 -0.00037 -0.00440 0.00146
Pb5 0.00089 -0.00076 -0.00624
Pb6 0.00105 0.00124 0.00187
Pb7 -0.00242 0.01186 0.01250
Pb8 -0.00549 -0.00224 0.00483
Pb9 0.00605 -0.00948 -0.00130
Pb10 -0.00082 -0.00076 -0.00160
Pb11 0.00484 0.00113 0.00311

Br30 moved by 0.00646 -0.01354 0.00001
O1 0.00073 -0.00116 -0.00174
O2 0.00557 -0.00521 -0.00569
O3 0.00076 -0.00664 0.00313
O4 0.00104 0.00282 -0.00230
K1 0.00246 -0.00214 0.00006
K2 0.00143 -0.00024 -0.00071
K3 0.00033 -0.00072 0.00061
K4 0.00023 0.00079 0.00149
K5 -0.00078 -0.00108 -0.00070
K6 -0.00032 -0.00022 -0.00079
K7 0.00050 0.00092 0.00036
K8 -0.00030 0.00122 -0.00049
K9 0.00021 -0.00108 -0.00023
K10 0.00055 0.00049 0.00099
K11 0.00064 0.00043 0.00033
K12 0.00200 -0.00289 -0.00078
K13 -0.00170 0.00123 0.00208
K14 -0.00049 -0.00139 0.00010
K15 -0.00209 -0.00932 0.00047
K16 0.00064 0.00107 0.00105
Ca1 -0.00126 0.00052 0.00227
Br1 -0.00098 -0.00159 0.00007
Br2 -0.00072 0.00058 -0.00134
Br3 0.00050 0.00008 -0.00142
Br4 0.00074 0.00204 0.00037
Br5 0.00091 -0.00037 -0.00131
Br6 0.00111 -0.00127 -0.00098
Br7 -0.00005 0.00118 0.00077
Br8 0.00008 0.00039 0.00098
Br9 -0.00014 0.00062 -0.00080
Br10 0.00030 -0.00045 -0.00168
Br11 -0.00123 -0.00009 -0.00062
Br12 0.00102 -0.00113 -0.00110
Br13 0.00026 0.00157 0.00011
Br14 -0.00096 0.00129 0.00105
Br15 0.00086 -0.00013 -0.00068
Br16 -0.00146 -0.00240 -0.00102
Br17 0.00078 -0.00126 -0.00059
Br18 0.00041 0.00119 -0.00007
Br19 0.00032 -0.00046 0.00117
Br20 -0.00042 0.00034 0.00050
Br21 -0.00016 0.00163 0.00010
Br22 0.00006 -0.00219 0.00112
Br23 0.00043 0.00163 -0.00134
Br24 -0.00108 0.00182 -0.00031
Br25 0.00530 -0.00301 -0.00110
Br26 0.00082 -0.00473 -0.00299
Br27 -0.00322 -0.00085 0.00011
Br28 0.00056 -0.00128 0.00278
Br29 0.00088 -0.00083 0.00042
Br30 -0.01035 0.03821 0.01602
Br31 0.00251 0.00109 -0.00051
Br32 -0.00002 -0.00140 -0.00113
Pb1 0.00047 -0.00013 -0.00179
Pb2 -0.00268 0.00053 0.00277
Pb3 -0.00211 0.00184 -0.00019
Pb4 -0.00160 -0.00342 0.00324
Pb5 0.00045 -0.00288 0.00082
Pb6 -0.00113 0.00143 0.00456
Pb7 0.00548 -0.00400 -0.01375
Pb8 -0.00587 0.00135 0.00246
Pb9 0.00044 -0.00236 -0.00169
Pb10 -0.00100 -0.00047 -0.00312
Pb11 0.00032 0.00049 0.00062

Br30 moved by -0.00284 -0.00418 0.01412
O1 0.00015 -0.00177 0.00166
O2 0.00378 0.01131 -0.01292
O3 0.00257 -0.00428 0.00066
O4 -0.00043 0.00325 -0.00021
K1 0.00145 -0.00075 0.00176
K2 0.00091 -0.00115 -0.00049
K3 -0.00011 -0.00029 0.00007
K4 0.00029 0.00071 0.00197
K5 0.00027 -0.00070 -0.00070
K6 -0.00037 -0.00018 -0.00237
K7 0.00068 0.00093 -0.00029
K8 -0.00038 0.00075 0.00025
K9 0.00059 -0.00087 -0.00110
K10 0.00083 -0.00052 0.00126
K11 -0.00007 0.00014 -0.00009
K12 0.00283 -0.00224 -0.00006
K13 -0.00225 0.00136 0.00110
K14 -0.00060 -0.00184 0.00000
K15 -0.00131 -0.00520 0.00186
K16 0.00041 0.00043 0.00004
Ca1 -0.00135 0.00052 -0.00122
Br1 -0.00065 -0.00086 -0.00119
Br2 0.00005 0.00233 -0.00119
Br3 -0.00004 0.00012 -0.00230
Br4 0.00059 0.00200 0.00151
Br5 -0.00445 0.00338 0.00544
Br6 0.00050 -0.00126 0.00055
Br7 -0.00058 0.00060 -0.00012
Br8 -0.00008 -0.00018 0.00072
Br9 -0.00058 0.00103 0.00013
Br10 0.00012 -0.00010 -0.00164
Br11 -0.00110 -0.00012 -0.00002
Br12 0.00018 -0.00160 0.00111
Br13 -0.00121 -0.00129 0.00029
Br14 -0.00052 -0.00041 0.00191
Br15 0.00075 -0.00004 -0.00016
Br16 -0.00178 -0.00118 -0.00192
Br17 0.00074 -0.00119 0.00034
Br18 0.00050 0.00121 0.00039
Br19 0.00020 -0.00078 0.00108
Br20 0.00007 0.00076 0.00158
Br21 0.00104 0.00082 -0.00057
Br22 -0.00102 -0.00200 -0.00011
Br23 0.00048 0.00167 -0.00062
Br24 0.00280 0.00064 0.00376
Br25 -0.00163 0.00143 0.00003
Br26 -0.00099 0.00267 0.00281
Br27 0.00167 0.00094 -0.00035
Br28 0.00080 -0.00254 0.00183
Br29 0.00046 -0.00044 -0.00004
Br30 0.00485 -0.00351 -0.02755
Br31 -0.00166 0.00183 -0.00251
Br32 0.00054 -0.00123 -0.00012
Pb1 0.00023 0.00053 -0.00323
Pb2 -0.00272 0.00066 -0.00045
Pb3 -0.00033 -0.00111 0.00195
Pb4 0.00027 -0.00466 0.00029
Pb5 0.00098 -0.00291 -0.00528
Pb6 0.00132 0.00140 0.00116
Pb7 -0.00167 0.00650 0.02107
Pb8 -0.00901 0.00288 0.00839
Pb9 0.00269 -0.00762 0.00132
Pb10 -0.00055 0.00050 -0.00355
Pb11 0.00084 0.00149 0.00408

Br30 moved by 0.00284 0.00418 -0.01412
O1 0.00099 -0.00108 -0.00285
O2 0.00026 0.00576 0.00383
O3 -0.00329 -0.00082 0.00500
O4 0.00177 0.00290 -0.00349
K1 -0.00334 -0.00019 -0.00405
K2 0.00117 -0.00046 -0.00090
K3 0.00059 -0.00073 0.00121
K4 -0.00013 0.00056 0.00141
K5 -0.00091 -0.00089 -0.00093
K6 -0.00032 -0.00026 -0.00012
K7 0.00050 0.00096 0.00079
K8 -0.00036 0.00100 -0.00091
K9 0.00010 -0.00116 0.00029
K10 0.00089 -0.00017 0.00095
K11 0.00070 0.00057 0.00041
K12 0.00157 -0.00261 -0.00122
K13 -0.00151 0.00149 0.00244
K14 -0.00007 -0.00157 0.00046
K15 0.00131 0.00325 -0.00075
K16 0.00080 0.00121 0.00135
Ca1 -0.00115 0.00035 0.00311
Br1 -0.00100 -0.00084 0.00092
Br2 -0.00129 -0.00021 -0.00062
Br3 0.00018 0.00004 -0.00170
Br4 0.00090 0.00187 -0.00044
Br5 0.00311 -0.00196 -0.00395
Br6 0.00112 -0.00127 -0.00157
Br7 -0.00090 0.00077 0.00154
Br8 0.00093 0.00146 -0.00033
Br9 -0.00032 0.00083 -0.00131
Br10 0.00030 -0.00027 -0.00173
Br11 -0.00111 0.00005 -0.00088
Br12 0.00100 -0.00132 -0.00150
Br13 0.00046 0.00174 -0.00004
Br14 -0.00063 0.00113 -0.00087
Br15 0.00089 0.00011 -0.00124
Br16 0.00038 -0.00073 -0.00011
Br17 0.00078 -0.00130 -0.00097
Br18 0.00061 0.00177 -0.00032
Br19 -0.00007 -0.00054 0.00077
Br20 -0.00048 0.00033 0.00010
Br21 -0.00078 0.00080 0.00027
Br22 -0.00067 -0.00160 0.00149
Br23 0.00029 0.00165 -0.00186
Br24 -0.00203 0.00197 -0.00132
Br25 0.00263 -0.00162 0.00080
Br26 0.00116 -0.00620 -0.00404
Br27 -0.00351 -0.00139 0.00114
Br28 -0.00182 0.00242 -0.00036
Br29 0.00052 0.00013 0.00004
Br30 -0.00370 0.00589 0.02963
Br31 0.00337 0.00080 0.00047
Br32 -0.00015 -0.00149 -0.00147
Pb1 0.00010 -0.00065 -0.00045
Pb2 -0.00310 0.00076 0.00415
Pb3 -0.00257 -0.00070 -0.00054
Pb4 -0.00226 -0.00314 0.00443
Pb5 0.00040 -0.00073 -0.00031
Pb6 -0.00139 0.00127 0.00529
Pb7 0.00463 0.00168 -0.02219
Pb8 -0.00237 -0.00386 -0.00112
Pb9 0.00378 -0.00422 -0.00431
Pb10 -0.00127 -0.00172 -0.00115
Pb11 0.00432 0.00013 -0.00038

Br31 moved by 0.01500 0.00000 0.00001
O1 -0.00138 -0.00105 -0.00226
O2 0.01282 0.01467 -0.01345
O3 0.00061 -0.00119 0.00136
O4 0.00059 0.00329 -0.00183
K1 -0.00224 -0.00018 -0.00097
K2 0.00069 -0.00144 -0.00087
K3 0.00033 -0.00054 0.00061
K4 -0.00038 0.00091 0.00143
K5 -0.00038 -0.00113 -0.00120
K6 -0.00041 -0.00017 -0.00116
K7 0.00075 0.00079 0.00052
K8 0.00852 -0.00413 0.00099
K9 0.00028 -0.00100 -0.00042
K10 0.00120 -0.00031 0.00116
K11 0.00033 0.00033 0.00012
K12 0.00410 0.00132 -0.00001
K13 -0.00262 0.00163 0.00135
K14 -0.00057 -0.00194 0.00022
K15 0.00004 -0.00032 0.00058
K16 0.00057 0.00085 0.00071
Ca1 -0.00078 0.00071 0.00011
Br1 -0.00024 0.00013 0.00008
Br2 -0.00061 0.00076 -0.00082
Br3 -0.00007 0.00006 -0.00177
Br4 0.00076 0.00193 0.00055
Br5 -0.00045 0.00053 0.00045
Br6 0.00096 -0.00123 -0.00069
Br7 0.00221 0.00207 0.00478
Br8 0.00013 0.00076 0.00006
Br9 -0.00061 0.00043 -0.00071
Br10 0.00022 -0.00008 -0.00192
Br11 -0.00106 -0.00005 -0.00044
Br12 0.00011 -0.00216 0.00127
Br13 0.00001 0.00014 0.00007
Br14 0.00015 -0.00210 0.00210
Br15 0.00079 0.00008 -0.00075
Br16 0.00015 -0.00083 -0.00080
Br17 0.00070 -0.00125 -0.00025
Br18 0.00087 0.00104 -0.00028
Br19 0.00195 0.00096 -0.00033
Br20 -0.00012 0.00076 0.00100
Br21 -0.00009 0.00139 0.00002
Br22 -0.00199 -0.00353 0.00266
Br23 0.00052 0.00168 -0.00125
Br24 0.00026 0.00131 0.00107
Br25 0.00070 0.00008 0.00029
Br26 0.00066 -0.00020 0.00180
Br27 0.00704 0.00330 0.00008
Br28 -0.00210 -0.00063 0.00078
Br29 0.00028 -0.00107 -0.00019
Br30 0.00067 -0.00031 -0.00199
Br31 -0.05198 0.00061 -0.00498
Br32 0.00015 -0.00142 -0.00068
Pb1 0.00016 -0.00008 -0.00167
Pb2 -0.00243 0.00024 0.00148
Pb3 -0.00224 -0.00221 0.00084
Pb4 -0.00114 -0.00400 0.00287
Pb5 0.00041 -0.00149 -0.00167
Pb6 0.00302 0.00157 0.00593
Pb7 0.01427 -0.00259 0.00436
Pb8 -0.00649 -0.00085 0.00697
Pb9 0.00662 -0.00577 -0.00138
Pb10 -0.00037 0.00070 -0.00208
Pb11 0.00614 0.00023 -0.00185

Br31 moved by -0.01500 0.00000 -0.00001
O1 0.00250 -0.00180 0.00107
O2 -0.00855 0.00266 0.00419
O3 -0.00134 -0.00391 0.00430
O4 0.00074 0.00287 -0.00186
K1 0.00027 -0.00076 -0.00131
K2 0.00140 -0.00018 -0.00053
K3 0.00014 -0.00047 0.00066
K4 0.00054 0.00036 0.00197
K5 -0.00025 -0.00046 -0.00042
K6 -0.00028 -0.00027 -0.00134
K7 0.00042 0.00109 -0.00003
K8 -0.00993 0.00627 -0.00171
K9 0.00041 -0.00102 -0.00040
K10 0.00052 -0.00038 0.00106
K11 0.00030 0.00037 0.00020
K12 0.00032 -0.00624 -0.00128
K13 -0.00114 0.00123 0.00216
K14 -0.00011 -0.00145 0.00023
K15 -0.00003 -0.00157 0.00059
K16 0.00063 0.00079 0.00068
Ca1 -0.00172 0.00017 0.00177
Br1 -0.00141 -0.00184 -0.00035
Br2 -0.00062 0.00138 -0.00100
Br3 0.00023 0.00009 -0.00220
Br4 0.00073 0.00194 0.00053
Br5 -0.00098 0.00093 0.00113
Br6 0.00067 -0.00130 -0.00033
Br7 -0.00374 -0.00072 -0.00345
Br8 0.00072 0.00054 0.00033
Br9 -0.00029 0.00142 -0.00047
Br10 0.00020 -0.00029 -0.00146
Br11 -0.00115 -0.00003 -0.00045
Br12 0.00106 -0.00075 -0.00168
Br13 -0.00077 0.00028 0.00018
Br14 -0.00130 0.00278 -0.00104
Br15 0.00086 0.00000 -0.00065
Br16 -0.00157 -0.00108 -0.00125
Br17 0.00082 -0.00124 -0.00038
Br18 0.00024 0.00196 0.00037
Br19 -0.00183 -0.00231 0.00221
Br20 -0.00029 0.00033 0.00068
Br21 0.00034 0.00026 -0.00034
Br22 0.00033 -0.00009 -0.00127
Br23 0.00026 0.00164 -0.00122
Br24 0.00056 0.00129 0.00140
Br25 0.00031 -0.00026 0.00051
Br26 -0.00047 -0.00332 -0.00300
Br27 -0.00876 -0.00366 0.00072
Br28 0.00108 0.00043 0.00072
Br29 0.00070 0.00075 0.00020
Br30 0.00037 0.00321 0.00434
Br31 0.05276 0.00187 0.00313
Br32 0.00024 -0.00130 -0.00090
Pb1 0.00017 -0.00003 -0.00200
Pb2 -0.00337 0.00118 0.00222
Pb3 -0.00065 0.00040 0.00059
Pb4 -0.00084 -0.00381 0.00183
Pb5 0.00092 -0.00212 -0.00372
Pb6 -0.00310 0.00110 0.00051
Pb7 -0.00989 0.00975 -0.00603
Pb8 -0.00490 -0.00020 0.00040
Pb9 -0.00005 -0.00595 -0.00167
Pb10 -0.00145 -0.00191 -0.00263
Pb11 -0.00100 0.00136 0.00552

Br31 moved by -0.00646 0.01354 -0.00001
O1 0.00361 -0.00257 0.00226
O2 0.00193 0.00289 -0.00182
O3 0.00306 -0.00358 -0.00005
O4 0.00089 0.00259 -0.00199
K1 -0.00052 -0.00107 -0.00128
K2 0.00097 -0.00049 -0.00056
K3 0.00030 -0.00054 0.00048
K4 0.00034 0.00086 0.00201
K5 -0.00045 -0.00093 -0.00078
K6 -0.00026 -0.00031 -0.00138
K7 0.00044 0.00101 0.00038
K8 -0.00951 0.00618 -0.00135
K9 0.00029 -0.00111 -0.00060
K10 0.00064 -0.00034 0.00146
K11 0.00033 0.00027 0.00008
K12 0.00625 0.00913 0.00134
K13 -0.00152 0.00154 0.00226
K14 -0.00034 -0.00201 0.00014
K15 0.00032 -0.00179 0.00059
K16 0.00069 0.00091 0.00065
Ca1 -0.00174 -0.00002 0.00085
Br1 0.00025 0.00056 0.00018
Br2 -0.00072 0.00157 -0.00112
Br3 0.00104 -0.00032 -0.00039
Br4 0.00067 0.00204 0.00056
Br5 -0.00093 0.00095 0.00109
Br6 -0.00012 -0.00170 0.00024
Br7 -0.00096 -0.00025 -0.00001
Br8 -0.00009 0.00115 -0.00037
Br9 -0.00041 0.00178 -0.00032
Br10 0.00030 -0.00015 -0.00182
Br11 -0.00107 -0.00009 -0.00048
Br12 -0.00058 -0.00056 -0.00525
Br13 -0.00040 0.00025 0.00017
Br14 -0.00094 0.00235 -0.00052
Br15 0.00084 -0.00012 -0.00068
Br16 -0.00106 -0.00095 -0.00105
Br17 0.00080 -0.00108 -0.00014
Br18 0.00024 0.00188 0.00026
Br19 0.00011 -0.00086 0.00070
Br20 -0.00014 0.00067 0.00085
Br21 0.00030 0.00075 0.00001
Br22 -0.00126 0.00063 -0.00455
Br23 0.00034 0.00168 -0.00128
Br24 0.00044 0.00135 0.00134
Br25 0.00032 0.00022 0.00035
Br26 0.00137 -0.00221 -0.00059
Br27 -0.00719 -0.00328 0.00078
Br28 -0.00092 -0.00043 0.00102
Br29 0.00003 0.00172 0.00075
Br30 0.00019 0.00232 0.00304
Br31 0.02297 -0.02717 0.00629
Br32 0.00019 -0.00155 -0.00082
Pb1 0.00011 0.00011 -0.00193
Pb2 -0.00292 0.00215 0.00286
Pb3 -0.00204 -0.00201 0.00084
Pb4 -0.00082 -0.00358 0.00157
Pb5 0.00092 -0.00235 -0.00341
Pb6 -0.00284 0.00331 0.00066
Pb7 -0.00442 0.01094 -0.00468
Pb8 -0.00595 0.00133 0.00254
Pb9 -0.00209 -0.00328 0.00160
Pb10 -0.00027 -0.00228 -0.00274
Pb11 0.00096 0.00391 0.00175

Br31 moved by 0.00646 -0.01354 0.00001
O1 -0.00247 -0.00028 -0.00343
O2 0.00196 0.01431 -0.00719
O3 -0.00375 -0.00154 0.00567
O4 0.00044 0.00357 -0.00170
K1 -0.00144 0.00012 -0.00100
K2 0.00112 -0.00112 -0.00084
K3 0.00017 -0.00047 0.00079
K4 -0.00018 0.00042 0.00139
K5 -0.00018 -0.00067 -0.00084
K6 -0.00044 -0.00012 -0.00112
K7 0.00074 0.00088 0.00011
K8 0.00821 -0.00422 0.00064
K9 0.00041 -0.00091 -0.00022
K10 0.00107 -0.00035 0.00076
K11 0.00031 0.00044 0.00024
K12 -0.00209 -0.01444 -0.00272
K13 -0.00224 0.00132 0.00127
K14 -0.00034 -0.00140 0.00031
K15 -0.00031 -0.00011 0.00058
K16 0.00052 0.00073 0.00075
Ca1 -0.00077 0.00089 0.00104
Br1 -0.00189 -0.00226 -0.00045
Br2 -0.00051 0.00058 -0.00070
Br3 -0.00090 0.00048 -0.00361
Br4 0.00082 0.00183 0.00052
Br5 -0.00050 0.00052 0.00050
Br6 0.00175 -0.00084 -0.00126
Br7 -0.00049 0.00163 0.00144
Br8 0.00094 0.00014 0.00077
Br9 -0.00048 0.00007 -0.00086
Br10 0.00012 -0.00022 -0.00157
Br11 -0.00114 0.00002 -0.00042
Br12 0.00178 -0.00238 0.00494
Br13 -0.00036 0.00018 0.00008
Br14 -0.00022 -0.00163 0.00155
Br15 0.00080 0.00020 -0.00072
Br16 -0.00036 -0.00097 -0.00099
Br17 0.00072 -0.00141 -0.00050
Br18 0.00087 0.00111 -0.00018
Br19 0.00004 -0.00045 0.00115
Br20 -0.00028 0.00042 0.00082
Br21 -0.00005 0.00089 -0.00033
Br22 -0.00043 -0.00418 0.00582
Br23 0.00044 0.00165 -0.00120
Br24 0.00038 0.00125 0.00113
Br25 0.00068 -0.00039 0.00045
Br26 -0.00121 -0.00135 -0.00066
Br27 0.00541 0.00288 0.00002
Br28 -0.00007 0.00025 0.00048
Br29 0.00093 -0.00199 -0.00073
Br30 0.00087 0.00061 -0.00063
Br31 -0.02097 0.02992 -0.00826
Br32 0.00020 -0.00116 -0.00076
Pb1 0.00022 -0.00022 -0.00174
Pb2 -0.00289 -0.00073 0.00084
Pb3 -0.00086 0.00020 0.00058
Pb4 -0.00116 -0.00423 0.00314
Pb5 0.00041 -0.00127 -0.00199
Pb6 0.00275 -0.00063 0.00580
Pb7 0.00809 -0.00349 0.00286
Pb8 -0.00546 -0.00236 0.00480
Pb9 0.00860 -0.00846 -0.00458
Pb10 -0.00155 0.00106 -0.00199
Pb11 0.00421 -0.00231 0.00196

Br31 moved by -0.00284 -0.00418 0.01412
O1 0.00574 -0.00265 0.00524
O2 -0.00815 0.00752 -0.00247
O3 -0.00170 -0.00281 0.00419
O4 0.00007 0.00185 0.00047
K1 -0.00100 -0.00047 -0.00034
K2 0.00112 -0.00088 -0.00013
K3 0.00054 -0.00059 -0.00038
K4 -0.00056 0.00096 0.00152
K5 -0.00067 -0.00135 -0.00120
K6 -0.00020 -0.00043 -0.00171
K7 0.00095 0.00134 -0.00031
K8 0.00050 0.00065 0.00044
K9 0.00003 -0.00119 -0.00148
K10 0.00117 0.00011 0.00049
K11 0.00024 0.00021 -0.00049
K12 0.00100 -0.00550 -0.00056
K13 -0.00160 0.00141 0.00190
K14 -0.00039 -0.00166 0.00054
K15 -0.00005 -0.00065 0.00120
K16 0.00073 0.00102 -0.00011
Ca1 -0.00218 -0.00065 0.00030
Br1 -0.00152 -0.00196 -0.00106
Br2 -0.00058 0.00061 -0.00036
Br3 0.00327 -0.00086 0.00385
Br4 0.00075 0.00171 0.00137
Br5 -0.00103 0.00102 0.00157
Br6 -0.00106 -0.00197 0.00140
Br7 0.00114 0.00146 0.00080
Br8 0.00030 0.00055 -0.00045
Br9 -0.00027 0.00320 0.00029
Br10 0.00026 -0.00007 -0.00075
Br11 -0.00077 -0.00023 0.00022
Br12 0.00376 -0.00515 0.00733
Br13 -0.00018 0.00032 0.00060
Br14 -0.00052 0.00039 0.00017
Br15 0.00062 -0.00033 -0.00002
Br16 -0.00091 -0.00112 -0.00151
Br17 0.00082 -0.00065 0.00061
Br18 0.00037 0.00176 -0.00015
Br19 -0.00141 -0.00206 0.00116
Br20 -0.00009 0.00069 0.00103
Br21 0.00006 0.00325 -0.00054
Br22 0.00055 -0.00624 0.00484
Br23 0.00034 0.00153 -0.00062
Br24 0.00041 0.00138 0.00183
Br25 0.00063 -0.00024 0.00048
Br26 0.00166 -0.00101 -0.00091
Br27 -0.00060 0.00016 -0.00035
Br28 -0.00299 -0.00089 0.00164
Br29 0.00084 -0.00019 -0.00094
Br30 0.00044 0.00119 -0.00002
Br31 0.00702 0.01600 -0.03028
Br32 0.00081 -0.00102 -0.00036
Pb1 0.00013 0.00069 -0.00396
Pb2 -0.00469 0.00144 -0.00039
Pb3 -0.00115 -0.00028 0.00070
Pb4 -0.00023 -0.00381 -0.00067
Pb5 0.00093 -0.00209 -0.00340
Pb6 -0.00367 0.00180 0.00172
Pb7 0.00078 0.00274 0.00336
Pb8 -0.00468 -0.00093 0.00337
Pb9 0.00403 -0.00675 0.00018
Pb10 -0.00102 -0.00053 -0.00144
Pb11 0.00187 0.00024 0.00253

Br31 moved by 0.00284 0.00418 -0.01412
O1 -0.00451 -0.00023 -0.00635
O2 0.01230 0.00969 -0.00657
O3 0.00098 -0.00232 0.00147
O4 0.00126 0.00430 -0.00415
K1 -0.00095 -0.00049 -0.00195
K2 0.00096 -0.00072 -0.00127
K3 -0.00007 -0.00042 0.00167
K4 0.00073 0.00031 0.00186
K5 0.00005 -0.00023 -0.00042
K6 -0.00049 -0.00001 -0.00079
K7 0.00023 0.00055 0.00080
K8 -0.00120 0.00109 -0.00109
K9 0.00067 -0.00083 0.00067
K10 0.00054 -0.00080 0.00171
K11 0.00039 0.00049 0.00081
K12 0.00341 0.00066 -0.00076
K13 -0.00215 0.00145 0.00165
K14 -0.00028 -0.00175 -0.00008
K15 0.00006 -0.00125 -0.00005
K16 0.00048 0.00062 0.00150
Ca1 -0.00034 0.00151 0.00160
Br1 -0.00012 0.00027 0.00079
Br2 -0.00065 0.00153 -0.00147
Br3 -0.00320 0.00104 -0.00796
Br4 0.00074 0.00215 -0.00029
Br5 -0.00040 0.00045 0.00003
Br6 0.00265 -0.00058 -0.00240
Br7 -0.00263 -0.00009 0.00064
Br8 0.00054 0.00075 0.00084
Br9 -0.00062 -0.00130 -0.00146
Br10 0.00016 -0.00030 -0.00262
Br11 -0.00144 0.00015 -0.00111
Br12 -0.00249 0.00208 -0.00750
Br13 -0.00058 0.00011 -0.00034
Br14 -0.00064 0.00035 0.00084
Br15 0.00103 0.00041 -0.00138
Br16 -0.00050 -0.00080 -0.00052
Br17 0.00070 -0.00184 -0.00124
Br18 0.00074 0.00122 0.00022
Br19 0.00152 0.00072 0.00070
Br20 -0.00033 0.00040 0.00063
Br21 0.00019 -0.00166 0.00024
Br22 -0.00230 0.00278 -0.00359
Br23 0.00044 0.00180 -0.00186
Br24 0.00041 0.00122 0.00064
Br25 0.00037 0.00006 0.00033
Br26 -0.00147 -0.00254 -0.00037
Br27 -0.00130 -0.00062 0.00116
Br28 0.00205 0.00072 -0.00014
Br29 0.00013 -0.00013 0.00094
Br30 0.00061 0.00176 0.00246
Br31 -0.00555 -0.01351 0.02839
Br32 -0.00041 -0.00169 -0.00123
Pb1 0.00020 -0.00080 0.00029
Pb2 -0.00115 -0.00002 0.00409
Pb3 -0.00174 -0.00151 0.00070
Pb4 -0.00173 -0.00399 0.00535
Pb5 0.00040 -0.00153 -0.00203
Pb6 0.00351 0.00097 0.00496
Pb7 0.00246 0.00482 -0.00527
Pb8 -0.00672 -0.00009 0.00394
Pb9 0.00253 -0.00494 -0.00322
Pb10 -0.00081 -0.00070 -0.00325
Pb11 0.00332 0.00129 0.00079

Br32 moved by 0.01500 0.00000 0.00001
O1 0.00822 0.00024 0.00148
O2 0.00177 0.00852 -0.00412
O3 -0.00051 -0.00254 0.00301
O4 0.00315 0.00286 -0.00620
K1 -0.00094 -0.00041 -0.00114
K2 0.00142 -0.00105 -0.00045
K3 0.00056 -0.00017 0.00070
K4 0.00011 0.00072 0.00164
K5 -0.00063 -0.00081 -0.00053
K6 0.00107 -0.00037 -0.00114
K7 -0.00018 0.00107 0.00052
K8 -0.00056 0.00093 -0.00018
K9 0.00033 -0.00060 -0.00031
K10 0.00065 -0.00026 0.00094
K11 0.00210 0.00013 -0.00022
K12 0.00200 -0.00249 -0.00084
K13 0.00022 0.00027 -0.00003
K14 -0.00024 -0.00125 0.00032
K15 0.00005 -0.00096 0.00037
K16 0.00227 0.00001 0.00141
Ca1 0.01536 -0.00891 0.00557
Br1 -0.00082 -0.00094 -0.00012
Br2 -0.00071 0.00119 -0.00028
Br3 0.00004 -0.00013 -0.00204
Br4 0.00130 0.00380 -0.00002
Br5 0.00005 0.00084 0.00108
Br6 0.00481 -0.00122 -0.00106
Br7 -0.00069 0.00068 0.00071
Br8 0.00048 0.00086 0.00039
Br9 0.00152 -0.00022 -0.00022
Br10 0.00024 -0.00018 -0.00205
Br11 -0.00218 0.00016 -0.00089
Br12 0.00373 -0.00165 0.00291
Br13 -0.00021 0.00057 0.00003
Br14 -0.00108 0.00036 0.00071
Br15 0.00180 0.00006 -0.00079
Br16 -0.00074 -0.00092 -0.00100
Br17 0.00279 -0.00281 -0.00229
Br18 0.00163 0.00236 -0.00080
Br19 0.00082 -0.00106 0.00055
Br20 -0.00162 -0.00029 0.00098
Br21 0.00003 0.00083 -0.00015
Br22 -0.00069 -0.00188 0.00084
Br23 0.00062 0.00014 -0.00127
Br24 0.00066 0.00306 0.00347
Br25 0.00080 -0.00022 0.00062
Br26 0.00045 -0.00169 0.00105
Br27 -0.00136 -0.00025 0.00003
Br28 -0.00052 0.00007 0.00099
Br29 0.00062 -0.00012 0.00012
Br30 0.00039 0.00164 0.00160
Br31 0.00081 0.00130 -0.00038
Br32 -0.03836 0.00669 -0.00838
Pb1 0.00022 -0.00136 -0.00029
Pb2 -0.00200 0.00371 0.00375
Pb3 -0.00156 -0.00081 0.00084
Pb4 -0.00527 -0.00382 0.00394
Pb5 -0.00018 -0.00206 -0.00382
Pb6 -0.00333 0.00198 0.00207
Pb7 0.00236 0.00358 -0.00175
Pb8 -0.00555 -0.00065 0.00349
Pb9 0.00329 -0.00576 -0.00207
Pb10 -0.00148 -0.00156 -0.00286
Pb11 0.00268 0.00078 0.00158

Br32 moved by -0.01500 0.00000 -0.00001
O1 -0.00719 -0.00311 -0.00270
O2 0.00224 0.00868 -0.00493
O3 -0.00020 -0.00257 0.00264
O4 -0.00180 0.00329 0.00250
K1 -0.00101 -0.00054 -0.00115
K2 0.00067 -0.00055 -0.00095
K3 -0.00009 -0.00084 0.00058
K4 0.00006 0.00054 0.00176
K5 0.00000 -0.00079 -0.00109
K6 -0.00158 0.00008 -0.00135
K7 0.00136 0.00082 -0.00003
K8 -0.00018 0.00083 -0.00048
K9 0.00036 -0.00142 -0.00051
K10 0.00107 -0.00043 0.00127
K11 -0.00148 0.00058 0.00057
K12 0.00240 -0.00236 -0.00045
K13 -0.00392 0.00251 0.00344
K14 -0.00044 -0.00215 0.00013
K15 -0.00003 -0.00093 0.00079
K16 -0.00093 0.00151 0.00010
Ca1 -0.01883 0.01056 -0.00408
Br1 -0.00082 -0.00076 -0.00015
Br2 -0.00052 0.00095 -0.00154
Br3 0.00009 0.00029 -0.00197
Br4 0.00019 0.00007 0.00110
Br5 -0.00148 0.00063 0.00051
Br6 -0.00315 -0.00132 0.00004
Br7 -0.00079 0.00070 0.00070
Br8 0.00037 0.00043 0.00000
Br9 -0.00243 0.00209 -0.00096
Br10 0.00018 -0.00019 -0.00132
Br11 -0.00001 -0.00021 -0.00002
Br12 -0.00255 -0.00127 -0.00330
Br13 -0.00055 -0.00014 0.00022
Br14 -0.00007 0.00037 0.00031
Br15 -0.00015 0.00002 -0.00061
Br16 -0.00068 -0.00100 -0.00103
Br17 -0.00128 0.00034 0.00167
Br18 -0.00052 0.00063 0.00088
Br19 -0.00069 -0.00026 0.00131
Br20 0.00122 0.00133 0.00071
Br21 0.00022 0.00079 -0.00017
Br22 -0.00099 -0.00172 0.00053
Br23 0.00016 0.00318 -0.00121
Br24 0.00013 -0.00046 -0.00101
Br25 0.00020 0.00005 0.00018
Br26 -0.00026 -0.00187 -0.00229
Br27 -0.00048 -0.00018 0.00078
Br28 -0.00046 -0.00025 0.00052
Br29 0.00036 -0.00019 -0.00011
Br30 0.00066 0.00129 0.00081
Br31 0.00090 0.00134 -0.00165
Br32 0.03967 -0.00989 0.00731
Pb1 0.00009 0.00124 -0.00340
Pb2 -0.00405 -0.00253 -0.00012
Pb3 -0.00134 -0.00099 0.00057
Pb4 0.00329 -0.00398 0.00073
Pb5 0.00152 -0.00157 -0.00159
Pb6 0.00323 0.00068 0.00439
Pb7 0.00083 0.00397 -0.00014
Pb8 -0.00587 -0.00039 0.00385
Pb9 0.00319 -0.00609 -0.00091
Pb10 -0.00035 0.00034 -0.00185
Pb11 0.00249 0.00082 0.00216

Br32 moved by -0.00646 0.01354 -0.00001
O1 -0.00357 -0.00631 -0.00157
O2 0.00213 0.00840 -0.00460
O3 -0.00022 -0.00260 0.00271
O4 0.00236 0.00176 -0.00417
K1 -0.00097 -0.00055 -0.00130
K2 0.00068 -0.00068 -0.00009
K3 0.00031 -0.00160 0.00020
K4 0.00017 0.00053 0.00200
K5 -0.00007 -0.00081 -0.00118
K6 0.00013 0.00160 -0.00135
K7 0.00063 0.00007 0.00015
K8 -0.00033 0.00094 -0.00035
K9 0.00059 -0.00187 -0.00043
K10 0.00096 -0.00035 0.00129
K11 -0.00053 0.00151 -0.00004
K12 0.00220 -0.00252 -0.00082
K13 -0.00487 0.00424 0.00544
K14 0.00014 -0.00244 0.00042
K15 -0.00001 -0.00092 0.00066
K16 -0.00155 0.00307 -0.00079
Ca1 -0.01549 0.01411 -0.00416
Br1 -0.00082 -0.00074 -0.00034
Br2 -0.00061 0.00067 -0.00133
Br3 0.00002 0.00037 -0.00189
Br4 0.00102 0.00276 0.00059
Br5 -0.00090 0.00044 0.00061
Br6 -0.00120 -0.00151 -0.00021
Br7 -0.00078 0.00071 0.00075
Br8 0.00039 0.00077 0.00005
Br9 -0.00269 0.00172 -0.00117
Br10 0.00025 -0.00053 -0.00187
Br11 0.00025 0.00198 -0.00219
Br12 0.00274 -0.00177 0.00195
Br13 -0.00032 0.00055 0.00000
Br14 -0.00035 0.00082 0.00073
Br15 0.00056 0.00012 -0.00069
Br16 -0.00064 -0.00100 -0.00106
Br17 -0.00210 -0.00015 0.00192
Br18 0.00057 0.00124 0.00005
Br19 -0.00028 -0.00013 0.00124
Br20 -0.00032 0.00658 -0.00144
Br21 0.00014 0.00083 -0.00005
Br22 -0.00098 -0.00178 0.00062
Br23 -0.00037 0.00353 -0.00116
Br24 0.00207 0.00215 0.00359
Br25 0.00059 -0.00020 0.00046
Br26 -0.00072 -0.00242 -0.00242
Br27 -0.00072 -0.00040 0.00066
Br28 -0.00044 0.00002 0.00075
Br29 0.00035 -0.00002 0.00000
Br30 0.00057 0.00142 0.00117
Br31 0.00082 0.00111 -0.00104
Br32 0.02495 -0.03631 0.00294
Pb1 -0.00066 -0.00050 -0.00163
Pb2 -0.00430 0.00754 0.00360
Pb3 -0.00154 -0.00085 0.00087
Pb4 0.00042 -0.00177 0.00187
Pb5 0.00006 -0.00129 -0.00315
Pb6 0.00163 0.00302 0.00378
Pb7 0.00138 0.00446 -0.00091
Pb8 -0.00588 -0.00047 0.00370
Pb9 0.00330 -0.00588 -0.00101
Pb10 -0.00073 -0.00139 -0.00212
Pb11 0.00260 0.00074 0.00180

Br32 moved by 0.00646 -0.01354 0.00001
O1 0.00472 0.00342 0.00041
O2 0.00187 0.00881 -0.00445
O3 -0.00049 -0.00251 0.00294
O4 -0.00101 0.00439 0.00046
K1 -0.00098 -0.00040 -0.00099
K2 0.00140 -0.00093 -0.00130
K3 0.00015 0.00058 0.00107
K4 0.00000 0.00074 0.00139
K5 -0.00055 -0.00078 -0.00044
K6 -0.00081 -0.00203 -0.00115
K7 0.00054 0.00181 0.00034
K8 -0.00042 0.00082 -0.00031
K9 0.00012 -0.00015 -0.00039
K10 0.00076 -0.00034 0.00092
K11 0.00116 -0.00080 0.00038
K12 0.00220 -0.00233 -0.00047
K13 0.00124 -0.00146 -0.00212
K14 -0.00081 -0.00096 0.00004
K15 0.00002 -0.00097 0.00050
K16 0.00294 -0.00156 0.00234
Ca1 0.01186 -0.01256 0.00562
Br1 -0.00082 -0.00097 0.00006
Br2 -0.00062 0.00147 -0.00049
Br3 0.00011 -0.00021 -0.00212
Br4 0.00048 0.00112 0.00049
Br5 -0.00053 0.00103 0.00098
Br6 0.00283 -0.00102 -0.00080
Br7 -0.00070 0.00067 0.00066
Br8 0.00046 0.00052 0.00035
Br9 0.00177 0.00015 -0.00002
Br10 0.00017 0.00016 -0.00152
Br11 -0.00248 -0.00208 0.00133
Br12 -0.00154 -0.00116 -0.00233
Br13 -0.00044 -0.00013 0.00025
Br14 -0.00081 -0.00009 0.00030
Br15 0.00109 -0.00005 -0.00071
Br16 -0.00078 -0.00091 -0.00098
Br17 0.00358 -0.00233 -0.00252
Br18 0.00054 0.00174 0.00003
Br19 0.00041 -0.00119 0.00061
Br20 -0.00009 -0.00537 0.00305
Br21 0.00010 0.00079 -0.00027
Br22 -0.00071 -0.00182 0.00075
Br23 0.00116 -0.00022 -0.00131
Br24 -0.00124 0.00044 -0.00110
Br25 0.00041 0.00002 0.00034
Br26 0.00090 -0.00114 0.00117
Br27 -0.00113 -0.00003 0.00015
Br28 -0.00054 -0.00020 0.00075
Br29 0.00062 -0.00029 0.00002
Br30 0.00048 0.00150 0.00124
Br31 0.00089 0.00153 -0.00099
Br32 -0.02363 0.03305 -0.00405
Pb1 0.00099 0.00038 -0.00203
Pb2 -0.00163 -0.00613 0.00007
Pb3 -0.00136 -0.00095 0.00055
Pb4 -0.00240 -0.00602 0.00283
Pb5 0.00128 -0.00232 -0.00225
Pb6 -0.00172 -0.00034 0.00266
Pb7 0.00181 0.00309 -0.00098
Pb8 -0.00554 -0.00057 0.00364
Pb9 0.00318 -0.00597 -0.00197
Pb10 -0.00108 0.00017 -0.00259
Pb11 0.00257 0.00086 0.00194

Br32 moved by -0.00284 -0.00418 0.01412
O1 0.00082 0.00003 -0.00242
O2 0.00188 0.00848 -0.00381
O3 -0.00068 -0.00277 0.00333
O4 0.00094 0.00302 -0.00342
K1 -0.00097 -0.00058 -0.00148
K2 0.00115 -0.00026 -0.00169
K3 0.00022 -0.00066 0.00120
K4 0.00002 0.00077 0.00113
K5 -0.00027 -0.00079 -0.00105
K6 -0.00125 -0.00102 0.00012
K7 0.00078 0.00129 0.00056
K8 -0.00024 0.00085 -0.00074
K9 0.00032 -0.00075 0.00007
K10 0.00074 -0.00027 0.00090
K11 0.00038 0.00001 0.00017
K12 0.00228 -0.00238 -0.00089
K13 -0.00478 0.00372 0.00703
K14 -0.00060 -0.00152 0.00015
K15 0.00001 -0.00096 0.00015
K16 0.00194 -0.00071 0.00317
Ca1 0.00218 -0.00427 0.00636
Br1 -0.00086 -0.00086 0.00042
Br2 -0.00029 0.00116 -0.00036
Br3 0.00027 0.00003 -0.00165
Br4 0.00067 0.00148 -0.00008
Br5 -0.00055 0.00077 0.00065
Br6 0.00030 -0.00118 -0.00113
Br7 -0.00087 0.00069 0.00101
Br8 0.00046 0.00048 0.00045
Br9 0.00016 0.00070 -0.00071
Br10 -0.00013 -0.00021 -0.00140
Br11 -0.00257 -0.00360 0.00154
Br12 -0.00065 -0.00139 -0.00128
Br13 -0.00044 0.00010 0.00030
Br14 -0.00035 0.00040 0.00044
Br15 0.00084 0.00006 -0.00095
Br16 -0.00069 -0.00104 -0.00069
Br17 -0.00064 -0.00010 -0.00062
Br18 -0.00034 0.00088 0.00044
Br19 -0.00045 -0.00037 0.00127
Br20 0.00050 -0.00323 0.00113
Br21 0.00003 0.00102 0.00028
Br22 -0.00062 -0.00172 0.00105
Br23 0.00068 0.00141 -0.00197
Br24 0.00163 0.00341 0.00280
Br25 0.00074 -0.00021 0.00073
Br26 0.00166 -0.00183 0.00092
Br27 -0.00071 -0.00007 0.00107
Br28 -0.00043 0.00004 0.00115
Br29 0.00045 -0.00021 0.00021
Br30 0.00045 0.00172 0.00183
Br31 0.00099 0.00141 -0.00074
Br32 -0.00220 0.00686 -0.01983
Pb1 0.00155 0.00006 -0.00115
Pb2 -0.00233 0.00058 0.00521
Pb3 -0.00137 -0.00067 -0.00012
Pb4 0.00000 -0.00391 0.00349
Pb5 0.00000 -0.00182 -0.00362
Pb6 -0.00033 0.00044 0.00375
Pb7 0.00116 0.00325 -0.00194
Pb8 -0.00572 -0.00054 0.00287
Pb9 0.00322 -0.00590 -0.00251
Pb10 -0.00078 0.00009 -0.00230
Pb11 0.00265 0.00060 0.00119

Br32 moved by 0.00284 0.00418 -0.01412
O1 0.00036 -0.00287 0.00125
O2 0.00213 0.00872 -0.00523
O3 -0.00003 -0.00234 0.00232
O4 0.00040 0.00313 -0.00031
K1 -0.00099 -0.00037 -0.00081
K2 0.00093 -0.00136 0.00030
K3 0.00025 -0.00035 0.00008
K4 0.00015 0.00050 0.00225
K5 -0.00035 -0.00080 -0.00057
K6 0.00057 0.00059 -0.00261
K7 0.00039 0.00059 -0.00007
K8 -0.00051 0.00091 0.00008
K9 0.00038 -0.00126 -0.00088
K10 0.00098 -0.00042 0.00132
K11 0.00021 0.00071 0.00031
K12 0.00212 -0.00247 -0.00040
K13 0.00117 -0.00103 -0.00368
K14 -0.00007 -0.00188 0.00030
K15 0.00000 -0.00094 0.00101
K16 -0.00064 0.00229 -0.00173
Ca1 -0.00474 0.00515 -0.00442
Br1 -0.00079 -0.00084 -0.00069
Br2 -0.00094 0.00099 -0.00146
Br3 -0.00014 0.00013 -0.00237
Br4 0.00083 0.00239 0.00116
Br5 -0.00088 0.00070 0.00094
Br6 0.00132 -0.00135 0.00012
Br7 -0.00061 0.00069 0.00040
Br8 0.00039 0.00081 -0.00006
Br9 -0.00104 0.00115 -0.00046
Br10 0.00054 -0.00016 -0.00198
Br11 0.00033 0.00344 -0.00237
Br12 0.00186 -0.00154 0.00092
Br13 -0.00032 0.00032 -0.00005
Br14 -0.00080 0.00033 0.00059
Br15 0.00080 0.00002 -0.00046
Br16 -0.00073 -0.00088 -0.00135
Br17 0.00215 -0.00238 -0.00002
Br18 0.00146 0.00211 -0.00037
Br19 0.00059 -0.00096 0.00058
Br20 -0.00093 0.00436 0.00055
Br21 0.00022 0.00060 -0.00059
Br22 -0.00106 -0.00188 0.00033
Br23 0.00010 0.00192 -0.00051
Br24 -0.00081 -0.00079 -0.00033
Br25 0.00026 0.00003 0.00007
Br26 -0.00151 -0.00172 -0.00217
Br27 -0.00114 -0.00036 -0.00027
Br28 -0.00055 -0.00022 0.00035
Br29 0.00052 -0.00010 -0.00019
Br30 0.00060 0.00121 0.00058
Br31 0.00072 0.00123 -0.00128
Br32 0.00239 -0.00941 0.01808
Pb1 -0.00120 -0.00018 -0.00251
Pb2 -0.00349 0.00088 -0.00148
Pb3 -0.00153 -0.00113 0.00154
Pb4 -0.00197 -0.00390 0.00122
Pb5 0.00133 -0.00180 -0.00178
Pb6 0.00024 0.00223 0.00266
Pb7 0.00204 0.00430 0.00005
Pb8 -0.00570 -0.00049 0.00447
Pb9 0.00326 -0.00595 -0.00047
Pb10 -0.00104 -0.00132 -0.00242
Pb11 0.00252 0.00100 0.00254

Pb1 moved by 0.01500 0.00000 0.00001
O1 0.00260 -0.00211 -0.00309
O2 0.00214 0.00863 -0.00422
O3 0.00000 -0.00251 0.00375
O4 0.01525 0.00170 -0.00427
K1 -0.00094 -0.00049 -0.00107
K2 0.00092 -0.00080 -0.00068
K3 0.00296 0.00311 0.00114
K4 0.00173 -0.00018 0.00580
K5 0.00028 -0.00157 -0.00071
K6 -0.00032 -0.00088 -0.00116
K7 0.00091 0.00161 0.00377
K8 -0.00033 0.00081 -0.00023
K9 0.00378 -0.00556 -0.00250
K10 0.00233 -0.00216 -0.00254
K11 -0.00041 0.00393 0.00105
K12 0.00214 -0.00243 -0.00064
K13 -0.00150 0.00135 0.00163
K14 -0.00021 -0.00166 0.00017
K15 0.00000 -0.00086 0.00089
K16 0.00721 0.00067 -0.00002
Ca1 -0.00187 0.00057 0.00072
Br1 -0.00094 -0.00084 0.00020
Br2 -0.00221 0.00029 -0.00164
Br3 -0.00177 0.00041 -0.00256
Br4 0.00599 0.00123 -0.00030
Br5 -0.00104 0.00223 0.00142
Br6 0.00084 -0.00012 -0.00182
Br7 -0.00163 0.00076 0.00060
Br8 0.00056 0.00060 0.00027
Br9 -0.00058 0.00132 -0.00034
Br10 0.00335 0.00135 -0.00044
Br11 0.01832 0.00485 -0.00194
Br12 0.00152 -0.00147 0.00030
Br13 0.00333 0.00079 0.00020
Br14 -0.00065 0.00010 0.00048
Br15 0.01034 -0.00008 0.00126
Br16 -0.00005 -0.00102 -0.00142
Br17 0.00104 -0.00073 -0.00014
Br18 0.00046 0.00187 0.00002
Br19 -0.00008 -0.00065 0.00067
Br20 -0.00015 0.00000 0.00053
Br21 0.00028 0.00065 -0.00028
Br22 -0.00156 -0.00166 0.00072
Br23 -0.00286 0.00154 -0.00104
Br24 0.00093 -0.00019 0.00202
Br25 0.00026 0.00032 0.00035
Br26 0.00036 -0.00167 -0.00068
Br27 -0.00087 -0.00021 0.00048
Br28 0.00001 -0.00090 0.00289
Br29 0.00017 0.00006 0.00039
Br30 0.00067 0.00119 0.00122
Br31 0.00085 0.00126 -0.00108
Br32 0.00027 -0.00224 0.00043
Pb1 -0.05672 0.00218 -0.00053
Pb2 -0.00808 0.00534 -0.00313
Pb3 -0.00155 -0.00107 -0.00023
Pb4 -0.00562 -0.01213 0.00770
Pb5 -0.00110 -0.00314 -0.00361
Pb6 -0.00070 0.00097 0.00397
Pb7 0.00154 0.00399 -0.00106
Pb8 -0.00795 -0.00074 0.00250
Pb9 0.00376 -0.00604 -0.00196
Pb10 -0.00044 -0.00085 -0.00356
Pb11 0.00500 0.00131 0.00136

Pb1 moved by -0.01500 0.00000 -0.00001
O1 -0.00148 -0.00068 0.00188
O2 0.00187 0.00858 -0.00484
O3 -0.00071 -0.00261 0.00189
O4 -0.01393 0.00412 0.00103
K1 -0.00102 -0.00046 -0.00121
K2 0.00117 -0.00082 -0.00072
K3 -0.00251 -0.00417 0.00013
K4 -0.00155 0.00144 -0.00237
K5 -0.00091 -0.00003 -0.00091
K6 -0.00037 0.00046 -0.00134
K7 0.00029 0.00028 -0.00332
K8 -0.00042 0.00094 -0.00042
K9 -0.00307 0.00348 0.00165
K10 -0.00062 0.00150 0.00480
K11 0.00103 -0.00320 -0.00073
K12 0.00227 -0.00243 -0.00064
K13 -0.00226 0.00151 0.00190
K14 -0.00047 -0.00174 0.00027
K15 0.00001 -0.00103 0.00028
K16 -0.00602 0.00100 0.00140
Ca1 -0.00065 0.00029 0.00116
Br1 -0.00071 -0.00086 -0.00046
Br2 0.00097 0.00183 -0.00020
Br3 0.00189 -0.00023 -0.00148
Br4 -0.00448 0.00262 0.00132
Br5 -0.00040 -0.00076 0.00018
Br6 0.00076 -0.00243 0.00082
Br7 0.00015 0.00062 0.00080
Br8 0.00028 0.00069 0.00012
Br9 -0.00031 0.00055 -0.00083
Br10 -0.00294 -0.00178 -0.00296
Br11 -0.01867 -0.00431 0.00099
Br12 -0.00034 -0.00144 -0.00070
Br13 -0.00405 -0.00042 0.00010
Br14 -0.00050 0.00063 0.00054
Br15 -0.00984 0.00047 -0.00285
Br16 -0.00136 -0.00091 -0.00062
Br17 0.00049 -0.00175 -0.00048
Br18 0.00065 0.00111 0.00006
Br19 0.00021 -0.00067 0.00119
Br20 -0.00027 0.00110 0.00115
Br21 -0.00003 0.00098 -0.00005
Br22 -0.00012 -0.00194 0.00064
Br23 0.00365 0.00180 -0.00140
Br24 -0.00012 0.00279 0.00046
Br25 0.00074 -0.00050 0.00045
Br26 -0.00018 -0.00189 -0.00057
Br27 -0.00098 -0.00022 0.00032
Br28 -0.00103 0.00072 -0.00139
Br29 0.00082 -0.00038 -0.00040
Br30 0.00038 0.00173 0.00119
Br31 0.00086 0.00138 -0.00096
Br32 0.00014 -0.00048 -0.00199
Pb1 0.05632 -0.00265 -0.00334
Pb2 0.00212 -0.00395 0.00691
Pb3 -0.00134 -0.00072 0.00162
Pb4 0.00384 0.00425 -0.00305
Pb5 0.00244 -0.00046 -0.00180
Pb6 0.00064 0.00169 0.00247
Pb7 0.00165 0.00355 -0.00082
Pb8 -0.00346 -0.00029 0.00485
Pb9 0.00272 -0.00581 -0.00101
Pb10 -0.00140 -0.00035 -0.00111
Pb11 0.00017 0.00028 0.00240

Pb1 moved by -0.00646 0.01354 -0.00001
O1 -0.00097 -0.00438 0.00512
O2 0.00134 0.00866 -0.00352
O3 0.00026 0.00025 0.00123
O4 -0.00886 0.05515 -0.04689
K1 -0.00113 -0.00023 -0.00143
K2 0.00141 -0.00078 -0.00052
K3 0.00100 -0.00224 0.00076
K4 -0.00106 -0.00038 -0.00011
K5 -0.00196 0.00182 -0.00058
K6 -0.00001 0.00288 -0.00065
K7 0.00066 -0.00102 -0.00147
K8 -0.00035 0.00090 -0.00046
K9 -0.00516 0.00136 0.00103
K10 -0.00135 -0.00026 0.00359
K11 0.00316 0.00055 0.00011
K12 0.00232 -0.00220 -0.00082
K13 -0.00184 0.00148 0.00134
K14 -0.00055 -0.00184 0.00038
K15 0.00015 -0.00091 0.00052
K16 -0.00234 0.00138 0.00136
Ca1 -0.00017 0.00264 0.00026
Br1 0.00007 -0.00077 -0.00212
Br2 -0.00045 -0.00009 -0.00073
Br3 0.00101 0.00008 -0.00206
Br4 -0.00077 0.00684 0.00009
Br5 0.00124 -0.00204 -0.00089
Br6 0.00285 -0.00171 0.00131
Br7 -0.00056 0.00038 0.00133
Br8 -0.00045 0.00099 -0.00051
Br9 0.00053 -0.00047 -0.00075
Br10 -0.00107 0.00653 -0.00324
Br11 0.00135 0.00583 -0.00112
Br12 0.00131 -0.00048 0.00135
Br13 -0.00252 -0.00284 0.00188
Br14 -0.00038 0.00173 0.00110
Br15 -0.00932 0.00543 -0.00276
Br16 -0.00147 -0.00018 -0.00110
Br17 -0.00013 -0.00352 -0.00036
Br18 0.00059 0.00054 -0.00012
Br19 0.00027 -0.00063 0.00128
Br20 -0.00122 0.00022 0.00072
Br21 -0.00031 -0.00029 -0.00050
Br22 -0.00029 -0.00176 0.00080
Br23 0.00205 0.00232 -0.00119
Br24 -0.00076 -0.00024 0.00158
Br25 0.00186 -0.00130 0.00054
Br26 -0.00031 -0.00211 0.00002
Br27 -0.00097 -0.00020 0.00064
Br28 -0.00230 0.00033 0.00222
Br29 0.00193 -0.00103 -0.00165
Br30 0.00038 0.00161 0.00176
Br31 0.00083 0.00150 -0.00023
Br32 -0.00101 -0.00197 -0.00173
Pb1 0.02676 -0.09175 0.05423
Pb2 0.00790 -0.00404 -0.01026
Pb3 -0.00305 -0.00144 0.00755
Pb4 -0.01021 0.01834 -0.00561
Pb5 0.00266 0.00471 -0.00339
Pb6 -0.00088 0.00287 0.00023
Pb7 0.00184 0.00371 -0.00201
Pb8 -0.00434 -0.00301 0.00186
Pb9 0.00223 -0.00651 -0.00116
Pb10 -0.00268 0.00006 0.00275
Pb11 0.00322 0.00153 0.00104

Pb1 moved by 0.00646 -0.01354 0.00001
O1 0.00207 0.00161 -0.00631
O2 0.00267 0.00856 -0.00553
O3 -0.00096 -0.00535 0.00441
O4 0.01039 -0.04671 0.04003
K1 -0.00083 -0.00072 -0.00085
K2 0.00068 -0.00084 -0.00088
K3 -0.00052 0.00124 0.00052
K4 0.00123 0.00168 0.00349
K5 0.00135 -0.00343 -0.00103
K6 -0.00069 -0.00333 -0.00187
K7 0.00052 0.00290 0.00196
K8 -0.00040 0.00085 -0.00020
K9 0.00592 -0.00338 -0.00188
K10 0.00306 -0.00044 -0.00137
K11 -0.00252 0.00015 0.00020
K12 0.00209 -0.00265 -0.00047
K13 -0.00192 0.00137 0.00219
K14 -0.00012 -0.00156 0.00008
K15 -0.00014 -0.00098 0.00065
K16 0.00353 0.00024 0.00003
Ca1 -0.00234 -0.00178 0.00162
Br1 -0.00171 -0.00094 0.00184
Br2 -0.00076 0.00227 -0.00109
Br3 -0.00089 0.00007 -0.00195
Br4 0.00237 -0.00322 0.00058
Br5 -0.00267 0.00353 0.00248
Br6 -0.00121 -0.00082 -0.00232
Br7 -0.00094 0.00099 0.00007
Br8 0.00130 0.00030 0.00091
Br9 -0.00143 0.00234 -0.00042
Br10 0.00145 -0.00635 0.00016
Br11 -0.00355 -0.00594 0.00021
Br12 -0.00013 -0.00245 -0.00174
Br13 0.00183 0.00323 -0.00161
Br14 -0.00078 -0.00101 -0.00008
Br15 0.01042 -0.00523 0.00126
Br16 0.00006 -0.00173 -0.00093
Br17 0.00164 0.00103 -0.00026
Br18 0.00052 0.00245 0.00020
Br19 -0.00014 -0.00068 0.00057
Br20 0.00081 0.00087 0.00096
Br21 0.00056 0.00191 0.00018
Br22 -0.00140 -0.00184 0.00058
Br23 -0.00126 0.00100 -0.00130
Br24 0.00160 0.00285 0.00090
Br25 -0.00086 0.00113 0.00026
Br26 0.00048 -0.00145 -0.00127
Br27 -0.00088 -0.00023 0.00016
Br28 0.00131 -0.00053 -0.00070
Br29 -0.00095 0.00071 0.00165
Br30 0.00067 0.00131 0.00065
Br31 0.00088 0.00114 -0.00179
Br32 0.00140 -0.00073 0.00014
Pb1 -0.02620 0.08880 -0.05433
Pb2 -0.01373 0.00543 0.01402
Pb3 0.00016 -0.00036 -0.00612
Pb4 0.00820 -0.02593 0.01008
Pb5 -0.00138 -0.00841 -0.00199
Pb6 0.00081 -0.00021 0.00621
Pb7 0.00135 0.00384 0.00013
Pb8 -0.00709 0.00198 0.00547
Pb9 0.00425 -0.00535 -0.00182
Pb10 0.00085 -0.00128 -0.00745
Pb11 0.00197 0.00007 0.00269

Pb1 moved by -0.00284 -0.00418 0.01412
O1 -0.00242 0.00462 -0.00441
O2 0.00409 0.00955 -0.00895
O3 0.00108 -0.00323 0.00039
O4 -0.00116 -0.05455 0.07244
K1 -0.00116 -0.00057 0.00013
K2 0.00123 -0.00076 0.00031
K3 -0.00072 -0.00101 -0.00122
K4 0.00192 0.00158 0.00176
K5 0.00046 -0.00085 -0.00137
K6 0.00015 0.00085 -0.00243
K7 0.00348 0.00136 0.00101
K8 -0.00021 0.00108 0.00087
K9 -0.00066 -0.00016 -0.00320
K10 -0.00120 0.00078 0.00167
K11 0.00049 -0.00016 -0.00186
K12 0.00254 -0.00247 0.00072
K13 -0.00231 0.00147 0.00255
K14 -0.00061 -0.00173 0.00085
K15 0.00005 -0.00092 0.00144
K16 -0.00012 0.00090 -0.00035
Ca1 -0.00235 -0.00169 0.00102
Br1 -0.00053 -0.00111 -0.00200
Br2 0.00000 0.00250 -0.00028
Br3 0.00022 -0.00007 -0.00108
Br4 -0.00249 0.00678 0.01726
Br5 -0.00241 0.00256 0.00434
Br6 -0.00090 -0.00173 -0.00089
Br7 0.00009 0.00091 -0.00052
Br8 -0.00029 0.00065 -0.00136
Br9 -0.00015 0.00145 -0.00099
Br10 0.00036 -0.00522 -0.00055
Br11 -0.01172 -0.00501 0.00548
Br12 -0.00112 -0.00105 -0.00335
Br13 -0.00095 0.00491 -0.00098
Br14 0.00012 0.00014 -0.00115
Br15 0.00511 -0.00342 0.00402
Br16 -0.00155 -0.00126 -0.00203
Br17 0.00166 0.00024 0.00159
Br18 0.00032 0.00132 -0.00077
Br19 -0.00025 -0.00081 -0.00015
Br20 -0.00062 0.00048 0.00074
Br21 -0.00020 0.00088 -0.00045
Br22 -0.00079 -0.00233 -0.00009
Br23 0.00094 0.00174 -0.00041
Br24 0.00112 0.00234 0.00309
Br25 0.00085 0.00001 -0.00016
Br26 0.00062 -0.00168 -0.00249
Br27 -0.00097 -0.00008 -0.00087
Br28 0.00187 0.00111 -0.00289
Br29 0.00140 -0.00082 -0.00182
Br30 0.00071 0.00155 -0.00031
Br31 0.00102 0.00126 -0.00334
Br32 0.00200 0.00002 0.00034
Pb1 0.01161 0.08143 -0.11794
Pb2 -0.01395 -0.00783 0.02344
Pb3 -0.00157 -0.00051 0.00457
Pb4 0.01382 -0.02335 -0.00377
Pb5 -0.00163 -0.00792 -0.00393
Pb6 0.00155 -0.00033 0.00718
Pb7 0.00128 0.00248 0.00322
Pb8 -0.00625 0.00039 0.01009
Pb9 0.00174 -0.00542 0.00151
Pb10 -0.00150 0.00031 0.00187
Pb11 -0.00116 0.00040 0.00449

Pb1 moved by 0.00284 0.00418 -0.01412
O1 0.00358 -0.00745 0.00319
O2 -0.00006 0.00765 -0.00013
O3 -0.00178 -0.00192 0.00524
O4 0.00204 0.06634 -0.08136
K1 -0.00079 -0.00038 -0.00241
K2 0.00086 -0.00084 -0.00170
K3 0.00120 0.00002 0.00249
K4 -0.00175 -0.00029 0.00160
K5 -0.00108 -0.00075 -0.00025
K6 -0.00085 -0.00127 -0.00007
K7 -0.00232 0.00052 -0.00051
K8 -0.00054 0.00067 -0.00153
K9 0.00133 -0.00183 0.00239
K10 0.00290 -0.00145 0.00053
K11 0.00014 0.00084 0.00218
K12 0.00186 -0.00239 -0.00201
K13 -0.00145 0.00139 0.00099
K14 -0.00006 -0.00167 -0.00039
K15 -0.00004 -0.00098 -0.00027
K16 0.00132 0.00072 0.00176
Ca1 -0.00015 0.00257 0.00087
Br1 -0.00112 -0.00060 0.00174
Br2 -0.00122 -0.00034 -0.00153
Br3 -0.00008 0.00023 -0.00292
Br4 0.00414 -0.00338 -0.01692
Br5 0.00099 -0.00108 -0.00274
Br6 0.00254 -0.00080 -0.00012
Br7 -0.00155 0.00047 0.00193
Br8 0.00113 0.00064 0.00175
Br9 -0.00074 0.00041 -0.00019
Br10 0.00005 0.00485 -0.00279
Br11 0.00964 0.00499 -0.00632
Br12 0.00233 -0.00187 0.00297
Br13 0.00017 -0.00447 0.00126
Br14 -0.00128 0.00060 0.00218
Br15 -0.00342 0.00351 -0.00538
Br16 0.00013 -0.00067 -0.00001
Br17 -0.00014 -0.00274 -0.00222
Br18 0.00079 0.00166 0.00085
Br19 0.00038 -0.00051 0.00201
Br20 0.00020 0.00061 0.00093
Br21 0.00045 0.00076 0.00014
Br22 -0.00089 -0.00128 0.00147
Br23 -0.00016 0.00158 -0.00208
Br24 -0.00030 0.00026 -0.00060
Br25 0.00016 -0.00018 0.00096
Br26 -0.00045 -0.00188 0.00124
Br27 -0.00088 -0.00035 0.00166
Br28 -0.00282 -0.00129 0.00434
Br29 -0.00040 0.00050 0.00181
Br30 0.00034 0.00138 0.00272
Br31 0.00069 0.00138 0.00131
Br32 -0.00163 -0.00275 -0.00194
Pb1 -0.01118 -0.08716 0.12042
Pb2 0.00826 0.00945 -0.02006
Pb3 -0.00131 -0.00126 -0.00318
Pb4 -0.01590 0.01566 0.00850
Pb5 0.00294 0.00426 -0.00149
Pb6 -0.00165 0.00302 -0.00074
Pb7 0.00191 0.00506 -0.00509
Pb8 -0.00516 -0.00139 -0.00267
Pb9 0.00472 -0.00640 -0.00449
Pb10 -0.00033 -0.00153 -0.00654
Pb11 0.00628 0.00119 -0.00074

Pb2 moved by 0.01500 0.00000 0.00001
O1 0.02692 -0.01367 -0.00253
O2 0.00213 0.00855 -0.00436
O3 -0.00047 -0.00285 0.00310
O4 0.06198 0.00441 -0.05472
K1 -0.00047 -0.00043 -0.00181
K2 0.00104 -0.00044 -0.00117
K3 0.00047 -0.00022 0.00112
K4 0.00013 0.00035 0.00242
K5 -0.00032 -0.00102 -0.00092
K6 0.00204 0.00091 -0.00129
K7 0.00465 0.00319 0.00044
K8 -0.00002 0.00078 -0.00032
K9 0.00025 -0.00286 0.00005
K10 0.00124 -0.00044 0.00081
K11 -0.00097 0.00090 0.00191
K12 0.00274 -0.00218 -0.00006
K13 0.00322 0.00164 -0.00115
K14 0.00014 -0.00251 -0.00005
K15 -0.00012 -0.00097 0.00067
K16 0.00361 0.00032 0.00213
Ca1 -0.01216 -0.00014 -0.00001
Br1 -0.00109 -0.00078 0.00044
Br2 -0.00107 0.00073 -0.00143
Br3 -0.00030 0.00034 -0.00249
Br4 0.00479 0.00376 -0.00126
Br5 -0.00215 0.00140 0.00175
Br6 -0.00336 -0.00117 -0.00076
Br7 -0.00100 0.00070 0.00071
Br8 0.00098 -0.00021 0.00010
Br9 -0.00044 0.00360 -0.00035
Br10 0.00073 0.00034 0.00094
Br11 0.00226 0.00170 -0.00455
Br12 0.02381 0.00633 0.01710
Br13 0.00028 -0.00039 0.00057
Br14 0.00000 0.00328 0.00331
Br15 -0.00033 -0.00086 -0.00002
Br16 -0.00054 -0.00112 -0.00105
Br17 0.00246 -0.00011 -0.00004
Br18 -0.00022 0.00213 0.00038
Br19 -0.00128 -0.00068 0.00108
Br20 0.00024 -0.00044 0.00134
Br21 0.00028 0.00072 -0.00031
Br22 -0.00101 -0.00161 0.00056
Br23 -0.00232 0.00321 -0.00174
Br24 -0.00047 0.00053 -0.00033
Br25 0.00015 0.00009 0.00043
Br26 0.00240 -0.00164 -0.00080
Br27 -0.00038 -0.00032 0.00116
Br28 -0.00071 -0.00041 0.00112
Br29 0.00063 0.00060 0.00009
Br30 0.00067 0.00128 0.00138
Br31 0.00133 0.00153 -0.00274
Br32 0.00128 -0.00230 -0.00024
Pb1 -0.00494 0.00949 -0.01185
Pb2 -0.13825 0.01237 0.05774
Pb3 -0.00118 -0.00090 -0.00048
Pb4 0.01739 -0.01963 -0.01342
Pb5 0.00212 -0.00181 -0.00249
Pb6 0.00766 -0.00852 0.01122
Pb7 -0.00111 0.00420 -0.00127
Pb8 -0.00598 -0.00030 0.00323
Pb9 0.00325 -0.00628 -0.00159
Pb10 -0.00358 -0.00308 -0.00224
Pb11 0.00295 0.00092 0.00258

Pb2 moved by -0.01500 0.00000 -0.00001
O1 -0.02657 0.01215 0.00136
O2 0.00188 0.00866 -0.00470
O3 -0.00023 -0.00227 0.00255
O4 -0.06272 0.00157 0.05464
K1 -0.00148 -0.00051 -0.00048
K2 0.00104 -0.00116 -0.00023
K3 0.00001 -0.00079 0.00017
K4 0.00003 0.00092 0.00098
K5 -0.00031 -0.00057 -0.00069
K6 -0.00271 -0.00132 -0.00121
K7 -0.00349 -0.00132 0.00003
K8 -0.00072 0.00098 -0.00034
K9 0.00043 0.00082 -0.00087
K10 0.00048 -0.00025 0.00140
K11 0.00158 -0.00019 -0.00157
K12 0.00167 -0.00267 -0.00121
K13 -0.00690 0.00123 0.00462
K14 -0.00081 -0.00090 0.00049
K15 0.00013 -0.00092 0.00049
K16 -0.00237 0.00131 -0.00072
Ca1 0.00956 0.00094 0.00186
Br1 -0.00055 -0.00092 -0.00070
Br2 -0.00016 0.00141 -0.00040
Br3 0.00043 -0.00018 -0.00154
Br4 -0.00332 0.00000 0.00239
Br5 0.00072 0.00007 -0.00017
Br6 0.00496 -0.00138 -0.00025
Br7 -0.00049 0.00067 0.00070
Br8 -0.00012 0.00150 0.00030
Br9 -0.00045 -0.00171 -0.00082
Br10 -0.00031 -0.00070 -0.00430
Br11 -0.00445 -0.00174 0.00359
Br12 -0.02345 -0.00950 -0.01847
Br13 -0.00104 0.00081 -0.00032
Br14 -0.00115 -0.00251 -0.00223
Br15 0.00194 0.00093 -0.00139
Br16 -0.00088 -0.00080 -0.00099
Br17 -0.00093 -0.00238 -0.00059
Br18 0.00132 0.00085 -0.00030
Br19 0.00138 -0.00064 0.00078
Br20 -0.00065 0.00151 0.00034
Br21 -0.00003 0.00090 -0.00001
Br22 -0.00067 -0.00199 0.00081
Br23 0.00306 0.00015 -0.00075
Br24 0.00128 0.00205 0.00279
Br25 0.00085 -0.00027 0.00037
Br26 -0.00222 -0.00191 -0.00044
Br27 -0.00146 -0.00011 -0.00035
Br28 -0.00028 0.00022 0.00038
Br29 0.00035 -0.00091 -0.00009
Br30 0.00038 0.00164 0.00103
Br31 0.00039 0.00112 0.00071
Br32 -0.00076 -0.00032 -0.00130
Pb1 0.00526 -0.00959 0.00812
Pb2 0.13625 -0.01210 -0.05686
Pb3 -0.00171 -0.00090 0.00189
Pb4 -0.01948 0.01201 0.01836
Pb5 -0.00077 -0.00180 -0.00290
Pb6 -0.00775 0.01123 -0.00485
Pb7 0.00427 0.00335 -0.00060
Pb8 -0.00544 -0.00073 0.00411
Pb9 0.00323 -0.00558 -0.00139
Pb10 0.00172 0.00187 -0.00244
Pb11 0.00222 0.00068 0.00117

Pb2 moved by -0.00646 0.01354 -0.00001
O1 -0.01651 0.03049 0.00266
O2 0.00178 0.00909 -0.00464
O3 -0.00050 -0.00232 0.00275
O4 -0.02487 0.01594 0.01776
K1 -0.00141 -0.00056 -0.00048
K2 0.00159 -0.00053 -0.00085
K3 0.00059 0.00000 0.00034
K4 -0.00010 0.00083 0.00104
K5 -0.00054 -0.00059 -0.00040
K6 -0.00024 0.00205 -0.00094
K7 0.00082 -0.00036 0.00009
K8 -0.00064 0.00100 -0.00055
K9 -0.00160 0.00127 -0.00152
K10 0.00071 -0.00035 0.00126
K11 0.00112 -0.00024 0.00086
K12 0.00223 -0.00251 -0.00038
K13 -0.00393 -0.00015 0.00193
K14 -0.00097 -0.00051 0.00021
K15 0.00005 -0.00091 0.00074
K16 -0.00046 0.00000 0.00090
Ca1 0.00630 0.01859 0.00050
Br1 -0.00072 -0.00114 -0.00021
Br2 -0.00036 0.00135 -0.00080
Br3 0.00039 -0.00031 -0.00179
Br4 -0.00175 -0.00105 0.00393
Br5 0.00040 -0.00018 -0.00007
Br6 0.00417 -0.00085 -0.00085
Br7 -0.00055 0.00069 0.00070
Br8 -0.00011 0.00086 -0.00001
Br9 0.00184 -0.00282 -0.00002
Br10 -0.00052 0.00116 -0.00297
Br11 -0.00187 0.00059 0.00274
Br12 -0.00832 0.00105 -0.00610
Br13 -0.00076 0.00005 0.00041
Br14 -0.00060 -0.00096 -0.00129
Br15 0.00106 0.00209 -0.00118
Br16 -0.00087 -0.00091 -0.00101
Br17 0.00087 -0.00318 -0.00210
Br18 0.00074 -0.00034 -0.00010
Br19 0.00030 -0.00036 0.00082
Br20 -0.00181 -0.00114 0.00082
Br21 0.00004 0.00085 -0.00027
Br22 -0.00055 -0.00187 0.00078
Br23 0.00255 0.00107 -0.00091
Br24 0.00022 0.00092 0.00181
Br25 0.00066 -0.00017 0.00032
Br26 -0.00115 -0.00261 0.00263
Br27 -0.00116 0.00023 0.00032
Br28 -0.00058 -0.00005 0.00068
Br29 0.00137 -0.00154 -0.00100
Br30 0.00038 0.00168 0.00111
Br31 0.00023 0.00248 0.00072
Br32 0.00264 0.00728 0.00184
Pb1 0.00654 -0.00680 -0.00583
Pb2 0.06861 -0.06787 -0.02803
Pb3 -0.00152 -0.00083 0.00122
Pb4 -0.02183 -0.00046 0.02648
Pb5 0.00019 -0.00133 -0.00237
Pb6 -0.01387 0.00350 -0.01469
Pb7 0.00290 0.00134 -0.00043
Pb8 -0.00543 -0.00072 0.00367
Pb9 0.00299 -0.00560 -0.00241
Pb10 -0.00062 0.00486 0.00082
Pb11 0.00245 0.00079 0.00135

Pb2 moved by 0.00646 -0.01354 0.00001
O1 0.01488 -0.02945 -0.00396
O2 0.00223 0.00813 -0.00441
O3 -0.00021 -0.00279 0.00291
O4 0.02631 -0.00999 -0.02147
K1 -0.00054 -0.00038 -0.00181
K2 0.00049 -0.00108 -0.00055
K3 -0.00012 -0.00101 0.00094
K4 0.00027 0.00044 0.00235
K5 -0.00008 -0.00100 -0.00122
K6 -0.00047 -0.00252 -0.00156
K7 0.00038 0.00226 0.00040
K8 -0.00011 0.00075 -0.00011
K9 0.00231 -0.00330 0.00073
K10 0.00101 -0.00034 0.00095
K11 -0.00049 0.00093 -0.00055
K12 0.00218 -0.00234 -0.00091
K13 0.00016 0.00302 0.00162
K14 0.00030 -0.00289 0.00024
K15 -0.00004 -0.00098 0.00042
K16 0.00166 0.00165 0.00050
Ca1 -0.00871 -0.01746 0.00137
Br1 -0.00092 -0.00057 -0.00005
Br2 -0.00087 0.00080 -0.00102
Br3 -0.00026 0.00047 -0.00222
Br4 0.00328 0.00487 -0.00289
Br5 -0.00182 0.00165 0.00165
Br6 -0.00254 -0.00168 -0.00018
Br7 -0.00093 0.00068 0.00071
Br8 0.00097 0.00042 0.00042
Br9 -0.00274 0.00471 -0.00116
Br10 0.00094 -0.00153 -0.00040
Br11 -0.00033 -0.00070 -0.00363
Br12 0.00963 -0.00398 0.00580
Br13 0.00000 0.00036 -0.00016
Br14 -0.00055 0.00168 0.00232
Br15 0.00056 -0.00201 -0.00021
Br16 -0.00055 -0.00101 -0.00102
Br17 0.00065 0.00068 0.00145
Br18 0.00038 0.00333 0.00018
Br19 -0.00018 -0.00096 0.00103
Br20 0.00139 0.00223 0.00086
Br21 0.00020 0.00077 -0.00005
Br22 -0.00113 -0.00173 0.00060
Br23 -0.00180 0.00226 -0.00158
Br24 0.00060 0.00169 0.00067
Br25 0.00034 -0.00001 0.00048
Br26 0.00130 -0.00094 -0.00385
Br27 -0.00068 -0.00066 0.00049
Br28 -0.00041 -0.00014 0.00083
Br29 -0.00040 0.00123 0.00103
Br30 0.00068 0.00124 0.00130
Br31 0.00148 0.00018 -0.00274
Br32 -0.00211 -0.00992 -0.00338
Pb1 -0.00624 0.00688 0.00209
Pb2 -0.07164 0.06517 0.03167
Pb3 -0.00137 -0.00097 0.00019
Pb4 0.01960 -0.00740 -0.02143
Pb5 0.00114 -0.00229 -0.00303
Pb6 0.01361 -0.00080 0.02094
Pb7 0.00028 0.00620 -0.00144
Pb8 -0.00599 -0.00031 0.00367
Pb9 0.00349 -0.00626 -0.00059
Pb10 -0.00122 -0.00611 -0.00559
Pb11 0.00272 0.00081 0.00239

Pb2 moved by -0.00284 -0.00418 0.01412
O1 -0.00507 -0.00508 0.01830
O2 0.00275 0.01074 -0.00814
O3 0.00078 -0.00154 0.00094
O4 -0.06423 -0.00664 0.08045
K1 -0.00142 -0.00038 0.00021
K2 0.00083 -0.00107 -0.00041
K3 -0.00015 -0.00107 0.00005
K4 0.00053 0.00037 0.00350
K5 -0.00009 -0.00063 -0.00023
K6 -0.00106 -0.00139 -0.00217
K7 0.00007 0.00089 -0.00340
K8 -0.00025 0.00077 0.00041
K9 0.00168 -0.00228 -0.00130
K10 0.00058 -0.00034 0.00224
K11 0.00126 0.00215 0.00075
K12 0.00279 -0.00213 0.00111
K13 -0.00476 0.00089 0.00162
K14 -0.00093 -0.00139 -0.00031
K15 0.00000 -0.00076 0.00168
K16 0.00080 0.00170 -0.00058
Ca1 -0.00144 -0.00592 -0.00337
Br1 -0.00036 -0.00091 -0.00193
Br2 -0.00086 0.00078 -0.00165
Br3 -0.00064 0.00053 -0.00339
Br4 -0.00100 0.00289 0.00526
Br5 0.00043 0.00025 -0.00025
Br6 0.00165 -0.00113 0.00320
Br7 -0.00046 0.00081 -0.00032
Br8 0.00071 -0.00024 -0.00038
Br9 -0.00091 0.00282 0.00119
Br10 0.00102 -0.00223 -0.00538
Br11 -0.00367 0.00051 -0.00182
Br12 0.00721 0.00363 0.01176
Br13 -0.00071 0.00215 -0.00137
Br14 -0.00030 -0.00213 -0.00036
Br15 0.00447 -0.00026 -0.00138
Br16 -0.00100 -0.00084 -0.00195
Br17 -0.00048 -0.00243 0.00098
Br18 0.00009 0.00086 0.00056
Br19 -0.00070 -0.00082 0.00076
Br20 0.00039 0.00123 0.00174
Br21 0.00004 0.00052 -0.00089
Br22 -0.00130 -0.00198 -0.00035
Br23 0.00052 0.00153 0.00074
Br24 0.00068 0.00173 0.00157
Br25 0.00041 -0.00003 -0.00051
Br26 -0.00052 0.00004 -0.00207
Br27 -0.00033 0.00024 -0.00059
Br28 0.00004 0.00029 -0.00100
Br29 0.00017 -0.00045 -0.00019
Br30 0.00094 0.00069 -0.00127
Br31 0.00056 0.00179 -0.00305
Br32 0.00100 -0.00094 0.00276
Pb1 -0.00499 -0.01604 0.01918
Pb2 0.07682 0.01197 -0.13006
Pb3 -0.00191 -0.00139 0.00435
Pb4 -0.01784 0.02096 -0.00056
Pb5 -0.00035 -0.00209 -0.00090
Pb6 0.00830 -0.00803 0.00301
Pb7 0.00088 0.00184 0.00556
Pb8 -0.00627 -0.00068 0.00666
Pb9 0.00287 -0.00671 0.00110
Pb10 0.00065 0.00339 -0.00484
Pb11 0.00216 0.00100 0.00473

Pb2 moved by 0.00284 0.00418 -0.01412
O1 0.00603 0.00227 -0.01946
O2 0.00126 0.00646 -0.00091
O3 -0.00148 -0.00357 0.00470
O4 0.06022 0.01256 -0.07842
K1 -0.00053 -0.00057 -0.00249
K2 0.00126 -0.00054 -0.00098
K3 0.00062 0.00005 0.00122
K4 -0.00036 0.00090 -0.00010
K5 -0.00053 -0.00096 -0.00139
K6 0.00034 0.00093 -0.00033
K7 0.00109 0.00099 0.00388
K8 -0.00049 0.00098 -0.00106
K9 -0.00098 0.00025 0.00047
K10 0.00114 -0.00035 -0.00002
K11 -0.00062 -0.00142 -0.00044
K12 0.00162 -0.00272 -0.00239
K13 0.00100 0.00197 0.00195
K14 0.00026 -0.00202 0.00077
K15 0.00001 -0.00113 -0.00052
K16 0.00040 -0.00005 0.00195
Ca1 -0.00107 0.00670 0.00531
Br1 -0.00128 -0.00080 0.00165
Br2 -0.00037 0.00136 -0.00018
Br3 0.00077 -0.00036 -0.00063
Br4 0.00246 0.00093 -0.00413
Br5 -0.00184 0.00121 0.00183
Br6 -0.00002 -0.00140 -0.00420
Br7 -0.00102 0.00057 0.00173
Br8 0.00014 0.00153 0.00077
Br9 0.00000 -0.00093 -0.00237
Br10 -0.00059 0.00184 0.00199
Br11 0.00144 -0.00059 0.00099
Br12 -0.00641 -0.00671 -0.01246
Br13 -0.00006 -0.00171 0.00162
Br14 -0.00084 0.00285 0.00134
Br15 -0.00281 0.00032 -0.00002
Br16 -0.00041 -0.00108 -0.00010
Br17 0.00199 -0.00006 -0.00159
Br18 0.00102 0.00213 -0.00048
Br19 0.00083 -0.00050 0.00109
Br20 -0.00080 -0.00012 -0.00007
Br21 0.00021 0.00111 0.00057
Br22 -0.00038 -0.00162 0.00172
Br23 0.00027 0.00179 -0.00321
Br24 0.00015 0.00087 0.00093
Br25 0.00059 -0.00015 0.00131
Br26 0.00071 -0.00363 0.00082
Br27 -0.00152 -0.00067 0.00139
Br28 -0.00101 -0.00047 0.00249
Br29 0.00081 0.00015 0.00020
Br30 0.00011 0.00224 0.00368
Br31 0.00116 0.00085 0.00100
Br32 -0.00053 -0.00170 -0.00432
Pb1 0.00513 0.01570 -0.02248
Pb2 -0.07644 -0.01017 0.12783
Pb3 -0.00098 -0.00041 -0.00292
Pb4 0.01572 -0.02851 0.00515
Pb5 0.00167 -0.00153 -0.00451
Pb6 -0.00839 0.01072 0.00354
Pb7 0.00230 0.00571 -0.00747
Pb8 -0.00515 -0.00035 0.00068
Pb9 0.00361 -0.00513 -0.00408
Pb10 -0.00247 -0.00462 0.00013
Pb11 0.00301 0.00060 -0.00098

Pb3 moved by 0.01500 0.00000 0.00001
O1 0.00016 -0.00154 -0.00007
O2 0.00348 0.00282 -0.00319
O3 0.04388 0.04040 0.00393
O4 0.00063 0.00317 -0.00117
K1 -0.00081 -0.00247 -0.00339
K2 -0.00065 -0.00063 0.00136
K3 0.00053 -0.00059 0.00054
K4 0.00155 -0.00137 -0.00059
K5 -0.00385 -0.00149 -0.00019
K6 -0.00041 -0.00024 -0.00078
K7 0.00050 0.00090 0.00019
K8 0.00174 -0.00083 0.00128
K9 0.00018 -0.00119 -0.00033
K10 0.00526 0.00346 0.00684
K11 0.00136 0.00062 -0.00181
K12 0.00107 -0.00061 0.00176
K13 -0.00187 0.00129 0.00180
K14 0.00008 -0.00177 -0.00039
K15 0.00464 0.00087 0.00060
K16 0.00084 0.00104 0.00082
Ca1 -0.00097 0.00051 0.00046
Br1 0.00519 -0.00119 -0.00801
Br2 -0.00289 0.00025 -0.00071
Br3 0.00015 -0.00013 -0.00157
Br4 0.00072 0.00222 0.00086
Br5 -0.00068 0.00064 -0.00057
Br6 0.00114 -0.00120 -0.00033
Br7 0.00019 0.00160 0.00059
Br8 -0.00096 0.00028 -0.00202
Br9 -0.00074 0.00107 -0.00061
Br10 0.00342 0.00127 0.00281
Br11 -0.00103 0.00015 0.00000
Br12 0.00058 -0.00165 -0.00010
Br13 0.00021 0.00125 -0.00052
Br14 -0.00081 0.00004 0.00089
Br15 0.00134 0.00003 -0.00098
Br16 0.00758 -0.00285 0.00095
Br17 0.00078 -0.00137 -0.00004
Br18 0.00041 0.00144 -0.00047
Br19 0.00026 -0.00005 0.00119
Br20 -0.00013 0.00052 0.00088
Br21 0.00151 -0.00261 -0.00078
Br22 -0.00365 -0.00394 -0.00005
Br23 0.00033 0.00169 -0.00112
Br24 -0.00145 0.00148 -0.00081
Br25 0.01305 -0.00060 -0.00019
Br26 0.00014 -0.00195 0.00030
Br27 0.00048 0.00129 0.00021
Br28 -0.00087 -0.00106 0.00128
Br29 -0.00100 0.00022 0.00094
Br30 -0.00125 0.00133 0.00200
Br31 0.00006 0.00029 -0.00117
Br32 0.00009 -0.00151 -0.00077
Pb1 0.00006 -0.00186 -0.00252
Pb2 -0.00265 0.00076 0.00143
Pb3 -0.08277 -0.05435 0.00578
Pb4 -0.00167 -0.00344 0.00106
Pb5 0.00597 -0.00380 0.00280
Pb6 0.00028 0.00146 0.00279
Pb7 0.00093 0.00480 -0.00322
Pb8 -0.01807 0.00575 0.00361
Pb9 0.01466 0.00500 -0.01250
Pb10 0.00097 -0.00085 -0.00185
Pb11 0.00280 0.00725 0.00288

Pb3 moved by -0.01500 0.00000 -0.00001
O1 0.00098 -0.00131 -0.00111
O2 0.00051 0.01434 -0.00581
O3 -0.04536 -0.04796 0.00185
O4 0.00071 0.00298 -0.00254
K1 -0.00113 0.00152 0.00113
K2 0.00271 -0.00097 -0.00274
K3 -0.00006 -0.00042 0.00073
K4 -0.00138 0.00262 0.00395
K5 0.00324 -0.00014 -0.00141
K6 -0.00029 -0.00019 -0.00172
K7 0.00068 0.00098 0.00031
K8 -0.00247 0.00257 -0.00192
K9 0.00051 -0.00083 -0.00048
K10 -0.00357 -0.00421 -0.00469
K11 -0.00074 0.00007 0.00211
K12 0.00330 -0.00425 -0.00304
K13 -0.00189 0.00156 0.00173
K14 -0.00074 -0.00163 0.00083
K15 -0.00459 -0.00276 0.00057
K16 0.00037 0.00059 0.00056
Ca1 -0.00153 0.00037 0.00142
Br1 -0.00680 -0.00052 0.00782
Br2 0.00165 0.00188 -0.00110
Br3 -0.00001 0.00029 -0.00244
Br4 0.00078 0.00164 0.00021
Br5 -0.00075 0.00083 0.00217
Br6 0.00047 -0.00133 -0.00068
Br7 -0.00167 -0.00021 0.00082
Br8 0.00180 0.00101 0.00239
Br9 -0.00015 0.00080 -0.00057
Br10 -0.00296 -0.00164 -0.00613
Br11 -0.00117 -0.00023 -0.00089
Br12 0.00061 -0.00127 -0.00029
Br13 -0.00097 -0.00083 0.00078
Br14 -0.00035 0.00068 0.00013
Br15 0.00030 0.00005 -0.00042
Br16 -0.00831 0.00044 -0.00276
Br17 0.00074 -0.00112 -0.00060
Br18 0.00070 0.00155 0.00054
Br19 -0.00013 -0.00126 0.00067
Br20 -0.00028 0.00057 0.00079
Br21 -0.00121 0.00423 0.00045
Br22 0.00194 0.00033 0.00141
Br23 0.00045 0.00164 -0.00136
Br24 0.00227 0.00111 0.00328
Br25 -0.01320 0.00087 0.00081
Br26 0.00004 -0.00162 -0.00154
Br27 -0.00232 -0.00171 0.00059
Br28 -0.00013 0.00086 0.00022
Br29 0.00196 -0.00053 -0.00093
Br30 0.00229 0.00158 0.00041
Br31 0.00165 0.00235 -0.00086
Br32 0.00031 -0.00120 -0.00081
Pb1 0.00027 0.00178 -0.00112
Pb2 -0.00318 0.00067 0.00227
Pb3 0.08109 0.05512 -0.00469
Pb4 -0.00028 -0.00438 0.00367
Pb5 -0.00463 0.00019 -0.00819
Pb6 -0.00036 0.00120 0.00365
Pb7 0.00225 0.00277 0.00132
Pb8 0.00657 -0.00664 0.00373
Pb9 -0.00812 -0.01697 0.00953
Pb10 -0.00278 -0.00037 -0.00285
Pb11 0.00237 -0.00558 0.00086

Pb3 moved by -0.00646 0.01354 -0.00001
O1 0.00084 -0.00143 -0.00026
O2 -0.00149 0.00533 0.00000
O3 0.02547 0.06455 0.00660
O4 0.00047 0.00323 -0.00161
K1 -0.00228 0.00208 0.00156
K2 0.00219 -0.00180 -0.00289
K3 0.00020 -0.00016 0.00074
K4 -0.00170 0.00243 0.00382
K5 0.00026 0.00350 -0.00559
K6 -0.00025 -0.00022 -0.00186
K7 0.00072 0.00103 0.00032
K8 -0.00187 0.00260 -0.00137
K9 0.00036 -0.00082 -0.00062
K10 0.00281 -0.00392 0.00173
K11 -0.00012 -0.00059 0.00004
K12 0.00420 -0.00034 0.00197
K13 -0.00205 0.00166 0.00146
K14 -0.00099 -0.00162 0.00095
K15 -0.00282 -0.00340 0.00148
K16 0.00056 0.00055 0.00046
Ca1 -0.00146 0.00013 0.00034
Br1 -0.00163 0.00385 0.00077
Br2 0.00073 0.00230 -0.00067
Br3 -0.00025 -0.00066 -0.00202
Br4 0.00065 0.00188 0.00089
Br5 -0.00059 0.00085 0.00218
Br6 0.00047 -0.00132 -0.00037
Br7 -0.00140 -0.00272 0.00052
Br8 0.00039 0.00150 0.00086
Br9 -0.00025 0.00097 -0.00036
Br10 -0.00104 0.00452 0.00362
Br11 -0.00101 -0.00002 -0.00074
Br12 0.00053 -0.00143 0.00007
Br13 -0.00037 -0.00169 -0.00005
Br14 -0.00011 0.00019 0.00056
Br15 0.00070 0.00010 -0.00084
Br16 -0.01138 0.00936 -0.00502
Br17 0.00078 -0.00098 0.00011
Br18 0.00064 0.00158 0.00055
Br19 0.00013 -0.00124 0.00047
Br20 -0.00024 0.00070 0.00087
Br21 -0.00105 -0.00155 -0.00023
Br22 -0.00058 -0.00296 -0.00006
Br23 0.00045 0.00159 -0.00125
Br24 0.00197 0.00073 0.00342
Br25 -0.00378 0.00198 0.00150
Br26 0.00021 -0.00159 0.00030
Br27 -0.00112 -0.00171 0.00145
Br28 -0.00358 -0.00216 -0.00107
Br29 0.00023 0.00080 0.00073
Br30 0.00135 -0.00120 -0.00013
Br31 0.00002 0.00010 -0.00109
Br32 0.00032 -0.00120 -0.00053
Pb1 0.00005 0.00013 -0.00139
Pb2 -0.00303 0.00076 0.00158
Pb3 -0.01463 -0.11006 0.00305
Pb4 -0.00054 -0.00434 0.00263
Pb5 -0.00390 0.00194 -0.00805
Pb6 0.00012 0.00145 0.00266
Pb7 0.00181 0.00688 -0.00221
Pb8 -0.00185 0.02241 0.00400
Pb9 0.01435 -0.00746 -0.01274
Pb10 -0.00130 -0.00075 -0.00318
Pb11 0.00468 0.00568 0.00194

Pb3 moved by 0.00646 -0.01354 0.00001
O1 0.00031 -0.00142 -0.00092
O2 0.00554 0.01183 -0.00906
O3 -0.02837 -0.07199 -0.00082
O4 0.00086 0.00293 -0.00210
K1 0.00031 -0.00301 -0.00381
K2 -0.00010 0.00020 0.00149
K3 0.00027 -0.00086 0.00054
K4 0.00187 -0.00116 -0.00044
K5 -0.00087 -0.00504 0.00389
K6 -0.00045 -0.00022 -0.00064
K7 0.00046 0.00085 0.00017
K8 0.00113 -0.00085 0.00071
K9 0.00033 -0.00120 -0.00020
K10 -0.00105 0.00323 0.00051
K11 0.00073 0.00129 0.00028
K12 0.00022 -0.00451 -0.00324
K13 -0.00171 0.00119 0.00208
K14 0.00032 -0.00178 -0.00050
K15 0.00282 0.00150 -0.00032
K16 0.00065 0.00109 0.00093
Ca1 -0.00104 0.00075 0.00154
Br1 0.00000 -0.00556 -0.00112
Br2 -0.00195 -0.00015 -0.00114
Br3 0.00037 0.00082 -0.00199
Br4 0.00085 0.00198 0.00018
Br5 -0.00084 0.00062 -0.00057
Br6 0.00114 -0.00122 -0.00064
Br7 -0.00010 0.00405 0.00089
Br8 0.00047 -0.00021 -0.00047
Br9 -0.00064 0.00089 -0.00082
Br10 0.00143 -0.00487 -0.00704
Br11 -0.00119 -0.00006 -0.00015
Br12 0.00066 -0.00150 -0.00046
Br13 -0.00039 0.00211 0.00031
Br14 -0.00104 0.00054 0.00047
Br15 0.00093 -0.00003 -0.00057
Br16 0.01094 -0.01196 0.00334
Br17 0.00074 -0.00151 -0.00074
Br18 0.00047 0.00140 -0.00047
Br19 0.00000 -0.00007 0.00138
Br20 -0.00017 0.00039 0.00080
Br21 0.00127 0.00319 -0.00007
Br22 -0.00112 -0.00064 0.00143
Br23 0.00033 0.00174 -0.00122
Br24 -0.00114 0.00187 -0.00094
Br25 0.00413 -0.00190 -0.00080
Br26 -0.00003 -0.00197 -0.00155
Br27 -0.00073 0.00128 -0.00065
Br28 0.00262 0.00197 0.00258
Br29 0.00074 -0.00111 -0.00072
Br30 -0.00028 0.00412 0.00254
Br31 0.00169 0.00254 -0.00094
Br32 0.00007 -0.00152 -0.00105
Pb1 0.00028 -0.00020 -0.00227
Pb2 -0.00280 0.00066 0.00212
Pb3 0.01366 0.11120 -0.00190
Pb4 -0.00142 -0.00348 0.00211
Pb5 0.00520 -0.00554 0.00262
Pb6 -0.00021 0.00121 0.00378
Pb7 0.00138 0.00067 0.00033
Pb8 -0.00970 -0.02371 0.00336
Pb9 -0.00784 -0.00433 0.00971
Pb10 -0.00052 -0.00047 -0.00153
Pb11 0.00051 -0.00408 0.00180

Pb3 moved by -0.00284 -0.00418 0.01412
O1 0.00171 -0.00060 -0.00473
O2 0.00042 0.01341 -0.00490
O3 -0.02568 -0.03801 0.01428
O4 0.00198 0.00282 -0.00652
K1 -0.00256 0.00127 -0.00256
K2 0.00345 -0.00274 0.00217
K3 0.00019 -0.00050 0.00098
K4 -0.00041 0.00097 0.00002
K5 0.00140 -0.00634 0.00089
K6 -0.00019 -0.00022 -0.00038
K7 0.00097 0.00128 0.00159
K8 -0.00016 0.00055 -0.00040
K9 0.00018 -0.00092 0.00010
K10 0.00390 0.00235 -0.00117
K11 -0.00260 -0.00085 0.00174
K12 0.00415 0.00008 -0.00245
K13 -0.00203 0.00162 0.00288
K14 -0.00180 -0.00138 0.00340
K15 0.00009 -0.00005 -0.00084
K16 0.00061 0.00082 0.00117
Ca1 -0.00180 -0.00037 0.00356
Br1 -0.00648 0.00043 0.02239
Br2 -0.00022 0.00079 -0.00042
Br3 0.00045 0.00059 -0.00128
Br4 0.00139 0.00043 -0.00264
Br5 -0.00182 0.00133 0.00094
Br6 -0.00040 -0.00146 -0.00262
Br7 -0.00134 0.00133 0.00212
Br8 -0.00113 0.00044 -0.00066
Br9 -0.00061 0.00136 -0.00171
Br10 -0.00055 -0.00038 0.00728
Br11 0.00016 -0.00090 -0.00125
Br12 0.00007 -0.00173 -0.00143
Br13 -0.00061 0.00044 0.00106
Br14 -0.00013 0.00014 -0.00022
Br15 -0.00034 -0.00064 -0.00152
Br16 0.00316 -0.00613 0.00504
Br17 0.00107 -0.00038 -0.00201
Br18 0.00023 0.00184 -0.00076
Br19 -0.00013 -0.00281 -0.00071
Br20 -0.00022 0.00079 -0.00075
Br21 -0.00074 0.00329 0.00223
Br22 0.00096 0.00013 0.00305
Br23 0.00048 0.00142 -0.00246
Br24 0.00059 0.00167 0.00116
Br25 -0.00152 -0.00063 0.00452
Br26 0.00101 -0.00046 -0.00263
Br27 -0.00103 0.00028 0.00012
Br28 0.00114 0.00113 0.00292
Br29 0.00203 -0.00051 -0.00124
Br30 0.00064 0.00316 0.00282
Br31 0.00149 0.00222 -0.00085
Br32 0.00032 -0.00113 -0.00161
Pb1 -0.00064 0.00717 0.00392
Pb2 -0.00408 0.00069 0.00547
Pb3 0.03476 0.05627 -0.06246
Pb4 0.00039 -0.00508 0.01033
Pb5 0.00113 -0.00288 -0.00401
Pb6 -0.00036 0.00071 0.00629
Pb7 0.00133 0.00129 -0.00001
Pb8 -0.00277 -0.01195 -0.00101
Pb9 -0.01104 -0.02010 0.00355
Pb10 -0.00102 -0.00048 0.00075
Pb11 0.00253 -0.00490 -0.00053

Pb3 moved by 0.00284 0.00418 -0.01412
O1 -0.00058 -0.00226 0.00358
O2 0.00355 0.00377 -0.00408
O3 0.02449 0.03205 -0.00902
O4 -0.00065 0.00334 0.00284
K1 0.00059 -0.00221 0.00026
K2 -0.00135 0.00111 -0.00355
K3 0.00028 -0.00051 0.00030
K4 0.00058 0.00030 0.00340
K5 -0.00207 0.00484 -0.00253
K6 -0.00051 -0.00022 -0.00212
K7 0.00020 0.00060 -0.00110
K8 -0.00059 0.00121 -0.00027
K9 0.00051 -0.00111 -0.00091
K10 -0.00218 -0.00304 0.00345
K11 0.00328 0.00157 -0.00144
K12 0.00026 -0.00495 0.00113
K13 -0.00173 0.00124 0.00064
K14 0.00112 -0.00203 -0.00294
K15 -0.00008 -0.00186 0.00201
K16 0.00060 0.00082 0.00022
Ca1 -0.00070 0.00125 -0.00169
Br1 0.00432 -0.00196 -0.02106
Br2 -0.00102 0.00135 -0.00141
Br3 -0.00033 -0.00044 -0.00275
Br4 0.00010 0.00345 0.00374
Br5 0.00041 0.00013 0.00063
Br6 0.00203 -0.00108 0.00162
Br7 -0.00013 0.00005 -0.00072
Br8 0.00198 0.00085 0.00107
Br9 -0.00028 0.00050 0.00054
Br10 0.00099 -0.00025 -0.01180
Br11 -0.00239 0.00084 0.00036
Br12 0.00112 -0.00119 0.00106
Br13 -0.00015 -0.00002 -0.00082
Br14 -0.00103 0.00058 0.00125
Br15 0.00199 0.00073 0.00012
Br16 -0.00448 0.00416 -0.00710
Br17 0.00045 -0.00213 0.00139
Br18 0.00088 0.00114 0.00085
Br19 0.00027 0.00148 0.00256
Br20 -0.00019 0.00030 0.00242
Br21 0.00100 -0.00167 -0.00258
Br22 -0.00263 -0.00375 -0.00167
Br23 0.00030 0.00191 -0.00002
Br24 0.00021 0.00093 0.00130
Br25 0.00257 0.00046 -0.00375
Br26 -0.00084 -0.00309 0.00139
Br27 -0.00082 -0.00071 0.00070
Br28 -0.00214 -0.00133 -0.00144
Br29 -0.00106 0.00021 0.00126
Br30 0.00040 -0.00024 -0.00040
Br31 0.00022 0.00042 -0.00117
Br32 0.00007 -0.00159 0.00003
Pb1 0.00097 -0.00733 -0.00763
Pb2 -0.00174 0.00073 -0.00180
Pb3 -0.03669 -0.05704 0.06395
Pb4 -0.00237 -0.00273 -0.00567
Pb5 0.00022 -0.00074 -0.00134
Pb6 0.00028 0.00195 0.00012
Pb7 0.00187 0.00627 -0.00190
Pb8 -0.00867 0.01105 0.00831
Pb9 0.01743 0.00810 -0.00662
Pb10 -0.00080 -0.00074 -0.00549
Pb11 0.00264 0.00655 0.00428

Pb4 moved by 0.01500 0.00000 0.00001
O1 0.02421 -0.00354 -0.00666
O2 0.00177 0.00859 -0.00404
O3 -0.00015 -0.00224 0.00286
O4 0.03607 -0.03445 -0.01154
K1 -0.00088 -0.00046 -0.00128
K2 0.00139 -0.00086 -0.00073
K3 0.00131 0.00148 0.00086
K4 0.00026 0.00060 0.00203
K5 -0.00190 -0.00112 -0.00080
K6 0.00197 -0.00262 -0.00058
K7 -0.00110 0.00366 0.00172
K8 -0.00058 0.00087 -0.00023
K9 -0.00001 -0.00146 -0.00034
K10 0.00045 0.00012 -0.00091
K11 0.00324 0.00105 0.00252
K12 0.00188 -0.00243 -0.00073
K13 0.00087 0.00178 0.00255
K14 -0.00021 -0.00134 0.00034
K15 0.00015 -0.00088 0.00024
K16 0.00481 0.00179 -0.00002
Ca1 0.00552 0.01025 -0.00514
Br1 -0.00059 -0.00107 -0.00048
Br2 -0.00189 0.00062 -0.00042
Br3 -0.00028 -0.00053 -0.00232
Br4 0.00062 0.00536 0.00106
Br5 0.00107 0.00038 0.00147
Br6 0.01437 0.00121 0.00485
Br7 -0.00063 0.00074 0.00071
Br8 0.00050 0.00094 0.00044
Br9 0.00159 0.00041 -0.00079
Br10 0.00382 -0.00161 -0.00026
Br11 -0.00231 0.00106 -0.00165
Br12 0.00306 -0.00066 0.00224
Br13 -0.00034 0.00270 -0.00023
Br14 -0.00099 0.00094 0.00112
Br15 0.00481 -0.00421 -0.00009
Br16 -0.00073 -0.00087 -0.00098
Br17 0.00885 0.00333 0.00037
Br18 0.00080 0.00316 -0.00115
Br19 0.00009 -0.00140 -0.00018
Br20 -0.00095 -0.00067 0.00103
Br21 -0.00006 0.00065 -0.00040
Br22 -0.00075 -0.00200 0.00093
Br23 -0.00095 0.00050 -0.00131
Br24 -0.00109 0.00157 0.00065
Br25 0.00118 -0.00034 0.00127
Br26 0.00094 -0.00179 0.00115
Br27 -0.00127 -0.00022 0.00037
Br28 -0.00007 0.00002 0.00124
Br29 0.00045 -0.00003 0.00030
Br30 0.00019 0.00198 0.00263
Br31 0.00070 0.00144 -0.00021
Br32 -0.00408 -0.00184 -0.00074
Pb1 -0.00456 -0.01247 0.00928
Pb2 0.01556 -0.01356 -0.01655
Pb3 -0.00213 -0.00075 0.00205
Pb4 -0.10304 0.04665 0.02299
Pb5 0.00425 -0.00509 -0.00739
Pb6 -0.01641 0.00125 0.00141
Pb7 0.00229 0.00342 -0.00222
Pb8 -0.00572 -0.00110 0.00337
Pb9 0.00319 -0.00576 -0.00216
Pb10 -0.00137 -0.00216 -0.00312
Pb11 0.00281 0.00100 0.00160

Pb4 moved by -0.01500 0.00000 -0.00001
O1 -0.02248 0.00075 0.00430
O2 0.00224 0.00861 -0.00501
O3 -0.00057 -0.00289 0.00281
O4 -0.03379 0.03820 0.00751
K1 -0.00108 -0.00049 -0.00101
K2 0.00069 -0.00075 -0.00067
K3 -0.00086 -0.00252 0.00042
K4 -0.00010 0.00067 0.00136
K5 0.00130 -0.00048 -0.00083
K6 -0.00269 0.00222 -0.00194
K7 0.00230 -0.00180 -0.00124
K8 -0.00016 0.00088 -0.00044
K9 0.00072 -0.00056 -0.00048
K10 0.00129 -0.00082 0.00314
K11 -0.00262 -0.00033 -0.00218
K12 0.00252 -0.00243 -0.00056
K13 -0.00466 0.00107 0.00097
K14 -0.00047 -0.00207 0.00011
K15 -0.00015 -0.00101 0.00093
K16 -0.00366 -0.00018 0.00143
Ca1 -0.00805 -0.00932 0.00699
Br1 -0.00106 -0.00063 0.00024
Br2 0.00068 0.00153 -0.00142
Br3 0.00041 0.00070 -0.00169
Br4 0.00088 -0.00154 0.00000
Br5 -0.00255 0.00112 0.00013
Br6 -0.01344 -0.00383 -0.00639
Br7 -0.00085 0.00064 0.00071
Br8 0.00035 0.00035 -0.00004
Br9 -0.00250 0.00145 -0.00039
Br10 -0.00336 0.00119 -0.00291
Br11 0.00012 -0.00113 0.00076
Br12 -0.00187 -0.00228 -0.00263
Br13 -0.00042 -0.00230 0.00047
Br14 -0.00016 -0.00022 -0.00009
Br15 -0.00322 0.00432 -0.00132
Br16 -0.00067 -0.00105 -0.00105
Br17 -0.00703 -0.00541 -0.00094
Br18 0.00032 -0.00020 0.00125
Br19 0.00004 0.00009 0.00206
Br20 0.00055 0.00177 0.00064
Br21 0.00031 0.00098 0.00008
Br22 -0.00094 -0.00159 0.00044
Br23 0.00174 0.00285 -0.00117
Br24 0.00194 0.00102 0.00183
Br25 -0.00020 0.00017 -0.00049
Br26 -0.00077 -0.00176 -0.00241
Br27 -0.00058 -0.00021 0.00043
Br28 -0.00092 -0.00021 0.00026
Br29 0.00052 -0.00028 -0.00029
Br30 0.00086 0.00094 -0.00024
Br31 0.00101 0.00121 -0.00181
Br32 0.00448 -0.00088 -0.00082
Pb1 0.00490 0.01244 -0.01302
Pb2 -0.02131 0.01477 0.02007
Pb3 -0.00073 -0.00106 -0.00071
Pb4 0.09984 -0.05234 -0.01632
Pb5 -0.00298 0.00153 0.00207
Pb6 0.01648 0.00142 0.00509
Pb7 0.00090 0.00414 0.00033
Pb8 -0.00570 0.00008 0.00397
Pb9 0.00331 -0.00608 -0.00083
Pb10 -0.00044 0.00096 -0.00159
Pb11 0.00236 0.00059 0.00213

Pb4 moved by -0.00646 0.01354 -0.00001
O1 -0.01220 0.01565 0.00281
O2 0.00191 0.00869 -0.00447
O3 -0.00048 -0.00268 0.00314
O4 -0.04801 0.08339 0.01030
K1 -0.00101 -0.00044 -0.00091
K2 0.00095 -0.00075 -0.00082
K3 0.00159 0.00232 0.00062
K4 -0.00029 0.00084 0.00101
K5 0.00011 -0.00005 0.00187
K6 -0.00239 0.00153 -0.00235
K7 0.00366 0.00164 0.00235
K8 -0.00033 0.00086 -0.00047
K9 -0.00092 0.00245 -0.00031
K10 0.00152 -0.00159 0.00060
K11 -0.00003 -0.00233 -0.00019
K12 0.00237 -0.00240 -0.00038
K13 -0.00373 0.00108 0.00148
K14 -0.00011 -0.00119 -0.00016
K15 -0.00011 -0.00108 0.00083
K16 -0.00072 -0.00126 0.00120
Ca1 0.00291 -0.00314 -0.00406
Br1 -0.00116 -0.00074 0.00054
Br2 0.00038 0.00227 -0.00119
Br3 -0.00014 -0.00095 -0.00259
Br4 0.00213 -0.00252 -0.00155
Br5 -0.00063 0.00096 -0.00136
Br6 -0.00071 0.00177 0.00176
Br7 -0.00098 0.00049 0.00064
Br8 0.00068 0.00035 0.00039
Br9 -0.00076 -0.00038 0.00271
Br10 -0.00233 0.00420 -0.00280
Br11 0.00326 -0.00058 0.00141
Br12 -0.00179 -0.00015 -0.00340
Br13 0.00033 -0.00355 0.00094
Br14 -0.00014 -0.00070 -0.00038
Br15 -0.00066 0.00485 -0.00047
Br16 -0.00058 -0.00092 -0.00097
Br17 -0.00116 0.00008 0.00122
Br18 0.00055 0.00078 0.00053
Br19 -0.00017 -0.00014 0.00136
Br20 -0.00088 0.00014 0.00118
Br21 0.00022 0.00087 -0.00052
Br22 -0.00098 -0.00174 0.00059
Br23 0.00043 0.00120 -0.00172
Br24 0.00095 0.00056 0.00153
Br25 -0.00022 0.00051 -0.00055
Br26 -0.00062 -0.00147 -0.00051
Br27 -0.00075 -0.00014 0.00047
Br28 -0.00110 -0.00102 0.00183
Br29 0.00086 -0.00054 -0.00006
Br30 0.00083 0.00082 -0.00024
Br31 0.00083 0.00155 -0.00121
Br32 0.00211 0.00100 -0.00016
Pb1 -0.00512 0.02370 -0.02119
Pb2 -0.02495 0.00349 0.02936
Pb3 -0.00071 -0.00120 -0.00101
Pb4 0.08472 -0.13373 -0.02070
Pb5 -0.00286 0.00217 0.00317
Pb6 0.00641 -0.00313 -0.00056
Pb7 0.00117 0.00369 0.00010
Pb8 -0.00591 -0.00020 0.00313
Pb9 0.00351 -0.00609 -0.00164
Pb10 -0.00210 0.00177 -0.00221
Pb11 0.00337 0.00115 0.00206

Pb4 moved by 0.00646 -0.01354 0.00001
O1 0.01348 -0.01856 -0.00414
O2 0.00210 0.00852 -0.00459
O3 -0.00023 -0.00243 0.00250
O4 0.05436 -0.08491 -0.01495
K1 -0.00095 -0.00050 -0.00137
K2 0.00113 -0.00087 -0.00057
K3 -0.00113 -0.00334 0.00065
K4 0.00046 0.00043 0.00239
K5 -0.00072 -0.00154 -0.00348
K6 0.00168 -0.00198 -0.00018
K7 -0.00251 0.00025 -0.00187
K8 -0.00042 0.00089 -0.00018
K9 0.00164 -0.00446 -0.00051
K10 0.00020 0.00090 0.00162
K11 0.00065 0.00304 0.00050
K12 0.00204 -0.00245 -0.00090
K13 -0.00001 0.00178 0.00206
K14 -0.00056 -0.00221 0.00060
K15 0.00012 -0.00081 0.00034
K16 0.00194 0.00289 0.00017
Ca1 -0.00549 0.00389 0.00596
Br1 -0.00049 -0.00096 -0.00081
Br2 -0.00160 -0.00012 -0.00064
Br3 0.00026 0.00112 -0.00143
Br4 -0.00065 0.00637 0.00265
Br5 -0.00091 0.00057 0.00303
Br6 0.00222 -0.00430 -0.00283
Br7 -0.00051 0.00088 0.00077
Br8 0.00018 0.00095 0.00001
Br9 -0.00016 0.00224 -0.00383
Br10 0.00277 -0.00459 -0.00053
Br11 -0.00549 0.00051 -0.00230
Br12 0.00300 -0.00281 0.00304
Br13 -0.00110 0.00399 -0.00071
Br14 -0.00102 0.00143 0.00142
Br15 0.00225 -0.00494 -0.00090
Br16 -0.00083 -0.00100 -0.00107
Br17 0.00275 -0.00241 -0.00180
Br18 0.00056 0.00223 -0.00046
Br19 0.00030 -0.00119 0.00049
Br20 0.00047 0.00096 0.00049
Br21 0.00003 0.00075 0.00019
Br22 -0.00071 -0.00185 0.00078
Br23 0.00034 0.00212 -0.00076
Br24 -0.00011 0.00203 0.00095
Br25 0.00121 -0.00069 0.00134
Br26 0.00082 -0.00206 -0.00078
Br27 -0.00110 -0.00030 0.00033
Br28 0.00013 0.00084 -0.00034
Br29 0.00012 0.00024 0.00008
Br30 0.00023 0.00210 0.00263
Br31 0.00088 0.00108 -0.00083
Br32 -0.00172 -0.00374 -0.00142
Pb1 0.00558 -0.02423 0.01777
Pb2 0.01947 -0.00204 -0.02611
Pb3 -0.00217 -0.00061 0.00241
Pb4 -0.09206 0.13417 0.02637
Pb5 0.00415 -0.00576 -0.00852
Pb6 -0.00644 0.00574 0.00719
Pb7 0.00202 0.00387 -0.00198
Pb8 -0.00551 -0.00083 0.00422
Pb9 0.00298 -0.00576 -0.00133
Pb10 0.00026 -0.00300 -0.00252
Pb11 0.00180 0.00045 0.00169

Pb4 moved by -0.00284 -0.00418 0.01412
O1 -0.01266 -0.00628 0.02445
O2 0.00301 0.00977 -0.00742
O3 0.00142 -0.00047 -0.00032
O4 -0.00216 -0.00658 0.01494
K1 -0.00108 -0.00021 -0.00011
K2 0.00100 -0.00116 0.00021
K3 -0.00058 -0.00214 -0.00040
K4 0.00050 0.00028 0.00203
K5 0.00030 0.00116 0.00006
K6 -0.00019 -0.00106 -0.00329
K7 0.00133 0.00242 -0.00183
K8 0.00000 0.00082 0.00096
K9 0.00068 -0.00132 -0.00199
K10 -0.00077 -0.00119 0.00391
K11 0.00183 0.00135 -0.00105
K12 0.00260 -0.00201 0.00058
K13 -0.00145 0.00193 0.00242
K14 -0.00080 -0.00229 0.00078
K15 0.00000 -0.00090 0.00167
K16 -0.00116 0.00134 -0.00165
Ca1 -0.01353 -0.01304 0.00213
Br1 0.00004 -0.00078 -0.00332
Br2 -0.00009 0.00123 -0.00130
Br3 -0.00002 0.00057 -0.00261
Br4 -0.00051 0.00201 0.00390
Br5 -0.00219 0.00124 0.00222
Br6 0.00723 0.00055 0.01015
Br7 -0.00062 0.00055 -0.00012
Br8 -0.00008 0.00051 -0.00123
Br9 -0.00156 0.00461 -0.00130
Br10 -0.00021 0.00029 -0.00370
Br11 -0.00248 -0.00019 0.00134
Br12 0.00127 -0.00469 -0.00182
Br13 -0.00056 -0.00058 -0.00003
Br14 -0.00022 0.00058 -0.00005
Br15 0.00023 0.00338 0.00146
Br16 -0.00156 -0.00047 -0.00214
Br17 -0.00212 -0.00326 0.00374
Br18 -0.00024 0.00231 -0.00038
Br19 -0.00028 -0.00120 0.00021
Br20 0.00089 0.00200 0.00124
Br21 -0.00017 -0.00011 -0.00081
Br22 -0.00096 -0.00187 -0.00027
Br23 0.00107 0.00166 0.00040
Br24 0.00125 0.00114 0.00228
Br25 0.00094 -0.00043 -0.00069
Br26 0.00225 -0.00080 -0.00466
Br27 -0.00073 -0.00024 -0.00057
Br28 -0.00043 0.00037 -0.00042
Br29 0.00064 0.00004 -0.00112
Br30 0.00098 0.00077 -0.00100
Br31 0.00140 0.00063 -0.00429
Br32 0.00249 -0.00171 0.00050
Pb1 0.00844 -0.00922 -0.00635
Pb2 -0.01692 0.02217 -0.00132
Pb3 -0.00268 -0.00117 0.00848
Pb4 0.02208 0.00541 -0.07621
Pb5 -0.00180 0.00001 0.00034
Pb6 0.00847 -0.00130 0.02909
Pb7 0.00054 0.00414 0.00271
Pb8 -0.00590 -0.00162 0.00624
Pb9 0.00190 -0.00690 0.00209
Pb10 -0.00009 -0.00143 -0.00102
Pb11 0.00199 0.00132 0.00424

Pb4 moved by 0.00284 0.00418 -0.01412
O1 0.01601 0.00374 -0.02893
O2 0.00100 0.00745 -0.00164
O3 -0.00212 -0.00462 0.00594
O4 0.00331 0.01314 -0.01867
K1 -0.00087 -0.00074 -0.00218
K2 0.00109 -0.00046 -0.00160
K3 0.00104 0.00111 0.00167
K4 -0.00033 0.00098 0.00136
K5 -0.00092 -0.00273 -0.00169
K6 -0.00050 0.00061 0.00079
K7 -0.00015 -0.00052 0.00233
K8 -0.00075 0.00093 -0.00161
K9 0.00002 -0.00070 0.00118
K10 0.00246 0.00049 -0.00167
K11 -0.00119 -0.00063 0.00134
K12 0.00180 -0.00284 -0.00186
K13 -0.00230 0.00093 0.00112
K14 0.00013 -0.00111 -0.00033
K15 0.00001 -0.00099 -0.00051
K16 0.00237 0.00030 0.00303
Ca1 0.01118 0.01403 -0.00027
Br1 -0.00167 -0.00093 0.00302
Br2 -0.00114 0.00090 -0.00052
Br3 0.00015 -0.00040 -0.00140
Br4 0.00201 0.00184 -0.00282
Br5 0.00064 0.00031 -0.00055
Br6 -0.00591 -0.00317 -0.01133
Br7 -0.00086 0.00083 0.00153
Br8 0.00093 0.00078 0.00163
Br9 0.00068 -0.00277 0.00011
Br10 0.00069 -0.00070 0.00053
Br11 0.00028 0.00011 -0.00221
Br12 -0.00010 0.00178 0.00143
Br13 -0.00020 0.00100 0.00029
Br14 -0.00093 0.00014 0.00107
Br15 0.00134 -0.00337 -0.00279
Br16 0.00014 -0.00145 0.00010
Br17 0.00364 0.00077 -0.00437
Br18 0.00135 0.00069 0.00045
Br19 0.00041 -0.00012 0.00163
Br20 -0.00131 -0.00092 0.00043
Br21 0.00041 0.00173 0.00049
Br22 -0.00072 -0.00173 0.00164
Br23 -0.00029 0.00167 -0.00287
Br24 -0.00043 0.00146 0.00020
Br25 0.00007 0.00024 0.00149
Br26 -0.00208 -0.00274 0.00340
Br27 -0.00112 -0.00019 0.00137
Br28 -0.00055 -0.00054 0.00193
Br29 0.00033 -0.00035 0.00113
Br30 0.00007 0.00216 0.00342
Br31 0.00031 0.00202 0.00228
Br32 -0.00211 -0.00100 -0.00209
Pb1 -0.00804 0.00910 0.00247
Pb2 0.01117 -0.02095 0.00516
Pb3 -0.00022 -0.00063 -0.00700
Pb4 -0.02588 -0.01378 0.08453
Pb5 0.00314 -0.00362 -0.00577
Pb6 -0.00867 0.00398 -0.02309
Pb7 0.00266 0.00340 -0.00459
Pb8 -0.00552 0.00056 0.00110
Pb9 0.00457 -0.00496 -0.00506
Pb10 -0.00175 0.00021 -0.00370
Pb11 0.00318 0.00029 -0.00052

Pb5 moved by 0.01500 0.00000 0.00001
O1 -0.00069 -0.00195 0.00096
O2 0.00234 0.00998 -0.00508
O3 -0.00035 -0.00061 0.00278
O4 -0.00081 0.00378 -0.00014
K1 -0.00157 0.00040 0.00026
K2 0.00112 -0.00087 -0.00037
K3 0.00247 -0.00270 0.00141
K4 0.00221 0.00333 0.00215
K5 0.00694 -0.00058 -0.00049
K6 -0.00343 0.00084 -0.00045
K7 0.00053 0.00039 0.00032
K8 -0.00025 0.00104 -0.00025
K9 0.00185 -0.00013 -0.00212
K10 -0.00038 -0.00303 0.00102
K11 0.00482 0.00321 0.00128
K12 0.00279 -0.00237 -0.00086
K13 -0.00220 0.00156 0.00190
K14 -0.00024 -0.00175 0.00051
K15 -0.00033 0.00001 -0.00180
K16 -0.00112 0.00087 0.00187
Ca1 0.00035 0.00094 0.00142
Br1 -0.00118 -0.00032 -0.00101
Br2 0.00284 -0.00009 -0.00123
Br3 -0.00155 -0.00018 -0.00224
Br4 0.00143 0.00236 0.00110
Br5 0.01852 -0.00853 -0.01632
Br6 0.00061 -0.00086 0.00048
Br7 -0.00297 0.00012 0.00037
Br8 0.00038 0.00053 0.00051
Br9 -0.00077 0.00091 -0.00034
Br10 -0.00076 0.00018 -0.00151
Br11 -0.00218 -0.00187 -0.00022
Br12 0.00040 -0.00135 -0.00014
Br13 0.01146 0.00896 -0.00254
Br14 -0.00053 0.00030 0.00058
Br15 0.00149 0.00123 -0.00065
Br16 -0.00207 -0.00024 -0.00128
Br17 -0.00134 -0.00162 -0.00016
Br18 0.00074 0.00140 -0.00010
Br19 0.00004 -0.00065 0.00081
Br20 -0.00069 0.00071 -0.00020
Br21 -0.00312 0.00114 0.00141
Br22 -0.00035 -0.00183 0.00159
Br23 0.00009 0.00175 -0.00133
Br24 0.01692 -0.00122 0.01733
Br25 0.00090 0.00158 -0.00053
Br26 -0.00029 -0.00161 -0.00048
Br27 -0.00061 -0.00014 0.00040
Br28 -0.00046 0.00268 0.00278
Br29 0.00070 -0.00015 0.00003
Br30 0.00198 0.00243 0.00214
Br31 0.00060 0.00148 -0.00074
Br32 -0.00065 -0.00244 -0.00199
Pb1 -0.00160 0.00134 -0.00422
Pb2 -0.00147 0.00087 0.00111
Pb3 0.00385 -0.00342 0.00152
Pb4 0.00262 -0.00605 -0.00018
Pb5 -0.05851 -0.00270 0.00062
Pb6 0.00036 0.00140 0.00237
Pb7 0.00221 0.00228 -0.00187
Pb8 -0.00884 -0.00196 0.00327
Pb9 0.00270 -0.00790 -0.00119
Pb10 -0.00114 -0.00050 -0.00256
Pb11 0.00615 -0.00036 0.00028

Pb5 moved by -0.01500 0.00000 -0.00001
O1 0.00184 -0.00090 -0.00214
O2 0.00166 0.00725 -0.00398
O3 -0.00037 -0.00448 0.00286
O4 0.00215 0.00235 -0.00354
K1 -0.00040 -0.00134 -0.00254
K2 0.00096 -0.00074 -0.00102
K3 -0.00200 0.00168 -0.00014
K4 -0.00204 -0.00205 0.00124
K5 -0.00747 -0.00100 -0.00114
K6 0.00274 -0.00127 -0.00205
K7 0.00065 0.00150 0.00017
K8 -0.00050 0.00072 -0.00041
K9 -0.00115 -0.00189 0.00130
K10 0.00209 0.00234 0.00119
K11 -0.00422 -0.00253 -0.00098
K12 0.00162 -0.00249 -0.00042
K13 -0.00156 0.00129 0.00163
K14 -0.00044 -0.00165 -0.00006
K15 0.00035 -0.00189 0.00296
K16 0.00232 0.00076 -0.00047
Ca1 -0.00286 -0.00007 0.00045
Br1 -0.00046 -0.00139 0.00074
Br2 -0.00413 0.00211 -0.00061
Br3 0.00168 0.00033 -0.00177
Br4 0.00006 0.00151 -0.00002
Br5 -0.01949 0.00956 0.01709
Br6 0.00101 -0.00167 -0.00149
Br7 0.00148 0.00125 0.00103
Br8 0.00047 0.00076 -0.00011
Br9 -0.00013 0.00095 -0.00084
Br10 0.00117 -0.00054 -0.00187
Br11 -0.00003 0.00179 -0.00067
Br12 0.00078 -0.00157 -0.00024
Br13 -0.01186 -0.00797 0.00265
Br14 -0.00063 0.00042 0.00045
Br15 0.00015 -0.00115 -0.00075
Br16 0.00066 -0.00168 -0.00076
Br17 0.00286 -0.00087 -0.00047
Br18 0.00037 0.00159 0.00018
Br19 0.00009 -0.00067 0.00105
Br20 0.00027 0.00039 0.00188
Br21 0.00341 0.00048 -0.00176
Br22 -0.00133 -0.00177 -0.00022
Br23 0.00068 0.00157 -0.00114
Br24 -0.01665 0.00400 -0.01579
Br25 0.00031 -0.00187 0.00145
Br26 0.00046 -0.00194 -0.00076
Br27 -0.00123 -0.00029 0.00040
Br28 -0.00054 -0.00288 -0.00130
Br29 0.00028 -0.00016 -0.00002
Br30 -0.00096 0.00054 0.00037
Br31 0.00110 0.00116 -0.00129
Br32 0.00105 -0.00027 0.00041
Pb1 0.00194 -0.00144 0.00053
Pb2 -0.00435 0.00055 0.00258
Pb3 -0.00675 0.00161 -0.00009
Pb4 -0.00461 -0.00174 0.00489
Pb5 0.05936 -0.00096 -0.00426
Pb6 -0.00044 0.00127 0.00406
Pb7 0.00100 0.00522 -0.00004
Pb8 -0.00256 0.00089 0.00409
Pb9 0.00379 -0.00396 -0.00179
Pb10 -0.00068 -0.00072 -0.00216
Pb11 -0.00098 0.00199 0.00347

Pb5 moved by -0.00646 0.01354 -0.00001
O1 0.00189 -0.00140 -0.00213
O2 0.00375 0.00724 -0.00631
O3 0.00056 -0.00750 0.00267
O4 0.00221 -0.00105 -0.00059
K1 -0.00036 -0.00184 -0.00199
K2 0.00100 -0.00061 -0.00096
K3 -0.00132 0.00094 -0.00042
K4 0.00181 0.00415 0.00227
K5 -0.00268 -0.00416 -0.00085
K6 0.00192 -0.00169 -0.00138
K7 0.00049 0.00140 0.00021
K8 -0.00029 0.00120 -0.00043
K9 0.00083 -0.00167 -0.00178
K10 -0.00148 0.00454 0.00070
K11 0.00103 -0.00226 0.00167
K12 0.00187 -0.00285 -0.00052
K13 -0.00157 0.00140 0.00189
K14 -0.00036 -0.00172 -0.00003
K15 0.00130 -0.00164 -0.00221
K16 0.00158 0.00262 0.00322
Ca1 -0.00221 -0.00001 0.00072
Br1 -0.00046 -0.00131 0.00074
Br2 -0.00086 0.00990 -0.00050
Br3 -0.00004 -0.00023 -0.00223
Br4 0.00047 0.00149 0.00117
Br5 -0.01616 0.01491 0.01763
Br6 0.00130 -0.00167 -0.00155
Br7 0.00018 0.00149 0.00003
Br8 0.00047 0.00080 0.00030
Br9 -0.00023 0.00108 -0.00070
Br10 0.00092 -0.00141 -0.00221
Br11 -0.00250 -0.00194 -0.00066
Br12 0.00081 -0.00164 -0.00025
Br13 0.00098 0.00687 -0.00084
Br14 -0.00065 0.00060 0.00037
Br15 0.00181 -0.00177 -0.00077
Br16 -0.00048 -0.00289 -0.00051
Br17 0.00208 -0.00047 -0.00043
Br18 0.00044 0.00160 0.00007
Br19 0.00006 -0.00059 0.00089
Br20 0.00010 0.00048 0.00149
Br21 0.00091 0.00225 -0.00048
Br22 0.00008 -0.00374 0.00102
Br23 0.00035 0.00115 -0.00122
Br24 -0.00911 0.00710 -0.01028
Br25 0.00181 0.00130 0.00098
Br26 0.00045 -0.00208 -0.00092
Br27 -0.00133 -0.00037 0.00001
Br28 0.00214 -0.00384 -0.00261
Br29 0.00031 -0.00011 0.00044
Br30 0.00015 0.00227 0.00023
Br31 0.00124 0.00085 -0.00147
Br32 0.00034 -0.00048 -0.00021
Pb1 -0.00027 0.00532 -0.00513
Pb2 -0.00354 0.00112 0.00203
Pb3 -0.00552 0.00306 -0.00017
Pb4 -0.00554 -0.00042 0.00533
Pb5 0.02491 -0.04139 -0.00720
Pb6 -0.00060 0.00129 0.00421
Pb7 0.00112 0.00484 0.00060
Pb8 -0.00562 0.00484 0.00864
Pb9 0.00205 -0.00323 -0.00173
Pb10 -0.00072 -0.00103 -0.00282
Pb11 -0.00182 0.00090 0.00495

Pb5 moved by 0.00646 -0.01354 0.00001
O1 -0.00075 -0.00145 0.00094
O2 0.00026 0.00999 -0.00277
O3 -0.00128 0.00238 0.00296
O4 -0.00087 0.00718 -0.00309
K1 -0.00161 0.00090 -0.00029
K2 0.00109 -0.00100 -0.00043
K3 0.00180 -0.00198 0.00168
K4 -0.00165 -0.00290 0.00110
K5 0.00205 0.00259 -0.00078
K6 -0.00262 0.00126 -0.00110
K7 0.00069 0.00048 0.00028
K8 -0.00046 0.00055 -0.00022
K9 -0.00014 -0.00036 0.00097
K10 0.00321 -0.00526 0.00151
K11 -0.00039 0.00299 -0.00136
K12 0.00254 -0.00201 -0.00077
K13 -0.00219 0.00146 0.00164
K14 -0.00031 -0.00168 0.00048
K15 -0.00129 -0.00023 0.00338
K16 -0.00038 -0.00098 -0.00185
Ca1 -0.00029 0.00089 0.00117
Br1 -0.00118 -0.00039 -0.00102
Br2 -0.00058 -0.00829 -0.00134
Br3 0.00018 0.00039 -0.00178
Br4 0.00102 0.00238 -0.00009
Br5 0.01541 -0.01380 -0.01698
Br6 0.00032 -0.00086 0.00054
Br7 -0.00164 -0.00011 0.00138
Br8 0.00038 0.00049 0.00009
Br9 -0.00066 0.00078 -0.00048
Br10 -0.00051 0.00104 -0.00115
Br11 0.00029 0.00188 -0.00023
Br12 0.00038 -0.00129 -0.00014
Br13 -0.00152 -0.00620 0.00101
Br14 -0.00050 0.00012 0.00066
Br15 -0.00018 0.00185 -0.00062
Br16 -0.00094 0.00097 -0.00153
Br17 -0.00057 -0.00203 -0.00019
Br18 0.00068 0.00139 0.00001
Br19 0.00007 -0.00073 0.00096
Br20 -0.00052 0.00061 0.00018
Br21 -0.00067 -0.00062 0.00017
Br22 -0.00176 0.00014 0.00034
Br23 0.00042 0.00218 -0.00126
Br24 0.00969 -0.00453 0.01234
Br25 -0.00062 -0.00163 -0.00004
Br26 -0.00028 -0.00147 -0.00032
Br27 -0.00051 -0.00005 0.00079
Br28 -0.00308 0.00361 0.00405
Br29 0.00067 -0.00020 -0.00044
Br30 0.00088 0.00070 0.00227
Br31 0.00046 0.00180 -0.00057
Br32 0.00005 -0.00224 -0.00138
Pb1 0.00063 -0.00544 0.00144
Pb2 -0.00228 0.00030 0.00166
Pb3 0.00265 -0.00487 0.00159
Pb4 0.00355 -0.00736 -0.00062
Pb5 -0.02426 0.03863 0.00306
Pb6 0.00052 0.00138 0.00223
Pb7 0.00209 0.00266 -0.00249
Pb8 -0.00576 -0.00587 -0.00124
Pb9 0.00443 -0.00863 -0.00123
Pb10 -0.00111 -0.00018 -0.00189
Pb11 0.00693 0.00067 -0.00118

Pb5 moved by -0.00284 -0.00418 0.01412
O1 0.00094 -0.00100 -0.00434
O2 0.00170 0.00645 -0.00339
O3 0.00002 -0.00065 0.00287
O4 0.00269 0.00159 -0.00284
K1 0.00054 0.00008 0.00111
K2 0.00114 -0.00073 0.00034
K3 0.00192 -0.00253 0.00090
K4 -0.00136 -0.00169 0.00036
K5 -0.00224 0.00016 -0.00456
K6 -0.00049 -0.00008 0.00334
K7 0.00071 0.00085 0.00109
K8 -0.00024 0.00078 0.00027
K9 -0.00086 -0.00228 0.00058
K10 0.00192 -0.00105 -0.00161
K11 0.00033 0.00271 -0.00263
K12 0.00208 -0.00217 -0.00004
K13 -0.00172 0.00165 0.00303
K14 -0.00018 -0.00178 0.00135
K15 -0.00206 -0.00393 0.00362
K16 0.00186 0.00261 -0.00042
Ca1 -0.00068 0.00038 0.00337
Br1 -0.00134 -0.00063 -0.00105
Br2 -0.00075 0.00166 0.00454
Br3 0.00105 0.00039 0.00014
Br4 0.00119 0.00292 -0.00089
Br5 -0.01580 0.00910 0.02481
Br6 0.00141 -0.00163 -0.00217
Br7 -0.00109 0.00001 0.00156
Br8 0.00018 0.00105 -0.00139
Br9 -0.00058 0.00113 -0.00185
Br10 0.00040 0.00030 0.00143
Br11 0.00025 0.00104 0.00022
Br12 0.00049 -0.00165 -0.00165
Br13 -0.00892 -0.00959 0.00802
Br14 -0.00042 0.00080 -0.00085
Br15 0.00069 -0.00035 -0.00020
Br16 -0.00181 0.00042 -0.00142
Br17 0.00035 -0.00149 -0.00070
Br18 0.00067 0.00182 -0.00122
Br19 -0.00019 -0.00082 -0.00022
Br20 -0.00061 0.00064 -0.00066
Br21 0.00180 -0.00007 0.00082
Br22 -0.00098 -0.00093 0.00077
Br23 0.00022 0.00189 -0.00191
Br24 0.01437 -0.00421 0.02652
Br25 -0.00526 0.00196 0.00157
Br26 0.00080 -0.00291 -0.00313
Br27 -0.00176 -0.00095 -0.00038
Br28 -0.00034 -0.00068 0.00371
Br29 0.00108 -0.00022 -0.00168
Br30 0.00121 -0.00226 -0.00191
Br31 0.00179 0.00113 -0.00154
Br32 -0.00063 -0.00225 -0.00201
Pb1 0.00003 -0.00331 -0.00178
Pb2 -0.00299 0.00097 0.00401
Pb3 0.00329 -0.00442 -0.00050
Pb4 -0.00523 -0.00029 0.00559
Pb5 0.01429 0.00663 -0.06896
Pb6 -0.00067 0.00117 0.00659
Pb7 -0.00064 0.00920 0.00476
Pb8 -0.00492 0.00092 0.00064
Pb9 0.00269 -0.00662 -0.00007
Pb10 -0.00122 -0.00120 0.00080
Pb11 0.00188 0.00197 -0.00080

Pb5 moved by 0.00284 0.00418 -0.01412
O1 0.00020 -0.00185 0.00313
O2 0.00231 0.01071 -0.00564
O3 -0.00072 -0.00445 0.00278
O4 -0.00134 0.00454 -0.00087
K1 -0.00247 -0.00103 -0.00337
K2 0.00095 -0.00088 -0.00173
K3 -0.00145 0.00151 0.00038
K4 0.00153 0.00296 0.00301
K5 0.00159 -0.00175 0.00293
K6 -0.00021 -0.00036 -0.00585
K7 0.00047 0.00104 -0.00059
K8 -0.00050 0.00098 -0.00093
K9 0.00155 0.00026 -0.00139
K10 -0.00021 0.00036 0.00381
K11 0.00032 -0.00199 0.00295
K12 0.00233 -0.00269 -0.00125
K13 -0.00203 0.00121 0.00051
K14 -0.00049 -0.00162 -0.00089
K15 0.00203 0.00197 -0.00243
K16 -0.00065 -0.00097 0.00181
Ca1 -0.00182 0.00049 -0.00147
Br1 -0.00030 -0.00107 0.00078
Br2 -0.00051 0.00042 -0.00633
Br3 -0.00091 -0.00023 -0.00414
Br4 0.00031 0.00094 0.00196
Br5 0.01529 -0.00836 -0.02424
Br6 0.00021 -0.00091 0.00114
Br7 -0.00040 0.00136 -0.00014
Br8 0.00068 0.00024 0.00177
Br9 -0.00032 0.00074 0.00066
Br10 0.00001 -0.00066 -0.00479
Br11 -0.00246 -0.00111 -0.00112
Br12 0.00070 -0.00128 0.00125
Br13 0.00846 0.01042 -0.00780
Br14 -0.00073 -0.00007 0.00186
Br15 0.00095 0.00043 -0.00120
Br16 0.00039 -0.00232 -0.00062
Br17 0.00117 -0.00100 0.00007
Br18 0.00044 0.00117 0.00129
Br19 0.00032 -0.00049 0.00207
Br20 0.00019 0.00045 0.00232
Br21 -0.00154 0.00169 -0.00113
Br22 -0.00070 -0.00267 0.00062
Br23 0.00055 0.00144 -0.00058
Br24 -0.01449 0.00700 -0.02502
Br25 0.00627 -0.00217 -0.00070
Br26 -0.00062 -0.00066 0.00187
Br27 -0.00010 0.00050 0.00118
Br28 -0.00065 0.00052 -0.00218
Br29 -0.00010 -0.00009 0.00168
Br30 -0.00020 0.00518 0.00445
Br31 -0.00006 0.00151 -0.00048
Br32 0.00102 -0.00047 0.00042
Pb1 0.00031 0.00319 -0.00188
Pb2 -0.00283 0.00046 -0.00029
Pb3 -0.00616 0.00260 0.00190
Pb4 0.00321 -0.00749 -0.00086
Pb5 -0.01316 -0.01002 0.06527
Pb6 0.00058 0.00149 -0.00013
Pb7 0.00380 -0.00158 -0.00657
Pb8 -0.00650 -0.00194 0.00664
Pb9 0.00378 -0.00522 -0.00292
Pb10 -0.00060 -0.00002 -0.00549
Pb11 0.00329 -0.00034 0.00450

Pb6 moved by 0.01500 0.00000 0.00001
O1 0.03877 -0.00362 0.02343
O2 0.00245 0.00850 -0.00268
O3 -0.00118 -0.00293 0.00342
O4 0.00322 0.00481 -0.00712
K1 -0.00058 -0.00048 -0.00065
K2 0.00435 -0.00002 -0.00069
K3 0.00012 0.00000 0.00066
K4 0.00019 0.00057 0.00173
K5 -0.00045 -0.00072 -0.00072
K6 0.00151 -0.00232 -0.00283
K7 -0.00102 0.00412 0.00026
K8 0.00066 0.00076 0.00240
K9 0.00064 -0.00113 -0.00077
K10 0.00070 -0.00035 0.00080
K11 0.00051 0.00037 0.00043
K12 0.00184 -0.00193 -0.00041
K13 0.00171 0.00188 0.00252
K14 -0.00075 0.00000 0.00064
K15 0.00001 -0.00111 0.00078
K16 0.00249 0.00130 -0.00114
Ca1 0.00871 0.01264 0.01221
Br1 -0.00094 -0.00199 0.00036
Br2 -0.00074 0.00118 -0.00070
Br3 -0.00015 0.00005 -0.00240
Br4 0.00092 0.00332 0.00044
Br5 -0.00015 0.00094 0.00173
Br6 0.00952 0.00118 -0.00135
Br7 -0.00073 0.00066 0.00046
Br8 -0.00002 0.00143 -0.00013
Br9 0.00459 0.00331 0.00101
Br10 0.00021 -0.00019 -0.00169
Br11 -0.00144 0.00015 -0.00087
Br12 0.00758 -0.01042 -0.00125
Br13 -0.00052 0.00051 0.00012
Br14 -0.00047 0.00194 0.00046
Br15 0.00243 -0.00029 0.00035
Br16 -0.00109 -0.00093 -0.00118
Br17 0.00164 -0.00151 -0.00164
Br18 -0.00196 0.00565 -0.00071
Br19 -0.00094 -0.00328 -0.00043
Br20 -0.00166 -0.00136 0.00028
Br21 0.00011 0.00058 -0.00023
Br22 0.00000 -0.00152 0.00099
Br23 -0.00021 0.00074 -0.00087
Br24 0.00027 0.00129 0.00139
Br25 0.00057 -0.00017 0.00057
Br26 0.01133 0.00163 -0.00110
Br27 -0.00273 0.00017 0.00054
Br28 -0.00004 0.00002 0.00092
Br29 0.00142 0.00071 -0.00069
Br30 0.00004 0.00244 0.00284
Br31 0.00392 -0.00033 -0.00474
Br32 -0.00307 -0.00106 -0.00167
Pb1 -0.00050 -0.00131 -0.00064
Pb2 0.00479 -0.01088 0.00887
Pb3 -0.00113 -0.00057 0.00053
Pb4 -0.01741 -0.00463 0.00791
Pb5 0.00106 -0.00224 -0.00341
Pb6 -0.07742 0.00567 -0.02801
Pb7 0.00252 -0.00033 -0.00700
Pb8 -0.00512 -0.00055 0.00288
Pb9 0.00150 -0.00537 -0.00501
Pb10 -0.00224 -0.00572 -0.00204
Pb11 0.00236 0.00073 0.00282

Pb6 moved by -0.01500 0.00000 -0.00001
O1 -0.03624 0.00050 -0.02243
O2 0.00157 0.00871 -0.00637
O3 0.00047 -0.00218 0.00222
O4 -0.00190 0.00133 0.00344
K1 -0.00138 -0.00047 -0.00164
K2 -0.00226 -0.00159 -0.00072
K3 0.00034 -0.00101 0.00063
K4 -0.00002 0.00069 0.00165
K5 -0.00018 -0.00087 -0.00090
K6 -0.00221 0.00190 0.00035
K7 0.00222 -0.00224 0.00023
K8 -0.00139 0.00099 -0.00309
K9 0.00006 -0.00089 -0.00006
K10 0.00101 -0.00034 0.00141
K11 0.00012 0.00033 -0.00011
K12 0.00258 -0.00291 -0.00088
K13 -0.00550 0.00097 0.00102
K14 0.00006 -0.00340 -0.00018
K15 0.00000 -0.00078 0.00038
K16 -0.00129 0.00034 0.00255
Ca1 -0.01114 -0.01165 -0.01014
Br1 -0.00070 0.00028 -0.00062
Br2 -0.00049 0.00096 -0.00112
Br3 0.00027 0.00011 -0.00164
Br4 0.00057 0.00054 0.00065
Br5 -0.00128 0.00052 -0.00015
Br6 -0.00841 -0.00390 0.00080
Br7 -0.00076 0.00072 0.00095
Br8 0.00087 -0.00016 0.00053
Br9 -0.00552 -0.00149 -0.00220
Br10 0.00020 -0.00017 -0.00169
Br11 -0.00077 -0.00023 -0.00002
Br12 -0.00637 0.00732 0.00090
Br13 -0.00025 -0.00008 0.00013
Br14 -0.00068 -0.00122 0.00057
Br15 -0.00080 0.00038 -0.00176
Br16 -0.00032 -0.00099 -0.00085
Br17 -0.00011 -0.00099 0.00101
Br18 0.00308 -0.00273 0.00080
Br19 0.00108 0.00199 0.00230
Br20 0.00125 0.00244 0.00139
Br21 0.00013 0.00104 -0.00009
Br22 -0.00168 -0.00207 0.00038
Br23 0.00100 0.00260 -0.00161
Br24 0.00055 0.00131 0.00107
Br25 0.00043 -0.00001 0.00023
Br26 -0.01020 -0.00483 -0.00044
Br27 0.00090 -0.00060 0.00027
Br28 -0.00093 -0.00019 0.00058
Br29 -0.00046 -0.00101 0.00070
Br30 0.00101 0.00049 -0.00042
Br31 -0.00221 0.00294 0.00263
Br32 0.00348 -0.00164 0.00008
Pb1 0.00084 0.00120 -0.00303
Pb2 -0.01062 0.01222 -0.00512
Pb3 -0.00177 -0.00123 0.00088
Pb4 0.01549 -0.00317 -0.00327
Pb5 0.00027 -0.00137 -0.00199
Pb6 0.07538 -0.00271 0.03200
Pb7 0.00062 0.00784 0.00508
Pb8 -0.00630 -0.00048 0.00445
Pb9 0.00495 -0.00650 0.00201
Pb10 0.00046 0.00457 -0.00268
Pb11 0.00281 0.00087 0.00097

Pb6 moved by -0.00646 0.01354 -0.00001
O1 -0.02076 0.01593 -0.01526
O2 0.00172 0.01050 -0.00579
O3 -0.00056 -0.00241 0.00305
O4 -0.00184 0.00268 0.00361
K1 -0.00077 -0.00020 -0.00106
K2 0.00013 -0.00034 -0.00124
K3 0.00070 -0.00033 0.00088
K4 0.00001 0.00065 0.00156
K5 -0.00035 -0.00084 -0.00064
K6 -0.00204 -0.00001 0.00031
K7 0.00425 0.00270 -0.00217
K8 -0.00084 -0.00001 -0.00220
K9 -0.00030 0.00062 0.00202
K10 0.00095 -0.00038 0.00100
K11 0.00033 0.00009 0.00000
K12 0.00279 -0.00185 0.00082
K13 -0.00275 0.00066 0.00169
K14 0.00159 0.00033 -0.00127
K15 -0.00028 -0.00070 0.00008
K16 0.00008 0.00093 0.00119
Ca1 0.00361 -0.00812 0.00309
Br1 -0.00098 -0.00093 0.00015
Br2 -0.00057 0.00109 -0.00090
Br3 -0.00002 0.00008 -0.00221
Br4 0.00195 -0.00054 0.00072
Br5 -0.00104 0.00113 0.00071
Br6 -0.00006 0.00218 -0.00243
Br7 -0.00086 0.00079 0.00061
Br8 0.00263 -0.00182 0.00134
Br9 -0.00206 0.00281 0.00074
Br10 0.00028 -0.00002 -0.00108
Br11 -0.00056 -0.00042 0.00019
Br12 -0.00326 0.02181 0.00538
Br13 -0.00014 -0.00002 0.00008
Br14 -0.00006 -0.00232 0.00041
Br15 -0.00017 -0.00002 -0.00070
Br16 -0.00051 -0.00101 -0.00082
Br17 0.00015 0.00027 -0.00097
Br18 0.00319 -0.00046 0.00062
Br19 -0.00185 -0.00073 0.00059
Br20 -0.00072 0.00040 0.00068
Br21 0.00013 0.00079 -0.00021
Br22 -0.00105 -0.00141 0.00071
Br23 -0.00036 0.00035 -0.00153
Br24 0.00039 0.00135 0.00114
Br25 0.00048 -0.00015 0.00047
Br26 -0.00337 0.00083 0.00023
Br27 0.00020 0.00069 0.00086
Br28 -0.00057 -0.00011 0.00082
Br29 0.00139 -0.00240 0.00148
Br30 0.00072 0.00094 0.00053
Br31 -0.00025 0.00409 0.00159
Br32 0.00219 0.00047 -0.00058
Pb1 0.00012 0.00188 -0.00361
Pb2 -0.01508 0.00361 -0.01247
Pb3 -0.00147 -0.00087 0.00026
Pb4 0.00602 -0.00804 -0.00402
Pb5 0.00056 -0.00164 -0.00254
Pb6 0.03607 -0.04657 0.02202
Pb7 -0.00172 0.00175 0.00353
Pb8 -0.00606 -0.00067 0.00378
Pb9 0.00435 -0.00733 -0.00231
Pb10 -0.00644 0.00952 -0.00527
Pb11 0.00270 0.00079 0.00235

Pb6 moved by 0.00646 -0.01354 0.00001
O1 0.02232 -0.01869 0.01474
O2 0.00230 0.00670 -0.00326
O3 -0.00014 -0.00270 0.00260
O4 0.00319 0.00342 -0.00732
K1 -0.00118 -0.00074 -0.00123
K2 0.00193 -0.00128 -0.00016
K3 -0.00023 -0.00068 0.00040
K4 0.00016 0.00062 0.00183
K5 -0.00028 -0.00075 -0.00097
K6 0.00133 -0.00044 -0.00279
K7 -0.00310 -0.00083 0.00268
K8 0.00010 0.00175 0.00152
K9 0.00099 -0.00263 -0.00281
K10 0.00077 -0.00031 0.00121
K11 0.00030 0.00061 0.00032
K12 0.00161 -0.00299 -0.00212
K13 -0.00100 0.00220 0.00185
K14 -0.00224 -0.00372 0.00171
K15 0.00029 -0.00119 0.00106
K16 0.00113 0.00071 0.00020
Ca1 -0.00617 0.00885 -0.00126
Br1 -0.00067 -0.00077 -0.00042
Br2 -0.00066 0.00106 -0.00092
Br3 0.00014 0.00009 -0.00182
Br4 -0.00045 0.00440 0.00035
Br5 -0.00039 0.00035 0.00088
Br6 0.00172 -0.00467 0.00138
Br7 -0.00062 0.00059 0.00080
Br8 -0.00176 0.00311 -0.00093
Br9 0.00115 -0.00044 -0.00166
Br10 0.00014 -0.00035 -0.00230
Br11 -0.00165 0.00034 -0.00108
Br12 0.00508 -0.02683 -0.00594
Br13 -0.00062 0.00044 0.00017
Br14 -0.00110 0.00302 0.00063
Br15 0.00181 0.00008 -0.00071
Br16 -0.00090 -0.00091 -0.00121
Br17 0.00136 -0.00274 0.00033
Br18 -0.00206 0.00346 -0.00053
Br19 0.00199 -0.00060 0.00128
Br20 0.00031 0.00071 0.00099
Br21 0.00012 0.00082 -0.00011
Br22 -0.00064 -0.00218 0.00066
Br23 0.00113 0.00296 -0.00096
Br24 0.00043 0.00125 0.00133
Br25 0.00052 -0.00003 0.00033
Br26 0.00354 -0.00438 -0.00148
Br27 -0.00204 -0.00112 -0.00005
Br28 -0.00041 -0.00007 0.00069
Br29 -0.00041 0.00207 -0.00143
Br30 0.00034 0.00199 0.00188
Br31 0.00197 -0.00146 -0.00369
Br32 -0.00180 -0.00320 -0.00101
Pb1 0.00020 -0.00198 -0.00005
Pb2 0.00938 -0.00213 0.01636
Pb3 -0.00143 -0.00093 0.00115
Pb4 -0.00799 0.00028 0.00858
Pb5 0.00078 -0.00198 -0.00287
Pb6 -0.03732 0.05074 -0.01626
Pb7 0.00489 0.00585 -0.00544
Pb8 -0.00537 -0.00037 0.00356
Pb9 0.00214 -0.00454 -0.00065
Pb10 0.00458 -0.01065 0.00054
Pb11 0.00247 0.00082 0.00142

Pb6 moved by -0.00284 -0.00418 0.01412
O1 0.01773 -0.00697 0.03877
O2 0.00447 0.00901 -0.00723
O3 0.00170 -0.00146 0.00026
O4 -0.00166 0.00909 -0.00522
K1 -0.00112 -0.00030 -0.00127
K2 -0.00057 -0.00201 -0.00067
K3 0.00027 -0.00069 0.00106
K4 0.00043 0.00041 0.00280
K5 -0.00010 -0.00033 0.00048
K6 -0.00146 0.00172 -0.00158
K7 0.00026 -0.00276 -0.00073
K8 0.00197 0.00024 0.00095
K9 0.00040 -0.00099 -0.00001
K10 0.00065 -0.00067 0.00265
K11 0.00067 0.00054 0.00124
K12 0.00262 -0.00099 -0.00090
K13 -0.00351 0.00150 -0.00110
K14 -0.00026 -0.00299 -0.00129
K15 0.00025 -0.00107 0.00130
K16 -0.00066 0.00023 0.00265
Ca1 0.00652 0.00933 -0.00638
Br1 -0.00023 0.00011 -0.00124
Br2 -0.00050 0.00125 -0.00200
Br3 -0.00107 0.00031 -0.00492
Br4 0.00087 0.00338 0.00143
Br5 0.00094 -0.00079 -0.00214
Br6 -0.00978 -0.00654 0.01111
Br7 -0.00117 0.00032 -0.00042
Br8 0.00072 0.00092 0.00117
Br9 -0.00026 0.00240 0.00517
Br10 -0.00026 -0.00015 -0.00541
Br11 -0.00170 0.00020 -0.00139
Br12 0.00248 -0.00918 0.00500
Br13 -0.00054 0.00026 -0.00086
Br14 -0.00061 0.00068 0.00232
Br15 0.00097 0.00186 -0.00224
Br16 -0.00096 -0.00056 -0.00157
Br17 -0.00007 -0.00349 -0.00121
Br18 -0.00088 0.00168 0.00265
Br19 -0.00008 -0.00083 0.00325
Br20 -0.00045 0.00091 0.00290
Br21 0.00014 -0.00016 -0.00098
Br22 -0.00144 -0.00162 -0.00073
Br23 0.00079 0.00286 -0.00093
Br24 0.00020 0.00118 0.00027
Br25 0.00013 0.00022 -0.00070
Br26 -0.00071 -0.00257 0.00373
Br27 0.00071 -0.00051 0.00014
Br28 0.00021 0.00017 -0.00098
Br29 -0.00108 0.00269 0.00077
Br30 0.00127 0.00022 -0.00136
Br31 0.00275 -0.00048 -0.00226
Br32 -0.00045 -0.00195 -0.00023
Pb1 0.00110 -0.00304 0.00160
Pb2 0.00596 -0.01142 0.00084
Pb3 -0.00195 -0.00179 0.00368
Pb4 0.00047 -0.00725 0.02696
Pb5 -0.00022 -0.00106 0.00086
Pb6 -0.01572 0.02168 -0.08163
Pb7 -0.00453 0.00885 0.00190
Pb8 -0.00662 -0.00046 0.00631
Pb9 0.00087 -0.00858 0.00382
Pb10 -0.00026 -0.00228 -0.00659
Pb11 0.00235 0.00172 0.00813

Pb6 moved by 0.00284 0.00418 -0.01412
O1 -0.01457 0.00390 -0.03787
O2 -0.00049 0.00820 -0.00181
O3 -0.00243 -0.00366 0.00541
O4 0.00293 -0.00293 0.00157
K1 -0.00084 -0.00065 -0.00101
K2 0.00266 0.00040 -0.00071
K3 0.00020 -0.00033 0.00020
K4 -0.00027 0.00086 0.00058
K5 -0.00053 -0.00126 -0.00211
K6 0.00077 -0.00216 -0.00093
K7 0.00092 0.00463 0.00121
K8 -0.00275 0.00152 -0.00161
K9 0.00030 -0.00104 -0.00083
K10 0.00107 -0.00001 -0.00044
K11 -0.00004 0.00016 -0.00093
K12 0.00178 -0.00388 -0.00038
K13 -0.00024 0.00136 0.00464
K14 -0.00042 -0.00041 0.00176
K15 -0.00024 -0.00082 -0.00014
K16 0.00187 0.00140 -0.00127
Ca1 -0.00912 -0.00849 0.00824
Br1 -0.00141 -0.00183 0.00096
Br2 -0.00073 0.00089 0.00019
Br3 0.00121 -0.00015 0.00093
Br4 0.00062 0.00049 -0.00034
Br5 -0.00236 0.00226 0.00374
Br6 0.01053 0.00371 -0.01138
Br7 -0.00030 0.00107 0.00184
Br8 0.00013 0.00037 -0.00080
Br9 -0.00062 -0.00047 -0.00635
Br10 0.00067 -0.00021 0.00203
Br11 -0.00051 -0.00027 0.00050
Br12 -0.00126 0.00630 -0.00542
Br13 -0.00023 0.00016 0.00112
Br14 -0.00054 0.00005 -0.00131
Br15 0.00068 -0.00178 0.00084
Br16 -0.00045 -0.00136 -0.00047
Br17 0.00158 0.00100 0.00059
Br18 0.00198 0.00131 -0.00258
Br19 0.00020 -0.00050 -0.00141
Br20 0.00004 0.00018 -0.00124
Br21 0.00011 0.00180 0.00066
Br22 -0.00024 -0.00198 0.00212
Br23 -0.00001 0.00047 -0.00155
Br24 0.00063 0.00141 0.00221
Br25 0.00087 -0.00040 0.00151
Br26 0.00116 -0.00090 -0.00510
Br27 -0.00258 0.00007 0.00066
Br28 -0.00120 -0.00036 0.00249
Br29 0.00208 -0.00305 -0.00078
Br30 -0.00022 0.00271 0.00379
Br31 -0.00106 0.00310 0.00007
Br32 0.00086 -0.00076 -0.00135
Pb1 -0.00076 0.00291 -0.00529
Pb2 -0.01175 0.01286 0.00280
Pb3 -0.00094 0.00000 -0.00226
Pb4 -0.00233 -0.00059 -0.02193
Pb5 0.00156 -0.00255 -0.00628
Pb6 0.01411 -0.01852 0.08531
Pb7 0.00782 -0.00135 -0.00377
Pb8 -0.00479 -0.00058 0.00102
Pb9 0.00566 -0.00324 -0.00685
Pb10 -0.00158 0.00106 0.00195
Pb11 0.00282 -0.00013 -0.00446

Pb7 moved by 0.01500 0.00000 0.00001
O1 0.00225 -0.00156 0.00179
O2 0.01611 0.00480 -0.00436
O3 0.00246 -0.00273 0.00017
O4 0.00070 0.00296 -0.00142
K1 0.00311 -0.00487 -0.00282
K2 0.00024 0.00258 0.00032
K3 0.00009 -0.00047 0.00078
K4 0.00055 0.00042 0.00147
K5 -0.00006 -0.00056 -0.00085
K6 -0.00033 -0.00018 -0.00096
K7 0.00123 0.00117 0.00012
K8 0.00591 0.00057 -0.00116
K9 0.00045 -0.00105 -0.00028
K10 0.00071 -0.00060 0.00125
K11 0.00018 0.00039 0.00018
K12 0.00472 0.00078 -0.00023
K13 -0.00030 0.00069 0.00547
K14 0.00022 -0.00252 0.00047
K15 -0.00017 -0.00187 0.00062
K16 0.00067 0.00076 0.00075
Ca1 -0.00171 -0.00001 0.00023
Br1 -0.00064 -0.00043 0.00019
Br2 -0.00062 0.00148 -0.00084
Br3 -0.00091 0.00035 -0.00381
Br4 0.00089 0.00159 0.00055
Br5 -0.00126 0.00111 0.00149
Br6 -0.00057 -0.00145 0.00006
Br7 -0.00351 0.00035 0.00056
Br8 0.00100 -0.00084 0.00096
Br9 -0.00063 0.00211 -0.00031
Br10 0.00024 -0.00013 -0.00151
Br11 -0.00107 0.00000 -0.00036
Br12 0.00260 -0.00091 0.00076
Br13 -0.00066 -0.00020 0.00019
Br14 0.00331 0.00040 0.00097
Br15 0.00078 -0.00001 -0.00065
Br16 -0.00062 -0.00202 0.00031
Br17 0.00079 -0.00125 -0.00025
Br18 -0.00079 0.00088 -0.00077
Br19 -0.00255 -0.00015 0.00077
Br20 0.00014 0.00077 0.00083
Br21 0.00056 -0.00033 -0.00041
Br22 -0.00128 -0.00086 -0.00026
Br23 0.00013 0.00189 -0.00172
Br24 0.00076 0.00120 0.00154
Br25 0.00033 0.00017 0.00075
Br26 0.00257 -0.00021 0.00053
Br27 0.01678 0.00450 -0.00041
Br28 0.00140 0.00026 0.00116
Br29 0.00020 0.00107 0.00049
Br30 0.00598 -0.00033 -0.00161
Br31 0.01234 0.00031 0.00010
Br32 0.00096 -0.00124 -0.00107
Pb1 0.00011 0.00018 -0.00210
Pb2 -0.00559 0.00087 0.00061
Pb3 -0.00212 -0.00099 0.00026
Pb4 -0.00030 -0.00404 0.00133
Pb5 0.00126 -0.00205 -0.00498
Pb6 0.00092 -0.00186 -0.00405
Pb7 -0.05645 0.00990 0.00134
Pb8 -0.01172 0.00456 -0.00154
Pb9 -0.00045 -0.01316 0.00301
Pb10 -0.00256 -0.00223 -0.00306
Pb11 0.00321 0.00207 0.00942

Pb7 moved by -0.01500 0.00000 -0.00001
O1 -0.00114 -0.00129 -0.00299
O2 -0.01207 0.01212 -0.00427
O3 -0.00316 -0.00230 0.00545
O4 0.00064 0.00320 -0.00228
K1 -0.00504 0.00387 0.00050
K2 0.00184 -0.00417 -0.00172
K3 0.00038 -0.00055 0.00050
K4 -0.00039 0.00085 0.00191
K5 -0.00057 -0.00103 -0.00077
K6 -0.00036 -0.00025 -0.00153
K7 -0.00006 0.00071 0.00038
K8 -0.00667 0.00121 0.00049
K9 0.00024 -0.00097 -0.00054
K10 0.00101 -0.00009 0.00097
K11 0.00045 0.00032 0.00015
K12 -0.00034 -0.00568 -0.00107
K13 -0.00345 0.00216 -0.00190
K14 -0.00090 -0.00089 -0.00002
K15 0.00019 0.00000 0.00054
K16 0.00053 0.00088 0.00065
Ca1 -0.00079 0.00089 0.00164
Br1 -0.00099 -0.00127 -0.00045
Br2 -0.00061 0.00065 -0.00098
Br3 0.00105 -0.00019 -0.00019
Br4 0.00060 0.00228 0.00053
Br5 -0.00015 0.00035 0.00007
Br6 0.00220 -0.00109 -0.00109
Br7 0.00203 0.00103 0.00088
Br8 -0.00016 0.00213 -0.00056
Br9 -0.00026 -0.00025 -0.00087
Br10 0.00018 -0.00024 -0.00188
Br11 -0.00114 -0.00007 -0.00054
Br12 -0.00147 -0.00203 -0.00111
Br13 -0.00009 0.00063 0.00005
Br14 -0.00443 0.00026 0.00012
Br15 0.00086 0.00009 -0.00076
Br16 -0.00078 0.00009 -0.00233
Br17 0.00073 -0.00125 -0.00038
Br18 0.00189 0.00209 0.00084
Br19 0.00268 -0.00115 0.00107
Br20 -0.00055 0.00033 0.00084
Br21 -0.00032 0.00197 0.00009
Br22 -0.00042 -0.00276 0.00164
Br23 0.00065 0.00144 -0.00077
Br24 0.00005 0.00140 0.00092
Br25 0.00069 -0.00035 0.00005
Br26 -0.00241 -0.00341 -0.00180
Br27 -0.01696 -0.00428 0.00118
Br28 -0.00241 -0.00044 0.00034
Br29 0.00076 -0.00138 -0.00046
Br30 -0.00493 0.00321 0.00390
Br31 -0.01183 0.00266 -0.00228
Br32 -0.00057 -0.00148 -0.00051
Pb1 0.00022 -0.00030 -0.00156
Pb2 -0.00022 0.00055 0.00310
Pb3 -0.00080 -0.00083 0.00115
Pb4 -0.00168 -0.00376 0.00339
Pb5 0.00006 -0.00155 -0.00036
Pb6 -0.00098 0.00456 0.01057
Pb7 0.05913 -0.00276 -0.00343
Pb8 0.00016 -0.00563 0.00896
Pb9 0.00710 0.00122 -0.00606
Pb10 0.00074 0.00102 -0.00167
Pb11 0.00201 -0.00046 -0.00577

Pb7 moved by -0.00646 0.01354 -0.00001
O1 0.00030 0.00094 -0.00329
O2 -0.00974 0.05988 -0.04961
O3 -0.00423 -0.00712 0.00731
O4 -0.00002 0.00308 -0.00075
K1 -0.00681 0.00153 -0.00022
K2 0.00358 -0.00057 -0.00073
K3 0.00028 -0.00050 0.00037
K4 0.00016 0.00081 0.00124
K5 -0.00059 -0.00101 -0.00087
K6 -0.00022 -0.00016 -0.00128
K7 0.00067 0.00107 0.00004
K8 -0.00298 0.00163 0.00038
K9 0.00020 -0.00086 -0.00070
K10 0.00058 0.00033 0.00031
K11 0.00058 0.00044 0.00021
K12 0.00304 -0.00401 -0.00042
K13 -0.00301 0.00047 0.00036
K14 -0.00197 0.00035 0.00025
K15 0.00053 0.00238 0.00133
K16 0.00058 0.00086 0.00069
Ca1 -0.00150 0.00088 0.00534
Br1 -0.00167 -0.00292 -0.00037
Br2 -0.00072 0.00020 -0.00107
Br3 0.00080 0.00002 -0.00069
Br4 0.00058 0.00211 0.00106
Br5 0.00072 -0.00019 -0.00086
Br6 0.00215 -0.00088 -0.00138
Br7 0.00092 0.00141 0.00088
Br8 -0.00084 -0.00087 0.00070
Br9 0.00090 -0.00039 -0.00086
Br10 0.00014 -0.00029 -0.00097
Br11 -0.00114 -0.00006 -0.00023
Br12 -0.00115 0.00026 0.00108
Br13 0.00000 0.00161 0.00058
Br14 -0.00317 -0.00198 0.00183
Br15 0.00081 0.00004 -0.00048
Br16 -0.00163 -0.00171 -0.00204
Br17 0.00092 -0.00127 -0.00068
Br18 0.00041 0.00003 0.00025
Br19 0.00149 -0.00043 0.00053
Br20 -0.00092 -0.00047 0.00021
Br21 -0.00132 0.00173 -0.00042
Br22 0.00137 -0.00161 0.00216
Br23 0.00093 0.00142 -0.00047
Br24 -0.00060 0.00172 0.00038
Br25 0.00227 -0.00153 0.00027
Br26 0.00062 0.00470 -0.00183
Br27 0.00211 0.00610 -0.00035
Br28 -0.00021 0.00123 0.00224
Br29 0.00223 -0.00269 -0.00163
Br30 -0.00267 0.00953 0.00639
Br31 -0.01019 0.00644 -0.00233
Br32 -0.00031 -0.00081 -0.00104
Pb1 0.00039 -0.00013 -0.00291
Pb2 -0.00138 -0.00160 -0.00007
Pb3 -0.00024 0.00268 -0.00026
Pb4 -0.00161 -0.00409 0.00300
Pb5 -0.00092 -0.00124 0.00334
Pb6 -0.00414 -0.00112 0.00939
Pb7 0.03231 -0.09060 0.04830
Pb8 0.00605 -0.00380 -0.00803
Pb9 -0.00525 0.01600 -0.00795
Pb10 0.00097 0.00600 -0.00300
Pb11 0.00154 -0.00295 -0.00259

Pb7 moved by 0.00646 -0.01354 0.00001
O1 0.00085 -0.00378 0.00211
O2 0.01377 -0.04029 0.03730
O3 0.00350 0.00209 -0.00165
O4 0.00135 0.00309 -0.00294
K1 0.00492 -0.00248 -0.00210
K2 -0.00149 -0.00106 -0.00067
K3 0.00019 -0.00051 0.00091
K4 0.00000 0.00046 0.00215
K5 -0.00003 -0.00058 -0.00074
K6 -0.00047 -0.00027 -0.00122
K7 0.00051 0.00081 0.00046
K8 0.00222 0.00011 -0.00104
K9 0.00050 -0.00116 -0.00011
K10 0.00114 -0.00102 0.00191
K11 0.00005 0.00027 0.00011
K12 0.00138 -0.00083 -0.00088
K13 -0.00074 0.00241 0.00316
K14 0.00132 -0.00377 0.00021
K15 -0.00053 -0.00429 -0.00019
K16 0.00063 0.00078 0.00071
Ca1 -0.00100 0.00000 -0.00344
Br1 0.00002 0.00121 0.00010
Br2 -0.00051 0.00194 -0.00075
Br3 -0.00067 0.00014 -0.00333
Br4 0.00092 0.00175 0.00001
Br5 -0.00215 0.00166 0.00244
Br6 -0.00053 -0.00165 0.00036
Br7 -0.00239 -0.00004 0.00053
Br8 0.00171 0.00217 -0.00031
Br9 -0.00180 0.00227 -0.00031
Br10 0.00028 -0.00008 -0.00242
Br11 -0.00107 -0.00002 -0.00066
Br12 0.00234 -0.00319 -0.00144
Br13 -0.00076 -0.00118 -0.00033
Br14 0.00210 0.00265 -0.00076
Br15 0.00083 0.00004 -0.00092
Br16 0.00021 -0.00019 0.00000
Br17 0.00060 -0.00122 0.00004
Br18 0.00072 0.00299 -0.00016
Br19 -0.00137 -0.00090 0.00133
Br20 0.00050 0.00156 0.00146
Br21 0.00157 -0.00011 0.00010
Br22 -0.00304 -0.00198 -0.00078
Br23 -0.00016 0.00191 -0.00202
Br24 0.00142 0.00088 0.00209
Br25 -0.00126 0.00136 0.00054
Br26 -0.00048 -0.00784 0.00082
Br27 -0.00395 -0.00658 0.00114
Br28 -0.00078 -0.00142 -0.00075
Br29 -0.00126 0.00240 0.00165
Br30 0.00389 -0.00696 -0.00464
Br31 0.01135 -0.00369 0.00023
Br32 0.00070 -0.00190 -0.00055
Pb1 -0.00006 0.00002 -0.00076
Pb2 -0.00446 0.00303 0.00375
Pb3 -0.00265 -0.00448 0.00167
Pb4 -0.00037 -0.00372 0.00170
Pb5 0.00225 -0.00237 -0.00872
Pb6 0.00405 0.00374 -0.00295
Pb7 -0.02881 0.09551 -0.04626
Pb8 -0.01746 0.00272 0.01541
Pb9 0.01170 -0.02764 0.00477
Pb10 -0.00284 -0.00730 -0.00169
Pb11 0.00364 0.00455 0.00633

Pb7 moved by -0.00284 -0.00418 0.01412
O1 0.00163 -0.00240 -0.00374
O2 0.00297 -0.04593 0.06737
O3 -0.00094 0.00539 0.00066
O4 0.00292 0.00396 -0.00675
K1 -0.00190 0.00028 -0.00430
K2 0.00111 -0.00123 -0.00263
K3 0.00049 -0.00058 0.00208
K4 -0.00037 0.00053 0.00251
K5 -0.00045 -0.00078 -0.00006
K6 -0.00035 -0.00016 -0.00033
K7 -0.00030 0.00063 0.00113
K8 -0.00120 0.00091 -0.00153
K9 0.00026 -0.00109 0.00099
K10 0.00121 -0.00075 0.00248
K11 0.00045 0.00051 0.00125
K12 0.00110 -0.00303 -0.00269
K13 -0.00022 0.00238 0.00165
K14 0.00080 -0.00187 -0.00037
K15 0.00061 0.00020 -0.00066
K16 0.00069 0.00098 0.00188
Ca1 -0.00102 0.00089 0.00432
Br1 0.00012 0.00059 0.00210
Br2 -0.00072 0.00079 -0.00177
Br3 -0.00052 0.00009 -0.00337
Br4 0.00087 0.00216 -0.00102
Br5 0.00020 -0.00003 -0.00107
Br6 0.00150 -0.00132 -0.00196
Br7 -0.00111 0.00059 0.00179
Br8 0.00133 0.00185 0.00202
Br9 -0.00002 0.00028 -0.00154
Br10 0.00031 -0.00041 -0.00376
Br11 -0.00124 0.00011 -0.00168
Br12 0.00082 -0.00322 -0.00289
Br13 0.00020 0.00007 -0.00146
Br14 -0.00075 0.00490 -0.00057
Br15 0.00103 0.00039 -0.00197
Br16 0.00084 0.00010 0.00026
Br17 0.00079 -0.00159 -0.00167
Br18 0.00151 0.00305 0.00064
Br19 0.00029 -0.00081 0.00234
Br20 -0.00077 0.00015 0.00008
Br21 -0.00028 0.00061 -0.00060
Br22 -0.00263 -0.00239 0.00058
Br23 0.00004 0.00172 -0.00248
Br24 -0.00025 0.00124 -0.00047
Br25 0.00095 0.00014 -0.00027
Br26 0.00084 -0.00524 -0.00021
Br27 -0.01051 -0.00514 0.00634
Br28 -0.00276 -0.00077 -0.00190
Br29 -0.00118 0.00159 0.00362
Br30 -0.00562 0.01025 0.02373
Br31 0.00519 -0.00146 0.00385
Br32 -0.00066 -0.00190 -0.00187
Pb1 0.00000 -0.00129 0.00238
Pb2 -0.00283 0.00176 0.00945
Pb3 -0.00375 -0.00432 0.00097
Pb4 -0.00223 -0.00328 0.00605
Pb5 0.00009 -0.00069 0.00207
Pb6 -0.00479 0.00512 0.00593
Pb7 0.01319 0.07819 -0.11949
Pb8 -0.01675 -0.01027 0.02353
Pb9 0.01690 -0.02496 -0.00737
Pb10 -0.00333 -0.00711 -0.00377
Pb11 0.00816 0.00161 0.00214

Pb7 moved by 0.00284 0.00418 -0.01412
O1 -0.00047 -0.00049 0.00256
O2 0.00032 0.06853 -0.08141
O3 0.00026 -0.01047 0.00495
O4 -0.00156 0.00219 0.00301
K1 -0.00008 -0.00120 0.00201
K2 0.00098 -0.00040 0.00123
K3 -0.00002 -0.00043 -0.00080
K4 0.00054 0.00074 0.00088
K5 -0.00018 -0.00081 -0.00155
K6 -0.00034 -0.00028 -0.00217
K7 0.00145 0.00124 -0.00063
K8 0.00044 0.00083 0.00088
K9 0.00044 -0.00093 -0.00180
K10 0.00050 0.00007 -0.00027
K11 0.00018 0.00020 -0.00092
K12 0.00332 -0.00181 0.00138
K13 -0.00353 0.00049 0.00187
K14 -0.00146 -0.00154 0.00082
K15 -0.00060 -0.00208 0.00182
K16 0.00052 0.00066 -0.00048
Ca1 -0.00148 -0.00001 -0.00245
Br1 -0.00177 -0.00230 -0.00236
Br2 -0.00051 0.00135 -0.00006
Br3 0.00065 0.00008 -0.00066
Br4 0.00062 0.00172 0.00209
Br5 -0.00161 0.00149 0.00263
Br6 0.00012 -0.00122 0.00094
Br7 -0.00036 0.00078 -0.00039
Br8 -0.00046 -0.00056 -0.00160
Br9 -0.00087 0.00158 0.00036
Br10 0.00011 0.00004 0.00037
Br11 -0.00098 -0.00019 0.00078
Br12 0.00036 0.00024 0.00249
Br13 -0.00096 0.00037 0.00171
Br14 -0.00042 -0.00416 0.00162
Br15 0.00062 -0.00031 0.00056
Br16 -0.00227 -0.00202 -0.00231
Br17 0.00074 -0.00090 0.00103
Br18 -0.00038 -0.00004 -0.00055
Br19 -0.00015 -0.00052 -0.00046
Br20 0.00035 0.00095 0.00160
Br21 0.00052 0.00102 0.00027
Br22 0.00095 -0.00120 0.00080
Br23 0.00074 0.00161 -0.00001
Br24 0.00105 0.00136 0.00293
Br25 0.00006 -0.00033 0.00107
Br26 -0.00068 0.00167 -0.00099
Br27 0.00881 0.00477 -0.00549
Br28 0.00180 0.00060 0.00341
Br29 0.00216 -0.00188 -0.00360
Br30 0.00693 -0.00796 -0.02223
Br31 -0.00344 0.00411 -0.00583
Br32 0.00104 -0.00083 0.00029
Pb1 0.00033 0.00116 -0.00603
Pb2 -0.00298 -0.00032 -0.00565
Pb3 0.00085 0.00253 0.00044
Pb4 0.00024 -0.00451 -0.00133
Pb5 0.00122 -0.00292 -0.00740
Pb6 0.00467 -0.00237 0.00048
Pb7 -0.00973 -0.07584 0.12361
Pb8 0.00545 0.00945 -0.01648
Pb9 -0.01051 0.01321 0.00439
Pb10 0.00148 0.00583 -0.00096
Pb11 -0.00302 -0.00003 0.00163

Pb8 moved by 0.01500 0.00000 0.00001
O1 0.00059 -0.00169 -0.00004
O2 0.06800 0.01372 -0.05479
O3 0.03898 -0.02858 -0.00017
O4 0.00073 0.00279 -0.00144
K1 -0.00068 -0.00207 -0.00074
K2 -0.00014 -0.00009 0.00064
K3 0.00073 -0.00032 0.00143
K4 0.00534 0.00080 -0.00095
K5 0.00040 -0.00134 -0.00067
K6 -0.00049 -0.00023 -0.00116
K7 0.00063 0.00097 0.00037
K8 0.00220 0.00032 0.00066
K9 0.00086 -0.00097 -0.00095
K10 0.00261 -0.00282 0.00297
K11 0.00032 0.00084 -0.00002
K12 0.00219 -0.00225 -0.00069
K13 -0.00175 0.00108 0.00255
K14 -0.00031 -0.00188 0.00006
K15 0.00180 -0.00003 0.00053
K16 0.00083 0.00074 0.00064
Ca1 -0.00128 0.00032 0.00031
Br1 0.00036 0.00048 0.00074
Br2 -0.00102 0.00141 -0.00063
Br3 -0.00129 0.00029 -0.00292
Br4 0.00086 0.00186 0.00087
Br5 -0.00047 0.00129 0.00086
Br6 0.00053 -0.00120 -0.00043
Br7 -0.00479 0.00132 0.00119
Br8 -0.00024 -0.00002 -0.00110
Br9 -0.00073 0.00117 -0.00047
Br10 0.00120 -0.00068 -0.00196
Br11 -0.00076 -0.00016 0.00027
Br12 0.00041 -0.00169 0.00037
Br13 -0.00020 0.00290 0.00264
Br14 0.00014 -0.00032 0.00113
Br15 0.00125 0.00043 -0.00130
Br16 0.00051 -0.00490 -0.00044
Br17 0.00062 -0.00126 -0.00019
Br18 0.00009 0.00112 -0.00040
Br19 -0.00033 -0.00021 0.00086
Br20 -0.00002 0.00059 0.00079
Br21 0.00078 -0.00006 -0.00030
Br22 -0.00436 -0.00175 0.00007
Br23 0.00023 0.00174 -0.00123
Br24 0.00108 0.00035 0.00108
Br25 0.00137 0.00045 0.00030
Br26 0.00030 -0.00152 0.00128
Br27 0.00229 0.00168 -0.00419
Br28 0.02132 0.00587 0.01787
Br29 -0.00066 0.00037 0.00082
Br30 0.00414 0.00336 -0.00101
Br31 0.00004 0.00066 -0.00028
Br32 0.00035 -0.00148 -0.00080
Pb1 -0.00209 0.00040 -0.00272
Pb2 -0.00318 0.00089 0.00125
Pb3 -0.01385 -0.00249 0.00090
Pb4 -0.00100 -0.00414 0.00208
Pb5 -0.00249 -0.00322 -0.00290
Pb6 0.00055 0.00123 0.00234
Pb7 -0.00435 0.01395 -0.01093
Pb8 -0.15388 0.02161 0.06555
Pb9 0.02354 -0.02372 -0.01665
Pb10 0.00038 -0.00051 -0.00234
Pb11 0.01178 0.00459 0.00141

Pb8 moved by -0.01500 0.00000 -0.00001
O1 0.00056 -0.00116 -0.00114
O2 -0.06665 0.00299 0.04959
O3 -0.04038 0.02517 0.00598
O4 0.00060 0.00337 -0.00226
K1 -0.00129 0.00111 -0.00155
K2 0.00221 -0.00152 -0.00202
K3 -0.00026 -0.00069 -0.00013
K4 -0.00509 0.00047 0.00428
K5 -0.00102 -0.00025 -0.00095
K6 -0.00021 -0.00020 -0.00134
K7 0.00055 0.00091 0.00013
K8 -0.00291 0.00142 -0.00130
K9 -0.00016 -0.00106 0.00013
K10 -0.00089 0.00214 -0.00077
K11 0.00031 -0.00013 0.00034
K12 0.00222 -0.00260 -0.00060
K13 -0.00201 0.00177 0.00099
K14 -0.00036 -0.00152 0.00039
K15 -0.00176 -0.00183 0.00063
K16 0.00038 0.00090 0.00075
Ca1 -0.00123 0.00055 0.00157
Br1 -0.00200 -0.00219 -0.00100
Br2 -0.00022 0.00072 -0.00119
Br3 0.00138 -0.00012 -0.00109
Br4 0.00064 0.00200 0.00021
Br5 -0.00095 0.00018 0.00072
Br6 0.00109 -0.00133 -0.00059
Br7 0.00326 0.00008 0.00023
Br8 0.00108 0.00129 0.00148
Br9 -0.00017 0.00069 -0.00071
Br10 -0.00077 0.00032 -0.00143
Br11 -0.00145 0.00009 -0.00115
Br12 0.00078 -0.00124 -0.00076
Br13 -0.00056 -0.00244 -0.00235
Br14 -0.00129 0.00104 -0.00009
Br15 0.00039 -0.00035 -0.00011
Br16 -0.00185 0.00296 -0.00157
Br17 0.00090 -0.00123 -0.00044
Br18 0.00101 0.00187 0.00048
Br19 0.00046 -0.00110 0.00100
Br20 -0.00039 0.00050 0.00088
Br21 -0.00054 0.00169 -0.00001
Br22 0.00266 -0.00185 0.00130
Br23 0.00055 0.00159 -0.00125
Br24 -0.00025 0.00224 0.00139
Br25 -0.00035 -0.00061 0.00050
Br26 -0.00012 -0.00203 -0.00252
Br27 -0.00411 -0.00208 0.00491
Br28 -0.02321 -0.00645 -0.01729
Br29 0.00163 -0.00068 -0.00080
Br30 -0.00309 -0.00050 0.00345
Br31 0.00164 0.00197 -0.00174
Br32 0.00004 -0.00124 -0.00078
Pb1 0.00240 -0.00051 -0.00093
Pb2 -0.00264 0.00053 0.00245
Pb3 0.01080 0.00058 0.00050
Pb4 -0.00098 -0.00368 0.00263
Pb5 0.00379 -0.00038 -0.00247
Pb6 -0.00063 0.00143 0.00409
Pb7 0.00752 -0.00640 0.00900
Pb8 0.14691 -0.02364 -0.06147
Pb9 -0.01721 0.01213 0.01392
Pb10 -0.00219 -0.00070 -0.00237
Pb11 -0.00658 -0.00302 0.00225

Pb8 moved by -0.00646 0.01354 -0.00001
O1 0.00037 -0.00118 -0.00077
O2 -0.02261 0.02292 0.01152
O3 -0.04294 0.05129 0.00033
O4 0.00062 0.00377 -0.00192
K1 -0.00294 0.00179 -0.00213
K2 0.00201 -0.00169 0.00027
K3 0.00038 -0.00043 0.00115
K4 -0.00205 -0.00098 0.00185
K5 -0.00100 0.00079 -0.00140
K6 -0.00032 -0.00019 -0.00103
K7 0.00058 0.00096 0.00034
K8 -0.00138 0.00012 -0.00013
K9 -0.00001 -0.00109 0.00027
K10 -0.00258 0.00033 -0.00265
K11 0.00094 0.00057 -0.00012
K12 0.00278 -0.00139 -0.00046
K13 -0.00212 0.00168 0.00112
K14 -0.00067 -0.00143 0.00087
K15 0.00031 0.00097 0.00077
K16 0.00056 0.00087 0.00071
Ca1 -0.00119 0.00050 0.00129
Br1 -0.00022 -0.00286 -0.00324
Br2 -0.00076 -0.00020 -0.00086
Br3 -0.00021 0.00002 -0.00182
Br4 0.00064 0.00211 0.00037
Br5 0.00009 -0.00043 -0.00003
Br6 0.00122 -0.00121 -0.00051
Br7 0.00079 0.00006 0.00086
Br8 0.00010 0.00037 0.00050
Br9 -0.00037 0.00090 -0.00073
Br10 -0.00048 -0.00021 0.00222
Br11 -0.00128 0.00045 -0.00056
Br12 0.00052 -0.00141 -0.00032
Br13 -0.00009 -0.00122 -0.00172
Br14 -0.00094 0.00011 0.00069
Br15 0.00078 0.00066 -0.00064
Br16 0.00042 0.00636 0.00107
Br17 0.00078 -0.00155 -0.00028
Br18 0.00082 0.00184 0.00010
Br19 0.00045 -0.00144 0.00079
Br20 -0.00028 0.00055 0.00058
Br21 -0.00213 -0.00163 0.00017
Br22 0.00143 -0.00085 0.00152
Br23 0.00048 0.00164 -0.00137
Br24 0.00004 0.00129 0.00111
Br25 0.00402 -0.00350 0.00133
Br26 -0.00039 -0.00062 -0.00150
Br27 -0.00160 0.00051 0.00387
Br28 -0.00883 0.00021 -0.00337
Br29 0.00160 -0.00103 -0.00091
Br30 -0.00191 -0.00159 0.00452
Br31 0.00089 0.00331 -0.00128
Br32 0.00001 -0.00132 -0.00084
Pb1 0.00093 -0.00286 -0.00140
Pb2 -0.00260 0.00052 0.00194
Pb3 0.00949 0.02569 -0.00167
Pb4 -0.00152 -0.00374 0.00132
Pb5 0.00072 0.00354 -0.00012
Pb6 -0.00033 0.00121 0.00359
Pb7 0.00874 -0.00156 -0.00554
Pb8 0.08134 -0.09541 -0.02946
Pb9 -0.02327 -0.00440 0.02320
Pb10 -0.00129 -0.00019 -0.00169
Pb11 0.00344 -0.00027 0.00021

Pb8 moved by 0.00646 -0.01354 0.00001
O1 0.00077 -0.00167 -0.00039
O2 0.02679 -0.00582 -0.02067
O3 0.03846 -0.05056 0.00548
O4 0.00071 0.00240 -0.00177
K1 0.00100 -0.00274 -0.00014
K2 0.00008 0.00007 -0.00167
K3 0.00009 -0.00058 0.00014
K4 0.00221 0.00226 0.00155
K5 0.00038 -0.00238 -0.00023
K6 -0.00038 -0.00024 -0.00147
K7 0.00060 0.00093 0.00016
K8 0.00063 0.00164 -0.00053
K9 0.00071 -0.00093 -0.00109
K10 0.00426 -0.00101 0.00482
K11 -0.00031 0.00013 0.00044
K12 0.00163 -0.00345 -0.00083
K13 -0.00163 0.00118 0.00241
K14 -0.00001 -0.00197 -0.00041
K15 -0.00031 -0.00289 0.00039
K16 0.00065 0.00077 0.00068
Ca1 -0.00131 0.00038 0.00059
Br1 -0.00141 0.00114 0.00295
Br2 -0.00047 0.00235 -0.00095
Br3 0.00032 0.00014 -0.00220
Br4 0.00085 0.00175 0.00071
Br5 -0.00153 0.00191 0.00163
Br6 0.00040 -0.00132 -0.00050
Br7 -0.00231 0.00131 0.00056
Br8 0.00076 0.00092 -0.00011
Br9 -0.00052 0.00096 -0.00044
Br10 0.00089 -0.00015 -0.00557
Br11 -0.00093 -0.00053 -0.00033
Br12 0.00067 -0.00151 -0.00006
Br13 -0.00068 0.00164 0.00198
Br14 -0.00021 0.00060 0.00034
Br15 0.00086 -0.00057 -0.00076
Br16 -0.00176 -0.00823 -0.00308
Br17 0.00074 -0.00094 -0.00035
Br18 0.00029 0.00115 -0.00002
Br19 -0.00032 0.00011 0.00106
Br20 -0.00013 0.00054 0.00109
Br21 0.00237 0.00323 -0.00048
Br22 -0.00311 -0.00274 -0.00014
Br23 0.00029 0.00169 -0.00111
Br24 0.00079 0.00129 0.00137
Br25 -0.00302 0.00334 -0.00053
Br26 0.00055 -0.00294 0.00026
Br27 -0.00023 -0.00097 -0.00307
Br28 0.00791 -0.00041 0.00496
Br29 -0.00062 0.00071 0.00091
Br30 0.00300 0.00452 -0.00217
Br31 0.00079 -0.00066 -0.00073
Br32 0.00038 -0.00140 -0.00075
Pb1 -0.00060 0.00273 -0.00225
Pb2 -0.00322 0.00090 0.00175
Pb3 -0.01230 -0.02708 0.00308
Pb4 -0.00045 -0.00407 0.00336
Pb5 0.00059 -0.00717 -0.00534
Pb6 0.00025 0.00145 0.00283
Pb7 -0.00559 0.00932 0.00359
Pb8 -0.08900 0.08809 0.03640
Pb9 0.02940 -0.00750 -0.02581
Pb10 -0.00053 -0.00103 -0.00302
Pb11 0.00182 0.00191 0.00350

Pb8 moved by -0.00284 -0.00418 0.01412
O1 0.00074 -0.00074 -0.00327
O2 -0.06497 -0.00579 0.07030
O3 -0.00496 -0.00827 0.02052
O4 0.00152 0.00500 -0.00521
K1 0.00022 -0.00161 -0.00198
K2 0.00176 0.00090 -0.00010
K3 0.00082 -0.00032 0.00214
K4 -0.00289 0.00013 0.00182
K5 -0.00060 -0.00059 -0.00113
K6 -0.00038 -0.00005 -0.00028
K7 0.00062 0.00092 0.00113
K8 0.00004 0.00157 -0.00146
K9 -0.00003 -0.00097 0.00068
K10 0.00310 -0.00237 0.00111
K11 0.00009 0.00019 0.00047
K12 0.00195 -0.00279 -0.00156
K13 -0.00151 0.00118 0.00346
K14 -0.00012 -0.00171 0.00067
K15 -0.00077 -0.00190 -0.00021
K16 0.00068 0.00075 0.00132
Ca1 -0.00124 0.00051 0.00317
Br1 -0.00221 -0.00175 0.00178
Br2 -0.00079 0.00054 -0.00057
Br3 -0.00035 -0.00020 -0.00091
Br4 0.00107 0.00134 -0.00150
Br5 -0.00091 0.00041 0.00054
Br6 0.00074 -0.00115 -0.00180
Br7 -0.00207 0.00037 0.00239
Br8 0.00075 0.00101 0.00067
Br9 -0.00040 0.00076 -0.00139
Br10 -0.00006 0.00162 -0.00265
Br11 -0.00053 0.00031 -0.00128
Br12 0.00073 -0.00138 -0.00176
Br13 -0.00029 -0.00166 -0.00049
Br14 -0.00090 0.00222 -0.00100
Br15 0.00056 0.00060 -0.00177
Br16 0.00043 0.00027 0.00202
Br17 0.00088 -0.00130 -0.00125
Br18 0.00028 0.00128 -0.00059
Br19 -0.00040 -0.00010 0.00044
Br20 -0.00035 0.00032 0.00003
Br21 0.00055 0.00112 0.00050
Br22 0.00105 -0.00059 0.00302
Br23 0.00032 0.00174 -0.00219
Br24 0.00079 0.00049 0.00067
Br25 -0.00044 0.00020 0.00149
Br26 0.00133 -0.00274 -0.00324
Br27 -0.00299 0.00025 0.00025
Br28 0.00290 0.00035 0.01297
Br29 0.00130 -0.00043 -0.00081
Br30 -0.00107 0.00245 0.00563
Br31 0.00419 0.00120 -0.00074
Br32 0.00003 -0.00138 -0.00163
Pb1 -0.00046 -0.00175 0.00375
Pb2 -0.00334 0.00052 0.00486
Pb3 -0.00091 -0.00832 -0.00316
Pb4 -0.00110 -0.00458 0.00506
Pb5 0.00127 0.00196 -0.00504
Pb6 -0.00089 0.00117 0.00581
Pb7 -0.00375 -0.01252 0.01855
Pb8 0.07933 0.01510 -0.11802
Pb9 -0.01248 0.01885 -0.00212
Pb10 -0.00185 -0.00101 -0.00117
Pb11 0.00593 0.00044 -0.00696

Pb8 moved by 0.00284 0.00418 -0.01412
O1 0.00041 -0.00211 0.00209
O2 0.06363 0.02231 -0.07443
O3 0.00424 0.00305 -0.01476
O4 -0.00018 0.00115 0.00152
K1 -0.00217 0.00065 -0.00032
K2 0.00033 -0.00249 -0.00130
K3 -0.00035 -0.00069 -0.00085
K4 0.00306 0.00115 0.00160
K5 -0.00002 -0.00100 -0.00048
K6 -0.00031 -0.00039 -0.00222
K7 0.00055 0.00097 -0.00064
K8 -0.00079 0.00020 0.00078
K9 0.00072 -0.00106 -0.00150
K10 -0.00139 0.00169 0.00113
K11 0.00055 0.00052 -0.00015
K12 0.00245 -0.00207 0.00026
K13 -0.00225 0.00167 0.00009
K14 -0.00055 -0.00169 -0.00022
K15 0.00076 -0.00001 0.00137
K16 0.00053 0.00089 0.00007
Ca1 -0.00126 0.00037 -0.00128
Br1 0.00056 0.00005 -0.00203
Br2 -0.00044 0.00160 -0.00126
Br3 0.00048 0.00036 -0.00311
Br4 0.00042 0.00253 0.00259
Br5 -0.00052 0.00106 0.00105
Br6 0.00088 -0.00138 0.00079
Br7 0.00060 0.00101 -0.00098
Br8 0.00011 0.00029 -0.00025
Br9 -0.00049 0.00110 0.00021
Br10 0.00048 -0.00202 -0.00074
Br11 -0.00169 -0.00039 0.00039
Br12 0.00046 -0.00154 0.00136
Br13 -0.00047 0.00207 0.00070
Br14 -0.00026 -0.00148 0.00202
Br15 0.00109 -0.00052 0.00036
Br16 -0.00179 -0.00212 -0.00404
Br17 0.00064 -0.00119 0.00061
Br18 0.00083 0.00170 0.00067
Br19 0.00053 -0.00121 0.00142
Br20 -0.00006 0.00077 0.00164
Br21 -0.00029 0.00053 -0.00083
Br22 -0.00273 -0.00301 -0.00164
Br23 0.00045 0.00159 -0.00029
Br24 0.00003 0.00211 0.00180
Br25 0.00141 -0.00035 -0.00070
Br26 -0.00115 -0.00083 0.00199
Br27 0.00114 -0.00069 0.00068
Br28 -0.00418 -0.00068 -0.01166
Br29 -0.00032 0.00012 0.00082
Br30 0.00209 0.00045 -0.00318
Br31 -0.00248 0.00142 -0.00127
Br32 0.00035 -0.00133 0.00004
Pb1 0.00079 0.00164 -0.00745
Pb2 -0.00248 0.00090 -0.00116
Pb3 -0.00203 0.00637 0.00466
Pb4 -0.00088 -0.00322 -0.00035
Pb5 0.00006 -0.00558 -0.00036
Pb6 0.00079 0.00150 0.00063
Pb7 0.00675 0.01982 -0.02008
Pb8 -0.08478 -0.01507 0.12005
Pb9 0.01885 -0.03042 -0.00100
Pb10 0.00001 -0.00021 -0.00355
Pb11 -0.00076 0.00116 0.01067

Pb9 moved by 0.01500 0.00000 0.00001
O1 0.00137 -0.00144 0.00026
O2 0.03535 -0.02639 -0.01559
O3 0.02499 -0.00563 -0.02194
O4 0.00037 0.00305 -0.00095
K1 -0.00125 -0.00080 -0.00104
K2 0.00365 -0.00016 0.00174
K3 -0.00014 -0.00048 0.00059
K4 0.00307 0.00091 0.00249
K5 -0.00018 0.00003 -0.00099
K6 -0.00021 -0.00017 -0.00156
K7 0.00071 0.00098 0.00022
K8 0.00363 0.00192 -0.00139
K9 0.00050 -0.00102 -0.00052
K10 -0.00322 -0.00068 0.00179
K11 0.00082 0.00044 0.00015
K12 0.00324 -0.00060 -0.00035
K13 -0.00177 0.00139 0.00218
K14 -0.00167 -0.00205 0.00042
K15 0.00212 -0.00337 0.00122
K16 0.00052 0.00079 0.00091
Ca1 -0.00161 0.00049 0.00146
Br1 0.00769 0.00499 0.00193
Br2 -0.00060 0.00283 -0.00184
Br3 -0.00006 -0.00078 -0.00342
Br4 0.00040 0.00249 0.00203
Br5 -0.00072 0.00096 0.00110
Br6 0.00083 -0.00140 -0.00016
Br7 -0.00152 -0.00067 0.00063
Br8 -0.00112 0.00093 -0.00053
Br9 0.00011 0.00073 0.00005
Br10 -0.00024 -0.00024 0.00166
Br11 -0.00156 0.00002 -0.00045
Br12 0.00133 -0.00151 0.00008
Br13 -0.00081 0.00070 0.00069
Br14 -0.00051 0.00273 0.00002
Br15 0.00103 -0.00001 -0.00049
Br16 -0.00550 -0.00103 -0.00121
Br17 0.00082 -0.00156 -0.00022
Br18 -0.00054 0.00092 0.00040
Br19 -0.00049 -0.00157 0.00057
Br20 -0.00026 0.00051 0.00055
Br21 -0.00114 -0.00348 -0.00027
Br22 0.00804 -0.00467 0.00648
Br23 0.00047 0.00172 -0.00129
Br24 0.00056 0.00155 0.00162
Br25 0.00325 -0.00032 0.00031
Br26 0.00336 -0.00271 0.00074
Br27 -0.00214 0.00094 -0.00093
Br28 0.00346 0.00170 0.00243
Br29 0.00177 -0.00047 0.00082
Br30 0.00043 0.00450 0.00150
Br31 0.00417 -0.00297 -0.00084
Br32 0.00025 -0.00127 -0.00077
Pb1 0.00069 -0.00092 -0.00357
Pb2 -0.00290 0.00044 0.00138
Pb3 0.00994 0.01686 -0.00690
Pb4 -0.00104 -0.00364 0.00100
Pb5 0.00013 -0.00338 -0.00385
Pb6 -0.00174 0.00173 0.00045
Pb7 -0.00219 -0.00736 0.00950
Pb8 0.01473 -0.02012 -0.01474
Pb9 -0.10904 0.03848 0.03649
Pb10 0.00272 -0.00366 -0.00689
Pb11 -0.00237 0.01079 0.00684

Pb9 moved by -0.01500 0.00000 -0.00001
O1 -0.00025 -0.00143 -0.00141
O2 -0.03066 0.04152 0.00617
O3 -0.02446 0.00077 0.02557
O4 0.00096 0.00310 -0.00274
K1 -0.00070 -0.00016 -0.00124
K2 -0.00159 -0.00144 -0.00311
K3 0.00061 -0.00053 0.00068
K4 -0.00293 0.00036 0.00088
K5 -0.00045 -0.00163 -0.00063
K6 -0.00049 -0.00027 -0.00093
K7 0.00046 0.00090 0.00027
K8 -0.00443 -0.00020 0.00075
K9 0.00019 -0.00100 -0.00030
K10 0.00498 0.00000 0.00043
K11 -0.00019 0.00027 0.00016
K12 0.00114 -0.00428 -0.00094
K13 -0.00199 0.00147 0.00135
K14 0.00103 -0.00136 0.00002
K15 -0.00213 0.00151 -0.00007
K16 0.00069 0.00085 0.00048
Ca1 -0.00088 0.00037 0.00037
Br1 -0.00905 -0.00627 -0.00210
Br2 -0.00063 -0.00072 0.00003
Br3 0.00019 0.00096 -0.00058
Br4 0.00110 0.00137 -0.00097
Br5 -0.00071 0.00051 0.00049
Br6 0.00079 -0.00113 -0.00085
Br7 0.00004 0.00207 0.00078
Br8 0.00200 0.00035 0.00094
Br9 -0.00102 0.00114 -0.00123
Br10 0.00066 -0.00013 -0.00507
Br11 -0.00065 -0.00010 -0.00044
Br12 -0.00015 -0.00141 -0.00047
Br13 0.00005 -0.00027 -0.00044
Br14 -0.00065 -0.00204 0.00101
Br15 0.00061 0.00008 -0.00091
Br16 0.00411 -0.00089 -0.00081
Br17 0.00070 -0.00093 -0.00040
Br18 0.00167 0.00208 -0.00033
Br19 0.00063 0.00027 0.00129
Br20 -0.00015 0.00058 0.00113
Br21 0.00139 0.00515 -0.00004
Br22 -0.01033 0.00104 -0.00555
Br23 0.00030 0.00161 -0.00118
Br24 0.00026 0.00105 0.00085
Br25 -0.00226 0.00014 0.00048
Br26 -0.00318 -0.00089 -0.00181
Br27 0.00031 -0.00136 0.00174
Br28 -0.00446 -0.00190 -0.00093
Br29 -0.00082 0.00018 -0.00081
Br30 0.00063 -0.00163 0.00088
Br31 -0.00250 0.00568 -0.00121
Br32 0.00015 -0.00145 -0.00080
Pb1 -0.00036 0.00082 -0.00010
Pb2 -0.00292 0.00099 0.00231
Pb3 -0.01284 -0.01858 0.00827
Pb4 -0.00092 -0.00417 0.00370
Pb5 0.00121 -0.00022 -0.00154
Pb6 0.00172 0.00094 0.00599
Pb7 0.00537 0.01502 -0.01147
Pb8 -0.02602 0.01882 0.02186
Pb9 0.11381 -0.04876 -0.03659
Pb10 -0.00461 0.00249 0.00225
Pb11 0.00761 -0.00930 -0.00314

Pb9 moved by -0.00646 0.01354 -0.00001
O1 0.00061 -0.00150 0.00008
O2 -0.04228 0.08806 0.00932
O3 -0.01320 0.01656 0.01034
O4 0.00057 0.00320 -0.00174
K1 -0.00213 0.00269 -0.00104
K2 0.00090 -0.00335 -0.00104
K3 0.00039 -0.00041 0.00110
K4 -0.00160 0.00023 0.00136
K5 0.00010 -0.00033 -0.00114
K6 -0.00044 -0.00036 -0.00099
K7 0.00072 0.00114 0.00040
K8 -0.00173 -0.00098 0.00012
K9 0.00038 -0.00095 -0.00012
K10 0.00219 -0.00166 -0.00118
K11 0.00024 0.00045 0.00012
K12 0.00341 -0.00015 -0.00103
K13 -0.00224 0.00162 0.00119
K14 -0.00021 -0.00087 0.00243
K15 -0.00200 0.00080 -0.00053
K16 0.00062 0.00078 0.00054
Ca1 -0.00111 -0.00014 0.00001
Br1 -0.00374 0.00018 0.00311
Br2 -0.00041 0.00037 -0.00046
Br3 -0.00083 0.00081 -0.00275
Br4 0.00103 0.00131 -0.00077
Br5 -0.00035 0.00033 0.00077
Br6 0.00043 -0.00126 -0.00034
Br7 -0.00167 0.00048 0.00068
Br8 0.00098 -0.00008 0.00060
Br9 -0.00104 0.00187 -0.00112
Br10 0.00017 0.00051 -0.00072
Br11 -0.00096 0.00006 -0.00041
Br12 0.00006 -0.00180 0.00101
Br13 -0.00003 -0.00073 -0.00054
Br14 0.00012 -0.00330 0.00157
Br15 0.00077 0.00030 -0.00077
Br16 0.00067 0.00124 -0.00059
Br17 0.00066 -0.00115 -0.00030
Br18 0.00138 0.00257 -0.00023
Br19 0.00006 -0.00234 0.00056
Br20 -0.00003 0.00095 0.00059
Br21 0.00019 0.00103 -0.00015
Br22 -0.00141 0.00350 0.00171
Br23 0.00040 0.00153 -0.00143
Br24 0.00070 0.00092 0.00137
Br25 -0.00022 -0.00288 0.00329
Br26 -0.00216 0.00119 -0.00125
Br27 0.00327 -0.00062 0.00231
Br28 -0.00291 -0.00108 -0.00176
Br29 0.00007 0.00041 -0.00147
Br30 0.00206 -0.00272 -0.00109
Br31 -0.00052 0.00573 -0.00115
Br32 0.00032 -0.00128 -0.00071
Pb1 -0.00016 -0.00030 -0.00081
Pb2 -0.00323 0.00101 0.00128
Pb3 0.00353 -0.00548 -0.00659
Pb4 -0.00082 -0.00411 0.00201
Pb5 -0.00088 0.00072 -0.00269
Pb6 0.00122 0.00000 0.00161
Pb7 -0.00321 0.02710 -0.01941
Pb8 -0.03046 0.00173 0.02986
Pb9 0.08817 -0.13429 -0.03098
Pb10 -0.00426 0.00310 0.00318
Pb11 0.00983 -0.00037 0.00476

Pb9 moved by 0.00646 -0.01354 0.00001
O1 0.00052 -0.00135 -0.00125
O2 0.05084 -0.07863 -0.01944
O3 0.01267 -0.02170 -0.00473
O4 0.00076 0.00296 -0.00197
K1 0.00019 -0.00363 -0.00125
K2 0.00117 0.00175 -0.00036
K3 0.00008 -0.00060 0.00018
K4 0.00179 0.00105 0.00204
K5 -0.00072 -0.00127 -0.00047
K6 -0.00025 -0.00008 -0.00151
K7 0.00045 0.00074 0.00010
K8 0.00099 0.00273 -0.00080
K9 0.00032 -0.00107 -0.00070
K10 -0.00047 0.00095 0.00344
K11 0.00039 0.00026 0.00020
K12 0.00099 -0.00471 -0.00027
K13 -0.00152 0.00123 0.00235
K14 -0.00044 -0.00254 -0.00197
K15 0.00199 -0.00271 0.00166
K16 0.00058 0.00085 0.00085
Ca1 -0.00139 0.00101 0.00187
Br1 0.00215 -0.00173 -0.00332
Br2 -0.00082 0.00179 -0.00137
Br3 0.00097 -0.00066 -0.00127
Br4 0.00047 0.00255 0.00184
Br5 -0.00108 0.00115 0.00082
Br6 0.00118 -0.00127 -0.00068
Br7 0.00019 0.00089 0.00074
Br8 -0.00011 0.00137 -0.00020
Br9 0.00014 0.00000 -0.00006
Br10 0.00026 -0.00088 -0.00271
Br11 -0.00125 -0.00014 -0.00049
Br12 0.00114 -0.00112 -0.00140
Br13 -0.00074 0.00116 0.00079
Br14 -0.00128 0.00403 -0.00057
Br15 0.00088 -0.00022 -0.00063
Br16 -0.00207 -0.00317 -0.00144
Br17 0.00086 -0.00134 -0.00034
Br18 -0.00027 0.00043 0.00030
Br19 0.00007 0.00103 0.00130
Br20 -0.00038 0.00015 0.00109
Br21 0.00007 0.00060 -0.00018
Br22 -0.00040 -0.00714 -0.00038
Br23 0.00038 0.00180 -0.00105
Br24 0.00012 0.00168 0.00111
Br25 0.00118 0.00268 -0.00245
Br26 0.00235 -0.00476 0.00007
Br27 -0.00515 0.00019 -0.00151
Br28 0.00195 0.00089 0.00328
Br29 0.00079 -0.00066 0.00158
Br30 -0.00102 0.00562 0.00352
Br31 0.00219 -0.00324 -0.00084
Br32 0.00007 -0.00143 -0.00087
Pb1 0.00049 0.00020 -0.00284
Pb2 -0.00260 0.00042 0.00242
Pb3 -0.00650 0.00345 0.00804
Pb4 -0.00115 -0.00370 0.00271
Pb5 0.00220 -0.00435 -0.00273
Pb6 -0.00129 0.00265 0.00483
Pb7 0.00651 -0.01995 0.01775
Pb8 0.01944 -0.00270 -0.02298
Pb9 -0.08659 0.13076 0.02903
Pb10 0.00239 -0.00430 -0.00786
Pb11 -0.00471 0.00202 -0.00104

Pb9 moved by -0.00284 -0.00418 0.01412
O1 0.00115 0.00008 -0.00489
O2 -0.00169 -0.00156 0.01074
O3 -0.02131 -0.00643 0.04973
O4 0.00159 0.00394 -0.00464
K1 -0.00075 -0.00066 -0.00273
K2 0.00230 -0.00002 -0.00190
K3 0.00051 -0.00042 0.00162
K4 0.00000 0.00100 0.00244
K5 -0.00051 -0.00165 0.00015
K6 -0.00038 -0.00015 -0.00028
K7 0.00047 0.00096 0.00084
K8 -0.00226 0.00116 -0.00223
K9 0.00023 -0.00088 0.00051
K10 0.00329 -0.00144 0.00854
K11 0.00014 0.00024 0.00107
K12 0.00152 -0.00392 -0.00223
K13 -0.00163 0.00121 0.00190
K14 0.00026 -0.00042 0.00066
K15 -0.00023 -0.00141 -0.00119
K16 0.00073 0.00084 0.00167
Ca1 -0.00131 0.00128 0.00570
Br1 -0.00381 -0.00283 0.00426
Br2 -0.00096 0.00115 -0.00134
Br3 0.00019 -0.00010 -0.00172
Br4 0.00110 0.00142 -0.00137
Br5 -0.00054 0.00067 -0.00035
Br6 0.00152 -0.00093 -0.00229
Br7 -0.00070 0.00074 0.00201
Br8 0.00142 0.00049 0.00139
Br9 -0.00002 0.00044 -0.00168
Br10 0.00091 -0.00027 -0.00531
Br11 -0.00098 -0.00009 -0.00125
Br12 -0.00002 -0.00080 -0.00100
Br13 -0.00014 0.00042 -0.00056
Br14 -0.00078 -0.00043 0.00048
Br15 0.00097 0.00008 -0.00194
Br16 0.00271 -0.00171 0.00032
Br17 0.00090 -0.00132 -0.00177
Br18 0.00106 0.00176 -0.00017
Br19 0.00048 -0.00012 0.00105
Br20 -0.00071 -0.00021 0.00000
Br21 0.00165 0.00263 -0.00044
Br22 0.00671 -0.00040 0.01040
Br23 0.00035 0.00155 -0.00193
Br24 -0.00005 0.00125 -0.00019
Br25 -0.00156 0.00313 -0.00047
Br26 0.00124 -0.00065 -0.00237
Br27 -0.00202 -0.00043 0.00229
Br28 -0.00157 -0.00222 -0.00009
Br29 -0.00101 0.00059 0.00088
Br30 -0.00072 0.00157 0.00442
Br31 0.00032 0.00461 0.00171
Br32 -0.00041 -0.00117 -0.00188
Pb1 -0.00035 0.00044 0.00136
Pb2 -0.00291 -0.00029 0.00446
Pb3 -0.01691 -0.02179 0.00345
Pb4 -0.00164 -0.00438 0.00622
Pb5 0.00160 -0.00220 -0.00089
Pb6 -0.00320 -0.00084 0.00858
Pb7 0.00862 -0.00447 -0.00506
Pb8 -0.01892 0.02367 0.00355
Pb9 0.04509 0.00554 -0.08620
Pb10 -0.00356 0.00112 0.00041
Pb11 0.00454 0.00265 -0.00241

Pb9 moved by 0.00284 0.00418 -0.01412
O1 0.00000 -0.00291 0.00368
O2 0.00555 0.01919 -0.01981
O3 0.02394 0.00184 -0.04794
O4 -0.00025 0.00223 0.00093
K1 -0.00120 -0.00029 0.00044
K2 -0.00021 -0.00158 0.00048
K3 -0.00004 -0.00059 -0.00033
K4 0.00018 0.00028 0.00096
K5 -0.00011 0.00006 -0.00176
K6 -0.00031 -0.00028 -0.00221
K7 0.00070 0.00092 -0.00035
K8 0.00152 0.00060 0.00155
K9 0.00047 -0.00113 -0.00132
K10 -0.00163 0.00077 -0.00644
K11 0.00049 0.00046 -0.00074
K12 0.00288 -0.00095 0.00093
K13 -0.00212 0.00165 0.00162
K14 -0.00093 -0.00297 -0.00021
K15 0.00025 -0.00049 0.00235
K16 0.00048 0.00080 -0.00027
Ca1 -0.00120 -0.00039 -0.00375
Br1 0.00214 0.00108 -0.00455
Br2 -0.00027 0.00101 -0.00050
Br3 -0.00006 0.00025 -0.00231
Br4 0.00040 0.00245 0.00246
Br5 -0.00089 0.00080 0.00193
Br6 0.00011 -0.00160 0.00127
Br7 -0.00078 0.00062 -0.00059
Br8 -0.00057 0.00080 -0.00098
Br9 -0.00086 0.00141 0.00050
Br10 -0.00050 -0.00009 0.00191
Br11 -0.00124 0.00002 0.00036
Br12 0.00120 -0.00211 0.00063
Br13 -0.00063 0.00001 0.00081
Br14 -0.00037 0.00115 0.00055
Br15 0.00067 0.00000 0.00054
Br16 -0.00414 -0.00020 -0.00235
Br17 0.00063 -0.00117 0.00112
Br18 0.00005 0.00123 0.00026
Br19 -0.00034 -0.00119 0.00082
Br20 0.00029 0.00128 0.00167
Br21 -0.00141 -0.00104 0.00012
Br22 -0.00867 -0.00332 -0.00915
Br23 0.00043 0.00177 -0.00055
Br24 0.00087 0.00135 0.00266
Br25 0.00257 -0.00332 0.00125
Br26 -0.00101 -0.00292 0.00124
Br27 0.00018 0.00000 -0.00146
Br28 0.00058 0.00205 0.00158
Br29 0.00189 -0.00083 -0.00081
Br30 0.00178 0.00133 -0.00201
Br31 0.00135 -0.00198 -0.00367
Br32 0.00079 -0.00154 0.00029
Pb1 0.00069 -0.00056 -0.00502
Pb2 -0.00291 0.00169 -0.00075
Pb3 0.01425 0.02017 -0.00209
Pb4 -0.00033 -0.00342 -0.00150
Pb5 -0.00027 -0.00141 -0.00451
Pb6 0.00307 0.00347 -0.00210
Pb7 -0.00536 0.01203 0.00298
Pb8 0.00759 -0.02491 0.00391
Pb9 -0.04174 -0.01824 0.08720
Pb10 0.00173 -0.00233 -0.00514
Pb11 0.00063 -0.00096 0.00618

Pb10 moved by 0.01500 0.00000 0.00001
O1 0.00045 0.00090 -0.00011
O2 0.00068 0.00906 -0.00283
O3 -0.00214 -0.00351 0.00424
O4 0.00110 0.00439 -0.00287
K1 0.00047 0.00041 -0.00272
K2 0.00559 0.00185 0.00038
K3 0.00076 -0.00059 0.00058
K4 -0.00021 0.00077 0.00181
K5 -0.00027 -0.00083 -0.00062
K6 -0.00042 0.00071 -0.00380
K7 0.00190 0.00037 -0.00040
K8 -0.00215 0.00098 0.00100
K9 -0.00045 -0.00037 0.00094
K10 0.00096 -0.00031 0.00087
K11 0.00041 0.00029 0.00035
K12 0.00458 -0.00465 0.00020
K13 0.00015 0.00430 0.00209
K14 0.00677 -0.00113 0.00067
K15 -0.00311 0.00010 0.00129
K16 0.00067 0.00114 0.00083
Ca1 0.00287 -0.00067 0.00144
Br1 -0.00298 -0.00110 0.00002
Br2 -0.00047 0.00098 -0.00100
Br3 0.00004 0.00017 -0.00211
Br4 0.00239 0.00318 0.00186
Br5 -0.00055 0.00073 0.00088
Br6 0.00208 -0.00153 0.00005
Br7 -0.00088 0.00084 0.00056
Br8 0.02063 -0.00281 0.01937
Br9 0.00070 0.00377 0.00002
Br10 0.00009 0.00021 -0.00156
Br11 -0.00074 0.00001 -0.00050
Br12 0.00069 0.00251 0.00053
Br13 -0.00031 0.00015 0.00020
Br14 0.00951 0.00833 -0.00200
Br15 0.00052 0.00012 -0.00064
Br16 -0.00165 -0.00192 -0.00246
Br17 0.00023 -0.00073 -0.00130
Br18 0.00422 0.00186 -0.00010
Br19 -0.00163 -0.00115 0.00124
Br20 -0.00296 0.00002 0.00165
Br21 -0.00008 0.00150 -0.00084
Br22 -0.00085 -0.00081 0.00153
Br23 -0.00077 0.00113 -0.00228
Br24 0.00033 0.00120 0.00161
Br25 0.00004 -0.00009 0.00072
Br26 -0.00048 -0.00124 -0.00054
Br27 -0.00192 -0.00191 0.00051
Br28 -0.00064 -0.00009 0.00081
Br29 0.02323 -0.01133 -0.02250
Br30 0.00106 0.00182 0.00180
Br31 0.00140 0.00229 -0.00072
Br32 -0.00037 -0.00143 -0.00079
Pb1 0.00065 -0.00180 -0.00288
Pb2 -0.00556 -0.00024 0.00270
Pb3 0.00043 -0.00044 0.00111
Pb4 -0.00145 -0.00544 0.00269
Pb5 0.00044 -0.00170 -0.00305
Pb6 -0.00140 -0.00542 0.00164
Pb7 -0.00005 0.00510 -0.00344
Pb8 -0.00442 -0.00033 0.00300
Pb9 0.00690 -0.00786 -0.00414
Pb10 -0.06667 0.00090 0.00323
Pb11 0.00266 -0.00067 0.00174

Pb10 moved by -0.01500 0.00000 -0.00001
O1 0.00068 -0.00374 -0.00107
O2 0.00334 0.00812 -0.00621
O3 0.00145 -0.00159 0.00140
O4 0.00022 0.00179 -0.00084
K1 -0.00242 -0.00135 0.00043
K2 -0.00353 -0.00349 -0.00180
K3 -0.00029 -0.00042 0.00070
K4 0.00038 0.00050 0.00158
K5 -0.00036 -0.00076 -0.00099
K6 -0.00027 -0.00114 0.00129
K7 -0.00072 0.00152 0.00090
K8 0.00140 0.00077 -0.00166
K9 0.00113 -0.00165 -0.00175
K10 0.00075 -0.00038 0.00134
K11 0.00022 0.00041 -0.00003
K12 -0.00018 -0.00020 -0.00150
K13 -0.00391 -0.00144 0.00143
K14 -0.00734 -0.00225 -0.00022
K15 0.00313 -0.00199 -0.00014
K16 0.00054 0.00050 0.00057
Ca1 -0.00536 0.00152 0.00045
Br1 0.00133 -0.00060 -0.00028
Br2 -0.00076 0.00116 -0.00082
Br3 0.00009 -0.00001 -0.00191
Br4 -0.00094 0.00072 -0.00069
Br5 -0.00087 0.00074 0.00070
Br6 -0.00046 -0.00100 -0.00107
Br7 -0.00061 0.00053 0.00085
Br8 -0.02050 0.00434 -0.02008
Br9 -0.00141 -0.00201 -0.00109
Br10 0.00033 -0.00057 -0.00182
Br11 -0.00147 -0.00008 -0.00039
Br12 0.00048 -0.00545 -0.00092
Br13 -0.00045 0.00028 0.00005
Br14 -0.01040 -0.00712 0.00290
Br15 0.00112 -0.00004 -0.00076
Br16 0.00024 0.00000 0.00043
Br17 0.00129 -0.00176 0.00066
Br18 -0.00317 0.00099 0.00016
Br19 0.00176 -0.00018 0.00063
Br20 0.00256 0.00108 0.00001
Br21 0.00033 0.00012 0.00052
Br22 -0.00084 -0.00279 -0.00016
Br23 0.00155 0.00219 -0.00021
Br24 0.00049 0.00139 0.00086
Br25 0.00096 -0.00009 0.00008
Br26 0.00066 -0.00231 -0.00070
Br27 0.00007 0.00148 0.00030
Br28 -0.00035 -0.00009 0.00069
Br29 -0.02178 0.01053 0.02156
Br30 -0.00002 0.00110 0.00061
Br31 0.00031 0.00035 -0.00130
Br32 0.00076 -0.00128 -0.00080
Pb1 -0.00031 0.00165 -0.00081
Pb2 -0.00026 0.00163 0.00100
Pb3 -0.00332 -0.00137 0.00030
Pb4 -0.00052 -0.00238 0.00202
Pb5 0.00089 -0.00191 -0.00236
Pb6 0.00130 0.00807 0.00479
Pb7 0.00325 0.00245 0.00154
Pb8 -0.00699 -0.00071 0.00434
Pb9 -0.00043 -0.00398 0.00116
Pb10 0.06469 -0.00210 -0.00586
Pb11 0.00252 0.00227 0.00200

Pb10 moved by -0.00646 0.01354 -0.00001
O1 0.00276 -0.00581 0.00016
O2 0.00337 0.00467 -0.00309
O3 0.00124 -0.00234 0.00160
O4 0.00254 0.00165 -0.00345
K1 -0.00040 -0.00119 -0.00257
K2 0.00165 -0.00337 0.00088
K3 -0.00004 -0.00084 0.00062
K4 0.00038 0.00060 0.00180
K5 -0.00031 -0.00082 -0.00103
K6 0.00085 -0.00097 -0.00402
K7 -0.00055 0.00122 0.00105
K8 0.00047 0.00283 0.00206
K9 0.00107 -0.00227 -0.00109
K10 0.00071 -0.00033 0.00133
K11 0.00024 0.00056 -0.00002
K12 0.00060 -0.00097 -0.00166
K13 0.00003 0.00490 0.00243
K14 -0.00184 -0.00526 0.00026
K15 0.00228 -0.00241 0.00045
K16 0.00078 0.00108 0.00056
Ca1 -0.00446 0.00260 0.00050
Br1 0.00055 -0.00018 -0.00033
Br2 -0.00071 0.00116 -0.00090
Br3 0.00005 0.00006 -0.00200
Br4 0.00031 0.00260 -0.00068
Br5 -0.00088 0.00080 0.00123
Br6 0.00168 -0.00239 0.00013
Br7 -0.00076 0.00029 0.00078
Br8 -0.01174 0.00701 -0.01400
Br9 -0.00017 0.00021 -0.00170
Br10 0.00035 -0.00074 -0.00188
Br11 -0.00145 -0.00017 -0.00071
Br12 0.00223 -0.00838 -0.00155
Br13 -0.00047 0.00044 0.00001
Br14 0.00168 0.00791 -0.00093
Br15 0.00121 -0.00033 -0.00069
Br16 -0.00054 -0.00006 -0.00027
Br17 0.00125 -0.00166 0.00084
Br18 0.00133 0.01122 0.00064
Br19 -0.00039 -0.00128 0.00089
Br20 0.00048 0.00152 0.00074
Br21 0.00029 0.00033 0.00030
Br22 -0.00059 -0.00277 -0.00009
Br23 0.00005 0.00236 -0.00174
Br24 0.00047 0.00145 0.00141
Br25 0.00075 0.00012 0.00028
Br26 0.00078 -0.00298 -0.00121
Br27 -0.00224 -0.00200 0.00024
Br28 -0.00025 -0.00010 0.00077
Br29 -0.01843 0.01592 0.02213
Br30 0.00025 0.00115 0.00196
Br31 0.00180 -0.00020 -0.00113
Br32 -0.00042 -0.00251 -0.00064
Pb1 -0.00026 0.00123 -0.00039
Pb2 -0.00399 0.00553 0.00621
Pb3 -0.00247 -0.00134 0.00055
Pb4 -0.00219 -0.00154 0.00166
Pb5 0.00086 -0.00223 -0.00321
Pb6 -0.00409 0.01211 0.00369
Pb7 0.00085 0.00914 -0.00462
Pb8 -0.00618 -0.00014 0.00373
Pb9 -0.00111 -0.00270 0.00145
Pb10 0.02843 -0.04444 -0.00970
Pb11 0.00228 0.00206 0.00198

Pb10 moved by 0.00646 -0.01354 0.00001
O1 -0.00163 0.00295 -0.00136
O2 0.00064 0.01251 -0.00595
O3 -0.00194 -0.00277 0.00403
O4 -0.00121 0.00454 -0.00027
K1 -0.00156 0.00024 0.00028
K2 0.00045 0.00178 -0.00228
K3 0.00051 -0.00017 0.00066
K4 -0.00021 0.00067 0.00159
K5 -0.00032 -0.00077 -0.00058
K6 -0.00154 0.00056 0.00153
K7 0.00171 0.00065 -0.00055
K8 -0.00122 -0.00109 -0.00273
K9 -0.00038 0.00026 0.00028
K10 0.00101 -0.00036 0.00088
K11 0.00039 0.00015 0.00035
K12 0.00381 -0.00391 0.00036
K13 -0.00379 -0.00206 0.00110
K14 0.00116 0.00188 0.00018
K15 -0.00228 0.00052 0.00073
K16 0.00042 0.00056 0.00083
Ca1 0.00199 -0.00174 0.00139
Br1 -0.00220 -0.00152 0.00006
Br2 -0.00052 0.00099 -0.00093
Br3 0.00008 0.00010 -0.00202
Br4 0.00116 0.00131 0.00183
Br5 -0.00054 0.00067 0.00035
Br6 -0.00005 -0.00014 -0.00115
Br7 -0.00072 0.00109 0.00064
Br8 0.01225 -0.00574 0.01387
Br9 -0.00056 0.00151 0.00064
Br10 0.00006 0.00038 -0.00151
Br11 -0.00076 0.00009 -0.00019
Br12 -0.00103 0.00539 0.00114
Br13 -0.00030 -0.00002 0.00024
Br14 -0.00257 -0.00687 0.00186
Br15 0.00043 0.00042 -0.00072
Br16 -0.00087 -0.00186 -0.00177
Br17 0.00026 -0.00083 -0.00148
Br18 -0.00046 -0.00876 -0.00058
Br19 0.00052 -0.00003 0.00097
Br20 -0.00091 -0.00043 0.00094
Br21 -0.00005 0.00130 -0.00063
Br22 -0.00110 -0.00083 0.00147
Br23 0.00073 0.00096 -0.00074
Br24 0.00035 0.00115 0.00106
Br25 0.00025 -0.00029 0.00052
Br26 -0.00062 -0.00058 -0.00002
Br27 0.00039 0.00157 0.00057
Br28 -0.00073 -0.00008 0.00073
Br29 0.02010 -0.01656 -0.02316
Br30 0.00080 0.00178 0.00045
Br31 -0.00009 0.00285 -0.00087
Br32 0.00080 -0.00021 -0.00095
Pb1 0.00060 -0.00138 -0.00328
Pb2 -0.00180 -0.00411 -0.00246
Pb3 -0.00042 -0.00046 0.00088
Pb4 0.00022 -0.00629 0.00307
Pb5 0.00047 -0.00138 -0.00218
Pb6 0.00403 -0.00944 0.00274
Pb7 0.00236 -0.00160 0.00271
Pb8 -0.00524 -0.00089 0.00361
Pb9 0.00758 -0.00913 -0.00443
Pb10 -0.03082 0.04393 0.00649
Pb11 0.00290 -0.00046 0.00176

Pb10 moved by -0.00284 -0.00418 0.01412
O1 0.00075 0.00044 0.00021
O2 0.00366 0.00709 -0.00538
O3 0.00135 -0.00200 0.00042
O4 0.00011 0.00090 -0.00105
K1 -0.00209 -0.00172 -0.00030
K2 0.00067 0.00149 -0.00340
K3 -0.00003 -0.00039 0.00137
K4 0.00032 0.00080 0.00282
K5 -0.00020 -0.00080 0.00021
K6 -0.00243 -0.00308 0.00199
K7 -0.00034 0.00148 -0.00079
K8 0.00098 0.00252 -0.00174
K9 0.00189 -0.00055 0.00183
K10 0.00069 -0.00042 0.00227
K11 0.00047 0.00042 0.00101
K12 0.00363 -0.00427 -0.00008
K13 -0.00333 -0.00096 0.00071
K14 -0.00211 -0.00071 -0.00334
K15 0.00015 -0.00094 0.00497
K16 0.00058 0.00079 0.00118
Ca1 0.00180 -0.00163 0.00029
Br1 -0.00068 -0.00114 -0.00097
Br2 -0.00052 0.00130 -0.00205
Br3 -0.00036 0.00005 -0.00338
Br4 0.00112 -0.00191 -0.00294
Br5 -0.00017 0.00064 -0.00075
Br6 0.00012 -0.00063 -0.00029
Br7 -0.00068 0.00091 0.00016
Br8 0.01719 -0.00588 0.02799
Br9 -0.00472 0.00390 0.00169
Br10 0.00036 -0.00178 -0.00442
Br11 -0.00196 -0.00065 -0.00118
Br12 0.00041 -0.00042 0.00174
Br13 -0.00025 0.00061 -0.00110
Br14 -0.00877 -0.00998 0.00814
Br15 0.00153 -0.00012 -0.00122
Br16 -0.00157 -0.00161 -0.00212
Br17 0.00031 -0.00101 -0.00157
Br18 0.00042 0.00177 0.00509
Br19 0.00050 0.00016 0.00208
Br20 0.00070 0.00046 0.00159
Br21 -0.00006 0.00091 -0.00125
Br22 -0.00083 -0.00283 -0.00046
Br23 0.00022 0.00096 -0.00045
Br24 0.00021 0.00171 -0.00040
Br25 0.00022 0.00041 -0.00087
Br26 -0.00052 -0.00151 0.00191
Br27 0.00028 0.00082 0.00114
Br28 -0.00043 -0.00007 -0.00057
Br29 -0.02007 0.01130 0.03136
Br30 0.00086 0.00243 -0.00004
Br31 0.00065 0.00121 -0.00018
Br32 0.00009 -0.00096 -0.00087
Pb1 -0.00102 0.00490 0.00347
Pb2 -0.00162 0.00292 -0.00126
Pb3 -0.00126 -0.00155 0.00367
Pb4 -0.00119 -0.00432 0.00360
Pb5 0.00049 -0.00228 0.00052
Pb6 0.00195 -0.00272 -0.00151
Pb7 0.00171 0.00069 -0.00084
Pb8 -0.00597 0.00001 0.00528
Pb9 -0.00092 -0.00257 0.00148
Pb10 0.01527 0.00628 -0.07692
Pb11 0.00246 0.00115 0.00353

Pb10 moved by 0.00284 0.00418 -0.01412
O1 0.00040 -0.00328 -0.00136
O2 0.00037 0.01008 -0.00368
O3 -0.00204 -0.00311 0.00520
O4 0.00122 0.00522 -0.00263
K1 0.00013 0.00078 -0.00198
K2 0.00143 -0.00309 0.00200
K3 0.00049 -0.00062 -0.00009
K4 -0.00015 0.00047 0.00058
K5 -0.00042 -0.00079 -0.00182
K6 0.00170 0.00258 -0.00446
K7 0.00151 0.00041 0.00127
K8 -0.00172 -0.00076 0.00108
K9 -0.00117 -0.00147 -0.00262
K10 0.00103 -0.00027 -0.00004
K11 0.00016 0.00029 -0.00068
K12 0.00078 -0.00059 -0.00122
K13 -0.00043 0.00382 0.00280
K14 0.00140 -0.00268 0.00378
K15 -0.00015 -0.00096 -0.00382
K16 0.00063 0.00084 0.00021
Ca1 -0.00428 0.00249 0.00159
Br1 -0.00097 -0.00056 0.00069
Br2 -0.00071 0.00085 0.00022
Br3 0.00048 0.00011 -0.00065
Br4 0.00034 0.00576 0.00411
Br5 -0.00125 0.00083 0.00233
Br6 0.00150 -0.00190 -0.00071
Br7 -0.00080 0.00047 0.00125
Br8 -0.01734 0.00738 -0.02850
Br9 0.00381 -0.00204 -0.00281
Br10 0.00006 0.00139 0.00102
Br11 -0.00026 0.00057 0.00028
Br12 0.00078 -0.00248 -0.00211
Br13 -0.00051 -0.00018 0.00133
Br14 0.00788 0.01109 -0.00712
Br15 0.00012 0.00019 -0.00019
Br16 0.00015 -0.00031 0.00007
Br17 0.00121 -0.00148 0.00093
Br18 0.00066 0.00116 -0.00497
Br19 -0.00036 -0.00148 -0.00021
Br20 -0.00110 0.00063 0.00010
Br21 0.00030 0.00072 0.00092
Br22 -0.00086 -0.00078 0.00183
Br23 0.00056 0.00237 -0.00202
Br24 0.00062 0.00089 0.00286
Br25 0.00078 -0.00059 0.00166
Br26 0.00069 -0.00204 -0.00314
Br27 -0.00213 -0.00124 -0.00034
Br28 -0.00055 -0.00011 0.00206
Br29 0.02217 -0.01250 -0.03261
Br30 0.00020 0.00048 0.00245
Br31 0.00106 0.00143 -0.00184
Br32 0.00030 -0.00176 -0.00071
Pb1 0.00134 -0.00495 -0.00707
Pb2 -0.00419 -0.00147 0.00490
Pb3 -0.00163 -0.00025 -0.00223
Pb4 -0.00080 -0.00348 0.00110
Pb5 0.00084 -0.00134 -0.00590
Pb6 -0.00204 0.00535 0.00790
Pb7 0.00149 0.00686 -0.00105
Pb8 -0.00546 -0.00103 0.00208
Pb9 0.00736 -0.00925 -0.00443
Pb10 -0.01739 -0.00711 0.07418
Pb11 0.00271 0.00045 0.00023

Pb11 moved by 0.01500 0.00000 0.00001
O1 0.00047 -0.00177 -0.00033
O2 0.00038 0.00500 -0.01135
O3 -0.00004 -0.00660 0.00096
O4 0.00057 0.00178 -0.00058
K1 0.00204 0.00113 -0.00268
K2 0.00116 -0.00075 -0.00063
K3 -0.00197 -0.00041 0.00038
K4 0.00353 -0.00299 0.00344
K5 0.00147 0.00317 0.00241
K6 -0.00024 -0.00029 -0.00159
K7 0.00032 0.00089 -0.00012
K8 0.00016 -0.00181 -0.00332
K9 0.00136 -0.00090 0.00046
K10 -0.00106 0.00222 0.00126
K11 0.00023 0.00014 -0.00006
K12 -0.00035 0.00023 -0.00312
K13 -0.00165 0.00125 0.00161
K14 -0.00022 -0.00145 0.00017
K15 0.00035 -0.00215 0.00044
K16 0.00039 0.00029 0.00088
Ca1 -0.00135 0.00072 0.00145
Br1 -0.00075 -0.00170 -0.00068
Br2 -0.00050 0.00205 -0.00118
Br3 0.01227 -0.00224 0.01148
Br4 0.00046 0.00224 0.00113
Br5 -0.00155 0.00100 0.00137
Br6 0.00090 -0.00127 -0.00026
Br7 0.01155 0.00143 0.00026
Br8 0.00076 0.00063 0.00016
Br9 -0.00048 0.00081 -0.00068
Br10 0.00008 -0.00082 -0.00160
Br11 -0.00262 -0.00003 -0.00083
Br12 0.00085 -0.00145 -0.00013
Br13 -0.00323 0.00031 -0.00038
Br14 -0.00096 0.00065 0.00035
Br15 0.00129 -0.00051 0.00027
Br16 -0.00270 -0.00138 -0.00128
Br17 0.00090 -0.00225 -0.00105
Br18 0.00052 0.00170 0.00039
Br19 0.00003 -0.00092 0.00213
Br20 -0.00011 0.00044 0.00084
Br21 0.00454 0.00260 -0.00036
Br22 0.00631 -0.00693 0.00037
Br23 0.00046 0.00189 -0.00157
Br24 0.00013 0.00234 0.00192
Br25 -0.00034 -0.00126 -0.00011
Br26 0.00022 -0.00219 -0.00101
Br27 -0.00321 0.00016 0.00011
Br28 0.00682 0.00065 -0.01107
Br29 0.00066 0.00000 0.00013
Br30 -0.00213 0.00272 -0.00082
Br31 0.00443 0.00124 -0.00105
Br32 0.00029 -0.00130 -0.00069
Pb1 0.00259 0.00179 -0.00476
Pb2 -0.00255 0.00074 0.00148
Pb3 -0.00121 0.00153 0.00140
Pb4 -0.00076 -0.00293 0.00205
Pb5 0.00423 -0.00497 -0.00368
Pb6 -0.00027 0.00135 0.00291
Pb7 0.00217 0.00290 0.00489
Pb8 0.00352 0.00480 0.01064
Pb9 -0.00179 -0.00024 0.00126
Pb10 -0.00084 -0.00092 -0.00257
Pb11 -0.04555 -0.00035 0.00050

Pb11 moved by -0.01500 0.00000 -0.00001
O1 0.00069 -0.00109 -0.00083
O2 0.00362 0.01216 0.00222
O3 -0.00067 0.00143 0.00467
O4 0.00076 0.00438 -0.00311
K1 -0.00400 -0.00210 0.00041
K2 0.00092 -0.00086 -0.00076
K3 0.00242 -0.00061 0.00089
K4 -0.00337 0.00431 -0.00009
K5 -0.00209 -0.00479 -0.00407
K6 -0.00045 -0.00014 -0.00091
K7 0.00086 0.00099 0.00062
K8 -0.00089 0.00359 0.00268
K9 -0.00065 -0.00112 -0.00127
K10 0.00275 -0.00290 0.00096
K11 0.00039 0.00058 0.00039
K12 0.00480 -0.00507 0.00181
K13 -0.00211 0.00160 0.00192
K14 -0.00045 -0.00195 0.00028
K15 -0.00035 0.00024 0.00071
K16 0.00082 0.00134 0.00051
Ca1 -0.00116 0.00016 0.00044
Br1 -0.00089 0.00000 0.00041
Br2 -0.00072 0.00010 -0.00065
Br3 -0.01228 0.00249 -0.01599
Br4 0.00103 0.00162 -0.00005
Br5 0.00012 0.00048 0.00023
Br6 0.00071 -0.00127 -0.00075
Br7 -0.01436 -0.00030 0.00152
Br8 0.00009 0.00066 0.00024
Br9 -0.00041 0.00105 -0.00050
Br10 0.00033 0.00045 -0.00178
Br11 0.00039 -0.00005 -0.00005
Br12 0.00034 -0.00147 -0.00025
Br13 0.00247 0.00012 0.00064
Br14 -0.00019 0.00008 0.00067
Br15 0.00036 0.00058 -0.00166
Br16 0.00127 -0.00056 -0.00076
Br17 0.00062 -0.00025 0.00042
Br18 0.00059 0.00129 -0.00031
Br19 0.00010 -0.00039 -0.00028
Br20 -0.00030 0.00065 0.00083
Br21 -0.00430 -0.00092 0.00004
Br22 -0.00797 0.00338 0.00102
Br23 0.00032 0.00144 -0.00092
Br24 0.00070 0.00027 0.00057
Br25 0.00134 0.00110 0.00091
Br26 -0.00004 -0.00137 -0.00024
Br27 0.00137 -0.00059 0.00068
Br28 -0.00697 -0.00056 0.01188
Br29 0.00032 -0.00030 -0.00011
Br30 0.00316 0.00023 0.00320
Br31 -0.00271 0.00143 -0.00089
Br32 0.00010 -0.00142 -0.00090
Pb1 -0.00225 -0.00190 0.00108
Pb2 -0.00328 0.00069 0.00221
Pb3 -0.00164 -0.00329 0.00000
Pb4 -0.00120 -0.00488 0.00265
Pb5 -0.00290 0.00132 -0.00175
Pb6 0.00017 0.00131 0.00348
Pb7 0.00097 0.00464 -0.00671
Pb8 -0.01484 -0.00577 -0.00328
Pb9 0.00818 -0.01159 -0.00423
Pb10 -0.00098 -0.00030 -0.00215
Pb11 0.05134 0.00164 0.00406

Pb11 moved by -0.00646 0.01354 -0.00001
O1 0.00057 -0.00125 -0.00118
O2 -0.00053 0.01274 -0.00284
O3 -0.00557 -0.00668 0.00495
O4 0.00075 0.00327 -0.00246
K1 -0.00196 -0.00061 -0.00108
K2 0.00116 -0.00064 -0.00074
K3 0.00125 -0.00107 0.00051
K4 -0.00442 0.00199 -0.00030
K5 0.00260 -0.00251 0.00023
K6 -0.00046 -0.00018 -0.00093
K7 0.00066 0.00095 0.00027
K8 -0.00270 0.00083 0.00247
K9 -0.00026 -0.00110 -0.00098
K10 0.00405 0.00150 -0.00139
K11 -0.00053 0.00209 0.00330
K12 0.00511 -0.00240 -0.00508
K13 -0.00193 0.00146 0.00182
K14 -0.00020 -0.00163 0.00031
K15 -0.00354 0.00375 -0.00006
K16 0.00056 0.00119 0.00048
Ca1 -0.00119 0.00047 0.00136
Br1 -0.00222 -0.00216 0.00088
Br2 0.00096 -0.00163 -0.00020
Br3 -0.00766 0.00700 -0.01266
Br4 0.00094 0.00175 0.00000
Br5 -0.00037 0.00037 0.00033
Br6 0.00078 -0.00129 -0.00075
Br7 -0.00637 0.00543 0.00134
Br8 0.00116 -0.00004 0.00142
Br9 -0.00044 0.00092 -0.00078
Br10 -0.00066 -0.00135 -0.00245
Br11 -0.00053 -0.00038 -0.00026
Br12 0.00038 -0.00127 -0.00053
Br13 0.00048 0.00081 0.00022
Br14 -0.00054 0.00016 0.00056
Br15 0.00023 0.00009 -0.00072
Br16 0.00104 -0.00254 -0.00056
Br17 0.00047 -0.00035 -0.00067
Br18 0.00072 0.00133 -0.00026
Br19 -0.00011 -0.00045 0.00093
Br20 -0.00028 0.00059 0.00079
Br21 -0.00363 0.01642 0.00368
Br22 -0.00981 0.01319 -0.00100
Br23 0.00037 0.00153 -0.00102
Br24 0.00119 0.00136 0.00064
Br25 -0.00020 -0.00047 0.00072
Br26 -0.00014 -0.00128 -0.00123
Br27 -0.00059 -0.00007 0.00063
Br28 -0.00117 0.00368 0.00227
Br29 0.00101 -0.00119 -0.00170
Br30 0.00329 0.00203 0.00337
Br31 -0.00119 0.00425 -0.00071
Br32 0.00014 -0.00145 -0.00105
Pb1 -0.00042 0.00009 -0.00058
Pb2 -0.00297 0.00074 0.00223
Pb3 0.00424 0.00569 -0.00166
Pb4 -0.00090 -0.00389 0.00313
Pb5 -0.00192 -0.00083 -0.00152
Pb6 -0.00002 0.00127 0.00418
Pb7 0.00245 0.00097 -0.00337
Pb8 -0.00625 -0.00226 0.00117
Pb9 0.01449 -0.00527 0.00182
Pb10 -0.00227 0.00016 -0.00200
Pb11 0.02283 -0.05382 0.00673

Pb11 moved by 0.00646 -0.01354 0.00001
O1 0.00058 -0.00160 0.00002
O2 0.00456 0.00452 -0.00616
O3 0.00485 0.00162 0.00070
O4 0.00057 0.00290 -0.00125
K1 0.00002 -0.00033 -0.00121
K2 0.00092 -0.00098 -0.00065
K3 -0.00079 0.00007 0.00079
K4 0.00453 -0.00073 0.00365
K5 -0.00324 0.00095 -0.00185
K6 -0.00024 -0.00025 -0.00157
K7 0.00052 0.00094 0.00023
K8 0.00194 0.00091 -0.00310
K9 0.00097 -0.00091 0.00018
K10 -0.00230 -0.00219 0.00357
K11 0.00116 -0.00140 -0.00300
K12 -0.00072 -0.00242 0.00381
K13 -0.00182 0.00139 0.00171
K14 -0.00047 -0.00177 0.00014
K15 0.00355 -0.00564 0.00123
K16 0.00065 0.00044 0.00091
Ca1 -0.00132 0.00040 0.00053
Br1 0.00057 0.00044 -0.00116
Br2 -0.00219 0.00376 -0.00160
Br3 0.00770 -0.00688 0.00840
Br4 0.00055 0.00211 0.00107
Br5 -0.00107 0.00110 0.00127
Br6 0.00083 -0.00125 -0.00026
Br7 0.00488 -0.00407 0.00008
Br8 -0.00031 0.00134 -0.00103
Br9 -0.00046 0.00095 -0.00039
Br10 0.00108 0.00099 -0.00092
Br11 -0.00168 0.00031 -0.00062
Br12 0.00081 -0.00166 0.00015
Br13 -0.00125 -0.00040 0.00003
Br14 -0.00062 0.00055 0.00047
Br15 0.00142 -0.00001 -0.00069
Br16 -0.00244 0.00063 -0.00148
Br17 0.00106 -0.00215 0.00004
Br18 0.00039 0.00166 0.00034
Br19 0.00024 -0.00087 0.00092
Br20 -0.00013 0.00050 0.00089
Br21 0.00388 -0.01645 -0.00431
Br22 0.00768 -0.01536 0.00260
Br23 0.00041 0.00180 -0.00146
Br24 -0.00037 0.00122 0.00185
Br25 0.00120 0.00028 0.00009
Br26 0.00031 -0.00227 -0.00002
Br27 -0.00125 -0.00036 0.00018
Br28 0.00020 -0.00386 -0.00074
Br29 -0.00003 0.00087 0.00169
Br30 -0.00228 0.00088 -0.00098
Br31 0.00290 -0.00158 -0.00126
Br32 0.00025 -0.00127 -0.00053
Pb1 0.00074 -0.00022 -0.00308
Pb2 -0.00286 0.00068 0.00147
Pb3 -0.00715 -0.00751 0.00307
Pb4 -0.00108 -0.00393 0.00156
Pb5 0.00327 -0.00274 -0.00391
Pb6 -0.00008 0.00138 0.00223
Pb7 0.00070 0.00662 0.00149
Pb8 -0.00521 0.00118 0.00612
Pb9 -0.00792 -0.00664 -0.00477
Pb10 0.00044 -0.00137 -0.00270
Pb11 -0.01708 0.05564 -0.00277

Pb11 moved by -0.00284 -0.00418 0.01412
O1 -0.00125 -0.00098 -0.00436
O2 -0.00334 0.00578 -0.00004
O3 -0.00100 0.00022 0.00615
O4 0.00154 0.00465 -0.00453
K1 -0.00233 -0.00173 -0.00022
K2 0.00099 -0.00063 -0.00051
K3 -0.00108 0.00007 0.00459
K4 0.00227 -0.00010 -0.00166
K5 0.00099 0.00115 -0.00408
K6 -0.00055 -0.00004 -0.00035
K7 0.00041 0.00067 0.00156
K8 -0.00213 0.00371 0.00078
K9 0.00193 -0.00059 0.00207
K10 0.00043 -0.00419 0.00034
K11 0.00048 0.00051 -0.00073
K12 0.00083 -0.00837 0.00409
K13 -0.00206 0.00139 0.00275
K14 -0.00034 -0.00180 0.00100
K15 0.00024 -0.00154 0.00010
K16 0.00066 -0.00016 0.00160
Ca1 -0.00096 0.00099 0.00318
Br1 -0.00092 -0.00020 0.00045
Br2 -0.00103 0.00115 0.00007
Br3 0.00875 -0.00473 0.02257
Br4 0.00084 0.00167 -0.00094
Br5 -0.00048 0.00052 0.00061
Br6 0.00140 -0.00088 -0.00218
Br7 -0.00119 -0.00043 0.00447
Br8 -0.00027 0.00134 -0.00053
Br9 -0.00080 0.00019 -0.00175
Br10 0.00047 0.00064 -0.00067
Br11 -0.00176 0.00087 -0.00102
Br12 -0.00026 -0.00128 -0.00212
Br13 -0.00070 -0.00071 0.00114
Br14 -0.00060 0.00069 -0.00021
Br15 0.00178 0.00125 -0.00199
Br16 0.00032 -0.00017 -0.00013
Br17 0.00072 -0.00304 -0.00191
Br18 0.00071 0.00130 -0.00075
Br19 0.00074 -0.00007 -0.00079
Br20 -0.00019 0.00035 -0.00020
Br21 -0.00066 -0.00080 0.00483
Br22 -0.00109 -0.00519 0.00370
Br23 0.00038 0.00212 -0.00302
Br24 0.00153 0.00005 0.00120
Br25 0.00120 0.00056 0.00181
Br26 -0.00023 -0.00240 -0.00178
Br27 -0.00122 -0.00117 0.00062
Br28 -0.00813 -0.00259 0.01713
Br29 0.00060 -0.00053 -0.00017
Br30 -0.00059 0.00166 0.00343
Br31 -0.00316 -0.00129 -0.00124
Br32 -0.00009 -0.00155 -0.00153
Pb1 -0.00093 -0.00179 0.00092
Pb2 -0.00235 0.00047 0.00477
Pb3 -0.00231 -0.00317 -0.00085
Pb4 -0.00134 -0.00415 0.00456
Pb5 -0.00119 0.00138 -0.00497
Pb6 0.00089 0.00225 0.00976
Pb7 0.00833 0.00368 -0.00075
Pb8 -0.00890 -0.00360 -0.00725
Pb9 0.00608 -0.00270 -0.00522
Pb10 -0.00064 -0.00069 -0.00076
Pb11 0.01055 0.02197 -0.05099

Pb11 moved by 0.00284 0.00418 -0.01412
O1 0.00238 -0.00187 0.00317
O2 0.00735 0.01141 -0.00896
O3 0.00027 -0.00537 -0.00050
O4 -0.00021 0.00152 0.00082
K1 0.00037 0.00078 -0.00208
K2 0.00109 -0.00098 -0.00089
K3 0.00154 -0.00109 -0.00333
K4 -0.00210 0.00137 0.00506
K5 -0.00159 -0.00274 0.00248
K6 -0.00014 -0.00040 -0.00215
K7 0.00077 0.00121 -0.00107
K8 0.00136 -0.00194 -0.00145
K9 -0.00122 -0.00143 -0.00288
K10 0.00129 0.00353 0.00189
K11 0.00014 0.00020 0.00107
K12 0.00354 0.00341 -0.00533
K13 -0.00170 0.00147 0.00078
K14 -0.00033 -0.00160 -0.00054
K15 -0.00024 -0.00035 0.00104
K16 0.00055 0.00180 -0.00020
Ca1 -0.00154 -0.00011 -0.00129
Br1 -0.00072 -0.00150 -0.00071
Br2 -0.00019 0.00099 -0.00190
Br3 -0.00952 0.00514 -0.02815
Br4 0.00065 0.00220 0.00202
Br5 -0.00095 0.00095 0.00098
Br6 0.00023 -0.00166 0.00116
Br7 -0.00056 0.00176 -0.00296
Br8 0.00112 -0.00005 0.00093
Br9 -0.00009 0.00167 0.00057
Br10 -0.00005 -0.00102 -0.00271
Br11 -0.00046 -0.00094 0.00013
Br12 0.00144 -0.00165 0.00173
Br13 -0.00006 0.00114 -0.00089
Br14 -0.00056 0.00003 0.00124
Br15 -0.00014 -0.00117 0.00059
Br16 -0.00174 -0.00176 -0.00190
Br17 0.00081 0.00055 0.00127
Br18 0.00041 0.00168 0.00083
Br19 -0.00059 -0.00125 0.00264
Br20 -0.00022 0.00074 0.00188
Br21 0.00089 0.00241 -0.00515
Br22 -0.00055 0.00148 -0.00232
Br23 0.00040 0.00121 0.00053
Br24 -0.00072 0.00256 0.00127
Br25 -0.00020 -0.00073 -0.00101
Br26 0.00040 -0.00117 0.00054
Br27 -0.00065 0.00073 0.00019
Br28 0.00796 0.00265 -0.01615
Br29 0.00037 0.00021 0.00019
Br30 0.00164 0.00127 -0.00099
Br31 0.00482 0.00397 -0.00042
Br32 0.00048 -0.00117 -0.00005
Pb1 0.00126 0.00168 -0.00457
Pb2 -0.00346 0.00095 -0.00106
Pb3 -0.00055 0.00141 0.00225
Pb4 -0.00064 -0.00366 0.00015
Pb5 0.00252 -0.00501 -0.00042
Pb6 -0.00097 0.00042 -0.00329
Pb7 -0.00505 0.00386 -0.00117
Pb8 -0.00252 0.00257 0.01462
Pb9 0.00040 -0.00914 0.00217
Pb10 -0.00118 -0.00053 -0.00396
Pb11 -0.00502 -0.02068 0.05624
```

### The modes' shifts

Each relaxed mode's eigenvector was applied to the two cells' dynamical matrices, which gives its frequency in each to first order and keeps the modes paired. The bulk modulus from the two cells is 0.3967/0.02400 = 16.5 GPa. For the highest mode the slope is (544.17 − 548.05)/0.3967 = -9.77 cm⁻¹ per GPa, and its Grüneisen parameter, the modulus times the slope over the frequency, is 16.5 × -9.77/546.7 = -0.30. An error bar is half the difference between the slopes from squeezing and from stretching, so it holds both the noise and the curvature.

| cm⁻¹ | Symmetry | Squeezed | Stretched | Slope (cm⁻¹ per GPa) | Grüneisen parameter | Kinetic energy and motion |
| --- | --- | --- | --- | --- | --- | --- |
| 13.49 | A | 13.89 | 14.36 | -1.17 ± 3.25 | -1.44 | Pb 46%, Br 39% |
| 19.25 | A | 19.22 | 19.38 | -0.40 ± 0.29 | -0.34 | Br 48%, Pb 37% |
| 19.73 | A | 19.71 | 19.91 | -0.52 ± 0.41 | -0.43 | Br 69%, Pb 22% |
| 21.92 | A | 21.97 | 22.01 | -0.10 ± 0.35 | -0.08 | Br 50%, Pb 40% |
| 22.98 | A | 23.20 | 22.91 | 0.73 ± 0.38 | 0.52 | Br 53%, Pb 37% |
| 25.05 | A | 25.56 | 24.63 | 2.35 ± 0.17 | 1.55 | Pb 60%, Br 32% |
| 25.46 | A | 25.90 | 25.10 | 2.02 ± 0.18 | 1.31 | Br 51%, Pb 37% |
| 27.67 | A | 28.11 | 27.32 | 1.98 ± 0.16 | 1.19 | Br 46%, Pb 44% |
| 29.01 | A | 29.42 | 28.74 | 1.69 ± 0.31 | 0.97 | Br 46%, Pb 41% |
| 30.15 | A | 30.79 | 29.66 | 2.85 ± 0.30 | 1.56 | Pb 49%, Br 43% |
| 31.54 | A | 31.94 | 31.21 | 1.84 ± 0.15 | 0.96 | Br 48%, Pb 41% |
| 32.07 | A | 32.93 | 31.32 | 4.06 ± 0.21 | 2.09 | Br 50%, Pb 35% |
| 32.27 | A | 32.78 | 31.85 | 2.34 ± 0.18 | 1.20 | Br 52%, Pb 36% |
| 33.88 | A | 34.50 | 33.33 | 2.94 ± 0.12 | 1.44 | Br 47%, Pb 43% |
| 34.93 | A | 35.74 | 34.23 | 3.82 ± 0.15 | 1.81 | Br 51%, Pb 29%, K 19% |
| 36.47 | A | 37.31 | 35.73 | 3.98 ± 0.13 | 1.80 | Br 49%, Pb 38% |
| 37.05 | A | 37.62 | 36.55 | 2.71 ± 0.13 | 1.21 | Br 54%, Pb 33% |
| 37.51 | A | 38.31 | 36.80 | 3.79 ± 0.15 | 1.67 | Br 48%, Pb 38% |
| 39.05 | A | 39.70 | 38.48 | 3.06 ± 0.11 | 1.29 | Br 50%, Pb 40% |
| 39.55 | A | 40.40 | 38.79 | 4.07 ± 0.10 | 1.70 | Br 57%, Pb 30% |
| 39.93 | A | 40.50 | 39.43 | 2.70 ± 0.10 | 1.12 | Br 65%, Pb 22% |
| 40.38 | A | 41.13 | 39.72 | 3.54 ± 0.14 | 1.45 | Br 62%, Pb 24% |
| 40.98 | A | 41.61 | 40.41 | 3.03 ± 0.07 | 1.22 | Br 55%, Pb 31% |
| 41.46 | A | 42.31 | 40.69 | 4.10 ± 0.10 | 1.63 | Br 56%, Pb 34% |
| 41.99 | A | 42.92 | 41.13 | 4.53 ± 0.05 | 1.79 | Br 47%, Pb 43% |
| 42.79 | A | 43.72 | 41.97 | 4.40 ± 0.14 | 1.70 | Br 65%, K 23% |
| 43.66 | A | 44.33 | 43.05 | 3.23 ± 0.07 | 1.22 | Br 47%, Pb 37% |
| 44.16 | A | 44.98 | 43.42 | 3.95 ± 0.07 | 1.48 | Br 52%, Pb 35% |
| 44.41 | A | 45.14 | 43.75 | 3.49 ± 0.06 | 1.30 | Br 45%, Pb 36%, K 18% |
| 45.11 | A | 45.82 | 44.47 | 3.39 ± 0.10 | 1.24 | Br 48%, Pb 29%, K 22% |
| 45.66 | A | 46.43 | 44.96 | 3.70 ± 0.08 | 1.34 | Br 56%, Pb 29% |
| 45.89 | A | 46.54 | 45.31 | 3.10 ± 0.11 | 1.12 | Br 55%, Pb 32% |
| 46.63 | A | 47.67 | 45.67 | 5.02 ± 0.07 | 1.78 | Br 54%, Pb 36% |
| 47.80 | A | 48.32 | 47.32 | 2.52 ± 0.05 | 0.87 | Br 55%, Pb 32% |
| 47.84 | A | 48.90 | 46.87 | 5.12 ± 0.12 | 1.77 | Br 67%, Pb 20% |
| 49.13 | A | 49.88 | 48.42 | 3.69 ± 0.03 | 1.24 | Br 59%, K 21%, Pb 19% |
| 49.48 | A | 50.49 | 48.54 | 4.91 ± 0.07 | 1.64 | Br 68%, Pb 19% |
| 49.87 | A | 50.87 | 48.96 | 4.82 ± 0.09 | 1.60 | Br 62%, Pb 20%, K 18% |
| 50.95 | A | 52.08 | 49.92 | 5.44 ± 0.13 | 1.77 | Br 71% |
| 51.49 | A | 52.23 | 50.83 | 3.52 ± 0.10 | 1.13 | Br 68%, Pb 21% |
| 52.28 | A | 53.02 | 51.61 | 3.56 ± 0.10 | 1.12 | Br 63%, K 19%, Pb 18% |
| 53.72 | A | 54.69 | 52.81 | 4.74 ± 0.02 | 1.46 | Br 65%, K 21% |
| 54.09 | A | 55.32 | 52.95 | 5.97 ± 0.08 | 1.82 | Br 57%, Pb 26%, K 17% |
| 54.75 | A | 55.36 | 54.19 | 2.93 ± 0.03 | 0.88 | Br 66%, Pb 20% |
| 55.26 | A | 56.08 | 54.50 | 3.99 ± 0.04 | 1.19 | Br 57%, Pb 25%, K 17% |
| 55.81 | A | 56.81 | 54.88 | 4.88 ± 0.03 | 1.44 | Br 62%, Pb 21%, K 17% |
| 56.71 | A | 57.66 | 55.86 | 4.55 ± 0.10 | 1.33 | Br 61%, Pb 20%, K 18% |
| 57.05 | A | 58.08 | 56.09 | 5.00 ± 0.01 | 1.45 | Br 65%, Pb 20% |
| 57.73 | A | 58.82 | 56.72 | 5.30 ± 0.04 | 1.52 | Br 68%, K 18% |
| 58.69 | A | 59.62 | 57.83 | 4.53 ± 0.06 | 1.28 | Br 63%, Pb 24% |
| 59.39 | A | 60.07 | 58.75 | 3.32 ± 0.03 | 0.92 | Br 58%, Pb 29% |
| 59.77 | A | 60.73 | 58.87 | 4.70 ± 0.01 | 1.30 | Br 71% |
| 61.41 | A | 62.47 | 60.40 | 5.22 ± 0.03 | 1.41 | Br 61%, Pb 20%, K 18% |
| 61.60 | A | 62.73 | 60.53 | 5.55 ± 0.03 | 1.49 | Br 62%, K 23% |
| 62.23 | A | 63.28 | 61.21 | 5.23 ± 0.04 | 1.39 | Br 72%, K 18% |
| 62.37 | A | 63.38 | 61.40 | 5.00 ± 0.04 | 1.32 | Br 65%, K 26% |
| 63.22 | A | 64.13 | 62.36 | 4.47 ± 0.01 | 1.17 | Br 61%, Pb 28% |
| 63.58 | A | 64.53 | 62.70 | 4.63 ± 0.04 | 1.20 | Br 60%, K 21%, Pb 19% |
| 64.00 | A | 65.12 | 62.94 | 5.49 ± 0.01 | 1.42 | Br 70%, Pb 18% |
| 64.81 | A | 66.24 | 63.47 | 6.96 ± 0.04 | 1.78 | Br 71%, K 16% |
| 65.48 | A | 66.82 | 64.21 | 6.58 ± 0.03 | 1.66 | Br 52%, Pb 25%, K 23% |
| 66.10 | A | 67.13 | 65.13 | 5.06 ± 0.01 | 1.26 | Br 62%, Pb 25% |
| 66.33 | A | 67.56 | 65.15 | 6.08 ± 0.03 | 1.51 | Br 61%, Pb 25% |
| 68.18 | A | 69.19 | 67.27 | 4.84 ± 0.10 | 1.17 | Br 48%, Pb 28%, K 23% |
| 68.67 | A | 69.79 | 67.59 | 5.55 ± 0.04 | 1.34 | Br 68%, K 21% |
| 69.11 | A | 70.33 | 67.97 | 5.94 ± 0.04 | 1.42 | Br 65%, K 18%, Pb 17% |
| 69.91 | A | 71.38 | 68.52 | 7.20 ± 0.03 | 1.70 | Br 68%, K 21% |
| 70.12 | A | 71.50 | 68.83 | 6.72 ± 0.03 | 1.58 | Br 59%, K 27% |
| 70.64 | A | 71.86 | 69.49 | 5.99 ± 0.04 | 1.40 | Br 53%, Pb 26%, K 20% |
| 71.52 | A | 72.59 | 70.49 | 5.29 ± 0.02 | 1.22 | Br 55%, Pb 31% |
| 71.90 | A | 73.41 | 70.48 | 7.40 ± 0.01 | 1.70 | Br 55%, K 24%, Pb 21% |
| 72.28 | A | 73.42 | 71.20 | 5.61 ± 0.01 | 1.28 | Br 63%, Pb 19%, K 17% |
| 72.48 | A | 73.93 | 71.08 | 7.18 ± 0.07 | 1.64 | Br 68%, K 25% |
| 72.89 | A | 74.45 | 71.39 | 7.71 ± 0.04 | 1.75 | Br 65%, K 23% |
| 73.18 | A | 74.56 | 71.86 | 6.79 ± 0.07 | 1.53 | Br 63%, Pb 24% |
| 74.71 | A | 76.52 | 72.97 | 8.96 ± 0.06 | 1.98 | Br 63%, K 25% |
| 75.47 | A | 76.74 | 74.28 | 6.20 ± 0.05 | 1.36 | Br 61%, K 23%, Pb 16% |
| 75.57 | A | 76.84 | 74.37 | 6.23 ± 0.03 | 1.36 | Br 72%, K 18% |
| 76.75 | A | 78.29 | 75.29 | 7.57 ± 0.01 | 1.63 | Br 70%, K 18% |
| 77.05 | A | 78.40 | 75.75 | 6.69 ± 0.08 | 1.43 | Br 63%, K 27% |
| 77.51 | A | 78.86 | 76.23 | 6.61 ± 0.02 | 1.41 | Br 65%, Pb 18%, K 16% |
| 78.41 | A | 79.64 | 77.22 | 6.10 ± 0.06 | 1.29 | Br 62%, K 19%, Pb 19% |
| 78.57 | A | 79.99 | 77.20 | 7.02 ± 0.09 | 1.48 | Br 76% |
| 79.64 | A | 81.49 | 77.87 | 9.11 ± 0.07 | 1.89 | Br 51%, K 29%, Pb 19% |
| 79.92 | A | 81.63 | 78.25 | 8.51 ± 0.12 | 1.76 | Br 60%, K 23%, Pb 16% |
| 80.87 | A | 82.25 | 79.57 | 6.76 ± 0.02 | 1.38 | Br 73%, K 19% |
| 81.12 | A | 82.53 | 79.76 | 6.98 ± 0.07 | 1.42 | Br 59%, Pb 24%, K 16% |
| 81.56 | A | 83.46 | 79.74 | 9.37 ± 0.06 | 1.90 | Br 66%, K 27% |
| 82.34 | A | 83.66 | 81.10 | 6.46 ± 0.02 | 1.30 | Br 67%, K 20% |
| 83.10 | A | 84.92 | 81.36 | 8.97 ± 0.03 | 1.78 | Br 57%, K 28% |
| 83.69 | A | 85.11 | 82.34 | 6.99 ± 0.03 | 1.38 | Br 68%, K 17% |
| 84.11 | A | 85.62 | 82.65 | 7.48 ± 0.09 | 1.47 | Br 68%, Pb 16% |
| 84.66 | A | 85.89 | 83.48 | 6.06 ± 0.02 | 1.18 | Br 62%, K 19%, Pb 18% |
| 84.85 | A | 86.39 | 83.37 | 7.61 ± 0.05 | 1.48 | Br 66%, Pb 16%, K 16% |
| 85.65 | A | 86.92 | 84.43 | 6.28 ± 0.06 | 1.21 | Br 57%, K 30% |
| 87.07 | A | 88.71 | 85.49 | 8.13 ± 0.11 | 1.54 | Br 62%, K 27% |
| 88.13 | A | 90.02 | 86.32 | 9.33 ± 0.09 | 1.75 | Br 69%, K 18% |
| 88.38 | A | 89.78 | 87.07 | 6.84 ± 0.02 | 1.28 | Br 69%, K 16% |
| 89.61 | A | 91.28 | 88.04 | 8.16 ± 0.02 | 1.51 | Br 52%, K 26%, Pb 20% |
| 90.32 | A | 91.90 | 88.83 | 7.74 ± 0.03 | 1.42 | Br 63%, K 23% |
| 90.57 | A | 91.92 | 89.26 | 6.69 ± 0.08 | 1.22 | Br 61%, K 22%, Pb 16% |
| 91.62 | A | 93.03 | 90.26 | 6.99 ± 0.04 | 1.26 | Br 64%, K 24% |
| 92.41 | A | 93.77 | 91.08 | 6.79 ± 0.10 | 1.21 | Br 65%, K 23% |
| 93.17 | A | 95.05 | 91.35 | 9.31 ± 0.12 | 1.65 | Br 68%, K 21% |
| 93.55 | A | 94.98 | 92.16 | 7.12 ± 0.10 | 1.26 | Br 56%, K 33% |
| 93.93 | A | 95.53 | 92.39 | 7.91 ± 0.08 | 1.39 | Br 69%, K 20% |
| 95.03 | A | 96.47 | 93.62 | 7.17 ± 0.12 | 1.25 | Br 74% |
| 95.87 | A | 97.29 | 94.47 | 7.11 ± 0.12 | 1.23 | Br 64%, K 25% |
| 97.38 | A | 99.24 | 95.56 | 9.29 ± 0.15 | 1.58 | Br 58%, K 32% |
| 97.71 | A | 99.53 | 95.96 | 8.99 ± 0.11 | 1.52 | K 47%, Br 42% |
| 99.58 | A | 101.25 | 97.95 | 8.31 ± 0.14 | 1.38 | Br 50%, K 41% |
| 100.78 | A | 102.72 | 98.88 | 9.68 ± 0.17 | 1.59 | Br 68%, K 21%; stretches Pb–Br |
| 101.05 | A | 102.78 | 99.36 | 8.62 ± 0.13 | 1.41 | Br 54%, K 30%, Pb 16%; stretches Pb–Br |
| 101.40 | A | 102.98 | 99.88 | 7.83 ± 0.08 | 1.28 | Br 67%, K 22%; stretches Pb–Br |
| 102.14 | A | 103.55 | 100.80 | 6.92 ± 0.04 | 1.12 | Br 65%, K 22%; stretches Pb–Br |
| 102.83 | A | 104.42 | 101.27 | 7.92 ± 0.15 | 1.27 | Br 47%, K 37% |
| 103.57 | A | 104.86 | 102.34 | 6.35 ± 0.05 | 1.01 | Br 60%, K 22%, Pb 16% |
| 104.28 | A | 105.78 | 102.84 | 7.43 ± 0.06 | 1.18 | Br 45%, K 37%, Pb 18% |
| 104.89 | A | 106.74 | 103.07 | 9.26 ± 0.18 | 1.46 | Br 56%, K 29% |
| 105.99 | A | 107.32 | 104.71 | 6.58 ± 0.08 | 1.03 | Br 67%, K 25% |
| 106.66 | A | 107.91 | 105.46 | 6.20 ± 0.05 | 0.96 | Br 64%, K 23% |
| 107.90 | A | 109.44 | 106.39 | 7.68 ± 0.15 | 1.18 | Br 52%, K 41% |
| 108.52 | A | 110.21 | 106.86 | 8.46 ± 0.16 | 1.29 | Br 54%, K 30%; stretches Pb–Br |
| 109.07 | A | 110.49 | 107.72 | 6.98 ± 0.02 | 1.06 | Br 47%, K 31%, Pb 20% |
| 109.63 | A | 111.98 | 107.33 | 11.73 ± 0.21 | 1.77 | Br 55%, K 37% |
| 109.81 | A | 112.01 | 107.65 | 10.99 ± 0.18 | 1.65 | Br 54%, K 38% |
| 110.94 | A | 112.76 | 109.15 | 9.10 ± 0.19 | 1.36 | Br 51%, K 42% |
| 111.88 | A | 113.68 | 110.11 | 9.01 ± 0.18 | 1.33 | Br 49%, K 39% |
| 112.77 | A | 114.76 | 110.83 | 9.92 ± 0.17 | 1.45 | Br 53%, K 37% |
| 113.18 | A | 115.33 | 111.07 | 10.75 ± 0.20 | 1.57 | Br 65%, K 29% |
| 113.37 | A | 115.58 | 111.19 | 11.06 ± 0.21 | 1.61 | Br 53%, K 39% |
| 114.95 | A | 117.23 | 112.73 | 11.35 ± 0.20 | 1.63 | Br 59%, K 35% |
| 115.48 | A | 117.59 | 113.41 | 10.53 ± 0.18 | 1.51 | Br 57%, K 34% |
| 115.76 | A | 118.19 | 113.38 | 12.13 ± 0.22 | 1.73 | K 54%, Br 37% |
| 116.66 | A | 118.89 | 114.48 | 11.10 ± 0.18 | 1.57 | Br 53%, K 39% |
| 117.38 | A | 119.53 | 115.28 | 10.72 ± 0.16 | 1.51 | K 45%, Br 44% |
| 117.93 | A | 120.17 | 115.74 | 11.17 ± 0.16 | 1.57 | Br 49%, K 43% |
| 119.59 | A | 122.07 | 117.14 | 12.43 ± 0.26 | 1.72 | K 56%, Br 39% |
| 120.19 | A | 122.19 | 118.25 | 9.92 ± 0.15 | 1.36 | K 50%, Br 40% |
| 120.46 | A | 122.83 | 118.13 | 11.85 ± 0.25 | 1.63 | Br 50%, K 43% |
| 121.75 | A | 124.30 | 119.27 | 12.67 ± 0.21 | 1.72 | K 47%, Br 45% |
| 122.21 | A | 124.04 | 120.45 | 9.07 ± 0.10 | 1.23 | K 45%, Br 45% |
| 123.73 | A | 126.14 | 121.35 | 12.07 ± 0.23 | 1.61 | K 55%, Br 36% |
| 124.08 | A | 126.43 | 121.80 | 11.68 ± 0.14 | 1.56 | K 51%, Br 40% |
| 124.37 | A | 126.78 | 122.00 | 12.04 ± 0.23 | 1.60 | K 56%, Br 36% |
| 125.01 | A | 127.15 | 122.89 | 10.74 ± 0.26 | 1.42 | K 61%, Br 32% |
| 125.76 | A | 127.91 | 123.67 | 10.68 ± 0.14 | 1.40 | K 55%, Br 38% |
| 126.20 | A | 128.50 | 123.93 | 11.52 ± 0.23 | 1.51 | K 54%, Br 38% |
| 127.58 | A | 129.57 | 125.61 | 9.99 ± 0.21 | 1.30 | K 58%, Br 34% |
| 127.86 | A | 129.59 | 126.21 | 8.51 ± 0.06 | 1.10 | Br 44%, K 42% |
| 129.02 | A | 131.17 | 126.94 | 10.66 ± 0.13 | 1.37 | Br 50%, K 36% |
| 130.35 | A | 132.52 | 128.23 | 10.80 ± 0.17 | 1.37 | K 53%, Br 34% |
| 130.78 | A | 133.47 | 128.18 | 13.34 ± 0.14 | 1.69 | Br 48%, K 44% |
| 130.86 | A | 132.80 | 129.02 | 9.53 ± 0.02 | 1.20 | Br 46%, K 42% |
| 133.06 | A | 134.71 | 131.50 | 8.08 ± 0.01 | 1.00 | K 45%, Br 36%, Pb 17% |
| 133.74 | A | 135.77 | 131.75 | 10.12 ± 0.17 | 1.25 | K 49%, Br 41% |
| 134.23 | A | 136.79 | 131.73 | 12.75 ± 0.25 | 1.57 | K 65%, Br 28% |
| 137.42 | A | 140.11 | 134.84 | 13.29 ± 0.12 | 1.60 | Br 46%, K 37%, Pb 16% |
| 138.21 | A | 139.57 | 136.85 | 6.86 ± 0.16 | 0.82 | K 50%, Br 33%, Pb 16% |
| 139.10 | A | 140.53 | 137.76 | 6.98 ± 0.03 | 0.83 | Pb 36%, K 35%, Br 25% |
| 140.16 | A | 142.10 | 138.26 | 9.67 ± 0.19 | 1.14 | K 51%, Br 37% |
| 141.39 | A | 143.20 | 139.62 | 9.03 ± 0.16 | 1.06 | K 47%, Br 36%, Pb 15% |
| 141.45 | A | 143.68 | 139.27 | 11.11 ± 0.19 | 1.30 | K 48%, Br 33%, Pb 18% |
| 144.67 | A | 146.68 | 142.67 | 10.09 ± 0.25 | 1.15 | K 55%, Br 29%, Pb 16% |
| 146.85 | A | 149.21 | 144.52 | 11.81 ± 0.27 | 1.33 | K 59%, Br 28% |
| 147.94 | A | 150.72 | 145.17 | 13.99 ± 0.38 | 1.56 | K 73%, Br 24% |
| 151.42 | A | 154.04 | 148.85 | 13.08 ± 0.25 | 1.43 | K 56%, Br 37% |
| 153.71 | A | 155.76 | 151.66 | 10.33 ± 0.30 | 1.11 | K 57%, Br 38% |
| 154.03 | A | 156.28 | 151.81 | 11.26 ± 0.24 | 1.21 | K 45%, Br 44%; stretches Pb–Br |
| 156.65 | A | 160.05 | 153.28 | 17.08 ± 0.40 | 1.80 | K 77%, Br 20% |
| 158.94 | A | 161.99 | 155.91 | 15.34 ± 0.37 | 1.60 | K 73%, Br 25% |
| 160.80 | A | 163.69 | 157.93 | 14.52 ± 0.34 | 1.49 | K 62%, Br 34% |
| 163.49 | A | 165.92 | 161.07 | 12.23 ± 0.30 | 1.24 | K 53%, Br 41% |
| 167.87 | A | 169.69 | 166.08 | 9.12 ± 0.21 | 0.90 | Br 53%, K 34%; stretches Pb–Br |
| 181.82 | A | 184.03 | 179.66 | 11.03 ± 0.19 | 1.00 | Ca 53%, O 19% |
| 185.57 | A | 187.85 | 183.42 | 11.18 ± 0.01 | 1.00 | O 47%, Ca 21%, Pb 17% |
| 195.77 | A | 200.39 | 191.44 | 22.55 ± 0.09 | 1.90 | O 38%, Ca 35%, Pb 16% |
| 200.66 | A | 204.41 | 197.21 | 18.13 ± 0.25 | 1.49 | Ca 43%, O 32% |
| 222.18 | A | 222.95 | 221.39 | 3.92 ± 0.14 | 0.29 | Ca 75% |
| 270.08 | A | 268.74 | 271.42 | -6.75 ± 0.21 | -0.41 | O 90%; stretches Pb–O |
| 311.29 | A | 311.81 | 310.72 | 2.75 ± 0.18 | 0.15 | O 96%; stretches Pb–O out of phase |
| 345.57 | A | 346.79 | 344.14 | 6.69 ± 0.72 | 0.32 | O 97%; stretches Pb–O out of phase |
| 380.78 | A | 379.48 | 382.05 | -6.48 ± 0.12 | -0.28 | O 95%; stretches Pb–O |
| 408.19 | A | 410.83 | 405.53 | 13.38 ± 0.43 | 0.54 | O 87%; stretches Pb–O |
| 459.82 | A | 458.66 | 460.04 | -3.49 ± 2.26 | -0.13 | O 95%; stretches Pb–O |
| 466.52 | A | 466.05 | 465.83 | 0.57 ± 2.97 | 0.02 | O 95%; stretches Pb–O |
| 473.41 | A | 474.20 | 472.19 | 5.05 ± 1.21 | 0.18 | O 95%; stretches Pb–O |
| 534.84 | A | 534.82 | 534.63 | 0.48 ± 0.61 | 0.01 | O 97%; stretches Pb–O |
| 546.71 | A | 544.17 | 548.05 | -9.77 ± 2.74 | -0.30 | O 97%; stretches Pb–O symmetrically |

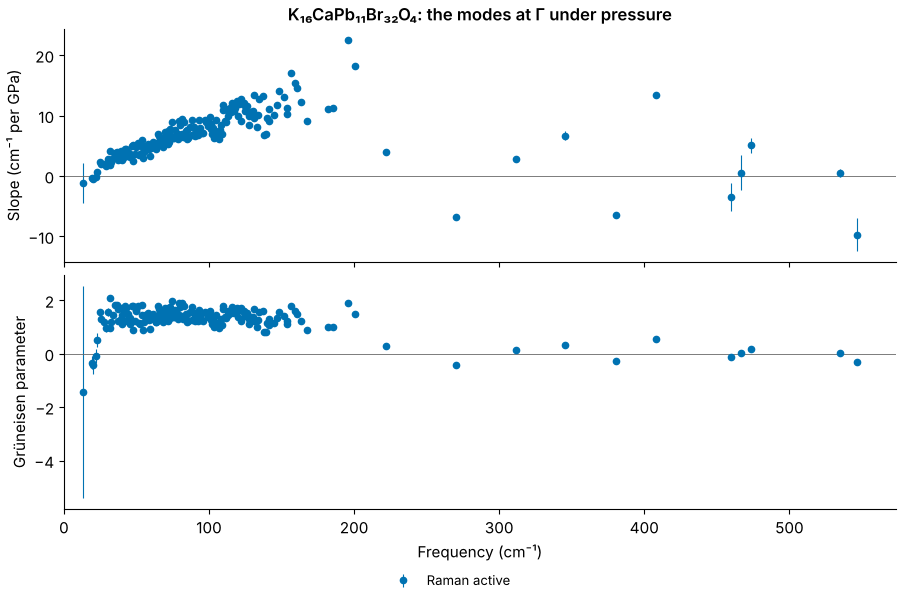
The slope with pressure (top) and the Grüneisen parameter (bottom) of each mode at Γ of ordering F1-1 (P1). An error bar is half the difference between the slopes from squeezing and from stretching.

The error bars are numerical, and rounded up. They leave out the functional's own error, which is usually the larger, and all effects of temperature.

```
Our DFT code, r²SCAN+rVV10, the forces in the squeezed cell: 64 atoms (P1 at rest), 3×3×2 k-points, 500 eV, 9 s (median of 385 runs) on one NVIDIA GB200 GPU
Our DFT code, r²SCAN+rVV10, the forces in the stretched cell: 64 atoms (P1 at rest), 3×3×2 k-points, 500 eV, 9 s (median of 385 runs) on one NVIDIA GB200 GPU
```
